# Simulated properties of Na4Tl2Zn12Ag3Hg3Au36, polymorph F1 (part 1 of 3)

The nominal charges in Na4Tl2Zn12Ag3Hg3Au36 are Na +1, Tl +1, Zn +2, Ag +1, Hg +1 and Au -1. A structure search gave the polymorphs and their orderings their names. “The learned potential” is the interatomic potential of that search. PET-MAD and PET-OMat are open learned potentials, and are named wherever they're used. Our DFT code, like VASP, is a plane-wave DFT code. These logs supplement a report on the compound, whose other calculations supply the inputs that aren't derived here.

F1-1, one ordering of polymorph F1, as partly relaxed in r²SCAN+rVV10 with no U, in fractional coordinates:
P1; a 9.659, b 10.586, c 10.607, α 84.0, β 74.6, γ 80.0
Na 0.363 0.175 0.017
Na 0.304 0.153 0.650
Na 0.967 0.491 0.324
Na 0.637 0.822 0.983
Tl 0.531 0.007 0.184
Tl 0.195 0.340 0.848
Zn 0.698 0.368 0.862
Zn 0.967 0.966 0.808
Zn 0.867 0.199 0.028
Zn 0.803 0.131 0.637
Zn 0.364 0.700 0.531
Zn 0.635 0.304 0.474
Zn 0.530 0.531 0.695
Zn 0.470 0.470 0.305
Zn 0.037 0.035 0.194
Zn 0.301 0.634 0.142
Zn 0.197 0.866 0.362
Zn 0.137 0.796 0.973
Ag 0.025 0.514 0.680
Ag 0.864 0.677 0.515
Ag 0.699 0.839 0.352
Hg 0.133 0.328 0.493
Hg 0.800 0.660 0.158
Hg 0.468 0.990 0.818
Au 0.582 0.278 0.103
Au 0.087 0.050 0.565
Au 0.920 0.224 0.401
Au 0.752 0.108 0.271
Au 0.699 0.099 0.899
Au 0.962 0.232 0.765
Au 0.440 0.223 0.378
Au 0.224 0.117 0.296
Au 0.538 0.266 0.733
Au 0.134 0.064 0.933
Au 0.273 0.387 0.211
Au 0.394 0.945 0.461
Au 0.242 0.609 0.769
Au 0.753 0.389 0.232
Au 0.587 0.561 0.062
Au 0.415 0.442 0.940
Au 0.367 0.434 0.564
Au 0.638 0.569 0.435
Au 0.107 0.552 0.048
Au 0.891 0.451 0.958
Au 0.196 0.599 0.404
Au 0.803 0.406 0.600
Au 0.939 0.719 0.878
Au 0.058 0.283 0.130
Au 0.911 0.939 0.435
Au 0.422 0.719 0.894
Au 0.253 0.887 0.730
Au 0.076 0.774 0.604
Au 0.028 0.761 0.239
Au 0.297 0.896 0.100
Au 0.773 0.885 0.709
Au 0.566 0.777 0.620
Au 0.873 0.930 0.068
Au 0.466 0.731 0.271
Au 0.606 0.054 0.540
Au 0.729 0.615 0.788
Na has 9 Au at 2.89–3.21 Å; Tl has 9 Au at 2.93–3.20 Å; Zn has 9 Au at 2.63–3.00 Å; Ag has 9 Au at 2.84–3.21 Å; Hg has 9 Au at 2.90–3.16 Å; Au–Au contacts of 2.83–3.15 Å.
By those neighbours, the Na polyhedra share edges with one another and form isolated groups; no two Tl share an anion; the Zn polyhedra share edges and faces with one another and form sheets; the Ag polyhedra share faces with one another and form isolated groups; no two Hg share an anion. All the bonds between cations and anions together form a three-dimensional network.

F1-554, an ordering of polymorph F1, as relaxed in r²SCAN+rVV10 with no U, in fractional coordinates:
P1; a 9.691, b 10.562, c 10.613, α 84.4, β 74.6, γ 80.0
Na 0.534 0.006 0.184
Na 0.300 0.160 0.648
Na 0.199 0.339 0.852
Na 0.637 0.824 0.987
Tl 0.034 0.502 0.675
Tl 0.471 0.995 0.815
Zn 0.699 0.370 0.861
Zn 0.968 0.966 0.810
Zn 0.866 0.200 0.026
Zn 0.801 0.132 0.637
Zn 0.361 0.700 0.532
Zn 0.633 0.299 0.471
Zn 0.530 0.533 0.698
Zn 0.472 0.464 0.304
Zn 0.031 0.033 0.199
Zn 0.304 0.636 0.135
Zn 0.198 0.862 0.364
Zn 0.137 0.796 0.974
Ag 0.144 0.316 0.480
Ag 0.858 0.681 0.516
Ag 0.695 0.845 0.350
Hg 0.356 0.176 0.027
Hg 0.797 0.665 0.158
Hg 0.970 0.492 0.330
Au 0.581 0.275 0.103
Au 0.085 0.055 0.565
Au 0.923 0.222 0.400
Au 0.747 0.112 0.268
Au 0.703 0.099 0.900
Au 0.966 0.231 0.765
Au 0.439 0.217 0.374
Au 0.227 0.108 0.297
Au 0.536 0.273 0.730
Au 0.131 0.066 0.936
Au 0.271 0.390 0.213
Au 0.396 0.946 0.458
Au 0.246 0.606 0.774
Au 0.755 0.389 0.234
Au 0.589 0.558 0.063
Au 0.413 0.442 0.941
Au 0.367 0.432 0.564
Au 0.631 0.571 0.436
Au 0.105 0.550 0.046
Au 0.892 0.447 0.960
Au 0.206 0.600 0.396
Au 0.797 0.404 0.598
Au 0.941 0.720 0.880
Au 0.056 0.280 0.127
Au 0.909 0.941 0.436
Au 0.423 0.723 0.895
Au 0.251 0.889 0.729
Au 0.077 0.776 0.602
Au 0.029 0.763 0.238
Au 0.296 0.895 0.107
Au 0.778 0.884 0.709
Au 0.562 0.778 0.620
Au 0.868 0.931 0.071
Au 0.470 0.734 0.269
Au 0.607 0.053 0.536
Au 0.727 0.618 0.790
Na has 9 Au at 2.88–3.22 Å; Tl has 9 Au at 2.95–3.29 Å; Zn has 9 Au at 2.64–2.99 Å; Ag has 9 Au at 2.83–3.26 Å; Hg has 9 Au at 2.88–3.33 Å; Au–Au contacts of 2.83–3.12 Å.
By those neighbours, the Na polyhedra share edges and faces with one another and form isolated groups; no two Tl share an anion; the Zn polyhedra share edges and faces with one another and form sheets; the Ag polyhedra share edges and faces with one another and form isolated groups; the Hg polyhedra share edges and faces with one another and form isolated groups. All the bonds between cations and anions together form a three-dimensional network.

A calculation below may use another cell or other axes, or relax the structure again.

## Charges and bonding of Na4Tl2Zn12Ag3Hg3Au36 in polymorph F1

Values are weighted means over 2 orderings of this polymorph, ordering F1-1 (P1) (83%) and ordering F1-554 (P1) (17%), which together stand for 100% of its weight at 300 K. Each one's share includes the orderings that it stands for, which have no DFT of their own.

Bader's analysis divides space at the surfaces across which the electron density has no gradient, so that each nucleus has a basin. The basins were found in the density of all electrons, rebuilt from the projector-augmented waves, with the weights of Yu and Trinkle in critic2. The smooth valence density was then added up in them, since a grid can't resolve the cusps at the nuclei.

### Ordering F1-1 (P1)

The cell has 60 atoms, and these vectors in Å, which fix the axes x, y and z and all fractional coordinates: a₁ = (9.6594, 0.0049, 0.0043); a₂ = (1.8412, 10.4243, 0.0087); a₃ = (2.8063, 0.6304, 10.2091). The density is that of r²SCAN+rVV10 in VASP at 600 eV, on a 4×3×4 mesh of k-points, and is tabulated on a grid of 162×180×180 points.

```
       N       E                     dE             d eps       ncg     rms          rms(c)
DAV:   1    -0.221257873648E+04   -0.22126E+04   -0.29837E+01 47552   0.375E+01    0.193E+01
DAV:   2    -0.221121103640E+04    0.13677E+01   -0.69933E+00 48456   0.302E+01    0.165E+01
DAV:   3    -0.221128790078E+04   -0.76864E-01   -0.12729E+00 50416   0.824E+00    0.128E+01
DAV:   4    -0.221130488003E+04   -0.16979E-01   -0.40778E-01 44704   0.116E+01    0.286E+00
DAV:   5    -0.221127859882E+04    0.26281E-01   -0.19158E-01 43776   0.914E+00    0.585E-01
DAV:   6    -0.221128565812E+04   -0.70593E-02   -0.70608E-02 53032   0.137E+00    0.361E-01
DAV:   7    -0.221128580909E+04   -0.15097E-03   -0.55876E-03 47096   0.571E-01    0.268E-01
DAV:   8    -0.221128579779E+04    0.11303E-04   -0.92643E-04 43224   0.487E-01    0.188E-01
DAV:   9    -0.221128561696E+04    0.18083E-03   -0.44840E-04 29808   0.242E-01    0.475E-02
DAV:  10    -0.221128564061E+04   -0.23650E-04   -0.58524E-04 39832   0.233E-01    0.484E-02
DAV:  11    -0.221128564771E+04   -0.71054E-05   -0.10137E-04 21104   0.587E-02
   1 F= -.22112856E+04 E0= -.22112485E+04  d E =-.743563E-01
```

This is critic2's table, with the atoms in order of atomic number. Volumes are in bohr³, each of 0.14818 Å³. The last column has the valence electrons in each basin, and the columns cp, ncp and mult, which label the sites, aren't used. Nor are Pop and Lap, the sums of the whole density and its Laplacian, which the cusps spoil.

```
* Integrated atomic properties
# Integrable properties 1 to 4
# Id   cp   ncp   Name  Z   mult     Volume            Pop             Lap          electrons
  1    1    1      Na   11  --   5.15491663E+01  1.01635519E+01  1.01044259E+00  6.19854819E+00
  2    2    2      Na   11  --   5.11219138E+01  1.01820219E+01 -1.15820613E+00  6.20045685E+00
  3    3    3      Na   11  --   5.07669997E+01  1.01245670E+01  2.43775970E-01  6.20011133E+00
  4    4    4      Na   11  --   5.11594921E+01  1.04995160E+01 -4.34098994E-01  6.19958298E+00
  5    5    5      Zn   30  --   7.34449435E+01  2.93063609E+01 -1.97206974E+00  1.13330814E+01
  6    6    6      Zn   30  --   7.31740378E+01  2.84221550E+01  1.51344309E-01  1.13258921E+01
  7    7    7      Zn   30  --   7.45565128E+01  2.87149116E+01  4.00118940E-01  1.13388853E+01
  8    8    8      Zn   30  --   7.34223166E+01  2.83922453E+01 -4.77247964E+00  1.13363923E+01
  9    9    9      Zn   30  --   7.34978711E+01  2.94442718E+01  2.79011004E+00  1.13362158E+01
  10   10   10     Zn   30  --   7.33259276E+01  2.93162091E+01  3.57368918E+00  1.13272790E+01
  11   11   11     Zn   30  --   7.35723909E+01  2.90130454E+01  2.95108595E+00  1.13298477E+01
  12   12   12     Zn   30  --   7.35744619E+01  2.89307475E+01  3.55471413E-02  1.13376133E+01
  13   13   13     Zn   30  --   7.44146004E+01  3.26277617E+01 -5.74929944E-01  1.13454541E+01
  14   14   14     Zn   30  --   7.33901650E+01  2.85567918E+01  5.17081667E-01  1.13307086E+01
  15   15   15     Zn   30  --   7.41360682E+01  3.19955231E+01  3.87053840E+00  1.13342441E+01
  16   16   16     Zn   30  --   7.34119596E+01  2.88840101E+01  7.24196243E-01  1.13360338E+01
  17   17   17     Ag   47  --   1.09702136E+02  4.51730669E+01 -2.10314408E+00  1.87893027E+01
  18   18   18     Ag   47  --   1.14316956E+02  4.96328991E+01 -2.14103845E+00  1.88263416E+01
  19   19   19     Ag   47  --   1.09569548E+02  4.61611990E+01 -1.22460900E-01  1.87882682E+01
  20   20   20     Au   79  --   1.31644228E+02  7.66190282E+01 -1.44283018E-01  1.93249804E+01
  21   21   21     Au   79  --   1.30053425E+02  8.05044692E+01  2.30951958E+00  1.92963464E+01
  22   22   22     Au   79  --   1.29568090E+02  7.89309540E+01  5.16982026E+00  1.92969621E+01
  23   23   23     Au   79  --   1.26038992E+02  7.61575603E+01 -9.64990417E-01  1.92750246E+01
  24   24   24     Au   79  --   1.43030301E+02  7.93885103E+01 -4.69992360E+00  1.94523325E+01
  25   25   25     Au   79  --   1.37976245E+02  7.82734094E+01 -7.50031302E-01  1.94270870E+01
  26   26   26     Au   79  --   1.33331910E+02  7.95022948E+01 -2.85544087E+00  1.93261906E+01
  27   27   27     Au   79  --   1.33953354E+02  7.78608376E+01 -3.17835315E+00  1.93342875E+01
  28   28   28     Au   79  --   1.43416101E+02  8.33616037E+01 -1.93742853E+00  1.94637418E+01
  29   29   29     Au   79  --   1.43167035E+02  7.53661634E+01 -1.32811483E+00  1.94735587E+01
  30   30   30     Au   79  --   1.36887246E+02  7.68167072E+01 -2.73961020E-01  1.93480441E+01
  31   31   31     Au   79  --   1.32185189E+02  9.58906019E+01 -2.62391647E+00  1.93377450E+01
  32   32   32     Au   79  --   1.26005681E+02  7.41809605E+01  1.59312933E+00  1.92807244E+01
  33   33   33     Au   79  --   1.30138211E+02  8.59253370E+01  6.77180164E-01  1.92974318E+01
  34   34   34     Au   79  --   1.29886641E+02  8.18980176E+01  3.71074450E+00  1.92955423E+01
  35   35   35     Au   79  --   1.31263287E+02  7.66174110E+01  2.12619139E+00  1.93199819E+01
  36   36   36     Au   79  --   1.37702370E+02  7.56449387E+01 -1.24394265E+00  1.94215524E+01
  37   37   37     Au   79  --   1.36183284E+02  7.38383584E+01 -9.85472428E-01  1.93997054E+01
  38   38   38     Au   79  --   1.33027602E+02  7.47425346E+01  7.26393372E-02  1.93265416E+01
  39   39   39     Au   79  --   1.28495920E+02  7.67236845E+01  1.20373084E+00  1.92867365E+01
  40   40   40     Au   79  --   1.36995154E+02  7.66250630E+01 -1.56856172E+00  1.93984371E+01
  41   41   41     Au   79  --   1.36117277E+02  1.00285996E+02  9.37989906E+00  1.93965609E+01
  42   42   42     Au   79  --   1.32377287E+02  7.82729554E+01  1.60549106E-02  1.93094295E+01
  43   43   43     Au   79  --   1.38095601E+02  7.60270031E+01 -1.24915816E+00  1.93813580E+01
  44   44   44     Au   79  --   1.24508900E+02  7.70670133E+01  1.76225581E-01  1.92514183E+01
  45   45   45     Au   79  --   1.30152056E+02  7.51521883E+01  6.06737167E-01  1.92928131E+01
  46   46   46     Au   79  --   1.29388350E+02  7.69733763E+01  2.04844838E+00  1.92965489E+01
  47   47   47     Au   79  --   1.23486747E+02  7.84159869E+01  8.55715446E-01  1.92409337E+01
  48   48   48     Au   79  --   1.36406369E+02  7.83171149E+01  3.20911092E+00  1.93852569E+01
  49   49   49     Au   79  --   1.44197498E+02  8.16247037E+01 -3.48752062E+00  1.94852349E+01
  50   50   50     Au   79  --   1.31728692E+02  7.65622367E+01  2.99890507E+00  1.93063795E+01
  51   51   51     Au   79  --   1.26257719E+02  7.63272650E+01 -6.65611964E-01  1.92580325E+01
  52   52   52     Au   79  --   1.38455736E+02  7.44262532E+01 -4.79487480E-01  1.94184354E+01
  53   53   53     Au   79  --   1.37336709E+02  7.52161212E+01 -7.11692339E-01  1.94325081E+01
  54   54   54     Au   79  --   1.32833951E+02  7.80392379E+01 -1.30575992E+00  1.93109144E+01
  55   55   55     Au   79  --   1.30053979E+02  8.09812018E+01 -9.12138953E-01  1.92999299E+01
  56   56   56     Hg   80  --   1.38259207E+02  7.66602837E+01 -4.38314089E+00  1.99417045E+01
  57   57   57     Hg   80  --   1.37378472E+02  7.58389964E+01 -4.54943492E+00  1.99350782E+01
  58   58   58     Hg   80  --   1.47473334E+02  8.19010040E+01  7.82292088E-01  2.00198066E+01
  59   59   59     Tl   81  --   1.43831101E+02  8.17604164E+01  7.53569390E-01  1.47200225E+01
  60   60   60     Tl   81  --   1.43936659E+02  7.62810360E+01 -3.81050720E-01  1.47204217E+01
------------------------------------------------------------------------------------------------
  Sum                            6.93533338E+03  3.76653969E+03  9.94357929E-11  1.00300000E+03
```

critic2 took 17.4 s, reading the grids included, with 16 threads (AMD EPYC).

The basins hold 1003.000 of the cell's 1003 valence electrons, and fill 1027.71 of its 1027.71 Å³. An atom's charge is the valence count that the calculation gives it, less the electrons N in its basin. Its radius is that of a sphere of the basin's volume.

| Site | Atoms | Fractional position | Valence | N | Charge (e) | Volume (Å³) | Radius (Å) |
| --- | --- | --- | --- | --- | --- | --- | --- |
| Na1 | 1 | 0.363 0.175 0.017 | 7 | 6.199 | +0.801 | 7.64 | 1.22 |
| Na2 | 1 | 0.304 0.153 0.650 | 7 | 6.200 | +0.800 | 7.58 | 1.22 |
| Na3 | 1 | 0.967 0.491 0.324 | 7 | 6.200 | +0.800 | 7.52 | 1.22 |
| Na4 | 1 | 0.637 0.822 0.983 | 7 | 6.200 | +0.800 | 7.58 | 1.22 |
| Tl1 | 1 | 0.531 0.007 0.184 | 15 | 14.720 | +0.280 | 21.31 | 1.72 |
| Tl2 | 1 | 0.195 0.340 0.848 | 15 | 14.720 | +0.280 | 21.33 | 1.72 |
| Zn1 | 1 | 0.698 0.368 0.862 | 12 | 11.333 | +0.667 | 10.88 | 1.37 |
| Zn2 | 1 | 0.967 0.966 0.808 | 12 | 11.326 | +0.674 | 10.84 | 1.37 |
| Zn3 | 1 | 0.867 0.199 0.028 | 12 | 11.339 | +0.661 | 11.05 | 1.38 |
| Zn4 | 1 | 0.803 0.131 0.637 | 12 | 11.336 | +0.664 | 10.88 | 1.37 |
| Zn5 | 1 | 0.364 0.700 0.531 | 12 | 11.336 | +0.664 | 10.89 | 1.38 |
| Zn6 | 1 | 0.635 0.304 0.474 | 12 | 11.327 | +0.673 | 10.87 | 1.37 |
| Zn7 | 1 | 0.530 0.531 0.695 | 12 | 11.330 | +0.670 | 10.90 | 1.38 |
| Zn8 | 1 | 0.470 0.470 0.305 | 12 | 11.338 | +0.662 | 10.90 | 1.38 |
| Zn9 | 1 | 0.037 0.035 0.194 | 12 | 11.345 | +0.655 | 11.03 | 1.38 |
| Zn10 | 1 | 0.301 0.634 0.142 | 12 | 11.331 | +0.669 | 10.88 | 1.37 |
| Zn11 | 1 | 0.197 0.866 0.362 | 12 | 11.334 | +0.666 | 10.99 | 1.38 |
| Zn12 | 1 | 0.137 0.796 0.973 | 12 | 11.336 | +0.664 | 10.88 | 1.37 |
| Ag1 | 1 | 0.025 0.514 0.680 | 19 | 18.789 | +0.211 | 16.26 | 1.57 |
| Ag2 | 1 | 0.864 0.677 0.515 | 19 | 18.826 | +0.174 | 16.94 | 1.59 |
| Ag3 | 1 | 0.699 0.839 0.352 | 19 | 18.788 | +0.212 | 16.24 | 1.57 |
| Hg1 | 1 | 0.133 0.328 0.493 | 20 | 19.942 | +0.058 | 20.49 | 1.70 |
| Hg2 | 1 | 0.800 0.660 0.158 | 20 | 19.935 | +0.065 | 20.36 | 1.69 |
| Hg3 | 1 | 0.468 0.990 0.818 | 20 | 20.020 | -0.020 | 21.85 | 1.73 |
| Au1 | 1 | 0.582 0.278 0.103 | 19 | 19.325 | -0.325 | 19.51 | 1.67 |
| Au2 | 1 | 0.087 0.050 0.565 | 19 | 19.296 | -0.296 | 19.27 | 1.66 |
| Au3 | 1 | 0.920 0.224 0.401 | 19 | 19.297 | -0.297 | 19.20 | 1.66 |
| Au4 | 1 | 0.752 0.108 0.271 | 19 | 19.275 | -0.275 | 18.68 | 1.65 |
| Au5 | 1 | 0.699 0.099 0.899 | 19 | 19.452 | -0.452 | 21.19 | 1.72 |
| Au6 | 1 | 0.962 0.232 0.765 | 19 | 19.427 | -0.427 | 20.45 | 1.70 |
| Au7 | 1 | 0.440 0.223 0.378 | 19 | 19.326 | -0.326 | 19.76 | 1.68 |
| Au8 | 1 | 0.224 0.117 0.296 | 19 | 19.334 | -0.334 | 19.85 | 1.68 |
| Au9 | 1 | 0.538 0.266 0.733 | 19 | 19.464 | -0.464 | 21.25 | 1.72 |
| Au10 | 1 | 0.134 0.064 0.933 | 19 | 19.474 | -0.474 | 21.22 | 1.72 |
| Au11 | 1 | 0.273 0.387 0.211 | 19 | 19.348 | -0.348 | 20.28 | 1.69 |
| Au12 | 1 | 0.394 0.945 0.461 | 19 | 19.338 | -0.338 | 19.59 | 1.67 |
| Au13 | 1 | 0.242 0.609 0.769 | 19 | 19.281 | -0.281 | 18.67 | 1.65 |
| Au14 | 1 | 0.753 0.389 0.232 | 19 | 19.297 | -0.297 | 19.28 | 1.66 |
| Au15 | 1 | 0.587 0.561 0.062 | 19 | 19.296 | -0.296 | 19.25 | 1.66 |
| Au16 | 1 | 0.415 0.442 0.940 | 19 | 19.320 | -0.320 | 19.45 | 1.67 |
| Au17 | 1 | 0.367 0.434 0.564 | 19 | 19.422 | -0.422 | 20.41 | 1.70 |
| Au18 | 1 | 0.638 0.569 0.435 | 19 | 19.400 | -0.400 | 20.18 | 1.69 |
| Au19 | 1 | 0.107 0.552 0.048 | 19 | 19.326 | -0.326 | 19.71 | 1.68 |
| Au20 | 1 | 0.891 0.451 0.958 | 19 | 19.287 | -0.287 | 19.04 | 1.66 |
| Au21 | 1 | 0.196 0.599 0.404 | 19 | 19.398 | -0.398 | 20.30 | 1.69 |
| Au22 | 1 | 0.803 0.406 0.600 | 19 | 19.397 | -0.397 | 20.17 | 1.69 |
| Au23 | 1 | 0.939 0.719 0.878 | 19 | 19.309 | -0.309 | 19.62 | 1.67 |
| Au24 | 1 | 0.058 0.283 0.130 | 19 | 19.381 | -0.381 | 20.46 | 1.70 |
| Au25 | 1 | 0.911 0.939 0.435 | 19 | 19.251 | -0.251 | 18.45 | 1.64 |
| Au26 | 1 | 0.422 0.719 0.894 | 19 | 19.293 | -0.293 | 19.29 | 1.66 |
| Au27 | 1 | 0.253 0.887 0.730 | 19 | 19.297 | -0.297 | 19.17 | 1.66 |
| Au28 | 1 | 0.076 0.774 0.604 | 19 | 19.241 | -0.241 | 18.30 | 1.63 |
| Au29 | 1 | 0.028 0.760 0.239 | 19 | 19.385 | -0.385 | 20.21 | 1.69 |
| Au30 | 1 | 0.297 0.896 0.100 | 19 | 19.485 | -0.485 | 21.37 | 1.72 |
| Au31 | 1 | 0.773 0.885 0.709 | 19 | 19.306 | -0.306 | 19.52 | 1.67 |
| Au32 | 1 | 0.566 0.777 0.620 | 19 | 19.258 | -0.258 | 18.71 | 1.65 |
| Au33 | 1 | 0.873 0.930 0.068 | 19 | 19.418 | -0.418 | 20.52 | 1.70 |
| Au34 | 1 | 0.466 0.731 0.271 | 19 | 19.433 | -0.433 | 20.35 | 1.69 |
| Au35 | 1 | 0.606 0.054 0.540 | 19 | 19.311 | -0.311 | 19.68 | 1.67 |
| Au36 | 1 | 0.729 0.615 0.788 | 19 | 19.300 | -0.300 | 19.27 | 1.66 |

For an error bar the charges were found again in r²SCAN with lighter settings: 500 eV, a 3×3×3 mesh, a grid of 144×150×150 points and no rVV10.

```
* Integrated atomic properties
# Integrable properties 1 to 4
# Id   cp   ncp   Name  Z   mult     Volume            Pop             Lap          electrons
  1    1    1      Na   11  --   5.16603851E+01  1.01153222E+01 -1.29095142E+00  6.19821420E+00
  2    2    2      Na   11  --   5.12271577E+01  1.01425599E+01 -3.10193980E-01  6.20001082E+00
  3    3    3      Na   11  --   5.09092600E+01  1.00765887E+01 -2.83509280E+00  6.20036522E+00
  4    4    4      Na   11  --   5.12717560E+01  1.00589174E+01  5.48368039E-01  6.19960206E+00
  5    5    5      Zn   30  --   7.32780648E+01  2.82312025E+01  3.49523402E+00  1.13268353E+01
  6    6    6      Zn   30  --   7.30014080E+01  3.15346780E+01  2.13685496E+00  1.13203161E+01
  7    7    7      Zn   30  --   7.44064710E+01  3.31844496E+01  4.03715074E-01  1.13349054E+01
  8    8    8      Zn   30  --   7.32703002E+01  2.78169866E+01 -1.72979963E-01  1.13306733E+01
  9    9    9      Zn   30  --   7.33268200E+01  2.87146827E+01  1.86132642E+00  1.13299952E+01
  10   10   10     Zn   30  --   7.31646667E+01  2.80678138E+01 -8.82492161E-01  1.13221150E+01
  11   11   11     Zn   30  --   7.33945782E+01  2.80007211E+01  2.64186768E+00  1.13236923E+01
  12   12   12     Zn   30  --   7.34299499E+01  2.78768777E+01 -8.45926631E-01  1.13332047E+01
  13   13   13     Zn   30  --   7.42303362E+01  2.85555016E+01 -2.25073233E+00  1.13390542E+01
  14   14   14     Zn   30  --   7.32182653E+01  2.81757792E+01  2.70648993E-01  1.13251198E+01
  15   15   15     Zn   30  --   7.39729827E+01  2.81800060E+01  2.12129854E+00  1.13285448E+01
  16   16   16     Zn   30  --   7.32609220E+01  2.82560676E+01  1.03209525E+00  1.13308081E+01
  17   17   17     Ag   47  --   1.10036225E+02  4.56340587E+01  8.48456537E-01  1.87963424E+01
  18   18   18     Ag   47  --   1.14654427E+02  4.49795263E+01  1.33894273E+00  1.88339855E+01
  19   19   19     Ag   47  --   1.09917560E+02  4.51714388E+01  1.71773691E+00  1.87958720E+01
  20   20   20     Au   79  --   1.31642119E+02  7.43076973E+01 -6.89313533E-01  1.93268677E+01
  21   21   21     Au   79  --   1.30104909E+02  7.26911085E+01  3.17539479E+00  1.93008780E+01
  22   22   22     Au   79  --   1.29602090E+02  7.39413327E+01  1.35886512E-01  1.92971333E+01
  23   23   23     Au   79  --   1.26052963E+02  7.68015929E+01  4.87445800E-01  1.92753434E+01
  24   24   24     Au   79  --   1.43006117E+02  7.74651346E+01 -1.18489289E+00  1.94540510E+01
  25   25   25     Au   79  --   1.37937316E+02  7.49140611E+01  4.11750775E-01  1.94294182E+01
  26   26   26     Au   79  --   1.33358370E+02  7.32158023E+01  1.23664979E+00  1.93270927E+01
  27   27   27     Au   79  --   1.33990036E+02  7.27875116E+01  6.35399806E-02  1.93351935E+01
  28   28   28     Au   79  --   1.43346119E+02  7.73409195E+01 -1.31202263E+00  1.94644514E+01
  29   29   29     Au   79  --   1.43165265E+02  7.74811310E+01 -2.59800126E+00  1.94760436E+01
  30   30   30     Au   79  --   1.36868593E+02  7.80768854E+01  4.92325684E-02  1.93478150E+01
  31   31   31     Au   79  --   1.32274243E+02  8.26597591E+01 -2.73464869E+00  1.93407453E+01
  32   32   32     Au   79  --   1.26053198E+02  7.57275196E+01 -3.47926754E+00  1.92832353E+01
  33   33   33     Au   79  --   1.30184573E+02  7.45693237E+01 -7.56479108E-01  1.93017994E+01
  34   34   34     Au   79  --   1.29963083E+02  7.62586507E+01  1.35020442E+00  1.92974139E+01
  35   35   35     Au   79  --   1.31332584E+02  8.12544699E+01 -1.11685947E+01  1.93205728E+01
  36   36   36     Au   79  --   1.37870908E+02  7.79905021E+01 -6.81681405E+00  1.94284376E+01
  37   37   37     Au   79  --   1.36081595E+02  7.56313132E+01  7.19959401E-01  1.93998160E+01
  38   38   38     Au   79  --   1.33087384E+02  7.74940041E+01  1.05060371E+00  1.93290904E+01
  39   39   39     Au   79  --   1.28496160E+02  7.54259675E+01 -2.72637937E+00  1.92877833E+01
  40   40   40     Au   79  --   1.37010224E+02  7.56372420E+01 -1.82138326E+00  1.94031049E+01
  41   41   41     Au   79  --   1.36117483E+02  8.16817971E+01  6.75853955E+00  1.93974432E+01
  42   42   42     Au   79  --   1.32310462E+02  8.13446158E+01 -1.52972842E-01  1.93100544E+01
  43   43   43     Au   79  --   1.38106571E+02  7.23713067E+01  2.87456592E+00  1.93827724E+01
  44   44   44     Au   79  --   1.24481533E+02  7.78162350E+01  2.84737206E+00  1.92517390E+01
  45   45   45     Au   79  --   1.30171561E+02  9.00963374E+01 -4.62353267E-01  1.92950606E+01
  46   46   46     Au   79  --   1.29481905E+02  7.42314691E+01 -2.55242283E-01  1.92994278E+01
  47   47   47     Au   79  --   1.23467573E+02  7.89623227E+01 -6.26344701E+00  1.92410621E+01
  48   48   48     Au   79  --   1.36427801E+02  9.90667437E+01  7.57036657E+00  1.93856295E+01
  49   49   49     Au   79  --   1.44137945E+02  8.08779136E+01  2.81878778E-01  1.94851040E+01
  50   50   50     Au   79  --   1.31781066E+02  7.39545668E+01  1.69398237E+00  1.93089231E+01
  51   51   51     Au   79  --   1.26184610E+02  7.42096384E+01  1.15323836E+00  1.92567559E+01
  52   52   52     Au   79  --   1.38388127E+02  7.39469864E+01 -6.71851614E-01  1.94194473E+01
  53   53   53     Au   79  --   1.37432033E+02  7.55053012E+01 -2.86056579E+00  1.94367725E+01
  54   54   54     Au   79  --   1.32773695E+02  8.25173484E+01 -2.67283106E+00  1.93113512E+01
  55   55   55     Au   79  --   1.30050651E+02  8.12025563E+01 -4.50953497E+00  1.92991009E+01
  56   56   56     Hg   80  --   1.38297302E+02  8.71339149E+01  4.31511209E+00  1.99409531E+01
  57   57   57     Hg   80  --   1.37404267E+02  8.11583032E+01 -1.36952341E+00  1.99336547E+01
  58   58   58     Hg   80  --   1.47609689E+02  7.38396464E+01  1.88851845E+00  2.00192768E+01
  59   59   59     Tl   81  --   1.43760340E+02  7.51862499E+01 -9.62441566E-01  1.47141204E+01
  60   60   60     Tl   81  --   1.43889381E+02  1.00718242E+02  7.57614305E+00  1.47154139E+01
------------------------------------------------------------------------------------------------
  Sum                            6.93533338E+03  3.74026660E+03 -1.25774946E-11  1.00300001E+03
```

critic2 took 13.5 s, reading the grids included, with 16 threads (AMD EPYC).

The error bar is the size of the change in each element's mean. It covers the settings, but neither the functional nor the choice of how to divide space.

| Element | First run (e) | Lighter settings (e) | ± |
| --- | --- | --- | --- |
| Na | +0.800 | +0.800 | 0.000 |
| Tl | +0.280 | +0.285 | 0.005 |
| Zn | +0.666 | +0.671 | 0.006 |
| Ag | +0.199 | +0.191 | 0.007 |
| Hg | +0.034 | +0.035 | 0.001 |
| Au | -0.346 | -0.347 | 0.002 |

Hirshfeld's rule divides space otherwise. It shares the density at each point among the atoms in proportion to their free, neutral densities, and usually gives smaller charges. Here it was applied to the smooth valence density of the first run.

```
* Integrated atomic properties
# Integrable properties 1 to 4
# Id   cp   ncp   Name  Z   mult     Volume            Pop             Lap          electrons
  1    1    1      Na   11  --   8.44717530E+01  1.09817500E+01  1.65185639E+00  7.00231819E+00
  2    2    2      Na   11  --   8.33042478E+01  1.10057279E+01  1.72611621E+00  7.01160979E+00
  3    3    3      Na   11  --   8.20376132E+01  1.09559750E+01  1.81675140E+00  7.02199402E+00
  4    4    4      Na   11  --   8.33482658E+01  1.13240147E+01  1.72694526E+00  7.01157409E+00
  5    5    5      Zn   30  --   9.02200532E+01  2.99183420E+01  1.02834093E+00  1.19452159E+01
  6    6    6      Zn   30  --   9.03863625E+01  2.90412903E+01  1.01664273E+00  1.19452563E+01
  7    7    7      Zn   30  --   9.11778624E+01  2.93167255E+01  1.00173682E+00  1.19407916E+01
  8    8    8      Zn   30  --   9.00345645E+01  2.90047111E+01  1.05489509E+00  1.19488761E+01
  9    9    9      Zn   30  --   9.00073110E+01  3.00557657E+01  1.04266274E+00  1.19477220E+01
  10   10   10     Zn   30  --   9.05775260E+01  2.99351062E+01  1.01264495E+00  1.19464337E+01
  11   11   11     Zn   30  --   9.02492825E+01  2.96261587E+01  1.03372562E+00  1.19430572E+01
  12   12   12     Zn   30  --   9.01313913E+01  2.95411408E+01  1.04037040E+00  1.19481128E+01
  13   13   13     Zn   30  --   9.11523981E+01  3.32281021E+01  9.66463216E-01  1.19460395E+01
  14   14   14     Zn   30  --   9.04814987E+01  2.91707546E+01  1.00710101E+00  1.19449363E+01
  15   15   15     Zn   30  --   9.07704650E+01  3.26030569E+01  9.97990226E-01  1.19418491E+01
  16   16   16     Zn   30  --   9.00043879E+01  2.94959754E+01  1.04089372E+00  1.19480919E+01
  17   17   17     Ag   47  --   1.15884086E+02  4.53644070E+01  1.97249168E-01  1.89737855E+01
  18   18   18     Ag   47  --   1.19018421E+02  4.97989181E+01  2.25220343E-01  1.89874300E+01
  19   19   19     Ag   47  --   1.15796221E+02  4.63524306E+01  1.94689033E-01  1.89724824E+01
  20   20   20     Au   79  --   1.22547057E+02  7.63103129E+01 -6.06741941E-01  1.90163229E+01
  21   21   21     Au   79  --   1.22006219E+02  8.02281978E+01 -5.15455404E-01  1.90211794E+01
  22   22   22     Au   79  --   1.21451767E+02  7.86527298E+01 -5.10593861E-01  1.90198582E+01
  23   23   23     Au   79  --   1.18986131E+02  7.58940287E+01 -5.08239156E-01  1.90109230E+01
  24   24   24     Au   79  --   1.28231121E+02  7.89553758E+01 -8.32314262E-01  1.90202707E+01
  25   25   25     Au   79  --   1.25068404E+02  7.78625799E+01 -7.57984665E-01  1.90165913E+01
  26   26   26     Au   79  --   1.24242531E+02  7.92018527E+01 -5.79261969E-01  1.90263802E+01
  27   27   27     Au   79  --   1.24407214E+02  7.75504061E+01 -6.02581138E-01  1.90240802E+01
  28   28   28     Au   79  --   1.28454636E+02  8.29153988E+01 -8.52690897E-01  1.90185930E+01
  29   29   29     Au   79  --   1.28102453E+02  7.49146529E+01 -8.50434458E-01  1.90229073E+01
  30   30   30     Au   79  --   1.26549099E+02  7.65004689E+01 -5.95030686E-01  1.90336353E+01
  31   31   31     Au   79  --   1.23181825E+02  9.55847892E+01 -6.09659792E-01  1.90322184E+01
  32   32   32     Au   79  --   1.18880935E+02  7.39132234E+01 -5.05816858E-01  1.90126570E+01
  33   33   33     Au   79  --   1.22096817E+02  8.56479573E+01 -5.27857234E-01  1.90211481E+01
  34   34   34     Au   79  --   1.21777786E+02  8.16230186E+01 -5.19148681E-01  1.90217327E+01
  35   35   35     Au   79  --   1.22169898E+02  7.63120521E+01 -6.09101144E-01  1.90145639E+01
  36   36   36     Au   79  --   1.24970147E+02  7.52393085E+01 -7.44698581E-01  1.90166152E+01
  37   37   37     Au   79  --   1.24324448E+02  7.34615701E+01 -6.54140654E-01  1.90246850E+01
  38   38   38     Au   79  --   1.23972862E+02  7.44415413E+01 -5.70747835E-01  1.90261628E+01
  39   39   39     Au   79  --   1.21168501E+02  7.64573460E+01 -5.08929836E-01  1.90201793E+01
  40   40   40     Au   79  --   1.25181297E+02  7.62499590E+01 -6.66865902E-01  1.90249673E+01
  41   41   41     Au   79  --   1.24423179E+02  9.99140103E+01 -6.95658924E-01  1.90263888E+01
  42   42   42     Au   79  --   1.23799917E+02  7.79944307E+01 -4.95889610E-01  1.90324993E+01
  43   43   43     Au   79  --   1.26837660E+02  7.56802762E+01 -6.65779760E-01  1.90353404E+01
  44   44   44     Au   79  --   1.18226875E+02  7.68296224E+01 -4.03042848E-01  1.90154158E+01
  45   45   45     Au   79  --   1.22192459E+02  7.48800414E+01 -5.11472598E-01  1.90218051E+01
  46   46   46     Au   79  --   1.21268045E+02  7.66954695E+01 -5.16018600E-01  1.90197960E+01
  47   47   47     Au   79  --   1.17536895E+02  7.81877695E+01 -4.03624936E-01  1.90141641E+01
  48   48   48     Au   79  --   1.24871513E+02  7.79546161E+01 -6.49838194E-01  1.90244608E+01
  49   49   49     Au   79  --   1.28423438E+02  8.11579086E+01 -8.67984445E-01  1.90192132E+01
  50   50   50     Au   79  --   1.23337752E+02  7.62853323E+01 -4.92377160E-01  1.90310808E+01
  51   51   51     Au   79  --   1.19926601E+02  7.60903548E+01 -4.03070930E-01  1.90227964E+01
  52   52   52     Au   79  --   1.25824306E+02  7.40260431E+01 -7.40175110E-01  1.90189689E+01
  53   53   53     Au   79  --   1.24505558E+02  7.48018472E+01 -7.49054205E-01  1.90187766E+01
  54   54   54     Au   79  --   1.24193241E+02  7.77593426E+01 -5.01078230E-01  1.90326276E+01
  55   55   55     Au   79  --   1.22206124E+02  8.07128186E+01 -4.71029606E-01  1.90336269E+01
  56   56   56     Hg   80  --   1.36596159E+02  7.66278777E+01 -9.83899469E-02  1.99102762E+01
  57   57   57     Hg   80  --   1.35928120E+02  7.58145645E+01 -8.46894404E-02  1.99115802E+01
  58   58   58     Hg   80  --   1.42111083E+02  8.17976563E+01 -2.58783834E-01  1.99175794E+01
  59   59   59     Tl   81  --   1.53100689E+02  8.20857574E+01  1.18003051E+00  1.50598362E+01
  60   60   60     Tl   81  --   1.53198900E+02  7.66068294E+01  1.17392756E+00  1.50605207E+01
------------------------------------------------------------------------------------------------
  Sum                            6.93533338E+03  3.76653969E+03 -4.08284451E-09  1.00300000E+03
```

critic2 took 46.0 s, reading the grids included, with 16 threads (AMD EPYC).

| Element | Valence | Mean N | Hirshfeld charge (e) | Bader charge (e) |
| --- | --- | --- | --- | --- |
| Na | 7 | 7.012 | -0.012 | +0.800 |
| Tl | 15 | 15.060 | -0.060 | +0.280 |
| Zn | 12 | 11.946 | +0.054 | +0.666 |
| Ag | 19 | 18.978 | +0.022 | +0.199 |
| Hg | 20 | 19.913 | +0.087 | +0.034 |
| Au | 19 | 19.023 | -0.023 | -0.346 |

The nominal charges are oxidation states that were assumed with the composition, and not calculated, so they need not be this structure's. Against them the mean Bader charges are Na +0.80 for +1 (80%), Tl +0.28 for +1 (28%), Zn +0.67 for +2 (33%), Ag +0.20 for +1 (20%), Hg +0.03 for +1 (3%) and Au -0.35 for -1 (35%).

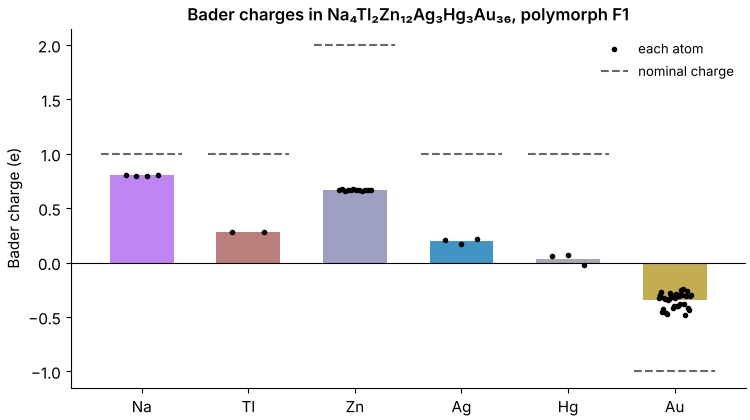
Ordering F1-1 (P1). The Bader charge of each atom (dots) and each element's mean (bars), with the assumed nominal charges (dashed).

Neighbours are pairs with no third atom in the sphere that they span, and within 1.2 times either atom's nearest distance, with each distance scaled by the two covalent radii. A contact with under a fifth of the density of the densest one between the same elements is left out, as is one whose line dips twice. Along each pair's straight line the density of all electrons was interpolated, and its least value found. That lies close to the bond critical point of an unbent bond. It is low where closed shells touch, and higher where electrons are shared. Its place divides the distance into two radii.

| Pair | Distance (Å) | In the cell | Least density (e/Å³) | First radius (Å) | Second radius (Å) |
| --- | --- | --- | --- | --- | --- |
| Ag3–Hg2 | 2.807 | 1 | 0.273 | 1.38 | 1.43 |
| Ag1–Hg1 | 2.816 | 1 | 0.268 | 1.35 | 1.46 |
| Zn4–Au3 | 2.626 | 1 | 0.316 | 1.18 | 1.44 |
| Zn9–Au8 | 2.638 | 1 | 0.309 | 1.19 | 1.45 |
| Zn5–Au13 | 2.641 | 1 | 0.308 | 1.19 | 1.45 |
| Zn1–Au16 | 2.642 | 1 | 0.308 | 1.16 | 1.48 |
| Zn6–Au14 | 2.647 | 1 | 0.306 | 1.16 | 1.48 |
| Zn1–Au20 | 2.648 | 1 | 0.303 | 1.19 | 1.46 |
| Zn1–Au1 | 2.649 | 1 | 0.303 | 1.17 | 1.48 |
| Zn10–Au19 | 2.649 | 1 | 0.303 | 1.19 | 1.46 |
| Zn8–Au14 | 2.653 | 1 | 0.302 | 1.19 | 1.46 |
| Zn9–Au4 | 2.655 | 1 | 0.301 | 1.17 | 1.49 |
| Zn4–Au2 | 2.656 | 1 | 0.301 | 1.20 | 1.46 |
| Zn4–Au35 | 2.658 | 1 | 0.298 | 1.20 | 1.46 |
| Zn11–Au25 | 2.658 | 1 | 0.299 | 1.17 | 1.49 |
| Zn2–Au2 | 2.659 | 1 | 0.298 | 1.17 | 1.49 |
| Zn5–Au32 | 2.659 | 1 | 0.297 | 1.20 | 1.46 |
| Zn6–Au3 | 2.659 | 1 | 0.299 | 1.17 | 1.49 |
| Zn12–Au23 | 2.659 | 1 | 0.297 | 1.20 | 1.46 |
| Zn3–Au1 | 2.662 | 1 | 0.297 | 1.17 | 1.49 |
| Zn6–Au7 | 2.662 | 1 | 0.296 | 1.20 | 1.46 |
| Zn2–Au31 | 2.664 | 1 | 0.295 | 1.20 | 1.47 |
| Zn12–Au19 | 2.664 | 1 | 0.296 | 1.20 | 1.47 |
| Zn12–Au26 | 2.664 | 1 | 0.297 | 1.20 | 1.47 |
| Zn6–Au9 | 2.666 | 1 | 0.292 | 1.20 | 1.47 |
| Zn10–Au15 | 2.667 | 1 | 0.295 | 1.17 | 1.49 |
| Zn8–Au11 | 2.668 | 1 | 0.293 | 1.20 | 1.47 |
| Zn5–Au12 | 2.671 | 1 | 0.292 | 1.20 | 1.47 |
| Zn8–Au15 | 2.672 | 1 | 0.292 | 1.20 | 1.47 |
| Zn12–Au27 | 2.672 | 1 | 0.291 | 1.20 | 1.47 |
| Zn4–Au31 | 2.673 | 1 | 0.290 | 1.20 | 1.47 |
| Zn9–Au24 | 2.673 | 1 | 0.290 | 1.20 | 1.47 |
| Zn2–Au27 | 2.675 | 1 | 0.291 | 1.18 | 1.50 |
| Zn3–Au4 | 2.675 | 1 | 0.291 | 1.18 | 1.50 |
| Zn2–Au33 | 2.676 | 1 | 0.291 | 1.18 | 1.50 |
| Zn5–Au34 | 2.676 | 1 | 0.289 | 1.20 | 1.47 |
| Zn8–Au17 | 2.676 | 1 | 0.288 | 1.18 | 1.50 |
| Zn2–Au23 | 2.678 | 1 | 0.288 | 1.21 | 1.47 |
| Zn7–Au16 | 2.679 | 1 | 0.288 | 1.18 | 1.50 |
| Zn9–Au30 | 2.679 | 1 | 0.288 | 1.21 | 1.47 |
| Zn3–Au24 | 2.680 | 1 | 0.287 | 1.21 | 1.47 |
| Zn5–Au28 | 2.681 | 1 | 0.287 | 1.18 | 1.50 |
| Zn11–Au28 | 2.682 | 1 | 0.286 | 1.18 | 1.50 |
| Zn7–Au13 | 2.684 | 1 | 0.286 | 1.21 | 1.48 |
| Zn8–Au7 | 2.685 | 1 | 0.285 | 1.21 | 1.48 |
| Zn6–Au17 | 2.686 | 1 | 0.285 | 1.21 | 1.48 |
| Zn7–Au36 | 2.686 | 1 | 0.283 | 1.21 | 1.48 |
| Zn12–Au33 | 2.686 | 1 | 0.284 | 1.18 | 1.50 |
| Zn9–Au10 | 2.687 | 1 | 0.283 | 1.21 | 1.48 |
| Zn10–Au11 | 2.688 | 1 | 0.284 | 1.21 | 1.48 |
| Zn11–Au12 | 2.688 | 1 | 0.282 | 1.21 | 1.48 |
| Zn4–Au9 | 2.691 | 1 | 0.282 | 1.18 | 1.51 |
| Zn7–Au18 | 2.691 | 1 | 0.281 | 1.18 | 1.51 |
| Zn11–Au30 | 2.693 | 1 | 0.282 | 1.18 | 1.51 |
| Zn2–Au5 | 2.696 | 1 | 0.277 | 1.21 | 1.48 |
| Zn9–Au25 | 2.696 | 1 | 0.279 | 1.19 | 1.51 |
| Zn1–Au36 | 2.697 | 1 | 0.279 | 1.21 | 1.48 |
| Zn1–Au6 | 2.698 | 1 | 0.278 | 1.21 | 1.48 |
| Zn3–Au6 | 2.698 | 1 | 0.279 | 1.19 | 1.51 |
| Zn7–Au32 | 2.698 | 1 | 0.278 | 1.21 | 1.48 |
| Zn4–Au5 | 2.700 | 1 | 0.277 | 1.19 | 1.51 |
| Zn10–Au21 | 2.700 | 1 | 0.277 | 1.22 | 1.49 |
| Zn12–Au30 | 2.704 | 1 | 0.274 | 1.19 | 1.51 |
| Zn3–Au10 | 2.706 | 1 | 0.276 | 1.19 | 1.52 |
| Zn1–Au22 | 2.709 | 1 | 0.271 | 1.22 | 1.49 |
| Zn6–Au35 | 2.709 | 1 | 0.273 | 1.22 | 1.49 |
| Zn10–Au26 | 2.711 | 1 | 0.273 | 1.19 | 1.52 |
| Zn4–Au6 | 2.716 | 1 | 0.269 | 1.20 | 1.52 |
| Zn11–Au8 | 2.716 | 1 | 0.270 | 1.22 | 1.49 |
| Zn11–Au34 | 2.716 | 1 | 0.272 | 1.20 | 1.52 |
| Zn7–Au22 | 2.717 | 1 | 0.270 | 1.20 | 1.52 |
| Zn3–Au20 | 2.719 | 1 | 0.269 | 1.22 | 1.50 |
| Zn10–Au29 | 2.724 | 1 | 0.267 | 1.23 | 1.50 |
| Zn2–Au10 | 2.728 | 1 | 0.259 | 1.23 | 1.50 |
| Zn10–Au34 | 2.732 | 1 | 0.262 | 1.23 | 1.50 |
| Zn1–Au9 | 2.734 | 1 | 0.259 | 1.23 | 1.50 |
| Zn7–Au17 | 2.741 | 1 | 0.259 | 1.23 | 1.51 |
| Zn8–Au34 | 2.743 | 1 | 0.258 | 1.23 | 1.51 |
| Zn8–Au21 | 2.743 | 1 | 0.259 | 1.23 | 1.51 |
| Zn5–Au18 | 2.748 | 1 | 0.254 | 1.24 | 1.51 |
| Zn10–Au30 | 2.749 | 1 | 0.251 | 1.24 | 1.51 |
| Zn12–Au29 | 2.749 | 1 | 0.255 | 1.24 | 1.51 |
| Zn9–Au33 | 2.756 | 1 | 0.249 | 1.24 | 1.52 |
| Zn6–Au22 | 2.768 | 1 | 0.245 | 1.25 | 1.52 |
| Zn5–Au21 | 2.769 | 1 | 0.242 | 1.25 | 1.52 |
| Zn11–Au29 | 2.773 | 1 | 0.244 | 1.25 | 1.53 |
| Zn3–Au5 | 2.775 | 1 | 0.243 | 1.25 | 1.53 |
| Zn7–Au9 | 2.785 | 1 | 0.240 | 1.23 | 1.56 |
| Zn8–Au18 | 2.786 | 1 | 0.239 | 1.25 | 1.53 |
| Zn6–Au18 | 2.798 | 1 | 0.234 | 1.26 | 1.54 |
| Zn2–Au6 | 2.799 | 1 | 0.235 | 1.26 | 1.54 |
| Zn5–Au17 | 2.799 | 1 | 0.234 | 1.26 | 1.54 |
| Zn11–Au21 | 2.814 | 1 | 0.228 | 1.27 | 1.55 |
| Zn12–Au10 | 2.816 | 1 | 0.228 | 1.27 | 1.55 |
| Zn3–Au33 | 2.828 | 1 | 0.223 | 1.27 | 1.56 |
| Zn1–Au5 | 2.836 | 1 | 0.219 | 1.28 | 1.56 |
| Zn4–Au22 | 2.898 | 1 | 0.200 | 1.30 | 1.59 |
| Zn9–Au29 | 2.903 | 1 | 0.196 | 1.31 | 1.60 |
| Zn5–Au27 | 2.908 | 1 | 0.199 | 1.31 | 1.60 |
| Zn11–Au2 | 2.912 | 1 | 0.198 | 1.31 | 1.60 |
| Zn7–Au26 | 2.913 | 1 | 0.197 | 1.31 | 1.60 |
| Zn12–Au13 | 2.947 | 1 | 0.190 | 1.33 | 1.62 |
| Zn1–Au15 | 2.959 | 1 | 0.185 | 1.33 | 1.63 |
| Zn4–Au25 | 2.963 | 1 | 0.186 | 1.33 | 1.63 |
| Zn8–Au1 | 2.967 | 1 | 0.183 | 1.34 | 1.63 |
| Zn3–Au14 | 2.969 | 1 | 0.183 | 1.34 | 1.63 |
| Zn10–Au16 | 2.976 | 1 | 0.178 | 1.34 | 1.64 |
| Zn2–Au28 | 2.983 | 1 | 0.177 | 1.34 | 1.64 |
| Zn9–Au3 | 2.987 | 1 | 0.178 | 1.34 | 1.64 |
| Zn6–Au4 | 3.005 | 1 | 0.171 | 1.35 | 1.65 |
| Au25–Au29 | 2.833 | 1 | 0.320 | 1.42 | 1.42 |
| Au21–Au28 | 2.840 | 1 | 0.315 | 1.42 | 1.42 |
| Au12–Au35 | 2.857 | 1 | 0.298 | 1.43 | 1.43 |
| Au1–Au14 | 2.863 | 1 | 0.287 | 1.43 | 1.43 |
| Au31–Au32 | 2.869 | 1 | 0.288 | 1.43 | 1.43 |
| Au11–Au24 | 2.870 | 1 | 0.293 | 1.44 | 1.44 |
| Au35–Au4 | 2.871 | 1 | 0.287 | 1.44 | 1.44 |
| Au10–Au27 | 2.872 | 1 | 0.301 | 1.44 | 1.44 |
| Au12–Au27 | 2.872 | 1 | 0.289 | 1.44 | 1.44 |
| Au15–Au34 | 2.874 | 1 | 0.301 | 1.44 | 1.44 |
| Au3–Au4 | 2.875 | 1 | 0.287 | 1.44 | 1.44 |
| Au22–Au3 | 2.875 | 1 | 0.299 | 1.44 | 1.44 |
| Au23–Au36 | 2.877 | 1 | 0.286 | 1.44 | 1.44 |
| Au2–Au8 | 2.879 | 1 | 0.280 | 1.44 | 1.44 |
| Au15–Au16 | 2.880 | 1 | 0.285 | 1.44 | 1.44 |
| Au13–Au17 | 2.881 | 1 | 0.297 | 1.44 | 1.44 |
| Au33–Au4 | 2.883 | 1 | 0.295 | 1.44 | 1.44 |
| Au24–Au3 | 2.884 | 1 | 0.283 | 1.44 | 1.44 |
| Au11–Au16 | 2.888 | 1 | 0.282 | 1.44 | 1.44 |
| Au7–Au8 | 2.892 | 1 | 0.277 | 1.45 | 1.45 |
| Au1–Au5 | 2.893 | 1 | 0.292 | 1.45 | 1.45 |
| Au23–Au28 | 2.894 | 1 | 0.276 | 1.45 | 1.45 |
| Au2–Au6 | 2.895 | 1 | 0.290 | 1.45 | 1.45 |
| Au2–Au25 | 2.896 | 1 | 0.274 | 1.45 | 1.45 |
| Au13–Au26 | 2.896 | 1 | 0.274 | 1.45 | 1.45 |
| Au14–Au18 | 2.898 | 1 | 0.290 | 1.45 | 1.45 |
| Au27–Au28 | 2.900 | 1 | 0.275 | 1.45 | 1.45 |
| Au16–Au9 | 2.901 | 1 | 0.289 | 1.45 | 1.45 |
| Au25–Au4 | 2.901 | 1 | 0.281 | 1.45 | 1.45 |
| Au25–Au31 | 2.901 | 1 | 0.270 | 1.45 | 1.45 |
| Au26–Au30 | 2.901 | 1 | 0.288 | 1.45 | 1.45 |
| Au14–Au20 | 2.910 | 1 | 0.268 | 1.46 | 1.46 |
| Au15–Au36 | 2.911 | 1 | 0.272 | 1.46 | 1.46 |
| Au19–Au20 | 2.911 | 1 | 0.267 | 1.46 | 1.46 |
| Au18–Au22 | 2.912 | 1 | 0.282 | 1.46 | 1.46 |
| Au32–Au36 | 2.912 | 1 | 0.278 | 1.46 | 1.46 |
| Au26–Au32 | 2.913 | 1 | 0.268 | 1.46 | 1.46 |
| Au14–Au24 | 2.914 | 1 | 0.266 | 1.46 | 1.46 |
| Au1–Au16 | 2.915 | 1 | 0.279 | 1.46 | 1.46 |
| Au2–Au27 | 2.915 | 1 | 0.278 | 1.46 | 1.46 |
| Au5–Au9 | 2.917 | 1 | 0.278 | 1.46 | 1.46 |
| Au15–Au26 | 2.917 | 1 | 0.277 | 1.46 | 1.46 |
| Au15–Au20 | 2.918 | 1 | 0.264 | 1.46 | 1.46 |
| Au21–Au29 | 2.918 | 1 | 0.280 | 1.46 | 1.46 |
| Au1–Au7 | 2.920 | 1 | 0.262 | 1.46 | 1.46 |
| Au3–Au8 | 2.920 | 1 | 0.263 | 1.46 | 1.46 |
| Au11–Au19 | 2.921 | 1 | 0.277 | 1.46 | 1.46 |
| Au28–Au31 | 2.921 | 1 | 0.264 | 1.46 | 1.46 |
| Au17–Au21 | 2.924 | 1 | 0.273 | 1.46 | 1.46 |
| Au13–Au28 | 2.925 | 1 | 0.269 | 1.46 | 1.46 |
| Au2–Au28 | 2.926 | 1 | 0.262 | 1.46 | 1.46 |
| Au22–Au6 | 2.927 | 1 | 0.271 | 1.46 | 1.46 |
| Au35–Au7 | 2.927 | 1 | 0.274 | 1.46 | 1.46 |
| Au29–Au33 | 2.928 | 1 | 0.269 | 1.46 | 1.46 |
| Au11–Au7 | 2.930 | 1 | 0.269 | 1.47 | 1.47 |
| Au12–Au32 | 2.931 | 1 | 0.269 | 1.47 | 1.47 |
| Au13–Au23 | 2.932 | 1 | 0.256 | 1.47 | 1.47 |
| Au26–Au36 | 2.933 | 1 | 0.262 | 1.47 | 1.47 |
| Au24–Au8 | 2.936 | 1 | 0.272 | 1.47 | 1.47 |
| Au16–Au26 | 2.939 | 1 | 0.254 | 1.47 | 1.47 |
| Au20–Au36 | 2.939 | 1 | 0.266 | 1.47 | 1.47 |
| Au18–Au34 | 2.940 | 1 | 0.266 | 1.47 | 1.47 |
| Au12–Au2 | 2.942 | 1 | 0.258 | 1.47 | 1.47 |
| Au13–Au19 | 2.946 | 1 | 0.251 | 1.47 | 1.47 |
| Au25–Au35 | 2.946 | 1 | 0.249 | 1.47 | 1.47 |
| Au25–Au28 | 2.946 | 1 | 0.260 | 1.47 | 1.47 |
| Au10–Au30 | 2.947 | 1 | 0.266 | 1.47 | 1.47 |
| Au13–Au27 | 2.947 | 1 | 0.251 | 1.47 | 1.47 |
| Au26–Au27 | 2.949 | 1 | 0.259 | 1.47 | 1.47 |
| Au14–Au3 | 2.952 | 1 | 0.262 | 1.48 | 1.48 |
| Au23–Au31 | 2.952 | 1 | 0.264 | 1.48 | 1.48 |
| Au14–Au4 | 2.955 | 1 | 0.249 | 1.48 | 1.48 |
| Au31–Au36 | 2.963 | 1 | 0.248 | 1.48 | 1.48 |
| Au2–Au3 | 2.965 | 1 | 0.253 | 1.48 | 1.48 |
| Au20–Au23 | 2.965 | 1 | 0.243 | 1.48 | 1.48 |
| Au1–Au11 | 2.967 | 1 | 0.243 | 1.48 | 1.48 |
| Au16–Au19 | 2.967 | 1 | 0.244 | 1.48 | 1.48 |
| Au18–Au32 | 2.975 | 1 | 0.254 | 1.49 | 1.49 |
| Au19–Au24 | 2.975 | 1 | 0.244 | 1.49 | 1.49 |
| Au31–Au35 | 2.978 | 1 | 0.249 | 1.49 | 1.49 |
| Au30–Au34 | 2.979 | 1 | 0.253 | 1.49 | 1.49 |
| Au12–Au8 | 2.980 | 1 | 0.250 | 1.49 | 1.49 |
| Au11–Au8 | 2.981 | 1 | 0.240 | 1.49 | 1.49 |
| Au19–Au23 | 2.981 | 1 | 0.247 | 1.49 | 1.49 |
| Au10–Au6 | 2.987 | 1 | 0.250 | 1.49 | 1.49 |
| Au1–Au15 | 2.989 | 1 | 0.233 | 1.49 | 1.49 |
| Au1–Au4 | 2.990 | 1 | 0.243 | 1.50 | 1.50 |
| Au20–Au24 | 2.990 | 1 | 0.246 | 1.50 | 1.50 |
| Au14–Au15 | 2.993 | 1 | 0.241 | 1.50 | 1.50 |
| Au17–Au9 | 2.993 | 1 | 0.248 | 1.50 | 1.50 |
| Au17–Au7 | 2.997 | 1 | 0.249 | 1.50 | 1.50 |
| Au22–Au36 | 3.002 | 1 | 0.241 | 1.50 | 1.50 |
| Au27–Au32 | 3.005 | 1 | 0.229 | 1.50 | 1.50 |
| Au4–Au7 | 3.008 | 1 | 0.228 | 1.50 | 1.50 |
| Au19–Au29 | 3.011 | 1 | 0.243 | 1.51 | 1.51 |
| Au13–Au16 | 3.012 | 1 | 0.234 | 1.51 | 1.51 |
| Au33–Au5 | 3.012 | 1 | 0.240 | 1.51 | 1.51 |
| Au25–Au3 | 3.014 | 1 | 0.223 | 1.51 | 1.51 |
| Au32–Au35 | 3.024 | 1 | 0.220 | 1.51 | 1.51 |
| Au23–Au33 | 3.036 | 1 | 0.235 | 1.52 | 1.52 |
| Au31–Au5 | 3.049 | 1 | 0.229 | 1.52 | 1.52 |
| Au10–Au33 | 3.055 | 1 | 0.223 | 1.53 | 1.53 |
| Au12–Au7 | 3.056 | 1 | 0.214 | 1.53 | 1.53 |
| Au12–Au34 | 3.056 | 1 | 0.223 | 1.53 | 1.53 |
| Au11–Au21 | 3.057 | 1 | 0.224 | 1.53 | 1.53 |
| Au35–Au9 | 3.063 | 1 | 0.225 | 1.53 | 1.53 |
| Au5–Au6 | 3.065 | 1 | 0.220 | 1.53 | 1.53 |
| Au21–Au34 | 3.099 | 1 | 0.209 | 1.55 | 1.55 |
| Au22–Au9 | 3.115 | 1 | 0.203 | 1.56 | 1.56 |
| Au20–Au6 | 3.119 | 1 | 0.205 | 1.56 | 1.56 |
| Au17–Au18 | 3.126 | 1 | 0.201 | 1.56 | 1.56 |
| Au29–Au30 | 3.129 | 1 | 0.199 | 1.56 | 1.56 |
| Au10–Au24 | 3.145 | 1 | 0.199 | 1.57 | 1.57 |
| Au30–Au8 | 3.157 | 1 | 0.197 | 1.58 | 1.58 |
| Hg3–Au27 | 2.899 | 1 | 0.274 | 1.45 | 1.45 |
| Hg2–Au15 | 2.900 | 1 | 0.274 | 1.45 | 1.45 |
| Hg1–Au3 | 2.912 | 1 | 0.268 | 1.46 | 1.46 |
| Hg3–Au31 | 2.928 | 1 | 0.258 | 1.46 | 1.46 |
| Hg2–Au19 | 2.949 | 1 | 0.250 | 1.47 | 1.47 |
| Hg1–Au7 | 2.950 | 1 | 0.250 | 1.48 | 1.48 |
| Hg2–Au29 | 2.959 | 1 | 0.247 | 1.48 | 1.48 |
| Hg3–Au35 | 2.961 | 1 | 0.242 | 1.48 | 1.48 |
| Hg2–Au23 | 2.965 | 1 | 0.241 | 1.48 | 1.48 |
| Hg3–Au26 | 2.965 | 1 | 0.243 | 1.48 | 1.48 |
| Hg2–Au14 | 2.976 | 1 | 0.239 | 1.49 | 1.49 |
| Hg1–Au11 | 2.981 | 1 | 0.235 | 1.49 | 1.49 |
| Hg1–Au17 | 2.984 | 1 | 0.237 | 1.49 | 1.49 |
| Hg3–Au5 | 3.032 | 1 | 0.224 | 1.52 | 1.52 |
| Hg1–Au21 | 3.040 | 1 | 0.215 | 1.52 | 1.52 |
| Hg1–Au2 | 3.042 | 1 | 0.214 | 1.52 | 1.52 |
| Hg2–Au33 | 3.057 | 1 | 0.209 | 1.53 | 1.53 |
| Hg1–Au8 | 3.070 | 1 | 0.200 | 1.50 | 1.57 |
| Hg2–Au20 | 3.077 | 1 | 0.198 | 1.51 | 1.57 |
| Hg1–Au22 | 3.081 | 1 | 0.203 | 1.54 | 1.54 |
| Hg2–Au18 | 3.086 | 1 | 0.198 | 1.54 | 1.54 |
| Hg3–Au32 | 3.088 | 1 | 0.193 | 1.51 | 1.57 |
| Hg1–Au6 | 3.089 | 1 | 0.197 | 1.54 | 1.54 |
| Hg3–Au9 | 3.104 | 1 | 0.198 | 1.55 | 1.55 |
| Hg2–Au34 | 3.120 | 1 | 0.189 | 1.56 | 1.56 |
| Hg3–Au10 | 3.123 | 1 | 0.193 | 1.56 | 1.56 |
| Hg3–Au30 | 3.162 | 1 | 0.179 | 1.58 | 1.58 |
| Tl1–Au4 | 2.930 | 1 | 0.256 | 1.44 | 1.49 |
| Tl1–Au12 | 2.941 | 1 | 0.249 | 1.44 | 1.50 |
| Tl2–Au20 | 2.944 | 1 | 0.249 | 1.44 | 1.50 |
| Tl2–Au16 | 2.955 | 1 | 0.250 | 1.45 | 1.51 |
| Tl2–Au13 | 2.959 | 1 | 0.244 | 1.45 | 1.51 |
| Tl1–Au8 | 2.967 | 1 | 0.244 | 1.45 | 1.51 |
| Tl2–Au24 | 2.981 | 1 | 0.237 | 1.46 | 1.52 |
| Tl1–Au1 | 2.989 | 1 | 0.236 | 1.46 | 1.52 |
| Tl2–Au6 | 3.045 | 1 | 0.214 | 1.52 | 1.52 |
| Tl2–Au10 | 3.076 | 1 | 0.212 | 1.54 | 1.54 |
| Tl1–Au30 | 3.083 | 1 | 0.207 | 1.54 | 1.54 |
| Tl1–Au7 | 3.095 | 1 | 0.195 | 1.52 | 1.58 |
| Tl1–Au34 | 3.097 | 1 | 0.199 | 1.55 | 1.55 |
| Tl2–Au19 | 3.112 | 1 | 0.189 | 1.52 | 1.59 |
| Tl1–Au5 | 3.163 | 1 | 0.183 | 1.58 | 1.58 |
| Tl2–Au17 | 3.176 | 1 | 0.173 | 1.59 | 1.59 |
| Tl1–Au33 | 3.188 | 1 | 0.171 | 1.59 | 1.59 |
| Tl2–Au9 | 3.201 | 1 | 0.172 | 1.60 | 1.60 |
| Ag2–Au28 | 2.836 | 1 | 0.264 | 1.36 | 1.47 |
| Ag3–Au25 | 2.838 | 1 | 0.262 | 1.36 | 1.48 |
| Ag1–Au36 | 2.843 | 1 | 0.260 | 1.36 | 1.48 |
| Ag3–Au32 | 2.858 | 1 | 0.252 | 1.37 | 1.49 |
| Ag2–Au32 | 2.859 | 1 | 0.253 | 1.37 | 1.49 |
| Ag1–Au28 | 2.875 | 1 | 0.246 | 1.38 | 1.50 |
| Ag1–Au13 | 2.885 | 1 | 0.242 | 1.38 | 1.50 |
| Ag2–Au25 | 2.888 | 1 | 0.240 | 1.39 | 1.50 |
| Ag2–Au36 | 2.899 | 1 | 0.235 | 1.39 | 1.51 |
| Ag3–Au12 | 2.928 | 1 | 0.225 | 1.41 | 1.52 |
| Ag1–Au22 | 2.934 | 1 | 0.223 | 1.41 | 1.53 |
| Ag1–Au20 | 2.947 | 1 | 0.216 | 1.41 | 1.53 |
| Ag2–Au18 | 2.978 | 1 | 0.210 | 1.43 | 1.55 |
| Ag3–Au4 | 2.982 | 1 | 0.205 | 1.43 | 1.55 |
| Ag3–Au18 | 3.008 | 1 | 0.197 | 1.44 | 1.56 |
| Ag2–Au22 | 3.029 | 1 | 0.194 | 1.45 | 1.58 |
| Ag2–Au31 | 3.030 | 1 | 0.188 | 1.45 | 1.58 |
| Ag3–Au34 | 3.036 | 1 | 0.187 | 1.46 | 1.58 |
| Ag1–Au23 | 3.039 | 1 | 0.188 | 1.46 | 1.58 |
| Ag3–Au35 | 3.046 | 1 | 0.184 | 1.46 | 1.58 |
| Ag2–Au29 | 3.059 | 1 | 0.183 | 1.47 | 1.59 |
| Ag3–Au29 | 3.084 | 1 | 0.175 | 1.48 | 1.60 |
| Ag1–Au21 | 3.094 | 1 | 0.171 | 1.49 | 1.61 |
| Ag2–Au21 | 3.103 | 1 | 0.173 | 1.49 | 1.61 |
| Ag1–Au6 | 3.134 | 1 | 0.160 | 1.50 | 1.63 |
| Ag3–Au33 | 3.173 | 1 | 0.150 | 1.52 | 1.65 |
| Ag1–Au17 | 3.206 | 1 | 0.144 | 1.54 | 1.67 |
| Ag1–Ag2 | 2.885 | 1 | 0.205 | 1.44 | 1.44 |
| Ag2–Ag3 | 2.897 | 1 | 0.201 | 1.45 | 1.45 |
| Tl1–Ag3 | 2.969 | 1 | 0.204 | 1.51 | 1.45 |
| Tl2–Ag1 | 3.007 | 1 | 0.191 | 1.53 | 1.47 |
| Zn10–Zn8 | 2.921 | 1 | 0.164 | 1.46 | 1.46 |
| Zn11–Zn9 | 2.929 | 1 | 0.163 | 1.46 | 1.46 |
| Zn10–Zn12 | 2.931 | 1 | 0.163 | 1.47 | 1.47 |
| Zn5–Zn7 | 2.937 | 1 | 0.162 | 1.47 | 1.47 |
| Zn1–Zn7 | 2.943 | 1 | 0.160 | 1.47 | 1.47 |
| Zn2–Zn4 | 2.953 | 1 | 0.160 | 1.48 | 1.48 |
| Zn3–Zn9 | 2.954 | 1 | 0.159 | 1.48 | 1.48 |
| Zn6–Zn8 | 2.955 | 1 | 0.160 | 1.48 | 1.48 |
| Zn4–Zn6 | 2.959 | 1 | 0.159 | 1.48 | 1.48 |
| Zn1–Zn3 | 2.962 | 1 | 0.157 | 1.48 | 1.48 |
| Zn11–Zn5 | 2.963 | 1 | 0.157 | 1.48 | 1.48 |
| Zn12–Zn2 | 2.971 | 1 | 0.157 | 1.49 | 1.49 |
| Na2–Tl2 | 2.903 | 1 | 0.091 | 1.16 | 1.74 |
| Na4–Tl1 | 2.906 | 1 | 0.090 | 1.16 | 1.74 |
| Na1–Tl1 | 2.965 | 1 | 0.084 | 1.16 | 1.81 |
| Na1–Tl2 | 2.967 | 1 | 0.084 | 1.16 | 1.81 |
| Na3–Ag2 | 2.843 | 1 | 0.086 | 1.17 | 1.68 |
| Na1–Hg3 | 2.894 | 1 | 0.093 | 1.16 | 1.74 |
| Na2–Hg3 | 2.931 | 1 | 0.086 | 1.17 | 1.76 |
| Na2–Hg1 | 2.942 | 1 | 0.084 | 1.18 | 1.77 |
| Na3–Hg1 | 2.945 | 1 | 0.083 | 1.18 | 1.77 |
| Na4–Hg3 | 2.949 | 1 | 0.084 | 1.18 | 1.77 |
| Na3–Hg2 | 2.957 | 1 | 0.082 | 1.18 | 1.77 |
| Na4–Hg2 | 2.969 | 1 | 0.081 | 1.19 | 1.78 |
| Na4–Au15 | 2.890 | 1 | 0.098 | 1.13 | 1.76 |
| Na4–Au23 | 2.894 | 1 | 0.097 | 1.13 | 1.77 |
| Na2–Au2 | 2.896 | 1 | 0.097 | 1.13 | 1.77 |
| Na2–Au35 | 2.897 | 1 | 0.097 | 1.13 | 1.77 |
| Na4–Au26 | 2.901 | 1 | 0.096 | 1.13 | 1.77 |
| Na3–Au14 | 2.905 | 1 | 0.095 | 1.13 | 1.77 |
| Na4–Au31 | 2.909 | 1 | 0.095 | 1.13 | 1.77 |
| Na2–Au7 | 2.912 | 1 | 0.094 | 1.14 | 1.78 |
| Na1–Au1 | 2.924 | 1 | 0.093 | 1.14 | 1.78 |
| Na3–Au3 | 2.935 | 1 | 0.092 | 1.14 | 1.79 |
| Na2–Au27 | 2.936 | 1 | 0.092 | 1.15 | 1.79 |
| Na3–Au19 | 2.937 | 1 | 0.090 | 1.15 | 1.79 |
| Na1–Au24 | 2.941 | 1 | 0.090 | 1.15 | 1.79 |
| Na3–Au11 | 2.947 | 1 | 0.089 | 1.15 | 1.80 |
| Na1–Au16 | 2.948 | 1 | 0.090 | 1.15 | 1.80 |
| Na1–Au8 | 2.953 | 1 | 0.088 | 1.15 | 1.80 |
| Na2–Au12 | 2.988 | 1 | 0.087 | 1.17 | 1.82 |
| Na3–Au21 | 3.002 | 1 | 0.083 | 1.17 | 1.83 |
| Na3–Au29 | 3.012 | 1 | 0.082 | 1.17 | 1.84 |
| Na4–Au36 | 3.028 | 1 | 0.083 | 1.18 | 1.85 |
| Na3–Au24 | 3.030 | 1 | 0.081 | 1.18 | 1.85 |
| Na1–Au10 | 3.042 | 1 | 0.078 | 1.19 | 1.86 |
| Na1–Au11 | 3.059 | 1 | 0.078 | 1.19 | 1.87 |
| Na3–Au22 | 3.062 | 1 | 0.076 | 1.19 | 1.87 |
| Na3–Au18 | 3.077 | 1 | 0.075 | 1.20 | 1.88 |
| Na4–Au5 | 3.080 | 1 | 0.074 | 1.20 | 1.88 |
| Na4–Au33 | 3.087 | 1 | 0.073 | 1.20 | 1.88 |
| Na2–Au9 | 3.096 | 1 | 0.072 | 1.21 | 1.89 |
| Na1–Au30 | 3.119 | 1 | 0.070 | 1.22 | 1.90 |
| Na2–Au17 | 3.134 | 1 | 0.070 | 1.22 | 1.91 |
| Na2–Au10 | 3.149 | 1 | 0.069 | 1.23 | 1.92 |
| Na1–Au5 | 3.151 | 1 | 0.068 | 1.23 | 1.92 |
| Na4–Au30 | 3.170 | 1 | 0.067 | 1.24 | 1.93 |
| Na1–Au9 | 3.187 | 1 | 0.064 | 1.24 | 1.94 |
| Na2–Au6 | 3.190 | 1 | 0.066 | 1.21 | 1.98 |
| Na4–Au34 | 3.207 | 1 | 0.064 | 1.22 | 1.99 |

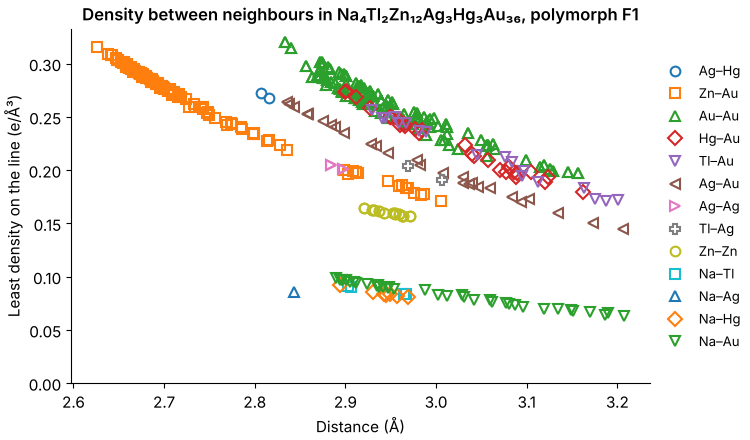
Ordering F1-1 (P1). The least electron density on the straight line between each pair of neighbours, against their distance.

This is the density in e/Å³ along the densest contact of each pair of elements, against the share of the way from the first atom to the second.

| Share | Ag–Hg, 2.81 Å | Zn–Au, 2.63 Å | Au–Au, 2.83 Å | Hg–Au, 2.90 Å | Tl–Au, 2.93 Å | Ag–Au, 2.84 Å | Ag–Ag, 2.88 Å | Tl–Ag, 2.97 Å | Zn–Zn, 2.92 Å | Na–Tl, 2.90 Å | Na–Ag, 2.84 Å | Na–Hg, 2.89 Å | Na–Au, 2.89 Å |
| --- | --- | --- | --- | --- | --- | --- | --- | --- | --- | --- | --- | --- | --- |
| 0.15 | 15.6 | 19.9 | 20.3 | 19.4 | 19.4 | 15.3 | 14.9 | 18.8 | 13.5 | 5.84 | 6.26 | 5.89 | 5.92 |
| 0.20 | 7.95 | 6.23 | 8.59 | 8.21 | 8.08 | 7.67 | 7.25 | 7.69 | 3.76 | 1.87 | 2.05 | 1.89 | 1.9 |
| 0.25 | 3.35 | 2.1 | 3.73 | 3.4 | 3.23 | 3.19 | 2.96 | 3.03 | 1.23 | 0.615 | 0.684 | 0.622 | 0.626 |
| 0.30 | 1.44 | 0.875 | 1.69 | 1.48 | 1.38 | 1.35 | 1.25 | 1.28 | 0.527 | 0.228 | 0.252 | 0.23 | 0.233 |
| 0.35 | 0.689 | 0.479 | 0.849 | 0.735 | 0.676 | 0.647 | 0.592 | 0.627 | 0.299 | 0.113 | 0.119 | 0.115 | 0.119 |
| 0.40 | 0.395 | 0.345 | 0.499 | 0.426 | 0.393 | 0.374 | 0.333 | 0.359 | 0.208 | 0.0914 | 0.0865 | 0.0926 | 0.0984 |
| 0.45 | 0.29 | 0.316 | 0.358 | 0.303 | 0.281 | 0.278 | 0.233 | 0.244 | 0.174 | 0.11 | 0.0951 | 0.111 | 0.119 |
| 0.50 | 0.275 | 0.352 | 0.32 | 0.274 | 0.257 | 0.268 | 0.205 | 0.205 | 0.164 | 0.155 | 0.13 | 0.158 | 0.169 |
| 0.55 | 0.332 | 0.46 | 0.356 | 0.313 | 0.299 | 0.326 | 0.232 | 0.22 | 0.173 | 0.239 | 0.199 | 0.245 | 0.259 |
| 0.60 | 0.493 | 0.701 | 0.495 | 0.446 | 0.43 | 0.484 | 0.331 | 0.301 | 0.207 | 0.397 | 0.337 | 0.41 | 0.43 |
| 0.65 | 0.866 | 1.22 | 0.842 | 0.767 | 0.741 | 0.849 | 0.589 | 0.52 | 0.297 | 0.72 | 0.643 | 0.753 | 0.787 |
| 0.70 | 1.74 | 2.39 | 1.68 | 1.53 | 1.47 | 1.7 | 1.25 | 1.09 | 0.526 | 1.47 | 1.37 | 1.53 | 1.59 |
| 0.75 | 3.92 | 5.04 | 3.71 | 3.4 | 3.27 | 3.74 | 2.96 | 2.61 | 1.23 | 3.38 | 3.2 | 3.46 | 3.5 |
| 0.80 | 9.18 | 10.8 | 8.54 | 7.92 | 7.65 | 8.54 | 7.27 | 6.56 | 3.76 | 8.32 | 7.63 | 8.26 | 8.04 |
| 0.85 | 21.3 | 25.9 | 20.2 | 18.8 | 18.2 | 20.1 | 15 | 14.2 | 13.5 | 19.9 | 15.2 | 19.4 | 19 |

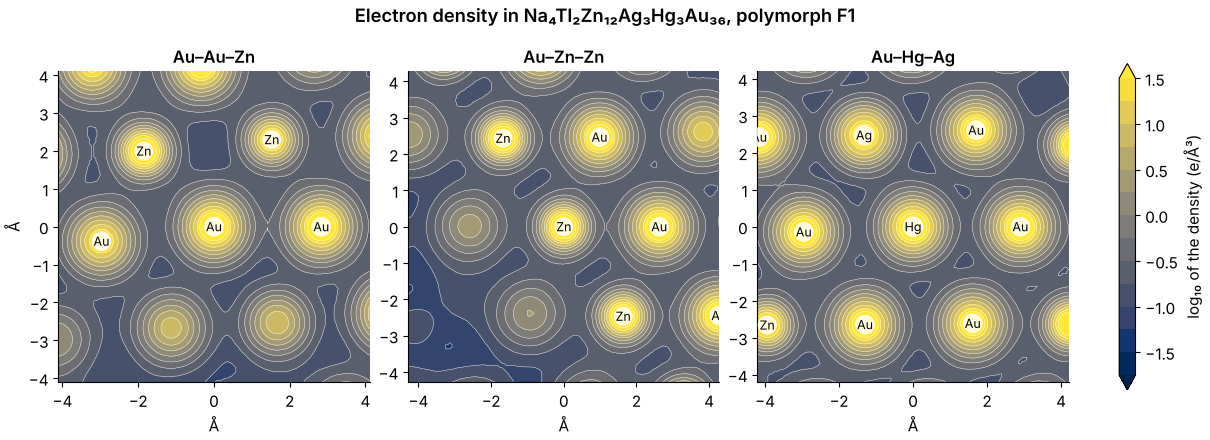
Ordering F1-1 (P1). The density of all electrons in planes through Au–Au–Zn, Au–Zn–Zn and Au–Hg–Ag, with contours a quarter of a decade apart. Atoms within 0.35 Å of a plane are labelled.

The electron localisation function, ELF, is near 1 where electrons pair, 0.5 in a uniform gas, and near 0 between closed shells. It was found from the smooth valence orbitals on a grid of 60×64×64 points, so it is only qualitative near a nucleus, and means nothing inside the cores. These are its values along the same lines.

| Share | Ag–Hg | Zn–Au | Au–Au | Hg–Au | Tl–Au | Ag–Au | Ag–Ag | Tl–Ag | Zn–Zn | Na–Tl | Na–Ag | Na–Hg | Na–Au |
| --- | --- | --- | --- | --- | --- | --- | --- | --- | --- | --- | --- | --- | --- |
| 0.25 | 0.54 | 0.14 | 0.55 | 0.51 | 0.21 | 0.53 | 0.53 | 0.21 | 0.17 | 0.30 | 0.32 | 0.30 | 0.28 |
| 0.30 | 0.41 | 0.20 | 0.44 | 0.41 | 0.33 | 0.39 | 0.39 | 0.33 | 0.18 | 0.11 | 0.13 | 0.10 | 0.10 |
| 0.35 | 0.27 | 0.19 | 0.33 | 0.32 | 0.36 | 0.25 | 0.26 | 0.36 | 0.16 | 0.02 | 0.03 | 0.02 | 0.02 |
| 0.40 | 0.19 | 0.18 | 0.27 | 0.25 | 0.28 | 0.18 | 0.19 | 0.29 | 0.18 | 0.04 | 0.03 | 0.04 | 0.04 |
| 0.45 | 0.16 | 0.24 | 0.24 | 0.21 | 0.20 | 0.16 | 0.15 | 0.22 | 0.22 | 0.15 | 0.07 | 0.14 | 0.14 |
| 0.50 | 0.18 | 0.30 | 0.24 | 0.21 | 0.20 | 0.18 | 0.13 | 0.17 | 0.23 | 0.31 | 0.15 | 0.27 | 0.26 |
| 0.55 | 0.23 | 0.32 | 0.24 | 0.23 | 0.24 | 0.24 | 0.15 | 0.15 | 0.22 | 0.38 | 0.21 | 0.34 | 0.33 |
| 0.60 | 0.29 | 0.34 | 0.27 | 0.28 | 0.29 | 0.30 | 0.18 | 0.18 | 0.17 | 0.41 | 0.25 | 0.35 | 0.36 |
| 0.65 | 0.35 | 0.41 | 0.33 | 0.34 | 0.35 | 0.36 | 0.25 | 0.24 | 0.16 | 0.43 | 0.32 | 0.38 | 0.40 |
| 0.70 | 0.44 | 0.49 | 0.43 | 0.43 | 0.44 | 0.45 | 0.39 | 0.36 | 0.18 | 0.35 | 0.43 | 0.44 | 0.47 |
| 0.75 | 0.52 | 0.57 | 0.54 | 0.54 | 0.54 | 0.55 | 0.53 | 0.51 | 0.17 | 0.21 | 0.55 | 0.52 | 0.56 |

| Pair | Mean ELF where the density is least |
| --- | --- |
| Ag–Hg | 0.17 |
| Zn–Au | 0.22 |
| Au–Au | 0.20 |
| Hg–Au | 0.18 |
| Tl–Au | 0.19 |
| Ag–Au | 0.15 |
| Ag–Ag | 0.13 |
| Tl–Ag | 0.16 |
| Zn–Zn | 0.23 |
| Na–Tl | 0.03 |
| Na–Ag | 0.03 |
| Na–Hg | 0.03 |
| Na–Au | 0.03 |

Its maxima above 0.6 that lie over 0.45 Å from every nucleus mark bonding pairs, lone pairs, or the closed outer shell of an anion or a cation. One this close to a heavy atom can lie inside its core. In a void with almost no density the function is unreliable. Those over 0.5 Å beyond the nearest atom's covalent radius aren't listed. This is the highest beside each site.

| Nearest site | ELF | Fractional position | Distance (Å) | Next nearest | Its distance (Å) |
| --- | --- | --- | --- | --- | --- |
| Au36 | 0.64 | 0.767 0.641 0.766 | 0.49 | Au23 | 2.57 |
| Au12 | 0.63 | 0.433 0.969 0.438 | 0.48 | Au35 | 2.55 |
| Au11 | 0.63 | 0.233 0.359 0.234 | 0.52 | Au24 | 2.53 |
| Au28 | 0.63 | 0.033 0.750 0.625 | 0.50 | Ag2 | 2.50 |
| Au15 | 0.63 | 0.583 0.562 0.016 | 0.51 | Au36 | 2.51 |
| Au4 | 0.63 | 0.767 0.109 0.312 | 0.50 | Au3 | 2.48 |
| Au8 | 0.63 | 0.267 0.141 0.281 | 0.50 | Au7 | 2.50 |
| Au31 | 0.63 | 0.733 0.859 0.734 | 0.51 | Na4 | 2.56 |
| Au3 | 0.63 | 0.967 0.234 0.375 | 0.49 | Au8 | 2.54 |
| Au14 | 0.63 | 0.783 0.344 0.234 | 0.51 | Au4 | 2.54 |
| Au13 | 0.63 | 0.250 0.609 0.812 | 0.49 | Au26 | 2.55 |
| Au24 | 0.63 | 0.067 0.250 0.094 | 0.52 | Zn3 | 2.38 |
| Au27 | 0.63 | 0.233 0.891 0.688 | 0.53 | Au2 | 2.50 |
| Au20 | 0.63 | 0.933 0.469 0.938 | 0.48 | Au19 | 2.60 |
| Au35 | 0.63 | 0.567 0.031 0.562 | 0.48 | Au12 | 2.54 |
| Au29 | 0.63 | 0.033 0.766 0.281 | 0.47 | Zn11 | 2.42 |
| Au26 | 0.63 | 0.400 0.766 0.891 | 0.50 | Zn12 | 2.43 |
| Au32 | 0.63 | 0.517 0.766 0.641 | 0.50 | Zn5 | 2.33 |
| Au5 | 0.63 | 0.683 0.094 0.859 | 0.50 | Zn4 | 2.36 |
| Au18 | 0.63 | 0.633 0.562 0.391 | 0.50 | Zn8 | 2.40 |
| Au16 | 0.63 | 0.367 0.438 0.969 | 0.49 | Au11 | 2.52 |
| Au25 | 0.63 | 0.883 0.984 0.438 | 0.51 | Au4 | 2.56 |
| Au9 | 0.63 | 0.550 0.219 0.734 | 0.49 | Zn4 | 2.44 |
| Au23 | 0.63 | 0.933 0.734 0.922 | 0.49 | Zn12 | 2.38 |
| Au1 | 0.63 | 0.533 0.266 0.125 | 0.50 | Au11 | 2.59 |
| Au19 | 0.63 | 0.150 0.562 0.016 | 0.49 | Zn12 | 2.46 |
| Au21 | 0.63 | 0.167 0.641 0.406 | 0.48 | Zn11 | 2.43 |
| Au7 | 0.63 | 0.483 0.188 0.375 | 0.51 | Au35 | 2.54 |
| Au2 | 0.63 | 0.083 0.062 0.609 | 0.50 | Zn2 | 2.33 |
| Au17 | 0.63 | 0.367 0.438 0.609 | 0.49 | Zn7 | 2.41 |
| Au22 | 0.63 | 0.783 0.453 0.594 | 0.51 | Zn7 | 2.43 |
| Au6 | 0.63 | 0.967 0.234 0.719 | 0.48 | Zn4 | 2.45 |
| Au10 | 0.63 | 0.117 0.109 0.938 | 0.48 | Zn3 | 2.41 |
| Au33 | 0.63 | 0.883 0.938 0.109 | 0.49 | Zn9 | 2.35 |
| Au34 | 0.63 | 0.450 0.719 0.234 | 0.49 | Zn10 | 2.28 |
| Au30 | 0.63 | 0.317 0.891 0.141 | 0.50 | Zn11 | 2.34 |
| Ag2 | 0.62 | 0.817 0.656 0.531 | 0.53 | Au32 | 2.52 |
| Ag1 | 0.62 | 0.983 0.484 0.703 | 0.54 | Au22 | 2.57 |
| Ag3 | 0.62 | 0.717 0.844 0.391 | 0.50 | Au25 | 2.45 |

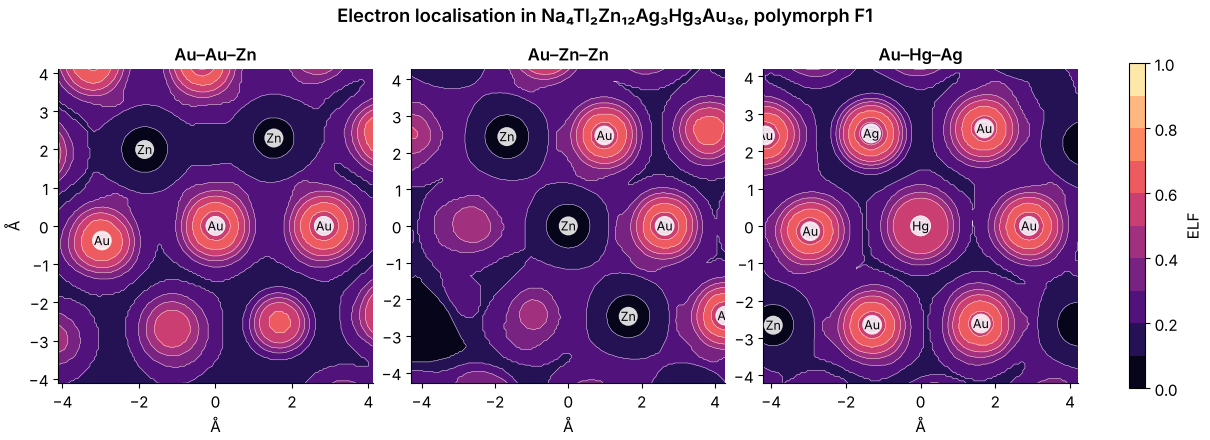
Ordering F1-1 (P1). The electron localisation function of the valence electrons in planes through Au–Au–Zn, Au–Zn–Zn and Au–Hg–Ag. Atoms within 0.35 Å of a plane are labelled, and values inside their cores mean nothing. Any specks or ragged edges where the density is low are numerical noise.

VASP averages an electron's electrostatic energy in the smooth density over a small sphere round each nucleus. Between atoms of one element, a lower energy tends to bind the core electrons more tightly. It isn't a core level, which also feels exchange and correlation, and the true shape of the atom's own shells inside its sphere. So calculated core levels can split by more or less. These are VASP's values in eV, with the atoms in order of atomic number.

```
 average (electrostatic) potential at core
       1 -46.7620       2 -46.7737       3 -46.6568       4 -46.7560       5 -67.0150
       6 -66.9946       7 -66.9960       8 -67.0160       9 -67.0338      10 -66.9847
      11 -67.0066      12 -67.0164      13 -66.9981      14 -66.9892      15 -67.0065
      16 -67.0193      17 -92.5182      18 -92.4299      19 -92.5343      20 -92.7806
      21 -92.7939      22 -92.7980      23 -92.7888      24 -92.8674      25 -92.9085
      26 -92.7577      27 -92.7335      28 -92.8910      29 -92.8833      30 -92.6888
      31 -92.7474      32 -92.8083      33 -92.7805      34 -92.7846      35 -92.7814
      36 -92.9369      37 -92.8467      38 -92.7567      39 -92.7453      40 -92.8400
      41 -92.8227      42 -92.6950      43 -92.7006      44 -92.7464      45 -92.7659
      46 -92.7986      47 -92.7276      48 -92.8426      49 -92.9180      50 -92.6831
      51 -92.6995      52 -92.8718      53 -92.9165      54 -92.6867      55 -92.6718
      56 -94.0521      57 -94.0378      58 -94.0132      59 -51.9920      60 -51.9857
```

| Site | Energy at the core (eV) | Below the element's mean (eV) | Madelung potential of the Bader charges (V) | Of the nominal charges (V) |
| --- | --- | --- | --- | --- |
| Na1 | -46.762 | +0.02 | -5.32 | -7.93 |
| Na2 | -46.774 | +0.04 | -5.73 | -8.25 |
| Na3 | -46.657 | -0.08 | -6.10 | -8.53 |
| Na4 | -46.756 | +0.02 | -5.68 | -8.27 |
| Tl1 | -51.992 | 0.00 | -1.91 | -7.97 |
| Tl2 | -51.986 | 0.00 | -1.88 | -7.86 |
| Zn1 | -67.015 | +0.01 | -5.25 | -14.89 |
| Zn2 | -66.995 | -0.01 | -5.07 | -14.79 |
| Zn3 | -66.996 | -0.01 | -5.17 | -14.57 |
| Zn4 | -67.016 | +0.01 | -5.31 | -15.00 |
| Zn5 | -67.034 | +0.03 | -5.32 | -14.82 |
| Zn6 | -66.985 | -0.02 | -5.07 | -14.76 |
| Zn7 | -67.007 | 0.00 | -5.18 | -14.64 |
| Zn8 | -67.016 | +0.01 | -5.27 | -14.76 |
| Zn9 | -66.998 | -0.01 | -5.09 | -14.63 |
| Zn10 | -66.989 | -0.02 | -5.02 | -14.59 |
| Zn11 | -67.007 | 0.00 | -5.16 | -14.56 |
| Zn12 | -67.019 | +0.01 | -5.32 | -14.83 |
| Ag1 | -92.518 | +0.02 | -2.74 | -8.47 |
| Ag2 | -92.430 | -0.06 | -2.16 | -8.73 |
| Ag3 | -92.534 | +0.04 | -2.78 | -8.46 |
| Hg1 | -94.052 | +0.02 | -0.91 | -8.15 |
| Hg2 | -94.038 | 0.00 | -0.97 | -8.24 |
| Hg3 | -94.013 | -0.02 | +0.38 | -8.01 |
| Au1 | -92.781 | -0.01 | +2.61 | +6.29 |
| Au2 | -92.794 | 0.00 | +2.29 | +6.29 |
| Au3 | -92.798 | +0.01 | +2.17 | +6.24 |
| Au4 | -92.789 | 0.00 | +1.65 | +6.07 |
| Au5 | -92.867 | +0.08 | +5.08 | +12.92 |
| Au6 | -92.909 | +0.12 | +4.47 | +13.16 |
| Au7 | -92.758 | -0.03 | +1.94 | +4.83 |
| Au8 | -92.734 | -0.06 | +2.10 | +4.88 |
| Au9 | -92.891 | +0.10 | +5.24 | +13.14 |
| Au10 | -92.883 | +0.09 | +5.30 | +13.34 |
| Au11 | -92.689 | -0.10 | +2.34 | +4.62 |
| Au12 | -92.747 | -0.04 | +1.95 | +4.94 |
| Au13 | -92.808 | +0.02 | +1.76 | +6.41 |
| Au14 | -92.781 | -0.01 | +2.17 | +6.20 |
| Au15 | -92.785 | -0.01 | +2.24 | +6.31 |
| Au16 | -92.781 | -0.01 | +2.65 | +6.31 |
| Au17 | -92.937 | +0.15 | +4.43 | +13.03 |
| Au18 | -92.847 | +0.06 | +4.09 | +12.82 |
| Au19 | -92.757 | -0.03 | +1.91 | +4.83 |
| Au20 | -92.745 | -0.05 | +1.17 | +4.74 |
| Au21 | -92.840 | +0.05 | +4.10 | +12.70 |
| Au22 | -92.823 | +0.03 | +4.04 | +12.68 |
| Au23 | -92.695 | -0.10 | +1.71 | +4.75 |
| Au24 | -92.701 | -0.09 | +2.75 | +4.79 |
| Au25 | -92.746 | -0.04 | +1.35 | +6.14 |
| Au26 | -92.766 | -0.02 | +2.24 | +6.32 |
| Au27 | -92.799 | +0.01 | +2.24 | +6.42 |
| Au28 | -92.728 | -0.06 | +1.34 | +6.09 |
| Au29 | -92.843 | +0.05 | +3.92 | +12.51 |
| Au30 | -92.918 | +0.13 | +5.45 | +13.58 |
| Au31 | -92.683 | -0.11 | +1.68 | +4.76 |
| Au32 | -92.700 | -0.09 | +0.86 | +4.88 |
| Au33 | -92.872 | +0.08 | +4.40 | +12.91 |
| Au34 | -92.916 | +0.13 | +4.50 | +13.27 |
| Au35 | -92.687 | -0.10 | +1.65 | +4.72 |
| Au36 | -92.672 | -0.12 | +1.55 | +4.66 |

The Madelung potentials are Ewald sums over point charges at the other nuclei. A higher one binds electrons more tightly, but it leaves out the atom's own charge and the shapes of its neighbours, so it need not follow small shifts. Their energy, E = ½ Σ qV, is -0.84 eV per atom with the Bader charges and -6.18 with the nominal ones.

### Ordering F1-554 (P1)

The cell has 60 atoms, and these vectors in Å, which fix the axes x, y and z and all fractional coordinates: a₁ = (9.6914, 0.0007, -0.0374); a₂ = (1.8312, 10.4025, -0.0294); a₃ = (2.8569, 0.5721, 10.2055). The density is that of r²SCAN+rVV10 in VASP at 600 eV, on a 4×3×4 mesh of k-points, and is tabulated on a grid of 162×180×180 points.

```
       N       E                     dE             d eps       ncg     rms          rms(c)
DAV:   1    -0.221211787249E+04   -0.22121E+04   -0.27159E+01 48304   0.312E+01    0.188E+01
DAV:   2    -0.221089564368E+04    0.12222E+01   -0.59951E+00 49304   0.266E+01    0.166E+01
DAV:   3    -0.221095797866E+04   -0.62335E-01   -0.11473E+00 51288   0.764E+00    0.131E+01
DAV:   4    -0.221096256415E+04   -0.45855E-02   -0.32154E-01 44880   0.998E+00    0.214E+00
DAV:   5    -0.221094170951E+04    0.20855E-01   -0.15437E-01 44360   0.816E+00    0.678E-01
DAV:   6    -0.221094664591E+04   -0.49364E-02   -0.52441E-02 54488   0.125E+00    0.356E-01
DAV:   7    -0.221094686612E+04   -0.22021E-03   -0.47299E-03 48952   0.523E-01    0.236E-01
DAV:   8    -0.221094691065E+04   -0.44535E-04   -0.10529E-03 39704   0.697E-01    0.147E-01
DAV:   9    -0.221094695070E+04   -0.40043E-04   -0.61026E-04 45456   0.283E-01    0.498E-02
DAV:  10    -0.221094693446E+04    0.16233E-04   -0.14031E-04 23576   0.175E-01
   1 F= -.22109469E+04 E0= -.22109094E+04  d E =-.751079E-01
```

This is critic2's table, with the atoms in order of atomic number. Volumes are in bohr³, each of 0.14818 Å³. The last column has the valence electrons in each basin, and the columns cp, ncp and mult, which label the sites, aren't used. Nor are Pop and Lap, the sums of the whole density and its Laplacian, which the cusps spoil.

```
* Integrated atomic properties
# Integrable properties 1 to 4
# Id   cp   ncp   Name  Z   mult     Volume            Pop             Lap          electrons
  1    1    1      Na   11  --   5.37188332E+01  1.01911124E+01  8.81707187E-01  6.20370624E+00
  2    2    2      Na   11  --   5.39639992E+01  1.01221896E+01  2.06203301E-01  6.20558407E+00
  3    3    3      Na   11  --   5.40108957E+01  1.02007212E+01  6.49104930E-01  6.20210254E+00
  4    4    4      Na   11  --   5.34711172E+01  1.01758086E+01 -1.36952005E+00  6.20393912E+00
  5    5    5      Zn   30  --   7.45593705E+01  2.89018721E+01 -4.56041692E-01  1.13472291E+01
  6    6    6      Zn   30  --   7.30515814E+01  2.92941790E+01  3.40999621E-01  1.13223241E+01
  7    7    7      Zn   30  --   7.31342635E+01  2.88782636E+01  4.34748323E-01  1.13242539E+01
  8    8    8      Zn   30  --   7.42393485E+01  2.83986984E+01  3.01637799E-01  1.13405628E+01
  9    9    9      Zn   30  --   7.35609107E+01  2.85589949E+01  4.87532773E-01  1.13370847E+01
  10   10   10     Zn   30  --   7.34662321E+01  2.84726046E+01 -1.41473052E+00  1.13347239E+01
  11   11   11     Zn   30  --   7.28364891E+01  2.89377962E+01  6.83548648E-01  1.13224024E+01
  12   12   12     Zn   30  --   7.38555770E+01  2.81141023E+01 -6.45205345E-01  1.13367873E+01
  13   13   13     Zn   30  --   7.36781606E+01  3.23035128E+01  9.61812848E-02  1.13364512E+01
  14   14   14     Zn   30  --   7.33296910E+01  2.80607840E+01 -5.91717090E-01  1.13286835E+01
  15   15   15     Zn   30  --   7.28240475E+01  2.87853719E+01  1.13224009E+00  1.13251728E+01
  16   16   16     Zn   30  --   7.44162521E+01  2.82816687E+01 -1.04867218E-01  1.13477379E+01
  17   17   17     Ag   47  --   1.14888251E+02  4.52665029E+01 -1.10678817E+00  1.88339058E+01
  18   18   18     Ag   47  --   1.09669797E+02  4.53925990E+01 -3.41966821E-01  1.87887080E+01
  19   19   19     Ag   47  --   1.13487820E+02  4.71544150E+01  1.32934816E+00  1.88158238E+01
  20   20   20     Au   79  --   1.30406295E+02  7.46713283E+01  8.65151690E-02  1.92927298E+01
  21   21   21     Au   79  --   1.30040094E+02  7.81808069E+01  1.65872700E+00  1.92983491E+01
  22   22   22     Au   79  --   1.24730212E+02  7.82608030E+01 -4.74537707E-01  1.92522748E+01
  23   23   23     Au   79  --   1.29959650E+02  8.16823440E+01 -1.67611870E-01  1.92990205E+01
  24   24   24     Au   79  --   1.46837708E+02  8.58750359E+01 -4.93157924E-03  1.94977900E+01
  25   25   25     Au   79  --   1.46996492E+02  7.49343884E+01  1.28524364E-01  1.95011314E+01
  26   26   26     Au   79  --   1.35869105E+02  7.91896021E+01  1.14412706E-02  1.93505601E+01
  27   27   27     Au   79  --   1.31397624E+02  7.53087320E+01 -1.24342930E+00  1.93128173E+01
  28   28   28     Au   79  --   1.47344326E+02  7.98783833E+01 -2.57694252E+00  1.95036910E+01
  29   29   29     Au   79  --   1.46456494E+02  7.73230541E+01  2.40268891E+00  1.94896115E+01
  30   30   30     Au   79  --   1.26328375E+02  8.12134169E+01  1.92659459E+00  1.92495847E+01
  31   31   31     Au   79  --   1.36004191E+02  7.65320472E+01 -3.53254193E-02  1.93460629E+01
  32   32   32     Au   79  --   1.32043036E+02  7.98940621E+01  7.65096734E-01  1.93279148E+01
  33   33   33     Au   79  --   1.25278963E+02  7.87300626E+01  7.63329013E-01  1.92501601E+01
  34   34   34     Au   79  --   1.30318002E+02  7.34078331E+01  1.44838096E+00  1.92943510E+01
  35   35   35     Au   79  --   1.30418003E+02  7.58175545E+01 -2.02686138E+00  1.92972911E+01
  36   36   36     Au   79  --   1.45736441E+02  7.53177746E+01  3.65596881E-01  1.94913852E+01
  37   37   37     Au   79  --   1.31678652E+02  7.67804004E+01  4.39345403E+00  1.93415410E+01
  38   38   38     Au   79  --   1.31961501E+02  9.25895684E+01  9.73740823E-01  1.93006720E+01
  39   39   39     Au   79  --   1.34461611E+02  7.49417912E+01 -3.61436725E-02  1.93361801E+01
  40   40   40     Au   79  --   1.32676119E+02  7.75795658E+01  1.88130033E-01  1.93758373E+01
  41   41   41     Au   79  --   1.32817006E+02  7.65617010E+01 -9.63826114E-01  1.93756483E+01
  42   42   42     Au   79  --   1.33475976E+02  7.38666177E+01  3.59517401E-01  1.93220876E+01
  43   43   43     Au   79  --   1.32334146E+02  7.84366224E+01 -3.29251089E+00  1.93097580E+01
  44   44   44     Au   79  --   1.24370973E+02  7.40209671E+01 -1.02197487E+00  1.92542305E+01
  45   45   45     Au   79  --   1.31608478E+02  7.91017980E+01  3.19469313E+00  1.93283927E+01
  46   46   46     Au   79  --   1.32013119E+02  7.97578882E+01  1.86268086E+00  1.93257528E+01
  47   47   47     Au   79  --   1.25899640E+02  7.43188306E+01  1.12767215E+00  1.92745558E+01
  48   48   48     Au   79  --   1.31724993E+02  7.67619878E+01  1.18026926E+00  1.93427860E+01
  49   49   49     Au   79  --   1.46322738E+02  8.30286086E+01 -1.43691452E+00  1.94988939E+01
  50   50   50     Au   79  --   1.33027783E+02  8.01444979E+01 -6.58325574E-01  1.93343120E+01
  51   51   51     Au   79  --   1.26737657E+02  8.00670707E+01  7.56559204E-02  1.92696203E+01
  52   52   52     Au   79  --   1.44230652E+02  7.46504389E+01 -4.17323840E-01  1.94643057E+01
  53   53   53     Au   79  --   1.43658978E+02  7.68231291E+01 -3.08351856E-01  1.94526561E+01
  54   54   54     Au   79  --   1.33046394E+02  7.36773685E+01 -8.68969227E-01  1.93390873E+01
  55   55   55     Au   79  --   1.32398151E+02  8.11365728E+01 -3.49194139E-01  1.93287313E+01
  56   56   56     Hg   80  --   1.41733857E+02  7.79069183E+01  7.81969043E-01  1.99774162E+01
  57   57   57     Hg   80  --   1.33252806E+02  7.63815047E+01 -2.22627224E+00  1.99026065E+01
  58   58   58     Hg   80  --   1.28026635E+02  7.51374221E+01 -3.47773481E+00  1.98539819E+01
  59   59   59     Tl   81  --   1.37263727E+02  7.46864779E+01  5.55106302E-01  1.46585578E+01
  60   60   60     Tl   81  --   1.44282549E+02  8.06085797E+01 -3.17501753E+00  1.47204856E+01
------------------------------------------------------------------------------------------------
  Sum                            6.95133179E+03  3.72067475E+03  2.74402723E-11  1.00300001E+03
```

critic2 took 17.8 s, reading the grids included, with 16 threads (AMD EPYC).

The basins hold 1003.000 of the cell's 1003 valence electrons, and fill 1030.08 of its 1030.08 Å³. An atom's charge is the valence count that the calculation gives it, less the electrons N in its basin. Its radius is that of a sphere of the basin's volume.

| Site | Atoms | Fractional position | Valence | N | Charge (e) | Volume (Å³) | Radius (Å) |
| --- | --- | --- | --- | --- | --- | --- | --- |
| Na1 | 1 | 0.534 0.006 0.184 | 7 | 6.204 | +0.796 | 7.96 | 1.24 |
| Na2 | 1 | 0.300 0.160 0.648 | 7 | 6.206 | +0.794 | 8.00 | 1.24 |
| Na3 | 1 | 0.199 0.339 0.852 | 7 | 6.202 | +0.798 | 8.00 | 1.24 |
| Na4 | 1 | 0.637 0.824 0.987 | 7 | 6.204 | +0.796 | 7.92 | 1.24 |
| Tl1 | 1 | 0.034 0.502 0.675 | 15 | 14.659 | +0.341 | 20.34 | 1.69 |
| Tl2 | 1 | 0.471 0.995 0.815 | 15 | 14.720 | +0.280 | 21.38 | 1.72 |
| Zn1 | 1 | 0.699 0.370 0.861 | 12 | 11.347 | +0.653 | 11.05 | 1.38 |
| Zn2 | 1 | 0.968 0.966 0.810 | 12 | 11.322 | +0.678 | 10.83 | 1.37 |
| Zn3 | 1 | 0.866 0.200 0.026 | 12 | 11.324 | +0.676 | 10.84 | 1.37 |
| Zn4 | 1 | 0.800 0.132 0.637 | 12 | 11.341 | +0.659 | 11.00 | 1.38 |
| Zn5 | 1 | 0.361 0.700 0.532 | 12 | 11.337 | +0.663 | 10.90 | 1.38 |
| Zn6 | 1 | 0.633 0.299 0.471 | 12 | 11.335 | +0.665 | 10.89 | 1.37 |
| Zn7 | 1 | 0.530 0.533 0.698 | 12 | 11.322 | +0.678 | 10.79 | 1.37 |
| Zn8 | 1 | 0.472 0.464 0.304 | 12 | 11.337 | +0.663 | 10.94 | 1.38 |
| Zn9 | 1 | 0.031 0.033 0.199 | 12 | 11.336 | +0.664 | 10.92 | 1.38 |
| Zn10 | 1 | 0.304 0.636 0.135 | 12 | 11.329 | +0.671 | 10.87 | 1.37 |
| Zn11 | 1 | 0.198 0.862 0.364 | 12 | 11.325 | +0.675 | 10.79 | 1.37 |
| Zn12 | 1 | 0.137 0.796 0.974 | 12 | 11.348 | +0.652 | 11.03 | 1.38 |
| Ag1 | 1 | 0.144 0.316 0.480 | 19 | 18.834 | +0.166 | 17.02 | 1.60 |
| Ag2 | 1 | 0.858 0.681 0.516 | 19 | 18.789 | +0.211 | 16.25 | 1.57 |
| Ag3 | 1 | 0.695 0.845 0.350 | 19 | 18.816 | +0.184 | 16.82 | 1.59 |
| Hg1 | 1 | 0.356 0.176 0.027 | 20 | 19.977 | +0.023 | 21.00 | 1.71 |
| Hg2 | 1 | 0.797 0.665 0.158 | 20 | 19.903 | +0.097 | 19.75 | 1.68 |
| Hg3 | 1 | 0.970 0.492 0.331 | 20 | 19.854 | +0.146 | 18.97 | 1.65 |
| Au1 | 1 | 0.581 0.275 0.103 | 19 | 19.293 | -0.293 | 19.32 | 1.66 |
| Au2 | 1 | 0.085 0.055 0.565 | 19 | 19.298 | -0.298 | 19.27 | 1.66 |
| Au3 | 1 | 0.923 0.222 0.400 | 19 | 19.252 | -0.252 | 18.48 | 1.64 |
| Au4 | 1 | 0.747 0.112 0.268 | 19 | 19.299 | -0.299 | 19.26 | 1.66 |
| Au5 | 1 | 0.703 0.099 0.900 | 19 | 19.498 | -0.498 | 21.76 | 1.73 |
| Au6 | 1 | 0.966 0.231 0.765 | 19 | 19.501 | -0.501 | 21.78 | 1.73 |
| Au7 | 1 | 0.439 0.217 0.374 | 19 | 19.351 | -0.351 | 20.13 | 1.69 |
| Au8 | 1 | 0.227 0.108 0.297 | 19 | 19.313 | -0.313 | 19.47 | 1.67 |
| Au9 | 1 | 0.536 0.273 0.730 | 19 | 19.504 | -0.504 | 21.83 | 1.73 |
| Au10 | 1 | 0.131 0.066 0.936 | 19 | 19.490 | -0.490 | 21.70 | 1.73 |
| Au11 | 1 | 0.271 0.390 0.213 | 19 | 19.250 | -0.250 | 18.72 | 1.65 |
| Au12 | 1 | 0.396 0.946 0.458 | 19 | 19.346 | -0.346 | 20.15 | 1.69 |
| Au13 | 1 | 0.246 0.606 0.774 | 19 | 19.328 | -0.328 | 19.57 | 1.67 |
| Au14 | 1 | 0.755 0.389 0.234 | 19 | 19.250 | -0.250 | 18.56 | 1.64 |
| Au15 | 1 | 0.589 0.558 0.063 | 19 | 19.294 | -0.294 | 19.31 | 1.66 |
| Au16 | 1 | 0.413 0.442 0.941 | 19 | 19.297 | -0.297 | 19.33 | 1.66 |
| Au17 | 1 | 0.367 0.432 0.564 | 19 | 19.491 | -0.491 | 21.60 | 1.73 |
| Au18 | 1 | 0.631 0.571 0.436 | 19 | 19.341 | -0.341 | 19.51 | 1.67 |
| Au19 | 1 | 0.104 0.550 0.046 | 19 | 19.301 | -0.301 | 19.55 | 1.67 |
| Au20 | 1 | 0.892 0.447 0.960 | 19 | 19.336 | -0.336 | 19.93 | 1.68 |
| Au21 | 1 | 0.206 0.600 0.396 | 19 | 19.376 | -0.376 | 19.66 | 1.67 |
| Au22 | 1 | 0.797 0.404 0.598 | 19 | 19.376 | -0.376 | 19.68 | 1.67 |
| Au23 | 1 | 0.941 0.720 0.880 | 19 | 19.322 | -0.322 | 19.78 | 1.68 |
| Au24 | 1 | 0.056 0.280 0.127 | 19 | 19.310 | -0.310 | 19.61 | 1.67 |
| Au25 | 1 | 0.909 0.941 0.436 | 19 | 19.254 | -0.254 | 18.43 | 1.64 |
| Au26 | 1 | 0.423 0.723 0.895 | 19 | 19.328 | -0.328 | 19.50 | 1.67 |
| Au27 | 1 | 0.251 0.889 0.729 | 19 | 19.326 | -0.326 | 19.56 | 1.67 |
| Au28 | 1 | 0.077 0.776 0.602 | 19 | 19.275 | -0.275 | 18.66 | 1.65 |
| Au29 | 1 | 0.029 0.763 0.238 | 19 | 19.343 | -0.343 | 19.52 | 1.67 |
| Au30 | 1 | 0.296 0.895 0.107 | 19 | 19.499 | -0.499 | 21.68 | 1.73 |
| Au31 | 1 | 0.778 0.884 0.709 | 19 | 19.334 | -0.334 | 19.71 | 1.68 |
| Au32 | 1 | 0.562 0.778 0.620 | 19 | 19.270 | -0.270 | 18.78 | 1.65 |
| Au33 | 1 | 0.868 0.931 0.071 | 19 | 19.464 | -0.464 | 21.37 | 1.72 |
| Au34 | 1 | 0.470 0.734 0.269 | 19 | 19.453 | -0.453 | 21.29 | 1.72 |
| Au35 | 1 | 0.607 0.053 0.536 | 19 | 19.339 | -0.339 | 19.72 | 1.68 |
| Au36 | 1 | 0.727 0.618 0.790 | 19 | 19.329 | -0.329 | 19.62 | 1.67 |

For an error bar the charges were found again in r²SCAN with lighter settings: 500 eV, a 3×3×3 mesh, a grid of 144×150×150 points and no rVV10.

```
* Integrated atomic properties
# Integrable properties 1 to 4
# Id   cp   ncp   Name  Z   mult     Volume            Pop             Lap          electrons
  1    1    1      Na   11  --   5.38754584E+01  1.01717575E+01 -1.13719534E+00  6.20386962E+00
  2    2    2      Na   11  --   5.41046111E+01  1.04263870E+01  1.71927608E+00  6.20557338E+00
  3    3    3      Na   11  --   5.41465041E+01  1.01311313E+01 -1.26138377E+01  6.20193741E+00
  4    4    4      Na   11  --   5.36015623E+01  1.01380051E+01 -3.21900027E+00  6.20367928E+00
  5    5    5      Zn   30  --   7.44251566E+01  2.80953484E+01  9.25837307E-01  1.13429576E+01
  6    6    6      Zn   30  --   7.28261472E+01  2.80415120E+01 -5.41237034E-01  1.13134657E+01
  7    7    7      Zn   30  --   7.29061854E+01  2.98433355E+01  1.00387060E+01  1.13154881E+01
  8    8    8      Zn   30  --   7.40995118E+01  2.84762225E+01  2.33545183E+00  1.13362667E+01
  9    9    9      Zn   30  --   7.33879834E+01  3.48742734E+01 -9.93613504E-02  1.13307029E+01
  10   10   10     Zn   30  --   7.32370312E+01  2.90895985E+01  9.20115361E-01  1.13261767E+01
  11   11   11     Zn   30  --   7.26579575E+01  2.96821742E+01 -8.37890300E-01  1.13158257E+01
  12   12   12     Zn   30  --   7.36569870E+01  2.79654056E+01  1.19438860E+00  1.13292865E+01
  13   13   13     Zn   30  --   7.35183699E+01  2.93803640E+01  2.09142678E+01  1.13312895E+01
  14   14   14     Zn   30  --   7.31627599E+01  2.83912026E+01 -9.96180709E-01  1.13231692E+01
  15   15   15     Zn   30  --   7.26409089E+01  2.78621463E+01  6.91008479E-01  1.13189112E+01
  16   16   16     Zn   30  --   7.42888685E+01  2.84995219E+01  9.65397235E-01  1.13437527E+01
  17   17   17     Ag   47  --   1.15160223E+02  4.55842810E+01 -3.56204166E+00  1.88391002E+01
  18   18   18     Ag   47  --   1.09985428E+02  4.51938932E+01  1.07231196E+00  1.87956577E+01
  19   19   19     Ag   47  --   1.13744569E+02  4.52179962E+01 -1.58818104E+00  1.88207279E+01
  20   20   20     Au   79  --   1.30503306E+02  7.42927152E+01 -1.62760577E+01  1.92953191E+01
  21   21   21     Au   79  --   1.30023004E+02  7.71652330E+01  7.59852468E-01  1.93001089E+01
  22   22   22     Au   79  --   1.24775383E+02  8.09889656E+01  1.77638400E+00  1.92552552E+01
  23   23   23     Au   79  --   1.29995505E+02  7.52408376E+01 -1.65387660E-01  1.93031596E+01
  24   24   24     Au   79  --   1.46961324E+02  8.30166620E+01  1.04658892E-01  1.95012529E+01
  25   25   25     Au   79  --   1.46828911E+02  7.83395394E+01  5.60056922E+00  1.95022996E+01
  26   26   26     Au   79  --   1.35959226E+02  7.68239338E+01  1.18312877E+00  1.93537616E+01
  27   27   27     Au   79  --   1.31339238E+02  7.47467069E+01 -1.22122503E+00  1.93139823E+01
  28   28   28     Au   79  --   1.47310890E+02  7.60096332E+01 -2.17170198E+00  1.95091332E+01
  29   29   29     Au   79  --   1.46617937E+02  7.60965768E+01 -9.98683291E+00  1.94939926E+01
  30   30   30     Au   79  --   1.26319293E+02  7.77339902E+01 -3.25395087E+01  1.92506303E+01
  31   31   31     Au   79  --   1.36090633E+02  7.96267748E+01 -2.28051000E+00  1.93491321E+01
  32   32   32     Au   79  --   1.32128882E+02  7.72450711E+01  6.18727149E-01  1.93294494E+01
  33   33   33     Au   79  --   1.25349159E+02  7.74242161E+01 -1.62121530E+01  1.92531709E+01
  34   34   34     Au   79  --   1.30404738E+02  7.48309281E+01 -5.05220629E-01  1.92972754E+01
  35   35   35     Au   79  --   1.30392075E+02  7.54431102E+01 -3.97361185E-01  1.92975946E+01
  36   36   36     Au   79  --   1.45865933E+02  7.75869346E+01 -7.34748446E-01  1.94937896E+01
  37   37   37     Au   79  --   1.31680881E+02  7.47805299E+01  1.74294430E+00  1.93436832E+01
  38   38   38     Au   79  --   1.32001174E+02  7.66293876E+01  2.98990949E+01  1.93007925E+01
  39   39   39     Au   79  --   1.34444610E+02  7.85657417E+01 -8.41888270E+00  1.93384022E+01
  40   40   40     Au   79  --   1.32729344E+02  7.68630875E+01 -8.25327249E-01  1.93800072E+01
  41   41   41     Au   79  --   1.32842763E+02  7.32103862E+01  2.34040803E-01  1.93777103E+01
  42   42   42     Au   79  --   1.33415852E+02  7.95879522E+01 -2.40484446E+00  1.93224390E+01
  43   43   43     Au   79  --   1.32388446E+02  3.89200591E+02  4.62694546E+01  1.93117317E+01
  44   44   44     Au   79  --   1.24353939E+02  7.96683854E+01  1.95601293E+00  1.92548243E+01
  45   45   45     Au   79  --   1.31596522E+02  7.51191903E+01  3.77722589E+00  1.93289202E+01
  46   46   46     Au   79  --   1.32100611E+02  7.30569020E+01 -7.48914196E-01  1.93273675E+01
  47   47   47     Au   79  --   1.25959979E+02  7.36330353E+01  7.42016713E-01  1.92764631E+01
  48   48   48     Au   79  --   1.31762688E+02  7.58477493E+01  1.10120618E+01  1.93460527E+01
  49   49   49     Au   79  --   1.46241269E+02  7.89773477E+01  3.59973338E+00  1.95032451E+01
  50   50   50     Au   79  --   1.33016984E+02  7.45716163E+01 -6.63176482E+00  1.93334505E+01
  51   51   51     Au   79  --   1.26733209E+02  8.65488178E+01  6.35910356E-01  1.92707400E+01
  52   52   52     Au   79  --   1.44043956E+02  7.48164893E+01  1.46257114E-01  1.94639974E+01
  53   53   53     Au   79  --   1.43769708E+02  7.76777695E+01 -2.84522467E-01  1.94549464E+01
  54   54   54     Au   79  --   1.32999143E+02  7.41132030E+01 -2.78110266E-01  1.93410833E+01
  55   55   55     Au   79  --   1.32448785E+02  7.30520769E+01  6.50470174E-01  1.93293182E+01
  56   56   56     Hg   80  --   1.41782285E+02  7.52566533E+01 -2.91358768E+01  1.99768949E+01
  57   57   57     Hg   80  --   1.33364534E+02  7.46591733E+01 -1.24271143E-01  1.99041016E+01
  58   58   58     Hg   80  --   1.28053136E+02  7.36009851E+01 -6.52318693E-01  1.98530487E+01
  59   59   59     Tl   81  --   1.37113696E+02  7.76684398E+01  3.17264266E+00  1.46505407E+01
  60   60   60     Tl   81  --   1.44196617E+02  8.07776531E+01  1.93251869E+00  1.47130986E+01
------------------------------------------------------------------------------------------------
  Sum                            6.95133179E+03  3.98755955E+03  1.15960352E-10  1.00300000E+03
```

critic2 took 17.9 s, reading the grids included, with 16 threads (Intel(R) Xeon(R) Processor @ 2.80GHz).

The error bar is the size of the change in each element's mean. It covers the settings, but neither the functional nor the choice of how to divide space.

| Element | First run (e) | Lighter settings (e) | ± |
| --- | --- | --- | --- |
| Na | +0.796 | +0.796 | 0.000 |
| Tl | +0.310 | +0.318 | 0.008 |
| Zn | +0.666 | +0.673 | 0.006 |
| Ag | +0.187 | +0.182 | 0.006 |
| Hg | +0.089 | +0.089 | 0.000 |
| Au | -0.351 | -0.353 | 0.002 |

Hirshfeld's rule divides space otherwise. It shares the density at each point among the atoms in proportion to their free, neutral densities, and usually gives smaller charges. Here it was applied to the smooth valence density of the first run.

```
* Integrated atomic properties
# Integrable properties 1 to 4
# Id   cp   ncp   Name  Z   mult     Volume            Pop             Lap          electrons
  1    1    1      Na   11  --   8.82784354E+01  1.10023228E+01  1.72423409E+00  7.00551889E+00
  2    2    2      Na   11  --   8.85288716E+01  1.09252167E+01  1.64279375E+00  6.99704591E+00
  3    3    3      Na   11  --   8.88891394E+01  1.10074220E+01  1.66350010E+00  6.99686171E+00
  4    4    4      Na   11  --   8.77800289E+01  1.09842801E+01  1.67732489E+00  7.00057717E+00
  5    5    5      Zn   30  --   9.09914011E+01  2.94992499E+01  1.01071798E+00  1.19447022E+01
  6    6    6      Zn   30  --   9.03724757E+01  2.99152331E+01  1.00419130E+00  1.19436697E+01
  7    7    7      Zn   30  --   9.04501812E+01  2.94993194E+01  1.01280174E+00  1.19455594E+01
  8    8    8      Zn   30  --   9.07750386E+01  2.90013914E+01  1.02040655E+00  1.19433029E+01
  9    9    9      Zn   30  --   9.00786600E+01  2.91675842E+01  1.03063840E+00  1.19457906E+01
  10   10   10     Zn   30  --   9.03563346E+01  2.90853780E+01  1.02394989E+00  1.19476587E+01
  11   11   11     Zn   30  --   8.98252999E+01  2.95600065E+01  1.03362422E+00  1.19447944E+01
  12   12   12     Zn   30  --   9.05570816E+01  2.87260320E+01  1.05044303E+00  1.19488525E+01
  13   13   13     Zn   30  --   9.02982318E+01  3.29151028E+01  1.01674348E+00  1.19481732E+01
  14   14   14     Zn   30  --   9.02956190E+01  2.86796645E+01  1.04765120E+00  1.19476940E+01
  15   15   15     Zn   30  --   8.98264869E+01  2.94067157E+01  1.03136035E+00  1.19466866E+01
  16   16   16     Zn   30  --   9.08233658E+01  2.88799639E+01  1.02894107E+00  1.19461472E+01
  17   17   17     Ag   47  --   1.19393475E+02  4.54133583E+01  1.04815623E-01  1.89730403E+01
  18   18   18     Ag   47  --   1.15759833E+02  4.55927663E+01  2.36811995E-01  1.89819475E+01
  19   19   19     Ag   47  --   1.18633672E+02  4.73257691E+01  1.98764028E-01  1.89819043E+01
  20   20   20     Au   79  --   1.22306392E+02  7.43968979E+01 -5.13328631E-01  1.90194204E+01
  21   21   21     Au   79  --   1.21894045E+02  7.79012249E+01 -5.21485471E-01  1.90204215E+01
  22   22   22     Au   79  --   1.18489688E+02  7.80262086E+01 -4.12336584E-01  1.90185705E+01
  23   23   23     Au   79  --   1.21843028E+02  8.14029386E+01 -5.20522526E-01  1.90211739E+01
  24   24   24     Au   79  --   1.29200899E+02  8.54031124E+01 -8.91218019E-01  1.90265934E+01
  25   25   25     Au   79  --   1.29120210E+02  7.44567955E+01 -8.82067545E-01  1.90246028E+01
  26   26   26     Au   79  --   1.25843682E+02  7.88724637E+01 -5.83594086E-01  1.90359045E+01
  27   27   27     Au   79  --   1.22914683E+02  7.50225847E+01 -5.06254324E-01  1.90284519E+01
  28   28   28     Au   79  --   1.29376981E+02  7.93993596E+01 -8.84577056E-01  1.90256019E+01
  29   29   29     Au   79  --   1.29027909E+02  7.68571865E+01 -8.57186066E-01  1.90248882E+01
  30   30   30     Au   79  --   1.20236981E+02  8.09851662E+01 -4.11167824E-01  1.90224818E+01
  31   31   31     Au   79  --   1.25876880E+02  7.62153233E+01 -5.87484614E-01  1.90317389E+01
  32   32   32     Au   79  --   1.22743342E+02  7.95831296E+01 -6.18275358E-01  1.90168596E+01
  33   33   33     Au   79  --   1.19119539E+02  7.84998333E+01 -4.13244769E-01  1.90202741E+01
  34   34   34     Au   79  --   1.22228776E+02  7.31328803E+01 -5.10295038E-01  1.90205341E+01
  35   35   35     Au   79  --   1.22415039E+02  7.55416924E+01 -5.19261829E-01  1.90226119E+01
  36   36   36     Au   79  --   1.28329893E+02  7.48504526E+01 -8.59452863E-01  1.90253701E+01
  37   37   37     Au   79  --   1.22343680E+02  7.64608396E+01 -5.52732034E-01  1.90230392E+01
  38   38   38     Au   79  --   1.23930483E+02  9.23274501E+01 -5.02208172E-01  1.90396134E+01
  39   39   39     Au   79  --   1.24908606E+02  7.46378375E+01 -5.75574409E-01  1.90324856E+01
  40   40   40     Au   79  --   1.22254832E+02  7.72177705E+01 -6.52040017E-01  1.90143158E+01
  41   41   41     Au   79  --   1.22443760E+02  7.62042647E+01 -6.55504199E-01  1.90180846E+01
  42   42   42     Au   79  --   1.24475992E+02  7.35712164E+01 -5.58859129E-01  1.90274667E+01
  43   43   43     Au   79  --   1.23987977E+02  7.81640649E+01 -4.83638326E-01  1.90384212E+01
  44   44   44     Au   79  --   1.18086927E+02  7.37820998E+01 -4.05306917E-01  1.90167663E+01
  45   45   45     Au   79  --   1.22516429E+02  7.87905225E+01 -6.20614038E-01  1.90172538E+01
  46   46   46     Au   79  --   1.22657676E+02  7.94460319E+01 -6.26906346E-01  1.90137495E+01
  47   47   47     Au   79  --   1.18927619E+02  7.40556480E+01 -5.00345602E-01  1.90111797E+01
  48   48   48     Au   79  --   1.22360210E+02  7.64435645E+01 -5.54295563E-01  1.90253247E+01
  49   49   49     Au   79  --   1.28777512E+02  8.25534645E+01 -8.70290405E-01  1.90250037E+01
  50   50   50     Au   79  --   1.23613012E+02  7.98349275E+01 -5.99460187E-01  1.90251398E+01
  51   51   51     Au   79  --   1.19955742E+02  7.98098256E+01 -4.85476694E-01  1.90133285E+01
  52   52   52     Au   79  --   1.28158458E+02  7.42136241E+01 -7.75812520E-01  1.90294333E+01
  53   53   53     Au   79  --   1.27881982E+02  7.64000151E+01 -7.61952209E-01  1.90315730E+01
  54   54   54     Au   79  --   1.23398772E+02  7.33597074E+01 -6.05338604E-01  1.90219824E+01
  55   55   55     Au   79  --   1.23480532E+02  8.08372036E+01 -5.82615102E-01  1.90298380E+01
  56   56   56     Hg   80  --   1.38289766E+02  7.78391764E+01 -2.26174584E-01  1.99088036E+01
  57   57   57     Hg   80  --   1.33326964E+02  7.63969066E+01  1.09826510E-02  1.99185741E+01
  58   58   58     Hg   80  --   1.30162841E+02  7.52025234E+01  1.26293791E-01  1.99193043E+01
  59   59   59     Tl   81  --   1.48434568E+02  7.50643848E+01  1.27459205E+00  1.50504564E+01
  60   60   60     Tl   81  --   1.54075851E+02  8.09276580E+01  1.11531546E+00  1.50534405E+01
------------------------------------------------------------------------------------------------
  Sum                            6.95133179E+03  3.72067475E+03 -2.16058837E-09  1.00300001E+03
```

critic2 took 38.7 s, reading the grids included, with 16 threads (AMD EPYC).

| Element | Valence | Mean N | Hirshfeld charge (e) | Bader charge (e) |
| --- | --- | --- | --- | --- |
| Na | 7 | 7.000 | 0.000 | +0.796 |
| Tl | 15 | 15.052 | -0.052 | +0.310 |
| Zn | 12 | 11.946 | +0.054 | +0.666 |
| Ag | 19 | 18.979 | +0.021 | +0.187 |
| Hg | 20 | 19.916 | +0.084 | +0.089 |
| Au | 19 | 19.024 | -0.024 | -0.351 |

The nominal charges are oxidation states that were assumed with the composition, and not calculated, so they need not be this structure's. Against them the mean Bader charges are Na +0.80 for +1 (80%), Tl +0.31 for +1 (31%), Zn +0.67 for +2 (33%), Ag +0.19 for +1 (19%), Hg +0.09 for +1 (9%) and Au -0.35 for -1 (35%).

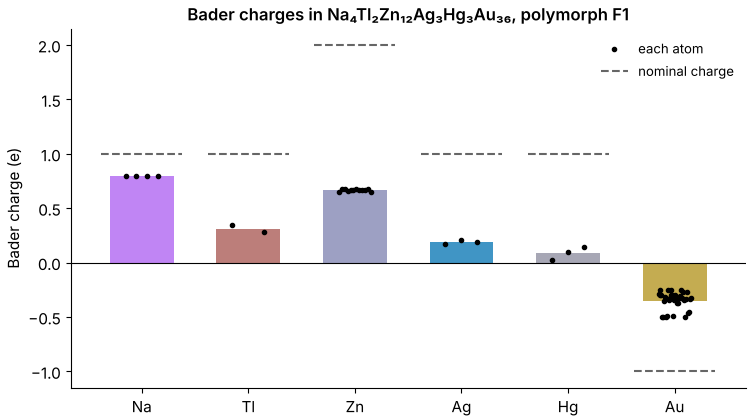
Ordering F1-554 (P1). The Bader charge of each atom (dots) and each element's mean (bars), with the assumed nominal charges (dashed).

Neighbours are pairs with no third atom in the sphere that they span, and within 1.2 times either atom's nearest distance, with each distance scaled by the two covalent radii. A contact with under a fifth of the density of the densest one between the same elements is left out, as is one whose line dips twice. Along each pair's straight line the density of all electrons was interpolated, and its least value found. That lies close to the bond critical point of an unbent bond. It is low where closed shells touch, and higher where electrons are shared. Its place divides the distance into two radii.

| Pair | Distance (Å) | In the cell | Least density (e/Å³) | First radius (Å) | Second radius (Å) |
| --- | --- | --- | --- | --- | --- |
| Zn11–Au28 | 2.635 | 1 | 0.312 | 1.16 | 1.48 |
| Zn4–Au3 | 2.639 | 1 | 0.308 | 1.19 | 1.45 |
| Zn6–Au14 | 2.641 | 1 | 0.308 | 1.16 | 1.48 |
| Zn8–Au14 | 2.643 | 1 | 0.308 | 1.19 | 1.45 |
| Zn9–Au25 | 2.643 | 1 | 0.306 | 1.19 | 1.45 |
| Zn12–Au23 | 2.645 | 1 | 0.306 | 1.19 | 1.45 |
| Zn7–Au13 | 2.646 | 1 | 0.305 | 1.19 | 1.46 |
| Zn5–Au32 | 2.648 | 1 | 0.303 | 1.19 | 1.46 |
| Zn10–Au26 | 2.648 | 1 | 0.305 | 1.19 | 1.46 |
| Zn3–Au24 | 2.649 | 1 | 0.302 | 1.19 | 1.46 |
| Zn8–Au11 | 2.650 | 1 | 0.302 | 1.19 | 1.46 |
| Zn11–Au30 | 2.650 | 1 | 0.302 | 1.19 | 1.46 |
| Zn2–Au27 | 2.651 | 1 | 0.302 | 1.17 | 1.48 |
| Zn1–Au20 | 2.654 | 1 | 0.301 | 1.19 | 1.46 |
| Zn9–Au4 | 2.654 | 1 | 0.300 | 1.19 | 1.46 |
| Zn9–Au8 | 2.656 | 1 | 0.299 | 1.20 | 1.46 |
| Zn2–Au31 | 2.657 | 1 | 0.297 | 1.20 | 1.46 |
| Zn5–Au28 | 2.658 | 1 | 0.300 | 1.20 | 1.46 |
| Zn6–Au9 | 2.659 | 1 | 0.298 | 1.17 | 1.49 |
| Zn6–Au35 | 2.659 | 1 | 0.297 | 1.20 | 1.46 |
| Zn11–Au8 | 2.662 | 1 | 0.296 | 1.20 | 1.46 |
| Zn6–Au7 | 2.663 | 1 | 0.295 | 1.20 | 1.46 |
| Zn10–Au15 | 2.664 | 1 | 0.296 | 1.20 | 1.47 |
| Zn4–Au2 | 2.665 | 1 | 0.295 | 1.20 | 1.47 |
| Zn3–Au1 | 2.666 | 1 | 0.296 | 1.17 | 1.49 |
| Zn1–Au16 | 2.669 | 1 | 0.294 | 1.17 | 1.49 |
| Zn12–Au26 | 2.673 | 1 | 0.292 | 1.20 | 1.47 |
| Zn2–Au23 | 2.674 | 1 | 0.290 | 1.20 | 1.47 |
| Zn3–Au4 | 2.674 | 1 | 0.290 | 1.20 | 1.47 |
| Zn3–Au20 | 2.674 | 1 | 0.290 | 1.20 | 1.47 |
| Zn4–Au35 | 2.675 | 1 | 0.289 | 1.20 | 1.47 |
| Zn8–Au15 | 2.678 | 1 | 0.289 | 1.21 | 1.47 |
| Zn11–Au12 | 2.679 | 1 | 0.287 | 1.21 | 1.47 |
| Zn2–Au5 | 2.681 | 1 | 0.287 | 1.18 | 1.50 |
| Zn3–Au10 | 2.681 | 1 | 0.286 | 1.18 | 1.50 |
| Zn7–Au36 | 2.681 | 1 | 0.285 | 1.21 | 1.47 |
| Zn7–Au16 | 2.683 | 1 | 0.288 | 1.18 | 1.50 |
| Zn5–Au13 | 2.686 | 1 | 0.285 | 1.21 | 1.48 |
| Zn9–Au24 | 2.686 | 1 | 0.284 | 1.21 | 1.48 |
| Zn3–Au6 | 2.687 | 1 | 0.284 | 1.18 | 1.50 |
| Zn8–Au17 | 2.687 | 1 | 0.281 | 1.21 | 1.48 |
| Zn5–Au12 | 2.688 | 1 | 0.283 | 1.21 | 1.48 |
| Zn7–Au32 | 2.688 | 1 | 0.283 | 1.21 | 1.48 |
| Zn1–Au1 | 2.689 | 1 | 0.282 | 1.21 | 1.48 |
| Zn4–Au31 | 2.689 | 1 | 0.283 | 1.21 | 1.48 |
| Zn10–Au21 | 2.689 | 1 | 0.281 | 1.18 | 1.51 |
| Zn12–Au19 | 2.689 | 1 | 0.283 | 1.21 | 1.48 |
| Zn8–Au7 | 2.690 | 1 | 0.281 | 1.21 | 1.48 |
| Zn6–Au17 | 2.692 | 1 | 0.282 | 1.21 | 1.48 |
| Zn10–Au19 | 2.692 | 1 | 0.281 | 1.21 | 1.48 |
| Zn2–Au2 | 2.693 | 1 | 0.281 | 1.18 | 1.51 |
| Zn2–Au33 | 2.694 | 1 | 0.281 | 1.21 | 1.48 |
| Zn1–Au36 | 2.697 | 1 | 0.279 | 1.21 | 1.48 |
| Zn10–Au11 | 2.699 | 1 | 0.278 | 1.21 | 1.48 |
| Zn11–Au25 | 2.699 | 1 | 0.278 | 1.19 | 1.51 |
| Zn12–Au27 | 2.700 | 1 | 0.277 | 1.22 | 1.49 |
| Zn7–Au22 | 2.702 | 1 | 0.278 | 1.19 | 1.51 |
| Zn8–Au21 | 2.703 | 1 | 0.278 | 1.19 | 1.51 |
| Zn7–Au18 | 2.704 | 1 | 0.275 | 1.19 | 1.51 |
| Zn6–Au3 | 2.706 | 1 | 0.276 | 1.22 | 1.49 |
| Zn9–Au10 | 2.706 | 1 | 0.273 | 1.22 | 1.49 |
| Zn9–Au30 | 2.707 | 1 | 0.273 | 1.22 | 1.49 |
| Zn10–Au30 | 2.708 | 1 | 0.273 | 1.19 | 1.52 |
| Zn1–Au22 | 2.710 | 1 | 0.275 | 1.19 | 1.52 |
| Zn4–Au5 | 2.711 | 1 | 0.272 | 1.22 | 1.49 |
| Zn4–Au9 | 2.712 | 1 | 0.271 | 1.22 | 1.49 |
| Zn5–Au18 | 2.712 | 1 | 0.273 | 1.19 | 1.52 |
| Zn3–Au5 | 2.713 | 1 | 0.270 | 1.19 | 1.52 |
| Zn2–Au10 | 2.717 | 1 | 0.268 | 1.20 | 1.52 |
| Zn5–Au34 | 2.720 | 1 | 0.264 | 1.22 | 1.50 |
| Zn11–Au34 | 2.723 | 1 | 0.268 | 1.23 | 1.50 |
| Zn12–Au30 | 2.725 | 1 | 0.264 | 1.23 | 1.50 |
| Zn1–Au6 | 2.729 | 1 | 0.263 | 1.23 | 1.50 |
| Zn7–Au9 | 2.731 | 1 | 0.261 | 1.20 | 1.53 |
| Zn12–Au29 | 2.732 | 1 | 0.263 | 1.23 | 1.50 |
| Zn1–Au9 | 2.734 | 1 | 0.259 | 1.23 | 1.50 |
| Zn12–Au33 | 2.736 | 1 | 0.259 | 1.23 | 1.50 |
| Zn4–Au6 | 2.738 | 1 | 0.255 | 1.23 | 1.51 |
| Zn5–Au21 | 2.738 | 1 | 0.262 | 1.23 | 1.51 |
| Zn9–Au33 | 2.739 | 1 | 0.255 | 1.23 | 1.51 |
| Zn11–Au21 | 2.754 | 1 | 0.252 | 1.24 | 1.51 |
| Zn6–Au22 | 2.762 | 1 | 0.248 | 1.24 | 1.52 |
| Zn10–Au29 | 2.762 | 1 | 0.251 | 1.24 | 1.52 |
| Zn11–Au29 | 2.767 | 1 | 0.246 | 1.25 | 1.52 |
| Zn7–Au17 | 2.772 | 1 | 0.244 | 1.25 | 1.52 |
| Zn8–Au18 | 2.779 | 1 | 0.243 | 1.25 | 1.53 |
| Zn10–Au34 | 2.785 | 1 | 0.239 | 1.25 | 1.53 |
| Zn2–Au6 | 2.796 | 1 | 0.235 | 1.26 | 1.54 |
| Zn5–Au17 | 2.809 | 1 | 0.227 | 1.26 | 1.54 |
| Zn3–Au33 | 2.825 | 1 | 0.225 | 1.27 | 1.55 |
| Zn12–Au10 | 2.826 | 1 | 0.223 | 1.27 | 1.55 |
| Zn8–Au34 | 2.841 | 1 | 0.214 | 1.28 | 1.56 |
| Zn9–Au29 | 2.843 | 1 | 0.219 | 1.28 | 1.56 |
| Zn1–Au5 | 2.845 | 1 | 0.215 | 1.28 | 1.56 |
| Zn4–Au22 | 2.851 | 1 | 0.217 | 1.28 | 1.57 |
| Zn6–Au18 | 2.867 | 1 | 0.210 | 1.29 | 1.58 |
| Zn5–Au27 | 2.897 | 1 | 0.203 | 1.30 | 1.59 |
| Zn7–Au26 | 2.900 | 1 | 0.201 | 1.30 | 1.59 |
| Zn10–Au16 | 2.915 | 1 | 0.196 | 1.31 | 1.60 |
| Zn12–Au13 | 2.924 | 1 | 0.195 | 1.32 | 1.61 |
| Zn8–Au1 | 2.925 | 1 | 0.194 | 1.32 | 1.61 |
| Zn6–Au4 | 2.926 | 1 | 0.193 | 1.32 | 1.61 |
| Zn9–Au3 | 2.931 | 1 | 0.194 | 1.32 | 1.61 |
| Zn1–Au15 | 2.933 | 1 | 0.193 | 1.32 | 1.61 |
| Zn4–Au25 | 2.947 | 1 | 0.189 | 1.33 | 1.62 |
| Zn11–Au2 | 2.947 | 1 | 0.187 | 1.33 | 1.62 |
| Zn2–Au28 | 2.976 | 1 | 0.180 | 1.34 | 1.64 |
| Zn3–Au14 | 2.986 | 1 | 0.177 | 1.34 | 1.64 |
| Au25–Au29 | 2.827 | 1 | 0.322 | 1.41 | 1.41 |
| Au2–Au6 | 2.836 | 1 | 0.322 | 1.42 | 1.42 |
| Au12–Au35 | 2.839 | 1 | 0.307 | 1.42 | 1.42 |
| Au33–Au4 | 2.844 | 1 | 0.318 | 1.42 | 1.42 |
| Au7–Au8 | 2.852 | 1 | 0.300 | 1.43 | 1.43 |
| Au1–Au5 | 2.854 | 1 | 0.311 | 1.43 | 1.43 |
| Au22–Au3 | 2.858 | 1 | 0.305 | 1.43 | 1.43 |
| Au19–Au20 | 2.860 | 1 | 0.296 | 1.43 | 1.43 |
| Au2–Au8 | 2.861 | 1 | 0.294 | 1.43 | 1.43 |
| Au35–Au4 | 2.867 | 1 | 0.289 | 1.43 | 1.43 |
| Au16–Au9 | 2.870 | 1 | 0.304 | 1.44 | 1.44 |
| Au15–Au34 | 2.873 | 1 | 0.301 | 1.44 | 1.44 |
| Au27–Au28 | 2.885 | 1 | 0.283 | 1.44 | 1.44 |
| Au13–Au26 | 2.886 | 1 | 0.279 | 1.44 | 1.44 |
| Au23–Au36 | 2.886 | 1 | 0.283 | 1.44 | 1.44 |
| Au10–Au27 | 2.889 | 1 | 0.294 | 1.44 | 1.44 |
| Au28–Au31 | 2.889 | 1 | 0.279 | 1.44 | 1.44 |
| Au13–Au17 | 2.892 | 1 | 0.293 | 1.45 | 1.45 |
| Au11–Au16 | 2.894 | 1 | 0.277 | 1.45 | 1.45 |
| Au13–Au19 | 2.895 | 1 | 0.280 | 1.45 | 1.45 |
| Au14–Au18 | 2.895 | 1 | 0.287 | 1.45 | 1.45 |
| Au21–Au28 | 2.895 | 1 | 0.290 | 1.45 | 1.45 |
| Au25–Au31 | 2.895 | 1 | 0.273 | 1.45 | 1.45 |
| Au15–Au16 | 2.896 | 1 | 0.274 | 1.45 | 1.45 |
| Au24–Au3 | 2.898 | 1 | 0.271 | 1.45 | 1.45 |
| Au1–Au7 | 2.899 | 1 | 0.273 | 1.45 | 1.45 |
| Au26–Au30 | 2.902 | 1 | 0.290 | 1.45 | 1.45 |
| Au12–Au27 | 2.905 | 1 | 0.271 | 1.45 | 1.45 |
| Au14–Au24 | 2.906 | 1 | 0.272 | 1.45 | 1.45 |
| Au12–Au8 | 2.910 | 1 | 0.282 | 1.46 | 1.46 |
| Au15–Au36 | 2.910 | 1 | 0.272 | 1.46 | 1.46 |
| Au14–Au20 | 2.911 | 1 | 0.266 | 1.46 | 1.46 |
| Au18–Au34 | 2.915 | 1 | 0.276 | 1.46 | 1.46 |
| Au3–Au4 | 2.916 | 1 | 0.263 | 1.46 | 1.46 |
| Au25–Au35 | 2.917 | 1 | 0.263 | 1.46 | 1.46 |
| Au2–Au25 | 2.918 | 1 | 0.263 | 1.46 | 1.46 |
| Au26–Au36 | 2.918 | 1 | 0.269 | 1.46 | 1.46 |
| Au26–Au32 | 2.919 | 1 | 0.266 | 1.46 | 1.46 |
| Au1–Au14 | 2.920 | 1 | 0.266 | 1.46 | 1.46 |
| Au15–Au20 | 2.923 | 1 | 0.259 | 1.46 | 1.46 |
| Au18–Au22 | 2.923 | 1 | 0.271 | 1.46 | 1.46 |
| Au2–Au3 | 2.926 | 1 | 0.269 | 1.46 | 1.46 |
| Au35–Au7 | 2.926 | 1 | 0.274 | 1.46 | 1.46 |
| Au11–Au24 | 2.928 | 1 | 0.258 | 1.46 | 1.46 |
| Au14–Au4 | 2.928 | 1 | 0.261 | 1.46 | 1.46 |
| Au31–Au32 | 2.929 | 1 | 0.260 | 1.46 | 1.46 |
| Au1–Au4 | 2.930 | 1 | 0.271 | 1.47 | 1.47 |
| Au12–Au32 | 2.932 | 1 | 0.269 | 1.47 | 1.47 |
| Au2–Au27 | 2.933 | 1 | 0.269 | 1.47 | 1.47 |
| Au17–Au9 | 2.933 | 1 | 0.276 | 1.47 | 1.47 |
| Au11–Au19 | 2.934 | 1 | 0.267 | 1.47 | 1.47 |
| Au23–Au28 | 2.937 | 1 | 0.256 | 1.47 | 1.47 |
| Au1–Au16 | 2.938 | 1 | 0.262 | 1.47 | 1.47 |
| Au20–Au24 | 2.941 | 1 | 0.269 | 1.47 | 1.47 |
| Au21–Au29 | 2.942 | 1 | 0.263 | 1.47 | 1.47 |
| Au29–Au33 | 2.942 | 1 | 0.263 | 1.47 | 1.47 |
| Au18–Au32 | 2.943 | 1 | 0.267 | 1.47 | 1.47 |
| Au2–Au28 | 2.944 | 1 | 0.254 | 1.47 | 1.47 |
| Au30–Au34 | 2.944 | 1 | 0.272 | 1.47 | 1.47 |
| Au3–Au8 | 2.945 | 1 | 0.251 | 1.47 | 1.47 |
| Au13–Au16 | 2.945 | 1 | 0.264 | 1.47 | 1.47 |
| Au17–Au21 | 2.946 | 1 | 0.264 | 1.47 | 1.47 |
| Au31–Au36 | 2.946 | 1 | 0.255 | 1.47 | 1.47 |
| Au32–Au36 | 2.950 | 1 | 0.260 | 1.48 | 1.48 |
| Au25–Au28 | 2.953 | 1 | 0.257 | 1.48 | 1.48 |
| Au19–Au23 | 2.954 | 1 | 0.259 | 1.48 | 1.48 |
| Au4–Au7 | 2.956 | 1 | 0.251 | 1.48 | 1.48 |
| Au11–Au7 | 2.956 | 1 | 0.258 | 1.48 | 1.48 |
| Au23–Au31 | 2.956 | 1 | 0.262 | 1.48 | 1.48 |
| Au13–Au23 | 2.957 | 1 | 0.246 | 1.48 | 1.48 |
| Au15–Au26 | 2.957 | 1 | 0.259 | 1.48 | 1.48 |
| Au16–Au19 | 2.960 | 1 | 0.250 | 1.48 | 1.48 |
| Au14–Au3 | 2.962 | 1 | 0.253 | 1.48 | 1.48 |
| Au25–Au4 | 2.963 | 1 | 0.253 | 1.48 | 1.48 |
| Au11–Au21 | 2.966 | 1 | 0.258 | 1.48 | 1.48 |
| Au19–Au24 | 2.975 | 1 | 0.242 | 1.49 | 1.49 |
| Au16–Au26 | 2.977 | 1 | 0.241 | 1.49 | 1.49 |
| Au33–Au5 | 2.977 | 1 | 0.257 | 1.49 | 1.49 |
| Au25–Au3 | 2.981 | 1 | 0.240 | 1.49 | 1.49 |
| Au12–Au2 | 2.982 | 1 | 0.240 | 1.49 | 1.49 |
| Au12–Au7 | 2.983 | 1 | 0.243 | 1.49 | 1.49 |
| Au10–Au6 | 2.984 | 1 | 0.254 | 1.49 | 1.49 |
| Au26–Au27 | 2.987 | 1 | 0.242 | 1.49 | 1.49 |
| Au13–Au27 | 2.990 | 1 | 0.230 | 1.50 | 1.50 |
| Au27–Au32 | 2.994 | 1 | 0.234 | 1.50 | 1.50 |
| Au20–Au36 | 2.995 | 1 | 0.243 | 1.50 | 1.50 |
| Au1–Au15 | 2.996 | 1 | 0.228 | 1.50 | 1.50 |
| Au14–Au15 | 2.997 | 1 | 0.238 | 1.50 | 1.50 |
| Au1–Au11 | 2.999 | 1 | 0.231 | 1.50 | 1.50 |
| Au22–Au6 | 2.999 | 1 | 0.241 | 1.50 | 1.50 |
| Au10–Au30 | 3.000 | 1 | 0.241 | 1.50 | 1.50 |
| Au20–Au23 | 3.005 | 1 | 0.227 | 1.50 | 1.50 |
| Au12–Au34 | 3.011 | 1 | 0.241 | 1.51 | 1.51 |
| Au32–Au35 | 3.019 | 1 | 0.223 | 1.51 | 1.51 |
| Au5–Au9 | 3.026 | 1 | 0.231 | 1.51 | 1.51 |
| Au23–Au33 | 3.031 | 1 | 0.236 | 1.52 | 1.52 |
| Au13–Au28 | 3.033 | 1 | 0.226 | 1.52 | 1.52 |
| Au30–Au8 | 3.034 | 1 | 0.236 | 1.52 | 1.52 |
| Au24–Au8 | 3.035 | 1 | 0.226 | 1.52 | 1.52 |
| Au22–Au9 | 3.038 | 1 | 0.229 | 1.52 | 1.52 |
| Au31–Au35 | 3.038 | 1 | 0.226 | 1.52 | 1.52 |
| Au10–Au24 | 3.047 | 1 | 0.231 | 1.52 | 1.52 |
| Au19–Au29 | 3.050 | 1 | 0.222 | 1.52 | 1.52 |
| Au17–Au7 | 3.053 | 1 | 0.227 | 1.53 | 1.53 |
| Au31–Au5 | 3.053 | 1 | 0.230 | 1.53 | 1.53 |
| Au22–Au36 | 3.060 | 1 | 0.221 | 1.53 | 1.53 |
| Au5–Au6 | 3.066 | 1 | 0.218 | 1.53 | 1.53 |
| Au21–Au34 | 3.075 | 1 | 0.216 | 1.54 | 1.54 |
| Au10–Au33 | 3.079 | 1 | 0.214 | 1.54 | 1.54 |
| Au29–Au30 | 3.088 | 1 | 0.212 | 1.54 | 1.54 |
| Au20–Au6 | 3.092 | 1 | 0.217 | 1.55 | 1.55 |
| Au11–Au8 | 3.093 | 1 | 0.196 | 1.55 | 1.55 |
| Au17–Au18 | 3.102 | 1 | 0.207 | 1.55 | 1.55 |
| Au35–Au9 | 3.116 | 1 | 0.210 | 1.56 | 1.56 |
| Ag3–Hg2 | 2.792 | 1 | 0.280 | 1.34 | 1.45 |
| Ag2–Hg3 | 2.812 | 1 | 0.270 | 1.38 | 1.43 |
| Ag1–Hg3 | 2.933 | 1 | 0.213 | 1.41 | 1.53 |
| Tl2–Hg1 | 2.958 | 1 | 0.243 | 1.48 | 1.48 |
| Hg1–Au24 | 2.876 | 1 | 0.284 | 1.44 | 1.44 |
| Hg1–Au8 | 2.877 | 1 | 0.282 | 1.44 | 1.44 |
| Hg1–Au1 | 2.891 | 1 | 0.278 | 1.45 | 1.45 |
| Hg2–Au15 | 2.895 | 1 | 0.276 | 1.45 | 1.45 |
| Hg3–Au11 | 2.915 | 1 | 0.263 | 1.46 | 1.46 |
| Hg3–Au14 | 2.944 | 1 | 0.248 | 1.47 | 1.47 |
| Hg3–Au3 | 2.953 | 1 | 0.246 | 1.48 | 1.48 |
| Hg1–Au16 | 2.959 | 1 | 0.246 | 1.48 | 1.48 |
| Hg2–Au23 | 2.963 | 1 | 0.242 | 1.48 | 1.48 |
| Hg2–Au29 | 2.971 | 1 | 0.238 | 1.49 | 1.49 |
| Hg3–Au21 | 2.987 | 1 | 0.232 | 1.49 | 1.49 |
| Hg2–Au19 | 2.990 | 1 | 0.228 | 1.50 | 1.50 |
| Hg1–Au11 | 2.996 | 1 | 0.229 | 1.50 | 1.50 |
| Hg3–Au19 | 3.009 | 1 | 0.220 | 1.50 | 1.50 |
| Hg2–Au14 | 3.013 | 1 | 0.219 | 1.51 | 1.51 |
| Hg2–Au33 | 3.014 | 1 | 0.227 | 1.51 | 1.51 |
| Hg3–Au29 | 3.034 | 1 | 0.214 | 1.52 | 1.52 |
| Hg3–Au22 | 3.038 | 1 | 0.213 | 1.52 | 1.52 |
| Hg1–Au10 | 3.047 | 1 | 0.214 | 1.52 | 1.52 |
| Hg2–Au34 | 3.053 | 1 | 0.214 | 1.53 | 1.53 |
| Hg3–Au24 | 3.114 | 1 | 0.187 | 1.53 | 1.59 |
| Hg2–Au18 | 3.119 | 1 | 0.182 | 1.56 | 1.56 |
| Hg2–Au20 | 3.120 | 1 | 0.185 | 1.53 | 1.59 |
| Hg1–Au30 | 3.128 | 1 | 0.187 | 1.56 | 1.56 |
| Hg3–Au18 | 3.159 | 1 | 0.174 | 1.58 | 1.58 |
| Hg1–Au5 | 3.266 | 1 | 0.152 | 1.63 | 1.63 |
| Tl1–Ag1 | 2.862 | 1 | 0.248 | 1.46 | 1.40 |
| Tl1–Ag2 | 3.023 | 1 | 0.186 | 1.54 | 1.48 |
| Tl2–Au27 | 2.948 | 1 | 0.256 | 1.44 | 1.50 |
| Tl1–Au13 | 2.949 | 1 | 0.255 | 1.45 | 1.50 |
| Tl2–Au31 | 2.953 | 1 | 0.250 | 1.45 | 1.51 |
| Tl2–Au35 | 2.958 | 1 | 0.247 | 1.45 | 1.51 |
| Tl1–Au36 | 2.984 | 1 | 0.235 | 1.46 | 1.52 |
| Tl1–Au28 | 2.994 | 1 | 0.231 | 1.47 | 1.53 |
| Tl2–Au26 | 2.994 | 1 | 0.235 | 1.47 | 1.53 |
| Tl1–Au22 | 3.003 | 1 | 0.228 | 1.50 | 1.50 |
| Tl1–Au20 | 3.017 | 1 | 0.223 | 1.48 | 1.54 |
| Tl2–Au5 | 3.034 | 1 | 0.220 | 1.52 | 1.52 |
| Tl1–Au6 | 3.051 | 1 | 0.215 | 1.53 | 1.53 |
| Tl2–Au32 | 3.088 | 1 | 0.197 | 1.51 | 1.57 |
| Tl2–Au9 | 3.107 | 1 | 0.194 | 1.55 | 1.55 |
| Tl1–Au17 | 3.114 | 1 | 0.195 | 1.56 | 1.56 |
| Tl1–Au23 | 3.162 | 1 | 0.175 | 1.55 | 1.61 |
| Tl1–Au21 | 3.166 | 1 | 0.170 | 1.58 | 1.58 |
| Tl2–Au10 | 3.191 | 1 | 0.170 | 1.60 | 1.60 |
| Tl2–Au30 | 3.285 | 1 | 0.145 | 1.64 | 1.64 |
| Ag1–Au7 | 2.829 | 1 | 0.271 | 1.36 | 1.47 |
| Ag2–Au32 | 2.834 | 1 | 0.264 | 1.36 | 1.47 |
| Ag3–Au25 | 2.836 | 1 | 0.263 | 1.36 | 1.47 |
| Ag1–Au3 | 2.856 | 1 | 0.253 | 1.37 | 1.49 |
| Ag1–Au11 | 2.870 | 1 | 0.247 | 1.38 | 1.49 |
| Ag3–Au12 | 2.877 | 1 | 0.248 | 1.38 | 1.50 |
| Ag2–Au25 | 2.882 | 1 | 0.243 | 1.38 | 1.50 |
| Ag2–Au28 | 2.884 | 1 | 0.242 | 1.38 | 1.50 |
| Ag3–Au32 | 2.887 | 1 | 0.240 | 1.39 | 1.50 |
| Ag2–Au36 | 2.913 | 1 | 0.229 | 1.40 | 1.51 |
| Ag1–Au2 | 2.917 | 1 | 0.233 | 1.40 | 1.52 |
| Ag1–Au8 | 2.943 | 1 | 0.221 | 1.41 | 1.53 |
| Ag3–Au4 | 2.952 | 1 | 0.219 | 1.42 | 1.54 |
| Ag3–Au35 | 2.953 | 1 | 0.216 | 1.42 | 1.54 |
| Ag2–Au31 | 2.979 | 1 | 0.207 | 1.43 | 1.55 |
| Ag2–Au18 | 2.985 | 1 | 0.203 | 1.43 | 1.55 |
| Ag3–Au34 | 2.995 | 1 | 0.204 | 1.44 | 1.56 |
| Ag1–Au17 | 3.028 | 1 | 0.195 | 1.45 | 1.57 |
| Ag3–Au18 | 3.065 | 1 | 0.178 | 1.47 | 1.59 |
| Ag2–Au22 | 3.084 | 1 | 0.174 | 1.48 | 1.60 |
| Ag2–Au29 | 3.094 | 1 | 0.170 | 1.49 | 1.61 |
| Ag3–Au29 | 3.127 | 1 | 0.163 | 1.50 | 1.63 |
| Ag3–Au33 | 3.129 | 1 | 0.165 | 1.50 | 1.63 |
| Ag1–Au21 | 3.158 | 1 | 0.154 | 1.52 | 1.64 |
| Ag1–Au6 | 3.184 | 1 | 0.153 | 1.53 | 1.66 |
| Ag1–Au22 | 3.261 | 1 | 0.134 | 1.57 | 1.70 |
| Ag2–Au21 | 3.264 | 1 | 0.132 | 1.57 | 1.70 |
| Ag2–Ag3 | 2.915 | 1 | 0.192 | 1.46 | 1.46 |
| Hg2–Hg3 | 3.067 | 1 | 0.191 | 1.53 | 1.53 |
| Zn10–Zn12 | 2.895 | 1 | 0.168 | 1.45 | 1.45 |
| Zn6–Zn8 | 2.922 | 1 | 0.164 | 1.46 | 1.46 |
| Zn11–Zn5 | 2.925 | 1 | 0.163 | 1.46 | 1.46 |
| Zn1–Zn7 | 2.932 | 1 | 0.162 | 1.47 | 1.47 |
| Zn4–Zn6 | 2.961 | 1 | 0.158 | 1.48 | 1.48 |
| Zn1–Zn3 | 2.966 | 1 | 0.157 | 1.48 | 1.48 |
| Zn5–Zn7 | 2.969 | 1 | 0.156 | 1.48 | 1.48 |
| Zn12–Zn2 | 2.971 | 1 | 0.157 | 1.49 | 1.49 |
| Zn11–Zn9 | 2.973 | 1 | 0.157 | 1.49 | 1.49 |
| Zn3–Zn9 | 2.998 | 1 | 0.153 | 1.50 | 1.50 |
| Zn2–Zn4 | 3.008 | 1 | 0.151 | 1.50 | 1.50 |
| Na4–Hg2 | 2.917 | 1 | 0.090 | 1.17 | 1.75 |
| Na3–Hg1 | 2.950 | 1 | 0.085 | 1.18 | 1.77 |
| Na1–Hg1 | 2.970 | 1 | 0.082 | 1.19 | 1.78 |
| Na2–Ag1 | 2.856 | 1 | 0.088 | 1.17 | 1.69 |
| Na1–Ag3 | 2.906 | 1 | 0.081 | 1.19 | 1.71 |
| Na2–Au2 | 2.877 | 1 | 0.101 | 1.12 | 1.75 |
| Na1–Au4 | 2.880 | 1 | 0.100 | 1.12 | 1.76 |
| Na3–Au16 | 2.896 | 1 | 0.097 | 1.13 | 1.77 |
| Na4–Au26 | 2.900 | 1 | 0.097 | 1.13 | 1.77 |
| Na2–Au7 | 2.912 | 1 | 0.095 | 1.14 | 1.78 |
| Na4–Au23 | 2.916 | 1 | 0.094 | 1.14 | 1.78 |
| Na1–Au12 | 2.920 | 1 | 0.093 | 1.14 | 1.78 |
| Na4–Au15 | 2.921 | 1 | 0.093 | 1.14 | 1.78 |
| Na3–Au24 | 2.938 | 1 | 0.091 | 1.15 | 1.79 |
| Na3–Au13 | 2.942 | 1 | 0.091 | 1.15 | 1.79 |
| Na1–Au8 | 2.946 | 1 | 0.090 | 1.15 | 1.80 |
| Na3–Au20 | 2.954 | 1 | 0.089 | 1.15 | 1.80 |
| Na4–Au31 | 2.958 | 1 | 0.088 | 1.15 | 1.80 |
| Na1–Au1 | 2.961 | 1 | 0.088 | 1.15 | 1.81 |
| Na2–Au35 | 2.961 | 1 | 0.088 | 1.15 | 1.81 |
| Na2–Au27 | 2.984 | 1 | 0.085 | 1.16 | 1.82 |
| Na1–Au7 | 3.013 | 1 | 0.083 | 1.18 | 1.84 |
| Na4–Au36 | 3.018 | 1 | 0.084 | 1.18 | 1.84 |
| Na2–Au12 | 3.033 | 1 | 0.081 | 1.18 | 1.85 |
| Na4–Au33 | 3.035 | 1 | 0.080 | 1.18 | 1.85 |
| Na3–Au19 | 3.037 | 1 | 0.081 | 1.18 | 1.85 |
| Na1–Au34 | 3.044 | 1 | 0.081 | 1.19 | 1.86 |
| Na2–Au17 | 3.059 | 1 | 0.079 | 1.19 | 1.87 |
| Na3–Au10 | 3.067 | 1 | 0.077 | 1.20 | 1.87 |
| Na3–Au6 | 3.073 | 1 | 0.076 | 1.20 | 1.87 |
| Na1–Au30 | 3.082 | 1 | 0.076 | 1.20 | 1.88 |
| Na4–Au5 | 3.084 | 1 | 0.076 | 1.20 | 1.88 |
| Na2–Au9 | 3.104 | 1 | 0.074 | 1.21 | 1.89 |
| Na1–Au33 | 3.125 | 1 | 0.072 | 1.22 | 1.91 |
| Na2–Au6 | 3.131 | 1 | 0.072 | 1.22 | 1.91 |
| Na4–Au34 | 3.144 | 1 | 0.070 | 1.23 | 1.92 |
| Na3–Au9 | 3.159 | 1 | 0.069 | 1.20 | 1.96 |
| Na1–Au5 | 3.171 | 1 | 0.067 | 1.20 | 1.97 |
| Na4–Au30 | 3.196 | 1 | 0.066 | 1.21 | 1.98 |
| Na3–Au17 | 3.207 | 1 | 0.065 | 1.22 | 1.99 |
| Na2–Au10 | 3.220 | 1 | 0.064 | 1.22 | 2.00 |
| Na2–Tl2 | 2.988 | 1 | 0.082 | 1.17 | 1.82 |
| Na3–Tl1 | 3.008 | 1 | 0.079 | 1.17 | 1.83 |
| Na4–Tl2 | 3.010 | 1 | 0.080 | 1.17 | 1.84 |
| Na1–Na4 | 2.842 | 1 | 0.032 | 1.42 | 1.42 |
| Na2–Na3 | 2.871 | 1 | 0.031 | 1.44 | 1.44 |

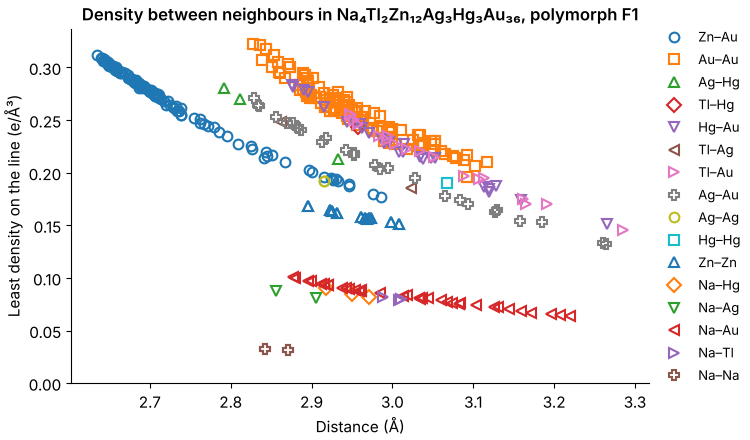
Ordering F1-554 (P1). The least electron density on the straight line between each pair of neighbours, against their distance.

This is the density in e/Å³ along the densest contact of each pair of elements, against the share of the way from the first atom to the second.

| Share | Zn–Au, 2.63 Å | Au–Au, 2.83 Å | Ag–Hg, 2.79 Å | Tl–Hg, 2.96 Å | Hg–Au, 2.88 Å | Tl–Ag, 2.86 Å | Tl–Au, 2.95 Å | Ag–Au, 2.83 Å | Ag–Ag, 2.91 Å | Hg–Hg, 3.07 Å | Zn–Zn, 2.90 Å | Na–Hg, 2.92 Å | Na–Ag, 2.86 Å | Na–Au, 2.88 Å | Na–Tl, 2.99 Å | Na–Na, 2.84 Å |
| --- | --- | --- | --- | --- | --- | --- | --- | --- | --- | --- | --- | --- | --- | --- | --- | --- |
| 0.15 | 19.7 | 20.4 | 15.7 | 18.9 | 19.9 | 20.7 | 19.1 | 15.4 | 14.7 | 16.6 | 14 | 5.74 | 6.16 | 6.01 | 5.28 | 6.26 |
| 0.20 | 6.13 | 8.65 | 8.09 | 7.8 | 8.46 | 8.77 | 7.89 | 7.75 | 7 | 6.74 | 3.92 | 1.82 | 2 | 1.94 | 1.63 | 2.06 |
| 0.25 | 2.06 | 3.77 | 3.43 | 3.1 | 3.53 | 3.58 | 3.13 | 3.23 | 2.83 | 2.66 | 1.28 | 0.595 | 0.666 | 0.64 | 0.522 | 0.685 |
| 0.30 | 0.858 | 1.71 | 1.47 | 1.33 | 1.55 | 1.55 | 1.34 | 1.37 | 1.19 | 1.14 | 0.547 | 0.22 | 0.246 | 0.24 | 0.192 | 0.243 |
| 0.35 | 0.47 | 0.858 | 0.707 | 0.657 | 0.769 | 0.765 | 0.662 | 0.658 | 0.561 | 0.551 | 0.307 | 0.111 | 0.119 | 0.122 | 0.0979 | 0.0983 |
| 0.40 | 0.34 | 0.504 | 0.406 | 0.384 | 0.446 | 0.441 | 0.39 | 0.381 | 0.315 | 0.312 | 0.213 | 0.0904 | 0.0884 | 0.101 | 0.0818 | 0.0501 |
| 0.45 | 0.312 | 0.361 | 0.298 | 0.272 | 0.316 | 0.3 | 0.281 | 0.285 | 0.219 | 0.216 | 0.177 | 0.108 | 0.0974 | 0.121 | 0.0974 | 0.0353 |
| 0.50 | 0.348 | 0.322 | 0.283 | 0.243 | 0.284 | 0.25 | 0.256 | 0.275 | 0.192 | 0.191 | 0.168 | 0.151 | 0.131 | 0.172 | 0.135 | 0.032 |
| 0.55 | 0.454 | 0.359 | 0.341 | 0.277 | 0.323 | 0.266 | 0.294 | 0.333 | 0.217 | 0.219 | 0.178 | 0.232 | 0.198 | 0.263 | 0.203 | 0.0353 |
| 0.60 | 0.691 | 0.5 | 0.507 | 0.394 | 0.459 | 0.362 | 0.417 | 0.491 | 0.313 | 0.317 | 0.214 | 0.388 | 0.33 | 0.437 | 0.335 | 0.05 |
| 0.65 | 1.2 | 0.852 | 0.888 | 0.681 | 0.792 | 0.629 | 0.715 | 0.857 | 0.559 | 0.557 | 0.308 | 0.716 | 0.624 | 0.801 | 0.608 | 0.0981 |
| 0.70 | 2.35 | 1.7 | 1.79 | 1.37 | 1.58 | 1.31 | 1.42 | 1.71 | 1.19 | 1.14 | 0.548 | 1.46 | 1.33 | 1.61 | 1.25 | 0.243 |
| 0.75 | 4.98 | 3.75 | 4.01 | 3.14 | 3.51 | 3.08 | 3.17 | 3.76 | 2.84 | 2.66 | 1.28 | 3.34 | 3.12 | 3.55 | 2.94 | 0.685 |
| 0.80 | 10.7 | 8.62 | 9.34 | 7.67 | 8.14 | 7.45 | 7.49 | 8.59 | 7.02 | 6.72 | 3.92 | 8.04 | 7.51 | 8.15 | 7.49 | 2.06 |
| 0.85 | 25.6 | 20.4 | 21.6 | 18.4 | 19.3 | 15.1 | 17.9 | 20.3 | 14.7 | 16.6 | 14 | 19 | 15.1 | 19.2 | 18.4 | 6.26 |

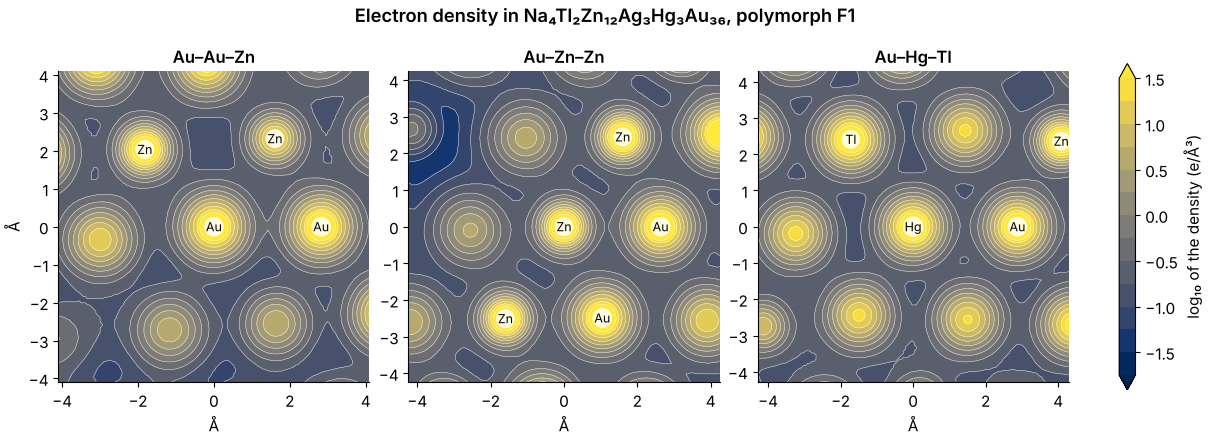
Ordering F1-554 (P1). The density of all electrons in planes through Au–Au–Zn, Au–Zn–Zn and Au–Hg–Tl, with contours a quarter of a decade apart. Atoms within 0.35 Å of a plane are labelled.

The electron localisation function, ELF, is near 1 where electrons pair, 0.5 in a uniform gas, and near 0 between closed shells. It was found from the smooth valence orbitals on a grid of 60×64×64 points, so it is only qualitative near a nucleus, and means nothing inside the cores. These are its values along the same lines.

| Share | Zn–Au | Au–Au | Ag–Hg | Tl–Hg | Hg–Au | Tl–Ag | Tl–Au | Ag–Au | Ag–Ag | Hg–Hg | Zn–Zn | Na–Hg | Na–Ag | Na–Au | Na–Tl | Na–Na |
| --- | --- | --- | --- | --- | --- | --- | --- | --- | --- | --- | --- | --- | --- | --- | --- | --- |
| 0.25 | 0.14 | 0.55 | 0.55 | 0.22 | 0.52 | 0.20 | 0.21 | 0.54 | 0.53 | 0.49 | 0.17 | 0.29 | 0.31 | 0.29 | 0.28 | 0.35 |
| 0.30 | 0.19 | 0.44 | 0.41 | 0.34 | 0.42 | 0.33 | 0.34 | 0.40 | 0.38 | 0.39 | 0.18 | 0.09 | 0.11 | 0.10 | 0.08 | 0.19 |
| 0.35 | 0.18 | 0.33 | 0.27 | 0.38 | 0.33 | 0.39 | 0.37 | 0.25 | 0.25 | 0.29 | 0.16 | 0.02 | 0.02 | 0.02 | 0.02 | 0.05 |
| 0.40 | 0.18 | 0.27 | 0.19 | 0.30 | 0.26 | 0.33 | 0.29 | 0.18 | 0.18 | 0.22 | 0.17 | 0.04 | 0.03 | 0.04 | 0.04 | 0.01 |
| 0.45 | 0.24 | 0.24 | 0.16 | 0.23 | 0.21 | 0.25 | 0.23 | 0.16 | 0.14 | 0.17 | 0.22 | 0.12 | 0.08 | 0.14 | 0.14 | 0.01 |
| 0.50 | 0.30 | 0.23 | 0.18 | 0.21 | 0.20 | 0.19 | 0.22 | 0.19 | 0.12 | 0.15 | 0.23 | 0.24 | 0.15 | 0.26 | 0.27 | 0.01 |
| 0.55 | 0.32 | 0.24 | 0.24 | 0.22 | 0.23 | 0.16 | 0.24 | 0.24 | 0.14 | 0.18 | 0.22 | 0.30 | 0.20 | 0.33 | 0.33 | 0.01 |
| 0.60 | 0.34 | 0.27 | 0.29 | 0.26 | 0.27 | 0.19 | 0.28 | 0.29 | 0.18 | 0.23 | 0.18 | 0.33 | 0.24 | 0.35 | 0.35 | 0.01 |
| 0.65 | 0.40 | 0.33 | 0.36 | 0.33 | 0.34 | 0.26 | 0.34 | 0.36 | 0.25 | 0.30 | 0.16 | 0.37 | 0.30 | 0.40 | 0.39 | 0.04 |
| 0.70 | 0.49 | 0.44 | 0.44 | 0.41 | 0.44 | 0.39 | 0.43 | 0.45 | 0.38 | 0.39 | 0.18 | 0.43 | 0.42 | 0.47 | 0.35 | 0.19 |
| 0.75 | 0.57 | 0.54 | 0.53 | 0.50 | 0.54 | 0.53 | 0.53 | 0.55 | 0.53 | 0.49 | 0.17 | 0.52 | 0.54 | 0.55 | 0.22 | 0.35 |

| Pair | Mean ELF where the density is least |
| --- | --- |
| Zn–Au | 0.22 |
| Au–Au | 0.20 |
| Ag–Hg | 0.16 |
| Tl–Hg | 0.21 |
| Hg–Au | 0.18 |
| Tl–Ag | 0.17 |
| Tl–Au | 0.19 |
| Ag–Au | 0.15 |
| Ag–Ag | 0.12 |
| Hg–Hg | 0.15 |
| Zn–Zn | 0.23 |
| Na–Hg | 0.04 |
| Na–Ag | 0.04 |
| Na–Au | 0.03 |
| Na–Tl | 0.03 |
| Na–Na | 0.02 |

Its maxima above 0.6 that lie over 0.45 Å from every nucleus mark bonding pairs, lone pairs, or the closed outer shell of an anion or a cation. One this close to a heavy atom can lie inside its core. In a void with almost no density the function is unreliable. Those over 0.5 Å beyond the nearest atom's covalent radius aren't listed. This is the highest beside each site.

| Nearest site | ELF | Fractional position | Distance (Å) | Next nearest | Its distance (Å) |
| --- | --- | --- | --- | --- | --- |
| Au36 | 0.64 | 0.767 0.641 0.766 | 0.49 | Ag2 | 2.58 |
| Au7 | 0.63 | 0.483 0.234 0.344 | 0.52 | Zn8 | 2.41 |
| Au1 | 0.63 | 0.600 0.281 0.141 | 0.50 | Au14 | 2.48 |
| Au27 | 0.63 | 0.233 0.891 0.688 | 0.51 | Au28 | 2.48 |
| Au4 | 0.63 | 0.717 0.156 0.266 | 0.51 | Au14 | 2.53 |
| Au16 | 0.63 | 0.383 0.484 0.938 | 0.49 | Au13 | 2.57 |
| Au19 | 0.63 | 0.150 0.562 0.016 | 0.50 | Zn12 | 2.45 |
| Au13 | 0.63 | 0.267 0.609 0.812 | 0.50 | Au26 | 2.46 |
| Au20 | 0.63 | 0.933 0.469 0.938 | 0.49 | Au19 | 2.55 |
| Au11 | 0.63 | 0.233 0.359 0.234 | 0.52 | Ag1 | 2.55 |
| Au14 | 0.63 | 0.800 0.406 0.203 | 0.52 | Au20 | 2.51 |
| Au8 | 0.63 | 0.233 0.109 0.344 | 0.52 | Au2 | 2.48 |
| Au12 | 0.63 | 0.417 0.906 0.438 | 0.48 | Zn5 | 2.39 |
| Au35 | 0.63 | 0.567 0.031 0.562 | 0.49 | Au12 | 2.55 |
| Au15 | 0.63 | 0.583 0.562 0.016 | 0.52 | Au36 | 2.50 |
| Au24 | 0.63 | 0.100 0.297 0.109 | 0.48 | Hg1 | 2.55 |
| Au26 | 0.63 | 0.400 0.719 0.859 | 0.50 | Au13 | 2.45 |
| Au28 | 0.63 | 0.033 0.750 0.625 | 0.53 | Ag2 | 2.53 |
| Au25 | 0.63 | 0.883 0.984 0.438 | 0.49 | Au3 | 2.58 |
| Au2 | 0.63 | 0.050 0.094 0.578 | 0.49 | Zn4 | 2.30 |
| Au23 | 0.63 | 0.917 0.734 0.844 | 0.50 | Au31 | 2.49 |
| Au31 | 0.63 | 0.733 0.859 0.719 | 0.52 | Au32 | 2.48 |
| Au3 | 0.63 | 0.967 0.234 0.375 | 0.47 | Au24 | 2.57 |
| Au32 | 0.63 | 0.583 0.781 0.656 | 0.49 | Au31 | 2.54 |
| Au29 | 0.63 | 0.033 0.766 0.281 | 0.48 | Zn11 | 2.42 |
| Au17 | 0.63 | 0.367 0.438 0.609 | 0.48 | Zn7 | 2.44 |
| Au18 | 0.63 | 0.633 0.562 0.391 | 0.50 | Zn8 | 2.43 |
| Au21 | 0.63 | 0.183 0.594 0.359 | 0.50 | Zn10 | 2.39 |
| Au10 | 0.63 | 0.133 0.062 0.891 | 0.48 | Zn2 | 2.41 |
| Au30 | 0.63 | 0.250 0.875 0.125 | 0.50 | Zn12 | 2.44 |
| Au34 | 0.63 | 0.450 0.781 0.266 | 0.50 | Zn11 | 2.42 |
| Au9 | 0.63 | 0.500 0.312 0.734 | 0.50 | Zn7 | 2.38 |
| Au6 | 0.63 | 0.967 0.234 0.719 | 0.48 | Zn4 | 2.45 |
| Au5 | 0.63 | 0.650 0.109 0.906 | 0.50 | Tl2 | 2.69 |
| Au33 | 0.63 | 0.883 0.938 0.109 | 0.49 | Zn9 | 2.31 |
| Au22 | 0.63 | 0.783 0.453 0.594 | 0.52 | Zn7 | 2.45 |
| Ag2 | 0.62 | 0.900 0.703 0.484 | 0.53 | Au25 | 2.53 |
| Ag3 | 0.62 | 0.733 0.875 0.328 | 0.52 | Au25 | 2.51 |
| Ag1 | 0.62 | 0.183 0.344 0.453 | 0.53 | Au11 | 2.49 |

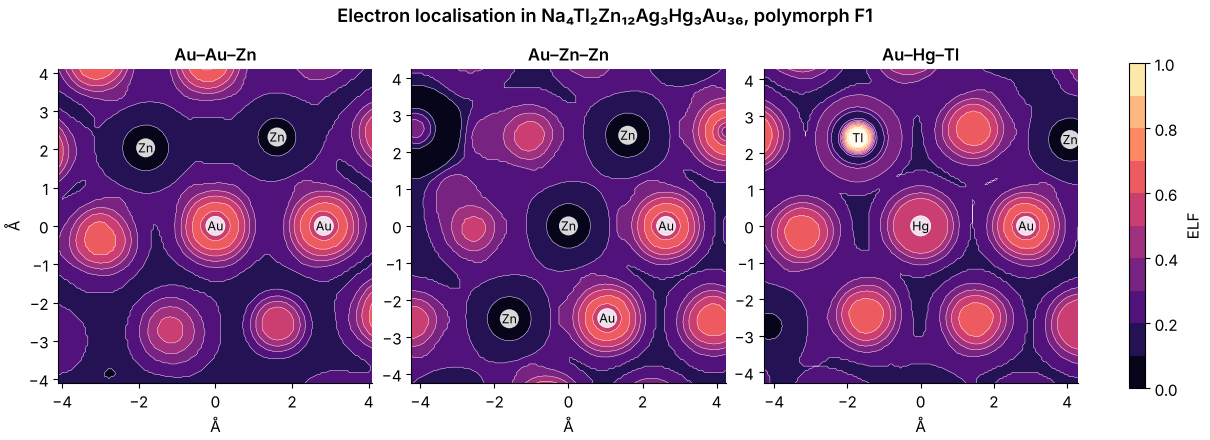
Ordering F1-554 (P1). The electron localisation function of the valence electrons in planes through Au–Au–Zn, Au–Zn–Zn and Au–Hg–Tl. Atoms within 0.35 Å of a plane are labelled, and values inside their cores mean nothing. Any specks or ragged edges where the density is low are numerical noise.

VASP averages an electron's electrostatic energy in the smooth density over a small sphere round each nucleus. Between atoms of one element, a lower energy tends to bind the core electrons more tightly. It isn't a core level, which also feels exchange and correlation, and the true shape of the atom's own shells inside its sphere. So calculated core levels can split by more or less. These are VASP's values in eV, with the atoms in order of atomic number.

```
 average (electrostatic) potential at core
       1 -46.8422       2 -46.8801       3 -46.9350       4 -46.9053       5 -67.0311
       6 -66.9728       7 -66.9756       8 -67.0395       9 -67.0282      10 -67.0075
      11 -67.0080      12 -67.0382      13 -67.0342      14 -67.0256      15 -67.0065
      16 -67.0409      17 -92.6033      18 -92.5415      19 -92.5009      20 -92.7943
      21 -92.7417      22 -92.7929      23 -92.7481      24 -92.8989      25 -92.8856
      26 -92.6687      27 -92.7447      28 -92.9132      29 -92.8970      30 -92.7778
      31 -92.6627      32 -92.7931      33 -92.8233      34 -92.7911      35 -92.7763
      36 -92.8853      37 -92.8619      38 -92.7229      39 -92.7189      40 -92.9464
      41 -92.9002      42 -92.7236      43 -92.7416      44 -92.7492      45 -92.8043
      46 -92.8030      47 -92.8164      48 -92.8601      49 -92.9388      50 -92.7329
      51 -92.7463      52 -92.8771      53 -92.8571      54 -92.7289      55 -92.7267
      56 -94.0921      57 -94.0422      58 -94.0499      59 -52.0062      60 -51.9971
```

| Site | Energy at the core (eV) | Below the element's mean (eV) | Madelung potential of the Bader charges (V) | Of the nominal charges (V) |
| --- | --- | --- | --- | --- |
| Na1 | -46.842 | -0.05 | -5.03 | -8.18 |
| Na2 | -46.880 | -0.01 | -4.73 | -7.93 |
| Na3 | -46.935 | +0.04 | -4.93 | -8.08 |
| Na4 | -46.905 | +0.01 | -4.98 | -8.20 |
| Tl1 | -52.006 | 0.00 | -2.84 | -7.95 |
| Tl2 | -51.997 | 0.00 | -1.72 | -7.89 |
| Zn1 | -67.031 | +0.01 | -5.34 | -14.73 |
| Zn2 | -66.973 | -0.04 | -5.28 | -14.87 |
| Zn3 | -66.976 | -0.04 | -5.26 | -14.87 |
| Zn4 | -67.040 | +0.02 | -5.40 | -14.87 |
| Zn5 | -67.028 | +0.01 | -5.26 | -14.96 |
| Zn6 | -67.007 | -0.01 | -5.20 | -14.83 |
| Zn7 | -67.008 | -0.01 | -5.37 | -14.90 |
| Zn8 | -67.038 | +0.02 | -5.32 | -14.97 |
| Zn9 | -67.034 | +0.02 | -5.47 | -14.98 |
| Zn10 | -67.026 | +0.01 | -5.27 | -14.82 |
| Zn11 | -67.007 | -0.01 | -5.21 | -14.89 |
| Zn12 | -67.041 | +0.02 | -5.33 | -14.68 |
| Ag1 | -92.603 | +0.05 | -1.79 | -8.44 |
| Ag2 | -92.541 | -0.01 | -3.09 | -8.73 |
| Ag3 | -92.501 | -0.05 | -2.19 | -8.62 |
| Hg1 | -94.092 | +0.03 | -0.27 | -8.25 |
| Hg2 | -94.042 | -0.02 | -1.73 | -8.35 |
| Hg3 | -94.050 | -0.01 | -2.84 | -8.41 |
| Au1 | -92.794 | -0.01 | +2.22 | +6.46 |
| Au2 | -92.742 | -0.06 | +2.41 | +6.32 |
| Au3 | -92.793 | -0.01 | +1.26 | +6.31 |
| Au4 | -92.748 | -0.05 | +2.41 | +6.32 |
| Au5 | -92.899 | +0.10 | +5.36 | +12.96 |
| Au6 | -92.886 | +0.08 | +5.48 | +12.99 |
| Au7 | -92.669 | -0.13 | +2.70 | +5.10 |
| Au8 | -92.745 | -0.06 | +1.90 | +5.24 |
| Au9 | -92.913 | +0.11 | +5.49 | +13.22 |
| Au10 | -92.897 | +0.10 | +5.31 | +13.12 |
| Au11 | -92.778 | -0.02 | +0.80 | +5.14 |
| Au12 | -92.663 | -0.14 | +2.67 | +4.87 |
| Au13 | -92.793 | -0.01 | +2.69 | +6.51 |
| Au14 | -92.823 | +0.02 | +1.20 | +6.15 |
| Au15 | -92.791 | -0.01 | +2.22 | +6.40 |
| Au16 | -92.776 | -0.03 | +2.32 | +6.51 |
| Au17 | -92.885 | +0.08 | +5.43 | +12.97 |
| Au18 | -92.862 | +0.06 | +3.01 | +12.38 |
| Au19 | -92.723 | -0.08 | +1.32 | +4.51 |
| Au20 | -92.719 | -0.08 | +1.96 | +4.68 |
| Au21 | -92.946 | +0.14 | +3.57 | +12.79 |
| Au22 | -92.900 | +0.10 | +3.41 | +12.67 |
| Au23 | -92.724 | -0.08 | +1.89 | +4.80 |
| Au24 | -92.742 | -0.06 | +1.55 | +4.90 |
| Au25 | -92.749 | -0.05 | +1.36 | +6.31 |
| Au26 | -92.804 | 0.00 | +2.78 | +6.66 |
| Au27 | -92.803 | 0.00 | +2.71 | +6.55 |
| Au28 | -92.816 | +0.01 | +1.71 | +6.33 |
| Au29 | -92.860 | +0.06 | +2.93 | +12.42 |
| Au30 | -92.939 | +0.14 | +5.47 | +13.28 |
| Au31 | -92.733 | -0.07 | +2.04 | +4.89 |
| Au32 | -92.746 | -0.06 | +1.20 | +5.04 |
| Au33 | -92.877 | +0.08 | +4.99 | +12.76 |
| Au34 | -92.857 | +0.06 | +4.93 | +12.56 |
| Au35 | -92.729 | -0.07 | +2.28 | +5.06 |
| Au36 | -92.727 | -0.07 | +1.86 | +4.72 |

The Madelung potentials are Ewald sums over point charges at the other nuclei. A higher one binds electrons more tightly, but it leaves out the atom's own charge and the shapes of its neighbours, so it need not follow small shifts. Their energy, E = ½ Σ qV, is -0.85 eV per atom with the Bader charges and -6.21 with the nominal ones.

### Means over the orderings

The weights are scaled to add to one: 0.832 and 0.168. The spread is the weighted standard deviation.

| Element | Bader charge (e) | Spread between orderings (e) | Volume (Å³) |
| --- | --- | --- | --- |
| Na | +0.800 | 0.002 | 7.65 |
| Tl | +0.285 | 0.011 | 21.24 |
| Zn | +0.666 | 0.000 | 10.91 |
| Ag | +0.197 | 0.004 | 16.51 |
| Hg | +0.044 | 0.020 | 20.73 |
| Au | -0.347 | 0.002 | 19.79 |

| Pair | Distance (Å) | Least density (e/Å³) | Orderings that have it |
| --- | --- | --- | --- |
| Ag–Hg | 2.817 | 0.268 | F1-1 (P1) and F1-554 (P1) |
| Zn–Au | 2.733 | 0.266 | F1-1 (P1) and F1-554 (P1) |
| Au–Au | 2.951 | 0.260 | F1-1 (P1) and F1-554 (P1) |
| Hg–Au | 3.018 | 0.225 | F1-1 (P1) and F1-554 (P1) |
| Tl–Au | 3.051 | 0.215 | F1-1 (P1) and F1-554 (P1) |
| Ag–Au | 2.986 | 0.208 | F1-1 (P1) and F1-554 (P1) |
| Ag–Ag | 2.895 | 0.201 | F1-1 (P1) and F1-554 (P1) |
| Tl–Ag | 2.980 | 0.201 | F1-1 (P1) and F1-554 (P1) |
| Zn–Zn | 2.950 | 0.160 | F1-1 (P1) and F1-554 (P1) |
| Na–Tl | 2.946 | 0.086 | F1-1 (P1) and F1-554 (P1) |
| Na–Ag | 2.849 | 0.086 | F1-1 (P1) and F1-554 (P1) |
| Na–Hg | 2.942 | 0.085 | F1-1 (P1) and F1-554 (P1) |
| Na–Au | 3.018 | 0.083 | F1-1 (P1) and F1-554 (P1) |
| Tl–Hg | 2.958 | 0.243 | F1-554 (P1) |
| Hg–Hg | 3.067 | 0.191 | F1-554 (P1) |
| Na–Na | 2.856 | 0.032 | F1-554 (P1) |

## Vibrations at the zone centre, in DFT: polymorph F1 of Na4Tl2Zn12Ag3Hg3Au36

Polymorph F1 of Na4Tl2Zn12Ag3Hg3Au36 has several orderings, and each that is calculated stands for those nearest to it. At 300 K, ordering F1-1 (P1) stands for 83% and ordering F1-554 (P1) stands for 17% of the polymorph.

### Ordering F1-1 (P1)

#### The relaxed cell

Frequencies are curvatures of the energy at its minimum, and a low one moves a lot with a small error in the structure. So the cell and the atoms were relaxed again with the settings that give the forces: r²SCAN+rVV10 in our DFT code, with projector-augmented waves up to 500 eV and a mesh of 4×4×4 k-points through Γ. All the runs here are without spin polarisation or spin–orbit coupling, so what follows holds for the unpolarised crystal only. Our DFT code's steps follow, between which the energy can also shift slightly as the basis follows the cell. The aim was forces under 0.004 eV/Å and stresses under 0.01 GPa.

| Step | Energy above the lowest (meV/atom) | Largest force component (eV/Å) | Pressure (GPa) |
| --- | --- | --- | --- |
| 1 | 1.863 | 0.0733 | -0.402 |
| 2 | 0.308 | 0.0562 | 0.164 |
| 3 | 0.014 | 0.0135 | -0.012 |
| 4 | 0.001 | 0.0027 | 0.003 |
| 5 | 0.000 | 0.0006 | 0.001 |

The volume went from 17.129 to 17.061 Å³ per atom. The total energy at rest is -10113.7479 eV per atom, which compares only with runs of the same build and settings. The space group is P1 and the point group 1. The primitive cell that it returned, averaged over that symmetry, has these vectors, as rows in Å. They fix the Cartesian axes x, y and z of every tensor below:

```
 9.7246  -0.0561   0.0844
 1.7983  10.2554  -0.0393
 2.9157   0.5564  10.2762
```

| Atom | Fractional coordinates in the primitive cell |
| --- | --- |
| Na1 | 0.36254 0.17505 0.01619 |
| Na2 | 0.30432 0.15368 0.65117 |
| Na3 | 0.96616 0.49082 0.32448 |
| Na4 | 0.63777 0.82169 0.98300 |
| Zn1 | 0.69443 0.36779 0.86246 |
| Zn2 | 0.96869 0.96756 0.80744 |
| Zn3 | 0.86425 0.19860 0.02952 |
| Zn4 | 0.80464 0.13303 0.63667 |
| Zn5 | 0.36315 0.70027 0.53123 |
| Zn6 | 0.63718 0.30400 0.47240 |
| Zn7 | 0.52979 0.53160 0.69490 |
| Zn8 | 0.47059 0.46821 0.30251 |
| Zn9 | 0.03390 0.03251 0.19669 |
| Zn10 | 0.30158 0.63391 0.14163 |
| Zn11 | 0.19603 0.86455 0.36498 |
| Zn12 | 0.13891 0.79703 0.97301 |
| Ag1 | 0.02477 0.51268 0.67996 |
| Ag2 | 0.86486 0.67756 0.51571 |
| Ag3 | 0.70076 0.83940 0.35073 |
| Au1 | 0.57769 0.27939 0.10311 |
| Au2 | 0.08935 0.05134 0.56551 |
| Au3 | 0.92072 0.22218 0.39908 |
| Au4 | 0.74970 0.10727 0.27222 |
| Au5 | 0.70016 0.10015 0.89833 |
| Au6 | 0.96163 0.23481 0.76606 |
| Au7 | 0.44121 0.22070 0.38039 |
| Au8 | 0.22285 0.11603 0.29338 |
| Au9 | 0.53768 0.26506 0.73158 |
| Au10 | 0.13281 0.06334 0.93564 |
| Au11 | 0.27255 0.38443 0.21262 |
| Au12 | 0.39519 0.94693 0.45949 |
| Au13 | 0.24265 0.60917 0.76849 |
| Au14 | 0.75514 0.38731 0.23057 |
| Au15 | 0.58653 0.55950 0.06088 |
| Au16 | 0.41161 0.44334 0.93921 |
| Au17 | 0.36933 0.43470 0.56159 |
| Au18 | 0.63881 0.57056 0.43351 |
| Au19 | 0.10679 0.55147 0.04981 |
| Au20 | 0.88708 0.45118 0.95507 |
| Au21 | 0.19497 0.59770 0.40361 |
| Au22 | 0.80175 0.40643 0.59936 |
| Au23 | 0.94126 0.71777 0.87936 |
| Au24 | 0.05700 0.28271 0.12878 |
| Au25 | 0.91103 0.93970 0.43757 |
| Au26 | 0.42368 0.72088 0.89366 |
| Au27 | 0.25489 0.88716 0.72960 |
| Au28 | 0.07487 0.77411 0.60614 |
| Au29 | 0.02981 0.76123 0.23874 |
| Au30 | 0.29760 0.89694 0.10255 |
| Au31 | 0.77567 0.88478 0.71217 |
| Au32 | 0.56552 0.77908 0.61844 |
| Au33 | 0.87223 0.92886 0.06713 |
| Au34 | 0.46445 0.72994 0.27244 |
| Au35 | 0.60858 0.05235 0.54261 |
| Au36 | 0.72778 0.61672 0.78543 |
| Hg1 | 0.13393 0.32581 0.49133 |
| Hg2 | 0.80000 0.65775 0.15679 |
| Hg3 | 0.47028 0.98960 0.81817 |
| Tl1 | 0.53189 0.00741 0.18288 |
| Tl2 | 0.19247 0.34113 0.84893 |

On the 4×4×4 k-mesh, r²SCAN+rVV10 gives this structure no gap. The levels are filled as a metal's, with a Gaussian smearing of 0.1 eV, and the frequencies can depend on both that width and the mesh. The response to an electric field wasn't calculated, as that is done here only for gaps above 0.3 eV.

#### Displaced cells and force constants

Each atom that symmetry doesn't relate to an earlier one was moved by 0.015 Å, in as many directions as its site's symmetry needs, and in both senses unless symmetry turns one into the other. That takes 360 cells, where there would be 360 without symmetry. Our DFT code returned these energies in eV (at zero smearing) and forces along x, y and z in eV/Å, with the shifts in Å:

```
at rest; energy -606824.876300
Na1 -0.00014 0.00022 0.00005
Na2 -0.00023 -0.00010 0.00029
Na3 0.00000 0.00029 0.00026
Na4 0.00007 0.00005 0.00003
Zn1 -0.00013 -0.00021 -0.00007
Zn2 0.00002 -0.00004 0.00001
Zn3 -0.00001 -0.00011 0.00018
Zn4 0.00018 0.00012 -0.00013
Zn5 0.00004 0.00003 0.00004
Zn6 0.00003 -0.00017 0.00005
Zn7 0.00003 -0.00010 -0.00001
Zn8 -0.00013 -0.00022 -0.00009
Zn9 -0.00008 0.00003 -0.00027
Zn10 0.00023 0.00012 -0.00028
Zn11 -0.00007 0.00009 0.00011
Zn12 0.00004 0.00006 0.00003
Ag1 -0.00013 0.00013 0.00008
Ag2 -0.00001 -0.00006 -0.00006
Ag3 0.00020 0.00006 0.00015
Au1 0.00006 0.00020 0.00003
Au2 0.00008 -0.00020 0.00000
Au3 -0.00013 -0.00019 -0.00010
Au4 0.00025 -0.00005 0.00005
Au5 0.00001 0.00036 -0.00003
Au6 -0.00026 0.00003 -0.00005
Au7 0.00021 -0.00019 0.00005
Au8 -0.00004 0.00013 -0.00002
Au9 -0.00059 0.00014 -0.00012
Au10 0.00032 -0.00019 0.00016
Au11 -0.00002 -0.00043 -0.00018
Au12 0.00005 0.00008 0.00007
Au13 0.00028 0.00027 -0.00010
Au14 -0.00012 -0.00022 -0.00003
Au15 0.00003 0.00005 0.00014
Au16 -0.00026 0.00011 0.00000
Au17 0.00017 -0.00007 -0.00005
Au18 0.00004 0.00015 -0.00004
Au19 -0.00027 -0.00010 0.00012
Au20 0.00012 0.00018 -0.00021
Au21 0.00012 -0.00017 -0.00016
Au22 0.00003 -0.00003 0.00013
Au23 0.00010 -0.00022 0.00012
Au24 0.00019 -0.00003 -0.00008
Au25 0.00005 0.00004 -0.00004
Au26 -0.00006 -0.00017 0.00015
Au27 0.00015 0.00014 -0.00012
Au28 0.00008 0.00000 0.00001
Au29 -0.00036 -0.00021 0.00020
Au30 0.00015 0.00023 -0.00014
Au31 -0.00021 0.00020 0.00045
Au32 -0.00005 0.00008 -0.00031
Au33 0.00002 0.00010 -0.00019
Au34 -0.00026 0.00007 0.00023
Au35 -0.00016 0.00004 0.00012
Au36 0.00003 0.00014 -0.00009
Hg1 0.00002 -0.00013 0.00009
Hg2 0.00002 0.00003 -0.00026
Hg3 -0.00002 -0.00006 0.00016
Tl1 0.00000 -0.00029 -0.00011
Tl2 0.00032 -0.00002 -0.00021

Na1 moved by 0.01500 -0.00009 0.00013; energy -606824.875879
Na1 -0.05711 0.00325 -0.00754
Na2 -0.00022 -0.00010 0.00050
Na3 -0.00007 0.00017 0.00015
Na4 0.00012 -0.00014 0.00003
Zn1 0.00031 0.00017 -0.00048
Zn2 0.00127 -0.00006 0.00016
Zn3 0.00122 -0.00032 0.00019
Zn4 0.00035 0.00019 -0.00046
Zn5 0.00004 0.00001 0.00005
Zn6 0.00011 -0.00015 -0.00023
Zn7 0.00002 0.00004 -0.00013
Zn8 0.00001 -0.00005 0.00006
Zn9 0.00063 0.00051 -0.00081
Zn10 0.00025 0.00050 -0.00027
Zn11 -0.00009 0.00016 0.00000
Zn12 0.00020 0.00039 0.00000
Ag1 -0.00025 0.00024 -0.00006
Ag2 -0.00001 -0.00003 -0.00011
Ag3 0.00010 0.00017 0.00000
Au1 0.01518 0.00775 0.00632
Au2 0.00019 -0.00021 -0.00018
Au3 0.00000 -0.00024 -0.00035
Au4 0.00047 -0.00022 0.00018
Au5 0.00621 -0.00174 -0.00267
Au6 0.00006 -0.00014 0.00005
Au7 0.00024 -0.00011 0.00016
Au8 -0.00097 0.00077 -0.00416
Au9 -0.00065 0.00091 -0.00252
Au10 0.00947 0.00414 0.00348
Au11 -0.00092 -0.00019 -0.00014
Au12 0.00013 0.00001 0.00000
Au13 0.00033 0.00027 -0.00009
Au14 0.00118 -0.00025 0.00008
Au15 0.00011 0.00034 0.00015
Au16 -0.00098 0.00528 -0.00146
Au17 0.00020 -0.00018 -0.00006
Au18 0.00009 0.00014 0.00002
Au19 -0.00026 -0.00025 0.00014
Au20 0.00023 0.00004 0.00000
Au21 0.00017 -0.00020 -0.00016
Au22 0.00007 -0.00004 0.00016
Au23 0.00014 -0.00025 0.00016
Au24 0.01161 -0.00658 -0.00603
Au25 0.00007 -0.00001 0.00011
Au26 -0.00008 0.00015 0.00005
Au27 0.00041 0.00020 -0.00010
Au28 0.00018 -0.00002 0.00004
Au29 -0.00027 -0.00014 0.00025
Au30 -0.00007 0.00347 -0.00125
Au31 -0.00004 0.00010 0.00036
Au32 0.00001 0.00006 -0.00026
Au33 0.00034 0.00002 -0.00015
Au34 -0.00024 0.00005 0.00031
Au35 -0.00021 0.00010 0.00002
Au36 0.00007 0.00008 -0.00007
Hg1 -0.00006 -0.00016 -0.00001
Hg2 0.00007 0.00008 -0.00029
Hg3 -0.00290 -0.00109 -0.00052
Tl1 0.00659 -0.00882 0.00879
Tl2 0.00695 -0.00806 0.00856

Na1 moved by -0.01500 0.00009 -0.00013; energy -606824.875865
Na1 0.05681 -0.00315 0.00736
Na2 -0.00024 -0.00011 0.00007
Na3 0.00006 0.00041 0.00038
Na4 0.00002 0.00024 0.00003
Zn1 -0.00057 -0.00059 0.00033
Zn2 -0.00123 -0.00003 -0.00016
Zn3 -0.00124 0.00010 0.00018
Zn4 0.00001 0.00006 0.00019
Zn5 0.00004 0.00005 0.00003
Zn6 -0.00004 -0.00019 0.00032
Zn7 0.00004 -0.00023 0.00011
Zn8 -0.00029 -0.00039 -0.00023
Zn9 -0.00081 -0.00047 0.00030
Zn10 0.00022 -0.00025 -0.00030
Zn11 -0.00004 0.00002 0.00021
Zn12 -0.00011 -0.00028 0.00005
Ag1 -0.00001 0.00003 0.00021
Ag2 -0.00001 -0.00009 0.00000
Ag3 0.00032 -0.00005 0.00031
Au1 -0.01441 -0.00698 -0.00595
Au2 -0.00004 -0.00019 0.00017
Au3 -0.00027 -0.00015 0.00014
Au4 0.00004 0.00012 -0.00006
Au5 -0.00586 0.00233 0.00245
Au6 -0.00058 0.00020 -0.00015
Au7 0.00018 -0.00026 -0.00007
Au8 0.00093 -0.00050 0.00408
Au9 -0.00055 -0.00064 0.00226
Au10 -0.00929 -0.00477 -0.00334
Au11 0.00088 -0.00073 -0.00028
Au12 -0.00003 0.00016 0.00015
Au13 0.00024 0.00027 -0.00012
Au14 -0.00140 -0.00017 -0.00011
Au15 -0.00005 -0.00023 0.00013
Au16 0.00039 -0.00509 0.00146
Au17 0.00013 0.00004 -0.00003
Au18 -0.00001 0.00015 -0.00010
Au19 -0.00027 0.00005 0.00010
Au20 0.00001 0.00031 -0.00043
Au21 0.00008 -0.00013 -0.00016
Au22 -0.00001 -0.00001 0.00009
Au23 0.00006 -0.00018 0.00007
Au24 -0.01170 0.00684 0.00617
Au25 0.00004 0.00008 -0.00020
Au26 -0.00003 -0.00050 0.00026
Au27 -0.00012 0.00008 -0.00014
Au28 -0.00002 0.00002 -0.00002
Au29 -0.00044 -0.00028 0.00014
Au30 0.00041 -0.00301 0.00097
Au31 -0.00037 0.00030 0.00054
Au32 -0.00011 0.00011 -0.00037
Au33 -0.00031 0.00018 -0.00024
Au34 -0.00029 0.00008 0.00014
Au35 -0.00011 -0.00001 0.00021
Au36 -0.00002 0.00021 -0.00010
Hg1 0.00010 -0.00011 0.00019
Hg2 -0.00004 -0.00002 -0.00023
Hg3 0.00283 0.00108 0.00095
Tl1 -0.00652 0.00804 -0.00879
Tl2 -0.00638 0.00821 -0.00920

Na1 moved by 0.00259 0.01477 -0.00006; energy -606824.875836
Na1 -0.00725 -0.06199 -0.00358
Na2 -0.00018 -0.00019 0.00042
Na3 -0.00012 0.00037 0.00035
Na4 -0.00015 0.00034 0.00002
Zn1 0.00050 -0.00015 -0.00041
Zn2 0.00040 0.00027 0.00029
Zn3 0.00034 -0.00044 -0.00006
Zn4 0.00019 0.00007 -0.00002
Zn5 0.00003 0.00006 0.00006
Zn6 0.00005 -0.00014 -0.00018
Zn7 0.00012 0.00012 -0.00058
Zn8 0.00007 0.00008 0.00014
Zn9 0.00043 -0.00005 -0.00063
Zn10 0.00042 0.00156 -0.00023
Zn11 -0.00001 0.00023 -0.00032
Zn12 0.00041 0.00042 0.00012
Ag1 -0.00005 0.00007 0.00015
Ag2 0.00003 -0.00007 0.00002
Ag3 0.00032 0.00001 0.00026
Au1 0.00983 0.00296 0.00410
Au2 0.00013 -0.00016 -0.00012
Au3 -0.00012 -0.00022 -0.00003
Au4 0.00042 0.00005 0.00012
Au5 -0.00083 -0.00014 0.00038
Au6 -0.00013 0.00013 -0.00010
Au7 0.00028 -0.00023 0.00014
Au8 0.00037 -0.00078 -0.00350
Au9 0.00002 0.00007 -0.00219
Au10 0.00647 0.00139 0.00235
Au11 -0.00004 0.00653 0.00707
Au12 -0.00008 0.00020 0.00002
Au13 0.00019 0.00049 -0.00035
Au14 0.00015 -0.00001 0.00017
Au15 0.00027 0.00046 0.00018
Au16 0.00472 0.01824 -0.00548
Au17 0.00011 0.00001 -0.00015
Au18 0.00003 0.00021 -0.00007
Au19 -0.00039 0.00030 0.00012
Au20 -0.00003 0.00016 -0.00023
Au21 0.00013 0.00008 -0.00002
Au22 0.00001 -0.00004 0.00008
Au23 0.00013 -0.00029 0.00010
Au24 -0.00395 0.00020 0.00200
Au25 0.00000 -0.00002 -0.00005
Au26 0.00006 0.00106 -0.00002
Au27 0.00038 0.00033 0.00021
Au28 0.00005 0.00011 -0.00001
Au29 -0.00039 -0.00018 0.00020
Au30 0.00298 0.00962 -0.00347
Au31 -0.00033 0.00037 0.00069
Au32 -0.00009 0.00026 -0.00024
Au33 0.00000 0.00017 -0.00020
Au34 -0.00026 0.00029 0.00007
Au35 -0.00019 0.00014 0.00031
Au36 -0.00009 0.00008 -0.00012
Hg1 -0.00007 -0.00015 0.00029
Hg2 0.00010 -0.00001 -0.00025
Hg3 -0.00169 0.01194 0.01474
Tl1 -0.00692 0.00287 -0.00618
Tl2 -0.00679 0.00293 -0.00638

Na1 moved by -0.00259 -0.01477 0.00006; energy -606824.875830
Na1 0.00672 0.06214 0.00399
Na2 -0.00029 -0.00002 0.00015
Na3 0.00011 0.00021 0.00018
Na4 0.00030 -0.00025 0.00003
Zn1 -0.00075 -0.00028 0.00026
Zn2 -0.00036 -0.00034 -0.00028
Zn3 -0.00037 0.00022 0.00042
Zn4 0.00018 0.00017 -0.00024
Zn5 0.00005 0.00000 0.00003
Zn6 0.00002 -0.00019 0.00027
Zn7 -0.00006 -0.00031 0.00054
Zn8 -0.00033 -0.00053 -0.00031
Zn9 -0.00061 0.00011 0.00011
Zn10 0.00004 -0.00133 -0.00033
Zn11 -0.00012 -0.00006 0.00054
Zn12 -0.00034 -0.00030 -0.00008
Ag1 -0.00022 0.00020 0.00000
Ag2 -0.00006 -0.00005 -0.00013
Ag3 0.00009 0.00010 0.00005
Au1 -0.00949 -0.00256 -0.00394
Au2 0.00002 -0.00024 0.00011
Au3 -0.00015 -0.00016 -0.00018
Au4 0.00009 -0.00015 -0.00002
Au5 0.00083 0.00087 -0.00043
Au6 -0.00039 -0.00007 0.00001
Au7 0.00013 -0.00014 -0.00004
Au8 -0.00044 0.00109 0.00342
Au9 -0.00120 0.00019 0.00194
Au10 -0.00599 -0.00178 -0.00209
Au11 -0.00001 -0.00716 -0.00713
Au12 0.00019 -0.00003 0.00012
Au13 0.00037 0.00005 0.00014
Au14 -0.00037 -0.00043 -0.00022
Au15 -0.00020 -0.00035 0.00011
Au16 -0.00499 -0.01713 0.00516
Au17 0.00022 -0.00016 0.00005
Au18 0.00006 0.00008 -0.00001
Au19 -0.00014 -0.00050 0.00012
Au20 0.00027 0.00019 -0.00020
Au21 0.00012 -0.00040 -0.00029
Au22 0.00005 -0.00001 0.00017
Au23 0.00006 -0.00014 0.00013
Au24 0.00434 -0.00033 -0.00216
Au25 0.00010 0.00009 -0.00003
Au26 -0.00016 -0.00138 0.00033
Au27 -0.00009 -0.00004 -0.00045
Au28 0.00010 -0.00010 0.00004
Au29 -0.00032 -0.00024 0.00019
Au30 -0.00285 -0.00969 0.00340
Au31 -0.00008 0.00002 0.00021
Au32 -0.00001 -0.00010 -0.00039
Au33 0.00003 0.00004 -0.00019
Au34 -0.00026 -0.00016 0.00039
Au35 -0.00013 -0.00005 -0.00008
Au36 0.00014 0.00021 -0.00005
Hg1 0.00010 -0.00012 -0.00010
Hg2 -0.00007 0.00008 -0.00027
Hg3 0.00172 -0.01232 -0.01491
Tl1 0.00701 -0.00341 0.00603
Tl2 0.00735 -0.00302 0.00590

Na1 moved by 0.00409 0.00078 0.01441; energy -606824.875828
Na1 -0.02221 -0.00490 -0.05889
Na2 0.00002 -0.00010 0.00076
Na3 -0.00013 0.00037 0.00033
Na4 0.00004 0.00010 -0.00006
Zn1 -0.00026 -0.00025 -0.00035
Zn2 0.00028 0.00017 0.00052
Zn3 0.00046 -0.00044 -0.00006
Zn4 -0.00012 0.00022 0.00010
Zn5 0.00007 0.00005 0.00006
Zn6 -0.00005 -0.00024 0.00066
Zn7 0.00001 -0.00028 0.00008
Zn8 0.00006 0.00007 0.00016
Zn9 -0.00054 -0.00019 -0.00038
Zn10 0.00028 0.00029 -0.00032
Zn11 -0.00009 -0.00030 0.00029
Zn12 0.00007 0.00023 -0.00009
Ag1 -0.00030 0.00032 0.00001
Ag2 -0.00008 0.00001 -0.00006
Ag3 0.00007 0.00020 0.00006
Au1 0.01009 0.00516 0.00211
Au2 -0.00006 -0.00043 0.00070
Au3 -0.00037 -0.00017 0.00018
Au4 0.00050 -0.00022 0.00022
Au5 -0.00125 0.00076 -0.00041
Au6 0.00001 -0.00006 0.00005
Au7 0.00043 -0.00013 0.00035
Au8 -0.00420 -0.00211 0.01452
Au9 -0.00254 -0.00140 0.00464
Au10 0.00618 0.00254 0.00108
Au11 -0.00033 0.00685 0.00552
Au12 0.00012 -0.00011 0.00029
Au13 0.00043 0.00017 -0.00007
Au14 0.00015 -0.00004 0.00023
Au15 0.00006 0.00023 0.00011
Au16 -0.00154 -0.00263 -0.00071
Au17 0.00019 -0.00027 0.00008
Au18 0.00011 0.00008 0.00002
Au19 -0.00032 -0.00005 0.00003
Au20 -0.00002 0.00019 0.00007
Au21 0.00019 -0.00003 0.00002
Au22 0.00014 0.00001 0.00017
Au23 0.00015 -0.00025 0.00012
Au24 -0.00276 0.00130 -0.00042
Au25 0.00015 0.00003 0.00000
Au26 -0.00015 -0.00002 0.00023
Au27 0.00038 0.00035 0.00014
Au28 0.00010 -0.00001 0.00008
Au29 -0.00031 -0.00018 0.00023
Au30 -0.00067 -0.00141 -0.00063
Au31 -0.00035 0.00048 0.00055
Au32 -0.00002 0.00014 -0.00011
Au33 0.00008 0.00003 -0.00008
Au34 -0.00018 -0.00003 0.00031
Au35 -0.00026 0.00017 0.00053
Au36 0.00011 0.00010 -0.00006
Hg1 -0.00009 0.00009 0.00047
Hg2 0.00007 0.00006 -0.00023
Hg3 -0.00163 0.01462 0.01254
Tl1 0.00989 -0.01002 0.00723
Tl2 0.00992 -0.00913 0.00706

Na1 moved by -0.00409 -0.00078 -0.01441; energy -606824.875830
Na1 0.02185 0.00564 0.05876
Na2 -0.00049 -0.00011 -0.00021
Na3 0.00012 0.00021 0.00020
Na4 0.00011 0.00000 0.00012
Zn1 -0.00001 -0.00017 0.00021
Zn2 -0.00024 -0.00024 -0.00049
Zn3 -0.00048 0.00022 0.00042
Zn4 0.00049 0.00002 -0.00036
Zn5 0.00001 0.00001 0.00002
Zn6 0.00011 -0.00010 -0.00057
Zn7 0.00005 0.00009 -0.00010
Zn8 -0.00032 -0.00051 -0.00033
Zn9 0.00037 0.00025 -0.00015
Zn10 0.00019 -0.00003 -0.00025
Zn11 -0.00005 0.00046 -0.00008
Zn12 0.00002 -0.00011 0.00014
Ag1 0.00004 -0.00005 0.00015
Ag2 0.00006 -0.00013 -0.00005
Ag3 0.00035 -0.00008 0.00025
Au1 -0.00973 -0.00464 -0.00207
Au2 0.00020 0.00003 -0.00068
Au3 0.00010 -0.00021 -0.00038
Au4 0.00001 0.00012 -0.00011
Au5 0.00126 -0.00004 0.00036
Au6 -0.00054 0.00012 -0.00014
Au7 -0.00002 -0.00024 -0.00026
Au8 0.00389 0.00225 -0.01392
Au9 0.00147 0.00175 -0.00510
Au10 -0.00569 -0.00299 -0.00074
Au11 0.00027 -0.00743 -0.00573
Au12 -0.00002 0.00028 -0.00014
Au13 0.00014 0.00037 -0.00013
Au14 -0.00038 -0.00040 -0.00028
Au15 0.00001 -0.00013 0.00017
Au16 0.00100 0.00277 0.00075
Au17 0.00014 0.00012 -0.00018
Au18 -0.00003 0.00021 -0.00010
Au19 -0.00021 -0.00016 0.00020
Au20 0.00026 0.00016 -0.00049
Au21 0.00006 -0.00029 -0.00033
Au22 -0.00008 -0.00006 0.00008
Au23 0.00005 -0.00019 0.00011
Au24 0.00319 -0.00139 0.00022
Au25 -0.00004 0.00005 -0.00009
Au26 0.00004 -0.00033 0.00008
Au27 -0.00009 -0.00007 -0.00038
Au28 0.00005 0.00001 -0.00006
Au29 -0.00040 -0.00024 0.00017
Au30 0.00097 0.00191 0.00033
Au31 -0.00006 -0.00009 0.00035
Au32 -0.00008 0.00002 -0.00053
Au33 -0.00005 0.00018 -0.00031
Au34 -0.00035 0.00016 0.00014
Au35 -0.00005 -0.00008 -0.00030
Au36 -0.00006 0.00019 -0.00012
Hg1 0.00012 -0.00036 -0.00029
Hg2 -0.00004 0.00001 -0.00029
Hg3 0.00167 -0.01523 -0.01253
Tl1 -0.00963 0.00917 -0.00732
Tl2 -0.00954 0.00936 -0.00761

Na2 moved by 0.01500 -0.00009 0.00013; energy -606824.875884
Na1 -0.00013 0.00028 0.00032
Na2 -0.05566 0.00247 -0.00362
Na3 0.00014 0.00015 0.00039
Na4 0.00021 -0.00008 0.00016
Zn1 0.00104 -0.00017 0.00004
Zn2 0.00039 0.00034 -0.00046
Zn3 0.00013 -0.00006 -0.00008
Zn4 0.00165 -0.00001 -0.00016
Zn5 0.00004 0.00035 0.00006
Zn6 0.00057 0.00034 -0.00043
Zn7 0.00021 0.00018 -0.00004
Zn8 -0.00021 -0.00015 -0.00016
Zn9 -0.00005 0.00007 -0.00053
Zn10 0.00021 0.00011 -0.00030
Zn11 0.00005 0.00026 0.00028
Zn12 0.00000 0.00013 -0.00008
Ag1 -0.00011 0.00001 0.00006
Ag2 0.00000 -0.00002 -0.00007
Ag3 0.00031 -0.00005 0.00001
Au1 0.00017 0.00022 -0.00016
Au2 0.01579 0.00736 0.00646
Au3 0.00026 -0.00028 0.00012
Au4 0.00043 -0.00004 -0.00022
Au5 0.00049 0.00026 0.00012
Au6 0.00453 -0.00162 -0.00197
Au7 -0.00090 0.00068 -0.00490
Au8 0.00001 0.00026 0.00015
Au9 0.00806 0.00413 0.00312
Au10 0.00030 0.00054 -0.00222
Au11 0.00002 -0.00050 -0.00018
Au12 -0.00110 0.00039 0.00012
Au13 0.00025 0.00053 -0.00022
Au14 -0.00011 -0.00024 0.00005
Au15 0.00011 0.00002 0.00015
Au16 0.00000 0.00021 0.00010
Au17 -0.00004 0.00270 -0.00090
Au18 0.00011 0.00024 0.00000
Au19 -0.00024 -0.00008 0.00019
Au20 0.00033 0.00004 -0.00033
Au21 0.00013 -0.00024 -0.00006
Au22 0.00043 -0.00022 0.00027
Au23 0.00012 -0.00024 0.00017
Au24 0.00014 -0.00002 -0.00013
Au25 0.00129 -0.00006 0.00002
Au26 -0.00006 -0.00024 0.00022
Au27 -0.00051 0.00557 -0.00172
Au28 0.00023 0.00028 0.00005
Au29 -0.00030 -0.00020 0.00025
Au30 0.00016 0.00009 -0.00015
Au31 0.00009 -0.00011 0.00060
Au32 -0.00002 -0.00005 -0.00035
Au33 0.00007 0.00013 -0.00020
Au34 -0.00020 0.00006 0.00027
Au35 0.01373 -0.00755 -0.00696
Au36 0.00001 0.00016 -0.00003
Hg1 0.00539 -0.00729 0.00708
Hg2 0.00006 -0.00004 -0.00030
Hg3 0.00563 -0.00713 0.00809
Tl1 -0.00011 -0.00030 -0.00017
Tl2 -0.00353 -0.00154 -0.00182

Na2 moved by -0.01500 0.00009 -0.00013; energy -606824.875884
Na1 -0.00016 0.00017 -0.00020
Na2 0.05515 -0.00224 0.00456
Na3 -0.00015 0.00043 0.00014
Na4 -0.00007 0.00019 -0.00010
Zn1 -0.00130 -0.00024 -0.00017
Zn2 -0.00035 -0.00042 0.00049
Zn3 -0.00016 -0.00016 0.00045
Zn4 -0.00129 0.00026 -0.00011
Zn5 0.00004 -0.00029 0.00002
Zn6 -0.00049 -0.00066 0.00051
Zn7 -0.00015 -0.00037 0.00002
Zn8 -0.00005 -0.00030 -0.00002
Zn9 -0.00012 0.00000 -0.00001
Zn10 0.00025 0.00014 -0.00026
Zn11 -0.00017 -0.00010 -0.00007
Zn12 0.00009 0.00000 0.00013
Ag1 -0.00015 0.00025 0.00010
Ag2 -0.00003 -0.00010 -0.00004
Ag3 0.00010 0.00016 0.00029
Au1 -0.00005 0.00018 0.00023
Au2 -0.01634 -0.00815 -0.00679
Au3 -0.00053 -0.00010 -0.00033
Au4 0.00008 -0.00005 0.00032
Au5 -0.00046 0.00046 -0.00018
Au6 -0.00532 0.00179 0.00200
Au7 0.00125 -0.00106 0.00505
Au8 -0.00010 0.00001 -0.00018
Au9 -0.00881 -0.00363 -0.00320
Au10 0.00036 -0.00092 0.00255
Au11 -0.00006 -0.00036 -0.00019
Au12 0.00121 -0.00015 0.00009
Au13 0.00032 0.00001 0.00001
Au14 -0.00012 -0.00020 -0.00010
Au15 -0.00005 0.00008 0.00013
Au16 -0.00053 0.00001 -0.00010
Au17 0.00035 -0.00285 0.00081
Au18 -0.00003 0.00006 -0.00008
Au19 -0.00029 -0.00012 0.00005
Au20 -0.00008 0.00031 -0.00010
Au21 0.00012 -0.00009 -0.00025
Au22 -0.00037 0.00017 -0.00001
Au23 0.00007 -0.00019 0.00007
Au24 0.00024 -0.00004 -0.00003
Au25 -0.00118 0.00011 -0.00013
Au26 -0.00005 -0.00011 0.00009
Au27 0.00087 -0.00526 0.00147
Au28 -0.00008 -0.00028 -0.00003
Au29 -0.00041 -0.00021 0.00014
Au30 0.00014 0.00037 -0.00013
Au31 -0.00050 0.00050 0.00030
Au32 -0.00008 0.00023 -0.00028
Au33 -0.00004 0.00008 -0.00019
Au34 -0.00033 0.00007 0.00018
Au35 -0.01347 0.00728 0.00685
Au36 0.00004 0.00013 -0.00014
Hg1 -0.00544 0.00723 -0.00710
Hg2 -0.00003 0.00011 -0.00022
Hg3 -0.00560 0.00682 -0.00754
Tl1 0.00011 -0.00027 -0.00004
Tl2 0.00421 0.00137 0.00128

Na2 moved by 0.00259 0.01477 -0.00006; energy -606824.875808
Na1 -0.00013 0.00015 0.00010
Na2 -0.00762 -0.06402 -0.00675
Na3 -0.00011 0.00037 0.00017
Na4 -0.00004 0.00013 -0.00006
Zn1 0.00023 0.00012 0.00019
Zn2 0.00059 0.00000 -0.00034
Zn3 0.00004 -0.00015 0.00023
Zn4 0.00049 -0.00022 -0.00039
Zn5 0.00023 0.00138 0.00014
Zn6 0.00051 -0.00025 -0.00024
Zn7 0.00027 0.00021 0.00011
Zn8 -0.00005 -0.00004 -0.00055
Zn9 -0.00006 0.00004 -0.00048
Zn10 0.00022 0.00016 -0.00024
Zn11 0.00018 0.00041 0.00036
Zn12 0.00018 0.00027 -0.00054
Ag1 -0.00022 0.00029 0.00011
Ag2 0.00006 -0.00011 -0.00003
Ag3 0.00017 0.00021 0.00035
Au1 0.00009 0.00031 -0.00008
Au2 0.01032 0.00270 0.00415
Au3 -0.00004 -0.00011 -0.00010
Au4 0.00022 -0.00009 0.00012
Au5 0.00009 0.00044 -0.00013
Au6 -0.00118 -0.00048 0.00032
Au7 0.00083 -0.00101 -0.00474
Au8 -0.00001 0.00009 0.00003
Au9 0.00500 0.00155 0.00188
Au10 0.00082 -0.00030 -0.00193
Au11 -0.00007 -0.00036 -0.00039
Au12 -0.00013 0.00845 0.00852
Au13 0.00043 0.00143 -0.00025
Au14 -0.00015 -0.00027 -0.00005
Au15 0.00007 0.00010 0.00009
Au16 -0.00003 0.00037 0.00026
Au17 0.00280 0.00849 -0.00317
Au18 -0.00004 0.00026 -0.00009
Au19 -0.00029 -0.00021 -0.00017
Au20 0.00017 0.00028 -0.00001
Au21 0.00012 0.00018 -0.00034
Au22 -0.00006 0.00001 0.00014
Au23 0.00002 -0.00024 0.00010
Au24 0.00019 0.00008 -0.00002
Au25 0.00031 0.00023 0.00015
Au26 -0.00006 0.00023 -0.00018
Au27 0.00511 0.01821 -0.00575
Au28 0.00032 0.00041 0.00007
Au29 -0.00036 -0.00027 0.00008
Au30 0.00012 0.00030 -0.00033
Au31 -0.00047 0.00020 0.00047
Au32 -0.00017 0.00044 -0.00027
Au33 -0.00001 0.00010 -0.00028
Au34 -0.00024 0.00031 0.00039
Au35 -0.00461 0.00012 0.00223
Au36 0.00007 0.00004 -0.00011
Hg1 -0.00611 0.00289 -0.00514
Hg2 0.00003 0.00002 -0.00017
Hg3 -0.00608 0.00264 -0.00525
Tl1 -0.00012 -0.00039 0.00020
Tl2 -0.00184 0.01387 0.01762

Na2 moved by -0.00259 -0.01477 0.00006; energy -606824.875825
Na1 -0.00015 0.00030 0.00000
Na2 0.00749 0.06425 0.00700
Na3 0.00011 0.00020 0.00036
Na4 0.00019 -0.00003 0.00011
Zn1 -0.00049 -0.00055 -0.00033
Zn2 -0.00056 -0.00007 0.00036
Zn3 -0.00006 -0.00007 0.00014
Zn4 -0.00013 0.00047 0.00013
Zn5 -0.00015 -0.00131 -0.00006
Zn6 -0.00044 -0.00009 0.00033
Zn7 -0.00020 -0.00040 -0.00012
Zn8 -0.00021 -0.00041 0.00036
Zn9 -0.00011 0.00002 -0.00006
Zn10 0.00024 0.00009 -0.00032
Zn11 -0.00032 -0.00024 -0.00015
Zn12 -0.00010 -0.00015 0.00061
Ag1 -0.00004 -0.00003 0.00005
Ag2 -0.00009 -0.00001 -0.00008
Ag3 0.00024 -0.00009 -0.00004
Au1 0.00002 0.00009 0.00015
Au2 -0.01040 -0.00309 -0.00426
Au3 -0.00024 -0.00027 -0.00011
Au4 0.00029 -0.00001 -0.00001
Au5 -0.00006 0.00028 0.00007
Au6 0.00068 0.00053 -0.00042
Au7 -0.00043 0.00057 0.00488
Au8 -0.00007 0.00017 -0.00005
Au9 -0.00604 -0.00127 -0.00207
Au10 -0.00018 -0.00007 0.00227
Au11 0.00003 -0.00050 0.00003
Au12 0.00024 -0.00856 -0.00873
Au13 0.00013 -0.00092 0.00005
Au14 -0.00008 -0.00017 0.00000
Au15 0.00000 0.00000 0.00019
Au16 -0.00050 -0.00015 -0.00026
Au17 -0.00232 -0.00816 0.00289
Au18 0.00013 0.00004 0.00001
Au19 -0.00024 0.00002 0.00042
Au20 0.00007 0.00008 -0.00041
Au21 0.00013 -0.00051 0.00002
Au22 0.00013 -0.00007 0.00012
Au23 0.00018 -0.00020 0.00014
Au24 0.00019 -0.00014 -0.00013
Au25 -0.00021 -0.00016 -0.00024
Au26 -0.00005 -0.00059 0.00049
Au27 -0.00509 -0.01886 0.00584
Au28 -0.00017 -0.00041 -0.00005
Au29 -0.00035 -0.00014 0.00031
Au30 0.00019 0.00016 0.00005
Au31 0.00006 0.00019 0.00044
Au32 0.00006 -0.00027 -0.00036
Au33 0.00004 0.00011 -0.00010
Au34 -0.00029 -0.00019 0.00005
Au35 0.00427 0.00003 -0.00198
Au36 -0.00002 0.00025 -0.00007
Hg1 0.00604 -0.00317 0.00524
Hg2 0.00000 0.00005 -0.00035
Hg3 0.00612 -0.00273 0.00565
Tl1 0.00012 -0.00019 -0.00043
Tl2 0.00239 -0.01365 -0.01750

Na2 moved by 0.00409 0.00078 0.01441; energy -606824.875809
Na1 0.00007 0.00033 0.00056
Na2 -0.01862 -0.00944 -0.06141
Na3 0.00016 0.00016 0.00041
Na4 0.00022 -0.00011 0.00018
Zn1 0.00008 0.00004 0.00034
Zn2 -0.00014 -0.00003 -0.00029
Zn3 -0.00021 0.00003 0.00036
Zn4 0.00074 -0.00016 -0.00046
Zn5 0.00009 0.00022 -0.00007
Zn6 -0.00044 -0.00034 -0.00009
Zn7 0.00004 0.00000 -0.00007
Zn8 -0.00023 -0.00068 0.00013
Zn9 -0.00019 0.00000 0.00035
Zn10 0.00027 0.00017 -0.00029
Zn11 0.00016 0.00039 0.00037
Zn12 -0.00002 -0.00017 0.00014
Ag1 -0.00010 0.00009 -0.00001
Ag2 -0.00001 -0.00006 -0.00004
Ag3 0.00010 0.00022 0.00024
Au1 -0.00006 0.00001 0.00067
Au2 0.01079 0.00482 0.00216
Au3 0.00024 -0.00029 0.00006
Au4 0.00010 0.00007 0.00033
Au5 0.00034 0.00030 0.00010
Au6 -0.00129 0.00033 -0.00039
Au7 -0.00459 -0.00337 0.01642
Au8 0.00021 0.00026 0.00031
Au9 0.00475 0.00248 0.00071
Au10 -0.00176 -0.00204 0.00539
Au11 0.00005 -0.00068 0.00018
Au12 -0.00045 0.00869 0.00668
Au13 0.00024 0.00036 -0.00001
Au14 -0.00006 -0.00019 0.00003
Au15 0.00008 0.00001 0.00023
Au16 -0.00003 0.00030 0.00027
Au17 -0.00050 -0.00158 -0.00032
Au18 0.00006 0.00018 -0.00001
Au19 -0.00025 -0.00038 0.00001
Au20 0.00017 0.00031 -0.00017
Au21 0.00021 -0.00041 -0.00005
Au22 0.00012 -0.00018 0.00032
Au23 0.00008 -0.00023 0.00014
Au24 0.00013 0.00012 0.00018
Au25 0.00029 0.00021 0.00016
Au26 0.00008 -0.00041 0.00021
Au27 -0.00122 -0.00286 -0.00083
Au28 0.00019 0.00015 0.00001
Au29 -0.00035 -0.00034 0.00021
Au30 0.00013 -0.00001 0.00010
Au31 -0.00015 0.00008 0.00063
Au32 -0.00009 0.00009 -0.00042
Au33 0.00014 0.00016 -0.00007
Au34 -0.00021 0.00023 0.00039
Au35 -0.00328 0.00139 -0.00030
Au36 0.00004 0.00016 -0.00006
Hg1 0.00781 -0.00812 0.00557
Hg2 0.00000 0.00005 -0.00021
Hg3 0.00845 -0.00808 0.00684
Tl1 -0.00014 0.00001 0.00041
Tl2 -0.00226 0.01773 0.01377

Na2 moved by -0.00409 -0.00078 -0.01441; energy -606824.875817
Na1 -0.00034 0.00012 -0.00043
Na2 0.01821 0.00893 0.06223
Na3 -0.00017 0.00042 0.00012
Na4 -0.00008 0.00021 -0.00012
Zn1 -0.00034 -0.00047 -0.00048
Zn2 0.00018 -0.00005 0.00031
Zn3 0.00018 -0.00024 0.00000
Zn4 -0.00038 0.00041 0.00019
Zn5 -0.00002 -0.00018 0.00015
Zn6 0.00051 0.00000 0.00018
Zn7 0.00002 -0.00019 0.00005
Zn8 -0.00003 0.00025 -0.00031
Zn9 0.00002 0.00006 -0.00087
Zn10 0.00020 0.00008 -0.00027
Zn11 -0.00030 -0.00022 -0.00016
Zn12 0.00010 0.00029 -0.00010
Ag1 -0.00016 0.00017 0.00017
Ag2 -0.00001 -0.00006 -0.00007
Ag3 0.00031 -0.00010 0.00007
Au1 0.00018 0.00040 -0.00062
Au2 -0.01090 -0.00535 -0.00214
Au3 -0.00051 -0.00009 -0.00027
Au4 0.00041 -0.00017 -0.00022
Au5 -0.00031 0.00042 -0.00016
Au6 0.00079 -0.00027 0.00028
Au7 0.00528 0.00317 -0.01703
Au8 -0.00030 0.00000 -0.00034
Au9 -0.00580 -0.00215 -0.00096
Au10 0.00230 0.00158 -0.00484
Au11 -0.00008 -0.00018 -0.00055
Au12 0.00059 -0.00885 -0.00671
Au13 0.00032 0.00018 -0.00020
Au14 -0.00017 -0.00025 -0.00008
Au15 -0.00002 0.00009 0.00005
Au16 -0.00049 -0.00009 -0.00027
Au17 0.00083 0.00141 0.00024
Au18 0.00002 0.00012 -0.00007
Au19 -0.00028 0.00019 0.00024
Au20 0.00008 0.00005 -0.00025
Au21 0.00004 0.00008 -0.00026
Au22 -0.00006 0.00013 -0.00006
Au23 0.00012 -0.00021 0.00010
Au24 0.00024 -0.00018 -0.00033
Au25 -0.00019 -0.00013 -0.00025
Au26 -0.00020 0.00005 0.00009
Au27 0.00152 0.00322 0.00053
Au28 -0.00003 -0.00015 0.00001
Au29 -0.00036 -0.00007 0.00018
Au30 0.00017 0.00047 -0.00037
Au31 -0.00026 0.00032 0.00027
Au32 -0.00002 0.00008 -0.00021
Au33 -0.00011 0.00004 -0.00031
Au34 -0.00032 -0.00011 0.00006
Au35 0.00291 -0.00127 0.00059
Au36 0.00001 0.00013 -0.00011
Hg1 -0.00800 0.00811 -0.00549
Hg2 0.00003 0.00001 -0.00031
Hg3 -0.00824 0.00769 -0.00637
Tl1 0.00013 -0.00060 -0.00063
Tl2 0.00279 -0.01725 -0.01389

Na3 moved by 0.01500 -0.00009 0.00013; energy -606824.875857
Na1 -0.00021 0.00012 -0.00006
Na2 -0.00008 -0.00024 0.00042
Na3 -0.05921 -0.00015 -0.00296
Na4 0.00020 -0.00008 0.00015
Zn1 -0.00006 -0.00019 -0.00038
Zn2 0.00001 -0.00005 0.00003
Zn3 0.00011 0.00006 0.00031
Zn4 0.00011 0.00022 -0.00021
Zn5 0.00131 0.00001 0.00012
Zn6 0.00046 0.00028 -0.00039
Zn7 0.00019 -0.00004 -0.00034
Zn8 0.00121 -0.00036 -0.00010
Zn9 -0.00006 0.00037 -0.00029
Zn10 0.00085 0.00059 -0.00082
Zn11 0.00018 0.00044 0.00005
Zn12 0.00000 0.00013 -0.00009
Ag1 -0.00023 0.00020 0.00021
Ag2 -0.00224 -0.00047 -0.00065
Ag3 0.00017 -0.00008 0.00011
Au1 0.00115 0.00020 0.00009
Au2 0.00009 -0.00023 0.00005
Au3 -0.00090 0.00501 -0.00153
Au4 0.00045 0.00020 0.00011
Au5 0.00006 0.00037 0.00002
Au6 -0.00024 -0.00012 -0.00002
Au7 0.00054 -0.00046 0.00016
Au8 -0.00004 -0.00005 -0.00008
Au9 -0.00053 0.00013 -0.00012
Au10 0.00034 -0.00020 0.00017
Au11 0.01195 -0.00724 -0.00629
Au12 0.00007 0.00012 0.00012
Au13 0.00037 0.00029 -0.00029
Au14 0.01391 0.00667 0.00639
Au15 0.00040 -0.00003 0.00033
Au16 -0.00003 0.00009 -0.00022
Au17 0.00064 -0.00020 0.00008
Au18 0.00842 -0.00299 -0.00353
Au19 -0.00118 0.00059 -0.00443
Au20 0.00019 0.00027 -0.00009
Au21 0.01151 0.00502 0.00402
Au22 -0.00005 0.00091 -0.00358
Au23 0.00014 -0.00029 0.00016
Au24 -0.00073 0.00026 -0.00001
Au25 0.00001 0.00033 -0.00013
Au26 -0.00007 -0.00023 0.00026
Au27 0.00018 0.00013 -0.00010
Au28 0.00020 0.00004 0.00006
Au29 -0.00064 0.00417 -0.00118
Au30 0.00026 0.00033 -0.00009
Au31 -0.00021 0.00017 0.00049
Au32 0.00003 0.00002 -0.00037
Au33 0.00001 0.00003 -0.00011
Au34 0.00019 -0.00004 0.00029
Au35 -0.00013 -0.00002 0.00016
Au36 -0.00005 0.00019 -0.00017
Hg1 0.00553 -0.00705 0.00756
Hg2 0.00522 -0.00664 0.00692
Hg3 0.00001 -0.00006 0.00017
Tl1 0.00001 -0.00030 -0.00008
Tl2 0.00023 -0.00010 -0.00027

Na3 moved by -0.01500 0.00009 -0.00013; energy -606824.875855
Na1 -0.00008 0.00033 0.00016
Na2 -0.00038 0.00003 0.00015
Na3 0.05922 0.00093 0.00366
Na4 -0.00006 0.00019 -0.00010
Zn1 -0.00020 -0.00024 0.00024
Zn2 0.00003 -0.00002 -0.00001
Zn3 -0.00013 -0.00028 0.00004
Zn4 0.00026 0.00003 -0.00005
Zn5 -0.00123 0.00007 -0.00002
Zn6 -0.00040 -0.00062 0.00049
Zn7 -0.00013 -0.00016 0.00033
Zn8 -0.00148 -0.00009 -0.00008
Zn9 -0.00011 -0.00031 -0.00024
Zn10 -0.00036 -0.00033 0.00024
Zn11 -0.00031 -0.00026 0.00016
Zn12 0.00008 -0.00001 0.00015
Ag1 -0.00004 0.00006 -0.00005
Ag2 0.00222 0.00026 0.00045
Ag3 0.00024 0.00020 0.00020
Au1 -0.00104 0.00019 -0.00004
Au2 0.00006 -0.00018 -0.00006
Au3 0.00069 -0.00535 0.00132
Au4 0.00005 -0.00030 0.00000
Au5 -0.00003 0.00034 -0.00008
Au6 -0.00028 0.00018 -0.00007
Au7 -0.00012 0.00008 -0.00006
Au8 -0.00005 0.00033 0.00005
Au9 -0.00065 0.00014 -0.00012
Au10 0.00031 -0.00018 0.00016
Au11 -0.01150 0.00606 0.00563
Au12 0.00004 0.00005 0.00002
Au13 0.00020 0.00025 0.00008
Au14 -0.01477 -0.00746 -0.00676
Au15 -0.00033 0.00014 -0.00005
Au16 -0.00049 0.00013 0.00021
Au17 -0.00031 0.00005 -0.00017
Au18 -0.00877 0.00346 0.00365
Au19 0.00059 -0.00079 0.00471
Au20 0.00006 0.00009 -0.00033
Au21 -0.01073 -0.00507 -0.00412
Au22 0.00014 -0.00097 0.00385
Au23 0.00006 -0.00014 0.00008
Au24 0.00111 -0.00027 -0.00009
Au25 0.00010 -0.00025 0.00005
Au26 -0.00003 -0.00011 0.00004
Au27 0.00011 0.00015 -0.00014
Au28 -0.00005 -0.00004 -0.00004
Au29 -0.00011 -0.00459 0.00157
Au30 0.00004 0.00014 -0.00019
Au31 -0.00020 0.00023 0.00041
Au32 -0.00013 0.00015 -0.00025
Au33 0.00003 0.00018 -0.00027
Au34 -0.00071 0.00018 0.00016
Au35 -0.00018 0.00011 0.00008
Au36 0.00010 0.00010 0.00000
Hg1 -0.00542 0.00660 -0.00718
Hg2 -0.00526 0.00689 -0.00764
Hg3 -0.00006 -0.00005 0.00016
Tl1 -0.00002 -0.00027 -0.00014
Tl2 0.00041 0.00005 -0.00015

Na3 moved by 0.00259 0.01477 -0.00006; energy -606824.875823
Na1 -0.00027 0.00030 0.00014
Na2 -0.00034 -0.00002 0.00020
Na3 -0.01107 -0.06335 -0.00039
Na4 -0.00003 0.00013 -0.00008
Zn1 -0.00007 -0.00025 -0.00031
Zn2 -0.00001 -0.00001 0.00004
Zn3 0.00021 0.00019 0.00038
Zn4 0.00031 0.00032 -0.00074
Zn5 0.00039 0.00030 0.00028
Zn6 0.00060 -0.00014 -0.00029
Zn7 0.00001 -0.00019 0.00008
Zn8 0.00013 -0.00055 -0.00031
Zn9 0.00012 0.00145 -0.00025
Zn10 0.00075 -0.00002 -0.00065
Zn11 0.00039 0.00049 0.00020
Zn12 0.00015 0.00020 -0.00041
Ag1 -0.00017 0.00004 0.00003
Ag2 -0.00093 0.01065 0.01238
Ag3 0.00013 0.00018 0.00027
Au1 0.00029 0.00041 0.00022
Au2 0.00001 0.00013 -0.00026
Au3 0.00449 0.01770 -0.00534
Au4 0.00047 0.00031 0.00010
Au5 0.00002 0.00040 -0.00001
Au6 -0.00030 0.00010 -0.00023
Au7 -0.00002 -0.00017 0.00006
Au8 -0.00019 0.00055 -0.00001
Au9 -0.00055 0.00013 -0.00024
Au10 0.00030 -0.00003 0.00024
Au11 -0.00407 -0.00014 0.00184
Au12 0.00011 -0.00001 0.00004
Au13 0.00033 0.00033 -0.00020
Au14 0.00921 0.00250 0.00419
Au15 0.00014 0.00007 0.00016
Au16 -0.00028 0.00006 0.00004
Au17 0.00027 0.00006 -0.00013
Au18 -0.00123 -0.00046 0.00065
Au19 0.00017 -0.00089 -0.00368
Au20 0.00019 0.00009 -0.00020
Au21 0.00722 0.00171 0.00247
Au22 0.00093 0.00015 -0.00332
Au23 0.00000 -0.00014 -0.00004
Au24 0.00015 0.00705 0.00729
Au25 0.00016 0.00100 -0.00015
Au26 -0.00008 -0.00020 0.00012
Au27 0.00015 0.00018 -0.00019
Au28 0.00024 0.00019 0.00023
Au29 0.00368 0.01302 -0.00434
Au30 0.00012 0.00031 -0.00016
Au31 -0.00025 0.00054 0.00067
Au32 -0.00013 0.00017 -0.00009
Au33 0.00002 0.00041 -0.00041
Au34 -0.00039 0.00012 0.00024
Au35 -0.00027 0.00007 0.00015
Au36 -0.00001 0.00024 0.00014
Hg1 -0.00572 0.00228 -0.00500
Hg2 -0.00580 0.00252 -0.00555
Hg3 0.00001 -0.00006 0.00021
Tl1 0.00004 -0.00028 -0.00010
Tl2 0.00019 -0.00011 0.00006

Na3 moved by -0.00259 -0.01477 0.00006; energy -606824.875807
Na1 -0.00001 0.00014 -0.00003
Na2 -0.00012 -0.00019 0.00037
Na3 0.01116 0.06416 0.00077
Na4 0.00017 -0.00002 0.00013
Zn1 -0.00019 -0.00018 0.00017
Zn2 0.00005 -0.00006 -0.00002
Zn3 -0.00025 -0.00041 -0.00002
Zn4 0.00005 -0.00008 0.00049
Zn5 -0.00031 -0.00024 -0.00019
Zn6 -0.00055 -0.00019 0.00038
Zn7 0.00005 -0.00001 -0.00010
Zn8 -0.00039 0.00010 0.00013
Zn9 -0.00029 -0.00138 -0.00029
Zn10 -0.00027 0.00027 0.00008
Zn11 -0.00052 -0.00032 0.00002
Zn12 -0.00007 -0.00008 0.00045
Ag1 -0.00009 0.00022 0.00012
Ag2 0.00086 -0.01053 -0.01209
Ag3 0.00027 -0.00006 0.00004
Au1 -0.00018 -0.00001 -0.00016
Au2 0.00014 -0.00054 0.00025
Au3 -0.00502 -0.01902 0.00544
Au4 0.00003 -0.00041 0.00001
Au5 0.00000 0.00031 -0.00005
Au6 -0.00022 -0.00004 0.00014
Au7 0.00044 -0.00021 0.00004
Au8 0.00010 -0.00028 -0.00002
Au9 -0.00063 0.00014 0.00000
Au10 0.00034 -0.00036 0.00007
Au11 0.00402 -0.00066 -0.00219
Au12 -0.00001 0.00018 0.00010
Au13 0.00024 0.00021 -0.00001
Au14 -0.00965 -0.00293 -0.00434
Au15 -0.00008 0.00004 0.00012
Au16 -0.00025 0.00016 -0.00004
Au17 0.00006 -0.00020 0.00003
Au18 0.00135 0.00073 -0.00075
Au19 -0.00072 0.00065 0.00397
Au20 0.00005 0.00027 -0.00022
Au21 -0.00680 -0.00204 -0.00272
Au22 -0.00087 -0.00017 0.00359
Au23 0.00020 -0.00029 0.00028
Au24 0.00024 -0.00736 -0.00776
Au25 -0.00006 -0.00096 0.00006
Au26 -0.00003 -0.00015 0.00019
Au27 0.00014 0.00010 -0.00005
Au28 -0.00009 -0.00019 -0.00021
Au29 -0.00417 -0.01275 0.00446
Au30 0.00019 0.00016 -0.00012
Au31 -0.00016 -0.00013 0.00024
Au32 0.00002 0.00000 -0.00053
Au33 0.00001 -0.00020 0.00002
Au34 -0.00013 0.00001 0.00021
Au35 -0.00004 0.00002 0.00009
Au36 0.00006 0.00005 -0.00031
Hg1 0.00584 -0.00252 0.00525
Hg2 0.00574 -0.00247 0.00497
Hg3 -0.00005 -0.00005 0.00011
Tl1 -0.00004 -0.00030 -0.00011
Tl2 0.00045 0.00007 -0.00048

Na3 moved by 0.00409 0.00078 0.01441; energy -606824.875833
Na1 -0.00027 0.00030 0.00012
Na2 -0.00008 -0.00025 0.00044
Na3 -0.01883 -0.00370 -0.05853
Na4 0.00023 -0.00008 0.00017
Zn1 -0.00025 -0.00029 0.00066
Zn2 0.00004 -0.00001 0.00000
Zn3 0.00020 0.00018 0.00043
Zn4 0.00010 -0.00011 -0.00002
Zn5 0.00026 0.00023 0.00041
Zn6 -0.00015 -0.00024 -0.00028
Zn7 -0.00030 0.00002 0.00026
Zn8 0.00041 -0.00050 -0.00035
Zn9 -0.00004 0.00022 -0.00036
Zn10 -0.00023 -0.00006 -0.00047
Zn11 -0.00001 0.00027 -0.00001
Zn12 -0.00003 -0.00038 0.00025
Ag1 -0.00010 0.00028 0.00023
Ag2 -0.00133 0.01258 0.00992
Ag3 0.00022 0.00000 0.00003
Au1 0.00030 0.00041 0.00028
Au2 0.00017 -0.00040 0.00005
Au3 -0.00129 -0.00283 -0.00090
Au4 0.00036 0.00006 0.00004
Au5 0.00006 0.00036 0.00007
Au6 -0.00024 -0.00026 0.00026
Au7 0.00028 -0.00029 0.00020
Au8 -0.00009 0.00013 -0.00018
Au9 -0.00049 0.00016 -0.00002
Au10 0.00031 -0.00013 0.00024
Au11 -0.00294 0.00092 -0.00040
Au12 0.00005 0.00010 0.00014
Au13 0.00020 0.00010 0.00040
Au14 0.00992 0.00464 0.00252
Au15 0.00039 -0.00006 0.00028
Au16 -0.00047 0.00014 0.00032
Au17 0.00050 -0.00013 0.00004
Au18 -0.00121 0.00069 -0.00046
Au19 -0.00455 -0.00255 0.01495
Au20 0.00039 0.00023 0.00010
Au21 0.00702 0.00299 0.00088
Au22 -0.00335 -0.00237 0.00845
Au23 0.00018 -0.00043 0.00053
Au24 -0.00013 0.00735 0.00577
Au25 0.00001 0.00017 -0.00002
Au26 0.00007 -0.00016 0.00017
Au27 0.00010 0.00010 -0.00007
Au28 0.00019 0.00018 0.00021
Au29 -0.00143 -0.00258 -0.00007
Au30 0.00021 0.00022 -0.00012
Au31 -0.00021 0.00040 0.00076
Au32 -0.00019 0.00033 -0.00021
Au33 0.00010 -0.00015 -0.00010
Au34 -0.00013 -0.00004 0.00036
Au35 -0.00013 0.00004 0.00015
Au36 -0.00010 0.00026 0.00016
Hg1 0.00835 -0.00824 0.00626
Hg2 0.00781 -0.00767 0.00569
Hg3 -0.00003 -0.00004 0.00020
Tl1 0.00000 -0.00032 -0.00011
Tl2 0.00022 0.00022 0.00028

Na3 moved by -0.00409 -0.00078 -0.01441; energy -606824.875838
Na1 -0.00001 0.00015 -0.00002
Na2 -0.00038 0.00004 0.00014
Na3 0.01888 0.00416 0.05930
Na4 -0.00008 0.00019 -0.00012
Zn1 -0.00002 -0.00014 -0.00078
Zn2 0.00000 -0.00006 0.00002
Zn3 -0.00023 -0.00040 -0.00007
Zn4 0.00026 0.00036 -0.00025
Zn5 -0.00018 -0.00018 -0.00033
Zn6 0.00021 -0.00009 0.00038
Zn7 0.00035 -0.00021 -0.00027
Zn8 -0.00068 0.00005 0.00017
Zn9 -0.00013 -0.00017 -0.00017
Zn10 0.00070 0.00030 -0.00009
Zn11 -0.00012 -0.00010 0.00022
Zn12 0.00012 0.00052 -0.00020
Ag1 -0.00016 -0.00002 -0.00006
Ag2 0.00123 -0.01230 -0.00981
Ag3 0.00019 0.00012 0.00028
Au1 -0.00020 -0.00001 -0.00022
Au2 -0.00002 0.00000 -0.00006
Au3 0.00103 0.00253 0.00065
Au4 0.00015 -0.00017 0.00007
Au5 -0.00003 0.00035 -0.00013
Au6 -0.00028 0.00033 -0.00035
Au7 0.00014 -0.00009 -0.00010
Au8 0.00000 0.00014 0.00014
Au9 -0.00070 0.00011 -0.00022
Au10 0.00034 -0.00026 0.00008
Au11 0.00286 -0.00175 0.00008
Au12 0.00005 0.00007 0.00001
Au13 0.00037 0.00044 -0.00062
Au14 -0.01042 -0.00521 -0.00256
Au15 -0.00033 0.00016 0.00000
Au16 -0.00005 0.00008 -0.00033
Au17 -0.00017 -0.00001 -0.00013
Au18 0.00132 -0.00041 0.00035
Au19 0.00427 0.00249 -0.01537
Au20 -0.00013 0.00012 -0.00052
Au21 -0.00660 -0.00325 -0.00122
Au22 0.00323 0.00220 -0.00784
Au23 0.00002 0.00000 -0.00030
Au24 0.00054 -0.00770 -0.00609
Au25 0.00010 -0.00009 -0.00007
Au26 -0.00018 -0.00019 0.00014
Au27 0.00019 0.00017 -0.00017
Au28 -0.00003 -0.00018 -0.00020
Au29 0.00072 0.00213 0.00049
Au30 0.00010 0.00025 -0.00016
Au31 -0.00020 0.00000 0.00014
Au32 0.00009 -0.00016 -0.00041
Au33 -0.00006 0.00036 -0.00029
Au34 -0.00039 0.00018 0.00009
Au35 -0.00018 0.00005 0.00008
Au36 0.00015 0.00003 -0.00033
Hg1 -0.00807 0.00771 -0.00595
Hg2 -0.00802 0.00800 -0.00634
Hg3 -0.00002 -0.00008 0.00013
Tl1 -0.00001 -0.00026 -0.00010
Tl2 0.00043 -0.00028 -0.00070

Na4 moved by 0.01500 -0.00009 0.00013; energy -606824.875889
Na1 -0.00009 -0.00001 0.00001
Na2 -0.00009 -0.00025 0.00041
Na3 0.00013 0.00016 0.00040
Na4 -0.05499 0.00096 -0.00359
Zn1 -0.00012 0.00015 -0.00007
Zn2 0.00061 0.00052 -0.00058
Zn3 0.00016 0.00015 0.00016
Zn4 0.00013 0.00020 -0.00018
Zn5 0.00009 0.00005 -0.00021
Zn6 0.00002 -0.00017 0.00002
Zn7 0.00017 0.00010 0.00012
Zn8 -0.00019 -0.00015 -0.00024
Zn9 0.00107 0.00004 -0.00020
Zn10 0.00062 0.00045 -0.00070
Zn11 0.00009 0.00013 -0.00015
Zn12 0.00153 -0.00005 0.00002
Ag1 -0.00003 0.00002 -0.00006
Ag2 -0.00008 -0.00009 -0.00012
Ag3 0.00017 0.00008 0.00028
Au1 0.00004 0.00050 -0.00006
Au2 0.00010 -0.00024 0.00008
Au3 -0.00006 -0.00022 -0.00008
Au4 0.00052 0.00006 0.00016
Au5 -0.00016 0.00363 -0.00106
Au6 -0.00012 0.00015 -0.00001
Au7 0.00024 -0.00018 0.00012
Au8 0.00013 -0.00001 -0.00014
Au9 -0.00059 0.00005 -0.00002
Au10 0.00079 -0.00030 0.00018
Au11 0.00001 -0.00044 -0.00015
Au12 -0.00003 0.00013 0.00004
Au13 0.00155 0.00017 -0.00006
Au14 -0.00010 -0.00028 0.00003
Au15 -0.00065 0.00645 -0.00171
Au16 -0.00011 0.00038 0.00004
Au17 0.00018 -0.00006 0.00000
Au18 0.00007 0.00005 -0.00004
Au19 0.00006 -0.00035 0.00024
Au20 0.00012 -0.00004 -0.00026
Au21 0.00013 -0.00015 -0.00015
Au22 0.00005 -0.00002 0.00015
Au23 0.01448 -0.00815 -0.00680
Au24 0.00023 -0.00002 -0.00002
Au25 0.00014 0.00005 -0.00028
Au26 0.01518 0.00714 0.00667
Au27 0.00053 0.00005 0.00017
Au28 0.00027 -0.00004 -0.00026
Au29 0.00004 -0.00037 0.00041
Au30 0.00539 -0.00159 -0.00233
Au31 -0.00133 0.00100 -0.00459
Au32 -0.00005 0.00016 -0.00017
Au33 0.00845 0.00389 0.00303
Au34 -0.00038 0.00062 -0.00164
Au35 -0.00012 -0.00002 0.00014
Au36 -0.00095 0.00052 0.00005
Hg1 0.00010 -0.00018 0.00006
Hg2 0.00487 -0.00630 0.00702
Hg3 0.00534 -0.00711 0.00725
Tl1 -0.00391 -0.00117 -0.00110
Tl2 0.00033 -0.00005 -0.00018

Na4 moved by -0.01500 0.00009 -0.00013; energy -606824.875885
Na1 -0.00019 0.00047 0.00010
Na2 -0.00037 0.00004 0.00016
Na3 -0.00013 0.00041 0.00013
Na4 0.05508 -0.00043 0.00402
Zn1 -0.00014 -0.00058 -0.00007
Zn2 -0.00056 -0.00058 0.00058
Zn3 -0.00018 -0.00036 0.00020
Zn4 0.00023 0.00005 -0.00008
Zn5 -0.00002 0.00000 0.00029
Zn6 0.00004 -0.00017 0.00008
Zn7 -0.00011 -0.00030 -0.00015
Zn8 -0.00008 -0.00030 0.00006
Zn9 -0.00124 0.00004 -0.00032
Zn10 -0.00015 -0.00021 0.00014
Zn11 -0.00022 0.00004 0.00037
Zn12 -0.00144 0.00017 0.00003
Ag1 -0.00024 0.00024 0.00021
Ag2 0.00005 -0.00003 0.00001
Ag3 0.00024 0.00004 0.00003
Au1 0.00008 -0.00009 0.00013
Au2 0.00005 -0.00016 -0.00008
Au3 -0.00021 -0.00016 -0.00013
Au4 -0.00001 -0.00016 -0.00005
Au5 0.00015 -0.00292 0.00100
Au6 -0.00040 -0.00008 -0.00009
Au7 0.00017 -0.00019 -0.00001
Au8 -0.00022 0.00028 0.00012
Au9 -0.00059 0.00023 -0.00022
Au10 -0.00014 -0.00007 0.00014
Au11 -0.00004 -0.00042 -0.00021
Au12 0.00013 0.00004 0.00011
Au13 -0.00098 0.00034 -0.00016
Au14 -0.00013 -0.00016 -0.00008
Au15 0.00080 -0.00632 0.00198
Au16 -0.00042 -0.00017 -0.00004
Au17 0.00015 -0.00008 -0.00009
Au18 0.00001 0.00025 -0.00004
Au19 -0.00059 0.00015 0.00000
Au20 0.00013 0.00039 -0.00016
Au21 0.00012 -0.00019 -0.00016
Au22 0.00001 -0.00003 0.00011
Au23 -0.01370 0.00734 0.00671
Au24 0.00015 -0.00005 -0.00014
Au25 -0.00003 0.00003 0.00020
Au26 -0.01598 -0.00786 -0.00670
Au27 -0.00025 0.00024 -0.00042
Au28 -0.00012 0.00004 0.00028
Au29 -0.00075 -0.00004 -0.00002
Au30 -0.00538 0.00216 0.00220
Au31 0.00086 -0.00061 0.00554
Au32 -0.00005 0.00001 -0.00045
Au33 -0.00800 -0.00347 -0.00324
Au34 -0.00013 -0.00049 0.00210
Au35 -0.00019 0.00011 0.00009
Au36 0.00100 -0.00018 -0.00017
Hg1 -0.00007 -0.00008 0.00012
Hg2 -0.00477 0.00620 -0.00734
Hg3 -0.00547 0.00719 -0.00713
Tl1 0.00392 0.00047 0.00076
Tl2 0.00032 0.00000 -0.00024

Na4 moved by 0.00259 0.01477 -0.00006; energy -606824.875808
Na1 -0.00033 0.00051 0.00014
Na2 -0.00034 -0.00002 0.00018
Na3 -0.00011 0.00037 0.00018
Na4 -0.00890 -0.06597 -0.00582
Zn1 0.00006 0.00118 -0.00001
Zn2 0.00051 -0.00013 -0.00030
Zn3 0.00024 0.00016 0.00030
Zn4 0.00028 0.00028 -0.00056
Zn5 0.00010 0.00003 -0.00018
Zn6 0.00003 -0.00014 0.00009
Zn7 0.00027 0.00022 0.00021
Zn8 0.00001 0.00000 -0.00075
Zn9 0.00026 0.00030 -0.00002
Zn10 0.00081 0.00016 -0.00060
Zn11 -0.00001 0.00005 0.00013
Zn12 0.00030 -0.00031 -0.00021
Ag1 -0.00017 0.00027 0.00026
Ag2 -0.00008 -0.00008 0.00006
Ag3 0.00018 -0.00001 0.00010
Au1 0.00021 0.00143 -0.00009
Au2 0.00004 -0.00026 -0.00001
Au3 -0.00015 -0.00011 -0.00014
Au4 0.00047 0.00019 0.00028
Au5 0.00299 0.01055 -0.00353
Au6 -0.00029 0.00014 -0.00007
Au7 0.00017 -0.00031 -0.00020
Au8 -0.00006 0.00025 0.00016
Au9 -0.00056 0.00046 -0.00030
Au10 0.00029 -0.00013 0.00014
Au11 -0.00013 -0.00047 -0.00017
Au12 0.00005 0.00023 0.00014
Au13 0.00051 0.00047 0.00008
Au14 -0.00019 0.00017 -0.00029
Au15 0.00589 0.02072 -0.00639
Au16 -0.00003 0.00053 0.00008
Au17 0.00016 -0.00012 -0.00010
Au18 -0.00003 0.00024 -0.00023
Au19 -0.00047 -0.00011 0.00013
Au20 0.00001 0.00054 -0.00017
Au21 0.00009 -0.00020 -0.00022
Au22 0.00006 0.00030 0.00033
Au23 -0.00464 0.00001 0.00227
Au24 0.00025 -0.00012 -0.00010
Au25 0.00011 0.00009 -0.00019
Au26 0.00982 0.00255 0.00434
Au27 0.00026 0.00021 -0.00011
Au28 0.00009 -0.00006 0.00004
Au29 -0.00029 -0.00012 0.00012
Au30 -0.00066 -0.00025 0.00017
Au31 0.00038 -0.00088 -0.00417
Au32 -0.00001 0.00006 -0.00023
Au33 0.00529 0.00140 0.00174
Au34 0.00014 0.00001 -0.00142
Au35 -0.00024 0.00013 -0.00007
Au36 -0.00003 0.00732 0.00754
Hg1 0.00006 -0.00013 0.00014
Hg2 -0.00531 0.00234 -0.00527
Hg3 -0.00593 0.00273 -0.00482
Tl1 -0.00178 0.01343 0.01762
Tl2 0.00035 -0.00004 -0.00018

Na4 moved by -0.00259 -0.01477 0.00006; energy -606824.875790
Na1 0.00003 -0.00006 -0.00002
Na2 -0.00012 -0.00018 0.00039
Na3 0.00010 0.00021 0.00035
Na4 0.00939 0.06649 0.00548
Zn1 -0.00032 -0.00160 -0.00013
Zn2 -0.00046 0.00005 0.00031
Zn3 -0.00026 -0.00037 0.00007
Zn4 0.00009 -0.00003 0.00029
Zn5 -0.00002 0.00002 0.00026
Zn6 0.00003 -0.00019 0.00000
Zn7 -0.00023 -0.00042 -0.00023
Zn8 -0.00028 -0.00045 0.00059
Zn9 -0.00042 -0.00024 -0.00051
Zn10 -0.00035 0.00009 0.00004
Zn11 -0.00012 0.00012 0.00008
Zn12 -0.00022 0.00043 0.00027
Ag1 -0.00009 0.00000 -0.00010
Ag2 0.00005 -0.00004 -0.00018
Ag3 0.00023 0.00013 0.00020
Au1 -0.00010 -0.00105 0.00015
Au2 0.00011 -0.00015 0.00000
Au3 -0.00011 -0.00027 -0.00007
Au4 0.00004 -0.00029 -0.00017
Au5 -0.00279 -0.00929 0.00326
Au6 -0.00023 -0.00007 -0.00003
Au7 0.00025 -0.00006 0.00031
Au8 -0.00003 0.00002 -0.00019
Au9 -0.00061 -0.00018 0.00005
Au10 0.00036 -0.00025 0.00018
Au11 0.00009 -0.00039 -0.00020
Au12 0.00005 -0.00006 0.00001
Au13 0.00005 0.00007 -0.00028
Au14 -0.00004 -0.00061 0.00024
Au15 -0.00614 -0.02166 0.00706
Au16 -0.00050 -0.00031 -0.00009
Au17 0.00017 -0.00002 0.00001
Au18 0.00011 0.00006 0.00015
Au19 -0.00006 -0.00009 0.00011
Au20 0.00023 -0.00018 -0.00026
Au21 0.00016 -0.00013 -0.00009
Au22 0.00000 -0.00037 -0.00007
Au23 0.00481 -0.00038 -0.00202
Au24 0.00013 0.00005 -0.00005
Au25 0.00000 -0.00001 0.00010
Au26 -0.01015 -0.00289 -0.00413
Au27 0.00003 0.00008 -0.00013
Au28 0.00006 0.00006 -0.00002
Au29 -0.00042 -0.00029 0.00027
Au30 0.00099 0.00070 -0.00046
Au31 -0.00082 0.00122 0.00513
Au32 -0.00009 0.00011 -0.00039
Au33 -0.00513 -0.00119 -0.00208
Au34 -0.00066 0.00014 0.00189
Au35 -0.00007 -0.00004 0.00030
Au36 0.00008 -0.00727 -0.00804
Hg1 -0.00003 -0.00014 0.00004
Hg2 0.00543 -0.00224 0.00482
Hg3 0.00579 -0.00286 0.00508
Tl1 0.00170 -0.01374 -0.01731
Tl2 0.00029 -0.00001 -0.00023

Na4 moved by 0.00409 0.00078 0.01441; energy -606824.875816
Na1 -0.00014 0.00017 -0.00004
Na2 -0.00008 -0.00024 0.00043
Na3 0.00014 0.00014 0.00042
Na4 -0.01804 -0.00873 -0.06068
Zn1 -0.00008 -0.00008 -0.00014
Zn2 -0.00043 -0.00024 -0.00015
Zn3 -0.00003 -0.00002 0.00012
Zn4 0.00011 -0.00030 0.00007
Zn5 -0.00007 0.00000 0.00060
Zn6 0.00007 -0.00010 0.00001
Zn7 0.00023 0.00021 0.00027
Zn8 -0.00019 -0.00044 0.00002
Zn9 0.00011 0.00027 0.00018
Zn10 0.00009 0.00010 -0.00054
Zn11 -0.00021 0.00020 0.00028
Zn12 0.00059 -0.00021 -0.00029
Ag1 -0.00022 0.00028 0.00019
Ag2 -0.00012 0.00011 0.00021
Ag3 0.00028 0.00009 0.00033
Au1 -0.00001 0.00033 0.00014
Au2 0.00009 -0.00021 0.00005
Au3 -0.00012 -0.00020 -0.00001
Au4 0.00045 0.00020 0.00033
Au5 -0.00068 -0.00132 -0.00048
Au6 -0.00023 0.00006 0.00002
Au7 0.00023 -0.00049 -0.00004
Au8 -0.00007 0.00032 0.00005
Au9 -0.00052 -0.00010 0.00001
Au10 0.00050 -0.00032 0.00029
Au11 0.00001 -0.00043 -0.00020
Au12 -0.00005 0.00027 0.00031
Au13 0.00050 0.00040 0.00010
Au14 0.00002 -0.00044 0.00004
Au15 -0.00147 -0.00338 -0.00063
Au16 -0.00014 0.00026 0.00000
Au17 0.00017 -0.00019 -0.00003
Au18 0.00006 -0.00012 0.00023
Au19 -0.00020 -0.00019 0.00024
Au20 0.00008 0.00013 -0.00038
Au21 0.00024 -0.00014 -0.00003
Au22 0.00010 0.00022 0.00031
Au23 -0.00284 0.00108 -0.00047
Au24 0.00021 -0.00001 -0.00001
Au25 -0.00006 -0.00019 0.00067
Au26 0.01049 0.00482 0.00249
Au27 0.00054 0.00003 0.00009
Au28 -0.00014 0.00014 0.00032
Au29 -0.00005 -0.00028 0.00027
Au30 -0.00106 0.00055 -0.00040
Au31 -0.00507 -0.00272 0.01722
Au32 0.00011 0.00019 -0.00002
Au33 0.00537 0.00243 0.00064
Au34 -0.00211 -0.00146 0.00437
Au35 -0.00009 -0.00023 0.00049
Au36 -0.00029 0.00782 0.00621
Hg1 -0.00001 -0.00008 0.00013
Hg2 0.00782 -0.00760 0.00617
Hg3 0.00802 -0.00806 0.00617
Tl1 -0.00218 0.01781 0.01429
Tl2 0.00033 -0.00006 -0.00021

Na4 moved by -0.00409 -0.00078 -0.01441; energy -606824.875826
Na1 -0.00015 0.00027 0.00015
Na2 -0.00039 0.00003 0.00013
Na3 -0.00015 0.00044 0.00011
Na4 0.01824 0.00846 0.06108
Zn1 -0.00018 -0.00036 0.00000
Zn2 0.00048 0.00016 0.00017
Zn3 0.00000 -0.00020 0.00025
Zn4 0.00026 0.00056 -0.00033
Zn5 0.00015 0.00005 -0.00051
Zn6 -0.00001 -0.00023 0.00008
Zn7 -0.00018 -0.00041 -0.00029
Zn8 -0.00008 -0.00002 -0.00020
Zn9 -0.00027 -0.00020 -0.00071
Zn10 0.00038 0.00015 -0.00002
Zn11 0.00008 -0.00003 -0.00007
Zn12 -0.00051 0.00033 0.00034
Ag1 -0.00004 -0.00001 -0.00003
Ag2 0.00010 -0.00023 -0.00032
Ag3 0.00012 0.00003 -0.00003
Au1 0.00012 0.00008 -0.00007
Au2 0.00006 -0.00019 -0.00006
Au3 -0.00015 -0.00019 -0.00020
Au4 0.00006 -0.00030 -0.00022
Au5 0.00071 0.00200 0.00044
Au6 -0.00029 0.00001 -0.00011
Au7 0.00018 0.00013 0.00015
Au8 -0.00002 -0.00005 -0.00008
Au9 -0.00065 0.00038 -0.00025
Au10 0.00014 -0.00006 0.00004
Au11 -0.00004 -0.00043 -0.00017
Au12 0.00015 -0.00010 -0.00016
Au13 0.00006 0.00013 -0.00031
Au14 -0.00025 0.00000 -0.00009
Au15 0.00155 0.00357 0.00085
Au16 -0.00039 -0.00004 -0.00001
Au17 0.00016 0.00005 -0.00006
Au18 0.00002 0.00042 -0.00031
Au19 -0.00033 -0.00001 0.00000
Au20 0.00016 0.00023 -0.00005
Au21 0.00000 -0.00019 -0.00028
Au22 -0.00004 -0.00028 -0.00006
Au23 0.00296 -0.00148 0.00077
Au24 0.00017 -0.00005 -0.00014
Au25 0.00017 0.00027 -0.00078
Au26 -0.01088 -0.00530 -0.00217
Au27 -0.00026 0.00025 -0.00033
Au28 0.00030 -0.00014 -0.00030
Au29 -0.00066 -0.00013 0.00012
Au30 0.00138 -0.00009 0.00011
Au31 0.00494 0.00328 -0.01704
Au32 -0.00021 -0.00002 -0.00060
Au33 -0.00520 -0.00216 -0.00103
Au34 0.00149 0.00153 -0.00373
Au35 -0.00021 0.00033 -0.00026
Au36 0.00037 -0.00784 -0.00656
Hg1 0.00004 -0.00018 0.00005
Hg2 -0.00754 0.00741 -0.00654
Hg3 -0.00832 0.00822 -0.00596
Tl1 0.00207 -0.01785 -0.01419
Tl2 0.00032 0.00001 -0.00020

Zn1 moved by 0.01500 -0.00009 0.00013; energy -606824.875602
Na1 0.00029 0.00077 -0.00023
Na2 0.00094 0.00005 0.00017
Na3 0.00007 0.00034 0.00013
Na4 0.00008 0.00024 0.00006
Zn1 -0.09071 -0.00184 0.00422
Zn2 -0.00027 -0.00079 0.00009
Zn3 0.00195 -0.00361 0.00393
Zn4 -0.00096 0.00023 -0.00025
Zn5 -0.00001 0.00013 -0.00006
Zn6 -0.00022 -0.00035 0.00082
Zn7 0.00217 -0.00430 0.00434
Zn8 -0.00025 -0.00039 -0.00018
Zn9 -0.00018 0.00008 -0.00034
Zn10 0.00068 -0.00037 -0.00060
Zn11 0.00006 0.00013 0.00011
Zn12 0.00010 0.00001 0.00015
Ag1 0.00144 0.00125 -0.00128
Ag2 -0.00001 0.00002 -0.00012
Ag3 0.00030 0.00001 0.00014
Au1 -0.00252 0.00365 -0.00917
Au2 0.00032 -0.00011 0.00042
Au3 -0.00016 -0.00022 -0.00033
Au4 0.00039 0.00004 -0.00002
Au5 -0.00356 0.00324 -0.00060
Au6 0.01615 -0.01487 -0.01028
Au7 0.00041 -0.00014 0.00006
Au8 0.00010 0.00011 -0.00003
Au9 0.01295 0.01017 0.01174
Au10 0.00043 -0.00041 0.00021
Au11 0.00055 -0.00058 -0.00057
Au12 0.00025 0.00005 0.00012
Au13 0.00074 -0.00016 0.00015
Au14 -0.00021 -0.00019 0.00117
Au15 -0.00261 -0.00093 -0.00030
Au16 0.03121 -0.01300 -0.01214
Au17 0.00028 -0.00001 -0.00006
Au18 0.00014 0.00024 -0.00019
Au19 -0.00113 -0.00024 0.00036
Au20 0.03028 0.01397 0.01481
Au21 0.00006 -0.00019 -0.00008
Au22 -0.00354 0.00067 -0.00339
Au23 0.00065 0.00020 0.00013
Au24 0.00043 -0.00019 0.00031
Au25 0.00017 0.00002 -0.00007
Au26 -0.00008 -0.00137 0.00013
Au27 0.00034 0.00004 -0.00007
Au28 0.00012 -0.00010 0.00012
Au29 -0.00001 -0.00022 0.00022
Au30 0.00014 0.00020 -0.00011
Au31 -0.00018 0.00042 0.00040
Au32 0.00008 0.00020 -0.00028
Au33 0.00008 0.00013 -0.00021
Au34 -0.00032 0.00007 0.00020
Au35 0.00005 -0.00029 -0.00017
Au36 -0.00248 0.00756 -0.00311
Hg1 0.00052 -0.00032 -0.00034
Hg2 0.00032 0.00056 0.00006
Hg3 0.00049 0.00039 0.00012
Tl1 -0.00002 0.00017 -0.00027
Tl2 0.00370 -0.00012 -0.00003

Zn1 moved by -0.01500 0.00009 -0.00013; energy -606824.875639
Na1 -0.00059 -0.00033 0.00034
Na2 -0.00141 -0.00026 0.00040
Na3 -0.00008 0.00024 0.00040
Na4 0.00007 -0.00013 -0.00001
Zn1 0.09064 0.00097 -0.00494
Zn2 0.00030 0.00070 -0.00007
Zn3 -0.00195 0.00330 -0.00347
Zn4 0.00133 0.00003 0.00000
Zn5 0.00009 -0.00007 0.00015
Zn6 0.00030 0.00002 -0.00075
Zn7 -0.00215 0.00422 -0.00448
Zn8 -0.00002 -0.00006 0.00000
Zn9 0.00001 -0.00001 -0.00020
Zn10 -0.00020 0.00063 0.00005
Zn11 -0.00019 0.00004 0.00010
Zn12 -0.00001 0.00011 -0.00010
Ag1 -0.00169 -0.00097 0.00143
Ag2 -0.00002 -0.00014 0.00001
Ag3 0.00011 0.00011 0.00017
Au1 0.00275 -0.00325 0.00919
Au2 -0.00017 -0.00030 -0.00044
Au3 -0.00011 -0.00016 0.00012
Au4 0.00012 -0.00014 0.00012
Au5 0.00361 -0.00244 0.00055
Au6 -0.01574 0.01407 0.00958
Au7 0.00001 -0.00024 0.00006
Au8 -0.00018 0.00016 0.00000
Au9 -0.01493 -0.01050 -0.01268
Au10 0.00022 0.00002 0.00012
Au11 -0.00058 -0.00028 0.00021
Au12 -0.00015 0.00012 0.00002
Au13 -0.00019 0.00071 -0.00036
Au14 -0.00003 -0.00026 -0.00121
Au15 0.00269 0.00098 0.00054
Au16 -0.03395 0.01417 0.01303
Au17 0.00004 -0.00013 -0.00005
Au18 -0.00006 0.00006 0.00011
Au19 0.00060 0.00006 -0.00010
Au20 -0.02814 -0.01266 -0.01423
Au21 0.00018 -0.00014 -0.00024
Au22 0.00355 -0.00071 0.00373
Au23 -0.00046 -0.00062 0.00011
Au24 -0.00004 0.00012 -0.00046
Au25 -0.00006 0.00005 -0.00002
Au26 -0.00002 0.00102 0.00018
Au27 -0.00005 0.00024 -0.00017
Au28 0.00003 0.00010 -0.00011
Au29 -0.00070 -0.00020 0.00016
Au30 0.00016 0.00026 -0.00017
Au31 -0.00022 -0.00001 0.00050
Au32 -0.00019 -0.00002 -0.00034
Au33 -0.00005 0.00007 -0.00017
Au34 -0.00021 0.00007 0.00026
Au35 -0.00037 0.00037 0.00039
Au36 0.00243 -0.00732 0.00295
Hg1 -0.00048 0.00005 0.00050
Hg2 -0.00030 -0.00048 -0.00056
Hg3 -0.00054 -0.00051 0.00021
Tl1 0.00002 -0.00075 0.00005
Tl2 -0.00305 0.00005 -0.00039

Zn1 moved by 0.00259 0.01477 -0.00006; energy -606824.875783
Na1 0.00030 0.00032 -0.00014
Na2 0.00001 0.00025 0.00050
Na3 0.00003 0.00026 0.00016
Na4 0.00044 0.00140 0.00001
Zn1 -0.01796 -0.06702 0.00369
Zn2 -0.00065 0.00118 0.00037
Zn3 -0.00327 0.00037 -0.00257
Zn4 0.00013 0.00229 0.00253
Zn5 0.00009 0.00002 0.00017
Zn6 -0.00005 -0.00025 0.00066
Zn7 -0.00337 0.00035 -0.00279
Zn8 -0.00019 -0.00024 0.00024
Zn9 -0.00009 0.00006 -0.00032
Zn10 -0.00001 0.00036 0.00007
Zn11 -0.00005 0.00021 0.00032
Zn12 -0.00002 0.00006 0.00007
Ag1 0.00135 0.00013 -0.00088
Ag2 0.00001 0.00027 -0.00061
Ag3 0.00028 0.00019 0.00019
Au1 0.00248 -0.00081 -0.01341
Au2 -0.00022 -0.00032 0.00002
Au3 -0.00020 0.00048 0.00025
Au4 0.00012 0.00006 0.00002
Au5 0.00184 0.02066 -0.00273
Au6 -0.01011 0.00292 0.00458
Au7 0.00023 -0.00005 0.00056
Au8 -0.00005 0.00034 0.00010
Au9 0.01035 0.00241 0.00801
Au10 0.00019 -0.00014 0.00013
Au11 -0.00006 -0.00042 -0.00029
Au12 0.00015 0.00009 -0.00014
Au13 0.00019 0.00029 -0.00015
Au14 -0.00015 -0.00060 0.00047
Au15 -0.00109 0.00539 0.00785
Au16 -0.00691 -0.00228 0.00192
Au17 0.00027 -0.00004 -0.00010
Au18 0.00001 0.00044 -0.00013
Au19 -0.00042 -0.00034 -0.00022
Au20 0.01908 0.00212 0.00798
Au21 -0.00005 -0.00009 0.00002
Au22 0.00012 -0.00405 -0.00344
Au23 0.00065 0.00078 0.00012
Au24 0.00020 -0.00008 0.00008
Au25 0.00011 0.00030 -0.00020
Au26 -0.00152 0.00173 0.00039
Au27 0.00023 0.00036 -0.00021
Au28 -0.00001 0.00005 0.00012
Au29 -0.00021 -0.00013 0.00034
Au30 0.00033 0.00010 -0.00016
Au31 -0.00066 -0.00065 0.00002
Au32 -0.00024 0.00070 -0.00057
Au33 0.00016 0.00029 -0.00012
Au34 -0.00006 -0.00030 -0.00046
Au35 0.00003 0.00019 -0.00003
Au36 0.00620 0.02927 -0.01127
Hg1 -0.00001 -0.00009 0.00002
Hg2 0.00048 0.00055 0.00010
Hg3 0.00055 0.00050 0.00016
Tl1 0.00016 0.00055 -0.00084
Tl2 0.00085 -0.00038 -0.00042

Zn1 moved by -0.00259 -0.01477 0.00006; energy -606824.875788
Na1 -0.00060 0.00012 0.00025
Na2 -0.00047 -0.00046 0.00007
Na3 -0.00004 0.00032 0.00038
Na4 -0.00030 -0.00131 0.00006
Zn1 0.01702 0.06608 -0.00370
Zn2 0.00072 -0.00127 -0.00036
Zn3 0.00330 -0.00057 0.00297
Zn4 0.00025 -0.00204 -0.00285
Zn5 -0.00001 0.00004 -0.00008
Zn6 0.00011 -0.00008 -0.00057
Zn7 0.00336 -0.00057 0.00272
Zn8 -0.00008 -0.00021 -0.00042
Zn9 -0.00008 0.00000 -0.00021
Zn10 0.00048 -0.00011 -0.00062
Zn11 -0.00008 -0.00004 -0.00011
Zn12 0.00011 0.00006 -0.00002
Ag1 -0.00162 0.00012 0.00104
Ag2 -0.00003 -0.00039 0.00048
Ag3 0.00014 -0.00007 0.00012
Au1 -0.00240 0.00134 0.01366
Au2 0.00036 -0.00009 -0.00003
Au3 -0.00007 -0.00087 -0.00045
Au4 0.00039 -0.00016 0.00009
Au5 -0.00201 -0.02167 0.00297
Au6 0.00988 -0.00284 -0.00477
Au7 0.00018 -0.00033 -0.00044
Au8 -0.00004 -0.00007 -0.00013
Au9 -0.01200 -0.00216 -0.00855
Au10 0.00046 -0.00025 0.00019
Au11 0.00003 -0.00044 -0.00008
Au12 -0.00005 0.00008 0.00028
Au13 0.00037 0.00025 -0.00006
Au14 -0.00009 0.00015 -0.00053
Au15 0.00111 -0.00505 -0.00723
Au16 0.00649 0.00236 -0.00196
Au17 0.00006 -0.00011 0.00001
Au18 0.00007 -0.00014 0.00004
Au19 -0.00010 0.00015 0.00047
Au20 -0.01828 -0.00180 -0.00815
Au21 0.00030 -0.00024 -0.00033
Au22 -0.00007 0.00394 0.00378
Au23 -0.00045 -0.00121 0.00012
Au24 0.00019 0.00002 -0.00023
Au25 0.00000 -0.00022 0.00012
Au26 0.00138 -0.00207 -0.00007
Au27 0.00006 -0.00008 -0.00003
Au28 0.00016 -0.00004 -0.00010
Au29 -0.00050 -0.00029 0.00006
Au30 -0.00002 0.00036 -0.00012
Au31 0.00026 0.00107 0.00086
Au32 0.00013 -0.00051 -0.00007
Au33 -0.00012 -0.00010 -0.00026
Au34 -0.00047 0.00044 0.00093
Au35 -0.00034 -0.00011 0.00026
Au36 -0.00566 -0.02684 0.01029
Hg1 0.00004 -0.00018 0.00016
Hg2 -0.00044 -0.00048 -0.00061
Hg3 -0.00062 -0.00063 0.00017
Tl1 -0.00017 -0.00113 0.00063
Tl2 -0.00021 0.00034 0.00000

Zn1 moved by 0.00409 0.00078 0.01441; energy -606824.875733
Na1 -0.00039 0.00012 -0.00019
Na2 0.00018 0.00019 0.00063
Na3 -0.00029 0.00013 0.00103
Na4 0.00009 0.00024 -0.00004
Zn1 -0.01984 -0.00167 -0.07327
Zn2 -0.00001 0.00017 -0.00021
Zn3 0.00388 -0.00393 0.00252
Zn4 -0.00018 0.00282 0.00147
Zn5 -0.00009 -0.00006 0.00003
Zn6 0.00056 0.00028 0.00133
Zn7 0.00406 -0.00473 0.00277
Zn8 -0.00021 0.00004 0.00102
Zn9 -0.00015 0.00017 -0.00026
Zn10 0.00011 0.00036 0.00008
Zn11 -0.00002 0.00017 0.00028
Zn12 0.00017 -0.00002 0.00007
Ag1 -0.00092 -0.00022 -0.00013
Ag2 -0.00014 -0.00042 0.00056
Ag3 0.00025 0.00005 0.00021
Au1 -0.00906 -0.01030 0.03017
Au2 0.00006 0.00001 0.00020
Au3 -0.00013 -0.00071 -0.00005
Au4 0.00069 -0.00024 0.00046
Au5 -0.00146 -0.00153 -0.00367
Au6 -0.00528 0.00260 -0.00277
Au7 0.00059 -0.00019 -0.00043
Au8 0.00001 0.00029 -0.00011
Au9 0.01350 0.00885 0.00678
Au10 0.00039 -0.00018 0.00035
Au11 -0.00030 -0.00029 0.00028
Au12 0.00002 -0.00012 0.00011
Au13 0.00033 0.00027 -0.00003
Au14 0.00120 -0.00001 0.00238
Au15 -0.00107 0.00784 0.00559
Au16 -0.00407 0.00028 -0.00495
Au17 0.00027 -0.00016 0.00002
Au18 0.00008 -0.00011 0.00038
Au19 -0.00080 -0.00035 -0.00007
Au20 0.02213 0.00896 0.00543
Au21 0.00020 -0.00009 -0.00010
Au22 -0.00353 -0.00164 0.02203
Au23 0.00053 -0.00021 0.00015
Au24 0.00029 -0.00026 0.00040
Au25 -0.00005 -0.00008 0.00020
Au26 -0.00031 -0.00004 -0.00040
Au27 0.00017 0.00018 0.00021
Au28 0.00012 0.00019 0.00013
Au29 -0.00030 0.00001 0.00033
Au30 0.00014 0.00037 -0.00014
Au31 -0.00007 0.00061 0.00056
Au32 0.00011 -0.00012 0.00003
Au33 0.00006 0.00023 0.00004
Au34 -0.00012 -0.00031 -0.00029
Au35 -0.00007 -0.00039 0.00003
Au36 -0.00267 -0.00599 -0.00234
Hg1 -0.00013 -0.00006 0.00075
Hg2 0.00045 0.00027 0.00028
Hg3 0.00021 0.00016 0.00039
Tl1 -0.00021 -0.00104 0.00015
Tl2 0.00101 -0.00037 -0.00035

Zn1 moved by -0.00409 -0.00078 -0.01441; energy -606824.875732
Na1 0.00010 0.00033 0.00029
Na2 -0.00066 -0.00040 -0.00006
Na3 0.00029 0.00046 -0.00052
Na4 0.00006 -0.00012 0.00009
Zn1 0.01966 0.00147 0.07299
Zn2 0.00004 -0.00024 0.00023
Zn3 -0.00380 0.00359 -0.00211
Zn4 0.00056 -0.00262 -0.00174
Zn5 0.00017 0.00012 0.00006
Zn6 -0.00051 -0.00062 -0.00127
Zn7 -0.00415 0.00469 -0.00286
Zn8 -0.00005 -0.00048 -0.00119
Zn9 -0.00002 -0.00011 -0.00028
Zn10 0.00036 -0.00011 -0.00064
Zn11 -0.00012 0.00000 -0.00006
Zn12 -0.00008 0.00014 -0.00002
Ag1 0.00065 0.00048 0.00030
Ag2 0.00011 0.00031 -0.00067
Ag3 0.00016 0.00007 0.00010
Au1 0.00852 0.01001 -0.02834
Au2 0.00009 -0.00041 -0.00022
Au3 -0.00014 0.00031 -0.00018
Au4 -0.00017 0.00012 -0.00034
Au5 0.00149 0.00233 0.00358
Au6 0.00474 -0.00250 0.00279
Au7 -0.00017 -0.00019 0.00057
Au8 -0.00010 -0.00002 0.00008
Au9 -0.01554 -0.00905 -0.00734
Au10 0.00025 -0.00020 -0.00003
Au11 0.00026 -0.00057 -0.00065
Au12 0.00008 0.00028 0.00003
Au13 0.00024 0.00026 -0.00018
Au14 -0.00141 -0.00043 -0.00238
Au15 0.00108 -0.00739 -0.00508
Au16 0.00372 -0.00014 0.00486
Au17 0.00005 0.00002 -0.00012
Au18 -0.00001 0.00042 -0.00048
Au19 0.00028 0.00016 0.00032
Au20 -0.02092 -0.00821 -0.00574
Au21 0.00004 -0.00024 -0.00022
Au22 0.00397 0.00181 -0.02350
Au23 -0.00034 -0.00023 0.00009
Au24 0.00010 0.00019 -0.00055
Au25 0.00015 0.00016 -0.00028
Au26 0.00020 -0.00033 0.00071
Au27 0.00012 0.00010 -0.00045
Au28 0.00003 -0.00019 -0.00011
Au29 -0.00042 -0.00042 0.00006
Au30 0.00016 0.00010 -0.00014
Au31 -0.00034 -0.00020 0.00034
Au32 -0.00021 0.00029 -0.00066
Au33 -0.00002 -0.00002 -0.00042
Au34 -0.00041 0.00045 0.00075
Au35 -0.00024 0.00047 0.00019
Au36 0.00274 0.00624 0.00227
Hg1 0.00016 -0.00021 -0.00058
Hg2 -0.00041 -0.00019 -0.00080
Hg3 -0.00026 -0.00028 -0.00006
Tl1 0.00020 0.00044 -0.00036
Tl2 -0.00036 0.00032 -0.00006

Zn2 moved by 0.01500 -0.00009 0.00013; energy -606824.875662
Na1 0.00112 0.00039 -0.00003
Na2 0.00014 0.00042 -0.00002
Na3 -0.00002 0.00027 0.00029
Na4 0.00065 0.00043 -0.00062
Zn1 -0.00041 -0.00086 0.00001
Zn2 -0.08311 -0.00135 0.00288
Zn3 -0.00121 0.00001 0.00009
Zn4 0.00223 -0.00334 0.00380
Zn5 0.00051 -0.00026 -0.00018
Zn6 -0.00005 -0.00007 -0.00005
Zn7 -0.00001 -0.00023 0.00019
Zn8 0.00007 -0.00016 -0.00013
Zn9 -0.00020 -0.00002 0.00048
Zn10 0.00020 0.00020 -0.00037
Zn11 -0.00011 -0.00004 0.00012
Zn12 0.00207 -0.00374 0.00355
Ag1 -0.00005 0.00017 0.00014
Ag2 0.00012 0.00033 0.00020
Ag3 0.00042 -0.00001 -0.00005
Au1 0.00028 0.00023 0.00047
Au2 -0.00242 0.00324 -0.00965
Au3 0.00008 -0.00003 -0.00009
Au4 0.00033 -0.00008 -0.00002
Au5 0.01632 -0.01331 -0.00929
Au6 -0.00366 0.00254 -0.00071
Au7 0.00028 -0.00014 0.00018
Au8 0.00021 0.00016 0.00009
Au9 -0.00027 -0.00007 -0.00009
Au10 0.01590 0.00979 0.01254
Au11 0.00006 -0.00037 -0.00020
Au12 0.00049 0.00001 -0.00030
Au13 0.00017 -0.00086 0.00000
Au14 -0.00005 -0.00020 -0.00015
Au15 0.00003 -0.00012 0.00032
Au16 -0.00003 0.00006 -0.00001
Au17 0.00015 -0.00017 -0.00006
Au18 0.00025 0.00008 -0.00016
Au19 -0.00010 0.00001 0.00007
Au20 0.00020 0.00047 -0.00028
Au21 0.00009 -0.00015 -0.00017
Au22 0.00011 -0.00012 0.00007
Au23 -0.00250 0.00678 -0.00278
Au24 0.00043 -0.00040 -0.00035
Au25 -0.00004 0.00017 0.00092
Au26 0.00047 -0.00066 0.00051
Au27 0.02753 -0.01176 -0.01036
Au28 -0.00254 -0.00068 -0.00007
Au29 -0.00023 -0.00006 0.00002
Au30 0.00034 0.00032 -0.00017
Au31 0.02597 0.01171 0.01280
Au32 -0.00107 0.00015 0.00004
Au33 -0.00370 0.00077 -0.00330
Au34 -0.00025 0.00007 0.00032
Au35 0.00018 -0.00023 0.00059
Au36 0.00056 0.00038 -0.00012
Hg1 0.00009 0.00013 0.00000
Hg2 -0.00002 0.00030 -0.00047
Hg3 0.00285 -0.00030 0.00057
Tl1 0.00027 -0.00038 -0.00070
Tl2 0.00088 0.00059 -0.00029

Zn2 moved by -0.01500 0.00009 -0.00013; energy -606824.875692
Na1 -0.00140 0.00006 0.00015
Na2 -0.00060 -0.00061 0.00059
Na3 0.00001 0.00031 0.00024
Na4 -0.00052 -0.00034 0.00070
Zn1 0.00016 0.00044 -0.00016
Zn2 0.08318 0.00144 -0.00239
Zn3 0.00118 -0.00025 0.00026
Zn4 -0.00188 0.00369 -0.00417
Zn5 -0.00045 0.00031 0.00025
Zn6 0.00011 -0.00027 0.00014
Zn7 0.00007 0.00003 -0.00020
Zn8 -0.00034 -0.00028 -0.00005
Zn9 0.00002 0.00007 -0.00099
Zn10 0.00027 0.00005 -0.00019
Zn11 -0.00003 0.00021 0.00010
Zn12 -0.00196 0.00377 -0.00340
Ag1 -0.00021 0.00010 0.00002
Ag2 -0.00014 -0.00046 -0.00033
Ag3 -0.00001 0.00013 0.00036
Au1 -0.00017 0.00018 -0.00039
Au2 0.00245 -0.00362 0.00966
Au3 -0.00035 -0.00035 -0.00012
Au4 0.00018 -0.00002 0.00013
Au5 -0.01728 0.01490 0.00982
Au6 0.00311 -0.00256 0.00062
Au7 0.00013 -0.00023 -0.00008
Au8 -0.00030 0.00011 -0.00014
Au9 -0.00092 0.00036 -0.00016
Au10 -0.01435 -0.00956 -0.01148
Au11 -0.00010 -0.00048 -0.00017
Au12 -0.00039 0.00016 0.00045
Au13 0.00039 0.00139 -0.00021
Au14 -0.00018 -0.00024 0.00010
Au15 0.00004 0.00022 -0.00004
Au16 -0.00050 0.00015 0.00001
Au17 0.00017 0.00003 -0.00003
Au18 -0.00017 0.00022 0.00008
Au19 -0.00043 -0.00021 0.00017
Au20 0.00005 -0.00013 -0.00014
Au21 0.00016 -0.00018 -0.00016
Au22 -0.00005 0.00007 0.00019
Au23 0.00278 -0.00713 0.00301
Au24 -0.00004 0.00034 0.00020
Au25 0.00015 -0.00010 -0.00102
Au26 -0.00057 0.00030 -0.00019
Au27 -0.02539 0.01122 0.00937
Au28 0.00269 0.00073 0.00013
Au29 -0.00048 -0.00035 0.00037
Au30 -0.00003 0.00014 -0.00010
Au31 -0.02812 -0.01219 -0.01283
Au32 0.00096 0.00000 -0.00068
Au33 0.00377 -0.00057 0.00277
Au34 -0.00027 0.00006 0.00013
Au35 -0.00051 0.00032 -0.00037
Au36 -0.00051 -0.00010 -0.00005
Hg1 -0.00006 -0.00040 0.00018
Hg2 0.00005 -0.00023 -0.00006
Hg3 -0.00290 0.00019 -0.00024
Tl1 -0.00027 -0.00020 0.00049
Tl2 -0.00023 -0.00062 -0.00013

Zn2 moved by 0.00259 0.01477 -0.00006; energy -606824.875781
Na1 0.00006 0.00056 0.00024
Na2 0.00021 -0.00004 0.00014
Na3 -0.00002 0.00031 0.00030
Na4 0.00072 -0.00006 -0.00044
Zn1 -0.00093 0.00103 0.00029
Zn2 -0.01585 -0.06624 0.00713
Zn3 -0.00004 0.00219 0.00320
Zn4 -0.00333 0.00049 -0.00320
Zn5 -0.00027 0.00029 0.00045
Zn6 0.00000 -0.00019 -0.00003
Zn7 -0.00007 -0.00021 0.00003
Zn8 -0.00005 -0.00001 0.00014
Zn9 -0.00020 -0.00007 0.00036
Zn10 0.00027 0.00014 -0.00017
Zn11 -0.00016 0.00012 0.00047
Zn12 -0.00318 0.00074 -0.00258
Ag1 -0.00014 0.00048 0.00053
Ag2 0.00020 0.00050 0.00020
Ag3 0.00018 0.00023 0.00000
Au1 -0.00021 0.00010 0.00003
Au2 0.00271 -0.00191 -0.01285
Au3 -0.00026 0.00002 -0.00014
Au4 0.00023 0.00038 0.00025
Au5 -0.01062 0.00322 0.00439
Au6 0.00207 0.02196 -0.00419
Au7 0.00017 -0.00004 0.00026
Au8 0.00002 0.00029 0.00024
Au9 -0.00071 0.00019 -0.00026
Au10 0.01173 0.00142 0.00778
Au11 0.00002 -0.00037 -0.00038
Au12 0.00007 0.00006 0.00000
Au13 -0.00083 0.00190 0.00022
Au14 -0.00001 0.00017 -0.00027
Au15 -0.00009 0.00009 0.00018
Au16 -0.00022 0.00032 -0.00004
Au17 0.00032 -0.00010 -0.00003
Au18 0.00025 0.00024 -0.00013
Au19 -0.00049 0.00038 -0.00012
Au20 -0.00013 -0.00018 -0.00052
Au21 0.00033 -0.00036 -0.00072
Au22 -0.00019 0.00027 0.00026
Au23 0.00581 0.02884 -0.01031
Au24 0.00040 0.00001 -0.00027
Au25 0.00019 -0.00019 0.00052
Au26 -0.00015 -0.00004 0.00005
Au27 -0.00564 -0.00171 0.00153
Au28 -0.00090 0.00416 0.00665
Au29 -0.00043 -0.00004 0.00016
Au30 0.00025 0.00046 -0.00011
Au31 0.01656 0.00175 0.00753
Au32 0.00001 -0.00017 -0.00048
Au33 0.00023 -0.00398 -0.00521
Au34 -0.00037 0.00016 0.00038
Au35 -0.00008 0.00013 0.00022
Au36 0.00059 0.00106 -0.00011
Hg1 0.00025 0.00068 -0.00047
Hg2 0.00009 0.00042 -0.00112
Hg3 0.00043 -0.00016 0.00017
Tl1 0.00024 -0.00030 -0.00005
Tl2 0.00095 0.00060 -0.00005

Zn2 moved by -0.00259 -0.01477 0.00006; energy -606824.875794
Na1 -0.00034 -0.00012 -0.00013
Na2 -0.00067 -0.00017 0.00043
Na3 0.00001 0.00027 0.00023
Na4 -0.00059 0.00017 0.00050
Zn1 0.00064 -0.00144 -0.00043
Zn2 0.01654 0.06684 -0.00724
Zn3 0.00001 -0.00240 -0.00278
Zn4 0.00364 -0.00025 0.00289
Zn5 0.00035 -0.00023 -0.00037
Zn6 0.00006 -0.00014 0.00013
Zn7 0.00012 0.00002 -0.00004
Zn8 -0.00021 -0.00044 -0.00031
Zn9 0.00002 0.00013 -0.00089
Zn10 0.00020 0.00011 -0.00039
Zn11 0.00003 0.00005 -0.00026
Zn12 0.00332 -0.00059 0.00267
Ag1 -0.00012 -0.00020 -0.00038
Ag2 -0.00023 -0.00063 -0.00032
Ag3 0.00022 -0.00011 0.00032
Au1 0.00033 0.00030 0.00005
Au2 -0.00253 0.00138 0.01268
Au3 -0.00001 -0.00041 -0.00006
Au4 0.00027 -0.00047 -0.00015
Au5 0.01037 -0.00254 -0.00436
Au6 -0.00241 -0.02017 0.00375
Au7 0.00024 -0.00034 -0.00016
Au8 -0.00010 -0.00002 -0.00029
Au9 -0.00047 0.00009 0.00002
Au10 -0.01065 -0.00180 -0.00719
Au11 -0.00005 -0.00050 0.00002
Au12 0.00004 0.00010 0.00015
Au13 0.00142 -0.00138 -0.00044
Au14 -0.00022 -0.00061 0.00022
Au15 0.00016 0.00001 0.00010
Au16 -0.00031 -0.00011 0.00004
Au17 0.00001 -0.00004 -0.00006
Au18 -0.00018 0.00006 0.00005
Au19 -0.00003 -0.00060 0.00037
Au20 0.00037 0.00051 0.00012
Au21 -0.00008 0.00003 0.00040
Au22 0.00024 -0.00030 -0.00001
Au23 -0.00610 -0.03158 0.01137
Au24 -0.00002 -0.00007 0.00012
Au25 -0.00008 0.00027 -0.00060
Au26 0.00004 -0.00031 0.00026
Au27 0.00587 0.00211 -0.00176
Au28 0.00109 -0.00434 -0.00692
Au29 -0.00028 -0.00037 0.00023
Au30 0.00006 0.00001 -0.00017
Au31 -0.01748 -0.00132 -0.00685
Au32 -0.00013 0.00033 -0.00016
Au33 -0.00018 0.00425 0.00471
Au34 -0.00015 -0.00002 0.00007
Au35 -0.00023 -0.00004 0.00001
Au36 -0.00055 -0.00079 -0.00006
Hg1 -0.00022 -0.00095 0.00064
Hg2 -0.00006 -0.00036 0.00062
Hg3 -0.00048 0.00004 0.00016
Tl1 -0.00024 -0.00028 -0.00017
Tl2 -0.00028 -0.00064 -0.00037

Zn2 moved by 0.00409 0.00078 0.01441; energy -606824.875703
Na1 0.00036 0.00054 0.00049
Na2 -0.00056 -0.00023 0.00004
Na3 0.00001 0.00031 0.00026
Na4 -0.00029 -0.00005 -0.00017
Zn1 -0.00016 0.00002 -0.00029
Zn2 -0.01957 0.00200 -0.07768
Zn3 -0.00039 0.00296 0.00173
Zn4 0.00433 -0.00401 0.00267
Zn5 -0.00014 0.00046 0.00040
Zn6 -0.00011 0.00000 0.00012
Zn7 0.00009 -0.00017 0.00019
Zn8 -0.00016 -0.00006 -0.00002
Zn9 0.00069 0.00046 0.00095
Zn10 0.00017 0.00002 -0.00017
Zn11 -0.00016 0.00037 0.00134
Zn12 0.00403 -0.00438 0.00222
Ag1 -0.00011 0.00021 0.00036
Ag2 0.00027 0.00026 0.00041
Ag3 0.00021 0.00018 -0.00025
Au1 0.00002 0.00052 0.00031
Au2 -0.00880 -0.00945 0.02758
Au3 0.00045 -0.00043 0.00049
Au4 0.00044 -0.00009 0.00038
Au5 -0.00447 0.00235 -0.00331
Au6 -0.00176 -0.00276 -0.00316
Au7 0.00028 -0.00020 0.00000
Au8 0.00017 0.00017 -0.00041
Au9 -0.00047 0.00013 0.00005
Au10 0.01639 0.00839 0.00677
Au11 -0.00007 -0.00049 0.00005
Au12 -0.00037 0.00019 0.00061
Au13 0.00000 0.00044 -0.00058
Au14 -0.00033 -0.00043 0.00027
Au15 0.00011 0.00004 0.00034
Au16 -0.00027 0.00013 0.00028
Au17 0.00022 -0.00002 -0.00001
Au18 0.00005 0.00025 0.00013
Au19 -0.00009 -0.00014 0.00036
Au20 0.00017 0.00034 -0.00004
Au21 0.00007 -0.00059 -0.00047
Au22 0.00004 -0.00004 0.00028
Au23 -0.00268 -0.00681 -0.00301
Au24 0.00042 -0.00047 -0.00019
Au25 0.00119 0.00033 0.00220
Au26 0.00016 -0.00019 0.00029
Au27 -0.00360 0.00053 -0.00427
Au28 -0.00064 0.00659 0.00431
Au29 -0.00006 -0.00025 0.00051
Au30 0.00032 0.00018 0.00009
Au31 0.01940 0.00780 0.00558
Au32 -0.00049 -0.00003 -0.00054
Au33 -0.00500 -0.00329 0.03078
Au34 -0.00027 0.00008 0.00026
Au35 0.00008 -0.00029 0.00064
Au36 0.00030 0.00016 0.00000
Hg1 -0.00003 -0.00077 0.00034
Hg2 -0.00011 -0.00061 0.00039
Hg3 0.00065 -0.00031 0.00016
Tl1 -0.00037 0.00002 0.00027
Tl2 0.00041 0.00014 -0.00028

Zn2 moved by -0.00409 -0.00078 -0.01441; energy -606824.875702
Na1 -0.00063 -0.00009 -0.00038
Na2 0.00010 0.00002 0.00053
Na3 -0.00002 0.00027 0.00027
Na4 0.00044 0.00016 0.00022
Zn1 -0.00009 -0.00045 0.00015
Zn2 0.01945 -0.00227 0.07738
Zn3 0.00035 -0.00313 -0.00136
Zn4 -0.00409 0.00440 -0.00299
Zn5 0.00022 -0.00041 -0.00032
Zn6 0.00017 -0.00034 -0.00002
Zn7 -0.00004 -0.00003 -0.00020
Zn8 -0.00010 -0.00039 -0.00016
Zn9 -0.00084 -0.00040 -0.00145
Zn10 0.00030 0.00023 -0.00039
Zn11 0.00003 -0.00020 -0.00114
Zn12 -0.00383 0.00437 -0.00212
Ag1 -0.00015 0.00006 -0.00020
Ag2 -0.00030 -0.00039 -0.00052
Ag3 0.00019 -0.00006 0.00057
Au1 0.00009 -0.00012 -0.00024
Au2 0.00962 0.00969 -0.02934
Au3 -0.00073 0.00006 -0.00071
Au4 0.00007 0.00001 -0.00025
Au5 0.00455 -0.00169 0.00314
Au6 0.00123 0.00275 0.00311
Au7 0.00013 -0.00017 0.00010
Au8 -0.00025 0.00010 0.00034
Au9 -0.00071 0.00014 -0.00029
Au10 -0.01487 -0.00832 -0.00614
Au11 0.00004 -0.00037 -0.00042
Au12 0.00047 -0.00003 -0.00046
Au13 0.00057 0.00011 0.00037
Au14 0.00009 -0.00001 -0.00033
Au15 -0.00004 0.00006 -0.00006
Au16 -0.00026 0.00008 -0.00028
Au17 0.00011 -0.00012 -0.00008
Au18 0.00003 0.00005 -0.00020
Au19 -0.00044 -0.00005 -0.00012
Au20 0.00007 0.00000 -0.00038
Au21 0.00019 0.00024 0.00015
Au22 0.00002 -0.00002 -0.00003
Au23 0.00286 0.00643 0.00314
Au24 -0.00004 0.00041 0.00005
Au25 -0.00110 -0.00027 -0.00233
Au26 -0.00028 -0.00016 0.00001
Au27 0.00375 -0.00019 0.00410
Au28 0.00083 -0.00688 -0.00449
Au29 -0.00064 -0.00017 -0.00010
Au30 -0.00001 0.00028 -0.00036
Au31 -0.02072 -0.00778 -0.00480
Au32 0.00038 0.00019 -0.00009
Au33 0.00465 0.00322 -0.02895
Au34 -0.00025 0.00005 0.00019
Au35 -0.00040 0.00038 -0.00040
Au36 -0.00025 0.00013 -0.00017
Hg1 0.00006 0.00051 -0.00017
Hg2 0.00014 0.00067 -0.00091
Hg3 -0.00070 0.00020 0.00017
Tl1 0.00035 -0.00059 -0.00048
Tl2 0.00023 -0.00019 -0.00014

Zn3 moved by 0.01500 -0.00009 0.00013; energy -606824.875740
Na1 0.00109 0.00037 0.00018
Na2 -0.00009 -0.00008 0.00004
Na3 0.00012 0.00051 0.00045
Na4 0.00024 0.00028 -0.00005
Zn1 0.00181 -0.00386 0.00356
Zn2 -0.00117 0.00017 -0.00004
Zn3 -0.07460 0.00076 0.00520
Zn4 -0.00001 0.00001 0.00075
Zn5 0.00013 0.00003 0.00009
Zn6 -0.00007 -0.00025 0.00002
Zn7 -0.00004 0.00001 -0.00011
Zn8 0.00045 -0.00051 -0.00043
Zn9 0.00207 -0.00341 0.00345
Zn10 0.00022 0.00002 -0.00020
Zn11 -0.00012 0.00021 -0.00003
Zn12 -0.00033 -0.00075 0.00011
Ag1 -0.00004 0.00014 0.00005
Ag2 0.00002 -0.00014 -0.00003
Ag3 0.00034 0.00010 0.00014
Au1 0.02500 -0.01134 -0.00929
Au2 0.00009 -0.00031 -0.00011
Au3 -0.00028 -0.00018 0.00122
Au4 -0.00223 0.00268 -0.00711
Au5 0.01188 0.00825 0.00912
Au6 -0.00383 0.00057 -0.00205
Au7 0.00058 -0.00019 0.00004
Au8 0.00044 -0.00017 0.00052
Au9 -0.00009 -0.00027 0.00012
Au10 0.01581 -0.01297 -0.00874
Au11 -0.00134 -0.00044 0.00027
Au12 0.00006 0.00009 -0.00006
Au13 0.00038 0.00059 -0.00007
Au14 -0.00243 -0.00101 -0.00063
Au15 -0.00003 -0.00119 0.00022
Au16 0.00033 -0.00048 0.00044
Au17 0.00034 -0.00004 -0.00023
Au18 0.00007 0.00023 -0.00003
Au19 0.00029 0.00000 0.00007
Au20 -0.00269 0.00518 -0.00239
Au21 0.00044 -0.00014 -0.00014
Au22 0.00008 -0.00006 -0.00025
Au23 0.00007 -0.00008 0.00013
Au24 0.02325 0.01035 0.01161
Au25 0.00017 0.00022 -0.00038
Au26 0.00017 -0.00048 0.00034
Au27 -0.00006 0.00026 0.00011
Au28 -0.00006 -0.00003 -0.00015
Au29 -0.00030 -0.00010 -0.00001
Au30 0.00076 -0.00022 0.00037
Au31 -0.00025 0.00030 0.00048
Au32 0.00013 0.00007 -0.00020
Au33 -0.00313 0.00198 -0.00048
Au34 -0.00010 0.00037 0.00019
Au35 -0.00008 0.00009 0.00029
Au36 0.00014 0.00025 -0.00007
Hg1 0.00022 -0.00023 -0.00006
Hg2 0.00004 0.00025 -0.00023
Hg3 -0.00043 0.00012 -0.00020
Tl1 0.00273 0.00235 -0.00199
Tl2 0.00385 0.00219 -0.00383

Zn3 moved by -0.01500 0.00009 -0.00013; energy -606824.875741
Na1 -0.00137 0.00007 -0.00008
Na2 -0.00037 -0.00013 0.00053
Na3 -0.00013 0.00008 0.00009
Na4 -0.00010 -0.00018 0.00010
Zn1 -0.00210 0.00353 -0.00381
Zn2 0.00121 -0.00022 0.00008
Zn3 0.07476 -0.00119 -0.00525
Zn4 0.00039 0.00025 -0.00102
Zn5 -0.00005 0.00002 -0.00001
Zn6 0.00014 -0.00008 0.00007
Zn7 0.00010 -0.00021 0.00009
Zn8 -0.00071 0.00007 0.00026
Zn9 -0.00221 0.00336 -0.00387
Zn10 0.00025 0.00023 -0.00036
Zn11 -0.00001 -0.00004 0.00024
Zn12 0.00041 0.00086 -0.00006
Ag1 -0.00022 0.00013 0.00011
Ag2 -0.00005 0.00002 -0.00008
Ag3 0.00007 0.00002 0.00017
Au1 -0.02675 0.01257 0.01006
Au2 0.00006 -0.00010 0.00010
Au3 0.00000 -0.00020 -0.00143
Au4 0.00285 -0.00278 0.00717
Au5 -0.01261 -0.00805 -0.00980
Au6 0.00327 -0.00050 0.00206
Au7 -0.00016 -0.00019 0.00006
Au8 -0.00051 0.00043 -0.00054
Au9 -0.00110 0.00055 -0.00037
Au10 -0.01427 0.01177 0.00852
Au11 0.00131 -0.00039 -0.00061
Au12 0.00005 0.00008 0.00022
Au13 0.00018 -0.00005 -0.00014
Au14 0.00220 0.00052 0.00053
Au15 0.00011 0.00130 0.00006
Au16 -0.00089 0.00072 -0.00045
Au17 -0.00001 -0.00010 0.00013
Au18 0.00001 0.00007 -0.00005
Au19 -0.00082 -0.00019 0.00016
Au20 0.00285 -0.00491 0.00197
Au21 -0.00019 -0.00019 -0.00017
Au22 -0.00002 0.00000 0.00051
Au23 0.00012 -0.00035 0.00010
Au24 -0.02138 -0.00967 -0.01092
Au25 -0.00007 -0.00015 0.00029
Au26 -0.00028 0.00014 -0.00003
Au27 0.00035 0.00001 -0.00036
Au28 0.00021 0.00004 0.00017
Au29 -0.00042 -0.00031 0.00040
Au30 -0.00044 0.00068 -0.00065
Au31 -0.00016 0.00009 0.00042
Au32 -0.00023 0.00010 -0.00043
Au33 0.00319 -0.00171 0.00010
Au34 -0.00042 -0.00024 0.00027
Au35 -0.00023 0.00000 -0.00004
Au36 -0.00009 0.00004 -0.00010
Hg1 -0.00019 -0.00003 0.00023
Hg2 -0.00001 -0.00019 -0.00029
Hg3 0.00038 -0.00024 0.00051
Tl1 -0.00277 -0.00297 0.00181
Tl2 -0.00316 -0.00219 0.00336

Zn3 moved by 0.00259 0.01477 -0.00006; energy -606824.875826
Na1 -0.00013 -0.00005 -0.00018
Na2 -0.00016 -0.00015 0.00037
Na3 0.00019 0.00060 0.00053
Na4 0.00035 0.00031 0.00002
Zn1 -0.00322 0.00021 -0.00242
Zn2 -0.00007 0.00227 0.00293
Zn3 -0.01266 -0.06081 0.00623
Zn4 0.00005 0.00011 0.00051
Zn5 0.00013 0.00022 0.00018
Zn6 -0.00008 -0.00020 0.00034
Zn7 0.00012 -0.00008 0.00003
Zn8 -0.00034 -0.00005 0.00022
Zn9 -0.00350 0.00055 -0.00309
Zn10 0.00013 0.00011 -0.00027
Zn11 0.00002 0.00007 0.00008
Zn12 -0.00082 0.00147 0.00053
Ag1 -0.00003 0.00043 -0.00034
Ag2 -0.00003 0.00000 0.00004
Ag3 0.00048 0.00057 -0.00011
Au1 -0.00615 -0.00115 0.00191
Au2 0.00010 0.00014 0.00027
Au3 -0.00008 -0.00056 0.00053
Au4 0.00231 -0.00095 -0.01178
Au5 0.00920 0.00185 0.00573
Au6 -0.00019 -0.00385 -0.00312
Au7 0.00027 -0.00014 0.00013
Au8 0.00039 0.00007 -0.00010
Au9 -0.00028 -0.00013 -0.00014
Au10 -0.00985 0.00303 0.00469
Au11 -0.00018 -0.00080 -0.00042
Au12 0.00006 0.00015 0.00002
Au13 0.00015 0.00027 -0.00001
Au14 -0.00122 0.00432 0.00749
Au15 -0.00124 0.00171 0.00045
Au16 -0.00027 0.00012 -0.00003
Au17 0.00013 0.00000 -0.00006
Au18 0.00015 -0.00023 -0.00068
Au19 0.00026 0.00070 0.00004
Au20 0.00444 0.02771 -0.01009
Au21 0.00017 0.00000 -0.00015
Au22 -0.00012 0.00014 0.00000
Au23 -0.00030 -0.00083 0.00026
Au24 0.01463 0.00114 0.00650
Au25 -0.00009 0.00031 -0.00024
Au26 -0.00018 0.00007 0.00013
Au27 -0.00027 0.00002 -0.00009
Au28 0.00015 0.00020 -0.00021
Au29 -0.00068 0.00015 0.00003
Au30 0.00025 0.00040 -0.00025
Au31 -0.00008 0.00035 0.00053
Au32 0.00007 0.00011 -0.00029
Au33 0.00229 0.01806 -0.00331
Au34 -0.00028 0.00025 0.00017
Au35 -0.00038 0.00022 0.00046
Au36 -0.00026 0.00069 -0.00041
Hg1 0.00006 0.00001 0.00002
Hg2 0.00030 0.00076 0.00025
Hg3 0.00015 -0.00007 -0.00013
Tl1 0.00281 0.00050 -0.00143
Tl2 0.00332 -0.00029 -0.00224

Zn3 moved by -0.00259 -0.01477 0.00006; energy -606824.875849
Na1 -0.00015 0.00049 0.00029
Na2 -0.00031 -0.00006 0.00020
Na3 -0.00019 -0.00002 0.00000
Na4 -0.00022 -0.00021 0.00003
Zn1 0.00290 -0.00065 0.00224
Zn2 0.00011 -0.00235 -0.00297
Zn3 0.01207 0.05995 -0.00584
Zn4 0.00032 0.00015 -0.00077
Zn5 -0.00005 -0.00016 -0.00010
Zn6 0.00014 -0.00014 -0.00023
Zn7 -0.00006 -0.00011 -0.00005
Zn8 0.00007 -0.00040 -0.00040
Zn9 0.00339 -0.00048 0.00260
Zn10 0.00034 0.00014 -0.00029
Zn11 -0.00014 0.00010 0.00014
Zn12 0.00093 -0.00136 -0.00049
Ag1 -0.00023 -0.00017 0.00049
Ag2 0.00000 -0.00012 -0.00015
Ag3 -0.00007 -0.00045 0.00043
Au1 0.00632 0.00143 -0.00186
Au2 0.00005 -0.00054 -0.00027
Au3 -0.00020 0.00017 -0.00075
Au4 -0.00183 0.00097 0.01207
Au5 -0.00953 -0.00115 -0.00604
Au6 -0.00035 0.00386 0.00314
Au7 0.00015 -0.00024 -0.00004
Au8 -0.00047 0.00020 0.00007
Au9 -0.00090 0.00040 -0.00009
Au10 0.01079 -0.00342 -0.00448
Au11 0.00016 -0.00005 0.00007
Au12 0.00004 0.00002 0.00012
Au13 0.00042 0.00026 -0.00020
Au14 0.00095 -0.00453 -0.00720
Au15 0.00129 -0.00160 -0.00016
Au16 -0.00026 0.00009 0.00002
Au17 0.00020 -0.00015 -0.00003
Au18 -0.00007 0.00053 0.00061
Au19 -0.00078 -0.00089 0.00020
Au20 -0.00382 -0.02527 0.00892
Au21 0.00008 -0.00033 -0.00016
Au22 0.00018 -0.00019 0.00026
Au23 0.00051 0.00040 -0.00005
Au24 -0.01381 -0.00123 -0.00643
Au25 0.00020 -0.00024 0.00016
Au26 0.00007 -0.00042 0.00018
Au27 0.00056 0.00025 -0.00015
Au28 0.00000 -0.00020 0.00024
Au29 -0.00003 -0.00057 0.00037
Au30 0.00006 0.00006 -0.00002
Au31 -0.00033 0.00004 0.00036
Au32 -0.00017 0.00007 -0.00034
Au33 -0.00243 -0.01942 0.00322
Au34 -0.00023 -0.00012 0.00028
Au35 0.00006 -0.00013 -0.00021
Au36 0.00030 -0.00038 0.00022
Hg1 -0.00003 -0.00028 0.00015
Hg2 -0.00028 -0.00070 -0.00075
Hg3 -0.00021 -0.00004 0.00046
Tl1 -0.00284 -0.00107 0.00123
Tl2 -0.00265 0.00022 0.00181

Zn3 moved by 0.00409 0.00078 0.01441; energy -606824.875785
Na1 0.00019 0.00001 -0.00015
Na2 -0.00044 -0.00001 0.00047
Na3 0.00017 0.00054 0.00053
Na4 0.00011 0.00024 -0.00006
Zn1 0.00367 -0.00440 0.00224
Zn2 -0.00037 0.00304 0.00156
Zn3 -0.01465 0.00156 -0.06736
Zn4 0.00106 0.00074 0.00138
Zn5 0.00013 0.00023 0.00016
Zn6 0.00002 0.00026 0.00121
Zn7 -0.00013 -0.00006 0.00001
Zn8 -0.00027 0.00017 0.00023
Zn9 0.00403 -0.00393 0.00197
Zn10 0.00032 0.00009 -0.00015
Zn11 -0.00022 0.00017 0.00015
Zn12 0.00009 0.00034 -0.00025
Ag1 -0.00030 -0.00028 0.00050
Ag2 -0.00006 -0.00010 0.00001
Ag3 0.00006 -0.00030 0.00050
Au1 -0.00251 0.00033 -0.00425
Au2 0.00025 -0.00017 0.00032
Au3 0.00118 0.00007 0.00265
Au4 -0.00756 -0.00962 0.02690
Au5 0.01291 0.00732 0.00523
Au6 -0.00413 -0.00241 0.02380
Au7 0.00000 -0.00027 0.00064
Au8 0.00006 0.00011 0.00046
Au9 -0.00066 -0.00019 0.00042
Au10 -0.00436 0.00200 -0.00222
Au11 -0.00047 -0.00064 -0.00062
Au12 0.00016 0.00014 -0.00018
Au13 0.00026 0.00036 0.00008
Au14 -0.00094 0.00737 0.00511
Au15 -0.00028 0.00012 -0.00030
Au16 -0.00041 -0.00010 0.00011
Au17 0.00009 -0.00005 0.00006
Au18 0.00011 -0.00053 -0.00042
Au19 0.00011 -0.00001 0.00030
Au20 -0.00214 -0.00575 -0.00267
Au21 0.00018 -0.00008 -0.00006
Au22 0.00045 -0.00041 0.00035
Au23 0.00006 0.00010 0.00035
Au24 0.01822 0.00716 0.00477
Au25 0.00056 -0.00026 0.00049
Au26 0.00001 -0.00026 0.00038
Au27 0.00001 0.00049 0.00015
Au28 -0.00007 -0.00006 0.00008
Au29 -0.00016 -0.00021 0.00025
Au30 0.00008 0.00002 -0.00020
Au31 -0.00004 0.00003 0.00057
Au32 -0.00007 -0.00012 -0.00032
Au33 -0.00130 -0.00185 -0.00320
Au34 -0.00016 0.00021 0.00028
Au35 0.00036 -0.00017 -0.00008
Au36 0.00018 -0.00004 0.00013
Hg1 -0.00021 0.00012 -0.00012
Hg2 0.00004 0.00036 -0.00024
Hg3 -0.00044 0.00005 -0.00002
Tl1 -0.00105 -0.00066 -0.00111
Tl2 -0.00174 -0.00079 -0.00080

Zn3 moved by -0.00409 -0.00078 -0.01441; energy -606824.875783
Na1 -0.00047 0.00043 0.00026
Na2 -0.00002 -0.00020 0.00010
Na3 -0.00017 0.00005 0.00000
Na4 0.00003 -0.00014 0.00011
Zn1 -0.00405 0.00411 -0.00243
Zn2 0.00042 -0.00316 -0.00154
Zn3 0.01471 -0.00162 0.06779
Zn4 -0.00071 -0.00050 -0.00167
Zn5 -0.00006 -0.00017 -0.00008
Zn6 0.00005 -0.00058 -0.00110
Zn7 0.00019 -0.00014 -0.00003
Zn8 0.00000 -0.00062 -0.00041
Zn9 -0.00408 0.00386 -0.00245
Zn10 0.00015 0.00016 -0.00041
Zn11 0.00009 0.00000 0.00006
Zn12 -0.00001 -0.00021 0.00031
Ag1 0.00004 0.00056 -0.00034
Ag2 0.00004 -0.00002 -0.00012
Ag3 0.00035 0.00041 -0.00019
Au1 0.00277 0.00001 0.00425
Au2 -0.00010 -0.00025 -0.00035
Au3 -0.00143 -0.00045 -0.00281
Au4 0.00750 0.00888 -0.02518
Au5 -0.01365 -0.00701 -0.00558
Au6 0.00392 0.00269 -0.02581
Au7 0.00042 -0.00010 -0.00054
Au8 -0.00014 0.00016 -0.00050
Au9 -0.00053 0.00047 -0.00066
Au10 0.00498 -0.00235 0.00264
Au11 0.00044 -0.00021 0.00026
Au12 -0.00006 0.00003 0.00033
Au13 0.00031 0.00018 -0.00029
Au14 0.00066 -0.00745 -0.00492
Au15 0.00035 -0.00003 0.00058
Au16 -0.00012 0.00032 -0.00011
Au17 0.00023 -0.00009 -0.00016
Au18 -0.00004 0.00084 0.00035
Au19 -0.00064 -0.00019 -0.00007
Au20 0.00241 0.00607 0.00235
Au21 0.00006 -0.00025 -0.00025
Au22 -0.00041 0.00036 -0.00011
Au23 0.00013 -0.00052 -0.00012
Au24 -0.01702 -0.00688 -0.00478
Au25 -0.00045 0.00032 -0.00057
Au26 -0.00012 -0.00009 -0.00007
Au27 0.00028 -0.00021 -0.00039
Au28 0.00022 0.00006 -0.00006
Au29 -0.00055 -0.00020 0.00014
Au30 0.00023 0.00045 -0.00008
Au31 -0.00037 0.00036 0.00033
Au32 -0.00003 0.00029 -0.00031
Au33 0.00135 0.00213 0.00278
Au34 -0.00036 -0.00007 0.00017
Au35 -0.00068 0.00025 0.00035
Au36 -0.00013 0.00032 -0.00030
Hg1 0.00025 -0.00039 0.00029
Hg2 -0.00001 -0.00029 -0.00028
Hg3 0.00038 -0.00017 0.00035
Tl1 0.00105 0.00009 0.00087
Tl2 0.00238 0.00074 0.00041

Zn4 moved by 0.01500 -0.00009 0.00013; energy -606824.875664
Na1 0.00003 0.00019 -0.00031
Na2 0.00124 -0.00005 0.00045
Na3 -0.00008 0.00043 0.00020
Na4 0.00002 0.00015 -0.00003
Zn1 -0.00128 -0.00007 -0.00015
Zn2 0.00208 -0.00400 0.00413
Zn3 -0.00022 -0.00021 0.00118
Zn4 -0.08564 -0.00138 0.00576
Zn5 0.00001 -0.00001 0.00021
Zn6 0.00221 -0.00393 0.00375
Zn7 -0.00031 -0.00100 0.00017
Zn8 0.00002 -0.00013 -0.00036
Zn9 -0.00013 -0.00006 -0.00039
Zn10 0.00038 0.00023 -0.00031
Zn11 0.00045 -0.00027 -0.00018
Zn12 0.00021 0.00021 -0.00009
Ag1 0.00013 0.00025 -0.00004
Ag2 -0.00003 0.00011 -0.00004
Ag3 0.00041 0.00052 0.00048
Au1 -0.00008 0.00009 0.00001
Au2 0.02937 -0.01382 -0.01068
Au3 -0.00294 0.00337 -0.00987
Au4 -0.00013 -0.00013 0.00137
Au5 -0.00362 0.00100 -0.00321
Au6 0.01561 0.01134 0.01256
Au7 0.00079 -0.00047 0.00063
Au8 0.00046 0.00002 -0.00028
Au9 0.01603 -0.01409 -0.01001
Au10 0.00053 -0.00051 0.00032
Au11 -0.00002 -0.00048 -0.00002
Au12 -0.00093 0.00009 0.00027
Au13 0.00041 -0.00003 0.00014
Au14 0.00001 -0.00010 -0.00022
Au15 -0.00011 0.00010 -0.00008
Au16 -0.00051 -0.00001 0.00004
Au17 0.00052 -0.00043 0.00031
Au18 0.00006 0.00010 -0.00019
Au19 -0.00008 -0.00013 0.00007
Au20 0.00004 0.00019 -0.00019
Au21 0.00016 0.00000 0.00003
Au22 -0.00279 0.00212 -0.00044
Au23 0.00033 -0.00024 0.00000
Au24 0.00019 0.00001 0.00017
Au25 -0.00203 -0.00041 -0.00024
Au26 -0.00006 -0.00014 0.00025
Au27 0.00055 -0.00057 0.00043
Au28 -0.00011 -0.00124 0.00010
Au29 -0.00041 -0.00021 0.00011
Au30 0.00022 0.00021 -0.00006
Au31 -0.00301 0.00714 -0.00222
Au32 0.00052 0.00019 -0.00036
Au33 0.00000 0.00019 -0.00050
Au34 0.00002 -0.00007 0.00012
Au35 0.02481 0.01111 0.01252
Au36 0.00002 0.00030 -0.00021
Hg1 0.00259 0.00235 -0.00169
Hg2 -0.00004 0.00006 -0.00033
Hg3 0.00295 0.00213 -0.00249
Tl1 0.00015 -0.00036 -0.00030
Tl2 0.00099 0.00037 -0.00022

Zn4 moved by -0.01500 0.00009 -0.00013; energy -606824.875651
Na1 -0.00031 0.00025 0.00042
Na2 -0.00170 -0.00016 0.00012
Na3 0.00007 0.00015 0.00033
Na4 0.00012 -0.00005 0.00009
Zn1 0.00101 -0.00037 0.00000
Zn2 -0.00202 0.00383 -0.00400
Zn3 0.00018 -0.00002 -0.00080
Zn4 0.08586 0.00176 -0.00569
Zn5 0.00007 0.00007 -0.00013
Zn6 -0.00217 0.00370 -0.00376
Zn7 0.00037 0.00081 -0.00020
Zn8 -0.00029 -0.00032 0.00018
Zn9 -0.00004 0.00012 -0.00014
Zn10 0.00009 0.00002 -0.00025
Zn11 -0.00059 0.00043 0.00039
Zn12 -0.00012 -0.00008 0.00014
Ag1 -0.00039 0.00002 0.00020
Ag2 0.00000 -0.00022 -0.00007
Ag3 0.00000 -0.00041 -0.00017
Au1 0.00020 0.00031 0.00006
Au2 -0.02723 0.01253 0.00995
Au3 0.00253 -0.00375 0.00971
Au4 0.00065 0.00003 -0.00127
Au5 0.00370 -0.00030 0.00304
Au6 -0.01525 -0.01063 -0.01190
Au7 -0.00039 0.00010 -0.00054
Au8 -0.00054 0.00025 0.00024
Au9 -0.01821 0.01527 0.01040
Au10 0.00013 0.00013 0.00001
Au11 -0.00002 -0.00038 -0.00035
Au12 0.00103 0.00005 -0.00015
Au13 0.00016 0.00056 -0.00034
Au14 -0.00024 -0.00034 0.00017
Au15 0.00018 -0.00001 0.00036
Au16 -0.00003 0.00024 -0.00003
Au17 -0.00020 0.00030 -0.00041
Au18 0.00002 0.00020 0.00011
Au19 -0.00045 -0.00007 0.00017
Au20 0.00021 0.00017 -0.00023
Au21 0.00008 -0.00033 -0.00035
Au22 0.00282 -0.00222 0.00070
Au23 -0.00014 -0.00019 0.00024
Au24 0.00019 -0.00008 -0.00034
Au25 0.00213 0.00054 0.00020
Au26 -0.00005 -0.00021 0.00006
Au27 -0.00024 0.00083 -0.00066
Au28 0.00026 0.00124 -0.00008
Au29 -0.00030 -0.00021 0.00028
Au30 0.00009 0.00025 -0.00021
Au31 0.00270 -0.00666 0.00311
Au32 -0.00063 -0.00002 -0.00026
Au33 0.00003 0.00002 0.00012
Au34 -0.00054 0.00020 0.00033
Au35 -0.02685 -0.01185 -0.01319
Au36 0.00002 -0.00002 0.00003
Hg1 -0.00254 -0.00258 0.00185
Hg2 0.00007 0.00000 -0.00019
Hg3 -0.00301 -0.00227 0.00286
Tl1 -0.00016 -0.00021 0.00008
Tl2 -0.00033 -0.00040 -0.00018

Zn4 moved by 0.00259 0.01477 -0.00006; energy -606824.875798
Na1 -0.00005 0.00016 0.00008
Na2 -0.00011 -0.00041 0.00008
Na3 0.00008 0.00050 -0.00003
Na4 0.00014 0.00021 -0.00045
Zn1 -0.00025 0.00196 0.00258
Zn2 -0.00305 0.00028 -0.00268
Zn3 -0.00018 -0.00013 0.00101
Zn4 -0.01634 -0.06208 0.00688
Zn5 -0.00017 -0.00003 0.00005
Zn6 -0.00344 0.00057 -0.00292
Zn7 -0.00084 0.00122 0.00047
Zn8 0.00002 -0.00020 -0.00021
Zn9 -0.00029 0.00007 -0.00003
Zn10 0.00040 0.00029 -0.00017
Zn11 -0.00019 0.00019 0.00059
Zn12 0.00020 0.00008 -0.00001
Ag1 0.00028 0.00038 0.00005
Ag2 0.00004 0.00032 0.00044
Ag3 0.00045 0.00063 0.00039
Au1 0.00000 0.00051 0.00035
Au2 -0.00665 -0.00144 0.00198
Au3 0.00267 -0.00080 -0.01495
Au4 0.00020 -0.00038 0.00094
Au5 0.00015 -0.00360 -0.00312
Au6 0.01228 0.00279 0.00826
Au7 0.00043 -0.00016 0.00004
Au8 0.00007 0.00016 0.00012
Au9 -0.01153 0.00354 0.00479
Au10 0.00058 -0.00036 0.00012
Au11 -0.00005 -0.00026 -0.00009
Au12 -0.00016 -0.00019 -0.00016
Au13 0.00015 0.00044 -0.00008
Au14 -0.00028 0.00007 -0.00031
Au15 0.00004 0.00027 -0.00005
Au16 -0.00070 -0.00017 0.00000
Au17 0.00019 -0.00005 -0.00006
Au18 -0.00011 0.00046 -0.00023
Au19 -0.00021 -0.00015 -0.00003
Au20 0.00029 0.00029 -0.00018
Au21 0.00001 -0.00013 -0.00007
Au22 0.00182 0.01593 -0.00241
Au23 -0.00007 0.00021 -0.00020
Au24 0.00014 0.00006 0.00018
Au25 -0.00072 0.00436 0.00617
Au26 -0.00022 -0.00024 0.00020
Au27 0.00004 0.00007 -0.00001
Au28 -0.00139 0.00187 0.00035
Au29 -0.00023 -0.00068 -0.00047
Au30 0.00015 0.00020 -0.00002
Au31 0.00533 0.03021 -0.00978
Au32 0.00042 0.00081 -0.00041
Au33 -0.00004 0.00037 -0.00032
Au34 -0.00020 0.00011 0.00013
Au35 0.01541 0.00141 0.00712
Au36 -0.00032 -0.00040 -0.00043
Hg1 0.00268 0.00068 -0.00118
Hg2 -0.00014 0.00016 -0.00014
Hg3 0.00254 -0.00011 -0.00145
Tl1 0.00004 0.00001 -0.00042
Tl2 0.00065 0.00013 -0.00028

Zn4 moved by -0.00259 -0.01477 0.00006; energy -606824.875831
Na1 -0.00023 0.00029 0.00003
Na2 -0.00035 0.00021 0.00050
Na3 -0.00008 0.00008 0.00055
Na4 0.00000 -0.00011 0.00052
Zn1 -0.00002 -0.00239 -0.00267
Zn2 0.00314 -0.00033 0.00274
Zn3 0.00015 -0.00010 -0.00065
Zn4 0.01729 0.06351 -0.00741
Zn5 0.00024 0.00009 0.00003
Zn6 0.00344 -0.00092 0.00297
Zn7 0.00087 -0.00140 -0.00048
Zn8 -0.00028 -0.00024 0.00003
Zn9 0.00012 -0.00001 -0.00051
Zn10 0.00007 -0.00004 -0.00039
Zn11 0.00006 -0.00002 -0.00037
Zn12 -0.00011 0.00005 0.00005
Ag1 -0.00053 -0.00011 0.00012
Ag2 -0.00006 -0.00043 -0.00056
Ag3 -0.00005 -0.00051 -0.00009
Au1 0.00012 -0.00011 -0.00029
Au2 0.00674 0.00116 -0.00197
Au3 -0.00291 0.00028 0.01453
Au4 0.00032 0.00029 -0.00082
Au5 -0.00010 0.00436 0.00294
Au6 -0.01232 -0.00268 -0.00803
Au7 -0.00002 -0.00022 0.00006
Au8 -0.00016 0.00010 -0.00014
Au9 0.01006 -0.00327 -0.00491
Au10 0.00007 -0.00002 0.00021
Au11 0.00002 -0.00060 -0.00027
Au12 0.00025 0.00035 0.00029
Au13 0.00042 0.00009 -0.00013
Au14 0.00005 -0.00051 0.00025
Au15 0.00002 -0.00017 0.00033
Au16 0.00017 0.00039 0.00000
Au17 0.00014 -0.00010 -0.00004
Au18 0.00019 -0.00015 0.00014
Au19 -0.00032 -0.00006 0.00027
Au20 -0.00005 0.00007 -0.00024
Au21 0.00024 -0.00020 -0.00024
Au22 -0.00160 -0.01470 0.00245
Au23 0.00028 -0.00067 0.00046
Au24 0.00024 -0.00013 -0.00035
Au25 0.00086 -0.00451 -0.00657
Au26 0.00011 -0.00011 0.00010
Au27 0.00025 0.00021 -0.00024
Au28 0.00156 -0.00188 -0.00034
Au29 -0.00048 0.00025 0.00084
Au30 0.00015 0.00026 -0.00026
Au31 -0.00622 -0.03215 0.01155
Au32 -0.00054 -0.00065 -0.00022
Au33 0.00008 -0.00017 -0.00006
Au34 -0.00032 0.00002 0.00032
Au35 -0.01619 -0.00127 -0.00711
Au36 0.00036 0.00067 0.00028
Hg1 -0.00263 -0.00096 0.00134
Hg2 0.00017 -0.00009 -0.00038
Hg3 -0.00259 0.00003 0.00178
Tl1 -0.00005 -0.00059 0.00021
Tl2 0.00000 -0.00018 -0.00014

Zn4 moved by 0.00409 0.00078 0.01441; energy -606824.875697
Na1 -0.00041 0.00038 0.00027
Na2 0.00014 -0.00035 0.00001
Na3 -0.00010 -0.00024 0.00040
Na4 0.00001 -0.00032 0.00022
Zn1 -0.00056 0.00261 0.00154
Zn2 0.00424 -0.00474 0.00291
Zn3 0.00078 0.00035 0.00176
Zn4 -0.01720 0.00159 -0.07929
Zn5 0.00013 0.00000 0.00008
Zn6 0.00394 -0.00437 0.00233
Zn7 0.00000 0.00024 -0.00022
Zn8 -0.00025 -0.00012 -0.00011
Zn9 -0.00017 0.00029 0.00082
Zn10 0.00027 0.00024 -0.00014
Zn11 -0.00025 0.00039 0.00046
Zn12 -0.00011 0.00010 0.00007
Ag1 0.00001 0.00033 0.00015
Ag2 0.00002 0.00006 0.00008
Ag3 0.00042 0.00051 0.00047
Au1 0.00013 0.00014 0.00027
Au2 -0.00245 0.00004 -0.00443
Au3 -0.00980 -0.01093 0.03207
Au4 0.00156 0.00016 0.00273
Au5 -0.00506 -0.00183 0.02827
Au6 0.01671 0.00999 0.00741
Au7 0.00043 -0.00031 0.00039
Au8 -0.00016 0.00008 0.00040
Au9 -0.00592 0.00265 -0.00293
Au10 0.00039 -0.00041 0.00050
Au11 0.00025 -0.00048 -0.00030
Au12 -0.00023 -0.00003 -0.00040
Au13 0.00041 0.00030 -0.00003
Au14 0.00043 -0.00057 0.00056
Au15 -0.00017 -0.00003 0.00025
Au16 -0.00054 0.00030 0.00017
Au17 0.00007 -0.00016 -0.00012
Au18 0.00022 0.00013 0.00008
Au19 -0.00030 -0.00036 0.00004
Au20 0.00025 -0.00002 -0.00009
Au21 0.00021 0.00000 -0.00008
Au22 -0.00137 -0.00142 -0.00270
Au23 0.00031 -0.00053 0.00037
Au24 0.00062 -0.00023 -0.00027
Au25 -0.00063 0.00634 0.00424
Au26 0.00001 0.00003 0.00024
Au27 0.00006 0.00000 0.00000
Au28 -0.00027 0.00013 -0.00046
Au29 -0.00023 -0.00071 -0.00021
Au30 0.00022 0.00035 0.00003
Au31 -0.00292 -0.00668 -0.00194
Au32 0.00030 0.00017 -0.00015
Au33 0.00026 -0.00015 -0.00006
Au34 -0.00018 0.00014 0.00020
Au35 0.01885 0.00759 0.00536
Au36 -0.00001 0.00058 -0.00004
Hg1 -0.00084 -0.00052 -0.00059
Hg2 0.00009 0.00003 -0.00019
Hg3 -0.00188 -0.00073 -0.00038
Tl1 -0.00015 -0.00019 -0.00005
Tl2 0.00043 0.00020 0.00006

Zn4 moved by -0.00409 -0.00078 -0.01441; energy -606824.875693
Na1 0.00012 0.00007 -0.00016
Na2 -0.00060 0.00015 0.00056
Na3 0.00010 0.00083 0.00013
Na4 0.00013 0.00042 -0.00017
Zn1 0.00029 -0.00299 -0.00168
Zn2 -0.00407 0.00452 -0.00283
Zn3 -0.00079 -0.00056 -0.00136
Zn4 0.01728 -0.00185 0.07913
Zn5 -0.00006 0.00005 0.00000
Zn6 -0.00400 0.00417 -0.00229
Zn7 0.00006 -0.00045 0.00020
Zn8 -0.00002 -0.00032 -0.00007
Zn9 0.00000 -0.00023 -0.00137
Zn10 0.00021 0.00001 -0.00041
Zn11 0.00012 -0.00023 -0.00025
Zn12 0.00020 0.00003 -0.00001
Ag1 -0.00028 -0.00006 0.00001
Ag2 -0.00004 -0.00018 -0.00020
Ag3 -0.00001 -0.00040 -0.00015
Au1 -0.00001 0.00028 -0.00018
Au2 0.00243 -0.00038 0.00449
Au3 0.01026 0.01133 -0.03421
Au4 -0.00107 -0.00027 -0.00267
Au5 0.00470 0.00235 -0.02635
Au6 -0.01631 -0.00941 -0.00715
Au7 -0.00002 -0.00007 -0.00029
Au8 0.00008 0.00018 -0.00043
Au9 0.00477 -0.00241 0.00257
Au10 0.00027 0.00003 -0.00017
Au11 -0.00029 -0.00038 -0.00007
Au12 0.00033 0.00019 0.00053
Au13 0.00015 0.00024 -0.00018
Au14 -0.00067 0.00014 -0.00062
Au15 0.00024 0.00013 0.00003
Au16 0.00001 -0.00009 -0.00017
Au17 0.00026 0.00001 0.00003
Au18 -0.00014 0.00016 -0.00016
Au19 -0.00023 0.00016 0.00020
Au20 0.00000 0.00039 -0.00032
Au21 0.00004 -0.00033 -0.00023
Au22 0.00142 0.00131 0.00298
Au23 -0.00011 0.00009 -0.00013
Au24 -0.00023 0.00017 0.00008
Au25 0.00078 -0.00659 -0.00454
Au26 -0.00012 -0.00038 0.00006
Au27 0.00023 0.00028 -0.00025
Au28 0.00042 -0.00011 0.00048
Au29 -0.00047 0.00028 0.00059
Au30 0.00009 0.00011 -0.00030
Au31 0.00250 0.00713 0.00272
Au32 -0.00041 0.00000 -0.00048
Au33 -0.00021 0.00035 -0.00031
Au34 -0.00034 -0.00001 0.00025
Au35 -0.02004 -0.00784 -0.00525
Au36 0.00006 -0.00030 -0.00012
Hg1 0.00086 0.00025 0.00078
Hg2 -0.00006 0.00004 -0.00033
Hg3 0.00184 0.00062 0.00068
Tl1 0.00014 -0.00039 -0.00015
Tl2 0.00024 -0.00024 -0.00048

Zn5 moved by 0.01500 -0.00009 0.00013; energy -606824.875766
Na1 -0.00014 0.00021 0.00009
Na2 -0.00023 0.00008 0.00033
Na3 0.00127 0.00042 0.00012
Na4 0.00012 0.00010 -0.00010
Zn1 -0.00018 -0.00015 -0.00020
Zn2 0.00051 -0.00043 -0.00029
Zn3 0.00008 -0.00003 0.00025
Zn4 0.00015 -0.00007 -0.00001
Zn5 -0.07410 -0.00548 0.00711
Zn6 -0.00031 -0.00077 0.00012
Zn7 0.00216 -0.00402 0.00395
Zn8 -0.00118 -0.00018 -0.00011
Zn9 -0.00017 0.00010 -0.00035
Zn10 0.00003 0.00012 0.00043
Zn11 0.00213 -0.00382 0.00403
Zn12 -0.00002 -0.00004 -0.00002
Ag1 0.00129 0.00146 -0.00088
Ag2 0.00211 -0.00003 0.00001
Ag3 0.00183 0.00121 -0.00133
Au1 0.00014 0.00019 -0.00009
Au2 -0.00004 -0.00166 0.00007
Au3 0.00016 -0.00027 -0.00002
Au4 0.00035 -0.00017 0.00006
Au5 0.00032 0.00041 -0.00017
Au6 -0.00013 0.00007 0.00006
Au7 0.00031 -0.00017 -0.00001
Au8 0.00014 0.00034 -0.00016
Au9 -0.00050 0.00015 -0.00023
Au10 0.00025 -0.00021 0.00017
Au11 0.00031 -0.00089 -0.00047
Au12 -0.00286 0.00852 -0.00324
Au13 -0.00213 0.00417 -0.01050
Au14 0.00018 -0.00007 0.00054
Au15 0.00019 0.00003 -0.00011
Au16 -0.00011 0.00036 -0.00011
Au17 -0.00349 0.00314 -0.00062
Au18 0.01253 -0.01154 -0.00815
Au19 -0.00008 -0.00012 0.00027
Au20 0.00030 0.00013 -0.00012
Au21 0.01002 0.00713 0.00873
Au22 0.00033 -0.00027 0.00027
Au23 0.00060 -0.00032 -0.00014
Au24 0.00034 0.00003 -0.00012
Au25 0.00060 -0.00049 0.00037
Au26 -0.00022 -0.00012 0.00147
Au27 -0.00253 -0.00081 -0.00069
Au28 0.02513 -0.01023 -0.00916
Au29 -0.00008 -0.00023 0.00030
Au30 0.00022 0.00030 -0.00032
Au31 -0.00101 0.00016 0.00079
Au32 0.02749 0.01147 0.01216
Au33 -0.00001 -0.00001 -0.00008
Au34 -0.00448 0.00081 -0.00358
Au35 0.00050 0.00049 0.00000
Au36 0.00060 -0.00018 0.00050
Hg1 0.00052 0.00033 0.00018
Hg2 0.00051 -0.00021 -0.00077
Hg3 0.00029 0.00056 0.00046
Tl1 -0.00015 0.00005 -0.00028
Tl2 0.00019 0.00046 -0.00039

Zn5 moved by -0.01500 0.00009 -0.00013; energy -606824.875724
Na1 -0.00015 0.00024 0.00002
Na2 -0.00023 -0.00029 0.00024
Na3 -0.00128 0.00015 0.00040
Na4 0.00002 0.00001 0.00016
Zn1 -0.00008 -0.00027 0.00005
Zn2 -0.00046 0.00037 0.00032
Zn3 -0.00010 -0.00019 0.00011
Zn4 0.00021 0.00032 -0.00025
Zn5 0.07409 0.00511 -0.00769
Zn6 0.00036 0.00043 -0.00003
Zn7 -0.00207 0.00371 -0.00385
Zn8 0.00092 -0.00025 -0.00005
Zn9 0.00000 -0.00004 -0.00018
Zn10 0.00045 0.00013 -0.00100
Zn11 -0.00230 0.00410 -0.00394
Zn12 0.00011 0.00016 0.00007
Ag1 -0.00156 -0.00121 0.00106
Ag2 -0.00213 -0.00010 -0.00012
Ag3 -0.00141 -0.00107 0.00162
Au1 -0.00003 0.00021 0.00016
Au2 0.00021 0.00126 -0.00008
Au3 -0.00043 -0.00011 -0.00019
Au4 0.00016 0.00007 0.00004
Au5 -0.00029 0.00031 0.00011
Au6 -0.00039 -0.00001 -0.00015
Au7 0.00011 -0.00019 0.00011
Au8 -0.00022 -0.00007 0.00013
Au9 -0.00068 0.00012 -0.00002
Au10 0.00040 -0.00017 0.00016
Au11 -0.00034 0.00002 0.00010
Au12 0.00285 -0.00842 0.00339
Au13 0.00283 -0.00365 0.01029
Au14 -0.00041 -0.00038 -0.00060
Au15 -0.00012 0.00006 0.00039
Au16 -0.00042 -0.00014 0.00011
Au17 0.00387 -0.00320 0.00054
Au18 -0.01166 0.01115 0.00758
Au19 -0.00046 -0.00008 -0.00001
Au20 -0.00005 0.00021 -0.00030
Au21 -0.01044 -0.00793 -0.00958
Au22 -0.00026 0.00020 0.00000
Au23 -0.00041 -0.00011 0.00038
Au24 0.00004 -0.00010 -0.00003
Au25 -0.00051 0.00058 -0.00047
Au26 0.00010 -0.00023 -0.00116
Au27 0.00283 0.00104 0.00039
Au28 -0.02685 0.01098 0.00990
Au29 -0.00064 -0.00018 0.00008
Au30 0.00008 0.00017 0.00004
Au31 0.00061 0.00027 0.00014
Au32 -0.02576 -0.01047 -0.01192
Au33 0.00004 0.00022 -0.00031
Au34 0.00390 -0.00066 0.00417
Au35 -0.00081 -0.00040 0.00023
Au36 -0.00053 0.00046 -0.00066
Hg1 -0.00049 -0.00061 0.00000
Hg2 -0.00047 0.00028 0.00024
Hg3 -0.00034 -0.00066 -0.00012
Tl1 0.00014 -0.00064 0.00007
Tl2 0.00046 -0.00050 -0.00003

Zn5 moved by 0.00259 0.01477 -0.00006; energy -606824.875741
Na1 -0.00016 0.00025 0.00008
Na2 0.00009 0.00121 0.00034
Na3 0.00018 0.00059 0.00044
Na4 0.00011 0.00006 -0.00003
Zn1 -0.00004 -0.00023 -0.00021
Zn2 -0.00018 0.00020 0.00047
Zn3 0.00001 0.00009 0.00039
Zn4 0.00014 0.00003 -0.00012
Zn5 -0.01886 -0.07333 0.01198
Zn6 -0.00067 0.00115 0.00042
Zn7 -0.00360 0.00073 -0.00311
Zn8 -0.00022 0.00164 0.00243
Zn9 -0.00006 0.00000 -0.00013
Zn10 0.00006 0.00009 0.00029
Zn11 -0.00335 0.00066 -0.00275
Zn12 -0.00005 0.00005 0.00028
Ag1 0.00120 0.00036 -0.00057
Ag2 0.00019 0.00000 -0.00005
Ag3 0.00152 0.00008 -0.00088
Au1 0.00021 0.00046 -0.00015
Au2 -0.00144 0.00161 0.00029
Au3 -0.00011 0.00007 -0.00016
Au4 0.00021 0.00007 0.00004
Au5 0.00020 0.00045 -0.00011
Au6 -0.00008 0.00001 -0.00009
Au7 -0.00005 -0.00094 -0.00029
Au8 -0.00024 0.00074 -0.00021
Au9 -0.00057 0.00047 -0.00006
Au10 0.00044 -0.00064 -0.00048
Au11 0.00019 -0.00052 -0.00028
Au12 0.00753 0.03583 -0.01236
Au13 0.00332 -0.00038 -0.01503
Au14 -0.00034 -0.00035 0.00005
Au15 0.00004 0.00059 0.00039
Au16 -0.00036 0.00030 -0.00010
Au17 0.00205 0.02260 -0.00209
Au18 -0.00743 0.00168 0.00333
Au19 -0.00033 0.00007 0.00066
Au20 0.00008 0.00032 -0.00002
Au21 0.00833 0.00080 0.00574
Au22 -0.00014 -0.00008 0.00006
Au23 0.00003 -0.00018 0.00013
Au24 0.00028 -0.00003 -0.00032
Au25 0.00000 0.00006 -0.00005
Au26 -0.00008 -0.00061 0.00096
Au27 -0.00083 0.00599 0.00841
Au28 -0.00473 -0.00235 0.00129
Au29 -0.00018 -0.00003 0.00015
Au30 0.00010 0.00049 -0.00029
Au31 -0.00033 -0.00003 0.00020
Au32 0.01625 0.00100 0.00620
Au33 -0.00010 0.00013 0.00002
Au34 -0.00025 -0.00422 -0.00344
Au35 0.00032 0.00106 0.00008
Au36 0.00020 0.00011 -0.00007
Hg1 0.00046 0.00049 0.00017
Hg2 0.00011 0.00011 -0.00025
Hg3 0.00038 0.00047 0.00059
Tl1 -0.00007 -0.00005 -0.00132
Tl2 0.00062 0.00077 -0.00084

Zn5 moved by -0.00259 -0.01477 0.00006; energy -606824.875732
Na1 -0.00013 0.00019 0.00002
Na2 -0.00055 -0.00143 0.00024
Na3 -0.00019 -0.00001 0.00008
Na4 0.00004 0.00004 0.00009
Zn1 -0.00022 -0.00019 0.00007
Zn2 0.00022 -0.00028 -0.00044
Zn3 -0.00003 -0.00032 -0.00003
Zn4 0.00023 0.00021 -0.00014
Zn5 0.01828 0.07261 -0.01191
Zn6 0.00076 -0.00150 -0.00033
Zn7 0.00373 -0.00092 0.00314
Zn8 -0.00004 -0.00209 -0.00267
Zn9 -0.00011 0.00007 -0.00040
Zn10 0.00041 0.00017 -0.00086
Zn11 0.00317 -0.00052 0.00292
Zn12 0.00013 0.00007 -0.00022
Ag1 -0.00147 -0.00009 0.00074
Ag2 -0.00022 -0.00012 -0.00007
Ag3 -0.00111 0.00002 0.00119
Au1 -0.00009 -0.00006 0.00022
Au2 0.00157 -0.00200 -0.00029
Au3 -0.00016 -0.00045 -0.00004
Au4 0.00030 -0.00017 0.00007
Au5 -0.00017 0.00026 0.00005
Au6 -0.00044 0.00005 0.00000
Au7 0.00047 0.00057 0.00037
Au8 0.00014 -0.00045 0.00016
Au9 -0.00061 -0.00020 -0.00017
Au10 0.00020 0.00026 0.00082
Au11 -0.00022 -0.00035 -0.00009
Au12 -0.00684 -0.03311 0.01161
Au13 -0.00280 0.00104 0.01507
Au14 0.00010 -0.00009 -0.00011
Au15 0.00003 -0.00050 -0.00011
Au16 -0.00017 -0.00008 0.00010
Au17 -0.00195 -0.02469 0.00229
Au18 0.00771 -0.00135 -0.00348
Au19 -0.00020 -0.00028 -0.00040
Au20 0.00017 0.00004 -0.00041
Au21 -0.00843 -0.00114 -0.00628
Au22 0.00020 0.00002 0.00020
Au23 0.00016 -0.00025 0.00010
Au24 0.00009 -0.00003 0.00017
Au25 0.00011 0.00002 -0.00004
Au26 -0.00003 0.00025 -0.00066
Au27 0.00107 -0.00545 -0.00826
Au28 0.00497 0.00224 -0.00131
Au29 -0.00053 -0.00038 0.00023
Au30 0.00020 -0.00002 0.00001
Au31 -0.00007 0.00044 0.00072
Au32 -0.01590 -0.00088 -0.00664
Au33 0.00013 0.00008 -0.00041
Au34 -0.00030 0.00431 0.00405
Au35 -0.00062 -0.00096 0.00016
Au36 -0.00014 0.00018 -0.00010
Hg1 -0.00044 -0.00078 0.00001
Hg2 -0.00008 -0.00005 -0.00027
Hg3 -0.00042 -0.00058 -0.00025
Tl1 0.00006 -0.00053 0.00108
Tl2 0.00002 -0.00083 0.00044

Zn5 moved by 0.00409 0.00078 0.01441; energy -606824.875683
Na1 -0.00013 0.00023 0.00008
Na2 -0.00019 0.00011 0.00018
Na3 0.00040 0.00056 0.00057
Na4 -0.00016 -0.00010 0.00062
Zn1 -0.00024 -0.00006 -0.00011
Zn2 -0.00008 0.00031 0.00035
Zn3 0.00006 0.00005 0.00031
Zn4 0.00034 0.00005 -0.00010
Zn5 -0.01258 0.00469 -0.07949
Zn6 0.00006 0.00005 -0.00009
Zn7 0.00436 -0.00465 0.00263
Zn8 -0.00054 0.00250 0.00133
Zn9 -0.00023 -0.00001 -0.00024
Zn10 0.00093 0.00060 0.00099
Zn11 0.00399 -0.00445 0.00260
Zn12 -0.00006 0.00027 0.00119
Ag1 -0.00069 -0.00006 -0.00024
Ag2 0.00054 -0.00006 0.00007
Ag3 -0.00055 -0.00017 -0.00015
Au1 -0.00006 0.00006 0.00031
Au2 -0.00022 -0.00010 -0.00053
Au3 -0.00011 -0.00023 0.00023
Au4 0.00030 0.00011 0.00010
Au5 0.00011 0.00050 0.00010
Au6 -0.00021 0.00018 -0.00004
Au7 0.00033 0.00017 0.00023
Au8 0.00013 0.00006 0.00028
Au9 -0.00040 0.00016 0.00007
Au10 0.00031 -0.00059 -0.00035
Au11 0.00001 -0.00087 -0.00025
Au12 -0.00292 -0.00712 -0.00272
Au13 -0.00975 -0.01099 0.03108
Au14 -0.00016 0.00014 0.00022
Au15 0.00009 -0.00047 0.00015
Au16 0.00017 -0.00007 0.00049
Au17 -0.00145 -0.00200 -0.00374
Au18 -0.00421 0.00222 -0.00276
Au19 0.00005 -0.00004 -0.00027
Au20 0.00020 0.00024 -0.00024
Au21 0.01075 0.00596 0.00418
Au22 0.00000 -0.00017 0.00039
Au23 -0.00030 -0.00004 0.00070
Au24 0.00010 -0.00028 -0.00011
Au25 0.00010 -0.00008 0.00016
Au26 0.00134 0.00014 0.00285
Au27 -0.00099 0.00882 0.00621
Au28 -0.00302 0.00006 -0.00421
Au29 -0.00016 -0.00034 0.00035
Au30 0.00036 0.00009 0.00022
Au31 -0.00067 0.00010 0.00021
Au32 0.01884 0.00693 0.00368
Au33 0.00001 0.00014 -0.00013
Au34 -0.00452 -0.00138 0.03052
Au35 0.00023 0.00016 0.00008
Au36 0.00033 -0.00020 0.00030
Hg1 0.00020 0.00011 0.00019
Hg2 -0.00015 0.00015 0.00023
Hg3 0.00027 0.00029 0.00052
Tl1 -0.00029 -0.00083 0.00060
Tl2 0.00015 -0.00083 0.00022

Zn5 moved by -0.00409 -0.00078 -0.01441; energy -606824.875720
Na1 -0.00015 0.00021 0.00003
Na2 -0.00027 -0.00032 0.00039
Na3 -0.00042 0.00002 -0.00005
Na4 0.00031 0.00021 -0.00058
Zn1 -0.00002 -0.00037 -0.00004
Zn2 0.00011 -0.00038 -0.00033
Zn3 -0.00009 -0.00027 0.00005
Zn4 0.00003 0.00020 -0.00016
Zn5 0.01268 -0.00445 0.07990
Zn6 0.00000 -0.00037 0.00019
Zn7 -0.00417 0.00431 -0.00259
Zn8 0.00028 -0.00300 -0.00151
Zn9 0.00006 0.00007 -0.00029
Zn10 -0.00048 -0.00036 -0.00158
Zn11 -0.00427 0.00478 -0.00246
Zn12 0.00014 -0.00014 -0.00112
Ag1 0.00043 0.00033 0.00039
Ag2 -0.00057 -0.00007 -0.00018
Ag3 0.00096 0.00028 0.00047
Au1 0.00018 0.00034 -0.00024
Au2 0.00038 -0.00032 0.00052
Au3 -0.00016 -0.00016 -0.00044
Au4 0.00021 -0.00021 0.00001
Au5 -0.00008 0.00021 -0.00017
Au6 -0.00031 -0.00011 -0.00005
Au7 0.00009 -0.00053 -0.00014
Au8 -0.00022 0.00021 -0.00032
Au9 -0.00078 0.00012 -0.00031
Au10 0.00032 0.00023 0.00068
Au11 -0.00004 0.00000 -0.00013
Au12 0.00304 0.00721 0.00299
Au13 0.00961 0.01079 -0.02954
Au14 -0.00007 -0.00058 -0.00028
Au15 -0.00002 0.00055 0.00011
Au16 -0.00069 0.00027 -0.00048
Au17 0.00180 0.00196 0.00363
Au18 0.00427 -0.00190 0.00277
Au19 -0.00058 -0.00016 0.00054
Au20 0.00005 0.00011 -0.00018
Au21 -0.01114 -0.00663 -0.00470
Au22 0.00006 0.00012 -0.00013
Au23 0.00049 -0.00039 -0.00046
Au24 0.00028 0.00021 -0.00004
Au25 0.00000 0.00015 -0.00024
Au26 -0.00143 -0.00048 -0.00249
Au27 0.00122 -0.00812 -0.00617
Au28 0.00332 -0.00011 0.00417
Au29 -0.00056 -0.00007 0.00003
Au30 -0.00007 0.00038 -0.00052
Au31 0.00027 0.00031 0.00070
Au32 -0.01814 -0.00646 -0.00425
Au33 0.00002 0.00007 -0.00026
Au34 0.00444 0.00172 -0.03240
Au35 -0.00054 -0.00007 0.00015
Au36 -0.00027 0.00049 -0.00048
Hg1 -0.00017 -0.00038 -0.00001
Hg2 0.00019 -0.00008 -0.00075
Hg3 -0.00032 -0.00039 -0.00019
Tl1 0.00029 0.00027 -0.00081
Tl2 0.00049 0.00076 -0.00063

Zn6 moved by 0.01500 -0.00009 0.00013; energy -606824.875648
Na1 -0.00007 0.00022 -0.00005
Na2 0.00029 0.00028 -0.00037
Na3 0.00043 0.00080 -0.00008
Na4 0.00006 0.00006 0.00007
Zn1 -0.00039 -0.00024 0.00058
Zn2 -0.00006 -0.00005 -0.00011
Zn3 -0.00012 -0.00020 0.00021
Zn4 0.00239 -0.00382 0.00369
Zn5 -0.00029 -0.00064 0.00020
Zn6 -0.08558 0.00242 0.00740
Zn7 -0.00125 -0.00003 -0.00008
Zn8 0.00200 -0.00396 0.00400
Zn9 0.00036 -0.00039 -0.00042
Zn10 0.00018 0.00021 -0.00036
Zn11 -0.00002 0.00007 0.00025
Zn12 0.00018 0.00016 -0.00002
Ag1 -0.00030 0.00017 0.00014
Ag2 0.00049 0.00020 -0.00004
Ag3 0.00017 0.00029 0.00007
Au1 0.00001 0.00022 0.00106
Au2 0.00058 -0.00067 0.00026
Au3 0.03069 -0.01372 -0.01112
Au4 -0.00215 -0.00080 -0.00030
Au5 0.00015 0.00040 -0.00017
Au6 0.00007 -0.00005 0.00008
Au7 0.02588 0.01124 0.01199
Au8 -0.00085 0.00008 0.00033
Au9 -0.00449 0.00102 -0.00389
Au10 0.00031 -0.00028 0.00031
Au11 0.00024 -0.00066 0.00037
Au12 0.00066 0.00045 -0.00002
Au13 0.00041 0.00013 0.00025
Au14 -0.00266 0.00312 -0.00977
Au15 0.00011 0.00027 0.00017
Au16 -0.00018 0.00005 -0.00020
Au17 0.01894 -0.01481 -0.01012
Au18 -0.00317 0.00362 -0.00083
Au19 -0.00019 -0.00006 0.00021
Au20 0.00030 0.00022 -0.00020
Au21 0.00037 -0.00055 -0.00002
Au22 0.01377 0.00908 0.01035
Au23 0.00035 -0.00024 0.00013
Au24 0.00073 -0.00013 -0.00054
Au25 -0.00008 -0.00101 -0.00010
Au26 0.00008 -0.00013 0.00006
Au27 0.00019 -0.00002 0.00003
Au28 0.00034 -0.00001 0.00007
Au29 -0.00037 -0.00030 0.00034
Au30 0.00039 0.00019 -0.00011
Au31 -0.00002 0.00032 0.00037
Au32 0.00001 0.00021 -0.00036
Au33 -0.00009 0.00019 -0.00029
Au34 -0.00012 0.00005 0.00010
Au35 -0.00275 0.00682 -0.00263
Au36 0.00018 -0.00014 -0.00025
Hg1 0.00286 -0.00033 0.00043
Hg2 0.00009 0.00039 -0.00025
Hg3 -0.00010 0.00008 -0.00011
Tl1 0.00047 0.00016 0.00013
Tl2 0.00061 0.00006 -0.00082

Zn6 moved by -0.01500 0.00009 -0.00013; energy -606824.875668
Na1 -0.00022 0.00022 0.00015
Na2 -0.00077 -0.00050 0.00096
Na3 -0.00043 -0.00021 0.00060
Na4 0.00008 0.00005 -0.00002
Zn1 0.00012 -0.00019 -0.00070
Zn2 0.00010 -0.00002 0.00013
Zn3 0.00009 -0.00002 0.00016
Zn4 -0.00199 0.00396 -0.00384
Zn5 0.00038 0.00071 -0.00012
Zn6 0.08569 -0.00248 -0.00680
Zn7 0.00131 -0.00018 0.00005
Zn8 -0.00229 0.00361 -0.00429
Zn9 -0.00053 0.00044 -0.00012
Zn10 0.00029 0.00003 -0.00020
Zn11 -0.00011 0.00010 -0.00004
Zn12 -0.00010 -0.00004 0.00007
Ag1 0.00005 0.00011 0.00003
Ag2 -0.00052 -0.00031 -0.00007
Ag3 0.00024 -0.00016 0.00023
Au1 0.00011 0.00018 -0.00100
Au2 -0.00041 0.00026 -0.00026
Au3 -0.02890 0.01240 0.01012
Au4 0.00265 0.00074 0.00045
Au5 -0.00012 0.00031 0.00010
Au6 -0.00058 0.00011 -0.00016
Au7 -0.02721 -0.01248 -0.01277
Au8 0.00076 0.00016 -0.00039
Au9 0.00335 -0.00075 0.00351
Au10 0.00034 -0.00010 0.00002
Au11 -0.00029 -0.00020 -0.00074
Au12 -0.00055 -0.00028 0.00017
Au13 0.00016 0.00042 -0.00044
Au14 0.00232 -0.00355 0.00976
Au15 -0.00004 -0.00016 0.00011
Au16 -0.00034 0.00017 0.00020
Au17 -0.01971 0.01561 0.01067
Au18 0.00322 -0.00340 0.00073
Au19 -0.00034 -0.00013 0.00002
Au20 -0.00005 0.00013 -0.00025
Au21 -0.00013 0.00023 -0.00031
Au22 -0.01293 -0.00858 -0.00948
Au23 -0.00016 -0.00019 0.00011
Au24 -0.00035 0.00007 0.00038
Au25 0.00018 0.00108 0.00001
Au26 -0.00019 -0.00022 0.00024
Au27 0.00010 0.00029 -0.00027
Au28 -0.00019 0.00001 -0.00005
Au29 -0.00035 -0.00010 0.00005
Au30 -0.00009 0.00027 -0.00016
Au31 -0.00039 0.00008 0.00053
Au32 -0.00011 -0.00005 -0.00026
Au33 0.00012 0.00002 -0.00010
Au34 -0.00040 0.00009 0.00036
Au35 0.00252 -0.00667 0.00287
Au36 -0.00013 0.00045 0.00009
Hg1 -0.00283 0.00007 -0.00024
Hg2 -0.00007 -0.00033 -0.00027
Hg3 0.00005 -0.00019 0.00043
Tl1 -0.00046 -0.00075 -0.00036
Tl2 0.00003 -0.00011 0.00042

Zn6 moved by 0.00259 0.01477 -0.00006; energy -606824.875781
Na1 -0.00011 0.00025 -0.00005
Na2 0.00035 -0.00020 -0.00013
Na3 0.00052 0.00032 0.00001
Na4 0.00007 0.00008 0.00010
Zn1 -0.00037 -0.00027 0.00056
Zn2 0.00010 -0.00008 0.00014
Zn3 -0.00012 -0.00014 0.00063
Zn4 -0.00315 0.00086 -0.00287
Zn5 -0.00062 0.00135 0.00038
Zn6 -0.01253 -0.06365 0.00771
Zn7 -0.00014 0.00222 0.00319
Zn8 -0.00346 0.00028 -0.00307
Zn9 -0.00040 0.00023 0.00009
Zn10 0.00030 0.00004 -0.00025
Zn11 -0.00015 0.00005 0.00017
Zn12 0.00009 0.00034 0.00023
Ag1 0.00012 0.00010 0.00000
Ag2 0.00046 0.00050 -0.00005
Ag3 0.00017 0.00056 0.00044
Au1 0.00009 -0.00012 0.00062
Au2 -0.00008 -0.00004 -0.00005
Au3 -0.00678 -0.00203 0.00182
Au4 -0.00091 0.00391 0.00635
Au5 0.00001 0.00056 -0.00002
Au6 -0.00017 0.00005 0.00002
Au7 0.01638 0.00107 0.00652
Au8 -0.00013 0.00001 -0.00034
Au9 -0.00048 -0.00415 -0.00499
Au10 0.00022 -0.00007 0.00028
Au11 0.00002 -0.00039 -0.00009
Au12 0.00055 0.00099 -0.00001
Au13 0.00004 0.00024 0.00012
Au14 0.00235 -0.00179 -0.01322
Au15 -0.00002 0.00018 0.00011
Au16 -0.00028 0.00056 0.00013
Au17 -0.01102 0.00295 0.00454
Au18 0.00322 0.02195 -0.00398
Au19 -0.00031 0.00011 0.00017
Au20 0.00013 0.00040 0.00009
Au21 -0.00010 -0.00005 -0.00028
Au22 0.01056 0.00170 0.00677
Au23 0.00017 -0.00016 0.00001
Au24 0.00019 -0.00004 -0.00009
Au25 -0.00109 0.00168 0.00011
Au26 0.00008 0.00026 -0.00014
Au27 -0.00007 0.00023 -0.00011
Au28 0.00005 0.00014 -0.00007
Au29 -0.00033 -0.00029 0.00026
Au30 0.00013 0.00039 -0.00012
Au31 -0.00042 0.00054 0.00032
Au32 -0.00042 -0.00047 -0.00041
Au33 0.00025 -0.00007 -0.00085
Au34 -0.00039 0.00047 0.00011
Au35 0.00539 0.02691 -0.00912
Au36 0.00028 0.00028 -0.00018
Hg1 0.00047 -0.00038 0.00005
Hg2 0.00017 0.00101 -0.00084
Hg3 -0.00004 0.00040 -0.00082
Tl1 0.00070 0.00035 0.00028
Tl2 0.00047 -0.00012 -0.00014

Zn6 moved by -0.00259 -0.01477 0.00006; energy -606824.875844
Na1 -0.00018 0.00020 0.00015
Na2 -0.00082 0.00000 0.00071
Na3 -0.00052 0.00026 0.00052
Na4 0.00008 0.00003 -0.00005
Zn1 0.00011 -0.00016 -0.00069
Zn2 -0.00006 0.00001 -0.00012
Zn3 0.00009 -0.00008 -0.00028
Zn4 0.00358 -0.00060 0.00265
Zn5 0.00067 -0.00128 -0.00029
Zn6 0.01317 0.06382 -0.00771
Zn7 0.00018 -0.00241 -0.00314
Zn8 0.00314 -0.00075 0.00285
Zn9 0.00023 -0.00017 -0.00062
Zn10 0.00016 0.00020 -0.00031
Zn11 0.00002 0.00012 0.00005
Zn12 -0.00001 -0.00022 -0.00018
Ag1 -0.00037 0.00017 0.00016
Ag2 -0.00048 -0.00061 -0.00006
Ag3 0.00025 -0.00043 -0.00015
Au1 0.00003 0.00053 -0.00055
Au2 0.00023 -0.00036 0.00004
Au3 0.00644 0.00177 -0.00201
Au4 0.00146 -0.00419 -0.00651
Au5 0.00002 0.00015 -0.00004
Au6 -0.00036 0.00001 -0.00011
Au7 -0.01647 -0.00141 -0.00663
Au8 0.00003 0.00025 0.00029
Au9 -0.00069 0.00450 0.00464
Au10 0.00043 -0.00031 0.00005
Au11 -0.00006 -0.00048 -0.00028
Au12 -0.00045 -0.00083 0.00015
Au13 0.00053 0.00031 -0.00032
Au14 -0.00255 0.00122 0.01301
Au15 0.00008 -0.00008 0.00018
Au16 -0.00025 -0.00033 -0.00014
Au17 0.01107 -0.00312 -0.00453
Au18 -0.00289 -0.01994 0.00357
Au19 -0.00023 -0.00031 0.00006
Au20 0.00012 -0.00004 -0.00053
Au21 0.00035 -0.00028 -0.00003
Au22 -0.01009 -0.00173 -0.00626
Au23 0.00003 -0.00028 0.00023
Au24 0.00019 -0.00002 -0.00006
Au25 0.00122 -0.00162 -0.00020
Au26 -0.00019 -0.00061 0.00044
Au27 0.00036 0.00005 -0.00013
Au28 0.00011 -0.00014 0.00009
Au29 -0.00038 -0.00012 0.00013
Au30 0.00016 0.00008 -0.00016
Au31 0.00002 -0.00016 0.00060
Au32 0.00031 0.00063 -0.00019
Au33 -0.00021 0.00027 0.00045
Au34 -0.00014 -0.00032 0.00033
Au35 -0.00617 -0.02898 0.01009
Au36 -0.00023 0.00002 0.00001
Hg1 -0.00044 0.00012 0.00013
Hg2 -0.00014 -0.00094 0.00031
Hg3 -0.00001 -0.00051 0.00117
Tl1 -0.00071 -0.00093 -0.00051
Tl2 0.00018 0.00007 -0.00027

Zn6 moved by 0.00409 0.00078 0.01441; energy -606824.875713
Na1 -0.00039 0.00005 0.00073
Na2 -0.00051 -0.00020 0.00009
Na3 -0.00028 0.00017 -0.00003
Na4 0.00004 0.00010 0.00002
Zn1 0.00054 0.00025 0.00121
Zn2 -0.00009 -0.00011 0.00009
Zn3 -0.00008 0.00015 0.00135
Zn4 0.00421 -0.00442 0.00221
Zn5 -0.00001 0.00027 -0.00008
Zn6 -0.01570 0.00278 -0.07607
Zn7 -0.00045 0.00307 0.00173
Zn8 0.00391 -0.00436 0.00257
Zn9 -0.00029 0.00040 0.00017
Zn10 0.00018 0.00030 -0.00026
Zn11 0.00007 0.00007 0.00016
Zn12 0.00011 0.00015 0.00010
Ag1 -0.00027 0.00010 -0.00007
Ag2 0.00019 0.00008 0.00008
Ag3 0.00019 0.00021 0.00038
Au1 0.00127 0.00053 0.00226
Au2 0.00017 -0.00021 0.00016
Au3 -0.00344 0.00004 -0.00477
Au4 -0.00062 0.00613 0.00380
Au5 0.00024 0.00024 0.00037
Au6 -0.00002 -0.00031 0.00031
Au7 0.01858 0.00713 0.00454
Au8 -0.00068 0.00000 -0.00027
Au9 -0.00530 -0.00295 0.03052
Au10 0.00033 -0.00021 0.00018
Au11 0.00021 -0.00071 0.00040
Au12 0.00044 0.00014 0.00008
Au13 0.00021 0.00057 0.00019
Au14 -0.00876 -0.00949 0.02903
Au15 0.00045 -0.00018 0.00062
Au16 -0.00007 -0.00029 0.00021
Au17 -0.00450 0.00181 -0.00328
Au18 -0.00153 -0.00198 -0.00349
Au19 -0.00021 -0.00005 -0.00001
Au20 0.00036 0.00019 -0.00057
Au21 0.00020 -0.00027 -0.00002
Au22 0.01345 0.00747 0.00522
Au23 0.00004 -0.00030 0.00031
Au24 -0.00021 0.00012 0.00040
Au25 -0.00025 0.00021 -0.00056
Au26 -0.00024 -0.00040 0.00045
Au27 0.00025 0.00022 -0.00005
Au28 0.00015 -0.00003 0.00032
Au29 -0.00034 -0.00006 0.00026
Au30 0.00011 0.00034 0.00007
Au31 -0.00007 0.00011 0.00066
Au32 0.00006 0.00034 -0.00012
Au33 -0.00006 -0.00035 -0.00053
Au34 -0.00010 0.00007 0.00038
Au35 -0.00285 -0.00538 -0.00289
Au36 0.00015 -0.00013 -0.00005
Hg1 0.00071 -0.00040 0.00008
Hg2 -0.00008 -0.00068 0.00017
Hg3 -0.00016 -0.00064 0.00080
Tl1 0.00059 0.00010 0.00034
Tl2 0.00015 0.00020 0.00011

Zn6 moved by -0.00409 -0.00078 -0.01441; energy -606824.875730
Na1 0.00010 0.00039 -0.00061
Na2 0.00004 0.00000 0.00048
Na3 0.00028 0.00041 0.00057
Na4 0.00010 0.00000 0.00004
Zn1 -0.00079 -0.00067 -0.00132
Zn2 0.00013 0.00003 -0.00007
Zn3 0.00005 -0.00038 -0.00100
Zn4 -0.00372 0.00453 -0.00242
Zn5 0.00009 -0.00022 0.00016
Zn6 0.01570 -0.00334 0.07596
Zn7 0.00049 -0.00321 -0.00175
Zn8 -0.00431 0.00404 -0.00281
Zn9 0.00012 -0.00034 -0.00070
Zn10 0.00029 -0.00005 -0.00030
Zn11 -0.00021 0.00010 0.00006
Zn12 -0.00002 -0.00003 -0.00005
Ag1 0.00002 0.00017 0.00023
Ag2 -0.00022 -0.00020 -0.00019
Ag3 0.00022 -0.00009 -0.00008
Au1 -0.00117 -0.00014 -0.00225
Au2 -0.00002 -0.00020 -0.00017
Au3 0.00301 -0.00036 0.00463
Au4 0.00116 -0.00650 -0.00385
Au5 -0.00020 0.00046 -0.00042
Au6 -0.00049 0.00037 -0.00039
Au7 -0.01901 -0.00784 -0.00454
Au8 0.00059 0.00026 0.00023
Au9 0.00370 0.00295 -0.02858
Au10 0.00031 -0.00018 0.00015
Au11 -0.00026 -0.00015 -0.00076
Au12 -0.00034 0.00003 0.00007
Au13 0.00036 -0.00003 -0.00039
Au14 0.00919 0.00972 -0.03093
Au15 -0.00039 0.00029 -0.00035
Au16 -0.00046 0.00053 -0.00019
Au17 0.00489 -0.00201 0.00308
Au18 0.00159 0.00219 0.00343
Au19 -0.00032 -0.00014 0.00024
Au20 -0.00010 0.00017 0.00011
Au21 0.00005 -0.00006 -0.00029
Au22 -0.01265 -0.00713 -0.00471
Au23 0.00016 -0.00014 -0.00007
Au24 0.00059 -0.00019 -0.00055
Au25 0.00035 -0.00013 0.00048
Au26 0.00013 0.00005 -0.00015
Au27 0.00005 0.00007 -0.00019
Au28 0.00000 0.00004 -0.00030
Au29 -0.00037 -0.00035 0.00013
Au30 0.00020 0.00012 -0.00034
Au31 -0.00034 0.00029 0.00024
Au32 -0.00016 -0.00018 -0.00050
Au33 0.00010 0.00055 0.00014
Au34 -0.00043 0.00006 0.00007
Au35 0.00253 0.00553 0.00302
Au36 -0.00010 0.00043 -0.00012
Hg1 -0.00068 0.00014 0.00010
Hg2 0.00012 0.00076 -0.00069
Hg3 0.00011 0.00051 -0.00048
Tl1 -0.00059 -0.00068 -0.00056
Tl2 0.00049 -0.00025 -0.00052

Zn7 moved by 0.01500 -0.00009 0.00013; energy -606824.875694
Na1 -0.00015 0.00031 0.00003
Na2 -0.00005 0.00010 0.00023
Na3 0.00016 0.00024 -0.00012
Na4 0.00021 0.00029 0.00019
Zn1 0.00205 -0.00408 0.00391
Zn2 -0.00002 -0.00012 0.00009
Zn3 -0.00009 -0.00001 0.00003
Zn4 -0.00016 -0.00069 -0.00002
Zn5 0.00214 -0.00402 0.00409
Zn6 -0.00125 -0.00008 -0.00008
Zn7 -0.07973 -0.00134 0.00467
Zn8 -0.00029 -0.00045 0.00087
Zn9 0.00000 0.00006 -0.00023
Zn10 0.00018 0.00006 -0.00044
Zn11 -0.00007 0.00011 0.00000
Zn12 0.00058 -0.00013 -0.00022
Ag1 0.00167 0.00019 -0.00007
Ag2 0.00164 0.00110 -0.00150
Ag3 0.00022 0.00026 -0.00005
Au1 0.00036 0.00031 -0.00023
Au2 0.00033 -0.00057 0.00015
Au3 -0.00031 -0.00009 0.00004
Au4 0.00015 -0.00002 -0.00014
Au5 0.00006 0.00037 -0.00017
Au6 0.00049 -0.00046 0.00053
Au7 0.00023 -0.00012 0.00002
Au8 0.00020 0.00016 -0.00001
Au9 -0.00377 0.00264 -0.00075
Au10 0.00042 0.00010 0.00012
Au11 -0.00003 -0.00033 0.00002
Au12 0.00015 0.00023 -0.00003
Au13 0.02575 -0.01084 -0.00924
Au14 -0.00017 -0.00024 -0.00011
Au15 -0.00012 0.00007 0.00137
Au16 -0.00267 0.00274 -0.00729
Au17 0.01336 0.00864 0.01040
Au18 -0.00358 0.00086 -0.00398
Au19 0.00014 -0.00009 -0.00007
Au20 0.00063 -0.00013 0.00033
Au21 0.00035 -0.00035 0.00016
Au22 0.01770 -0.01391 -0.00952
Au23 -0.00119 -0.00018 0.00040
Au24 0.00025 -0.00007 -0.00025
Au25 0.00003 0.00000 0.00008
Au26 -0.00243 -0.00088 -0.00022
Au27 0.00007 -0.00132 -0.00013
Au28 0.00065 -0.00057 0.00033
Au29 -0.00038 -0.00030 0.00051
Au30 0.00022 0.00019 -0.00015
Au31 0.00033 0.00038 0.00057
Au32 -0.00274 0.00799 -0.00334
Au33 0.00033 0.00011 -0.00028
Au34 -0.00020 0.00020 0.00001
Au35 -0.00011 0.00021 0.00025
Au36 0.02537 0.01126 0.01173
Hg1 -0.00009 0.00012 -0.00035
Hg2 0.00026 -0.00012 -0.00027
Hg3 0.00005 0.00018 0.00013
Tl1 0.00001 -0.00041 -0.00015
Tl2 0.00283 0.00247 -0.00184

Zn7 moved by -0.01500 0.00009 -0.00013; energy -606824.875710
Na1 -0.00013 0.00014 0.00008
Na2 -0.00041 -0.00031 0.00034
Na3 -0.00017 0.00034 0.00065
Na4 -0.00007 -0.00017 -0.00013
Zn1 -0.00228 0.00354 -0.00393
Zn2 0.00006 0.00005 -0.00007
Zn3 0.00006 -0.00021 0.00034
Zn4 0.00052 0.00093 -0.00024
Zn5 -0.00209 0.00419 -0.00413
Zn6 0.00131 -0.00023 0.00019
Zn7 0.07987 0.00093 -0.00496
Zn8 0.00003 0.00000 -0.00106
Zn9 -0.00017 0.00001 -0.00030
Zn10 0.00030 0.00019 -0.00013
Zn11 -0.00007 0.00006 0.00021
Zn12 -0.00048 0.00027 0.00028
Ag1 -0.00194 0.00007 0.00023
Ag2 -0.00166 -0.00121 0.00137
Ag3 0.00019 -0.00015 0.00037
Au1 -0.00025 0.00009 0.00029
Au2 -0.00018 0.00016 -0.00015
Au3 0.00004 -0.00030 -0.00026
Au4 0.00035 -0.00008 0.00025
Au5 -0.00004 0.00034 0.00010
Au6 -0.00100 0.00052 -0.00061
Au7 0.00019 -0.00026 0.00007
Au8 -0.00028 0.00010 -0.00002
Au9 0.00262 -0.00228 0.00052
Au10 0.00023 -0.00049 0.00020
Au11 -0.00001 -0.00054 -0.00037
Au12 -0.00005 -0.00005 0.00018
Au13 -0.02709 0.01220 0.00975
Au14 -0.00007 -0.00020 0.00005
Au15 0.00018 0.00003 -0.00109
Au16 0.00224 -0.00253 0.00726
Au17 -0.01384 -0.00934 -0.01118
Au18 0.00360 -0.00055 0.00399
Au19 -0.00068 -0.00010 0.00032
Au20 -0.00036 0.00048 -0.00075
Au21 -0.00010 0.00002 -0.00049
Au22 -0.01661 0.01302 0.00916
Au23 0.00139 -0.00023 -0.00014
Au24 0.00014 0.00000 0.00011
Au25 0.00007 0.00008 -0.00017
Au26 0.00233 0.00048 0.00048
Au27 0.00023 0.00161 -0.00011
Au28 -0.00051 0.00059 -0.00033
Au29 -0.00033 -0.00012 -0.00012
Au30 0.00008 0.00027 -0.00012
Au31 -0.00074 0.00003 0.00033
Au32 0.00253 -0.00786 0.00272
Au33 -0.00030 0.00010 -0.00010
Au34 -0.00033 -0.00007 0.00044
Au35 -0.00020 -0.00011 -0.00002
Au36 -0.02369 -0.01017 -0.01110
Hg1 0.00011 -0.00041 0.00052
Hg2 -0.00023 0.00019 -0.00026
Hg3 -0.00010 -0.00030 0.00019
Tl1 -0.00002 -0.00017 -0.00006
Tl2 -0.00221 -0.00256 0.00146

Zn7 moved by 0.00259 0.01477 -0.00006; energy -606824.875821
Na1 -0.00001 0.00043 -0.00019
Na2 0.00007 0.00019 0.00028
Na3 0.00009 0.00018 0.00030
Na4 0.00029 0.00038 0.00030
Zn1 -0.00391 0.00033 -0.00309
Zn2 -0.00011 -0.00014 -0.00001
Zn3 0.00008 -0.00009 0.00016
Zn4 -0.00075 0.00144 0.00041
Zn5 -0.00343 0.00081 -0.00289
Zn6 -0.00013 0.00215 0.00307
Zn7 -0.01567 -0.06740 0.00704
Zn8 -0.00031 -0.00017 0.00058
Zn9 -0.00003 0.00020 -0.00014
Zn10 0.00010 0.00007 0.00000
Zn11 -0.00005 0.00001 0.00019
Zn12 -0.00023 0.00021 0.00048
Ag1 -0.00003 0.00013 -0.00006
Ag2 0.00147 -0.00003 -0.00100
Ag3 0.00032 0.00043 -0.00041
Au1 -0.00005 0.00042 -0.00019
Au2 -0.00004 -0.00003 -0.00006
Au3 -0.00049 -0.00027 0.00001
Au4 0.00034 0.00012 -0.00018
Au5 -0.00038 0.00075 -0.00033
Au6 -0.00017 0.00026 -0.00015
Au7 0.00058 0.00000 0.00016
Au8 0.00006 0.00014 -0.00015
Au9 0.00182 0.02168 -0.00387
Au10 0.00033 -0.00006 0.00015
Au11 -0.00016 -0.00024 0.00012
Au12 -0.00028 0.00055 -0.00026
Au13 -0.00522 -0.00143 0.00131
Au14 -0.00011 0.00011 0.00028
Au15 0.00021 -0.00030 0.00088
Au16 0.00174 -0.00122 -0.01101
Au17 0.01041 0.00158 0.00647
Au18 0.00001 -0.00389 -0.00410
Au19 -0.00017 -0.00001 0.00018
Au20 0.00047 0.00011 -0.00018
Au21 0.00028 -0.00027 -0.00011
Au22 -0.00964 0.00197 0.00416
Au23 -0.00019 -0.00039 -0.00010
Au24 0.00017 0.00010 -0.00021
Au25 -0.00008 0.00000 0.00010
Au26 -0.00123 0.00480 0.00823
Au27 -0.00123 0.00189 0.00021
Au28 -0.00005 -0.00003 -0.00004
Au29 -0.00046 -0.00027 0.00032
Au30 0.00022 -0.00024 -0.00078
Au31 0.00031 0.00114 0.00035
Au32 0.00663 0.03107 -0.01194
Au33 0.00018 0.00024 -0.00021
Au34 -0.00047 0.00031 0.00011
Au35 -0.00037 -0.00046 0.00017
Au36 0.01589 0.00151 0.00657
Hg1 0.00014 -0.00007 -0.00001
Hg2 0.00001 0.00014 -0.00046
Hg3 0.00039 0.00056 0.00078
Tl1 -0.00018 -0.00006 0.00001
Tl2 0.00299 0.00068 -0.00127

Zn7 moved by -0.00259 -0.01477 0.00006; energy -606824.875748
Na1 -0.00028 0.00002 0.00030
Na2 -0.00054 -0.00040 0.00029
Na3 -0.00009 0.00040 0.00022
Na4 -0.00014 -0.00027 -0.00025
Zn1 0.00371 -0.00074 0.00300
Zn2 0.00016 0.00006 0.00003
Zn3 -0.00011 -0.00012 0.00020
Zn4 0.00115 -0.00121 -0.00068
Zn5 0.00343 -0.00077 0.00292
Zn6 0.00020 -0.00249 -0.00304
Zn7 0.01509 0.06660 -0.00695
Zn8 0.00005 -0.00027 -0.00076
Zn9 -0.00014 -0.00014 -0.00039
Zn10 0.00037 0.00018 -0.00056
Zn11 -0.00009 0.00016 0.00003
Zn12 0.00031 -0.00008 -0.00043
Ag1 -0.00024 0.00014 0.00022
Ag2 -0.00150 -0.00011 0.00089
Ag3 0.00010 -0.00031 0.00071
Au1 0.00017 -0.00002 0.00025
Au2 0.00019 -0.00038 0.00005
Au3 0.00021 -0.00012 -0.00023
Au4 0.00016 -0.00022 0.00030
Au5 0.00042 -0.00006 0.00028
Au6 -0.00036 -0.00019 0.00006
Au7 -0.00016 -0.00038 -0.00007
Au8 -0.00015 0.00013 0.00011
Au9 -0.00319 -0.02323 0.00396
Au10 0.00032 -0.00032 0.00018
Au11 0.00013 -0.00063 -0.00046
Au12 0.00037 -0.00036 0.00039
Au13 0.00586 0.00185 -0.00154
Au14 -0.00012 -0.00055 -0.00033
Au15 -0.00015 0.00040 -0.00060
Au16 -0.00230 0.00154 0.01116
Au17 -0.01047 -0.00173 -0.00682
Au18 0.00004 0.00413 0.00413
Au19 -0.00036 -0.00018 0.00005
Au20 -0.00022 0.00024 -0.00025
Au21 -0.00003 -0.00007 -0.00020
Au22 0.00993 -0.00198 -0.00399
Au23 0.00040 -0.00003 0.00035
Au24 0.00021 -0.00017 0.00005
Au25 0.00019 0.00008 -0.00019
Au26 0.00108 -0.00490 -0.00756
Au27 0.00150 -0.00159 -0.00045
Au28 0.00020 0.00003 0.00007
Au29 -0.00025 -0.00015 0.00007
Au30 0.00008 0.00071 0.00052
Au31 -0.00071 -0.00074 0.00055
Au32 -0.00619 -0.02866 0.01046
Au33 -0.00015 -0.00003 -0.00018
Au34 -0.00006 -0.00017 0.00034
Au35 0.00007 0.00056 0.00004
Au36 -0.01537 -0.00124 -0.00654
Hg1 -0.00012 -0.00020 0.00019
Hg2 0.00002 -0.00008 -0.00007
Hg3 -0.00045 -0.00067 -0.00043
Tl1 0.00017 -0.00052 -0.00023
Tl2 -0.00237 -0.00072 0.00087

Zn7 moved by 0.00409 0.00078 0.01441; energy -606824.875781
Na1 -0.00026 -0.00027 0.00019
Na2 -0.00020 0.00008 0.00022
Na3 -0.00028 0.00041 0.00051
Na4 0.00025 0.00032 0.00031
Zn1 0.00450 -0.00468 0.00263
Zn2 0.00019 -0.00007 0.00017
Zn3 -0.00013 -0.00003 0.00019
Zn4 0.00022 0.00042 -0.00036
Zn5 0.00404 -0.00462 0.00269
Zn6 -0.00037 0.00305 0.00176
Zn7 -0.01649 0.00163 -0.06759
Zn8 0.00053 0.00027 0.00140
Zn9 -0.00012 0.00016 -0.00013
Zn10 0.00019 0.00044 0.00086
Zn11 -0.00021 0.00006 0.00013
Zn12 -0.00021 0.00045 0.00037
Ag1 0.00034 0.00000 0.00008
Ag2 -0.00086 -0.00044 -0.00041
Ag3 0.00011 -0.00042 0.00061
Au1 0.00048 -0.00006 0.00056
Au2 0.00006 -0.00024 0.00018
Au3 -0.00037 0.00022 0.00022
Au4 0.00016 -0.00010 0.00018
Au5 0.00020 0.00024 0.00011
Au6 -0.00028 -0.00020 -0.00015
Au7 0.00046 -0.00027 0.00019
Au8 0.00000 -0.00009 -0.00006
Au9 -0.00211 -0.00208 -0.00353
Au10 0.00021 -0.00020 0.00024
Au11 0.00048 -0.00061 -0.00062
Au12 0.00032 -0.00010 0.00034
Au13 -0.00203 0.00014 -0.00457
Au14 0.00000 -0.00022 0.00015
Au15 0.00135 0.00046 0.00287
Au16 -0.00780 -0.00805 0.02592
Au17 0.01426 0.00750 0.00624
Au18 -0.00479 -0.00239 0.02434
Au19 -0.00046 -0.00016 0.00059
Au20 0.00020 0.00002 0.00031
Au21 0.00042 -0.00052 0.00032
Au22 -0.00505 0.00207 -0.00245
Au23 -0.00041 -0.00032 -0.00037
Au24 0.00035 0.00003 -0.00023
Au25 0.00006 0.00031 0.00019
Au26 -0.00093 0.00764 0.00572
Au27 -0.00014 0.00024 -0.00063
Au28 0.00025 0.00001 0.00007
Au29 -0.00038 -0.00024 0.00019
Au30 0.00040 -0.00019 -0.00060
Au31 0.00009 0.00024 0.00055
Au32 -0.00277 -0.00664 -0.00305
Au33 0.00010 0.00018 -0.00011
Au34 0.00017 -0.00036 0.00055
Au35 -0.00018 0.00027 0.00034
Au36 0.01771 0.00697 0.00372
Hg1 -0.00039 0.00000 -0.00010
Hg2 -0.00023 0.00030 -0.00052
Hg3 0.00006 0.00017 0.00032
Tl1 -0.00008 -0.00038 0.00000
Tl2 -0.00069 -0.00037 -0.00101

Zn7 moved by -0.00409 -0.00078 -0.01441; energy -606824.875777
Na1 -0.00003 0.00071 -0.00008
Na2 -0.00026 -0.00029 0.00036
Na3 0.00028 0.00016 0.00002
Na4 -0.00010 -0.00021 -0.00026
Zn1 -0.00462 0.00409 -0.00270
Zn2 -0.00015 -0.00001 -0.00016
Zn3 0.00010 -0.00020 0.00018
Zn4 0.00014 -0.00016 0.00010
Zn5 -0.00410 0.00483 -0.00267
Zn6 0.00044 -0.00344 -0.00167
Zn7 0.01667 -0.00171 0.06774
Zn8 -0.00081 -0.00072 -0.00161
Zn9 -0.00005 -0.00010 -0.00041
Zn10 0.00027 -0.00019 -0.00141
Zn11 0.00008 0.00011 0.00008
Zn12 0.00029 -0.00032 -0.00032
Ag1 -0.00060 0.00026 0.00007
Ag2 0.00083 0.00032 0.00031
Ag3 0.00030 0.00054 -0.00030
Au1 -0.00036 0.00045 -0.00048
Au2 0.00009 -0.00017 -0.00019
Au3 0.00010 -0.00060 -0.00044
Au4 0.00035 0.00001 -0.00006
Au5 -0.00017 0.00047 -0.00017
Au6 -0.00025 0.00027 0.00006
Au7 -0.00004 -0.00012 -0.00010
Au8 -0.00009 0.00036 0.00003
Au9 0.00094 0.00244 0.00325
Au10 0.00043 -0.00018 0.00009
Au11 -0.00052 -0.00026 0.00028
Au12 -0.00022 0.00027 -0.00020
Au13 0.00275 0.00034 0.00431
Au14 -0.00023 -0.00024 -0.00022
Au15 -0.00127 -0.00035 -0.00254
Au16 0.00671 0.00768 -0.02438
Au17 -0.01478 -0.00807 -0.00668
Au18 0.00528 0.00293 -0.02625
Au19 -0.00008 -0.00004 -0.00035
Au20 0.00005 0.00032 -0.00073
Au21 -0.00018 0.00019 -0.00064
Au22 0.00507 -0.00209 0.00282
Au23 0.00061 -0.00010 0.00062
Au24 0.00004 -0.00009 0.00008
Au25 0.00005 -0.00024 -0.00027
Au26 0.00077 -0.00761 -0.00516
Au27 0.00043 0.00002 0.00039
Au28 -0.00010 0.00000 -0.00004
Au29 -0.00033 -0.00017 0.00019
Au30 -0.00011 0.00066 0.00033
Au31 -0.00050 0.00016 0.00035
Au32 0.00268 0.00676 0.00254
Au33 -0.00007 0.00003 -0.00028
Au34 -0.00071 0.00050 -0.00012
Au35 -0.00013 -0.00017 -0.00012
Au36 -0.01689 -0.00636 -0.00381
Hg1 0.00040 -0.00028 0.00028
Hg2 0.00027 -0.00023 -0.00002
Hg3 -0.00011 -0.00028 0.00001
Tl1 0.00007 -0.00020 -0.00022
Tl2 0.00134 0.00033 0.00058

Zn8 moved by 0.01500 -0.00009 0.00013; energy -606824.875752
Na1 0.00001 0.00040 0.00020
Na2 -0.00031 -0.00001 0.00020
Na3 0.00134 0.00032 0.00045
Na4 0.00002 0.00020 -0.00002
Zn1 -0.00025 -0.00024 -0.00011
Zn2 0.00022 0.00001 -0.00008
Zn3 0.00056 -0.00043 -0.00011
Zn4 0.00034 0.00025 -0.00030
Zn5 -0.00101 0.00013 -0.00011
Zn6 0.00219 -0.00396 0.00402
Zn7 -0.00013 -0.00025 0.00076
Zn8 -0.07362 -0.00254 0.00801
Zn9 -0.00011 -0.00005 -0.00017
Zn10 0.00272 -0.00388 0.00379
Zn11 -0.00047 -0.00063 0.00035
Zn12 0.00007 0.00020 -0.00011
Ag1 0.00017 0.00011 -0.00001
Ag2 -0.00024 -0.00007 -0.00018
Ag3 0.00055 0.00013 0.00010
Au1 -0.00198 -0.00048 -0.00042
Au2 -0.00006 -0.00018 0.00011
Au3 0.00028 -0.00075 0.00037
Au4 0.00009 -0.00123 0.00010
Au5 -0.00006 0.00040 -0.00008
Au6 -0.00027 0.00008 0.00000
Au7 -0.00273 0.00678 -0.00287
Au8 0.00049 0.00033 -0.00007
Au9 -0.00055 0.00024 -0.00044
Au10 0.00062 -0.00031 0.00012
Au11 0.02442 0.01038 0.01129
Au12 0.00009 0.00009 0.00016
Au13 0.00024 0.00019 -0.00006
Au14 0.02913 -0.01376 -0.01066
Au15 -0.00254 0.00298 -0.00788
Au16 -0.00057 0.00002 0.00134
Au17 -0.00380 0.00064 -0.00380
Au18 0.00955 0.00715 0.00808
Au19 0.00018 -0.00036 0.00076
Au20 0.00057 0.00006 -0.00039
Au21 0.01184 -0.00987 -0.00750
Au22 0.00031 -0.00027 0.00037
Au23 0.00013 -0.00017 0.00011
Au24 -0.00103 -0.00002 0.00012
Au25 0.00028 -0.00011 0.00020
Au26 0.00016 -0.00002 -0.00019
Au27 0.00020 0.00018 -0.00030
Au28 0.00025 0.00011 0.00035
Au29 0.00012 -0.00072 0.00055
Au30 0.00023 0.00024 -0.00030
Au31 0.00010 0.00019 0.00040
Au32 0.00011 0.00010 -0.00037
Au33 0.00005 0.00029 -0.00006
Au34 -0.00406 0.00368 -0.00050
Au35 0.00006 0.00017 0.00000
Au36 0.00012 0.00012 -0.00002
Hg1 0.00287 0.00168 -0.00268
Hg2 0.00272 0.00257 -0.00211
Hg3 -0.00004 -0.00012 0.00016
Tl1 0.00005 0.00008 -0.00017
Tl2 0.00035 -0.00004 -0.00039

Zn8 moved by -0.01500 0.00009 -0.00013; energy -606824.875749
Na1 -0.00029 0.00004 -0.00010
Na2 -0.00015 -0.00019 0.00037
Na3 -0.00135 0.00026 0.00008
Na4 0.00013 -0.00010 0.00007
Zn1 -0.00002 -0.00018 -0.00003
Zn2 -0.00018 -0.00009 0.00010
Zn3 -0.00060 0.00020 0.00047
Zn4 0.00003 0.00000 0.00004
Zn5 0.00109 -0.00009 0.00017
Zn6 -0.00210 0.00353 -0.00382
Zn7 0.00018 0.00005 -0.00076
Zn8 0.07324 0.00276 -0.00746
Zn9 -0.00006 0.00011 -0.00036
Zn10 -0.00229 0.00425 -0.00447
Zn11 0.00035 0.00081 -0.00013
Zn12 0.00002 -0.00007 0.00016
Ag1 -0.00043 0.00016 0.00018
Ag2 0.00022 -0.00003 0.00008
Ag3 -0.00014 -0.00001 0.00021
Au1 0.00208 0.00093 0.00053
Au2 0.00021 -0.00023 -0.00012
Au3 -0.00054 0.00035 -0.00057
Au4 0.00041 0.00113 0.00001
Au5 0.00009 0.00031 0.00000
Au6 -0.00025 -0.00002 -0.00008
Au7 0.00325 -0.00708 0.00296
Au8 -0.00057 -0.00007 0.00004
Au9 -0.00063 0.00004 0.00020
Au10 0.00003 -0.00008 0.00020
Au11 -0.02616 -0.01208 -0.01250
Au12 0.00001 0.00007 -0.00001
Au13 0.00034 0.00034 -0.00015
Au14 -0.02735 0.01241 0.00987
Au15 0.00250 -0.00287 0.00820
Au16 0.00005 0.00020 -0.00135
Au17 0.00419 -0.00080 0.00357
Au18 -0.00887 -0.00643 -0.00768
Au19 -0.00073 0.00017 -0.00054
Au20 -0.00032 0.00029 -0.00004
Au21 -0.01237 0.01019 0.00767
Au22 -0.00024 0.00021 -0.00010
Au23 0.00006 -0.00026 0.00012
Au24 0.00141 -0.00007 -0.00031
Au25 -0.00017 0.00018 -0.00028
Au26 -0.00028 -0.00033 0.00049
Au27 0.00009 0.00010 0.00006
Au28 -0.00010 -0.00009 -0.00032
Au29 -0.00084 0.00032 -0.00017
Au30 0.00008 0.00022 0.00002
Au31 -0.00051 0.00021 0.00050
Au32 -0.00021 0.00008 -0.00025
Au33 -0.00002 -0.00008 -0.00033
Au34 0.00348 -0.00366 0.00095
Au35 -0.00037 -0.00008 0.00023
Au36 -0.00006 0.00017 -0.00017
Hg1 -0.00286 -0.00198 0.00290
Hg2 -0.00267 -0.00247 0.00156
Hg3 -0.00001 0.00001 0.00017
Tl1 -0.00006 -0.00066 -0.00004
Tl2 0.00029 -0.00001 -0.00003

Zn8 moved by 0.00259 0.01477 -0.00006; energy -606824.875709
Na1 0.00005 0.00053 0.00031
Na2 -0.00016 0.00008 -0.00023
Na3 0.00010 -0.00001 0.00007
Na4 0.00014 0.00029 -0.00024
Zn1 -0.00031 -0.00020 0.00023
Zn2 0.00012 0.00017 0.00013
Zn3 -0.00020 0.00006 0.00061
Zn4 0.00031 0.00015 -0.00008
Zn5 -0.00012 0.00191 0.00275
Zn6 -0.00329 0.00037 -0.00259
Zn7 -0.00023 -0.00004 0.00068
Zn8 -0.01569 -0.07427 0.01127
Zn9 -0.00024 0.00000 -0.00021
Zn10 -0.00377 0.00099 -0.00362
Zn11 -0.00106 0.00155 0.00069
Zn12 0.00017 0.00007 -0.00004
Ag1 -0.00012 0.00014 0.00017
Ag2 0.00008 -0.00020 -0.00024
Ag3 0.00061 0.00032 0.00008
Au1 -0.00090 0.00497 0.00742
Au2 -0.00012 -0.00014 0.00011
Au3 -0.00019 -0.00027 -0.00008
Au4 -0.00109 0.00149 0.00034
Au5 0.00009 -0.00029 -0.00068
Au6 -0.00042 0.00005 0.00013
Au7 0.00588 0.03030 -0.01099
Au8 0.00039 0.00097 -0.00027
Au9 -0.00079 0.00045 -0.00035
Au10 0.00040 -0.00015 0.00017
Au11 0.01578 0.00135 0.00660
Au12 -0.00021 -0.00090 0.00007
Au13 0.00019 0.00058 0.00019
Au14 -0.00676 -0.00150 0.00197
Au15 0.00221 -0.00091 -0.01225
Au16 -0.00011 -0.00033 0.00086
Au17 0.00043 -0.00445 -0.00426
Au18 0.00781 0.00087 0.00529
Au19 -0.00007 -0.00018 0.00004
Au20 0.00014 0.00034 -0.00024
Au21 -0.00781 0.00159 0.00359
Au22 0.00034 -0.00003 0.00003
Au23 0.00006 -0.00014 0.00016
Au24 -0.00001 -0.00025 -0.00023
Au25 -0.00006 0.00025 0.00001
Au26 -0.00018 0.00010 -0.00024
Au27 0.00018 0.00027 -0.00034
Au28 -0.00010 0.00002 0.00029
Au29 -0.00048 -0.00019 0.00023
Au30 -0.00019 0.00060 -0.00046
Au31 -0.00008 0.00017 0.00029
Au32 0.00024 0.00025 -0.00018
Au33 -0.00006 0.00009 -0.00016
Au34 0.00362 0.03046 -0.00389
Au35 -0.00048 0.00050 -0.00022
Au36 -0.00008 0.00038 0.00036
Hg1 0.00249 -0.00025 -0.00151
Hg2 0.00276 0.00060 -0.00145
Hg3 -0.00011 -0.00001 0.00027
Tl1 0.00050 0.00129 0.00020
Tl2 0.00041 0.00013 -0.00053

Zn8 moved by -0.00259 -0.01477 0.00006; energy -606824.875755
Na1 -0.00034 -0.00008 -0.00021
Na2 -0.00030 -0.00029 0.00082
Na3 -0.00010 0.00059 0.00046
Na4 0.00001 -0.00018 0.00028
Zn1 0.00006 -0.00022 -0.00038
Zn2 -0.00007 -0.00025 -0.00011
Zn3 0.00018 -0.00028 -0.00024
Zn4 0.00006 0.00010 -0.00018
Zn5 0.00019 -0.00185 -0.00261
Zn6 0.00340 -0.00068 0.00272
Zn7 0.00028 -0.00017 -0.00070
Zn8 0.01602 0.07397 -0.01143
Zn9 0.00007 0.00007 -0.00032
Zn10 0.00416 -0.00076 0.00300
Zn11 0.00090 -0.00136 -0.00047
Zn12 -0.00009 0.00006 0.00009
Ag1 -0.00014 0.00013 -0.00001
Ag2 -0.00011 0.00009 0.00013
Ag3 -0.00020 -0.00020 0.00023
Au1 0.00105 -0.00482 -0.00771
Au2 0.00026 -0.00027 -0.00012
Au3 -0.00008 -0.00012 -0.00013
Au4 0.00162 -0.00160 -0.00024
Au5 -0.00006 0.00100 0.00061
Au6 -0.00010 0.00002 -0.00022
Au7 -0.00595 -0.03301 0.01200
Au8 -0.00049 -0.00072 0.00024
Au9 -0.00039 -0.00018 0.00012
Au10 0.00024 -0.00023 0.00015
Au11 -0.01630 -0.00218 -0.00718
Au12 0.00030 0.00106 0.00010
Au13 0.00038 -0.00004 -0.00040
Au14 0.00646 0.00119 -0.00200
Au15 -0.00211 0.00090 0.01235
Au16 -0.00041 0.00056 -0.00086
Au17 -0.00008 0.00436 0.00403
Au18 -0.00743 -0.00056 -0.00517
Au19 -0.00047 -0.00002 0.00020
Au20 0.00011 0.00000 -0.00018
Au21 0.00785 -0.00194 -0.00382
Au22 -0.00028 -0.00002 0.00023
Au23 0.00013 -0.00030 0.00008
Au24 0.00039 0.00017 0.00006
Au25 0.00017 -0.00018 -0.00009
Au26 0.00007 -0.00045 0.00054
Au27 0.00011 0.00002 0.00010
Au28 0.00026 -0.00001 -0.00027
Au29 -0.00024 -0.00023 0.00016
Au30 0.00048 -0.00012 0.00017
Au31 -0.00032 0.00022 0.00062
Au32 -0.00034 -0.00007 -0.00044
Au33 0.00009 0.00012 -0.00022
Au34 -0.00386 -0.02800 0.00400
Au35 0.00018 -0.00043 0.00047
Au36 0.00013 -0.00009 -0.00055
Hg1 -0.00247 0.00000 0.00170
Hg2 -0.00271 -0.00054 0.00091
Hg3 0.00006 -0.00010 0.00006
Tl1 -0.00049 -0.00186 -0.00044
Tl2 0.00023 -0.00018 0.00012

Zn8 moved by 0.00409 0.00078 0.01441; energy -606824.875746
Na1 0.00005 0.00048 0.00030
Na2 -0.00032 -0.00051 0.00050
Na3 0.00034 0.00007 0.00006
Na4 -0.00008 -0.00052 0.00019
Zn1 -0.00027 0.00012 0.00104
Zn2 0.00004 0.00021 0.00006
Zn3 -0.00020 0.00017 0.00052
Zn4 -0.00003 0.00009 -0.00012
Zn5 -0.00028 0.00267 0.00144
Zn6 0.00442 -0.00476 0.00273
Zn7 0.00090 0.00036 0.00146
Zn8 -0.01206 0.00435 -0.07341
Zn9 0.00007 -0.00007 -0.00017
Zn10 0.00474 -0.00441 0.00225
Zn11 -0.00012 0.00046 -0.00010
Zn12 -0.00005 0.00016 0.00007
Ag1 -0.00035 0.00015 0.00040
Ag2 -0.00020 -0.00016 -0.00022
Ag3 0.00037 0.00019 0.00038
Au1 -0.00067 0.00759 0.00519
Au2 0.00006 -0.00003 0.00016
Au3 -0.00003 -0.00028 -0.00001
Au4 -0.00007 0.00011 -0.00026
Au5 0.00021 -0.00018 -0.00053
Au6 -0.00027 0.00003 0.00009
Au7 -0.00264 -0.00741 -0.00244
Au8 0.00022 0.00027 0.00014
Au9 -0.00038 -0.00021 0.00010
Au10 0.00045 -0.00008 0.00004
Au11 0.01779 0.00682 0.00419
Au12 0.00010 0.00027 0.00019
Au13 0.00043 0.00023 0.00035
Au14 -0.00310 0.00016 -0.00435
Au15 -0.00743 -0.00883 0.02653
Au16 0.00115 0.00039 0.00278
Au17 -0.00514 -0.00229 0.03181
Au18 0.01012 0.00594 0.00401
Au19 -0.00011 -0.00021 0.00054
Au20 -0.00007 0.00011 0.00018
Au21 -0.00421 0.00198 -0.00242
Au22 0.00012 -0.00010 0.00052
Au23 0.00032 -0.00019 -0.00001
Au24 -0.00016 -0.00008 -0.00051
Au25 0.00021 0.00008 0.00009
Au26 0.00038 -0.00048 0.00076
Au27 0.00001 0.00009 -0.00001
Au28 -0.00002 0.00041 0.00028
Au29 -0.00048 -0.00041 0.00015
Au30 0.00031 0.00002 0.00003
Au31 -0.00010 -0.00003 0.00046
Au32 0.00003 0.00006 -0.00016
Au33 0.00008 0.00029 -0.00012
Au34 -0.00205 -0.00199 -0.00360
Au35 0.00010 -0.00017 0.00037
Au36 0.00041 0.00012 -0.00061
Hg1 -0.00187 -0.00065 -0.00033
Hg2 -0.00094 -0.00028 -0.00103
Hg3 0.00008 -0.00006 0.00024
Tl1 0.00002 0.00008 -0.00014
Tl2 0.00016 -0.00013 -0.00003

Zn8 moved by -0.00409 -0.00078 -0.01441; energy -606824.875755
Na1 -0.00033 -0.00004 -0.00019
Na2 -0.00014 0.00029 0.00007
Na3 -0.00035 0.00051 0.00047
Na4 0.00023 0.00063 -0.00014
Zn1 0.00001 -0.00055 -0.00120
Zn2 0.00000 -0.00029 -0.00004
Zn3 0.00018 -0.00040 -0.00016
Zn4 0.00040 0.00016 -0.00015
Zn5 0.00034 -0.00257 -0.00136
Zn6 -0.00422 0.00428 -0.00257
Zn7 -0.00083 -0.00055 -0.00145
Zn8 0.01202 -0.00484 0.07286
Zn9 -0.00024 0.00013 -0.00036
Zn10 -0.00442 0.00482 -0.00287
Zn11 -0.00001 -0.00030 0.00031
Zn12 0.00014 -0.00004 -0.00002
Ag1 0.00008 0.00012 -0.00024
Ag2 0.00018 0.00005 0.00011
Ag3 0.00004 -0.00006 -0.00007
Au1 0.00082 -0.00756 -0.00537
Au2 0.00009 -0.00037 -0.00017
Au3 -0.00024 -0.00010 -0.00020
Au4 0.00057 -0.00019 0.00037
Au5 -0.00018 0.00088 0.00046
Au6 -0.00024 0.00003 -0.00018
Au7 0.00304 0.00707 0.00243
Au8 -0.00031 0.00000 -0.00017
Au9 -0.00079 0.00048 -0.00032
Au10 0.00020 -0.00031 0.00029
Au11 -0.01863 -0.00802 -0.00464
Au12 0.00000 -0.00011 -0.00004
Au13 0.00014 0.00033 -0.00053
Au14 0.00270 -0.00053 0.00437
Au15 0.00809 0.00959 -0.02788
Au16 -0.00170 -0.00018 -0.00283
Au17 0.00504 0.00190 -0.02964
Au18 -0.00945 -0.00533 -0.00388
Au19 -0.00043 0.00002 -0.00030
Au20 0.00033 0.00024 -0.00061
Au21 0.00446 -0.00232 0.00201
Au22 -0.00005 0.00005 -0.00026
Au23 -0.00013 -0.00024 0.00025
Au24 0.00054 0.00000 0.00034
Au25 -0.00010 -0.00001 -0.00017
Au26 -0.00050 0.00015 -0.00047
Au27 0.00028 0.00019 -0.00024
Au28 0.00018 -0.00041 -0.00025
Au29 -0.00023 0.00000 0.00024
Au30 -0.00001 0.00044 -0.00031
Au31 -0.00031 0.00043 0.00045
Au32 -0.00014 0.00012 -0.00045
Au33 -0.00004 -0.00008 -0.00026
Au34 0.00150 0.00198 0.00409
Au35 -0.00041 0.00026 -0.00014
Au36 -0.00035 0.00017 0.00041
Hg1 0.00191 0.00039 0.00049
Hg2 0.00096 0.00033 0.00053
Hg3 -0.00013 -0.00005 0.00009
Tl1 -0.00003 -0.00066 -0.00007
Tl2 0.00047 0.00008 -0.00036

Zn9 moved by 0.01500 -0.00009 0.00013; energy -606824.875633
Na1 0.00059 0.00063 -0.00066
Na2 -0.00020 -0.00009 0.00017
Na3 0.00002 0.00049 0.00030
Na4 0.00123 0.00019 -0.00011
Zn1 -0.00023 -0.00021 -0.00011
Zn2 -0.00009 -0.00011 0.00085
Zn3 0.00210 -0.00395 0.00399
Zn4 0.00014 -0.00007 -0.00019
Zn5 -0.00005 0.00007 -0.00009
Zn6 0.00048 -0.00056 -0.00027
Zn7 0.00011 -0.00006 -0.00007
Zn8 -0.00016 -0.00038 0.00009
Zn9 -0.08914 0.00061 0.00392
Zn10 -0.00022 -0.00058 -0.00013
Zn11 0.00190 -0.00388 0.00435
Zn12 -0.00112 0.00013 -0.00010
Ag1 -0.00004 0.00014 0.00003
Ag2 0.00009 0.00014 -0.00016
Ag3 0.00162 0.00127 -0.00069
Au1 0.00041 -0.00014 0.00023
Au2 -0.00004 -0.00014 0.00109
Au3 -0.00271 -0.00109 -0.00060
Au4 0.02995 -0.01248 -0.01090
Au5 0.00012 0.00051 -0.00008
Au6 -0.00019 0.00005 -0.00019
Au7 -0.00059 -0.00018 0.00052
Au8 0.03030 0.01422 0.01528
Au9 -0.00067 0.00008 0.00002
Au10 -0.00343 0.00062 -0.00275
Au11 0.00063 0.00010 -0.00027
Au12 0.00030 -0.00013 0.00046
Au13 0.00043 0.00030 -0.00025
Au14 -0.00011 -0.00156 0.00001
Au15 0.00038 0.00013 0.00017
Au16 -0.00030 0.00000 0.00007
Au17 0.00052 -0.00009 -0.00013
Au18 -0.00004 0.00012 0.00003
Au19 -0.00022 0.00007 0.00003
Au20 0.00035 0.00039 -0.00028
Au21 0.00017 -0.00018 -0.00015
Au22 0.00003 0.00005 0.00017
Au23 0.00039 -0.00062 -0.00016
Au24 -0.00283 0.00668 -0.00292
Au25 -0.00194 0.00338 -0.00892
Au26 0.00013 -0.00016 0.00052
Au27 0.00023 0.00013 -0.00030
Au28 0.00023 0.00011 -0.00005
Au29 -0.00339 0.00234 -0.00029
Au30 0.01818 -0.01588 -0.01132
Au31 -0.00005 0.00023 0.00058
Au32 -0.00004 0.00007 -0.00028
Au33 0.01148 0.00863 0.00987
Au34 -0.00008 -0.00018 0.00035
Au35 0.00032 -0.00001 -0.00025
Au36 0.00023 0.00016 -0.00002
Hg1 0.00030 0.00047 0.00041
Hg2 0.00050 0.00044 -0.00021
Hg3 0.00040 -0.00024 -0.00032
Tl1 0.00330 -0.00031 0.00005
Tl2 0.00027 0.00032 -0.00030

Zn9 moved by -0.01500 0.00009 -0.00013; energy -606824.875632
Na1 -0.00085 -0.00017 0.00075
Na2 -0.00027 -0.00012 0.00040
Na3 -0.00002 0.00009 0.00023
Na4 -0.00109 -0.00009 0.00016
Zn1 -0.00003 -0.00022 -0.00003
Zn2 0.00014 0.00005 -0.00084
Zn3 -0.00216 0.00383 -0.00374
Zn4 0.00023 0.00032 -0.00008
Zn5 0.00012 -0.00001 0.00017
Zn6 -0.00041 0.00024 0.00037
Zn7 -0.00006 -0.00014 0.00005
Zn8 -0.00011 -0.00007 -0.00027
Zn9 0.08900 -0.00083 -0.00523
Zn10 0.00068 0.00081 -0.00043
Zn11 -0.00200 0.00394 -0.00402
Zn12 0.00120 0.00000 0.00016
Ag1 -0.00022 0.00013 0.00013
Ag2 -0.00012 -0.00026 0.00004
Ag3 -0.00121 -0.00116 0.00101
Au1 -0.00031 0.00056 -0.00017
Au2 0.00019 -0.00027 -0.00109
Au3 0.00246 0.00066 0.00035
Au4 -0.03160 0.01329 0.01186
Au5 -0.00010 0.00021 0.00001
Au6 -0.00033 0.00001 0.00010
Au7 0.00101 -0.00018 -0.00040
Au8 -0.02854 -0.01299 -0.01428
Au9 -0.00051 0.00020 -0.00027
Au10 0.00403 -0.00099 0.00322
Au11 -0.00067 -0.00096 -0.00009
Au12 -0.00018 0.00030 -0.00030
Au13 0.00014 0.00023 0.00004
Au14 -0.00012 0.00113 -0.00006
Au15 -0.00032 -0.00002 0.00011
Au16 -0.00023 0.00022 -0.00008
Au17 -0.00019 -0.00006 0.00003
Au18 0.00012 0.00017 -0.00011
Au19 -0.00031 -0.00026 0.00021
Au20 -0.00011 -0.00004 -0.00015
Au21 0.00008 -0.00015 -0.00016
Au22 0.00003 -0.00010 0.00010
Au23 -0.00020 0.00018 0.00039
Au24 0.00311 -0.00686 0.00278
Au25 0.00215 -0.00332 0.00885
Au26 -0.00025 -0.00020 -0.00023
Au27 0.00006 0.00015 0.00005
Au28 -0.00008 -0.00011 0.00006
Au29 0.00271 -0.00272 0.00069
Au30 -0.01690 0.01540 0.01040
Au31 -0.00036 0.00017 0.00035
Au32 -0.00006 0.00010 -0.00034
Au33 -0.01217 -0.00896 -0.01087
Au34 -0.00044 0.00031 0.00011
Au35 -0.00063 0.00010 0.00049
Au36 -0.00018 0.00013 -0.00016
Hg1 -0.00027 -0.00072 -0.00021
Hg2 -0.00048 -0.00039 -0.00030
Hg3 -0.00044 0.00013 0.00064
Tl1 -0.00330 -0.00028 -0.00028
Tl2 0.00037 -0.00037 -0.00011

Zn9 moved by 0.00259 0.01477 -0.00006; energy -606824.875785
Na1 0.00048 0.00012 -0.00042
Na2 -0.00019 -0.00010 0.00022
Na3 0.00034 0.00167 0.00030
Na4 0.00027 0.00035 0.00023
Zn1 -0.00010 -0.00019 0.00005
Zn2 -0.00005 -0.00014 0.00061
Zn3 -0.00300 0.00031 -0.00229
Zn4 0.00009 0.00014 0.00015
Zn5 0.00009 -0.00001 -0.00004
Zn6 -0.00030 0.00004 0.00047
Zn7 0.00007 0.00008 0.00010
Zn8 -0.00021 -0.00027 -0.00014
Zn9 -0.01558 -0.06656 0.00223
Zn10 -0.00042 0.00137 0.00005
Zn11 -0.00353 0.00078 -0.00288
Zn12 0.00000 0.00225 0.00253
Ag1 -0.00011 0.00027 0.00014
Ag2 0.00018 0.00068 -0.00050
Ag3 0.00156 0.00039 -0.00052
Au1 0.00003 0.00028 0.00004
Au2 0.00008 -0.00049 0.00053
Au3 -0.00151 0.00451 0.00735
Au4 -0.00577 -0.00246 0.00188
Au5 0.00007 0.00044 -0.00001
Au6 -0.00025 0.00021 -0.00002
Au7 0.00014 -0.00038 -0.00015
Au8 0.01915 0.00183 0.00831
Au9 -0.00065 0.00012 0.00006
Au10 0.00040 -0.00435 -0.00259
Au11 0.00059 0.00056 -0.00025
Au12 0.00010 0.00012 0.00018
Au13 0.00044 0.00066 -0.00028
Au14 -0.00143 0.00156 0.00017
Au15 -0.00001 0.00037 0.00012
Au16 -0.00026 0.00016 -0.00003
Au17 0.00017 0.00004 -0.00012
Au18 -0.00002 0.00002 0.00004
Au19 -0.00055 -0.00073 -0.00030
Au20 -0.00009 0.00063 -0.00034
Au21 0.00026 0.00021 -0.00013
Au22 0.00023 -0.00036 -0.00048
Au23 0.00031 -0.00017 0.00008
Au24 0.00643 0.03357 -0.01189
Au25 0.00252 -0.00069 -0.01192
Au26 -0.00027 -0.00028 0.00026
Au27 0.00008 0.00077 0.00014
Au28 -0.00002 0.00014 -0.00022
Au29 0.00108 0.01467 -0.00165
Au30 -0.01117 0.00448 0.00501
Au31 -0.00016 0.00031 0.00099
Au32 -0.00018 0.00026 -0.00017
Au33 0.00912 0.00177 0.00648
Au34 -0.00035 0.00003 0.00013
Au35 -0.00023 0.00017 0.00010
Au36 0.00008 0.00006 -0.00024
Hg1 0.00052 0.00049 0.00043
Hg2 0.00054 0.00069 -0.00023
Hg3 0.00011 -0.00005 0.00008
Tl1 0.00059 -0.00063 -0.00027
Tl2 0.00033 0.00030 -0.00134

Zn9 moved by -0.00259 -0.01477 0.00006; energy -606824.875801
Na1 -0.00075 0.00032 0.00053
Na2 -0.00028 -0.00011 0.00035
Na3 -0.00035 -0.00110 0.00024
Na4 -0.00013 -0.00024 -0.00018
Zn1 -0.00016 -0.00024 -0.00019
Zn2 0.00009 0.00007 -0.00059
Zn3 0.00292 -0.00055 0.00262
Zn4 0.00028 0.00010 -0.00040
Zn5 -0.00001 0.00007 0.00012
Zn6 0.00036 -0.00037 -0.00037
Zn7 -0.00001 -0.00027 -0.00011
Zn8 -0.00005 -0.00018 -0.00004
Zn9 0.01463 0.06542 -0.00265
Zn10 0.00091 -0.00115 -0.00062
Zn11 0.00347 -0.00059 0.00315
Zn12 0.00010 -0.00213 -0.00253
Ag1 -0.00015 -0.00001 0.00002
Ag2 -0.00021 -0.00080 0.00039
Ag3 -0.00116 -0.00026 0.00083
Au1 0.00009 0.00013 0.00003
Au2 0.00006 0.00008 -0.00054
Au3 0.00120 -0.00469 -0.00725
Au4 0.00637 0.00224 -0.00181
Au5 -0.00004 0.00027 -0.00005
Au6 -0.00027 -0.00015 -0.00007
Au7 0.00029 0.00002 0.00026
Au8 -0.01868 -0.00160 -0.00809
Au9 -0.00053 0.00016 -0.00030
Au10 0.00023 0.00393 0.00306
Au11 -0.00061 -0.00142 -0.00012
Au12 0.00001 0.00005 -0.00003
Au13 0.00013 -0.00012 0.00007
Au14 0.00118 -0.00199 -0.00022
Au15 0.00007 -0.00027 0.00016
Au16 -0.00027 0.00006 0.00002
Au17 0.00017 -0.00019 0.00002
Au18 0.00010 0.00027 -0.00012
Au19 0.00003 0.00055 0.00052
Au20 0.00032 -0.00026 -0.00010
Au21 -0.00001 -0.00056 -0.00018
Au22 -0.00017 0.00032 0.00074
Au23 -0.00011 -0.00027 0.00016
Au24 -0.00557 -0.03117 0.01092
Au25 -0.00246 0.00086 0.01205
Au26 0.00016 -0.00008 0.00004
Au27 0.00021 -0.00050 -0.00038
Au28 0.00018 -0.00014 0.00024
Au29 -0.00199 -0.01641 0.00231
Au30 0.01181 -0.00400 -0.00542
Au31 -0.00025 0.00008 -0.00006
Au32 0.00008 -0.00009 -0.00046
Au33 -0.00950 -0.00159 -0.00713
Au34 -0.00017 0.00010 0.00032
Au35 -0.00008 -0.00008 0.00012
Au36 -0.00003 0.00024 0.00006
Hg1 -0.00048 -0.00075 -0.00024
Hg2 -0.00053 -0.00064 -0.00029
Hg3 -0.00016 -0.00007 0.00025
Tl1 -0.00059 0.00005 0.00006
Tl2 0.00032 -0.00035 0.00090

Zn9 moved by 0.00409 0.00078 0.01441; energy -606824.875748
Na1 -0.00045 0.00006 -0.00010
Na2 -0.00047 -0.00025 0.00093
Na3 0.00000 0.00044 0.00018
Na4 0.00044 0.00034 0.00042
Zn1 -0.00022 -0.00025 -0.00004
Zn2 0.00068 0.00042 0.00122
Zn3 0.00380 -0.00441 0.00244
Zn4 0.00003 0.00034 0.00099
Zn5 -0.00006 0.00018 0.00004
Zn6 -0.00002 0.00011 0.00044
Zn7 0.00008 0.00004 0.00010
Zn8 -0.00005 -0.00023 0.00002
Zn9 -0.01939 -0.00208 -0.07238
Zn10 0.00019 0.00034 -0.00042
Zn11 0.00418 -0.00430 0.00295
Zn12 -0.00028 0.00291 0.00144
Ag1 -0.00010 0.00007 0.00018
Ag2 -0.00017 -0.00053 0.00026
Ag3 -0.00038 -0.00023 -0.00015
Au1 0.00019 0.00027 0.00014
Au2 0.00130 0.00018 0.00254
Au3 -0.00144 0.00695 0.00516
Au4 -0.00323 0.00023 -0.00455
Au5 0.00012 0.00030 0.00006
Au6 -0.00010 -0.00007 0.00019
Au7 -0.00023 -0.00031 -0.00005
Au8 0.02303 0.00939 0.00648
Au9 -0.00076 0.00009 -0.00007
Au10 -0.00391 -0.00199 0.02768
Au11 0.00030 -0.00035 -0.00019
Au12 0.00023 -0.00027 0.00044
Au13 0.00016 0.00019 0.00030
Au14 -0.00039 -0.00012 -0.00060
Au15 0.00008 0.00017 0.00044
Au16 -0.00021 0.00028 0.00013
Au17 0.00019 0.00006 0.00001
Au18 0.00019 0.00023 0.00003
Au19 -0.00013 0.00025 0.00027
Au20 0.00021 0.00028 0.00004
Au21 0.00018 -0.00014 0.00000
Au22 0.00011 -0.00049 -0.00037
Au23 0.00026 -0.00059 0.00025
Au24 -0.00246 -0.00616 -0.00298
Au25 -0.00814 -0.00886 0.02450
Au26 -0.00012 0.00007 0.00038
Au27 0.00041 -0.00044 -0.00012
Au28 0.00058 -0.00032 0.00065
Au29 -0.00173 -0.00217 -0.00302
Au30 -0.00543 0.00295 -0.00309
Au31 -0.00010 0.00021 -0.00002
Au32 0.00015 0.00019 -0.00037
Au33 0.01221 0.00756 0.00510
Au34 -0.00026 0.00003 0.00039
Au35 -0.00054 0.00014 0.00065
Au36 0.00007 0.00002 -0.00005
Hg1 0.00041 0.00028 0.00057
Hg2 0.00019 0.00023 -0.00017
Hg3 -0.00005 0.00006 0.00061
Tl1 0.00068 -0.00066 -0.00043
Tl2 0.00017 -0.00062 0.00054

Zn9 moved by -0.00409 -0.00078 -0.01441; energy -606824.875729
Na1 0.00017 0.00039 0.00022
Na2 0.00001 0.00005 -0.00037
Na3 -0.00001 0.00014 0.00034
Na4 -0.00030 -0.00023 -0.00036
Zn1 -0.00004 -0.00018 -0.00010
Zn2 -0.00066 -0.00050 -0.00123
Zn3 -0.00396 0.00433 -0.00214
Zn4 0.00033 -0.00008 -0.00124
Zn5 0.00014 -0.00013 0.00004
Zn6 0.00008 -0.00045 -0.00035
Zn7 -0.00003 -0.00024 -0.00012
Zn8 -0.00021 -0.00022 -0.00020
Zn9 0.01904 0.00231 0.07230
Zn10 0.00028 -0.00009 -0.00014
Zn11 -0.00418 0.00433 -0.00267
Zn12 0.00038 -0.00283 -0.00139
Ag1 -0.00016 0.00020 -0.00002
Ag2 0.00014 0.00040 -0.00037
Ag3 0.00079 0.00036 0.00045
Au1 -0.00008 0.00014 -0.00008
Au2 -0.00113 -0.00058 -0.00250
Au3 0.00112 -0.00701 -0.00515
Au4 0.00391 -0.00039 0.00458
Au5 -0.00011 0.00041 -0.00013
Au6 -0.00043 0.00014 -0.00030
Au7 0.00065 -0.00006 0.00016
Au8 -0.02210 -0.00870 -0.00636
Au9 -0.00042 0.00019 -0.00018
Au10 0.00493 0.00181 -0.02951
Au11 -0.00034 -0.00052 -0.00018
Au12 -0.00012 0.00043 -0.00029
Au13 0.00041 0.00035 -0.00051
Au14 0.00017 -0.00033 0.00055
Au15 -0.00002 -0.00007 -0.00016
Au16 -0.00031 -0.00006 -0.00013
Au17 0.00014 -0.00020 -0.00011
Au18 -0.00011 0.00007 -0.00011
Au19 -0.00040 -0.00044 -0.00003
Au20 0.00003 0.00006 -0.00047
Au21 0.00006 -0.00019 -0.00031
Au22 -0.00006 0.00044 0.00064
Au23 -0.00007 0.00014 -0.00002
Au24 0.00285 0.00600 0.00294
Au25 0.00766 0.00833 -0.02314
Au26 0.00001 -0.00042 -0.00008
Au27 -0.00011 0.00071 -0.00015
Au28 -0.00042 0.00031 -0.00062
Au29 0.00102 0.00181 0.00340
Au30 0.00570 -0.00244 0.00293
Au31 -0.00031 0.00018 0.00095
Au32 -0.00025 -0.00003 -0.00025
Au33 -0.01292 -0.00775 -0.00574
Au34 -0.00026 0.00010 0.00007
Au35 0.00022 -0.00005 -0.00042
Au36 -0.00003 0.00027 -0.00012
Hg1 -0.00037 -0.00054 -0.00039
Hg2 -0.00016 -0.00017 -0.00035
Hg3 0.00001 -0.00017 -0.00029
Tl1 -0.00068 0.00008 0.00021
Tl2 0.00048 0.00059 -0.00096

Zn10 moved by 0.01500 -0.00009 0.00013; energy -606824.875631
Na1 -0.00013 0.00040 0.00009
Na2 -0.00025 -0.00011 0.00033
Na3 0.00059 0.00069 -0.00040
Na4 0.00046 0.00058 -0.00026
Zn1 0.00031 -0.00055 -0.00031
Zn2 -0.00002 0.00001 -0.00004
Zn3 -0.00003 -0.00021 0.00028
Zn4 0.00033 0.00027 -0.00015
Zn5 -0.00018 -0.00011 0.00086
Zn6 -0.00003 -0.00009 0.00000
Zn7 -0.00004 -0.00022 -0.00002
Zn8 0.00239 -0.00477 0.00433
Zn9 -0.00053 -0.00056 -0.00016
Zn10 -0.08674 -0.00155 0.00191
Zn11 -0.00137 0.00012 0.00010
Zn12 0.00228 -0.00399 0.00443
Ag1 0.00005 0.00013 -0.00013
Ag2 0.00040 -0.00019 -0.00033
Ag3 -0.00001 0.00005 0.00004
Au1 0.00019 -0.00099 0.00003
Au2 0.00015 -0.00021 -0.00009
Au3 -0.00015 -0.00024 -0.00002
Au4 0.00045 -0.00008 0.00002
Au5 0.00005 0.00029 0.00013
Au6 0.00000 0.00005 -0.00012
Au7 0.00045 -0.00010 0.00001
Au8 0.00009 0.00035 0.00005
Au9 -0.00070 0.00022 -0.00010
Au10 0.00051 -0.00019 0.00015
Au11 -0.00261 0.00727 -0.00337
Au12 0.00021 -0.00011 -0.00009
Au13 0.00009 0.00026 0.00083
Au14 0.00037 -0.00067 0.00025
Au15 0.03042 -0.01233 -0.01175
Au16 -0.00280 -0.00072 -0.00029
Au17 0.00033 -0.00008 -0.00025
Au18 0.00016 0.00010 0.00019
Au19 0.02771 0.01207 0.01306
Au20 -0.00094 0.00017 0.00000
Au21 -0.00333 0.00066 -0.00399
Au22 0.00007 -0.00008 0.00022
Au23 0.00033 -0.00049 0.00062
Au24 0.00083 0.00032 -0.00016
Au25 0.00021 -0.00001 0.00012
Au26 -0.00230 0.00252 -0.00707
Au27 0.00034 0.00026 -0.00020
Au28 0.00017 0.00011 -0.00009
Au29 0.01574 -0.01245 -0.00920
Au30 -0.00371 0.00375 -0.00100
Au31 -0.00011 0.00017 0.00049
Au32 0.00020 0.00000 -0.00040
Au33 0.00029 -0.00017 0.00008
Au34 0.01505 0.00958 0.01194
Au35 0.00009 -0.00001 0.00015
Au36 0.00053 0.00008 -0.00033
Hg1 -0.00010 0.00003 -0.00009
Hg2 0.00288 -0.00023 -0.00014
Hg3 0.00004 0.00027 0.00011
Tl1 0.00046 0.00027 -0.00029
Tl2 0.00085 0.00045 0.00005

Zn10 moved by -0.01500 0.00009 -0.00013; energy -606824.875665
Na1 -0.00016 0.00004 0.00002
Na2 -0.00021 -0.00010 0.00024
Na3 -0.00062 -0.00013 0.00095
Na4 -0.00031 -0.00046 0.00031
Zn1 -0.00058 0.00011 0.00016
Zn2 0.00006 -0.00008 0.00006
Zn3 0.00001 -0.00001 0.00008
Zn4 0.00004 -0.00002 -0.00012
Zn5 0.00025 0.00016 -0.00076
Zn6 0.00009 -0.00025 0.00009
Zn7 0.00009 0.00003 0.00000
Zn8 -0.00262 0.00420 -0.00437
Zn9 0.00037 0.00064 -0.00038
Zn10 0.08716 0.00219 -0.00190
Zn11 0.00124 0.00003 0.00010
Zn12 -0.00223 0.00423 -0.00451
Ag1 -0.00032 0.00014 0.00030
Ag2 -0.00043 0.00007 0.00023
Ag3 0.00042 0.00008 0.00028
Au1 -0.00008 0.00139 0.00003
Au2 0.00000 -0.00020 0.00008
Au3 -0.00011 -0.00014 -0.00019
Au4 0.00006 -0.00002 0.00010
Au5 -0.00003 0.00042 -0.00020
Au6 -0.00052 0.00001 0.00003
Au7 -0.00003 -0.00028 0.00009
Au8 -0.00018 -0.00010 -0.00008
Au9 -0.00048 0.00006 -0.00014
Au10 0.00013 -0.00019 0.00017
Au11 0.00267 -0.00805 0.00300
Au12 -0.00011 0.00029 0.00025
Au13 0.00048 0.00028 -0.00105
Au14 -0.00059 0.00022 -0.00030
Au15 -0.02832 0.01158 0.01118
Au16 0.00226 0.00098 0.00033
Au17 0.00000 -0.00007 0.00015
Au18 -0.00007 0.00019 -0.00026
Au19 -0.03011 -0.01318 -0.01377
Au20 0.00118 0.00016 -0.00045
Au21 0.00362 -0.00101 0.00356
Au22 -0.00001 0.00002 0.00004
Au23 -0.00015 0.00006 -0.00039
Au24 -0.00045 -0.00039 0.00001
Au25 -0.00010 0.00010 -0.00019
Au26 0.00211 -0.00285 0.00740
Au27 -0.00005 0.00002 -0.00004
Au28 -0.00002 -0.00010 0.00011
Au29 -0.01742 0.01284 0.01019
Au30 0.00398 -0.00338 0.00071
Au31 -0.00030 0.00023 0.00041
Au32 -0.00030 0.00017 -0.00024
Au33 -0.00027 0.00038 -0.00047
Au34 -0.01471 -0.00887 -0.01079
Au35 -0.00040 0.00010 0.00008
Au36 -0.00047 0.00021 0.00016
Hg1 0.00013 -0.00030 0.00026
Hg2 -0.00285 0.00030 -0.00037
Hg3 -0.00009 -0.00039 0.00022
Tl1 -0.00047 -0.00084 0.00007
Tl2 -0.00019 -0.00051 -0.00048

Zn10 moved by 0.00259 0.01477 -0.00006; energy -606824.875717
Na1 0.00024 0.00164 0.00003
Na2 -0.00025 -0.00007 0.00034
Na3 0.00055 0.00014 -0.00015
Na4 0.00047 0.00012 -0.00014
Zn1 -0.00055 0.00005 0.00025
Zn2 0.00009 -0.00003 -0.00013
Zn3 -0.00012 -0.00012 0.00019
Zn4 0.00031 0.00030 -0.00005
Zn5 -0.00001 -0.00004 0.00067
Zn6 0.00011 -0.00025 0.00020
Zn7 -0.00005 -0.00016 0.00032
Zn8 -0.00365 0.00059 -0.00302
Zn9 -0.00086 0.00132 0.00010
Zn10 -0.01678 -0.07127 0.00428
Zn11 -0.00021 0.00239 0.00305
Zn12 -0.00352 0.00060 -0.00305
Ag1 -0.00017 0.00033 -0.00004
Ag2 0.00002 -0.00011 -0.00015
Ag3 0.00029 -0.00002 0.00006
Au1 -0.00122 0.00189 0.00035
Au2 0.00004 0.00010 -0.00022
Au3 -0.00019 -0.00018 -0.00007
Au4 0.00020 0.00021 -0.00010
Au5 0.00009 0.00030 -0.00005
Au6 -0.00017 0.00014 0.00000
Au7 0.00000 0.00035 -0.00018
Au8 -0.00035 -0.00049 -0.00031
Au9 -0.00048 -0.00005 -0.00072
Au10 0.00040 0.00020 0.00025
Au11 0.00598 0.02931 -0.01082
Au12 0.00029 0.00018 -0.00010
Au13 0.00030 -0.00006 0.00049
Au14 -0.00015 -0.00009 -0.00008
Au15 -0.00549 -0.00237 0.00181
Au16 -0.00144 0.00445 0.00689
Au17 0.00009 0.00013 -0.00003
Au18 0.00017 0.00021 0.00000
Au19 0.01756 0.00134 0.00728
Au20 -0.00007 -0.00012 -0.00048
Au21 0.00033 -0.00385 -0.00379
Au22 -0.00007 -0.00006 0.00034
Au23 0.00019 -0.00025 0.00026
Au24 0.00075 0.00099 -0.00009
Au25 -0.00023 0.00004 0.00019
Au26 0.00168 -0.00165 -0.00948
Au27 0.00003 0.00018 -0.00017
Au28 0.00012 0.00058 0.00024
Au29 -0.00951 0.00172 0.00416
Au30 0.00275 0.02717 -0.00453
Au31 -0.00019 0.00030 0.00051
Au32 -0.00015 0.00026 0.00006
Au33 -0.00013 0.00019 -0.00038
Au34 0.01074 0.00176 0.00744
Au35 -0.00004 0.00014 0.00000
Au36 0.00004 0.00018 -0.00017
Hg1 -0.00006 0.00019 -0.00089
Hg2 0.00055 -0.00029 -0.00030
Hg3 0.00013 0.00077 -0.00028
Tl1 0.00057 0.00023 0.00007
Tl2 0.00101 0.00056 0.00014

Zn10 moved by -0.00259 -0.01477 0.00006; energy -606824.875782
Na1 -0.00052 -0.00118 0.00006
Na2 -0.00021 -0.00014 0.00023
Na3 -0.00057 0.00044 0.00069
Na4 -0.00032 -0.00002 0.00019
Zn1 0.00029 -0.00048 -0.00039
Zn2 -0.00005 -0.00004 0.00015
Zn3 0.00009 -0.00009 0.00018
Zn4 0.00006 -0.00005 -0.00021
Zn5 0.00009 0.00008 -0.00059
Zn6 -0.00004 -0.00009 -0.00011
Zn7 0.00011 -0.00003 -0.00035
Zn8 0.00346 -0.00102 0.00289
Zn9 0.00066 -0.00124 -0.00062
Zn10 0.01788 0.07186 -0.00493
Zn11 0.00007 -0.00221 -0.00277
Zn12 0.00354 -0.00049 0.00306
Ag1 -0.00010 -0.00006 0.00020
Ag2 -0.00004 -0.00001 0.00004
Ag3 0.00013 0.00014 0.00025
Au1 0.00136 -0.00150 -0.00029
Au2 0.00011 -0.00051 0.00020
Au3 -0.00008 -0.00021 -0.00014
Au4 0.00031 -0.00031 0.00021
Au5 -0.00006 0.00042 -0.00001
Au6 -0.00036 -0.00007 -0.00009
Au7 0.00043 -0.00074 0.00030
Au8 0.00025 0.00075 0.00031
Au9 -0.00070 0.00032 0.00047
Au10 0.00024 -0.00056 0.00006
Au11 -0.00652 -0.03252 0.01126
Au12 -0.00019 -0.00001 0.00025
Au13 0.00027 0.00060 -0.00069
Au14 -0.00008 -0.00035 0.00002
Au15 0.00547 0.00260 -0.00149
Au16 0.00095 -0.00443 -0.00719
Au17 0.00025 -0.00027 -0.00007
Au18 -0.00010 0.00009 -0.00008
Au19 -0.01862 -0.00150 -0.00726
Au20 0.00031 0.00046 0.00005
Au21 -0.00007 0.00357 0.00336
Au22 0.00013 0.00001 -0.00007
Au23 0.00000 -0.00018 -0.00002
Au24 -0.00038 -0.00107 -0.00006
Au25 0.00034 0.00003 -0.00027
Au26 -0.00175 0.00121 0.00965
Au27 0.00026 0.00010 -0.00007
Au28 0.00003 -0.00057 -0.00023
Au29 0.00858 -0.00217 -0.00369
Au30 -0.00221 -0.02463 0.00385
Au31 -0.00023 0.00009 0.00040
Au32 0.00005 -0.00009 -0.00071
Au33 0.00017 0.00002 -0.00001
Au34 -0.01086 -0.00162 -0.00673
Au35 -0.00027 -0.00005 0.00023
Au36 0.00001 0.00010 0.00000
Hg1 0.00008 -0.00046 0.00109
Hg2 -0.00052 0.00035 -0.00022
Hg3 -0.00018 -0.00088 0.00060
Tl1 -0.00055 -0.00080 -0.00028
Tl2 -0.00036 -0.00061 -0.00057

Zn10 moved by 0.00409 0.00078 0.01441; energy -606824.875780
Na1 -0.00010 0.00039 0.00002
Na2 -0.00026 -0.00006 0.00029
Na3 -0.00032 0.00012 0.00003
Na4 -0.00021 -0.00005 -0.00018
Zn1 -0.00035 0.00011 0.00031
Zn2 -0.00008 0.00010 0.00011
Zn3 0.00005 -0.00014 0.00031
Zn4 0.00020 0.00028 0.00001
Zn5 0.00067 0.00044 0.00137
Zn6 -0.00006 -0.00011 0.00008
Zn7 -0.00015 0.00017 0.00116
Zn8 0.00433 -0.00534 0.00258
Zn9 -0.00009 0.00024 -0.00041
Zn10 -0.02113 -0.00048 -0.06472
Zn11 -0.00041 0.00328 0.00183
Zn12 0.00458 -0.00449 0.00303
Ag1 -0.00008 0.00016 -0.00016
Ag2 -0.00025 0.00000 0.00049
Ag3 -0.00001 -0.00004 0.00001
Au1 -0.00020 0.00044 -0.00047
Au2 -0.00011 -0.00033 0.00029
Au3 -0.00007 -0.00011 -0.00007
Au4 0.00027 0.00001 0.00034
Au5 0.00011 0.00038 0.00003
Au6 -0.00034 0.00014 0.00025
Au7 0.00040 -0.00030 0.00038
Au8 0.00010 0.00041 0.00010
Au9 -0.00054 -0.00043 -0.00051
Au10 0.00052 -0.00010 0.00038
Au11 -0.00268 -0.00636 -0.00304
Au12 0.00025 -0.00018 0.00008
Au13 0.00135 0.00053 0.00203
Au14 -0.00004 -0.00024 0.00019
Au15 -0.00409 0.00047 -0.00414
Au16 -0.00129 0.00695 0.00481
Au17 0.00055 -0.00032 0.00038
Au18 0.00021 -0.00014 0.00031
Au19 0.01994 0.00771 0.00487
Au20 -0.00039 0.00000 -0.00063
Au21 -0.00536 -0.00293 0.02575
Au22 0.00009 0.00000 0.00009
Au23 0.00027 -0.00056 0.00072
Au24 0.00061 0.00002 -0.00014
Au25 -0.00004 0.00043 0.00022
Au26 -0.00614 -0.00661 0.01966
Au27 0.00067 -0.00006 0.00045
Au28 0.00022 -0.00010 0.00031
Au29 -0.00517 0.00194 -0.00261
Au30 -0.00160 -0.00260 -0.00401
Au31 0.00004 0.00029 0.00034
Au32 0.00030 0.00000 -0.00093
Au33 0.00009 0.00001 -0.00013
Au34 0.01503 0.00826 0.00649
Au35 -0.00025 -0.00015 0.00033
Au36 -0.00024 0.00022 0.00057
Hg1 -0.00013 -0.00073 0.00078
Hg2 0.00076 -0.00027 -0.00033
Hg3 -0.00018 -0.00058 0.00050
Tl1 -0.00004 -0.00005 -0.00014
Tl2 0.00079 0.00038 0.00037

Zn10 moved by -0.00409 -0.00078 -0.01441; energy -606824.875807
Na1 -0.00018 0.00005 0.00009
Na2 -0.00021 -0.00015 0.00028
Na3 0.00031 0.00046 0.00050
Na4 0.00035 0.00015 0.00024
Zn1 0.00009 -0.00054 -0.00045
Zn2 0.00011 -0.00017 -0.00009
Zn3 -0.00008 -0.00008 0.00005
Zn4 0.00016 -0.00003 -0.00027
Zn5 -0.00057 -0.00037 -0.00125
Zn6 0.00012 -0.00023 0.00001
Zn7 0.00021 -0.00037 -0.00119
Zn8 -0.00445 0.00473 -0.00270
Zn9 -0.00007 -0.00018 -0.00012
Zn10 0.02168 0.00068 0.06368
Zn11 0.00027 -0.00305 -0.00161
Zn12 -0.00463 0.00477 -0.00305
Ag1 -0.00018 0.00011 0.00034
Ag2 0.00022 -0.00012 -0.00060
Ag3 0.00043 0.00016 0.00030
Au1 0.00030 -0.00002 0.00053
Au2 0.00025 -0.00007 -0.00030
Au3 -0.00020 -0.00027 -0.00014
Au4 0.00024 -0.00011 -0.00024
Au5 -0.00009 0.00033 -0.00009
Au6 -0.00018 -0.00008 -0.00034
Au7 0.00002 -0.00008 -0.00028
Au8 -0.00019 -0.00015 -0.00013
Au9 -0.00063 0.00070 0.00027
Au10 0.00012 -0.00029 -0.00006
Au11 0.00264 0.00557 0.00256
Au12 -0.00014 0.00036 0.00007
Au13 -0.00080 0.00000 -0.00228
Au14 -0.00019 -0.00020 -0.00025
Au15 0.00401 -0.00031 0.00450
Au16 0.00081 -0.00705 -0.00502
Au17 -0.00020 0.00017 -0.00046
Au18 -0.00012 0.00043 -0.00039
Au19 -0.02138 -0.00828 -0.00473
Au20 0.00063 0.00034 0.00020
Au21 0.00521 0.00238 -0.02419
Au22 -0.00002 -0.00006 0.00018
Au23 -0.00009 0.00013 -0.00048
Au24 -0.00023 -0.00008 -0.00001
Au25 0.00015 -0.00036 -0.00030
Au26 0.00650 0.00675 -0.02066
Au27 -0.00038 0.00035 -0.00070
Au28 -0.00007 0.00012 -0.00026
Au29 0.00449 -0.00239 0.00290
Au30 0.00189 0.00296 0.00377
Au31 -0.00045 0.00011 0.00056
Au32 -0.00040 0.00017 0.00028
Au33 -0.00005 0.00020 -0.00026
Au34 -0.01470 -0.00770 -0.00572
Au35 -0.00006 0.00024 -0.00010
Au36 0.00029 0.00007 -0.00074
Hg1 0.00016 0.00046 -0.00060
Hg2 -0.00074 0.00034 -0.00019
Hg3 0.00013 0.00048 -0.00017
Tl1 0.00003 -0.00053 -0.00007
Tl2 -0.00014 -0.00043 -0.00078

Zn11 moved by 0.01500 -0.00009 0.00013; energy -606824.875713
Na1 -0.00017 0.00028 0.00004
Na2 -0.00012 0.00014 0.00049
Na3 0.00024 0.00070 0.00023
Na4 0.00022 0.00009 -0.00017
Zn1 0.00000 -0.00022 -0.00005
Zn2 -0.00002 -0.00013 -0.00006
Zn3 -0.00006 -0.00002 0.00003
Zn4 0.00071 -0.00009 -0.00046
Zn5 0.00227 -0.00374 0.00402
Zn6 0.00008 -0.00026 0.00018
Zn7 0.00003 -0.00008 -0.00016
Zn8 -0.00055 -0.00116 0.00002
Zn9 0.00186 -0.00383 0.00373
Zn10 -0.00107 0.00023 -0.00027
Zn11 -0.07817 0.00236 0.00856
Zn12 -0.00014 -0.00009 0.00089
Ag1 -0.00002 0.00031 -0.00005
Ag2 0.00156 0.00128 -0.00123
Ag3 0.00203 0.00020 0.00006
Au1 0.00014 0.00044 0.00013
Au2 -0.00229 -0.00092 -0.00047
Au3 -0.00017 -0.00143 -0.00009
Au4 0.00089 -0.00064 0.00062
Au5 0.00014 0.00037 -0.00023
Au6 -0.00022 0.00018 -0.00003
Au7 0.00070 -0.00003 -0.00014
Au8 -0.00284 0.00599 -0.00244
Au9 -0.00031 0.00011 -0.00013
Au10 0.00045 -0.00012 -0.00018
Au11 0.00000 -0.00037 -0.00018
Au12 0.02248 0.00959 0.01090
Au13 0.00044 0.00041 -0.00033
Au14 0.00014 -0.00050 0.00007
Au15 -0.00018 0.00014 0.00047
Au16 -0.00046 0.00008 -0.00022
Au17 0.00005 -0.00004 -0.00022
Au18 0.00037 -0.00051 0.00029
Au19 -0.00027 -0.00006 0.00004
Au20 0.00037 0.00008 -0.00008
Au21 -0.00333 0.00308 -0.00071
Au22 0.00003 0.00004 0.00027
Au23 0.00018 -0.00014 0.00033
Au24 0.00034 0.00014 -0.00011
Au25 0.02899 -0.01225 -0.01040
Au26 -0.00006 -0.00028 0.00011
Au27 0.00001 0.00017 0.00125
Au28 -0.00214 0.00304 -0.00878
Au29 0.01163 0.00790 0.00968
Au30 -0.00326 0.00108 -0.00295
Au31 0.00029 0.00000 0.00021
Au32 0.00027 -0.00010 0.00019
Au33 0.00044 -0.00028 -0.00002
Au34 0.01607 -0.01318 -0.00894
Au35 -0.00136 0.00012 0.00037
Au36 0.00001 0.00016 0.00002
Hg1 0.00002 0.00006 0.00011
Hg2 -0.00013 0.00038 -0.00061
Hg3 0.00019 -0.00016 0.00005
Tl1 0.00325 0.00175 -0.00334
Tl2 0.00040 -0.00025 -0.00029

Zn11 moved by -0.01500 0.00009 -0.00013; energy -606824.875713
Na1 -0.00012 0.00017 0.00007
Na2 -0.00034 -0.00034 0.00009
Na3 -0.00025 -0.00013 0.00031
Na4 -0.00008 0.00002 0.00022
Zn1 -0.00026 -0.00021 -0.00009
Zn2 0.00006 0.00005 0.00008
Zn3 0.00004 -0.00020 0.00033
Zn4 -0.00034 0.00035 0.00020
Zn5 -0.00216 0.00368 -0.00382
Zn6 -0.00001 -0.00007 -0.00009
Zn7 0.00003 -0.00012 0.00014
Zn8 0.00027 0.00070 -0.00020
Zn9 -0.00205 0.00400 -0.00438
Zn10 0.00154 0.00003 -0.00028
Zn11 0.07844 -0.00238 -0.00882
Zn12 0.00023 0.00022 -0.00085
Ag1 -0.00024 -0.00005 0.00021
Ag2 -0.00159 -0.00141 0.00113
Ag3 -0.00162 -0.00009 0.00025
Au1 -0.00003 -0.00003 -0.00007
Au2 0.00245 0.00046 0.00041
Au3 -0.00010 0.00105 -0.00012
Au4 -0.00040 0.00055 -0.00053
Au5 -0.00012 0.00034 0.00016
Au6 -0.00030 -0.00011 -0.00005
Au7 -0.00028 -0.00033 0.00023
Au8 0.00266 -0.00579 0.00241
Au9 -0.00087 0.00018 -0.00011
Au10 0.00019 -0.00027 0.00051
Au11 -0.00003 -0.00049 -0.00019
Au12 -0.02090 -0.00872 -0.00998
Au13 0.00012 0.00013 0.00012
Au14 -0.00037 0.00006 -0.00012
Au15 0.00024 -0.00005 -0.00020
Au16 -0.00007 0.00014 0.00021
Au17 0.00027 -0.00011 0.00012
Au18 -0.00028 0.00080 -0.00036
Au19 -0.00026 -0.00015 0.00020
Au20 -0.00012 0.00027 -0.00034
Au21 0.00362 -0.00335 0.00040
Au22 0.00003 -0.00009 -0.00001
Au23 0.00001 -0.00030 -0.00008
Au24 0.00003 -0.00021 -0.00003
Au25 -0.03100 0.01320 0.01110
Au26 -0.00006 -0.00007 0.00019
Au27 0.00027 0.00011 -0.00149
Au28 0.00241 -0.00305 0.00879
Au29 -0.01309 -0.00883 -0.00987
Au30 0.00352 -0.00061 0.00278
Au31 -0.00070 0.00040 0.00071
Au32 -0.00036 0.00027 -0.00080
Au33 -0.00042 0.00050 -0.00037
Au34 -0.01565 0.01247 0.00883
Au35 0.00105 -0.00001 -0.00011
Au36 0.00004 0.00013 -0.00018
Hg1 0.00000 -0.00034 0.00007
Hg2 0.00015 -0.00033 0.00008
Hg3 -0.00024 0.00005 0.00027
Tl1 -0.00322 -0.00228 0.00306
Tl2 0.00025 0.00021 -0.00012

Zn11 moved by 0.00259 0.01477 -0.00006; energy -606824.875834
Na1 -0.00007 0.00036 -0.00037
Na2 -0.00004 0.00024 0.00057
Na3 0.00038 0.00070 0.00033
Na4 0.00014 0.00001 0.00010
Zn1 -0.00006 -0.00009 0.00000
Zn2 -0.00011 0.00000 0.00032
Zn3 0.00010 -0.00013 0.00021
Zn4 -0.00008 0.00026 0.00022
Zn5 -0.00343 0.00067 -0.00297
Zn6 0.00003 -0.00022 0.00005
Zn7 0.00005 -0.00017 -0.00006
Zn8 -0.00090 0.00119 0.00043
Zn9 -0.00362 0.00071 -0.00302
Zn10 0.00004 0.00244 0.00280
Zn11 -0.01199 -0.06371 0.00725
Zn12 -0.00011 0.00005 0.00060
Ag1 0.00012 0.00071 -0.00032
Ag2 0.00146 0.00024 -0.00088
Ag3 0.00041 0.00000 0.00004
Au1 -0.00014 0.00020 0.00016
Au2 -0.00114 0.00481 0.00809
Au3 -0.00135 0.00149 0.00031
Au4 0.00025 0.00004 0.00000
Au5 0.00007 0.00032 -0.00011
Au6 -0.00007 -0.00025 -0.00070
Au7 0.00060 0.00069 -0.00012
Au8 0.00502 0.02947 -0.00995
Au9 -0.00048 0.00024 -0.00017
Au10 0.00017 0.00005 0.00003
Au11 -0.00041 -0.00130 -0.00021
Au12 0.01361 0.00053 0.00576
Au13 0.00025 0.00051 -0.00016
Au14 -0.00030 0.00003 -0.00006
Au15 -0.00033 0.00000 0.00022
Au16 -0.00035 0.00025 -0.00005
Au17 -0.00032 0.00028 -0.00040
Au18 -0.00012 0.00026 -0.00028
Au19 -0.00001 0.00004 0.00017
Au20 0.00029 0.00013 -0.00030
Au21 0.00281 0.02006 -0.00388
Au22 -0.00015 -0.00015 0.00022
Au23 0.00005 -0.00004 0.00051
Au24 -0.00011 0.00061 -0.00044
Au25 -0.00552 -0.00235 0.00144
Au26 -0.00007 0.00012 0.00047
Au27 0.00022 -0.00022 0.00060
Au28 0.00241 -0.00106 -0.01239
Au29 0.00916 0.00145 0.00632
Au30 0.00044 -0.00368 -0.00307
Au31 -0.00019 0.00017 0.00045
Au32 0.00024 0.00018 -0.00020
Au33 0.00046 -0.00007 -0.00021
Au34 -0.01041 0.00326 0.00454
Au35 -0.00042 -0.00015 -0.00007
Au36 0.00001 0.00028 0.00000
Hg1 0.00041 0.00068 0.00060
Hg2 0.00016 0.00005 -0.00041
Hg3 -0.00007 0.00018 0.00001
Tl1 0.00282 -0.00047 -0.00197
Tl2 0.00021 0.00010 -0.00005

Zn11 moved by -0.00259 -0.01477 0.00006; energy -606824.875797
Na1 -0.00021 0.00008 0.00047
Na2 -0.00042 -0.00044 0.00001
Na3 -0.00040 -0.00013 0.00020
Na4 0.00000 0.00009 -0.00005
Zn1 -0.00020 -0.00033 -0.00014
Zn2 0.00015 -0.00008 -0.00029
Zn3 -0.00012 -0.00009 0.00015
Zn4 0.00044 -0.00001 -0.00048
Zn5 0.00357 -0.00060 0.00310
Zn6 0.00004 -0.00012 0.00004
Zn7 0.00001 -0.00003 0.00004
Zn8 0.00066 -0.00165 -0.00062
Zn9 0.00338 -0.00067 0.00244
Zn10 0.00044 -0.00219 -0.00342
Zn11 0.01133 0.06327 -0.00704
Zn12 0.00020 0.00009 -0.00055
Ag1 -0.00038 -0.00044 0.00049
Ag2 -0.00149 -0.00035 0.00077
Ag3 0.00000 0.00011 0.00027
Au1 0.00026 0.00020 -0.00009
Au2 0.00125 -0.00497 -0.00773
Au3 0.00106 -0.00186 -0.00051
Au4 0.00026 -0.00014 0.00011
Au5 -0.00004 0.00039 0.00005
Au6 -0.00046 0.00031 0.00062
Au7 -0.00017 -0.00105 0.00022
Au8 -0.00466 -0.02703 0.00917
Au9 -0.00069 0.00004 -0.00007
Au10 0.00048 -0.00043 0.00029
Au11 0.00038 0.00044 -0.00019
Au12 -0.01310 -0.00039 -0.00543
Au13 0.00032 0.00002 -0.00005
Au14 0.00008 -0.00046 0.00001
Au15 0.00040 0.00010 0.00005
Au16 -0.00018 -0.00003 0.00005
Au17 0.00066 -0.00044 0.00031
Au18 0.00021 0.00003 0.00020
Au19 -0.00052 -0.00025 0.00006
Au20 -0.00005 0.00023 -0.00013
Au21 -0.00280 -0.02208 0.00388
Au22 0.00021 0.00010 0.00004
Au23 0.00015 -0.00040 -0.00025
Au24 0.00047 -0.00066 0.00027
Au25 0.00573 0.00231 -0.00156
Au26 -0.00004 -0.00047 -0.00016
Au27 0.00006 0.00050 -0.00085
Au28 -0.00229 0.00117 0.01260
Au29 -0.01026 -0.00189 -0.00617
Au30 -0.00016 0.00410 0.00291
Au31 -0.00023 0.00023 0.00044
Au32 -0.00033 -0.00001 -0.00042
Au33 -0.00042 0.00027 -0.00017
Au34 0.01018 -0.00313 -0.00420
Au35 0.00012 0.00025 0.00031
Au36 0.00004 0.00000 -0.00017
Hg1 -0.00039 -0.00096 -0.00041
Hg2 -0.00013 0.00001 -0.00011
Hg3 0.00002 -0.00029 0.00031
Tl1 -0.00281 -0.00013 0.00174
Tl2 0.00043 -0.00015 -0.00037

Zn11 moved by 0.00409 0.00078 0.01441; energy -606824.875810
Na1 -0.00025 -0.00015 0.00026
Na2 -0.00002 0.00020 0.00056
Na3 0.00003 0.00051 0.00015
Na4 -0.00014 0.00013 0.00022
Zn1 -0.00009 0.00000 0.00009
Zn2 0.00000 0.00030 0.00123
Zn3 -0.00015 -0.00009 0.00023
Zn4 0.00003 0.00059 0.00020
Zn5 0.00429 -0.00441 0.00257
Zn6 0.00018 -0.00016 0.00009
Zn7 -0.00007 0.00000 0.00000
Zn8 -0.00005 0.00014 -0.00033
Zn9 0.00415 -0.00451 0.00249
Zn10 -0.00011 0.00309 0.00145
Zn11 -0.01227 0.00244 -0.06764
Zn12 0.00087 0.00070 0.00142
Ag1 -0.00026 -0.00035 0.00043
Ag2 -0.00058 -0.00029 -0.00048
Ag3 0.00078 -0.00006 0.00019
Au1 0.00004 0.00029 0.00024
Au2 -0.00089 0.00805 0.00579
Au3 -0.00046 -0.00009 -0.00051
Au4 0.00012 -0.00024 0.00009
Au5 -0.00006 0.00041 0.00009
Au6 -0.00008 -0.00043 -0.00045
Au7 0.00043 0.00000 0.00017
Au8 -0.00242 -0.00575 -0.00284
Au9 -0.00047 0.00026 -0.00013
Au10 0.00056 -0.00060 0.00040
Au11 -0.00011 -0.00030 -0.00005
Au12 0.01647 0.00620 0.00414
Au13 0.00080 -0.00005 0.00040
Au14 -0.00003 -0.00025 0.00008
Au15 -0.00034 0.00039 0.00044
Au16 -0.00035 -0.00002 0.00008
Au17 0.00031 -0.00020 -0.00001
Au18 0.00009 0.00001 -0.00008
Au19 -0.00014 -0.00021 0.00017
Au20 0.00011 -0.00009 -0.00020
Au21 -0.00112 -0.00211 -0.00344
Au22 0.00008 0.00009 0.00010
Au23 0.00050 -0.00043 -0.00004
Au24 0.00042 -0.00014 0.00014
Au25 -0.00261 -0.00002 -0.00469
Au26 0.00015 -0.00030 0.00044
Au27 0.00148 0.00037 0.00277
Au28 -0.00868 -0.00955 0.02639
Au29 0.01180 0.00648 0.00497
Au30 -0.00394 -0.00146 0.02519
Au31 -0.00043 0.00013 0.00106
Au32 0.00017 0.00000 0.00010
Au33 0.00002 -0.00028 0.00030
Au34 -0.00504 0.00213 -0.00248
Au35 -0.00067 -0.00005 -0.00021
Au36 0.00016 0.00014 -0.00030
Hg1 0.00008 0.00010 0.00014
Hg2 -0.00032 0.00030 -0.00039
Hg3 -0.00017 0.00019 -0.00022
Tl1 -0.00202 -0.00094 -0.00067
Tl2 0.00024 -0.00010 -0.00012

Zn11 moved by -0.00409 -0.00078 -0.01441; energy -606824.875764
Na1 -0.00003 0.00060 -0.00015
Na2 -0.00043 -0.00040 0.00001
Na3 -0.00004 0.00006 0.00038
Na4 0.00029 -0.00003 -0.00017
Zn1 -0.00017 -0.00043 -0.00024
Zn2 0.00004 -0.00037 -0.00119
Zn3 0.00013 -0.00013 0.00014
Zn4 0.00033 -0.00034 -0.00047
Zn5 -0.00407 0.00431 -0.00243
Zn6 -0.00012 -0.00017 0.00000
Zn7 0.00013 -0.00020 -0.00002
Zn8 -0.00022 -0.00057 0.00015
Zn9 -0.00445 0.00472 -0.00309
Zn10 0.00059 -0.00289 -0.00201
Zn11 0.01225 -0.00211 0.06802
Zn12 -0.00080 -0.00059 -0.00140
Ag1 -0.00001 0.00061 -0.00027
Ag2 0.00056 0.00017 0.00036
Ag3 -0.00036 0.00018 0.00012
Au1 0.00007 0.00010 -0.00018
Au2 0.00099 -0.00806 -0.00553
Au3 0.00019 -0.00030 0.00031
Au4 0.00039 0.00014 0.00002
Au5 0.00009 0.00031 -0.00015
Au6 -0.00045 0.00050 0.00037
Au7 -0.00001 -0.00038 -0.00007
Au8 0.00235 0.00597 0.00291
Au9 -0.00072 0.00002 -0.00011
Au10 0.00007 0.00023 -0.00009
Au11 0.00008 -0.00055 -0.00032
Au12 -0.01563 -0.00573 -0.00389
Au13 -0.00022 0.00058 -0.00060
Au14 -0.00020 -0.00019 -0.00013
Au15 0.00040 -0.00029 -0.00016
Au16 -0.00018 0.00024 -0.00008
Au17 0.00002 0.00006 -0.00009
Au18 -0.00001 0.00029 0.00000
Au19 -0.00039 0.00001 0.00006
Au20 0.00013 0.00044 -0.00023
Au21 0.00139 0.00186 0.00309
Au22 -0.00002 -0.00014 0.00016
Au23 -0.00031 -0.00001 0.00031
Au24 -0.00004 0.00007 -0.00029
Au25 0.00290 0.00003 0.00454
Au26 -0.00026 -0.00006 -0.00016
Au27 -0.00117 -0.00008 -0.00296
Au28 0.00823 0.00892 -0.02482
Au29 -0.01321 -0.00726 -0.00481
Au30 0.00460 0.00212 -0.02745
Au31 0.00002 0.00026 -0.00016
Au32 -0.00027 0.00017 -0.00073
Au33 0.00000 0.00049 -0.00069
Au34 0.00448 -0.00196 0.00303
Au35 0.00036 0.00015 0.00045
Au36 -0.00011 0.00015 0.00013
Hg1 -0.00005 -0.00036 0.00004
Hg2 0.00034 -0.00024 -0.00013
Hg3 0.00013 -0.00030 0.00053
Tl1 0.00200 0.00036 0.00047
Tl2 0.00041 0.00005 -0.00030

Zn12 moved by 0.01500 -0.00009 0.00013; energy -606824.875648
Na1 0.00002 0.00057 0.00001
Na2 -0.00028 0.00004 0.00023
Na3 -0.00004 0.00040 0.00019
Na4 0.00156 0.00006 0.00018
Zn1 -0.00008 -0.00029 0.00005
Zn2 0.00202 -0.00365 0.00372
Zn3 -0.00038 -0.00093 0.00038
Zn4 0.00035 0.00025 -0.00035
Zn5 -0.00002 -0.00005 -0.00003
Zn6 0.00017 -0.00014 0.00007
Zn7 0.00055 -0.00047 -0.00040
Zn8 -0.00011 -0.00010 -0.00020
Zn9 -0.00124 0.00019 -0.00030
Zn10 0.00251 -0.00393 0.00421
Zn11 -0.00025 -0.00004 0.00105
Zn12 -0.08663 -0.00132 0.00539
Ag1 0.00017 0.00057 0.00043
Ag2 0.00011 -0.00021 -0.00027
Ag3 0.00045 0.00014 0.00002
Au1 0.00020 -0.00015 0.00017
Au2 0.00022 -0.00011 -0.00015
Au3 -0.00031 -0.00015 -0.00038
Au4 -0.00006 -0.00027 0.00014
Au5 0.00032 0.00000 0.00031
Au6 -0.00036 0.00002 -0.00029
Au7 0.00042 -0.00022 0.00006
Au8 -0.00005 0.00028 0.00006
Au9 -0.00064 0.00032 -0.00009
Au10 -0.00315 0.00234 -0.00037
Au11 0.00020 -0.00043 -0.00036
Au12 0.00018 0.00011 0.00024
Au13 -0.00184 -0.00017 -0.00030
Au14 -0.00018 -0.00022 0.00012
Au15 0.00067 -0.00066 0.00069
Au16 -0.00054 -0.00139 0.00016
Au17 0.00015 -0.00007 -0.00007
Au18 0.00003 0.00007 0.00002
Au19 -0.00302 0.00764 -0.00296
Au20 0.00066 0.00045 -0.00027
Au21 0.00024 -0.00008 -0.00043
Au22 0.00033 -0.00005 0.00012
Au23 0.02456 0.01061 0.01253
Au24 0.00014 0.00003 0.00003
Au25 0.00000 0.00000 -0.00011
Au26 0.02945 -0.01323 -0.01173
Au27 -0.00245 0.00298 -0.00762
Au28 -0.00002 -0.00005 0.00127
Au29 -0.00352 0.00040 -0.00283
Au30 0.01619 0.01102 0.01250
Au31 0.00011 -0.00012 0.00097
Au32 0.00043 0.00001 -0.00048
Au33 0.01706 -0.01425 -0.01046
Au34 0.00008 -0.00018 0.00036
Au35 -0.00012 0.00002 0.00012
Au36 -0.00094 0.00013 0.00002
Hg1 -0.00002 -0.00011 0.00009
Hg2 0.00308 0.00197 -0.00301
Hg3 0.00249 0.00233 -0.00178
Tl1 0.00063 -0.00023 -0.00038
Tl2 0.00046 0.00035 -0.00026

Zn12 moved by -0.01500 0.00009 -0.00013; energy -606824.875654
Na1 -0.00030 -0.00013 0.00010
Na2 -0.00019 -0.00025 0.00034
Na3 0.00004 0.00018 0.00033
Na4 -0.00141 0.00005 -0.00012
Zn1 -0.00018 -0.00014 -0.00019
Zn2 -0.00201 0.00368 -0.00380
Zn3 0.00036 0.00072 -0.00002
Zn4 0.00002 0.00000 0.00009
Zn5 0.00010 0.00011 0.00012
Zn6 -0.00011 -0.00019 0.00002
Zn7 -0.00051 0.00026 0.00037
Zn8 -0.00016 -0.00035 0.00003
Zn9 0.00108 -0.00014 -0.00025
Zn10 -0.00201 0.00406 -0.00464
Zn11 0.00011 0.00020 -0.00082
Zn12 0.08653 0.00157 -0.00500
Ag1 -0.00043 -0.00031 -0.00028
Ag2 -0.00014 0.00009 0.00016
Ag3 -0.00004 -0.00002 0.00030
Au1 -0.00009 0.00056 -0.00011
Au2 -0.00007 -0.00030 0.00015
Au3 0.00004 -0.00024 0.00018
Au4 0.00057 0.00019 -0.00002
Au5 -0.00031 0.00073 -0.00038
Au6 -0.00017 0.00004 0.00020
Au7 0.00000 -0.00015 0.00004
Au8 -0.00004 0.00000 -0.00009
Au9 -0.00054 -0.00005 -0.00015
Au10 0.00376 -0.00280 0.00069
Au11 -0.00023 -0.00043 -0.00001
Au12 -0.00008 0.00006 -0.00011
Au13 0.00240 0.00075 0.00014
Au14 -0.00005 -0.00022 -0.00016
Au15 -0.00058 0.00074 -0.00040
Au16 0.00000 0.00160 -0.00016
Au17 0.00018 -0.00008 -0.00004
Au18 0.00005 0.00022 -0.00010
Au19 0.00261 -0.00777 0.00319
Au20 -0.00041 -0.00011 -0.00015
Au21 0.00001 -0.00025 0.00012
Au22 -0.00027 -0.00001 0.00014
Au23 -0.02609 -0.01185 -0.01319
Au24 0.00023 -0.00011 -0.00018
Au25 0.00011 0.00007 0.00002
Au26 -0.02755 0.01203 0.01121
Au27 0.00264 -0.00269 0.00742
Au28 0.00018 0.00006 -0.00126
Au29 0.00285 -0.00082 0.00315
Au30 -0.01500 -0.00992 -0.01204
Au31 -0.00054 0.00052 -0.00008
Au32 -0.00053 0.00016 -0.00015
Au33 -0.01805 0.01538 0.01070
Au34 -0.00060 0.00030 0.00010
Au35 -0.00020 0.00007 0.00010
Au36 0.00099 0.00014 -0.00022
Hg1 0.00005 -0.00015 0.00009
Hg2 -0.00307 -0.00193 0.00253
Hg3 -0.00252 -0.00240 0.00209
Tl1 -0.00063 -0.00033 0.00018
Tl2 0.00020 -0.00040 -0.00015

Zn12 moved by 0.00259 0.01477 -0.00006; energy -606824.875726
Na1 0.00022 0.00059 0.00012
Na2 -0.00017 0.00012 0.00001
Na3 0.00007 0.00043 -0.00023
Na4 0.00022 -0.00030 -0.00017
Zn1 -0.00017 -0.00021 -0.00011
Zn2 -0.00334 0.00064 -0.00289
Zn3 -0.00088 0.00131 0.00064
Zn4 0.00036 0.00014 -0.00017
Zn5 -0.00007 0.00003 0.00026
Zn6 0.00016 0.00010 0.00010
Zn7 -0.00008 0.00002 0.00037
Zn8 0.00000 -0.00022 -0.00004
Zn9 -0.00023 0.00224 0.00256
Zn10 -0.00338 0.00070 -0.00318
Zn11 -0.00027 0.00007 0.00097
Zn12 -0.01651 -0.07187 0.00611
Ag1 0.00016 0.00051 0.00049
Ag2 -0.00006 0.00009 -0.00023
Ag3 0.00013 0.00007 0.00017
Au1 -0.00006 0.00036 0.00007
Au2 -0.00010 0.00003 -0.00032
Au3 -0.00016 0.00001 -0.00033
Au4 -0.00020 -0.00009 0.00021
Au5 0.00001 0.00031 -0.00005
Au6 -0.00054 0.00032 -0.00025
Au7 0.00026 -0.00033 -0.00001
Au8 0.00023 0.00030 0.00007
Au9 -0.00064 0.00021 -0.00006
Au10 0.00312 0.02367 -0.00407
Au11 -0.00034 0.00007 -0.00061
Au12 0.00000 0.00024 0.00047
Au13 -0.00064 0.00384 0.00627
Au14 -0.00042 -0.00020 0.00016
Au15 -0.00004 -0.00002 0.00018
Au16 -0.00182 0.00167 0.00043
Au17 0.00025 -0.00072 -0.00069
Au18 -0.00012 0.00017 0.00008
Au19 0.00612 0.03259 -0.01146
Au20 0.00053 0.00091 -0.00032
Au21 0.00006 0.00007 -0.00039
Au22 0.00010 0.00001 0.00011
Au23 0.01534 0.00110 0.00691
Au24 -0.00003 -0.00089 -0.00022
Au25 -0.00003 0.00036 0.00019
Au26 -0.00620 -0.00177 0.00220
Au27 0.00216 -0.00090 -0.01167
Au28 0.00018 -0.00028 0.00073
Au29 -0.00015 -0.00373 -0.00273
Au30 0.01269 0.00291 0.00808
Au31 0.00009 0.00018 0.00036
Au32 0.00005 0.00018 -0.00040
Au33 -0.01154 0.00352 0.00509
Au34 0.00000 -0.00007 0.00021
Au35 -0.00016 0.00017 0.00011
Au36 -0.00014 -0.00014 -0.00037
Hg1 -0.00009 0.00000 0.00026
Hg2 0.00260 -0.00009 -0.00186
Hg3 0.00262 0.00052 -0.00124
Tl1 0.00015 -0.00020 -0.00014
Tl2 0.00071 0.00131 0.00029

Zn12 moved by -0.00259 -0.01477 0.00006; energy -606824.875763
Na1 -0.00050 -0.00014 0.00000
Na2 -0.00029 -0.00032 0.00055
Na3 -0.00007 0.00015 0.00078
Na4 -0.00008 0.00040 0.00023
Zn1 -0.00009 -0.00021 -0.00002
Zn2 0.00332 -0.00072 0.00287
Zn3 0.00083 -0.00151 -0.00027
Zn4 0.00001 0.00011 -0.00009
Zn5 0.00015 0.00003 -0.00018
Zn6 -0.00009 -0.00043 -0.00001
Zn7 0.00014 -0.00022 -0.00038
Zn8 -0.00027 -0.00023 -0.00014
Zn9 0.00006 -0.00217 -0.00304
Zn10 0.00391 -0.00043 0.00267
Zn11 0.00013 0.00009 -0.00075
Zn12 0.01725 0.07276 -0.00645
Ag1 -0.00042 -0.00025 -0.00033
Ag2 0.00004 -0.00021 0.00013
Ag3 0.00028 0.00006 0.00014
Au1 0.00017 0.00004 0.00000
Au2 0.00025 -0.00043 0.00031
Au3 -0.00011 -0.00040 0.00011
Au4 0.00071 -0.00001 -0.00009
Au5 0.00002 0.00040 -0.00001
Au6 0.00001 -0.00024 0.00014
Au7 0.00016 -0.00005 0.00011
Au8 -0.00031 -0.00002 -0.00009
Au9 -0.00055 0.00007 -0.00018
Au10 -0.00228 -0.02224 0.00407
Au11 0.00033 -0.00095 0.00026
Au12 0.00010 -0.00007 -0.00034
Au13 0.00123 -0.00351 -0.00678
Au14 0.00019 -0.00024 -0.00021
Au15 0.00010 0.00012 0.00010
Au16 0.00132 -0.00146 -0.00044
Au17 0.00008 0.00057 0.00058
Au18 0.00020 0.00013 -0.00016
Au19 -0.00721 -0.03530 0.01266
Au20 -0.00030 -0.00057 -0.00011
Au21 0.00019 -0.00040 0.00008
Au22 -0.00004 -0.00006 0.00014
Au23 -0.01559 -0.00149 -0.00687
Au24 0.00040 0.00081 0.00009
Au25 0.00014 -0.00029 -0.00029
Au26 0.00600 0.00155 -0.00186
Au27 -0.00184 0.00108 0.01126
Au28 -0.00002 0.00029 -0.00071
Au29 -0.00054 0.00336 0.00304
Au30 -0.01192 -0.00242 -0.00805
Au31 -0.00051 0.00022 0.00054
Au32 -0.00015 -0.00001 -0.00022
Au33 0.01127 -0.00332 -0.00536
Au34 -0.00053 0.00020 0.00024
Au35 -0.00016 -0.00007 0.00012
Au36 0.00018 0.00042 0.00019
Hg1 0.00012 -0.00026 -0.00007
Hg2 -0.00258 0.00018 0.00135
Hg3 -0.00265 -0.00064 0.00155
Tl1 -0.00015 -0.00038 -0.00007
Tl2 -0.00004 -0.00135 -0.00073

Zn12 moved by 0.00409 0.00078 0.01441; energy -606824.875785
Na1 -0.00011 0.00044 -0.00007
Na2 -0.00034 -0.00059 0.00044
Na3 -0.00013 -0.00008 0.00050
Na4 0.00046 -0.00020 -0.00025
Zn1 0.00000 -0.00021 -0.00003
Zn2 0.00361 -0.00403 0.00222
Zn3 -0.00007 0.00022 -0.00007
Zn4 0.00012 0.00015 -0.00012
Zn5 -0.00004 0.00026 0.00118
Zn6 0.00003 0.00006 0.00014
Zn7 -0.00008 0.00030 0.00030
Zn8 -0.00025 -0.00024 -0.00003
Zn9 -0.00052 0.00270 0.00119
Zn10 0.00495 -0.00469 0.00279
Zn11 0.00071 0.00047 0.00156
Zn12 -0.01816 0.00048 -0.06506
Ag1 0.00016 0.00044 0.00047
Ag2 0.00006 0.00003 -0.00039
Ag3 -0.00003 0.00011 0.00052
Au1 0.00003 0.00015 0.00020
Au2 0.00049 -0.00060 0.00057
Au3 -0.00035 -0.00032 0.00002
Au4 -0.00004 0.00011 0.00021
Au5 0.00003 0.00029 -0.00011
Au6 -0.00019 0.00000 0.00007
Au7 0.00022 -0.00045 -0.00003
Au8 -0.00003 -0.00008 0.00009
Au9 -0.00061 0.00024 -0.00009
Au10 -0.00112 -0.00237 -0.00299
Au11 0.00026 -0.00062 0.00003
Au12 0.00038 -0.00003 -0.00039
Au13 -0.00048 0.00663 0.00453
Au14 -0.00007 0.00001 0.00016
Au15 0.00015 -0.00012 0.00033
Au16 -0.00064 0.00034 -0.00041
Au17 0.00044 -0.00057 -0.00053
Au18 0.00008 0.00017 0.00005
Au19 -0.00324 -0.00764 -0.00235
Au20 0.00042 0.00034 -0.00009
Au21 0.00022 -0.00053 0.00026
Au22 0.00009 0.00006 0.00010
Au23 0.01859 0.00701 0.00507
Au24 0.00029 0.00013 -0.00004
Au25 0.00015 -0.00010 0.00042
Au26 -0.00407 0.00053 -0.00401
Au27 -0.00682 -0.00804 0.02475
Au28 0.00140 0.00026 0.00249
Au29 -0.00439 -0.00169 0.02169
Au30 0.01677 0.00962 0.00741
Au31 -0.00011 0.00007 0.00084
Au32 -0.00024 0.00001 0.00022
Au33 -0.00527 0.00257 -0.00317
Au34 -0.00035 -0.00012 0.00064
Au35 0.00008 0.00008 0.00010
Au36 -0.00023 -0.00005 -0.00027
Hg1 0.00005 -0.00012 0.00018
Hg2 -0.00167 -0.00057 -0.00058
Hg3 -0.00104 -0.00046 -0.00053
Tl1 0.00005 -0.00019 0.00012
Tl2 0.00038 0.00039 -0.00021

Zn12 moved by -0.00409 -0.00078 -0.01441; energy -606824.875804
Na1 -0.00018 0.00001 0.00018
Na2 -0.00012 0.00039 0.00013
Na3 0.00012 0.00065 0.00003
Na4 -0.00032 0.00031 0.00030
Zn1 -0.00026 -0.00022 -0.00011
Zn2 -0.00369 0.00408 -0.00224
Zn3 0.00004 -0.00046 0.00044
Zn4 0.00024 0.00010 -0.00014
Zn5 0.00011 -0.00021 -0.00111
Zn6 0.00003 -0.00039 -0.00004
Zn7 0.00014 -0.00050 -0.00031
Zn8 -0.00002 -0.00021 -0.00015
Zn9 0.00034 -0.00260 -0.00172
Zn10 -0.00433 0.00477 -0.00327
Zn11 -0.00083 -0.00030 -0.00132
Zn12 0.01804 -0.00062 0.06522
Ag1 -0.00042 -0.00018 -0.00031
Ag2 -0.00009 -0.00015 0.00029
Ag3 0.00044 0.00001 -0.00021
Au1 0.00008 0.00025 -0.00014
Au2 -0.00035 0.00021 -0.00059
Au3 0.00008 -0.00007 -0.00023
Au4 0.00055 -0.00021 -0.00010
Au5 0.00000 0.00042 0.00005
Au6 -0.00033 0.00007 -0.00017
Au7 0.00020 0.00008 0.00013
Au8 -0.00005 0.00035 -0.00011
Au9 -0.00057 0.00003 -0.00014
Au10 0.00175 0.00190 0.00335
Au11 -0.00029 -0.00025 -0.00040
Au12 -0.00027 0.00021 0.00051
Au13 0.00108 -0.00643 -0.00498
Au14 -0.00016 -0.00045 -0.00021
Au15 -0.00008 0.00023 -0.00005
Au16 0.00010 -0.00011 0.00041
Au17 -0.00011 0.00041 0.00043
Au18 0.00001 0.00013 -0.00013
Au19 0.00269 0.00749 0.00247
Au20 -0.00018 0.00001 -0.00034
Au21 0.00004 0.00019 -0.00056
Au22 -0.00002 -0.00011 0.00015
Au23 -0.01926 -0.00778 -0.00494
Au24 0.00008 -0.00021 -0.00011
Au25 -0.00004 0.00019 -0.00049
Au26 0.00380 -0.00082 0.00440
Au27 0.00767 0.00894 -0.02656
Au28 -0.00127 -0.00027 -0.00251
Au29 0.00334 0.00111 -0.01973
Au30 -0.01555 -0.00865 -0.00733
Au31 -0.00031 0.00033 0.00007
Au32 0.00014 0.00015 -0.00084
Au33 0.00535 -0.00240 0.00267
Au34 -0.00017 0.00025 -0.00018
Au35 -0.00040 0.00001 0.00013
Au36 0.00028 0.00033 0.00009
Hg1 -0.00002 -0.00015 0.00000
Hg2 0.00171 0.00063 0.00004
Hg3 0.00098 0.00034 0.00088
Tl1 -0.00004 -0.00038 -0.00034
Tl2 0.00027 -0.00045 -0.00020

Ag1 moved by 0.01500 -0.00009 0.00013; energy -606824.875815
Na1 -0.00026 0.00033 -0.00009
Na2 -0.00021 -0.00020 0.00031
Na3 -0.00009 0.00026 0.00032
Na4 0.00018 -0.00001 -0.00009
Zn1 0.00143 0.00100 -0.00139
Zn2 0.00010 -0.00007 0.00001
Zn3 0.00008 -0.00003 -0.00002
Zn4 0.00044 0.00048 -0.00008
Zn5 0.00147 0.00113 -0.00102
Zn6 -0.00014 0.00011 -0.00007
Zn7 0.00183 -0.00031 -0.00002
Zn8 0.00017 -0.00027 -0.00040
Zn9 0.00001 0.00003 -0.00026
Zn10 0.00042 0.00006 -0.00028
Zn11 0.00004 0.00031 -0.00006
Zn12 0.00034 0.00031 0.00023
Ag1 -0.06335 -0.00150 -0.00242
Ag2 0.00513 -0.00762 0.00845
Ag3 0.00015 0.00009 0.00006
Au1 -0.00003 0.00012 -0.00002
Au2 0.00007 -0.00069 -0.00006
Au3 -0.00007 0.00025 0.00011
Au4 0.00053 0.00002 0.00018
Au5 -0.00012 0.00044 0.00005
Au6 -0.00130 0.00354 -0.00147
Au7 0.00013 -0.00057 -0.00022
Au8 -0.00013 0.00013 0.00010
Au9 -0.00115 -0.00005 0.00034
Au10 0.00057 0.00000 -0.00015
Au11 0.00008 -0.00041 -0.00009
Au12 0.00012 0.00021 0.00027
Au13 0.02062 0.01044 0.00915
Au14 0.00011 -0.00033 0.00008
Au15 0.00038 -0.00002 -0.00010
Au16 -0.00065 -0.00033 0.00023
Au17 0.00439 -0.00203 -0.00264
Au18 -0.00006 -0.00008 0.00011
Au19 -0.00026 -0.00004 0.00104
Au20 -0.00161 0.00187 -0.00599
Au21 -0.00023 0.00097 -0.00368
Au22 0.01422 0.00761 0.00588
Au23 -0.00221 0.00012 0.00114
Au24 0.00037 0.00010 -0.00035
Au25 0.00008 0.00008 -0.00009
Au26 -0.00226 -0.00045 0.00006
Au27 0.00042 0.00029 -0.00019
Au28 -0.00110 0.00976 -0.00325
Au29 -0.00038 -0.00027 0.00016
Au30 0.00031 0.00029 -0.00005
Au31 -0.00029 -0.00092 0.00052
Au32 0.00019 -0.00027 -0.00010
Au33 0.00000 0.00008 -0.00026
Au34 -0.00033 -0.00014 0.00038
Au35 -0.00004 0.00020 0.00010
Au36 0.02168 -0.01236 -0.01118
Hg1 -0.00525 -0.00270 -0.00134
Hg2 -0.00010 0.00001 -0.00029
Hg3 -0.00002 -0.00029 0.00023
Tl1 0.00011 -0.00023 -0.00004
Tl2 0.00550 -0.00844 0.00824

Ag1 moved by -0.01500 0.00009 -0.00013; energy -606824.875830
Na1 -0.00002 0.00011 0.00021
Na2 -0.00025 -0.00001 0.00026
Na3 0.00009 0.00031 0.00020
Na4 -0.00003 0.00011 0.00014
Zn1 -0.00170 -0.00144 0.00127
Zn2 -0.00006 -0.00002 0.00001
Zn3 -0.00011 -0.00019 0.00038
Zn4 -0.00008 -0.00025 -0.00019
Zn5 -0.00138 -0.00105 0.00108
Zn6 0.00020 -0.00045 0.00016
Zn7 -0.00177 0.00011 0.00000
Zn8 -0.00043 -0.00018 0.00021
Zn9 -0.00017 0.00003 -0.00027
Zn10 0.00005 0.00019 -0.00028
Zn11 -0.00017 -0.00014 0.00027
Zn12 -0.00026 -0.00018 -0.00018
Ag1 0.06399 0.00083 0.00188
Ag2 -0.00533 0.00783 -0.00892
Ag3 0.00026 0.00003 0.00025
Au1 0.00015 0.00028 0.00009
Au2 0.00008 0.00030 0.00005
Au3 -0.00020 -0.00064 -0.00033
Au4 -0.00002 -0.00012 -0.00008
Au5 0.00015 0.00027 -0.00011
Au6 0.00081 -0.00355 0.00141
Au7 0.00029 0.00019 0.00031
Au8 0.00005 0.00013 -0.00014
Au9 -0.00003 0.00032 -0.00058
Au10 0.00008 -0.00037 0.00047
Au11 -0.00012 -0.00046 -0.00028
Au12 -0.00002 -0.00003 -0.00013
Au13 -0.01877 -0.00922 -0.00876
Au14 -0.00034 -0.00011 -0.00012
Au15 -0.00031 0.00013 0.00039
Au16 0.00012 0.00054 -0.00024
Au17 -0.00380 0.00176 0.00239
Au18 0.00013 0.00037 -0.00019
Au19 -0.00027 -0.00016 -0.00080
Au20 0.00191 -0.00153 0.00558
Au21 0.00047 -0.00128 0.00329
Au22 -0.01516 -0.00822 -0.00603
Au23 0.00240 -0.00059 -0.00093
Au24 0.00002 -0.00016 0.00019
Au25 0.00002 -0.00001 0.00000
Au26 0.00214 0.00009 0.00024
Au27 -0.00013 -0.00001 -0.00005
Au28 0.00117 -0.00971 0.00325
Au29 -0.00034 -0.00014 0.00023
Au30 0.00000 0.00018 -0.00023
Au31 -0.00011 0.00133 0.00037
Au32 -0.00030 0.00044 -0.00053
Au33 0.00003 0.00014 -0.00012
Au34 -0.00019 0.00028 0.00007
Au35 -0.00027 -0.00011 0.00013
Au36 -0.02292 0.01343 0.01175
Hg1 0.00522 0.00256 0.00164
Hg2 0.00013 0.00006 -0.00023
Hg3 -0.00002 0.00018 0.00009
Tl1 -0.00012 -0.00034 -0.00018
Tl2 -0.00475 0.00814 -0.00839

Ag1 moved by 0.00259 0.01477 -0.00006; energy -606824.875746
Na1 -0.00006 0.00016 0.00020
Na2 -0.00034 0.00006 0.00027
Na3 0.00005 0.00019 0.00041
Na4 -0.00001 0.00019 0.00018
Zn1 0.00124 -0.00019 -0.00095
Zn2 0.00007 0.00029 0.00006
Zn3 0.00001 0.00021 -0.00030
Zn4 0.00034 0.00041 0.00003
Zn5 0.00162 0.00021 -0.00072
Zn6 0.00003 -0.00016 -0.00002
Zn7 0.00040 -0.00015 -0.00016
Zn8 -0.00010 -0.00023 -0.00012
Zn9 -0.00006 0.00017 -0.00034
Zn10 0.00026 0.00031 -0.00027
Zn11 0.00014 0.00067 -0.00051
Zn12 0.00052 0.00040 0.00024
Ag1 -0.01289 -0.07434 -0.00760
Ag2 -0.00740 0.00322 -0.00635
Ag3 0.00031 0.00001 0.00027
Au1 -0.00029 0.00022 0.00014
Au2 -0.00021 -0.00112 0.00018
Au3 0.00006 0.00013 -0.00002
Au4 0.00042 -0.00016 -0.00020
Au5 -0.00042 0.00004 0.00013
Au6 0.00298 0.00973 -0.00372
Au7 0.00006 -0.00035 0.00005
Au8 0.00004 -0.00044 -0.00116
Au9 -0.00069 0.00004 0.00001
Au10 0.00018 -0.00036 0.00019
Au11 0.00014 -0.00058 -0.00060
Au12 -0.00004 0.00013 0.00015
Au13 0.01352 0.00151 0.00529
Au14 -0.00012 -0.00006 0.00044
Au15 0.00017 0.00012 0.00011
Au16 0.00005 -0.00004 0.00014
Au17 -0.00091 -0.00119 -0.00026
Au18 0.00009 0.00000 -0.00013
Au19 -0.00012 -0.00022 0.00073
Au20 0.00116 -0.00277 -0.00511
Au21 0.00115 -0.00224 -0.00344
Au22 0.01037 0.00151 0.00349
Au23 0.00006 0.00802 0.01032
Au24 0.00028 0.00010 0.00028
Au25 0.00007 0.00045 -0.00024
Au26 -0.00020 -0.00052 -0.00026
Au27 0.00009 0.00027 -0.00012
Au28 0.00835 0.03270 -0.01017
Au29 -0.00031 -0.00018 0.00019
Au30 0.00014 0.00008 -0.00046
Au31 -0.00118 0.00198 0.00057
Au32 -0.00033 0.00023 -0.00014
Au33 -0.00016 -0.00052 -0.00092
Au34 -0.00057 -0.00002 0.00037
Au35 -0.00001 0.00031 -0.00006
Au36 -0.00759 0.00057 0.00261
Hg1 -0.00348 0.01862 0.02307
Hg2 -0.00011 0.00020 -0.00008
Hg3 -0.00008 -0.00008 0.00015
Tl1 -0.00009 -0.00028 0.00012
Tl2 -0.00661 0.00276 -0.00593

Ag1 moved by -0.00259 -0.01477 0.00006; energy -606824.875729
Na1 -0.00022 0.00028 -0.00008
Na2 -0.00012 -0.00027 0.00030
Na3 -0.00005 0.00039 0.00011
Na4 0.00016 -0.00009 -0.00013
Zn1 -0.00151 -0.00023 0.00082
Zn2 -0.00003 -0.00037 -0.00003
Zn3 -0.00004 -0.00043 0.00068
Zn4 0.00002 -0.00017 -0.00030
Zn5 -0.00153 -0.00016 0.00080
Zn6 0.00003 -0.00018 0.00011
Zn7 -0.00035 -0.00004 0.00014
Zn8 -0.00016 -0.00022 -0.00006
Zn9 -0.00010 -0.00011 -0.00019
Zn10 0.00021 -0.00006 -0.00030
Zn11 -0.00027 -0.00050 0.00071
Zn12 -0.00044 -0.00029 -0.00019
Ag1 0.01211 0.07369 0.00892
Ag2 0.00717 -0.00331 0.00608
Ag3 0.00010 0.00011 0.00003
Au1 0.00040 0.00018 -0.00008
Au2 0.00036 0.00070 -0.00019
Au3 -0.00034 -0.00051 -0.00019
Au4 0.00009 0.00006 0.00031
Au5 0.00046 0.00067 -0.00020
Au6 -0.00374 -0.01042 0.00392
Au7 0.00037 -0.00003 0.00005
Au8 -0.00012 0.00071 0.00113
Au9 -0.00050 0.00024 -0.00025
Au10 0.00047 -0.00003 0.00014
Au11 -0.00018 -0.00029 0.00024
Au12 0.00014 0.00004 0.00000
Au13 -0.01252 -0.00097 -0.00533
Au14 -0.00012 -0.00038 -0.00048
Au15 -0.00010 -0.00002 0.00017
Au16 -0.00059 0.00025 -0.00014
Au17 0.00125 0.00106 0.00016
Au18 -0.00001 0.00029 0.00005
Au19 -0.00041 0.00002 -0.00050
Au20 -0.00091 0.00319 0.00468
Au21 -0.00088 0.00186 0.00307
Au22 -0.01070 -0.00159 -0.00337
Au23 0.00013 -0.00806 -0.00957
Au24 0.00010 -0.00017 -0.00045
Au25 0.00004 -0.00038 0.00015
Au26 0.00009 0.00018 0.00057
Au27 0.00021 0.00001 -0.00011
Au28 -0.00756 -0.03052 0.00945
Au29 -0.00040 -0.00024 0.00020
Au30 0.00017 0.00039 0.00018
Au31 0.00075 -0.00157 0.00034
Au32 0.00023 -0.00007 -0.00048
Au33 0.00019 0.00073 0.00054
Au34 0.00005 0.00015 0.00009
Au35 -0.00030 -0.00022 0.00029
Au36 0.00760 -0.00036 -0.00277
Hg1 0.00371 -0.01969 -0.02404
Hg2 0.00014 -0.00014 -0.00043
Hg3 0.00003 -0.00003 0.00018
Tl1 0.00009 -0.00029 -0.00034
Tl2 0.00740 -0.00281 0.00563

Ag1 moved by 0.00409 0.00078 0.01441; energy -606824.875823
Na1 -0.00030 0.00034 -0.00002
Na2 -0.00025 -0.00009 0.00021
Na3 0.00010 0.00021 0.00039
Na4 -0.00004 0.00024 0.00014
Zn1 -0.00094 -0.00059 -0.00028
Zn2 0.00010 0.00041 0.00025
Zn3 -0.00003 -0.00047 0.00055
Zn4 0.00015 0.00022 0.00000
Zn5 -0.00044 -0.00015 -0.00029
Zn6 0.00004 -0.00019 -0.00015
Zn7 0.00038 -0.00026 0.00003
Zn8 -0.00015 -0.00013 0.00017
Zn9 -0.00011 0.00011 -0.00016
Zn10 0.00008 0.00003 -0.00047
Zn11 -0.00016 -0.00019 0.00044
Zn12 0.00048 0.00049 0.00037
Ag1 -0.01921 -0.01184 -0.06072
Ag2 0.00837 -0.00795 0.00711
Ag3 0.00017 0.00025 0.00015
Au1 0.00008 0.00020 -0.00003
Au2 0.00017 -0.00018 -0.00004
Au3 0.00021 0.00003 0.00026
Au4 0.00052 -0.00039 0.00014
Au5 0.00013 0.00056 -0.00014
Au6 -0.00192 -0.00202 -0.00230
Au7 0.00032 -0.00038 -0.00034
Au8 -0.00003 -0.00078 -0.00060
Au9 -0.00121 0.00007 -0.00013
Au10 0.00058 0.00018 -0.00013
Au11 0.00010 -0.00024 0.00017
Au12 0.00013 0.00026 0.00010
Au13 0.01399 0.00622 0.00302
Au14 0.00013 -0.00018 -0.00118
Au15 -0.00019 -0.00003 0.00042
Au16 -0.00045 -0.00015 0.00025
Au17 -0.00142 -0.00016 -0.00165
Au18 0.00043 0.00005 0.00010
Au19 0.00077 0.00009 0.00162
Au20 -0.00494 -0.00351 0.01896
Au21 -0.00273 -0.00253 0.00675
Au22 0.00930 0.00386 0.00176
Au23 0.00061 0.00989 0.00711
Au24 0.00061 -0.00009 -0.00007
Au25 0.00014 0.00010 0.00012
Au26 -0.00054 -0.00062 -0.00044
Au27 0.00011 0.00021 -0.00001
Au28 -0.00251 -0.00525 -0.00346
Au29 -0.00029 -0.00057 0.00055
Au30 0.00004 -0.00028 -0.00011
Au31 -0.00041 0.00014 0.00008
Au32 -0.00003 0.00011 -0.00040
Au33 -0.00015 -0.00080 -0.00062
Au34 0.00022 0.00022 -0.00004
Au35 -0.00012 0.00015 0.00029
Au36 -0.00648 0.00211 -0.00239
Hg1 -0.00307 0.02310 0.01747
Hg2 -0.00002 0.00013 0.00023
Hg3 0.00005 -0.00031 0.00039
Tl1 0.00004 -0.00004 -0.00010
Tl2 0.00958 -0.00956 0.00671

Ag1 moved by -0.00409 -0.00078 -0.01441; energy -606824.875815
Na1 0.00001 0.00010 0.00013
Na2 -0.00021 -0.00012 0.00037
Na3 -0.00011 0.00037 0.00013
Na4 0.00018 -0.00013 -0.00009
Zn1 0.00069 0.00017 0.00013
Zn2 -0.00007 -0.00049 -0.00023
Zn3 0.00000 0.00025 -0.00019
Zn4 0.00022 0.00002 -0.00026
Zn5 0.00051 0.00020 0.00039
Zn6 0.00002 -0.00016 0.00024
Zn7 -0.00032 0.00007 -0.00005
Zn8 -0.00011 -0.00032 -0.00035
Zn9 -0.00006 -0.00004 -0.00037
Zn10 0.00039 0.00021 -0.00011
Zn11 0.00003 0.00036 -0.00023
Zn12 -0.00040 -0.00036 -0.00032
Ag1 0.01882 0.01280 0.06065
Ag2 -0.00882 0.00827 -0.00753
Ag3 0.00024 -0.00013 0.00016
Au1 0.00004 0.00020 0.00009
Au2 -0.00002 -0.00020 0.00002
Au3 -0.00049 -0.00042 -0.00047
Au4 -0.00001 0.00028 -0.00003
Au5 -0.00011 0.00015 0.00008
Au6 0.00139 0.00207 0.00216
Au7 0.00009 0.00001 0.00044
Au8 -0.00006 0.00105 0.00058
Au9 0.00003 0.00021 -0.00011
Au10 0.00007 -0.00055 0.00046
Au11 -0.00013 -0.00063 -0.00055
Au12 -0.00003 -0.00009 0.00005
Au13 -0.01287 -0.00544 -0.00318
Au14 -0.00036 -0.00026 0.00112
Au15 0.00026 0.00014 -0.00014
Au16 -0.00008 0.00036 -0.00025
Au17 0.00176 0.00001 0.00157
Au18 -0.00035 0.00024 -0.00018
Au19 -0.00128 -0.00028 -0.00135
Au20 0.00480 0.00363 -0.01818
Au21 0.00319 0.00234 -0.00749
Au22 -0.00961 -0.00409 -0.00151
Au23 -0.00042 -0.00983 -0.00655
Au24 -0.00022 0.00001 -0.00008
Au25 -0.00003 -0.00003 -0.00020
Au26 0.00042 0.00028 0.00075
Au27 0.00018 0.00008 -0.00023
Au28 0.00267 0.00519 0.00358
Au29 -0.00042 0.00016 -0.00017
Au30 0.00026 0.00074 -0.00017
Au31 0.00000 0.00025 0.00082
Au32 -0.00007 0.00005 -0.00022
Au33 0.00018 0.00101 0.00023
Au34 -0.00075 -0.00009 0.00050
Au35 -0.00020 -0.00006 -0.00006
Au36 0.00658 -0.00186 0.00212
Hg1 0.00328 -0.02447 -0.01800
Hg2 0.00005 -0.00007 -0.00074
Hg3 -0.00010 0.00019 -0.00006
Tl1 -0.00004 -0.00053 -0.00012
Tl2 -0.00862 0.00918 -0.00694

Ag2 moved by 0.01500 -0.00009 0.00013; energy -606824.875764
Na1 -0.00014 0.00027 -0.00002
Na2 -0.00021 -0.00003 0.00028
Na3 -0.00224 -0.00015 -0.00036
Na4 0.00001 0.00000 -0.00006
Zn1 -0.00012 -0.00020 -0.00020
Zn2 0.00015 0.00016 0.00027
Zn3 0.00003 -0.00013 0.00012
Zn4 0.00017 0.00017 -0.00010
Zn5 0.00216 -0.00014 0.00003
Zn6 0.00053 0.00021 0.00010
Zn7 0.00167 0.00110 -0.00141
Zn8 -0.00036 -0.00009 -0.00023
Zn9 0.00002 0.00020 -0.00046
Zn10 0.00065 0.00008 -0.00064
Zn11 0.00151 0.00131 -0.00101
Zn12 0.00017 -0.00001 0.00006
Ag1 0.00519 -0.00840 0.00829
Ag2 -0.07251 -0.00447 -0.00346
Ag3 0.00527 -0.00703 0.00817
Au1 0.00028 0.00025 0.00016
Au2 0.00026 -0.00019 -0.00002
Au3 -0.00016 -0.00040 -0.00020
Au4 0.00030 -0.00017 0.00002
Au5 -0.00005 0.00030 0.00000
Au6 -0.00025 -0.00010 -0.00003
Au7 0.00018 0.00017 -0.00001
Au8 0.00001 0.00003 0.00011
Au9 -0.00083 0.00014 -0.00007
Au10 0.00058 -0.00011 0.00014
Au11 -0.00024 -0.00066 -0.00049
Au12 0.00030 -0.00022 0.00020
Au13 0.00047 0.00008 0.00018
Au14 -0.00022 0.00011 0.00038
Au15 0.00002 -0.00001 0.00009
Au16 -0.00027 0.00003 0.00003
Au17 0.00005 -0.00047 0.00034
Au18 0.01086 0.00675 0.00538
Au19 -0.00020 -0.00009 0.00010
Au20 0.00023 0.00032 -0.00013
Au21 0.00627 -0.00391 -0.00419
Au22 -0.00026 0.00502 -0.00173
Au23 0.00013 -0.00010 0.00122
Au24 0.00007 -0.00007 -0.00004
Au25 -0.00127 0.00912 -0.00323
Au26 0.00020 -0.00025 0.00014
Au27 -0.00129 -0.00001 -0.00016
Au28 0.02640 0.01270 0.01213
Au29 -0.00065 0.00078 -0.00351
Au30 0.00005 0.00005 0.00005
Au31 -0.00299 0.00057 0.00122
Au32 0.02159 -0.01197 -0.01074
Au33 0.00005 0.00016 -0.00023
Au34 -0.00053 -0.00025 0.00060
Au35 -0.00012 -0.00096 0.00029
Au36 -0.00125 0.00218 -0.00793
Hg1 0.00012 -0.00110 0.00007
Hg2 0.00007 0.00017 0.00082
Hg3 -0.00002 -0.00026 0.00004
Tl1 -0.00011 -0.00039 -0.00016
Tl2 0.00027 -0.00007 -0.00016

Ag2 moved by -0.01500 0.00009 -0.00013; energy -606824.875749
Na1 -0.00014 0.00018 0.00013
Na2 -0.00025 -0.00018 0.00029
Na3 0.00222 0.00080 0.00096
Na4 0.00014 0.00011 0.00012
Zn1 -0.00014 -0.00022 0.00005
Zn2 -0.00011 -0.00023 -0.00024
Zn3 -0.00005 -0.00009 0.00024
Zn4 0.00020 0.00006 -0.00016
Zn5 -0.00208 0.00019 0.00005
Zn6 -0.00047 -0.00056 0.00000
Zn7 -0.00163 -0.00131 0.00142
Zn8 0.00010 -0.00036 0.00005
Zn9 -0.00019 -0.00014 -0.00007
Zn10 -0.00018 0.00017 0.00007
Zn11 -0.00163 -0.00111 0.00121
Zn12 -0.00008 0.00014 -0.00002
Ag1 -0.00528 0.00832 -0.00777
Ag2 0.07258 0.00351 0.00257
Ag3 -0.00504 0.00748 -0.00821
Au1 -0.00017 0.00015 -0.00009
Au2 -0.00011 -0.00021 0.00002
Au3 -0.00011 0.00004 -0.00001
Au4 0.00020 0.00007 0.00009
Au5 0.00008 0.00041 -0.00006
Au6 -0.00027 0.00016 -0.00006
Au7 0.00023 -0.00054 0.00011
Au8 -0.00010 0.00024 -0.00014
Au9 -0.00036 0.00013 -0.00017
Au10 0.00006 -0.00026 0.00019
Au11 0.00021 -0.00021 0.00012
Au12 -0.00020 0.00039 -0.00006
Au13 0.00010 0.00045 -0.00039
Au14 -0.00002 -0.00056 -0.00044
Au15 0.00005 0.00011 0.00020
Au16 -0.00026 0.00018 -0.00003
Au17 0.00028 0.00033 -0.00044
Au18 -0.01166 -0.00693 -0.00582
Au19 -0.00033 -0.00011 0.00015
Au20 0.00001 0.00003 -0.00030
Au21 -0.00547 0.00335 0.00359
Au22 0.00035 -0.00519 0.00204
Au23 0.00006 -0.00033 -0.00098
Au24 0.00031 0.00000 -0.00012
Au25 0.00129 -0.00901 0.00312
Au26 -0.00031 -0.00010 0.00017
Au27 0.00159 0.00029 -0.00009
Au28 -0.02465 -0.01186 -0.01136
Au29 -0.00007 -0.00115 0.00380
Au30 0.00026 0.00043 -0.00033
Au31 0.00257 -0.00024 -0.00038
Au32 -0.02303 0.01291 0.01084
Au33 -0.00002 0.00005 -0.00016
Au34 0.00001 0.00038 -0.00015
Au35 -0.00019 0.00106 -0.00006
Au36 0.00138 -0.00189 0.00778
Hg1 -0.00009 0.00082 0.00011
Hg2 -0.00003 -0.00011 -0.00135
Hg3 -0.00003 0.00015 0.00029
Tl1 0.00010 -0.00018 -0.00006
Tl2 0.00038 0.00001 -0.00025

Ag2 moved by 0.00259 0.01477 -0.00006; energy -606824.875730
Na1 -0.00012 0.00022 0.00011
Na2 -0.00019 -0.00015 0.00028
Na3 -0.00077 0.01074 0.01219
Na4 0.00003 0.00002 0.00019
Zn1 -0.00005 0.00010 -0.00050
Zn2 0.00043 0.00049 0.00025
Zn3 -0.00009 -0.00004 0.00015
Zn4 0.00034 0.00048 -0.00006
Zn5 0.00044 0.00006 0.00003
Zn6 0.00037 0.00041 0.00010
Zn7 0.00146 -0.00004 -0.00096
Zn8 -0.00019 -0.00034 -0.00021
Zn9 0.00014 0.00077 -0.00088
Zn10 0.00018 0.00009 -0.00025
Zn11 0.00155 0.00035 -0.00070
Zn12 -0.00008 0.00023 0.00015
Ag1 -0.00671 0.00328 -0.00491
Ag2 -0.01714 -0.07368 0.00166
Ag3 -0.00658 0.00277 -0.00537
Au1 0.00017 0.00009 -0.00013
Au2 0.00028 -0.00024 0.00004
Au3 -0.00034 -0.00108 0.00034
Au4 0.00011 0.00038 -0.00021
Au5 -0.00013 -0.00029 -0.00091
Au6 -0.00030 0.00051 -0.00035
Au7 0.00023 -0.00008 -0.00005
Au8 -0.00020 0.00003 0.00008
Au9 -0.00129 -0.00003 0.00003
Au10 0.00039 -0.00005 0.00020
Au11 -0.00016 -0.00047 -0.00007
Au12 -0.00020 0.00029 0.00024
Au13 0.00039 0.00001 -0.00003
Au14 0.00004 0.00024 0.00007
Au15 -0.00012 0.00012 0.00031
Au16 -0.00039 0.00014 -0.00005
Au17 -0.00024 -0.00006 0.00008
Au18 0.00604 0.00145 0.00326
Au19 -0.00010 -0.00006 0.00014
Au20 0.00014 0.00040 -0.00035
Au21 0.00134 -0.00077 -0.00020
Au22 0.00281 0.01180 -0.00216
Au23 0.00035 -0.00050 0.00063
Au24 0.00021 0.00022 -0.00027
Au25 0.00722 0.03165 -0.01048
Au26 -0.00012 -0.00023 0.00019
Au27 0.00025 -0.00030 -0.00055
Au28 0.01737 0.00275 0.00703
Au29 0.00124 -0.00089 -0.00434
Au30 -0.00008 0.00027 -0.00009
Au31 -0.00044 0.00898 0.01094
Au32 -0.00689 0.00007 0.00170
Au33 -0.00002 0.00009 -0.00017
Au34 -0.00009 0.00002 0.00020
Au35 -0.00109 0.00174 0.00019
Au36 0.00142 -0.00235 -0.00681
Hg1 -0.00091 0.00121 0.00005
Hg2 0.00006 -0.00016 -0.00006
Hg3 -0.00023 -0.00020 0.00037
Tl1 0.00004 -0.00032 0.00000
Tl2 0.00018 -0.00008 -0.00006

Ag2 moved by -0.00259 -0.01477 0.00006; energy -606824.875747
Na1 -0.00017 0.00023 0.00000
Na2 -0.00027 -0.00006 0.00029
Na3 0.00081 -0.01041 -0.01207
Na4 0.00011 0.00008 -0.00014
Zn1 -0.00022 -0.00053 0.00037
Zn2 -0.00039 -0.00057 -0.00023
Zn3 0.00006 -0.00017 0.00021
Zn4 0.00003 -0.00023 -0.00019
Zn5 -0.00036 0.00000 0.00005
Zn6 -0.00032 -0.00075 -0.00001
Zn7 -0.00142 -0.00014 0.00094
Zn8 -0.00008 -0.00011 0.00002
Zn9 -0.00030 -0.00070 0.00034
Zn10 0.00029 0.00016 -0.00031
Zn11 -0.00167 -0.00019 0.00091
Zn12 0.00017 -0.00010 -0.00011
Ag1 0.00664 -0.00304 0.00523
Ag2 0.01665 0.07247 -0.00154
Ag3 0.00681 -0.00263 0.00555
Au1 -0.00006 0.00030 0.00019
Au2 -0.00012 -0.00016 -0.00004
Au3 0.00008 0.00068 -0.00057
Au4 0.00039 -0.00048 0.00031
Au5 0.00015 0.00099 0.00084
Au6 -0.00022 -0.00045 0.00026
Au7 0.00019 -0.00029 0.00015
Au8 0.00011 0.00024 -0.00011
Au9 0.00011 0.00031 -0.00027
Au10 0.00026 -0.00034 0.00013
Au11 0.00013 -0.00039 -0.00029
Au12 0.00030 -0.00012 -0.00009
Au13 0.00017 0.00053 -0.00017
Au14 -0.00026 -0.00068 -0.00012
Au15 0.00018 -0.00002 -0.00001
Au16 -0.00014 0.00008 0.00005
Au17 0.00057 -0.00009 -0.00017
Au18 -0.00631 -0.00118 -0.00347
Au19 -0.00043 -0.00014 0.00010
Au20 0.00010 -0.00005 -0.00008
Au21 -0.00108 0.00045 -0.00013
Au22 -0.00310 -0.01293 0.00279
Au23 -0.00016 0.00006 -0.00039
Au24 0.00017 -0.00028 0.00011
Au25 -0.00655 -0.02947 0.00964
Au26 0.00001 -0.00011 0.00011
Au27 0.00004 0.00058 0.00032
Au28 -0.01666 -0.00273 -0.00680
Au29 -0.00192 0.00044 0.00465
Au30 0.00039 0.00020 -0.00019
Au31 0.00000 -0.00818 -0.00953
Au32 0.00674 0.00003 -0.00232
Au33 0.00005 0.00012 -0.00021
Au34 -0.00043 0.00012 0.00025
Au35 0.00075 -0.00163 0.00004
Au36 -0.00138 0.00270 0.00666
Hg1 0.00095 -0.00148 0.00013
Hg2 -0.00002 0.00023 -0.00045
Hg3 0.00019 0.00009 -0.00004
Tl1 -0.00005 -0.00025 -0.00022
Tl2 0.00047 0.00003 -0.00035

Ag2 moved by 0.00409 0.00078 0.01441; energy -606824.875792
Na1 -0.00019 0.00031 0.00005
Na2 -0.00024 -0.00006 0.00030
Na3 -0.00114 0.01258 0.00998
Na4 -0.00001 0.00017 0.00029
Zn1 -0.00019 -0.00071 0.00054
Zn2 0.00033 0.00026 0.00047
Zn3 0.00002 -0.00002 0.00022
Zn4 0.00020 0.00064 -0.00001
Zn5 0.00068 -0.00002 0.00014
Zn6 0.00020 -0.00003 0.00019
Zn7 -0.00084 -0.00045 -0.00037
Zn8 -0.00032 -0.00036 -0.00025
Zn9 -0.00014 -0.00030 0.00001
Zn10 0.00007 0.00007 0.00025
Zn11 -0.00070 -0.00019 -0.00029
Zn12 -0.00014 -0.00009 -0.00024
Ag1 0.00935 -0.00960 0.00744
Ag2 -0.02247 -0.00331 -0.06424
Ag3 0.00819 -0.00716 0.00674
Au1 0.00017 -0.00003 0.00005
Au2 0.00026 -0.00009 0.00014
Au3 -0.00016 0.00011 -0.00016
Au4 0.00029 -0.00021 0.00019
Au5 -0.00017 -0.00051 -0.00045
Au6 -0.00014 0.00000 0.00007
Au7 0.00026 -0.00012 0.00020
Au8 0.00012 0.00006 0.00014
Au9 -0.00054 0.00010 -0.00018
Au10 0.00041 -0.00037 0.00029
Au11 -0.00008 -0.00041 -0.00032
Au12 0.00010 0.00015 -0.00025
Au13 0.00065 0.00016 0.00016
Au14 -0.00001 -0.00009 0.00055
Au15 0.00027 0.00020 -0.00113
Au16 -0.00018 0.00008 -0.00003
Au17 -0.00013 -0.00028 0.00001
Au18 0.00457 0.00350 0.00180
Au19 -0.00021 0.00012 0.00036
Au20 0.00024 0.00019 0.00032
Au21 -0.00004 0.00015 -0.00174
Au22 -0.00211 -0.00355 -0.00067
Au23 0.00124 0.00000 0.00200
Au24 0.00016 -0.00009 0.00007
Au25 -0.00255 -0.00549 -0.00274
Au26 -0.00011 -0.00020 0.00060
Au27 -0.00018 -0.00024 -0.00061
Au28 0.01798 0.00746 0.00452
Au29 -0.00186 0.00016 0.00570
Au30 0.00072 0.00049 -0.00036
Au31 -0.00028 0.01056 0.00737
Au32 -0.00568 0.00171 -0.00274
Au33 0.00007 -0.00009 0.00004
Au34 0.00020 0.00000 0.00043
Au35 -0.00033 0.00008 -0.00026
Au36 -0.00648 -0.00484 0.02442
Hg1 0.00015 -0.00038 -0.00027
Hg2 0.00089 0.00018 0.00142
Hg3 -0.00034 0.00013 0.00022
Tl1 -0.00004 -0.00027 -0.00016
Tl2 0.00021 -0.00006 -0.00019

Ag2 moved by -0.00409 -0.00078 -0.01441; energy -606824.875796
Na1 -0.00009 0.00013 0.00006
Na2 -0.00023 -0.00015 0.00027
Na3 0.00120 -0.01240 -0.00967
Na4 0.00016 -0.00006 -0.00024
Zn1 -0.00007 0.00028 -0.00067
Zn2 -0.00029 -0.00033 -0.00045
Zn3 -0.00004 -0.00020 0.00015
Zn4 0.00016 -0.00040 -0.00025
Zn5 -0.00060 0.00007 -0.00006
Zn6 -0.00013 -0.00031 -0.00010
Zn7 0.00090 0.00026 0.00034
Zn8 0.00005 -0.00010 0.00007
Zn9 -0.00002 0.00036 -0.00055
Zn10 0.00040 0.00018 -0.00081
Zn11 0.00056 0.00036 0.00051
Zn12 0.00022 0.00021 0.00027
Ag1 -0.00916 0.00941 -0.00697
Ag2 0.02219 0.00329 0.06309
Ag3 -0.00820 0.00769 -0.00671
Au1 -0.00006 0.00042 0.00002
Au2 -0.00011 -0.00031 -0.00015
Au3 -0.00010 -0.00047 -0.00005
Au4 0.00021 0.00011 -0.00009
Au5 0.00020 0.00122 0.00038
Au6 -0.00039 0.00007 -0.00016
Au7 0.00016 -0.00025 -0.00010
Au8 -0.00020 0.00020 -0.00018
Au9 -0.00065 0.00018 -0.00005
Au10 0.00024 -0.00001 0.00003
Au11 0.00005 -0.00045 -0.00005
Au12 0.00001 0.00002 0.00040
Au13 -0.00008 0.00038 -0.00037
Au14 -0.00022 -0.00036 -0.00060
Au15 -0.00020 -0.00010 0.00141
Au16 -0.00034 0.00013 0.00003
Au17 0.00046 0.00014 -0.00011
Au18 -0.00481 -0.00336 -0.00190
Au19 -0.00032 -0.00033 -0.00013
Au20 0.00001 0.00016 -0.00074
Au21 0.00031 -0.00048 0.00143
Au22 0.00215 0.00348 0.00089
Au23 -0.00102 -0.00042 -0.00171
Au24 0.00022 0.00002 -0.00022
Au25 0.00268 0.00553 0.00272
Au26 -0.00001 -0.00015 -0.00029
Au27 0.00046 0.00053 0.00038
Au28 -0.01712 -0.00715 -0.00442
Au29 0.00137 -0.00045 -0.00579
Au30 -0.00042 -0.00003 0.00009
Au31 -0.00015 -0.00970 -0.00618
Au32 0.00560 -0.00158 0.00204
Au33 -0.00004 0.00030 -0.00044
Au34 -0.00072 0.00014 0.00002
Au35 0.00002 0.00000 0.00049
Au36 0.00604 0.00483 -0.02313
Hg1 -0.00012 0.00012 0.00044
Hg2 -0.00087 -0.00012 -0.00197
Hg3 0.00030 -0.00024 0.00010
Tl1 0.00003 -0.00030 -0.00006
Tl2 0.00044 0.00001 -0.00022

Ag3 moved by 0.01500 -0.00009 0.00013; energy -606824.875853
Na1 -0.00025 0.00036 -0.00007
Na2 -0.00012 -0.00016 0.00015
Na3 -0.00004 0.00022 0.00029
Na4 0.00004 0.00003 0.00012
Zn1 -0.00003 -0.00016 -0.00006
Zn2 0.00023 -0.00010 -0.00005
Zn3 0.00013 0.00014 -0.00001
Zn4 0.00039 0.00034 0.00002
Zn5 0.00165 0.00106 -0.00125
Zn6 -0.00001 -0.00020 0.00005
Zn7 0.00004 0.00001 -0.00011
Zn8 0.00021 0.00012 -0.00004
Zn9 0.00134 0.00116 -0.00135
Zn10 0.00002 0.00024 -0.00046
Zn11 0.00176 -0.00002 0.00019
Zn12 0.00029 -0.00006 -0.00029
Ag1 -0.00019 0.00025 0.00005
Ag2 0.00524 -0.00796 0.00770
Ag3 -0.05914 -0.00447 -0.00376
Au1 0.00026 0.00041 -0.00023
Au2 -0.00210 -0.00043 -0.00017
Au3 -0.00007 -0.00009 -0.00010
Au4 -0.00137 0.00650 -0.00243
Au5 0.00017 0.00058 -0.00033
Au6 -0.00007 0.00004 -0.00001
Au7 0.00018 -0.00098 0.00022
Au8 -0.00025 0.00001 0.00030
Au9 -0.00059 0.00017 -0.00017
Au10 0.00020 -0.00026 0.00023
Au11 0.00012 -0.00029 -0.00027
Au12 0.01455 -0.00819 -0.00755
Au13 0.00014 0.00016 -0.00014
Au14 -0.00004 -0.00055 -0.00002
Au15 0.00002 0.00044 0.00043
Au16 0.00002 0.00014 0.00011
Au17 0.00014 -0.00007 0.00014
Au18 -0.00032 0.00596 -0.00219
Au19 -0.00033 -0.00056 -0.00021
Au20 0.00007 0.00020 -0.00022
Au21 0.00010 -0.00050 0.00011
Au22 0.00006 -0.00019 0.00019
Au23 0.00018 -0.00023 0.00022
Au24 0.00018 0.00008 0.00007
Au25 0.02594 0.01359 0.01224
Au26 0.00010 -0.00018 0.00029
Au27 0.00050 0.00025 -0.00016
Au28 0.00020 -0.00025 0.00018
Au29 0.00756 -0.00406 -0.00430
Au30 -0.00062 -0.00028 0.00006
Au31 -0.00026 0.00029 0.00162
Au32 -0.00164 0.00208 -0.00869
Au33 -0.00064 0.00093 -0.00260
Au34 0.00768 0.00464 0.00296
Au35 -0.00245 0.00009 0.00091
Au36 0.00007 0.00011 -0.00011
Hg1 0.00007 -0.00025 0.00022
Hg2 -0.00552 -0.00150 -0.00069
Hg3 -0.00006 -0.00009 0.00027
Tl1 0.00584 -0.00862 0.00887
Tl2 0.00044 0.00013 -0.00021

Ag3 moved by -0.01500 0.00009 -0.00013; energy -606824.875862
Na1 -0.00003 0.00009 0.00018
Na2 -0.00033 -0.00005 0.00042
Na3 0.00003 0.00035 0.00024
Na4 0.00011 0.00007 -0.00007
Zn1 -0.00023 -0.00027 -0.00008
Zn2 -0.00019 0.00002 0.00006
Zn3 -0.00015 -0.00036 0.00038
Zn4 -0.00002 -0.00009 -0.00028
Zn5 -0.00159 -0.00102 0.00136
Zn6 0.00007 -0.00014 0.00005
Zn7 0.00002 -0.00020 0.00009
Zn8 -0.00048 -0.00058 -0.00015
Zn9 -0.00150 -0.00108 0.00080
Zn10 0.00046 0.00000 -0.00011
Zn11 -0.00189 0.00019 0.00002
Zn12 -0.00020 0.00018 0.00033
Ag1 -0.00007 0.00001 0.00011
Ag2 -0.00508 0.00752 -0.00747
Ag3 0.05887 0.00372 0.00324
Au1 -0.00016 -0.00002 0.00030
Au2 0.00226 0.00002 0.00016
Au3 -0.00020 -0.00029 -0.00011
Au4 0.00181 -0.00655 0.00252
Au5 -0.00015 0.00013 0.00028
Au6 -0.00045 0.00003 -0.00008
Au7 0.00024 0.00061 -0.00013
Au8 0.00016 0.00025 -0.00034
Au9 -0.00059 0.00011 -0.00006
Au10 0.00044 -0.00011 0.00009
Au11 -0.00015 -0.00058 -0.00010
Au12 -0.01535 0.00890 0.00822
Au13 0.00043 0.00037 -0.00006
Au14 -0.00019 0.00013 -0.00004
Au15 0.00004 -0.00035 -0.00016
Au16 -0.00055 0.00007 -0.00011
Au17 0.00019 -0.00008 -0.00023
Au18 0.00045 -0.00574 0.00214
Au19 -0.00020 0.00036 0.00044
Au20 0.00018 0.00014 -0.00021
Au21 0.00015 0.00017 -0.00042
Au22 -0.00001 0.00014 0.00008
Au23 0.00001 -0.00020 0.00002
Au24 0.00019 -0.00014 -0.00023
Au25 -0.02428 -0.01263 -0.01159
Au26 -0.00021 -0.00017 0.00003
Au27 -0.00021 0.00004 -0.00008
Au28 -0.00004 0.00025 -0.00017
Au29 -0.00773 0.00341 0.00440
Au30 0.00092 0.00075 -0.00034
Au31 -0.00015 0.00011 -0.00072
Au32 0.00162 -0.00192 0.00805
Au33 0.00066 -0.00071 0.00215
Au34 -0.00879 -0.00484 -0.00273
Au35 0.00213 -0.00004 -0.00071
Au36 -0.00002 0.00017 -0.00006
Hg1 -0.00004 -0.00002 -0.00005
Hg2 0.00552 0.00171 0.00031
Hg3 0.00001 -0.00003 0.00005
Tl1 -0.00597 0.00832 -0.00938
Tl2 0.00021 -0.00018 -0.00020

Ag3 moved by 0.00259 0.01477 -0.00006; energy -606824.875775
Na1 -0.00005 0.00018 0.00015
Na2 -0.00032 0.00006 0.00045
Na3 -0.00014 0.00042 0.00024
Na4 0.00009 -0.00003 0.00007
Zn1 -0.00016 -0.00006 -0.00007
Zn2 -0.00001 0.00014 0.00013
Zn3 0.00006 0.00044 -0.00027
Zn4 0.00067 0.00065 0.00021
Zn5 0.00145 0.00005 -0.00072
Zn6 0.00025 0.00028 0.00012
Zn7 0.00024 0.00026 -0.00059
Zn8 -0.00001 0.00008 0.00001
Zn9 0.00138 0.00033 -0.00110
Zn10 0.00018 0.00006 -0.00041
Zn11 0.00039 -0.00001 -0.00004
Zn12 0.00017 0.00003 0.00000
Ag1 -0.00012 0.00010 0.00026
Ag2 -0.00616 0.00255 -0.00453
Ag3 -0.01458 -0.07041 -0.00695
Au1 -0.00009 0.00028 0.00002
Au2 -0.00013 -0.00065 -0.00051
Au3 -0.00009 -0.00009 -0.00011
Au4 0.00602 0.02336 -0.00756
Au5 0.00006 0.00025 0.00024
Au6 -0.00025 -0.00017 -0.00040
Au7 -0.00062 0.00137 0.00000
Au8 -0.00003 0.00025 0.00012
Au9 -0.00065 -0.00051 -0.00096
Au10 -0.00003 -0.00037 0.00028
Au11 0.00002 -0.00019 -0.00026
Au12 -0.00519 0.00020 0.00194
Au13 -0.00003 0.00039 -0.00003
Au14 -0.00027 -0.00102 0.00020
Au15 0.00007 0.00026 0.00001
Au16 -0.00014 0.00010 -0.00022
Au17 -0.00033 -0.00034 0.00015
Au18 0.00472 0.01609 -0.00584
Au19 -0.00049 -0.00024 0.00015
Au20 0.00010 -0.00040 -0.00126
Au21 -0.00025 -0.00027 -0.00004
Au22 0.00005 0.00030 -0.00016
Au23 0.00029 -0.00024 -0.00019
Au24 -0.00001 -0.00006 -0.00008
Au25 0.01778 0.00312 0.00705
Au26 -0.00011 0.00004 0.00044
Au27 0.00022 0.00027 -0.00015
Au28 0.00013 -0.00019 0.00002
Au29 -0.00204 -0.00132 0.00007
Au30 0.00057 -0.00003 -0.00012
Au31 -0.00007 0.00008 0.00109
Au32 0.00128 -0.00343 -0.00763
Au33 0.00083 -0.00170 -0.00254
Au34 0.00564 0.00028 0.00205
Au35 -0.00061 0.00866 0.00991
Au36 0.00016 0.00027 -0.00004
Hg1 -0.00012 -0.00011 0.00005
Hg2 -0.00199 0.01790 0.02372
Hg3 -0.00021 0.00001 0.00026
Tl1 -0.00783 0.00273 -0.00660
Tl2 0.00031 0.00006 -0.00002

Ag3 moved by -0.00259 -0.01477 0.00006; energy -606824.875747
Na1 -0.00023 0.00026 -0.00004
Na2 -0.00015 -0.00027 0.00012
Na3 0.00014 0.00016 0.00029
Na4 0.00006 0.00013 -0.00002
Zn1 -0.00010 -0.00036 -0.00007
Zn2 0.00005 -0.00021 -0.00012
Zn3 -0.00008 -0.00065 0.00062
Zn4 -0.00031 -0.00040 -0.00047
Zn5 -0.00138 0.00002 0.00081
Zn6 -0.00019 -0.00062 -0.00002
Zn7 -0.00018 -0.00045 0.00059
Zn8 -0.00027 -0.00054 -0.00019
Zn9 -0.00153 -0.00028 0.00057
Zn10 0.00029 0.00018 -0.00016
Zn11 -0.00052 0.00018 0.00025
Zn12 -0.00008 0.00009 0.00005
Ag1 -0.00015 0.00017 -0.00010
Ag2 0.00630 -0.00270 0.00455
Ag3 0.01454 0.07045 0.00791
Au1 0.00020 0.00013 0.00004
Au2 0.00028 0.00025 0.00052
Au3 -0.00019 -0.00029 -0.00010
Au4 -0.00507 -0.02186 0.00711
Au5 -0.00003 0.00047 -0.00030
Au6 -0.00027 0.00024 0.00031
Au7 0.00102 -0.00172 0.00010
Au8 -0.00005 0.00001 -0.00015
Au9 -0.00054 0.00079 0.00072
Au10 0.00068 0.00000 0.00004
Au11 -0.00005 -0.00067 -0.00011
Au12 0.00525 -0.00008 -0.00178
Au13 0.00060 0.00014 -0.00018
Au14 0.00003 0.00056 -0.00027
Au15 0.00000 -0.00015 0.00027
Au16 -0.00039 0.00012 0.00021
Au17 0.00066 0.00019 -0.00025
Au18 -0.00503 -0.01701 0.00622
Au19 -0.00004 0.00004 0.00009
Au20 0.00015 0.00076 0.00083
Au21 0.00049 -0.00006 -0.00028
Au22 0.00002 -0.00035 0.00043
Au23 -0.00009 -0.00019 0.00042
Au24 0.00039 -0.00001 -0.00007
Au25 -0.01709 -0.00301 -0.00692
Au26 0.00000 -0.00039 -0.00012
Au27 0.00007 0.00001 -0.00010
Au28 0.00002 0.00019 0.00001
Au29 0.00133 0.00093 0.00032
Au30 -0.00026 0.00049 -0.00015
Au31 -0.00034 0.00031 -0.00020
Au32 -0.00138 0.00370 0.00698
Au33 -0.00078 0.00187 0.00209
Au34 -0.00640 -0.00017 -0.00169
Au35 0.00027 -0.00813 -0.00916
Au36 -0.00012 0.00002 -0.00013
Hg1 0.00015 -0.00016 0.00013
Hg2 0.00216 -0.01857 -0.02538
Hg3 0.00016 -0.00012 0.00007
Tl1 0.00767 -0.00331 0.00626
Tl2 0.00034 -0.00011 -0.00039

Ag3 moved by 0.00409 0.00078 0.01441; energy -606824.875767
Na1 -0.00031 0.00039 -0.00003
Na2 -0.00034 0.00010 0.00037
Na3 -0.00006 0.00040 0.00015
Na4 0.00019 -0.00003 0.00020
Zn1 -0.00012 -0.00015 -0.00001
Zn2 -0.00012 -0.00017 -0.00035
Zn3 0.00001 -0.00027 0.00047
Zn4 0.00057 0.00039 0.00014
Zn5 -0.00088 -0.00045 -0.00021
Zn6 -0.00004 0.00015 0.00029
Zn7 -0.00017 -0.00056 0.00047
Zn8 -0.00009 -0.00018 0.00017
Zn9 -0.00046 -0.00017 -0.00062
Zn10 0.00006 0.00008 -0.00045
Zn11 0.00035 -0.00005 0.00019
Zn12 -0.00002 0.00007 0.00034
Ag1 -0.00023 0.00029 0.00010
Ag2 0.00899 -0.00882 0.00670
Ag3 -0.01906 -0.01140 -0.06790
Au1 0.00028 0.00061 -0.00007
Au2 -0.00046 -0.00059 -0.00057
Au3 -0.00018 -0.00001 -0.00007
Au4 -0.00221 -0.00431 -0.00288
Au5 0.00035 0.00043 -0.00017
Au6 -0.00026 -0.00043 -0.00013
Au7 0.00001 -0.00010 -0.00024
Au8 -0.00038 0.00036 -0.00012
Au9 -0.00084 -0.00066 -0.00054
Au10 0.00081 0.00000 -0.00006
Au11 0.00007 -0.00038 -0.00008
Au12 -0.00444 0.00159 -0.00220
Au13 0.00035 0.00033 -0.00026
Au14 -0.00004 -0.00003 -0.00008
Au15 0.00032 0.00027 0.00059
Au16 -0.00012 -0.00030 0.00005
Au17 0.00027 0.00010 -0.00008
Au18 -0.00167 -0.00308 -0.00263
Au19 -0.00020 -0.00025 -0.00021
Au20 0.00010 -0.00089 -0.00078
Au21 -0.00008 -0.00032 -0.00027
Au22 0.00013 -0.00015 0.00026
Au23 0.00009 -0.00009 0.00043
Au24 0.00028 0.00020 -0.00002
Au25 0.01728 0.00776 0.00428
Au26 0.00018 -0.00014 -0.00086
Au27 0.00000 0.00023 0.00013
Au28 0.00034 -0.00006 0.00022
Au29 -0.00276 -0.00032 -0.00166
Au30 -0.00019 -0.00001 0.00005
Au31 0.00097 0.00056 0.00229
Au32 -0.00716 -0.00509 0.02731
Au33 -0.00222 -0.00165 0.00453
Au34 0.00494 0.00244 0.00038
Au35 -0.00010 0.01013 0.00630
Au36 0.00017 -0.00010 0.00040
Hg1 0.00014 -0.00026 0.00040
Hg2 -0.00166 0.02357 0.01905
Hg3 -0.00007 0.00004 0.00061
Tl1 0.00933 -0.00920 0.00689
Tl2 0.00038 0.00020 -0.00016

Ag3 moved by -0.00409 -0.00078 -0.01441; energy -606824.875770
Na1 0.00003 0.00006 0.00014
Na2 -0.00012 -0.00031 0.00020
Na3 0.00005 0.00018 0.00038
Na4 -0.00004 0.00013 -0.00015
Zn1 -0.00014 -0.00027 -0.00013
Zn2 0.00016 0.00010 0.00036
Zn3 -0.00004 0.00005 -0.00010
Zn4 -0.00021 -0.00014 -0.00040
Zn5 0.00096 0.00051 0.00028
Zn6 0.00011 -0.00049 -0.00019
Zn7 0.00022 0.00036 -0.00049
Zn8 -0.00018 -0.00027 -0.00035
Zn9 0.00028 0.00023 0.00010
Zn10 0.00041 0.00016 -0.00012
Zn11 -0.00048 0.00022 0.00003
Zn12 0.00011 0.00005 -0.00029
Ag1 -0.00003 -0.00003 0.00006
Ag2 -0.00859 0.00829 -0.00654
Ag3 0.01919 0.01241 0.06739
Au1 -0.00017 -0.00023 0.00013
Au2 0.00061 0.00019 0.00057
Au3 -0.00009 -0.00037 -0.00014
Au4 0.00273 0.00420 0.00306
Au5 -0.00033 0.00029 0.00011
Au6 -0.00027 0.00050 0.00004
Au7 0.00041 -0.00028 0.00034
Au8 0.00030 -0.00010 0.00009
Au9 -0.00034 0.00094 0.00030
Au10 -0.00018 -0.00038 0.00038
Au11 -0.00011 -0.00047 -0.00029
Au12 0.00456 -0.00144 0.00230
Au13 0.00022 0.00020 0.00005
Au14 -0.00019 -0.00040 0.00003
Au15 -0.00026 -0.00018 -0.00032
Au16 -0.00041 0.00051 -0.00005
Au17 0.00005 -0.00024 -0.00002
Au18 0.00175 0.00339 0.00248
Au19 -0.00033 0.00005 0.00045
Au20 0.00015 0.00124 0.00035
Au21 0.00034 -0.00001 -0.00006
Au22 -0.00007 0.00010 0.00000
Au23 0.00011 -0.00035 -0.00021
Au24 0.00010 -0.00027 -0.00014
Au25 -0.01651 -0.00739 -0.00432
Au26 -0.00029 -0.00021 0.00116
Au27 0.00029 0.00006 -0.00038
Au28 -0.00019 0.00006 -0.00020
Au29 0.00204 -0.00008 0.00207
Au30 0.00050 0.00048 -0.00033
Au31 -0.00136 -0.00015 -0.00135
Au32 0.00651 0.00492 -0.02629
Au33 0.00240 0.00195 -0.00520
Au34 -0.00567 -0.00241 0.00008
Au35 -0.00023 -0.00959 -0.00582
Au36 -0.00012 0.00039 -0.00057
Hg1 -0.00011 -0.00001 -0.00022
Hg2 0.00182 -0.02471 -0.02042
Hg3 0.00002 -0.00015 -0.00027
Tl1 -0.00967 0.00898 -0.00730
Tl2 0.00027 -0.00025 -0.00025

Au1 moved by 0.01500 -0.00009 0.00013; energy -606824.875710
Na1 0.01433 0.00730 0.00562
Na2 -0.00012 -0.00009 0.00013
Na3 0.00109 0.00034 0.00022
Na4 0.00005 0.00021 -0.00004
Zn1 -0.00284 0.00259 -0.00829
Zn2 0.00025 -0.00035 -0.00007
Zn3 0.02679 -0.01142 -0.00971
Zn4 0.00004 0.00009 -0.00002
Zn5 0.00013 0.00016 -0.00012
Zn6 -0.00003 -0.00012 0.00135
Zn7 0.00033 -0.00026 0.00035
Zn8 -0.00217 -0.00080 -0.00023
Zn9 0.00028 -0.00007 -0.00022
Zn10 0.00038 -0.00121 -0.00051
Zn11 0.00003 -0.00013 0.00008
Zn12 0.00019 -0.00009 -0.00003
Ag1 -0.00023 -0.00020 0.00014
Ag2 0.00021 0.00002 0.00000
Ag3 0.00041 -0.00013 0.00034
Au1 -0.07851 -0.00003 0.00271
Au2 0.00003 -0.00046 -0.00009
Au3 -0.00014 0.00017 -0.00026
Au4 0.00322 -0.00747 0.00786
Au5 -0.00262 -0.00474 -0.00421
Au6 0.00033 -0.00005 -0.00133
Au7 -0.00278 0.00135 -0.00528
Au8 0.00232 0.00130 -0.00110
Au9 -0.00021 0.00057 0.00158
Au10 -0.00076 0.00055 0.00054
Au11 0.01496 -0.00682 -0.00815
Au12 0.00022 -0.00013 0.00033
Au13 -0.00075 0.00141 -0.00117
Au14 0.01783 0.01335 0.01463
Au15 -0.00400 0.00530 -0.00142
Au16 0.00550 -0.00635 0.00971
Au17 0.00037 0.00019 -0.00012
Au18 0.00063 0.00014 0.00024
Au19 -0.00002 -0.00035 -0.00018
Au20 0.00419 0.00326 -0.00271
Au21 0.00048 0.00010 0.00041
Au22 0.00028 -0.00009 0.00037
Au23 0.00003 -0.00031 0.00008
Au24 0.00065 -0.00030 -0.00072
Au25 -0.00081 0.00094 -0.00098
Au26 0.00029 0.00003 0.00006
Au27 0.00053 0.00011 0.00016
Au28 -0.00023 0.00051 -0.00027
Au29 -0.00026 -0.00033 0.00027
Au30 -0.00005 0.00028 -0.00010
Au31 -0.00013 0.00035 0.00072
Au32 0.00013 0.00000 -0.00020
Au33 0.00086 -0.00181 -0.00035
Au34 0.00003 -0.00032 0.00034
Au35 -0.00026 0.00021 0.00026
Au36 0.00023 0.00016 -0.00007
Hg1 0.00015 -0.00018 0.00012
Hg2 0.00009 0.00004 -0.00004
Hg3 0.00007 0.00014 0.00029
Tl1 -0.00194 0.00325 -0.00069
Tl2 0.00094 0.00021 -0.00020

Au1 moved by -0.01500 0.00009 -0.00013; energy -606824.875718
Na1 -0.01526 -0.00721 -0.00581
Na2 -0.00034 -0.00012 0.00043
Na3 -0.00109 0.00025 0.00033
Na4 0.00009 -0.00010 0.00010
Zn1 0.00246 -0.00301 0.00814
Zn2 -0.00020 0.00028 0.00009
Zn3 -0.02497 0.01035 0.00938
Zn4 0.00032 0.00016 -0.00025
Zn5 -0.00005 -0.00010 0.00019
Zn6 0.00008 -0.00022 -0.00125
Zn7 -0.00027 0.00007 -0.00038
Zn8 0.00190 0.00040 0.00010
Zn9 -0.00044 0.00012 -0.00031
Zn10 0.00010 0.00147 -0.00005
Zn11 -0.00015 0.00030 0.00013
Zn12 -0.00011 0.00021 0.00008
Ag1 -0.00004 0.00047 0.00002
Ag2 -0.00024 -0.00014 -0.00011
Ag3 0.00000 0.00024 -0.00003
Au1 0.07776 0.00000 -0.00305
Au2 0.00012 0.00006 0.00008
Au3 -0.00011 -0.00055 0.00005
Au4 -0.00258 0.00707 -0.00743
Au5 0.00256 0.00556 0.00426
Au6 -0.00084 0.00010 0.00122
Au7 0.00329 -0.00175 0.00538
Au8 -0.00243 -0.00105 0.00109
Au9 -0.00096 -0.00030 -0.00181
Au10 0.00139 -0.00091 -0.00021
Au11 -0.01605 0.00658 0.00842
Au12 -0.00012 0.00029 -0.00019
Au13 0.00131 -0.00087 0.00097
Au14 -0.01709 -0.01304 -0.01385
Au15 0.00396 -0.00523 0.00169
Au16 -0.00628 0.00698 -0.01020
Au17 -0.00004 -0.00034 0.00003
Au18 -0.00053 0.00016 -0.00031
Au19 -0.00052 0.00015 0.00042
Au20 -0.00392 -0.00286 0.00224
Au21 -0.00025 -0.00043 -0.00072
Au22 -0.00023 0.00003 -0.00012
Au23 0.00016 -0.00013 0.00016
Au24 -0.00025 0.00022 0.00055
Au25 0.00092 -0.00086 0.00089
Au26 -0.00041 -0.00038 0.00024
Au27 -0.00024 0.00017 -0.00040
Au28 0.00039 -0.00050 0.00029
Au29 -0.00044 -0.00008 0.00012
Au30 0.00036 0.00018 -0.00018
Au31 -0.00028 0.00004 0.00017
Au32 -0.00024 0.00017 -0.00042
Au33 -0.00082 0.00200 -0.00004
Au34 -0.00056 0.00045 0.00011
Au35 -0.00005 -0.00012 -0.00003
Au36 -0.00018 0.00013 -0.00011
Hg1 -0.00013 -0.00007 0.00006
Hg2 -0.00005 0.00004 -0.00048
Hg3 -0.00011 -0.00025 0.00003
Tl1 0.00200 -0.00383 0.00048
Tl2 -0.00029 -0.00025 -0.00023

Au1 moved by 0.00259 0.01477 -0.00006; energy -606824.875676
Na1 0.00950 0.00296 0.00388
Na2 -0.00019 0.00000 0.00005
Na3 0.00020 0.00051 0.00046
Na4 0.00037 0.00127 -0.00002
Zn1 0.00297 -0.00145 -0.01313
Zn2 0.00009 -0.00020 0.00031
Zn3 -0.00728 -0.00118 0.00201
Zn4 0.00005 0.00044 -0.00018
Zn5 0.00005 0.00031 -0.00014
Zn6 0.00003 -0.00049 0.00062
Zn7 0.00020 0.00007 -0.00026
Zn8 -0.00124 0.00484 0.00778
Zn9 -0.00037 0.00015 -0.00010
Zn10 -0.00092 0.00180 0.00015
Zn11 0.00017 0.00001 0.00014
Zn12 -0.00029 0.00026 0.00005
Ag1 -0.00023 0.00011 0.00011
Ag2 0.00007 -0.00016 -0.00028
Ag3 0.00045 0.00007 0.00056
Au1 -0.01408 -0.08201 -0.00129
Au2 -0.00016 0.00000 0.00002
Au3 -0.00016 -0.00013 -0.00015
Au4 -0.00578 0.00156 -0.00408
Au5 -0.00129 0.01237 0.01634
Au6 -0.00021 -0.00041 0.00030
Au7 0.00116 -0.00503 -0.00401
Au8 0.00141 0.00069 -0.00039
Au9 -0.00022 -0.00009 0.00051
Au10 0.00084 -0.00013 0.00019
Au11 -0.00794 0.00018 0.00325
Au12 -0.00007 -0.00067 0.00012
Au13 0.00105 -0.00025 0.00064
Au14 0.01569 0.00201 0.00987
Au15 0.00452 0.03078 -0.00482
Au16 -0.01053 0.00411 -0.00764
Au17 0.00043 0.00017 -0.00028
Au18 0.00005 0.00027 -0.00020
Au19 -0.00019 -0.00004 0.00027
Au20 0.00361 0.00156 -0.00197
Au21 0.00036 -0.00021 -0.00013
Au22 0.00014 0.00022 0.00064
Au23 -0.00017 0.00016 0.00010
Au24 0.00068 -0.00022 -0.00032
Au25 0.00076 -0.00040 0.00035
Au26 0.00019 0.00004 0.00044
Au27 0.00028 0.00038 -0.00020
Au28 0.00054 -0.00004 0.00054
Au29 -0.00050 0.00009 0.00035
Au30 -0.00044 0.00004 -0.00025
Au31 -0.00029 -0.00109 -0.00110
Au32 -0.00005 0.00037 -0.00027
Au33 -0.00123 0.00262 -0.00031
Au34 -0.00065 -0.00073 0.00065
Au35 0.00007 -0.00011 0.00009
Au36 -0.00001 -0.00005 -0.00040
Hg1 -0.00004 -0.00010 0.00011
Hg2 -0.00038 0.00026 -0.00028
Hg3 0.00035 0.00028 0.00019
Tl1 0.00856 0.02443 -0.00829
Tl2 0.00009 -0.00018 -0.00053

Au1 moved by -0.00259 -0.01477 0.00006; energy -606824.875675
Na1 -0.01003 -0.00252 -0.00388
Na2 -0.00028 -0.00021 0.00053
Na3 -0.00019 0.00007 0.00007
Na4 -0.00022 -0.00116 0.00005
Zn1 -0.00320 0.00093 0.01269
Zn2 -0.00004 0.00012 -0.00031
Zn3 0.00730 0.00103 -0.00166
Zn4 0.00031 -0.00020 -0.00009
Zn5 0.00003 -0.00026 0.00022
Zn6 0.00003 0.00015 -0.00052
Zn7 -0.00014 -0.00026 0.00024
Zn8 0.00093 -0.00499 -0.00752
Zn9 0.00020 -0.00009 -0.00043
Zn10 0.00136 -0.00154 -0.00071
Zn11 -0.00031 0.00016 0.00008
Zn12 0.00036 -0.00013 0.00000
Ag1 -0.00004 0.00015 0.00005
Ag2 -0.00010 0.00004 0.00017
Ag3 -0.00005 0.00005 -0.00025
Au1 0.01391 0.08216 0.00189
Au2 0.00031 -0.00040 -0.00003
Au3 -0.00011 -0.00025 -0.00006
Au4 0.00650 -0.00173 0.00434
Au5 0.00148 -0.01220 -0.01728
Au6 -0.00031 0.00047 -0.00038
Au7 -0.00073 0.00475 0.00403
Au8 -0.00151 -0.00041 0.00037
Au9 -0.00095 0.00038 -0.00073
Au10 -0.00018 -0.00026 0.00013
Au11 0.00782 -0.00110 -0.00359
Au12 0.00018 0.00085 0.00002
Au13 -0.00048 0.00078 -0.00085
Au14 -0.01540 -0.00250 -0.00960
Au15 -0.00415 -0.02856 0.00470
Au16 0.00974 -0.00383 0.00742
Au17 -0.00010 -0.00032 0.00018
Au18 0.00004 0.00003 0.00012
Au19 -0.00035 -0.00016 -0.00003
Au20 -0.00335 -0.00123 0.00152
Au21 -0.00010 -0.00012 -0.00019
Au22 -0.00008 -0.00027 -0.00039
Au23 0.00035 -0.00059 0.00015
Au24 -0.00028 0.00015 0.00017
Au25 -0.00064 0.00047 -0.00043
Au26 -0.00029 -0.00037 -0.00014
Au27 0.00001 -0.00010 -0.00005
Au28 -0.00038 0.00005 -0.00051
Au29 -0.00020 -0.00050 0.00004
Au30 0.00075 0.00041 -0.00003
Au31 -0.00012 0.00149 0.00200
Au32 -0.00005 -0.00020 -0.00035
Au33 0.00129 -0.00244 -0.00008
Au34 0.00015 0.00094 -0.00022
Au35 -0.00038 0.00020 0.00014
Au36 0.00006 0.00035 0.00021
Hg1 0.00006 -0.00017 0.00007
Hg2 0.00043 -0.00018 -0.00024
Hg3 -0.00040 -0.00039 0.00013
Tl1 -0.00905 -0.02665 0.00870
Tl2 0.00056 0.00013 0.00011

Au1 moved by 0.00409 0.00078 0.01441; energy -606824.875680
Na1 0.01003 0.00510 0.00203
Na2 -0.00040 -0.00017 0.00094
Na3 0.00037 0.00049 0.00048
Na4 -0.00001 0.00006 0.00014
Zn1 -0.00949 -0.01063 0.02857
Zn2 0.00049 -0.00021 0.00016
Zn3 -0.00287 0.00043 -0.00402
Zn4 0.00012 0.00045 0.00010
Zn5 -0.00006 -0.00008 0.00031
Zn6 0.00100 0.00023 0.00240
Zn7 -0.00014 -0.00029 0.00067
Zn8 -0.00121 0.00757 0.00543
Zn9 0.00019 -0.00002 -0.00019
Zn10 0.00022 0.00017 -0.00084
Zn11 0.00007 0.00013 0.00027
Zn12 0.00019 0.00004 0.00014
Ag1 -0.00021 0.00016 0.00005
Ag2 0.00017 -0.00022 -0.00006
Ag3 0.00002 0.00004 0.00020
Au1 -0.01809 -0.00686 -0.08185
Au2 -0.00003 -0.00022 0.00027
Au3 -0.00006 0.00022 -0.00019
Au4 0.00766 -0.00777 0.00465
Au5 -0.00055 0.01794 0.01439
Au6 -0.00164 0.00004 0.00081
Au7 -0.00632 -0.00405 0.02159
Au8 -0.00096 -0.00036 0.00036
Au9 0.00129 0.00066 0.00403
Au10 0.00038 -0.00008 0.00026
Au11 -0.00663 0.00177 -0.00311
Au12 0.00002 0.00035 -0.00041
Au13 -0.00096 0.00121 -0.00114
Au14 0.01937 0.01079 0.00843
Au15 -0.00221 -0.00178 -0.00566
Au16 0.01202 -0.00801 0.00690
Au17 0.00029 -0.00024 0.00001
Au18 0.00022 -0.00005 0.00020
Au19 -0.00005 -0.00036 -0.00008
Au20 -0.00104 -0.00044 -0.00047
Au21 0.00038 -0.00023 -0.00003
Au22 0.00050 0.00036 -0.00134
Au23 0.00022 0.00001 0.00005
Au24 0.00054 -0.00026 -0.00034
Au25 -0.00097 0.00089 -0.00096
Au26 0.00007 0.00015 0.00026
Au27 0.00062 -0.00005 0.00025
Au28 -0.00015 0.00066 -0.00020
Au29 -0.00045 -0.00010 0.00033
Au30 -0.00016 0.00034 0.00012
Au31 -0.00013 -0.00152 -0.00087
Au32 -0.00017 -0.00005 -0.00001
Au33 -0.00022 0.00015 -0.00101
Au34 -0.00018 -0.00030 0.00038
Au35 -0.00038 0.00058 0.00045
Au36 0.00005 0.00021 -0.00043
Hg1 0.00046 -0.00036 0.00040
Hg2 -0.00004 -0.00003 -0.00012
Hg3 0.00051 0.00009 0.00071
Tl1 -0.00247 -0.00653 -0.00321
Tl2 0.00074 -0.00001 -0.00019

Au1 moved by -0.00409 -0.00078 -0.01441; energy -606824.875655
Na1 -0.01060 -0.00478 -0.00192
Na2 -0.00007 -0.00004 -0.00035
Na3 -0.00036 0.00009 0.00005
Na4 0.00016 0.00005 -0.00009
Zn1 0.00988 0.01093 -0.03051
Zn2 -0.00045 0.00013 -0.00015
Zn3 0.00277 -0.00062 0.00442
Zn4 0.00025 -0.00021 -0.00039
Zn5 0.00014 0.00014 -0.00023
Zn6 -0.00091 -0.00056 -0.00225
Zn7 0.00020 0.00011 -0.00070
Zn8 0.00088 -0.00758 -0.00531
Zn9 -0.00035 0.00007 -0.00034
Zn10 0.00026 0.00007 0.00028
Zn11 -0.00019 0.00004 -0.00006
Zn12 -0.00011 0.00008 -0.00009
Ag1 -0.00005 0.00011 0.00011
Ag2 -0.00019 0.00010 -0.00005
Ag3 0.00039 0.00007 0.00012
Au1 0.01760 0.00702 0.08287
Au2 0.00018 -0.00017 -0.00027
Au3 -0.00021 -0.00060 -0.00002
Au4 -0.00680 0.00731 -0.00432
Au5 0.00076 -0.01826 -0.01525
Au6 0.00114 0.00002 -0.00092
Au7 0.00628 0.00340 -0.02011
Au8 0.00088 0.00063 -0.00040
Au9 -0.00251 -0.00040 -0.00434
Au10 0.00027 -0.00031 0.00006
Au11 0.00662 -0.00265 0.00263
Au12 0.00009 -0.00019 0.00055
Au13 0.00152 -0.00067 0.00093
Au14 -0.01868 -0.01073 -0.00821
Au15 0.00224 0.00174 0.00597
Au16 -0.01318 0.00880 -0.00729
Au17 0.00005 0.00010 -0.00009
Au18 -0.00014 0.00035 -0.00028
Au19 -0.00049 0.00016 0.00032
Au20 0.00126 0.00078 0.00007
Au21 -0.00012 -0.00011 -0.00028
Au22 -0.00044 -0.00041 0.00159
Au23 -0.00002 -0.00045 0.00020
Au24 -0.00014 0.00019 0.00018
Au25 0.00107 -0.00080 0.00086
Au26 -0.00019 -0.00051 0.00004
Au27 -0.00033 0.00032 -0.00049
Au28 0.00030 -0.00065 0.00022
Au29 -0.00026 -0.00032 0.00007
Au30 0.00046 0.00012 -0.00040
Au31 -0.00028 0.00192 0.00177
Au32 0.00007 0.00022 -0.00061
Au33 0.00025 0.00006 0.00062
Au34 -0.00034 0.00044 0.00007
Au35 0.00007 -0.00049 -0.00022
Au36 0.00000 0.00008 0.00024
Hg1 -0.00043 0.00010 -0.00022
Hg2 0.00007 0.00011 -0.00041
Hg3 -0.00056 -0.00021 -0.00039
Tl1 0.00243 0.00593 0.00294
Tl2 -0.00010 -0.00004 -0.00022

Au2 moved by 0.01500 -0.00009 0.00013; energy -606824.875710
Na1 -0.00003 0.00025 -0.00010
Na2 0.01619 0.00783 0.00675
Na3 0.00001 0.00022 0.00036
Na4 0.00009 0.00001 0.00004
Zn1 0.00012 -0.00055 -0.00013
Zn2 -0.00237 0.00291 -0.00870
Zn3 0.00000 -0.00008 0.00036
Zn4 0.02749 -0.01120 -0.00975
Zn5 -0.00009 -0.00149 -0.00015
Zn6 0.00052 -0.00041 0.00002
Zn7 0.00029 -0.00026 -0.00009
Zn8 -0.00027 -0.00039 -0.00006
Zn9 -0.00020 0.00008 0.00105
Zn10 0.00031 0.00007 -0.00048
Zn11 -0.00244 -0.00069 -0.00017
Zn12 0.00018 -0.00015 0.00045
Ag1 -0.00013 -0.00016 0.00020
Ag2 0.00017 0.00011 0.00008
Ag3 -0.00198 0.00023 0.00020
Au1 0.00002 -0.00003 -0.00005
Au2 -0.07856 0.00314 0.00474
Au3 0.00393 -0.00866 0.00911
Au4 0.00028 0.00015 0.00008
Au5 0.00065 0.00030 -0.00108
Au6 -0.00293 -0.00572 -0.00456
Au7 0.00234 0.00097 -0.00097
Au8 -0.00375 0.00230 -0.00619
Au9 -0.00187 0.00085 0.00034
Au10 0.00070 0.00019 0.00191
Au11 0.00007 -0.00059 -0.00005
Au12 0.01734 -0.00708 -0.00775
Au13 0.00061 0.00054 -0.00022
Au14 -0.00096 0.00074 -0.00107
Au15 -0.00015 0.00050 -0.00006
Au16 -0.00001 -0.00003 0.00025
Au17 0.00018 0.00018 -0.00010
Au18 0.00017 0.00007 -0.00002
Au19 -0.00006 -0.00015 0.00036
Au20 0.00020 0.00037 0.00008
Au21 0.00035 -0.00093 -0.00006
Au22 0.00089 -0.00181 -0.00024
Au23 0.00029 -0.00026 -0.00003
Au24 0.00023 0.00016 0.00010
Au25 0.01522 0.01138 0.01132
Au26 -0.00105 0.00086 -0.00071
Au27 0.00625 -0.00665 0.01014
Au28 -0.00327 0.00635 -0.00186
Au29 -0.00011 -0.00001 0.00064
Au30 0.00036 0.00038 -0.00008
Au31 0.00403 0.00319 -0.00235
Au32 0.00030 -0.00024 -0.00052
Au33 0.00020 0.00006 0.00000
Au34 -0.00025 0.00013 0.00048
Au35 0.00031 -0.00013 -0.00038
Au36 -0.00001 0.00010 -0.00008
Hg1 -0.00107 0.00231 -0.00026
Hg2 0.00012 0.00029 -0.00027
Hg3 0.00033 0.00037 0.00030
Tl1 0.00049 -0.00008 -0.00058
Tl2 0.00032 0.00017 -0.00018

Au2 moved by -0.01500 0.00009 -0.00013; energy -606824.875704
Na1 -0.00026 0.00019 0.00022
Na2 -0.01595 -0.00766 -0.00586
Na3 -0.00001 0.00036 0.00017
Na4 0.00005 0.00009 0.00001
Zn1 -0.00038 0.00012 -0.00001
Zn2 0.00252 -0.00299 0.00876
Zn3 -0.00003 -0.00014 0.00000
Zn4 -0.02912 0.01237 0.01021
Zn5 0.00016 0.00154 0.00024
Zn6 -0.00047 0.00009 0.00007
Zn7 -0.00023 0.00007 0.00007
Zn8 0.00000 -0.00006 -0.00012
Zn9 0.00004 -0.00001 -0.00159
Zn10 0.00016 0.00018 -0.00008
Zn11 0.00231 0.00082 0.00034
Zn12 -0.00010 0.00027 -0.00039
Ag1 -0.00013 0.00041 -0.00003
Ag2 -0.00020 -0.00023 -0.00019
Ag3 0.00238 -0.00011 0.00010
Au1 0.00010 0.00043 0.00012
Au2 0.07954 -0.00334 -0.00453
Au3 -0.00439 0.00862 -0.00970
Au4 0.00022 -0.00024 0.00003
Au5 -0.00063 0.00042 0.00105
Au6 0.00249 0.00567 0.00435
Au7 -0.00191 -0.00133 0.00106
Au8 0.00356 -0.00202 0.00616
Au9 0.00070 -0.00059 -0.00059
Au10 -0.00006 -0.00056 -0.00160
Au11 -0.00010 -0.00027 -0.00032
Au12 -0.01611 0.00661 0.00727
Au13 -0.00004 0.00000 0.00001
Au14 0.00073 -0.00118 0.00102
Au15 0.00022 -0.00041 0.00034
Au16 -0.00052 0.00024 -0.00026
Au17 0.00015 -0.00032 0.00001
Au18 -0.00008 0.00022 -0.00006
Au19 -0.00047 -0.00006 -0.00013
Au20 0.00005 -0.00002 -0.00051
Au21 -0.00010 0.00062 -0.00025
Au22 -0.00082 0.00178 0.00051
Au23 -0.00009 -0.00018 0.00027
Au24 0.00015 -0.00022 -0.00025
Au25 -0.01597 -0.01196 -0.01211
Au26 0.00094 -0.00121 0.00102
Au27 -0.00571 0.00653 -0.00989
Au28 0.00353 -0.00634 0.00189
Au29 -0.00062 -0.00041 -0.00026
Au30 -0.00006 0.00008 -0.00019
Au31 -0.00446 -0.00285 0.00329
Au32 -0.00040 0.00041 -0.00010
Au33 -0.00016 0.00015 -0.00038
Au34 -0.00025 -0.00001 -0.00004
Au35 -0.00064 0.00023 0.00062
Au36 0.00006 0.00020 -0.00009
Hg1 0.00105 -0.00256 0.00044
Hg2 -0.00009 -0.00023 -0.00025
Hg3 -0.00036 -0.00049 0.00002
Tl1 -0.00049 -0.00050 0.00036
Tl2 0.00032 -0.00022 -0.00023

Au2 moved by 0.00259 0.01477 -0.00006; energy -606824.875750
Na1 -0.00013 0.00027 -0.00021
Na2 0.01026 0.00279 0.00440
Na3 -0.00003 0.00062 0.00006
Na4 0.00004 0.00000 0.00003
Zn1 0.00000 -0.00039 0.00012
Zn2 0.00310 -0.00171 -0.01222
Zn3 -0.00011 0.00025 0.00027
Zn4 -0.00790 -0.00097 0.00201
Zn5 -0.00139 0.00182 0.00042
Zn6 -0.00034 0.00003 0.00015
Zn7 -0.00028 0.00011 0.00003
Zn8 -0.00013 -0.00019 0.00008
Zn9 -0.00005 -0.00025 0.00034
Zn10 0.00025 0.00042 -0.00047
Zn11 -0.00117 0.00482 0.00801
Zn12 0.00016 0.00023 -0.00036
Ag1 -0.00062 -0.00073 0.00030
Ag2 0.00003 -0.00008 0.00008
Ag3 -0.00039 -0.00032 -0.00015
Au1 -0.00020 0.00040 0.00006
Au2 -0.01068 -0.07842 -0.00062
Au3 -0.00747 0.00191 -0.00566
Au4 0.00014 -0.00029 0.00013
Au5 -0.00015 -0.00012 0.00035
Au6 -0.00232 0.01256 0.01772
Au7 0.00203 0.00015 -0.00041
Au8 0.00122 -0.00464 -0.00615
Au9 -0.00004 0.00033 -0.00028
Au10 0.00073 -0.00064 0.00078
Au11 -0.00021 -0.00071 -0.00002
Au12 -0.00796 0.00110 0.00349
Au13 0.00023 0.00057 -0.00005
Au14 0.00088 -0.00068 0.00036
Au15 0.00032 -0.00006 0.00084
Au16 -0.00010 0.00036 -0.00017
Au17 0.00026 0.00032 -0.00005
Au18 -0.00014 0.00034 0.00001
Au19 -0.00011 0.00014 0.00005
Au20 0.00005 -0.00089 -0.00180
Au21 -0.00089 -0.00207 0.00086
Au22 -0.00156 0.00313 0.00036
Au23 0.00026 -0.00030 -0.00043
Au24 0.00048 -0.00012 0.00010
Au25 0.01437 0.00201 0.00814
Au26 0.00080 -0.00059 0.00089
Au27 -0.01006 0.00438 -0.00774
Au28 0.00596 0.03132 -0.00522
Au29 -0.00030 -0.00008 -0.00001
Au30 0.00055 0.00038 -0.00033
Au31 0.00330 0.00174 -0.00146
Au32 -0.00005 0.00012 -0.00022
Au33 0.00005 0.00031 0.00031
Au34 -0.00037 0.00009 0.00016
Au35 0.00028 -0.00022 -0.00018
Au36 -0.00023 0.00046 -0.00009
Hg1 0.00911 0.02128 -0.00587
Hg2 0.00008 -0.00014 -0.00030
Hg3 -0.00038 -0.00025 0.00010
Tl1 0.00005 -0.00037 -0.00020
Tl2 0.00082 0.00050 -0.00030

Au2 moved by -0.00259 -0.01477 0.00006; energy -606824.875662
Na1 -0.00016 0.00018 0.00032
Na2 -0.01047 -0.00300 -0.00372
Na3 0.00002 -0.00004 0.00046
Na4 0.00011 0.00011 0.00002
Zn1 -0.00027 -0.00002 -0.00025
Zn2 -0.00308 0.00174 0.01249
Zn3 0.00009 -0.00046 0.00010
Zn4 0.00824 0.00115 -0.00226
Zn5 0.00151 -0.00178 -0.00033
Zn6 0.00040 -0.00037 -0.00006
Zn7 0.00035 -0.00031 -0.00004
Zn8 -0.00013 -0.00025 -0.00026
Zn9 -0.00012 0.00032 -0.00087
Zn10 0.00022 -0.00017 -0.00009
Zn11 0.00109 -0.00493 -0.00825
Zn12 -0.00008 -0.00011 0.00042
Ag1 0.00036 0.00101 -0.00013
Ag2 -0.00006 -0.00006 -0.00019
Ag3 0.00080 0.00044 0.00045
Au1 0.00032 -0.00001 0.00002
Au2 0.01122 0.07856 0.00000
Au3 0.00696 -0.00220 0.00528
Au4 0.00036 0.00020 -0.00003
Au5 0.00018 0.00083 -0.00042
Au6 0.00160 -0.01192 -0.01692
Au7 -0.00160 -0.00054 0.00051
Au8 -0.00132 0.00479 0.00616
Au9 -0.00116 -0.00005 0.00005
Au10 -0.00009 0.00026 -0.00047
Au11 0.00018 -0.00015 -0.00036
Au12 0.00813 -0.00088 -0.00337
Au13 0.00033 -0.00005 -0.00016
Au14 -0.00112 0.00025 -0.00042
Au15 -0.00026 0.00016 -0.00057
Au16 -0.00042 -0.00014 0.00017
Au17 0.00008 -0.00045 -0.00004
Au18 0.00022 -0.00004 -0.00010
Au19 -0.00042 -0.00034 0.00018
Au20 0.00020 0.00124 0.00138
Au21 0.00112 0.00167 -0.00117
Au22 0.00158 -0.00315 -0.00009
Au23 -0.00007 -0.00015 0.00070
Au24 -0.00010 0.00005 -0.00025
Au25 -0.01474 -0.00192 -0.00850
Au26 -0.00091 0.00024 -0.00059
Au27 0.01062 -0.00416 0.00772
Au28 -0.00622 -0.03367 0.00568
Au29 -0.00042 -0.00033 0.00040
Au30 -0.00024 0.00009 0.00005
Au31 -0.00372 -0.00131 0.00238
Au32 -0.00005 0.00005 -0.00040
Au33 -0.00002 -0.00010 -0.00069
Au34 -0.00015 0.00004 0.00030
Au35 -0.00061 0.00032 0.00041
Au36 0.00029 -0.00018 -0.00008
Hg1 -0.00862 -0.02003 0.00555
Hg2 -0.00005 0.00020 -0.00021
Hg3 0.00033 0.00014 0.00023
Tl1 -0.00006 -0.00020 -0.00002
Tl2 -0.00017 -0.00055 -0.00010

Au2 moved by 0.00409 0.00078 0.01441; energy -606824.875667
Na1 -0.00028 0.00015 0.00073
Na2 0.01107 0.00514 0.00234
Na3 0.00005 0.00003 0.00033
Na4 0.00015 0.00002 0.00006
Zn1 0.00035 -0.00035 0.00002
Zn2 -0.01038 -0.01032 0.02963
Zn3 -0.00012 0.00020 0.00060
Zn4 -0.00262 0.00060 -0.00452
Zn5 0.00000 -0.00001 -0.00055
Zn6 0.00039 -0.00031 0.00014
Zn7 0.00022 -0.00020 0.00012
Zn8 -0.00006 -0.00017 0.00006
Zn9 0.00090 0.00038 0.00229
Zn10 0.00017 -0.00006 -0.00001
Zn11 -0.00114 0.00773 0.00567
Zn12 -0.00007 -0.00027 0.00076
Ag1 -0.00021 0.00019 0.00010
Ag2 0.00002 0.00003 0.00014
Ag3 -0.00055 -0.00039 -0.00035
Au1 -0.00005 0.00019 0.00030
Au2 -0.01591 -0.00515 -0.08386
Au3 0.00868 -0.00894 0.00565
Au4 0.00025 0.00022 0.00015
Au5 -0.00127 0.00047 0.00073
Au6 -0.00106 0.01821 0.01386
Au7 -0.00081 -0.00063 0.00034
Au8 -0.00717 -0.00519 0.02412
Au9 -0.00057 0.00026 -0.00007
Au10 0.00253 0.00042 0.00438
Au11 -0.00006 -0.00026 -0.00036
Au12 -0.00619 0.00229 -0.00298
Au13 0.00035 0.00062 0.00008
Au14 -0.00119 0.00077 -0.00090
Au15 -0.00024 0.00066 -0.00008
Au16 0.00015 -0.00016 0.00042
Au17 -0.00012 0.00030 0.00011
Au18 0.00001 0.00016 -0.00001
Au19 -0.00025 -0.00025 0.00050
Au20 0.00021 -0.00138 -0.00119
Au21 0.00024 -0.00013 -0.00021
Au22 -0.00011 -0.00004 -0.00080
Au23 0.00000 -0.00026 -0.00013
Au24 -0.00001 0.00055 0.00039
Au25 0.01651 0.00927 0.00649
Au26 -0.00132 0.00070 -0.00075
Au27 0.01304 -0.00825 0.00704
Au28 -0.00205 -0.00140 -0.00606
Au29 -0.00022 -0.00031 0.00047
Au30 0.00055 0.00009 -0.00018
Au31 -0.00141 -0.00030 -0.00004
Au32 0.00013 -0.00003 -0.00068
Au33 0.00039 0.00036 -0.00172
Au34 -0.00018 -0.00005 0.00032
Au35 0.00016 -0.00024 -0.00019
Au36 0.00004 0.00038 -0.00020
Hg1 -0.00230 -0.00507 -0.00298
Hg2 0.00012 -0.00010 -0.00021
Hg3 0.00044 0.00011 0.00028
Tl1 0.00009 -0.00046 0.00030
Tl2 0.00070 0.00020 0.00012

Au2 moved by -0.00409 -0.00078 -0.01441; energy -606824.875659
Na1 0.00000 0.00030 -0.00064
Na2 -0.01124 -0.00521 -0.00178
Na3 -0.00006 0.00055 0.00020
Na4 -0.00001 0.00008 -0.00001
Zn1 -0.00062 -0.00006 -0.00015
Zn2 0.00976 0.00957 -0.02782
Zn3 0.00009 -0.00042 -0.00020
Zn4 0.00306 -0.00038 0.00421
Zn5 0.00007 0.00007 0.00064
Zn6 -0.00033 -0.00002 -0.00005
Zn7 -0.00016 0.00001 -0.00014
Zn8 -0.00021 -0.00028 -0.00024
Zn9 -0.00110 -0.00031 -0.00288
Zn10 0.00031 0.00031 -0.00055
Zn11 0.00107 -0.00799 -0.00576
Zn12 0.00015 0.00038 -0.00069
Ag1 -0.00005 0.00006 0.00007
Ag2 -0.00004 -0.00015 -0.00025
Ag3 0.00097 0.00051 0.00066
Au1 0.00017 0.00021 -0.00024
Au2 0.01652 0.00474 0.08325
Au3 -0.00939 0.00899 -0.00612
Au4 0.00026 -0.00032 -0.00004
Au5 0.00128 0.00025 -0.00078
Au6 0.00034 -0.01717 -0.01325
Au7 0.00121 0.00025 -0.00023
Au8 0.00763 0.00585 -0.02578
Au9 -0.00062 0.00002 -0.00016
Au10 -0.00184 -0.00079 -0.00400
Au11 0.00003 -0.00059 -0.00001
Au12 0.00626 -0.00210 0.00323
Au13 0.00023 -0.00008 -0.00028
Au14 0.00097 -0.00122 0.00085
Au15 0.00030 -0.00055 0.00036
Au16 -0.00067 0.00039 -0.00043
Au17 0.00045 -0.00044 -0.00020
Au18 0.00007 0.00014 -0.00007
Au19 -0.00028 0.00005 -0.00026
Au20 0.00004 0.00173 0.00076
Au21 0.00000 -0.00018 -0.00011
Au22 0.00017 -0.00002 0.00106
Au23 0.00019 -0.00019 0.00038
Au24 0.00039 -0.00062 -0.00055
Au25 -0.01719 -0.00962 -0.00681
Au26 0.00121 -0.00107 0.00105
Au27 -0.01212 0.00797 -0.00688
Au28 0.00225 0.00155 0.00607
Au29 -0.00050 -0.00010 -0.00008
Au30 -0.00026 0.00036 -0.00012
Au31 0.00103 0.00072 0.00092
Au32 -0.00023 0.00020 0.00006
Au33 -0.00035 -0.00015 0.00134
Au34 -0.00035 0.00019 0.00013
Au35 -0.00048 0.00033 0.00043
Au36 0.00001 -0.00009 0.00003
Hg1 0.00235 0.00481 0.00321
Hg2 -0.00009 0.00017 -0.00030
Hg3 -0.00049 -0.00023 0.00005
Tl1 -0.00009 -0.00012 -0.00051
Tl2 -0.00005 -0.00026 -0.00052

Au3 moved by 0.01500 -0.00009 0.00013; energy -606824.875669
Na1 -0.00001 0.00021 -0.00023
Na2 0.00017 -0.00007 0.00057
Na3 -0.00083 0.00508 -0.00097
Na4 0.00015 0.00002 0.00002
Zn1 -0.00016 -0.00027 -0.00005
Zn2 0.00023 -0.00020 0.00058
Zn3 -0.00015 0.00000 0.00160
Zn4 -0.00249 0.00327 -0.00958
Zn5 0.00034 0.00000 -0.00001
Zn6 0.02882 -0.01165 -0.01078
Zn7 -0.00015 -0.00042 -0.00018
Zn8 0.00027 -0.00035 -0.00009
Zn9 -0.00268 -0.00087 -0.00082
Zn10 0.00021 0.00007 -0.00020
Zn11 -0.00010 -0.00114 -0.00016
Zn12 -0.00013 0.00007 -0.00015
Ag1 -0.00007 0.00033 0.00042
Ag2 -0.00004 -0.00027 -0.00007
Ag3 0.00027 0.00009 0.00008
Au1 0.00003 0.00018 0.00012
Au2 0.00435 -0.00846 0.00896
Au3 -0.08631 -0.00066 0.00473
Au4 0.02016 0.01502 0.01453
Au5 0.00009 0.00030 0.00041
Au6 -0.00012 0.00023 0.00193
Au7 -0.00032 -0.00032 -0.00031
Au8 0.02097 -0.01254 -0.01196
Au9 0.00022 0.00015 -0.00149
Au10 0.00039 0.00014 0.00036
Au11 0.00234 0.00129 -0.00202
Au12 0.00004 0.00009 0.00010
Au13 0.00066 0.00047 0.00017
Au14 0.00406 -0.01004 0.01071
Au15 -0.00062 0.00102 -0.00087
Au16 -0.00008 -0.00037 -0.00006
Au17 -0.00339 -0.00015 -0.00011
Au18 0.00059 -0.00215 -0.00027
Au19 -0.00030 -0.00005 -0.00004
Au20 0.00003 0.00055 0.00004
Au21 0.00024 0.00004 -0.00026
Au22 -0.00456 -0.00359 -0.00234
Au23 0.00013 -0.00011 0.00001
Au24 -0.00207 0.00313 -0.00644
Au25 -0.00351 0.00467 -0.00150
Au26 -0.00030 0.00019 0.00000
Au27 -0.00060 0.00102 -0.00103
Au28 0.00016 -0.00026 -0.00003
Au29 -0.00026 -0.00008 0.00020
Au30 -0.00035 -0.00010 -0.00023
Au31 -0.00003 0.00026 0.00032
Au32 0.00011 0.00012 -0.00024
Au33 -0.00009 0.00024 0.00015
Au34 -0.00019 -0.00008 0.00027
Au35 0.00417 0.00296 -0.00223
Au36 0.00013 0.00031 0.00020
Hg1 0.02081 0.01376 0.00793
Hg2 0.00009 -0.00042 -0.00014
Hg3 0.00012 -0.00018 0.00040
Tl1 -0.00073 -0.00020 0.00016
Tl2 0.00029 -0.00021 -0.00005

Au3 moved by -0.01500 0.00009 -0.00013; energy -606824.875634
Na1 -0.00028 0.00023 0.00033
Na2 -0.00063 -0.00014 0.00001
Na3 0.00077 -0.00453 0.00150
Na4 0.00000 0.00009 0.00003
Zn1 -0.00010 -0.00016 -0.00009
Zn2 -0.00018 0.00012 -0.00056
Zn3 0.00014 -0.00021 -0.00124
Zn4 0.00299 -0.00303 0.00933
Zn5 -0.00026 0.00005 0.00009
Zn6 -0.03080 0.01227 0.01165
Zn7 0.00020 0.00023 0.00017
Zn8 -0.00056 -0.00009 -0.00008
Zn9 0.00249 0.00090 0.00026
Zn10 0.00026 0.00018 -0.00036
Zn11 -0.00004 0.00130 0.00037
Zn12 0.00022 0.00006 0.00020
Ag1 -0.00020 -0.00005 -0.00025
Ag2 0.00001 0.00013 -0.00004
Ag3 0.00014 0.00002 0.00022
Au1 0.00007 0.00022 -0.00005
Au2 -0.00400 0.00771 -0.00857
Au3 0.08663 0.00022 -0.00456
Au4 -0.02069 -0.01594 -0.01529
Au5 -0.00006 0.00041 -0.00046
Au6 -0.00041 -0.00016 -0.00201
Au7 0.00071 -0.00004 0.00042
Au8 -0.01981 0.01204 0.01119
Au9 -0.00141 0.00014 0.00129
Au10 0.00025 -0.00053 -0.00003
Au11 -0.00236 -0.00212 0.00161
Au12 0.00006 0.00008 0.00005
Au13 -0.00009 0.00007 -0.00038
Au14 -0.00451 0.01001 -0.01123
Au15 0.00069 -0.00092 0.00116
Au16 -0.00045 0.00060 0.00005
Au17 0.00371 -0.00002 0.00000
Au18 -0.00050 0.00246 0.00019
Au19 -0.00023 -0.00016 0.00028
Au20 0.00022 -0.00020 -0.00047
Au21 0.00001 -0.00035 -0.00005
Au22 0.00466 0.00342 0.00250
Au23 0.00007 -0.00033 0.00023
Au24 0.00234 -0.00319 0.00625
Au25 0.00371 -0.00449 0.00140
Au26 0.00019 -0.00054 0.00031
Au27 0.00090 -0.00075 0.00079
Au28 0.00000 0.00026 0.00006
Au29 -0.00045 -0.00033 0.00020
Au30 0.00068 0.00056 -0.00006
Au31 -0.00038 0.00013 0.00059
Au32 -0.00021 0.00006 -0.00038
Au33 0.00009 -0.00004 -0.00054
Au34 -0.00033 0.00022 0.00018
Au35 -0.00452 -0.00293 0.00250
Au36 -0.00009 -0.00001 -0.00036
Hg1 -0.01947 -0.01327 -0.00714
Hg2 -0.00006 0.00049 -0.00038
Hg3 -0.00016 0.00007 -0.00008
Tl1 0.00071 -0.00038 -0.00038
Tl2 0.00035 0.00016 -0.00037

Au3 moved by 0.00259 0.01477 -0.00006; energy -606824.875737
Na1 -0.00016 0.00020 0.00004
Na2 -0.00025 -0.00001 0.00025
Na3 0.00525 0.01905 -0.00529
Na4 0.00006 0.00013 0.00003
Zn1 -0.00016 0.00045 -0.00062
Zn2 0.00022 0.00012 -0.00020
Zn3 -0.00004 -0.00046 0.00070
Zn4 0.00335 -0.00043 -0.01417
Zn5 0.00002 0.00029 0.00000
Zn6 -0.00768 -0.00192 0.00196
Zn7 0.00009 -0.00024 0.00037
Zn8 -0.00061 -0.00023 -0.00003
Zn9 -0.00140 0.00451 0.00658
Zn10 0.00019 0.00014 -0.00018
Zn11 -0.00127 0.00176 0.00041
Zn12 0.00006 0.00026 -0.00016
Ag1 0.00032 0.00041 0.00023
Ag2 -0.00024 -0.00093 0.00035
Ag3 0.00031 0.00015 0.00030
Au1 0.00041 0.00020 0.00037
Au2 -0.00758 0.00192 -0.00541
Au3 -0.01574 -0.07507 -0.00349
Au4 0.01845 0.00461 0.01031
Au5 -0.00011 0.00040 0.00076
Au6 0.00019 -0.00047 0.00085
Au7 0.00029 -0.00040 -0.00035
Au8 -0.00908 -0.00001 0.00318
Au9 -0.00082 -0.00019 0.00016
Au10 0.00066 -0.00010 0.00018
Au11 0.00113 0.00008 -0.00083
Au12 0.00004 0.00025 0.00017
Au13 0.00045 0.00053 -0.00014
Au14 -0.00471 0.00199 -0.00413
Au15 0.00079 -0.00035 0.00068
Au16 -0.00057 0.00008 0.00016
Au17 -0.00071 -0.00060 -0.00050
Au18 -0.00171 0.00333 0.00019
Au19 -0.00028 0.00010 -0.00017
Au20 0.00044 0.00024 -0.00027
Au21 -0.00002 0.00015 0.00004
Au22 -0.00236 0.01390 0.01508
Au23 0.00007 0.00005 -0.00006
Au24 0.00179 -0.00280 -0.00385
Au25 0.00423 0.02489 -0.00379
Au26 0.00030 -0.00020 0.00066
Au27 0.00117 -0.00047 0.00053
Au28 -0.00017 0.00037 0.00007
Au29 -0.00037 0.00009 0.00022
Au30 0.00037 0.00048 -0.00052
Au31 -0.00013 0.00002 0.00003
Au32 -0.00005 0.00019 -0.00024
Au33 -0.00019 0.00025 -0.00027
Au34 -0.00055 0.00047 0.00035
Au35 0.00397 0.00132 -0.00172
Au36 -0.00039 -0.00124 -0.00165
Hg1 0.01285 0.00294 0.00327
Hg2 -0.00003 0.00051 -0.00029
Hg3 0.00003 -0.00005 0.00033
Tl1 -0.00042 -0.00059 -0.00012
Tl2 0.00032 -0.00008 -0.00034

Au3 moved by -0.00259 -0.01477 0.00006; energy -606824.875713
Na1 -0.00012 0.00025 0.00007
Na2 -0.00021 -0.00020 0.00032
Na3 -0.00500 -0.01754 0.00550
Na4 0.00009 -0.00003 0.00003
Zn1 -0.00011 -0.00087 0.00048
Zn2 -0.00018 -0.00020 0.00023
Zn3 0.00002 0.00025 -0.00034
Zn4 -0.00303 0.00078 0.01425
Zn5 0.00007 -0.00024 0.00008
Zn6 0.00772 0.00150 -0.00188
Zn7 -0.00004 0.00006 -0.00037
Zn8 0.00034 -0.00022 -0.00015
Zn9 0.00129 -0.00469 -0.00749
Zn10 0.00029 0.00011 -0.00039
Zn11 0.00117 -0.00160 -0.00020
Zn12 0.00002 -0.00013 0.00021
Ag1 -0.00058 -0.00014 -0.00007
Ag2 0.00022 0.00082 -0.00047
Ag3 0.00010 -0.00003 0.00001
Au1 -0.00029 0.00021 -0.00030
Au2 0.00795 -0.00239 0.00559
Au3 0.01586 0.07524 0.00256
Au4 -0.01865 -0.00476 -0.01062
Au5 0.00014 0.00031 -0.00081
Au6 -0.00073 0.00052 -0.00096
Au7 0.00012 0.00004 0.00046
Au8 0.00907 0.00037 -0.00323
Au9 -0.00035 0.00047 -0.00041
Au10 0.00000 -0.00028 0.00015
Au11 -0.00118 -0.00094 0.00046
Au12 0.00007 -0.00008 -0.00001
Au13 0.00012 0.00000 -0.00007
Au14 0.00431 -0.00238 0.00394
Au15 -0.00072 0.00046 -0.00039
Au16 0.00005 0.00014 -0.00016
Au17 0.00102 0.00046 0.00041
Au18 0.00177 -0.00301 -0.00027
Au19 -0.00026 -0.00030 0.00040
Au20 -0.00019 0.00011 -0.00015
Au21 0.00027 -0.00046 -0.00036
Au22 0.00226 -0.01332 -0.01395
Au23 0.00013 -0.00048 0.00029
Au24 -0.00144 0.00263 0.00378
Au25 -0.00443 -0.02671 0.00404
Au26 -0.00041 -0.00015 -0.00036
Au27 -0.00087 0.00074 -0.00077
Au28 0.00033 -0.00037 -0.00006
Au29 -0.00034 -0.00054 0.00016
Au30 -0.00006 -0.00001 0.00024
Au31 -0.00028 0.00036 0.00091
Au32 -0.00005 -0.00002 -0.00039
Au33 0.00023 -0.00004 -0.00012
Au34 0.00003 -0.00034 0.00010
Au35 -0.00430 -0.00121 0.00196
Au36 0.00044 0.00152 0.00148
Hg1 -0.01235 -0.00316 -0.00293
Hg2 0.00005 -0.00045 -0.00023
Hg3 -0.00008 -0.00007 -0.00001
Tl1 0.00041 0.00001 -0.00010
Tl2 0.00033 0.00003 -0.00009

Au3 moved by 0.00409 0.00078 0.01441; energy -606824.875575
Na1 -0.00034 0.00033 0.00032
Na2 0.00009 -0.00012 0.00046
Na3 -0.00133 -0.00246 -0.00044
Na4 0.00012 0.00001 0.00012
Zn1 -0.00035 0.00019 0.00002
Zn2 0.00009 -0.00011 0.00075
Zn3 0.00119 0.00031 0.00290
Zn4 -0.01052 -0.01199 0.03412
Zn5 0.00020 -0.00004 0.00034
Zn6 -0.00263 0.00021 -0.00483
Zn7 0.00012 -0.00009 0.00025
Zn8 0.00040 -0.00031 -0.00012
Zn9 -0.00126 0.00706 0.00473
Zn10 0.00031 0.00013 -0.00024
Zn11 -0.00012 0.00025 -0.00039
Zn12 -0.00027 -0.00009 0.00018
Ag1 0.00012 0.00025 0.00048
Ag2 -0.00012 0.00029 -0.00009
Ag3 0.00023 0.00006 0.00018
Au1 -0.00008 0.00017 0.00004
Au2 0.00993 -0.00932 0.00585
Au3 -0.01817 -0.00874 -0.09414
Au4 0.02071 0.01207 0.00853
Au5 0.00039 0.00068 -0.00139
Au6 0.00164 0.00048 0.00526
Au7 0.00025 -0.00062 0.00007
Au8 -0.00672 0.00166 -0.00405
Au9 -0.00189 0.00025 0.00081
Au10 0.00057 -0.00002 -0.00015
Au11 -0.00085 -0.00084 -0.00023
Au12 0.00017 0.00007 -0.00038
Au13 0.00059 0.00023 0.00034
Au14 0.00862 -0.01046 0.00633
Au15 -0.00090 0.00111 -0.00091
Au16 -0.00021 0.00017 0.00035
Au17 -0.00092 -0.00059 -0.00026
Au18 -0.00049 -0.00002 -0.00085
Au19 -0.00051 -0.00038 0.00039
Au20 0.00040 0.00058 0.00028
Au21 0.00019 -0.00015 0.00005
Au22 -0.00239 0.01995 0.01569
Au23 0.00003 -0.00028 0.00043
Au24 -0.00827 -0.00677 0.02615
Au25 -0.00181 -0.00005 -0.00587
Au26 -0.00031 0.00066 -0.00014
Au27 -0.00095 0.00103 -0.00120
Au28 -0.00004 -0.00015 0.00004
Au29 -0.00039 -0.00047 0.00036
Au30 0.00005 0.00013 -0.00023
Au31 -0.00029 0.00055 0.00026
Au32 0.00008 0.00002 -0.00044
Au33 -0.00001 0.00001 0.00024
Au34 -0.00039 0.00014 0.00023
Au35 -0.00133 -0.00041 -0.00017
Au36 0.00008 -0.00183 -0.00117
Hg1 0.01760 0.00836 0.00240
Hg2 -0.00019 -0.00041 -0.00018
Hg3 -0.00014 -0.00024 0.00026
Tl1 -0.00022 -0.00042 -0.00033
Tl2 0.00027 -0.00007 -0.00101

Au3 moved by -0.00409 -0.00078 -0.01441; energy -606824.875591
Na1 0.00006 0.00011 -0.00021
Na2 -0.00055 -0.00009 0.00011
Na3 0.00132 0.00301 0.00100
Na4 0.00003 0.00010 -0.00006
Zn1 0.00009 -0.00061 -0.00013
Zn2 -0.00005 0.00003 -0.00072
Zn3 -0.00124 -0.00053 -0.00260
Zn4 0.01015 0.01142 -0.03240
Zn5 -0.00012 0.00009 -0.00026
Zn6 0.00279 -0.00058 0.00488
Zn7 -0.00007 -0.00009 -0.00026
Zn8 -0.00068 -0.00013 -0.00006
Zn9 0.00116 -0.00738 -0.00552
Zn10 0.00016 0.00011 -0.00032
Zn11 -0.00001 -0.00008 0.00059
Zn12 0.00036 0.00022 -0.00012
Ag1 -0.00038 0.00002 -0.00032
Ag2 0.00009 -0.00042 -0.00002
Ag3 0.00018 0.00005 0.00013
Au1 0.00019 0.00023 0.00003
Au2 -0.00932 0.00847 -0.00558
Au3 0.01853 0.00810 0.09340
Au4 -0.02123 -0.01274 -0.00878
Au5 -0.00035 0.00003 0.00132
Au6 -0.00212 -0.00040 -0.00525
Au7 0.00017 0.00025 0.00004
Au8 0.00659 -0.00135 0.00414
Au9 0.00069 0.00003 -0.00102
Au10 0.00007 -0.00037 0.00045
Au11 0.00080 -0.00003 -0.00013
Au12 -0.00006 0.00010 0.00052
Au13 -0.00003 0.00030 -0.00055
Au14 -0.00939 0.01055 -0.00674
Au15 0.00097 -0.00101 0.00120
Au16 -0.00032 0.00004 -0.00036
Au17 0.00123 0.00044 0.00018
Au18 0.00057 0.00030 0.00078
Au19 -0.00002 0.00019 -0.00016
Au20 -0.00015 -0.00023 -0.00070
Au21 0.00006 -0.00018 -0.00036
Au22 0.00225 -0.01897 -0.01466
Au23 0.00017 -0.00017 -0.00020
Au24 0.00927 0.00710 -0.02813
Au25 0.00196 0.00033 0.00576
Au26 0.00019 -0.00101 0.00044
Au27 0.00125 -0.00076 0.00095
Au28 0.00020 0.00015 -0.00001
Au29 -0.00033 0.00007 0.00004
Au30 0.00026 0.00035 -0.00005
Au31 -0.00011 -0.00017 0.00066
Au32 -0.00018 0.00016 -0.00019
Au33 0.00006 0.00020 -0.00063
Au34 -0.00014 0.00001 0.00022
Au35 0.00105 0.00051 0.00037
Au36 -0.00003 0.00212 0.00099
Hg1 -0.01691 -0.00835 -0.00216
Hg2 0.00022 0.00047 -0.00035
Hg3 0.00010 0.00013 0.00007
Tl1 0.00021 -0.00015 0.00012
Tl2 0.00038 0.00003 0.00059

Au4 moved by 0.01500 -0.00009 0.00013; energy -606824.875676
Na1 0.00007 0.00036 0.00024
Na2 -0.00005 -0.00017 0.00008
Na3 0.00020 0.00048 0.00030
Na4 0.00034 0.00022 0.00015
Zn1 0.00000 -0.00037 0.00035
Zn2 0.00009 -0.00007 0.00019
Zn3 -0.00261 0.00231 -0.00678
Zn4 -0.00021 0.00015 0.00138
Zn5 0.00013 -0.00003 0.00006
Zn6 -0.00236 -0.00090 -0.00014
Zn7 -0.00007 0.00001 -0.00009
Zn8 -0.00029 -0.00157 -0.00031
Zn9 0.03178 -0.01201 -0.01255
Zn10 0.00043 0.00003 -0.00031
Zn11 0.00060 -0.00004 -0.00021
Zn12 -0.00026 -0.00035 -0.00017
Ag1 0.00014 0.00025 0.00028
Ag2 0.00003 -0.00022 -0.00002
Ag3 -0.00136 0.00573 -0.00226
Au1 0.00290 -0.00642 0.00704
Au2 0.00011 -0.00032 -0.00001
Au3 0.02080 0.01559 0.01553
Au4 -0.08498 -0.00373 0.00034
Au5 0.00045 0.00076 0.00142
Au6 0.00004 0.00001 0.00028
Au7 0.01364 -0.00856 -0.00823
Au8 -0.00087 0.00000 -0.00060
Au9 -0.00047 0.00037 0.00012
Au10 0.00100 -0.00014 -0.00117
Au11 -0.00002 -0.00053 -0.00014
Au12 0.00277 0.00173 -0.00153
Au13 -0.00006 0.00080 -0.00033
Au14 -0.00390 0.00475 -0.00152
Au15 0.00024 -0.00022 0.00006
Au16 -0.00106 0.00127 -0.00104
Au17 -0.00040 -0.00021 -0.00022
Au18 0.00014 -0.00023 0.00017
Au19 -0.00019 -0.00022 0.00007
Au20 0.00025 0.00023 -0.00029
Au21 0.00015 -0.00039 -0.00015
Au22 -0.00022 0.00018 0.00043
Au23 0.00023 -0.00009 0.00045
Au24 0.00436 0.00293 -0.00248
Au25 0.00590 -0.01152 0.01253
Au26 0.00026 -0.00008 0.00046
Au27 0.00010 -0.00023 -0.00022
Au28 -0.00074 0.00087 -0.00104
Au29 0.00014 -0.00253 -0.00001
Au30 -0.00226 0.00076 0.00023
Au31 -0.00023 0.00045 0.00065
Au32 -0.00006 0.00016 -0.00041
Au33 -0.00451 -0.00393 -0.00299
Au34 -0.00039 -0.00012 0.00023
Au35 -0.00195 0.00243 -0.00775
Au36 0.00014 0.00016 -0.00018
Hg1 -0.00205 0.00024 -0.00043
Hg2 0.00012 -0.00011 -0.00008
Hg3 0.00002 -0.00025 0.00066
Tl1 0.02370 0.01267 0.01016
Tl2 0.00033 -0.00031 -0.00016

Au4 moved by -0.01500 0.00009 -0.00013; energy -606824.875652
Na1 -0.00036 0.00009 -0.00014
Na2 -0.00041 -0.00004 0.00050
Na3 -0.00020 0.00010 0.00022
Na4 -0.00019 -0.00012 -0.00010
Zn1 -0.00026 -0.00005 -0.00050
Zn2 -0.00005 -0.00001 -0.00017
Zn3 0.00248 -0.00253 0.00712
Zn4 0.00057 0.00010 -0.00164
Zn5 -0.00006 0.00009 0.00002
Zn6 0.00244 0.00060 0.00028
Zn7 0.00013 -0.00021 0.00006
Zn8 0.00003 0.00113 0.00013
Zn9 -0.02980 0.01115 0.01118
Zn10 0.00004 0.00022 -0.00025
Zn11 -0.00071 0.00021 0.00043
Zn12 0.00036 0.00047 0.00022
Ag1 -0.00041 0.00002 -0.00012
Ag2 -0.00006 0.00010 -0.00009
Ag3 0.00184 -0.00566 0.00260
Au1 -0.00291 0.00710 -0.00728
Au2 0.00005 -0.00008 0.00000
Au3 -0.02005 -0.01517 -0.01488
Au4 0.08437 0.00402 -0.00051
Au5 -0.00041 -0.00006 -0.00149
Au6 -0.00056 0.00006 -0.00038
Au7 -0.01406 0.00874 0.00887
Au8 0.00084 0.00025 0.00055
Au9 -0.00070 -0.00009 -0.00036
Au10 -0.00035 -0.00025 0.00146
Au11 -0.00002 -0.00034 -0.00023
Au12 -0.00269 -0.00160 0.00173
Au13 0.00063 -0.00026 0.00013
Au14 0.00358 -0.00526 0.00146
Au15 -0.00017 0.00032 0.00022
Au16 0.00053 -0.00105 0.00104
Au17 0.00071 0.00008 0.00013
Au18 -0.00006 0.00052 -0.00024
Au19 -0.00035 0.00002 0.00016
Au20 -0.00001 0.00013 -0.00015
Au21 0.00009 0.00006 -0.00016
Au22 0.00030 -0.00022 -0.00016
Au23 -0.00003 -0.00035 -0.00021
Au24 -0.00396 -0.00294 0.00230
Au25 -0.00556 0.01115 -0.01213
Au26 -0.00037 -0.00027 -0.00015
Au27 0.00019 0.00051 -0.00002
Au28 0.00089 -0.00087 0.00106
Au29 -0.00085 0.00210 0.00040
Au30 0.00260 -0.00027 -0.00049
Au31 -0.00018 -0.00005 0.00025
Au32 -0.00004 0.00002 -0.00021
Au33 0.00447 0.00427 0.00274
Au34 -0.00013 0.00026 0.00021
Au35 0.00173 -0.00236 0.00804
Au36 -0.00009 0.00014 0.00001
Hg1 0.00209 -0.00051 0.00060
Hg2 -0.00009 0.00020 -0.00045
Hg3 -0.00006 0.00014 -0.00032
Tl1 -0.02508 -0.01401 -0.01100
Tl2 0.00031 0.00026 -0.00026

Au4 moved by 0.00259 0.01477 -0.00006; energy -606824.875695
Na1 -0.00027 0.00037 -0.00005
Na2 -0.00020 -0.00015 0.00037
Na3 0.00028 0.00064 0.00030
Na4 0.00023 0.00030 0.00026
Zn1 -0.00002 -0.00015 -0.00022
Zn2 0.00001 0.00038 -0.00004
Zn3 0.00237 -0.00116 -0.01151
Zn4 0.00002 -0.00020 0.00038
Zn5 -0.00007 0.00016 0.00023
Zn6 -0.00120 0.00399 0.00664
Zn7 0.00004 0.00009 -0.00010
Zn8 -0.00134 0.00129 0.00026
Zn9 -0.00744 -0.00205 0.00164
Zn10 0.00023 0.00038 -0.00023
Zn11 -0.00053 0.00026 0.00001
Zn12 -0.00024 -0.00001 0.00022
Ag1 -0.00001 0.00003 -0.00025
Ag2 -0.00012 0.00037 -0.00020
Ag3 0.00634 0.02173 -0.00737
Au1 -0.00667 0.00195 -0.00469
Au2 0.00027 -0.00050 0.00023
Au3 0.01886 0.00450 0.01101
Au4 -0.01879 -0.07719 -0.00242
Au5 0.00030 -0.00006 0.00030
Au6 -0.00028 0.00029 0.00045
Au7 -0.00639 -0.00028 0.00238
Au8 -0.00010 -0.00020 -0.00060
Au9 -0.00010 0.00015 0.00001
Au10 0.00004 -0.00076 0.00038
Au11 -0.00011 -0.00038 -0.00028
Au12 0.00185 0.00068 -0.00053
Au13 0.00064 0.00031 0.00039
Au14 0.00436 0.03114 -0.00541
Au15 -0.00025 0.00033 0.00012
Au16 0.00067 -0.00030 0.00067
Au17 -0.00002 0.00004 -0.00027
Au18 -0.00043 -0.00073 0.00038
Au19 -0.00047 0.00009 0.00026
Au20 0.00018 -0.00003 -0.00064
Au21 -0.00006 0.00015 -0.00004
Au22 0.00006 0.00012 -0.00006
Au23 -0.00019 -0.00144 -0.00145
Au24 0.00416 0.00127 -0.00202
Au25 -0.00848 0.00358 -0.00723
Au26 -0.00001 -0.00001 -0.00008
Au27 -0.00021 0.00020 -0.00006
Au28 0.00091 -0.00043 0.00064
Au29 -0.00237 0.00282 0.00036
Au30 -0.00030 -0.00002 -0.00035
Au31 0.00015 0.00008 0.00040
Au32 -0.00017 0.00022 -0.00059
Au33 -0.00253 0.01214 0.01710
Au34 -0.00028 0.00004 0.00049
Au35 0.00168 -0.00423 -0.00521
Au36 0.00000 0.00038 -0.00020
Hg1 -0.00053 -0.00056 -0.00041
Hg2 0.00001 -0.00098 0.00055
Hg3 -0.00002 0.00010 0.00046
Tl1 0.01612 0.00146 0.00589
Tl2 0.00041 -0.00019 -0.00026

Au4 moved by -0.00259 -0.01477 0.00006; energy -606824.875718
Na1 -0.00002 0.00007 0.00016
Na2 -0.00027 -0.00005 0.00020
Na3 -0.00028 -0.00006 0.00023
Na4 -0.00008 -0.00020 -0.00021
Zn1 -0.00024 -0.00028 0.00007
Zn2 0.00004 -0.00046 0.00005
Zn3 -0.00237 0.00086 0.01159
Zn4 0.00034 0.00044 -0.00065
Zn5 0.00014 -0.00010 -0.00015
Zn6 0.00121 -0.00412 -0.00620
Zn7 0.00002 -0.00029 0.00008
Zn8 0.00103 -0.00174 -0.00044
Zn9 0.00726 0.00220 -0.00216
Zn10 0.00023 -0.00013 -0.00033
Zn11 0.00041 -0.00008 0.00019
Zn12 0.00033 0.00013 -0.00018
Ag1 -0.00025 0.00024 0.00040
Ag2 0.00010 -0.00049 0.00010
Ag3 -0.00638 -0.02321 0.00827
Au1 0.00661 -0.00151 0.00461
Au2 -0.00012 0.00009 -0.00024
Au3 -0.01844 -0.00483 -0.01080
Au4 0.01897 0.07682 0.00299
Au5 -0.00026 0.00078 -0.00035
Au6 -0.00024 -0.00023 -0.00055
Au7 0.00672 -0.00015 -0.00226
Au8 0.00003 0.00046 0.00057
Au9 -0.00108 0.00013 -0.00026
Au10 0.00061 0.00038 -0.00004
Au11 0.00008 -0.00049 -0.00009
Au12 -0.00174 -0.00051 0.00069
Au13 -0.00007 0.00023 -0.00060
Au14 -0.00428 -0.02939 0.00493
Au15 0.00033 -0.00021 0.00016
Au16 -0.00120 0.00053 -0.00067
Au17 0.00036 -0.00018 0.00016
Au18 0.00051 0.00107 -0.00044
Au19 -0.00006 -0.00029 -0.00002
Au20 0.00006 0.00039 0.00017
Au21 0.00030 -0.00048 -0.00027
Au22 -0.00001 -0.00017 0.00033
Au23 0.00039 0.00100 0.00169
Au24 -0.00376 -0.00136 0.00186
Au25 0.00885 -0.00357 0.00735
Au26 -0.00011 -0.00034 0.00038
Au27 0.00050 0.00009 -0.00019
Au28 -0.00075 0.00042 -0.00062
Au29 0.00169 -0.00326 0.00002
Au30 0.00065 0.00049 0.00007
Au31 -0.00056 0.00032 0.00050
Au32 0.00007 -0.00005 -0.00002
Au33 0.00273 -0.01249 -0.01834
Au34 -0.00026 0.00007 -0.00004
Au35 -0.00194 0.00443 0.00535
Au36 0.00005 -0.00009 0.00003
Hg1 0.00057 0.00029 0.00058
Hg2 0.00004 0.00101 -0.00107
Hg3 -0.00003 -0.00022 -0.00012
Tl1 -0.01663 -0.00203 -0.00628
Tl2 0.00024 0.00015 -0.00015

Au4 moved by 0.00409 0.00078 0.01441; energy -606824.875644
Na1 0.00002 0.00032 0.00023
Na2 -0.00045 -0.00001 0.00058
Na3 0.00012 0.00039 0.00024
Na4 0.00025 0.00031 0.00030
Zn1 -0.00016 -0.00027 0.00045
Zn2 -0.00003 0.00018 0.00036
Zn3 -0.00743 -0.00944 0.02547
Zn4 0.00133 0.00076 0.00262
Zn5 0.00007 0.00001 0.00010
Zn6 -0.00105 0.00634 0.00401
Zn7 -0.00019 -0.00026 0.00015
Zn8 -0.00019 -0.00022 -0.00047
Zn9 -0.00330 0.00058 -0.00493
Zn10 0.00024 -0.00003 0.00002
Zn11 0.00064 -0.00009 -0.00010
Zn12 0.00002 0.00008 0.00011
Ag1 0.00007 -0.00011 0.00018
Ag2 -0.00004 -0.00033 0.00011
Ag3 -0.00227 -0.00393 -0.00286
Au1 0.00755 -0.00667 0.00425
Au2 0.00013 -0.00017 0.00009
Au3 0.02105 0.01208 0.00882
Au4 -0.02221 -0.00815 -0.08488
Au5 0.00205 0.00072 0.00403
Au6 0.00003 0.00038 -0.00130
Au7 -0.00517 0.00125 -0.00346
Au8 0.00009 -0.00039 -0.00022
Au9 -0.00027 0.00043 -0.00009
Au10 -0.00096 -0.00009 0.00089
Au11 0.00009 -0.00054 -0.00074
Au12 -0.00099 -0.00035 0.00050
Au13 -0.00007 0.00110 -0.00040
Au14 -0.00242 -0.00214 -0.00566
Au15 -0.00001 0.00002 0.00020
Au16 -0.00155 0.00124 -0.00104
Au17 -0.00009 -0.00035 -0.00003
Au18 0.00005 0.00006 0.00019
Au19 -0.00021 -0.00008 0.00011
Au20 0.00006 0.00053 -0.00048
Au21 0.00001 -0.00005 -0.00005
Au22 0.00005 -0.00012 0.00041
Au23 0.00023 -0.00217 -0.00109
Au24 -0.00100 -0.00062 -0.00060
Au25 0.01176 -0.01242 0.00869
Au26 0.00037 -0.00027 0.00062
Au27 0.00006 0.00025 0.00025
Au28 -0.00106 0.00109 -0.00101
Au29 -0.00051 -0.00035 -0.00075
Au30 -0.00041 -0.00006 -0.00037
Au31 -0.00001 0.00037 0.00095
Au32 -0.00025 -0.00006 -0.00013
Au33 -0.00191 0.01896 0.01586
Au34 -0.00058 -0.00018 0.00043
Au35 -0.00975 -0.00520 0.02882
Au36 -0.00005 0.00006 0.00028
Hg1 -0.00089 -0.00035 -0.00073
Hg2 -0.00002 0.00024 -0.00032
Hg3 -0.00039 -0.00007 -0.00105
Tl1 0.01916 0.00816 0.00267
Tl2 0.00039 -0.00033 -0.00020

Au4 moved by -0.00409 -0.00078 -0.01441; energy -606824.875632
Na1 -0.00031 0.00013 -0.00012
Na2 -0.00002 -0.00019 0.00000
Na3 -0.00012 0.00019 0.00028
Na4 -0.00011 -0.00021 -0.00025
Zn1 -0.00010 -0.00015 -0.00061
Zn2 0.00008 -0.00027 -0.00037
Zn3 0.00797 0.00989 -0.02675
Zn4 -0.00094 -0.00051 -0.00283
Zn5 0.00001 0.00005 -0.00002
Zn6 0.00105 -0.00637 -0.00373
Zn7 0.00024 0.00006 -0.00017
Zn8 -0.00007 -0.00023 0.00029
Zn9 0.00303 -0.00049 0.00445
Zn10 0.00022 0.00028 -0.00058
Zn11 -0.00076 0.00025 0.00031
Zn12 0.00007 0.00004 -0.00007
Ag1 -0.00033 0.00038 -0.00002
Ag2 0.00002 0.00020 -0.00022
Ag3 0.00266 0.00407 0.00311
Au1 -0.00781 0.00743 -0.00441
Au2 0.00003 -0.00023 -0.00010
Au3 -0.02032 -0.01191 -0.00869
Au4 0.02213 0.00858 0.08517
Au5 -0.00206 -0.00001 -0.00420
Au6 -0.00055 -0.00031 0.00122
Au7 0.00560 -0.00164 0.00346
Au8 -0.00017 0.00065 0.00018
Au9 -0.00090 -0.00014 -0.00013
Au10 0.00162 -0.00030 -0.00059
Au11 -0.00012 -0.00032 0.00037
Au12 0.00111 0.00052 -0.00037
Au13 0.00064 -0.00057 0.00019
Au14 0.00215 0.00155 0.00564
Au15 0.00008 0.00008 0.00008
Au16 0.00103 -0.00102 0.00105
Au17 0.00042 0.00020 -0.00007
Au18 0.00003 0.00022 -0.00026
Au19 -0.00032 -0.00013 0.00013
Au20 0.00018 -0.00017 0.00004
Au21 0.00024 -0.00028 -0.00026
Au22 0.00000 0.00007 -0.00014
Au23 -0.00002 0.00175 0.00134
Au24 0.00135 0.00054 0.00048
Au25 -0.01107 0.01189 -0.00839
Au26 -0.00048 -0.00008 -0.00032
Au27 0.00023 0.00003 -0.00049
Au28 0.00121 -0.00108 0.00103
Au29 -0.00020 -0.00005 0.00114
Au30 0.00075 0.00054 0.00008
Au31 -0.00040 0.00003 -0.00004
Au32 0.00015 0.00023 -0.00050
Au33 0.00214 -0.01979 -0.01706
Au34 0.00005 0.00031 0.00002
Au35 0.00882 0.00494 -0.02680
Au36 0.00011 0.00024 -0.00044
Hg1 0.00092 0.00008 0.00091
Hg2 0.00006 -0.00017 -0.00021
Hg3 0.00034 -0.00005 0.00137
Tl1 -0.01983 -0.00902 -0.00288
Tl2 0.00026 0.00028 -0.00021

Au5 moved by 0.01500 -0.00009 0.00013; energy -606824.875868
Na1 0.00574 -0.00163 -0.00279
Na2 0.00024 -0.00011 0.00049
Na3 0.00004 0.00029 0.00030
Na4 -0.00007 0.00292 -0.00080
Zn1 -0.00373 0.00219 -0.00073
Zn2 0.01733 -0.01410 -0.00905
Zn3 0.01261 0.00759 0.01046
Zn4 -0.00350 0.00088 -0.00393
Zn5 0.00034 0.00016 0.00004
Zn6 0.00016 -0.00020 0.00024
Zn7 0.00007 -0.00052 0.00020
Zn8 -0.00021 -0.00013 0.00013
Zn9 0.00003 0.00007 -0.00017
Zn10 0.00028 0.00019 -0.00019
Zn11 0.00007 0.00012 -0.00001
Zn12 0.00037 -0.00001 -0.00005
Ag1 -0.00027 -0.00029 0.00026
Ag2 -0.00008 -0.00020 -0.00023
Ag3 0.00036 0.00009 0.00046
Au1 -0.00252 -0.00070 0.00012
Au2 0.00073 -0.00049 -0.00151
Au3 -0.00006 -0.00032 0.00025
Au4 0.00067 0.00018 0.00209
Au5 -0.05677 0.00599 0.00029
Au6 0.01233 0.00895 -0.00864
Au7 0.00025 -0.00002 0.00021
Au8 -0.00030 0.00025 -0.00009
Au9 0.00592 -0.00878 0.00736
Au10 0.00284 -0.00005 0.00064
Au11 -0.00009 -0.00083 -0.00021
Au12 0.00048 -0.00001 0.00059
Au13 0.00039 -0.00004 -0.00026
Au14 0.00043 -0.00023 0.00001
Au15 0.00012 0.00006 0.00010
Au16 0.00040 -0.00188 -0.00029
Au17 -0.00053 0.00115 -0.00137
Au18 0.00000 -0.00001 -0.00007
Au19 -0.00035 0.00002 -0.00003
Au20 0.00040 0.00097 0.00012
Au21 -0.00026 0.00030 -0.00059
Au22 -0.00026 0.00038 -0.00018
Au23 0.00053 -0.00195 -0.00024
Au24 -0.00055 -0.00079 -0.00064
Au25 0.00037 0.00036 0.00012
Au26 -0.00004 -0.00005 -0.00020
Au27 -0.00354 -0.00029 -0.00033
Au28 -0.00051 -0.00013 -0.00007
Au29 -0.00090 0.00106 -0.00117
Au30 0.00129 0.00072 -0.00071
Au31 -0.00405 -0.00019 0.00066
Au32 -0.00028 -0.00024 -0.00017
Au33 0.00364 -0.00701 0.00761
Au34 -0.00033 -0.00024 0.00042
Au35 0.00049 0.00056 0.00231
Au36 0.00019 -0.00018 -0.00008
Hg1 -0.00004 -0.00054 0.00068
Hg2 -0.00012 -0.00020 -0.00012
Hg3 0.01095 0.00619 0.00050
Tl1 -0.00104 0.00085 -0.00124
Tl2 0.00036 -0.00009 -0.00049

Au5 moved by -0.01500 0.00009 -0.00013; energy -606824.875890
Na1 -0.00634 0.00218 0.00305
Na2 -0.00071 -0.00010 0.00008
Na3 -0.00005 0.00029 0.00023
Na4 0.00025 -0.00282 0.00086
Zn1 0.00344 -0.00268 0.00061
Zn2 -0.01627 0.01313 0.00848
Zn3 -0.01188 -0.00730 -0.00945
Zn4 0.00381 -0.00062 0.00371
Zn5 -0.00027 -0.00011 0.00004
Zn6 -0.00010 -0.00013 -0.00015
Zn7 -0.00002 0.00032 -0.00022
Zn8 -0.00006 -0.00031 -0.00030
Zn9 -0.00019 0.00000 -0.00035
Zn10 0.00019 0.00006 -0.00037
Zn11 -0.00019 0.00006 0.00022
Zn12 -0.00027 0.00012 0.00010
Ag1 0.00001 0.00055 -0.00011
Ag2 0.00005 0.00007 0.00011
Ag3 0.00005 0.00004 -0.00015
Au1 0.00268 0.00104 -0.00014
Au2 -0.00056 0.00008 0.00147
Au3 -0.00021 -0.00006 -0.00047
Au4 -0.00017 -0.00027 -0.00198
Au5 0.05552 -0.00503 0.00033
Au6 -0.01231 -0.00848 0.00812
Au7 0.00017 -0.00035 -0.00011
Au8 0.00021 0.00002 0.00007
Au9 -0.00736 0.00948 -0.00803
Au10 -0.00210 -0.00034 -0.00030
Au11 0.00005 -0.00003 -0.00015
Au12 -0.00037 0.00019 -0.00045
Au13 0.00018 0.00058 0.00006
Au14 -0.00066 -0.00021 -0.00006
Au15 -0.00005 0.00005 0.00018
Au16 -0.00093 0.00209 0.00029
Au17 0.00086 -0.00129 0.00126
Au18 0.00008 0.00031 -0.00002
Au19 -0.00018 -0.00022 0.00027
Au20 -0.00014 -0.00059 -0.00054
Au21 0.00051 -0.00063 0.00027
Au22 0.00031 -0.00042 0.00043
Au23 -0.00034 0.00152 0.00047
Au24 0.00091 0.00072 0.00047
Au25 -0.00026 -0.00028 -0.00022
Au26 -0.00008 -0.00031 0.00051
Au27 0.00386 0.00059 0.00009
Au28 0.00068 0.00014 0.00009
Au29 0.00019 -0.00147 0.00156
Au30 -0.00101 -0.00027 0.00045
Au31 0.00366 0.00059 0.00021
Au32 0.00017 0.00041 -0.00045
Au33 -0.00343 0.00691 -0.00766
Au34 -0.00019 0.00038 0.00003
Au35 -0.00080 -0.00048 -0.00209
Au36 -0.00014 0.00047 -0.00009
Hg1 0.00007 0.00027 -0.00049
Hg2 0.00015 0.00027 -0.00040
Hg3 -0.01180 -0.00674 -0.00042
Tl1 0.00106 -0.00141 0.00100
Tl2 0.00029 0.00005 0.00008

Au5 moved by 0.00259 0.01477 -0.00006; energy -606824.875792
Na1 -0.00110 -0.00026 0.00054
Na2 -0.00025 -0.00001 0.00028
Na3 0.00002 0.00033 0.00027
Na4 0.00327 0.00963 -0.00316
Zn1 0.00230 0.02172 -0.00426
Zn2 -0.01080 0.00293 0.00418
Zn3 0.01023 0.00129 0.00710
Zn4 0.00020 -0.00385 -0.00301
Zn5 0.00014 0.00014 0.00017
Zn6 0.00010 0.00002 -0.00006
Zn7 0.00005 0.00024 -0.00012
Zn8 -0.00011 -0.00086 -0.00056
Zn9 0.00008 0.00010 -0.00035
Zn10 0.00018 0.00009 -0.00022
Zn11 -0.00003 0.00006 0.00013
Zn12 -0.00026 0.00007 0.00004
Ag1 -0.00007 -0.00026 0.00032
Ag2 -0.00008 -0.00071 -0.00092
Ag3 0.00045 -0.00009 0.00023
Au1 -0.00565 0.01353 0.01979
Au2 0.00013 -0.00072 -0.00011
Au3 -0.00018 -0.00017 0.00031
Au4 0.00071 -0.00051 0.00067
Au5 -0.00469 -0.06683 -0.01300
Au6 0.00991 0.00329 -0.00634
Au7 0.00030 -0.00028 -0.00014
Au8 0.00008 0.00032 0.00006
Au9 -0.00995 0.00339 -0.00665
Au10 0.00050 -0.00048 0.00017
Au11 -0.00028 -0.00045 -0.00016
Au12 -0.00010 0.00021 0.00053
Au13 0.00032 0.00062 -0.00008
Au14 -0.00010 -0.00013 -0.00017
Au15 0.00010 0.00003 -0.00023
Au16 -0.00226 0.00302 0.00017
Au17 0.00138 -0.00046 0.00073
Au18 0.00000 0.00048 -0.00004
Au19 -0.00047 0.00025 0.00036
Au20 0.00098 0.00105 0.00002
Au21 0.00054 -0.00036 0.00065
Au22 0.00019 0.00142 -0.00137
Au23 -0.00098 0.00279 0.00018
Au24 -0.00046 -0.00044 -0.00013
Au25 0.00038 0.00035 -0.00030
Au26 0.00007 0.00018 0.00022
Au27 -0.00069 -0.00052 -0.00062
Au28 -0.00034 0.00028 -0.00018
Au29 0.00066 -0.00051 0.00107
Au30 0.00058 0.00059 -0.00043
Au31 0.00015 0.00881 0.00692
Au32 -0.00012 -0.00001 -0.00031
Au33 -0.00274 0.00171 -0.00327
Au34 -0.00049 -0.00023 0.00052
Au35 0.00030 -0.00027 0.00094
Au36 -0.00030 -0.00123 0.00026
Hg1 -0.00002 -0.00018 0.00052
Hg2 0.00006 0.00054 -0.00039
Hg3 0.00776 0.00143 0.00091
Tl1 0.00060 -0.00111 -0.00145
Tl2 -0.00023 0.00004 -0.00018

Au5 moved by -0.00259 -0.01477 0.00006; energy -606824.875814
Na1 0.00082 0.00070 -0.00043
Na2 -0.00022 -0.00020 0.00029
Na3 -0.00003 0.00025 0.00026
Na4 -0.00331 -0.01008 0.00342
Zn1 -0.00238 -0.02046 0.00381
Zn2 0.01114 -0.00299 -0.00427
Zn3 -0.00988 -0.00148 -0.00647
Zn4 0.00016 0.00407 0.00282
Zn5 -0.00007 -0.00008 -0.00009
Zn6 -0.00004 -0.00036 0.00015
Zn7 0.00000 -0.00042 0.00010
Zn8 -0.00016 0.00041 0.00040
Zn9 -0.00025 -0.00003 -0.00018
Zn10 0.00030 0.00016 -0.00034
Zn11 -0.00010 0.00012 0.00007
Zn12 0.00035 0.00006 0.00000
Ag1 -0.00019 0.00054 -0.00016
Ag2 0.00005 0.00059 0.00081
Ag3 -0.00004 0.00021 0.00008
Au1 0.00555 -0.01254 -0.01873
Au2 0.00002 0.00031 0.00010
Au3 -0.00008 -0.00022 -0.00053
Au4 -0.00021 0.00040 -0.00057
Au5 0.00439 0.06636 0.01290
Au6 -0.01010 -0.00317 0.00603
Au7 0.00011 -0.00008 0.00024
Au8 -0.00016 -0.00005 -0.00010
Au9 0.00848 -0.00306 0.00616
Au10 0.00015 0.00010 0.00016
Au11 0.00024 -0.00042 -0.00020
Au12 0.00021 -0.00004 -0.00039
Au13 0.00025 -0.00009 -0.00013
Au14 -0.00011 -0.00031 0.00012
Au15 -0.00003 0.00009 0.00050
Au16 0.00169 -0.00278 -0.00017
Au17 -0.00105 0.00032 -0.00083
Au18 0.00008 -0.00019 -0.00004
Au19 -0.00005 -0.00044 -0.00012
Au20 -0.00070 -0.00064 -0.00044
Au21 -0.00030 0.00002 -0.00097
Au22 -0.00013 -0.00145 0.00159
Au23 0.00120 -0.00326 0.00006
Au24 0.00084 0.00037 -0.00004
Au25 -0.00027 -0.00029 0.00021
Au26 -0.00018 -0.00054 0.00009
Au27 0.00098 0.00080 0.00037
Au28 0.00051 -0.00028 0.00020
Au29 -0.00137 0.00009 -0.00068
Au30 -0.00028 -0.00013 0.00015
Au31 -0.00058 -0.00904 -0.00664
Au32 0.00001 0.00019 -0.00031
Au33 0.00291 -0.00156 0.00300
Au34 -0.00004 0.00036 -0.00005
Au35 -0.00061 0.00037 -0.00072
Au36 0.00033 0.00147 -0.00041
Hg1 0.00005 -0.00009 -0.00033
Hg2 -0.00003 -0.00047 -0.00013
Hg3 -0.00813 -0.00158 -0.00066
Tl1 -0.00061 0.00055 0.00127
Tl2 0.00088 -0.00008 -0.00024

Au5 moved by 0.00409 0.00078 0.01441; energy -606824.875757
Na1 -0.00105 0.00052 -0.00043
Na2 0.00004 -0.00022 0.00044
Na3 0.00005 0.00030 0.00036
Na4 -0.00079 -0.00178 -0.00039
Zn1 -0.00149 -0.00117 -0.00378
Zn2 -0.00529 0.00243 -0.00297
Zn3 0.01321 0.00627 0.00593
Zn4 -0.00385 -0.00207 0.02602
Zn5 -0.00001 0.00002 0.00023
Zn6 -0.00006 -0.00013 0.00051
Zn7 -0.00009 -0.00046 0.00023
Zn8 -0.00019 -0.00085 -0.00051
Zn9 -0.00008 0.00007 -0.00014
Zn10 0.00040 0.00010 -0.00024
Zn11 -0.00021 0.00005 0.00025
Zn12 0.00044 -0.00004 -0.00016
Ag1 -0.00009 0.00014 0.00001
Ag2 -0.00001 -0.00099 -0.00052
Ag3 -0.00004 0.00037 0.00017
Au1 -0.00515 0.01836 0.01657
Au2 -0.00077 0.00025 0.00060
Au3 0.00031 0.00045 -0.00150
Au4 0.00177 0.00008 0.00439
Au5 -0.01451 -0.01523 -0.07091
Au6 -0.00397 -0.00216 -0.00087
Au7 0.00062 -0.00012 -0.00004
Au8 0.00027 -0.00015 -0.00017
Au9 0.01138 -0.01117 0.00785
Au10 0.00079 -0.00035 0.00012
Au11 -0.00024 -0.00049 -0.00047
Au12 0.00030 0.00019 -0.00004
Au13 0.00032 0.00030 -0.00012
Au14 0.00021 -0.00055 0.00014
Au15 0.00014 -0.00003 0.00024
Au16 -0.00045 -0.00002 -0.00097
Au17 -0.00125 0.00134 -0.00113
Au18 0.00010 0.00027 0.00037
Au19 -0.00023 0.00007 -0.00016
Au20 -0.00004 0.00041 -0.00041
Au21 -0.00062 0.00101 -0.00056
Au22 -0.00033 -0.00095 0.00110
Au23 -0.00007 -0.00056 -0.00038
Au24 -0.00035 -0.00036 -0.00047
Au25 0.00014 -0.00013 0.00016
Au26 0.00006 -0.00014 0.00011
Au27 -0.00103 -0.00051 -0.00049
Au28 -0.00039 -0.00019 -0.00007
Au29 -0.00139 0.00098 -0.00071
Au30 0.00041 0.00053 0.00013
Au31 0.00089 0.01206 0.00646
Au32 -0.00002 -0.00029 -0.00006
Au33 0.00522 -0.00696 0.00429
Au34 -0.00014 0.00033 -0.00003
Au35 0.00173 0.00102 0.00438
Au36 -0.00024 0.00035 0.00003
Hg1 0.00012 -0.00012 -0.00006
Hg2 -0.00030 -0.00021 -0.00030
Hg3 0.00975 0.00455 0.00008
Tl1 -0.00471 -0.00457 0.00814
Tl2 0.00078 0.00015 -0.00024

Au5 moved by -0.00409 -0.00078 -0.01441; energy -606824.875743
Na1 0.00077 -0.00007 0.00052
Na2 -0.00050 0.00001 0.00013
Na3 -0.00006 0.00028 0.00017
Na4 0.00094 0.00189 0.00042
Zn1 0.00122 0.00064 0.00365
Zn2 0.00528 -0.00244 0.00309
Zn3 -0.01247 -0.00609 -0.00524
Zn4 0.00459 0.00252 -0.02826
Zn5 0.00009 0.00004 -0.00014
Zn6 0.00013 -0.00020 -0.00044
Zn7 0.00015 0.00028 -0.00025
Zn8 -0.00008 0.00042 0.00033
Zn9 -0.00007 -0.00001 -0.00038
Zn10 0.00007 0.00016 -0.00032
Zn11 0.00009 0.00013 -0.00004
Zn12 -0.00035 0.00016 0.00021
Ag1 -0.00017 0.00012 0.00015
Ag2 -0.00002 0.00086 0.00040
Ag3 0.00044 -0.00025 0.00014
Au1 0.00502 -0.01687 -0.01564
Au2 0.00094 -0.00066 -0.00063
Au3 -0.00060 -0.00085 0.00130
Au4 -0.00123 -0.00018 -0.00419
Au5 0.01449 0.01503 0.07166
Au6 0.00337 0.00218 0.00086
Au7 -0.00020 -0.00026 0.00016
Au8 -0.00035 0.00042 0.00014
Au9 -0.01320 0.01207 -0.00852
Au10 -0.00015 -0.00003 0.00020
Au11 0.00021 -0.00038 0.00011
Au12 -0.00017 -0.00002 0.00015
Au13 0.00024 0.00024 -0.00008
Au14 -0.00042 0.00011 -0.00020
Au15 -0.00007 0.00014 0.00005
Au16 -0.00007 0.00023 0.00096
Au17 0.00158 -0.00150 0.00104
Au18 -0.00002 0.00002 -0.00044
Au19 -0.00029 -0.00028 0.00040
Au20 0.00029 -0.00005 -0.00001
Au21 0.00087 -0.00134 0.00024
Au22 0.00039 0.00092 -0.00087
Au23 0.00026 0.00012 0.00062
Au24 0.00072 0.00029 0.00031
Au25 -0.00003 0.00022 -0.00027
Au26 -0.00017 -0.00021 0.00020
Au27 0.00132 0.00080 0.00023
Au28 0.00055 0.00019 0.00009
Au29 0.00069 -0.00140 0.00110
Au30 -0.00011 -0.00006 -0.00041
Au31 -0.00131 -0.01232 -0.00591
Au32 -0.00009 0.00046 -0.00056
Au33 -0.00481 0.00678 -0.00441
Au34 -0.00037 -0.00019 0.00049
Au35 -0.00209 -0.00095 -0.00425
Au36 0.00030 -0.00006 -0.00020
Hg1 -0.00010 -0.00015 0.00024
Hg2 0.00032 0.00028 -0.00021
Hg3 -0.01012 -0.00481 0.00023
Tl1 0.00448 0.00383 -0.00794
Tl2 -0.00014 -0.00019 -0.00018

Au6 moved by 0.01500 -0.00009 0.00013; energy -606824.875818
Na1 0.00018 0.00030 0.00025
Na2 0.00483 -0.00197 -0.00216
Na3 0.00002 0.00024 0.00028
Na4 0.00021 0.00000 0.00003
Zn1 0.01534 -0.01274 -0.00886
Zn2 -0.00335 0.00268 -0.00075
Zn3 -0.00353 0.00058 -0.00281
Zn4 0.01517 0.00970 0.01177
Zn5 0.00017 0.00018 0.00004
Zn6 0.00035 -0.00013 0.00020
Zn7 0.00078 -0.00013 -0.00024
Zn8 -0.00014 -0.00039 -0.00009
Zn9 -0.00002 0.00002 -0.00011
Zn10 0.00049 0.00018 -0.00044
Zn11 -0.00002 0.00026 0.00027
Zn12 -0.00005 -0.00021 0.00014
Ag1 -0.00121 0.00363 -0.00154
Ag2 -0.00001 -0.00011 0.00008
Ag3 0.00039 0.00004 0.00011
Au1 0.00064 0.00015 -0.00155
Au2 -0.00267 -0.00161 0.00018
Au3 0.00001 0.00027 0.00183
Au4 0.00056 -0.00012 0.00027
Au5 0.01206 0.00807 -0.00756
Au6 -0.06009 0.00043 -0.00337
Au7 0.00040 -0.00025 -0.00033
Au8 0.00002 0.00033 0.00006
Au9 0.00210 0.00017 0.00039
Au10 0.00408 -0.00573 0.00460
Au11 0.00046 -0.00065 0.00079
Au12 -0.00004 -0.00023 -0.00018
Au13 0.00017 -0.00013 -0.00028
Au14 0.00007 0.00000 0.00029
Au15 -0.00053 0.00008 0.00020
Au16 -0.00280 0.00020 0.00017
Au17 0.00112 0.00023 -0.00008
Au18 -0.00076 0.00135 -0.00133
Au19 -0.00081 -0.00018 0.00031
Au20 -0.00360 -0.00022 0.00037
Au21 0.00018 -0.00033 -0.00010
Au22 0.00512 -0.00955 0.01027
Au23 0.00039 -0.00045 0.00017
Au24 0.00075 0.00035 0.00104
Au25 0.00044 0.00000 0.00003
Au26 -0.00010 -0.00055 0.00016
Au27 0.00067 -0.00194 -0.00071
Au28 0.00017 -0.00030 -0.00005
Au29 -0.00031 -0.00024 0.00024
Au30 -0.00053 0.00156 -0.00149
Au31 0.00002 0.00124 0.00101
Au32 0.00016 0.00017 -0.00044
Au33 -0.00013 0.00048 -0.00049
Au34 -0.00087 0.00059 -0.00014
Au35 -0.00112 -0.00068 -0.00063
Au36 0.00041 -0.00131 -0.00047
Hg1 -0.00031 0.00089 -0.00266
Hg2 -0.00006 -0.00015 -0.00051
Hg3 -0.00056 -0.00028 -0.00052
Tl1 -0.00027 -0.00068 0.00066
Tl2 0.01594 0.00690 0.00370

Au6 moved by -0.01500 0.00009 -0.00013; energy -606824.875873
Na1 -0.00046 0.00014 -0.00014
Na2 -0.00503 0.00166 0.00261
Na3 -0.00003 0.00034 0.00024
Na4 -0.00007 0.00010 0.00003
Zn1 -0.01656 0.01318 0.00931
Zn2 0.00342 -0.00273 0.00075
Zn3 0.00355 -0.00079 0.00315
Zn4 -0.01568 -0.01009 -0.01279
Zn5 -0.00010 -0.00013 0.00004
Zn6 -0.00030 -0.00021 -0.00012
Zn7 -0.00074 -0.00005 0.00022
Zn8 -0.00013 -0.00006 -0.00009
Zn9 -0.00015 0.00003 -0.00042
Zn10 -0.00002 0.00007 -0.00012
Zn11 -0.00011 -0.00010 -0.00007
Zn12 0.00014 0.00032 -0.00009
Ag1 0.00090 -0.00335 0.00169
Ag2 -0.00002 -0.00002 -0.00019
Ag3 0.00002 0.00008 0.00020
Au1 -0.00054 0.00027 0.00165
Au2 0.00277 0.00125 -0.00010
Au3 -0.00028 -0.00065 -0.00204
Au4 -0.00005 0.00002 -0.00015
Au5 -0.01257 -0.00773 0.00791
Au6 0.06120 -0.00069 0.00300
Au7 0.00002 -0.00013 0.00042
Au8 -0.00011 -0.00007 -0.00008
Au9 -0.00340 0.00012 -0.00064
Au10 -0.00330 0.00508 -0.00401
Au11 -0.00049 -0.00021 -0.00115
Au12 0.00015 0.00040 0.00031
Au13 0.00039 0.00066 0.00007
Au14 -0.00030 -0.00044 -0.00034
Au15 0.00058 0.00001 0.00007
Au16 0.00222 -0.00001 -0.00019
Au17 -0.00077 -0.00036 -0.00002
Au18 0.00085 -0.00105 0.00125
Au19 0.00028 -0.00002 -0.00007
Au20 0.00381 0.00055 -0.00078
Au21 0.00007 -0.00001 -0.00021
Au22 -0.00528 0.00989 -0.01042
Au23 -0.00020 0.00001 0.00006
Au24 -0.00037 -0.00040 -0.00118
Au25 -0.00033 0.00008 -0.00011
Au26 -0.00001 0.00020 0.00015
Au27 -0.00038 0.00221 0.00046
Au28 -0.00003 0.00030 0.00007
Au29 -0.00040 -0.00018 0.00016
Au30 0.00082 -0.00109 0.00122
Au31 -0.00044 -0.00087 -0.00012
Au32 -0.00027 0.00000 -0.00018
Au33 0.00017 -0.00027 0.00011
Au34 0.00035 -0.00046 0.00059
Au35 0.00083 0.00078 0.00087
Au36 -0.00036 0.00160 0.00030
Hg1 0.00032 -0.00116 0.00282
Hg2 0.00008 0.00022 0.00000
Hg3 0.00053 0.00017 0.00085
Tl1 0.00027 0.00010 -0.00089
Tl2 -0.01446 -0.00650 -0.00382

Au6 moved by 0.00259 0.01477 -0.00006; energy -606824.875798
Na1 -0.00026 0.00037 0.00003
Na2 -0.00106 -0.00063 0.00067
Na3 -0.00015 0.00038 0.00000
Na4 0.00021 0.00012 0.00001
Zn1 -0.01176 0.00292 0.00480
Zn2 0.00203 0.02019 -0.00464
Zn3 -0.00009 -0.00392 -0.00305
Zn4 0.01331 0.00265 0.00864
Zn5 0.00010 0.00003 0.00019
Zn6 0.00001 -0.00013 -0.00026
Zn7 -0.00033 0.00021 -0.00017
Zn8 -0.00009 -0.00025 -0.00010
Zn9 -0.00005 0.00020 -0.00036
Zn10 0.00030 0.00023 -0.00021
Zn11 0.00009 -0.00019 -0.00037
Zn12 0.00002 0.00029 0.00000
Ag1 0.00340 0.01058 -0.00397
Ag2 -0.00014 0.00043 -0.00006
Ag3 0.00025 -0.00015 -0.00032
Au1 0.00009 -0.00023 -0.00019
Au2 -0.00595 0.01247 0.01849
Au3 0.00007 -0.00064 0.00064
Au4 0.00028 0.00021 0.00045
Au5 0.01066 0.00342 -0.00605
Au6 -0.01015 -0.06529 -0.01381
Au7 0.00018 -0.00012 0.00013
Au8 0.00007 0.00002 0.00006
Au9 -0.00035 -0.00037 -0.00013
Au10 -0.00591 0.00123 -0.00359
Au11 -0.00007 -0.00014 0.00064
Au12 -0.00031 0.00009 -0.00004
Au13 0.00070 0.00028 0.00002
Au14 -0.00005 -0.00013 0.00017
Au15 -0.00031 0.00041 -0.00004
Au16 -0.00029 -0.00017 -0.00026
Au17 0.00080 0.00020 0.00007
Au18 0.00104 -0.00027 0.00076
Au19 -0.00037 -0.00022 0.00001
Au20 0.00048 0.00918 0.00919
Au21 0.00009 -0.00013 -0.00025
Au22 -0.00744 0.00364 -0.00682
Au23 -0.00021 -0.00154 0.00066
Au24 0.00040 -0.00028 0.00009
Au25 0.00020 0.00025 -0.00035
Au26 -0.00026 0.00006 0.00015
Au27 -0.00158 0.00280 0.00007
Au28 -0.00035 -0.00084 0.00000
Au29 -0.00037 0.00013 0.00026
Au30 0.00130 -0.00016 0.00045
Au31 0.00063 0.00111 0.00072
Au32 -0.00012 0.00041 -0.00033
Au33 0.00030 0.00141 -0.00168
Au34 0.00017 -0.00007 0.00088
Au35 -0.00093 -0.00039 -0.00009
Au36 -0.00112 0.00333 0.00028
Hg1 0.00197 -0.00218 -0.00386
Hg2 -0.00011 -0.00057 -0.00122
Hg3 -0.00072 -0.00022 -0.00011
Tl1 -0.00010 -0.00042 0.00038
Tl2 0.01185 0.00041 0.00344

Au6 moved by -0.00259 -0.01477 0.00006; energy -606824.875803
Na1 -0.00003 0.00008 0.00007
Na2 0.00060 0.00042 -0.00010
Na3 0.00014 0.00020 0.00053
Na4 -0.00007 -0.00002 0.00004
Zn1 0.01119 -0.00335 -0.00482
Zn2 -0.00216 -0.02198 0.00500
Zn3 0.00006 0.00373 0.00335
Zn4 -0.01344 -0.00245 -0.00925
Zn5 -0.00003 0.00003 -0.00010
Zn6 0.00005 -0.00020 0.00036
Zn7 0.00038 -0.00040 0.00015
Zn8 -0.00018 -0.00020 -0.00008
Zn9 -0.00012 -0.00015 -0.00016
Zn10 0.00017 0.00001 -0.00035
Zn11 -0.00021 0.00035 0.00057
Zn12 0.00006 -0.00018 0.00006
Ag1 -0.00342 -0.00954 0.00382
Ag2 0.00011 -0.00055 -0.00005
Ag3 0.00017 0.00027 0.00063
Au1 0.00003 0.00065 0.00026
Au2 0.00635 -0.01349 -0.01950
Au3 -0.00033 0.00026 -0.00083
Au4 0.00023 -0.00030 -0.00033
Au5 -0.01097 -0.00275 0.00619
Au6 0.01018 0.06647 0.01413
Au7 0.00023 -0.00026 -0.00003
Au8 -0.00015 0.00024 -0.00009
Au9 -0.00083 0.00066 -0.00011
Au10 0.00674 -0.00166 0.00408
Au11 0.00003 -0.00073 -0.00101
Au12 0.00042 0.00008 0.00018
Au13 -0.00012 0.00027 -0.00023
Au14 -0.00018 -0.00030 -0.00021
Au15 0.00035 -0.00031 0.00033
Au16 -0.00026 0.00039 0.00025
Au17 -0.00046 -0.00034 -0.00017
Au18 -0.00097 0.00057 -0.00086
Au19 -0.00015 0.00001 0.00023
Au20 -0.00022 -0.00828 -0.00900
Au21 0.00016 -0.00019 -0.00008
Au22 0.00725 -0.00360 0.00687
Au23 0.00041 0.00114 -0.00044
Au24 -0.00001 0.00021 -0.00024
Au25 -0.00011 -0.00018 0.00025
Au26 0.00016 -0.00041 0.00016
Au27 0.00190 -0.00254 -0.00031
Au28 0.00050 0.00081 0.00003
Au29 -0.00034 -0.00054 0.00012
Au30 -0.00099 0.00062 -0.00072
Au31 -0.00108 -0.00077 0.00017
Au32 0.00001 -0.00024 -0.00030
Au33 -0.00026 -0.00123 0.00135
Au34 -0.00069 0.00021 -0.00043
Au35 0.00062 0.00048 0.00032
Au36 0.00114 -0.00299 -0.00045
Hg1 -0.00192 0.00187 0.00397
Hg2 0.00014 0.00063 0.00069
Hg3 0.00067 0.00010 0.00044
Tl1 0.00010 -0.00016 -0.00060
Tl2 -0.01086 -0.00045 -0.00374

Au6 moved by 0.00409 0.00078 0.01441; energy -606824.875753
Na1 0.00004 0.00018 0.00018
Na2 -0.00089 0.00008 -0.00015
Na3 0.00002 0.00010 0.00056
Na4 0.00015 0.00002 0.00008
Zn1 -0.00603 0.00273 -0.00267
Zn2 -0.00139 -0.00190 -0.00321
Zn3 -0.00331 -0.00281 0.02569
Zn4 0.01624 0.00849 0.00702
Zn5 0.00018 0.00000 0.00003
Zn6 0.00022 -0.00011 0.00038
Zn7 0.00076 -0.00029 -0.00033
Zn8 -0.00010 -0.00011 0.00003
Zn9 -0.00021 0.00008 0.00007
Zn10 0.00024 0.00020 -0.00001
Zn11 -0.00003 -0.00053 -0.00025
Zn12 -0.00022 -0.00015 0.00025
Ag1 -0.00161 -0.00187 -0.00218
Ag2 -0.00001 -0.00034 0.00011
Ag3 0.00029 -0.00031 0.00004
Au1 -0.00102 0.00072 0.00079
Au2 -0.00514 0.01727 0.01447
Au3 0.00174 0.00047 0.00509
Au4 0.00067 0.00037 -0.00125
Au5 -0.00421 -0.00198 -0.00077
Au6 -0.01908 -0.01648 -0.06905
Au7 0.00017 -0.00039 0.00021
Au8 0.00045 -0.00010 0.00025
Au9 0.00025 -0.00016 -0.00020
Au10 0.00842 -0.00775 0.00469
Au11 0.00072 -0.00014 -0.00130
Au12 -0.00017 0.00005 -0.00014
Au13 0.00008 0.00009 0.00004
Au14 0.00000 -0.00029 0.00008
Au15 -0.00013 -0.00025 0.00003
Au16 -0.00056 -0.00022 -0.00030
Au17 -0.00002 -0.00011 0.00036
Au18 -0.00146 0.00140 -0.00111
Au19 -0.00038 -0.00042 0.00034
Au20 0.00134 0.01133 0.00562
Au21 0.00022 0.00018 -0.00017
Au22 0.00870 -0.01011 0.00770
Au23 -0.00003 0.00008 0.00031
Au24 0.00175 0.00083 0.00275
Au25 0.00026 -0.00023 0.00008
Au26 -0.00007 -0.00014 0.00011
Au27 -0.00009 0.00015 -0.00103
Au28 0.00020 0.00019 0.00013
Au29 -0.00032 -0.00018 0.00054
Au30 -0.00114 0.00161 -0.00128
Au31 -0.00015 0.00048 0.00030
Au32 -0.00001 0.00017 -0.00030
Au33 -0.00030 -0.00133 0.00081
Au34 -0.00094 0.00124 -0.00023
Au35 -0.00092 -0.00039 -0.00045
Au36 0.00002 -0.00010 -0.00072
Hg1 -0.00583 -0.00342 0.00866
Hg2 -0.00018 -0.00098 -0.00070
Hg3 0.00021 0.00010 -0.00009
Tl1 0.00001 -0.00043 -0.00024
Tl2 0.01261 0.00539 0.00034

Au6 moved by -0.00409 -0.00078 -0.01441; energy -606824.875763
Na1 -0.00031 0.00027 -0.00006
Na2 0.00041 -0.00029 0.00073
Na3 -0.00002 0.00048 -0.00004
Na4 -0.00001 0.00009 -0.00002
Zn1 0.00578 -0.00321 0.00243
Zn2 0.00143 0.00190 0.00320
Zn3 0.00298 0.00237 -0.02342
Zn4 -0.01679 -0.00876 -0.00765
Zn5 -0.00010 0.00005 0.00005
Zn6 -0.00017 -0.00022 -0.00030
Zn7 -0.00070 0.00010 0.00031
Zn8 -0.00017 -0.00035 -0.00021
Zn9 0.00004 -0.00003 -0.00057
Zn10 0.00024 0.00004 -0.00055
Zn11 -0.00009 0.00069 0.00046
Zn12 0.00031 0.00026 -0.00020
Ag1 0.00135 0.00215 0.00238
Ag2 -0.00002 0.00022 -0.00022
Ag3 0.00012 0.00043 0.00027
Au1 0.00112 -0.00031 -0.00071
Au2 0.00554 -0.01872 -0.01523
Au3 -0.00206 -0.00087 -0.00539
Au4 -0.00016 -0.00046 0.00134
Au5 0.00428 0.00272 0.00062
Au6 0.01902 0.01720 0.06864
Au7 0.00025 0.00001 -0.00012
Au8 -0.00053 0.00038 -0.00030
Au9 -0.00144 0.00044 -0.00003
Au10 -0.00738 0.00697 -0.00412
Au11 -0.00076 -0.00073 0.00095
Au12 0.00027 0.00011 0.00028
Au13 0.00049 0.00045 -0.00025
Au14 -0.00023 -0.00016 -0.00012
Au15 0.00018 0.00035 0.00025
Au16 0.00000 0.00043 0.00030
Au17 0.00035 -0.00004 -0.00045
Au18 0.00154 -0.00110 0.00103
Au19 -0.00014 0.00021 -0.00010
Au20 -0.00108 -0.01040 -0.00574
Au21 0.00002 -0.00052 -0.00015
Au22 -0.00914 0.01062 -0.00782
Au23 0.00022 -0.00051 -0.00007
Au24 -0.00133 -0.00087 -0.00281
Au25 -0.00017 0.00030 -0.00016
Au26 -0.00004 -0.00022 0.00019
Au27 0.00037 0.00014 0.00079
Au28 -0.00005 -0.00019 -0.00012
Au29 -0.00039 -0.00023 -0.00016
Au30 0.00143 -0.00114 0.00099
Au31 -0.00027 -0.00009 0.00060
Au32 -0.00010 0.00001 -0.00032
Au33 0.00033 0.00151 -0.00117
Au34 0.00041 -0.00110 0.00067
Au35 0.00062 0.00048 0.00069
Au36 0.00004 0.00038 0.00055
Hg1 0.00613 0.00333 -0.00896
Hg2 0.00022 0.00104 0.00018
Hg3 -0.00025 -0.00021 0.00041
Tl1 -0.00001 -0.00015 0.00001
Tl2 -0.01161 -0.00525 -0.00077

Au7 moved by 0.01500 -0.00009 0.00013; energy -606824.875736
Na1 -0.00011 0.00029 0.00028
Na2 -0.00128 0.00068 -0.00443
Na3 0.00032 0.00000 0.00026
Na4 0.00011 0.00000 0.00005
Zn1 0.00007 -0.00022 0.00026
Zn2 0.00010 -0.00008 0.00007
Zn3 0.00036 -0.00012 -0.00014
Zn4 0.00079 0.00025 -0.00007
Zn5 0.00014 -0.00025 0.00016
Zn6 0.02747 0.01238 0.01188
Zn7 0.00005 0.00027 0.00023
Zn8 -0.00317 0.00599 -0.00251
Zn9 -0.00088 0.00008 -0.00052
Zn10 0.00047 -0.00014 -0.00013
Zn11 0.00043 0.00038 0.00018
Zn12 0.00025 0.00007 -0.00003
Ag1 -0.00021 -0.00001 0.00023
Ag2 -0.00004 -0.00004 0.00000
Ag3 0.00018 -0.00078 -0.00001
Au1 -0.00302 0.00167 -0.00549
Au2 0.00220 0.00124 -0.00172
Au3 -0.00064 -0.00001 0.00009
Au4 0.01452 -0.00944 -0.00928
Au5 0.00005 0.00044 0.00038
Au6 -0.00007 -0.00003 -0.00013
Au7 -0.07187 -0.00337 -0.00324
Au8 0.01593 0.00988 0.00802
Au9 -0.00017 0.00050 0.00184
Au10 0.00052 -0.00033 0.00022
Au11 0.00490 -0.00884 0.00867
Au12 -0.00167 0.00354 -0.00294
Au13 0.00029 0.00000 -0.00017
Au14 0.00411 0.00238 -0.00254
Au15 0.00022 0.00009 -0.00003
Au16 -0.00038 0.00045 0.00035
Au17 -0.00364 0.00162 0.00254
Au18 0.00035 0.00083 -0.00010
Au19 -0.00094 0.00088 -0.00095
Au20 0.00026 0.00005 -0.00007
Au21 0.00056 -0.00188 -0.00018
Au22 -0.00257 -0.00023 0.00024
Au23 -0.00040 0.00020 -0.00032
Au24 0.00017 0.00006 0.00017
Au25 0.00016 0.00014 0.00018
Au26 0.00017 -0.00008 0.00007
Au27 0.00006 0.00008 -0.00033
Au28 0.00010 -0.00016 0.00001
Au29 -0.00038 -0.00019 0.00030
Au30 -0.00048 0.00029 -0.00001
Au31 -0.00086 0.00115 -0.00073
Au32 -0.00020 -0.00002 -0.00042
Au33 -0.00055 0.00007 -0.00019
Au34 0.00011 -0.00071 0.00009
Au35 0.00516 -0.01112 0.01119
Au36 0.00025 -0.00017 -0.00016
Hg1 0.01557 -0.00782 -0.01171
Hg2 0.00008 -0.00011 -0.00018
Hg3 0.00006 -0.00023 0.00059
Tl1 -0.00333 0.00020 0.00043
Tl2 0.00038 0.00025 -0.00021

Au7 moved by -0.01500 0.00009 -0.00013; energy -606824.875787
Na1 -0.00017 0.00015 -0.00017
Na2 0.00088 -0.00088 0.00497
Na3 -0.00033 0.00059 0.00027
Na4 0.00004 0.00010 0.00000
Zn1 -0.00033 -0.00021 -0.00041
Zn2 -0.00005 0.00001 -0.00005
Zn3 -0.00038 -0.00011 0.00049
Zn4 -0.00040 0.00000 -0.00019
Zn5 -0.00006 0.00030 -0.00007
Zn6 -0.02565 -0.01186 -0.01087
Zn7 0.00001 -0.00047 -0.00025
Zn8 0.00282 -0.00647 0.00234
Zn9 0.00071 -0.00004 -0.00004
Zn10 0.00000 0.00039 -0.00043
Zn11 -0.00056 -0.00022 0.00003
Zn12 -0.00016 0.00005 0.00007
Ag1 -0.00005 0.00028 -0.00007
Ag2 0.00001 -0.00008 -0.00012
Ag3 0.00023 0.00089 0.00032
Au1 0.00304 -0.00125 0.00562
Au2 -0.00207 -0.00167 0.00174
Au3 0.00040 -0.00037 -0.00029
Au4 -0.01318 0.00876 0.00889
Au5 -0.00002 0.00026 -0.00044
Au6 -0.00045 0.00009 0.00005
Au7 0.07185 0.00298 0.00289
Au8 -0.01719 -0.01029 -0.00860
Au9 -0.00102 -0.00022 -0.00206
Au10 0.00013 -0.00006 0.00010
Au11 -0.00518 0.00839 -0.00945
Au12 0.00184 -0.00345 0.00313
Au13 0.00028 0.00054 -0.00002
Au14 -0.00431 -0.00277 0.00243
Au15 -0.00016 0.00002 0.00030
Au16 -0.00015 -0.00023 -0.00035
Au17 0.00396 -0.00182 -0.00270
Au18 -0.00026 -0.00051 0.00002
Au19 0.00040 -0.00107 0.00118
Au20 -0.00001 0.00030 -0.00035
Au21 -0.00030 0.00156 -0.00013
Au22 0.00264 0.00016 -0.00001
Au23 0.00059 -0.00063 0.00055
Au24 0.00021 -0.00012 -0.00032
Au25 -0.00004 -0.00006 -0.00027
Au26 -0.00028 -0.00027 0.00024
Au27 0.00023 0.00020 0.00008
Au28 0.00006 0.00016 0.00001
Au29 -0.00034 -0.00023 0.00009
Au30 0.00077 0.00017 -0.00027
Au31 0.00045 -0.00075 0.00163
Au32 0.00009 0.00020 -0.00020
Au33 0.00059 0.00014 -0.00020
Au34 -0.00062 0.00085 0.00035
Au35 -0.00520 0.01073 -0.01049
Au36 -0.00019 0.00045 -0.00001
Hg1 -0.01655 0.00815 0.01252
Hg2 -0.00005 0.00017 -0.00034
Hg3 -0.00011 0.00012 -0.00025
Tl1 0.00334 -0.00076 -0.00065
Tl2 0.00027 -0.00030 -0.00020

Au7 moved by 0.00259 0.01477 -0.00006; energy -606824.875720
Na1 -0.00006 0.00018 0.00013
Na2 0.00050 -0.00088 -0.00418
Na3 -0.00021 0.00030 0.00023
Na4 0.00009 -0.00008 -0.00028
Zn1 -0.00005 -0.00009 -0.00004
Zn2 0.00008 0.00009 -0.00002
Zn3 0.00005 -0.00007 0.00004
Zn4 0.00000 0.00023 -0.00017
Zn5 0.00005 -0.00077 0.00047
Zn6 0.01647 0.00111 0.00655
Zn7 0.00010 0.00015 -0.00007
Zn8 0.00671 0.03249 -0.01206
Zn9 -0.00023 -0.00016 -0.00043
Zn10 0.00037 0.00061 -0.00043
Zn11 0.00017 0.00097 0.00022
Zn12 0.00004 -0.00007 -0.00024
Ag1 -0.00052 0.00002 0.00002
Ag2 0.00034 -0.00001 -0.00008
Ag3 -0.00057 0.00159 0.00035
Au1 0.00107 -0.00475 -0.00496
Au2 0.00159 0.00020 -0.00109
Au3 -0.00036 -0.00035 -0.00047
Au4 -0.00581 -0.00017 0.00232
Au5 0.00019 0.00024 0.00008
Au6 -0.00028 0.00011 -0.00026
Au7 -0.01589 -0.07650 0.00018
Au8 0.01242 0.00090 0.00475
Au9 0.00010 -0.00011 0.00077
Au10 0.00032 -0.00005 0.00029
Au11 -0.00880 0.00150 -0.00621
Au12 0.00482 0.01621 -0.00695
Au13 0.00045 -0.00085 -0.00179
Au14 0.00345 0.00116 -0.00187
Au15 0.00004 -0.00006 0.00040
Au16 -0.00005 0.00004 0.00016
Au17 -0.00037 0.01313 0.01553
Au18 0.00093 0.00101 -0.00010
Au19 0.00058 -0.00063 0.00052
Au20 0.00003 0.00028 -0.00026
Au21 -0.00140 0.00324 0.00004
Au22 -0.00042 -0.00031 -0.00030
Au23 0.00057 -0.00047 0.00061
Au24 0.00027 -0.00041 -0.00018
Au25 -0.00002 0.00010 -0.00030
Au26 -0.00017 0.00003 0.00010
Au27 0.00028 0.00037 -0.00042
Au28 -0.00014 0.00007 0.00010
Au29 -0.00038 0.00014 0.00013
Au30 -0.00007 0.00003 -0.00042
Au31 0.00057 -0.00048 0.00134
Au32 -0.00007 0.00057 -0.00039
Au33 -0.00023 -0.00007 -0.00044
Au34 -0.00066 -0.00239 0.00057
Au35 -0.00769 0.00202 -0.00602
Au36 -0.00019 0.00040 -0.00026
Hg1 -0.00854 -0.00054 0.00285
Hg2 0.00021 -0.00002 -0.00018
Hg3 0.00007 -0.00005 0.00011
Tl1 -0.00013 0.01085 0.01208
Tl2 0.00037 0.00004 -0.00007

Au7 moved by -0.00259 -0.01477 0.00006; energy -606824.875721
Na1 -0.00022 0.00027 -0.00002
Na2 -0.00095 0.00072 0.00474
Na3 0.00021 0.00027 0.00030
Na4 0.00006 0.00018 0.00033
Zn1 -0.00022 -0.00034 -0.00012
Zn2 -0.00004 -0.00017 0.00004
Zn3 -0.00008 -0.00016 0.00033
Zn4 0.00037 0.00003 -0.00009
Zn5 0.00002 0.00083 -0.00037
Zn6 -0.01585 -0.00146 -0.00620
Zn7 -0.00005 -0.00033 0.00006
Zn8 -0.00651 -0.03058 0.01097
Zn9 0.00005 0.00022 -0.00011
Zn10 0.00010 -0.00036 -0.00014
Zn11 -0.00031 -0.00082 -0.00001
Zn12 0.00004 0.00019 0.00029
Ag1 0.00026 0.00026 0.00014
Ag2 -0.00036 -0.00011 -0.00003
Ag3 0.00100 -0.00149 -0.00004
Au1 -0.00100 0.00507 0.00515
Au2 -0.00144 -0.00059 0.00108
Au3 0.00009 -0.00003 0.00026
Au4 0.00641 0.00012 -0.00222
Au5 -0.00015 0.00047 -0.00013
Au6 -0.00024 -0.00003 0.00016
Au7 0.01606 0.07490 -0.00027
Au8 -0.01298 -0.00060 -0.00495
Au9 -0.00128 0.00038 -0.00101
Au10 0.00032 -0.00033 0.00004
Au11 0.00854 -0.00232 0.00567
Au12 -0.00510 -0.01754 0.00767
Au13 0.00013 0.00137 0.00157
Au14 -0.00366 -0.00161 0.00181
Au15 0.00003 0.00018 -0.00013
Au16 -0.00048 0.00018 -0.00017
Au17 0.00072 -0.01249 -0.01479
Au18 -0.00082 -0.00067 0.00003
Au19 -0.00112 0.00044 -0.00029
Au20 0.00022 0.00007 -0.00016
Au21 0.00160 -0.00351 -0.00035
Au22 0.00047 0.00026 0.00056
Au23 -0.00037 0.00003 -0.00037
Au24 0.00011 0.00035 0.00003
Au25 0.00014 -0.00003 0.00021
Au26 0.00006 -0.00038 0.00021
Au27 0.00001 -0.00009 0.00019
Au28 0.00029 -0.00006 -0.00009
Au29 -0.00033 -0.00056 0.00026
Au30 0.00039 0.00044 0.00015
Au31 -0.00097 0.00087 -0.00043
Au32 -0.00003 -0.00040 -0.00024
Au33 0.00025 0.00028 0.00006
Au34 0.00013 0.00250 -0.00013
Au35 0.00767 -0.00201 0.00646
Au36 0.00025 -0.00011 0.00009
Hg1 0.00845 0.00024 -0.00266
Hg2 -0.00018 0.00008 -0.00034
Hg3 -0.00012 -0.00006 0.00022
Tl1 0.00014 -0.01184 -0.01283
Tl2 0.00028 -0.00009 -0.00034

Au7 moved by 0.00409 0.00078 0.01441; energy -606824.875765
Na1 -0.00002 0.00031 0.00039
Na2 -0.00556 -0.00378 0.01747
Na3 0.00017 0.00020 0.00038
Na4 0.00014 -0.00023 -0.00008
Zn1 -0.00007 0.00028 -0.00052
Zn2 0.00017 0.00014 -0.00007
Zn3 0.00007 -0.00002 0.00068
Zn4 0.00090 0.00005 0.00007
Zn5 0.00000 -0.00040 0.00032
Zn6 0.02023 0.00760 0.00437
Zn7 0.00002 0.00014 0.00020
Zn8 -0.00339 -0.00752 -0.00235
Zn9 0.00014 -0.00025 -0.00056
Zn10 0.00026 -0.00014 0.00010
Zn11 -0.00010 0.00008 0.00032
Zn12 0.00011 0.00000 -0.00008
Ag1 -0.00042 0.00013 -0.00020
Ag2 -0.00006 -0.00014 0.00013
Ag3 0.00033 -0.00015 -0.00021
Au1 -0.00580 -0.00245 0.02009
Au2 -0.00025 -0.00007 0.00005
Au3 -0.00063 -0.00048 0.00006
Au4 -0.00460 0.00124 -0.00350
Au5 0.00018 0.00015 -0.00006
Au6 -0.00057 0.00016 0.00018
Au7 -0.02223 -0.00500 -0.06751
Au8 0.01244 0.00607 0.00250
Au9 0.00165 0.00076 0.00355
Au10 0.00010 -0.00050 0.00055
Au11 0.00973 -0.00913 0.00668
Au12 -0.00233 -0.00105 -0.00260
Au13 0.00058 -0.00130 -0.00125
Au14 -0.00153 -0.00070 -0.00035
Au15 0.00002 -0.00023 -0.00012
Au16 -0.00005 -0.00002 0.00065
Au17 -0.00020 0.01060 0.00930
Au18 0.00043 0.00045 -0.00021
Au19 -0.00151 0.00112 -0.00093
Au20 0.00036 0.00002 -0.00023
Au21 -0.00015 -0.00015 -0.00065
Au22 -0.00044 -0.00044 -0.00067
Au23 -0.00039 0.00017 -0.00027
Au24 0.00039 -0.00003 0.00001
Au25 -0.00027 0.00031 -0.00002
Au26 0.00001 -0.00016 0.00039
Au27 -0.00009 -0.00003 0.00015
Au28 0.00011 -0.00001 -0.00011
Au29 -0.00043 -0.00016 -0.00001
Au30 0.00009 0.00021 0.00012
Au31 -0.00121 0.00099 -0.00063
Au32 -0.00005 -0.00001 -0.00039
Au33 0.00005 -0.00035 -0.00016
Au34 0.00002 0.00036 0.00016
Au35 0.00730 -0.00891 0.00853
Au36 -0.00009 -0.00005 0.00010
Hg1 -0.00332 -0.00069 -0.00268
Hg2 0.00000 0.00008 -0.00005
Hg3 -0.00015 -0.00015 0.00081
Tl1 -0.00022 0.01283 0.00827
Tl2 0.00011 0.00024 -0.00008

Au7 moved by -0.00409 -0.00078 -0.01441; energy -606824.875765
Na1 -0.00027 0.00014 -0.00028
Na2 0.00483 0.00339 -0.01617
Na3 -0.00018 0.00038 0.00014
Na4 0.00000 0.00032 0.00013
Zn1 -0.00019 -0.00071 0.00036
Zn2 -0.00012 -0.00021 0.00009
Zn3 -0.00010 -0.00020 -0.00031
Zn4 -0.00051 0.00020 -0.00033
Zn5 0.00007 0.00045 -0.00022
Zn6 -0.01926 -0.00757 -0.00415
Zn7 0.00004 -0.00032 -0.00020
Zn8 0.00317 0.00714 0.00226
Zn9 -0.00030 0.00030 0.00002
Zn10 0.00021 0.00039 -0.00066
Zn11 -0.00003 0.00009 -0.00010
Zn12 -0.00002 0.00013 0.00013
Ag1 0.00017 0.00013 0.00036
Ag2 0.00004 0.00001 -0.00024
Ag3 0.00009 0.00027 0.00052
Au1 0.00634 0.00312 -0.02138
Au2 0.00042 -0.00033 -0.00007
Au3 0.00037 0.00010 -0.00027
Au4 0.00509 -0.00132 0.00371
Au5 -0.00015 0.00055 -0.00002
Au6 0.00005 -0.00010 -0.00027
Au7 0.02202 0.00415 0.06789
Au8 -0.01308 -0.00604 -0.00256
Au9 -0.00281 -0.00048 -0.00374
Au10 0.00054 0.00013 -0.00022
Au11 -0.01026 0.00875 -0.00741
Au12 0.00245 0.00129 0.00268
Au13 -0.00001 0.00184 0.00104
Au14 0.00126 0.00024 0.00033
Au15 0.00005 0.00036 0.00040
Au16 -0.00048 0.00024 -0.00066
Au17 0.00053 -0.01012 -0.00902
Au18 -0.00034 -0.00014 0.00013
Au19 0.00097 -0.00132 0.00118
Au20 -0.00012 0.00033 -0.00020
Au21 0.00039 -0.00019 0.00033
Au22 0.00049 0.00039 0.00093
Au23 0.00059 -0.00060 0.00051
Au24 -0.00002 -0.00004 -0.00017
Au25 0.00037 -0.00023 -0.00006
Au26 -0.00012 -0.00020 -0.00008
Au27 0.00039 0.00031 -0.00039
Au28 0.00004 0.00001 0.00013
Au29 -0.00029 -0.00025 0.00039
Au30 0.00022 0.00025 -0.00040
Au31 0.00081 -0.00060 0.00152
Au32 -0.00005 0.00018 -0.00023
Au33 -0.00003 0.00057 -0.00022
Au34 -0.00054 -0.00021 0.00028
Au35 -0.00712 0.00848 -0.00792
Au36 0.00015 0.00034 -0.00027
Hg1 0.00335 0.00040 0.00281
Hg2 0.00003 -0.00002 -0.00047
Hg3 0.00010 0.00005 -0.00048
Tl1 0.00024 -0.01392 -0.00876
Tl2 0.00054 -0.00028 -0.00032

Au8 moved by 0.01500 -0.00009 0.00013; energy -606824.875699
Na1 -0.00112 0.00076 -0.00376
Na2 -0.00018 -0.00008 0.00054
Na3 0.00000 0.00014 0.00022
Na4 0.00025 0.00000 -0.00005
Zn1 0.00001 -0.00024 -0.00005
Zn2 0.00028 -0.00002 0.00016
Zn3 0.00046 0.00024 0.00013
Zn4 0.00068 0.00016 -0.00039
Zn5 0.00021 -0.00020 0.00020
Zn6 -0.00077 -0.00010 -0.00038
Zn7 0.00027 -0.00003 -0.00004
Zn8 0.00039 0.00012 0.00002
Zn9 0.02841 0.01372 0.01359
Zn10 0.00037 -0.00021 -0.00015
Zn11 -0.00279 0.00523 -0.00186
Zn12 0.00004 0.00034 0.00002
Ag1 -0.00022 0.00023 0.00012
Ag2 0.00005 -0.00022 0.00011
Ag3 0.00001 0.00011 -0.00015
Au1 0.00245 0.00127 -0.00166
Au2 -0.00352 0.00167 -0.00653
Au3 0.01964 -0.01260 -0.01182
Au4 -0.00063 0.00003 0.00042
Au5 -0.00025 0.00052 0.00035
Au6 -0.00020 0.00013 0.00045
Au7 0.01737 0.01022 0.00836
Au8 -0.08128 -0.00153 -0.00059
Au9 -0.00036 -0.00006 -0.00013
Au10 0.00075 0.00011 0.00167
Au11 -0.00190 0.00419 -0.00363
Au12 0.00412 -0.00777 0.00789
Au13 0.00040 0.00046 -0.00018
Au14 0.00004 -0.00009 0.00008
Au15 0.00020 -0.00029 0.00029
Au16 -0.00024 0.00005 -0.00034
Au17 -0.00014 0.00011 0.00012
Au18 0.00019 0.00002 -0.00005
Au19 -0.00037 -0.00016 0.00008
Au20 -0.00064 0.00119 -0.00143
Au21 0.00028 -0.00075 -0.00041
Au22 -0.00031 -0.00028 0.00000
Au23 0.00022 -0.00034 0.00014
Au24 0.00528 -0.01065 0.01065
Au25 0.00397 0.00283 -0.00247
Au26 0.00002 -0.00043 0.00026
Au27 -0.00002 0.00048 0.00010
Au28 0.00027 0.00017 -0.00021
Au29 -0.00014 0.00049 0.00004
Au30 -0.00315 0.00133 0.00223
Au31 -0.00003 0.00003 0.00062
Au32 -0.00073 0.00114 -0.00124
Au33 -0.00170 -0.00066 -0.00051
Au34 0.00036 -0.00075 -0.00007
Au35 0.00009 0.00008 0.00030
Au36 -0.00040 0.00052 -0.00065
Hg1 -0.00390 0.00045 0.00097
Hg2 0.00004 -0.00017 -0.00018
Hg3 -0.00004 0.00006 0.00036
Tl1 0.01750 -0.01070 -0.01171
Tl2 0.00044 -0.00028 0.00022

Au8 moved by -0.01500 0.00009 -0.00013; energy -606824.875675
Na1 0.00078 -0.00032 0.00389
Na2 -0.00028 -0.00012 0.00004
Na3 -0.00001 0.00044 0.00031
Na4 -0.00011 0.00010 0.00009
Zn1 -0.00027 -0.00019 -0.00009
Zn2 -0.00023 -0.00006 -0.00013
Zn3 -0.00051 -0.00046 0.00023
Zn4 -0.00032 0.00010 0.00014
Zn5 -0.00013 0.00025 -0.00011
Zn6 0.00083 -0.00021 0.00050
Zn7 -0.00021 -0.00016 0.00002
Zn8 -0.00066 -0.00056 -0.00020
Zn9 -0.03045 -0.01462 -0.01518
Zn10 0.00010 0.00045 -0.00041
Zn11 0.00273 -0.00504 0.00207
Zn12 0.00004 -0.00021 0.00002
Ag1 -0.00004 0.00005 0.00005
Ag2 -0.00007 0.00010 -0.00022
Ag3 0.00041 0.00001 0.00045
Au1 -0.00231 -0.00084 0.00169
Au2 0.00379 -0.00208 0.00646
Au3 -0.02114 0.01303 0.01232
Au4 0.00109 -0.00014 -0.00033
Au5 0.00027 0.00019 -0.00042
Au6 -0.00032 -0.00007 -0.00054
Au7 -0.01576 -0.00991 -0.00770
Au8 0.08230 0.00170 0.00100
Au9 -0.00082 0.00033 -0.00011
Au10 -0.00010 -0.00050 -0.00136
Au11 0.00179 -0.00497 0.00323
Au12 -0.00381 0.00758 -0.00737
Au13 0.00017 0.00007 -0.00003
Au14 -0.00028 -0.00035 -0.00013
Au15 -0.00013 0.00040 -0.00001
Au16 -0.00029 0.00017 0.00034
Au17 0.00048 -0.00025 -0.00021
Au18 -0.00010 0.00029 -0.00003
Au19 -0.00016 -0.00005 0.00016
Au20 0.00089 -0.00084 0.00101
Au21 -0.00004 0.00041 0.00009
Au22 0.00035 0.00023 0.00026
Au23 -0.00003 -0.00010 0.00011
Au24 -0.00517 0.01105 -0.01128
Au25 -0.00389 -0.00280 0.00242
Au26 -0.00014 0.00008 0.00004
Au27 0.00030 -0.00020 -0.00034
Au28 -0.00011 -0.00017 0.00024
Au29 -0.00057 -0.00093 0.00035
Au30 0.00348 -0.00084 -0.00246
Au31 -0.00038 0.00037 0.00028
Au32 0.00063 -0.00098 0.00063
Au33 0.00171 0.00088 0.00015
Au34 -0.00088 0.00086 0.00052
Au35 -0.00040 0.00001 -0.00007
Au36 0.00046 -0.00023 0.00049
Hg1 0.00391 -0.00074 -0.00080
Hg2 -0.00002 0.00023 -0.00034
Hg3 -0.00001 -0.00017 -0.00003
Tl1 -0.01657 0.00954 0.01092
Tl2 0.00021 0.00023 -0.00063

Au8 moved by 0.00259 0.01477 -0.00006; energy -606824.875718
Na1 0.00035 -0.00075 -0.00304
Na2 -0.00010 -0.00016 0.00043
Na3 -0.00019 0.00072 0.00028
Na4 -0.00004 0.00018 0.00023
Zn1 -0.00013 -0.00001 0.00009
Zn2 0.00009 0.00012 0.00006
Zn3 -0.00023 -0.00006 0.00024
Zn4 0.00016 0.00018 -0.00020
Zn5 0.00028 0.00054 -0.00009
Zn6 -0.00014 -0.00027 -0.00014
Zn7 0.00010 -0.00009 -0.00025
Zn8 0.00017 0.00065 -0.00004
Zn9 0.01797 0.00186 0.00758
Zn10 0.00048 -0.00058 -0.00001
Zn11 0.00531 0.02711 -0.00905
Zn12 0.00018 0.00024 -0.00025
Ag1 -0.00015 -0.00042 -0.00082
Ag2 -0.00010 -0.00018 -0.00007
Ag3 0.00005 0.00021 0.00036
Au1 0.00165 0.00072 -0.00112
Au2 0.00165 -0.00492 -0.00731
Au3 -0.00873 -0.00051 0.00270
Au4 -0.00002 -0.00034 -0.00036
Au5 0.00009 0.00054 -0.00030
Au6 -0.00006 -0.00010 -0.00026
Au7 0.01316 0.00054 0.00498
Au8 -0.01613 -0.06821 0.00449
Au9 -0.00064 0.00041 0.00007
Au10 0.00081 -0.00042 0.00107
Au11 0.00649 0.02142 -0.00967
Au12 -0.00745 0.00173 -0.00484
Au13 0.00028 0.00050 -0.00013
Au14 -0.00033 -0.00025 -0.00025
Au15 0.00002 0.00019 0.00024
Au16 -0.00014 0.00036 -0.00045
Au17 0.00004 -0.00018 -0.00035
Au18 0.00013 0.00052 -0.00003
Au19 -0.00037 0.00047 -0.00001
Au20 0.00111 -0.00041 0.00073
Au21 -0.00011 -0.00196 0.00009
Au22 -0.00013 -0.00016 0.00001
Au23 -0.00017 -0.00014 -0.00022
Au24 -0.00784 0.00181 -0.00683
Au25 0.00367 0.00151 -0.00194
Au26 0.00010 -0.00133 -0.00142
Au27 0.00044 0.00002 0.00016
Au28 0.00004 -0.00016 0.00033
Au29 0.00026 0.00051 0.00017
Au30 -0.00115 0.00670 0.00951
Au31 -0.00029 0.00027 0.00038
Au32 0.00080 -0.00051 0.00021
Au33 -0.00092 -0.00007 -0.00051
Au34 -0.00170 0.00289 0.00024
Au35 -0.00004 -0.00045 0.00010
Au36 0.00046 -0.00006 0.00034
Hg1 -0.00017 0.00998 0.01274
Hg2 0.00017 0.00035 -0.00026
Hg3 -0.00023 0.00000 0.00023
Tl1 -0.00923 -0.00048 0.00273
Tl2 0.00044 -0.00004 -0.00052

Au8 moved by -0.00259 -0.01477 0.00006; energy -606824.875827
Na1 -0.00065 0.00115 0.00317
Na2 -0.00036 -0.00005 0.00014
Na3 0.00018 -0.00013 0.00025
Na4 0.00018 -0.00008 -0.00018
Zn1 -0.00013 -0.00042 -0.00023
Zn2 -0.00005 -0.00019 -0.00003
Zn3 0.00020 -0.00016 0.00013
Zn4 0.00021 0.00007 -0.00006
Zn5 -0.00020 -0.00049 0.00019
Zn6 0.00021 -0.00006 0.00024
Zn7 -0.00004 -0.00011 0.00024
Zn8 -0.00041 -0.00109 -0.00014
Zn9 -0.01875 -0.00177 -0.00841
Zn10 0.00000 0.00084 -0.00057
Zn11 -0.00587 -0.02913 0.01003
Zn12 -0.00010 -0.00013 0.00029
Ag1 -0.00012 0.00069 0.00098
Ag2 0.00008 0.00005 -0.00004
Ag3 0.00037 -0.00009 -0.00005
Au1 -0.00153 -0.00033 0.00118
Au2 -0.00146 0.00463 0.00721
Au3 0.00839 0.00005 -0.00292
Au4 0.00052 0.00024 0.00047
Au5 -0.00006 0.00016 0.00023
Au6 -0.00047 0.00016 0.00017
Au7 -0.01227 -0.00096 -0.00471
Au8 0.01618 0.06892 -0.00437
Au9 -0.00054 -0.00013 -0.00032
Au10 -0.00017 0.00005 -0.00075
Au11 -0.00604 -0.02050 0.00861
Au12 0.00775 -0.00160 0.00515
Au13 0.00029 0.00003 -0.00008
Au14 0.00009 -0.00019 0.00020
Au15 0.00005 -0.00008 0.00004
Au16 -0.00039 -0.00014 0.00044
Au17 0.00029 0.00003 0.00025
Au18 -0.00006 -0.00022 -0.00005
Au19 -0.00017 -0.00068 0.00025
Au20 -0.00086 0.00077 -0.00116
Au21 0.00037 0.00167 -0.00041
Au22 0.00020 0.00010 0.00025
Au23 0.00036 -0.00030 0.00046
Au24 0.00793 -0.00181 0.00648
Au25 -0.00358 -0.00143 0.00186
Au26 -0.00021 0.00101 0.00175
Au27 -0.00015 0.00026 -0.00040
Au28 0.00011 0.00016 -0.00029
Au29 -0.00100 -0.00097 0.00022
Au30 0.00146 -0.00668 -0.01031
Au31 -0.00012 0.00013 0.00051
Au32 -0.00090 0.00067 -0.00082
Au33 0.00094 0.00028 0.00013
Au34 0.00122 -0.00282 0.00021
Au35 -0.00027 0.00054 0.00013
Au36 -0.00041 0.00035 -0.00051
Hg1 0.00017 -0.00982 -0.01200
Hg2 -0.00016 -0.00028 -0.00026
Hg3 0.00018 -0.00011 0.00009
Tl1 0.00935 -0.00003 -0.00296
Tl2 0.00022 -0.00001 0.00010

Au8 moved by 0.00409 0.00078 0.01441; energy -606824.875835
Na1 -0.00435 -0.00221 0.01405
Na2 -0.00005 -0.00009 0.00064
Na3 -0.00008 0.00029 0.00011
Na4 -0.00001 0.00024 0.00011
Zn1 -0.00011 -0.00010 -0.00015
Zn2 0.00020 0.00021 -0.00035
Zn3 0.00059 -0.00018 0.00052
Zn4 0.00006 0.00031 0.00027
Zn5 -0.00004 -0.00016 0.00043
Zn6 0.00016 -0.00052 -0.00040
Zn7 0.00010 -0.00021 -0.00007
Zn8 -0.00003 -0.00032 0.00012
Zn9 0.02230 0.00915 0.00595
Zn10 0.00034 -0.00031 -0.00012
Zn11 -0.00286 -0.00594 -0.00269
Zn12 0.00012 0.00021 0.00008
Ag1 -0.00004 -0.00101 -0.00052
Ag2 0.00012 -0.00004 0.00011
Ag3 0.00046 0.00015 -0.00011
Au1 -0.00030 0.00032 0.00022
Au2 -0.00724 -0.00495 0.02560
Au3 -0.00626 0.00145 -0.00442
Au4 -0.00055 -0.00051 0.00011
Au5 -0.00013 0.00050 -0.00009
Au6 -0.00017 0.00011 0.00033
Au7 0.01352 0.00593 0.00252
Au8 -0.02215 0.00025 -0.06325
Au9 -0.00065 -0.00005 0.00032
Au10 0.00234 0.00019 0.00347
Au11 -0.00295 -0.00236 -0.00320
Au12 0.00885 -0.00805 0.00543
Au13 0.00036 0.00034 0.00006
Au14 -0.00043 -0.00003 -0.00012
Au15 0.00009 0.00010 0.00005
Au16 -0.00050 -0.00013 0.00021
Au17 0.00042 -0.00003 -0.00001
Au18 0.00000 0.00023 -0.00007
Au19 -0.00032 -0.00023 0.00025
Au20 -0.00108 0.00122 -0.00120
Au21 0.00018 0.00000 -0.00014
Au22 0.00008 -0.00047 0.00011
Au23 0.00012 -0.00070 0.00021
Au24 0.00747 -0.00890 0.00781
Au25 -0.00092 -0.00054 -0.00032
Au26 0.00019 -0.00174 -0.00081
Au27 0.00036 0.00014 0.00044
Au28 0.00020 -0.00031 -0.00014
Au29 0.00004 0.00005 0.00010
Au30 -0.00087 0.00512 0.00495
Au31 -0.00005 0.00023 0.00034
Au32 -0.00123 0.00134 -0.00112
Au33 -0.00100 -0.00034 -0.00092
Au34 -0.00060 -0.00008 -0.00007
Au35 0.00010 -0.00007 0.00030
Au36 -0.00056 0.00060 -0.00040
Hg1 -0.00038 0.01287 0.00777
Hg2 -0.00002 -0.00002 0.00002
Hg3 -0.00023 0.00005 0.00029
Tl1 -0.00297 -0.00051 -0.00302
Tl2 0.00037 -0.00050 0.00044

Au8 moved by -0.00409 -0.00078 -0.01441; energy -606824.875766
Na1 0.00430 0.00279 -0.01459
Na2 -0.00041 -0.00012 -0.00006
Na3 0.00007 0.00029 0.00042
Na4 0.00015 -0.00014 -0.00006
Zn1 -0.00016 -0.00033 0.00001
Zn2 -0.00016 -0.00029 0.00040
Zn3 -0.00064 -0.00004 -0.00015
Zn4 0.00030 -0.00006 -0.00053
Zn5 0.00012 0.00021 -0.00034
Zn6 -0.00009 0.00020 0.00050
Zn7 -0.00005 0.00001 0.00005
Zn8 -0.00023 -0.00013 -0.00030
Zn9 -0.02353 -0.00952 -0.00666
Zn10 0.00013 0.00057 -0.00045
Zn11 0.00270 0.00608 0.00281
Zn12 -0.00004 -0.00009 -0.00004
Ag1 -0.00022 0.00127 0.00068
Ag2 -0.00014 -0.00008 -0.00022
Ag3 -0.00004 -0.00003 0.00042
Au1 0.00039 0.00007 -0.00015
Au2 0.00689 0.00419 -0.02402
Au3 0.00604 -0.00188 0.00407
Au4 0.00105 0.00042 -0.00001
Au5 0.00015 0.00021 0.00002
Au6 -0.00036 -0.00004 -0.00041
Au7 -0.01255 -0.00608 -0.00239
Au8 0.02301 0.00036 0.06267
Au9 -0.00053 0.00033 -0.00057
Au10 -0.00172 -0.00059 -0.00320
Au11 0.00289 0.00142 0.00291
Au12 -0.00833 0.00782 -0.00502
Au13 0.00021 0.00020 -0.00026
Au14 0.00021 -0.00042 0.00006
Au15 -0.00002 0.00000 0.00024
Au16 -0.00003 0.00034 -0.00021
Au17 -0.00009 -0.00012 -0.00009
Au18 0.00009 0.00006 -0.00001
Au19 -0.00021 0.00002 -0.00001
Au20 0.00132 -0.00086 0.00078
Au21 0.00007 -0.00034 -0.00018
Au22 -0.00001 0.00041 0.00015
Au23 0.00007 0.00026 0.00003
Au24 -0.00759 0.00936 -0.00836
Au25 0.00106 0.00063 0.00020
Au26 -0.00031 0.00140 0.00112
Au27 -0.00008 0.00014 -0.00068
Au28 -0.00005 0.00030 0.00017
Au29 -0.00076 -0.00048 0.00029
Au30 0.00118 -0.00500 -0.00548
Au31 -0.00036 0.00016 0.00056
Au32 0.00113 -0.00118 0.00050
Au33 0.00102 0.00056 0.00053
Au34 0.00008 0.00021 0.00052
Au35 -0.00041 0.00016 -0.00006
Au36 0.00060 -0.00031 0.00023
Hg1 0.00038 -0.01262 -0.00730
Hg2 0.00004 0.00008 -0.00054
Hg3 0.00018 -0.00016 0.00004
Tl1 0.00296 -0.00004 0.00284
Tl2 0.00029 0.00045 -0.00085

Au9 moved by 0.01500 -0.00009 0.00013; energy -606824.875896
Na1 -0.00019 0.00082 -0.00198
Na2 0.00800 0.00393 0.00307
Na3 0.00006 0.00032 0.00035
Na4 0.00007 0.00008 0.00009
Zn1 0.01423 0.00908 0.01096
Zn2 0.00035 -0.00022 0.00005
Zn3 0.00051 0.00012 -0.00003
Zn4 0.01781 -0.01431 -0.01015
Zn5 0.00012 0.00004 0.00022
Zn6 -0.00392 0.00059 -0.00323
Zn7 -0.00318 0.00283 -0.00086
Zn8 -0.00010 -0.00043 0.00013
Zn9 -0.00016 -0.00001 -0.00042
Zn10 0.00012 0.00026 -0.00020
Zn11 0.00021 0.00014 0.00015
Zn12 0.00000 0.00002 0.00002
Ag1 -0.00068 0.00013 -0.00041
Ag2 -0.00025 -0.00073 0.00011
Ag3 0.00021 -0.00001 -0.00011
Au1 0.00043 0.00052 0.00192
Au2 -0.00122 0.00059 0.00035
Au3 0.00069 -0.00058 -0.00167
Au4 0.00037 0.00043 0.00032
Au5 0.00675 -0.01041 0.01185
Au6 0.00256 -0.00020 0.00007
Au7 0.00064 0.00046 0.00224
Au8 0.00019 0.00005 -0.00013
Au9 -0.05738 0.00654 -0.00366
Au10 0.00149 -0.00010 -0.00025
Au11 -0.00005 -0.00042 -0.00010
Au12 -0.00001 0.00038 0.00048
Au13 0.00137 -0.00147 -0.00058
Au14 -0.00006 -0.00013 0.00038
Au15 -0.00007 -0.00009 -0.00005
Au16 -0.00443 -0.00095 -0.00065
Au17 0.00405 -0.00353 0.00467
Au18 0.00001 0.00056 -0.00051
Au19 -0.00079 -0.00011 0.00027
Au20 -0.00158 -0.00044 -0.00063
Au21 -0.00071 0.00090 -0.00126
Au22 0.00977 0.00657 -0.00608
Au23 0.00051 -0.00046 -0.00010
Au24 0.00002 0.00016 0.00011
Au25 0.00038 -0.00005 0.00007
Au26 0.00019 -0.00138 0.00033
Au27 0.00030 0.00019 -0.00003
Au28 0.00037 -0.00018 -0.00015
Au29 -0.00068 0.00041 -0.00044
Au30 0.00029 0.00017 -0.00013
Au31 0.00035 -0.00148 -0.00009
Au32 0.00014 -0.00014 -0.00029
Au33 -0.00095 0.00125 -0.00143
Au34 -0.00033 0.00012 0.00037
Au35 -0.00232 -0.00190 0.00019
Au36 0.00014 0.00131 0.00034
Hg1 -0.00018 0.00010 0.00037
Hg2 0.00016 0.00023 -0.00034
Hg3 -0.00029 0.00120 -0.00126
Tl1 0.00006 -0.00037 0.00013
Tl2 0.00661 -0.00038 -0.00239

Au9 moved by -0.01500 0.00009 -0.00013; energy -606824.875864
Na1 -0.00008 -0.00039 0.00211
Na2 -0.00888 -0.00436 -0.00266
Na3 -0.00006 0.00026 0.00017
Na4 0.00007 0.00003 -0.00004
Zn1 -0.01367 -0.00892 -0.01040
Zn2 -0.00029 0.00014 -0.00004
Zn3 -0.00051 -0.00034 0.00040
Zn4 -0.01643 0.01366 0.00927
Zn5 -0.00005 0.00003 -0.00014
Zn6 0.00393 -0.00094 0.00342
Zn7 0.00320 -0.00303 0.00085
Zn8 -0.00017 0.00000 -0.00031
Zn9 0.00000 0.00008 -0.00011
Zn10 0.00035 0.00000 -0.00035
Zn11 -0.00034 0.00003 0.00006
Zn12 0.00010 0.00010 0.00003
Ag1 0.00043 0.00013 0.00057
Ag2 0.00023 0.00060 -0.00022
Ag3 0.00020 0.00011 0.00041
Au1 -0.00032 -0.00012 -0.00186
Au2 0.00135 -0.00099 -0.00035
Au3 -0.00094 0.00018 0.00142
Au4 0.00014 -0.00053 -0.00022
Au5 -0.00644 0.01067 -0.01142
Au6 -0.00295 0.00026 -0.00015
Au7 -0.00021 -0.00083 -0.00214
Au8 -0.00027 0.00022 0.00011
Au9 0.05440 -0.00596 0.00343
Au10 -0.00086 -0.00029 0.00059
Au11 0.00002 -0.00044 -0.00027
Au12 0.00011 -0.00022 -0.00033
Au13 -0.00081 0.00202 0.00038
Au14 -0.00018 -0.00031 -0.00043
Au15 0.00015 0.00018 0.00032
Au16 0.00396 0.00118 0.00059
Au17 -0.00388 0.00366 -0.00508
Au18 0.00007 -0.00026 0.00043
Au19 0.00027 -0.00010 -0.00004
Au20 0.00185 0.00077 0.00018
Au21 0.00096 -0.00122 0.00094
Au22 -0.00931 -0.00632 0.00605
Au23 -0.00031 0.00003 0.00034
Au24 0.00036 -0.00023 -0.00027
Au25 -0.00028 0.00014 -0.00015
Au26 -0.00030 0.00105 -0.00002
Au27 0.00000 0.00008 -0.00022
Au28 -0.00022 0.00018 0.00017
Au29 -0.00003 -0.00082 0.00083
Au30 0.00001 0.00030 -0.00015
Au31 -0.00077 0.00187 0.00098
Au32 -0.00025 0.00031 -0.00033
Au33 0.00098 -0.00104 0.00104
Au34 -0.00020 0.00001 0.00008
Au35 0.00201 0.00202 0.00005
Au36 -0.00008 -0.00099 -0.00050
Hg1 0.00020 -0.00036 -0.00019
Hg2 -0.00013 -0.00017 -0.00018
Hg3 0.00028 -0.00132 0.00158
Tl1 -0.00006 -0.00021 -0.00035
Tl2 -0.00631 0.00043 0.00214

Au9 moved by 0.00259 0.01477 -0.00006; energy -606824.875780
Na1 0.00064 0.00014 -0.00214
Na2 0.00495 0.00135 0.00200
Na3 0.00000 0.00029 0.00030
Na4 -0.00001 0.00039 -0.00020
Zn1 0.01257 0.00187 0.00819
Zn2 -0.00013 0.00001 0.00007
Zn3 -0.00032 -0.00027 -0.00008
Zn4 -0.01113 0.00363 0.00451
Zn5 0.00007 0.00037 0.00007
Zn6 0.00024 -0.00453 -0.00367
Zn7 0.00216 0.02335 -0.00455
Zn8 -0.00002 0.00004 -0.00046
Zn9 -0.00016 0.00002 -0.00033
Zn10 0.00029 -0.00005 -0.00085
Zn11 -0.00005 0.00020 0.00025
Zn12 0.00022 0.00010 0.00008
Ag1 -0.00041 0.00006 -0.00002
Ag2 -0.00005 -0.00034 -0.00006
Ag3 0.00024 -0.00061 -0.00068
Au1 0.00054 -0.00006 0.00077
Au2 0.00056 0.00000 -0.00002
Au3 0.00002 -0.00060 -0.00025
Au4 0.00050 0.00000 0.00032
Au5 -0.00764 0.00329 -0.00760
Au6 0.00023 -0.00053 -0.00031
Au7 0.00062 -0.00038 0.00097
Au8 -0.00019 0.00042 -0.00019
Au9 -0.00463 -0.06701 -0.01216
Au10 0.00115 -0.00003 -0.00008
Au11 0.00023 -0.00057 -0.00011
Au12 0.00018 0.00020 0.00031
Au13 -0.00159 0.00302 0.00013
Au14 -0.00010 -0.00003 0.00044
Au15 0.00007 0.00014 -0.00015
Au16 -0.00548 0.01139 0.01911
Au17 -0.00703 0.00265 -0.00514
Au18 0.00038 0.00138 -0.00171
Au19 -0.00048 -0.00014 -0.00015
Au20 -0.00087 -0.00007 -0.00048
Au21 0.00125 -0.00057 0.00038
Au22 0.00880 0.00309 -0.00480
Au23 0.00007 0.00012 0.00020
Au24 0.00008 0.00007 -0.00011
Au25 0.00020 0.00014 -0.00027
Au26 -0.00090 -0.00256 0.00055
Au27 0.00037 0.00036 -0.00010
Au28 -0.00005 0.00036 0.00011
Au29 0.00009 -0.00030 0.00120
Au30 0.00003 0.00018 0.00033
Au31 -0.00152 0.00388 0.00050
Au32 -0.00072 -0.00184 -0.00019
Au33 0.00104 -0.00031 0.00065
Au34 -0.00011 0.00057 0.00049
Au35 0.00195 0.00747 0.00948
Au36 0.00046 0.00121 0.00032
Hg1 -0.00030 -0.00037 0.00027
Hg2 0.00017 -0.00008 -0.00059
Hg3 0.00666 0.01040 -0.00495
Tl1 -0.00014 -0.00032 -0.00057
Tl2 -0.00300 -0.00057 0.00102

Au9 moved by -0.00259 -0.01477 0.00006; energy -606824.875824
Na1 -0.00093 0.00032 0.00228
Na2 -0.00557 -0.00157 -0.00149
Na3 -0.00001 0.00029 0.00022
Na4 0.00016 -0.00029 0.00026
Zn1 -0.01238 -0.00225 -0.00801
Zn2 0.00018 -0.00009 -0.00005
Zn3 0.00030 0.00005 0.00043
Zn4 0.01182 -0.00342 -0.00490
Zn5 0.00000 -0.00030 0.00002
Zn6 -0.00019 0.00415 0.00387
Zn7 -0.00193 -0.02172 0.00421
Zn8 -0.00024 -0.00049 0.00027
Zn9 -0.00001 0.00005 -0.00020
Zn10 0.00017 0.00030 0.00030
Zn11 -0.00008 -0.00003 -0.00003
Zn12 -0.00013 0.00003 -0.00003
Ag1 0.00015 0.00020 0.00018
Ag2 0.00002 0.00023 -0.00005
Ag3 0.00017 0.00072 0.00099
Au1 -0.00043 0.00045 -0.00071
Au2 -0.00041 -0.00041 0.00001
Au3 -0.00029 0.00020 0.00004
Au4 0.00001 -0.00010 -0.00022
Au5 0.00795 -0.00266 0.00776
Au6 -0.00077 0.00059 0.00022
Au7 -0.00020 0.00001 -0.00086
Au8 0.00011 -0.00015 0.00016
Au9 0.00292 0.06651 0.01155
Au10 -0.00051 -0.00035 0.00041
Au11 -0.00027 -0.00029 -0.00026
Au12 -0.00008 -0.00003 -0.00017
Au13 0.00212 -0.00246 -0.00033
Au14 -0.00014 -0.00042 -0.00050
Au15 0.00002 -0.00003 0.00044
Au16 0.00474 -0.01064 -0.01822
Au17 0.00715 -0.00275 0.00487
Au18 -0.00029 -0.00106 0.00158
Au19 -0.00005 -0.00006 0.00039
Au20 0.00111 0.00042 0.00005
Au21 -0.00100 0.00025 -0.00070
Au22 -0.00849 -0.00312 0.00492
Au23 0.00013 -0.00055 0.00005
Au24 0.00030 -0.00013 -0.00004
Au25 -0.00008 -0.00007 0.00018
Au26 0.00081 0.00226 -0.00027
Au27 -0.00009 -0.00009 -0.00013
Au28 0.00020 -0.00035 -0.00010
Au29 -0.00079 -0.00011 -0.00081
Au30 0.00026 0.00029 -0.00060
Au31 0.00115 -0.00355 0.00040
Au32 0.00061 0.00197 -0.00041
Au33 -0.00100 0.00051 -0.00103
Au34 -0.00042 -0.00044 -0.00004
Au35 -0.00230 -0.00799 -0.00995
Au36 -0.00038 -0.00086 -0.00049
Hg1 0.00033 0.00010 -0.00008
Hg2 -0.00014 0.00015 0.00007
Hg3 -0.00708 -0.01145 0.00567
Tl1 0.00013 -0.00026 0.00036
Tl2 0.00366 0.00050 -0.00144

Au9 moved by 0.00409 0.00078 0.01441; energy -606824.875732
Na1 -0.00252 -0.00124 0.00512
Na2 0.00523 0.00242 0.00103
Na3 0.00001 0.00018 0.00039
Na4 0.00016 -0.00011 0.00015
Zn1 0.01635 0.00853 0.00673
Zn2 0.00013 -0.00023 0.00020
Zn3 0.00034 -0.00012 0.00059
Zn4 -0.00567 0.00307 -0.00271
Zn5 -0.00004 0.00012 0.00031
Zn6 -0.00462 -0.00396 0.02867
Zn7 -0.00131 -0.00185 -0.00346
Zn8 -0.00043 -0.00044 0.00024
Zn9 0.00003 0.00017 -0.00030
Zn10 0.00022 -0.00043 -0.00065
Zn11 0.00000 0.00006 0.00012
Zn12 0.00007 0.00011 0.00004
Ag1 0.00015 0.00018 -0.00019
Ag2 -0.00002 -0.00011 -0.00010
Ag3 0.00015 -0.00081 -0.00032
Au1 0.00179 0.00061 0.00431
Au2 0.00021 -0.00022 0.00002
Au3 -0.00125 0.00020 0.00074
Au4 0.00053 0.00018 0.00008
Au5 0.00887 -0.01004 0.00934
Au6 0.00099 -0.00015 -0.00025
Au7 0.00217 0.00052 0.00373
Au8 0.00000 0.00032 0.00038
Au9 -0.01875 -0.01351 -0.07230
Au10 0.00027 -0.00011 0.00036
Au11 0.00011 -0.00038 0.00032
Au12 0.00017 0.00006 0.00037
Au13 0.00025 0.00015 -0.00083
Au14 0.00016 0.00027 -0.00168
Au15 0.00034 -0.00014 0.00027
Au16 -0.00479 0.01375 0.01579
Au17 0.00891 -0.00571 0.00394
Au18 -0.00017 -0.00110 0.00104
Au19 -0.00050 -0.00021 0.00019
Au20 -0.00083 -0.00036 -0.00084
Au21 -0.00125 0.00100 -0.00090
Au22 -0.00330 -0.00183 -0.00107
Au23 0.00031 -0.00036 0.00012
Au24 0.00013 -0.00006 -0.00017
Au25 0.00027 -0.00028 0.00004
Au26 0.00019 0.00017 0.00020
Au27 0.00008 0.00020 0.00009
Au28 0.00012 0.00007 -0.00008
Au29 -0.00090 0.00068 -0.00020
Au30 0.00021 0.00029 -0.00026
Au31 -0.00025 -0.00011 -0.00021
Au32 -0.00012 0.00054 -0.00016
Au33 -0.00143 0.00126 -0.00100
Au34 -0.00021 0.00027 0.00060
Au35 0.00289 0.00981 0.00535
Au36 0.00009 0.00018 -0.00023
Hg1 0.00031 0.00004 0.00022
Hg2 0.00006 0.00013 -0.00030
Hg3 -0.00217 -0.00130 -0.00143
Tl1 -0.00037 -0.00043 0.00000
Tl2 -0.00137 0.00012 -0.00142

Au9 moved by -0.00409 -0.00078 -0.01441; energy -606824.875739
Na1 0.00212 0.00161 -0.00478
Na2 -0.00586 -0.00270 -0.00046
Na3 -0.00002 0.00040 0.00013
Na4 -0.00002 0.00021 -0.00009
Zn1 -0.01577 -0.00847 -0.00656
Zn2 -0.00009 0.00015 -0.00017
Zn3 -0.00035 -0.00010 -0.00022
Zn4 0.00604 -0.00280 0.00254
Zn5 0.00012 -0.00006 -0.00022
Zn6 0.00510 0.00391 -0.03074
Zn7 0.00136 0.00159 0.00348
Zn8 0.00016 -0.00001 -0.00045
Zn9 -0.00020 -0.00010 -0.00023
Zn10 0.00024 0.00069 0.00009
Zn11 -0.00013 0.00011 0.00009
Zn12 0.00002 0.00002 0.00001
Ag1 -0.00041 0.00009 0.00035
Ag2 0.00000 0.00000 -0.00001
Ag3 0.00026 0.00092 0.00063
Au1 -0.00166 -0.00021 -0.00417
Au2 -0.00006 -0.00019 -0.00003
Au3 0.00099 -0.00059 -0.00096
Au4 -0.00002 -0.00026 0.00001
Au5 -0.00831 0.01017 -0.00897
Au6 -0.00150 0.00022 0.00015
Au7 -0.00179 -0.00091 -0.00368
Au8 -0.00008 -0.00005 -0.00041
Au9 0.01677 0.01308 0.07294
Au10 0.00038 -0.00027 -0.00003
Au11 -0.00015 -0.00048 -0.00067
Au12 -0.00008 0.00011 -0.00022
Au13 0.00032 0.00039 0.00062
Au14 -0.00041 -0.00071 0.00164
Au15 -0.00025 0.00026 0.00001
Au16 0.00402 -0.01261 -0.01499
Au17 -0.00903 0.00597 -0.00430
Au18 0.00027 0.00142 -0.00113
Au19 -0.00003 0.00001 0.00006
Au20 0.00107 0.00070 0.00041
Au21 0.00151 -0.00133 0.00059
Au22 0.00337 0.00178 0.00135
Au23 -0.00010 -0.00009 0.00012
Au24 0.00024 0.00000 0.00003
Au25 -0.00016 0.00035 -0.00013
Au26 -0.00030 -0.00053 0.00011
Au27 0.00021 0.00008 -0.00034
Au28 0.00003 -0.00006 0.00010
Au29 0.00019 -0.00109 0.00059
Au30 0.00009 0.00017 -0.00001
Au31 -0.00017 0.00051 0.00111
Au32 0.00001 -0.00037 -0.00046
Au33 0.00146 -0.00105 0.00061
Au34 -0.00032 -0.00014 -0.00014
Au35 -0.00326 -0.01034 -0.00547
Au36 -0.00004 0.00012 0.00006
Hg1 -0.00027 -0.00030 -0.00004
Hg2 -0.00002 -0.00007 -0.00022
Hg3 0.00212 0.00119 0.00173
Tl1 0.00036 -0.00015 -0.00021
Tl2 0.00201 -0.00017 0.00100

Au10 moved by 0.01500 -0.00009 0.00013; energy -606824.875896
Na1 0.00947 0.00504 0.00339
Na2 -0.00027 0.00039 -0.00179
Na3 0.00001 0.00027 0.00025
Na4 0.00054 -0.00007 0.00009
Zn1 -0.00004 -0.00036 -0.00001
Zn2 0.01469 0.00848 0.01114
Zn3 0.01456 -0.01282 -0.00800
Zn4 0.00038 0.00034 -0.00014
Zn5 -0.00004 0.00015 0.00004
Zn6 0.00002 -0.00027 0.00007
Zn7 0.00012 -0.00011 -0.00015
Zn8 0.00016 -0.00019 -0.00004
Zn9 -0.00380 0.00076 -0.00362
Zn10 0.00043 0.00017 -0.00012
Zn11 0.00006 -0.00010 0.00034
Zn12 -0.00338 0.00324 -0.00068
Ag1 0.00011 -0.00005 0.00028
Ag2 0.00025 -0.00004 -0.00004
Ag3 0.00008 -0.00028 0.00072
Au1 -0.00101 0.00091 0.00036
Au2 0.00046 0.00016 0.00218
Au3 -0.00007 0.00013 0.00012
Au4 0.00092 -0.00045 -0.00143
Au5 0.00243 0.00011 -0.00023
Au6 0.00330 -0.00689 0.00745
Au7 0.00041 -0.00022 -0.00023
Au8 0.00038 0.00057 0.00198
Au9 0.00059 0.00078 -0.00055
Au10 -0.05418 0.00070 -0.00200
Au11 -0.00027 -0.00013 0.00022
Au12 0.00023 0.00011 0.00011
Au13 0.00073 -0.00043 -0.00010
Au14 0.00014 -0.00042 0.00021
Au15 0.00012 -0.00012 -0.00011
Au16 -0.00046 -0.00005 -0.00016
Au17 0.00010 -0.00022 0.00012
Au18 -0.00034 0.00083 -0.00045
Au19 -0.00003 -0.00056 0.00015
Au20 0.00064 -0.00127 -0.00051
Au21 0.00010 -0.00033 -0.00009
Au22 -0.00063 0.00104 -0.00120
Au23 0.00042 0.00099 0.00052
Au24 -0.00175 -0.00209 -0.00033
Au25 0.00042 -0.00003 0.00018
Au26 0.00089 -0.00264 -0.00022
Au27 -0.00425 -0.00170 -0.00161
Au28 -0.00031 0.00009 0.00022
Au29 -0.00072 0.00012 -0.00019
Au30 0.00591 -0.00555 0.00738
Au31 -0.00310 0.00034 0.00067
Au32 -0.00043 0.00013 0.00012
Au33 0.01213 0.00852 -0.00906
Au34 -0.00115 0.00119 -0.00105
Au35 -0.00019 0.00017 -0.00015
Au36 0.00026 -0.00004 -0.00017
Hg1 -0.00009 -0.00021 0.00027
Hg2 -0.00001 -0.00065 0.00008
Hg3 0.00592 0.00063 -0.00290
Tl1 0.00001 0.00003 0.00009
Tl2 -0.00088 0.00192 -0.00137

Au10 moved by -0.01500 0.00009 -0.00013; energy -606824.875874
Na1 -0.00930 -0.00436 -0.00311
Na2 -0.00021 -0.00059 0.00235
Na3 -0.00002 0.00031 0.00028
Na4 -0.00039 0.00016 -0.00003
Zn1 -0.00024 -0.00005 -0.00012
Zn2 -0.01556 -0.00915 -0.01187
Zn3 -0.01550 0.01344 0.00891
Zn4 -0.00003 -0.00010 -0.00013
Zn5 0.00011 -0.00011 0.00003
Zn6 0.00004 -0.00006 0.00003
Zn7 -0.00007 -0.00008 0.00013
Zn8 -0.00043 -0.00026 -0.00013
Zn9 0.00366 -0.00070 0.00300
Zn10 0.00005 0.00008 -0.00043
Zn11 -0.00019 0.00026 -0.00013
Zn12 0.00351 -0.00310 0.00073
Ag1 -0.00037 0.00031 -0.00012
Ag2 -0.00027 -0.00008 -0.00007
Ag3 0.00033 0.00040 -0.00042
Au1 0.00114 -0.00050 -0.00029
Au2 -0.00030 -0.00057 -0.00219
Au3 -0.00020 -0.00052 -0.00032
Au4 -0.00043 0.00037 0.00158
Au5 -0.00251 0.00062 0.00016
Au6 -0.00399 0.00726 -0.00786
Au7 0.00001 -0.00016 0.00033
Au8 -0.00046 -0.00030 -0.00202
Au9 -0.00176 -0.00048 0.00029
Au10 0.05644 -0.00097 0.00203
Au11 0.00025 -0.00073 -0.00058
Au12 -0.00013 0.00006 0.00003
Au13 -0.00017 0.00095 -0.00010
Au14 -0.00036 -0.00003 -0.00027
Au15 -0.00006 0.00022 0.00040
Au16 -0.00006 0.00028 0.00016
Au17 0.00024 0.00007 -0.00020
Au18 0.00042 -0.00053 0.00038
Au19 -0.00051 0.00036 0.00008
Au20 -0.00039 0.00162 0.00009
Au21 0.00015 0.00000 -0.00022
Au22 0.00069 -0.00109 0.00147
Au23 -0.00024 -0.00146 -0.00029
Au24 0.00213 0.00200 0.00017
Au25 -0.00031 0.00010 -0.00026
Au26 -0.00101 0.00228 0.00051
Au27 0.00448 0.00199 0.00145
Au28 0.00045 -0.00008 -0.00020
Au29 0.00001 -0.00054 0.00059
Au30 -0.00538 0.00566 -0.00725
Au31 0.00267 0.00008 0.00027
Au32 0.00032 0.00005 -0.00075
Au33 -0.01265 -0.00873 0.00911
Au34 0.00063 -0.00106 0.00150
Au35 -0.00012 -0.00009 0.00038
Au36 -0.00021 0.00033 0.00000
Hg1 0.00012 -0.00006 -0.00009
Hg2 0.00004 0.00072 -0.00060
Hg3 -0.00555 -0.00085 0.00300
Tl1 0.00000 -0.00060 -0.00031
Tl2 0.00148 -0.00199 0.00097

Au10 moved by 0.00259 0.01477 -0.00006; energy -606824.875800
Na1 0.00593 0.00186 0.00220
Na2 0.00052 -0.00028 -0.00217
Na3 -0.00001 0.00045 0.00032
Na4 0.00004 0.00011 -0.00007
Zn1 -0.00033 -0.00014 0.00000
Zn2 0.01184 0.00142 0.00773
Zn3 -0.00974 0.00301 0.00420
Zn4 -0.00010 0.00005 -0.00026
Zn5 0.00001 -0.00040 -0.00035
Zn6 -0.00006 -0.00005 0.00005
Zn7 0.00034 -0.00002 -0.00013
Zn8 -0.00019 -0.00016 0.00007
Zn9 0.00008 -0.00411 -0.00299
Zn10 0.00027 0.00051 -0.00018
Zn11 0.00003 0.00028 -0.00031
Zn12 0.00207 0.02221 -0.00410
Ag1 0.00009 -0.00010 0.00045
Ag2 0.00011 0.00007 -0.00027
Ag3 0.00010 -0.00017 0.00048
Au1 0.00059 0.00027 0.00001
Au2 0.00050 -0.00065 0.00090
Au3 0.00021 -0.00010 0.00002
Au4 0.00042 -0.00069 -0.00008
Au5 0.00059 0.00000 -0.00025
Au6 -0.00501 0.00122 -0.00501
Au7 0.00011 -0.00003 -0.00030
Au8 0.00032 -0.00008 0.00065
Au9 -0.00029 0.00039 -0.00014
Au10 -0.00848 -0.06851 -0.01122
Au11 0.00003 -0.00034 -0.00001
Au12 0.00029 -0.00005 0.00031
Au13 0.00003 -0.00083 -0.00023
Au14 0.00020 -0.00027 -0.00009
Au15 -0.00006 0.00024 0.00017
Au16 -0.00069 -0.00017 -0.00018
Au17 -0.00002 -0.00029 0.00034
Au18 0.00061 -0.00006 0.00093
Au19 -0.00105 -0.00215 0.00081
Au20 -0.00054 0.00265 -0.00038
Au21 0.00001 0.00034 0.00003
Au22 0.00066 -0.00052 0.00093
Au23 0.00075 0.00131 0.00039
Au24 0.00183 0.00469 0.00643
Au25 0.00005 0.00018 0.00029
Au26 -0.00215 0.00287 0.00061
Au27 -0.00442 0.01315 0.02044
Au28 0.00015 0.00013 0.00005
Au29 0.00002 0.00109 -0.00123
Au30 -0.00847 0.00411 -0.00684
Au31 -0.00103 0.00005 0.00018
Au32 0.00002 0.00005 -0.00065
Au33 0.01018 0.00366 -0.00674
Au34 0.00077 -0.00045 0.00077
Au35 -0.00028 0.00014 -0.00019
Au36 0.00016 0.00034 0.00010
Hg1 -0.00001 -0.00025 -0.00018
Hg2 0.00007 -0.00047 -0.00006
Hg3 -0.00335 -0.00051 0.00120
Tl1 -0.00031 -0.00020 0.00005
Tl2 0.00659 0.01522 -0.00646

Au10 moved by -0.00259 -0.01477 0.00006; energy -606824.875761
Na1 -0.00604 -0.00140 -0.00203
Na2 -0.00098 0.00004 0.00271
Na3 0.00000 0.00013 0.00021
Na4 0.00010 0.00000 0.00013
Zn1 0.00006 -0.00028 -0.00014
Zn2 -0.01222 -0.00151 -0.00799
Zn3 0.00939 -0.00317 -0.00370
Zn4 0.00046 0.00020 0.00000
Zn5 0.00007 0.00045 0.00042
Zn6 0.00012 -0.00029 0.00004
Zn7 -0.00028 -0.00017 0.00011
Zn8 -0.00007 -0.00029 -0.00024
Zn9 -0.00024 0.00419 0.00235
Zn10 0.00020 -0.00027 -0.00038
Zn11 -0.00016 -0.00011 0.00053
Zn12 -0.00216 -0.02390 0.00447
Ag1 -0.00035 0.00036 -0.00029
Ag2 -0.00013 -0.00020 0.00016
Ag3 0.00031 0.00029 -0.00017
Au1 -0.00048 0.00014 0.00006
Au2 -0.00034 0.00025 -0.00090
Au3 -0.00048 -0.00028 -0.00023
Au4 0.00008 0.00060 0.00020
Au5 -0.00055 0.00072 0.00020
Au6 0.00429 -0.00108 0.00476
Au7 0.00030 -0.00034 0.00039
Au8 -0.00041 0.00035 -0.00067
Au9 -0.00089 -0.00011 -0.00010
Au10 0.00958 0.06915 0.01204
Au11 -0.00006 -0.00053 -0.00035
Au12 -0.00019 0.00022 -0.00017
Au13 0.00051 0.00129 0.00006
Au14 -0.00044 -0.00016 0.00004
Au15 0.00013 -0.00014 0.00011
Au16 0.00016 0.00039 0.00017
Au17 0.00035 0.00013 -0.00044
Au18 -0.00053 0.00036 -0.00101
Au19 0.00053 0.00197 -0.00060
Au20 0.00076 -0.00224 -0.00004
Au21 0.00025 -0.00067 -0.00034
Au22 -0.00061 0.00048 -0.00067
Au23 -0.00060 -0.00179 -0.00016
Au24 -0.00142 -0.00436 -0.00608
Au25 0.00006 -0.00011 -0.00037
Au26 0.00208 -0.00324 -0.00031
Au27 0.00493 -0.01348 -0.02170
Au28 -0.00001 -0.00013 -0.00003
Au29 -0.00073 -0.00153 0.00167
Au30 0.00903 -0.00370 0.00678
Au31 0.00062 0.00034 0.00072
Au32 -0.00012 0.00012 0.00002
Au33 -0.01044 -0.00347 0.00655
Au34 -0.00130 0.00057 -0.00032
Au35 -0.00003 -0.00005 0.00041
Au36 -0.00012 -0.00006 -0.00027
Hg1 0.00003 -0.00001 0.00036
Hg2 -0.00004 0.00053 -0.00046
Hg3 0.00329 0.00042 -0.00085
Tl1 0.00031 -0.00038 -0.00027
Tl2 -0.00558 -0.01423 0.00562

Au10 moved by 0.00409 0.00078 0.01441; energy -606824.875766
Na1 0.00602 0.00317 0.00092
Na2 -0.00249 -0.00155 0.00534
Na3 0.00001 0.00038 0.00034
Na4 0.00021 0.00000 0.00016
Zn1 -0.00008 -0.00029 0.00013
Zn2 0.01574 0.00742 0.00620
Zn3 -0.00481 0.00249 -0.00228
Zn4 0.00036 0.00011 0.00015
Zn5 0.00003 -0.00060 -0.00046
Zn6 0.00016 -0.00010 0.00002
Zn7 0.00003 -0.00011 0.00004
Zn8 -0.00010 -0.00020 -0.00018
Zn9 -0.00438 -0.00219 0.02931
Zn10 0.00028 0.00025 -0.00001
Zn11 -0.00036 -0.00002 0.00050
Zn12 -0.00126 -0.00169 -0.00321
Ag1 -0.00035 0.00015 -0.00006
Ag2 0.00004 -0.00001 0.00007
Ag3 0.00023 0.00006 0.00008
Au1 0.00016 0.00036 0.00012
Au2 0.00184 0.00020 0.00428
Au3 0.00010 -0.00013 -0.00038
Au4 -0.00084 0.00024 0.00073
Au5 0.00114 0.00020 -0.00026
Au6 0.00436 -0.00602 0.00505
Au7 0.00031 -0.00007 0.00031
Au8 0.00154 0.00089 0.00347
Au9 -0.00067 0.00015 0.00009
Au10 -0.01590 -0.01444 -0.07153
Au11 -0.00002 -0.00054 0.00021
Au12 0.00020 0.00015 0.00053
Au13 0.00048 0.00046 -0.00011
Au14 0.00037 -0.00045 0.00013
Au15 0.00000 0.00002 -0.00001
Au16 -0.00034 0.00024 0.00019
Au17 0.00019 0.00009 -0.00017
Au18 -0.00043 0.00101 -0.00049
Au19 -0.00047 0.00005 0.00014
Au20 0.00001 0.00007 -0.00068
Au21 0.00033 -0.00001 0.00026
Au22 -0.00110 0.00088 -0.00069
Au23 0.00024 -0.00003 -0.00015
Au24 0.00251 0.00714 0.00338
Au25 0.00048 0.00061 -0.00152
Au26 -0.00025 -0.00013 -0.00077
Au27 -0.00400 0.01542 0.01736
Au28 0.00043 -0.00017 0.00022
Au29 -0.00074 -0.00159 0.00109
Au30 0.01164 -0.00797 0.00620
Au31 -0.00095 -0.00020 -0.00016
Au32 -0.00037 -0.00014 -0.00027
Au33 -0.00431 -0.00232 -0.00107
Au34 -0.00178 0.00140 -0.00073
Au35 -0.00035 0.00019 0.00031
Au36 0.00010 0.00016 0.00001
Hg1 -0.00019 -0.00020 0.00030
Hg2 0.00019 0.00006 -0.00011
Hg3 -0.00204 0.00018 -0.00114
Tl1 0.00038 -0.00029 0.00007
Tl2 -0.00154 -0.00271 -0.00124

Au10 moved by -0.00409 -0.00078 -0.01441; energy -606824.875728
Na1 -0.00612 -0.00265 -0.00081
Na2 0.00215 0.00143 -0.00502
Na3 -0.00001 0.00021 0.00019
Na4 -0.00007 0.00010 -0.00011
Zn1 -0.00019 -0.00014 -0.00027
Zn2 -0.01657 -0.00794 -0.00647
Zn3 0.00478 -0.00274 0.00256
Zn4 -0.00001 0.00014 -0.00042
Zn5 0.00006 0.00064 0.00054
Zn6 -0.00010 -0.00024 0.00007
Zn7 0.00002 -0.00009 -0.00005
Zn8 -0.00017 -0.00025 0.00001
Zn9 0.00383 0.00205 -0.02772
Zn10 0.00020 -0.00001 -0.00055
Zn11 0.00023 0.00018 -0.00026
Zn12 0.00134 0.00189 0.00324
Ag1 0.00009 0.00012 0.00022
Ag2 -0.00006 -0.00011 -0.00018
Ag3 0.00018 0.00006 0.00024
Au1 -0.00005 0.00005 -0.00005
Au2 -0.00171 -0.00061 -0.00436
Au3 -0.00036 -0.00027 0.00019
Au4 0.00133 -0.00034 -0.00061
Au5 -0.00112 0.00052 0.00020
Au6 -0.00520 0.00645 -0.00540
Au7 0.00011 -0.00030 -0.00022
Au8 -0.00158 -0.00061 -0.00344
Au9 -0.00051 0.00013 -0.00033
Au10 0.01698 0.01530 0.07098
Au11 0.00000 -0.00032 -0.00059
Au12 -0.00009 0.00002 -0.00041
Au13 0.00009 0.00007 -0.00010
Au14 -0.00060 0.00001 -0.00018
Au15 0.00007 0.00007 0.00030
Au16 -0.00019 -0.00002 -0.00020
Au17 0.00014 -0.00023 0.00006
Au18 0.00051 -0.00071 0.00042
Au19 -0.00006 -0.00026 0.00010
Au20 0.00024 0.00029 0.00025
Au21 -0.00008 -0.00032 -0.00058
Au22 0.00116 -0.00093 0.00096
Au23 -0.00005 -0.00042 0.00039
Au24 -0.00209 -0.00678 -0.00332
Au25 -0.00035 -0.00052 0.00142
Au26 0.00013 -0.00020 0.00107
Au27 0.00455 -0.01621 -0.01852
Au28 -0.00030 0.00017 -0.00020
Au29 0.00002 0.00115 -0.00069
Au30 -0.01076 0.00791 -0.00612
Au31 0.00056 0.00060 0.00107
Au32 0.00026 0.00031 -0.00035
Au33 0.00432 0.00253 0.00065
Au34 0.00125 -0.00127 0.00117
Au35 0.00004 -0.00010 -0.00009
Au36 -0.00006 0.00014 -0.00019
Hg1 0.00022 -0.00005 -0.00013
Hg2 -0.00016 0.00000 -0.00041
Hg3 0.00200 -0.00029 0.00148
Tl1 -0.00039 -0.00028 -0.00028
Tl2 0.00220 0.00267 0.00085

Au11 moved by 0.01500 -0.00009 0.00013; energy -606824.875664
Na1 -0.00104 0.00040 0.00001
Na2 -0.00019 -0.00016 0.00035
Na3 0.01149 -0.00573 -0.00562
Na4 0.00010 -0.00006 0.00005
Zn1 0.00043 -0.00036 -0.00052
Zn2 0.00010 -0.00002 -0.00007
Zn3 -0.00134 -0.00006 0.00007
Zn4 0.00019 0.00009 0.00015
Zn5 0.00037 0.00018 -0.00003
Zn6 0.00031 -0.00017 0.00023
Zn7 0.00001 -0.00024 0.00051
Zn8 0.02604 0.01215 0.01148
Zn9 0.00056 0.00051 -0.00014
Zn10 -0.00247 0.00664 -0.00263
Zn11 -0.00005 -0.00032 0.00002
Zn12 0.00026 -0.00032 0.00028
Ag1 -0.00003 0.00028 0.00016
Ag2 -0.00024 -0.00017 -0.00005
Ag3 0.00034 0.00007 0.00021
Au1 0.01610 -0.01087 -0.01105
Au2 0.00016 -0.00041 -0.00007
Au3 0.00221 0.00055 -0.00166
Au4 0.00026 -0.00015 0.00016
Au5 -0.00005 0.00010 -0.00024
Au6 0.00022 -0.00010 0.00059
Au7 0.00536 -0.01011 0.00988
Au8 -0.00184 0.00656 -0.00286
Au9 -0.00062 0.00040 0.00001
Au10 0.00006 -0.00010 0.00022
Au11 -0.08165 -0.00686 -0.00353
Au12 0.00004 -0.00005 0.00001
Au13 0.00033 0.00052 -0.00028
Au14 0.00022 0.00030 0.00021
Au15 0.00410 0.00332 -0.00234
Au16 -0.00213 0.00213 -0.00725
Au17 0.00083 0.00036 0.00188
Au18 -0.00085 -0.00037 -0.00044
Au19 0.00514 -0.00949 0.00725
Au20 0.00019 0.00021 0.00004
Au21 -0.00194 0.00166 0.00286
Au22 0.00013 0.00001 -0.00017
Au23 -0.00079 0.00082 -0.00089
Au24 0.02081 0.00993 0.00711
Au25 0.00005 -0.00014 0.00005
Au26 0.00018 -0.00022 0.00004
Au27 0.00017 0.00010 -0.00029
Au28 0.00009 -0.00025 0.00005
Au29 0.00008 -0.00153 0.00002
Au30 0.00034 0.00002 -0.00029
Au31 -0.00063 0.00075 0.00002
Au32 0.00003 -0.00011 -0.00039
Au33 0.00034 -0.00005 -0.00027
Au34 -0.00008 0.00062 0.00012
Au35 -0.00105 0.00111 -0.00102
Au36 0.00013 -0.00002 0.00001
Hg1 -0.00131 0.00006 -0.00267
Hg2 0.00041 0.00005 -0.00049
Hg3 -0.00024 -0.00008 0.00003
Tl1 -0.00009 -0.00163 -0.00034
Tl2 0.00046 0.00027 0.00152

Au11 moved by -0.01500 0.00009 -0.00013; energy -606824.875716
Na1 0.00076 0.00007 0.00013
Na2 -0.00027 -0.00004 0.00022
Na3 -0.01197 0.00661 0.00643
Na4 0.00005 0.00017 0.00000
Zn1 -0.00070 -0.00007 0.00037
Zn2 -0.00006 -0.00006 0.00009
Zn3 0.00131 -0.00018 0.00028
Zn4 0.00018 0.00016 -0.00042
Zn5 -0.00029 -0.00012 0.00012
Zn6 -0.00023 -0.00016 -0.00012
Zn7 0.00004 0.00005 -0.00055
Zn8 -0.02457 -0.01176 -0.01079
Zn9 -0.00073 -0.00046 -0.00039
Zn10 0.00284 -0.00640 0.00208
Zn11 -0.00008 0.00048 0.00019
Zn12 -0.00017 0.00045 -0.00023
Ag1 -0.00023 -0.00001 -0.00001
Ag2 0.00022 0.00005 -0.00006
Ag3 0.00007 0.00005 0.00010
Au1 -0.01490 0.01060 0.01045
Au2 -0.00001 0.00001 0.00006
Au3 -0.00248 -0.00094 0.00147
Au4 0.00025 0.00005 -0.00005
Au5 0.00009 0.00061 0.00018
Au6 -0.00074 0.00016 -0.00067
Au7 -0.00469 0.00932 -0.00935
Au8 0.00183 -0.00636 0.00290
Au9 -0.00056 -0.00012 -0.00025
Au10 0.00057 -0.00028 0.00010
Au11 0.08098 0.00640 0.00347
Au12 0.00006 0.00023 0.00014
Au13 0.00024 0.00002 0.00007
Au14 -0.00043 -0.00072 -0.00024
Au15 -0.00401 -0.00318 0.00258
Au16 0.00151 -0.00185 0.00715
Au17 -0.00050 -0.00050 -0.00195
Au18 0.00091 0.00065 0.00034
Au19 -0.00592 0.00974 -0.00744
Au20 0.00005 0.00015 -0.00046
Au21 0.00216 -0.00210 -0.00327
Au22 -0.00007 -0.00006 0.00043
Au23 0.00098 -0.00125 0.00112
Au24 -0.02209 -0.01086 -0.00794
Au25 0.00006 0.00021 -0.00014
Au26 -0.00029 -0.00013 0.00026
Au27 0.00012 0.00018 0.00005
Au28 0.00006 0.00026 -0.00003
Au29 -0.00079 0.00112 0.00038
Au30 -0.00003 0.00046 0.00001
Au31 0.00022 -0.00035 0.00088
Au32 -0.00014 0.00028 -0.00024
Au33 -0.00031 0.00026 -0.00011
Au34 -0.00043 -0.00047 0.00034
Au35 0.00074 -0.00102 0.00125
Au36 -0.00008 0.00031 -0.00018
Hg1 0.00139 -0.00033 0.00285
Hg2 -0.00039 0.00002 -0.00003
Hg3 0.00019 -0.00003 0.00030
Tl1 0.00007 0.00103 0.00012
Tl2 0.00020 -0.00032 -0.00196

Au11 moved by 0.00259 0.01477 -0.00006; energy -606824.875782
Na1 -0.00005 0.00693 0.00676
Na2 -0.00029 -0.00003 0.00005
Na3 -0.00452 0.00061 0.00238
Na4 0.00007 0.00000 0.00004
Zn1 -0.00019 -0.00020 0.00004
Zn2 0.00009 0.00002 -0.00008
Zn3 -0.00027 -0.00047 -0.00002
Zn4 0.00014 0.00029 -0.00013
Zn5 -0.00035 0.00005 -0.00028
Zn6 -0.00015 -0.00009 -0.00016
Zn7 0.00013 0.00006 -0.00015
Zn8 0.01547 0.00165 0.00645
Zn9 0.00055 0.00101 -0.00036
Zn10 0.00786 0.03202 -0.01104
Zn11 -0.00001 -0.00087 0.00026
Zn12 0.00008 0.00051 -0.00016
Ag1 -0.00009 0.00001 0.00029
Ag2 -0.00028 -0.00008 0.00003
Ag3 0.00037 0.00027 0.00016
Au1 -0.00386 0.00018 0.00224
Au2 -0.00007 -0.00049 0.00021
Au3 0.00197 0.00016 -0.00128
Au4 0.00016 0.00001 -0.00002
Au5 -0.00039 0.00037 -0.00001
Au6 -0.00041 0.00034 0.00043
Au7 -0.00727 0.00152 -0.00521
Au8 0.00411 0.02057 -0.00456
Au9 -0.00058 0.00004 -0.00005
Au10 0.00058 -0.00013 -0.00003
Au11 -0.02100 -0.07418 0.00613
Au12 0.00005 0.00037 0.00022
Au13 0.00045 0.00018 0.00017
Au14 -0.00035 -0.00016 -0.00008
Au15 0.00355 0.00122 -0.00162
Au16 0.00233 -0.00301 -0.00770
Au17 0.00079 -0.00032 0.00124
Au18 -0.00073 -0.00019 -0.00025
Au19 -0.01075 0.00233 -0.00572
Au20 0.00009 -0.00014 -0.00027
Au21 -0.00275 0.00765 0.01024
Au22 0.00006 -0.00003 0.00002
Au23 0.00099 -0.00069 0.00061
Au24 0.01400 0.00213 0.00601
Au25 0.00003 0.00021 0.00005
Au26 -0.00012 -0.00022 0.00038
Au27 0.00030 0.00038 -0.00025
Au28 0.00031 -0.00128 -0.00173
Au29 -0.00194 0.00323 0.00019
Au30 -0.00014 -0.00137 0.00046
Au31 0.00011 -0.00006 0.00074
Au32 -0.00023 0.00038 -0.00056
Au33 -0.00015 0.00038 -0.00024
Au34 0.00083 0.00136 -0.00011
Au35 0.00069 -0.00053 0.00096
Au36 -0.00012 0.00026 -0.00010
Hg1 0.00150 -0.00387 -0.00540
Hg2 -0.00021 0.00019 -0.00010
Hg3 -0.00005 0.00022 0.00016
Tl1 -0.00089 0.00163 0.00048
Tl2 0.00057 -0.00033 0.00029

Au11 moved by -0.00259 -0.01477 0.00006; energy -606824.875681
Na1 -0.00023 -0.00672 -0.00694
Na2 -0.00017 -0.00018 0.00052
Na3 0.00450 -0.00008 -0.00184
Na4 0.00008 0.00011 0.00002
Zn1 -0.00008 -0.00023 -0.00018
Zn2 -0.00005 -0.00010 0.00010
Zn3 0.00024 0.00025 0.00039
Zn4 0.00023 -0.00005 -0.00013
Zn5 0.00043 0.00001 0.00038
Zn6 0.00022 -0.00025 0.00025
Zn7 -0.00008 -0.00025 0.00010
Zn8 -0.01519 -0.00212 -0.00638
Zn9 -0.00073 -0.00096 -0.00017
Zn10 -0.00689 -0.02942 0.00965
Zn11 -0.00012 0.00103 -0.00003
Zn12 0.00000 -0.00038 0.00020
Ag1 -0.00017 0.00026 -0.00013
Ag2 0.00025 -0.00004 -0.00014
Ag3 0.00004 -0.00015 0.00015
Au1 0.00394 0.00030 -0.00215
Au2 0.00022 0.00009 -0.00022
Au3 -0.00224 -0.00053 0.00108
Au4 0.00035 -0.00011 0.00012
Au5 0.00042 0.00034 -0.00005
Au6 -0.00013 -0.00028 -0.00050
Au7 0.00792 -0.00192 0.00546
Au8 -0.00465 -0.02205 0.00514
Au9 -0.00059 0.00024 -0.00019
Au10 0.00007 -0.00024 0.00035
Au11 0.02109 0.07243 -0.00664
Au12 0.00006 -0.00019 -0.00007
Au13 0.00012 0.00036 -0.00038
Au14 0.00013 -0.00028 0.00003
Au15 -0.00345 -0.00113 0.00189
Au16 -0.00289 0.00312 0.00775
Au17 -0.00046 0.00016 -0.00134
Au18 0.00081 0.00049 0.00017
Au19 0.00990 -0.00246 0.00572
Au20 0.00015 0.00050 -0.00016
Au21 0.00297 -0.00748 -0.00995
Au22 0.00000 -0.00002 0.00024
Au23 -0.00081 0.00026 -0.00038
Au24 -0.01421 -0.00219 -0.00641
Au25 0.00008 -0.00014 -0.00014
Au26 0.00001 -0.00011 -0.00009
Au27 0.00000 -0.00010 0.00001
Au28 -0.00015 0.00126 0.00173
Au29 0.00118 -0.00359 0.00021
Au30 0.00045 0.00179 -0.00073
Au31 -0.00052 0.00046 0.00016
Au32 0.00013 -0.00021 -0.00006
Au33 0.00019 -0.00016 -0.00015
Au34 -0.00132 -0.00117 0.00058
Au35 -0.00099 0.00061 -0.00072
Au36 0.00017 0.00003 -0.00007
Hg1 -0.00145 0.00364 0.00566
Hg2 0.00024 -0.00013 -0.00043
Hg3 0.00000 -0.00033 0.00017
Tl1 0.00092 -0.00223 -0.00071
Tl2 0.00009 0.00029 -0.00070

Au11 moved by 0.00409 0.00078 0.01441; energy -606824.875748
Na1 -0.00030 0.00742 0.00555
Na2 -0.00022 -0.00032 0.00067
Na3 -0.00286 0.00165 -0.00001
Na4 0.00011 0.00003 0.00001
Zn1 -0.00036 -0.00029 0.00039
Zn2 0.00003 -0.00022 0.00024
Zn3 0.00005 -0.00044 -0.00040
Zn4 0.00034 0.00018 -0.00022
Zn5 -0.00016 0.00003 0.00003
Zn6 0.00063 -0.00017 0.00051
Zn7 0.00023 0.00012 -0.00040
Zn8 0.01920 0.00790 0.00416
Zn9 0.00003 0.00016 -0.00021
Zn10 -0.00315 -0.00667 -0.00279
Zn11 -0.00006 -0.00008 0.00023
Zn12 -0.00007 -0.00040 0.00037
Ag1 -0.00002 -0.00025 0.00048
Ag2 -0.00038 0.00007 -0.00011
Ag3 0.00017 0.00001 0.00030
Au1 -0.00403 0.00211 -0.00349
Au2 0.00022 -0.00014 -0.00023
Au3 -0.00114 -0.00030 -0.00013
Au4 0.00030 -0.00018 -0.00048
Au5 -0.00005 0.00031 -0.00037
Au6 0.00081 0.00065 -0.00129
Au7 0.00998 -0.01018 0.00746
Au8 -0.00362 -0.00529 -0.00273
Au9 -0.00052 0.00026 0.00038
Au10 0.00065 -0.00006 0.00045
Au11 -0.02536 -0.00002 -0.06987
Au12 0.00002 0.00007 0.00025
Au13 0.00045 0.00035 0.00019
Au14 -0.00057 -0.00015 0.00015
Au15 -0.00108 -0.00055 -0.00001
Au16 -0.00570 -0.00072 0.02135
Au17 0.00249 0.00045 0.00409
Au18 -0.00072 0.00001 -0.00050
Au19 0.01127 -0.01086 0.00744
Au20 0.00031 0.00016 0.00008
Au21 -0.00088 0.00983 0.00582
Au22 -0.00012 -0.00027 0.00022
Au23 -0.00108 0.00094 -0.00091
Au24 0.01338 0.00735 0.00402
Au25 0.00015 -0.00006 -0.00021
Au26 0.00003 -0.00052 -0.00006
Au27 0.00002 -0.00003 0.00018
Au28 0.00046 -0.00162 -0.00113
Au29 -0.00066 0.00004 -0.00034
Au30 0.00024 0.00053 -0.00008
Au31 -0.00076 0.00085 0.00011
Au32 -0.00005 -0.00021 -0.00013
Au33 -0.00010 0.00022 -0.00024
Au34 0.00012 0.00060 -0.00006
Au35 -0.00131 0.00090 -0.00091
Au36 0.00023 0.00000 -0.00002
Hg1 -0.00877 -0.00358 0.02094
Hg2 0.00045 0.00014 -0.00058
Hg3 -0.00007 -0.00011 0.00031
Tl1 0.00031 -0.00050 -0.00061
Tl2 0.00151 0.00085 0.00218

Au11 moved by -0.00409 -0.00078 -0.01441; energy -606824.875745
Na1 0.00004 -0.00725 -0.00561
Na2 -0.00024 0.00011 -0.00009
Na3 0.00287 -0.00107 0.00050
Na4 0.00004 0.00008 0.00004
Zn1 0.00010 -0.00015 -0.00054
Zn2 0.00001 0.00015 -0.00021
Zn3 -0.00008 0.00021 0.00076
Zn4 0.00003 0.00006 -0.00005
Zn5 0.00025 0.00004 0.00006
Zn6 -0.00055 -0.00017 -0.00041
Zn7 -0.00017 -0.00031 0.00037
Zn8 -0.01861 -0.00800 -0.00422
Zn9 -0.00020 -0.00011 -0.00031
Zn10 0.00364 0.00695 0.00231
Zn11 -0.00008 0.00025 -0.00001
Zn12 0.00016 0.00054 -0.00032
Ag1 -0.00025 0.00053 -0.00031
Ag2 0.00035 -0.00018 0.00000
Ag3 0.00025 0.00010 0.00001
Au1 0.00404 -0.00165 0.00369
Au2 -0.00007 -0.00027 0.00023
Au3 0.00088 -0.00008 -0.00010
Au4 0.00021 0.00008 0.00059
Au5 0.00008 0.00040 0.00030
Au6 -0.00132 -0.00057 0.00118
Au7 -0.00904 0.00929 -0.00698
Au8 0.00353 0.00562 0.00262
Au9 -0.00066 0.00001 -0.00064
Au10 0.00000 -0.00032 -0.00013
Au11 0.02513 -0.00141 0.06957
Au12 0.00008 0.00011 -0.00010
Au13 0.00012 0.00020 -0.00041
Au14 0.00035 -0.00030 -0.00019
Au15 0.00112 0.00063 0.00032
Au16 0.00565 0.00120 -0.02289
Au17 -0.00209 -0.00057 -0.00410
Au18 0.00080 0.00029 0.00042
Au19 -0.01239 0.01125 -0.00759
Au20 -0.00007 0.00019 -0.00050
Au21 0.00114 -0.00963 -0.00583
Au22 0.00019 0.00022 0.00004
Au23 0.00127 -0.00137 0.00115
Au24 -0.01365 -0.00772 -0.00426
Au25 -0.00005 0.00014 0.00012
Au26 -0.00014 0.00019 0.00036
Au27 0.00028 0.00031 -0.00042
Au28 -0.00030 0.00162 0.00114
Au29 -0.00005 -0.00047 0.00072
Au30 0.00007 -0.00005 -0.00020
Au31 0.00035 -0.00046 0.00079
Au32 -0.00005 0.00038 -0.00050
Au33 0.00014 0.00000 -0.00015
Au34 -0.00065 -0.00046 0.00051
Au35 0.00101 -0.00082 0.00115
Au36 -0.00018 0.00029 -0.00015
Hg1 0.00835 0.00305 -0.01949
Hg2 -0.00043 -0.00007 0.00007
Hg3 0.00002 0.00000 0.00002
Tl1 -0.00032 -0.00006 0.00038
Tl2 -0.00089 -0.00092 -0.00266

Au12 moved by 0.01500 -0.00009 0.00013; energy -606824.875706
Na1 -0.00006 0.00007 0.00012
Na2 -0.00139 -0.00008 0.00006
Na3 0.00001 0.00035 0.00026
Na4 -0.00001 0.00006 -0.00006
Zn1 0.00007 -0.00015 -0.00017
Zn2 0.00046 -0.00010 -0.00054
Zn3 -0.00001 -0.00010 0.00029
Zn4 -0.00079 0.00010 -0.00014
Zn5 -0.00277 0.00751 -0.00264
Zn6 0.00063 0.00023 0.00026
Zn7 0.00012 -0.00046 0.00027
Zn8 -0.00010 -0.00048 -0.00004
Zn9 0.00015 0.00004 -0.00015
Zn10 0.00040 0.00034 -0.00014
Zn11 0.02089 0.00957 0.00974
Zn12 0.00017 -0.00001 0.00033
Ag1 -0.00006 0.00003 0.00014
Ag2 0.00024 -0.00036 -0.00007
Ag3 0.01563 -0.00816 -0.00864
Au1 0.00023 0.00005 -0.00005
Au2 0.01623 -0.01097 -0.01034
Au3 -0.00014 -0.00021 0.00002
Au4 0.00299 0.00129 -0.00190
Au5 0.00044 0.00013 0.00010
Au6 -0.00036 -0.00032 -0.00023
Au7 -0.00158 0.00501 -0.00227
Au8 0.00381 -0.00812 0.00817
Au9 -0.00064 0.00028 0.00002
Au10 0.00051 0.00003 0.00025
Au11 -0.00003 -0.00043 -0.00021
Au12 -0.07914 -0.00560 0.00155
Au13 0.00046 0.00025 -0.00012
Au14 -0.00011 -0.00039 0.00005
Au15 -0.00003 -0.00026 0.00027
Au16 -0.00014 0.00021 -0.00025
Au17 0.00043 -0.00047 -0.00028
Au18 0.00037 -0.00121 -0.00015
Au19 -0.00005 -0.00042 0.00003
Au20 -0.00031 0.00069 -0.00076
Au21 0.00027 0.00012 -0.00020
Au22 0.00032 -0.00003 0.00012
Au23 0.00022 -0.00038 0.00035
Au24 -0.00067 0.00109 -0.00103
Au25 0.00020 0.00038 0.00023
Au26 -0.00013 0.00008 0.00013
Au27 -0.00183 0.00226 -0.00907
Au28 0.00434 0.00296 -0.00234
Au29 -0.00182 -0.00056 0.00018
Au30 0.00082 0.00047 0.00145
Au31 -0.00019 0.00014 0.00056
Au32 0.00655 -0.01041 0.00978
Au33 -0.00003 0.00016 -0.00032
Au34 -0.00321 0.00190 0.00285
Au35 0.02245 0.01349 0.01004
Au36 -0.00075 0.00104 -0.00103
Hg1 0.00013 -0.00132 0.00003
Hg2 0.00005 -0.00029 -0.00040
Hg3 0.00011 0.00022 0.00187
Tl1 -0.00358 0.00076 -0.00585
Tl2 0.00021 -0.00002 -0.00018

Au12 moved by -0.01500 0.00009 -0.00013; energy -606824.875707
Na1 -0.00022 0.00037 -0.00001
Na2 0.00092 -0.00017 0.00048
Na3 -0.00002 0.00023 0.00027
Na4 0.00015 0.00004 0.00011
Zn1 -0.00034 -0.00028 0.00003
Zn2 -0.00042 0.00003 0.00057
Zn3 -0.00002 -0.00012 0.00007
Zn4 0.00116 0.00018 -0.00010
Zn5 0.00296 -0.00744 0.00271
Zn6 -0.00057 -0.00056 -0.00016
Zn7 -0.00007 0.00025 -0.00028
Zn8 -0.00017 0.00004 -0.00014
Zn9 -0.00034 0.00003 -0.00039
Zn10 0.00007 -0.00009 -0.00043
Zn11 -0.02251 -0.01011 -0.01031
Zn12 -0.00008 0.00013 -0.00027
Ag1 -0.00020 0.00024 0.00001
Ag2 -0.00027 0.00024 -0.00004
Ag3 -0.01429 0.00774 0.00843
Au1 -0.00012 0.00035 0.00011
Au2 -0.01723 0.01128 0.01100
Au3 -0.00012 -0.00018 -0.00022
Au4 -0.00247 -0.00137 0.00198
Au5 -0.00042 0.00058 -0.00017
Au6 -0.00017 0.00039 0.00014
Au7 0.00193 -0.00532 0.00231
Au8 -0.00409 0.00875 -0.00856
Au9 -0.00053 0.00000 -0.00025
Au10 0.00014 -0.00041 0.00008
Au11 0.00000 -0.00043 -0.00015
Au12 0.07917 0.00544 -0.00162
Au13 0.00011 0.00028 -0.00009
Au14 -0.00012 -0.00004 -0.00011
Au15 0.00010 0.00036 0.00001
Au16 -0.00039 0.00000 0.00024
Au17 -0.00010 0.00032 0.00018
Au18 -0.00030 0.00150 0.00007
Au19 -0.00048 0.00023 0.00021
Au20 0.00056 -0.00035 0.00033
Au21 -0.00004 -0.00047 -0.00013
Au22 -0.00025 -0.00002 0.00014
Au23 -0.00003 -0.00006 -0.00011
Au24 0.00105 -0.00116 0.00088
Au25 -0.00011 -0.00031 -0.00033
Au26 0.00002 -0.00043 0.00018
Au27 0.00224 -0.00203 0.00889
Au28 -0.00421 -0.00301 0.00240
Au29 0.00112 0.00016 0.00022
Au30 -0.00053 -0.00002 -0.00175
Au31 -0.00022 0.00026 0.00034
Au32 -0.00638 0.01012 -0.00995
Au33 0.00006 0.00005 -0.00008
Au34 0.00272 -0.00167 -0.00233
Au35 -0.02111 -0.01249 -0.00911
Au36 0.00080 -0.00076 0.00087
Hg1 -0.00009 0.00106 0.00014
Hg2 -0.00002 0.00035 -0.00013
Hg3 -0.00016 -0.00033 -0.00153
Tl1 0.00350 -0.00133 0.00564
Tl2 0.00044 -0.00002 -0.00024

Au12 moved by 0.00259 0.01477 -0.00006; energy -606824.875722
Na1 -0.00020 0.00033 -0.00012
Na2 -0.00019 0.00851 0.00887
Na3 0.00003 0.00020 0.00027
Na4 0.00010 0.00019 0.00019
Zn1 -0.00012 -0.00019 -0.00029
Zn2 0.00002 -0.00005 0.00004
Zn3 -0.00001 -0.00005 0.00026
Zn4 0.00003 -0.00015 -0.00023
Zn5 0.00793 0.03305 -0.01155
Zn6 0.00051 0.00075 -0.00001
Zn7 0.00019 0.00027 -0.00021
Zn8 -0.00012 -0.00125 0.00015
Zn9 -0.00025 0.00010 -0.00055
Zn10 0.00008 0.00029 -0.00049
Zn11 0.01239 0.00067 0.00536
Zn12 0.00009 0.00020 -0.00005
Ag1 -0.00001 0.00014 0.00023
Ag2 -0.00027 0.00015 0.00009
Ag3 -0.00557 0.00032 0.00253
Au1 -0.00013 -0.00055 0.00040
Au2 -0.00377 0.00002 0.00221
Au3 -0.00013 -0.00003 -0.00010
Au4 0.00239 0.00048 -0.00122
Au5 -0.00001 0.00045 0.00012
Au6 -0.00059 0.00003 -0.00002
Au7 0.00367 0.01773 -0.00367
Au8 -0.00700 0.00169 -0.00483
Au9 -0.00031 0.00022 -0.00021
Au10 0.00038 -0.00029 0.00025
Au11 -0.00015 -0.00013 -0.00019
Au12 -0.01962 -0.07377 0.00723
Au13 0.00029 0.00018 0.00011
Au14 -0.00021 0.00020 0.00021
Au15 0.00009 -0.00105 -0.00153
Au16 -0.00029 0.00019 -0.00014
Au17 -0.00018 -0.00157 0.00047
Au18 -0.00160 0.00328 -0.00006
Au19 -0.00044 0.00013 0.00004
Au20 0.00043 -0.00006 0.00007
Au21 0.00099 0.00066 -0.00032
Au22 -0.00017 0.00031 0.00020
Au23 -0.00003 -0.00012 -0.00004
Au24 0.00109 -0.00063 0.00084
Au25 -0.00017 -0.00002 -0.00021
Au26 0.00016 -0.00026 0.00044
Au27 0.00295 -0.00293 -0.00919
Au28 0.00347 0.00140 -0.00179
Au29 -0.00088 -0.00059 -0.00007
Au30 0.00073 0.00000 0.00098
Au31 -0.00012 -0.00033 0.00053
Au32 -0.01039 0.00314 -0.00727
Au33 0.00022 0.00013 -0.00018
Au34 -0.00109 0.00847 0.01139
Au35 0.01453 0.00315 0.00672
Au36 0.00084 -0.00036 0.00024
Hg1 -0.00115 0.00196 0.00027
Hg2 -0.00046 0.00019 -0.00007
Hg3 0.00016 -0.00030 0.00080
Tl1 0.00153 -0.00463 -0.00667
Tl2 0.00035 0.00011 -0.00018

Au12 moved by -0.00259 -0.01477 0.00006; energy -606824.875726
Na1 -0.00009 0.00012 0.00023
Na2 -0.00028 -0.00843 -0.00794
Na3 -0.00004 0.00038 0.00026
Na4 0.00004 -0.00009 -0.00013
Zn1 -0.00013 -0.00024 0.00014
Zn2 0.00002 -0.00002 -0.00003
Zn3 -0.00002 -0.00017 0.00011
Zn4 0.00034 0.00040 -0.00003
Zn5 -0.00842 -0.03555 0.01256
Zn6 -0.00043 -0.00108 0.00010
Zn7 -0.00013 -0.00047 0.00020
Zn8 -0.00014 0.00080 -0.00035
Zn9 0.00008 -0.00004 0.00002
Zn10 0.00040 -0.00005 -0.00008
Zn11 -0.01296 -0.00048 -0.00535
Zn12 0.00000 -0.00008 0.00012
Ag1 -0.00026 0.00013 -0.00008
Ag2 0.00025 -0.00026 -0.00020
Ag3 0.00607 -0.00017 -0.00225
Au1 0.00025 0.00095 -0.00034
Au2 0.00391 -0.00047 -0.00222
Au3 -0.00013 -0.00035 -0.00010
Au4 -0.00187 -0.00059 0.00132
Au5 0.00004 0.00025 -0.00019
Au6 0.00007 0.00003 -0.00007
Au7 -0.00290 -0.01664 0.00330
Au8 0.00670 -0.00139 0.00466
Au9 -0.00087 0.00005 -0.00003
Au10 0.00027 -0.00009 0.00008
Au11 0.00012 -0.00074 -0.00018
Au12 0.01961 0.07527 -0.00727
Au13 0.00027 0.00034 -0.00030
Au14 -0.00003 -0.00064 -0.00026
Au15 -0.00003 0.00118 0.00183
Au16 -0.00024 0.00002 0.00013
Au17 0.00051 0.00147 -0.00056
Au18 0.00173 -0.00304 -0.00003
Au19 -0.00010 -0.00033 0.00020
Au20 -0.00018 0.00041 -0.00050
Au21 -0.00079 -0.00103 -0.00001
Au22 0.00023 -0.00037 0.00006
Au23 0.00022 -0.00031 0.00028
Au24 -0.00072 0.00057 -0.00100
Au25 0.00028 0.00009 0.00013
Au26 -0.00027 -0.00008 -0.00013
Au27 -0.00262 0.00333 0.00888
Au28 -0.00334 -0.00139 0.00182
Au29 0.00018 0.00017 0.00046
Au30 -0.00044 0.00046 -0.00127
Au31 -0.00028 0.00072 0.00037
Au32 0.01058 -0.00304 0.00687
Au33 -0.00019 0.00007 -0.00020
Au34 0.00057 -0.00884 -0.01154
Au35 -0.01422 -0.00306 -0.00624
Au36 -0.00078 0.00064 -0.00040
Hg1 0.00115 -0.00221 -0.00008
Hg2 0.00049 -0.00013 -0.00045
Hg3 -0.00021 0.00018 -0.00047
Tl1 -0.00153 0.00399 0.00639
Tl2 0.00029 -0.00016 -0.00023

Au12 moved by 0.00409 0.00078 0.01441; energy -606824.875713
Na1 -0.00020 0.00016 0.00029
Na2 -0.00054 0.00895 0.00701
Na3 0.00005 0.00026 0.00031
Na4 0.00002 0.00013 0.00025
Zn1 -0.00003 -0.00041 -0.00007
Zn2 -0.00023 -0.00006 0.00051
Zn3 -0.00014 -0.00013 0.00000
Zn4 0.00012 -0.00015 -0.00064
Zn5 -0.00351 -0.00724 -0.00269
Zn6 0.00012 -0.00007 0.00013
Zn7 -0.00004 -0.00047 0.00037
Zn8 -0.00004 -0.00037 0.00002
Zn9 0.00033 0.00007 0.00001
Zn10 0.00010 0.00004 -0.00020
Zn11 0.01595 0.00624 0.00393
Zn12 0.00025 0.00041 -0.00041
Ag1 0.00009 0.00015 0.00008
Ag2 0.00017 0.00001 -0.00042
Ag3 -0.00370 0.00112 -0.00221
Au1 0.00034 0.00012 -0.00052
Au2 -0.00285 0.00145 -0.00406
Au3 -0.00011 -0.00011 -0.00053
Au4 -0.00049 0.00001 0.00038
Au5 0.00062 0.00065 -0.00023
Au6 -0.00054 -0.00013 -0.00022
Au7 -0.00301 -0.00452 -0.00215
Au8 0.00766 -0.00791 0.00528
Au9 -0.00020 0.00035 0.00009
Au10 0.00041 0.00009 0.00064
Au11 -0.00009 -0.00026 -0.00001
Au12 -0.01954 0.00116 -0.07656
Au13 0.00047 -0.00014 -0.00034
Au14 -0.00026 -0.00027 -0.00005
Au15 0.00024 -0.00158 -0.00100
Au16 -0.00041 0.00003 0.00025
Au17 0.00027 0.00011 -0.00002
Au18 -0.00018 0.00043 -0.00053
Au19 -0.00032 -0.00031 0.00032
Au20 -0.00052 0.00076 -0.00064
Au21 0.00025 0.00017 -0.00049
Au22 0.00001 -0.00010 0.00012
Au23 0.00018 -0.00036 0.00009
Au24 -0.00093 0.00079 -0.00110
Au25 -0.00045 -0.00003 0.00001
Au26 -0.00002 -0.00019 0.00057
Au27 -0.00699 -0.00161 0.02597
Au28 -0.00093 -0.00048 -0.00025
Au29 -0.00088 -0.00045 -0.00039
Au30 0.00164 0.00044 0.00303
Au31 0.00011 -0.00002 0.00052
Au32 0.01172 -0.01068 0.00737
Au33 -0.00003 0.00003 -0.00026
Au34 -0.00011 0.00942 0.00628
Au35 0.01322 0.00818 0.00471
Au36 -0.00107 0.00138 -0.00115
Hg1 0.00030 -0.00036 -0.00037
Hg2 -0.00035 0.00016 -0.00033
Hg3 0.00153 0.00056 0.00327
Tl1 -0.00780 -0.00511 0.02601
Tl2 0.00034 -0.00027 0.00005

Au12 moved by -0.00409 -0.00078 -0.01441; energy -606824.875704
Na1 -0.00009 0.00030 -0.00019
Na2 0.00005 -0.00883 -0.00625
Na3 -0.00006 0.00032 0.00021
Na4 0.00013 -0.00004 -0.00021
Zn1 -0.00023 -0.00002 -0.00007
Zn2 0.00027 -0.00001 -0.00049
Zn3 0.00012 -0.00009 0.00037
Zn4 0.00024 0.00041 0.00039
Zn5 0.00357 0.00728 0.00269
Zn6 -0.00006 -0.00026 -0.00004
Zn7 0.00010 0.00027 -0.00038
Zn8 -0.00022 -0.00007 -0.00022
Zn9 -0.00051 -0.00001 -0.00054
Zn10 0.00036 0.00019 -0.00037
Zn11 -0.01688 -0.00638 -0.00385
Zn12 -0.00017 -0.00029 0.00048
Ag1 -0.00035 0.00012 0.00008
Ag2 -0.00019 -0.00013 0.00031
Ag3 0.00413 -0.00099 0.00257
Au1 -0.00023 0.00028 0.00059
Au2 0.00307 -0.00190 0.00395
Au3 -0.00016 -0.00028 0.00033
Au4 0.00098 -0.00012 -0.00025
Au5 -0.00061 0.00004 0.00020
Au6 0.00001 0.00019 0.00014
Au7 0.00343 0.00408 0.00232
Au8 -0.00817 0.00861 -0.00559
Au9 -0.00098 -0.00007 -0.00033
Au10 0.00023 -0.00047 -0.00030
Au11 0.00005 -0.00060 -0.00036
Au12 0.01977 -0.00056 0.07649
Au13 0.00009 0.00066 0.00014
Au14 0.00003 -0.00017 -0.00001
Au15 -0.00017 0.00169 0.00129
Au16 -0.00013 0.00019 -0.00025
Au17 0.00006 -0.00027 -0.00007
Au18 0.00026 -0.00012 0.00046
Au19 -0.00021 0.00011 -0.00008
Au20 0.00077 -0.00041 0.00022
Au21 -0.00001 -0.00051 0.00017
Au22 0.00005 0.00004 0.00014
Au23 0.00001 -0.00008 0.00014
Au24 0.00131 -0.00086 0.00094
Au25 0.00055 0.00011 -0.00010
Au26 -0.00009 -0.00016 -0.00025
Au27 0.00672 0.00159 -0.02453
Au28 0.00112 0.00050 0.00023
Au29 0.00018 0.00004 0.00077
Au30 -0.00138 0.00000 -0.00339
Au31 -0.00052 0.00042 0.00039
Au32 -0.01128 0.01031 -0.00765
Au33 0.00004 0.00018 -0.00012
Au34 -0.00043 -0.00976 -0.00609
Au35 -0.01288 -0.00778 -0.00439
Au36 0.00113 -0.00110 0.00099
Hg1 -0.00027 0.00009 0.00055
Hg2 0.00037 -0.00011 -0.00019
Hg3 -0.00154 -0.00066 -0.00288
Tl1 0.00831 0.00486 -0.02764
Tl2 0.00031 0.00022 -0.00046

Au13 moved by 0.01500 -0.00009 0.00013; energy -606824.875720
Na1 -0.00010 0.00012 0.00020
Na2 -0.00027 0.00005 0.00025
Na3 0.00009 0.00032 0.00015
Na4 0.00134 0.00007 -0.00010
Zn1 0.00035 -0.00039 -0.00014
Zn2 -0.00008 -0.00116 -0.00020
Zn3 0.00009 -0.00026 0.00013
Zn4 0.00031 -0.00003 -0.00002
Zn5 -0.00252 0.00341 -0.00918
Zn6 0.00016 -0.00044 -0.00005
Zn7 0.02740 -0.01079 -0.00984
Zn8 -0.00019 -0.00032 0.00009
Zn9 0.00006 0.00015 -0.00044
Zn10 0.00003 0.00018 0.00092
Zn11 0.00009 0.00002 0.00060
Zn12 -0.00208 -0.00046 -0.00014
Ag1 0.01893 0.00965 0.00765
Ag2 0.00017 0.00002 0.00027
Ag3 0.00005 -0.00023 0.00028
Au1 -0.00097 0.00117 -0.00103
Au2 0.00040 -0.00031 -0.00003
Au3 0.00024 -0.00009 0.00011
Au4 -0.00009 0.00038 -0.00024
Au5 0.00012 0.00037 -0.00002
Au6 -0.00036 0.00046 -0.00026
Au7 0.00021 -0.00003 0.00034
Au8 0.00007 0.00011 0.00004
Au9 0.00050 -0.00196 -0.00036
Au10 0.00077 -0.00051 0.00025
Au11 0.00003 -0.00027 -0.00003
Au12 0.00022 0.00007 0.00022
Au13 -0.08144 0.00050 0.00437
Au14 -0.00016 -0.00049 -0.00018
Au15 0.00002 0.00034 0.00005
Au16 0.00376 -0.00822 0.00894
Au17 -0.00353 -0.00480 -0.00374
Au18 0.00081 0.00010 -0.00100
Au19 -0.00298 0.00130 -0.00431
Au20 0.00277 0.00148 -0.00192
Au21 0.00037 0.00016 0.00172
Au22 -0.00219 0.00016 0.00037
Au23 0.01676 -0.01007 -0.01079
Au24 0.00030 -0.00029 0.00009
Au25 -0.00074 0.00087 -0.00092
Au26 0.01615 0.01215 0.01263
Au27 -0.00388 0.00665 -0.00163
Au28 0.00630 -0.00936 0.01107
Au29 -0.00006 -0.00004 0.00023
Au30 0.00055 0.00029 0.00000
Au31 -0.00006 0.00014 0.00034
Au32 0.00417 0.00292 -0.00268
Au33 0.00029 0.00004 0.00000
Au34 -0.00004 -0.00004 0.00057
Au35 -0.00014 0.00006 0.00017
Au36 0.00015 -0.00004 -0.00050
Hg1 -0.00004 0.00027 0.00052
Hg2 0.00041 0.00007 -0.00023
Hg3 0.00012 -0.00028 0.00034
Tl1 0.00026 0.00001 -0.00030
Tl2 -0.00291 0.00685 -0.00262

Au13 moved by -0.01500 0.00009 -0.00013; energy -606824.875656
Na1 -0.00019 0.00032 -0.00009
Na2 -0.00020 -0.00025 0.00032
Na3 -0.00009 0.00026 0.00037
Na4 -0.00119 0.00005 0.00017
Zn1 -0.00060 -0.00004 0.00000
Zn2 0.00013 0.00110 0.00022
Zn3 -0.00011 0.00004 0.00023
Zn4 0.00006 0.00028 -0.00024
Zn5 0.00247 -0.00335 0.00923
Zn6 -0.00010 0.00010 0.00014
Zn7 -0.02545 0.00977 0.00911
Zn8 -0.00008 -0.00014 -0.00027
Zn9 -0.00023 -0.00009 -0.00010
Zn10 0.00043 0.00006 -0.00147
Zn11 -0.00022 0.00015 -0.00039
Zn12 0.00217 0.00062 0.00022
Ag1 -0.02049 -0.01004 -0.00805
Ag2 -0.00020 -0.00014 -0.00038
Ag3 0.00036 0.00035 0.00003
Au1 0.00108 -0.00077 0.00110
Au2 -0.00025 -0.00009 0.00002
Au3 -0.00051 -0.00029 -0.00032
Au4 0.00059 -0.00047 0.00036
Au5 -0.00009 0.00034 -0.00005
Au6 -0.00016 -0.00041 0.00016
Au7 0.00021 -0.00034 -0.00025
Au8 -0.00016 0.00016 -0.00006
Au9 -0.00168 0.00221 0.00011
Au10 -0.00013 0.00013 0.00007
Au11 -0.00006 -0.00059 -0.00034
Au12 -0.00013 0.00010 -0.00008
Au13 0.08180 -0.00009 -0.00472
Au14 -0.00007 0.00004 0.00013
Au15 0.00006 -0.00024 0.00023
Au16 -0.00411 0.00810 -0.00856
Au17 0.00378 0.00476 0.00376
Au18 -0.00071 0.00019 0.00090
Au19 0.00252 -0.00152 0.00458
Au20 -0.00255 -0.00115 0.00152
Au21 -0.00011 -0.00049 -0.00203
Au22 0.00224 -0.00019 -0.00010
Au23 -0.01767 0.01036 0.01173
Au24 0.00009 0.00022 -0.00025
Au25 0.00084 -0.00079 0.00083
Au26 -0.01539 -0.01182 -0.01160
Au27 0.00406 -0.00641 0.00138
Au28 -0.00640 0.00981 -0.01153
Au29 -0.00065 -0.00036 0.00016
Au30 -0.00023 0.00019 -0.00027
Au31 -0.00036 0.00026 0.00056
Au32 -0.00425 -0.00270 0.00202
Au33 -0.00027 0.00017 -0.00038
Au34 -0.00049 0.00017 -0.00013
Au35 -0.00018 0.00003 0.00006
Au36 -0.00008 0.00033 0.00032
Hg1 0.00008 -0.00054 -0.00035
Hg2 -0.00039 0.00000 -0.00029
Hg3 -0.00017 0.00018 0.00000
Tl1 -0.00027 -0.00058 0.00009
Tl2 0.00365 -0.00692 0.00222

Au13 moved by 0.00259 0.01477 -0.00006; energy -606824.875647
Na1 -0.00013 0.00043 -0.00003
Na2 0.00003 0.00106 0.00022
Na3 0.00003 0.00035 0.00006
Na4 0.00021 0.00027 0.00015
Zn1 -0.00048 -0.00015 0.00004
Zn2 -0.00112 0.00161 0.00036
Zn3 0.00031 -0.00019 0.00018
Zn4 -0.00009 0.00033 -0.00001
Zn5 0.00364 -0.00082 -0.01411
Zn6 -0.00010 -0.00023 0.00037
Zn7 -0.00673 -0.00148 0.00147
Zn8 -0.00021 0.00008 -0.00011
Zn9 -0.00002 0.00043 -0.00041
Zn10 0.00018 -0.00020 0.00021
Zn11 0.00011 0.00029 -0.00019
Zn12 -0.00083 0.00385 0.00680
Ag1 0.01266 0.00137 0.00462
Ag2 -0.00017 -0.00027 -0.00005
Ag3 0.00007 0.00015 0.00027
Au1 0.00100 -0.00035 0.00054
Au2 0.00040 0.00005 0.00026
Au3 0.00013 0.00006 -0.00018
Au4 0.00071 -0.00002 0.00072
Au5 -0.00027 0.00077 0.00006
Au6 -0.00066 0.00018 -0.00016
Au7 -0.00005 -0.00122 -0.00138
Au8 0.00017 0.00033 0.00000
Au9 -0.00209 0.00281 0.00004
Au10 -0.00028 -0.00114 0.00062
Au11 0.00024 -0.00054 -0.00014
Au12 0.00007 0.00001 -0.00032
Au13 -0.01413 -0.08663 0.00150
Au14 -0.00038 -0.00008 0.00005
Au15 -0.00010 0.00020 0.00011
Au16 -0.00684 0.00177 -0.00480
Au17 -0.00261 0.01278 0.01728
Au18 0.00010 -0.00013 0.00023
Au19 0.00060 -0.00451 -0.00302
Au20 0.00171 0.00085 -0.00088
Au21 0.00042 -0.00054 0.00054
Au22 -0.00002 -0.00011 -0.00023
Au23 -0.00842 0.00010 0.00343
Au24 -0.00007 -0.00093 0.00000
Au25 0.00074 -0.00049 0.00048
Au26 0.01412 0.00174 0.00868
Au27 0.00570 0.03335 -0.00454
Au28 -0.01005 0.00331 -0.00730
Au29 -0.00005 0.00008 0.00012
Au30 0.00027 0.00027 -0.00039
Au31 -0.00009 0.00021 0.00069
Au32 0.00322 0.00135 -0.00183
Au33 -0.00003 -0.00004 -0.00024
Au34 -0.00028 0.00012 0.00081
Au35 -0.00032 0.00037 0.00015
Au36 0.00043 0.00001 -0.00034
Hg1 0.00043 0.00033 0.00028
Hg2 0.00003 0.00010 -0.00035
Hg3 -0.00032 -0.00001 0.00026
Tl1 0.00012 -0.00032 -0.00022
Tl2 0.00905 0.02904 -0.01035

Au13 moved by -0.00259 -0.01477 0.00006; energy -606824.875633
Na1 -0.00015 0.00001 0.00015
Na2 -0.00049 -0.00126 0.00033
Na3 -0.00004 0.00023 0.00047
Na4 -0.00005 -0.00016 -0.00010
Zn1 0.00022 -0.00028 -0.00018
Zn2 0.00112 -0.00167 -0.00033
Zn3 -0.00035 -0.00003 0.00018
Zn4 0.00045 -0.00008 -0.00025
Zn5 -0.00351 0.00077 0.01386
Zn6 0.00016 -0.00012 -0.00029
Zn7 0.00680 0.00137 -0.00149
Zn8 -0.00005 -0.00054 -0.00007
Zn9 -0.00015 -0.00037 -0.00012
Zn10 0.00029 0.00044 -0.00077
Zn11 -0.00024 -0.00012 0.00040
Zn12 0.00088 -0.00347 -0.00636
Ag1 -0.01336 -0.00110 -0.00462
Ag2 0.00014 0.00015 -0.00007
Ag3 0.00033 -0.00003 0.00005
Au1 -0.00088 0.00074 -0.00048
Au2 -0.00025 -0.00045 -0.00027
Au3 -0.00040 -0.00044 -0.00004
Au4 -0.00020 -0.00007 -0.00061
Au5 0.00030 -0.00005 -0.00013
Au6 0.00015 -0.00012 0.00007
Au7 0.00047 0.00085 0.00147
Au8 -0.00026 -0.00005 -0.00003
Au9 0.00094 -0.00256 -0.00028
Au10 0.00095 0.00084 -0.00031
Au11 -0.00027 -0.00033 -0.00022
Au12 0.00003 0.00018 0.00044
Au13 0.01457 0.08688 -0.00111
Au14 0.00016 -0.00036 -0.00011
Au15 0.00017 -0.00010 0.00018
Au16 0.00651 -0.00159 0.00493
Au17 0.00312 -0.01346 -0.01824
Au18 -0.00001 0.00042 -0.00031
Au19 -0.00112 0.00439 0.00320
Au20 -0.00147 -0.00049 0.00046
Au21 -0.00016 0.00022 -0.00084
Au22 0.00009 0.00006 0.00049
Au23 0.00851 -0.00061 -0.00316
Au24 0.00046 0.00087 -0.00016
Au25 -0.00064 0.00057 -0.00057
Au26 -0.01370 -0.00210 -0.00807
Au27 -0.00502 -0.03076 0.00391
Au28 0.00994 -0.00326 0.00711
Au29 -0.00066 -0.00050 0.00026
Au30 0.00003 0.00020 0.00010
Au31 -0.00032 0.00018 0.00021
Au32 -0.00331 -0.00120 0.00119
Au33 0.00007 0.00025 -0.00015
Au34 -0.00024 0.00002 -0.00037
Au35 0.00000 -0.00028 0.00008
Au36 -0.00037 0.00028 0.00017
Hg1 -0.00041 -0.00060 -0.00012
Hg2 -0.00001 -0.00004 -0.00017
Hg3 0.00029 -0.00008 0.00007
Tl1 -0.00013 -0.00026 0.00000
Tl2 -0.00896 -0.03090 0.01064

Au13 moved by 0.00409 0.00078 0.01441; energy -606824.875701
Na1 -0.00012 -0.00003 0.00013
Na2 -0.00034 -0.00013 0.00041
Na3 -0.00016 0.00024 0.00080
Na4 0.00047 0.00024 0.00018
Zn1 0.00022 -0.00034 -0.00007
Zn2 0.00004 0.00005 -0.00055
Zn3 0.00007 -0.00007 0.00034
Zn4 0.00043 0.00007 -0.00009
Zn5 -0.01041 -0.01146 0.02984
Zn6 0.00039 -0.00009 0.00022
Zn7 -0.00249 0.00011 -0.00443
Zn8 -0.00011 0.00005 0.00035
Zn9 -0.00019 -0.00006 0.00013
Zn10 0.00108 0.00055 0.00197
Zn11 -0.00023 0.00007 0.00078
Zn12 -0.00080 0.00673 0.00493
Ag1 0.01408 0.00633 0.00283
Ag2 0.00030 -0.00003 0.00022
Ag3 0.00012 0.00006 0.00005
Au1 -0.00118 0.00133 -0.00101
Au2 0.00006 -0.00015 0.00021
Au3 0.00024 -0.00023 0.00032
Au4 -0.00002 0.00058 -0.00025
Au5 -0.00012 0.00043 0.00000
Au6 -0.00048 0.00031 0.00008
Au7 0.00013 -0.00182 -0.00098
Au8 -0.00008 0.00013 0.00018
Au9 -0.00084 0.00004 -0.00079
Au10 0.00041 -0.00047 0.00021
Au11 -0.00016 -0.00009 0.00019
Au12 0.00009 0.00028 -0.00016
Au13 -0.01712 -0.00430 -0.08134
Au14 -0.00028 -0.00032 0.00032
Au15 0.00011 0.00034 0.00006
Au16 0.00866 -0.00842 0.00570
Au17 -0.00208 0.01996 0.01636
Au18 -0.00099 0.00029 0.00046
Au19 -0.00570 -0.00314 0.01850
Au20 -0.00080 -0.00010 -0.00010
Au21 0.00231 0.00034 0.00437
Au22 -0.00052 -0.00032 0.00007
Au23 -0.00733 0.00199 -0.00320
Au24 0.00017 0.00017 -0.00045
Au25 -0.00091 0.00069 -0.00101
Au26 0.01638 0.00934 0.00662
Au27 -0.00221 -0.00141 -0.00636
Au28 0.01264 -0.01047 0.00795
Au29 -0.00009 -0.00051 0.00022
Au30 0.00028 0.00002 0.00000
Au31 0.00001 0.00001 0.00027
Au32 -0.00102 -0.00043 -0.00035
Au33 0.00016 -0.00001 -0.00012
Au34 0.00007 0.00046 -0.00119
Au35 -0.00014 0.00011 -0.00003
Au36 0.00032 -0.00014 -0.00006
Hg1 0.00050 0.00000 0.00085
Hg2 0.00042 -0.00006 0.00017
Hg3 -0.00007 -0.00030 0.00047
Tl1 0.00006 -0.00044 -0.00009
Tl2 -0.00324 -0.00600 -0.00408

Au13 moved by -0.00409 -0.00078 -0.01441; energy -606824.875645
Na1 -0.00017 0.00047 -0.00002
Na2 -0.00012 -0.00008 0.00016
Na3 0.00015 0.00034 -0.00025
Na4 -0.00031 -0.00013 -0.00012
Zn1 -0.00048 -0.00009 -0.00006
Zn2 0.00001 -0.00013 0.00057
Zn3 -0.00009 -0.00015 0.00002
Zn4 -0.00007 0.00017 -0.00017
Zn5 0.01119 0.01227 -0.03153
Zn6 -0.00032 -0.00026 -0.00014
Zn7 0.00247 -0.00027 0.00444
Zn8 -0.00016 -0.00050 -0.00056
Zn9 0.00002 0.00012 -0.00067
Zn10 -0.00058 -0.00030 -0.00247
Zn11 0.00011 0.00011 -0.00057
Zn12 0.00083 -0.00621 -0.00461
Ag1 -0.01491 -0.00631 -0.00272
Ag2 -0.00033 -0.00009 -0.00032
Ag3 0.00029 0.00005 0.00026
Au1 0.00129 -0.00092 0.00108
Au2 0.00009 -0.00026 -0.00022
Au3 -0.00050 -0.00016 -0.00053
Au4 0.00053 -0.00068 0.00036
Au5 0.00016 0.00028 -0.00006
Au6 -0.00005 -0.00025 -0.00017
Au7 0.00030 0.00145 0.00108
Au8 -0.00001 0.00015 -0.00021
Au9 -0.00034 0.00024 0.00055
Au10 0.00024 0.00010 0.00011
Au11 0.00013 -0.00076 -0.00055
Au12 0.00001 -0.00010 0.00030
Au13 0.01721 0.00486 0.08244
Au14 0.00005 -0.00012 -0.00036
Au15 -0.00004 -0.00023 0.00022
Au16 -0.00875 0.00821 -0.00542
Au17 0.00264 -0.02119 -0.01734
Au18 0.00109 0.00000 -0.00056
Au19 0.00478 0.00271 -0.01705
Au20 0.00106 0.00046 -0.00034
Au21 -0.00210 -0.00069 -0.00477
Au22 0.00058 0.00026 0.00018
Au23 0.00755 -0.00245 0.00330
Au24 0.00021 -0.00025 0.00029
Au25 0.00102 -0.00060 0.00093
Au26 -0.01570 -0.00925 -0.00609
Au27 0.00247 0.00152 0.00615
Au28 -0.01309 0.01104 -0.00831
Au29 -0.00062 0.00010 0.00019
Au30 0.00003 0.00044 -0.00027
Au31 -0.00042 0.00039 0.00063
Au32 0.00090 0.00059 -0.00025
Au33 -0.00011 0.00021 -0.00026
Au34 -0.00060 -0.00032 0.00164
Au35 -0.00017 -0.00003 0.00027
Au36 -0.00026 0.00043 -0.00012
Hg1 -0.00047 -0.00027 -0.00068
Hg2 -0.00040 0.00013 -0.00068
Hg3 0.00003 0.00019 -0.00014
Tl1 -0.00007 -0.00013 -0.00013
Tl2 0.00384 0.00594 0.00360

Au14 moved by 0.01500 -0.00009 0.00013; energy -606824.875646
Na1 0.00115 0.00025 -0.00004
Na2 -0.00023 -0.00014 0.00034
Na3 0.01465 0.00757 0.00654
Na4 0.00009 -0.00003 0.00017
Zn1 -0.00022 -0.00022 0.00133
Zn2 0.00009 0.00005 -0.00023
Zn3 -0.00233 -0.00078 0.00002
Zn4 0.00030 -0.00007 0.00043
Zn5 0.00033 -0.00025 -0.00007
Zn6 -0.00242 0.00262 -0.00839
Zn7 -0.00002 -0.00008 0.00013
Zn8 0.02712 -0.01145 -0.01016
Zn9 -0.00008 -0.00131 -0.00049
Zn10 0.00071 0.00001 -0.00033
Zn11 0.00019 -0.00015 0.00013
Zn12 -0.00003 -0.00023 0.00011
Ag1 0.00009 0.00010 0.00026
Ag2 -0.00011 0.00011 0.00007
Ag3 0.00028 -0.00011 0.00022
Au1 0.01703 0.01267 0.01378
Au2 -0.00077 0.00096 -0.00097
Au3 0.00430 -0.00571 0.00865
Au4 -0.00344 0.00477 -0.00156
Au5 0.00055 0.00026 0.00015
Au6 -0.00008 0.00007 0.00002
Au7 0.00441 0.00262 -0.00273
Au8 0.00012 -0.00011 -0.00039
Au9 -0.00053 0.00016 0.00014
Au10 0.00058 0.00009 0.00058
Au11 0.00030 -0.00073 -0.00073
Au12 0.00006 -0.00001 -0.00008
Au13 0.00023 0.00001 -0.00024
Au14 -0.08335 0.00239 0.00458
Au15 0.00317 -0.00732 0.00831
Au16 -0.00036 0.00065 -0.00017
Au17 0.00085 -0.00012 -0.00126
Au18 -0.00237 -0.00446 -0.00308
Au19 0.00218 0.00107 -0.00091
Au20 -0.00303 0.00214 -0.00547
Au21 -0.00116 0.00055 0.00027
Au22 0.00037 0.00056 0.00193
Au23 0.00022 -0.00032 0.00032
Au24 0.02088 -0.00915 -0.00933
Au25 0.00033 0.00023 -0.00013
Au26 -0.00085 0.00092 -0.00084
Au27 -0.00025 0.00056 -0.00033
Au28 0.00022 -0.00014 0.00021
Au29 -0.00028 -0.00015 0.00025
Au30 0.00001 0.00013 -0.00026
Au31 -0.00008 0.00018 0.00052
Au32 0.00002 0.00015 -0.00002
Au33 0.00022 -0.00076 0.00006
Au34 0.00066 -0.00235 -0.00003
Au35 0.00017 0.00004 0.00000
Au36 0.00000 0.00035 0.00010
Hg1 0.00030 0.00019 0.00005
Hg2 -0.00129 0.00367 -0.00105
Hg3 0.00002 0.00017 0.00004
Tl1 0.00036 -0.00017 -0.00010
Tl2 0.00070 0.00003 -0.00031

Au14 moved by -0.01500 0.00009 -0.00013; energy -606824.875700
Na1 -0.00143 0.00018 0.00014
Na2 -0.00024 -0.00007 0.00023
Na3 -0.01404 -0.00665 -0.00571
Na4 0.00006 0.00013 -0.00012
Zn1 -0.00003 -0.00021 -0.00148
Zn2 -0.00004 -0.00013 0.00025
Zn3 0.00231 0.00053 0.00030
Zn4 0.00007 0.00031 -0.00068
Zn5 -0.00026 0.00030 0.00016
Zn6 0.00260 -0.00295 0.00850
Zn7 0.00008 -0.00011 -0.00014
Zn8 -0.02939 0.01193 0.01073
Zn9 -0.00010 0.00136 -0.00004
Zn10 -0.00026 0.00025 -0.00023
Zn11 -0.00032 0.00033 0.00008
Zn12 0.00010 0.00035 -0.00006
Ag1 -0.00036 0.00017 -0.00011
Ag2 0.00008 -0.00023 -0.00018
Ag3 0.00013 0.00021 0.00009
Au1 -0.01789 -0.01302 -0.01455
Au2 0.00092 -0.00137 0.00095
Au3 -0.00437 0.00500 -0.00846
Au4 0.00405 -0.00485 0.00168
Au5 -0.00054 0.00045 -0.00022
Au6 -0.00044 -0.00001 -0.00011
Au7 -0.00401 -0.00305 0.00287
Au8 -0.00020 0.00037 0.00035
Au9 -0.00065 0.00013 -0.00037
Au10 0.00008 -0.00048 -0.00026
Au11 -0.00036 -0.00012 0.00038
Au12 0.00005 0.00018 0.00023
Au13 0.00033 0.00054 0.00004
Au14 0.08400 -0.00240 -0.00412
Au15 -0.00325 0.00772 -0.00836
Au16 -0.00018 -0.00044 0.00017
Au17 -0.00053 -0.00001 0.00120
Au18 0.00251 0.00464 0.00288
Au19 -0.00270 -0.00125 0.00113
Au20 0.00320 -0.00178 0.00505
Au21 0.00142 -0.00090 -0.00060
Au22 -0.00032 -0.00060 -0.00168
Au23 -0.00003 -0.00011 -0.00008
Au24 -0.01916 0.00829 0.00845
Au25 -0.00022 -0.00015 0.00005
Au26 0.00074 -0.00127 0.00115
Au27 0.00053 -0.00028 0.00008
Au28 -0.00008 0.00014 -0.00020
Au29 -0.00043 -0.00026 0.00014
Au30 0.00029 0.00033 -0.00001
Au31 -0.00033 0.00020 0.00038
Au32 -0.00012 0.00003 -0.00059
Au33 -0.00019 0.00098 -0.00045
Au34 -0.00117 0.00250 0.00049
Au35 -0.00047 0.00005 0.00024
Au36 0.00005 -0.00006 -0.00027
Hg1 -0.00025 -0.00046 0.00013
Hg2 0.00126 -0.00359 0.00053
Hg3 -0.00007 -0.00029 0.00029
Tl1 -0.00036 -0.00042 -0.00012
Tl2 -0.00006 -0.00008 -0.00011

Au14 moved by 0.00259 0.01477 -0.00006; energy -606824.875711
Na1 0.00004 0.00045 0.00022
Na2 -0.00025 -0.00015 0.00033
Na3 0.00950 0.00301 0.00437
Na4 0.00002 0.00044 -0.00018
Zn1 -0.00012 -0.00059 0.00039
Zn2 0.00006 0.00037 -0.00028
Zn3 -0.00118 0.00420 0.00751
Zn4 0.00032 0.00036 -0.00045
Zn5 0.00023 -0.00017 0.00036
Zn6 0.00301 -0.00172 -0.01215
Zn7 0.00000 0.00024 0.00001
Zn8 -0.00814 -0.00137 0.00209
Zn9 -0.00138 0.00180 0.00007
Zn10 -0.00012 0.00031 -0.00019
Zn11 -0.00030 0.00034 0.00015
Zn12 0.00003 0.00003 0.00028
Ag1 -0.00020 0.00030 0.00017
Ag2 0.00030 0.00037 -0.00001
Ag3 -0.00013 -0.00069 0.00049
Au1 0.01568 0.00242 0.00966
Au2 0.00087 -0.00063 0.00062
Au3 -0.00912 0.00277 -0.00676
Au4 0.00461 0.02908 -0.00494
Au5 0.00010 0.00043 -0.00035
Au6 -0.00001 0.00009 -0.00017
Au7 0.00350 0.00126 -0.00169
Au8 0.00011 0.00004 0.00009
Au9 -0.00049 0.00032 0.00041
Au10 0.00017 -0.00017 0.00006
Au11 0.00053 -0.00050 -0.00035
Au12 -0.00011 0.00052 0.00002
Au13 0.00002 0.00041 -0.00016
Au14 -0.01257 -0.07973 -0.00314
Au15 -0.00674 0.00208 -0.00488
Au16 -0.00054 0.00016 -0.00005
Au17 0.00003 -0.00046 0.00035
Au18 -0.00094 0.01242 0.01740
Au19 0.00165 0.00027 -0.00035
Au20 0.00137 -0.00431 -0.00552
Au21 0.00052 -0.00005 -0.00021
Au22 0.00052 -0.00037 0.00083
Au23 -0.00014 -0.00056 0.00014
Au24 -0.00921 0.00087 0.00357
Au25 -0.00002 0.00027 0.00011
Au26 0.00076 -0.00052 0.00059
Au27 0.00048 0.00012 0.00048
Au28 0.00019 0.00010 -0.00015
Au29 -0.00031 0.00000 0.00018
Au30 -0.00005 0.00056 0.00000
Au31 -0.00013 0.00047 0.00052
Au32 -0.00033 -0.00110 -0.00190
Au33 -0.00098 -0.00189 0.00088
Au34 -0.00227 0.00291 0.00063
Au35 0.00000 -0.00008 -0.00048
Au36 0.00031 0.00008 -0.00018
Hg1 -0.00020 -0.00035 0.00003
Hg2 0.01031 0.02612 -0.00805
Hg3 0.00010 -0.00010 -0.00006
Tl1 0.00013 -0.00031 -0.00011
Tl2 0.00052 -0.00013 -0.00026

Au14 moved by -0.00259 -0.01477 0.00006; energy -606824.875682
Na1 -0.00033 0.00000 -0.00011
Na2 -0.00021 -0.00005 0.00024
Na3 -0.00928 -0.00243 -0.00374
Na4 0.00012 -0.00033 0.00023
Zn1 -0.00014 0.00017 -0.00053
Zn2 -0.00002 -0.00044 0.00030
Zn3 0.00120 -0.00469 -0.00755
Zn4 0.00004 -0.00012 0.00020
Zn5 -0.00016 0.00024 -0.00027
Zn6 -0.00297 0.00148 0.01251
Zn7 0.00005 -0.00043 -0.00002
Zn8 0.00784 0.00084 -0.00226
Zn9 0.00125 -0.00175 -0.00060
Zn10 0.00059 -0.00006 -0.00037
Zn11 0.00017 -0.00017 0.00007
Zn12 0.00006 0.00009 -0.00023
Ag1 -0.00006 -0.00004 -0.00003
Ag2 -0.00032 -0.00049 -0.00010
Ag3 0.00054 0.00083 -0.00018
Au1 -0.01609 -0.00198 -0.00992
Au2 -0.00072 0.00022 -0.00063
Au3 0.00908 -0.00319 0.00674
Au4 -0.00441 -0.03138 0.00546
Au5 -0.00008 0.00028 0.00028
Au6 -0.00051 -0.00002 0.00008
Au7 -0.00309 -0.00161 0.00180
Au8 -0.00020 0.00023 -0.00012
Au9 -0.00069 -0.00004 -0.00064
Au10 0.00047 -0.00022 0.00027
Au11 -0.00058 -0.00035 -0.00002
Au12 0.00022 -0.00035 0.00013
Au13 0.00055 0.00013 -0.00004
Au14 0.01255 0.07931 0.00263
Au15 0.00661 -0.00190 0.00500
Au16 0.00001 0.00006 0.00005
Au17 0.00031 0.00032 -0.00046
Au18 0.00087 -0.01155 -0.01659
Au19 -0.00217 -0.00048 0.00058
Au20 -0.00114 0.00456 0.00515
Au21 -0.00030 -0.00027 -0.00011
Au22 -0.00047 0.00031 -0.00059
Au23 0.00034 0.00012 0.00009
Au24 0.00967 -0.00086 -0.00375
Au25 0.00013 -0.00020 -0.00020
Au26 -0.00088 0.00018 -0.00028
Au27 -0.00020 0.00015 -0.00073
Au28 -0.00003 -0.00009 0.00017
Au29 -0.00039 -0.00040 0.00022
Au30 0.00035 -0.00010 -0.00027
Au31 -0.00028 -0.00008 0.00037
Au32 0.00023 0.00128 0.00128
Au33 0.00100 0.00204 -0.00126
Au34 0.00169 -0.00275 -0.00017
Au35 -0.00032 0.00015 0.00074
Au36 -0.00026 0.00021 0.00001
Hg1 0.00023 0.00009 0.00015
Hg2 -0.00972 -0.02422 0.00691
Hg3 -0.00014 -0.00001 0.00039
Tl1 -0.00015 -0.00029 -0.00011
Tl2 0.00013 0.00009 -0.00016

Au14 moved by 0.00409 0.00078 0.01441; energy -606824.875682
Na1 0.00029 0.00042 0.00026
Na2 -0.00016 -0.00015 0.00034
Na3 0.01075 0.00543 0.00267
Na4 0.00012 -0.00021 0.00011
Zn1 0.00096 0.00007 0.00233
Zn2 -0.00008 -0.00021 0.00028
Zn3 -0.00121 0.00703 0.00519
Zn4 0.00003 -0.00016 0.00066
Zn5 0.00067 -0.00007 0.00013
Zn6 -0.01053 -0.01081 0.03137
Zn7 -0.00006 0.00023 0.00023
Zn8 -0.00290 0.00027 -0.00451
Zn9 -0.00012 -0.00004 -0.00090
Zn10 0.00060 0.00001 -0.00014
Zn11 0.00008 -0.00001 0.00020
Zn12 0.00016 0.00014 0.00020
Ag1 0.00004 0.00055 -0.00107
Ag2 0.00037 0.00004 0.00044
Ag3 0.00022 0.00020 0.00012
Au1 0.01871 0.01055 0.00820
Au2 -0.00110 0.00063 -0.00085
Au3 0.01123 -0.00742 0.00582
Au4 -0.00188 -0.00187 -0.00564
Au5 0.00019 0.00019 0.00016
Au6 0.00010 0.00017 -0.00003
Au7 -0.00088 -0.00072 -0.00038
Au8 0.00011 -0.00017 -0.00021
Au9 -0.00016 0.00053 -0.00181
Au10 0.00061 -0.00021 0.00036
Au11 0.00031 -0.00060 -0.00022
Au12 0.00012 0.00030 -0.00002
Au13 0.00011 0.00031 0.00023
Au14 -0.01760 -0.00785 -0.08079
Au15 0.00813 -0.00782 0.00503
Au16 -0.00023 0.00054 -0.00003
Au17 -0.00119 0.00004 0.00070
Au18 0.00046 0.01767 0.01401
Au19 -0.00127 -0.00046 0.00045
Au20 -0.00601 -0.00429 0.02144
Au21 0.00011 -0.00009 -0.00036
Au22 0.00212 0.00060 0.00445
Au23 0.00000 -0.00027 -0.00013
Au24 -0.00672 0.00230 -0.00370
Au25 0.00010 0.00022 0.00020
Au26 -0.00126 0.00092 -0.00075
Au27 -0.00024 0.00077 -0.00048
Au28 0.00038 -0.00028 0.00042
Au29 -0.00070 -0.00015 0.00054
Au30 -0.00003 0.00029 -0.00007
Au31 -0.00024 0.00022 0.00072
Au32 -0.00018 -0.00167 -0.00146
Au33 0.00028 0.00025 -0.00014
Au34 -0.00052 0.00002 -0.00053
Au35 -0.00014 0.00006 -0.00006
Au36 0.00012 0.00058 0.00034
Hg1 0.00028 -0.00006 0.00009
Hg2 -0.00267 -0.00542 -0.00384
Hg3 0.00015 -0.00010 0.00021
Tl1 -0.00007 -0.00048 0.00000
Tl2 0.00023 0.00006 0.00023

Au14 moved by -0.00409 -0.00078 -0.01441; energy -606824.875681
Na1 -0.00059 0.00002 -0.00015
Na2 -0.00031 -0.00006 0.00023
Na3 -0.01045 -0.00471 -0.00214
Na4 0.00002 0.00032 -0.00006
Zn1 -0.00124 -0.00049 -0.00253
Zn2 0.00013 0.00014 -0.00026
Zn3 0.00125 -0.00764 -0.00510
Zn4 0.00033 0.00039 -0.00091
Zn5 -0.00060 0.00013 -0.00004
Zn6 0.00991 0.00978 -0.02938
Zn7 0.00012 -0.00042 -0.00022
Zn8 0.00271 -0.00075 0.00429
Zn9 -0.00006 0.00011 0.00037
Zn10 -0.00014 0.00024 -0.00042
Zn11 -0.00020 0.00018 0.00002
Zn12 -0.00008 -0.00001 -0.00015
Ag1 -0.00030 -0.00029 0.00123
Ag2 -0.00039 -0.00016 -0.00055
Ag3 0.00019 -0.00009 0.00020
Au1 -0.01951 -0.01064 -0.00841
Au2 0.00124 -0.00104 0.00083
Au3 -0.01096 0.00656 -0.00568
Au4 0.00243 0.00191 0.00573
Au5 -0.00017 0.00052 -0.00023
Au6 -0.00063 -0.00012 -0.00007
Au7 0.00133 0.00037 0.00045
Au8 -0.00019 0.00044 0.00018
Au9 -0.00101 -0.00026 0.00157
Au10 0.00003 -0.00016 -0.00004
Au11 -0.00036 -0.00026 -0.00014
Au12 -0.00002 -0.00012 0.00017
Au13 0.00046 0.00022 -0.00044
Au14 0.01808 0.00748 0.07983
Au15 -0.00845 0.00830 -0.00498
Au16 -0.00031 -0.00032 0.00003
Au17 0.00151 -0.00018 -0.00078
Au18 -0.00051 -0.01638 -0.01334
Au19 0.00072 0.00026 -0.00020
Au20 0.00672 0.00497 -0.02336
Au21 0.00012 -0.00024 0.00005
Au22 -0.00202 -0.00064 -0.00412
Au23 0.00019 -0.00016 0.00037
Au24 0.00705 -0.00235 0.00366
Au25 0.00002 -0.00014 -0.00028
Au26 0.00116 -0.00128 0.00106
Au27 0.00052 -0.00049 0.00023
Au28 -0.00023 0.00029 -0.00041
Au29 -0.00001 -0.00026 -0.00015
Au30 0.00033 0.00018 -0.00020
Au31 -0.00017 0.00017 0.00017
Au32 0.00007 0.00184 0.00083
Au33 -0.00024 -0.00002 -0.00024
Au34 0.00000 0.00010 0.00098
Au35 -0.00018 0.00002 0.00030
Au36 -0.00007 -0.00029 -0.00051
Hg1 -0.00024 -0.00020 0.00008
Hg2 0.00271 0.00548 0.00338
Hg3 -0.00019 -0.00001 0.00012
Tl1 0.00007 -0.00010 -0.00021
Tl2 0.00042 -0.00011 -0.00065

Au15 moved by 0.01500 -0.00009 0.00013; energy -606824.875608
Na1 -0.00006 0.00044 0.00004
Na2 -0.00015 -0.00008 0.00032
Na3 0.00036 0.00034 0.00054
Na4 -0.00069 0.00609 -0.00165
Zn1 -0.00279 -0.00085 -0.00041
Zn2 0.00001 -0.00017 0.00010
Zn3 -0.00009 -0.00140 -0.00006
Zn4 0.00004 0.00016 -0.00030
Zn5 0.00019 0.00000 0.00007
Zn6 0.00010 -0.00023 0.00048
Zn7 -0.00012 0.00013 0.00140
Zn8 -0.00262 0.00227 -0.00726
Zn9 0.00027 -0.00007 -0.00030
Zn10 0.02861 -0.01018 -0.01187
Zn11 -0.00027 -0.00025 -0.00020
Zn12 0.00067 -0.00012 -0.00002
Ag1 0.00021 0.00020 -0.00025
Ag2 -0.00003 -0.00021 0.00018
Ag3 0.00019 0.00010 0.00047
Au1 -0.00387 0.00514 -0.00146
Au2 -0.00011 0.00013 -0.00026
Au3 -0.00079 0.00069 -0.00095
Au4 0.00046 -0.00038 -0.00003
Au5 0.00010 0.00041 0.00006
Au6 -0.00080 -0.00022 -0.00004
Au7 0.00040 -0.00021 -0.00001
Au8 0.00012 0.00009 0.00000
Au9 -0.00072 0.00017 0.00021
Au10 0.00041 -0.00030 0.00011
Au11 0.00402 0.00235 -0.00261
Au12 -0.00001 0.00015 0.00031
Au13 0.00025 0.00013 -0.00001
Au14 0.00318 -0.00774 0.00835
Au15 -0.08773 -0.00031 0.00290
Au16 0.02040 0.01513 0.01447
Au17 0.00043 -0.00014 0.00031
Au18 0.00026 0.00040 0.00173
Au19 -0.00071 -0.00014 -0.00009
Au20 0.02138 -0.01261 -0.01283
Au21 0.00071 -0.00013 -0.00123
Au22 0.00016 0.00029 0.00034
Au23 0.00235 0.00144 -0.00169
Au24 0.00017 0.00001 -0.00009
Au25 0.00040 0.00020 0.00019
Au26 0.00554 -0.01128 0.01253
Au27 -0.00066 0.00116 -0.00116
Au28 0.00022 -0.00034 -0.00002
Au29 -0.00389 -0.00035 0.00021
Au30 0.00064 -0.00219 -0.00039
Au31 -0.00024 0.00016 0.00024
Au32 -0.00008 0.00032 -0.00011
Au33 0.00017 0.00051 -0.00025
Au34 -0.00462 -0.00393 -0.00312
Au35 -0.00007 0.00014 0.00007
Au36 -0.00198 0.00299 -0.00510
Hg1 0.00025 -0.00038 0.00014
Hg2 0.02097 0.01383 0.00810
Hg3 0.00003 -0.00058 0.00041
Tl1 -0.00017 -0.00060 -0.00014
Tl2 -0.00039 -0.00018 -0.00030

Au15 moved by -0.01500 0.00009 -0.00013; energy -606824.875670
Na1 -0.00022 -0.00001 0.00007
Na2 -0.00031 -0.00013 0.00025
Na3 -0.00037 0.00024 0.00000
Na4 0.00076 -0.00600 0.00171
Zn1 0.00251 0.00038 0.00024
Zn2 0.00002 0.00009 -0.00008
Zn3 0.00005 0.00117 0.00043
Zn4 0.00033 0.00010 0.00004
Zn5 -0.00011 0.00005 0.00002
Zn6 -0.00004 -0.00011 -0.00038
Zn7 0.00019 -0.00032 -0.00143
Zn8 0.00245 -0.00274 0.00710
Zn9 -0.00043 0.00013 -0.00023
Zn10 -0.03016 0.01130 0.01216
Zn11 0.00014 0.00042 0.00041
Zn12 -0.00060 0.00025 0.00008
Ag1 -0.00048 0.00006 0.00041
Ag2 0.00001 0.00008 -0.00031
Ag3 0.00021 0.00003 -0.00015
Au1 0.00409 -0.00461 0.00152
Au2 0.00026 -0.00053 0.00025
Au3 0.00053 -0.00108 0.00075
Au4 0.00005 0.00029 0.00014
Au5 -0.00007 0.00031 -0.00012
Au6 0.00031 0.00027 -0.00006
Au7 0.00002 -0.00017 0.00012
Au8 -0.00021 0.00018 -0.00002
Au9 -0.00049 0.00009 -0.00046
Au10 0.00023 -0.00008 0.00022
Au11 -0.00408 -0.00327 0.00228
Au12 0.00011 0.00002 -0.00015
Au13 0.00030 0.00040 -0.00020
Au14 -0.00325 0.00699 -0.00806
Au15 0.08846 0.00034 -0.00216
Au16 -0.02201 -0.01575 -0.01534
Au17 -0.00010 0.00000 -0.00040
Au18 -0.00020 -0.00011 -0.00181
Au19 0.00015 -0.00005 0.00034
Au20 -0.01988 0.01217 0.01164
Au21 -0.00048 -0.00019 0.00095
Au22 -0.00010 -0.00034 -0.00007
Au23 -0.00215 -0.00185 0.00189
Au24 0.00022 -0.00007 -0.00007
Au25 -0.00030 -0.00013 -0.00028
Au26 -0.00594 0.01141 -0.01277
Au27 0.00095 -0.00088 0.00091
Au28 -0.00006 0.00036 0.00003
Au29 0.00316 -0.00009 0.00016
Au30 -0.00034 0.00267 0.00012
Au31 -0.00017 0.00023 0.00067
Au32 -0.00003 -0.00015 -0.00052
Au33 -0.00014 -0.00028 -0.00013
Au34 0.00417 0.00395 0.00346
Au35 -0.00024 -0.00005 0.00016
Au36 0.00195 -0.00269 0.00488
Hg1 -0.00022 0.00012 0.00004
Hg2 -0.01959 -0.01302 -0.00797
Hg3 -0.00007 0.00046 -0.00009
Tl1 0.00016 0.00001 -0.00007
Tl2 0.00103 0.00013 -0.00011

Au15 moved by 0.00259 0.01477 -0.00006; energy -606824.875700
Na1 0.00015 0.00061 0.00014
Na2 -0.00024 -0.00004 0.00026
Na3 -0.00002 0.00033 0.00022
Na4 0.00658 0.02170 -0.00695
Zn1 -0.00153 0.00493 0.00743
Zn2 -0.00015 0.00001 0.00006
Zn3 -0.00123 0.00153 0.00046
Zn4 0.00022 0.00034 -0.00027
Zn5 0.00006 0.00057 -0.00050
Zn6 0.00026 -0.00009 -0.00019
Zn7 0.00001 -0.00041 0.00065
Zn8 0.00242 -0.00116 -0.01155
Zn9 0.00005 0.00032 -0.00019
Zn10 -0.00644 -0.00219 0.00142
Zn11 -0.00002 -0.00003 0.00039
Zn12 -0.00054 0.00008 0.00003
Ag1 -0.00014 0.00022 -0.00005
Ag2 -0.00008 -0.00001 0.00016
Ag3 0.00059 0.00020 0.00032
Au1 0.00461 0.02875 -0.00489
Au2 0.00049 -0.00033 0.00046
Au3 0.00070 -0.00061 0.00061
Au4 0.00003 0.00020 0.00006
Au5 0.00004 0.00032 -0.00011
Au6 -0.00031 0.00034 -0.00038
Au7 0.00028 -0.00032 -0.00025
Au8 -0.00035 0.00032 0.00012
Au9 -0.00074 0.00025 -0.00024
Au10 0.00017 0.00001 0.00016
Au11 0.00391 0.00068 -0.00215
Au12 -0.00026 -0.00097 -0.00142
Au13 0.00057 0.00035 0.00012
Au14 -0.00684 0.00177 -0.00490
Au15 -0.01574 -0.07961 -0.00532
Au16 0.01815 0.00475 0.01007
Au17 0.00014 -0.00008 0.00069
Au18 0.00047 -0.00031 0.00076
Au19 -0.00016 -0.00028 -0.00015
Au20 -0.00933 0.00041 0.00336
Au21 0.00016 -0.00047 -0.00001
Au22 0.00033 0.00005 0.00009
Au23 0.00117 0.00026 -0.00044
Au24 0.00027 0.00009 -0.00004
Au25 0.00015 0.00032 -0.00021
Au26 -0.00562 0.00309 -0.00464
Au27 0.00092 -0.00042 0.00043
Au28 -0.00026 -0.00002 0.00016
Au29 -0.00145 -0.00081 -0.00025
Au30 -0.00186 0.00305 0.00019
Au31 -0.00030 0.00038 0.00016
Au32 0.00027 -0.00002 -0.00052
Au33 0.00010 0.00060 -0.00006
Au34 -0.00271 0.01194 0.01539
Au35 -0.00026 0.00030 0.00004
Au36 0.00147 -0.00291 -0.00161
Hg1 0.00007 -0.00015 0.00000
Hg2 0.01206 0.00299 0.00297
Hg3 -0.00003 0.00039 0.00002
Tl1 -0.00007 -0.00101 0.00025
Tl2 -0.00020 -0.00018 -0.00031

Au15 moved by -0.00259 -0.01477 0.00006; energy -606824.875675
Na1 -0.00044 -0.00018 -0.00003
Na2 -0.00022 -0.00016 0.00031
Na3 0.00002 0.00025 0.00031
Na4 -0.00612 -0.02055 0.00662
Zn1 0.00133 -0.00564 -0.00800
Zn2 0.00019 -0.00008 -0.00004
Zn3 0.00124 -0.00176 -0.00010
Zn4 0.00015 -0.00009 0.00001
Zn5 0.00001 -0.00051 0.00059
Zn6 -0.00020 -0.00025 0.00029
Zn7 0.00005 0.00022 -0.00067
Zn8 -0.00273 0.00079 0.01168
Zn9 -0.00022 -0.00026 -0.00034
Zn10 0.00692 0.00236 -0.00199
Zn11 -0.00012 0.00022 -0.00016
Zn12 0.00062 0.00004 0.00002
Ag1 -0.00012 0.00004 0.00021
Ag2 0.00005 -0.00011 -0.00028
Ag3 -0.00018 -0.00008 -0.00001
Au1 -0.00483 -0.03045 0.00537
Au2 -0.00034 -0.00008 -0.00047
Au3 -0.00097 0.00022 -0.00081
Au4 0.00048 -0.00031 0.00004
Au5 -0.00001 0.00037 0.00003
Au6 -0.00021 -0.00028 0.00030
Au7 0.00014 -0.00005 0.00039
Au8 0.00027 -0.00005 -0.00016
Au9 -0.00044 0.00002 -0.00001
Au10 0.00048 -0.00039 0.00016
Au11 -0.00396 -0.00152 0.00180
Au12 0.00036 0.00113 0.00157
Au13 0.00000 0.00019 -0.00032
Au14 0.00681 -0.00226 0.00502
Au15 0.01621 0.08055 0.00506
Au16 -0.01940 -0.00460 -0.01048
Au17 0.00019 -0.00007 -0.00076
Au18 -0.00039 0.00060 -0.00085
Au19 -0.00038 0.00008 0.00039
Au20 0.00966 0.00002 -0.00380
Au21 0.00009 0.00015 -0.00031
Au22 -0.00027 -0.00009 0.00018
Au23 -0.00100 -0.00070 0.00068
Au24 0.00012 -0.00015 -0.00011
Au25 -0.00004 -0.00025 0.00013
Au26 0.00531 -0.00337 0.00479
Au27 -0.00064 0.00071 -0.00068
Au28 0.00041 0.00002 -0.00014
Au29 0.00072 0.00040 0.00065
Au30 0.00215 -0.00257 -0.00046
Au31 -0.00011 0.00002 0.00073
Au32 -0.00038 0.00019 -0.00010
Au33 -0.00006 -0.00037 -0.00033
Au34 0.00205 -0.01133 -0.01416
Au35 -0.00006 -0.00021 0.00018
Au36 -0.00145 0.00312 0.00153
Hg1 -0.00004 -0.00012 0.00018
Hg2 -0.01158 -0.00290 -0.00333
Hg3 -0.00002 -0.00050 0.00030
Tl1 0.00005 0.00046 -0.00046
Tl2 0.00084 0.00014 -0.00010

Au15 moved by 0.00409 0.00078 0.01441; energy -606824.875640
Na1 -0.00009 0.00033 0.00002
Na2 -0.00020 -0.00015 0.00039
Na3 0.00028 0.00029 0.00042
Na4 -0.00159 -0.00345 -0.00065
Zn1 -0.00128 0.00714 0.00517
Zn2 0.00018 -0.00006 0.00018
Zn3 -0.00002 -0.00008 -0.00034
Zn4 -0.00006 0.00000 -0.00001
Zn5 -0.00016 0.00034 0.00011
Zn6 0.00009 -0.00022 0.00063
Zn7 0.00114 0.00047 0.00271
Zn8 -0.00900 -0.01041 0.02821
Zn9 0.00005 0.00000 0.00002
Zn10 -0.00331 0.00068 -0.00477
Zn11 0.00020 0.00003 0.00026
Zn12 0.00070 -0.00003 0.00006
Ag1 -0.00028 0.00017 0.00034
Ag2 -0.00006 0.00006 -0.00125
Ag3 0.00051 -0.00009 0.00063
Au1 -0.00218 -0.00119 -0.00581
Au2 -0.00014 0.00060 -0.00025
Au3 -0.00123 0.00070 -0.00111
Au4 0.00022 -0.00013 0.00011
Au5 -0.00001 0.00002 0.00012
Au6 -0.00034 -0.00020 -0.00017
Au7 0.00011 0.00008 -0.00021
Au8 0.00012 0.00021 -0.00015
Au9 -0.00081 -0.00010 0.00015
Au10 0.00009 -0.00014 0.00006
Au11 -0.00109 -0.00092 -0.00037
Au12 0.00014 -0.00162 -0.00104
Au13 0.00020 0.00022 -0.00012
Au14 0.00849 -0.00843 0.00507
Au15 -0.02051 -0.01057 -0.08455
Au16 0.02021 0.01180 0.00807
Au17 0.00060 0.00037 -0.00132
Au18 0.00217 0.00052 0.00464
Au19 -0.00019 -0.00041 -0.00007
Au20 -0.00702 0.00212 -0.00403
Au21 -0.00101 -0.00015 0.00049
Au22 0.00034 0.00006 0.00012
Au23 -0.00066 -0.00057 -0.00002
Au24 0.00042 -0.00010 -0.00044
Au25 0.00031 -0.00001 0.00042
Au26 0.01067 -0.01194 0.00805
Au27 -0.00100 0.00126 -0.00122
Au28 0.00002 -0.00001 0.00037
Au29 -0.00142 -0.00085 -0.00011
Au30 -0.00027 0.00025 -0.00104
Au31 -0.00051 -0.00013 0.00072
Au32 0.00012 0.00036 0.00033
Au33 -0.00001 0.00020 0.00005
Au34 -0.00317 0.02074 0.01844
Au35 -0.00034 0.00001 0.00040
Au36 -0.00710 -0.00432 0.01976
Hg1 -0.00013 -0.00019 0.00019
Hg2 0.01791 0.00853 0.00266
Hg3 -0.00020 -0.00046 0.00026
Tl1 -0.00005 -0.00014 0.00000
Tl2 0.00012 -0.00047 -0.00057

Au15 moved by -0.00409 -0.00078 -0.01441; energy -606824.875652
Na1 -0.00019 0.00011 0.00009
Na2 -0.00026 -0.00006 0.00019
Na3 -0.00028 0.00029 0.00011
Na4 0.00172 0.00352 0.00075
Zn1 0.00109 -0.00797 -0.00557
Zn2 -0.00014 -0.00001 -0.00016
Zn3 -0.00001 -0.00014 0.00070
Zn4 0.00043 0.00025 -0.00025
Zn5 0.00023 -0.00027 0.00001
Zn6 -0.00003 -0.00012 -0.00052
Zn7 -0.00111 -0.00066 -0.00279
Zn8 0.00813 0.00928 -0.02672
Zn9 -0.00021 0.00006 -0.00055
Zn10 0.00386 -0.00047 0.00415
Zn11 -0.00033 0.00016 -0.00003
Zn12 -0.00062 0.00016 0.00000
Ag1 0.00002 0.00009 -0.00017
Ag2 0.00004 -0.00018 0.00112
Ag3 -0.00009 0.00022 -0.00032
Au1 0.00234 0.00181 0.00583
Au2 0.00029 -0.00100 0.00024
Au3 0.00096 -0.00109 0.00089
Au4 0.00029 0.00003 0.00000
Au5 0.00003 0.00069 -0.00018
Au6 -0.00018 0.00028 0.00009
Au7 0.00031 -0.00046 0.00032
Au8 -0.00021 0.00007 0.00011
Au9 -0.00037 0.00037 -0.00039
Au10 0.00055 -0.00024 0.00027
Au11 0.00108 0.00007 -0.00002
Au12 -0.00004 0.00178 0.00118
Au13 0.00036 0.00032 -0.00009
Au14 -0.00832 0.00760 -0.00487
Au15 0.02132 0.01015 0.08414
Au16 -0.02173 -0.01212 -0.00838
Au17 -0.00027 -0.00052 0.00122
Au18 -0.00205 -0.00021 -0.00462
Au19 -0.00034 0.00021 0.00032
Au20 0.00722 -0.00172 0.00374
Au21 0.00124 -0.00018 -0.00079
Au22 -0.00029 -0.00012 0.00012
Au23 0.00084 0.00013 0.00027
Au24 -0.00005 0.00004 0.00028
Au25 -0.00021 0.00009 -0.00051
Au26 -0.01143 0.01222 -0.00818
Au27 0.00129 -0.00098 0.00098
Au28 0.00013 0.00001 -0.00036
Au29 0.00070 0.00044 0.00051
Au30 0.00058 0.00019 0.00076
Au31 0.00010 0.00054 0.00018
Au32 -0.00023 -0.00019 -0.00096
Au33 0.00005 0.00001 -0.00043
Au34 0.00242 -0.01950 -0.01701
Au35 0.00002 0.00008 -0.00017
Au36 0.00764 0.00489 -0.02139
Hg1 0.00016 -0.00008 -0.00001
Hg2 -0.01717 -0.00817 -0.00310
Hg3 0.00015 0.00035 0.00006
Tl1 0.00004 -0.00043 -0.00021
Tl2 0.00052 0.00042 0.00016

Au16 moved by 0.01500 -0.00009 0.00013; energy -606824.875649
Na1 -0.00080 0.00511 -0.00133
Na2 0.00004 0.00009 0.00043
Na3 0.00023 0.00023 -0.00001
Na4 0.00023 0.00027 0.00010
Zn1 0.03356 -0.01324 -0.01319
Zn2 0.00025 -0.00003 -0.00006
Zn3 0.00062 -0.00023 -0.00014
Zn4 -0.00005 -0.00028 -0.00032
Zn5 0.00019 -0.00009 0.00045
Zn6 0.00011 -0.00020 0.00023
Zn7 -0.00248 0.00228 -0.00672
Zn8 -0.00045 -0.00001 0.00150
Zn9 -0.00012 0.00004 -0.00020
Zn10 -0.00229 -0.00059 -0.00059
Zn11 -0.00026 0.00003 0.00008
Zn12 -0.00022 -0.00149 -0.00020
Ag1 -0.00051 0.00052 -0.00002
Ag2 -0.00002 -0.00019 0.00003
Ag3 0.00049 0.00013 0.00022
Au1 0.00605 -0.01140 0.01249
Au2 0.00033 -0.00009 0.00035
Au3 0.00005 -0.00054 -0.00008
Au4 -0.00054 0.00104 -0.00114
Au5 0.00068 -0.00179 -0.00031
Au6 -0.00275 0.00047 0.00036
Au7 0.00009 0.00006 0.00030
Au8 -0.00002 0.00025 -0.00028
Au9 -0.00482 -0.00417 -0.00317
Au10 0.00012 -0.00059 0.00016
Au11 -0.00180 0.00246 -0.00549
Au12 0.00017 0.00004 -0.00010
Au13 0.00412 -0.00705 0.00815
Au14 -0.00020 -0.00048 0.00005
Au15 0.02177 0.01593 0.01555
Au16 -0.08769 0.00016 0.00022
Au17 0.00055 0.00025 0.00135
Au18 0.00024 0.00009 0.00017
Au19 0.01558 -0.01003 -0.00959
Au20 -0.00066 0.00005 -0.00062
Au21 0.00028 0.00013 0.00008
Au22 0.00067 -0.00002 -0.00115
Au23 0.00031 -0.00029 0.00021
Au24 0.00269 0.00149 -0.00161
Au25 -0.00014 0.00045 -0.00035
Au26 -0.00425 0.00506 -0.00157
Au27 0.00010 -0.00007 -0.00021
Au28 -0.00068 0.00097 -0.00085
Au29 -0.00097 -0.00037 0.00015
Au30 0.00026 0.00030 -0.00004
Au31 -0.00004 0.00006 0.00035
Au32 0.00014 0.00014 -0.00036
Au33 0.00010 -0.00015 -0.00010
Au34 -0.00048 0.00047 0.00057
Au35 -0.00001 0.00010 0.00037
Au36 0.00402 0.00306 -0.00259
Hg1 0.00012 -0.00035 0.00071
Hg2 -0.00222 0.00071 -0.00060
Hg3 -0.00006 -0.00038 0.00016
Tl1 0.00009 -0.00077 0.00027
Tl2 0.02028 0.01244 0.00794

Au16 moved by -0.01500 0.00009 -0.00013; energy -606824.875648
Na1 0.00058 -0.00466 0.00144
Na2 -0.00050 -0.00030 0.00013
Na3 -0.00023 0.00035 0.00055
Na4 -0.00008 -0.00015 -0.00005
Zn1 -0.03161 0.01184 0.01216
Zn2 -0.00022 -0.00004 0.00008
Zn3 -0.00062 0.00000 0.00050
Zn4 0.00043 0.00052 0.00006
Zn5 -0.00011 0.00015 -0.00037
Zn6 -0.00005 -0.00014 -0.00014
Zn7 0.00245 -0.00246 0.00668
Zn8 0.00018 -0.00044 -0.00167
Zn9 -0.00005 0.00002 -0.00033
Zn10 0.00277 0.00088 0.00007
Zn11 0.00013 0.00013 0.00013
Zn12 0.00032 0.00162 0.00025
Ag1 0.00025 -0.00026 0.00018
Ag2 -0.00001 0.00006 -0.00015
Ag3 -0.00008 -0.00001 0.00009
Au1 -0.00564 0.01132 -0.01188
Au2 -0.00018 -0.00032 -0.00036
Au3 -0.00032 0.00015 -0.00012
Au4 0.00105 -0.00115 0.00125
Au5 -0.00065 0.00248 0.00024
Au6 0.00227 -0.00038 -0.00043
Au7 0.00033 -0.00043 -0.00020
Au8 -0.00007 0.00002 0.00024
Au9 0.00357 0.00455 0.00302
Au10 0.00053 0.00021 0.00016
Au11 0.00186 -0.00334 0.00518
Au12 -0.00007 0.00013 0.00025
Au13 -0.00375 0.00793 -0.00875
Au14 -0.00001 0.00004 -0.00011
Au15 -0.02063 -0.01500 -0.01441
Au16 0.08596 0.00030 -0.00055
Au17 -0.00021 -0.00040 -0.00145
Au18 -0.00016 0.00020 -0.00026
Au19 -0.01713 0.01048 0.01047
Au20 0.00095 0.00029 0.00018
Au21 -0.00003 -0.00046 -0.00040
Au22 -0.00061 -0.00004 0.00138
Au23 -0.00012 -0.00014 0.00002
Au24 -0.00234 -0.00159 0.00149
Au25 0.00024 -0.00037 0.00027
Au26 0.00403 -0.00553 0.00188
Au27 0.00019 0.00035 -0.00004
Au28 0.00083 -0.00096 0.00087
Au29 0.00025 -0.00003 0.00024
Au30 0.00004 0.00016 -0.00024
Au31 -0.00037 0.00033 0.00055
Au32 -0.00025 0.00004 -0.00027
Au33 -0.00007 0.00036 -0.00029
Au34 -0.00002 -0.00032 -0.00011
Au35 -0.00030 -0.00001 -0.00014
Au36 -0.00394 -0.00272 0.00238
Hg1 -0.00008 0.00008 -0.00052
Hg2 0.00226 -0.00064 0.00008
Hg3 0.00002 0.00028 0.00016
Tl1 -0.00009 0.00019 -0.00048
Tl2 -0.02086 -0.01317 -0.00891

Au16 moved by 0.00259 0.01477 -0.00006; energy -606824.875711
Na1 0.00487 0.01741 -0.00519
Na2 -0.00009 0.00017 0.00047
Na3 0.00002 0.00023 0.00025
Na4 0.00038 0.00047 0.00010
Zn1 -0.00787 -0.00231 0.00178
Zn2 0.00001 0.00019 0.00002
Zn3 -0.00049 -0.00001 0.00007
Zn4 0.00002 -0.00021 0.00008
Zn5 0.00031 0.00015 -0.00015
Zn6 -0.00001 0.00027 -0.00036
Zn7 0.00233 -0.00156 -0.01017
Zn8 -0.00028 -0.00062 0.00051
Zn9 -0.00020 0.00011 -0.00005
Zn10 -0.00111 0.00470 0.00701
Zn11 -0.00012 0.00022 -0.00004
Zn12 -0.00149 0.00162 0.00054
Ag1 -0.00063 0.00013 -0.00007
Ag2 -0.00009 -0.00004 -0.00005
Ag3 0.00029 0.00005 -0.00026
Au1 -0.00536 0.00334 -0.00486
Au2 -0.00001 0.00009 -0.00021
Au3 -0.00058 -0.00020 0.00010
Au4 0.00125 -0.00048 0.00073
Au5 -0.00180 0.00322 0.00017
Au6 -0.00057 -0.00019 -0.00032
Au7 0.00052 -0.00028 -0.00013
Au8 -0.00009 0.00042 -0.00030
Au9 -0.00234 0.01031 0.01213
Au10 0.00012 -0.00052 0.00036
Au11 0.00167 -0.00327 -0.00264
Au12 0.00018 0.00015 -0.00008
Au13 -0.00715 0.00208 -0.00518
Au14 0.00040 -0.00031 0.00028
Au15 0.01914 0.00476 0.01076
Au16 -0.01602 -0.07545 -0.00254
Au17 0.00063 -0.00054 0.00043
Au18 -0.00010 0.00028 0.00046
Au19 -0.00798 0.00008 0.00292
Au20 0.00027 -0.00011 -0.00084
Au21 0.00043 -0.00012 0.00000
Au22 -0.00015 -0.00045 0.00023
Au23 0.00010 -0.00012 0.00009
Au24 0.00129 0.00053 -0.00065
Au25 0.00038 0.00007 0.00049
Au26 0.00547 0.03269 -0.00621
Au27 -0.00016 0.00066 -0.00021
Au28 0.00089 -0.00049 0.00069
Au29 -0.00052 0.00000 -0.00020
Au30 0.00012 0.00043 0.00011
Au31 -0.00036 0.00041 0.00058
Au32 -0.00009 0.00005 -0.00064
Au33 -0.00032 0.00047 -0.00010
Au34 -0.00023 0.00016 0.00013
Au35 -0.00039 -0.00122 -0.00143
Au36 0.00373 0.00162 -0.00206
Hg1 0.00008 -0.00011 0.00060
Hg2 -0.00056 -0.00031 -0.00076
Hg3 0.00003 -0.00125 0.00069
Tl1 0.00010 0.00003 -0.00033
Tl2 0.01212 0.00265 0.00326

Au16 moved by -0.00259 -0.01477 0.00006; energy -606824.875741
Na1 -0.00542 -0.01785 0.00562
Na2 -0.00038 -0.00038 0.00010
Na3 -0.00002 0.00034 0.00028
Na4 -0.00022 -0.00036 -0.00004
Zn1 0.00759 0.00198 -0.00190
Zn2 0.00002 -0.00026 0.00000
Zn3 0.00047 -0.00021 0.00029
Zn4 0.00036 0.00044 -0.00035
Zn5 -0.00024 -0.00010 0.00022
Zn6 0.00008 -0.00062 0.00044
Zn7 -0.00223 0.00128 0.00988
Zn8 0.00002 0.00016 -0.00069
Zn9 0.00003 -0.00005 -0.00048
Zn10 0.00152 -0.00422 -0.00719
Zn11 -0.00001 -0.00005 0.00025
Zn12 0.00154 -0.00149 -0.00049
Ag1 0.00036 0.00013 0.00024
Ag2 0.00006 -0.00008 -0.00006
Ag3 0.00012 0.00007 0.00057
Au1 0.00569 -0.00301 0.00509
Au2 0.00016 -0.00049 0.00019
Au3 0.00031 -0.00018 -0.00031
Au4 -0.00074 0.00037 -0.00062
Au5 0.00185 -0.00252 -0.00024
Au6 0.00009 0.00025 0.00024
Au7 -0.00010 -0.00010 0.00023
Au8 0.00001 -0.00014 0.00027
Au9 0.00130 -0.01052 -0.01308
Au10 0.00052 0.00012 -0.00003
Au11 -0.00168 0.00249 0.00218
Au12 -0.00008 0.00003 0.00023
Au13 0.00752 -0.00151 0.00481
Au14 -0.00064 -0.00014 -0.00033
Au15 -0.01836 -0.00461 -0.01008
Au16 0.01495 0.07459 0.00313
Au17 -0.00030 0.00040 -0.00051
Au18 0.00018 0.00003 -0.00056
Au19 0.00736 -0.00035 -0.00267
Au20 0.00000 0.00046 0.00041
Au21 -0.00019 -0.00022 -0.00032
Au22 0.00020 0.00039 0.00004
Au23 0.00009 -0.00032 0.00015
Au24 -0.00090 -0.00059 0.00050
Au25 -0.00027 0.00001 -0.00057
Au26 -0.00521 -0.03076 0.00604
Au27 0.00045 -0.00037 -0.00004
Au28 -0.00075 0.00050 -0.00068
Au29 -0.00018 -0.00041 0.00058
Au30 0.00018 0.00006 -0.00037
Au31 -0.00005 -0.00001 0.00032
Au32 -0.00001 0.00013 -0.00003
Au33 0.00034 -0.00026 -0.00028
Au34 -0.00029 -0.00003 0.00033
Au35 0.00008 0.00131 0.00166
Au36 -0.00366 -0.00136 0.00188
Hg1 -0.00005 -0.00015 -0.00041
Hg2 0.00059 0.00038 0.00024
Hg3 -0.00006 0.00110 -0.00036
Tl1 -0.00010 -0.00061 0.00012
Tl2 -0.01190 -0.00271 -0.00381

Au16 moved by 0.00409 0.00078 0.01441; energy -606824.875693
Na1 -0.00147 -0.00245 -0.00067
Na2 -0.00006 0.00020 0.00056
Na3 -0.00016 0.00035 0.00057
Na4 0.00017 0.00021 0.00004
Zn1 -0.00405 0.00038 -0.00497
Zn2 0.00006 -0.00006 0.00028
Zn3 0.00056 -0.00024 0.00008
Zn4 0.00014 -0.00001 -0.00002
Zn5 -0.00002 -0.00007 0.00065
Zn6 -0.00014 0.00001 0.00031
Zn7 -0.00749 -0.00866 0.02456
Zn8 0.00107 0.00043 0.00280
Zn9 -0.00003 0.00000 -0.00012
Zn10 -0.00084 0.00728 0.00475
Zn11 -0.00033 0.00007 0.00023
Zn12 0.00005 0.00013 -0.00048
Ag1 -0.00004 0.00033 0.00023
Ag2 0.00001 -0.00015 -0.00007
Ag3 0.00039 -0.00015 0.00018
Au1 0.01105 -0.01189 0.00805
Au2 0.00038 -0.00036 0.00045
Au3 -0.00017 -0.00011 0.00028
Au4 -0.00088 0.00104 -0.00103
Au5 -0.00018 0.00017 -0.00099
Au6 -0.00075 -0.00014 -0.00029
Au7 0.00053 -0.00002 0.00066
Au8 -0.00037 -0.00020 0.00022
Au9 -0.00231 0.01741 0.01390
Au10 0.00010 -0.00046 0.00042
Au11 -0.00783 -0.00617 0.02351
Au12 -0.00014 0.00000 0.00034
Au13 0.00901 -0.00757 0.00522
Au14 -0.00027 -0.00031 0.00002
Au15 0.02142 0.01215 0.00855
Au16 -0.02323 -0.00702 -0.07893
Au17 0.00206 0.00007 0.00426
Au18 0.00045 0.00043 -0.00137
Au19 -0.00672 0.00167 -0.00318
Au20 0.00002 -0.00036 -0.00034
Au21 0.00055 -0.00021 -0.00041
Au22 -0.00092 0.00002 0.00060
Au23 0.00026 -0.00021 -0.00029
Au24 -0.00068 -0.00065 0.00008
Au25 -0.00022 0.00079 -0.00033
Au26 -0.00264 -0.00239 -0.00574
Au27 0.00007 0.00023 -0.00013
Au28 -0.00109 0.00103 -0.00104
Au29 -0.00064 -0.00035 0.00009
Au30 0.00009 -0.00011 0.00006
Au31 -0.00016 0.00020 0.00027
Au32 0.00004 0.00040 -0.00072
Au33 -0.00014 0.00008 -0.00007
Au34 -0.00009 0.00011 0.00047
Au35 0.00003 -0.00167 -0.00106
Au36 -0.00107 -0.00032 -0.00007
Hg1 -0.00013 0.00020 -0.00120
Hg2 -0.00090 -0.00026 -0.00101
Hg3 -0.00010 0.00035 0.00004
Tl1 -0.00009 -0.00089 -0.00002
Tl2 0.01780 0.00774 0.00186

Au16 moved by -0.00409 -0.00078 -0.01441; energy -606824.875668
Na1 0.00119 0.00291 0.00075
Na2 -0.00040 -0.00041 0.00001
Na3 0.00015 0.00023 -0.00004
Na4 -0.00002 -0.00010 0.00001
Zn1 0.00368 -0.00077 0.00490
Zn2 -0.00003 -0.00001 -0.00026
Zn3 -0.00057 0.00001 0.00028
Zn4 0.00023 0.00024 -0.00026
Zn5 0.00010 0.00013 -0.00058
Zn6 0.00021 -0.00036 -0.00024
Zn7 0.00811 0.00907 -0.02616
Zn8 -0.00130 -0.00088 -0.00292
Zn9 -0.00014 0.00006 -0.00041
Zn10 0.00124 -0.00667 -0.00507
Zn11 0.00019 0.00010 -0.00002
Zn12 0.00004 -0.00001 0.00053
Ag1 -0.00023 -0.00007 -0.00006
Ag2 -0.00003 0.00003 -0.00005
Ag3 0.00002 0.00027 0.00013
Au1 -0.01032 0.01169 -0.00759
Au2 -0.00022 -0.00005 -0.00046
Au3 -0.00010 -0.00027 -0.00047
Au4 0.00139 -0.00113 0.00114
Au5 0.00021 0.00056 0.00092
Au6 0.00026 0.00022 0.00020
Au7 -0.00011 -0.00035 -0.00056
Au8 0.00028 0.00046 -0.00025
Au9 0.00132 -0.01809 -0.01491
Au10 0.00054 0.00008 -0.00010
Au11 0.00727 0.00497 -0.02229
Au12 0.00025 0.00019 -0.00019
Au13 -0.00891 0.00854 -0.00573
Au14 0.00005 -0.00013 -0.00008
Au15 -0.02037 -0.01152 -0.00796
Au16 0.02206 0.00765 0.07919
Au17 -0.00177 -0.00022 -0.00445
Au18 -0.00037 -0.00013 0.00130
Au19 0.00621 -0.00190 0.00331
Au20 0.00024 0.00070 -0.00009
Au21 -0.00029 -0.00010 0.00011
Au22 0.00099 -0.00008 -0.00036
Au23 -0.00007 -0.00023 0.00053
Au24 0.00107 0.00060 -0.00025
Au25 0.00033 -0.00072 0.00024
Au26 0.00247 0.00181 0.00610
Au27 0.00021 0.00005 -0.00011
Au28 0.00124 -0.00102 0.00107
Au29 -0.00007 -0.00007 0.00029
Au30 0.00021 0.00058 -0.00034
Au31 -0.00025 0.00019 0.00064
Au32 -0.00014 -0.00022 0.00009
Au33 0.00018 0.00013 -0.00032
Au34 -0.00044 0.00002 -0.00001
Au35 -0.00034 0.00177 0.00129
Au36 0.00109 0.00060 -0.00008
Hg1 0.00016 -0.00046 0.00138
Hg2 0.00093 0.00032 0.00049
Hg3 0.00006 -0.00046 0.00028
Tl1 0.00008 0.00031 -0.00019
Tl2 -0.01777 -0.00804 -0.00229

Au17 moved by 0.01500 -0.00009 0.00013; energy -606824.875866
Na1 -0.00011 0.00016 0.00007
Na2 -0.00042 0.00245 -0.00048
Na3 0.00047 0.00031 0.00047
Na4 0.00009 0.00004 0.00002
Zn1 0.00000 -0.00013 0.00001
Zn2 0.00001 0.00012 0.00006
Zn3 0.00016 -0.00017 0.00006
Zn4 0.00056 0.00007 -0.00034
Zn5 -0.00366 0.00251 -0.00076
Zn6 0.01991 -0.01528 -0.00989
Zn7 0.01403 0.00849 0.01116
Zn8 -0.00415 0.00071 -0.00397
Zn9 0.00027 -0.00003 -0.00033
Zn10 0.00039 0.00002 0.00007
Zn11 -0.00018 -0.00039 0.00031
Zn12 0.00003 0.00016 0.00032
Ag1 0.00383 -0.00162 -0.00257
Ag2 -0.00012 -0.00045 -0.00031
Ag3 0.00018 -0.00044 0.00030
Au1 0.00026 0.00044 0.00008
Au2 0.00009 -0.00012 -0.00031
Au3 -0.00367 -0.00044 -0.00020
Au4 -0.00030 -0.00014 -0.00004
Au5 -0.00068 0.00172 -0.00140
Au6 0.00068 0.00049 -0.00053
Au7 -0.00356 0.00000 0.00075
Au8 -0.00036 0.00006 0.00034
Au9 0.00341 -0.00794 0.00879
Au10 0.00025 -0.00035 0.00022
Au11 0.00065 0.00010 0.00201
Au12 0.00032 -0.00030 0.00013
Au13 -0.00335 -0.00194 -0.00140
Au14 0.00058 -0.00049 -0.00162
Au15 0.00030 -0.00001 0.00051
Au16 0.00011 0.00053 0.00190
Au17 -0.05899 0.00611 -0.00362
Au18 0.01024 0.00760 -0.00670
Au19 -0.00012 -0.00004 0.00032
Au20 0.00006 0.00035 -0.00058
Au21 0.00813 -0.00994 0.00903
Au22 0.00278 -0.00019 0.00056
Au23 0.00002 -0.00074 0.00002
Au24 0.00061 -0.00015 0.00016
Au25 0.00033 0.00005 -0.00010
Au26 0.00006 -0.00028 0.00016
Au27 0.00035 0.00016 -0.00020
Au28 0.00095 -0.00210 -0.00031
Au29 -0.00110 0.00103 -0.00117
Au30 0.00023 0.00033 -0.00030
Au31 -0.00010 0.00031 0.00033
Au32 0.00043 0.00089 -0.00006
Au33 -0.00048 0.00057 -0.00073
Au34 -0.00039 0.00054 -0.00024
Au35 0.00018 -0.00146 -0.00012
Au36 -0.00141 -0.00031 -0.00021
Hg1 0.01347 0.00853 0.00240
Hg2 0.00008 -0.00038 0.00032
Hg3 -0.00009 -0.00025 0.00039
Tl1 -0.00005 -0.00050 -0.00029
Tl2 -0.00122 0.00175 -0.00249

Au17 moved by -0.01500 0.00009 -0.00013; energy -606824.875856
Na1 -0.00018 0.00028 0.00004
Na2 -0.00002 -0.00266 0.00106
Na3 -0.00048 0.00027 0.00005
Na4 0.00005 0.00006 0.00003
Zn1 -0.00024 -0.00030 -0.00014
Zn2 0.00003 -0.00019 -0.00005
Zn3 -0.00019 -0.00004 0.00030
Zn4 -0.00018 0.00016 0.00006
Zn5 0.00370 -0.00251 0.00085
Zn6 -0.01873 0.01397 0.00936
Zn7 -0.01317 -0.00813 -0.01047
Zn8 0.00383 -0.00116 0.00387
Zn9 -0.00044 0.00009 -0.00020
Zn10 0.00008 0.00024 -0.00064
Zn11 0.00005 0.00056 -0.00010
Zn12 0.00006 -0.00002 -0.00025
Ag1 -0.00436 0.00202 0.00290
Ag2 0.00010 0.00034 0.00019
Ag3 0.00024 0.00055 0.00000
Au1 -0.00014 -0.00003 -0.00003
Au2 0.00006 -0.00029 0.00031
Au3 0.00343 0.00008 0.00000
Au4 0.00082 0.00005 0.00015
Au5 0.00070 -0.00100 0.00134
Au6 -0.00122 -0.00045 0.00045
Au7 0.00403 -0.00035 -0.00067
Au8 0.00027 0.00021 -0.00037
Au9 -0.00440 0.00788 -0.00866
Au10 0.00039 -0.00002 0.00010
Au11 -0.00068 -0.00097 -0.00239
Au12 -0.00021 0.00047 0.00002
Au13 0.00398 0.00245 0.00113
Au14 -0.00080 0.00004 0.00154
Au15 -0.00023 0.00011 -0.00023
Au16 -0.00065 -0.00031 -0.00190
Au17 0.05806 -0.00588 0.00405
Au18 -0.00973 -0.00697 0.00629
Au19 -0.00041 -0.00015 -0.00008
Au20 0.00018 0.00001 0.00017
Au21 -0.00823 0.01009 -0.00984
Au22 -0.00262 0.00013 -0.00029
Au23 0.00016 0.00031 0.00022
Au24 -0.00022 0.00008 -0.00032
Au25 -0.00022 0.00002 0.00002
Au26 -0.00017 -0.00007 0.00014
Au27 -0.00005 0.00013 -0.00004
Au28 -0.00079 0.00211 0.00033
Au29 0.00038 -0.00143 0.00155
Au30 0.00007 0.00013 0.00002
Au31 -0.00031 0.00009 0.00057
Au32 -0.00052 -0.00069 -0.00055
Au33 0.00050 -0.00035 0.00034
Au34 -0.00014 -0.00041 0.00069
Au35 -0.00049 0.00155 0.00035
Au36 0.00146 0.00058 0.00002
Hg1 -0.01435 -0.00933 -0.00252
Hg2 -0.00005 0.00044 -0.00083
Hg3 0.00005 0.00015 -0.00006
Tl1 0.00004 -0.00009 0.00007
Tl2 0.00191 -0.00180 0.00208

Au17 moved by 0.00259 0.01477 -0.00006; energy -606824.875764
Na1 -0.00024 0.00031 -0.00012
Na2 0.00247 0.00795 -0.00252
Na3 -0.00005 0.00045 0.00026
Na4 0.00008 0.00000 -0.00010
Zn1 -0.00005 -0.00017 -0.00017
Zn2 -0.00008 -0.00002 0.00010
Zn3 0.00005 -0.00005 0.00017
Zn4 -0.00010 0.00021 -0.00016
Zn5 0.00281 0.02450 -0.00445
Zn6 -0.01142 0.00297 0.00424
Zn7 0.01134 0.00146 0.00746
Zn8 -0.00011 -0.00461 -0.00300
Zn9 -0.00004 0.00014 -0.00015
Zn10 0.00026 0.00031 -0.00048
Zn11 -0.00005 0.00036 -0.00002
Zn12 0.00004 -0.00057 -0.00039
Ag1 -0.00128 -0.00098 0.00009
Ag2 -0.00042 -0.00005 -0.00021
Ag3 0.00020 -0.00029 0.00036
Au1 0.00036 0.00044 -0.00022
Au2 0.00032 0.00015 0.00023
Au3 -0.00081 -0.00075 -0.00060
Au4 0.00003 0.00007 -0.00021
Au5 0.00110 -0.00001 0.00089
Au6 0.00019 0.00032 -0.00026
Au7 0.00121 0.01193 0.00922
Au8 0.00007 -0.00001 0.00005
Au9 -0.00334 0.00206 -0.00376
Au10 0.00016 -0.00041 0.00039
Au11 0.00051 -0.00065 0.00060
Au12 -0.00030 -0.00146 0.00047
Au13 -0.00527 0.01413 0.02182
Au14 -0.00005 -0.00065 -0.00016
Au15 0.00001 0.00004 0.00069
Au16 0.00011 -0.00035 0.00039
Au17 -0.00444 -0.07230 -0.01822
Au18 0.00813 0.00250 -0.00459
Au19 -0.00012 -0.00017 0.00002
Au20 0.00014 0.00034 -0.00026
Au21 -0.00925 0.00306 -0.00667
Au22 0.00019 -0.00035 0.00001
Au23 -0.00018 -0.00036 0.00001
Au24 0.00021 0.00004 0.00021
Au25 -0.00004 0.00037 0.00006
Au26 0.00022 -0.00014 -0.00018
Au27 0.00021 0.00023 -0.00044
Au28 -0.00192 0.00294 0.00026
Au29 0.00079 -0.00068 0.00081
Au30 0.00015 0.00068 -0.00006
Au31 -0.00027 0.00058 0.00044
Au32 0.00074 0.00114 0.00002
Au33 0.00019 -0.00004 0.00049
Au34 0.00021 0.00195 -0.00195
Au35 -0.00147 0.00331 0.00022
Au36 -0.00061 -0.00021 -0.00030
Hg1 0.00865 0.00141 0.00088
Hg2 -0.00014 0.00005 0.00010
Hg3 0.00013 0.00039 0.00028
Tl1 -0.00007 -0.00085 -0.00063
Tl2 0.00089 -0.00064 -0.00096

Au17 moved by -0.00259 -0.01477 0.00006; energy -606824.875768
Na1 -0.00004 0.00013 0.00023
Na2 -0.00309 -0.00862 0.00327
Na3 0.00004 0.00013 0.00027
Na4 0.00006 0.00010 0.00015
Zn1 -0.00021 -0.00026 0.00003
Zn2 0.00013 -0.00005 -0.00008
Zn3 -0.00008 -0.00016 0.00019
Zn4 0.00048 0.00004 -0.00010
Zn5 -0.00252 -0.02253 0.00423
Zn6 0.01180 -0.00330 -0.00426
Zn7 -0.01087 -0.00163 -0.00719
Zn8 -0.00017 0.00412 0.00290
Zn9 -0.00013 -0.00008 -0.00038
Zn10 0.00021 -0.00005 -0.00008
Zn11 -0.00008 -0.00018 0.00023
Zn12 0.00004 0.00070 0.00045
Ag1 0.00103 0.00124 0.00006
Ag2 0.00040 -0.00008 0.00009
Ag3 0.00021 0.00042 -0.00006
Au1 -0.00024 -0.00004 0.00029
Au2 -0.00018 -0.00057 -0.00024
Au3 0.00054 0.00037 0.00039
Au4 0.00050 -0.00017 0.00032
Au5 -0.00107 0.00072 -0.00095
Au6 -0.00072 -0.00027 0.00017
Au7 -0.00082 -0.01310 -0.00990
Au8 -0.00017 0.00028 -0.00008
Au9 0.00231 -0.00185 0.00364
Au10 0.00048 0.00002 -0.00005
Au11 -0.00054 -0.00020 -0.00097
Au12 0.00040 0.00158 -0.00031
Au13 0.00560 -0.01304 -0.02101
Au14 -0.00019 0.00020 0.00010
Au15 0.00006 0.00006 -0.00041
Au16 -0.00064 0.00056 -0.00040
Au17 0.00445 0.07094 0.01811
Au18 -0.00780 -0.00217 0.00437
Au19 -0.00041 -0.00002 0.00022
Au20 0.00011 0.00001 -0.00017
Au21 0.00924 -0.00333 0.00613
Au22 -0.00013 0.00030 0.00024
Au23 0.00037 -0.00008 0.00023
Au24 0.00018 -0.00010 -0.00037
Au25 0.00014 -0.00030 -0.00015
Au26 -0.00031 -0.00021 0.00049
Au27 0.00009 0.00007 0.00019
Au28 0.00204 -0.00291 -0.00024
Au29 -0.00151 0.00027 -0.00043
Au30 0.00016 -0.00022 -0.00022
Au31 -0.00014 -0.00018 0.00046
Au32 -0.00080 -0.00092 -0.00064
Au33 -0.00017 0.00025 -0.00088
Au34 -0.00073 -0.00180 0.00235
Au35 0.00118 -0.00325 0.00001
Au36 0.00066 0.00050 0.00013
Hg1 -0.00897 -0.00170 -0.00077
Hg2 0.00017 0.00002 -0.00060
Hg3 -0.00017 -0.00050 0.00005
Tl1 0.00006 0.00026 0.00042
Tl2 -0.00025 0.00062 0.00055

Au17 moved by 0.00409 0.00078 0.01441; energy -606824.875672
Na1 -0.00016 0.00011 0.00019
Na2 -0.00097 -0.00178 0.00002
Na3 0.00024 0.00021 0.00038
Na4 0.00012 -0.00002 0.00003
Zn1 -0.00009 -0.00024 0.00002
Zn2 0.00000 0.00002 0.00007
Zn3 -0.00014 -0.00011 0.00031
Zn4 0.00062 0.00004 -0.00036
Zn5 -0.00133 -0.00014 -0.00382
Zn6 -0.00545 0.00233 -0.00290
Zn7 0.01498 0.00706 0.00668
Zn8 -0.00481 -0.00334 0.02952
Zn9 -0.00007 -0.00003 -0.00019
Zn10 0.00008 0.00016 0.00027
Zn11 -0.00026 -0.00034 0.00026
Zn12 0.00002 -0.00056 -0.00036
Ag1 -0.00153 -0.00019 -0.00158
Ag2 0.00031 -0.00011 -0.00018
Ag3 0.00038 0.00007 0.00011
Au1 0.00005 0.00007 0.00010
Au2 0.00003 -0.00016 0.00010
Au3 -0.00116 -0.00072 -0.00035
Au4 -0.00007 -0.00025 0.00009
Au5 -0.00136 0.00166 -0.00112
Au6 -0.00001 0.00030 0.00022
Au7 0.00178 0.01449 0.00820
Au8 0.00003 -0.00021 0.00010
Au9 0.00511 -0.00772 0.00523
Au10 0.00045 0.00011 0.00001
Au11 0.00198 0.00064 0.00391
Au12 -0.00011 0.00044 0.00016
Au13 -0.00476 0.01898 0.01806
Au14 -0.00111 0.00029 0.00059
Au15 0.00045 0.00067 -0.00113
Au16 0.00118 0.00044 0.00453
Au17 -0.01869 -0.02023 -0.07731
Au18 -0.00226 -0.00123 -0.00115
Au19 0.00014 -0.00010 -0.00001
Au20 0.00016 -0.00004 -0.00021
Au21 0.01210 -0.01076 0.00707
Au22 0.00067 -0.00026 -0.00002
Au23 0.00010 -0.00044 -0.00030
Au24 0.00040 0.00010 -0.00014
Au25 0.00011 0.00008 0.00000
Au26 0.00025 -0.00048 0.00040
Au27 0.00036 0.00024 0.00003
Au28 -0.00002 -0.00003 -0.00095
Au29 -0.00175 0.00111 -0.00077
Au30 0.00014 0.00029 0.00030
Au31 -0.00020 0.00024 0.00027
Au32 -0.00012 0.00023 -0.00052
Au33 -0.00052 0.00136 -0.00059
Au34 -0.00068 -0.00155 0.00157
Au35 -0.00030 -0.00021 -0.00033
Au36 -0.00054 -0.00027 -0.00064
Hg1 0.01011 0.00466 -0.00008
Hg2 0.00011 0.00016 -0.00045
Hg3 -0.00027 -0.00013 0.00033
Tl1 0.00002 -0.00108 -0.00037
Tl2 -0.00374 -0.00383 0.00675

Au17 moved by -0.00409 -0.00078 -0.01441; energy -606824.875716
Na1 -0.00013 0.00032 -0.00007
Na2 0.00051 0.00157 0.00053
Na3 -0.00025 0.00037 0.00015
Na4 0.00002 0.00012 0.00003
Zn1 -0.00015 -0.00019 -0.00015
Zn2 0.00004 -0.00009 -0.00005
Zn3 0.00011 -0.00011 0.00006
Zn4 -0.00024 0.00020 0.00009
Zn5 0.00140 0.00008 0.00391
Zn6 0.00548 -0.00262 0.00309
Zn7 -0.01407 -0.00681 -0.00633
Zn8 0.00496 0.00313 -0.03194
Zn9 -0.00010 0.00010 -0.00034
Zn10 0.00039 0.00010 -0.00085
Zn11 0.00013 0.00051 -0.00005
Zn12 0.00006 0.00069 0.00041
Ag1 0.00125 0.00046 0.00173
Ag2 -0.00034 -0.00001 0.00007
Ag3 0.00003 0.00005 0.00019
Au1 0.00006 0.00034 -0.00006
Au2 0.00011 -0.00025 -0.00011
Au3 0.00089 0.00034 0.00012
Au4 0.00059 0.00015 0.00001
Au5 0.00138 -0.00095 0.00106
Au6 -0.00050 -0.00023 -0.00031
Au7 -0.00138 -0.01564 -0.00851
Au8 -0.00012 0.00048 -0.00013
Au9 -0.00588 0.00757 -0.00517
Au10 0.00020 -0.00048 0.00031
Au11 -0.00206 -0.00152 -0.00437
Au12 0.00022 -0.00028 -0.00002
Au13 0.00505 -0.01732 -0.01734
Au14 0.00090 -0.00074 -0.00066
Au15 -0.00040 -0.00057 0.00142
Au16 -0.00167 -0.00022 -0.00444
Au17 0.01882 0.01924 0.07829
Au18 0.00230 0.00149 0.00112
Au19 -0.00067 -0.00011 0.00027
Au20 0.00009 0.00039 -0.00022
Au21 -0.01247 0.01099 -0.00774
Au22 -0.00061 0.00021 0.00027
Au23 0.00010 0.00000 0.00054
Au24 0.00000 -0.00016 -0.00004
Au25 -0.00001 0.00000 -0.00009
Au26 -0.00034 0.00013 -0.00009
Au27 -0.00007 0.00005 -0.00027
Au28 0.00018 0.00003 0.00097
Au29 0.00104 -0.00152 0.00116
Au30 0.00016 0.00017 -0.00057
Au31 -0.00021 0.00015 0.00063
Au32 0.00002 -0.00005 -0.00010
Au33 0.00054 -0.00115 0.00020
Au34 0.00016 0.00171 -0.00114
Au35 -0.00001 0.00030 0.00056
Au36 0.00058 0.00056 0.00046
Hg1 -0.01039 -0.00506 0.00027
Hg2 -0.00009 -0.00009 -0.00007
Hg3 0.00023 0.00002 0.00000
Tl1 -0.00003 0.00049 0.00016
Tl2 0.00419 0.00367 -0.00686

Au18 moved by 0.01500 -0.00009 0.00013; energy -606824.875871
Na1 -0.00009 0.00020 0.00011
Na2 -0.00016 -0.00021 0.00029
Na3 0.00880 -0.00262 -0.00345
Na4 0.00010 -0.00002 0.00005
Zn1 -0.00004 -0.00027 -0.00004
Zn2 0.00023 0.00014 -0.00005
Zn3 0.00001 -0.00001 0.00024
Zn4 0.00020 -0.00003 0.00007
Zn5 0.01173 -0.00945 -0.00707
Zn6 -0.00314 0.00334 -0.00088
Zn7 -0.00353 0.00049 -0.00402
Zn8 0.00877 0.00577 0.00690
Zn9 -0.00017 -0.00001 -0.00009
Zn10 0.00034 0.00024 -0.00015
Zn11 0.00025 -0.00014 0.00008
Zn12 0.00003 -0.00010 0.00007
Ag1 -0.00022 0.00020 0.00051
Ag2 0.01170 0.00448 0.00155
Ag3 -0.00022 0.00493 -0.00179
Au1 0.00064 0.00010 0.00007
Au2 0.00020 -0.00041 -0.00006
Au3 0.00042 -0.00207 -0.00072
Au4 0.00035 -0.00053 0.00006
Au5 -0.00003 0.00033 0.00005
Au6 -0.00106 0.00119 -0.00145
Au7 0.00051 0.00063 0.00031
Au8 0.00010 0.00020 -0.00010
Au9 -0.00062 0.00046 -0.00034
Au10 -0.00006 0.00046 -0.00026
Au11 -0.00089 -0.00106 -0.00068
Au12 0.00039 -0.00168 -0.00016
Au13 0.00104 0.00019 -0.00138
Au14 -0.00258 -0.00059 0.00126
Au15 0.00027 0.00046 0.00229
Au16 -0.00006 -0.00006 0.00037
Au17 0.00991 0.00605 -0.00544
Au18 -0.05552 0.00559 -0.00446
Au19 -0.00014 -0.00017 -0.00022
Au20 0.00019 0.00028 -0.00023
Au21 0.00267 -0.00010 0.00020
Au22 0.00702 -0.00844 0.00761
Au23 0.00033 -0.00045 0.00077
Au24 0.00027 -0.00043 -0.00039
Au25 0.00033 0.00042 -0.00015
Au26 0.00011 0.00010 0.00046
Au27 0.00011 0.00010 -0.00008
Au28 -0.00220 0.00030 0.00038
Au29 0.00115 0.00032 -0.00046
Au30 -0.00048 0.00151 -0.00161
Au31 -0.00035 0.00049 0.00079
Au32 -0.00360 -0.00046 0.00045
Au33 0.00012 -0.00014 -0.00023
Au34 0.00730 -0.00992 0.01121
Au35 0.00005 -0.00016 0.00017
Au36 0.00048 0.00095 0.00229
Hg1 -0.00034 -0.00032 -0.00039
Hg2 -0.00052 0.00084 -0.00256
Hg3 -0.00013 -0.00019 -0.00016
Tl1 -0.00015 -0.00060 0.00008
Tl2 0.00019 -0.00007 0.00042

Au18 moved by -0.01500 0.00009 -0.00013; energy -606824.875888
Na1 -0.00019 0.00025 0.00000
Na2 -0.00030 0.00000 0.00028
Na3 -0.00839 0.00303 0.00378
Na4 0.00005 0.00013 0.00000
Zn1 -0.00022 -0.00017 -0.00010
Zn2 -0.00019 -0.00022 0.00007
Zn3 -0.00004 -0.00022 0.00011
Zn4 0.00017 0.00028 -0.00033
Zn5 -0.01247 0.01018 0.00764
Zn6 0.00325 -0.00366 0.00097
Zn7 0.00365 -0.00068 0.00399
Zn8 -0.00965 -0.00662 -0.00757
Zn9 -0.00001 0.00008 -0.00044
Zn10 0.00011 0.00001 -0.00042
Zn11 -0.00040 0.00032 0.00013
Zn12 0.00005 0.00022 -0.00002
Ag1 -0.00004 0.00006 -0.00035
Ag2 -0.01087 -0.00416 -0.00135
Ag3 0.00057 -0.00479 0.00209
Au1 -0.00052 0.00030 0.00000
Au2 -0.00005 0.00000 0.00005
Au3 -0.00069 0.00170 0.00051
Au4 0.00015 0.00043 0.00005
Au5 0.00005 0.00039 -0.00011
Au6 0.00054 -0.00114 0.00137
Au7 -0.00009 -0.00104 -0.00022
Au8 -0.00019 0.00007 0.00008
Au9 -0.00056 -0.00018 0.00010
Au10 0.00071 -0.00084 0.00059
Au11 0.00087 0.00021 0.00033
Au12 -0.00028 0.00185 0.00031
Au13 -0.00048 0.00035 0.00120
Au14 0.00233 0.00021 -0.00123
Au15 -0.00019 -0.00036 -0.00201
Au16 -0.00047 0.00028 -0.00036
Au17 -0.01002 -0.00648 0.00565
Au18 0.05639 -0.00564 0.00402
Au19 -0.00039 -0.00003 0.00045
Au20 0.00005 0.00006 -0.00019
Au21 -0.00251 -0.00023 -0.00052
Au22 -0.00671 0.00796 -0.00691
Au23 -0.00014 0.00001 -0.00053
Au24 0.00011 0.00038 0.00023
Au25 -0.00022 -0.00033 0.00007
Au26 -0.00023 -0.00045 -0.00015
Au27 0.00018 0.00018 -0.00017
Au28 0.00237 -0.00030 -0.00036
Au29 -0.00185 -0.00072 0.00084
Au30 0.00079 -0.00105 0.00134
Au31 -0.00005 -0.00008 0.00011
Au32 0.00349 0.00059 -0.00108
Au33 -0.00009 0.00035 -0.00016
Au34 -0.00817 0.01057 -0.01132
Au35 -0.00036 0.00025 0.00006
Au36 -0.00044 -0.00065 -0.00246
Hg1 0.00039 0.00005 0.00058
Hg2 0.00053 -0.00078 0.00205
Hg3 0.00009 0.00009 0.00050
Tl1 0.00014 0.00001 -0.00030
Tl2 0.00047 0.00002 -0.00084

Au18 moved by 0.00259 0.01477 -0.00006; energy -606824.875748
Na1 -0.00014 0.00028 -0.00001
Na2 -0.00013 -0.00003 0.00029
Na3 -0.00170 -0.00023 0.00111
Na4 -0.00002 0.00014 -0.00023
Zn1 -0.00002 0.00005 -0.00038
Zn2 -0.00002 0.00010 0.00012
Zn3 0.00007 -0.00049 -0.00052
Zn4 0.00014 0.00041 -0.00012
Zn5 -0.00914 0.00180 0.00392
Zn6 0.00299 0.01992 -0.00420
Zn7 0.00013 -0.00410 -0.00357
Zn8 0.00791 0.00038 0.00496
Zn9 -0.00012 -0.00010 -0.00014
Zn10 0.00021 0.00021 -0.00054
Zn11 -0.00066 0.00028 0.00013
Zn12 -0.00003 0.00006 0.00008
Ag1 -0.00036 0.00003 0.00012
Ag2 0.00880 0.00083 0.00186
Ag3 0.00627 0.01706 -0.00625
Au1 0.00014 0.00031 -0.00017
Au2 0.00002 -0.00003 0.00001
Au3 -0.00228 0.00304 0.00008
Au4 -0.00011 -0.00098 0.00013
Au5 -0.00015 0.00072 0.00013
Au6 0.00078 -0.00040 0.00071
Au7 0.00091 0.00066 0.00017
Au8 -0.00015 0.00054 0.00007
Au9 -0.00017 0.00133 -0.00162
Au10 0.00092 -0.00040 0.00080
Au11 -0.00067 -0.00079 -0.00026
Au12 -0.00122 0.00320 0.00051
Au13 0.00038 -0.00001 -0.00015
Au14 -0.00500 0.01217 0.01767
Au15 0.00031 -0.00037 0.00083
Au16 -0.00029 0.00021 0.00037
Au17 0.00900 0.00207 -0.00443
Au18 -0.00442 -0.07443 -0.01017
Au19 -0.00028 -0.00007 0.00018
Au20 0.00037 0.00005 -0.00024
Au21 0.00037 -0.00051 -0.00004
Au22 -0.00953 0.00353 -0.00604
Au23 -0.00013 -0.00009 0.00080
Au24 -0.00019 -0.00012 -0.00011
Au25 0.00063 0.00062 0.00011
Au26 0.00023 -0.00010 0.00033
Au27 -0.00010 0.00033 -0.00023
Au28 -0.00014 -0.00008 -0.00010
Au29 0.00084 0.00010 -0.00017
Au30 0.00113 -0.00008 0.00044
Au31 -0.00022 0.00033 0.00049
Au32 0.00110 0.01382 0.01362
Au33 0.00013 0.00017 -0.00038
Au34 -0.00774 0.00279 -0.00608
Au35 -0.00051 -0.00118 0.00067
Au36 0.00041 -0.00028 0.00080
Hg1 -0.00063 -0.00002 0.00012
Hg2 0.00180 -0.00230 -0.00444
Hg3 -0.00003 -0.00062 -0.00074
Tl1 0.00017 0.00037 -0.00033
Tl2 0.00014 -0.00007 0.00006

Au18 moved by -0.00259 -0.01477 0.00006; energy -606824.875736
Na1 -0.00015 0.00016 0.00012
Na2 -0.00033 -0.00018 0.00028
Na3 0.00168 0.00083 -0.00058
Na4 0.00016 -0.00004 0.00028
Zn1 -0.00024 -0.00048 0.00025
Zn2 0.00006 -0.00017 -0.00010
Zn3 -0.00010 0.00026 0.00087
Zn4 0.00023 -0.00017 -0.00015
Zn5 0.00900 -0.00177 -0.00376
Zn6 -0.00315 -0.02196 0.00462
Zn7 -0.00006 0.00395 0.00350
Zn8 -0.00850 -0.00086 -0.00536
Zn9 -0.00004 0.00016 -0.00039
Zn10 0.00026 0.00004 -0.00002
Zn11 0.00052 -0.00011 0.00008
Zn12 0.00012 0.00006 -0.00002
Ag1 0.00011 0.00022 0.00004
Ag2 -0.00849 -0.00092 -0.00185
Ag3 -0.00545 -0.01569 0.00608
Au1 -0.00004 0.00009 0.00023
Au2 0.00013 -0.00037 -0.00002
Au3 0.00204 -0.00345 -0.00029
Au4 0.00061 0.00086 -0.00001
Au5 0.00018 0.00000 -0.00020
Au6 -0.00130 0.00045 -0.00078
Au7 -0.00052 -0.00108 -0.00008
Au8 0.00006 -0.00028 -0.00010
Au9 -0.00101 -0.00108 0.00142
Au10 -0.00028 0.00002 -0.00047
Au11 0.00064 -0.00007 -0.00011
Au12 0.00130 -0.00298 -0.00036
Au13 0.00019 0.00056 -0.00005
Au14 0.00495 -0.01324 -0.01874
Au15 -0.00024 0.00049 -0.00054
Au16 -0.00024 0.00001 -0.00037
Au17 -0.00895 -0.00224 0.00450
Au18 0.00452 0.07514 0.01023
Au19 -0.00026 -0.00013 0.00006
Au20 -0.00011 0.00030 -0.00019
Au21 -0.00012 0.00018 -0.00028
Au22 0.00988 -0.00364 0.00655
Au23 0.00032 -0.00035 -0.00057
Au24 0.00058 0.00006 -0.00005
Au25 -0.00051 -0.00054 -0.00019
Au26 -0.00034 -0.00024 -0.00002
Au27 0.00038 -0.00004 -0.00001
Au28 0.00030 0.00009 0.00012
Au29 -0.00155 -0.00052 0.00056
Au30 -0.00084 0.00056 -0.00072
Au31 -0.00019 0.00006 0.00042
Au32 -0.00117 -0.01285 -0.01335
Au33 -0.00009 0.00004 -0.00003
Au34 0.00699 -0.00261 0.00636
Au35 0.00021 0.00130 -0.00045
Au36 -0.00037 0.00055 -0.00097
Hg1 0.00066 -0.00025 0.00007
Hg2 -0.00176 0.00231 0.00385
Hg3 -0.00001 0.00050 0.00107
Tl1 -0.00018 -0.00095 0.00011
Tl2 0.00051 0.00002 -0.00047

Au18 moved by 0.00409 0.00078 0.01441; energy -606824.875700
Na1 -0.00007 0.00018 0.00012
Na2 -0.00017 -0.00018 0.00031
Na3 -0.00128 0.00080 -0.00013
Na4 0.00007 -0.00014 0.00030
Zn1 -0.00025 -0.00027 0.00041
Zn2 -0.00004 -0.00005 0.00020
Zn3 0.00001 -0.00074 -0.00019
Zn4 0.00004 -0.00005 0.00009
Zn5 -0.00477 0.00215 -0.00260
Zn6 -0.00138 -0.00163 -0.00350
Zn7 -0.00519 -0.00348 0.02623
Zn8 0.01001 0.00505 0.00357
Zn9 -0.00004 0.00007 -0.00016
Zn10 0.00047 0.00016 0.00003
Zn11 0.00030 -0.00025 -0.00002
Zn12 0.00010 0.00012 0.00011
Ag1 -0.00002 0.00004 0.00030
Ag2 0.00897 0.00353 0.00064
Ag3 -0.00167 -0.00327 -0.00232
Au1 0.00046 -0.00002 0.00021
Au2 0.00013 -0.00020 0.00000
Au3 -0.00032 -0.00025 -0.00102
Au4 0.00046 0.00014 0.00021
Au5 -0.00003 0.00038 0.00041
Au6 -0.00164 0.00132 -0.00115
Au7 0.00027 0.00002 -0.00002
Au8 -0.00003 0.00019 -0.00007
Au9 -0.00104 -0.00124 0.00104
Au10 -0.00013 0.00098 -0.00032
Au11 -0.00065 -0.00076 -0.00066
Au12 -0.00003 -0.00021 -0.00043
Au13 -0.00043 0.00066 0.00031
Au14 -0.00382 0.01693 0.01442
Au15 0.00175 0.00064 0.00482
Au16 0.00001 0.00052 -0.00131
Au17 -0.00295 -0.00155 -0.00096
Au18 -0.01836 -0.01181 -0.07597
Au19 -0.00026 -0.00037 0.00012
Au20 0.00066 -0.00002 0.00003
Au21 0.00078 -0.00013 -0.00036
Au22 0.01313 -0.01134 0.00856
Au23 0.00080 0.00004 -0.00139
Au24 -0.00011 -0.00018 -0.00040
Au25 0.00015 0.00023 0.00011
Au26 0.00006 -0.00027 0.00037
Au27 0.00008 -0.00006 -0.00021
Au28 -0.00045 -0.00014 -0.00030
Au29 -0.00064 -0.00001 0.00017
Au30 -0.00097 0.00137 -0.00116
Au31 -0.00018 0.00009 0.00071
Au32 0.00192 0.01632 0.00944
Au33 0.00016 0.00028 -0.00012
Au34 0.01016 -0.00979 0.00800
Au35 -0.00043 0.00026 0.00022
Au36 0.00207 0.00122 0.00400
Hg1 0.00038 -0.00004 -0.00014
Hg2 -0.00606 -0.00355 0.01016
Hg3 0.00001 -0.00091 -0.00044
Tl1 -0.00039 -0.00067 -0.00005
Tl2 0.00040 -0.00012 -0.00017

Au18 moved by -0.00409 -0.00078 -0.01441; energy -606824.875726
Na1 -0.00021 0.00027 -0.00001
Na2 -0.00029 -0.00003 0.00026
Na3 0.00126 -0.00022 0.00068
Na4 0.00007 0.00025 -0.00025
Zn1 -0.00002 -0.00016 -0.00052
Zn2 0.00008 -0.00003 -0.00018
Zn3 -0.00003 0.00051 0.00055
Zn4 0.00033 0.00030 -0.00036
Zn5 0.00486 -0.00213 0.00261
Zn6 0.00145 0.00136 0.00357
Zn7 0.00484 0.00304 -0.02441
Zn8 -0.01086 -0.00582 -0.00397
Zn9 -0.00013 -0.00001 -0.00037
Zn10 -0.00001 0.00009 -0.00060
Zn11 -0.00043 0.00043 0.00023
Zn12 -0.00001 0.00000 -0.00006
Ag1 -0.00024 0.00023 -0.00015
Ag2 -0.00867 -0.00350 -0.00071
Ag3 0.00208 0.00340 0.00269
Au1 -0.00037 0.00042 -0.00014
Au2 0.00002 -0.00021 -0.00001
Au3 0.00004 -0.00012 0.00082
Au4 0.00005 -0.00024 -0.00010
Au5 0.00006 0.00034 -0.00048
Au6 0.00111 -0.00125 0.00106
Au7 0.00015 -0.00040 0.00012
Au8 -0.00007 0.00009 0.00003
Au9 -0.00014 0.00149 -0.00126
Au10 0.00078 -0.00136 0.00064
Au11 0.00063 -0.00010 0.00030
Au12 0.00013 0.00037 0.00058
Au13 0.00099 -0.00012 -0.00050
Au14 0.00377 -0.01845 -0.01528
Au15 -0.00173 -0.00055 -0.00463
Au16 -0.00053 -0.00030 0.00130
Au17 0.00333 0.00144 0.00080
Au18 0.01852 0.01257 0.07519
Au19 -0.00027 0.00016 0.00011
Au20 -0.00042 0.00038 -0.00047
Au21 -0.00054 -0.00020 0.00005
Au22 -0.01241 0.01065 -0.00786
Au23 -0.00062 -0.00047 0.00165
Au24 0.00048 0.00012 0.00024
Au25 -0.00004 -0.00016 -0.00020
Au26 -0.00018 -0.00009 -0.00005
Au27 0.00020 0.00035 -0.00003
Au28 0.00061 0.00015 0.00033
Au29 -0.00008 -0.00041 0.00023
Au30 0.00127 -0.00090 0.00089
Au31 -0.00022 0.00031 0.00018
Au32 -0.00198 -0.01530 -0.00959
Au33 -0.00013 -0.00006 -0.00027
Au34 -0.01127 0.01049 -0.00796
Au35 0.00012 -0.00017 0.00002
Au36 -0.00197 -0.00092 -0.00409
Hg1 -0.00035 -0.00023 0.00032
Hg2 0.00639 0.00383 -0.01127
Hg3 -0.00005 0.00080 0.00077
Tl1 0.00038 0.00009 -0.00017
Tl2 0.00025 0.00008 -0.00024

Au19 moved by 0.01500 -0.00009 0.00013; energy -606824.875697
Na1 -0.00014 0.00010 0.00000
Na2 -0.00021 -0.00014 0.00029
Na3 -0.00087 0.00086 -0.00396
Na4 0.00039 -0.00021 0.00002
Zn1 -0.00099 -0.00024 -0.00040
Zn2 0.00018 -0.00030 0.00016
Zn3 0.00054 0.00031 0.00040
Zn4 0.00037 0.00014 -0.00022
Zn5 0.00023 -0.00007 0.00031
Zn6 0.00011 -0.00022 0.00008
Zn7 0.00044 -0.00008 -0.00032
Zn8 0.00034 -0.00010 -0.00005
Zn9 -0.00004 -0.00028 -0.00013
Zn10 0.03009 0.01399 0.01279
Zn11 -0.00007 0.00034 0.00023
Zn12 -0.00283 0.00699 -0.00261
Ag1 -0.00013 0.00029 0.00114
Ag2 0.00005 0.00010 -0.00003
Ag3 0.00014 -0.00015 0.00026
Au1 0.00031 0.00024 0.00019
Au2 0.00028 -0.00008 -0.00005
Au3 -0.00017 -0.00020 -0.00034
Au4 0.00034 -0.00028 0.00010
Au5 -0.00008 0.00015 0.00003
Au6 -0.00081 0.00001 -0.00001
Au7 -0.00046 0.00079 -0.00112
Au8 -0.00015 0.00005 -0.00003
Au9 -0.00112 0.00001 -0.00020
Au10 0.00057 -0.00101 -0.00007
Au11 0.00560 -0.01214 0.01157
Au12 0.00027 -0.00013 -0.00003
Au13 -0.00251 0.00161 -0.00464
Au14 0.00233 0.00126 -0.00182
Au15 -0.00038 0.00024 0.00034
Au16 0.01660 -0.01091 -0.01115
Au17 0.00031 0.00005 0.00032
Au18 0.00016 0.00012 -0.00006
Au19 -0.07646 -0.00211 -0.00273
Au20 0.01354 0.00834 0.00695
Au21 0.00059 0.00009 0.00185
Au22 0.00018 -0.00015 0.00015
Au23 0.00426 -0.00815 0.00852
Au24 -0.00165 0.00457 -0.00347
Au25 0.00001 -0.00028 -0.00008
Au26 0.00391 0.00228 -0.00232
Au27 0.00034 0.00015 -0.00024
Au28 -0.00005 0.00024 0.00018
Au29 -0.00399 0.00075 0.00231
Au30 0.00065 0.00134 -0.00030
Au31 -0.00088 0.00120 -0.00055
Au32 0.00012 -0.00006 -0.00014
Au33 0.00052 -0.00155 -0.00027
Au34 -0.00288 -0.00029 0.00021
Au35 -0.00064 0.00044 -0.00040
Au36 0.00002 0.00008 0.00005
Hg1 0.00007 -0.00021 0.00037
Hg2 0.01653 -0.00804 -0.01178
Hg3 0.00012 -0.00006 0.00038
Tl1 -0.00005 -0.00031 -0.00013
Tl2 -0.00298 0.00060 0.00049

Au19 moved by -0.01500 0.00009 -0.00013; energy -606824.875767
Na1 -0.00014 0.00035 0.00010
Na2 -0.00025 -0.00007 0.00027
Na3 0.00091 -0.00027 0.00446
Na4 -0.00025 0.00032 0.00004
Zn1 0.00073 -0.00021 0.00024
Zn2 -0.00014 0.00023 -0.00014
Zn3 -0.00057 -0.00054 -0.00003
Zn4 0.00000 0.00010 -0.00005
Zn5 -0.00015 0.00012 -0.00024
Zn6 -0.00004 -0.00011 0.00001
Zn7 -0.00038 -0.00013 0.00030
Zn8 -0.00058 -0.00035 -0.00012
Zn9 -0.00013 0.00034 -0.00041
Zn10 -0.02775 -0.01283 -0.01237
Zn11 -0.00006 -0.00018 -0.00001
Zn12 0.00281 -0.00689 0.00267
Ag1 -0.00014 -0.00003 -0.00100
Ag2 -0.00008 -0.00022 -0.00009
Ag3 0.00027 0.00028 0.00006
Au1 -0.00019 0.00016 -0.00012
Au2 -0.00013 -0.00032 0.00004
Au3 -0.00010 -0.00018 0.00014
Au4 0.00018 0.00017 0.00001
Au5 0.00010 0.00055 -0.00010
Au6 0.00027 0.00004 -0.00008
Au7 0.00088 -0.00117 0.00122
Au8 0.00006 0.00023 0.00000
Au9 -0.00005 0.00026 -0.00004
Au10 0.00009 0.00064 0.00039
Au11 -0.00536 0.01079 -0.01146
Au12 -0.00017 0.00030 0.00017
Au13 0.00299 -0.00106 0.00449
Au14 -0.00258 -0.00174 0.00180
Au15 0.00048 -0.00013 -0.00005
Au16 -0.01612 0.01045 0.01053
Au17 0.00002 -0.00020 -0.00042
Au18 -0.00008 0.00018 -0.00001
Au19 0.07497 0.00182 0.00245
Au20 -0.01428 -0.00855 -0.00787
Au21 -0.00035 -0.00042 -0.00215
Au22 -0.00010 0.00010 0.00010
Au23 -0.00427 0.00809 -0.00866
Au24 0.00210 -0.00471 0.00336
Au25 0.00010 0.00037 0.00001
Au26 -0.00399 -0.00258 0.00257
Au27 -0.00005 0.00014 -0.00001
Au28 0.00020 -0.00024 -0.00016
Au29 0.00327 -0.00121 -0.00199
Au30 -0.00034 -0.00085 0.00003
Au31 0.00046 -0.00080 0.00145
Au32 -0.00023 0.00023 -0.00048
Au33 -0.00048 0.00178 -0.00011
Au34 0.00237 0.00040 0.00021
Au35 0.00032 -0.00034 0.00063
Au36 0.00003 0.00020 -0.00022
Hg1 -0.00004 -0.00006 -0.00018
Hg2 -0.01757 0.00874 0.01190
Hg3 -0.00017 -0.00006 -0.00005
Tl1 0.00005 -0.00026 -0.00009
Tl2 0.00364 -0.00064 -0.00090

Au19 moved by 0.00259 0.01477 -0.00006; energy -606824.875699
Na1 -0.00029 0.00063 0.00012
Na2 -0.00021 -0.00023 -0.00001
Na3 0.00058 -0.00048 -0.00329
Na4 -0.00012 0.00004 0.00000
Zn1 -0.00043 -0.00044 -0.00033
Zn2 0.00016 0.00039 -0.00007
Zn3 0.00017 0.00074 0.00024
Zn4 0.00019 0.00009 -0.00040
Zn5 0.00005 0.00019 0.00014
Zn6 0.00008 0.00003 0.00008
Zn7 0.00011 -0.00001 -0.00013
Zn8 -0.00032 -0.00024 -0.00013
Zn9 0.00007 -0.00069 0.00011
Zn10 0.01785 0.00167 0.00675
Zn11 -0.00002 0.00027 0.00000
Zn12 0.00774 0.03515 -0.01269
Ag1 -0.00008 0.00003 0.00043
Ag2 0.00000 0.00001 0.00018
Ag3 -0.00025 -0.00004 0.00015
Au1 -0.00014 0.00031 -0.00015
Au2 0.00007 0.00006 -0.00017
Au3 -0.00009 0.00000 -0.00046
Au4 0.00015 0.00012 0.00011
Au5 0.00012 0.00064 0.00011
Au6 -0.00043 -0.00007 -0.00033
Au7 0.00105 -0.00073 0.00088
Au8 -0.00011 0.00071 -0.00017
Au9 -0.00069 0.00008 -0.00024
Au10 -0.00011 -0.00233 0.00052
Au11 -0.00833 0.00160 -0.00702
Au12 -0.00023 0.00033 -0.00009
Au13 0.00121 -0.00423 -0.00408
Au14 0.00146 0.00022 -0.00105
Au15 -0.00008 -0.00009 -0.00012
Au16 -0.00747 0.00028 0.00273
Au17 0.00024 -0.00013 0.00001
Au18 0.00000 0.00019 -0.00030
Au19 -0.01591 -0.08156 0.00119
Au20 0.01054 0.00018 0.00395
Au21 0.00080 -0.00044 0.00088
Au22 0.00005 0.00025 0.00028
Au23 -0.00838 0.00190 -0.00589
Au24 0.00627 0.02038 -0.00859
Au25 0.00029 -0.00128 -0.00171
Au26 0.00342 0.00121 -0.00170
Au27 0.00019 -0.00002 0.00023
Au28 0.00022 -0.00012 0.00024
Au29 -0.00154 0.01078 0.01457
Au30 0.00112 0.00155 -0.00020
Au31 0.00057 -0.00027 0.00091
Au32 -0.00003 0.00010 -0.00048
Au33 -0.00145 0.00391 -0.00018
Au34 -0.00085 -0.00012 -0.00022
Au35 0.00022 -0.00024 0.00052
Au36 0.00001 -0.00033 -0.00003
Hg1 0.00019 0.00000 0.00005
Hg2 -0.00895 -0.00010 0.00265
Hg3 0.00011 -0.00019 0.00010
Tl1 0.00056 -0.00015 -0.00009
Tl2 0.00066 0.01054 0.01219

Au19 moved by -0.00259 -0.01477 0.00006; energy -606824.875665
Na1 0.00001 -0.00019 -0.00001
Na2 -0.00025 0.00002 0.00057
Na3 -0.00057 0.00110 0.00381
Na4 0.00026 0.00006 0.00005
Zn1 0.00016 0.00001 0.00019
Zn2 -0.00012 -0.00046 0.00009
Zn3 -0.00022 -0.00097 0.00013
Zn4 0.00018 0.00016 0.00014
Zn5 0.00002 -0.00013 -0.00008
Zn6 -0.00002 -0.00037 0.00001
Zn7 -0.00005 -0.00019 0.00012
Zn8 0.00006 -0.00021 -0.00005
Zn9 -0.00025 0.00075 -0.00063
Zn10 -0.01679 -0.00144 -0.00704
Zn11 -0.00011 -0.00009 0.00023
Zn12 -0.00711 -0.03248 0.01176
Ag1 -0.00018 0.00023 -0.00028
Ag2 -0.00003 -0.00013 -0.00029
Ag3 0.00067 0.00016 0.00016
Au1 0.00026 0.00010 0.00021
Au2 0.00008 -0.00046 0.00016
Au3 -0.00019 -0.00038 0.00026
Au4 0.00036 -0.00022 0.00000
Au5 -0.00009 0.00006 -0.00018
Au6 -0.00008 0.00014 0.00025
Au7 -0.00062 0.00034 -0.00076
Au8 0.00002 -0.00043 0.00014
Au9 -0.00050 0.00020 0.00001
Au10 0.00075 0.00192 -0.00020
Au11 0.00860 -0.00253 0.00687
Au12 0.00033 -0.00017 0.00023
Au13 -0.00067 0.00470 0.00398
Au14 -0.00170 -0.00065 0.00100
Au15 0.00015 0.00019 0.00040
Au16 0.00704 0.00000 -0.00273
Au17 0.00009 -0.00001 -0.00010
Au18 0.00009 0.00012 0.00022
Au19 0.01507 0.08027 -0.00115
Au20 -0.01066 0.00023 -0.00452
Au21 -0.00056 0.00010 -0.00119
Au22 0.00001 -0.00030 -0.00001
Au23 0.00835 -0.00229 0.00594
Au24 -0.00638 -0.02225 0.00913
Au25 -0.00018 0.00135 0.00162
Au26 -0.00352 -0.00156 0.00199
Au27 0.00010 0.00031 -0.00048
Au28 -0.00006 0.00012 -0.00022
Au29 0.00083 -0.01054 -0.01343
Au30 -0.00078 -0.00104 -0.00007
Au31 -0.00099 0.00068 -0.00002
Au32 -0.00007 0.00007 -0.00015
Au33 0.00144 -0.00364 -0.00021
Au34 0.00032 0.00026 0.00067
Au35 -0.00052 0.00033 -0.00029
Au36 0.00005 0.00063 -0.00014
Hg1 -0.00016 -0.00027 0.00013
Hg2 0.00886 0.00014 -0.00316
Hg3 -0.00015 0.00008 0.00023
Tl1 -0.00056 -0.00043 -0.00013
Tl2 -0.00001 -0.01099 -0.01315

Au19 moved by 0.00409 0.00078 0.01441; energy -606824.875774
Na1 -0.00013 0.00021 -0.00004
Na2 -0.00016 -0.00042 0.00016
Na3 -0.00487 -0.00254 0.01587
Na4 0.00026 -0.00003 0.00011
Zn1 -0.00015 -0.00061 -0.00041
Zn2 0.00001 -0.00031 0.00031
Zn3 0.00010 -0.00002 0.00044
Zn4 0.00018 -0.00001 -0.00022
Zn5 0.00023 0.00050 -0.00036
Zn6 0.00015 -0.00014 -0.00009
Zn7 -0.00005 0.00001 0.00042
Zn8 0.00061 -0.00038 0.00017
Zn9 -0.00016 -0.00048 -0.00001
Zn10 0.02215 0.00875 0.00435
Zn11 -0.00014 0.00024 0.00021
Zn12 -0.00328 -0.00745 -0.00223
Ag1 0.00074 0.00062 0.00157
Ag2 -0.00002 0.00001 0.00022
Ag3 -0.00014 0.00008 -0.00007
Au1 -0.00018 0.00041 -0.00006
Au2 0.00036 -0.00026 0.00030
Au3 -0.00029 -0.00043 0.00014
Au4 0.00023 0.00005 0.00006
Au5 -0.00014 0.00058 -0.00027
Au6 -0.00023 -0.00011 0.00013
Au7 -0.00093 0.00061 -0.00101
Au8 -0.00012 0.00002 0.00012
Au9 -0.00060 -0.00018 -0.00011
Au10 0.00040 0.00017 0.00009
Au11 0.00818 -0.01038 0.00856
Au12 0.00001 -0.00002 0.00026
Au13 -0.00466 -0.00169 0.01701
Au14 -0.00036 -0.00008 0.00006
Au15 -0.00029 -0.00013 0.00005
Au16 -0.00593 0.00172 -0.00340
Au17 0.00040 -0.00018 -0.00014
Au18 -0.00025 0.00026 0.00003
Au19 -0.02333 -0.00399 -0.06347
Au20 0.01082 0.00526 0.00212
Au21 0.00242 0.00049 0.00365
Au22 0.00006 -0.00024 0.00059
Au23 0.00890 -0.00846 0.00653
Au24 -0.00257 -0.00187 -0.00303
Au25 0.00024 -0.00165 -0.00130
Au26 -0.00166 -0.00071 0.00001
Au27 0.00011 -0.00031 -0.00042
Au28 0.00014 -0.00001 0.00048
Au29 -0.00112 0.00885 0.00940
Au30 0.00071 0.00071 -0.00026
Au31 -0.00149 0.00157 -0.00051
Au32 0.00026 0.00005 -0.00031
Au33 -0.00022 -0.00001 -0.00071
Au34 -0.00087 -0.00037 -0.00050
Au35 -0.00072 0.00044 -0.00045
Au36 0.00020 0.00005 0.00001
Hg1 -0.00005 -0.00022 0.00059
Hg2 -0.00326 -0.00039 -0.00325
Hg3 0.00005 -0.00004 0.00026
Tl1 -0.00007 -0.00032 -0.00012
Tl2 0.00053 0.01279 0.00850

Au19 moved by -0.00409 -0.00078 -0.01441; energy -606824.875813
Na1 -0.00015 0.00024 0.00015
Na2 -0.00030 0.00021 0.00041
Na3 0.00462 0.00297 -0.01466
Na4 -0.00012 0.00013 -0.00006
Zn1 -0.00011 0.00017 0.00026
Zn2 0.00002 0.00024 -0.00030
Zn3 -0.00012 -0.00020 -0.00008
Zn4 0.00018 0.00026 -0.00004
Zn5 -0.00016 -0.00044 0.00042
Zn6 -0.00008 -0.00020 0.00019
Zn7 0.00011 -0.00021 -0.00044
Zn8 -0.00085 -0.00007 -0.00035
Zn9 -0.00002 0.00053 -0.00051
Zn10 -0.02071 -0.00812 -0.00477
Zn11 0.00001 -0.00006 0.00001
Zn12 0.00341 0.00762 0.00238
Ag1 -0.00102 -0.00036 -0.00145
Ag2 -0.00001 -0.00013 -0.00032
Ag3 0.00056 0.00004 0.00038
Au1 0.00029 -0.00001 0.00013
Au2 -0.00021 -0.00015 -0.00030
Au3 0.00003 0.00005 -0.00035
Au4 0.00028 -0.00015 0.00005
Au5 0.00017 0.00014 0.00020
Au6 -0.00028 0.00018 -0.00021
Au7 0.00135 -0.00099 0.00111
Au8 0.00003 0.00025 -0.00015
Au9 -0.00060 0.00046 -0.00013
Au10 0.00025 -0.00052 0.00023
Au11 -0.00769 0.00897 -0.00853
Au12 0.00010 0.00019 -0.00012
Au13 0.00558 0.00245 -0.01838
Au14 0.00015 -0.00036 -0.00012
Au15 0.00037 0.00023 0.00023
Au16 0.00540 -0.00147 0.00352
Au17 -0.00007 0.00002 0.00004
Au18 0.00034 0.00004 -0.00011
Au19 0.02206 0.00338 0.06384
Au20 -0.01110 -0.00512 -0.00259
Au21 -0.00215 -0.00081 -0.00391
Au22 0.00000 0.00019 -0.00033
Au23 -0.00917 0.00850 -0.00664
Au24 0.00297 0.00189 0.00280
Au25 -0.00014 0.00173 0.00121
Au26 0.00151 0.00035 0.00032
Au27 0.00018 0.00061 0.00018
Au28 0.00002 0.00001 -0.00046
Au29 0.00040 -0.00868 -0.00862
Au30 -0.00040 -0.00024 -0.00002
Au31 0.00108 -0.00118 0.00142
Au32 -0.00036 0.00012 -0.00032
Au33 0.00026 0.00021 0.00033
Au34 0.00034 0.00050 0.00095
Au35 0.00041 -0.00035 0.00068
Au36 -0.00016 0.00024 -0.00018
Hg1 0.00008 -0.00005 -0.00040
Hg2 0.00331 0.00043 0.00268
Hg3 -0.00010 -0.00007 0.00006
Tl1 0.00007 -0.00026 -0.00010
Tl2 0.00014 -0.01335 -0.00919

Au20 moved by 0.01500 -0.00009 0.00013; energy -606824.875724
Na1 -0.00003 0.00005 -0.00011
Na2 -0.00003 -0.00009 0.00027
Na3 0.00006 0.00035 0.00052
Na4 0.00007 -0.00006 -0.00001
Zn1 0.02815 0.01327 0.01278
Zn2 0.00009 -0.00031 0.00006
Zn3 -0.00276 0.00432 -0.00163
Zn4 0.00010 0.00031 0.00001
Zn5 0.00021 -0.00005 0.00007
Zn6 0.00020 -0.00019 0.00025
Zn7 0.00052 0.00017 -0.00008
Zn8 0.00031 -0.00029 -0.00041
Zn9 0.00014 -0.00022 -0.00022
Zn10 -0.00082 0.00013 -0.00051
Zn11 0.00018 0.00022 0.00002
Zn12 0.00058 0.00039 0.00017
Ag1 -0.00194 0.00146 -0.00438
Ag2 0.00010 -0.00006 0.00004
Ag3 0.00015 0.00005 0.00015
Au1 0.00410 0.00296 -0.00244
Au2 0.00015 -0.00030 0.00007
Au3 -0.00023 0.00014 0.00019
Au4 0.00038 -0.00001 -0.00005
Au5 0.00029 0.00115 -0.00033
Au6 -0.00395 0.00110 0.00222
Au7 0.00034 -0.00031 0.00027
Au8 -0.00081 0.00128 -0.00112
Au9 -0.00232 -0.00056 -0.00057
Au10 0.00084 -0.00097 -0.00007
Au11 0.00006 -0.00047 0.00000
Au12 -0.00038 0.00047 -0.00051
Au13 0.00296 0.00142 -0.00191
Au14 -0.00319 0.00155 -0.00562
Au15 0.02004 -0.01281 -0.01209
Au16 -0.00110 0.00038 0.00009
Au17 0.00010 -0.00006 0.00001
Au18 0.00011 0.00038 0.00049
Au19 0.01415 0.00858 0.00737
Au20 -0.08120 -0.00013 0.00231
Au21 0.00035 -0.00034 0.00010
Au22 0.00041 0.00039 0.00196
Au23 -0.00145 0.00668 -0.00306
Au24 0.00316 -0.00670 0.00688
Au25 0.00011 0.00010 -0.00009
Au26 0.00034 -0.00013 0.00023
Au27 0.00026 -0.00002 0.00011
Au28 0.00013 -0.00013 -0.00022
Au29 -0.00066 -0.00013 0.00023
Au30 0.00026 -0.00003 -0.00009
Au31 -0.00027 0.00009 0.00045
Au32 -0.00079 0.00102 -0.00151
Au33 0.00024 -0.00037 -0.00039
Au34 -0.00055 0.00003 -0.00009
Au35 -0.00005 -0.00010 0.00000
Au36 0.00514 -0.01072 0.01086
Hg1 0.00011 -0.00014 0.00025
Hg2 -0.00377 0.00081 0.00079
Hg3 0.00006 -0.00035 0.00024
Tl1 0.00005 -0.00035 0.00019
Tl2 0.02132 -0.01280 -0.01214

Au20 moved by -0.01500 0.00009 -0.00013; energy -606824.875648
Na1 -0.00025 0.00039 0.00022
Na2 -0.00043 -0.00012 0.00029
Na3 -0.00006 0.00023 0.00001
Na4 0.00008 0.00017 0.00006
Zn1 -0.03031 -0.01465 -0.01394
Zn2 -0.00005 0.00023 -0.00004
Zn3 0.00280 -0.00453 0.00198
Zn4 0.00026 -0.00006 -0.00028
Zn5 -0.00014 0.00010 0.00001
Zn6 -0.00014 -0.00014 -0.00013
Zn7 -0.00048 -0.00036 0.00006
Zn8 -0.00059 -0.00016 0.00024
Zn9 -0.00031 0.00028 -0.00031
Zn10 0.00129 0.00014 -0.00003
Zn11 -0.00031 -0.00005 0.00019
Zn12 -0.00049 -0.00026 -0.00012
Ag1 0.00161 -0.00118 0.00452
Ag2 -0.00012 -0.00006 -0.00015
Ag3 0.00026 0.00009 0.00017
Au1 -0.00401 -0.00261 0.00256
Au2 0.00000 -0.00010 -0.00009
Au3 -0.00004 -0.00053 -0.00041
Au4 0.00013 -0.00009 0.00017
Au5 -0.00027 -0.00046 0.00026
Au6 0.00346 -0.00098 -0.00226
Au7 0.00008 -0.00007 -0.00017
Au8 0.00073 -0.00101 0.00109
Au9 0.00112 0.00085 0.00036
Au10 -0.00020 0.00057 0.00039
Au11 -0.00009 -0.00039 -0.00036
Au12 0.00049 -0.00030 0.00065
Au13 -0.00236 -0.00085 0.00166
Au14 0.00304 -0.00201 0.00557
Au15 -0.02121 0.01375 0.01311
Au16 0.00052 -0.00017 -0.00011
Au17 0.00023 -0.00010 -0.00010
Au18 -0.00002 -0.00008 -0.00058
Au19 -0.01368 -0.00821 -0.00663
Au20 0.08271 0.00046 -0.00220
Au21 -0.00011 0.00001 -0.00042
Au22 -0.00035 -0.00044 -0.00171
Au23 0.00156 -0.00701 0.00324
Au24 -0.00265 0.00635 -0.00673
Au25 -0.00001 -0.00003 0.00000
Au26 -0.00046 -0.00022 0.00008
Au27 0.00004 0.00031 -0.00035
Au28 0.00003 0.00013 0.00024
Au29 -0.00004 -0.00028 0.00017
Au30 0.00005 0.00050 -0.00019
Au31 -0.00014 0.00029 0.00045
Au32 0.00069 -0.00084 0.00087
Au33 -0.00022 0.00057 0.00001
Au34 0.00001 0.00011 0.00054
Au35 -0.00027 0.00019 0.00024
Au36 -0.00531 0.01143 -0.01148
Hg1 -0.00008 -0.00012 -0.00007
Hg2 0.00379 -0.00076 -0.00131
Hg3 -0.00011 0.00024 0.00009
Tl1 -0.00006 -0.00022 -0.00041
Tl2 -0.01961 0.01207 0.01109

Au20 moved by 0.00259 0.01477 -0.00006; energy -606824.875770
Na1 -0.00026 0.00020 0.00008
Na2 -0.00033 0.00002 0.00044
Na3 0.00010 0.00019 0.00034
Na4 -0.00014 0.00043 0.00001
Zn1 0.01761 0.00187 0.00720
Zn2 0.00032 -0.00047 0.00012
Zn3 0.00454 0.02523 -0.00867
Zn4 0.00018 0.00025 -0.00033
Zn5 0.00003 0.00016 0.00011
Zn6 0.00011 0.00004 0.00008
Zn7 -0.00019 -0.00006 -0.00009
Zn8 -0.00017 -0.00004 -0.00019
Zn9 0.00017 0.00040 -0.00023
Zn10 0.00006 -0.00017 -0.00047
Zn11 -0.00011 0.00007 -0.00015
Zn12 0.00042 0.00081 0.00011
Ag1 0.00129 -0.00294 -0.00478
Ag2 0.00015 0.00014 -0.00007
Ag3 0.00023 -0.00054 -0.00092
Au1 0.00379 0.00156 -0.00192
Au2 0.00029 -0.00131 -0.00157
Au3 0.00021 -0.00013 0.00026
Au4 0.00032 -0.00026 0.00041
Au5 0.00081 0.00118 -0.00010
Au6 -0.00132 0.00876 0.01081
Au7 0.00011 -0.00008 -0.00004
Au8 0.00082 -0.00044 0.00063
Au9 -0.00148 -0.00013 -0.00056
Au10 -0.00097 0.00234 0.00026
Au11 0.00002 -0.00077 -0.00016
Au12 0.00048 -0.00017 0.00045
Au13 0.00206 0.00090 -0.00110
Au14 0.00133 -0.00465 -0.00618
Au15 -0.00862 0.00005 0.00329
Au16 -0.00052 -0.00011 -0.00048
Au17 0.00033 0.00006 -0.00032
Au18 0.00016 0.00004 -0.00018
Au19 0.01057 -0.00016 0.00445
Au20 -0.01471 -0.06976 0.00220
Au21 0.00023 0.00009 0.00011
Au22 0.00042 -0.00042 0.00113
Au23 0.00746 0.02514 -0.00822
Au24 -0.00637 0.00085 -0.00436
Au25 0.00003 0.00024 -0.00015
Au26 -0.00021 -0.00014 0.00009
Au27 0.00005 0.00041 -0.00009
Au28 0.00009 0.00013 -0.00036
Au29 -0.00043 -0.00034 -0.00007
Au30 0.00025 0.00059 -0.00020
Au31 -0.00026 0.00083 0.00029
Au32 0.00078 -0.00052 0.00062
Au33 -0.00011 -0.00146 0.00020
Au34 -0.00043 0.00010 0.00011
Au35 -0.00035 0.00014 -0.00026
Au36 -0.00866 0.00259 -0.00700
Hg1 -0.00022 -0.00013 0.00010
Hg2 -0.00015 0.00928 0.01215
Hg3 0.00016 0.00012 0.00014
Tl1 -0.00016 -0.00032 -0.00017
Tl2 -0.00981 0.00032 0.00326

Au20 moved by -0.00259 -0.01477 0.00006; energy -606824.875756
Na1 -0.00003 0.00024 0.00003
Na2 -0.00014 -0.00023 0.00012
Na3 -0.00010 0.00038 0.00018
Na4 0.00028 -0.00032 0.00005
Zn1 -0.01848 -0.00227 -0.00763
Zn2 -0.00028 0.00041 -0.00012
Zn3 -0.00493 -0.02754 0.00980
Zn4 0.00018 -0.00001 0.00006
Zn5 0.00005 -0.00011 -0.00003
Zn6 -0.00005 -0.00037 0.00004
Zn7 0.00024 -0.00013 0.00008
Zn8 -0.00010 -0.00040 0.00001
Zn9 -0.00033 -0.00034 -0.00030
Zn10 0.00042 0.00042 -0.00009
Zn11 -0.00002 0.00010 0.00037
Zn12 -0.00032 -0.00068 -0.00005
Ag1 -0.00155 0.00314 0.00491
Ag2 -0.00017 -0.00026 -0.00004
Ag3 0.00018 0.00065 0.00122
Au1 -0.00370 -0.00114 0.00201
Au2 -0.00014 0.00093 0.00158
Au3 -0.00048 -0.00025 -0.00047
Au4 0.00019 0.00016 -0.00028
Au5 -0.00082 -0.00052 0.00003
Au6 0.00081 -0.00921 -0.01149
Au7 0.00031 -0.00029 0.00014
Au8 -0.00091 0.00070 -0.00065
Au9 0.00029 0.00040 0.00033
Au10 0.00166 -0.00279 0.00006
Au11 -0.00006 -0.00010 -0.00021
Au12 -0.00039 0.00035 -0.00030
Au13 -0.00149 -0.00037 0.00088
Au14 -0.00154 0.00429 0.00610
Au15 0.00861 -0.00003 -0.00300
Au16 -0.00001 0.00032 0.00048
Au17 0.00000 -0.00021 0.00022
Au18 -0.00008 0.00025 0.00009
Au19 -0.01073 -0.00009 -0.00407
Au20 0.01507 0.07048 -0.00232
Au21 0.00003 -0.00043 -0.00044
Au22 -0.00036 0.00037 -0.00087
Au23 -0.00671 -0.02366 0.00777
Au24 0.00692 -0.00093 0.00434
Au25 0.00007 -0.00017 0.00006
Au26 0.00009 -0.00021 0.00023
Au27 0.00024 -0.00013 -0.00016
Au28 0.00006 -0.00013 0.00037
Au29 -0.00028 -0.00008 0.00046
Au30 0.00006 -0.00012 -0.00008
Au31 -0.00016 -0.00043 0.00061
Au32 -0.00090 0.00071 -0.00126
Au33 0.00015 0.00170 -0.00058
Au34 -0.00009 0.00003 0.00033
Au35 0.00004 -0.00005 0.00049
Au36 0.00845 -0.00226 0.00663
Hg1 0.00025 -0.00014 0.00008
Hg2 0.00016 -0.00884 -0.01213
Hg3 -0.00022 -0.00023 0.00019
Tl1 0.00015 -0.00025 -0.00004
Tl2 0.01058 -0.00028 -0.00371

Au20 moved by 0.00409 0.00078 0.01441; energy -606824.875789
Na1 0.00009 0.00013 0.00024
Na2 -0.00030 0.00012 0.00035
Na3 0.00014 0.00029 0.00061
Na4 0.00001 0.00009 -0.00014
Zn1 0.02197 0.00878 0.00510
Zn2 -0.00002 -0.00042 0.00023
Zn3 -0.00263 -0.00641 -0.00225
Zn4 0.00018 0.00020 0.00000
Zn5 0.00017 0.00019 -0.00001
Zn6 0.00011 0.00013 -0.00025
Zn7 0.00065 -0.00008 0.00035
Zn8 -0.00019 -0.00023 0.00026
Zn9 -0.00007 -0.00012 0.00003
Zn10 0.00017 -0.00019 -0.00081
Zn11 0.00012 0.00002 0.00006
Zn12 0.00015 0.00009 0.00021
Ag1 -0.00607 -0.00324 0.01840
Ag2 0.00010 -0.00019 0.00048
Ag3 0.00019 -0.00100 -0.00041
Au1 -0.00104 -0.00027 -0.00027
Au2 0.00039 -0.00189 -0.00104
Au3 0.00010 -0.00020 0.00043
Au4 0.00023 -0.00044 -0.00017
Au5 0.00045 0.00077 -0.00041
Au6 -0.00073 0.00933 0.00604
Au7 0.00038 -0.00029 0.00005
Au8 -0.00136 0.00152 -0.00099
Au9 -0.00149 -0.00025 -0.00077
Au10 0.00010 -0.00037 -0.00027
Au11 0.00025 -0.00055 0.00009
Au12 -0.00056 0.00054 -0.00037
Au13 -0.00058 0.00024 -0.00001
Au14 -0.00635 -0.00434 0.02297
Au15 -0.00666 0.00206 -0.00394
Au16 -0.00088 -0.00037 0.00001
Au17 -0.00020 -0.00005 0.00005
Au18 0.00004 0.00019 0.00036
Au19 0.01135 0.00509 0.00240
Au20 -0.01911 -0.00213 -0.06354
Au21 0.00031 -0.00010 -0.00047
Au22 0.00210 0.00057 0.00381
Au23 -0.00274 -0.00354 -0.00412
Au24 0.00773 -0.00724 0.00464
Au25 0.00013 -0.00002 0.00016
Au26 0.00005 -0.00015 -0.00013
Au27 0.00029 0.00027 -0.00014
Au28 -0.00006 -0.00032 0.00026
Au29 -0.00024 -0.00018 0.00042
Au30 -0.00007 0.00021 -0.00011
Au31 -0.00030 0.00018 0.00056
Au32 -0.00113 0.00088 -0.00128
Au33 0.00002 0.00015 -0.00021
Au34 -0.00018 -0.00011 0.00019
Au35 -0.00015 -0.00026 0.00007
Au36 0.01014 -0.01111 0.00857
Hg1 0.00002 0.00002 0.00058
Hg2 -0.00001 0.01282 0.00778
Hg3 -0.00002 -0.00008 0.00040
Tl1 0.00001 -0.00023 0.00017
Tl2 -0.00498 0.00148 -0.00418

Au20 moved by -0.00409 -0.00078 -0.01441; energy -606824.875816
Na1 -0.00037 0.00032 -0.00013
Na2 -0.00017 -0.00033 0.00022
Na3 -0.00014 0.00029 -0.00008
Na4 0.00013 0.00001 0.00019
Zn1 -0.02324 -0.00962 -0.00539
Zn2 0.00006 0.00036 -0.00022
Zn3 0.00258 0.00615 0.00253
Zn4 0.00018 0.00003 -0.00027
Zn5 -0.00010 -0.00013 0.00010
Zn6 -0.00005 -0.00047 0.00038
Zn7 -0.00061 -0.00011 -0.00036
Zn8 -0.00008 -0.00022 -0.00044
Zn9 -0.00009 0.00018 -0.00056
Zn10 0.00031 0.00045 0.00025
Zn11 -0.00025 0.00015 0.00015
Zn12 -0.00006 0.00003 -0.00016
Ag1 0.00621 0.00376 -0.01945
Ag2 -0.00013 0.00007 -0.00060
Ag3 0.00022 0.00111 0.00073
Au1 0.00118 0.00068 0.00030
Au2 -0.00024 0.00148 0.00103
Au3 -0.00037 -0.00018 -0.00063
Au4 0.00029 0.00033 0.00029
Au5 -0.00043 -0.00008 0.00035
Au6 0.00021 -0.00974 -0.00642
Au7 0.00004 -0.00009 0.00005
Au8 0.00127 -0.00125 0.00096
Au9 0.00029 0.00053 0.00053
Au10 0.00055 -0.00001 0.00060
Au11 -0.00027 -0.00031 -0.00046
Au12 0.00066 -0.00037 0.00051
Au13 0.00113 0.00029 -0.00018
Au14 0.00569 0.00357 -0.02156
Au15 0.00679 -0.00202 0.00407
Au16 0.00034 0.00059 -0.00002
Au17 0.00053 -0.00011 -0.00015
Au18 0.00004 0.00012 -0.00043
Au19 -0.01136 -0.00508 -0.00210
Au20 0.02018 0.00271 0.06327
Au21 -0.00006 -0.00024 0.00016
Au22 -0.00208 -0.00063 -0.00362
Au23 0.00290 0.00301 0.00443
Au24 -0.00700 0.00682 -0.00454
Au25 -0.00002 0.00010 -0.00024
Au26 -0.00016 -0.00020 0.00043
Au27 0.00000 0.00001 -0.00009
Au28 0.00021 0.00032 -0.00025
Au29 -0.00048 -0.00024 -0.00003
Au30 0.00038 0.00024 -0.00016
Au31 -0.00011 0.00022 0.00034
Au32 0.00101 -0.00070 0.00066
Au33 0.00001 0.00004 -0.00017
Au34 -0.00034 0.00023 0.00025
Au35 -0.00016 0.00035 0.00016
Au36 -0.01066 0.01198 -0.00918
Hg1 0.00001 -0.00030 -0.00041
Hg2 0.00002 -0.01223 -0.00798
Hg3 -0.00004 -0.00002 -0.00007
Tl1 -0.00001 -0.00035 -0.00039
Tl2 0.00562 -0.00151 0.00382

Au21 moved by 0.01500 -0.00009 0.00013; energy -606824.875870
Na1 -0.00010 0.00021 0.00011
Na2 -0.00022 -0.00012 0.00038
Na3 0.01086 0.00535 0.00381
Na4 0.00008 0.00002 0.00015
Zn1 -0.00019 -0.00038 0.00004
Zn2 -0.00001 0.00018 -0.00005
Zn3 0.00030 -0.00011 0.00015
Zn4 0.00022 0.00000 -0.00005
Zn5 0.01061 0.00705 0.00843
Zn6 0.00029 -0.00045 0.00007
Zn7 0.00026 0.00002 0.00025
Zn8 0.01237 -0.01064 -0.00777
Zn9 -0.00004 0.00016 -0.00022
Zn10 -0.00327 0.00091 -0.00457
Zn11 -0.00357 0.00339 -0.00041
Zn12 0.00015 -0.00002 0.00010
Ag1 -0.00047 0.00119 -0.00286
Ag2 0.00560 0.00022 -0.00181
Ag3 0.00018 -0.00031 -0.00004
Au1 0.00042 0.00037 0.00019
Au2 0.00030 -0.00124 0.00011
Au3 -0.00002 -0.00036 -0.00006
Au4 0.00028 -0.00024 -0.00007
Au5 -0.00037 0.00086 -0.00074
Au6 -0.00020 -0.00001 0.00004
Au7 0.00063 -0.00180 -0.00027
Au8 0.00011 -0.00012 0.00001
Au9 -0.00142 0.00143 -0.00141
Au10 0.00030 -0.00031 0.00039
Au11 -0.00207 -0.00291 -0.00052
Au12 0.00021 0.00097 0.00012
Au13 0.00051 0.00054 0.00215
Au14 -0.00141 0.00043 0.00030
Au15 0.00063 -0.00003 -0.00121
Au16 -0.00011 0.00040 0.00037
Au17 0.00851 -0.01119 0.01142
Au18 0.00268 -0.00006 -0.00008
Au19 0.00020 0.00053 0.00237
Au20 0.00036 0.00024 -0.00009
Au21 -0.05447 0.00579 -0.00569
Au22 0.00137 0.00066 -0.00029
Au23 0.00014 -0.00026 0.00004
Au24 0.00004 0.00019 0.00018
Au25 0.00070 -0.00235 -0.00061
Au26 0.00048 -0.00015 0.00031
Au27 0.00010 0.00009 0.00000
Au28 -0.00447 -0.00244 -0.00101
Au29 0.00639 -0.00633 0.00807
Au30 0.00008 0.00047 -0.00037
Au31 -0.00048 0.00002 0.00050
Au32 -0.00189 -0.00027 -0.00033
Au33 -0.00080 0.00121 -0.00147
Au34 0.01044 0.00670 -0.00637
Au35 -0.00008 0.00011 -0.00010
Au36 0.00032 0.00010 -0.00072
Hg1 -0.00053 0.00286 -0.00091
Hg2 -0.00019 0.00038 -0.00002
Hg3 0.00020 0.00004 0.00005
Tl1 -0.00016 -0.00095 0.00007
Tl2 0.00020 -0.00005 -0.00007

Au21 moved by -0.01500 0.00009 -0.00013; energy -606824.875919
Na1 -0.00019 0.00023 0.00000
Na2 -0.00024 -0.00009 0.00019
Na3 -0.01139 -0.00504 -0.00348
Na4 0.00007 0.00009 -0.00010
Zn1 -0.00007 -0.00005 -0.00018
Zn2 0.00005 -0.00024 0.00008
Zn3 -0.00032 -0.00010 0.00021
Zn4 0.00015 0.00025 -0.00021
Zn5 -0.00986 -0.00654 -0.00782
Zn6 -0.00021 0.00010 0.00002
Zn7 -0.00019 -0.00021 -0.00026
Zn8 -0.01184 0.00952 0.00711
Zn9 -0.00013 -0.00010 -0.00031
Zn10 0.00368 -0.00067 0.00404
Zn11 0.00339 -0.00320 0.00062
Zn12 -0.00007 0.00015 -0.00005
Ag1 0.00024 -0.00094 0.00305
Ag2 -0.00615 -0.00016 0.00195
Ag3 0.00023 0.00043 0.00034
Au1 -0.00031 0.00003 -0.00012
Au2 -0.00014 0.00084 -0.00012
Au3 -0.00024 -0.00003 -0.00015
Au4 0.00022 0.00014 0.00017
Au5 0.00040 -0.00014 0.00067
Au6 -0.00032 0.00008 -0.00014
Au7 -0.00023 0.00143 0.00037
Au8 -0.00020 0.00039 -0.00004
Au9 0.00024 -0.00115 0.00116
Au10 0.00034 -0.00007 -0.00007
Au11 0.00203 0.00208 0.00017
Au12 -0.00010 -0.00077 0.00004
Au13 0.00005 0.00000 -0.00236
Au14 0.00116 -0.00086 -0.00035
Au15 -0.00056 0.00011 0.00146
Au16 -0.00042 -0.00018 -0.00038
Au17 -0.00781 0.01051 -0.01096
Au18 -0.00251 0.00035 0.00000
Au19 -0.00073 -0.00073 -0.00212
Au20 -0.00011 0.00011 -0.00033
Au21 0.05361 -0.00601 0.00556
Au22 -0.00132 -0.00072 0.00056
Au23 0.00006 -0.00017 0.00019
Au24 0.00033 -0.00026 -0.00034
Au25 -0.00058 0.00243 0.00053
Au26 -0.00059 -0.00019 -0.00001
Au27 0.00018 0.00018 -0.00025
Au28 0.00466 0.00238 0.00092
Au29 -0.00736 0.00632 -0.00814
Au30 0.00022 0.00000 0.00009
Au31 0.00008 0.00037 0.00040
Au32 0.00178 0.00043 -0.00030
Au33 0.00084 -0.00100 0.00108
Au34 -0.01049 -0.00625 0.00650
Au35 -0.00023 -0.00002 0.00033
Au36 -0.00027 0.00019 0.00055
Hg1 0.00061 -0.00312 0.00107
Hg2 0.00020 -0.00032 -0.00049
Hg3 -0.00025 -0.00016 0.00028
Tl1 0.00016 0.00036 -0.00029
Tl2 0.00044 0.00000 -0.00034

Au21 moved by 0.00259 0.01477 -0.00006; energy -606824.875749
Na1 -0.00017 0.00046 0.00019
Na2 -0.00030 0.00025 0.00005
Na3 0.00677 0.00218 0.00260
Na4 0.00009 0.00001 0.00007
Zn1 -0.00017 -0.00016 0.00003
Zn2 0.00003 -0.00020 -0.00041
Zn3 0.00006 0.00005 0.00025
Zn4 0.00035 0.00011 0.00000
Zn5 0.00931 0.00088 0.00592
Zn6 -0.00030 -0.00003 0.00004
Zn7 -0.00012 -0.00015 -0.00028
Zn8 -0.00780 0.00152 0.00340
Zn9 -0.00009 0.00045 -0.00025
Zn10 0.00048 -0.00360 -0.00388
Zn11 0.00277 0.02201 -0.00422
Zn12 0.00015 0.00027 -0.00037
Ag1 0.00094 -0.00189 -0.00314
Ag2 -0.00256 -0.00002 0.00096
Ag3 -0.00013 -0.00005 0.00006
Au1 0.00038 0.00013 -0.00007
Au2 -0.00065 -0.00210 0.00034
Au3 0.00007 0.00005 -0.00015
Au4 0.00004 0.00027 0.00019
Au5 0.00040 0.00017 0.00095
Au6 -0.00041 0.00008 0.00038
Au7 -0.00137 0.00318 0.00029
Au8 -0.00060 -0.00164 0.00043
Au9 0.00032 -0.00024 0.00060
Au10 0.00016 0.00032 0.00038
Au11 0.00142 0.00611 0.00848
Au12 0.00039 0.00106 0.00031
Au13 0.00062 -0.00013 0.00072
Au14 0.00038 -0.00013 -0.00010
Au15 0.00017 -0.00028 -0.00007
Au16 0.00005 0.00015 -0.00008
Au17 -0.00811 0.00293 -0.00668
Au18 0.00055 -0.00025 -0.00001
Au19 0.00005 -0.00030 0.00111
Au20 -0.00001 0.00048 -0.00008
Au21 -0.00379 -0.07339 -0.01275
Au22 0.00108 0.00028 -0.00001
Au23 0.00033 -0.00035 0.00003
Au24 0.00012 0.00000 -0.00001
Au25 -0.00205 0.00311 0.00019
Au26 0.00000 -0.00003 0.00048
Au27 0.00031 0.00030 -0.00021
Au28 -0.00534 0.01591 0.02448
Au29 -0.01013 0.00408 -0.00737
Au30 0.00055 0.00170 -0.00184
Au31 -0.00033 0.00004 0.00030
Au32 -0.00077 -0.00004 -0.00051
Au33 0.00090 -0.00036 0.00041
Au34 0.00832 0.00238 -0.00457
Au35 -0.00018 0.00034 0.00014
Au36 -0.00008 0.00013 -0.00028
Hg1 0.00764 0.01485 -0.00548
Hg2 -0.00041 0.00001 -0.00019
Hg3 0.00017 -0.00007 -0.00016
Tl1 0.00025 -0.00071 0.00004
Tl2 0.00027 -0.00012 -0.00065

Au21 moved by -0.00259 -0.01477 0.00006; energy -606824.875766
Na1 -0.00011 -0.00002 -0.00009
Na2 -0.00016 -0.00046 0.00052
Na3 -0.00696 -0.00162 -0.00214
Na4 0.00005 0.00010 -0.00002
Zn1 -0.00010 -0.00026 -0.00017
Zn2 0.00001 0.00012 0.00044
Zn3 -0.00009 -0.00027 0.00011
Zn4 0.00001 0.00014 -0.00027
Zn5 -0.00889 -0.00080 -0.00562
Zn6 0.00038 -0.00030 0.00005
Zn7 0.00017 -0.00005 0.00026
Zn8 0.00776 -0.00199 -0.00368
Zn9 -0.00008 -0.00037 -0.00028
Zn10 -0.00002 0.00382 0.00338
Zn11 -0.00269 -0.02016 0.00411
Zn12 -0.00006 -0.00014 0.00042
Ag1 -0.00122 0.00222 0.00337
Ag2 0.00254 -0.00012 -0.00108
Ag3 0.00054 0.00017 0.00025
Au1 -0.00026 0.00026 0.00014
Au2 0.00082 0.00174 -0.00038
Au3 -0.00035 -0.00044 -0.00006
Au4 0.00047 -0.00037 -0.00009
Au5 -0.00036 0.00054 -0.00100
Au6 -0.00011 -0.00002 -0.00046
Au7 0.00183 -0.00361 -0.00020
Au8 0.00051 0.00187 -0.00044
Au9 -0.00148 0.00050 -0.00082
Au10 0.00048 -0.00071 -0.00005
Au11 -0.00147 -0.00750 -0.00951
Au12 -0.00025 -0.00084 -0.00015
Au13 -0.00006 0.00065 -0.00094
Au14 -0.00060 -0.00032 0.00004
Au15 -0.00010 0.00037 0.00035
Au16 -0.00058 0.00006 0.00007
Au17 0.00872 -0.00317 0.00680
Au18 -0.00047 0.00054 -0.00008
Au19 -0.00058 0.00011 -0.00087
Au20 0.00026 -0.00012 -0.00033
Au21 0.00386 0.07240 0.01179
Au22 -0.00103 -0.00033 0.00027
Au23 -0.00014 -0.00008 0.00020
Au24 0.00026 -0.00006 -0.00015
Au25 0.00212 -0.00301 -0.00028
Au26 -0.00011 -0.00032 -0.00018
Au27 0.00000 -0.00001 -0.00002
Au28 0.00525 -0.01522 -0.02328
Au29 0.00914 -0.00443 0.00752
Au30 -0.00025 -0.00121 0.00152
Au31 -0.00008 0.00036 0.00061
Au32 0.00065 0.00022 -0.00011
Au33 -0.00088 0.00058 -0.00080
Au34 -0.00860 -0.00224 0.00488
Au35 -0.00013 -0.00024 0.00009
Au36 0.00013 0.00016 0.00011
Hg1 -0.00804 -0.01632 0.00615
Hg2 0.00044 0.00006 -0.00033
Hg3 -0.00021 -0.00004 0.00049
Tl1 -0.00025 0.00014 -0.00026
Tl2 0.00038 0.00007 0.00023

Au21 moved by 0.00409 0.00078 0.01441; energy -606824.875690
Na1 -0.00013 0.00036 0.00024
Na2 -0.00014 -0.00028 0.00039
Na3 0.00711 0.00355 0.00119
Na4 0.00008 -0.00003 0.00019
Zn1 -0.00007 -0.00009 0.00000
Zn2 0.00000 -0.00053 -0.00031
Zn3 0.00009 -0.00010 0.00027
Zn4 0.00039 0.00015 -0.00008
Zn5 0.01232 0.00635 0.00430
Zn6 0.00022 -0.00038 0.00016
Zn7 0.00039 -0.00008 0.00044
Zn8 -0.00459 0.00210 -0.00225
Zn9 -0.00007 0.00011 -0.00011
Zn10 -0.00433 -0.00246 0.02361
Zn11 -0.00136 -0.00162 -0.00315
Zn12 -0.00019 -0.00013 0.00051
Ag1 -0.00370 -0.00231 0.00757
Ag2 -0.00233 0.00062 -0.00106
Ag3 0.00044 0.00003 -0.00008
Au1 0.00071 0.00017 0.00004
Au2 0.00019 0.00039 -0.00008
Au3 -0.00019 -0.00001 0.00013
Au4 0.00025 0.00003 0.00013
Au5 -0.00046 0.00133 -0.00049
Au6 -0.00020 -0.00007 -0.00002
Au7 0.00022 -0.00023 -0.00051
Au8 -0.00027 0.00026 0.00009
Au9 -0.00180 0.00117 -0.00091
Au10 0.00037 -0.00003 0.00063
Au11 0.00246 0.00831 0.00452
Au12 0.00008 0.00022 -0.00022
Au13 0.00215 0.00070 0.00461
Au14 -0.00001 -0.00017 -0.00026
Au15 -0.00084 0.00035 0.00069
Au16 0.00002 0.00031 -0.00025
Au17 0.01109 -0.01083 0.00798
Au18 0.00110 0.00013 -0.00036
Au19 0.00175 0.00073 0.00393
Au20 0.00043 0.00043 -0.00058
Au21 -0.01925 -0.01444 -0.07531
Au22 -0.00042 -0.00019 0.00030
Au23 0.00032 -0.00008 0.00061
Au24 0.00011 -0.00026 0.00015
Au25 -0.00011 -0.00020 -0.00103
Au26 0.00019 0.00027 -0.00149
Au27 0.00061 -0.00003 0.00011
Au28 -0.00488 0.02193 0.02085
Au29 0.01192 -0.00868 0.00736
Au30 -0.00022 -0.00115 0.00084
Au31 -0.00041 0.00021 0.00060
Au32 -0.00069 -0.00035 -0.00078
Au33 -0.00144 0.00140 -0.00104
Au34 -0.00431 -0.00213 -0.00060
Au35 -0.00005 -0.00005 0.00011
Au36 -0.00033 0.00018 0.00032
Hg1 -0.00249 -0.00435 -0.00194
Hg2 0.00028 0.00013 0.00006
Hg3 0.00004 -0.00011 0.00017
Tl1 0.00018 -0.00051 -0.00012
Tl2 -0.00022 -0.00002 -0.00002

Au21 moved by -0.00409 -0.00078 -0.01441; energy -606824.875734
Na1 -0.00015 0.00008 -0.00013
Na2 -0.00032 0.00007 0.00018
Na3 -0.00732 -0.00307 -0.00066
Na4 0.00007 0.00013 -0.00013
Zn1 -0.00019 -0.00033 -0.00013
Zn2 0.00003 0.00047 0.00033
Zn3 -0.00011 -0.00012 0.00010
Zn4 -0.00002 0.00011 -0.00018
Zn5 -0.01162 -0.00596 -0.00402
Zn6 -0.00015 0.00004 -0.00006
Zn7 -0.00032 -0.00012 -0.00045
Zn8 0.00435 -0.00254 0.00213
Zn9 -0.00010 -0.00004 -0.00043
Zn10 0.00521 0.00294 -0.02604
Zn11 0.00123 0.00174 0.00339
Zn12 0.00028 0.00026 -0.00048
Ag1 0.00322 0.00243 -0.00695
Ag2 0.00229 -0.00072 0.00094
Ag3 -0.00003 0.00009 0.00039
Au1 -0.00059 0.00023 0.00002
Au2 -0.00005 -0.00079 0.00008
Au3 -0.00007 -0.00037 -0.00034
Au4 0.00025 -0.00012 -0.00002
Au5 0.00050 -0.00062 0.00043
Au6 -0.00033 0.00013 -0.00006
Au7 0.00020 -0.00013 0.00061
Au8 0.00018 0.00001 -0.00012
Au9 0.00063 -0.00089 0.00066
Au10 0.00027 -0.00036 -0.00030
Au11 -0.00253 -0.00976 -0.00521
Au12 0.00002 -0.00004 0.00036
Au13 -0.00155 -0.00016 -0.00473
Au14 -0.00023 -0.00027 0.00020
Au15 0.00093 -0.00025 -0.00042
Au16 -0.00055 -0.00008 0.00023
Au17 -0.01020 0.01012 -0.00771
Au18 -0.00101 0.00017 0.00027
Au19 -0.00232 -0.00095 -0.00375
Au20 -0.00018 -0.00008 0.00015
Au21 0.01924 0.01313 0.07553
Au22 0.00049 0.00014 -0.00005
Au23 -0.00014 -0.00035 -0.00036
Au24 0.00026 0.00020 -0.00030
Au25 0.00023 0.00025 0.00094
Au26 -0.00032 -0.00063 0.00181
Au27 -0.00030 0.00032 -0.00036
Au28 0.00475 -0.02067 -0.01983
Au29 -0.01329 0.00887 -0.00738
Au30 0.00053 0.00164 -0.00112
Au31 0.00001 0.00018 0.00031
Au32 0.00056 0.00053 0.00016
Au33 0.00148 -0.00119 0.00066
Au34 0.00378 0.00226 0.00108
Au35 -0.00026 0.00013 0.00012
Au36 0.00037 0.00011 -0.00048
Hg1 0.00252 0.00406 0.00208
Hg2 -0.00024 -0.00007 -0.00058
Hg3 -0.00008 0.00000 0.00016
Tl1 -0.00018 -0.00006 -0.00009
Tl2 0.00087 -0.00003 -0.00038

Au22 moved by 0.01500 -0.00009 0.00013; energy -606824.875835
Na1 -0.00011 0.00019 0.00016
Na2 0.00017 -0.00028 0.00028
Na3 -0.00012 0.00118 -0.00310
Na4 0.00009 0.00008 0.00009
Zn1 -0.00367 0.00049 -0.00281
Zn2 0.00010 -0.00028 0.00001
Zn3 0.00003 -0.00027 0.00063
Zn4 -0.00260 0.00224 -0.00092
Zn5 0.00032 -0.00019 -0.00006
Zn6 0.01299 0.00779 0.00908
Zn7 0.01667 -0.01263 -0.00917
Zn8 0.00014 0.00004 -0.00010
Zn9 -0.00008 0.00022 -0.00019
Zn10 0.00028 0.00002 -0.00023
Zn11 -0.00007 -0.00010 0.00017
Zn12 0.00034 0.00008 0.00000
Ag1 0.01508 0.00859 0.00552
Ag2 -0.00035 0.00290 -0.00233
Ag3 0.00024 0.00006 0.00025
Au1 0.00031 0.00027 0.00043
Au2 0.00092 -0.00197 -0.00030
Au3 -0.00478 -0.00168 -0.00107
Au4 -0.00001 0.00004 0.00016
Au5 -0.00027 0.00055 -0.00032
Au6 0.00508 -0.00860 0.00854
Au7 -0.00240 -0.00018 0.00031
Au8 -0.00038 0.00002 0.00013
Au9 0.00876 0.00700 -0.00653
Au10 -0.00034 0.00057 -0.00088
Au11 0.00008 -0.00042 -0.00038
Au12 0.00033 -0.00017 -0.00001
Au13 -0.00193 0.00059 -0.00006
Au14 0.00023 0.00024 0.00204
Au15 0.00016 0.00033 0.00042
Au16 0.00037 -0.00018 -0.00114
Au17 0.00282 -0.00038 -0.00014
Au18 0.00670 -0.01069 0.01180
Au19 -0.00013 -0.00010 0.00011
Au20 0.00050 0.00052 0.00187
Au21 0.00148 0.00067 -0.00106
Au22 -0.06284 0.00581 -0.00530
Au23 0.00005 0.00020 0.00060
Au24 0.00030 0.00003 -0.00006
Au25 0.00031 -0.00038 0.00005
Au26 -0.00017 -0.00038 0.00027
Au27 0.00016 0.00003 -0.00020
Au28 0.00043 0.00026 0.00002
Au29 -0.00039 -0.00031 0.00009
Au30 -0.00025 0.00069 -0.00070
Au31 -0.00002 0.00007 0.00052
Au32 0.00026 -0.00169 -0.00063
Au33 -0.00013 0.00019 -0.00012
Au34 -0.00115 0.00123 -0.00096
Au35 0.00000 0.00072 0.00030
Au36 -0.00364 -0.00030 0.00068
Hg1 0.00959 -0.00234 -0.00586
Hg2 -0.00009 0.00002 -0.00013
Hg3 -0.00018 -0.00079 0.00042
Tl1 0.00033 -0.00009 -0.00018
Tl2 0.00046 0.00045 0.00003

Au22 moved by -0.01500 0.00009 -0.00013; energy -606824.875814
Na1 -0.00018 0.00025 -0.00005
Na2 -0.00063 0.00006 0.00030
Na3 0.00008 -0.00059 0.00361
Na4 0.00005 0.00003 -0.00004
Zn1 0.00344 -0.00092 0.00261
Zn2 -0.00006 0.00020 0.00002
Zn3 -0.00006 0.00005 -0.00026
Zn4 0.00300 -0.00199 0.00065
Zn5 -0.00026 0.00026 0.00014
Zn6 -0.01371 -0.00867 -0.00962
Zn7 -0.01765 0.01329 0.00977
Zn8 -0.00043 -0.00049 -0.00009
Zn9 -0.00009 -0.00017 -0.00035
Zn10 0.00019 0.00023 -0.00033
Zn11 -0.00007 0.00027 0.00005
Zn12 -0.00026 0.00005 0.00006
Ag1 -0.01432 -0.00773 -0.00493
Ag2 0.00028 -0.00299 0.00221
Ag3 0.00017 0.00005 0.00006
Au1 -0.00020 0.00013 -0.00036
Au2 -0.00078 0.00155 0.00029
Au3 0.00444 0.00130 0.00093
Au4 0.00051 -0.00013 -0.00004
Au5 0.00030 0.00016 0.00026
Au6 -0.00538 0.00825 -0.00823
Au7 0.00281 -0.00018 -0.00019
Au8 0.00028 0.00025 -0.00017
Au9 -0.01034 -0.00705 0.00659
Au10 0.00099 -0.00096 0.00121
Au11 -0.00012 -0.00044 0.00000
Au12 -0.00023 0.00034 0.00016
Au13 0.00250 -0.00006 -0.00015
Au14 -0.00045 -0.00068 -0.00209
Au15 -0.00010 -0.00023 -0.00013
Au16 -0.00091 0.00041 0.00117
Au17 -0.00258 0.00024 0.00003
Au18 -0.00691 0.01147 -0.01239
Au19 -0.00041 -0.00010 0.00012
Au20 -0.00026 -0.00017 -0.00229
Au21 -0.00121 -0.00098 0.00073
Au22 0.06385 -0.00631 0.00529
Au23 0.00015 -0.00062 -0.00036
Au24 0.00008 -0.00010 -0.00009
Au25 -0.00021 0.00045 -0.00014
Au26 0.00006 0.00003 0.00003
Au27 0.00013 0.00025 -0.00004
Au28 -0.00028 -0.00025 0.00000
Au29 -0.00032 -0.00010 0.00030
Au30 0.00056 -0.00023 0.00043
Au31 -0.00039 0.00033 0.00038
Au32 -0.00036 0.00186 0.00001
Au33 0.00017 0.00002 -0.00026
Au34 0.00062 -0.00109 0.00141
Au35 -0.00033 -0.00066 -0.00008
Au36 0.00366 0.00055 -0.00086
Hg1 -0.00899 0.00185 0.00572
Hg2 0.00012 0.00005 -0.00039
Hg3 0.00013 0.00070 -0.00009
Tl1 -0.00033 -0.00049 -0.00004
Tl2 0.00021 -0.00049 -0.00044

Au22 moved by 0.00259 0.01477 -0.00006; energy -606824.875785
Na1 -0.00016 0.00020 0.00012
Na2 -0.00036 -0.00006 0.00017
Na3 0.00095 0.00043 -0.00299
Na4 0.00008 0.00039 0.00028
Zn1 -0.00005 -0.00419 -0.00243
Zn2 -0.00005 0.00022 0.00001
Zn3 -0.00003 0.00003 -0.00014
Zn4 0.00188 0.01479 -0.00300
Zn5 -0.00015 -0.00002 -0.00006
Zn6 0.01074 0.00143 0.00653
Zn7 -0.01039 0.00196 0.00408
Zn8 -0.00033 -0.00014 -0.00010
Zn9 -0.00001 -0.00029 -0.00074
Zn10 0.00020 0.00007 -0.00022
Zn11 -0.00001 -0.00008 0.00022
Zn12 0.00008 0.00010 0.00011
Ag1 0.01036 0.00174 0.00290
Ag2 0.00529 0.01246 -0.00636
Ag3 0.00005 0.00042 0.00007
Au1 0.00004 0.00047 0.00051
Au2 -0.00151 0.00293 0.00024
Au3 -0.00437 0.01345 0.01931
Au4 0.00040 0.00007 -0.00009
Au5 0.00038 0.00174 -0.00121
Au6 -0.00874 0.00384 -0.00673
Au7 -0.00043 -0.00044 -0.00026
Au8 -0.00034 0.00003 -0.00037
Au9 0.00736 0.00333 -0.00495
Au10 0.00126 -0.00075 0.00065
Au11 0.00004 -0.00044 -0.00048
Au12 0.00010 0.00038 -0.00003
Au13 0.00008 0.00021 -0.00043
Au14 0.00050 -0.00058 0.00082
Au15 0.00037 0.00012 0.00019
Au16 -0.00014 -0.00036 -0.00013
Au17 0.00048 -0.00042 -0.00024
Au18 -0.00693 0.00326 -0.00738
Au19 -0.00036 0.00019 -0.00009
Au20 0.00058 -0.00023 0.00066
Au21 0.00104 0.00016 -0.00069
Au22 -0.00515 -0.06985 -0.01412
Au23 -0.00001 -0.00012 0.00035
Au24 0.00045 -0.00009 0.00006
Au25 -0.00025 -0.00079 0.00021
Au26 -0.00010 -0.00034 -0.00009
Au27 0.00002 0.00040 0.00001
Au28 0.00070 0.00052 0.00010
Au29 -0.00036 0.00004 0.00010
Au30 0.00065 0.00004 0.00084
Au31 -0.00069 -0.00109 0.00098
Au32 -0.00179 0.00385 -0.00003
Au33 0.00000 0.00068 -0.00002
Au34 0.00080 -0.00028 0.00103
Au35 0.00038 0.00083 0.00030
Au36 0.00096 0.01208 0.01219
Hg1 -0.00377 -0.00141 0.00094
Hg2 0.00003 0.00003 -0.00060
Hg3 0.00017 -0.00074 0.00043
Tl1 0.00012 -0.00014 -0.00034
Tl2 -0.00006 -0.00003 -0.00008

Au22 moved by -0.00259 -0.01477 0.00006; energy -606824.875770
Na1 -0.00013 0.00024 -0.00001
Na2 -0.00011 -0.00015 0.00040
Na3 -0.00096 0.00012 0.00350
Na4 0.00006 -0.00028 -0.00021
Zn1 -0.00021 0.00378 0.00223
Zn2 0.00010 -0.00030 0.00001
Zn3 0.00000 -0.00025 0.00051
Zn4 -0.00166 -0.01582 0.00296
Zn5 0.00021 0.00008 0.00014
Zn6 -0.01109 -0.00180 -0.00672
Zn7 0.01018 -0.00217 -0.00400
Zn8 0.00006 -0.00031 -0.00007
Zn9 -0.00016 0.00035 0.00019
Zn10 0.00028 0.00017 -0.00033
Zn11 -0.00012 0.00026 -0.00001
Zn12 0.00001 0.00002 -0.00006
Ag1 -0.01022 -0.00145 -0.00262
Ag2 -0.00494 -0.01148 0.00582
Ag3 0.00036 -0.00030 0.00024
Au1 0.00008 -0.00007 -0.00044
Au2 0.00169 -0.00337 -0.00025
Au3 0.00431 -0.01452 -0.02058
Au4 0.00009 -0.00018 0.00019
Au5 -0.00035 -0.00106 0.00120
Au6 0.00852 -0.00385 0.00690
Au7 0.00086 0.00006 0.00036
Au8 0.00026 0.00024 0.00034
Au9 -0.00879 -0.00309 0.00487
Au10 -0.00061 0.00036 -0.00033
Au11 -0.00007 -0.00042 0.00011
Au12 0.00000 -0.00022 0.00017
Au13 0.00049 0.00033 0.00023
Au14 -0.00073 0.00015 -0.00086
Au15 -0.00030 -0.00001 0.00009
Au16 -0.00039 0.00059 0.00014
Au17 -0.00013 0.00028 0.00014
Au18 0.00674 -0.00289 0.00709
Au19 -0.00017 -0.00040 0.00033
Au20 -0.00034 0.00058 -0.00108
Au21 -0.00080 -0.00049 0.00037
Au22 0.00531 0.07002 0.01473
Au23 0.00021 -0.00032 -0.00011
Au24 -0.00007 0.00002 -0.00021
Au25 0.00035 0.00084 -0.00028
Au26 -0.00003 -0.00001 0.00040
Au27 0.00027 -0.00012 -0.00025
Au28 -0.00055 -0.00051 -0.00008
Au29 -0.00034 -0.00045 0.00027
Au30 -0.00035 0.00042 -0.00113
Au31 0.00030 0.00153 -0.00010
Au32 0.00165 -0.00363 -0.00060
Au33 0.00004 -0.00047 -0.00037
Au34 -0.00133 0.00043 -0.00059
Au35 -0.00072 -0.00079 -0.00007
Au36 -0.00087 -0.01108 -0.01156
Hg1 0.00377 0.00117 -0.00075
Hg2 0.00000 0.00004 0.00008
Hg3 -0.00023 0.00063 -0.00010
Tl1 -0.00013 -0.00044 0.00013
Tl2 0.00071 -0.00003 -0.00034

Au22 moved by 0.00409 0.00078 0.01441; energy -606824.875669
Na1 -0.00010 0.00016 0.00013
Na2 0.00000 -0.00016 0.00043
Na3 -0.00354 -0.00210 0.00833
Na4 0.00010 0.00027 0.00023
Zn1 -0.00490 -0.00315 0.02385
Zn2 -0.00002 0.00006 0.00017
Zn3 -0.00037 -0.00021 0.00064
Zn4 -0.00100 -0.00075 -0.00307
Zn5 0.00023 -0.00013 0.00023
Zn6 0.01328 0.00657 0.00474
Zn7 -0.00493 0.00213 -0.00272
Zn8 0.00015 -0.00029 0.00024
Zn9 -0.00004 -0.00054 -0.00075
Zn10 0.00033 0.00028 -0.00034
Zn11 0.00008 0.00009 0.00006
Zn12 0.00011 0.00005 0.00000
Ag1 0.01020 0.00479 0.00150
Ag2 -0.00164 -0.00072 -0.00111
Ag3 0.00025 -0.00021 0.00031
Au1 0.00038 0.00069 -0.00140
Au2 -0.00014 -0.00022 -0.00091
Au3 -0.00384 0.01427 0.01534
Au4 0.00046 -0.00026 0.00028
Au5 -0.00035 -0.00091 0.00098
Au6 0.01075 -0.01063 0.00739
Au7 -0.00038 -0.00065 -0.00071
Au8 -0.00028 0.00001 0.00002
Au9 -0.00347 -0.00154 -0.00148
Au10 -0.00108 0.00098 -0.00060
Au11 -0.00028 -0.00048 -0.00008
Au12 0.00012 0.00011 0.00003
Au13 -0.00008 -0.00004 -0.00020
Au14 0.00170 0.00028 0.00430
Au15 0.00028 0.00005 0.00018
Au16 -0.00131 0.00031 0.00050
Au17 0.00130 -0.00036 -0.00033
Au18 0.00804 -0.00960 0.00917
Au19 -0.00021 0.00006 0.00055
Au20 0.00201 0.00093 0.00360
Au21 0.00012 0.00000 -0.00013
Au22 -0.02126 -0.01549 -0.07588
Au23 -0.00004 -0.00021 0.00064
Au24 0.00047 -0.00002 0.00046
Au25 0.00004 -0.00018 0.00012
Au26 0.00013 -0.00027 0.00021
Au27 0.00024 0.00021 -0.00020
Au28 0.00028 0.00022 0.00015
Au29 -0.00038 -0.00036 0.00049
Au30 -0.00040 0.00096 -0.00053
Au31 -0.00052 0.00026 0.00069
Au32 -0.00013 -0.00025 -0.00114
Au33 0.00014 0.00037 0.00015
Au34 -0.00168 0.00117 -0.00064
Au35 -0.00020 0.00024 -0.00003
Au36 0.00184 0.01483 0.00846
Hg1 -0.00140 -0.00075 -0.00225
Hg2 -0.00016 -0.00011 0.00009
Hg3 0.00011 0.00015 0.00003
Tl1 0.00013 -0.00015 0.00003
Tl2 0.00085 0.00027 -0.00014

Au22 moved by -0.00409 -0.00078 -0.01441; energy -606824.875740
Na1 -0.00018 0.00028 -0.00001
Na2 -0.00046 -0.00005 0.00014
Na3 0.00372 0.00279 -0.00817
Na4 0.00005 -0.00016 -0.00017
Zn1 0.00425 0.00249 -0.02227
Zn2 0.00006 -0.00014 -0.00015
Zn3 0.00034 -0.00002 -0.00024
Zn4 0.00136 0.00103 0.00279
Zn5 -0.00016 0.00018 -0.00016
Zn6 -0.01396 -0.00731 -0.00491
Zn7 0.00498 -0.00233 0.00262
Zn8 -0.00043 -0.00016 -0.00042
Zn9 -0.00012 0.00059 0.00022
Zn10 0.00013 -0.00003 -0.00022
Zn11 -0.00021 0.00008 0.00016
Zn12 -0.00003 0.00007 0.00005
Ag1 -0.01009 -0.00435 -0.00133
Ag2 0.00161 0.00060 0.00104
Ag3 0.00016 0.00033 0.00000
Au1 -0.00025 -0.00028 0.00146
Au2 0.00029 -0.00018 0.00091
Au3 0.00379 -0.01566 -0.01635
Au4 0.00003 0.00015 -0.00017
Au5 0.00038 0.00160 -0.00103
Au6 -0.01071 0.01012 -0.00711
Au7 0.00081 0.00027 0.00081
Au8 0.00018 0.00026 -0.00006
Au9 0.00230 0.00183 0.00120
Au10 0.00171 -0.00136 0.00092
Au11 0.00024 -0.00038 -0.00029
Au12 -0.00002 0.00007 0.00012
Au13 0.00065 0.00058 0.00000
Au14 -0.00195 -0.00073 -0.00442
Au15 -0.00022 0.00005 0.00012
Au16 0.00077 -0.00009 -0.00049
Au17 -0.00097 0.00021 0.00024
Au18 -0.00852 0.01051 -0.00970
Au19 -0.00032 -0.00025 -0.00031
Au20 -0.00171 -0.00056 -0.00395
Au21 0.00012 -0.00034 -0.00019
Au22 0.02168 0.01598 0.07555
Au23 0.00025 -0.00022 -0.00041
Au24 -0.00008 -0.00004 -0.00063
Au25 0.00007 0.00027 -0.00021
Au26 -0.00024 -0.00007 0.00010
Au27 0.00005 0.00006 -0.00004
Au28 -0.00013 -0.00021 -0.00013
Au29 -0.00033 -0.00005 -0.00011
Au30 0.00070 -0.00050 0.00024
Au31 0.00011 0.00013 0.00022
Au32 0.00003 0.00041 0.00051
Au33 -0.00011 -0.00016 -0.00054
Au34 0.00115 -0.00103 0.00110
Au35 -0.00012 -0.00016 0.00026
Au36 -0.00176 -0.01377 -0.00821
Hg1 0.00142 0.00049 0.00245
Hg2 0.00019 0.00018 -0.00062
Hg3 -0.00016 -0.00026 0.00030
Tl1 -0.00014 -0.00042 -0.00024
Tl2 -0.00020 -0.00032 -0.00027

Au23 moved by 0.01500 -0.00009 0.00013; energy -606824.875743
Na1 -0.00010 0.00025 0.00009
Na2 -0.00021 -0.00019 0.00026
Na3 0.00004 0.00018 0.00034
Na4 0.01388 -0.00705 -0.00645
Zn1 0.00042 0.00024 0.00020
Zn2 -0.00268 0.00618 -0.00244
Zn3 -0.00004 -0.00051 0.00018
Zn4 0.00042 -0.00009 0.00003
Zn5 0.00055 -0.00013 -0.00051
Zn6 0.00029 -0.00015 -0.00009
Zn7 -0.00126 -0.00018 -0.00018
Zn8 -0.00010 -0.00026 0.00013
Zn9 0.00021 0.00019 -0.00018
Zn10 0.00049 0.00018 -0.00016
Zn11 0.00002 0.00003 0.00050
Zn12 0.02624 0.01182 0.01239
Ag1 -0.00244 0.00054 0.00124
Ag2 0.00003 0.00020 0.00111
Ag3 0.00029 0.00024 0.00011
Au1 -0.00001 -0.00005 0.00019
Au2 0.00027 -0.00007 -0.00016
Au3 -0.00011 -0.00023 -0.00018
Au4 0.00038 -0.00037 0.00017
Au5 0.00045 -0.00085 -0.00026
Au6 0.00004 -0.00032 -0.00024
Au7 -0.00028 0.00038 -0.00036
Au8 0.00008 -0.00016 -0.00001
Au9 -0.00019 0.00004 -0.00002
Au10 0.00066 0.00044 0.00019
Au11 -0.00090 0.00064 -0.00123
Au12 0.00018 -0.00007 0.00014
Au13 0.01805 -0.01174 -0.01251
Au14 0.00001 -0.00048 -0.00014
Au15 0.00227 0.00074 -0.00130
Au16 -0.00004 0.00007 0.00011
Au17 0.00010 -0.00034 -0.00001
Au18 0.00028 -0.00011 0.00063
Au19 0.00410 -0.00956 0.00912
Au20 -0.00134 0.00736 -0.00310
Au21 0.00016 0.00007 0.00006
Au22 -0.00003 -0.00012 0.00001
Au23 -0.07828 -0.00485 0.00050
Au24 0.00009 -0.00013 -0.00013
Au25 0.00005 0.00025 -0.00024
Au26 0.00058 0.00026 0.00038
Au27 0.00428 0.00332 -0.00282
Au28 -0.00284 0.00186 -0.00718
Au29 0.00046 0.00024 0.00190
Au30 -0.00097 -0.00051 -0.00058
Au31 0.00403 -0.00738 0.00606
Au32 0.00017 0.00004 -0.00010
Au33 -0.00221 0.00265 0.00358
Au34 -0.00014 0.00003 0.00004
Au35 -0.00092 0.00106 -0.00096
Au36 0.01648 0.00788 0.00587
Hg1 -0.00022 -0.00011 -0.00006
Hg2 -0.00126 0.00013 -0.00316
Hg3 0.00036 -0.00008 -0.00016
Tl1 -0.00019 -0.00018 -0.00019
Tl2 0.00034 -0.00122 -0.00041

Au23 moved by -0.01500 0.00009 -0.00013; energy -606824.875689
Na1 -0.00018 0.00019 0.00002
Na2 -0.00025 -0.00002 0.00031
Na3 -0.00005 0.00040 0.00018
Na4 -0.01432 0.00751 0.00682
Zn1 -0.00069 -0.00068 -0.00035
Zn2 0.00262 -0.00627 0.00248
Zn3 0.00001 0.00029 0.00019
Zn4 -0.00005 0.00035 -0.00030
Zn5 -0.00047 0.00018 0.00058
Zn6 -0.00022 -0.00019 0.00018
Zn7 0.00131 -0.00003 0.00014
Zn8 -0.00016 -0.00018 -0.00031
Zn9 -0.00038 -0.00013 -0.00035
Zn10 0.00000 0.00007 -0.00040
Zn11 -0.00015 0.00015 -0.00031
Zn12 -0.02443 -0.01090 -0.01143
Ag1 0.00218 -0.00029 -0.00109
Ag2 -0.00005 -0.00032 -0.00122
Ag3 0.00012 -0.00011 0.00020
Au1 0.00013 0.00045 -0.00012
Au2 -0.00011 -0.00033 0.00015
Au3 -0.00017 -0.00015 -0.00003
Au4 0.00013 0.00027 -0.00005
Au5 -0.00042 0.00156 0.00020
Au6 -0.00055 0.00039 0.00015
Au7 0.00070 -0.00076 0.00046
Au8 -0.00017 0.00043 -0.00003
Au9 -0.00100 0.00024 -0.00022
Au10 -0.00001 -0.00080 0.00015
Au11 0.00087 -0.00150 0.00087
Au12 -0.00007 0.00024 0.00001
Au13 -0.01638 0.01154 0.01159
Au14 -0.00024 0.00004 0.00009
Au15 -0.00221 -0.00065 0.00160
Au16 -0.00048 0.00014 -0.00011
Au17 0.00024 0.00019 -0.00007
Au18 -0.00019 0.00041 -0.00071
Au19 -0.00442 0.00899 -0.00850
Au20 0.00167 -0.00708 0.00274
Au21 0.00008 -0.00040 -0.00037
Au22 0.00007 0.00007 0.00026
Au23 0.07760 0.00475 -0.00014
Au24 0.00028 0.00007 -0.00003
Au25 0.00006 -0.00017 0.00016
Au26 -0.00068 -0.00058 -0.00007
Au27 -0.00396 -0.00299 0.00253
Au28 0.00288 -0.00181 0.00716
Au29 -0.00118 -0.00065 -0.00149
Au30 0.00126 0.00096 0.00029
Au31 -0.00465 0.00816 -0.00552
Au32 -0.00028 0.00013 -0.00052
Au33 0.00219 -0.00251 -0.00402
Au34 -0.00039 0.00010 0.00043
Au35 0.00060 -0.00096 0.00119
Au36 -0.01773 -0.00828 -0.00664
Hg1 0.00026 -0.00017 0.00022
Hg2 0.00134 -0.00006 0.00265
Hg3 -0.00042 -0.00003 0.00048
Tl1 0.00019 -0.00039 -0.00003
Tl2 0.00030 0.00116 0.00000

Au23 moved by 0.00259 0.01477 -0.00006; energy -606824.875734
Na1 -0.00017 0.00016 0.00004
Na2 -0.00025 -0.00013 0.00028
Na3 -0.00007 0.00036 0.00007
Na4 -0.00511 0.00030 0.00228
Zn1 0.00037 0.00078 -0.00018
Zn2 0.00693 0.03121 -0.01121
Zn3 0.00010 -0.00082 0.00050
Zn4 0.00021 0.00053 -0.00044
Zn5 0.00003 0.00006 0.00015
Zn6 0.00005 -0.00009 -0.00006
Zn7 -0.00017 -0.00029 -0.00014
Zn8 -0.00008 -0.00016 -0.00005
Zn9 -0.00042 0.00018 -0.00052
Zn10 0.00000 0.00015 -0.00054
Zn11 0.00003 0.00024 -0.00009
Zn12 0.01562 0.00136 0.00668
Ag1 -0.00022 0.00798 0.00958
Ag2 0.00010 -0.00031 0.00034
Ag3 0.00020 0.00007 0.00029
Au1 -0.00004 0.00055 0.00030
Au2 0.00007 -0.00023 -0.00006
Au3 -0.00002 0.00005 -0.00022
Au4 0.00041 -0.00136 -0.00191
Au5 -0.00162 0.00349 -0.00011
Au6 -0.00044 -0.00134 0.00036
Au7 0.00053 -0.00041 0.00028
Au8 -0.00014 0.00019 -0.00048
Au9 -0.00076 0.00050 -0.00019
Au10 0.00162 0.00127 -0.00004
Au11 0.00085 -0.00090 0.00058
Au12 -0.00008 0.00018 -0.00002
Au13 -0.00677 0.00042 0.00285
Au14 -0.00020 -0.00059 -0.00005
Au15 0.00205 0.00037 -0.00093
Au16 -0.00030 0.00022 0.00004
Au17 -0.00036 -0.00017 -0.00012
Au18 -0.00015 0.00027 0.00041
Au19 -0.00739 0.00178 -0.00495
Au20 0.00655 0.02369 -0.00696
Au21 0.00009 -0.00025 0.00003
Au22 0.00042 -0.00001 -0.00001
Au23 -0.01854 -0.07569 0.00350
Au24 0.00010 0.00031 0.00004
Au25 0.00026 0.00005 0.00039
Au26 -0.00008 -0.00030 0.00000
Au27 0.00373 0.00127 -0.00197
Au28 0.00166 -0.00459 -0.00689
Au29 0.00013 -0.00043 0.00125
Au30 -0.00080 -0.00017 -0.00028
Au31 -0.00929 0.00186 -0.00439
Au32 -0.00007 -0.00038 -0.00035
Au33 -0.00220 0.01004 0.01276
Au34 -0.00008 0.00013 0.00022
Au35 0.00068 -0.00044 0.00057
Au36 0.01268 0.00123 0.00476
Hg1 0.00011 -0.00027 -0.00036
Hg2 0.00148 -0.00381 -0.00563
Hg3 -0.00023 -0.00006 0.00027
Tl1 -0.00028 -0.00032 0.00031
Tl2 -0.00074 0.00231 0.00003

Au23 moved by -0.00259 -0.01477 0.00006; energy -606824.875710
Na1 -0.00011 0.00028 0.00006
Na2 -0.00021 -0.00007 0.00029
Na3 0.00007 0.00022 0.00046
Na4 0.00526 -0.00025 -0.00222
Zn1 -0.00065 -0.00122 0.00004
Zn2 -0.00642 -0.02895 0.01040
Zn3 -0.00014 0.00060 -0.00013
Zn4 0.00016 -0.00028 0.00017
Zn5 0.00005 0.00000 -0.00006
Zn6 0.00001 -0.00024 0.00015
Zn7 0.00022 0.00010 0.00013
Zn8 -0.00019 -0.00029 -0.00014
Zn9 0.00025 -0.00011 -0.00001
Zn10 0.00047 0.00010 -0.00002
Zn11 -0.00016 -0.00007 0.00028
Zn12 -0.01504 -0.00127 -0.00640
Ag1 -0.00004 -0.00812 -0.00995
Ag2 -0.00012 0.00019 -0.00045
Ag3 0.00021 0.00005 0.00003
Au1 0.00016 -0.00015 -0.00024
Au2 0.00009 -0.00016 0.00003
Au3 -0.00025 -0.00043 0.00001
Au4 0.00010 0.00124 0.00200
Au5 0.00161 -0.00274 0.00006
Au6 -0.00007 0.00138 -0.00045
Au7 -0.00011 0.00003 -0.00018
Au8 0.00005 0.00008 0.00045
Au9 -0.00042 -0.00021 -0.00005
Au10 -0.00093 -0.00161 0.00038
Au11 -0.00087 0.00003 -0.00094
Au12 0.00019 -0.00001 0.00017
Au13 0.00736 0.00020 -0.00305
Au14 -0.00003 0.00015 0.00001
Au15 -0.00199 -0.00025 0.00123
Au16 -0.00023 0.00000 -0.00005
Au17 0.00069 0.00003 0.00003
Au18 0.00023 0.00003 -0.00047
Au19 0.00708 -0.00201 0.00534
Au20 -0.00687 -0.02524 0.00720
Au21 0.00016 -0.00008 -0.00035
Au22 -0.00037 -0.00003 0.00027
Au23 0.01879 0.07457 -0.00339
Au24 0.00028 -0.00037 -0.00019
Au25 -0.00015 0.00003 -0.00048
Au26 -0.00003 -0.00004 0.00030
Au27 -0.00341 -0.00101 0.00171
Au28 -0.00155 0.00450 0.00697
Au29 -0.00084 0.00000 -0.00086
Au30 0.00110 0.00064 0.00000
Au31 0.00861 -0.00140 0.00509
Au32 -0.00004 0.00055 -0.00028
Au33 0.00224 -0.00920 -0.01241
Au34 -0.00043 0.00000 0.00023
Au35 -0.00101 0.00054 -0.00035
Au36 -0.01311 -0.00093 -0.00515
Hg1 -0.00008 0.00000 0.00054
Hg2 -0.00143 0.00393 0.00517
Hg3 0.00018 -0.00005 0.00005
Tl1 0.00028 -0.00025 -0.00052
Tl2 0.00143 -0.00240 -0.00045

Au23 moved by 0.00409 0.00078 0.01441; energy -606824.875734
Na1 -0.00009 0.00020 0.00006
Na2 -0.00018 -0.00015 0.00029
Na3 0.00004 0.00010 0.00069
Na4 -0.00294 0.00137 -0.00058
Zn1 0.00005 -0.00004 0.00003
Zn2 -0.00312 -0.00681 -0.00290
Zn3 0.00000 -0.00011 0.00043
Zn4 0.00013 -0.00020 0.00019
Zn5 -0.00008 0.00005 0.00055
Zn6 0.00011 -0.00027 0.00020
Zn7 -0.00006 -0.00040 -0.00062
Zn8 -0.00012 -0.00019 -0.00016
Zn9 -0.00029 0.00009 -0.00004
Zn10 0.00077 0.00019 0.00020
Zn11 0.00016 0.00041 -0.00005
Zn12 0.02034 0.00785 0.00483
Ag1 0.00026 0.00995 0.00677
Ag2 0.00103 0.00031 0.00179
Ag3 0.00032 -0.00020 0.00046
Au1 -0.00001 0.00014 0.00002
Au2 -0.00002 -0.00069 -0.00023
Au3 -0.00023 -0.00034 0.00023
Au4 0.00061 -0.00179 -0.00124
Au5 -0.00029 0.00032 -0.00051
Au6 -0.00014 0.00040 0.00007
Au7 -0.00031 0.00050 -0.00034
Au8 -0.00001 -0.00027 0.00006
Au9 -0.00071 0.00025 -0.00004
Au10 0.00087 0.00025 -0.00023
Au11 -0.00115 0.00047 -0.00121
Au12 0.00029 -0.00014 0.00001
Au13 -0.00638 0.00234 -0.00350
Au14 0.00011 -0.00032 -0.00036
Au15 -0.00098 0.00001 0.00005
Au16 -0.00011 0.00006 -0.00040
Au17 0.00003 -0.00024 -0.00043
Au18 0.00074 0.00064 -0.00158
Au19 0.00886 -0.00985 0.00699
Au20 -0.00294 -0.00380 -0.00441
Au21 0.00006 -0.00018 0.00041
Au22 0.00050 0.00009 0.00048
Au23 -0.02065 -0.00291 -0.07138
Au24 0.00022 0.00004 -0.00005
Au25 0.00021 0.00006 0.00032
Au26 -0.00040 -0.00032 0.00023
Au27 -0.00099 -0.00038 -0.00025
Au28 -0.00685 -0.00327 0.02572
Au29 0.00189 0.00040 0.00393
Au30 -0.00068 -0.00006 -0.00068
Au31 0.00969 -0.00906 0.00662
Au32 0.00007 0.00007 0.00009
Au33 -0.00055 0.01208 0.00741
Au34 -0.00040 -0.00019 0.00041
Au35 -0.00129 0.00120 -0.00100
Au36 0.01340 0.00645 0.00322
Hg1 0.00000 -0.00066 -0.00024
Hg2 -0.00904 -0.00352 0.02081
Hg3 0.00039 0.00002 -0.00018
Tl1 -0.00048 -0.00006 -0.00002
Tl2 0.00035 0.00013 -0.00089

Au23 moved by -0.00409 -0.00078 -0.01441; energy -606824.875748
Na1 -0.00019 0.00024 0.00005
Na2 -0.00028 -0.00006 0.00029
Na3 -0.00004 0.00047 -0.00016
Na4 0.00313 -0.00128 0.00059
Zn1 -0.00031 -0.00039 -0.00016
Zn2 0.00318 0.00675 0.00301
Zn3 -0.00003 -0.00012 -0.00005
Zn4 0.00024 0.00046 -0.00046
Zn5 0.00017 0.00001 -0.00047
Zn6 -0.00004 -0.00007 -0.00011
Zn7 0.00011 0.00020 0.00059
Zn8 -0.00014 -0.00026 -0.00002
Zn9 0.00013 -0.00002 -0.00048
Zn10 -0.00029 0.00005 -0.00076
Zn11 -0.00029 -0.00024 0.00025
Zn12 -0.01935 -0.00737 -0.00464
Ag1 -0.00052 -0.01020 -0.00694
Ag2 -0.00109 -0.00044 -0.00194
Ag3 0.00009 0.00033 -0.00015
Au1 0.00012 0.00027 0.00004
Au2 0.00017 0.00030 0.00022
Au3 -0.00004 -0.00005 -0.00044
Au4 -0.00011 0.00169 0.00135
Au5 0.00033 0.00038 0.00044
Au6 -0.00038 -0.00033 -0.00016
Au7 0.00074 -0.00088 0.00044
Au8 -0.00008 0.00055 -0.00010
Au9 -0.00048 0.00004 -0.00020
Au10 -0.00022 -0.00063 0.00056
Au11 0.00112 -0.00134 0.00085
Au12 -0.00019 0.00031 0.00014
Au13 0.00684 -0.00173 0.00345
Au14 -0.00034 -0.00013 0.00032
Au15 0.00106 0.00009 0.00022
Au16 -0.00041 0.00015 0.00040
Au17 0.00031 0.00010 0.00034
Au18 -0.00064 -0.00033 0.00147
Au19 -0.00891 0.00916 -0.00638
Au20 0.00320 0.00424 0.00391
Au21 0.00019 -0.00016 -0.00074
Au22 -0.00043 -0.00015 -0.00021
Au23 0.02048 0.00197 0.07187
Au24 0.00015 -0.00010 -0.00011
Au25 -0.00010 0.00002 -0.00042
Au26 0.00029 -0.00003 0.00008
Au27 0.00126 0.00065 0.00004
Au28 0.00752 0.00359 -0.02744
Au29 -0.00255 -0.00079 -0.00346
Au30 0.00098 0.00052 0.00040
Au31 -0.01062 0.00998 -0.00608
Au32 -0.00018 0.00009 -0.00071
Au33 0.00062 -0.01123 -0.00741
Au34 -0.00012 0.00033 0.00005
Au35 0.00097 -0.00110 0.00123
Au36 -0.01400 -0.00645 -0.00349
Hg1 0.00003 0.00039 0.00041
Hg2 0.00861 0.00332 -0.02007
Hg3 -0.00044 -0.00013 0.00050
Tl1 0.00048 -0.00051 -0.00019
Tl2 0.00029 -0.00017 0.00047

Au24 moved by 0.01500 -0.00009 0.00013; energy -606824.875729
Na1 0.01176 -0.00619 -0.00617
Na2 -0.00028 -0.00009 0.00024
Na3 -0.00092 0.00042 0.00016
Na4 0.00011 0.00010 0.00004
Zn1 0.00010 -0.00025 -0.00004
Zn2 0.00025 0.00014 0.00017
Zn3 0.02155 0.01014 0.01119
Zn4 0.00018 0.00008 0.00032
Zn5 0.00018 0.00009 -0.00010
Zn6 0.00057 -0.00026 -0.00051
Zn7 0.00008 -0.00013 0.00014
Zn8 -0.00135 -0.00020 -0.00010
Zn9 -0.00301 0.00636 -0.00253
Zn10 0.00087 0.00059 -0.00004
Zn11 0.00008 -0.00024 0.00033
Zn12 0.00000 -0.00014 0.00016
Ag1 0.00004 0.00020 0.00046
Ag2 -0.00014 -0.00002 -0.00006
Ag3 0.00020 -0.00014 0.00026
Au1 0.00050 0.00060 0.00022
Au2 0.00012 0.00009 -0.00024
Au3 -0.00228 0.00176 -0.00839
Au4 0.00441 0.00318 -0.00251
Au5 -0.00071 -0.00017 -0.00035
Au6 0.00029 0.00014 0.00140
Au7 0.00019 -0.00010 0.00026
Au8 0.00534 -0.00905 0.00714
Au9 -0.00076 0.00006 -0.00013
Au10 -0.00161 0.00188 0.00303
Au11 0.02226 0.01064 0.00756
Au12 -0.00080 0.00117 -0.00092
Au13 0.00039 -0.00002 -0.00014
Au14 0.01922 -0.01292 -0.01183
Au15 0.00001 0.00013 0.00039
Au16 0.00225 0.00077 -0.00167
Au17 0.00058 -0.00013 0.00004
Au18 0.00011 -0.00025 -0.00035
Au19 -0.00217 0.00647 -0.00264
Au20 0.00296 -0.00695 0.00695
Au21 -0.00001 -0.00021 -0.00019
Au22 0.00014 0.00022 0.00038
Au23 0.00000 -0.00030 0.00019
Au24 -0.07897 -0.00559 0.00179
Au25 0.00019 0.00005 -0.00015
Au26 -0.00012 -0.00037 0.00013
Au27 0.00015 -0.00020 0.00001
Au28 0.00015 -0.00014 -0.00015
Au29 -0.00017 -0.00045 -0.00003
Au30 0.00055 -0.00093 -0.00034
Au31 -0.00005 -0.00011 0.00047
Au32 -0.00057 0.00057 -0.00073
Au33 0.00014 0.00044 -0.00030
Au34 -0.00009 0.00011 0.00011
Au35 -0.00005 -0.00001 0.00030
Au36 -0.00071 0.00104 -0.00132
Hg1 0.00013 0.00014 0.00179
Hg2 0.00013 -0.00134 -0.00029
Hg3 -0.00013 0.00001 0.00003
Tl1 0.00065 -0.00057 -0.00018
Tl2 -0.00193 -0.00009 -0.00324

Au24 moved by -0.01500 0.00009 -0.00013; energy -606824.875681
Na1 -0.01156 0.00633 0.00599
Na2 -0.00018 -0.00011 0.00033
Na3 0.00091 0.00014 0.00034
Na4 0.00003 0.00000 0.00002
Zn1 -0.00037 -0.00018 -0.00012
Zn2 -0.00021 -0.00021 -0.00015
Zn3 -0.02309 -0.01111 -0.01169
Zn4 0.00019 0.00017 -0.00057
Zn5 -0.00011 -0.00004 0.00018
Zn6 -0.00051 -0.00007 0.00062
Zn7 -0.00003 -0.00007 -0.00015
Zn8 0.00108 -0.00022 -0.00005
Zn9 0.00295 -0.00626 0.00198
Zn10 -0.00040 -0.00033 -0.00051
Zn11 -0.00022 0.00041 -0.00011
Zn12 0.00009 0.00027 -0.00011
Ag1 -0.00030 0.00007 -0.00030
Ag2 0.00011 -0.00010 -0.00006
Ag3 0.00021 0.00026 0.00004
Au1 -0.00040 -0.00021 -0.00017
Au2 0.00003 -0.00049 0.00023
Au3 0.00211 -0.00220 0.00825
Au4 -0.00391 -0.00333 0.00266
Au5 0.00076 0.00089 0.00030
Au6 -0.00082 -0.00009 -0.00152
Au7 0.00023 -0.00027 -0.00017
Au8 -0.00520 0.00890 -0.00677
Au9 -0.00042 0.00022 -0.00012
Au10 0.00229 -0.00218 -0.00263
Au11 -0.02064 -0.01064 -0.00725
Au12 0.00091 -0.00099 0.00107
Au13 0.00018 0.00055 -0.00007
Au14 -0.02082 0.01332 0.01255
Au15 0.00006 -0.00003 -0.00010
Au16 -0.00277 -0.00055 0.00164
Au17 -0.00025 -0.00002 -0.00014
Au18 -0.00005 0.00056 0.00027
Au19 0.00157 -0.00660 0.00281
Au20 -0.00284 0.00759 -0.00769
Au21 0.00027 -0.00012 -0.00012
Au22 -0.00007 -0.00028 -0.00012
Au23 0.00019 -0.00015 0.00005
Au24 0.07993 0.00495 -0.00241
Au25 -0.00008 0.00002 0.00006
Au26 0.00001 0.00002 0.00017
Au27 0.00013 0.00048 -0.00025
Au28 0.00000 0.00015 0.00017
Au29 -0.00054 0.00003 0.00042
Au30 -0.00025 0.00139 0.00006
Au31 -0.00036 0.00051 0.00044
Au32 0.00047 -0.00040 0.00011
Au33 -0.00012 -0.00025 -0.00009
Au34 -0.00043 0.00003 0.00034
Au35 -0.00026 0.00009 -0.00007
Au36 0.00076 -0.00075 0.00115
Hg1 -0.00011 -0.00040 -0.00159
Hg2 -0.00010 0.00142 -0.00023
Hg3 0.00007 -0.00013 0.00030
Tl1 -0.00065 -0.00002 -0.00003
Tl2 0.00253 0.00004 0.00283

Au24 moved by 0.00259 0.01477 -0.00006; energy -606824.875736
Na1 -0.00473 0.00059 0.00218
Na2 -0.00023 0.00001 0.00043
Na3 0.00007 0.00759 0.00764
Na4 0.00009 -0.00003 0.00005
Zn1 -0.00025 -0.00024 -0.00025
Zn2 -0.00029 0.00009 -0.00032
Zn3 0.01336 0.00119 0.00647
Zn4 0.00023 0.00020 -0.00027
Zn5 0.00014 0.00002 -0.00025
Zn6 0.00003 -0.00018 0.00013
Zn7 0.00000 0.00004 0.00008
Zn8 -0.00032 -0.00043 -0.00012
Zn9 0.00614 0.03109 -0.01014
Zn10 0.00071 0.00118 -0.00034
Zn11 0.00014 0.00063 -0.00004
Zn12 0.00010 -0.00083 0.00025
Ag1 0.00003 0.00026 0.00005
Ag2 -0.00007 0.00020 -0.00012
Ag3 0.00031 -0.00002 0.00039
Au1 -0.00012 0.00013 -0.00008
Au2 0.00027 -0.00027 0.00051
Au3 0.00270 -0.00308 -0.00956
Au4 0.00388 0.00133 -0.00185
Au5 -0.00085 -0.00001 -0.00019
Au6 0.00018 -0.00025 0.00098
Au7 0.00029 -0.00057 0.00009
Au8 -0.00967 0.00224 -0.00528
Au9 -0.00043 0.00019 -0.00021
Au10 -0.00205 0.00487 0.00787
Au11 0.01413 0.00177 0.00602
Au12 0.00101 -0.00053 0.00049
Au13 0.00005 -0.00064 0.00022
Au14 -0.00521 -0.00016 0.00257
Au15 0.00007 0.00018 0.00010
Au16 0.00171 0.00050 -0.00138
Au17 0.00012 0.00001 0.00013
Au18 -0.00035 0.00006 -0.00013
Au19 0.00440 0.02245 -0.00503
Au20 -0.00587 0.00095 -0.00454
Au21 0.00032 -0.00019 -0.00046
Au22 0.00011 -0.00005 0.00017
Au23 -0.00002 0.00012 0.00021
Au24 -0.01935 -0.07031 0.00921
Au25 0.00000 -0.00001 0.00016
Au26 -0.00009 0.00006 0.00030
Au27 0.00018 -0.00108 -0.00186
Au28 0.00002 0.00022 -0.00014
Au29 -0.00067 -0.00162 0.00062
Au30 -0.00094 0.00323 -0.00015
Au31 -0.00030 0.00039 0.00041
Au32 0.00017 -0.00009 0.00004
Au33 0.00097 0.00093 -0.00038
Au34 -0.00040 0.00039 0.00024
Au35 -0.00018 0.00009 -0.00009
Au36 0.00085 -0.00029 0.00065
Hg1 0.00008 -0.00045 0.00075
Hg2 -0.00117 0.00215 -0.00011
Hg3 -0.00021 0.00001 0.00028
Tl1 -0.00049 -0.00012 0.00002
Tl2 0.00136 -0.00391 -0.00638

Au24 moved by -0.00259 -0.01477 0.00006; energy -606824.875769
Na1 0.00445 -0.00010 -0.00208
Na2 -0.00023 -0.00022 0.00015
Na3 -0.00009 -0.00677 -0.00680
Na4 0.00005 0.00014 0.00001
Zn1 -0.00002 -0.00018 0.00011
Zn2 0.00034 -0.00017 0.00033
Zn3 -0.01387 -0.00139 -0.00635
Zn4 0.00014 0.00005 0.00003
Zn5 -0.00005 0.00003 0.00033
Zn6 0.00004 -0.00016 -0.00004
Zn7 0.00005 -0.00023 -0.00010
Zn8 0.00006 -0.00001 -0.00005
Zn9 -0.00676 -0.03350 0.01044
Zn10 -0.00022 -0.00092 -0.00022
Zn11 -0.00027 -0.00046 0.00026
Zn12 -0.00001 0.00096 -0.00021
Ag1 -0.00029 0.00002 0.00011
Ag2 0.00004 -0.00032 0.00001
Ag3 0.00010 0.00014 -0.00008
Au1 0.00022 0.00027 0.00015
Au2 -0.00012 -0.00013 -0.00052
Au3 -0.00293 0.00282 0.00929
Au4 -0.00340 -0.00142 0.00197
Au5 0.00088 0.00072 0.00013
Au6 -0.00072 0.00032 -0.00108
Au7 0.00013 0.00020 0.00001
Au8 0.00986 -0.00204 0.00547
Au9 -0.00075 0.00009 -0.00003
Au10 0.00273 -0.00561 -0.00799
Au11 -0.01359 -0.00264 -0.00615
Au12 -0.00090 0.00069 -0.00034
Au13 0.00052 0.00117 -0.00044
Au14 0.00501 -0.00037 -0.00264
Au15 0.00000 -0.00008 0.00019
Au16 -0.00223 -0.00030 0.00138
Au17 0.00021 -0.00016 -0.00023
Au18 0.00042 0.00024 0.00005
Au19 -0.00447 -0.02088 0.00467
Au20 0.00595 -0.00058 0.00399
Au21 -0.00008 -0.00015 0.00015
Au22 -0.00005 0.00000 0.00009
Au23 0.00021 -0.00056 0.00003
Au24 0.01948 0.07109 -0.00944
Au25 0.00011 0.00007 -0.00023
Au26 -0.00002 -0.00040 0.00001
Au27 0.00011 0.00139 0.00163
Au28 0.00014 -0.00022 0.00016
Au29 -0.00004 0.00125 -0.00023
Au30 0.00128 -0.00281 -0.00014
Au31 -0.00012 0.00000 0.00049
Au32 -0.00028 0.00026 -0.00067
Au33 -0.00099 -0.00077 -0.00002
Au34 -0.00013 -0.00026 0.00021
Au35 -0.00013 0.00000 0.00032
Au36 -0.00081 0.00059 -0.00083
Hg1 -0.00005 0.00018 -0.00057
Hg2 0.00117 -0.00206 -0.00039
Hg3 0.00017 -0.00013 0.00004
Tl1 0.00049 -0.00045 -0.00023
Tl2 -0.00072 0.00381 0.00589

Au24 moved by 0.00409 0.00078 0.01441; energy -606824.875757
Na1 -0.00317 0.00165 -0.00023
Na2 -0.00029 -0.00003 0.00054
Na3 -0.00022 0.00820 0.00623
Na4 0.00014 0.00002 0.00008
Zn1 0.00028 -0.00014 0.00029
Zn2 -0.00020 -0.00013 -0.00001
Zn3 0.01697 0.00698 0.00491
Zn4 0.00043 0.00032 -0.00027
Zn5 0.00003 -0.00019 -0.00002
Zn6 -0.00027 -0.00012 0.00050
Zn7 -0.00013 -0.00019 -0.00007
Zn8 -0.00025 -0.00041 -0.00056
Zn9 -0.00331 -0.00718 -0.00305
Zn10 0.00035 0.00031 -0.00027
Zn11 -0.00006 -0.00031 0.00040
Zn12 0.00013 -0.00021 0.00008
Ag1 -0.00033 0.00056 0.00023
Ag2 -0.00001 -0.00023 0.00008
Ag3 0.00036 -0.00003 0.00022
Au1 -0.00045 0.00017 0.00000
Au2 0.00026 0.00001 0.00038
Au3 -0.00719 -0.00249 0.02709
Au4 -0.00073 -0.00059 -0.00055
Au5 -0.00075 0.00025 -0.00037
Au6 0.00093 0.00003 0.00283
Au7 0.00044 -0.00033 0.00014
Au8 0.01151 -0.01067 0.00727
Au9 -0.00045 0.00006 -0.00028
Au10 -0.00055 0.00658 0.00431
Au11 0.01393 0.00743 0.00397
Au12 -0.00102 0.00138 -0.00098
Au13 0.00046 0.00019 -0.00052
Au14 -0.00352 0.00134 -0.00471
Au15 0.00002 0.00011 -0.00015
Au16 -0.00100 0.00000 0.00010
Au17 0.00050 0.00015 -0.00013
Au18 -0.00025 0.00006 -0.00037
Au19 -0.00382 -0.00528 -0.00235
Au20 0.00684 -0.00686 0.00438
Au21 0.00034 -0.00015 -0.00003
Au22 0.00007 0.00017 0.00074
Au23 0.00002 -0.00010 0.00018
Au24 -0.01901 0.00334 -0.07235
Au25 0.00015 -0.00036 -0.00025
Au26 -0.00005 -0.00026 0.00000
Au27 0.00036 -0.00151 -0.00112
Au28 0.00001 -0.00001 0.00035
Au29 -0.00033 -0.00010 0.00029
Au30 -0.00016 0.00050 -0.00057
Au31 -0.00037 -0.00007 0.00063
Au32 -0.00059 0.00058 -0.00069
Au33 0.00015 0.00045 -0.00063
Au34 -0.00035 0.00019 0.00016
Au35 0.00002 -0.00003 0.00016
Au36 -0.00111 0.00103 -0.00103
Hg1 0.00180 0.00048 0.00316
Hg2 0.00028 -0.00020 -0.00060
Hg3 -0.00037 -0.00012 0.00016
Tl1 0.00060 -0.00054 -0.00030
Tl2 -0.00704 -0.00370 0.02263

Au24 moved by -0.00409 -0.00078 -0.01441; energy -606824.875729
Na1 0.00287 -0.00120 0.00039
Na2 -0.00017 -0.00018 0.00002
Na3 0.00019 -0.00733 -0.00552
Na4 0.00000 0.00008 -0.00003
Zn1 -0.00056 -0.00029 -0.00043
Zn2 0.00023 0.00005 0.00002
Zn3 -0.01787 -0.00756 -0.00472
Zn4 -0.00007 -0.00008 0.00003
Zn5 0.00004 0.00024 0.00010
Zn6 0.00033 -0.00021 -0.00040
Zn7 0.00019 0.00000 0.00005
Zn8 -0.00001 -0.00003 0.00040
Zn9 0.00312 0.00721 0.00244
Zn10 0.00012 -0.00005 -0.00030
Zn11 -0.00007 0.00047 -0.00019
Zn12 -0.00004 0.00034 -0.00004
Ag1 0.00008 -0.00030 -0.00007
Ag2 -0.00001 0.00010 -0.00019
Ag3 0.00005 0.00015 0.00010
Au1 0.00055 0.00023 0.00006
Au2 -0.00011 -0.00042 -0.00038
Au3 0.00638 0.00178 -0.02554
Au4 0.00128 0.00051 0.00062
Au5 0.00078 0.00047 0.00030
Au6 -0.00150 0.00003 -0.00300
Au7 -0.00002 -0.00005 -0.00004
Au8 -0.01104 0.01039 -0.00692
Au9 -0.00074 0.00022 0.00004
Au10 0.00120 -0.00734 -0.00419
Au11 -0.01330 -0.00798 -0.00424
Au12 0.00113 -0.00121 0.00114
Au13 0.00010 0.00034 0.00031
Au14 0.00345 -0.00186 0.00451
Au15 0.00005 -0.00002 0.00043
Au16 0.00046 0.00021 -0.00009
Au17 -0.00018 -0.00031 0.00007
Au18 0.00033 0.00024 0.00029
Au19 0.00329 0.00500 0.00268
Au20 -0.00698 0.00760 -0.00507
Au21 -0.00010 -0.00018 -0.00029
Au22 -0.00001 -0.00022 -0.00046
Au23 0.00018 -0.00034 0.00006
Au24 0.01950 -0.00283 0.07181
Au25 -0.00004 0.00042 0.00018
Au26 -0.00006 -0.00009 0.00031
Au27 -0.00007 0.00180 0.00089
Au28 0.00013 0.00001 -0.00033
Au29 -0.00039 -0.00033 0.00009
Au30 0.00046 -0.00002 0.00030
Au31 -0.00004 0.00047 0.00028
Au32 0.00048 -0.00041 0.00006
Au33 -0.00012 -0.00025 0.00025
Au34 -0.00017 -0.00006 0.00030
Au35 -0.00033 0.00012 0.00007
Au36 0.00116 -0.00074 0.00086
Hg1 -0.00174 -0.00073 -0.00292
Hg2 -0.00025 0.00027 0.00009
Hg3 0.00033 0.00000 0.00016
Tl1 -0.00060 -0.00005 0.00008
Tl2 0.00814 0.00395 -0.02437

Au25 moved by 0.01500 -0.00009 0.00013; energy -606824.875607
Na1 -0.00013 0.00017 0.00015
Na2 0.00101 -0.00005 0.00019
Na3 -0.00005 0.00040 0.00023
Na4 0.00016 0.00009 -0.00012
Zn1 -0.00002 -0.00018 -0.00021
Zn2 -0.00008 0.00013 0.00124
Zn3 0.00010 -0.00028 0.00069
Zn4 -0.00189 -0.00026 -0.00023
Zn5 0.00061 -0.00013 -0.00006
Zn6 -0.00010 -0.00132 -0.00017
Zn7 0.00001 -0.00023 0.00001
Zn8 0.00010 -0.00038 0.00002
Zn9 -0.00220 0.00280 -0.00781
Zn10 0.00040 -0.00019 -0.00041
Zn11 0.03100 -0.01136 -0.01112
Zn12 -0.00002 -0.00002 0.00015
Ag1 -0.00010 0.00014 0.00016
Ag2 -0.00126 0.00686 -0.00277
Ag3 0.02455 0.01301 0.00953
Au1 -0.00081 0.00107 -0.00084
Au2 0.01610 0.01229 0.01282
Au3 -0.00379 0.00463 -0.00136
Au4 0.00589 -0.00968 0.01075
Au5 0.00033 0.00063 -0.00005
Au6 0.00014 0.00012 0.00007
Au7 0.00031 -0.00029 -0.00031
Au8 0.00390 0.00312 -0.00234
Au9 -0.00027 0.00022 0.00001
Au10 0.00069 -0.00026 0.00047
Au11 -0.00003 -0.00046 -0.00008
Au12 0.00022 -0.00018 -0.00048
Au13 -0.00051 0.00111 -0.00094
Au14 0.00015 -0.00035 -0.00005
Au15 0.00039 0.00009 0.00032
Au16 -0.00045 0.00048 -0.00026
Au17 0.00044 -0.00021 -0.00006
Au18 0.00032 0.00067 -0.00005
Au19 -0.00031 0.00014 0.00031
Au20 0.00018 0.00015 -0.00015
Au21 0.00075 -0.00242 -0.00040
Au22 0.00029 -0.00038 0.00006
Au23 0.00009 0.00000 0.00027
Au24 0.00032 -0.00011 -0.00001
Au25 -0.09263 0.00030 0.00047
Au26 -0.00008 -0.00053 0.00009
Au27 0.00012 0.00052 -0.00032
Au28 0.00526 -0.01037 0.01120
Au29 -0.00500 -0.00501 -0.00330
Au30 0.00081 0.00007 -0.00137
Au31 -0.00324 0.00210 -0.00545
Au32 0.00236 0.00164 -0.00184
Au33 0.00034 0.00050 0.00159
Au34 -0.00234 0.00045 0.00048
Au35 0.01632 -0.01002 -0.00925
Au36 0.00003 0.00013 -0.00007
Hg1 0.00018 -0.00030 0.00025
Hg2 -0.00001 0.00057 0.00023
Hg3 0.00021 -0.00003 0.00025
Tl1 0.00080 0.00017 0.00025
Tl2 0.00047 0.00026 -0.00037

Au25 moved by -0.01500 0.00009 -0.00013; energy -606824.875605
Na1 -0.00016 0.00028 -0.00005
Na2 -0.00147 -0.00014 0.00039
Na3 0.00004 0.00018 0.00030
Na4 -0.00001 0.00002 0.00016
Zn1 -0.00024 -0.00025 0.00006
Zn2 0.00011 -0.00021 -0.00121
Zn3 -0.00012 0.00006 -0.00033
Zn4 0.00227 0.00055 0.00001
Zn5 -0.00052 0.00017 0.00014
Zn6 0.00017 0.00100 0.00027
Zn7 0.00005 0.00003 -0.00003
Zn8 -0.00036 -0.00007 -0.00020
Zn9 0.00192 -0.00272 0.00721
Zn10 0.00007 0.00044 -0.00015
Zn11 -0.02902 0.01063 0.01055
Zn12 0.00010 0.00014 -0.00010
Ag1 -0.00016 0.00013 0.00000
Ag2 0.00132 -0.00701 0.00267
Ag3 -0.02572 -0.01376 -0.00993
Au1 0.00092 -0.00066 0.00090
Au2 -0.01508 -0.01202 -0.01210
Au3 0.00343 -0.00504 0.00114
Au4 -0.00562 0.01003 -0.01111
Au5 -0.00030 0.00008 -0.00002
Au6 -0.00064 -0.00005 -0.00015
Au7 0.00010 -0.00009 0.00041
Au8 -0.00396 -0.00279 0.00227
Au9 -0.00093 0.00006 -0.00024
Au10 -0.00005 -0.00012 -0.00016
Au11 -0.00001 -0.00041 -0.00029
Au12 -0.00009 0.00034 0.00062
Au13 0.00108 -0.00058 0.00073
Au14 -0.00039 -0.00010 0.00000
Au15 -0.00031 0.00001 -0.00003
Au16 -0.00008 -0.00025 0.00026
Au17 -0.00011 0.00007 -0.00004
Au18 -0.00023 -0.00038 -0.00003
Au19 -0.00022 -0.00035 -0.00008
Au20 0.00006 0.00021 -0.00028
Au21 -0.00052 0.00207 0.00008
Au22 -0.00023 0.00031 0.00020
Au23 0.00011 -0.00044 -0.00004
Au24 0.00005 0.00005 -0.00015
Au25 0.09245 -0.00006 -0.00052
Au26 -0.00003 0.00018 0.00021
Au27 0.00018 -0.00023 0.00008
Au28 -0.00489 0.00996 -0.01073
Au29 0.00421 0.00475 0.00383
Au30 -0.00050 0.00038 0.00106
Au31 0.00293 -0.00173 0.00637
Au32 -0.00247 -0.00148 0.00124
Au33 -0.00030 -0.00029 -0.00197
Au34 0.00181 -0.00029 -0.00003
Au35 -0.01770 0.01083 0.01012
Au36 0.00002 0.00015 -0.00010
Hg1 -0.00014 0.00005 -0.00006
Hg2 0.00005 -0.00051 -0.00076
Hg3 -0.00026 -0.00008 0.00009
Tl1 -0.00082 -0.00074 -0.00047
Tl2 0.00017 -0.00031 -0.00004

Au25 moved by 0.00259 0.01477 -0.00006; energy -606824.875575
Na1 -0.00019 0.00017 0.00007
Na2 -0.00010 0.00011 0.00045
Na3 0.00028 0.00125 0.00025
Na4 0.00010 0.00011 -0.00025
Zn1 -0.00012 0.00005 -0.00023
Zn2 0.00013 -0.00026 0.00050
Zn3 0.00019 0.00010 -0.00010
Zn4 -0.00070 0.00470 0.00656
Zn5 -0.00039 0.00011 0.00005
Zn6 -0.00103 0.00147 0.00038
Zn7 -0.00002 -0.00016 0.00029
Zn8 -0.00024 -0.00001 0.00000
Zn9 0.00301 -0.00088 -0.01156
Zn10 0.00021 0.00008 0.00011
Zn11 -0.00740 -0.00190 0.00181
Zn12 0.00000 0.00037 -0.00012
Ag1 -0.00008 0.00054 0.00013
Ag2 0.00869 0.02908 -0.00997
Ag3 0.01708 0.00315 0.00579
Au1 0.00079 -0.00024 0.00053
Au2 0.01443 0.00185 0.00874
Au3 0.00408 0.02661 -0.00333
Au4 -0.01003 0.00382 -0.00784
Au5 0.00038 0.00067 -0.00032
Au6 -0.00023 0.00026 -0.00031
Au7 0.00032 -0.00016 0.00023
Au8 0.00345 0.00162 -0.00187
Au9 -0.00062 0.00027 -0.00041
Au10 0.00032 -0.00004 0.00081
Au11 -0.00019 -0.00023 -0.00023
Au12 0.00042 -0.00007 -0.00018
Au13 0.00097 -0.00026 0.00023
Au14 0.00012 -0.00004 0.00009
Au15 0.00026 0.00032 0.00005
Au16 0.00010 0.00013 0.00063
Au17 0.00023 0.00024 -0.00003
Au18 0.00046 0.00075 0.00002
Au19 -0.00059 -0.00132 -0.00142
Au20 0.00020 0.00037 -0.00029
Au21 -0.00208 0.00291 0.00005
Au22 -0.00033 -0.00082 0.00004
Au23 0.00031 -0.00021 0.00011
Au24 0.00023 -0.00009 -0.00048
Au25 -0.01617 -0.09080 -0.00421
Au26 -0.00026 -0.00010 0.00026
Au27 0.00006 0.00021 -0.00012
Au28 -0.00716 0.00276 -0.00579
Au29 -0.00322 0.01786 0.02226
Au30 0.00005 -0.00002 0.00007
Au31 0.00094 -0.00456 -0.00358
Au32 0.00166 0.00049 -0.00098
Au33 0.00038 -0.00025 0.00044
Au34 -0.00036 -0.00019 -0.00004
Au35 -0.00883 0.00017 0.00338
Au36 0.00006 0.00013 -0.00051
Hg1 -0.00019 -0.00024 -0.00002
Hg2 0.00048 0.00059 0.00023
Hg3 -0.00004 0.00014 0.00024
Tl1 -0.00027 -0.00067 -0.00024
Tl2 0.00046 0.00005 -0.00037

Au25 moved by -0.00259 -0.01477 0.00006; energy -606824.875636
Na1 -0.00010 0.00028 0.00003
Na2 -0.00035 -0.00032 0.00012
Na3 -0.00028 -0.00065 0.00026
Na4 0.00004 0.00000 0.00030
Zn1 -0.00014 -0.00048 0.00009
Zn2 -0.00009 0.00018 -0.00048
Zn3 -0.00022 -0.00032 0.00046
Zn4 0.00102 -0.00419 -0.00642
Zn5 0.00047 -0.00006 0.00004
Zn6 0.00106 -0.00179 -0.00028
Zn7 0.00007 -0.00004 -0.00031
Zn8 -0.00003 -0.00044 -0.00018
Zn9 -0.00313 0.00087 0.01072
Zn10 0.00027 0.00016 -0.00068
Zn11 0.00726 0.00216 -0.00157
Zn12 0.00008 -0.00025 0.00016
Ag1 -0.00018 -0.00027 0.00004
Ag2 -0.00930 -0.03130 0.01063
Ag3 -0.01725 -0.00306 -0.00570
Au1 -0.00067 0.00065 -0.00047
Au2 -0.01373 -0.00225 -0.00842
Au3 -0.00406 -0.02508 0.00280
Au4 0.01024 -0.00385 0.00771
Au5 -0.00036 0.00004 0.00026
Au6 -0.00029 -0.00020 0.00021
Au7 0.00010 -0.00022 -0.00014
Au8 -0.00352 -0.00137 0.00182
Au9 -0.00055 0.00001 0.00016
Au10 0.00033 -0.00033 -0.00050
Au11 0.00015 -0.00063 -0.00014
Au12 -0.00031 0.00024 0.00033
Au13 -0.00039 0.00079 -0.00043
Au14 -0.00035 -0.00040 -0.00014
Au15 -0.00019 -0.00021 0.00022
Au16 -0.00062 0.00009 -0.00062
Au17 0.00010 -0.00038 -0.00006
Au18 -0.00038 -0.00047 -0.00011
Au19 0.00006 0.00112 0.00165
Au20 0.00005 -0.00001 -0.00013
Au21 0.00236 -0.00326 -0.00037
Au22 0.00040 0.00079 0.00022
Au23 -0.00011 -0.00023 0.00013
Au24 0.00015 0.00004 0.00030
Au25 0.01644 0.09151 0.00479
Au26 0.00015 -0.00025 0.00005
Au27 0.00023 0.00007 -0.00012
Au28 0.00754 -0.00282 0.00598
Au29 0.00272 -0.01903 -0.02302
Au30 0.00025 0.00048 -0.00034
Au31 -0.00132 0.00504 0.00441
Au32 -0.00175 -0.00031 0.00035
Au33 -0.00034 0.00047 -0.00081
Au34 -0.00015 0.00031 0.00049
Au35 0.00841 -0.00015 -0.00312
Au36 0.00000 0.00016 0.00036
Hg1 0.00023 -0.00002 0.00020
Hg2 -0.00045 -0.00052 -0.00076
Hg3 -0.00001 -0.00025 0.00009
Tl1 0.00026 0.00010 0.00003
Tl2 0.00019 -0.00011 -0.00005

Au25 moved by 0.00409 0.00078 0.01441; energy -606824.875585
Na1 0.00001 0.00017 0.00009
Na2 0.00018 0.00010 0.00044
Na3 -0.00009 0.00028 0.00031
Na4 -0.00014 -0.00003 0.00078
Zn1 -0.00013 -0.00034 0.00014
Zn2 0.00093 0.00039 0.00236
Zn3 -0.00029 -0.00027 0.00092
Zn4 -0.00065 0.00670 0.00442
Zn5 0.00057 -0.00009 0.00011
Zn6 -0.00010 -0.00023 -0.00051
Zn7 0.00014 -0.00002 0.00020
Zn8 0.00015 -0.00024 0.00001
Zn9 -0.00898 -0.00900 0.02322
Zn10 0.00043 0.00023 -0.00009
Zn11 -0.00288 0.00035 -0.00450
Zn12 -0.00004 0.00030 0.00050
Ag1 -0.00017 -0.00002 0.00029
Ag2 -0.00296 -0.00583 -0.00272
Ag3 0.01884 0.00838 0.00379
Au1 -0.00102 0.00094 -0.00085
Au2 0.01660 0.00948 0.00698
Au3 -0.00224 -0.00116 -0.00581
Au4 0.01263 -0.01126 0.00800
Au5 0.00028 0.00017 0.00014
Au6 -0.00010 -0.00023 0.00009
Au7 0.00046 -0.00050 -0.00006
Au8 -0.00119 -0.00045 -0.00022
Au9 -0.00039 -0.00007 -0.00003
Au10 0.00065 0.00007 -0.00127
Au11 0.00007 -0.00036 -0.00035
Au12 0.00038 -0.00020 -0.00009
Au13 -0.00072 0.00112 -0.00107
Au14 -0.00012 -0.00008 0.00022
Au15 0.00036 -0.00013 0.00060
Au16 -0.00058 0.00077 -0.00026
Au17 0.00018 0.00002 0.00000
Au18 0.00003 0.00048 0.00014
Au19 -0.00033 -0.00172 -0.00106
Au20 0.00010 0.00009 0.00002
Au21 -0.00037 -0.00026 -0.00106
Au22 0.00017 0.00005 0.00023
Au23 -0.00008 0.00030 0.00056
Au24 0.00013 0.00015 -0.00028
Au25 -0.02406 -0.00955 -0.08979
Au26 -0.00009 -0.00014 0.00039
Au27 0.00017 0.00044 -0.00027
Au28 0.01072 -0.01102 0.00757
Au29 -0.00289 0.02379 0.02023
Au30 -0.00113 0.00017 0.00050
Au31 -0.00781 -0.00394 0.02530
Au32 -0.00114 -0.00027 -0.00032
Au33 0.00203 0.00058 0.00421
Au34 -0.00067 -0.00005 0.00020
Au35 -0.00649 0.00179 -0.00376
Au36 -0.00011 0.00019 0.00006
Hg1 -0.00003 -0.00022 0.00035
Hg2 0.00055 0.00033 0.00041
Hg3 0.00032 -0.00009 0.00068
Tl1 0.00058 0.00001 0.00015
Tl2 0.00036 -0.00005 -0.00020

Au25 moved by -0.00409 -0.00078 -0.01441; energy -606824.875611
Na1 -0.00029 0.00027 0.00002
Na2 -0.00063 -0.00030 0.00013
Na3 0.00008 0.00030 0.00022
Na4 0.00028 0.00014 -0.00071
Zn1 -0.00013 -0.00009 -0.00028
Zn2 -0.00086 -0.00046 -0.00229
Zn3 0.00027 0.00006 -0.00058
Zn4 0.00096 -0.00607 -0.00444
Zn5 -0.00048 0.00014 -0.00003
Zn6 0.00017 -0.00010 0.00060
Zn7 -0.00009 -0.00018 -0.00022
Zn8 -0.00042 -0.00021 -0.00019
Zn9 0.00940 0.00968 -0.02523
Zn10 0.00004 0.00001 -0.00048
Zn11 0.00266 -0.00015 0.00475
Zn12 0.00012 -0.00019 -0.00047
Ag1 -0.00009 0.00029 -0.00012
Ag2 0.00292 0.00574 0.00252
Ag3 -0.01913 -0.00859 -0.00353
Au1 0.00114 -0.00053 0.00092
Au2 -0.01562 -0.00942 -0.00674
Au3 0.00195 0.00066 0.00562
Au4 -0.01273 0.01177 -0.00829
Au5 -0.00025 0.00055 -0.00019
Au6 -0.00043 0.00030 -0.00018
Au7 -0.00004 0.00012 0.00016
Au8 0.00108 0.00070 0.00021
Au9 -0.00078 0.00034 -0.00020
Au10 0.00000 -0.00045 0.00159
Au11 -0.00010 -0.00051 -0.00001
Au12 -0.00028 0.00037 0.00024
Au13 0.00129 -0.00058 0.00087
Au14 -0.00012 -0.00037 -0.00028
Au15 -0.00029 0.00023 -0.00031
Au16 0.00006 -0.00056 0.00026
Au17 0.00015 -0.00017 -0.00010
Au18 0.00005 -0.00019 -0.00022
Au19 -0.00019 0.00152 0.00131
Au20 0.00015 0.00027 -0.00044
Au21 0.00060 -0.00005 0.00075
Au22 -0.00011 -0.00013 0.00003
Au23 0.00028 -0.00073 -0.00032
Au24 0.00025 -0.00021 0.00012
Au25 0.02394 0.01015 0.09028
Au26 -0.00003 -0.00020 -0.00008
Au27 0.00013 -0.00016 0.00002
Au28 -0.01003 0.01048 -0.00719
Au29 0.00242 -0.02549 -0.02082
Au30 0.00145 0.00028 -0.00080
Au31 0.00687 0.00402 -0.02275
Au32 0.00105 0.00045 -0.00031
Au33 -0.00204 -0.00039 -0.00468
Au34 0.00016 0.00018 0.00024
Au35 0.00621 -0.00173 0.00387
Au36 0.00016 0.00009 -0.00023
Hg1 0.00006 -0.00005 -0.00017
Hg2 -0.00052 -0.00027 -0.00094
Hg3 -0.00037 -0.00002 -0.00035
Tl1 -0.00059 -0.00059 -0.00036
Tl2 0.00029 0.00000 -0.00021

Au26 moved by 0.01500 -0.00009 0.00013; energy -606824.875688
Na1 -0.00017 0.00033 -0.00004
Na2 -0.00024 -0.00011 0.00044
Na3 -0.00002 0.00027 0.00040
Na4 0.01600 0.00768 0.00647
Zn1 -0.00017 -0.00169 -0.00025
Zn2 0.00054 -0.00022 0.00010
Zn3 0.00022 -0.00028 0.00020
Zn4 0.00018 -0.00004 -0.00005
Zn5 -0.00012 0.00005 0.00155
Zn6 0.00017 -0.00006 -0.00018
Zn7 -0.00236 -0.00083 -0.00020
Zn8 0.00008 -0.00040 0.00033
Zn9 0.00011 -0.00022 -0.00037
Zn10 -0.00195 0.00215 -0.00609
Zn11 -0.00007 0.00007 0.00033
Zn12 0.02754 -0.01071 -0.01118
Ag1 -0.00233 0.00036 0.00018
Ag2 0.00024 -0.00017 -0.00017
Ag3 0.00036 -0.00002 0.00035
Au1 0.00041 0.00039 0.00006
Au2 -0.00092 0.00085 -0.00111
Au3 -0.00038 0.00021 -0.00033
Au4 0.00057 -0.00006 0.00041
Au5 0.00003 0.00048 0.00008
Au6 -0.00030 -0.00018 -0.00004
Au7 0.00043 -0.00035 0.00006
Au8 0.00004 0.00027 0.00022
Au9 -0.00034 -0.00075 0.00011
Au10 0.00128 -0.00251 -0.00019
Au11 0.00022 -0.00053 -0.00016
Au12 -0.00003 0.00033 0.00012
Au13 0.01562 0.01141 0.01116
Au14 -0.00091 0.00075 -0.00113
Au15 0.00595 -0.00674 0.01074
Au16 -0.00434 0.00601 -0.00184
Au17 0.00027 0.00017 0.00021
Au18 0.00021 0.00041 0.00003
Au19 0.00368 0.00267 -0.00278
Au20 0.00052 -0.00005 -0.00021
Au21 0.00066 -0.00020 -0.00005
Au22 -0.00008 -0.00005 0.00036
Au23 0.00072 -0.00035 -0.00040
Au24 0.00013 -0.00005 -0.00005
Au25 0.00003 -0.00016 -0.00006
Au26 -0.08123 0.00431 0.00304
Au27 0.00548 -0.00960 0.01032
Au28 0.00000 0.00016 0.00010
Au29 0.00011 -0.00006 -0.00073
Au30 -0.00227 -0.00495 -0.00451
Au31 0.00226 0.00142 -0.00056
Au32 -0.00274 0.00196 -0.00644
Au33 -0.00137 0.00082 0.00018
Au34 -0.00010 0.00045 0.00189
Au35 -0.00007 -0.00012 0.00024
Au36 0.01837 -0.00736 -0.00928
Hg1 0.00020 0.00012 0.00004
Hg2 0.00042 0.00031 -0.00023
Hg3 -0.00128 0.00423 -0.00077
Tl1 0.00010 0.00002 -0.00003
Tl2 0.00066 0.00016 -0.00025

Au26 moved by -0.01500 0.00009 -0.00013; energy -606824.875688
Na1 -0.00011 0.00011 0.00015
Na2 -0.00022 -0.00009 0.00014
Na3 0.00002 0.00031 0.00013
Na4 -0.01517 -0.00722 -0.00610
Zn1 -0.00010 0.00126 0.00011
Zn2 -0.00051 0.00016 -0.00008
Zn3 -0.00024 0.00006 0.00016
Zn4 0.00018 0.00029 -0.00021
Zn5 0.00021 0.00001 -0.00147
Zn6 -0.00010 -0.00028 0.00028
Zn7 0.00242 0.00059 0.00013
Zn8 -0.00035 -0.00006 -0.00050
Zn9 -0.00028 0.00028 -0.00016
Zn10 0.00250 -0.00191 0.00557
Zn11 -0.00006 0.00010 -0.00011
Zn12 -0.02947 0.01172 0.01206
Ag1 0.00207 -0.00011 -0.00003
Ag2 -0.00027 0.00005 0.00006
Ag3 0.00006 0.00014 -0.00005
Au1 -0.00029 0.00002 0.00001
Au2 0.00107 -0.00125 0.00110
Au3 0.00011 -0.00060 0.00011
Au4 -0.00007 -0.00004 -0.00030
Au5 0.00000 0.00024 -0.00014
Au6 -0.00022 0.00024 -0.00005
Au7 -0.00001 -0.00003 0.00003
Au8 -0.00012 0.00000 -0.00025
Au9 -0.00084 0.00104 -0.00035
Au10 -0.00063 0.00215 0.00051
Au11 -0.00025 -0.00033 -0.00020
Au12 0.00013 -0.00015 0.00002
Au13 -0.01592 -0.01153 -0.01205
Au14 0.00068 -0.00120 0.00108
Au15 -0.00563 0.00643 -0.00997
Au16 0.00393 -0.00577 0.00185
Au17 0.00004 -0.00032 -0.00032
Au18 -0.00013 -0.00011 -0.00010
Au19 -0.00424 -0.00292 0.00306
Au20 -0.00027 0.00040 -0.00022
Au21 -0.00041 -0.00013 -0.00025
Au22 0.00015 -0.00001 -0.00010
Au23 -0.00055 -0.00007 0.00066
Au24 0.00026 -0.00001 -0.00010
Au25 0.00008 0.00024 -0.00003
Au26 0.08206 -0.00449 -0.00245
Au27 -0.00544 0.01030 -0.01102
Au28 0.00015 -0.00016 -0.00008
Au29 -0.00084 -0.00034 0.00115
Au30 0.00266 0.00531 0.00412
Au31 -0.00267 -0.00100 0.00145
Au32 0.00255 -0.00177 0.00579
Au33 0.00142 -0.00064 -0.00058
Au34 -0.00043 -0.00031 -0.00145
Au35 -0.00025 0.00021 -0.00001
Au36 -0.01715 0.00699 0.00844
Hg1 -0.00017 -0.00038 0.00014
Hg2 -0.00037 -0.00026 -0.00029
Hg3 0.00116 -0.00432 0.00109
Tl1 -0.00011 -0.00059 -0.00018
Tl2 -0.00002 -0.00021 -0.00017

Au26 moved by 0.00259 0.01477 -0.00006; energy -606824.875682
Na1 0.00018 0.00140 0.00005
Na2 -0.00030 0.00032 0.00007
Na3 -0.00007 0.00027 0.00032
Na4 0.01022 0.00276 0.00418
Zn1 -0.00129 0.00163 0.00027
Zn2 -0.00037 0.00015 0.00013
Zn3 -0.00027 0.00016 0.00017
Zn4 0.00021 0.00003 0.00009
Zn5 0.00005 -0.00040 0.00062
Zn6 0.00010 0.00028 -0.00026
Zn7 -0.00107 0.00460 0.00747
Zn8 0.00006 -0.00001 -0.00040
Zn9 -0.00004 -0.00011 -0.00003
Zn10 0.00258 -0.00138 -0.00881
Zn11 -0.00017 0.00040 0.00003
Zn12 -0.00746 -0.00139 0.00223
Ag1 -0.00077 -0.00014 -0.00027
Ag2 -0.00005 -0.00013 -0.00008
Ag3 0.00023 0.00026 0.00022
Au1 0.00032 0.00040 0.00031
Au2 0.00091 -0.00061 0.00046
Au3 0.00017 -0.00021 0.00061
Au4 0.00040 0.00010 -0.00002
Au5 0.00015 0.00072 -0.00003
Au6 -0.00063 0.00029 0.00008
Au7 0.00034 -0.00003 0.00003
Au8 -0.00028 -0.00097 -0.00145
Au9 -0.00177 -0.00224 0.00075
Au10 -0.00195 0.00290 0.00064
Au11 -0.00002 -0.00051 -0.00051
Au12 0.00029 -0.00001 0.00000
Au13 0.01446 0.00211 0.00796
Au14 0.00082 -0.00059 0.00064
Au15 -0.00997 0.00406 -0.00752
Au16 0.00430 0.03079 -0.00543
Au17 0.00008 0.00003 -0.00029
Au18 0.00034 0.00022 -0.00020
Au19 0.00284 0.00136 -0.00166
Au20 0.00024 0.00016 -0.00020
Au21 0.00023 -0.00003 0.00032
Au22 -0.00019 -0.00016 0.00013
Au23 0.00061 -0.00044 -0.00023
Au24 -0.00001 0.00022 -0.00012
Au25 -0.00030 0.00014 0.00008
Au26 -0.01021 -0.08290 -0.00052
Au27 -0.00815 0.00314 -0.00635
Au28 -0.00005 -0.00018 0.00006
Au29 -0.00027 -0.00046 0.00042
Au30 -0.00150 0.01092 0.01585
Au31 0.00167 0.00055 -0.00009
Au32 0.00131 -0.00470 -0.00447
Au33 0.00049 0.00011 -0.00024
Au34 0.00013 -0.00046 0.00079
Au35 -0.00034 -0.00042 0.00026
Au36 -0.00801 0.00144 0.00350
Hg1 0.00015 -0.00023 -0.00014
Hg2 -0.00022 -0.00031 -0.00033
Hg3 0.01101 0.02693 -0.00856
Tl1 0.00048 0.00010 -0.00019
Tl2 0.00030 0.00009 -0.00032

Au26 moved by -0.00259 -0.01477 0.00006; energy -606824.875668
Na1 -0.00047 -0.00097 0.00007
Na2 -0.00017 -0.00052 0.00050
Na3 0.00006 0.00031 0.00021
Na4 -0.00984 -0.00266 -0.00402
Zn1 0.00107 -0.00207 -0.00041
Zn2 0.00041 -0.00022 -0.00011
Zn3 0.00026 -0.00038 0.00020
Zn4 0.00016 0.00023 -0.00035
Zn5 0.00003 0.00047 -0.00053
Zn6 -0.00004 -0.00061 0.00036
Zn7 0.00117 -0.00509 -0.00793
Zn8 -0.00033 -0.00044 0.00023
Zn9 -0.00014 0.00018 -0.00049
Zn10 -0.00214 0.00170 0.00848
Zn11 0.00003 -0.00022 0.00019
Zn12 0.00753 0.00143 -0.00218
Ag1 0.00052 0.00039 0.00042
Ag2 0.00002 0.00001 -0.00004
Ag3 0.00019 -0.00014 0.00008
Au1 -0.00021 0.00000 -0.00024
Au2 -0.00078 0.00022 -0.00048
Au3 -0.00045 -0.00018 -0.00083
Au4 0.00011 -0.00020 0.00013
Au5 -0.00011 0.00001 -0.00003
Au6 0.00012 -0.00023 -0.00018
Au7 0.00008 -0.00035 0.00007
Au8 0.00019 0.00123 0.00142
Au9 0.00058 0.00246 -0.00098
Au10 0.00254 -0.00325 -0.00031
Au11 -0.00002 -0.00037 0.00017
Au12 -0.00019 0.00018 0.00015
Au13 -0.01438 -0.00155 -0.00844
Au14 -0.00105 0.00014 -0.00069
Au15 0.01030 -0.00401 0.00802
Au16 -0.00519 -0.03287 0.00590
Au17 0.00025 -0.00017 0.00020
Au18 -0.00026 0.00009 0.00012
Au19 -0.00338 -0.00153 0.00191
Au20 0.00001 0.00019 -0.00023
Au21 0.00001 -0.00030 -0.00063
Au22 0.00025 0.00010 0.00013
Au23 -0.00043 0.00001 0.00047
Au24 0.00039 -0.00029 -0.00004
Au25 0.00041 -0.00006 -0.00016
Au26 0.01032 0.08282 0.00047
Au27 0.00818 -0.00276 0.00591
Au28 0.00020 0.00018 -0.00005
Au29 -0.00044 0.00005 -0.00003
Au30 0.00165 -0.00999 -0.01534
Au31 -0.00207 -0.00017 0.00099
Au32 -0.00144 0.00480 0.00392
Au33 -0.00048 0.00010 -0.00014
Au34 -0.00066 0.00058 -0.00035
Au35 0.00003 0.00050 -0.00004
Au36 0.00813 -0.00110 -0.00370
Hg1 -0.00012 -0.00004 0.00033
Hg2 0.00025 0.00038 -0.00019
Hg3 -0.01048 -0.02515 0.00823
Tl1 -0.00049 -0.00067 -0.00002
Tl2 0.00033 -0.00016 -0.00010

Au26 moved by 0.00409 0.00078 0.01441; energy -606824.875765
Na1 -0.00023 0.00016 0.00014
Na2 -0.00018 -0.00042 0.00037
Na3 0.00010 0.00023 0.00029
Na4 0.01129 0.00522 0.00224
Zn1 -0.00022 -0.00028 -0.00066
Zn2 0.00047 -0.00023 0.00010
Zn3 0.00021 -0.00019 0.00036
Zn4 0.00027 0.00011 -0.00004
Zn5 0.00123 0.00059 0.00272
Zn6 -0.00002 -0.00038 0.00032
Zn7 -0.00096 0.00753 0.00532
Zn8 -0.00040 -0.00058 0.00074
Zn9 0.00033 0.00001 -0.00015
Zn10 -0.00765 -0.00765 0.02098
Zn11 -0.00011 0.00042 0.00047
Zn12 -0.00379 0.00091 -0.00424
Ag1 -0.00083 -0.00022 -0.00046
Ag2 0.00003 -0.00005 0.00036
Ag3 0.00038 0.00030 -0.00085
Au1 0.00008 0.00056 0.00017
Au2 -0.00096 0.00091 -0.00098
Au3 -0.00033 0.00044 -0.00040
Au4 0.00064 -0.00031 0.00055
Au5 -0.00031 0.00053 0.00004
Au6 -0.00029 -0.00001 -0.00007
Au7 0.00019 -0.00026 0.00031
Au8 0.00007 -0.00146 -0.00094
Au9 -0.00041 0.00015 -0.00004
Au10 0.00011 -0.00014 -0.00075
Au11 -0.00006 -0.00022 -0.00038
Au12 0.00001 0.00043 0.00048
Au13 0.01646 0.00930 0.00600
Au14 -0.00122 0.00060 -0.00095
Au15 0.01339 -0.00844 0.00771
Au16 -0.00272 -0.00223 -0.00595
Au17 0.00019 -0.00033 0.00027
Au18 0.00039 0.00034 0.00008
Au19 -0.00140 -0.00066 -0.00017
Au20 0.00031 0.00003 -0.00051
Au21 0.00044 0.00011 -0.00181
Au22 0.00009 -0.00029 0.00022
Au23 0.00050 -0.00045 -0.00001
Au24 0.00014 0.00012 -0.00024
Au25 -0.00003 0.00010 0.00020
Au26 -0.01864 -0.00491 -0.07258
Au27 0.01057 -0.00993 0.00682
Au28 0.00008 0.00024 0.00013
Au29 -0.00143 -0.00016 0.00087
Au30 -0.00058 0.01728 0.01428
Au31 -0.00122 -0.00033 0.00078
Au32 -0.00680 -0.00342 0.02065
Au33 0.00007 0.00025 -0.00038
Au34 0.00160 0.00061 0.00455
Au35 -0.00024 -0.00004 -0.00014
Au36 -0.00690 0.00258 -0.00284
Hg1 0.00008 -0.00027 0.00000
Hg2 0.00048 0.00016 -0.00004
Hg3 -0.00295 -0.00627 -0.00305
Tl1 0.00034 -0.00007 0.00039
Tl2 0.00035 -0.00002 -0.00024

Au26 moved by -0.00409 -0.00078 -0.01441; energy -606824.875710
Na1 -0.00005 0.00028 -0.00003
Na2 -0.00028 0.00021 0.00020
Na3 -0.00010 0.00035 0.00024
Na4 -0.01085 -0.00498 -0.00219
Zn1 -0.00005 -0.00015 0.00052
Zn2 -0.00044 0.00017 -0.00008
Zn3 -0.00024 -0.00003 0.00000
Zn4 0.00009 0.00014 -0.00022
Zn5 -0.00118 -0.00053 -0.00270
Zn6 0.00008 0.00005 -0.00021
Zn7 0.00108 -0.00815 -0.00563
Zn8 0.00013 0.00012 -0.00090
Zn9 -0.00050 0.00007 -0.00037
Zn10 0.00763 0.00739 -0.02019
Zn11 -0.00002 -0.00024 -0.00023
Zn12 0.00394 -0.00081 0.00423
Ag1 0.00057 0.00047 0.00062
Ag2 -0.00006 -0.00007 -0.00047
Ag3 0.00003 -0.00018 0.00116
Au1 0.00004 -0.00015 -0.00010
Au2 0.00111 -0.00132 0.00098
Au3 0.00005 -0.00082 0.00019
Au4 -0.00013 0.00022 -0.00044
Au5 0.00034 0.00019 -0.00010
Au6 -0.00024 0.00008 -0.00002
Au7 0.00023 -0.00012 -0.00022
Au8 -0.00016 0.00172 0.00090
Au9 -0.00076 0.00014 -0.00021
Au10 0.00053 -0.00026 0.00108
Au11 0.00003 -0.00065 0.00002
Au12 0.00008 -0.00026 -0.00034
Au13 -0.01665 -0.00918 -0.00642
Au14 0.00099 -0.00105 0.00089
Au15 -0.01265 0.00795 -0.00699
Au16 0.00223 0.00258 0.00591
Au17 0.00013 0.00018 -0.00037
Au18 -0.00031 -0.00005 -0.00018
Au19 0.00089 0.00047 0.00038
Au20 -0.00006 0.00032 0.00009
Au21 -0.00019 -0.00045 0.00149
Au22 -0.00004 0.00025 0.00003
Au23 -0.00032 0.00002 0.00025
Au24 0.00024 -0.00019 0.00008
Au25 0.00014 -0.00003 -0.00029
Au26 0.01892 0.00446 0.07241
Au27 -0.01080 0.01073 -0.00738
Au28 0.00008 -0.00024 -0.00011
Au29 0.00071 -0.00024 -0.00045
Au30 0.00070 -0.01584 -0.01378
Au31 0.00080 0.00073 0.00014
Au32 0.00718 0.00387 -0.02269
Au33 -0.00005 -0.00004 -0.00001
Au34 -0.00209 -0.00046 -0.00403
Au35 -0.00007 0.00014 0.00037
Au36 0.00691 -0.00228 0.00279
Hg1 -0.00004 0.00000 0.00018
Hg2 -0.00044 -0.00010 -0.00048
Hg3 0.00292 0.00613 0.00345
Tl1 -0.00034 -0.00051 -0.00059
Tl2 0.00030 -0.00003 -0.00017

Au27 moved by 0.01500 -0.00009 0.00013; energy -606824.875732
Na1 0.00013 0.00042 0.00022
Na2 -0.00095 0.00502 -0.00121
Na3 0.00003 0.00029 0.00021
Na4 0.00047 0.00010 0.00034
Zn1 0.00007 -0.00017 -0.00010
Zn2 0.02557 -0.01012 -0.01043
Zn3 -0.00022 -0.00050 0.00012
Zn4 0.00057 -0.00005 -0.00031
Zn5 -0.00265 -0.00044 -0.00033
Zn6 0.00007 -0.00040 0.00015
Zn7 -0.00005 -0.00148 -0.00021
Zn8 -0.00008 -0.00020 -0.00024
Zn9 0.00000 -0.00005 -0.00001
Zn10 0.00042 -0.00002 0.00023
Zn11 -0.00019 0.00021 0.00154
Zn12 -0.00246 0.00241 -0.00662
Ag1 0.00015 0.00002 -0.00003
Ag2 -0.00145 0.00030 0.00000
Ag3 0.00056 0.00007 -0.00010
Au1 0.00044 0.00027 0.00042
Au2 0.00586 -0.01155 0.01187
Au3 -0.00089 0.00098 -0.00112
Au4 0.00020 -0.00040 0.00000
Au5 -0.00369 0.00014 -0.00020
Au6 0.00027 -0.00183 -0.00034
Au7 0.00013 -0.00004 -0.00017
Au8 -0.00020 0.00046 0.00025
Au9 -0.00044 0.00035 -0.00024
Au10 -0.00401 -0.00413 -0.00282
Au11 0.00001 -0.00029 -0.00034
Au12 -0.00206 0.00320 -0.00643
Au13 -0.00363 0.00623 -0.00178
Au14 -0.00050 0.00020 -0.00034
Au15 -0.00077 0.00098 -0.00089
Au16 -0.00031 -0.00019 -0.00005
Au17 0.00036 -0.00005 0.00012
Au18 0.00002 -0.00010 -0.00008
Au19 -0.00007 -0.00009 0.00003
Au20 0.00023 0.00007 -0.00009
Au21 0.00007 -0.00001 0.00032
Au22 0.00004 -0.00016 0.00023
Au23 0.00420 0.00263 -0.00235
Au24 0.00020 0.00000 0.00015
Au25 0.00001 -0.00005 -0.00001
Au26 0.00554 -0.00966 0.01059
Au27 -0.07720 -0.00183 -0.00062
Au28 0.01763 0.01296 0.01257
Au29 -0.00018 -0.00040 0.00047
Au30 0.00055 0.00050 0.00181
Au31 -0.00058 0.00007 0.00003
Au32 0.01333 -0.00832 -0.00905
Au33 0.00082 0.00011 -0.00146
Au34 -0.00017 0.00041 0.00048
Au35 0.00220 0.00162 -0.00168
Au36 0.00013 -0.00004 0.00001
Hg1 -0.00002 -0.00044 0.00031
Hg2 0.00013 -0.00025 -0.00030
Hg3 0.02242 0.01415 0.00756
Tl1 -0.00028 -0.00059 0.00027
Tl2 0.00022 -0.00028 -0.00030

Au27 moved by -0.01500 0.00009 -0.00013; energy -606824.875703
Na1 -0.00041 0.00003 -0.00011
Na2 0.00042 -0.00524 0.00179
Na3 -0.00004 0.00029 0.00032
Na4 -0.00032 0.00000 -0.00028
Zn1 -0.00033 -0.00026 -0.00003
Zn2 -0.02738 0.01089 0.01119
Zn3 0.00019 0.00028 0.00024
Zn4 -0.00023 0.00030 0.00006
Zn5 0.00271 0.00047 0.00039
Zn6 -0.00001 0.00006 -0.00006
Zn7 0.00010 0.00128 0.00019
Zn8 -0.00019 -0.00025 0.00007
Zn9 -0.00017 0.00012 -0.00052
Zn10 0.00005 0.00027 -0.00078
Zn11 0.00008 -0.00003 -0.00133
Zn12 0.00265 -0.00230 0.00668
Ag1 -0.00041 0.00024 0.00019
Ag2 0.00142 -0.00042 -0.00011
Ag3 -0.00016 0.00004 0.00041
Au1 -0.00033 0.00013 -0.00036
Au2 -0.00600 0.01163 -0.01242
Au3 0.00061 -0.00137 0.00091
Au4 0.00030 0.00030 0.00010
Au5 0.00370 0.00054 0.00012
Au6 -0.00079 0.00192 0.00025
Au7 0.00029 -0.00034 0.00028
Au8 0.00012 -0.00020 -0.00028
Au9 -0.00074 -0.00007 0.00000
Au10 0.00471 0.00364 0.00304
Au11 -0.00005 -0.00058 -0.00003
Au12 0.00205 -0.00301 0.00652
Au13 0.00432 -0.00557 0.00157
Au14 0.00028 -0.00064 0.00029
Au15 0.00084 -0.00089 0.00118
Au16 -0.00022 0.00041 0.00004
Au17 -0.00003 -0.00009 -0.00022
Au18 0.00008 0.00038 0.00000
Au19 -0.00046 -0.00012 0.00022
Au20 0.00001 0.00029 -0.00033
Au21 0.00016 -0.00034 -0.00064
Au22 0.00001 0.00010 0.00003
Au23 -0.00404 -0.00312 0.00263
Au24 0.00018 -0.00006 -0.00030
Au25 0.00009 0.00012 -0.00007
Au26 -0.00540 0.00890 -0.00981
Au27 0.07815 0.00172 0.00049
Au28 -0.01843 -0.01367 -0.01331
Au29 -0.00053 -0.00001 -0.00007
Au30 -0.00026 -0.00003 -0.00209
Au31 0.00015 0.00034 0.00087
Au32 -0.01262 0.00798 0.00791
Au33 -0.00080 0.00011 0.00111
Au34 -0.00036 -0.00028 -0.00003
Au35 -0.00250 -0.00150 0.00187
Au36 -0.00007 0.00033 -0.00017
Hg1 0.00005 0.00018 -0.00014
Hg2 -0.00010 0.00032 -0.00022
Hg3 -0.02105 -0.01347 -0.00662
Tl1 0.00028 0.00001 -0.00049
Tl2 0.00042 0.00022 -0.00011

Au27 moved by 0.00259 0.01477 -0.00006; energy -606824.875722
Na1 -0.00004 0.00043 0.00027
Na2 0.00529 0.01884 -0.00578
Na3 0.00000 0.00033 0.00022
Na4 0.00005 0.00014 -0.00001
Zn1 -0.00019 0.00003 -0.00002
Zn2 -0.00673 -0.00181 0.00173
Zn3 0.00007 -0.00031 0.00051
Zn4 -0.00045 0.00015 -0.00011
Zn5 -0.00134 0.00567 0.00834
Zn6 -0.00011 -0.00009 0.00018
Zn7 -0.00140 0.00165 0.00037
Zn8 -0.00009 -0.00010 -0.00019
Zn9 -0.00007 0.00065 -0.00084
Zn10 0.00039 0.00012 -0.00044
Zn11 -0.00007 -0.00026 0.00059
Zn12 0.00249 -0.00096 -0.01057
Ag1 0.00006 0.00022 0.00008
Ag2 -0.00041 -0.00042 -0.00038
Ag3 0.00037 0.00017 0.00017
Au1 0.00010 0.00045 -0.00009
Au2 -0.00546 0.00325 -0.00480
Au3 0.00060 -0.00074 0.00044
Au4 -0.00012 0.00001 0.00026
Au5 -0.00106 -0.00026 -0.00057
Au6 -0.00221 0.00275 0.00033
Au7 0.00014 0.00008 -0.00017
Au8 0.00026 0.00002 -0.00006
Au9 -0.00051 0.00040 -0.00011
Au10 -0.00238 0.01303 0.01600
Au11 -0.00005 -0.00016 -0.00039
Au12 0.00184 -0.00290 -0.00321
Au13 0.00607 0.03106 -0.00522
Au14 0.00023 -0.00024 0.00046
Au15 0.00090 -0.00053 0.00088
Au16 -0.00048 0.00060 0.00011
Au17 0.00022 0.00000 0.00006
Au18 0.00000 0.00030 -0.00025
Au19 -0.00023 -0.00027 -0.00034
Au20 -0.00002 0.00045 -0.00003
Au21 0.00008 0.00003 -0.00025
Au22 -0.00007 0.00023 0.00024
Au23 0.00395 0.00088 -0.00176
Au24 -0.00014 -0.00121 -0.00158
Au25 0.00042 0.00003 0.00017
Au26 -0.00875 0.00285 -0.00610
Au27 -0.01528 -0.07971 -0.00297
Au28 0.01582 0.00295 0.00869
Au29 -0.00049 -0.00024 0.00094
Au30 0.00051 -0.00042 0.00075
Au31 -0.00009 0.00002 0.00006
Au32 -0.00613 -0.00046 0.00206
Au33 -0.00018 -0.00028 0.00005
Au34 -0.00001 0.00012 0.00018
Au35 0.00106 0.00059 -0.00065
Au36 0.00015 0.00025 0.00004
Hg1 -0.00002 0.00034 -0.00002
Hg2 0.00001 0.00003 -0.00036
Hg3 0.01324 0.00302 0.00303
Tl1 0.00003 -0.00024 -0.00010
Tl2 0.00026 -0.00053 0.00020

Au27 moved by -0.00259 -0.01477 0.00006; energy -606824.875650
Na1 -0.00024 0.00002 -0.00016
Na2 -0.00548 -0.01813 0.00601
Na3 0.00000 0.00025 0.00031
Na4 0.00010 -0.00004 0.00006
Zn1 -0.00006 -0.00046 -0.00012
Zn2 0.00673 0.00167 -0.00172
Zn3 -0.00010 0.00010 -0.00013
Zn4 0.00081 0.00010 -0.00015
Zn5 0.00149 -0.00593 -0.00875
Zn6 0.00018 -0.00024 -0.00008
Zn7 0.00150 -0.00186 -0.00039
Zn8 -0.00018 -0.00035 0.00001
Zn9 -0.00010 -0.00058 0.00032
Zn10 0.00008 0.00013 -0.00012
Zn11 -0.00006 0.00043 -0.00037
Zn12 -0.00244 0.00117 0.01091
Ag1 -0.00033 0.00005 0.00008
Ag2 0.00038 0.00029 0.00026
Ag3 0.00004 -0.00005 0.00014
Au1 0.00002 -0.00005 0.00016
Au2 0.00541 -0.00359 0.00464
Au3 -0.00088 0.00037 -0.00065
Au4 0.00063 -0.00011 -0.00015
Au5 0.00107 0.00097 0.00051
Au6 0.00167 -0.00266 -0.00042
Au7 0.00027 -0.00046 0.00026
Au8 -0.00035 0.00026 0.00003
Au9 -0.00067 -0.00011 -0.00013
Au10 0.00287 -0.01284 -0.01483
Au11 0.00002 -0.00070 0.00002
Au12 -0.00177 0.00297 0.00343
Au13 -0.00590 -0.03282 0.00544
Au14 -0.00046 -0.00021 -0.00051
Au15 -0.00082 0.00063 -0.00059
Au16 -0.00005 -0.00040 -0.00011
Au17 0.00012 -0.00017 -0.00017
Au18 0.00008 0.00000 0.00018
Au19 -0.00031 0.00007 0.00062
Au20 0.00027 -0.00010 -0.00040
Au21 0.00017 -0.00036 -0.00006
Au22 0.00014 -0.00028 0.00002
Au23 -0.00376 -0.00129 0.00201
Au24 0.00052 0.00113 0.00142
Au25 -0.00031 0.00005 -0.00025
Au26 0.00889 -0.00327 0.00662
Au27 0.01594 0.08108 0.00204
Au28 -0.01626 -0.00296 -0.00901
Au29 -0.00022 -0.00018 -0.00054
Au30 -0.00022 0.00088 -0.00104
Au31 -0.00033 0.00038 0.00085
Au32 0.00609 0.00068 -0.00271
Au33 0.00022 0.00050 -0.00044
Au34 -0.00051 0.00001 0.00027
Au35 -0.00138 -0.00050 0.00088
Au36 -0.00010 0.00005 -0.00021
Hg1 0.00004 -0.00062 0.00020
Hg2 0.00002 0.00003 -0.00016
Hg3 -0.01280 -0.00308 -0.00255
Tl1 -0.00003 -0.00033 -0.00014
Tl2 0.00037 0.00050 -0.00060

Au27 moved by 0.00409 0.00078 0.01441; energy -606824.875613
Na1 -0.00005 0.00061 0.00035
Na2 -0.00169 -0.00312 -0.00036
Na3 0.00002 0.00022 0.00030
Na4 0.00046 0.00003 0.00024
Zn1 -0.00003 -0.00029 0.00024
Zn2 -0.00277 0.00034 -0.00444
Zn3 0.00016 -0.00022 0.00040
Zn4 0.00077 0.00010 -0.00020
Zn5 -0.00123 0.00821 0.00613
Zn6 0.00018 -0.00024 0.00011
Zn7 -0.00007 -0.00004 -0.00057
Zn8 -0.00029 -0.00039 0.00004
Zn9 -0.00023 0.00033 -0.00017
Zn10 0.00021 0.00005 0.00045
Zn11 0.00118 0.00058 0.00294
Zn12 -0.00829 -0.00944 0.02675
Ag1 -0.00011 0.00011 0.00018
Ag2 -0.00045 -0.00040 -0.00052
Ag3 0.00027 0.00005 0.00036
Au1 0.00042 0.00012 0.00042
Au2 0.01054 -0.01193 0.00748
Au3 -0.00115 0.00087 -0.00121
Au4 0.00012 -0.00006 0.00044
Au5 -0.00123 -0.00018 -0.00037
Au6 -0.00078 -0.00004 -0.00087
Au7 -0.00001 -0.00039 0.00032
Au8 0.00014 0.00045 0.00054
Au9 -0.00046 0.00021 0.00004
Au10 -0.00259 0.02088 0.01787
Au11 -0.00018 -0.00048 0.00011
Au12 -0.00898 -0.00620 0.02542
Au13 -0.00182 -0.00020 -0.00648
Au14 -0.00039 0.00051 -0.00042
Au15 -0.00111 0.00097 -0.00095
Au16 -0.00037 -0.00001 0.00001
Au17 0.00014 -0.00035 0.00019
Au18 0.00007 -0.00002 -0.00016
Au19 -0.00032 0.00026 -0.00021
Au20 0.00037 0.00016 -0.00026
Au21 0.00023 -0.00022 0.00017
Au22 -0.00005 0.00010 0.00009
Au23 -0.00117 -0.00073 0.00001
Au24 0.00029 -0.00182 -0.00105
Au25 -0.00013 0.00005 -0.00011
Au26 0.01132 -0.01044 0.00729
Au27 -0.02075 -0.00777 -0.08914
Au28 0.01728 0.00976 0.00672
Au29 -0.00017 0.00010 -0.00099
Au30 0.00201 0.00047 0.00502
Au31 -0.00008 -0.00010 0.00036
Au32 -0.00544 0.00160 -0.00368
Au33 -0.00126 0.00029 0.00043
Au34 0.00003 0.00026 0.00003
Au35 -0.00097 -0.00045 0.00001
Au36 0.00011 -0.00002 -0.00045
Hg1 -0.00018 -0.00049 0.00017
Hg2 -0.00008 -0.00005 -0.00011
Hg3 0.01835 0.00849 0.00198
Tl1 0.00006 -0.00025 -0.00068
Tl2 0.00014 0.00023 -0.00020

Au27 moved by -0.00409 -0.00078 -0.01441; energy -606824.875614
Na1 -0.00024 -0.00016 -0.00024
Na2 0.00122 0.00289 0.00096
Na3 -0.00003 0.00036 0.00023
Na4 -0.00031 0.00007 -0.00019
Zn1 -0.00022 -0.00014 -0.00038
Zn2 0.00286 -0.00044 0.00442
Zn3 -0.00018 0.00002 -0.00002
Zn4 -0.00042 0.00015 -0.00005
Zn5 0.00138 -0.00863 -0.00637
Zn6 -0.00012 -0.00009 -0.00002
Zn7 0.00013 -0.00015 0.00055
Zn8 0.00003 -0.00006 -0.00021
Zn9 0.00006 -0.00026 -0.00034
Zn10 0.00026 0.00019 -0.00100
Zn11 -0.00134 -0.00042 -0.00279
Zn12 0.00781 0.00892 -0.02510
Ag1 -0.00015 0.00015 -0.00002
Ag2 0.00042 0.00028 0.00041
Ag3 0.00014 0.00007 -0.00005
Au1 -0.00031 0.00029 -0.00036
Au2 -0.01101 0.01214 -0.00789
Au3 0.00088 -0.00126 0.00101
Au4 0.00038 -0.00004 -0.00034
Au5 0.00125 0.00089 0.00032
Au6 0.00026 0.00009 0.00078
Au7 0.00043 0.00003 -0.00022
Au8 -0.00022 -0.00018 -0.00057
Au9 -0.00072 0.00007 -0.00027
Au10 0.00300 -0.02015 -0.01665
Au11 0.00014 -0.00039 -0.00049
Au12 0.00971 0.00675 -0.02702
Au13 0.00244 0.00098 0.00624
Au14 0.00016 -0.00095 0.00037
Au15 0.00118 -0.00088 0.00123
Au16 -0.00016 0.00023 -0.00001
Au17 0.00019 0.00021 -0.00028
Au18 0.00001 0.00033 0.00008
Au19 -0.00021 -0.00046 0.00046
Au20 -0.00012 0.00020 -0.00017
Au21 0.00002 -0.00011 -0.00049
Au22 0.00010 -0.00014 0.00017
Au23 0.00139 0.00031 0.00021
Au24 0.00008 0.00174 0.00089
Au25 0.00023 0.00003 0.00003
Au26 -0.01088 0.00958 -0.00664
Au27 0.02136 0.00752 0.08860
Au28 -0.01798 -0.01021 -0.00698
Au29 -0.00054 -0.00052 0.00137
Au30 -0.00167 0.00001 -0.00519
Au31 -0.00033 0.00050 0.00055
Au32 0.00532 -0.00141 0.00315
Au33 0.00127 -0.00007 -0.00080
Au34 -0.00056 -0.00013 0.00040
Au35 0.00064 0.00053 0.00024
Au36 -0.00006 0.00031 0.00028
Hg1 0.00021 0.00023 0.00000
Hg2 0.00011 0.00012 -0.00041
Hg3 -0.01773 -0.00831 -0.00161
Tl1 -0.00005 -0.00032 0.00046
Tl2 0.00050 -0.00028 -0.00021

Au28 moved by 0.01500 -0.00009 0.00013; energy -606824.875621
Na1 -0.00004 0.00018 0.00006
Na2 -0.00008 0.00012 0.00034
Na3 0.00012 0.00044 0.00034
Na4 0.00027 0.00003 -0.00025
Zn1 -0.00009 -0.00031 -0.00003
Zn2 -0.00259 -0.00054 0.00003
Zn3 -0.00015 -0.00002 0.00006
Zn4 0.00001 -0.00134 -0.00036
Zn5 0.02698 -0.00987 -0.01052
Zn6 0.00030 -0.00024 0.00006
Zn7 0.00062 -0.00033 0.00001
Zn8 0.00004 -0.00044 -0.00023
Zn9 0.00006 -0.00009 0.00023
Zn10 0.00033 0.00015 -0.00016
Zn11 -0.00241 0.00274 -0.00792
Zn12 -0.00006 0.00020 0.00146
Ag1 -0.00124 0.00809 -0.00271
Ag2 0.02473 0.01241 0.00991
Ag3 0.00032 0.00010 0.00039
Au1 -0.00025 0.00073 -0.00015
Au2 -0.00338 0.00632 -0.00168
Au3 -0.00006 -0.00046 -0.00023
Au4 -0.00057 0.00094 -0.00097
Au5 -0.00059 0.00003 -0.00033
Au6 -0.00017 -0.00042 0.00008
Au7 0.00023 -0.00041 0.00009
Au8 0.00014 0.00007 0.00006
Au9 -0.00030 -0.00004 -0.00015
Au10 -0.00005 -0.00004 0.00065
Au11 0.00000 -0.00021 0.00019
Au12 0.00434 0.00279 -0.00237
Au13 0.00675 -0.01127 0.01250
Au14 0.00004 -0.00014 0.00025
Au15 0.00017 -0.00032 0.00007
Au16 -0.00102 0.00107 -0.00107
Au17 0.00104 -0.00226 -0.00030
Au18 -0.00225 0.00034 0.00005
Au19 -0.00039 0.00007 0.00021
Au20 0.00018 0.00018 -0.00037
Au21 -0.00446 -0.00456 -0.00350
Au22 0.00039 0.00054 0.00021
Au23 -0.00271 0.00185 -0.00639
Au24 0.00026 -0.00011 -0.00015
Au25 0.00504 -0.00816 0.00968
Au26 -0.00013 -0.00028 0.00018
Au27 0.01866 0.01373 0.01278
Au28 -0.09006 -0.00172 0.00158
Au29 -0.00027 0.00004 0.00221
Au30 0.00030 0.00007 0.00033
Au31 0.01989 -0.01126 -0.01082
Au32 0.00001 -0.00011 -0.00074
Au33 0.00018 0.00036 0.00004
Au34 0.00051 0.00009 -0.00084
Au35 0.00004 -0.00003 0.00014
Au36 0.00253 0.00188 -0.00177
Hg1 0.00002 -0.00018 0.00025
Hg2 0.00012 -0.00023 0.00001
Hg3 -0.00168 0.00071 -0.00030
Tl1 0.00012 -0.00043 -0.00006
Tl2 0.00024 -0.00045 -0.00005

Au28 moved by -0.01500 0.00009 -0.00013; energy -606824.875627
Na1 -0.00024 0.00026 0.00006
Na2 -0.00039 -0.00032 0.00023
Na3 -0.00012 0.00014 0.00019
Na4 -0.00012 0.00007 0.00031
Zn1 -0.00018 -0.00012 -0.00011
Zn2 0.00264 0.00050 0.00002
Zn3 0.00012 -0.00020 0.00030
Zn4 0.00037 0.00160 0.00010
Zn5 -0.02503 0.00914 0.00989
Zn6 -0.00023 -0.00009 0.00004
Zn7 -0.00055 0.00013 -0.00004
Zn8 -0.00031 -0.00001 0.00005
Zn9 -0.00023 0.00016 -0.00076
Zn10 0.00014 0.00009 -0.00041
Zn11 0.00216 -0.00256 0.00808
Zn12 0.00013 -0.00008 -0.00140
Ag1 0.00106 -0.00789 0.00290
Ag2 -0.02636 -0.01337 -0.01076
Ag3 0.00008 0.00002 -0.00008
Au1 0.00037 -0.00033 0.00021
Au2 0.00342 -0.00674 0.00166
Au3 -0.00021 0.00008 0.00003
Au4 0.00107 -0.00103 0.00107
Au5 0.00060 0.00069 0.00028
Au6 -0.00036 0.00047 -0.00017
Au7 0.00019 0.00003 0.00001
Au8 -0.00023 0.00020 -0.00010
Au9 -0.00088 0.00032 -0.00009
Au10 0.00072 -0.00033 -0.00032
Au11 -0.00003 -0.00066 -0.00057
Au12 -0.00421 -0.00256 0.00248
Au13 -0.00591 0.01132 -0.01218
Au14 -0.00026 -0.00030 -0.00030
Au15 -0.00011 0.00041 0.00021
Au16 0.00049 -0.00086 0.00106
Au17 -0.00071 0.00209 0.00020
Au18 0.00232 -0.00003 -0.00012
Au19 -0.00014 -0.00027 0.00003
Au20 0.00008 0.00018 -0.00006
Au21 0.00465 0.00438 0.00333
Au22 -0.00032 -0.00059 0.00005
Au23 0.00301 -0.00230 0.00663
Au24 0.00012 0.00004 0.00000
Au25 -0.00515 0.00861 -0.01020
Au26 0.00002 -0.00007 0.00012
Au27 -0.01740 -0.01273 -0.01227
Au28 0.09020 0.00180 -0.00178
Au29 -0.00043 -0.00046 -0.00182
Au30 0.00001 0.00040 -0.00062
Au31 -0.02156 0.01247 0.01247
Au32 -0.00010 0.00027 0.00010
Au33 -0.00015 -0.00015 -0.00043
Au34 -0.00102 0.00003 0.00125
Au35 -0.00036 0.00012 0.00009
Au36 -0.00248 -0.00161 0.00162
Hg1 0.00001 -0.00006 -0.00008
Hg2 -0.00009 0.00030 -0.00051
Hg3 0.00164 -0.00082 0.00063
Tl1 -0.00013 -0.00015 -0.00015
Tl2 0.00040 0.00040 -0.00036

Au28 moved by 0.00259 0.01477 -0.00006; energy -606824.875555
Na1 -0.00014 0.00032 0.00004
Na2 0.00008 0.00030 0.00035
Na3 0.00006 0.00050 0.00043
Na4 0.00007 -0.00001 0.00014
Zn1 -0.00023 -0.00017 0.00016
Zn2 -0.00118 0.00436 0.00705
Zn3 -0.00007 0.00011 0.00009
Zn4 -0.00108 0.00197 0.00019
Zn5 -0.00590 -0.00204 0.00138
Zn6 0.00007 -0.00004 0.00000
Zn7 -0.00045 -0.00006 0.00016
Zn8 -0.00001 -0.00027 0.00027
Zn9 0.00006 0.00013 -0.00055
Zn10 0.00036 0.00068 -0.00044
Zn11 0.00269 -0.00114 -0.01183
Zn12 -0.00004 -0.00020 0.00056
Ag1 0.00922 0.03035 -0.00979
Ag2 0.01614 0.00277 0.00565
Ag3 -0.00003 -0.00008 0.00021
Au1 0.00050 0.00016 0.00054
Au2 0.00620 0.03350 -0.00554
Au3 -0.00038 0.00018 -0.00023
Au4 0.00096 -0.00045 0.00078
Au5 -0.00022 0.00060 -0.00026
Au6 -0.00055 -0.00080 0.00030
Au7 0.00006 -0.00013 0.00009
Au8 0.00016 -0.00007 -0.00037
Au9 -0.00072 0.00050 -0.00003
Au10 0.00033 -0.00006 0.00004
Au11 -0.00026 -0.00161 -0.00164
Au12 0.00377 0.00141 -0.00174
Au13 -0.00790 0.00323 -0.00655
Au14 -0.00022 -0.00009 -0.00024
Au15 -0.00029 0.00003 0.00021
Au16 0.00055 -0.00039 0.00064
Au17 -0.00173 0.00283 0.00029
Au18 -0.00006 0.00004 -0.00026
Au19 -0.00005 -0.00024 0.00006
Au20 0.00001 0.00033 -0.00053
Au21 -0.00303 0.01470 0.02032
Au22 0.00034 0.00054 0.00026
Au23 0.00147 -0.00466 -0.00498
Au24 0.00006 0.00020 -0.00007
Au25 -0.00917 0.00316 -0.00691
Au26 0.00009 -0.00040 0.00037
Au27 0.01656 0.00309 0.00869
Au28 -0.01776 -0.09267 -0.00152
Au29 -0.00008 -0.00091 0.00093
Au30 0.00025 0.00027 0.00040
Au31 -0.00996 0.00109 0.00410
Au32 0.00027 -0.00014 -0.00077
Au33 0.00042 0.00015 -0.00024
Au34 -0.00042 -0.00046 0.00051
Au35 -0.00026 0.00017 0.00010
Au36 0.00170 0.00043 -0.00063
Hg1 -0.00016 -0.00078 0.00104
Hg2 0.00005 -0.00006 -0.00013
Hg3 -0.00050 -0.00043 -0.00039
Tl1 0.00000 -0.00036 -0.00018
Tl2 0.00036 0.00063 -0.00054

Au28 moved by -0.00259 -0.01477 0.00006; energy -606824.875627
Na1 -0.00014 0.00012 0.00007
Na2 -0.00053 -0.00050 0.00022
Na3 -0.00006 0.00008 0.00009
Na4 0.00008 0.00011 -0.00008
Zn1 -0.00004 -0.00026 -0.00030
Zn2 0.00117 -0.00420 -0.00666
Zn3 0.00005 -0.00033 0.00027
Zn4 0.00141 -0.00171 -0.00045
Zn5 0.00598 0.00217 -0.00128
Zn6 -0.00001 -0.00029 0.00009
Zn7 0.00050 -0.00013 -0.00018
Zn8 -0.00025 -0.00019 -0.00046
Zn9 -0.00022 -0.00007 0.00001
Zn10 0.00012 -0.00044 -0.00013
Zn11 -0.00278 0.00123 0.01175
Zn12 0.00012 0.00031 -0.00051
Ag1 -0.01014 -0.03226 0.01071
Ag2 -0.01670 -0.00291 -0.00598
Ag3 0.00043 0.00020 0.00010
Au1 -0.00038 0.00025 -0.00047
Au2 -0.00562 -0.03155 0.00509
Au3 0.00011 -0.00056 0.00002
Au4 -0.00046 0.00036 -0.00068
Au5 0.00025 0.00011 0.00019
Au6 0.00003 0.00090 -0.00038
Au7 0.00036 -0.00024 0.00001
Au8 -0.00025 0.00034 0.00030
Au9 -0.00047 -0.00021 -0.00021
Au10 0.00031 -0.00033 0.00028
Au11 0.00023 0.00075 0.00126
Au12 -0.00365 -0.00126 0.00188
Au13 0.00872 -0.00275 0.00654
Au14 -0.00001 -0.00035 0.00019
Au15 0.00035 0.00007 0.00007
Au16 -0.00107 0.00060 -0.00065
Au17 0.00209 -0.00300 -0.00039
Au18 0.00014 0.00025 0.00017
Au19 -0.00048 0.00003 0.00017
Au20 0.00024 0.00003 0.00012
Au21 0.00347 -0.01568 -0.02166
Au22 -0.00029 -0.00060 -0.00001
Au23 -0.00125 0.00433 0.00512
Au24 0.00032 -0.00026 -0.00008
Au25 0.00903 -0.00303 0.00662
Au26 -0.00020 0.00005 -0.00007
Au27 -0.01567 -0.00279 -0.00860
Au28 0.01792 0.09294 0.00215
Au29 -0.00062 0.00051 -0.00051
Au30 0.00006 0.00020 -0.00069
Au31 0.00945 -0.00076 -0.00316
Au32 -0.00036 0.00030 0.00014
Au33 -0.00038 0.00006 -0.00014
Au34 -0.00011 0.00059 -0.00005
Au35 -0.00005 -0.00008 0.00013
Au36 -0.00163 -0.00012 0.00045
Hg1 0.00020 0.00047 -0.00087
Hg2 -0.00002 0.00013 -0.00037
Hg3 0.00046 0.00032 0.00072
Tl1 -0.00001 -0.00021 -0.00003
Tl2 0.00029 -0.00068 0.00013

Au28 moved by 0.00409 0.00078 0.01441; energy -606824.875622
Na1 -0.00009 0.00019 0.00012
Na2 -0.00014 0.00003 0.00029
Na3 0.00008 0.00054 0.00047
Na4 -0.00014 0.00012 0.00034
Zn1 -0.00001 -0.00015 0.00004
Zn2 -0.00085 0.00686 0.00455
Zn3 -0.00021 -0.00026 0.00026
Zn4 0.00017 0.00015 -0.00069
Zn5 -0.00257 0.00028 -0.00430
Zn6 0.00016 -0.00027 0.00035
Zn7 0.00048 -0.00027 -0.00002
Zn8 0.00024 -0.00007 0.00005
Zn9 -0.00009 -0.00020 0.00051
Zn10 0.00017 0.00041 0.00003
Zn11 -0.00895 -0.00948 0.02517
Zn12 0.00123 0.00058 0.00258
Ag1 -0.00307 -0.00504 -0.00339
Ag2 0.01850 0.00808 0.00394
Ag3 0.00039 0.00004 0.00039
Au1 -0.00026 0.00089 -0.00016
Au2 -0.00230 -0.00179 -0.00600
Au3 -0.00017 -0.00017 -0.00011
Au4 -0.00092 0.00098 -0.00095
Au5 -0.00023 0.00011 -0.00017
Au6 -0.00031 -0.00014 0.00015
Au7 0.00021 -0.00015 -0.00006
Au8 -0.00020 0.00045 -0.00013
Au9 -0.00067 0.00024 -0.00018
Au10 0.00042 -0.00014 0.00044
Au11 0.00002 -0.00213 -0.00122
Au12 -0.00092 -0.00050 -0.00017
Au13 0.01253 -0.01171 0.00852
Au14 0.00011 -0.00038 0.00041
Au15 0.00003 0.00011 0.00049
Au16 -0.00123 0.00114 -0.00112
Au17 -0.00001 -0.00019 -0.00098
Au18 -0.00021 0.00001 -0.00044
Au19 -0.00013 0.00014 0.00055
Au20 -0.00009 -0.00014 0.00006
Au21 -0.00210 0.02236 0.01891
Au22 0.00015 0.00024 0.00029
Au23 -0.00802 -0.00548 0.02786
Au24 0.00004 -0.00015 0.00030
Au25 0.01105 -0.00928 0.00683
Au26 0.00002 -0.00018 0.00026
Au27 0.01860 0.01046 0.00674
Au28 -0.02239 -0.00772 -0.08848
Au29 0.00172 0.00013 0.00520
Au30 0.00049 0.00046 -0.00143
Au31 -0.00743 0.00229 -0.00311
Au32 0.00018 -0.00030 -0.00046
Au33 0.00033 0.00045 -0.00015
Au34 -0.00142 0.00000 0.00079
Au35 -0.00003 -0.00002 -0.00038
Au36 -0.00122 -0.00034 -0.00022
Hg1 -0.00009 0.00033 0.00001
Hg2 -0.00020 0.00036 -0.00162
Hg3 -0.00084 -0.00043 -0.00065
Tl1 0.00005 -0.00054 -0.00012
Tl2 0.00014 -0.00080 -0.00017

Au28 moved by -0.00409 -0.00078 -0.01441; energy -606824.875601
Na1 -0.00020 0.00026 -0.00001
Na2 -0.00032 -0.00023 0.00028
Na3 -0.00008 0.00003 0.00005
Na4 0.00028 -0.00001 -0.00028
Zn1 -0.00025 -0.00028 -0.00017
Zn2 0.00083 -0.00659 -0.00432
Zn3 0.00018 0.00004 0.00009
Zn4 0.00021 0.00009 0.00043
Zn5 0.00258 -0.00020 0.00443
Zn6 -0.00010 -0.00007 -0.00025
Zn7 -0.00041 0.00007 0.00000
Zn8 -0.00051 -0.00039 -0.00024
Zn9 -0.00007 0.00027 -0.00105
Zn10 0.00030 -0.00017 -0.00062
Zn11 0.00943 0.01030 -0.02653
Zn12 -0.00111 -0.00046 -0.00248
Ag1 0.00279 0.00535 0.00346
Ag2 -0.01926 -0.00853 -0.00413
Ag3 0.00002 0.00008 -0.00007
Au1 0.00038 -0.00049 0.00022
Au2 0.00241 0.00124 0.00601
Au3 -0.00010 -0.00021 -0.00010
Au4 0.00143 -0.00107 0.00106
Au5 0.00026 0.00059 0.00011
Au6 -0.00021 0.00019 -0.00024
Au7 0.00021 -0.00022 0.00017
Au8 0.00011 -0.00018 0.00008
Au9 -0.00051 0.00003 -0.00006
Au10 0.00022 -0.00024 -0.00011
Au11 -0.00004 0.00127 0.00085
Au12 0.00100 0.00066 0.00034
Au13 -0.01137 0.01166 -0.00836
Au14 -0.00034 -0.00006 -0.00046
Au15 0.00004 0.00000 -0.00020
Au16 0.00070 -0.00092 0.00111
Au17 0.00033 0.00006 0.00088
Au18 0.00029 0.00028 0.00035
Au19 -0.00041 -0.00033 -0.00031
Au20 0.00034 0.00048 -0.00049
Au21 0.00257 -0.02392 -0.02017
Au22 -0.00009 -0.00029 -0.00003
Au23 0.00767 0.00468 -0.02586
Au24 0.00034 0.00010 -0.00044
Au25 -0.01150 0.00988 -0.00729
Au26 -0.00012 -0.00017 0.00004
Au27 -0.01747 -0.00973 -0.00672
Au28 0.02222 0.00838 0.08914
Au29 -0.00247 -0.00057 -0.00490
Au30 -0.00019 0.00001 0.00116
Au31 0.00706 -0.00192 0.00388
Au32 -0.00028 0.00047 -0.00017
Au33 -0.00029 -0.00022 -0.00022
Au34 0.00091 0.00012 -0.00036
Au35 -0.00028 0.00011 0.00061
Au36 0.00128 0.00063 0.00004
Hg1 0.00012 -0.00059 0.00016
Hg2 0.00023 -0.00030 0.00109
Hg3 0.00078 0.00031 0.00097
Tl1 -0.00006 -0.00004 -0.00009
Tl2 0.00050 0.00075 -0.00025

Au29 moved by 0.01500 -0.00009 0.00013; energy -606824.875859
Na1 -0.00006 0.00017 0.00008
Na2 -0.00017 -0.00012 0.00028
Na3 -0.00025 0.00420 -0.00098
Na4 0.00047 0.00005 0.00023
Zn1 0.00021 -0.00013 -0.00011
Zn2 0.00014 -0.00013 0.00028
Zn3 0.00004 -0.00045 0.00039
Zn4 0.00013 0.00027 0.00001
Zn5 0.00033 0.00015 0.00017
Zn6 0.00003 -0.00014 0.00006
Zn7 0.00001 -0.00020 -0.00002
Zn8 0.00037 -0.00044 -0.00035
Zn9 -0.00315 0.00200 -0.00095
Zn10 0.01730 -0.01239 -0.00969
Zn11 0.01266 0.00812 0.00950
Zn12 -0.00316 0.00080 -0.00292
Ag1 -0.00015 0.00018 0.00016
Ag2 -0.00030 0.00155 -0.00167
Ag3 0.00758 -0.00288 -0.00420
Au1 0.00015 0.00003 -0.00008
Au2 0.00033 -0.00019 0.00007
Au3 -0.00004 -0.00022 -0.00016
Au4 0.00075 -0.00221 -0.00014
Au5 -0.00053 0.00149 -0.00104
Au6 -0.00021 0.00001 -0.00002
Au7 0.00020 -0.00021 -0.00002
Au8 0.00017 0.00075 0.00031
Au9 -0.00092 0.00065 -0.00063
Au10 -0.00004 0.00024 -0.00013
Au11 0.00041 -0.00211 -0.00054
Au12 -0.00142 -0.00020 -0.00006
Au13 0.00058 0.00053 0.00007
Au14 -0.00004 -0.00020 -0.00040
Au15 -0.00348 -0.00042 0.00006
Au16 -0.00087 0.00004 -0.00012
Au17 -0.00057 0.00122 -0.00138
Au18 0.00153 0.00108 -0.00080
Au19 -0.00387 -0.00060 0.00040
Au20 -0.00019 0.00015 0.00001
Au21 0.00709 -0.01143 0.01200
Au22 -0.00001 -0.00003 0.00012
Au23 0.00091 0.00015 0.00220
Au24 0.00038 -0.00037 -0.00008
Au25 -0.00452 -0.00211 -0.00140
Au26 0.00043 -0.00018 -0.00110
Au27 0.00032 -0.00002 0.00002
Au28 0.00015 0.00029 0.00220
Au29 -0.06051 0.00741 -0.00438
Au30 0.01026 0.00692 -0.00715
Au31 -0.00016 0.00034 0.00034
Au32 0.00032 -0.00005 -0.00089
Au33 0.00498 -0.00810 0.00812
Au34 0.00249 0.00014 0.00062
Au35 -0.00022 -0.00043 -0.00014
Au36 0.00030 0.00004 0.00036
Hg1 0.00008 -0.00035 0.00030
Hg2 0.01378 0.00855 0.00338
Hg3 -0.00020 -0.00044 0.00075
Tl1 -0.00003 -0.00049 -0.00060
Tl2 0.00024 -0.00023 -0.00030

Au29 moved by -0.01500 0.00009 -0.00013; energy -606824.875845
Na1 -0.00023 0.00027 0.00003
Na2 -0.00029 -0.00008 0.00029
Na3 0.00029 -0.00363 0.00151
Na4 -0.00033 0.00006 -0.00018
Zn1 -0.00047 -0.00030 -0.00003
Zn2 -0.00010 0.00006 -0.00027
Zn3 -0.00007 0.00023 -0.00002
Zn4 0.00024 -0.00001 -0.00026
Zn5 -0.00023 -0.00010 -0.00008
Zn6 0.00004 -0.00019 0.00003
Zn7 0.00005 0.00000 0.00001
Zn8 -0.00061 -0.00002 0.00016
Zn9 0.00295 -0.00196 0.00043
Zn10 -0.01586 0.01182 0.00854
Zn11 -0.01206 -0.00743 -0.00868
Zn12 0.00321 -0.00068 0.00300
Ag1 -0.00011 0.00009 0.00001
Ag2 0.00030 -0.00168 0.00159
Ag3 -0.00772 0.00325 0.00484
Au1 -0.00003 0.00037 0.00015
Au2 -0.00018 -0.00022 -0.00008
Au3 -0.00023 -0.00015 -0.00005
Au4 -0.00024 0.00212 0.00024
Au5 0.00056 -0.00077 0.00096
Au6 -0.00030 0.00005 -0.00007
Au7 0.00023 -0.00016 0.00012
Au8 -0.00025 -0.00045 -0.00033
Au9 -0.00027 -0.00037 0.00039
Au10 0.00069 -0.00062 0.00045
Au11 -0.00046 0.00125 0.00017
Au12 0.00152 0.00036 0.00019
Au13 -0.00001 0.00001 -0.00029
Au14 -0.00020 -0.00025 0.00035
Au15 0.00357 0.00054 0.00022
Au16 0.00035 0.00018 0.00012
Au17 0.00091 -0.00137 0.00128
Au18 -0.00147 -0.00080 0.00074
Au19 0.00337 0.00041 -0.00019
Au20 0.00044 0.00020 -0.00043
Au21 -0.00654 0.01062 -0.01179
Au22 0.00007 -0.00002 0.00014
Au23 -0.00071 -0.00059 -0.00197
Au24 0.00001 0.00031 -0.00008
Au25 0.00470 0.00212 0.00121
Au26 -0.00053 -0.00018 0.00138
Au27 -0.00003 0.00030 -0.00026
Au28 0.00000 -0.00028 -0.00218
Au29 0.05884 -0.00734 0.00510
Au30 -0.00955 -0.00617 0.00654
Au31 -0.00025 0.00007 0.00057
Au32 -0.00042 0.00022 0.00027
Au33 -0.00516 0.00869 -0.00892
Au34 -0.00291 -0.00002 -0.00016
Au35 -0.00009 0.00052 0.00038
Au36 -0.00024 0.00025 -0.00053
Hg1 -0.00005 0.00009 -0.00012
Hg2 -0.01470 -0.00902 -0.00426
Hg3 0.00015 0.00033 -0.00041
Tl1 0.00002 -0.00009 0.00038
Tl2 0.00040 0.00017 -0.00013

Au29 moved by 0.00259 0.01477 -0.00006; energy -606824.875792
Na1 -0.00006 0.00024 0.00007
Na2 -0.00021 -0.00017 0.00015
Na3 0.00427 0.01275 -0.00415
Na4 -0.00002 0.00016 0.00003
Zn1 -0.00008 -0.00012 0.00014
Zn2 0.00018 0.00009 -0.00004
Zn3 0.00010 0.00018 0.00016
Zn4 0.00017 -0.00031 -0.00058
Zn5 0.00006 0.00023 -0.00009
Zn6 -0.00007 -0.00023 0.00023
Zn7 -0.00007 -0.00016 -0.00002
Zn8 -0.00055 -0.00015 -0.00020
Zn9 0.00210 0.01612 -0.00410
Zn10 -0.00921 0.00217 0.00364
Zn11 0.01043 0.00168 0.00651
Zn12 0.00010 -0.00347 -0.00200
Ag1 -0.00020 0.00018 -0.00027
Ag2 0.00090 -0.00058 -0.00027
Ag3 -0.00213 -0.00096 0.00032
Au1 -0.00005 0.00049 0.00014
Au2 0.00032 -0.00011 -0.00016
Au3 0.00001 0.00010 -0.00045
Au4 -0.00195 0.00304 0.00033
Au5 0.00116 0.00003 0.00069
Au6 -0.00028 0.00037 -0.00003
Au7 0.00023 0.00016 0.00006
Au8 0.00071 0.00088 0.00008
Au9 -0.00005 0.00002 0.00055
Au10 0.00061 0.00115 -0.00149
Au11 -0.00122 0.00290 0.00019
Au12 -0.00056 -0.00028 -0.00008
Au13 0.00050 0.00057 -0.00045
Au14 -0.00005 -0.00003 -0.00006
Au15 -0.00070 -0.00062 -0.00047
Au16 -0.00052 0.00033 -0.00013
Au17 0.00125 -0.00054 0.00078
Au18 0.00082 0.00053 -0.00012
Au19 0.00005 0.00995 0.00794
Au20 0.00014 0.00004 -0.00016
Au21 -0.00478 0.00325 -0.00560
Au22 -0.00008 0.00023 -0.00002
Au23 0.00066 -0.00044 0.00097
Au24 -0.00003 -0.00151 0.00019
Au25 -0.00578 0.01937 0.02589
Au26 0.00017 -0.00046 -0.00005
Au27 -0.00002 0.00012 0.00028
Au28 0.00032 -0.00071 0.00069
Au29 -0.00375 -0.07292 -0.01846
Au30 0.00811 0.00189 -0.00488
Au31 -0.00007 0.00017 0.00015
Au32 0.00001 0.00010 -0.00034
Au33 -0.00840 0.00319 -0.00679
Au34 0.00013 -0.00027 0.00008
Au35 -0.00037 -0.00016 0.00002
Au36 -0.00003 0.00035 0.00033
Hg1 0.00011 0.00040 0.00005
Hg2 0.00859 0.00152 0.00110
Hg3 -0.00029 -0.00009 0.00067
Tl1 -0.00081 -0.00025 -0.00003
Tl2 0.00017 -0.00037 -0.00090

Au29 moved by -0.00259 -0.01477 0.00006; energy -606824.875734
Na1 -0.00023 0.00021 0.00004
Na2 -0.00025 -0.00004 0.00043
Na3 -0.00451 -0.01285 0.00494
Na4 0.00017 -0.00006 0.00003
Zn1 -0.00018 -0.00031 -0.00028
Zn2 -0.00015 -0.00016 0.00005
Zn3 -0.00013 -0.00038 0.00020
Zn4 0.00019 0.00057 0.00034
Zn5 0.00001 -0.00018 0.00017
Zn6 0.00014 -0.00011 -0.00014
Zn7 0.00012 -0.00004 0.00000
Zn8 0.00030 -0.00030 0.00002
Zn9 -0.00209 -0.01475 0.00330
Zn10 0.00993 -0.00191 -0.00430
Zn11 -0.01014 -0.00146 -0.00602
Zn12 -0.00002 0.00356 0.00207
Ag1 -0.00007 0.00008 0.00043
Ag2 -0.00093 0.00049 0.00019
Ag3 0.00257 0.00105 -0.00002
Au1 0.00016 -0.00009 -0.00008
Au2 -0.00015 -0.00029 0.00016
Au3 -0.00027 -0.00047 0.00023
Au4 0.00241 -0.00310 -0.00022
Au5 -0.00113 0.00068 -0.00076
Au6 -0.00024 -0.00030 -0.00006
Au7 0.00019 -0.00053 0.00004
Au8 -0.00077 -0.00056 -0.00010
Au9 -0.00113 0.00026 -0.00079
Au10 0.00004 -0.00150 0.00177
Au11 0.00120 -0.00380 -0.00055
Au12 0.00066 0.00045 0.00022
Au13 0.00007 -0.00004 0.00024
Au14 -0.00019 -0.00042 0.00001
Au15 0.00077 0.00072 0.00075
Au16 0.00002 -0.00012 0.00013
Au17 -0.00091 0.00038 -0.00087
Au18 -0.00074 -0.00024 0.00004
Au19 -0.00059 -0.01080 -0.00839
Au20 0.00010 0.00032 -0.00026
Au21 0.00523 -0.00365 0.00545
Au22 0.00014 -0.00029 0.00028
Au23 -0.00047 0.00002 -0.00073
Au24 0.00040 0.00140 -0.00033
Au25 0.00562 -0.01850 -0.02469
Au26 -0.00028 0.00010 0.00036
Au27 0.00031 0.00016 -0.00053
Au28 -0.00017 0.00070 -0.00068
Au29 0.00282 0.07165 0.01839
Au30 -0.00757 -0.00140 0.00445
Au31 -0.00034 0.00024 0.00075
Au32 -0.00011 0.00008 -0.00028
Au33 0.00814 -0.00291 0.00615
Au34 -0.00066 0.00040 0.00037
Au35 0.00005 0.00024 0.00021
Au36 0.00008 -0.00006 -0.00048
Hg1 -0.00008 -0.00066 0.00014
Hg2 -0.00890 -0.00147 -0.00170
Hg3 0.00024 -0.00001 -0.00034
Tl1 0.00081 -0.00033 -0.00019
Tl2 0.00048 0.00032 0.00049

Au29 moved by 0.00409 0.00078 0.01441; energy -606824.875748
Na1 -0.00006 0.00020 0.00008
Na2 -0.00017 -0.00024 0.00028
Na3 -0.00118 -0.00202 0.00000
Na4 0.00038 -0.00005 0.00010
Zn1 -0.00001 -0.00005 0.00005
Zn2 -0.00011 -0.00006 0.00042
Zn3 -0.00019 -0.00031 0.00035
Zn4 0.00008 -0.00048 -0.00046
Zn5 0.00023 0.00001 0.00020
Zn6 0.00016 -0.00012 0.00009
Zn7 0.00032 -0.00006 -0.00010
Zn8 0.00032 -0.00030 -0.00030
Zn9 -0.00123 -0.00050 -0.00361
Zn10 -0.00517 0.00250 -0.00284
Zn11 0.01348 0.00685 0.00494
Zn12 -0.00370 -0.00204 0.02001
Ag1 -0.00018 0.00015 0.00045
Ag2 -0.00375 -0.00347 0.00672
Ag3 -0.00207 -0.00019 -0.00175
Au1 0.00015 0.00032 0.00011
Au2 0.00059 -0.00047 0.00017
Au3 -0.00010 -0.00015 0.00002
Au4 0.00008 -0.00026 -0.00088
Au5 -0.00136 0.00171 -0.00085
Au6 -0.00021 0.00011 0.00030
Au7 0.00031 -0.00026 -0.00019
Au8 -0.00009 0.00034 0.00002
Au9 -0.00125 0.00135 -0.00050
Au10 -0.00015 -0.00133 0.00106
Au11 -0.00013 -0.00067 -0.00074
Au12 -0.00039 -0.00027 -0.00053
Au13 0.00041 0.00028 -0.00008
Au14 -0.00004 -0.00023 0.00020
Au15 -0.00090 -0.00056 -0.00021
Au16 -0.00048 -0.00027 -0.00011
Au17 -0.00126 0.00107 -0.00099
Au18 -0.00015 0.00017 -0.00009
Au19 0.00086 0.01325 0.00811
Au20 0.00006 -0.00010 0.00008
Au21 0.00962 -0.01176 0.00853
Au22 -0.00009 -0.00008 0.00046
Au23 0.00192 0.00062 0.00386
Au24 0.00001 0.00025 0.00007
Au25 -0.00508 0.02389 0.02174
Au26 -0.00081 0.00019 0.00070
Au27 0.00045 0.00076 -0.00134
Au28 0.00202 0.00042 0.00514
Au29 -0.02032 -0.02007 -0.07573
Au30 -0.00323 -0.00161 -0.00069
Au31 -0.00002 0.00014 0.00077
Au32 -0.00043 0.00003 0.00003
Au33 0.01026 -0.01013 0.00759
Au34 0.00059 -0.00024 0.00012
Au35 -0.00030 -0.00018 -0.00020
Au36 0.00032 0.00029 -0.00053
Hg1 -0.00017 -0.00041 0.00015
Hg2 0.01143 0.00503 0.00026
Hg3 0.00008 0.00017 0.00023
Tl1 0.00056 -0.00030 -0.00039
Tl2 0.00010 -0.00082 -0.00029

Au29 moved by -0.00409 -0.00078 -0.01441; energy -606824.875660
Na1 -0.00022 0.00024 0.00003
Na2 -0.00030 0.00003 0.00029
Na3 0.00118 0.00262 0.00050
Na4 -0.00023 0.00016 -0.00005
Zn1 -0.00025 -0.00037 -0.00019
Zn2 0.00015 -0.00001 -0.00042
Zn3 0.00016 0.00010 0.00001
Zn4 0.00028 0.00075 0.00021
Zn5 -0.00013 0.00004 -0.00011
Zn6 -0.00010 -0.00021 0.00001
Zn7 -0.00026 -0.00013 0.00009
Zn8 -0.00058 -0.00015 0.00013
Zn9 0.00106 0.00050 0.00310
Zn10 0.00565 -0.00223 0.00236
Zn11 -0.01290 -0.00630 -0.00447
Zn12 0.00412 0.00233 -0.02153
Ag1 -0.00008 0.00011 -0.00029
Ag2 0.00349 0.00319 -0.00630
Ag3 0.00248 0.00032 0.00204
Au1 -0.00004 0.00009 -0.00004
Au2 -0.00043 0.00007 -0.00019
Au3 -0.00017 -0.00023 -0.00023
Au4 0.00044 0.00015 0.00099
Au5 0.00140 -0.00100 0.00079
Au6 -0.00030 -0.00004 -0.00039
Au7 0.00012 -0.00012 0.00029
Au8 0.00002 -0.00006 -0.00005
Au9 0.00006 -0.00107 0.00026
Au10 0.00079 0.00098 -0.00075
Au11 0.00010 -0.00019 0.00037
Au12 0.00048 0.00044 0.00067
Au13 0.00016 0.00026 -0.00015
Au14 -0.00019 -0.00021 -0.00026
Au15 0.00098 0.00066 0.00048
Au16 -0.00004 0.00048 0.00010
Au17 0.00160 -0.00122 0.00090
Au18 0.00023 0.00013 0.00000
Au19 -0.00141 -0.01419 -0.00830
Au20 0.00017 0.00046 -0.00050
Au21 -0.00878 0.01082 -0.00841
Au22 0.00015 0.00002 -0.00019
Au23 -0.00177 -0.00107 -0.00371
Au24 0.00037 -0.00032 -0.00023
Au25 0.00490 -0.02250 -0.02079
Au26 0.00072 -0.00054 -0.00041
Au27 -0.00017 -0.00049 0.00112
Au28 -0.00184 -0.00042 -0.00505
Au29 0.01946 0.01892 0.07619
Au30 0.00349 0.00204 0.00048
Au31 -0.00040 0.00025 0.00016
Au32 0.00032 0.00014 -0.00065
Au33 -0.01082 0.01093 -0.00838
Au34 -0.00110 0.00037 0.00032
Au35 -0.00001 0.00027 0.00043
Au36 -0.00026 0.00000 0.00036
Hg1 0.00020 0.00014 0.00003
Hg2 -0.01178 -0.00512 -0.00078
Hg3 -0.00013 -0.00028 0.00010
Tl1 -0.00057 -0.00028 0.00017
Tl2 0.00054 0.00077 -0.00013

Au30 moved by 0.01500 -0.00009 0.00013; energy -606824.875846
Na1 -0.00040 0.00314 -0.00088
Na2 -0.00022 -0.00014 0.00027
Na3 0.00010 0.00024 0.00029
Na4 0.00560 -0.00179 -0.00275
Zn1 -0.00014 -0.00003 -0.00009
Zn2 0.00020 0.00002 0.00012
Zn3 0.00059 -0.00012 -0.00006
Zn4 0.00024 0.00011 -0.00008
Zn5 0.00011 -0.00005 0.00025
Zn6 0.00027 -0.00023 -0.00006
Zn7 0.00010 -0.00005 0.00023
Zn8 -0.00006 -0.00058 0.00008
Zn9 0.01695 -0.01426 -0.00996
Zn10 -0.00359 0.00316 -0.00120
Zn11 -0.00343 0.00097 -0.00319
Zn12 0.01520 0.00962 0.01152
Ag1 0.00002 0.00009 -0.00007
Ag2 -0.00012 -0.00027 0.00057
Ag3 -0.00055 0.00062 -0.00002
Au1 -0.00015 -0.00037 -0.00020
Au2 0.00028 0.00016 0.00034
Au3 -0.00066 0.00010 -0.00009
Au4 -0.00220 -0.00012 0.00014
Au5 0.00117 0.00060 -0.00010
Au6 -0.00093 0.00131 -0.00127
Au7 -0.00042 -0.00031 0.00016
Au8 -0.00337 -0.00056 -0.00007
Au9 -0.00045 0.00000 -0.00009
Au10 0.00578 -0.00988 0.01064
Au11 0.00016 -0.00075 -0.00013
Au12 0.00073 0.00058 0.00146
Au13 0.00068 0.00032 -0.00008
Au14 -0.00025 -0.00040 -0.00016
Au15 0.00052 -0.00209 -0.00033
Au16 -0.00016 0.00006 -0.00009
Au17 0.00024 -0.00010 -0.00007
Au18 -0.00060 0.00126 -0.00110
Au19 0.00022 0.00075 0.00050
Au20 0.00023 0.00025 -0.00048
Au21 0.00006 0.00023 -0.00053
Au22 -0.00037 0.00056 -0.00036
Au23 -0.00101 -0.00098 -0.00039
Au24 0.00060 -0.00125 -0.00046
Au25 0.00070 -0.00018 -0.00154
Au26 -0.00256 -0.00124 0.00032
Au27 0.00055 0.00046 0.00171
Au28 0.00022 0.00008 0.00031
Au29 0.00934 0.00581 -0.00628
Au30 -0.05882 0.00553 -0.00510
Au31 -0.00001 0.00019 0.00006
Au32 0.00019 0.00030 -0.00040
Au33 0.00269 0.00013 0.00026
Au34 0.00472 -0.00659 0.00579
Au35 0.00036 -0.00010 0.00127
Au36 -0.00016 -0.00019 -0.00021
Hg1 -0.00017 -0.00038 -0.00009
Hg2 -0.00023 -0.00005 -0.00068
Hg3 -0.00051 0.00084 0.00005
Tl1 0.01248 0.00582 0.00232
Tl2 0.00020 -0.00022 0.00007

Au30 moved by -0.01500 0.00009 -0.00013; energy -606824.875857
Na1 0.00008 -0.00268 0.00099
Na2 -0.00024 -0.00006 0.00030
Na3 -0.00011 0.00034 0.00023
Na4 -0.00518 0.00179 0.00266
Zn1 -0.00012 -0.00039 -0.00005
Zn2 -0.00018 -0.00010 -0.00011
Zn3 -0.00063 -0.00009 0.00043
Zn4 0.00012 0.00013 -0.00018
Zn5 -0.00003 0.00009 -0.00017
Zn6 -0.00021 -0.00011 0.00016
Zn7 -0.00004 -0.00016 -0.00026
Zn8 -0.00020 0.00013 -0.00026
Zn9 -0.01813 0.01527 0.01007
Zn10 0.00410 -0.00284 0.00062
Zn11 0.00334 -0.00080 0.00337
Zn12 -0.01600 -0.01012 -0.01222
Ag1 -0.00029 0.00018 0.00024
Ag2 0.00010 0.00015 -0.00069
Ag3 0.00096 -0.00049 0.00033
Au1 0.00026 0.00077 0.00026
Au2 -0.00013 -0.00057 -0.00034
Au3 0.00037 -0.00050 -0.00013
Au4 0.00266 0.00000 -0.00004
Au5 -0.00112 0.00013 0.00003
Au6 0.00042 -0.00125 0.00119
Au7 0.00084 -0.00006 -0.00007
Au8 0.00325 0.00083 0.00008
Au9 -0.00073 0.00027 -0.00015
Au10 -0.00539 0.00992 -0.01077
Au11 -0.00020 -0.00012 -0.00023
Au12 -0.00063 -0.00041 -0.00130
Au13 -0.00011 0.00022 -0.00012
Au14 0.00002 -0.00004 0.00011
Au15 -0.00047 0.00219 0.00062
Au16 -0.00038 0.00016 0.00009
Au17 0.00009 -0.00005 -0.00002
Au18 0.00068 -0.00097 0.00103
Au19 -0.00076 -0.00099 -0.00027
Au20 0.00001 0.00010 0.00006
Au21 0.00019 -0.00056 0.00022
Au22 0.00044 -0.00062 0.00063
Au23 0.00122 0.00056 0.00064
Au24 -0.00021 0.00118 0.00031
Au25 -0.00060 0.00027 0.00149
Au26 0.00240 0.00093 0.00006
Au27 -0.00026 -0.00018 -0.00195
Au28 -0.00007 -0.00007 -0.00028
Au29 -0.01046 -0.00649 0.00699
Au30 0.06072 -0.00553 0.00456
Au31 -0.00040 0.00020 0.00084
Au32 -0.00030 -0.00014 -0.00023
Au33 -0.00278 0.00008 -0.00065
Au34 -0.00505 0.00638 -0.00500
Au35 -0.00068 0.00019 -0.00103
Au36 0.00021 0.00049 0.00003
Hg1 0.00019 0.00013 0.00028
Hg2 0.00027 0.00012 0.00017
Hg3 0.00045 -0.00096 0.00028
Tl1 -0.01176 -0.00601 -0.00229
Tl2 0.00045 0.00016 -0.00049

Au30 moved by 0.00259 0.01477 -0.00006; energy -606824.875759
Na1 0.00319 0.01008 -0.00333
Na2 -0.00036 -0.00002 0.00007
Na3 0.00011 0.00034 0.00023
Na4 -0.00084 -0.00040 0.00042
Zn1 -0.00017 -0.00031 0.00008
Zn2 0.00014 0.00019 -0.00006
Zn3 -0.00036 0.00013 0.00003
Zn4 0.00017 0.00010 0.00001
Zn5 0.00012 0.00026 -0.00010
Zn6 0.00004 -0.00001 0.00014
Zn7 0.00000 -0.00056 -0.00037
Zn8 -0.00011 0.00007 -0.00030
Zn9 -0.01260 0.00442 0.00484
Zn10 0.00317 0.02489 -0.00550
Zn11 0.00020 -0.00377 -0.00249
Zn12 0.01270 0.00260 0.00830
Ag1 -0.00005 -0.00004 -0.00048
Ag2 -0.00022 -0.00003 0.00038
Ag3 -0.00043 -0.00002 0.00002
Au1 0.00008 -0.00008 0.00010
Au2 0.00026 -0.00002 -0.00013
Au3 -0.00056 0.00017 -0.00014
Au4 0.00033 -0.00041 -0.00036
Au5 0.00071 0.00067 0.00010
Au6 0.00092 -0.00036 0.00082
Au7 0.00017 -0.00043 0.00005
Au8 0.00045 0.00672 0.00472
Au9 -0.00062 0.00007 -0.00004
Au10 -0.00429 0.00302 -0.00496
Au11 -0.00021 -0.00200 0.00027
Au12 0.00040 -0.00011 0.00047
Au13 0.00039 0.00030 -0.00033
Au14 -0.00024 0.00009 0.00001
Au15 -0.00225 0.00290 0.00059
Au16 -0.00018 0.00026 -0.00039
Au17 0.00028 0.00036 -0.00005
Au18 0.00119 -0.00021 0.00063
Au19 0.00089 0.00113 0.00030
Au20 -0.00013 0.00059 -0.00022
Au21 0.00037 0.00131 -0.00178
Au22 0.00042 -0.00020 0.00068
Au23 -0.00081 -0.00063 -0.00004
Au24 -0.00087 0.00299 0.00027
Au25 0.00003 -0.00023 -0.00031
Au26 -0.00551 0.01074 0.01748
Au27 0.00046 -0.00050 0.00038
Au28 -0.00006 0.00008 0.00035
Au29 0.00775 0.00136 -0.00462
Au30 -0.00469 -0.06739 -0.01190
Au31 -0.00004 0.00037 0.00041
Au32 0.00014 0.00015 -0.00033
Au33 0.00027 -0.00033 -0.00032
Au34 -0.00786 0.00200 -0.00458
Au35 -0.00027 0.00027 0.00117
Au36 -0.00029 0.00011 -0.00031
Hg1 -0.00011 -0.00086 -0.00091
Hg2 -0.00058 0.00016 -0.00026
Hg3 0.00110 -0.00115 0.00019
Tl1 0.00795 0.00080 0.00147
Tl2 0.00033 0.00035 -0.00031

Au30 moved by -0.00259 -0.01477 0.00006; energy -606824.875818
Na1 -0.00329 -0.00911 0.00325
Na2 -0.00010 -0.00019 0.00051
Na3 -0.00011 0.00024 0.00030
Na4 0.00098 0.00051 -0.00036
Zn1 -0.00010 -0.00012 -0.00022
Zn2 -0.00010 -0.00026 0.00008
Zn3 0.00032 -0.00035 0.00033
Zn4 0.00020 0.00015 -0.00027
Zn5 -0.00004 -0.00021 0.00019
Zn6 0.00003 -0.00032 -0.00005
Zn7 0.00005 0.00036 0.00034
Zn8 -0.00016 -0.00053 0.00012
Zn9 0.01209 -0.00435 -0.00524
Zn10 -0.00293 -0.02670 0.00533
Zn11 -0.00032 0.00398 0.00264
Zn12 -0.01309 -0.00253 -0.00859
Ag1 -0.00022 0.00030 0.00063
Ag2 0.00020 -0.00009 -0.00049
Ag3 0.00085 0.00013 0.00029
Au1 0.00005 0.00050 -0.00004
Au2 -0.00011 -0.00038 0.00012
Au3 0.00027 -0.00055 -0.00007
Au4 0.00016 0.00030 0.00047
Au5 -0.00067 0.00005 -0.00017
Au6 -0.00144 0.00043 -0.00092
Au7 0.00026 0.00005 0.00005
Au8 -0.00052 -0.00598 -0.00430
Au9 -0.00055 0.00021 -0.00022
Au10 0.00474 -0.00332 0.00512
Au11 0.00018 0.00119 -0.00064
Au12 -0.00030 0.00027 -0.00032
Au13 0.00016 0.00023 0.00012
Au14 0.00001 -0.00053 -0.00006
Au15 0.00235 -0.00282 -0.00031
Au16 -0.00036 -0.00006 0.00040
Au17 0.00005 -0.00050 -0.00005
Au18 -0.00111 0.00050 -0.00070
Au19 -0.00146 -0.00138 -0.00008
Au20 0.00036 -0.00024 -0.00020
Au21 -0.00012 -0.00166 0.00151
Au22 -0.00035 0.00014 -0.00042
Au23 0.00102 0.00019 0.00029
Au24 0.00124 -0.00302 -0.00042
Au25 0.00009 0.00031 0.00023
Au26 0.00560 -0.01158 -0.01807
Au27 -0.00017 0.00079 -0.00060
Au28 0.00021 -0.00007 -0.00032
Au29 -0.00871 -0.00179 0.00517
Au30 0.00561 0.06942 0.01187
Au31 -0.00038 0.00002 0.00050
Au32 -0.00024 0.00001 -0.00029
Au33 -0.00024 0.00054 -0.00006
Au34 0.00757 -0.00191 0.00523
Au35 -0.00005 -0.00019 -0.00094
Au36 0.00035 0.00019 0.00014
Hg1 0.00014 0.00059 0.00108
Hg2 0.00060 -0.00010 -0.00025
Hg3 -0.00114 0.00102 0.00012
Tl1 -0.00767 -0.00135 -0.00161
Tl2 0.00031 -0.00041 -0.00011

Au30 moved by 0.00409 0.00078 0.01441; energy -606824.875726
Na1 -0.00112 -0.00164 -0.00036
Na2 -0.00025 -0.00029 0.00052
Na3 0.00008 0.00025 0.00028
Na4 -0.00073 0.00024 -0.00033
Zn1 -0.00011 -0.00020 -0.00007
Zn2 0.00003 0.00003 0.00026
Zn3 0.00062 -0.00029 -0.00008
Zn4 0.00027 0.00023 0.00003
Zn5 -0.00012 -0.00009 0.00053
Zn6 0.00012 -0.00016 0.00022
Zn7 0.00003 -0.00075 -0.00039
Zn8 -0.00027 -0.00059 0.00018
Zn9 -0.00649 0.00325 -0.00312
Zn10 -0.00142 -0.00156 -0.00427
Zn11 -0.00412 -0.00227 0.02734
Zn12 0.01615 0.00835 0.00712
Ag1 0.00000 -0.00021 0.00003
Ag2 0.00013 -0.00010 -0.00014
Ag3 0.00017 0.00018 0.00024
Au1 0.00004 -0.00008 0.00023
Au2 0.00019 -0.00030 0.00005
Au3 -0.00038 -0.00045 -0.00015
Au4 -0.00005 -0.00035 -0.00025
Au5 -0.00021 0.00025 0.00040
Au6 -0.00166 0.00114 -0.00113
Au7 0.00017 -0.00054 0.00032
Au8 0.00139 0.00981 0.00440
Au9 -0.00054 0.00055 -0.00026
Au10 0.00821 -0.01018 0.00712
Au11 -0.00012 0.00000 -0.00008
Au12 0.00179 0.00105 0.00323
Au13 0.00051 0.00002 0.00000
Au14 -0.00028 -0.00010 0.00003
Au15 -0.00020 0.00000 -0.00081
Au16 -0.00014 0.00031 0.00011
Au17 0.00004 0.00005 0.00041
Au18 -0.00147 0.00123 -0.00095
Au19 -0.00023 0.00016 0.00016
Au20 0.00018 0.00015 -0.00027
Au21 -0.00012 -0.00158 0.00079
Au22 -0.00059 0.00117 -0.00026
Au23 -0.00065 -0.00050 -0.00044
Au24 0.00005 -0.00016 -0.00054
Au25 -0.00095 0.00038 0.00051
Au26 -0.00507 0.01560 0.01505
Au27 0.00208 0.00075 0.00488
Au28 0.00059 0.00047 -0.00135
Au29 -0.00387 -0.00187 -0.00038
Au30 -0.01971 -0.01272 -0.06812
Au31 -0.00021 -0.00005 0.00053
Au32 0.00038 -0.00004 -0.00032
Au33 0.00074 -0.00012 -0.00025
Au34 0.00978 -0.00873 0.00607
Au35 0.00067 0.00039 -0.00100
Au36 -0.00028 -0.00001 -0.00023
Hg1 -0.00011 -0.00114 -0.00031
Hg2 0.00030 0.00010 -0.00058
Hg3 -0.00409 -0.00316 0.00517
Tl1 0.01069 0.00446 0.00026
Tl2 0.00015 -0.00033 0.00002

Au30 moved by -0.00409 -0.00078 -0.01441; energy -606824.875805
Na1 0.00083 0.00208 0.00049
Na2 -0.00021 0.00009 0.00005
Na3 -0.00008 0.00033 0.00025
Na4 0.00087 -0.00014 0.00039
Zn1 -0.00016 -0.00023 -0.00007
Zn2 -0.00001 -0.00010 -0.00025
Zn3 -0.00065 0.00008 0.00045
Zn4 0.00009 0.00002 -0.00029
Zn5 0.00020 0.00014 -0.00042
Zn6 -0.00005 -0.00017 -0.00013
Zn7 0.00003 0.00054 0.00037
Zn8 0.00000 0.00013 -0.00035
Zn9 0.00635 -0.00324 0.00247
Zn10 0.00190 0.00194 0.00367
Zn11 0.00364 0.00226 -0.02514
Zn12 -0.01699 -0.00873 -0.00745
Ag1 -0.00026 0.00048 0.00013
Ag2 -0.00015 -0.00002 0.00003
Ag3 0.00025 -0.00006 0.00007
Au1 0.00008 0.00048 -0.00017
Au2 -0.00004 -0.00012 -0.00005
Au3 0.00010 0.00007 -0.00006
Au4 0.00053 0.00025 0.00037
Au5 0.00024 0.00046 -0.00046
Au6 0.00114 -0.00108 0.00104
Au7 0.00026 0.00016 -0.00022
Au8 -0.00146 -0.00904 -0.00416
Au9 -0.00064 -0.00027 0.00002
Au10 -0.00810 0.01035 -0.00718
Au11 0.00009 -0.00086 -0.00029
Au12 -0.00164 -0.00086 -0.00300
Au13 0.00004 0.00051 -0.00021
Au14 0.00005 -0.00034 -0.00008
Au15 0.00026 0.00011 0.00109
Au16 -0.00039 -0.00011 -0.00012
Au17 0.00029 -0.00019 -0.00051
Au18 0.00154 -0.00093 0.00087
Au19 -0.00030 -0.00037 0.00008
Au20 0.00006 0.00021 -0.00016
Au21 0.00037 0.00122 -0.00109
Au22 0.00065 -0.00122 0.00052
Au23 0.00085 0.00007 0.00068
Au24 0.00033 0.00010 0.00039
Au25 0.00105 -0.00030 -0.00058
Au26 0.00519 -0.01698 -0.01559
Au27 -0.00183 -0.00048 -0.00522
Au28 -0.00042 -0.00046 0.00135
Au29 0.00321 0.00148 0.00070
Au30 0.02055 0.01399 0.06737
Au31 -0.00019 0.00044 0.00037
Au32 -0.00048 0.00021 -0.00032
Au33 -0.00072 0.00033 -0.00013
Au34 -0.00980 0.00838 -0.00529
Au35 -0.00100 -0.00030 0.00125
Au36 0.00032 0.00030 0.00006
Hg1 0.00014 0.00087 0.00049
Hg2 -0.00027 -0.00004 0.00006
Hg3 0.00424 0.00318 -0.00518
Tl1 -0.01038 -0.00488 -0.00048
Tl2 0.00050 0.00027 -0.00044

Au31 moved by 0.01500 -0.00009 0.00013; energy -606824.875649
Na1 0.00002 0.00007 -0.00013
Na2 0.00006 -0.00042 0.00028
Na3 0.00000 0.00024 0.00026
Na4 -0.00099 0.00080 -0.00475
Zn1 -0.00012 -0.00068 0.00009
Zn2 0.02795 0.01305 0.01302
Zn3 -0.00006 0.00002 0.00036
Zn4 -0.00273 0.00619 -0.00244
Zn5 -0.00077 0.00002 -0.00023
Zn6 0.00021 -0.00042 0.00015
Zn7 0.00057 0.00032 0.00012
Zn8 0.00018 -0.00016 -0.00007
Zn9 0.00007 0.00006 -0.00021
Zn10 0.00033 0.00013 -0.00006
Zn11 0.00044 0.00001 -0.00026
Zn12 0.00039 0.00031 0.00002
Ag1 -0.00022 -0.00084 -0.00006
Ag2 -0.00279 0.00025 0.00066
Ag3 0.00015 0.00022 0.00139
Au1 0.00013 0.00009 0.00010
Au2 0.00433 0.00260 -0.00265
Au3 0.00004 -0.00015 -0.00026
Au4 0.00023 0.00032 0.00025
Au5 -0.00386 0.00139 0.00211
Au6 -0.00002 0.00087 -0.00009
Au7 -0.00045 0.00073 -0.00088
Au8 0.00013 0.00002 0.00010
Au9 -0.00002 -0.00133 -0.00024
Au10 -0.00256 -0.00053 0.00019
Au11 -0.00045 -0.00003 -0.00067
Au12 0.00007 0.00017 0.00039
Au13 0.00044 0.00036 0.00007
Au14 0.00001 -0.00017 -0.00010
Au15 0.00000 -0.00004 -0.00016
Au16 -0.00010 -0.00008 0.00001
Au17 0.00027 -0.00016 -0.00007
Au18 -0.00011 0.00016 0.00003
Au19 -0.00094 0.00081 -0.00109
Au20 0.00006 0.00014 -0.00029
Au21 -0.00014 -0.00025 -0.00029
Au22 0.00022 -0.00055 -0.00021
Au23 0.00451 -0.01028 0.01033
Au24 0.00035 -0.00015 -0.00029
Au25 -0.00308 0.00170 -0.00662
Au26 0.00241 0.00126 -0.00166
Au27 -0.00021 0.00033 0.00011
Au28 0.02144 -0.01395 -0.01311
Au29 -0.00032 -0.00008 0.00037
Au30 0.00034 0.00037 -0.00020
Au31 -0.08445 -0.00287 0.00286
Au32 0.01712 0.01087 0.00860
Au33 0.00048 0.00047 0.00170
Au34 -0.00010 -0.00007 0.00016
Au35 0.00407 -0.00770 0.00796
Au36 -0.00140 0.00565 -0.00345
Hg1 0.00010 -0.00018 0.00031
Hg2 0.00003 0.00001 0.00008
Hg3 0.01856 -0.00864 -0.01135
Tl1 0.00003 -0.00014 -0.00008
Tl2 0.00018 -0.00013 -0.00006

Au31 moved by -0.01500 0.00009 -0.00013; energy -606824.875693
Na1 -0.00030 0.00038 0.00025
Na2 -0.00052 0.00022 0.00029
Na3 0.00000 0.00033 0.00027
Na4 0.00120 -0.00069 0.00477
Zn1 -0.00014 0.00025 -0.00023
Zn2 -0.02615 -0.01225 -0.01204
Zn3 0.00004 -0.00025 0.00001
Zn4 0.00300 -0.00596 0.00219
Zn5 0.00084 0.00001 0.00029
Zn6 -0.00015 0.00009 -0.00006
Zn7 -0.00051 -0.00052 -0.00014
Zn8 -0.00044 -0.00029 -0.00011
Zn9 -0.00025 0.00001 -0.00033
Zn10 0.00014 0.00012 -0.00050
Zn11 -0.00056 0.00015 0.00047
Zn12 -0.00028 -0.00018 0.00003
Ag1 -0.00005 0.00110 0.00022
Ag2 0.00278 -0.00036 -0.00076
Ag3 0.00026 -0.00010 -0.00109
Au1 -0.00002 0.00031 -0.00003
Au2 -0.00415 -0.00296 0.00259
Au3 -0.00031 -0.00023 0.00004
Au4 0.00028 -0.00041 -0.00014
Au5 0.00387 -0.00073 -0.00223
Au6 -0.00049 -0.00078 0.00001
Au7 0.00086 -0.00109 0.00097
Au8 -0.00022 0.00025 -0.00013
Au9 -0.00114 0.00163 0.00001
Au10 0.00322 0.00014 0.00010
Au11 0.00041 -0.00083 0.00030
Au12 0.00003 0.00000 -0.00024
Au13 0.00014 0.00017 -0.00028
Au14 -0.00024 -0.00027 0.00005
Au15 0.00007 0.00015 0.00044
Au16 -0.00042 0.00029 -0.00001
Au17 0.00006 0.00001 -0.00003
Au18 0.00018 0.00014 -0.00010
Au19 0.00041 -0.00101 0.00133
Au20 0.00018 0.00022 -0.00014
Au21 0.00041 -0.00009 -0.00003
Au22 -0.00015 0.00050 0.00048
Au23 -0.00408 0.00942 -0.00966
Au24 0.00003 0.00009 0.00012
Au25 0.00308 -0.00161 0.00658
Au26 -0.00254 -0.00165 0.00200
Au27 0.00052 -0.00005 -0.00035
Au28 -0.02002 0.01308 0.01237
Au29 -0.00040 -0.00033 0.00002
Au30 -0.00004 0.00010 -0.00007
Au31 0.08340 0.00346 -0.00222
Au32 -0.01851 -0.01144 -0.00986
Au33 -0.00045 -0.00025 -0.00207
Au34 -0.00042 0.00020 0.00029
Au35 -0.00459 0.00816 -0.00810
Au36 0.00153 -0.00546 0.00334
Hg1 -0.00007 -0.00009 -0.00013
Hg2 0.00000 0.00006 -0.00059
Hg3 -0.01979 0.00920 0.01235
Tl1 -0.00003 -0.00043 -0.00015
Tl2 0.00047 0.00008 -0.00035

Au31 moved by 0.00259 0.01477 -0.00006; energy -606824.875707
Na1 -0.00021 0.00039 0.00033
Na2 -0.00048 -0.00010 0.00024
Na3 -0.00003 0.00062 0.00045
Na4 0.00073 -0.00098 -0.00416
Zn1 0.00007 -0.00119 0.00037
Zn2 0.01663 0.00161 0.00699
Zn3 0.00008 0.00005 0.00001
Zn4 0.00701 0.03234 -0.01169
Zn5 -0.00016 -0.00020 -0.00008
Zn6 0.00018 0.00012 -0.00009
Zn7 0.00029 0.00088 -0.00005
Zn8 -0.00009 -0.00023 -0.00032
Zn9 -0.00003 0.00014 -0.00026
Zn10 0.00022 0.00023 -0.00014
Zn11 -0.00018 0.00007 0.00003
Zn12 -0.00022 0.00014 -0.00002
Ag1 -0.00123 0.00192 0.00020
Ag2 -0.00012 0.00828 0.00958
Ag3 0.00027 -0.00005 0.00071
Au1 0.00023 -0.00114 -0.00169
Au2 0.00383 0.00128 -0.00189
Au3 -0.00004 -0.00035 0.00023
Au4 0.00050 -0.00015 0.00019
Au5 -0.00109 0.00986 0.01279
Au6 0.00084 0.00096 -0.00009
Au7 0.00102 -0.00086 0.00049
Au8 -0.00018 0.00021 0.00009
Au9 -0.00214 0.00392 -0.00021
Au10 -0.00005 -0.00041 -0.00026
Au11 0.00045 -0.00071 0.00027
Au12 -0.00001 -0.00041 -0.00005
Au13 0.00026 0.00030 -0.00025
Au14 -0.00010 0.00006 -0.00002
Au15 0.00000 0.00022 -0.00025
Au16 -0.00037 0.00031 0.00003
Au17 0.00029 0.00027 -0.00006
Au18 0.00029 0.00024 -0.00022
Au19 0.00060 -0.00059 0.00109
Au20 0.00002 0.00082 -0.00026
Au21 -0.00010 -0.00031 -0.00011
Au22 -0.00008 -0.00142 0.00024
Au23 -0.00663 0.00101 -0.00587
Au24 -0.00008 0.00020 -0.00032
Au25 0.00143 -0.00486 -0.00559
Au26 0.00157 0.00023 -0.00105
Au27 -0.00005 0.00002 -0.00035
Au28 -0.00795 0.00067 0.00313
Au29 -0.00021 -0.00025 0.00013
Au30 0.00019 0.00044 -0.00041
Au31 -0.01832 -0.07869 0.00242
Au32 0.01307 0.00180 0.00557
Au33 0.00081 -0.00016 0.00075
Au34 -0.00033 0.00023 0.00028
Au35 -0.00820 0.00179 -0.00548
Au36 0.00639 0.02240 -0.00785
Hg1 0.00019 -0.00027 0.00021
Hg2 0.00024 -0.00006 -0.00041
Hg3 -0.00944 -0.00058 0.00288
Tl1 -0.00009 -0.00027 0.00016
Tl2 0.00053 0.00024 -0.00034

Au31 moved by -0.00259 -0.01477 0.00006; energy -606824.875686
Na1 -0.00007 0.00006 -0.00022
Na2 0.00002 -0.00011 0.00033
Na3 0.00003 -0.00005 0.00007
Na4 -0.00057 0.00114 0.00418
Zn1 -0.00034 0.00075 -0.00049
Zn2 -0.01604 -0.00171 -0.00670
Zn3 -0.00011 -0.00026 0.00036
Zn4 -0.00618 -0.02973 0.01054
Zn5 0.00023 0.00025 0.00016
Zn6 -0.00012 -0.00045 0.00017
Zn7 -0.00025 -0.00109 0.00003
Zn8 -0.00018 -0.00021 0.00014
Zn9 -0.00014 -0.00008 -0.00029
Zn10 0.00025 0.00001 -0.00042
Zn11 0.00005 0.00009 0.00018
Zn12 0.00030 -0.00001 0.00007
Ag1 0.00100 -0.00168 -0.00004
Ag2 0.00012 -0.00884 -0.01025
Ag3 0.00014 0.00017 -0.00039
Au1 -0.00011 0.00152 0.00174
Au2 -0.00366 -0.00169 0.00187
Au3 -0.00022 -0.00001 -0.00045
Au4 0.00001 0.00005 -0.00009
Au5 0.00112 -0.00854 -0.01218
Au6 -0.00132 -0.00085 0.00001
Au7 -0.00061 0.00050 -0.00039
Au8 0.00010 0.00006 -0.00011
Au9 0.00092 -0.00357 -0.00003
Au10 0.00069 0.00004 0.00059
Au11 -0.00048 -0.00015 -0.00064
Au12 0.00011 0.00059 0.00020
Au13 0.00032 0.00023 0.00004
Au14 -0.00013 -0.00050 -0.00003
Au15 0.00007 -0.00012 0.00055
Au16 -0.00016 -0.00010 -0.00003
Au17 0.00004 -0.00042 -0.00004
Au18 -0.00021 0.00007 0.00015
Au19 -0.00112 0.00038 -0.00084
Au20 0.00023 -0.00046 -0.00017
Au21 0.00034 -0.00002 -0.00020
Au22 0.00013 0.00133 0.00002
Au23 0.00709 -0.00151 0.00629
Au24 0.00046 -0.00026 0.00016
Au25 -0.00136 0.00484 0.00565
Au26 -0.00169 -0.00056 0.00137
Au27 0.00034 0.00026 0.00010
Au28 0.00821 -0.00060 -0.00313
Au29 -0.00049 -0.00017 0.00026
Au30 0.00012 0.00004 0.00013
Au31 0.01789 0.07854 -0.00162
Au32 -0.01369 -0.00162 -0.00640
Au33 -0.00078 0.00036 -0.00114
Au34 -0.00020 -0.00010 0.00018
Au35 0.00767 -0.00167 0.00553
Au36 -0.00688 -0.02411 0.00837
Hg1 -0.00016 0.00000 -0.00004
Hg2 -0.00021 0.00012 -0.00011
Hg3 0.00928 0.00043 -0.00254
Tl1 0.00009 -0.00030 -0.00037
Tl2 0.00012 -0.00029 -0.00007

Au31 moved by 0.00409 0.00078 0.01441; energy -606824.875773
Na1 -0.00019 0.00044 0.00013
Na2 -0.00003 -0.00020 0.00042
Na3 0.00003 0.00049 0.00056
Na4 -0.00536 -0.00347 0.01764
Zn1 -0.00017 -0.00079 0.00014
Zn2 0.02080 0.00842 0.00518
Zn3 0.00001 0.00001 0.00033
Zn4 -0.00280 -0.00648 -0.00235
Zn5 0.00013 -0.00030 -0.00036
Zn6 0.00000 -0.00034 0.00030
Zn7 0.00030 -0.00005 0.00010
Zn8 -0.00009 -0.00036 -0.00007
Zn9 0.00008 0.00053 -0.00081
Zn10 0.00030 0.00018 -0.00034
Zn11 -0.00018 0.00012 0.00068
Zn12 0.00062 -0.00005 0.00027
Ag1 -0.00014 0.00007 -0.00034
Ag2 0.00003 0.01008 0.00652
Ag3 0.00129 0.00053 0.00197
Au1 0.00035 -0.00146 -0.00135
Au2 -0.00134 -0.00079 -0.00041
Au3 -0.00022 -0.00058 -0.00027
Au4 0.00045 -0.00004 0.00056
Au5 -0.00086 0.00797 0.00714
Au6 0.00040 0.00047 -0.00038
Au7 -0.00104 0.00107 -0.00098
Au8 0.00016 0.00002 -0.00013
Au9 -0.00104 0.00009 -0.00068
Au10 -0.00027 -0.00059 -0.00050
Au11 -0.00051 0.00001 -0.00053
Au12 0.00016 0.00014 0.00018
Au13 0.00022 0.00055 -0.00022
Au14 -0.00002 -0.00013 0.00021
Au15 -0.00018 -0.00020 0.00039
Au16 -0.00032 0.00021 -0.00016
Au17 0.00009 -0.00006 -0.00020
Au18 0.00034 0.00013 0.00014
Au19 -0.00134 0.00073 -0.00088
Au20 0.00010 0.00005 -0.00012
Au21 0.00008 -0.00035 -0.00005
Au22 0.00014 0.00028 0.00023
Au23 0.00656 -0.00854 0.00768
Au24 0.00023 -0.00009 0.00003
Au25 -0.00635 -0.00241 0.02292
Au26 -0.00028 -0.00011 0.00021
Au27 -0.00037 -0.00012 -0.00003
Au28 -0.00605 0.00198 -0.00374
Au29 -0.00045 -0.00045 0.00059
Au30 -0.00017 0.00031 0.00001
Au31 -0.02055 -0.00390 -0.06780
Au32 0.01323 0.00714 0.00339
Au33 0.00236 0.00076 0.00327
Au34 -0.00047 -0.00009 0.00063
Au35 0.00864 -0.00814 0.00616
Au36 -0.00280 -0.00163 -0.00281
Hg1 0.00013 -0.00018 0.00012
Hg2 -0.00015 0.00000 0.00020
Hg3 -0.00354 -0.00054 -0.00285
Tl1 -0.00017 -0.00014 0.00019
Tl2 0.00020 -0.00016 -0.00013

Au31 moved by -0.00409 -0.00078 -0.01441; energy -606824.875756
Na1 -0.00009 0.00000 -0.00002
Na2 -0.00043 -0.00001 0.00015
Na3 -0.00004 0.00008 -0.00004
Na4 0.00523 0.00340 -0.01684
Zn1 -0.00010 0.00035 -0.00027
Zn2 -0.01981 -0.00811 -0.00500
Zn3 -0.00004 -0.00023 0.00004
Zn4 0.00320 0.00677 0.00218
Zn5 -0.00005 0.00034 0.00043
Zn6 0.00006 0.00001 -0.00022
Zn7 -0.00024 -0.00015 -0.00011
Zn8 -0.00017 -0.00009 -0.00011
Zn9 -0.00025 -0.00047 0.00025
Zn10 0.00018 0.00007 -0.00022
Zn11 0.00006 0.00005 -0.00047
Zn12 -0.00052 0.00017 -0.00022
Ag1 -0.00013 0.00020 0.00050
Ag2 -0.00003 -0.01072 -0.00695
Ag3 -0.00091 -0.00042 -0.00170
Au1 -0.00024 0.00186 0.00142
Au2 0.00145 0.00037 0.00043
Au3 -0.00006 0.00022 0.00006
Au4 0.00006 -0.00006 -0.00045
Au5 0.00089 -0.00677 -0.00688
Au6 -0.00092 -0.00039 0.00029
Au7 0.00145 -0.00144 0.00109
Au8 -0.00024 0.00025 0.00010
Au9 -0.00014 0.00018 0.00044
Au10 0.00090 0.00021 0.00083
Au11 0.00048 -0.00087 0.00016
Au12 -0.00006 0.00003 -0.00004
Au13 0.00035 -0.00001 0.00003
Au14 -0.00021 -0.00031 -0.00026
Au15 0.00026 0.00031 -0.00010
Au16 -0.00021 0.00001 0.00016
Au17 0.00024 -0.00007 0.00011
Au18 -0.00026 0.00016 -0.00021
Au19 0.00082 -0.00093 0.00112
Au20 0.00015 0.00031 -0.00031
Au21 0.00016 0.00002 -0.00026
Au22 -0.00008 -0.00033 0.00002
Au23 -0.00591 0.00762 -0.00708
Au24 0.00015 0.00003 -0.00018
Au25 0.00695 0.00276 -0.02459
Au26 0.00019 -0.00022 0.00008
Au27 0.00066 0.00041 -0.00020
Au28 0.00616 -0.00194 0.00389
Au29 -0.00026 0.00003 -0.00021
Au30 0.00048 0.00016 -0.00029
Au31 0.01949 0.00399 0.06927
Au32 -0.01397 -0.00726 -0.00410
Au33 -0.00230 -0.00054 -0.00360
Au34 -0.00006 0.00022 -0.00018
Au35 -0.00939 0.00867 -0.00625
Au36 0.00289 0.00203 0.00256
Hg1 -0.00010 -0.00009 0.00005
Hg2 0.00018 0.00007 -0.00072
Hg3 0.00352 0.00040 0.00313
Tl1 0.00016 -0.00043 -0.00041
Tl2 0.00046 0.00011 -0.00028

Au32 moved by 0.01500 -0.00009 0.00013; energy -606824.875714
Na1 -0.00008 0.00017 0.00008
Na2 -0.00020 -0.00023 0.00025
Na3 0.00008 0.00020 0.00010
Na4 0.00007 0.00009 0.00020
Zn1 0.00000 -0.00043 0.00008
Zn2 -0.00099 0.00022 -0.00017
Zn3 0.00017 -0.00002 0.00011
Zn4 0.00076 0.00052 0.00006
Zn5 0.02576 0.01137 0.01066
Zn6 0.00009 -0.00055 0.00017
Zn7 -0.00257 0.00658 -0.00244
Zn8 0.00003 0.00004 -0.00006
Zn9 -0.00007 -0.00010 -0.00006
Zn10 0.00048 -0.00002 0.00002
Zn11 0.00025 0.00032 0.00023
Zn12 0.00052 0.00008 -0.00030
Ag1 0.00012 -0.00019 0.00005
Ag2 0.02298 -0.01130 -0.01207
Ag3 -0.00149 0.00164 -0.00630
Au1 0.00024 0.00016 -0.00014
Au2 0.00042 -0.00026 0.00009
Au3 0.00002 -0.00022 -0.00001
Au4 0.00024 -0.00018 -0.00014
Au5 -0.00020 0.00033 0.00007
Au6 -0.00004 -0.00007 -0.00005
Au7 0.00006 -0.00019 0.00009
Au8 -0.00073 0.00112 -0.00112
Au9 -0.00040 -0.00056 -0.00020
Au10 -0.00005 -0.00005 -0.00006
Au11 0.00007 -0.00064 -0.00019
Au12 0.00635 -0.01147 0.01074
Au13 0.00448 0.00279 -0.00241
Au14 -0.00004 -0.00053 -0.00016
Au15 0.00001 0.00038 0.00032
Au16 -0.00007 0.00003 0.00004
Au17 0.00064 0.00061 -0.00030
Au18 -0.00349 0.00202 0.00293
Au19 -0.00009 -0.00011 0.00039
Au20 -0.00061 0.00116 -0.00118
Au21 -0.00170 -0.00056 -0.00026
Au22 0.00033 -0.00184 0.00005
Au23 0.00032 -0.00026 0.00019
Au24 -0.00033 0.00029 -0.00051
Au25 0.00247 0.00134 -0.00195
Au26 -0.00266 0.00164 -0.00622
Au27 0.01271 -0.00808 -0.00873
Au28 0.00012 0.00031 0.00022
Au29 0.00002 -0.00022 -0.00030
Au30 0.00039 0.00038 0.00023
Au31 0.01825 0.01110 0.00929
Au32 -0.08398 -0.00094 -0.00231
Au33 0.00037 -0.00005 0.00017
Au34 0.00028 0.00037 0.00203
Au35 -0.00268 0.00489 -0.00239
Au36 0.00649 -0.01041 0.01076
Hg1 -0.00008 -0.00017 0.00020
Hg2 -0.00006 0.00000 -0.00036
Hg3 -0.00343 -0.00007 0.00040
Tl1 0.00007 -0.00033 0.00018
Tl2 0.00038 -0.00007 0.00002

Au32 moved by -0.01500 0.00009 -0.00013; energy -606824.875625
Na1 -0.00020 0.00028 0.00004
Na2 -0.00026 0.00002 0.00032
Na3 -0.00008 0.00038 0.00043
Na4 0.00007 0.00001 -0.00014
Zn1 -0.00026 0.00000 -0.00021
Zn2 0.00103 -0.00027 0.00020
Zn3 -0.00020 -0.00020 0.00026
Zn4 -0.00039 -0.00025 -0.00032
Zn5 -0.02752 -0.01213 -0.01146
Zn6 -0.00002 0.00022 -0.00007
Zn7 0.00273 -0.00678 0.00242
Zn8 -0.00030 -0.00049 -0.00012
Zn9 -0.00010 0.00016 -0.00048
Zn10 -0.00001 0.00027 -0.00057
Zn11 -0.00040 -0.00015 -0.00002
Zn12 -0.00044 0.00005 0.00035
Ag1 -0.00037 0.00046 0.00011
Ag2 -0.02167 0.01043 0.01124
Ag3 0.00181 -0.00151 0.00660
Au1 -0.00014 0.00024 0.00020
Au2 -0.00028 -0.00014 -0.00009
Au3 -0.00030 -0.00016 -0.00019
Au4 0.00027 0.00008 0.00025
Au5 0.00025 0.00038 -0.00014
Au6 -0.00047 0.00014 -0.00004
Au7 0.00036 -0.00019 0.00001
Au8 0.00064 -0.00085 0.00109
Au9 -0.00079 0.00084 -0.00003
Au10 0.00068 -0.00032 0.00039
Au11 -0.00010 -0.00023 -0.00017
Au12 -0.00654 0.01216 -0.01109
Au13 -0.00394 -0.00230 0.00224
Au14 -0.00019 0.00008 0.00010
Au15 0.00006 -0.00028 -0.00004
Au16 -0.00046 0.00018 -0.00004
Au17 -0.00032 -0.00078 0.00020
Au18 0.00360 -0.00164 -0.00293
Au19 -0.00044 -0.00009 -0.00015
Au20 0.00087 -0.00082 0.00076
Au21 0.00196 0.00024 -0.00004
Au22 -0.00028 0.00179 0.00020
Au23 -0.00013 -0.00017 0.00005
Au24 0.00071 -0.00036 0.00036
Au25 -0.00236 -0.00125 0.00184
Au26 0.00264 -0.00202 0.00658
Au27 -0.01324 0.00890 0.00900
Au28 0.00002 -0.00031 -0.00020
Au29 -0.00073 -0.00020 0.00068
Au30 -0.00009 0.00008 -0.00051
Au31 -0.01738 -0.00999 -0.00776
Au32 0.08394 0.00134 0.00203
Au33 -0.00035 0.00026 -0.00056
Au34 -0.00080 -0.00024 -0.00160
Au35 0.00230 -0.00476 0.00258
Au36 -0.00617 0.01023 -0.01044
Hg1 0.00011 -0.00010 -0.00002
Hg2 0.00009 0.00006 -0.00015
Hg3 0.00338 -0.00006 -0.00008
Tl1 -0.00006 -0.00025 -0.00040
Tl2 0.00027 0.00003 -0.00044

Au32 moved by 0.00259 0.01477 -0.00006; energy -606824.875696
Na1 -0.00016 0.00040 0.00012
Na2 -0.00036 0.00026 0.00030
Na3 -0.00006 0.00037 0.00050
Na4 0.00015 0.00002 0.00014
Zn1 0.00001 0.00033 -0.00032
Zn2 -0.00008 -0.00025 -0.00014
Zn3 0.00001 -0.00008 -0.00004
Zn4 0.00040 0.00091 -0.00009
Zn5 0.01509 0.00112 0.00570
Zn6 0.00017 -0.00080 0.00032
Zn7 0.00741 0.02843 -0.01070
Zn8 -0.00010 -0.00002 -0.00013
Zn9 -0.00010 0.00019 -0.00012
Zn10 0.00020 0.00028 -0.00029
Zn11 -0.00019 0.00025 0.00009
Zn12 0.00005 0.00018 -0.00009
Ag1 -0.00044 0.00029 0.00020
Ag2 -0.00836 0.00027 0.00298
Ag3 0.00197 -0.00362 -0.00662
Au1 0.00001 0.00049 -0.00013
Au2 -0.00018 -0.00012 -0.00002
Au3 -0.00008 -0.00009 -0.00017
Au4 0.00032 0.00005 -0.00016
Au5 -0.00035 0.00031 -0.00031
Au6 -0.00014 0.00033 0.00000
Au7 0.00008 0.00031 -0.00004
Au8 0.00087 -0.00046 0.00083
Au9 -0.00079 -0.00183 0.00050
Au10 0.00030 -0.00021 -0.00012
Au11 -0.00020 -0.00013 -0.00045
Au12 -0.00905 0.00294 -0.00636
Au13 0.00380 0.00150 -0.00186
Au14 -0.00004 -0.00147 -0.00179
Au15 0.00026 -0.00003 0.00040
Au16 -0.00019 0.00005 0.00032
Au17 0.00102 0.00092 -0.00022
Au18 -0.00115 0.01352 0.01563
Au19 -0.00038 -0.00006 0.00017
Au20 0.00092 -0.00044 0.00023
Au21 -0.00053 -0.00031 -0.00052
Au22 -0.00161 0.00368 0.00005
Au23 0.00009 -0.00069 0.00016
Au24 0.00057 -0.00023 0.00024
Au25 0.00203 0.00038 -0.00120
Au26 0.00138 -0.00490 -0.00508
Au27 -0.00567 -0.00052 0.00214
Au28 -0.00010 -0.00013 -0.00028
Au29 -0.00042 -0.00018 0.00009
Au30 0.00041 0.00029 -0.00027
Au31 0.01405 0.00179 0.00632
Au32 -0.01608 -0.07671 0.00240
Au33 0.00003 0.00043 0.00007
Au34 0.00038 -0.00016 0.00122
Au35 0.00484 0.02122 -0.00680
Au36 -0.01035 0.00319 -0.00754
Hg1 0.00020 -0.00005 0.00018
Hg2 -0.00003 0.00004 0.00005
Hg3 -0.00033 0.00911 0.01139
Tl1 0.00008 -0.00022 -0.00049
Tl2 0.00045 -0.00010 -0.00033

Au32 moved by -0.00259 -0.01477 0.00006; energy -606824.875720
Na1 -0.00012 0.00005 0.00000
Na2 -0.00010 -0.00046 0.00027
Na3 0.00005 0.00021 0.00002
Na4 0.00000 0.00008 -0.00009
Zn1 -0.00027 -0.00076 0.00018
Zn2 0.00012 0.00018 0.00016
Zn3 -0.00003 -0.00015 0.00041
Zn4 -0.00002 -0.00065 -0.00018
Zn5 -0.01553 -0.00103 -0.00584
Zn6 -0.00010 0.00047 -0.00024
Zn7 -0.00787 -0.03087 0.01155
Zn8 -0.00017 -0.00043 -0.00005
Zn9 -0.00007 -0.00012 -0.00041
Zn10 0.00027 -0.00004 -0.00025
Zn11 0.00006 -0.00008 0.00013
Zn12 0.00003 -0.00005 0.00014
Ag1 0.00018 -0.00002 -0.00003
Ag2 0.00840 -0.00033 -0.00311
Ag3 -0.00156 0.00365 0.00690
Au1 0.00010 -0.00009 0.00020
Au2 0.00033 -0.00028 0.00001
Au3 -0.00019 -0.00029 -0.00003
Au4 0.00018 -0.00015 0.00026
Au5 0.00037 0.00040 0.00024
Au6 -0.00038 -0.00026 -0.00008
Au7 0.00034 -0.00069 0.00014
Au8 -0.00097 0.00074 -0.00088
Au9 -0.00038 0.00214 -0.00073
Au10 0.00035 -0.00018 0.00044
Au11 0.00016 -0.00073 0.00009
Au12 0.00886 -0.00271 0.00630
Au13 -0.00326 -0.00096 0.00166
Au14 -0.00019 0.00104 0.00175
Au15 -0.00019 0.00014 -0.00012
Au16 -0.00034 0.00016 -0.00031
Au17 -0.00072 -0.00110 0.00011
Au18 0.00123 -0.01399 -0.01661
Au19 -0.00016 -0.00013 0.00007
Au20 -0.00066 0.00078 -0.00064
Au21 0.00078 -0.00003 0.00021
Au22 0.00172 -0.00378 0.00021
Au23 0.00011 0.00025 0.00008
Au24 -0.00019 0.00017 -0.00039
Au25 -0.00191 -0.00032 0.00110
Au26 -0.00146 0.00462 0.00535
Au27 0.00589 0.00075 -0.00238
Au28 0.00025 0.00013 0.00030
Au29 -0.00030 -0.00024 0.00031
Au30 -0.00012 0.00018 -0.00001
Au31 -0.01392 -0.00142 -0.00519
Au32 0.01611 0.07799 -0.00288
Au33 0.00001 -0.00022 -0.00047
Au34 -0.00089 0.00030 -0.00076
Au35 -0.00476 -0.01952 0.00645
Au36 0.01068 -0.00296 0.00761
Hg1 -0.00018 -0.00022 -0.00001
Hg2 0.00006 0.00002 -0.00057
Hg3 0.00025 -0.00886 -0.01055
Tl1 -0.00007 -0.00035 0.00027
Tl2 0.00018 0.00005 -0.00009

Au32 moved by 0.00409 0.00078 0.01441; energy -606824.875687
Na1 -0.00008 0.00029 0.00026
Na2 -0.00026 -0.00007 0.00018
Na3 -0.00005 0.00050 0.00034
Na4 0.00021 0.00011 0.00033
Zn1 -0.00006 -0.00050 0.00031
Zn2 0.00010 -0.00019 -0.00036
Zn3 0.00014 -0.00008 0.00011
Zn4 0.00030 0.00019 0.00010
Zn5 0.01901 0.00725 0.00367
Zn6 0.00001 -0.00040 0.00030
Zn7 -0.00322 -0.00713 -0.00269
Zn8 -0.00014 -0.00001 0.00006
Zn9 -0.00006 0.00014 -0.00028
Zn10 0.00023 0.00048 -0.00080
Zn11 0.00047 0.00018 0.00042
Zn12 0.00000 0.00001 0.00051
Ag1 0.00013 0.00018 -0.00008
Ag2 -0.00493 0.00088 -0.00259
Ag3 -0.00816 -0.00509 0.02665
Au1 0.00020 0.00023 0.00025
Au2 -0.00004 -0.00010 -0.00030
Au3 -0.00002 -0.00013 -0.00023
Au4 0.00015 -0.00034 0.00022
Au5 0.00007 0.00033 0.00019
Au6 -0.00032 0.00002 0.00000
Au7 0.00006 -0.00021 0.00001
Au8 -0.00106 0.00102 -0.00085
Au9 -0.00053 -0.00005 0.00003
Au10 0.00064 -0.00056 0.00003
Au11 -0.00008 -0.00070 0.00002
Au12 0.01035 -0.01109 0.00773
Au13 -0.00067 -0.00006 -0.00018
Au14 0.00018 -0.00197 -0.00129
Au15 0.00023 -0.00010 0.00081
Au16 -0.00025 -0.00022 -0.00035
Au17 0.00058 0.00044 -0.00042
Au18 -0.00023 0.01403 0.00996
Au19 -0.00006 -0.00029 0.00016
Au20 -0.00115 0.00151 -0.00115
Au21 -0.00040 -0.00048 -0.00066
Au22 -0.00028 0.00004 -0.00065
Au23 0.00036 -0.00032 0.00049
Au24 -0.00032 0.00046 -0.00045
Au25 -0.00069 0.00001 -0.00016
Au26 -0.00699 -0.00302 0.02240
Au27 -0.00484 0.00160 -0.00369
Au28 -0.00033 -0.00030 0.00004
Au29 -0.00082 -0.00014 0.00055
Au30 0.00015 0.00028 -0.00002
Au31 0.01444 0.00748 0.00405
Au32 -0.02430 -0.00171 -0.08066
Au33 0.00013 0.00012 -0.00052
Au34 0.00219 0.00058 0.00382
Au35 -0.00267 -0.00297 -0.00355
Au36 0.01273 -0.01148 0.00923
Hg1 0.00003 -0.00028 0.00033
Hg2 0.00012 0.00031 0.00054
Hg3 -0.00032 0.01193 0.00721
Tl1 -0.00009 -0.00065 0.00070
Tl2 0.00028 0.00006 -0.00005

Au32 moved by -0.00409 -0.00078 -0.01441; energy -606824.875649
Na1 -0.00021 0.00017 -0.00014
Na2 -0.00020 -0.00014 0.00039
Na3 0.00004 0.00008 0.00019
Na4 -0.00006 -0.00001 -0.00027
Zn1 -0.00020 0.00006 -0.00045
Zn2 -0.00005 0.00013 0.00038
Zn3 -0.00017 -0.00015 0.00025
Zn4 0.00007 0.00007 -0.00037
Zn5 -0.01979 -0.00751 -0.00367
Zn6 0.00006 0.00007 -0.00021
Zn7 0.00325 0.00689 0.00258
Zn8 -0.00012 -0.00045 -0.00025
Zn9 -0.00011 -0.00008 -0.00025
Zn10 0.00024 -0.00023 0.00026
Zn11 -0.00062 -0.00001 -0.00020
Zn12 0.00008 0.00011 -0.00046
Ag1 -0.00038 0.00008 0.00024
Ag2 0.00487 -0.00098 0.00254
Ag3 0.00915 0.00557 -0.02802
Au1 -0.00009 0.00018 -0.00018
Au2 0.00020 -0.00031 0.00029
Au3 -0.00025 -0.00025 0.00003
Au4 0.00035 0.00024 -0.00011
Au5 -0.00005 0.00039 -0.00026
Au6 -0.00020 0.00004 -0.00009
Au7 0.00036 -0.00016 0.00009
Au8 0.00097 -0.00075 0.00082
Au9 -0.00065 0.00032 -0.00027
Au10 0.00001 0.00017 0.00029
Au11 0.00005 -0.00017 -0.00038
Au12 -0.01080 0.01183 -0.00793
Au13 0.00126 0.00061 -0.00006
Au14 -0.00041 0.00153 0.00124
Au15 -0.00016 0.00020 -0.00052
Au16 -0.00027 0.00041 0.00035
Au17 -0.00025 -0.00059 0.00032
Au18 0.00030 -0.01448 -0.01049
Au19 -0.00047 0.00009 0.00008
Au20 0.00141 -0.00116 0.00073
Au21 0.00066 0.00014 0.00034
Au22 0.00033 -0.00007 0.00091
Au23 -0.00016 -0.00011 -0.00025
Au24 0.00070 -0.00052 0.00030
Au25 0.00079 0.00005 0.00009
Au26 0.00642 0.00240 -0.02069
Au27 0.00514 -0.00134 0.00335
Au28 0.00048 0.00030 -0.00002
Au29 0.00011 -0.00028 -0.00017
Au30 0.00015 0.00019 -0.00024
Au31 -0.01418 -0.00679 -0.00305
Au32 0.02435 0.00230 0.08050
Au33 -0.00010 0.00008 0.00014
Au34 -0.00274 -0.00047 -0.00343
Au35 0.00234 0.00299 0.00384
Au36 -0.01204 0.01115 -0.00895
Hg1 0.00000 0.00002 -0.00015
Hg2 -0.00010 -0.00025 -0.00107
Hg3 0.00023 -0.01156 -0.00662
Tl1 0.00010 0.00007 -0.00091
Tl2 0.00037 -0.00011 -0.00037

Au33 moved by 0.01500 -0.00009 0.00013; energy -606824.875855
Na1 0.00018 0.00016 0.00004
Na2 -0.00018 -0.00013 0.00040
Na3 -0.00001 0.00029 0.00035
Na4 0.00809 0.00382 0.00290
Zn1 -0.00007 -0.00009 -0.00005
Zn2 -0.00373 0.00078 -0.00367
Zn3 -0.00319 0.00270 -0.00047
Zn4 0.00016 0.00007 0.00012
Zn5 0.00001 -0.00008 0.00005
Zn6 -0.00007 0.00008 -0.00002
Zn7 0.00034 0.00001 -0.00002
Zn8 -0.00009 -0.00031 -0.00003
Zn9 0.01211 0.00775 0.00937
Zn10 0.00052 -0.00009 -0.00028
Zn11 0.00038 0.00046 -0.00002
Zn12 0.01810 -0.01507 -0.01004
Ag1 -0.00015 -0.00005 -0.00008
Ag2 0.00002 -0.00011 0.00000
Ag3 -0.00043 0.00097 -0.00204
Au1 0.00090 -0.00124 -0.00037
Au2 0.00025 -0.00019 0.00031
Au3 -0.00022 -0.00040 -0.00010
Au4 -0.00421 -0.00185 -0.00068
Au5 0.00353 -0.00304 0.00429
Au6 -0.00041 0.00032 -0.00033
Au7 -0.00036 -0.00034 0.00026
Au8 -0.00173 -0.00053 -0.00057
Au9 -0.00155 0.00135 -0.00143
Au10 0.01298 0.00820 -0.00849
Au11 0.00031 -0.00066 -0.00039
Au12 0.00001 0.00030 0.00003
Au13 0.00056 0.00017 -0.00003
Au14 0.00009 -0.00124 0.00024
Au15 0.00019 0.00010 0.00006
Au16 -0.00018 -0.00024 -0.00018
Au17 -0.00032 0.00020 -0.00048
Au18 0.00015 0.00024 0.00007
Au19 0.00023 -0.00168 -0.00019
Au20 0.00036 0.00002 -0.00027
Au21 -0.00070 0.00088 -0.00151
Au22 -0.00012 -0.00002 0.00030
Au23 -0.00209 -0.00201 0.00023
Au24 0.00033 0.00095 -0.00003
Au25 0.00037 0.00036 0.00200
Au26 -0.00146 0.00056 0.00057
Au27 0.00096 -0.00021 -0.00167
Au28 0.00024 0.00038 0.00026
Au29 0.00481 -0.00971 0.01058
Au30 0.00296 0.00001 -0.00013
Au31 0.00026 0.00094 0.00273
Au32 0.00031 0.00003 -0.00030
Au33 -0.05696 0.00508 0.00185
Au34 0.00077 0.00017 -0.00005
Au35 0.00000 -0.00002 0.00021
Au36 -0.00005 0.00034 0.00025
Hg1 0.00012 -0.00010 -0.00002
Hg2 0.00000 0.00321 -0.00153
Hg3 -0.00062 0.00044 0.00041
Tl1 0.00820 -0.00134 -0.00262
Tl2 0.00007 -0.00058 0.00024

Au33 moved by -0.01500 0.00009 -0.00013; energy -606824.875903
Na1 -0.00046 0.00030 0.00007
Na2 -0.00028 -0.00007 0.00017
Na3 0.00001 0.00028 0.00018
Na4 -0.00836 -0.00392 -0.00301
Zn1 -0.00020 -0.00034 -0.00009
Zn2 0.00373 -0.00088 0.00376
Zn3 0.00312 -0.00291 0.00084
Zn4 0.00020 0.00019 -0.00039
Zn5 0.00007 0.00014 0.00004
Zn6 0.00013 -0.00041 0.00013
Zn7 -0.00029 -0.00021 0.00000
Zn8 -0.00016 -0.00014 -0.00015
Zn9 -0.01155 -0.00718 -0.00929
Zn10 -0.00004 0.00032 -0.00029
Zn11 -0.00050 -0.00029 0.00024
Zn12 -0.01699 0.01427 0.00947
Ag1 -0.00012 0.00030 0.00023
Ag2 -0.00005 -0.00002 -0.00011
Ag3 0.00087 -0.00086 0.00238
Au1 -0.00079 0.00165 0.00045
Au2 -0.00011 -0.00021 -0.00033
Au3 -0.00004 0.00000 -0.00011
Au4 0.00478 0.00174 0.00073
Au5 -0.00364 0.00400 -0.00464
Au6 -0.00012 -0.00025 0.00024
Au7 0.00078 -0.00005 -0.00017
Au8 0.00167 0.00077 0.00050
Au9 0.00038 -0.00107 0.00119
Au10 -0.01178 -0.00817 0.00840
Au11 -0.00034 -0.00020 0.00002
Au12 0.00010 -0.00013 0.00010
Au13 0.00000 0.00037 -0.00017
Au14 -0.00032 0.00080 -0.00030
Au15 -0.00012 -0.00001 0.00021
Au16 -0.00035 0.00046 0.00017
Au17 0.00066 -0.00035 0.00039
Au18 -0.00007 0.00006 -0.00016
Au19 -0.00078 0.00148 0.00043
Au20 -0.00011 0.00033 -0.00016
Au21 0.00094 -0.00122 0.00120
Au22 0.00018 -0.00003 -0.00005
Au23 0.00229 0.00162 0.00002
Au24 0.00006 -0.00098 -0.00011
Au25 -0.00027 -0.00028 -0.00209
Au26 0.00134 -0.00091 -0.00026
Au27 -0.00066 0.00048 0.00139
Au28 -0.00009 -0.00037 -0.00025
Au29 -0.00529 0.00893 -0.00977
Au30 -0.00252 0.00045 -0.00013
Au31 -0.00066 -0.00055 -0.00183
Au32 -0.00041 0.00014 -0.00033
Au33 0.05518 -0.00462 -0.00197
Au34 -0.00131 -0.00005 0.00052
Au35 -0.00031 0.00011 0.00002
Au36 0.00010 -0.00005 -0.00042
Hg1 -0.00009 -0.00017 0.00020
Hg2 0.00007 -0.00317 0.00101
Hg3 0.00056 -0.00055 -0.00007
Tl1 -0.00861 0.00089 0.00261
Tl2 0.00057 0.00053 -0.00065

Au33 moved by 0.00259 0.01477 -0.00006; energy -606824.875773
Na1 -0.00016 0.00029 -0.00001
Na2 -0.00020 -0.00012 0.00036
Na3 -0.00008 0.00061 0.00002
Na4 0.00503 0.00137 0.00180
Zn1 -0.00009 0.00000 0.00004
Zn2 0.00006 -0.00414 -0.00405
Zn3 0.00147 0.01957 -0.00365
Zn4 0.00027 0.00037 -0.00038
Zn5 -0.00008 0.00006 0.00010
Zn6 0.00010 -0.00031 -0.00044
Zn7 0.00009 0.00006 0.00006
Zn8 0.00006 -0.00028 0.00006
Zn9 0.01072 0.00150 0.00686
Zn10 0.00002 0.00022 -0.00031
Zn11 -0.00037 0.00005 -0.00020
Zn12 -0.01133 0.00349 0.00465
Ag1 -0.00016 -0.00052 -0.00084
Ag2 0.00005 -0.00009 -0.00026
Ag3 0.00091 -0.00168 -0.00220
Au1 -0.00168 0.00283 0.00039
Au2 0.00006 0.00001 0.00032
Au3 0.00000 -0.00010 -0.00024
Au4 -0.00477 0.01297 0.02069
Au5 -0.00630 0.00260 -0.00463
Au6 0.00010 0.00135 -0.00176
Au7 0.00007 -0.00039 -0.00037
Au8 -0.00109 -0.00002 -0.00035
Au9 0.00037 -0.00025 0.00055
Au10 0.01123 0.00331 -0.00644
Au11 -0.00011 -0.00017 -0.00008
Au12 0.00010 0.00014 -0.00003
Au13 0.00027 0.00011 -0.00017
Au14 -0.00094 -0.00219 0.00049
Au15 0.00045 0.00047 0.00009
Au16 -0.00050 0.00045 -0.00001
Au17 0.00053 -0.00025 0.00105
Au18 -0.00019 0.00027 0.00022
Au19 -0.00178 0.00366 0.00019
Au20 -0.00031 -0.00137 0.00006
Au21 0.00107 -0.00065 0.00067
Au22 0.00009 0.00053 0.00038
Au23 0.00218 0.00831 0.01047
Au24 0.00057 0.00095 0.00016
Au25 0.00048 -0.00034 0.00070
Au26 0.00042 -0.00017 0.00017
Au27 0.00029 -0.00032 -0.00019
Au28 0.00035 0.00007 0.00032
Au29 -0.00758 0.00263 -0.00670
Au30 0.00064 -0.00025 -0.00036
Au31 0.00021 0.00001 0.00142
Au32 -0.00014 0.00043 -0.00026
Au33 -0.00540 -0.06670 -0.01441
Au34 0.00051 0.00039 0.00013
Au35 0.00012 -0.00020 0.00000
Au36 0.00017 0.00009 0.00000
Hg1 0.00008 -0.00031 -0.00019
Hg2 0.00738 0.01328 -0.00562
Hg3 -0.00051 -0.00002 0.00040
Tl1 -0.00330 -0.00113 0.00135
Tl2 0.00051 -0.00049 0.00001

Au33 moved by -0.00259 -0.01477 0.00006; energy -606824.875831
Na1 -0.00012 0.00016 0.00011
Na2 -0.00026 -0.00009 0.00021
Na3 0.00007 -0.00003 0.00051
Na4 -0.00502 -0.00128 -0.00180
Zn1 -0.00017 -0.00042 -0.00018
Zn2 -0.00003 0.00402 0.00416
Zn3 -0.00136 -0.01823 0.00373
Zn4 0.00010 -0.00012 0.00012
Zn5 0.00016 0.00000 -0.00003
Zn6 -0.00004 -0.00002 0.00054
Zn7 -0.00003 -0.00025 -0.00007
Zn8 -0.00032 -0.00016 -0.00024
Zn9 -0.01050 -0.00140 -0.00713
Zn10 0.00046 0.00002 -0.00025
Zn11 0.00024 0.00012 0.00041
Zn12 0.01173 -0.00339 -0.00474
Ag1 -0.00011 0.00078 0.00099
Ag2 -0.00007 -0.00003 0.00015
Ag3 -0.00052 0.00185 0.00257
Au1 0.00175 -0.00240 -0.00032
Au2 0.00009 -0.00041 -0.00033
Au3 -0.00025 -0.00028 0.00004
Au4 0.00505 -0.01248 -0.01958
Au5 0.00614 -0.00185 0.00440
Au6 -0.00063 -0.00126 0.00162
Au7 0.00034 0.00001 0.00047
Au8 0.00100 0.00029 0.00031
Au9 -0.00155 0.00054 -0.00079
Au10 -0.01026 -0.00367 0.00656
Au11 0.00008 -0.00069 -0.00028
Au12 0.00001 0.00003 0.00017
Au13 0.00030 0.00041 -0.00003
Au14 0.00073 0.00180 -0.00057
Au15 -0.00039 -0.00037 0.00019
Au16 -0.00003 -0.00023 0.00000
Au17 -0.00020 0.00010 -0.00114
Au18 0.00027 0.00003 -0.00029
Au19 0.00129 -0.00392 0.00004
Au20 0.00055 0.00169 -0.00046
Au21 -0.00081 0.00030 -0.00098
Au22 -0.00003 -0.00059 -0.00011
Au23 -0.00204 -0.00940 -0.01101
Au24 -0.00016 -0.00096 -0.00030
Au25 -0.00038 0.00040 -0.00079
Au26 -0.00053 -0.00018 0.00013
Au27 0.00000 0.00059 -0.00006
Au28 -0.00020 -0.00007 -0.00031
Au29 0.00712 -0.00314 0.00730
Au30 -0.00035 0.00071 0.00007
Au31 -0.00063 0.00040 -0.00051
Au32 0.00004 -0.00026 -0.00036
Au33 0.00497 0.06645 0.01364
Au34 -0.00104 -0.00027 0.00033
Au35 -0.00044 0.00030 0.00022
Au36 -0.00013 0.00020 -0.00017
Hg1 -0.00005 0.00004 0.00037
Hg2 -0.00777 -0.01424 0.00553
Hg3 0.00045 -0.00008 -0.00007
Tl1 0.00332 0.00052 -0.00157
Tl2 0.00014 0.00044 -0.00042

Au33 moved by 0.00409 0.00078 0.01441; energy -606824.875712
Na1 -0.00002 0.00020 0.00015
Na2 -0.00022 -0.00020 0.00044
Na3 0.00007 0.00009 0.00036
Na4 0.00544 0.00244 0.00081
Zn1 -0.00013 -0.00009 0.00017
Zn2 -0.00397 -0.00405 0.02865
Zn3 -0.00104 -0.00151 -0.00292
Zn4 -0.00012 0.00005 0.00012
Zn5 0.00014 0.00019 0.00007
Zn6 -0.00008 -0.00073 -0.00028
Zn7 0.00003 -0.00006 0.00010
Zn8 0.00002 -0.00024 -0.00003
Zn9 0.01391 0.00716 0.00502
Zn10 0.00056 -0.00015 -0.00027
Zn11 0.00021 0.00014 0.00051
Zn12 -0.00607 0.00326 -0.00266
Ag1 -0.00020 -0.00065 -0.00038
Ag2 -0.00004 -0.00005 0.00020
Ag3 -0.00234 -0.00167 0.00521
Au1 0.00004 -0.00013 -0.00082
Au2 0.00031 0.00025 -0.00150
Au3 0.00018 -0.00036 0.00024
Au4 -0.00411 0.01851 0.01765
Au5 0.00769 -0.00459 0.00329
Au6 -0.00058 -0.00122 0.00093
Au7 0.00006 -0.00048 0.00013
Au8 -0.00086 -0.00031 -0.00080
Au9 -0.00196 0.00146 -0.00095
Au10 -0.00459 -0.00277 -0.00050
Au11 -0.00001 -0.00051 -0.00025
Au12 -0.00008 0.00018 0.00002
Au13 0.00054 0.00015 -0.00007
Au14 0.00014 0.00039 0.00000
Au15 0.00004 0.00024 0.00036
Au16 -0.00016 0.00011 0.00005
Au17 -0.00045 0.00075 -0.00039
Au18 0.00002 0.00001 0.00010
Au19 -0.00029 -0.00028 -0.00046
Au20 -0.00003 0.00047 -0.00020
Au21 -0.00126 0.00089 -0.00102
Au22 0.00006 0.00017 0.00051
Au23 0.00326 0.01107 0.00627
Au24 0.00015 0.00012 -0.00045
Au25 0.00185 0.00043 0.00453
Au26 -0.00003 -0.00010 -0.00002
Au27 -0.00086 0.00048 0.00041
Au28 0.00036 0.00002 0.00006
Au29 0.00890 -0.01047 0.00879
Au30 0.00134 -0.00006 -0.00033
Au31 0.00170 0.00099 0.00396
Au32 0.00039 0.00029 -0.00075
Au33 -0.01295 -0.01691 -0.07109
Au34 -0.00053 0.00011 0.00039
Au35 0.00017 0.00007 0.00049
Au36 0.00013 -0.00001 0.00034
Hg1 0.00011 -0.00020 0.00011
Hg2 -0.00235 -0.00366 -0.00253
Hg3 0.00020 0.00005 0.00026
Tl1 -0.00312 0.00088 -0.00181
Tl2 0.00043 -0.00011 -0.00019

Au33 moved by -0.00409 -0.00078 -0.01441; energy -606824.875794
Na1 -0.00027 0.00025 -0.00004
Na2 -0.00024 -0.00001 0.00013
Na3 -0.00007 0.00049 0.00017
Na4 -0.00546 -0.00241 -0.00076
Zn1 -0.00013 -0.00033 -0.00031
Zn2 0.00440 0.00426 -0.03082
Zn3 0.00102 0.00123 0.00330
Zn4 0.00048 0.00020 -0.00041
Zn5 -0.00005 -0.00013 0.00002
Zn6 0.00015 0.00040 0.00037
Zn7 0.00003 -0.00013 -0.00012
Zn8 -0.00028 -0.00021 -0.00015
Zn9 -0.01336 -0.00670 -0.00529
Zn10 -0.00009 0.00040 -0.00028
Zn11 -0.00032 0.00003 -0.00029
Zn12 0.00614 -0.00310 0.00280
Ag1 -0.00006 0.00091 0.00053
Ag2 0.00001 -0.00007 -0.00030
Ag3 0.00260 0.00169 -0.00460
Au1 0.00007 0.00053 0.00089
Au2 -0.00019 -0.00066 0.00151
Au3 -0.00043 -0.00001 -0.00045
Au4 0.00437 -0.01753 -0.01668
Au5 -0.00807 0.00566 -0.00359
Au6 0.00007 0.00131 -0.00104
Au7 0.00037 0.00010 -0.00002
Au8 0.00077 0.00057 0.00076
Au9 0.00079 -0.00118 0.00071
Au10 0.00523 0.00239 0.00087
Au11 -0.00002 -0.00036 -0.00011
Au12 0.00017 0.00000 0.00013
Au13 0.00003 0.00038 -0.00014
Au14 -0.00038 -0.00085 -0.00005
Au15 0.00003 -0.00013 -0.00009
Au16 -0.00037 0.00012 -0.00005
Au17 0.00079 -0.00089 0.00030
Au18 0.00006 0.00028 -0.00018
Au19 -0.00025 0.00009 0.00070
Au20 0.00028 -0.00011 -0.00023
Au21 0.00150 -0.00122 0.00070
Au22 0.00000 -0.00022 -0.00024
Au23 -0.00313 -0.01219 -0.00641
Au24 0.00023 -0.00017 0.00030
Au25 -0.00171 -0.00036 -0.00452
Au26 -0.00008 -0.00025 0.00032
Au27 0.00117 -0.00021 -0.00066
Au28 -0.00021 0.00000 -0.00006
Au29 -0.00910 0.00950 -0.00799
Au30 -0.00103 0.00052 0.00004
Au31 -0.00216 -0.00061 -0.00312
Au32 -0.00049 -0.00012 0.00012
Au33 0.01240 0.01646 0.07159
Au34 0.00000 0.00002 0.00006
Au35 -0.00049 0.00001 -0.00025
Au36 -0.00009 0.00030 -0.00051
Hg1 -0.00008 -0.00007 0.00008
Hg2 0.00237 0.00371 0.00196
Hg3 -0.00024 -0.00016 0.00007
Tl1 0.00310 -0.00145 0.00159
Tl2 0.00022 0.00007 -0.00023

Au34 moved by 0.01500 -0.00009 0.00013; energy -606824.875892
Na1 -0.00012 0.00021 0.00014
Na2 -0.00017 -0.00009 0.00033
Na3 0.00045 0.00008 0.00029
Na4 -0.00006 0.00046 -0.00179
Zn1 -0.00019 0.00000 0.00008
Zn2 0.00002 -0.00015 0.00001
Zn3 0.00014 -0.00016 0.00024
Zn4 0.00046 0.00014 -0.00013
Zn5 -0.00414 0.00077 -0.00322
Zn6 0.00017 -0.00032 0.00019
Zn7 0.00008 -0.00032 0.00045
Zn8 -0.00387 0.00405 -0.00113
Zn9 0.00009 -0.00009 -0.00031
Zn10 0.01469 0.00829 0.01016
Zn11 0.01531 -0.01273 -0.00839
Zn12 0.00038 0.00027 -0.00018
Ag1 -0.00020 -0.00016 0.00061
Ag2 -0.00028 0.00016 0.00049
Ag3 0.00874 0.00493 0.00320
Au1 0.00035 -0.00026 0.00006
Au2 0.00008 -0.00032 0.00009
Au3 -0.00006 -0.00050 -0.00023
Au4 0.00013 -0.00003 -0.00023
Au5 -0.00006 0.00014 0.00012
Au6 -0.00086 0.00058 -0.00061
Au7 0.00057 -0.00064 0.00026
Au8 0.00058 -0.00147 -0.00046
Au9 -0.00065 0.00031 -0.00005
Au10 -0.00056 0.00102 -0.00124
Au11 0.00015 0.00060 0.00010
Au12 -0.00293 -0.00019 0.00110
Au13 0.00051 0.00021 0.00017
Au14 0.00080 -0.00242 -0.00045
Au15 -0.00441 -0.00153 -0.00136
Au16 -0.00050 0.00018 0.00025
Au17 0.00004 0.00040 -0.00045
Au18 0.00796 -0.00895 0.00977
Au19 -0.00290 -0.00023 0.00025
Au20 -0.00016 0.00005 -0.00004
Au21 0.01037 0.00634 -0.00752
Au22 -0.00085 0.00121 -0.00117
Au23 0.00022 -0.00006 -0.00007
Au24 0.00035 -0.00020 -0.00021
Au25 -0.00202 0.00029 0.00010
Au26 0.00011 0.00021 0.00204
Au27 0.00024 0.00038 0.00015
Au28 0.00083 -0.00028 -0.00139
Au29 0.00229 -0.00027 0.00031
Au30 0.00488 -0.00829 0.00905
Au31 -0.00004 0.00010 0.00020
Au32 0.00048 0.00066 0.00210
Au33 0.00107 0.00072 -0.00081
Au34 -0.05478 0.00530 -0.00269
Au35 -0.00039 0.00032 0.00048
Au36 0.00027 0.00012 -0.00024
Hg1 -0.00009 -0.00063 0.00034
Hg2 0.00859 -0.00183 -0.00614
Hg3 -0.00015 -0.00003 0.00030
Tl1 -0.00197 0.00360 -0.00258
Tl2 0.00101 0.00009 -0.00033

Au34 moved by -0.01500 0.00009 -0.00013; energy -606824.875879
Na1 -0.00017 0.00023 -0.00003
Na2 -0.00030 -0.00012 0.00025
Na3 -0.00045 0.00049 0.00024
Na4 0.00019 -0.00035 0.00183
Zn1 -0.00008 -0.00043 -0.00023
Zn2 0.00001 0.00008 0.00001
Zn3 -0.00017 -0.00006 0.00012
Zn4 -0.00010 0.00011 -0.00013
Zn5 0.00426 -0.00072 0.00321
Zn6 -0.00010 -0.00002 -0.00010
Zn7 -0.00003 0.00012 -0.00046
Zn8 0.00366 -0.00444 0.00094
Zn9 -0.00028 0.00016 -0.00022
Zn10 -0.01507 -0.00861 -0.01144
Zn11 -0.01640 0.01377 0.00916
Zn12 -0.00031 -0.00015 0.00022
Ag1 -0.00006 0.00043 -0.00046
Ag2 0.00025 -0.00028 -0.00060
Ag3 -0.00773 -0.00446 -0.00265
Au1 -0.00024 0.00065 0.00001
Au2 0.00008 -0.00009 -0.00010
Au3 -0.00021 0.00012 0.00003
Au4 0.00038 -0.00005 0.00035
Au5 0.00009 0.00056 -0.00018
Au6 0.00035 -0.00052 0.00053
Au7 -0.00016 0.00026 -0.00016
Au8 -0.00066 0.00174 0.00043
Au9 -0.00053 -0.00003 -0.00018
Au10 0.00122 -0.00140 0.00157
Au11 -0.00020 -0.00150 -0.00048
Au12 0.00300 0.00035 -0.00094
Au13 0.00006 0.00033 -0.00037
Au14 -0.00104 0.00196 0.00039
Au15 0.00439 0.00164 0.00171
Au16 -0.00004 0.00004 -0.00025
Au17 0.00030 -0.00054 0.00036
Au18 -0.00755 0.00879 -0.00936
Au19 0.00235 0.00005 0.00002
Au20 0.00040 0.00030 -0.00039
Au21 -0.01058 -0.00700 0.00756
Au22 0.00092 -0.00127 0.00143
Au23 -0.00003 -0.00037 0.00030
Au24 0.00002 0.00014 0.00006
Au25 0.00213 -0.00023 -0.00019
Au26 -0.00022 -0.00056 -0.00174
Au27 0.00005 -0.00010 -0.00038
Au28 -0.00070 0.00030 0.00144
Au29 -0.00311 -0.00013 0.00007
Au30 -0.00480 0.00911 -0.00972
Au31 -0.00037 0.00029 0.00070
Au32 -0.00060 -0.00048 -0.00272
Au33 -0.00102 -0.00049 0.00040
Au34 0.05558 -0.00527 0.00289
Au35 0.00008 -0.00022 -0.00025
Au36 -0.00022 0.00016 0.00007
Hg1 0.00012 0.00038 -0.00016
Hg2 -0.00806 0.00173 0.00532
Hg3 0.00011 -0.00008 0.00002
Tl1 0.00191 -0.00416 0.00236
Tl2 -0.00035 -0.00013 -0.00008

Au34 moved by 0.00259 0.01477 -0.00006; energy -606824.875776
Na1 -0.00016 0.00045 -0.00004
Na2 -0.00023 0.00015 0.00046
Na3 -0.00003 0.00033 0.00018
Na4 0.00062 -0.00005 -0.00201
Zn1 -0.00014 -0.00054 -0.00042
Zn2 0.00003 0.00003 0.00002
Zn3 0.00032 0.00001 0.00025
Zn4 0.00010 0.00020 -0.00002
Zn5 0.00005 -0.00422 -0.00231
Zn6 0.00004 0.00020 0.00006
Zn7 0.00018 0.00008 -0.00042
Zn8 0.00292 0.02794 -0.00475
Zn9 -0.00030 0.00002 -0.00025
Zn10 0.01158 0.00167 0.00704
Zn11 -0.01010 0.00323 0.00405
Zn12 -0.00013 0.00000 -0.00013
Ag1 -0.00035 0.00003 0.00039
Ag2 -0.00037 -0.00002 0.00005
Ag3 0.00639 0.00028 0.00191
Au1 -0.00029 -0.00069 -0.00017
Au2 0.00014 -0.00021 -0.00013
Au3 -0.00027 0.00018 -0.00004
Au4 0.00004 -0.00003 -0.00020
Au5 -0.00031 0.00008 0.00036
Au6 0.00014 -0.00010 0.00094
Au7 -0.00051 -0.00256 0.00072
Au8 -0.00073 0.00288 -0.00018
Au9 -0.00054 0.00066 0.00005
Au10 0.00127 -0.00068 0.00102
Au11 0.00053 0.00090 0.00019
Au12 0.00127 0.00865 0.00945
Au13 0.00022 0.00033 0.00038
Au14 -0.00231 0.00264 0.00037
Au15 -0.00461 0.01186 0.02041
Au16 0.00007 0.00014 -0.00003
Au17 0.00064 0.00179 -0.00201
Au18 -0.00856 0.00307 -0.00612
Au19 -0.00105 -0.00025 -0.00020
Au20 0.00004 0.00019 -0.00035
Au21 0.00827 0.00217 -0.00552
Au22 0.00102 -0.00037 0.00075
Au23 0.00009 -0.00012 -0.00018
Au24 0.00026 0.00026 0.00000
Au25 0.00006 -0.00023 -0.00023
Au26 0.00033 -0.00069 0.00094
Au27 0.00050 0.00018 0.00003
Au28 0.00024 -0.00058 -0.00028
Au29 0.00020 -0.00057 -0.00010
Au30 -0.00546 0.00183 -0.00577
Au31 -0.00031 0.00037 0.00027
Au32 0.00032 -0.00011 0.00056
Au33 0.00031 0.00052 -0.00030
Au34 -0.00468 -0.07412 -0.01203
Au35 -0.00038 0.00012 0.00031
Au36 0.00035 0.00004 -0.00012
Hg1 0.00014 -0.00062 0.00035
Hg2 -0.00286 -0.00132 0.00034
Hg3 -0.00003 -0.00006 0.00000
Tl1 0.00552 0.01464 -0.00703
Tl2 0.00050 0.00002 -0.00047

Au34 moved by -0.00259 -0.01477 0.00006; energy -606824.875707
Na1 -0.00013 0.00000 0.00015
Na2 -0.00023 -0.00035 0.00012
Na3 0.00002 0.00025 0.00035
Na4 -0.00047 0.00014 0.00203
Zn1 -0.00012 0.00011 0.00026
Zn2 0.00002 -0.00011 0.00000
Zn3 -0.00034 -0.00024 0.00012
Zn4 0.00027 0.00005 -0.00024
Zn5 0.00003 0.00429 0.00226
Zn6 0.00003 -0.00055 0.00003
Zn7 -0.00012 -0.00027 0.00041
Zn8 -0.00344 -0.03071 0.00492
Zn9 0.00012 0.00005 -0.00029
Zn10 -0.01153 -0.00145 -0.00788
Zn11 0.00964 -0.00302 -0.00372
Zn12 0.00022 0.00012 0.00018
Ag1 0.00009 0.00023 -0.00023
Ag2 0.00034 -0.00011 -0.00017
Ag3 -0.00573 -0.00016 -0.00152
Au1 0.00037 0.00102 0.00027
Au2 0.00000 -0.00019 0.00012
Au3 0.00000 -0.00057 -0.00016
Au4 0.00046 -0.00007 0.00030
Au5 0.00034 0.00063 -0.00042
Au6 -0.00066 0.00017 -0.00102
Au7 0.00094 0.00221 -0.00064
Au8 0.00061 -0.00255 0.00015
Au9 -0.00063 -0.00038 -0.00029
Au10 -0.00063 0.00031 -0.00070
Au11 -0.00061 -0.00182 -0.00056
Au12 -0.00113 -0.00793 -0.00865
Au13 0.00035 0.00021 -0.00058
Au14 0.00212 -0.00311 -0.00042
Au15 0.00488 -0.01229 -0.02108
Au16 -0.00062 0.00007 0.00002
Au17 -0.00031 -0.00196 0.00197
Au18 0.00888 -0.00280 0.00624
Au19 0.00053 0.00005 0.00044
Au20 0.00021 0.00016 -0.00008
Au21 -0.00826 -0.00251 0.00536
Au22 -0.00095 0.00031 -0.00048
Au23 0.00010 -0.00031 0.00041
Au24 0.00012 -0.00033 -0.00016
Au25 0.00005 0.00031 0.00014
Au26 -0.00044 0.00035 -0.00063
Au27 -0.00021 0.00011 -0.00027
Au28 -0.00009 0.00059 0.00030
Au29 -0.00090 0.00016 0.00049
Au30 0.00555 -0.00131 0.00533
Au31 -0.00010 0.00003 0.00063
Au32 -0.00043 0.00027 -0.00118
Au33 -0.00028 -0.00031 -0.00009
Au34 0.00461 0.07568 0.01280
Au35 0.00007 -0.00004 -0.00008
Au36 -0.00030 0.00024 -0.00005
Hg1 -0.00011 0.00035 -0.00017
Hg2 0.00287 0.00141 -0.00084
Hg3 -0.00001 -0.00006 0.00033
Tl1 -0.00518 -0.01431 0.00642
Tl2 0.00015 -0.00007 0.00005

Au34 moved by 0.00409 0.00078 0.01441; energy -606824.875751
Na1 -0.00006 0.00006 0.00015
Na2 -0.00017 0.00008 0.00045
Na3 0.00017 0.00024 0.00039
Na4 -0.00172 -0.00108 0.00397
Zn1 -0.00018 -0.00085 -0.00052
Zn2 0.00011 0.00007 0.00001
Zn3 0.00001 -0.00017 0.00027
Zn4 0.00015 0.00005 -0.00012
Zn5 -0.00531 -0.00294 0.03291
Zn6 -0.00006 -0.00027 0.00028
Zn7 -0.00016 -0.00022 0.00050
Zn8 -0.00163 -0.00118 -0.00407
Zn9 0.00006 -0.00011 -0.00014
Zn10 0.01525 0.00721 0.00554
Zn11 -0.00490 0.00249 -0.00269
Zn12 0.00024 0.00008 0.00034
Ag1 -0.00002 0.00016 -0.00008
Ag2 0.00026 -0.00008 0.00020
Ag3 0.00554 0.00269 0.00032
Au1 0.00023 0.00043 0.00013
Au2 0.00033 -0.00034 0.00005
Au3 -0.00008 -0.00015 -0.00014
Au4 0.00022 0.00022 0.00015
Au5 0.00017 0.00053 -0.00030
Au6 -0.00074 0.00087 -0.00053
Au7 0.00014 -0.00008 0.00010
Au8 -0.00020 -0.00008 -0.00036
Au9 -0.00047 0.00045 0.00022
Au10 -0.00107 0.00084 -0.00080
Au11 -0.00004 -0.00040 -0.00032
Au12 0.00186 0.01149 0.00586
Au13 0.00070 0.00077 -0.00155
Au14 -0.00024 -0.00021 -0.00082
Au15 -0.00448 0.01477 0.01815
Au16 0.00001 -0.00003 0.00022
Au17 -0.00032 -0.00186 0.00134
Au18 0.01262 -0.01022 0.00768
Au19 -0.00098 -0.00058 -0.00056
Au20 -0.00026 0.00009 -0.00012
Au21 -0.00286 -0.00178 -0.00135
Au22 -0.00127 0.00127 -0.00078
Au23 -0.00006 -0.00014 0.00028
Au24 0.00012 -0.00002 -0.00015
Au25 -0.00025 -0.00021 -0.00009
Au26 0.00157 0.00019 0.00447
Au27 0.00044 0.00011 -0.00029
Au28 -0.00073 0.00035 0.00046
Au29 0.00075 -0.00045 0.00002
Au30 0.00603 -0.00740 0.00638
Au31 -0.00024 0.00024 0.00079
Au32 0.00186 0.00091 0.00350
Au33 0.00003 0.00024 -0.00011
Au34 -0.01692 -0.01411 -0.07561
Au35 -0.00027 -0.00006 0.00045
Au36 0.00038 0.00012 0.00023
Hg1 0.00019 -0.00013 -0.00002
Hg2 -0.00165 -0.00039 -0.00257
Hg3 -0.00034 -0.00003 0.00031
Tl1 -0.00232 -0.00174 -0.00189
Tl2 0.00055 0.00030 -0.00011

Au34 moved by -0.00409 -0.00078 -0.01441; energy -606824.875684
Na1 -0.00023 0.00038 -0.00004
Na2 -0.00029 -0.00028 0.00013
Na3 -0.00018 0.00034 0.00014
Na4 0.00197 0.00126 -0.00412
Zn1 -0.00008 0.00041 0.00038
Zn2 -0.00008 -0.00015 0.00001
Zn3 -0.00004 -0.00006 0.00010
Zn4 0.00021 0.00019 -0.00014
Zn5 0.00494 0.00278 -0.03052
Zn6 0.00012 -0.00007 -0.00019
Zn7 0.00022 0.00002 -0.00050
Zn8 0.00138 0.00085 0.00387
Zn9 -0.00023 0.00018 -0.00040
Zn10 -0.01563 -0.00741 -0.00642
Zn11 0.00478 -0.00235 0.00281
Zn12 -0.00017 0.00004 -0.00029
Ag1 -0.00025 0.00011 0.00024
Ag2 -0.00028 -0.00004 -0.00031
Ag3 -0.00493 -0.00248 -0.00001
Au1 -0.00011 -0.00004 -0.00006
Au2 -0.00017 -0.00006 -0.00005
Au3 -0.00019 -0.00025 -0.00006
Au4 0.00029 -0.00031 -0.00004
Au5 -0.00014 0.00019 0.00023
Au6 0.00022 -0.00081 0.00045
Au7 0.00027 -0.00031 0.00000
Au8 0.00011 0.00035 0.00033
Au9 -0.00071 -0.00017 -0.00047
Au10 0.00172 -0.00122 0.00113
Au11 0.00001 -0.00047 -0.00004
Au12 -0.00172 -0.01074 -0.00542
Au13 -0.00012 -0.00022 0.00133
Au14 0.00000 -0.00022 0.00077
Au15 0.00481 -0.01574 -0.01888
Au16 -0.00056 0.00024 -0.00022
Au17 0.00064 0.00169 -0.00142
Au18 -0.01192 0.00996 -0.00739
Au19 0.00047 0.00038 0.00081
Au20 0.00050 0.00026 -0.00031
Au21 0.00312 0.00146 0.00100
Au22 0.00134 -0.00132 0.00104
Au23 0.00025 -0.00029 -0.00005
Au24 0.00025 -0.00003 -0.00001
Au25 0.00036 0.00029 0.00001
Au26 -0.00170 -0.00054 -0.00424
Au27 -0.00015 0.00016 0.00006
Au28 0.00086 -0.00034 -0.00043
Au29 -0.00147 0.00004 0.00038
Au30 -0.00613 0.00831 -0.00700
Au31 -0.00017 0.00016 0.00010
Au32 -0.00191 -0.00072 -0.00405
Au33 0.00000 -0.00003 -0.00028
Au34 0.01684 0.01525 0.07505
Au35 -0.00003 0.00014 -0.00023
Au36 -0.00032 0.00017 -0.00043
Hg1 -0.00016 -0.00013 0.00021
Hg2 0.00168 0.00046 0.00207
Hg3 0.00029 -0.00008 0.00001
Tl1 0.00233 0.00116 0.00170
Tl2 0.00009 -0.00035 -0.00031

Au35 moved by 0.01500 -0.00009 0.00013; energy -606824.875665
Na1 -0.00019 0.00020 -0.00004
Na2 0.01309 -0.00684 -0.00628
Na3 0.00002 0.00017 0.00029
Na4 0.00011 -0.00004 0.00009
Zn1 0.00008 -0.00006 -0.00005
Zn2 0.00038 -0.00002 0.00017
Zn3 0.00006 -0.00034 0.00070
Zn4 0.02689 0.01216 0.01262
Zn5 0.00069 0.00038 0.00024
Zn6 -0.00265 0.00590 -0.00232
Zn7 0.00007 -0.00033 -0.00003
Zn8 0.00008 -0.00060 0.00014
Zn9 0.00039 -0.00014 -0.00079
Zn10 0.00049 0.00020 -0.00045
Zn11 -0.00126 0.00001 -0.00010
Zn12 0.00009 0.00006 0.00026
Ag1 -0.00002 0.00026 0.00008
Ag2 0.00002 -0.00101 -0.00020
Ag3 -0.00209 0.00005 0.00086
Au1 -0.00004 0.00045 -0.00019
Au2 0.00056 0.00017 0.00018
Au3 0.00423 0.00323 -0.00278
Au4 -0.00164 0.00208 -0.00895
Au5 0.00066 0.00072 0.00179
Au6 -0.00124 -0.00059 -0.00055
Au7 0.00531 -0.00873 0.00647
Au8 0.00020 0.00021 0.00018
Au9 -0.00278 0.00270 0.00351
Au10 0.00028 -0.00031 -0.00002
Au11 -0.00091 0.00059 -0.00121
Au12 0.02103 0.01049 0.00656
Au13 0.00030 0.00010 -0.00008
Au14 0.00020 -0.00012 -0.00011
Au15 0.00012 -0.00007 -0.00006
Au16 -0.00012 -0.00016 0.00017
Au17 0.00050 -0.00150 -0.00022
Au18 0.00025 -0.00023 -0.00036
Au19 -0.00075 0.00037 -0.00036
Au20 0.00023 -0.00004 -0.00023
Au21 0.00019 -0.00021 -0.00007
Au22 0.00020 0.00051 0.00002
Au23 -0.00066 0.00078 -0.00091
Au24 0.00029 -0.00008 0.00008
Au25 0.01760 -0.01209 -0.01122
Au26 0.00004 -0.00038 0.00005
Au27 0.00248 0.00095 -0.00165
Au28 0.00028 -0.00014 0.00009
Au29 -0.00041 -0.00041 0.00008
Au30 0.00068 0.00004 0.00058
Au31 0.00421 -0.00883 0.00938
Au32 -0.00251 0.00519 -0.00249
Au33 0.00017 0.00036 0.00010
Au34 -0.00050 -0.00012 0.00018
Au35 -0.08364 -0.00569 -0.00104
Au36 -0.00011 0.00018 -0.00004
Hg1 0.00032 -0.00004 -0.00030
Hg2 -0.00014 0.00010 -0.00025
Hg3 -0.00144 0.00047 -0.00300
Tl1 0.00008 0.00006 0.00178
Tl2 0.00022 -0.00001 -0.00031

Au35 moved by -0.01500 0.00009 -0.00013; energy -606824.875688
Na1 -0.00009 0.00024 0.00015
Na2 -0.01411 0.00697 0.00717
Na3 -0.00002 0.00041 0.00024
Na4 0.00003 0.00014 -0.00004
Zn1 -0.00034 -0.00036 -0.00009
Zn2 -0.00032 -0.00005 -0.00015
Zn3 -0.00009 0.00012 -0.00036
Zn4 -0.02479 -0.01109 -0.01196
Zn5 -0.00061 -0.00033 -0.00016
Zn6 0.00263 -0.00623 0.00243
Zn7 -0.00001 0.00013 0.00001
Zn8 -0.00034 0.00016 -0.00033
Zn9 -0.00056 0.00019 0.00025
Zn10 -0.00001 0.00005 -0.00011
Zn11 0.00113 0.00014 0.00029
Zn12 0.00001 0.00007 -0.00021
Ag1 -0.00025 0.00001 0.00008
Ag2 -0.00005 0.00089 0.00009
Ag3 0.00250 0.00006 -0.00056
Au1 0.00016 -0.00004 0.00025
Au2 -0.00039 -0.00056 -0.00018
Au3 -0.00447 -0.00357 0.00253
Au4 0.00203 -0.00213 0.00898
Au5 -0.00064 0.00000 -0.00184
Au6 0.00071 0.00064 0.00044
Au7 -0.00514 0.00878 -0.00677
Au8 -0.00029 0.00006 -0.00021
Au9 0.00156 -0.00249 -0.00381
Au10 0.00036 -0.00006 0.00035
Au11 0.00087 -0.00145 0.00083
Au12 -0.02255 -0.01121 -0.00706
Au13 0.00027 0.00044 -0.00012
Au14 -0.00044 -0.00032 0.00005
Au15 -0.00005 0.00017 0.00034
Au16 -0.00041 0.00037 -0.00017
Au17 -0.00017 0.00135 0.00013
Au18 -0.00016 0.00054 0.00028
Au19 0.00021 -0.00056 0.00060
Au20 0.00001 0.00040 -0.00020
Au21 0.00005 -0.00013 -0.00025
Au22 -0.00013 -0.00054 0.00026
Au23 0.00085 -0.00121 0.00115
Au24 0.00009 0.00001 -0.00024
Au25 -0.01642 0.01143 0.01048
Au26 -0.00015 0.00003 0.00026
Au27 -0.00220 -0.00068 0.00144
Au28 -0.00013 0.00015 -0.00007
Au29 -0.00028 0.00000 0.00032
Au30 -0.00037 0.00042 -0.00085
Au31 -0.00442 0.00885 -0.00810
Au32 0.00247 -0.00505 0.00191
Au33 -0.00015 -0.00015 -0.00048
Au34 -0.00003 0.00025 0.00027
Au35 0.08282 0.00617 0.00149
Au36 0.00015 0.00011 -0.00013
Hg1 -0.00030 -0.00023 0.00047
Hg2 0.00017 -0.00005 -0.00028
Hg3 0.00145 -0.00057 0.00332
Tl1 -0.00008 -0.00064 -0.00202
Tl2 0.00043 -0.00003 -0.00011

Au35 moved by 0.00259 0.01477 -0.00006; energy -606824.875783
Na1 -0.00009 0.00030 0.00014
Na2 -0.00517 0.00000 0.00249
Na3 -0.00006 0.00030 0.00028
Na4 0.00002 0.00013 -0.00024
Zn1 -0.00041 0.00002 -0.00042
Zn2 -0.00019 0.00009 -0.00024
Zn3 0.00005 0.00001 0.00003
Zn4 0.01611 0.00147 0.00686
Zn5 0.00059 0.00102 0.00002
Zn6 0.00671 0.02875 -0.00973
Zn7 0.00018 -0.00067 0.00021
Zn8 0.00003 0.00016 -0.00034
Zn9 -0.00006 0.00013 -0.00025
Zn10 0.00022 0.00024 -0.00050
Zn11 -0.00021 -0.00014 -0.00004
Zn12 0.00002 0.00019 0.00010
Ag1 0.00004 0.00040 0.00014
Ag2 -0.00098 0.00162 0.00014
Ag3 -0.00015 0.00822 0.00964
Au1 0.00020 0.00007 0.00051
Au2 -0.00001 -0.00037 -0.00020
Au3 0.00356 0.00114 -0.00191
Au4 0.00234 -0.00450 -0.00724
Au5 0.00062 0.00001 0.00115
Au6 -0.00114 -0.00038 -0.00035
Au7 -0.00979 0.00225 -0.00505
Au8 0.00003 -0.00035 -0.00008
Au9 -0.00294 0.00894 0.01128
Au10 0.00045 -0.00014 0.00024
Au11 0.00087 -0.00101 0.00027
Au12 0.01620 0.00281 0.00564
Au13 0.00030 0.00056 -0.00005
Au14 -0.00007 -0.00031 -0.00002
Au15 0.00014 0.00027 0.00003
Au16 -0.00018 -0.00123 -0.00168
Au17 -0.00126 0.00324 -0.00011
Au18 -0.00014 -0.00114 0.00026
Au19 0.00003 -0.00037 0.00035
Au20 0.00001 0.00026 -0.00050
Au21 0.00020 0.00011 -0.00027
Au22 0.00076 0.00077 0.00009
Au23 0.00096 -0.00071 0.00089
Au24 0.00016 0.00002 -0.00011
Au25 -0.00724 0.00001 0.00271
Au26 -0.00020 -0.00064 0.00012
Au27 0.00210 0.00056 -0.00134
Au28 0.00004 0.00011 -0.00003
Au29 -0.00083 -0.00036 0.00008
Au30 0.00008 0.00045 0.00038
Au31 -0.00713 0.00175 -0.00458
Au32 0.00425 0.01971 -0.00591
Au33 -0.00002 -0.00009 -0.00008
Au34 -0.00004 0.00007 0.00004
Au35 -0.02075 -0.06940 0.00316
Au36 0.00004 0.00043 -0.00014
Hg1 -0.00034 0.00007 0.00011
Hg2 0.00002 -0.00003 -0.00080
Hg3 0.00171 -0.00401 -0.00604
Tl1 0.00037 -0.00083 0.00071
Tl2 0.00003 0.00003 0.00022

Au35 moved by -0.00259 -0.01477 0.00006; energy -606824.875744
Na1 -0.00019 0.00015 -0.00004
Na2 0.00471 -0.00027 -0.00192
Na3 0.00006 0.00028 0.00025
Na4 0.00013 -0.00003 0.00030
Zn1 0.00015 -0.00044 0.00029
Zn2 0.00023 -0.00017 0.00026
Zn3 -0.00007 -0.00023 0.00032
Zn4 -0.01522 -0.00126 -0.00687
Zn5 -0.00053 -0.00097 0.00007
Zn6 -0.00619 -0.02691 0.00908
Zn7 -0.00013 0.00047 -0.00021
Zn8 -0.00029 -0.00060 0.00015
Zn9 -0.00011 -0.00008 -0.00028
Zn10 0.00024 0.00001 -0.00006
Zn11 0.00008 0.00031 0.00025
Zn12 0.00006 -0.00006 -0.00006
Ag1 -0.00030 -0.00013 0.00003
Ag2 0.00098 -0.00177 -0.00026
Ag3 0.00060 -0.00855 -0.00986
Au1 -0.00008 0.00034 -0.00045
Au2 0.00017 -0.00002 0.00020
Au3 -0.00380 -0.00155 0.00169
Au4 -0.00188 0.00429 0.00742
Au5 -0.00059 0.00070 -0.00121
Au6 0.00062 0.00045 0.00026
Au7 0.00991 -0.00255 0.00492
Au8 -0.00012 0.00062 0.00005
Au9 0.00176 -0.00810 -0.01086
Au10 0.00020 -0.00024 0.00008
Au11 -0.00091 0.00015 -0.00065
Au12 -0.01676 -0.00265 -0.00574
Au13 0.00027 -0.00003 -0.00016
Au14 -0.00016 -0.00012 -0.00005
Au15 -0.00007 -0.00016 0.00025
Au16 -0.00035 0.00142 0.00167
Au17 0.00155 -0.00334 0.00002
Au18 0.00022 0.00141 -0.00033
Au19 -0.00056 0.00017 -0.00012
Au20 0.00024 0.00010 0.00007
Au21 0.00005 -0.00044 -0.00005
Au22 -0.00066 -0.00078 0.00019
Au23 -0.00076 0.00027 -0.00064
Au24 0.00022 -0.00008 -0.00004
Au25 0.00738 0.00016 -0.00280
Au26 0.00009 0.00029 0.00020
Au27 -0.00182 -0.00026 0.00111
Au28 0.00012 -0.00011 0.00004
Au29 0.00013 -0.00005 0.00031
Au30 0.00021 0.00001 -0.00064
Au31 0.00694 -0.00140 0.00563
Au32 -0.00476 -0.02114 0.00584
Au33 0.00006 0.00030 -0.00031
Au34 -0.00049 0.00007 0.00041
Au35 0.02052 0.06876 -0.00292
Au36 0.00001 -0.00013 -0.00003
Hg1 0.00036 -0.00034 0.00006
Hg2 0.00001 0.00009 0.00029
Hg3 -0.00175 0.00397 0.00643
Tl1 -0.00037 0.00026 -0.00092
Tl2 0.00062 -0.00008 -0.00063

Au35 moved by 0.00409 0.00078 0.01441; energy -606824.875722
Na1 -0.00025 0.00043 0.00047
Na2 -0.00351 0.00130 -0.00014
Na3 0.00004 0.00028 0.00030
Na4 0.00010 -0.00015 0.00041
Zn1 -0.00036 -0.00025 -0.00008
Zn2 0.00057 0.00000 0.00043
Zn3 0.00017 0.00013 0.00003
Zn4 0.02062 0.00821 0.00509
Zn5 0.00013 0.00015 0.00009
Zn6 -0.00298 -0.00593 -0.00276
Zn7 0.00018 -0.00015 0.00019
Zn8 -0.00019 -0.00061 0.00027
Zn9 -0.00031 0.00005 0.00022
Zn10 0.00033 0.00003 -0.00013
Zn11 -0.00016 -0.00018 -0.00034
Zn12 0.00007 0.00006 0.00008
Ag1 -0.00011 0.00001 0.00027
Ag2 0.00011 -0.00018 -0.00051
Ag3 0.00038 0.00944 0.00606
Au1 0.00018 0.00021 0.00029
Au2 -0.00028 -0.00032 -0.00013
Au3 -0.00109 -0.00062 -0.00043
Au4 -0.00768 -0.00322 0.02659
Au5 0.00233 0.00090 0.00424
Au6 -0.00128 -0.00023 -0.00056
Au7 0.01107 -0.00994 0.00704
Au8 0.00020 0.00008 0.00017
Au9 -0.00120 0.01103 0.00648
Au10 0.00006 -0.00046 0.00041
Au11 -0.00128 0.00081 -0.00121
Au12 0.01553 0.00763 0.00382
Au13 0.00034 0.00027 -0.00026
Au14 -0.00014 -0.00076 -0.00017
Au15 0.00001 -0.00003 0.00038
Au16 0.00002 -0.00158 -0.00121
Au17 -0.00004 -0.00013 -0.00049
Au18 0.00014 0.00052 -0.00005
Au19 -0.00086 0.00049 -0.00045
Au20 0.00003 -0.00022 -0.00022
Au21 -0.00006 -0.00010 -0.00009
Au22 0.00030 0.00031 -0.00011
Au23 -0.00107 0.00063 -0.00097
Au24 0.00039 -0.00027 -0.00003
Au25 -0.00517 0.00176 -0.00412
Au26 0.00009 -0.00013 -0.00017
Au27 -0.00083 -0.00006 -0.00021
Au28 0.00016 -0.00005 -0.00047
Au29 -0.00064 -0.00032 -0.00009
Au30 0.00141 0.00102 -0.00142
Au31 0.00840 -0.00896 0.00704
Au32 -0.00285 -0.00345 -0.00393
Au33 0.00014 0.00004 0.00024
Au34 0.00004 0.00015 0.00043
Au35 -0.02384 -0.00273 -0.07493
Au36 0.00007 0.00011 -0.00005
Hg1 0.00038 -0.00004 -0.00039
Hg2 0.00002 -0.00030 -0.00040
Hg3 -0.00946 -0.00522 0.02260
Tl1 0.00161 0.00038 0.00295
Tl2 0.00005 0.00020 -0.00006

Au35 moved by -0.00409 -0.00078 -0.01441; energy -606824.875696
Na1 -0.00004 0.00002 -0.00035
Na2 0.00308 -0.00151 0.00066
Na3 -0.00004 0.00030 0.00023
Na4 0.00005 0.00025 -0.00035
Zn1 0.00010 -0.00017 -0.00006
Zn2 -0.00051 -0.00007 -0.00041
Zn3 -0.00020 -0.00035 0.00032
Zn4 -0.01934 -0.00759 -0.00520
Zn5 -0.00005 -0.00010 0.00000
Zn6 0.00306 0.00561 0.00293
Zn7 -0.00012 -0.00005 -0.00020
Zn8 -0.00008 0.00017 -0.00045
Zn9 0.00015 0.00001 -0.00077
Zn10 0.00014 0.00022 -0.00043
Zn11 0.00002 0.00034 0.00055
Zn12 0.00003 0.00006 -0.00003
Ag1 -0.00015 0.00025 -0.00011
Ag2 -0.00014 0.00006 0.00039
Ag3 0.00006 -0.00979 -0.00603
Au1 -0.00006 0.00020 -0.00024
Au2 0.00044 -0.00009 0.00012
Au3 0.00078 0.00022 0.00026
Au4 0.00877 0.00345 -0.02824
Au5 -0.00223 -0.00016 -0.00422
Au6 0.00076 0.00029 0.00046
Au7 -0.01120 0.01012 -0.00732
Au8 -0.00029 0.00019 -0.00020
Au9 0.00004 -0.01017 -0.00638
Au10 0.00059 0.00009 -0.00008
Au11 0.00125 -0.00167 0.00083
Au12 -0.01611 -0.00778 -0.00375
Au13 0.00022 0.00028 0.00005
Au14 -0.00008 0.00034 0.00011
Au15 0.00006 0.00013 -0.00010
Au16 -0.00055 0.00180 0.00120
Au17 0.00038 -0.00002 0.00039
Au18 -0.00005 -0.00022 -0.00003
Au19 0.00033 -0.00069 0.00069
Au20 0.00022 0.00058 -0.00020
Au21 0.00031 -0.00023 -0.00023
Au22 -0.00024 -0.00035 0.00037
Au23 0.00127 -0.00107 0.00121
Au24 -0.00002 0.00021 -0.00012
Au25 0.00515 -0.00161 0.00417
Au26 -0.00020 -0.00022 0.00048
Au27 0.00113 0.00035 -0.00005
Au28 0.00000 0.00005 0.00049
Au29 -0.00006 -0.00009 0.00048
Au30 -0.00110 -0.00055 0.00112
Au31 -0.00835 0.00889 -0.00579
Au32 0.00275 0.00370 0.00323
Au33 -0.00011 0.00017 -0.00063
Au34 -0.00056 -0.00002 0.00002
Au35 0.02326 0.00237 0.07539
Au36 -0.00002 0.00018 -0.00012
Hg1 -0.00035 -0.00023 0.00057
Hg2 0.00001 0.00036 -0.00012
Hg3 0.00891 0.00479 -0.02092
Tl1 -0.00166 -0.00097 -0.00325
Tl2 0.00061 -0.00024 -0.00035

Au36 moved by 0.01500 -0.00009 0.00013; energy -606824.875617
Na1 -0.00010 0.00010 0.00014
Na2 -0.00025 -0.00005 0.00031
Na3 -0.00008 0.00027 0.00016
Na4 -0.00090 0.00018 -0.00006
Zn1 -0.00255 0.00596 -0.00250
Zn2 0.00056 0.00045 0.00012
Zn3 0.00010 -0.00042 0.00034
Zn4 0.00018 -0.00021 -0.00015
Zn5 0.00060 0.00010 0.00019
Zn6 0.00019 0.00006 0.00012
Zn7 0.02375 0.01117 0.00999
Zn8 -0.00005 -0.00034 0.00029
Zn9 0.00012 0.00005 -0.00027
Zn10 0.00074 0.00005 -0.00068
Zn11 -0.00008 0.00007 0.00025
Zn12 -0.00092 0.00008 0.00004
Ag1 0.02285 -0.01192 -0.01284
Ag2 -0.00139 0.00153 -0.00604
Ag3 0.00025 0.00020 0.00029
Au1 0.00026 0.00013 0.00000
Au2 0.00004 -0.00046 0.00003
Au3 -0.00003 -0.00064 -0.00006
Au4 0.00036 -0.00010 -0.00005
Au5 0.00018 0.00001 -0.00035
Au6 0.00012 -0.00120 -0.00010
Au7 0.00043 -0.00046 -0.00012
Au8 -0.00047 0.00065 -0.00053
Au9 -0.00048 0.00053 -0.00011
Au10 0.00056 -0.00009 0.00018
Au11 0.00009 -0.00060 0.00001
Au12 -0.00072 0.00104 -0.00093
Au13 0.00039 0.00065 0.00015
Au14 -0.00014 0.00007 0.00007
Au15 -0.00188 0.00183 -0.00682
Au16 0.00371 0.00311 -0.00239
Au17 -0.00126 -0.00046 -0.00019
Au18 0.00051 0.00048 0.00194
Au19 -0.00027 -0.00011 0.00031
Au20 0.00548 -0.00968 0.01002
Au21 0.00041 -0.00033 -0.00060
Au22 -0.00361 0.00165 0.00300
Au23 0.01786 0.01031 0.00929
Au24 -0.00055 0.00094 -0.00111
Au25 0.00006 0.00006 -0.00018
Au26 0.01710 -0.01114 -0.01114
Au27 0.00025 0.00025 -0.00007
Au28 0.00259 0.00125 -0.00208
Au29 -0.00009 -0.00031 0.00042
Au30 -0.00004 -0.00006 -0.00038
Au31 -0.00170 0.00701 -0.00251
Au32 0.00611 -0.01149 0.01132
Au33 -0.00005 0.00027 -0.00006
Au34 -0.00002 0.00036 0.00051
Au35 -0.00028 0.00008 0.00019
Au36 -0.08900 0.00163 0.00233
Hg1 -0.00002 -0.00049 -0.00011
Hg2 0.00010 0.00017 0.00116
Hg3 0.00017 -0.00140 -0.00017
Tl1 -0.00022 -0.00037 -0.00012
Tl2 0.00105 -0.00040 -0.00041

Au36 moved by -0.01500 0.00009 -0.00013; energy -606824.875646
Na1 -0.00018 0.00035 -0.00002
Na2 -0.00022 -0.00015 0.00026
Na3 0.00008 0.00031 0.00037
Na4 0.00104 -0.00010 0.00008
Zn1 0.00238 -0.00640 0.00236
Zn2 -0.00051 -0.00052 -0.00010
Zn3 -0.00012 0.00019 0.00003
Zn4 0.00019 0.00047 -0.00011
Zn5 -0.00054 -0.00005 -0.00011
Zn6 -0.00013 -0.00040 -0.00003
Zn7 -0.02534 -0.01216 -0.01084
Zn8 -0.00022 -0.00011 -0.00045
Zn9 -0.00029 0.00001 -0.00026
Zn10 -0.00027 0.00020 0.00013
Zn11 -0.00006 0.00010 -0.00004
Zn12 0.00100 0.00007 0.00003
Ag1 -0.02178 0.01139 0.01223
Ag2 0.00128 -0.00165 0.00590
Ag3 0.00016 -0.00008 0.00002
Au1 -0.00015 0.00027 0.00007
Au2 0.00011 0.00006 -0.00004
Au3 -0.00024 0.00026 -0.00016
Au4 0.00014 -0.00001 0.00016
Au5 -0.00016 0.00069 0.00028
Au6 -0.00065 0.00125 0.00001
Au7 -0.00001 0.00008 0.00022
Au8 0.00038 -0.00039 0.00050
Au9 -0.00071 -0.00028 -0.00014
Au10 0.00009 -0.00029 0.00015
Au11 -0.00012 -0.00027 -0.00038
Au12 0.00082 -0.00087 0.00107
Au13 0.00016 -0.00012 -0.00036
Au14 -0.00009 -0.00051 -0.00012
Au15 0.00203 -0.00178 0.00717
Au16 -0.00425 -0.00293 0.00243
Au17 0.00160 0.00032 0.00011
Au18 -0.00042 -0.00018 -0.00203
Au19 -0.00026 -0.00008 -0.00007
Au20 -0.00501 0.00961 -0.00999
Au21 -0.00017 -0.00001 0.00027
Au22 0.00370 -0.00159 -0.00263
Au23 -0.01634 -0.01003 -0.00842
Au24 0.00093 -0.00101 0.00097
Au25 0.00005 0.00001 0.00009
Au26 -0.01842 0.01153 0.01217
Au27 0.00004 0.00003 -0.00017
Au28 -0.00243 -0.00123 0.00208
Au29 -0.00063 -0.00010 -0.00003
Au30 0.00033 0.00053 0.00011
Au31 0.00121 -0.00652 0.00334
Au32 -0.00650 0.01215 -0.01246
Au33 0.00010 -0.00006 -0.00032
Au34 -0.00050 -0.00022 -0.00006
Au35 -0.00002 0.00001 0.00004
Au36 0.08932 -0.00135 -0.00228
Hg1 0.00005 0.00022 0.00028
Hg2 -0.00008 -0.00011 -0.00167
Hg3 -0.00022 0.00130 0.00049
Tl1 0.00021 -0.00021 -0.00010
Tl2 -0.00040 0.00035 0.00000

Au36 moved by 0.00259 0.01477 -0.00006; energy -606824.875664
Na1 -0.00020 0.00015 0.00004
Na2 -0.00022 -0.00020 0.00031
Na3 0.00002 0.00037 0.00035
Na4 0.00023 0.00743 0.00770
Zn1 0.00681 0.02655 -0.00995
Zn2 0.00036 0.00094 -0.00007
Zn3 0.00011 0.00035 -0.00003
Zn4 0.00034 -0.00049 0.00030
Zn5 -0.00018 0.00006 -0.00020
Zn6 -0.00023 0.00005 -0.00016
Zn7 0.01446 0.00144 0.00554
Zn8 -0.00014 -0.00001 -0.00005
Zn9 -0.00004 -0.00006 -0.00039
Zn10 0.00026 0.00016 -0.00026
Zn11 -0.00005 0.00022 0.00012
Zn12 -0.00013 -0.00021 -0.00015
Ag1 -0.00891 0.00085 0.00341
Ag2 0.00184 -0.00269 -0.00664
Ag3 0.00019 0.00021 -0.00007
Au1 0.00010 -0.00002 0.00011
Au2 0.00002 0.00008 0.00024
Au3 0.00005 -0.00167 -0.00208
Au4 0.00029 0.00017 -0.00008
Au5 -0.00029 -0.00097 0.00029
Au6 -0.00158 0.00320 -0.00008
Au7 -0.00006 0.00008 -0.00011
Au8 0.00025 -0.00004 0.00028
Au9 0.00055 0.00102 -0.00045
Au10 0.00018 0.00006 0.00021
Au11 -0.00016 -0.00032 -0.00026
Au12 0.00079 -0.00040 0.00096
Au13 0.00012 0.00023 -0.00029
Au14 0.00007 -0.00026 0.00038
Au15 0.00257 -0.00312 -0.00654
Au16 0.00329 0.00163 -0.00175
Au17 -0.00052 -0.00042 -0.00036
Au18 0.00089 -0.00034 0.00119
Au19 -0.00033 -0.00057 0.00010
Au20 -0.00970 0.00282 -0.00741
Au21 0.00013 -0.00020 -0.00018
Au22 -0.00108 0.01158 0.01436
Au23 0.01116 0.00122 0.00613
Au24 0.00094 -0.00046 0.00044
Au25 0.00004 0.00003 -0.00002
Au26 -0.00405 0.00035 0.00251
Au27 -0.00002 0.00029 -0.00023
Au28 0.00225 0.00018 -0.00134
Au29 -0.00041 -0.00001 0.00039
Au30 -0.00021 0.00020 -0.00025
Au31 0.00547 0.02467 -0.00506
Au32 -0.00923 0.00293 -0.00741
Au33 0.00020 0.00004 -0.00038
Au34 -0.00024 0.00002 0.00026
Au35 -0.00014 0.00032 0.00007
Au36 -0.01446 -0.07968 0.00555
Hg1 -0.00028 0.00010 0.00035
Hg2 0.00012 -0.00030 0.00031
Hg3 -0.00117 0.00234 0.00061
Tl1 0.00007 0.00002 -0.00015
Tl2 -0.00017 0.00013 -0.00005

Au36 moved by -0.00259 -0.01477 0.00006; energy -606824.875717
Na1 -0.00009 0.00030 0.00007
Na2 -0.00024 -0.00001 0.00026
Na3 -0.00003 0.00020 0.00018
Na4 -0.00008 -0.00708 -0.00732
Zn1 -0.00754 -0.02913 0.01064
Zn2 -0.00030 -0.00100 0.00010
Zn3 -0.00014 -0.00058 0.00040
Zn4 0.00003 0.00075 -0.00057
Zn5 0.00026 0.00000 0.00028
Zn6 0.00029 -0.00039 0.00025
Zn7 -0.01493 -0.00162 -0.00580
Zn8 -0.00013 -0.00044 -0.00011
Zn9 -0.00013 0.00012 -0.00014
Zn10 0.00021 0.00009 -0.00030
Zn11 -0.00008 -0.00005 0.00009
Zn12 0.00021 0.00034 0.00020
Ag1 0.00875 -0.00052 -0.00327
Ag2 -0.00186 0.00252 0.00647
Ag3 0.00023 -0.00009 0.00039
Au1 0.00001 0.00041 -0.00003
Au2 0.00013 -0.00049 -0.00025
Au3 -0.00032 0.00131 0.00188
Au4 0.00022 -0.00027 0.00018
Au5 0.00032 0.00173 -0.00036
Au6 0.00111 -0.00319 -0.00002
Au7 0.00047 -0.00045 0.00021
Au8 -0.00034 0.00031 -0.00031
Au9 -0.00177 -0.00079 0.00021
Au10 0.00046 -0.00044 0.00012
Au11 0.00012 -0.00055 -0.00011
Au12 -0.00070 0.00058 -0.00083
Au13 0.00044 0.00030 0.00009
Au14 -0.00031 -0.00017 -0.00043
Au15 -0.00247 0.00332 0.00678
Au16 -0.00384 -0.00139 0.00176
Au17 0.00085 0.00027 0.00027
Au18 -0.00080 0.00065 -0.00127
Au19 -0.00020 0.00038 0.00014
Au20 0.01024 -0.00252 0.00722
Au21 0.00011 -0.00013 -0.00013
Au22 0.00114 -0.01231 -0.01489
Au23 -0.01051 -0.00167 -0.00569
Au24 -0.00056 0.00039 -0.00059
Au25 0.00006 0.00005 -0.00007
Au26 0.00391 -0.00074 -0.00221
Au27 0.00031 -0.00001 -0.00001
Au28 -0.00210 -0.00019 0.00136
Au29 -0.00029 -0.00041 -0.00003
Au30 0.00052 0.00026 -0.00003
Au31 -0.00537 -0.02229 0.00533
Au32 0.00884 -0.00271 0.00658
Au33 -0.00016 0.00016 -0.00001
Au34 -0.00029 0.00011 0.00019
Au35 -0.00017 -0.00024 0.00017
Au36 0.01447 0.08058 -0.00534
Hg1 0.00030 -0.00037 -0.00018
Hg2 -0.00010 0.00036 -0.00083
Hg3 0.00109 -0.00242 -0.00027
Tl1 -0.00007 -0.00060 -0.00006
Tl2 0.00081 -0.00017 -0.00036

Au36 moved by 0.00409 0.00078 0.01441; energy -606824.875665
Na1 -0.00012 0.00015 0.00010
Na2 -0.00018 -0.00012 0.00030
Na3 -0.00010 0.00052 0.00049
Na4 -0.00009 0.00822 0.00644
Zn1 -0.00336 -0.00707 -0.00222
Zn2 0.00015 0.00013 0.00013
Zn3 0.00004 -0.00048 0.00044
Zn4 0.00008 -0.00032 -0.00003
Zn5 0.00072 -0.00003 0.00030
Zn6 -0.00011 -0.00016 0.00013
Zn7 0.01784 0.00736 0.00339
Zn8 -0.00003 0.00019 -0.00054
Zn9 0.00004 -0.00013 -0.00025
Zn10 0.00012 0.00007 0.00034
Zn11 0.00003 0.00015 -0.00010
Zn12 -0.00010 -0.00024 -0.00018
Ag1 -0.00571 0.00166 -0.00238
Ag2 -0.00780 -0.00472 0.02348
Ag3 0.00019 0.00016 0.00067
Au1 0.00013 -0.00014 -0.00029
Au2 0.00007 -0.00027 -0.00009
Au3 0.00017 -0.00196 -0.00126
Au4 0.00019 -0.00015 0.00041
Au5 0.00005 0.00051 0.00000
Au6 -0.00060 0.00031 -0.00061
Au7 0.00018 -0.00041 0.00021
Au8 -0.00068 0.00077 -0.00032
Au9 -0.00009 0.00061 -0.00041
Au10 0.00029 0.00004 0.00028
Au11 0.00009 -0.00050 -0.00010
Au12 -0.00101 0.00078 -0.00098
Au13 -0.00009 0.00019 0.00010
Au14 0.00006 -0.00027 0.00041
Au15 -0.00555 -0.00033 0.02061
Au16 -0.00141 -0.00050 0.00002
Au17 -0.00035 -0.00039 -0.00062
Au18 0.00244 0.00068 0.00388
Au19 -0.00014 -0.00010 0.00022
Au20 0.01186 -0.01099 0.00854
Au21 -0.00041 -0.00029 0.00030
Au22 -0.00026 0.01218 0.00896
Au23 0.01149 0.00645 0.00427
Au24 -0.00114 0.00113 -0.00098
Au25 0.00006 -0.00037 0.00008
Au26 -0.00403 0.00184 -0.00353
Au27 0.00025 0.00029 -0.00051
Au28 -0.00079 0.00009 -0.00026
Au29 0.00015 0.00009 -0.00032
Au30 -0.00003 -0.00005 -0.00031
Au31 -0.00359 -0.00410 -0.00192
Au32 0.01086 -0.01167 0.00892
Au33 0.00033 0.00017 0.00016
Au34 -0.00035 0.00014 0.00069
Au35 -0.00015 0.00001 0.00016
Au36 -0.02116 0.00089 -0.07751
Hg1 -0.00047 0.00025 0.00014
Hg2 0.00127 0.00043 0.00209
Hg3 0.00016 -0.00030 -0.00045
Tl1 -0.00014 -0.00032 0.00009
Tl2 0.00075 -0.00005 -0.00056

Au36 moved by -0.00409 -0.00078 -0.01441; energy -606824.875730
Na1 -0.00016 0.00029 0.00001
Na2 -0.00028 -0.00008 0.00027
Na3 0.00010 0.00005 0.00003
Na4 0.00021 -0.00781 -0.00620
Zn1 0.00307 0.00658 0.00202
Zn2 -0.00011 -0.00020 -0.00011
Zn3 -0.00006 0.00025 -0.00007
Zn4 0.00030 0.00058 -0.00025
Zn5 -0.00066 0.00009 -0.00022
Zn6 0.00017 -0.00018 -0.00005
Zn7 -0.01860 -0.00788 -0.00351
Zn8 -0.00024 -0.00064 0.00038
Zn9 -0.00021 0.00019 -0.00029
Zn10 0.00034 0.00018 -0.00090
Zn11 -0.00016 0.00002 0.00031
Zn12 0.00018 0.00038 0.00024
Ag1 0.00544 -0.00137 0.00262
Ag2 0.00829 0.00491 -0.02509
Ag3 0.00022 -0.00003 -0.00035
Au1 -0.00002 0.00053 0.00036
Au2 0.00008 -0.00014 0.00009
Au3 -0.00044 0.00158 0.00106
Au4 0.00031 0.00005 -0.00030
Au5 -0.00002 0.00019 -0.00006
Au6 0.00007 -0.00023 0.00053
Au7 0.00024 0.00002 -0.00011
Au8 0.00060 -0.00050 0.00029
Au9 -0.00109 -0.00034 0.00017
Au10 0.00035 -0.00043 0.00004
Au11 -0.00012 -0.00037 -0.00028
Au12 0.00111 -0.00060 0.00112
Au13 0.00065 0.00035 -0.00031
Au14 -0.00030 -0.00017 -0.00045
Au15 0.00518 0.00022 -0.01893
Au16 0.00091 0.00074 -0.00006
Au17 0.00069 0.00024 0.00051
Au18 -0.00240 -0.00040 -0.00404
Au19 -0.00039 -0.00009 0.00001
Au20 -0.01103 0.01074 -0.00854
Au21 0.00066 -0.00005 -0.00062
Au22 0.00031 -0.01289 -0.00909
Au23 -0.01069 -0.00660 -0.00392
Au24 0.00151 -0.00119 0.00083
Au25 0.00005 0.00046 -0.00017
Au26 0.00396 -0.00223 0.00372
Au27 0.00004 0.00000 0.00026
Au28 0.00092 -0.00010 0.00029
Au29 -0.00086 -0.00051 0.00071
Au30 0.00034 0.00051 0.00003
Au31 0.00316 0.00441 0.00290
Au32 -0.01159 0.01248 -0.01000
Au33 -0.00029 0.00004 -0.00055
Au34 -0.00018 0.00000 -0.00022
Au35 -0.00016 0.00008 0.00007
Au36 0.02149 -0.00015 0.07773
Hg1 0.00049 -0.00053 0.00004
Hg2 -0.00120 -0.00036 -0.00256
Hg3 -0.00021 0.00018 0.00078
Tl1 0.00014 -0.00026 -0.00029
Tl2 -0.00011 0.00000 0.00015

Hg1 moved by 0.01500 -0.00009 0.00013; energy -606824.875842
Na1 -0.00022 0.00015 -0.00002
Na2 0.00523 -0.00735 0.00756
Na3 0.00543 -0.00648 0.00763
Na4 0.00016 0.00008 -0.00002
Zn1 0.00037 -0.00033 -0.00034
Zn2 0.00010 0.00018 -0.00007
Zn3 0.00019 -0.00011 -0.00011
Zn4 0.00274 0.00233 -0.00185
Zn5 0.00055 0.00040 0.00007
Zn6 0.00288 -0.00020 -0.00003
Zn7 -0.00007 0.00005 -0.00040
Zn8 0.00274 0.00179 -0.00301
Zn9 0.00020 0.00049 0.00003
Zn10 0.00012 0.00006 -0.00038
Zn11 -0.00005 0.00049 0.00015
Zn12 0.00001 -0.00004 0.00007
Ag1 -0.00534 -0.00258 -0.00165
Ag2 0.00009 -0.00102 0.00010
Ag3 0.00026 -0.00008 0.00028
Au1 0.00019 0.00013 0.00047
Au2 -0.00090 0.00876 -0.00262
Au3 0.01930 0.00878 0.01130
Au4 -0.00183 -0.00024 -0.00029
Au5 -0.00004 0.00033 0.00010
Au6 -0.00053 0.00199 -0.00614
Au7 0.01670 -0.01195 -0.00766
Au8 -0.00394 0.00073 0.00068
Au9 -0.00078 -0.00014 0.00025
Au10 0.00022 -0.00020 -0.00002
Au11 -0.00134 0.00124 -0.00862
Au12 0.00016 -0.00112 0.00040
Au13 0.00023 0.00071 0.00041
Au14 0.00014 -0.00048 0.00018
Au15 0.00027 0.00006 -0.00008
Au16 -0.00015 0.00016 -0.00020
Au17 0.01449 0.00672 0.00648
Au18 -0.00034 -0.00044 0.00047
Au19 -0.00020 0.00007 0.00003
Au20 0.00022 -0.00008 -0.00022
Au21 -0.00043 0.00778 -0.00306
Au22 0.00899 -0.00534 -0.00354
Au23 -0.00014 -0.00008 0.00017
Au24 0.00031 0.00003 0.00175
Au25 0.00022 -0.00021 -0.00012
Au26 0.00012 -0.00007 0.00016
Au27 0.00012 0.00011 -0.00031
Au28 0.00008 -0.00018 -0.00010
Au29 -0.00029 -0.00013 -0.00001
Au30 -0.00003 0.00013 -0.00021
Au31 -0.00011 0.00036 0.00054
Au32 -0.00014 0.00030 -0.00028
Au33 0.00012 0.00015 -0.00013
Au34 -0.00036 0.00023 0.00042
Au35 0.00015 -0.00036 0.00043
Au36 -0.00001 -0.00015 -0.00056
Hg1 -0.06624 -0.00471 0.00131
Hg2 -0.00013 -0.00001 -0.00041
Hg3 -0.00008 -0.00010 0.00025
Tl1 0.00034 -0.00046 -0.00070
Tl2 0.00027 -0.00013 0.00151

Hg1 moved by -0.01500 0.00009 -0.00013; energy -606824.875766
Na1 -0.00006 0.00029 0.00013
Na2 -0.00560 0.00695 -0.00680
Na3 -0.00552 0.00724 -0.00730
Na4 -0.00001 0.00002 0.00008
Zn1 -0.00063 -0.00010 0.00022
Zn2 -0.00005 -0.00025 0.00008
Zn3 -0.00022 -0.00011 0.00049
Zn4 -0.00239 -0.00212 0.00162
Zn5 -0.00047 -0.00033 0.00001
Zn6 -0.00281 -0.00013 0.00013
Zn7 0.00013 -0.00024 0.00039
Zn8 -0.00299 -0.00220 0.00278
Zn9 -0.00037 -0.00043 -0.00057
Zn10 0.00035 0.00018 -0.00017
Zn11 -0.00008 -0.00031 0.00007
Zn12 0.00008 0.00016 -0.00002
Ag1 0.00514 0.00269 0.00167
Ag2 -0.00011 0.00091 -0.00022
Ag3 0.00015 0.00020 0.00003
Au1 -0.00008 0.00027 -0.00040
Au2 0.00110 -0.00922 0.00263
Au3 -0.02085 -0.00990 -0.01218
Au4 0.00233 0.00015 0.00040
Au5 0.00006 0.00037 -0.00016
Au6 0.00003 -0.00196 0.00616
Au7 -0.01530 0.01093 0.00717
Au8 0.00387 -0.00040 -0.00066
Au9 -0.00039 0.00042 -0.00049
Au10 0.00043 -0.00019 0.00034
Au11 0.00124 -0.00209 0.00823
Au12 -0.00006 0.00127 -0.00025
Au13 0.00034 -0.00017 -0.00060
Au14 -0.00039 0.00004 -0.00024
Au15 -0.00021 0.00004 0.00036
Au16 -0.00037 0.00006 0.00019
Au17 -0.01323 -0.00636 -0.00623
Au18 0.00041 0.00074 -0.00055
Au19 -0.00033 -0.00027 0.00021
Au20 0.00003 0.00043 -0.00021
Au21 0.00063 -0.00801 0.00270
Au22 -0.00952 0.00557 0.00410
Au23 0.00034 -0.00035 0.00007
Au24 0.00008 -0.00010 -0.00191
Au25 -0.00011 0.00028 0.00003
Au26 -0.00024 -0.00028 0.00015
Au27 0.00017 0.00017 0.00006
Au28 0.00007 0.00016 0.00012
Au29 -0.00042 -0.00029 0.00041
Au30 0.00033 0.00033 -0.00007
Au31 -0.00029 0.00003 0.00037
Au32 0.00004 -0.00012 -0.00035
Au33 -0.00009 0.00006 -0.00026
Au34 -0.00016 -0.00008 0.00003
Au35 -0.00045 0.00045 -0.00019
Au36 0.00005 0.00044 0.00039
Hg1 0.06620 0.00510 -0.00050
Hg2 0.00016 0.00007 -0.00010
Hg3 0.00003 -0.00001 0.00008
Tl1 -0.00035 -0.00012 0.00048
Tl2 0.00037 0.00008 -0.00192

Hg1 moved by 0.00259 0.01477 -0.00006; energy -606824.875733
Na1 -0.00019 0.00020 0.00028
Na2 -0.00636 0.00295 -0.00500
Na3 -0.00579 0.00267 -0.00500
Na4 0.00004 0.00007 0.00008
Zn1 -0.00022 -0.00016 0.00000
Zn2 0.00030 0.00076 -0.00077
Zn3 -0.00008 0.00006 0.00042
Zn4 0.00306 0.00091 -0.00153
Zn5 0.00060 0.00065 0.00014
Zn6 0.00033 -0.00039 -0.00018
Zn7 0.00028 -0.00005 -0.00001
Zn8 0.00219 -0.00033 -0.00162
Zn9 0.00055 0.00063 0.00001
Zn10 0.00039 0.00041 -0.00099
Zn11 0.00013 0.00094 0.00025
Zn12 0.00006 0.00017 0.00004
Ag1 -0.00381 0.01969 0.02439
Ag2 -0.00094 0.00129 -0.00010
Ag3 0.00010 0.00008 0.00008
Au1 0.00003 0.00023 -0.00012
Au2 0.00230 0.02079 -0.00709
Au3 0.01630 0.00213 0.00658
Au4 0.00026 -0.00057 -0.00031
Au5 -0.00040 0.00037 0.00012
Au6 0.00073 -0.00180 -0.00476
Au7 -0.00482 -0.00115 0.00039
Au8 -0.00018 0.00982 0.01217
Au9 -0.00040 -0.00018 0.00007
Au10 0.00023 -0.00030 0.00008
Au11 -0.00003 -0.00396 -0.00499
Au12 -0.00107 0.00215 0.00010
Au13 0.00067 0.00074 -0.00002
Au14 0.00025 -0.00054 0.00001
Au15 -0.00018 0.00008 0.00012
Au16 -0.00046 0.00018 0.00037
Au17 0.01151 0.00109 0.00360
Au18 -0.00020 0.00020 0.00019
Au19 -0.00033 0.00008 0.00003
Au20 0.00013 0.00014 -0.00004
Au21 0.00331 0.01687 -0.00690
Au22 -0.00040 -0.00192 -0.00052
Au23 0.00009 -0.00034 -0.00042
Au24 0.00046 -0.00038 0.00080
Au25 -0.00010 -0.00009 -0.00009
Au26 0.00022 -0.00029 -0.00005
Au27 -0.00016 0.00066 -0.00046
Au28 0.00001 -0.00063 0.00052
Au29 -0.00056 0.00038 -0.00010
Au30 -0.00013 -0.00046 -0.00107
Au31 -0.00024 0.00010 0.00044
Au32 -0.00010 0.00021 -0.00046
Au33 0.00007 -0.00007 -0.00025
Au34 -0.00078 -0.00030 0.00043
Au35 -0.00001 0.00016 0.00023
Au36 -0.00033 0.00039 0.00032
Hg1 -0.01644 -0.07348 -0.01020
Hg2 -0.00012 -0.00004 -0.00010
Hg3 -0.00001 -0.00015 0.00018
Tl1 -0.00031 0.00001 0.00023
Tl2 0.00055 -0.00066 0.00049

Hg1 moved by -0.00259 -0.01477 0.00006; energy -606824.875742
Na1 -0.00010 0.00025 -0.00017
Na2 0.00600 -0.00315 0.00565
Na3 0.00570 -0.00211 0.00545
Na4 0.00011 0.00003 -0.00003
Zn1 -0.00004 -0.00027 -0.00014
Zn2 -0.00027 -0.00085 0.00081
Zn3 0.00005 -0.00028 -0.00005
Zn4 -0.00273 -0.00064 0.00128
Zn5 -0.00050 -0.00058 -0.00005
Zn6 -0.00026 0.00005 0.00027
Zn7 -0.00021 -0.00014 0.00000
Zn8 -0.00245 -0.00014 0.00143
Zn9 -0.00072 -0.00057 -0.00055
Zn10 0.00008 -0.00016 0.00041
Zn11 -0.00027 -0.00077 -0.00004
Zn12 0.00003 -0.00005 0.00001
Ag1 0.00336 -0.01863 -0.02307
Ag2 0.00090 -0.00140 -0.00001
Ag3 0.00031 0.00004 0.00023
Au1 0.00009 0.00017 0.00018
Au2 -0.00252 -0.02277 0.00759
Au3 -0.01712 -0.00255 -0.00700
Au4 0.00023 0.00047 0.00040
Au5 0.00043 0.00033 -0.00019
Au6 -0.00127 0.00193 0.00473
Au7 0.00527 0.00086 -0.00029
Au8 0.00011 -0.00997 -0.01278
Au9 -0.00078 0.00046 -0.00031
Au10 0.00042 -0.00008 0.00024
Au11 -0.00001 0.00302 0.00465
Au12 0.00121 -0.00202 0.00004
Au13 -0.00010 -0.00020 -0.00019
Au14 -0.00048 0.00010 -0.00006
Au15 0.00024 0.00002 0.00017
Au16 -0.00006 0.00004 -0.00037
Au17 -0.01080 -0.00122 -0.00359
Au18 0.00029 0.00010 -0.00027
Au19 -0.00020 -0.00028 0.00022
Au20 0.00012 0.00022 -0.00037
Au21 -0.00270 -0.01599 0.00610
Au22 0.00048 0.00184 0.00078
Au23 0.00010 -0.00010 0.00065
Au24 -0.00008 0.00032 -0.00095
Au25 0.00020 0.00016 0.00000
Au26 -0.00034 -0.00006 0.00035
Au27 0.00046 -0.00039 0.00023
Au28 0.00014 0.00066 -0.00049
Au29 -0.00016 -0.00078 0.00048
Au30 0.00043 0.00094 0.00080
Au31 -0.00017 0.00030 0.00046
Au32 0.00000 -0.00004 -0.00017
Au33 -0.00003 0.00028 -0.00014
Au34 0.00026 0.00044 0.00003
Au35 -0.00030 -0.00007 0.00000
Au36 0.00038 -0.00010 -0.00048
Hg1 0.01678 0.07315 0.00974
Hg2 0.00015 0.00010 -0.00042
Hg3 -0.00004 0.00005 0.00015
Tl1 0.00031 -0.00058 -0.00045
Tl2 0.00009 0.00060 -0.00092

Hg1 moved by 0.00409 0.00078 0.01441; energy -606824.875811
Na1 -0.00026 0.00041 0.00044
Na2 0.00770 -0.00816 0.00589
Na3 0.00800 -0.00746 0.00632
Na4 0.00006 0.00011 0.00006
Zn1 -0.00042 -0.00023 0.00064
Zn2 -0.00004 -0.00046 0.00026
Zn3 -0.00010 -0.00014 -0.00004
Zn4 -0.00068 -0.00017 -0.00082
Zn5 0.00029 0.00022 0.00012
Zn6 0.00111 -0.00029 -0.00008
Zn7 -0.00040 -0.00007 -0.00018
Zn8 -0.00194 -0.00080 -0.00051
Zn9 0.00032 0.00045 0.00020
Zn10 0.00003 -0.00080 0.00044
Zn11 -0.00003 0.00073 0.00014
Zn12 0.00003 0.00020 0.00012
Ag1 -0.00324 0.02429 0.01813
Ag2 -0.00005 -0.00028 -0.00037
Ag3 0.00034 -0.00004 0.00046
Au1 0.00012 0.00020 0.00044
Au2 -0.00041 -0.00214 -0.00382
Au3 0.01298 0.00402 0.00346
Au4 -0.00078 -0.00053 -0.00072
Au5 0.00055 0.00067 -0.00032
Au6 -0.00313 -0.00293 0.00804
Au7 -0.00744 0.00148 -0.00156
Au8 -0.00020 0.01247 0.00733
Au9 -0.00036 0.00017 0.00004
Au10 0.00047 -0.00049 0.00029
Au11 -0.00303 -0.00486 0.01796
Au12 -0.00003 0.00007 -0.00029
Au13 0.00071 0.00054 0.00067
Au14 -0.00006 -0.00036 0.00005
Au15 0.00013 -0.00004 0.00018
Au16 0.00036 0.00051 -0.00150
Au17 0.00692 0.00215 0.00094
Au18 -0.00054 0.00010 0.00000
Au19 0.00000 -0.00012 0.00051
Au20 0.00030 0.00009 0.00025
Au21 -0.00081 -0.00270 -0.00267
Au22 -0.00308 0.00022 -0.00179
Au23 -0.00010 -0.00060 -0.00016
Au24 0.00182 0.00033 0.00298
Au25 0.00023 -0.00017 0.00016
Au26 -0.00004 -0.00037 0.00008
Au27 0.00034 0.00002 -0.00016
Au28 0.00023 0.00082 -0.00016
Au29 -0.00015 -0.00024 0.00013
Au30 -0.00009 -0.00077 -0.00050
Au31 0.00003 0.00032 0.00044
Au32 0.00002 0.00022 -0.00010
Au33 -0.00006 -0.00015 -0.00012
Au34 -0.00008 0.00030 0.00009
Au35 -0.00043 0.00003 -0.00018
Au36 -0.00019 0.00037 -0.00010
Hg1 -0.01677 -0.01590 -0.06429
Hg2 -0.00001 0.00012 -0.00038
Hg3 -0.00005 -0.00008 0.00013
Tl1 -0.00045 -0.00001 0.00009
Tl2 0.00236 -0.00027 0.00337

Hg1 moved by -0.00409 -0.00078 -0.01441; energy -606824.875778
Na1 -0.00002 0.00003 -0.00034
Na2 -0.00794 0.00770 -0.00521
Na3 -0.00825 0.00830 -0.00592
Na4 0.00008 -0.00001 -0.00001
Zn1 0.00015 -0.00019 -0.00078
Zn2 0.00008 0.00038 -0.00023
Zn3 0.00007 -0.00008 0.00042
Zn4 0.00106 0.00043 0.00055
Zn5 -0.00021 -0.00016 -0.00004
Zn6 -0.00105 -0.00005 0.00017
Zn7 0.00046 -0.00011 0.00017
Zn8 0.00167 0.00035 0.00035
Zn9 -0.00049 -0.00040 -0.00074
Zn10 0.00044 0.00106 -0.00100
Zn11 -0.00010 -0.00055 0.00007
Zn12 0.00005 -0.00008 -0.00007
Ag1 0.00278 -0.02290 -0.01726
Ag2 0.00003 0.00015 0.00025
Ag3 0.00007 0.00016 -0.00015
Au1 0.00000 0.00020 -0.00037
Au2 0.00054 0.00177 0.00374
Au3 -0.01385 -0.00465 -0.00372
Au4 0.00129 0.00043 0.00082
Au5 -0.00051 0.00005 0.00025
Au6 0.00237 0.00282 -0.00769
Au7 0.00786 -0.00182 0.00172
Au8 0.00015 -0.01272 -0.00764
Au9 -0.00082 0.00011 -0.00027
Au10 0.00018 0.00011 0.00004
Au11 0.00337 0.00425 -0.01956
Au12 0.00013 0.00012 0.00044
Au13 -0.00013 0.00001 -0.00088
Au14 -0.00017 -0.00008 -0.00010
Au15 -0.00007 0.00014 0.00011
Au16 -0.00089 -0.00029 0.00151
Au17 -0.00631 -0.00218 -0.00107
Au18 0.00062 0.00020 -0.00008
Au19 -0.00054 -0.00007 -0.00028
Au20 -0.00005 0.00026 -0.00067
Au21 0.00107 0.00234 0.00242
Au22 0.00316 -0.00029 0.00203
Au23 0.00029 0.00017 0.00040
Au24 -0.00148 -0.00041 -0.00319
Au25 -0.00013 0.00024 -0.00025
Au26 -0.00007 0.00003 0.00022
Au27 -0.00005 0.00027 -0.00008
Au28 -0.00008 -0.00083 0.00018
Au29 -0.00056 -0.00018 0.00026
Au30 0.00039 0.00124 0.00023
Au31 -0.00044 0.00008 0.00046
Au32 -0.00013 -0.00005 -0.00052
Au33 0.00009 0.00035 -0.00027
Au34 -0.00045 -0.00016 0.00036
Au35 0.00012 0.00006 0.00041
Au36 0.00023 -0.00008 -0.00007
Hg1 0.01713 0.01503 0.06483
Hg2 0.00004 -0.00006 -0.00013
Hg3 0.00001 -0.00004 0.00019
Tl1 0.00045 -0.00057 -0.00030
Tl2 -0.00166 0.00022 -0.00369

Hg2 moved by 0.01500 -0.00009 0.00013; energy -606824.875813
Na1 -0.00008 0.00030 0.00009
Na2 -0.00019 -0.00009 0.00026
Na3 0.00527 -0.00661 0.00758
Na4 0.00486 -0.00619 0.00700
Zn1 0.00018 0.00020 0.00027
Zn2 -0.00002 0.00003 -0.00010
Zn3 0.00001 0.00019 0.00019
Zn4 0.00012 -0.00002 -0.00002
Zn5 0.00053 0.00004 -0.00026
Zn6 0.00011 -0.00003 -0.00008
Zn7 0.00028 -0.00015 -0.00034
Zn8 0.00255 0.00204 -0.00196
Zn9 0.00041 0.00050 -0.00025
Zn10 0.00310 0.00016 -0.00031
Zn11 -0.00021 0.00026 -0.00021
Zn12 0.00313 0.00215 -0.00275
Ag1 -0.00025 0.00002 0.00009
Ag2 0.00004 -0.00002 0.00086
Ag3 -0.00530 -0.00105 -0.00008
Au1 0.00012 -0.00023 -0.00002
Au2 0.00018 -0.00016 0.00007
Au3 -0.00006 -0.00025 -0.00033
Au4 0.00036 -0.00008 -0.00002
Au5 -0.00011 0.00042 -0.00032
Au6 -0.00033 -0.00009 -0.00023
Au7 0.00028 0.00000 0.00001
Au8 -0.00001 0.00030 -0.00006
Au9 -0.00045 0.00027 -0.00012
Au10 0.00031 -0.00012 0.00035
Au11 0.00038 -0.00073 0.00018
Au12 0.00009 -0.00040 -0.00028
Au13 0.00068 0.00022 0.00022
Au14 -0.00130 0.00990 -0.00302
Au15 0.01959 0.00821 0.01182
Au16 -0.00251 -0.00008 -0.00031
Au17 0.00023 -0.00024 0.00005
Au18 -0.00043 0.00198 -0.00632
Au19 0.01724 -0.01246 -0.00780
Au20 -0.00365 0.00077 0.00084
Au21 -0.00007 -0.00056 0.00020
Au22 -0.00008 0.00001 -0.00002
Au23 -0.00117 0.00143 -0.00861
Au24 0.00030 -0.00126 0.00024
Au25 0.00003 0.00053 0.00051
Au26 0.00032 -0.00047 0.00054
Au27 0.00027 0.00011 -0.00025
Au28 0.00018 0.00002 -0.00026
Au29 0.01432 0.00648 0.00809
Au30 -0.00011 -0.00032 0.00026
Au31 -0.00018 0.00042 0.00026
Au32 -0.00013 0.00006 -0.00017
Au33 0.00000 0.00771 -0.00308
Au34 0.00778 -0.00419 -0.00350
Au35 -0.00031 0.00007 0.00016
Au36 0.00012 0.00025 0.00118
Hg1 -0.00014 -0.00025 0.00011
Hg2 -0.06654 -0.00670 -0.00007
Hg3 -0.00018 -0.00008 0.00016
Tl1 0.00000 -0.00193 0.00027
Tl2 0.00044 -0.00025 -0.00067

Hg2 moved by -0.01500 0.00009 -0.00013; energy -606824.875791
Na1 -0.00020 0.00015 0.00002
Na2 -0.00027 -0.00011 0.00032
Na3 -0.00520 0.00701 -0.00686
Na4 -0.00479 0.00646 -0.00713
Zn1 -0.00044 -0.00063 -0.00041
Zn2 0.00006 -0.00011 0.00012
Zn3 -0.00004 -0.00039 0.00018
Zn4 0.00025 0.00027 -0.00024
Zn5 -0.00045 0.00002 0.00036
Zn6 -0.00005 -0.00030 0.00017
Zn7 -0.00022 -0.00005 0.00033
Zn8 -0.00283 -0.00253 0.00181
Zn9 -0.00057 -0.00042 -0.00028
Zn10 -0.00263 0.00008 -0.00025
Zn11 0.00008 -0.00008 0.00043
Zn12 -0.00302 -0.00199 0.00275
Ag1 -0.00002 0.00024 0.00007
Ag2 -0.00007 -0.00010 -0.00097
Ag3 0.00574 0.00101 0.00023
Au1 -0.00001 0.00063 0.00008
Au2 -0.00003 -0.00025 -0.00008
Au3 -0.00021 -0.00013 0.00012
Au4 0.00014 -0.00004 0.00013
Au5 0.00014 0.00029 0.00026
Au6 -0.00019 0.00015 0.00013
Au7 0.00015 -0.00037 0.00009
Au8 -0.00007 -0.00002 0.00003
Au9 -0.00073 0.00001 -0.00011
Au10 0.00035 -0.00025 -0.00003
Au11 -0.00040 -0.00014 -0.00054
Au12 0.00002 0.00057 0.00043
Au13 -0.00011 0.00032 -0.00043
Au14 0.00113 -0.01040 0.00299
Au15 -0.02084 -0.00883 -0.01226
Au16 0.00198 0.00030 0.00031
Au17 0.00009 0.00010 -0.00014
Au18 0.00054 -0.00172 0.00632
Au19 -0.01674 0.01159 0.00744
Au20 0.00391 -0.00036 -0.00121
Au21 0.00034 0.00023 -0.00051
Au22 0.00014 -0.00006 0.00028
Au23 0.00130 -0.00185 0.00881
Au24 0.00008 0.00118 -0.00039
Au25 0.00008 -0.00044 -0.00058
Au26 -0.00045 0.00013 -0.00024
Au27 0.00002 0.00017 0.00001
Au28 -0.00003 -0.00001 0.00027
Au29 -0.01407 -0.00638 -0.00728
Au30 0.00040 0.00078 -0.00054
Au31 -0.00023 -0.00003 0.00064
Au32 0.00002 0.00011 -0.00046
Au33 -0.00001 -0.00738 0.00265
Au34 -0.00881 0.00454 0.00424
Au35 0.00000 0.00002 0.00007
Au36 -0.00006 0.00004 -0.00136
Hg1 0.00016 -0.00002 0.00007
Hg2 0.06635 0.00747 0.00023
Hg3 0.00014 -0.00003 0.00016
Tl1 0.00001 0.00137 -0.00049
Tl2 0.00020 0.00020 0.00025

Hg2 moved by 0.00259 0.01477 -0.00006; energy -606824.875727
Na1 -0.00008 0.00018 0.00007
Na2 -0.00030 -0.00010 0.00032
Na3 -0.00569 0.00279 -0.00484
Na4 -0.00526 0.00232 -0.00496
Zn1 0.00043 0.00028 0.00005
Zn2 0.00028 0.00032 -0.00078
Zn3 0.00021 0.00063 0.00041
Zn4 0.00020 0.00022 -0.00013
Zn5 -0.00012 0.00015 0.00016
Zn6 0.00041 0.00076 -0.00086
Zn7 -0.00009 0.00003 0.00024
Zn8 0.00282 0.00031 -0.00144
Zn9 0.00042 0.00071 -0.00021
Zn10 0.00047 -0.00015 -0.00051
Zn11 0.00027 0.00008 0.00023
Zn12 0.00253 -0.00007 -0.00159
Ag1 -0.00018 0.00029 0.00018
Ag2 0.00012 -0.00027 0.00022
Ag3 -0.00250 0.01876 0.02485
Au1 0.00007 0.00034 -0.00006
Au2 0.00035 -0.00041 -0.00019
Au3 -0.00056 0.00035 -0.00049
Au4 0.00011 -0.00101 0.00036
Au5 -0.00024 0.00092 -0.00030
Au6 -0.00045 -0.00056 -0.00103
Au7 0.00009 -0.00018 0.00013
Au8 -0.00023 0.00051 -0.00004
Au9 -0.00037 0.00001 -0.00006
Au10 -0.00037 -0.00056 0.00044
Au11 0.00007 -0.00033 -0.00002
Au12 -0.00026 0.00022 0.00023
Au13 0.00039 0.00033 -0.00016
Au14 0.00324 0.02513 -0.00822
Au15 0.01641 0.00216 0.00691
Au16 0.00001 -0.00039 -0.00052
Au17 -0.00023 -0.00002 0.00020
Au18 0.00078 -0.00194 -0.00505
Au19 -0.00552 -0.00082 0.00066
Au20 0.00019 0.00901 0.01181
Au21 0.00043 -0.00032 -0.00009
Au22 0.00000 -0.00002 -0.00005
Au23 0.00000 -0.00386 -0.00482
Au24 -0.00112 0.00208 -0.00001
Au25 0.00058 0.00058 0.00019
Au26 0.00029 -0.00062 0.00030
Au27 -0.00012 0.00018 -0.00015
Au28 -0.00017 -0.00004 0.00039
Au29 0.01090 0.00090 0.00435
Au30 0.00002 0.00029 0.00002
Au31 -0.00023 0.00016 0.00039
Au32 -0.00009 0.00010 0.00000
Au33 0.00348 0.01514 -0.00632
Au34 -0.00055 -0.00177 -0.00032
Au35 -0.00011 -0.00002 -0.00024
Au36 0.00016 -0.00019 0.00051
Hg1 -0.00005 -0.00021 0.00020
Hg2 -0.01861 -0.07443 -0.01043
Hg3 -0.00017 -0.00012 0.00024
Tl1 -0.00188 0.00201 -0.00030
Tl2 -0.00019 0.00018 0.00014

Hg2 moved by -0.00259 -0.01477 0.00006; energy -606824.875723
Na1 -0.00020 0.00026 0.00004
Na2 -0.00017 -0.00010 0.00025
Na3 0.00577 -0.00219 0.00544
Na4 0.00533 -0.00224 0.00495
Zn1 -0.00070 -0.00071 -0.00019
Zn2 -0.00024 -0.00039 0.00077
Zn3 -0.00024 -0.00085 -0.00006
Zn4 0.00016 0.00003 -0.00013
Zn5 0.00019 -0.00010 -0.00008
Zn6 -0.00035 -0.00111 0.00098
Zn7 0.00014 -0.00023 -0.00026
Zn8 -0.00311 -0.00075 0.00127
Zn9 -0.00057 -0.00063 -0.00032
Zn10 0.00000 0.00039 -0.00005
Zn11 -0.00038 0.00010 -0.00001
Zn12 -0.00243 0.00017 0.00164
Ag1 -0.00009 -0.00002 -0.00002
Ag2 -0.00015 0.00015 -0.00034
Ag3 0.00278 -0.01791 -0.02338
Au1 0.00004 0.00005 0.00013
Au2 -0.00020 0.00001 0.00018
Au3 0.00030 -0.00074 0.00030
Au4 0.00040 0.00094 -0.00024
Au5 0.00026 -0.00020 0.00023
Au6 -0.00007 0.00063 0.00094
Au7 0.00034 -0.00019 -0.00003
Au8 0.00014 -0.00024 0.00001
Au9 -0.00081 0.00026 -0.00018
Au10 0.00100 0.00018 -0.00011
Au11 -0.00010 -0.00053 -0.00034
Au12 0.00036 -0.00005 -0.00008
Au13 0.00018 0.00021 -0.00005
Au14 -0.00394 -0.02745 0.00879
Au15 -0.01687 -0.00207 -0.00683
Au16 -0.00055 0.00060 0.00050
Au17 0.00056 -0.00013 -0.00030
Au18 -0.00072 0.00231 0.00503
Au19 0.00503 0.00071 -0.00042
Au20 0.00007 -0.00903 -0.01279
Au21 -0.00018 -0.00001 -0.00022
Au22 0.00006 -0.00003 0.00030
Au23 0.00019 0.00333 0.00508
Au24 0.00153 -0.00219 -0.00015
Au25 -0.00047 -0.00051 -0.00027
Au26 -0.00040 0.00027 0.00001
Au27 0.00041 0.00010 -0.00009
Au28 0.00033 0.00005 -0.00037
Au29 -0.01123 -0.00130 -0.00383
Au30 0.00028 0.00018 -0.00030
Au31 -0.00018 0.00024 0.00051
Au32 -0.00001 0.00008 -0.00062
Au33 -0.00308 -0.01389 0.00551
Au34 0.00005 0.00187 0.00077
Au35 -0.00021 0.00011 0.00047
Au36 -0.00012 0.00048 -0.00068
Hg1 0.00008 -0.00005 -0.00002
Hg2 0.01899 0.07492 0.00908
Hg3 0.00013 0.00000 0.00009
Tl1 0.00183 -0.00255 0.00009
Tl2 0.00084 -0.00022 -0.00056

Hg2 moved by 0.00409 0.00078 0.01441; energy -606824.875786
Na1 -0.00015 0.00025 0.00010
Na2 -0.00026 -0.00001 0.00033
Na3 0.00809 -0.00781 0.00634
Na4 0.00774 -0.00745 0.00628
Zn1 0.00027 0.00021 0.00046
Zn2 -0.00018 -0.00080 0.00069
Zn3 0.00004 0.00049 0.00018
Zn4 0.00010 0.00022 -0.00002
Zn5 -0.00033 0.00014 0.00059
Zn6 0.00008 -0.00064 0.00042
Zn7 0.00008 -0.00029 -0.00031
Zn8 -0.00102 -0.00043 -0.00090
Zn9 0.00012 0.00022 -0.00018
Zn10 0.00111 0.00006 -0.00040
Zn11 -0.00041 0.00004 0.00000
Zn12 -0.00168 -0.00050 -0.00027
Ag1 -0.00019 0.00029 0.00057
Ag2 0.00104 -0.00005 0.00161
Ag3 -0.00197 0.02546 0.02038
Au1 0.00028 0.00004 0.00010
Au2 0.00011 -0.00024 0.00005
Au3 -0.00002 -0.00023 -0.00013
Au4 0.00046 0.00064 -0.00009
Au5 0.00010 0.00025 -0.00020
Au6 -0.00053 -0.00092 -0.00047
Au7 0.00030 -0.00007 0.00023
Au8 0.00004 0.00019 0.00023
Au9 -0.00062 -0.00015 -0.00011
Au10 0.00061 -0.00006 0.00028
Au11 -0.00013 -0.00030 -0.00035
Au12 -0.00009 0.00017 -0.00005
Au13 0.00042 0.00017 0.00040
Au14 -0.00102 -0.00324 -0.00431
Au15 0.01364 0.00400 0.00424
Au16 -0.00116 -0.00040 -0.00074
Au17 0.00072 0.00013 -0.00037
Au18 -0.00251 -0.00317 0.00985
Au19 -0.00741 0.00153 -0.00183
Au20 0.00016 0.01221 0.00752
Au21 0.00032 -0.00025 0.00019
Au22 0.00012 -0.00037 0.00042
Au23 -0.00305 -0.00450 0.01844
Au24 0.00012 -0.00009 -0.00034
Au25 0.00055 0.00060 0.00063
Au26 0.00009 -0.00035 0.00048
Au27 0.00012 0.00004 0.00001
Au28 0.00035 0.00007 -0.00147
Au29 0.00782 0.00233 0.00187
Au30 -0.00033 0.00015 -0.00023
Au31 0.00011 0.00006 0.00077
Au32 -0.00018 0.00040 0.00057
Au33 -0.00103 -0.00234 -0.00284
Au34 -0.00356 0.00034 -0.00168
Au35 -0.00018 -0.00049 -0.00001
Au36 0.00138 0.00048 0.00217
Hg1 -0.00018 0.00001 0.00001
Hg2 -0.01794 -0.01608 -0.06812
Hg3 -0.00001 0.00008 0.00004
Tl1 -0.00008 -0.00029 -0.00097
Tl2 -0.00026 0.00024 -0.00004

Hg2 moved by -0.00409 -0.00078 -0.01441; energy -606824.875747
Na1 -0.00013 0.00019 0.00001
Na2 -0.00020 -0.00020 0.00024
Na3 -0.00785 0.00813 -0.00568
Na4 -0.00784 0.00781 -0.00638
Zn1 -0.00054 -0.00065 -0.00061
Zn2 0.00022 0.00074 -0.00068
Zn3 -0.00006 -0.00071 0.00019
Zn4 0.00026 0.00003 -0.00025
Zn5 0.00040 -0.00008 -0.00050
Zn6 -0.00001 0.00030 -0.00033
Zn7 -0.00003 0.00010 0.00031
Zn8 0.00077 -0.00001 0.00071
Zn9 -0.00028 -0.00015 -0.00035
Zn10 -0.00065 0.00019 -0.00016
Zn11 0.00028 0.00014 0.00022
Zn12 0.00176 0.00062 0.00035
Ag1 -0.00007 -0.00003 -0.00041
Ag2 -0.00105 -0.00007 -0.00170
Ag3 0.00223 -0.02410 -0.01922
Au1 -0.00017 0.00036 -0.00004
Au2 0.00004 -0.00016 -0.00007
Au3 -0.00025 -0.00015 -0.00008
Au4 0.00005 -0.00075 0.00021
Au5 -0.00007 0.00046 0.00013
Au6 0.00001 0.00099 0.00037
Au7 0.00012 -0.00030 -0.00013
Au8 -0.00012 0.00008 -0.00026
Au9 -0.00056 0.00042 -0.00012
Au10 0.00004 -0.00033 0.00005
Au11 0.00009 -0.00056 -0.00001
Au12 0.00019 0.00000 0.00020
Au13 0.00015 0.00037 -0.00061
Au14 0.00077 0.00286 0.00418
Au15 -0.01421 -0.00415 -0.00403
Au16 0.00064 0.00061 0.00074
Au17 -0.00038 -0.00027 0.00027
Au18 0.00234 0.00326 -0.00937
Au19 0.00685 -0.00168 0.00214
Au20 0.00012 -0.01239 -0.00825
Au21 -0.00006 -0.00008 -0.00051
Au22 -0.00006 0.00031 -0.00015
Au23 0.00362 0.00433 -0.01943
Au24 0.00026 0.00004 0.00018
Au25 -0.00044 -0.00052 -0.00072
Au26 -0.00021 0.00000 -0.00017
Au27 0.00016 0.00024 -0.00025
Au28 -0.00020 -0.00006 0.00150
Au29 -0.00818 -0.00261 -0.00150
Au30 0.00063 0.00031 -0.00004
Au31 -0.00053 0.00035 0.00012
Au32 0.00007 -0.00022 -0.00118
Au33 0.00107 0.00253 0.00252
Au34 0.00305 -0.00022 0.00211
Au35 -0.00013 0.00057 0.00024
Au36 -0.00137 -0.00020 -0.00240
Hg1 0.00020 -0.00028 0.00017
Hg2 0.01828 0.01542 0.06776
Hg3 -0.00003 -0.00020 0.00029
Tl1 0.00008 -0.00031 0.00076
Tl2 0.00091 -0.00029 -0.00036

Hg3 moved by 0.01500 -0.00009 0.00013; energy -606824.875811
Na1 -0.00300 -0.00099 -0.00081
Na2 0.00534 -0.00722 0.00777
Na3 0.00003 0.00031 0.00025
Na4 0.00552 -0.00698 0.00757
Zn1 0.00038 0.00030 0.00000
Zn2 0.00290 -0.00008 -0.00009
Zn3 -0.00042 0.00014 -0.00014
Zn4 0.00318 0.00220 -0.00305
Zn5 0.00035 0.00038 0.00024
Zn6 -0.00005 -0.00018 -0.00006
Zn7 0.00011 0.00032 0.00003
Zn8 -0.00015 -0.00031 0.00003
Zn9 0.00033 0.00009 -0.00041
Zn10 0.00030 0.00026 -0.00047
Zn11 0.00015 0.00000 -0.00011
Zn12 0.00254 0.00225 -0.00184
Ag1 -0.00013 0.00008 0.00016
Ag2 0.00000 -0.00028 -0.00038
Ag3 0.00017 -0.00012 0.00013
Au1 0.00015 0.00057 0.00055
Au2 0.00041 -0.00062 0.00040
Au3 0.00001 -0.00016 -0.00027
Au4 0.00030 -0.00005 -0.00035
Au5 0.01175 0.00670 0.00692
Au6 -0.00082 -0.00058 0.00038
Au7 0.00030 -0.00011 -0.00010
Au8 -0.00006 -0.00007 -0.00021
Au9 -0.00085 0.00708 -0.00269
Au10 0.00580 -0.00446 -0.00320
Au11 -0.00024 -0.00042 -0.00016
Au12 0.00019 0.00027 0.00164
Au13 0.00043 -0.00007 -0.00017
Au14 -0.00007 -0.00011 0.00013
Au15 0.00009 0.00004 -0.00005
Au16 -0.00030 0.00016 -0.00008
Au17 0.00010 0.00009 -0.00029
Au18 -0.00007 0.00015 0.00002
Au19 -0.00012 0.00001 0.00015
Au20 0.00022 0.00036 -0.00023
Au21 0.00035 -0.00002 -0.00017
Au22 -0.00011 0.00021 0.00029
Au23 0.00049 -0.00049 0.00046
Au24 0.00009 -0.00021 -0.00040
Au25 0.00029 -0.00001 0.00025
Au26 -0.00118 0.01067 -0.00314
Au27 0.02111 0.00923 0.01163
Au28 -0.00159 -0.00020 -0.00035
Au29 -0.00053 -0.00044 0.00037
Au30 -0.00029 0.00141 -0.00431
Au31 0.01949 -0.01303 -0.00830
Au32 -0.00346 0.00048 0.00039
Au33 -0.00057 -0.00027 0.00023
Au34 -0.00039 0.00008 -0.00006
Au35 -0.00157 0.00198 -0.00893
Au36 0.00021 -0.00105 0.00012
Hg1 -0.00004 -0.00011 0.00007
Hg2 -0.00015 -0.00009 -0.00020
Hg3 -0.06725 -0.00523 -0.00068
Tl1 -0.00004 -0.00029 0.00155
Tl2 0.00037 -0.00158 0.00001

Hg3 moved by -0.01500 0.00009 -0.00013; energy -606824.875782
Na1 0.00273 0.00135 0.00083
Na2 -0.00589 0.00720 -0.00741
Na3 -0.00004 0.00027 0.00028
Na4 -0.00529 0.00689 -0.00732
Zn1 -0.00064 -0.00071 -0.00014
Zn2 -0.00286 0.00001 0.00012
Zn3 0.00040 -0.00036 0.00051
Zn4 -0.00279 -0.00191 0.00274
Zn5 -0.00027 -0.00033 -0.00016
Zn6 0.00011 -0.00016 0.00015
Zn7 -0.00005 -0.00050 -0.00005
Zn8 -0.00012 -0.00014 -0.00021
Zn9 -0.00050 -0.00003 -0.00011
Zn10 0.00017 -0.00002 -0.00010
Zn11 -0.00028 0.00017 0.00033
Zn12 -0.00247 -0.00217 0.00193
Ag1 -0.00013 0.00019 -0.00001
Ag2 -0.00002 0.00015 0.00027
Ag3 0.00024 0.00024 0.00018
Au1 -0.00003 -0.00016 -0.00048
Au2 -0.00027 0.00022 -0.00042
Au3 -0.00028 -0.00022 0.00006
Au4 0.00020 -0.00005 0.00045
Au5 -0.01089 -0.00552 -0.00663
Au6 0.00029 0.00064 -0.00047
Au7 0.00012 -0.00027 0.00020
Au8 -0.00003 0.00034 0.00018
Au9 -0.00036 -0.00670 0.00240
Au10 -0.00561 0.00428 0.00379
Au11 0.00020 -0.00045 -0.00020
Au12 -0.00008 -0.00009 -0.00151
Au13 0.00014 0.00060 -0.00003
Au14 -0.00016 -0.00033 -0.00018
Au15 -0.00002 0.00007 0.00033
Au16 -0.00023 0.00004 0.00008
Au17 0.00023 -0.00023 0.00020
Au18 0.00016 0.00014 -0.00010
Au19 -0.00041 -0.00020 0.00009
Au20 0.00004 0.00000 -0.00019
Au21 -0.00010 -0.00031 -0.00015
Au22 0.00018 -0.00026 -0.00003
Au23 -0.00028 0.00006 -0.00022
Au24 0.00029 0.00014 0.00025
Au25 -0.00018 0.00009 -0.00035
Au26 0.00114 -0.01107 0.00347
Au27 -0.02223 -0.00972 -0.01255
Au28 0.00174 0.00020 0.00037
Au29 -0.00019 0.00002 0.00003
Au30 0.00060 -0.00100 0.00411
Au31 -0.01875 0.01270 0.00856
Au32 0.00335 -0.00022 -0.00092
Au33 0.00062 0.00049 -0.00061
Au34 -0.00014 0.00006 0.00052
Au35 0.00119 -0.00189 0.00916
Au36 -0.00017 0.00133 -0.00028
Hg1 0.00007 -0.00016 0.00011
Hg2 0.00017 0.00016 -0.00032
Hg3 0.06708 0.00588 0.00165
Tl1 0.00003 -0.00030 -0.00174
Tl2 0.00029 0.00156 -0.00043

Hg3 moved by 0.00259 0.01477 -0.00006; energy -606824.875782
Na1 -0.00180 0.01248 0.01506
Na2 -0.00615 0.00253 -0.00484
Na3 0.00000 0.00029 0.00028
Na4 -0.00595 0.00289 -0.00526
Zn1 0.00041 0.00037 0.00002
Zn2 0.00027 -0.00011 -0.00020
Zn3 0.00010 -0.00011 0.00020
Zn4 0.00290 0.00001 -0.00192
Zn5 0.00069 0.00050 0.00023
Zn6 0.00016 0.00026 -0.00064
Zn7 0.00028 0.00054 0.00012
Zn8 -0.00020 -0.00018 -0.00005
Zn9 -0.00019 0.00009 -0.00013
Zn10 0.00058 0.00091 -0.00098
Zn11 -0.00013 0.00033 0.00034
Zn12 0.00281 0.00062 -0.00138
Ag1 -0.00036 0.00014 -0.00010
Ag2 -0.00022 -0.00021 0.00014
Ag3 0.00017 0.00010 0.00025
Au1 0.00027 0.00056 0.00020
Au2 0.00055 -0.00054 0.00014
Au3 -0.00024 -0.00015 -0.00029
Au4 0.00007 0.00014 0.00002
Au5 0.00849 0.00183 0.00418
Au6 -0.00057 -0.00019 0.00026
Au7 0.00005 -0.00014 -0.00003
Au8 0.00007 0.00013 0.00002
Au9 0.00085 0.01253 -0.00297
Au10 0.00206 -0.00155 -0.00038
Au11 -0.00008 -0.00015 -0.00024
Au12 0.00034 -0.00017 0.00090
Au13 0.00008 0.00028 -0.00031
Au14 0.00012 -0.00029 -0.00010
Au15 -0.00046 0.00058 -0.00018
Au16 -0.00061 -0.00098 0.00056
Au17 -0.00004 0.00044 -0.00014
Au18 -0.00011 -0.00038 -0.00083
Au19 -0.00024 -0.00021 0.00015
Au20 -0.00015 0.00043 -0.00018
Au21 0.00026 -0.00017 -0.00024
Au22 -0.00074 -0.00054 0.00062
Au23 0.00014 -0.00026 0.00026
Au24 0.00025 -0.00001 -0.00021
Au25 0.00012 0.00022 -0.00005
Au26 0.00395 0.02603 -0.00907
Au27 0.01714 0.00244 0.00660
Au28 0.00054 -0.00054 -0.00062
Au29 -0.00077 -0.00022 0.00056
Au30 0.00097 -0.00080 -0.00431
Au31 -0.00562 -0.00096 0.00096
Au32 -0.00068 0.00896 0.01109
Au33 0.00040 -0.00002 -0.00015
Au34 -0.00026 0.00006 0.00020
Au35 0.00016 -0.00374 -0.00664
Au36 -0.00123 0.00253 -0.00007
Hg1 -0.00004 -0.00022 0.00008
Hg2 -0.00004 -0.00004 -0.00010
Hg3 -0.01727 -0.06764 -0.00088
Tl1 -0.00010 -0.00054 0.00028
Tl2 -0.00101 0.00187 -0.00018

Hg3 moved by -0.00259 -0.01477 0.00006; energy -606824.875766
Na1 0.00144 -0.01175 -0.01445
Na2 0.00559 -0.00276 0.00533
Na3 0.00000 0.00029 0.00024
Na4 0.00620 -0.00277 0.00539
Zn1 -0.00065 -0.00078 -0.00015
Zn2 -0.00024 0.00003 0.00022
Zn3 -0.00012 -0.00010 0.00018
Zn4 -0.00252 0.00021 0.00165
Zn5 -0.00062 -0.00045 -0.00015
Zn6 -0.00010 -0.00060 0.00071
Zn7 -0.00022 -0.00074 -0.00015
Zn8 -0.00006 -0.00027 -0.00012
Zn9 0.00002 -0.00002 -0.00040
Zn10 -0.00011 -0.00067 0.00045
Zn11 0.00000 -0.00016 -0.00012
Zn12 -0.00276 -0.00049 0.00144
Ag1 0.00010 0.00013 0.00026
Ag2 0.00019 0.00009 -0.00026
Ag3 0.00024 0.00002 0.00005
Au1 -0.00016 -0.00016 -0.00014
Au2 -0.00040 0.00014 -0.00014
Au3 -0.00004 -0.00023 0.00009
Au4 0.00044 -0.00024 0.00008
Au5 -0.00810 -0.00109 -0.00412
Au6 0.00006 0.00026 -0.00034
Au7 0.00037 -0.00023 0.00014
Au8 -0.00016 0.00014 -0.00005
Au9 -0.00173 -0.01130 0.00238
Au10 -0.00140 0.00115 0.00070
Au11 0.00004 -0.00072 -0.00012
Au12 -0.00023 0.00035 -0.00074
Au13 0.00048 0.00025 0.00010
Au14 -0.00035 -0.00015 0.00005
Au15 0.00054 -0.00048 0.00048
Au16 0.00008 0.00123 -0.00055
Au17 0.00037 -0.00058 0.00004
Au18 0.00020 0.00069 0.00075
Au19 -0.00029 0.00002 0.00009
Au20 0.00040 -0.00008 -0.00025
Au21 -0.00002 -0.00016 -0.00007
Au22 0.00079 0.00048 -0.00035
Au23 0.00006 -0.00017 -0.00003
Au24 0.00014 -0.00006 0.00006
Au25 -0.00001 -0.00015 -0.00004
Au26 -0.00456 -0.02831 0.01005
Au27 -0.01741 -0.00220 -0.00704
Au28 -0.00040 0.00054 0.00063
Au29 0.00005 -0.00019 -0.00017
Au30 -0.00069 0.00131 0.00409
Au31 0.00525 0.00145 -0.00005
Au32 0.00061 -0.00913 -0.01222
Au33 -0.00037 0.00023 -0.00023
Au34 -0.00026 0.00007 0.00025
Au35 -0.00046 0.00375 0.00686
Au36 0.00132 -0.00228 -0.00011
Hg1 0.00007 -0.00005 0.00010
Hg2 0.00007 0.00011 -0.00042
Hg3 0.01764 0.06854 0.00091
Tl1 0.00009 -0.00004 -0.00050
Tl2 0.00162 -0.00189 -0.00023

Hg3 moved by 0.00409 0.00078 0.01441; energy -606824.875843
Na1 -0.00176 0.01543 0.01273
Na2 0.00821 -0.00831 0.00678
Na3 0.00001 0.00034 0.00029
Na4 0.00811 -0.00775 0.00621
Zn1 -0.00001 -0.00004 0.00019
Zn2 0.00118 -0.00012 -0.00014
Zn3 -0.00046 -0.00027 0.00002
Zn4 -0.00146 -0.00046 -0.00072
Zn5 0.00043 0.00051 0.00035
Zn6 -0.00025 -0.00106 0.00074
Zn7 0.00004 0.00064 0.00014
Zn8 -0.00015 -0.00014 0.00002
Zn9 -0.00045 0.00005 0.00028
Zn10 0.00021 -0.00021 0.00001
Zn11 -0.00012 -0.00005 -0.00027
Zn12 -0.00100 -0.00036 -0.00067
Ag1 -0.00008 0.00009 0.00030
Ag2 -0.00014 0.00009 -0.00005
Ag3 0.00030 0.00009 0.00056
Au1 0.00021 0.00033 0.00070
Au2 0.00032 -0.00042 0.00019
Au3 0.00012 -0.00005 -0.00013
Au4 0.00074 0.00015 -0.00140
Au5 0.00402 0.00280 0.00173
Au6 -0.00108 -0.00029 0.00003
Au7 0.00062 -0.00028 0.00054
Au8 0.00014 0.00012 0.00001
Au9 -0.00195 -0.00233 -0.00183
Au10 -0.00089 0.00007 -0.00139
Au11 -0.00021 -0.00040 0.00000
Au12 0.00169 0.00046 0.00309
Au13 0.00047 0.00025 0.00012
Au14 -0.00021 -0.00039 0.00010
Au15 0.00026 -0.00010 0.00011
Au16 -0.00029 0.00056 -0.00014
Au17 0.00036 0.00007 -0.00002
Au18 -0.00031 -0.00070 -0.00053
Au19 -0.00002 -0.00018 0.00017
Au20 0.00021 0.00020 -0.00001
Au21 0.00007 -0.00043 -0.00011
Au22 0.00020 0.00022 -0.00002
Au23 -0.00011 -0.00013 -0.00004
Au24 0.00004 0.00006 -0.00014
Au25 0.00019 0.00009 0.00052
Au26 -0.00106 -0.00383 -0.00382
Au27 0.01329 0.00416 0.00319
Au28 -0.00077 -0.00055 -0.00078
Au29 0.00014 0.00013 0.00014
Au30 -0.00015 0.00053 0.00387
Au31 -0.00680 0.00139 -0.00173
Au32 -0.00073 0.01110 0.00663
Au33 0.00011 0.00019 -0.00006
Au34 -0.00016 -0.00012 0.00028
Au35 -0.00356 -0.00491 0.01965
Au36 -0.00030 0.00045 -0.00058
Hg1 0.00008 -0.00013 0.00003
Hg2 -0.00003 0.00007 -0.00037
Hg3 -0.01920 -0.00632 -0.05665
Tl1 0.00134 0.00005 0.00260
Tl2 0.00060 -0.00036 -0.00070

Hg3 moved by -0.00409 -0.00078 -0.01441; energy -606824.875848
Na1 0.00138 -0.01447 -0.01230
Na2 -0.00893 0.00837 -0.00636
Na3 -0.00001 0.00023 0.00023
Na4 -0.00772 0.00758 -0.00602
Zn1 -0.00025 -0.00038 -0.00033
Zn2 -0.00114 0.00004 0.00016
Zn3 0.00043 0.00005 0.00035
Zn4 0.00182 0.00070 0.00048
Zn5 -0.00036 -0.00046 -0.00028
Zn6 0.00032 0.00074 -0.00066
Zn7 0.00002 -0.00083 -0.00016
Zn8 -0.00012 -0.00030 -0.00020
Zn9 0.00027 0.00002 -0.00081
Zn10 0.00026 0.00045 -0.00056
Zn11 -0.00001 0.00022 0.00049
Zn12 0.00110 0.00049 0.00071
Ag1 -0.00019 0.00017 -0.00014
Ag2 0.00011 -0.00022 -0.00006
Ag3 0.00011 0.00002 -0.00025
Au1 -0.00010 0.00008 -0.00063
Au2 -0.00018 0.00001 -0.00020
Au3 -0.00040 -0.00033 -0.00007
Au4 -0.00023 -0.00025 0.00152
Au5 -0.00372 -0.00195 -0.00181
Au6 0.00056 0.00036 -0.00012
Au7 -0.00021 -0.00008 -0.00045
Au8 -0.00023 0.00016 -0.00004
Au9 0.00079 0.00259 0.00164
Au10 0.00154 -0.00046 0.00169
Au11 0.00018 -0.00047 -0.00036
Au12 -0.00163 -0.00030 -0.00301
Au13 0.00009 0.00029 -0.00033
Au14 -0.00002 -0.00005 -0.00015
Au15 -0.00019 0.00021 0.00017
Au16 -0.00024 -0.00036 0.00014
Au17 -0.00002 -0.00022 -0.00008
Au18 0.00039 0.00101 0.00046
Au19 -0.00051 -0.00002 0.00006
Au20 0.00005 0.00015 -0.00042
Au21 0.00017 0.00009 -0.00021
Au22 -0.00014 -0.00028 0.00028
Au23 0.00030 -0.00030 0.00028
Au24 0.00034 -0.00013 -0.00001
Au25 -0.00008 -0.00002 -0.00062
Au26 0.00092 0.00352 0.00406
Au27 -0.01360 -0.00412 -0.00346
Au28 0.00094 0.00055 0.00079
Au29 -0.00084 -0.00053 0.00024
Au30 0.00031 -0.00015 -0.00387
Au31 0.00638 -0.00096 0.00269
Au32 0.00066 -0.01138 -0.00748
Au33 -0.00008 0.00002 -0.00032
Au34 -0.00036 0.00025 0.00018
Au35 0.00366 0.00530 -0.02072
Au36 0.00035 -0.00014 0.00042
Hg1 -0.00005 -0.00014 0.00015
Hg2 0.00006 0.00000 -0.00015
Hg3 0.01927 0.00597 0.05789
Tl1 -0.00131 -0.00062 -0.00274
Tl2 0.00005 0.00029 0.00029

Tl1 moved by 0.01500 -0.00009 0.00013; energy -606824.875762
Na1 0.00638 -0.00794 0.00882
Na2 -0.00034 -0.00020 0.00018
Na3 0.00001 0.00033 0.00026
Na4 -0.00385 -0.00090 -0.00093
Zn1 -0.00015 -0.00006 -0.00028
Zn2 0.00029 0.00016 -0.00046
Zn3 0.00275 0.00228 -0.00184
Zn4 0.00034 0.00013 -0.00033
Zn5 -0.00011 -0.00003 -0.00020
Zn6 0.00049 0.00047 0.00050
Zn7 0.00005 -0.00028 -0.00008
Zn8 -0.00008 0.00026 -0.00011
Zn9 0.00322 0.00005 -0.00050
Zn10 0.00070 0.00060 -0.00048
Zn11 0.00315 0.00232 -0.00300
Zn12 0.00067 0.00010 -0.00012
Ag1 -0.00002 0.00002 0.00010
Ag2 -0.00012 0.00000 -0.00006
Ag3 0.00617 -0.00903 0.00912
Au1 -0.00191 0.00922 -0.00245
Au2 0.00056 -0.00023 -0.00004
Au3 -0.00085 -0.00048 -0.00010
Au4 0.02530 0.01278 0.01308
Au5 -0.00103 0.00114 -0.00447
Au6 -0.00052 -0.00001 0.00004
Au7 -0.00313 0.00027 0.00070
Au8 0.01649 -0.01197 -0.00701
Au9 -0.00052 -0.00001 -0.00051
Au10 0.00032 -0.00050 0.00058
Au11 -0.00010 -0.00134 0.00021
Au12 -0.00343 0.00219 -0.00719
Au13 0.00055 0.00035 -0.00011
Au14 0.00025 -0.00014 -0.00020
Au15 -0.00013 0.00003 0.00015
Au16 -0.00017 0.00018 -0.00011
Au17 0.00012 -0.00012 0.00000
Au18 -0.00010 0.00034 -0.00041
Au19 -0.00031 0.00047 0.00002
Au20 0.00018 0.00001 -0.00021
Au21 -0.00003 0.00012 0.00006
Au22 0.00036 0.00005 0.00017
Au23 -0.00009 -0.00047 -0.00032
Au24 0.00083 -0.00064 0.00039
Au25 0.00086 -0.00037 0.00036
Au26 0.00005 0.00030 0.00045
Au27 -0.00013 0.00022 0.00000
Au28 0.00020 -0.00001 0.00003
Au29 -0.00039 -0.00102 0.00083
Au30 0.01185 0.00587 0.00690
Au31 -0.00017 0.00010 0.00028
Au32 0.00002 0.00015 -0.00043
Au33 0.00865 -0.00484 -0.00572
Au34 -0.00217 0.00568 -0.00195
Au35 -0.00007 0.00042 0.00181
Au36 -0.00019 0.00025 -0.00018
Hg1 0.00036 -0.00051 -0.00045
Hg2 0.00001 -0.00188 -0.00025
Hg3 -0.00005 -0.00013 0.00157
Tl1 -0.07127 -0.00336 -0.00598
Tl2 0.00027 -0.00039 -0.00012

Tl1 moved by -0.01500 0.00009 -0.00013; energy -606824.875770
Na1 -0.00673 0.00858 -0.00892
Na2 -0.00012 0.00000 0.00039
Na3 -0.00002 0.00025 0.00027
Na4 0.00398 0.00112 0.00111
Zn1 -0.00011 -0.00037 0.00014
Zn2 -0.00025 -0.00023 0.00046
Zn3 -0.00275 -0.00245 0.00216
Zn4 0.00003 0.00011 0.00007
Zn5 0.00019 0.00008 0.00029
Zn6 -0.00044 -0.00080 -0.00040
Zn7 0.00001 0.00009 0.00006
Zn8 -0.00019 -0.00071 -0.00007
Zn9 -0.00339 0.00001 -0.00004
Zn10 -0.00023 -0.00037 -0.00008
Zn11 -0.00333 -0.00220 0.00328
Zn12 -0.00058 0.00001 0.00015
Ag1 -0.00024 0.00024 0.00007
Ag2 0.00009 -0.00013 -0.00005
Ag3 -0.00564 0.00886 -0.00850
Au1 0.00194 -0.00886 0.00252
Au2 -0.00041 -0.00017 0.00004
Au3 0.00059 0.00010 -0.00010
Au4 -0.02343 -0.01211 -0.01229
Au5 0.00102 -0.00040 0.00440
Au6 0.00000 0.00008 -0.00013
Au7 0.00355 -0.00071 -0.00066
Au8 -0.01749 0.01286 0.00752
Au9 -0.00065 0.00029 0.00027
Au10 0.00032 0.00012 -0.00026
Au11 0.00007 0.00048 -0.00058
Au12 0.00361 -0.00204 0.00725
Au13 0.00002 0.00019 -0.00009
Au14 -0.00048 -0.00030 0.00015
Au15 0.00020 0.00007 0.00014
Au16 -0.00036 0.00003 0.00011
Au17 0.00021 -0.00001 -0.00009
Au18 0.00018 -0.00004 0.00033
Au19 -0.00022 -0.00068 0.00022
Au20 0.00006 0.00034 -0.00022
Au21 0.00028 -0.00045 -0.00037
Au22 -0.00030 -0.00009 0.00008
Au23 0.00028 0.00002 0.00055
Au24 -0.00046 0.00058 -0.00055
Au25 -0.00075 0.00044 -0.00045
Au26 -0.00016 -0.00065 -0.00016
Au27 0.00042 0.00006 -0.00025
Au28 -0.00005 0.00002 -0.00001
Au29 -0.00032 0.00061 -0.00045
Au30 -0.01231 -0.00583 -0.00751
Au31 -0.00023 0.00029 0.00063
Au32 -0.00012 0.00003 -0.00020
Au33 -0.00816 0.00484 0.00506
Au34 0.00170 -0.00555 0.00243
Au35 -0.00024 -0.00034 -0.00156
Au36 0.00024 0.00004 0.00000
Hg1 -0.00033 0.00025 0.00064
Hg2 0.00001 0.00191 -0.00027
Hg3 0.00001 0.00002 -0.00126
Tl1 0.07107 0.00214 0.00508
Tl2 0.00038 0.00034 -0.00030

Tl1 moved by 0.00259 0.01477 -0.00006; energy -606824.875740
Na1 -0.00732 0.00337 -0.00624
Na2 -0.00027 -0.00022 0.00059
Na3 -0.00002 0.00031 0.00024
Na4 -0.00145 0.01348 0.01732
Zn1 0.00034 0.00058 -0.00106
Zn2 -0.00002 0.00000 0.00026
Zn3 0.00313 0.00062 -0.00132
Zn4 0.00014 0.00044 -0.00005
Zn5 0.00036 0.00020 -0.00066
Zn6 0.00057 0.00050 0.00037
Zn7 -0.00008 0.00012 -0.00009
Zn8 0.00025 0.00136 0.00011
Zn9 0.00047 -0.00030 -0.00066
Zn10 0.00085 0.00062 -0.00025
Zn11 0.00250 -0.00004 -0.00163
Zn12 0.00019 0.00015 0.00008
Ag1 -0.00006 0.00011 0.00032
Ag2 -0.00013 -0.00007 -0.00001
Ag3 -0.00701 0.00301 -0.00552
Au1 0.00365 0.02755 -0.00949
Au2 0.00037 -0.00033 -0.00024
Au3 -0.00017 -0.00056 -0.00024
Au4 0.01773 0.00153 0.00747
Au5 0.00100 -0.00059 -0.00544
Au6 -0.00069 -0.00004 -0.00006
Au7 0.00005 0.01137 0.01339
Au8 -0.00704 -0.00056 0.00124
Au9 -0.00066 0.00010 -0.00031
Au10 0.00063 -0.00021 0.00014
Au11 -0.00134 0.00159 -0.00009
Au12 0.00053 -0.00399 -0.00653
Au13 0.00062 0.00020 -0.00034
Au14 0.00007 -0.00024 -0.00028
Au15 -0.00030 -0.00064 0.00040
Au16 -0.00072 0.00053 -0.00053
Au17 -0.00004 -0.00060 -0.00075
Au18 -0.00028 0.00089 -0.00044
Au19 -0.00030 0.00014 0.00007
Au20 0.00007 0.00012 -0.00013
Au21 -0.00055 -0.00043 -0.00015
Au22 0.00029 0.00010 0.00022
Au23 0.00017 -0.00031 0.00025
Au24 0.00004 0.00007 -0.00018
Au25 0.00063 -0.00049 0.00023
Au26 0.00026 0.00024 0.00032
Au27 -0.00020 0.00025 0.00002
Au28 -0.00004 -0.00005 -0.00021
Au29 -0.00056 -0.00027 0.00035
Au30 0.00790 0.00131 0.00420
Au31 -0.00006 0.00017 0.00053
Au32 -0.00008 0.00017 -0.00070
Au33 0.00034 -0.00134 0.00044
Au34 0.00320 0.01440 -0.00333
Au35 0.00019 -0.00050 0.00102
Au36 -0.00009 0.00049 -0.00013
Hg1 -0.00010 0.00012 0.00031
Hg2 -0.00158 0.00225 0.00007
Hg3 -0.00004 -0.00032 0.00076
Tl1 -0.01559 -0.07626 -0.00344
Tl2 0.00027 -0.00009 -0.00017

Tl1 moved by -0.00259 -0.01477 0.00006; energy -606824.875705
Na1 0.00694 -0.00297 0.00628
Na2 -0.00020 0.00001 -0.00001
Na3 0.00001 0.00027 0.00029
Na4 0.00167 -0.01363 -0.01778
Zn1 -0.00059 -0.00100 0.00088
Zn2 0.00007 -0.00008 -0.00024
Zn3 -0.00311 -0.00085 0.00167
Zn4 0.00023 -0.00019 -0.00021
Zn5 -0.00028 -0.00014 0.00077
Zn6 -0.00049 -0.00083 -0.00027
Zn7 0.00014 -0.00032 0.00008
Zn8 -0.00052 -0.00183 -0.00027
Zn9 -0.00064 0.00037 0.00013
Zn10 -0.00041 -0.00038 -0.00032
Zn11 -0.00265 0.00023 0.00186
Zn12 -0.00012 -0.00003 -0.00003
Ag1 -0.00021 0.00015 -0.00016
Ag2 0.00010 -0.00005 -0.00010
Ag3 0.00757 -0.00287 0.00594
Au1 -0.00312 -0.02544 0.00894
Au2 -0.00022 -0.00007 0.00023
Au3 -0.00009 0.00018 0.00004
Au4 -0.01677 -0.00165 -0.00717
Au5 -0.00096 0.00124 0.00534
Au6 0.00018 0.00011 -0.00003
Au7 0.00035 -0.01134 -0.01274
Au8 0.00694 0.00071 -0.00127
Au9 -0.00052 0.00018 0.00007
Au10 0.00001 -0.00017 0.00018
Au11 0.00128 -0.00241 -0.00028
Au12 -0.00042 0.00426 0.00661
Au13 -0.00006 0.00034 0.00014
Au14 -0.00029 -0.00020 0.00023
Au15 0.00037 0.00073 -0.00014
Au16 0.00018 -0.00030 0.00051
Au17 0.00037 0.00046 0.00067
Au18 0.00036 -0.00060 0.00037
Au19 -0.00024 -0.00034 0.00017
Au20 0.00018 0.00023 -0.00029
Au21 0.00080 0.00010 -0.00017
Au22 -0.00022 -0.00015 0.00005
Au23 0.00002 -0.00012 -0.00001
Au24 0.00035 -0.00014 0.00003
Au25 -0.00052 0.00057 -0.00032
Au26 -0.00037 -0.00059 -0.00002
Au27 0.00049 0.00003 -0.00026
Au28 0.00019 0.00005 0.00022
Au29 -0.00015 -0.00014 0.00004
Au30 -0.00785 -0.00084 -0.00458
Au31 -0.00035 0.00022 0.00037
Au32 -0.00003 0.00001 0.00007
Au33 -0.00036 0.00159 -0.00081
Au34 -0.00402 -0.01518 0.00412
Au35 -0.00050 0.00058 -0.00080
Au36 0.00014 -0.00020 -0.00004
Hg1 0.00012 -0.00039 -0.00013
Hg2 0.00165 -0.00222 -0.00060
Hg3 -0.00001 0.00021 -0.00042
Tl1 0.01518 0.07484 0.00345
Tl2 0.00038 0.00004 -0.00024

Tl1 moved by 0.00409 0.00078 0.01441; energy -606824.875715
Na1 0.00939 -0.00902 0.00728
Na2 -0.00033 0.00019 0.00080
Na3 0.00003 0.00030 0.00025
Na4 -0.00190 0.01746 0.01409
Zn1 -0.00027 -0.00081 0.00016
Zn2 -0.00048 0.00017 0.00042
Zn3 -0.00094 -0.00042 -0.00084
Zn4 0.00004 -0.00013 -0.00007
Zn5 -0.00017 -0.00113 0.00076
Zn6 0.00042 0.00038 0.00055
Zn7 -0.00002 -0.00001 0.00008
Zn8 -0.00015 0.00032 -0.00012
Zn9 0.00098 -0.00017 -0.00070
Zn10 0.00021 0.00048 -0.00033
Zn11 -0.00216 -0.00059 -0.00045
Zn12 -0.00006 0.00009 0.00030
Ag1 -0.00003 0.00031 0.00007
Ag2 -0.00009 0.00007 -0.00010
Ag3 0.01021 -0.01009 0.00731
Au1 -0.00085 -0.00420 -0.00353
Au2 -0.00024 -0.00022 0.00050
Au3 -0.00006 -0.00035 -0.00041
Au4 0.01805 0.00758 0.00344
Au5 -0.00127 -0.00052 0.00674
Au6 0.00039 0.00036 -0.00038
Au7 -0.00018 0.01286 0.00876
Au8 -0.00673 0.00147 -0.00202
Au9 -0.00035 -0.00039 -0.00017
Au10 0.00053 -0.00015 0.00039
Au11 -0.00032 0.00005 -0.00054
Au12 -0.00688 -0.00496 0.02721
Au13 0.00019 0.00022 -0.00004
Au14 0.00000 -0.00020 0.00001
Au15 -0.00006 0.00036 0.00025
Au16 0.00010 -0.00013 -0.00007
Au17 -0.00003 -0.00060 -0.00026
Au18 0.00017 0.00000 -0.00014
Au19 -0.00030 0.00009 0.00008
Au20 0.00042 0.00001 0.00000
Au21 0.00022 0.00001 -0.00017
Au22 0.00006 -0.00022 0.00031
Au23 -0.00002 0.00013 0.00009
Au24 0.00028 -0.00006 -0.00013
Au25 0.00064 -0.00028 0.00024
Au26 0.00006 -0.00013 0.00071
Au27 0.00042 0.00012 -0.00075
Au28 0.00015 -0.00008 -0.00002
Au29 -0.00084 -0.00026 0.00022
Au30 0.00586 0.00289 0.00169
Au31 -0.00015 0.00042 0.00068
Au32 0.00023 -0.00031 0.00039
Au33 -0.00027 0.00061 -0.00265
Au34 -0.00298 -0.00375 -0.00137
Au35 0.00171 0.00061 0.00320
Au36 -0.00005 0.00016 0.00008
Hg1 -0.00047 0.00021 0.00029
Hg2 0.00029 -0.00060 -0.00120
Hg3 0.00151 0.00002 0.00276
Tl1 -0.02435 -0.00780 -0.07341
Tl2 0.00048 -0.00033 -0.00022

Tl1 moved by -0.00409 -0.00078 -0.01441; energy -606824.875730
Na1 -0.00995 0.00976 -0.00730
Na2 -0.00014 -0.00039 -0.00022
Na3 -0.00003 0.00028 0.00028
Na4 0.00215 -0.01791 -0.01435
Zn1 0.00001 0.00039 -0.00030
Zn2 0.00053 -0.00025 -0.00041
Zn3 0.00091 0.00020 0.00121
Zn4 0.00033 0.00038 -0.00021
Zn5 0.00023 0.00115 -0.00067
Zn6 -0.00035 -0.00072 -0.00045
Zn7 0.00007 -0.00019 -0.00010
Zn8 -0.00011 -0.00075 -0.00006
Zn9 -0.00113 0.00024 0.00017
Zn10 0.00025 -0.00023 -0.00024
Zn11 0.00202 0.00076 0.00064
Zn12 0.00013 0.00003 -0.00025
Ag1 -0.00023 -0.00005 0.00009
Ag2 0.00007 -0.00020 -0.00001
Ag3 -0.00943 0.00982 -0.00679
Au1 0.00096 0.00450 0.00369
Au2 0.00038 -0.00018 -0.00051
Au3 -0.00020 -0.00003 0.00020
Au4 -0.01697 -0.00742 -0.00335
Au5 0.00147 0.00135 -0.00716
Au6 -0.00092 -0.00030 0.00029
Au7 0.00056 -0.01276 -0.00841
Au8 0.00672 -0.00126 0.00188
Au9 -0.00083 0.00067 -0.00008
Au10 0.00011 -0.00023 -0.00006
Au11 0.00029 -0.00092 0.00017
Au12 0.00651 0.00485 -0.02566
Au13 0.00038 0.00032 -0.00016
Au14 -0.00023 -0.00024 -0.00007
Au15 0.00013 -0.00026 0.00003
Au16 -0.00063 0.00035 0.00006
Au17 0.00036 0.00046 0.00017
Au18 -0.00009 0.00031 0.00006
Au19 -0.00024 -0.00029 0.00015
Au20 -0.00018 0.00033 -0.00042
Au21 0.00003 -0.00034 -0.00015
Au22 -0.00001 0.00017 -0.00005
Au23 0.00022 -0.00056 0.00014
Au24 0.00010 -0.00001 -0.00002
Au25 -0.00053 0.00036 -0.00033
Au26 -0.00017 -0.00023 -0.00041
Au27 -0.00013 0.00016 0.00051
Au28 0.00001 0.00009 0.00004
Au29 0.00014 -0.00014 0.00017
Au30 -0.00578 -0.00252 -0.00194
Au31 -0.00025 -0.00003 0.00022
Au32 -0.00034 0.00048 -0.00101
Au33 0.00024 -0.00038 0.00230
Au34 0.00245 0.00393 0.00175
Au35 -0.00197 -0.00050 -0.00289
Au36 0.00010 0.00014 -0.00026
Hg1 0.00050 -0.00048 -0.00011
Hg2 -0.00027 0.00067 0.00067
Hg3 -0.00159 -0.00014 -0.00249
Tl1 0.02415 0.00748 0.07224
Tl2 0.00017 0.00028 -0.00020

Tl2 moved by 0.01500 -0.00009 0.00013; energy -606824.875757
Na1 0.00656 -0.00826 0.00897
Na2 -0.00412 -0.00144 -0.00108
Na3 -0.00009 0.00018 0.00019
Na4 0.00008 0.00008 0.00003
Zn1 0.00325 -0.00027 -0.00031
Zn2 0.00057 0.00047 -0.00008
Zn3 0.00346 0.00225 -0.00305
Zn4 0.00084 0.00033 -0.00024
Zn5 -0.00010 0.00035 -0.00011
Zn6 0.00032 -0.00007 -0.00023
Zn7 0.00256 0.00218 -0.00193
Zn8 -0.00010 -0.00014 -0.00026
Zn9 -0.00013 0.00003 -0.00040
Zn10 0.00075 0.00074 0.00003
Zn11 0.00001 -0.00004 0.00000
Zn12 0.00017 0.00042 0.00002
Ag1 0.00495 -0.00778 0.00851
Ag2 -0.00007 -0.00020 -0.00015
Ag3 0.00032 0.00002 0.00018
Au1 0.00067 -0.00015 0.00032
Au2 0.00008 0.00030 0.00035
Au3 -0.00016 -0.00019 -0.00016
Au4 0.00027 0.00004 0.00011
Au5 0.00004 -0.00021 0.00047
Au6 0.01447 0.00871 0.00755
Au7 0.00027 -0.00015 -0.00019
Au8 0.00007 0.00023 -0.00001
Au9 0.00605 -0.00447 -0.00359
Au10 -0.00080 0.00603 -0.00178
Au11 0.00011 -0.00020 0.00104
Au12 -0.00007 0.00014 0.00013
Au13 -0.00302 0.00968 -0.00338
Au14 0.00027 -0.00009 -0.00023
Au15 -0.00068 -0.00034 0.00016
Au16 0.02084 0.00911 0.01251
Au17 -0.00141 0.00077 -0.00370
Au18 -0.00010 -0.00001 0.00009
Au19 -0.00358 0.00084 0.00118
Au20 0.02004 -0.01341 -0.01050
Au21 0.00001 -0.00021 -0.00069
Au22 0.00014 -0.00044 0.00067
Au23 0.00012 -0.00133 0.00019
Au24 -0.00196 0.00134 -0.00723
Au25 0.00020 0.00014 -0.00005
Au26 0.00028 -0.00025 0.00009
Au27 0.00005 0.00010 -0.00028
Au28 0.00000 0.00004 -0.00015
Au29 -0.00044 -0.00035 0.00001
Au30 0.00003 0.00026 -0.00029
Au31 -0.00035 0.00043 0.00034
Au32 0.00001 0.00021 -0.00038
Au33 -0.00023 0.00034 -0.00002
Au34 0.00042 0.00012 0.00027
Au35 -0.00026 -0.00024 -0.00014
Au36 0.00074 -0.00048 0.00019
Hg1 -0.00003 0.00013 0.00220
Hg2 0.00014 -0.00050 -0.00087
Hg3 0.00001 -0.00142 0.00051
Tl1 -0.00006 -0.00034 0.00008
Tl2 -0.07142 -0.00298 -0.00487

Tl2 moved by -0.01500 0.00009 -0.00013; energy -606824.875764
Na1 -0.00677 0.00851 -0.00865
Na2 0.00363 0.00136 0.00177
Na3 0.00009 0.00040 0.00034
Na4 0.00007 0.00002 0.00002
Zn1 -0.00351 -0.00016 0.00016
Zn2 -0.00053 -0.00057 0.00010
Zn3 -0.00354 -0.00253 0.00349
Zn4 -0.00048 -0.00010 -0.00004
Zn5 0.00018 -0.00029 0.00019
Zn6 -0.00025 -0.00026 0.00030
Zn7 -0.00248 -0.00233 0.00187
Zn8 -0.00016 -0.00031 0.00008
Zn9 -0.00003 0.00003 -0.00013
Zn10 -0.00030 -0.00048 -0.00058
Zn11 -0.00014 0.00021 0.00021
Zn12 -0.00009 -0.00029 0.00003
Ag1 -0.00531 0.00831 -0.00863
Ag2 0.00004 0.00008 0.00003
Ag3 0.00009 0.00010 0.00013
Au1 -0.00055 0.00054 -0.00025
Au2 0.00007 -0.00071 -0.00037
Au3 -0.00010 -0.00019 -0.00005
Au4 0.00024 -0.00014 -0.00001
Au5 -0.00001 0.00092 -0.00053
Au6 -0.01588 -0.00916 -0.00803
Au7 0.00015 -0.00022 0.00029
Au8 -0.00016 0.00005 -0.00003
Au9 -0.00684 0.00456 0.00313
Au10 0.00150 -0.00642 0.00212
Au11 -0.00015 -0.00067 -0.00139
Au12 0.00017 0.00004 0.00002
Au13 0.00349 -0.00918 0.00316
Au14 -0.00049 -0.00035 0.00019
Au15 0.00075 0.00045 0.00013
Au16 -0.02018 -0.00822 -0.01190
Au17 0.00170 -0.00090 0.00359
Au18 0.00018 0.00031 -0.00017
Au19 0.00304 -0.00110 -0.00100
Au20 -0.02085 0.01448 0.01072
Au21 0.00024 -0.00013 0.00037
Au22 -0.00009 0.00038 -0.00041
Au23 0.00008 0.00091 0.00004
Au24 0.00240 -0.00141 0.00700
Au25 -0.00010 -0.00007 -0.00002
Au26 -0.00039 -0.00010 0.00022
Au27 0.00024 0.00017 0.00004
Au28 0.00015 -0.00004 0.00017
Au29 -0.00027 -0.00006 0.00040
Au30 0.00027 0.00021 0.00001
Au31 -0.00007 -0.00003 0.00056
Au32 -0.00011 -0.00004 -0.00024
Au33 0.00026 -0.00013 -0.00036
Au34 -0.00094 0.00001 0.00018
Au35 -0.00005 0.00032 0.00036
Au36 -0.00069 0.00076 -0.00036
Hg1 0.00007 -0.00040 -0.00205
Hg2 -0.00010 0.00059 0.00036
Hg3 -0.00007 0.00128 -0.00018
Tl1 0.00005 -0.00024 -0.00029
Tl2 0.07254 0.00220 0.00390

Tl2 moved by 0.00259 0.01477 -0.00006; energy -606824.875688
Na1 -0.00692 0.00317 -0.00589
Na2 -0.00235 0.01353 0.01732
Na3 -0.00009 0.00019 0.00053
Na4 0.00005 0.00005 0.00000
Zn1 0.00037 -0.00057 -0.00042
Zn2 0.00070 0.00056 -0.00004
Zn3 0.00277 -0.00032 -0.00174
Zn4 0.00067 0.00025 -0.00004
Zn5 0.00051 0.00080 -0.00100
Zn6 0.00017 -0.00026 0.00021
Zn7 0.00298 0.00056 -0.00142
Zn8 -0.00014 -0.00005 -0.00023
Zn9 0.00026 0.00030 -0.00101
Zn10 0.00081 0.00073 0.00002
Zn11 -0.00028 0.00023 0.00007
Zn12 0.00044 0.00138 0.00029
Ag1 -0.00745 0.00295 -0.00607
Ag2 -0.00006 -0.00014 -0.00010
Ag3 0.00037 0.00011 0.00034
Au1 0.00039 -0.00006 0.00004
Au2 0.00027 0.00038 0.00021
Au3 -0.00032 -0.00021 -0.00010
Au4 -0.00002 -0.00016 -0.00016
Au5 -0.00005 0.00033 0.00024
Au6 0.00877 0.00086 0.00487
Au7 0.00049 -0.00016 0.00020
Au8 -0.00028 0.00018 -0.00044
Au9 0.00011 -0.00110 -0.00040
Au10 0.00203 0.01476 -0.00410
Au11 0.00028 -0.00075 0.00086
Au12 0.00003 0.00023 -0.00017
Au13 0.00704 0.03163 -0.01068
Au14 0.00001 -0.00031 0.00002
Au15 -0.00023 -0.00016 -0.00026
Au16 0.01603 0.00208 0.00669
Au17 0.00169 -0.00091 -0.00504
Au18 -0.00003 0.00008 -0.00010
Au19 -0.00028 0.01092 0.01320
Au20 -0.00858 0.00014 0.00285
Au21 0.00008 -0.00026 -0.00024
Au22 0.00051 -0.00018 0.00040
Au23 -0.00108 0.00217 0.00049
Au24 -0.00022 -0.00359 -0.00517
Au25 0.00036 0.00009 -0.00015
Au26 0.00019 -0.00009 0.00010
Au27 -0.00013 -0.00034 0.00020
Au28 -0.00035 0.00074 -0.00074
Au29 -0.00056 -0.00054 -0.00058
Au30 -0.00005 0.00064 -0.00044
Au31 -0.00033 0.00052 0.00031
Au32 -0.00009 0.00004 -0.00022
Au33 -0.00058 -0.00023 -0.00008
Au34 -0.00003 0.00010 0.00054
Au35 -0.00017 0.00005 0.00029
Au36 -0.00022 0.00025 0.00003
Hg1 -0.00011 -0.00070 0.00026
Hg2 -0.00019 0.00018 -0.00004
Hg3 -0.00154 0.00185 0.00021
Tl1 -0.00037 -0.00029 -0.00029
Tl2 -0.01527 -0.08161 -0.00339

Tl2 moved by -0.00259 -0.01477 0.00006; energy -606824.875673
Na1 0.00673 -0.00269 0.00607
Na2 0.00198 -0.01401 -0.01727
Na3 0.00009 0.00039 0.00000
Na4 0.00010 0.00006 0.00005
Zn1 -0.00063 0.00014 0.00028
Zn2 -0.00069 -0.00065 0.00005
Zn3 -0.00282 0.00012 0.00212
Zn4 -0.00032 0.00000 -0.00023
Zn5 -0.00042 -0.00073 0.00104
Zn6 -0.00010 -0.00008 -0.00012
Zn7 -0.00288 -0.00076 0.00138
Zn8 -0.00013 -0.00039 0.00005
Zn9 -0.00043 -0.00023 0.00051
Zn10 -0.00032 -0.00048 -0.00058
Zn11 0.00015 -0.00006 0.00014
Zn12 -0.00036 -0.00127 -0.00022
Ag1 0.00703 -0.00270 0.00612
Ag2 0.00003 0.00001 -0.00002
Ag3 0.00003 0.00001 -0.00004
Au1 -0.00027 0.00046 0.00002
Au2 -0.00011 -0.00079 -0.00023
Au3 0.00005 -0.00017 -0.00010
Au4 0.00053 0.00006 0.00027
Au5 0.00008 0.00038 -0.00031
Au6 -0.00956 -0.00078 -0.00509
Au7 -0.00007 -0.00021 -0.00010
Au8 0.00018 0.00009 0.00040
Au9 -0.00134 0.00141 0.00017
Au10 -0.00168 -0.01619 0.00481
Au11 -0.00031 -0.00012 -0.00122
Au12 0.00007 -0.00006 0.00032
Au13 -0.00596 -0.02920 0.00979
Au14 -0.00024 -0.00012 -0.00007
Au15 0.00031 0.00026 0.00055
Au16 -0.01614 -0.00187 -0.00653
Au17 -0.00135 0.00071 0.00490
Au18 0.00011 0.00022 0.00003
Au19 -0.00026 -0.01074 -0.01243
Au20 0.00880 0.00007 -0.00326
Au21 0.00017 -0.00007 -0.00008
Au22 -0.00046 0.00012 -0.00014
Au23 0.00124 -0.00256 -0.00024
Au24 0.00061 0.00361 0.00494
Au25 -0.00026 -0.00001 0.00006
Au26 -0.00029 -0.00025 0.00022
Au27 0.00042 0.00061 -0.00046
Au28 0.00049 -0.00073 0.00075
Au29 -0.00015 0.00014 0.00098
Au30 0.00036 -0.00019 0.00017
Au31 -0.00008 -0.00012 0.00059
Au32 -0.00001 0.00013 -0.00040
Au33 0.00061 0.00043 -0.00030
Au34 -0.00048 0.00003 -0.00008
Au35 -0.00014 0.00004 -0.00006
Au36 0.00027 0.00003 -0.00020
Hg1 0.00015 0.00044 -0.00007
Hg2 0.00022 -0.00012 -0.00048
Hg3 0.00152 -0.00199 0.00011
Tl1 0.00036 -0.00028 0.00007
Tl2 0.01555 0.08069 0.00334

Tl2 moved by 0.00409 0.00078 0.01441; energy -606824.875748
Na1 0.00980 -0.00940 0.00744
Na2 -0.00281 0.01741 0.01399
Na3 -0.00009 0.00053 0.00075
Na4 0.00010 0.00008 0.00001
Zn1 0.00097 -0.00049 -0.00033
Zn2 0.00012 0.00030 -0.00007
Zn3 -0.00240 -0.00085 -0.00035
Zn4 0.00035 0.00012 0.00013
Zn5 -0.00015 -0.00043 0.00046
Zn6 -0.00048 0.00002 0.00046
Zn7 -0.00074 -0.00023 -0.00088
Zn8 -0.00030 -0.00047 0.00008
Zn9 -0.00019 -0.00104 0.00050
Zn10 0.00066 0.00062 0.00031
Zn11 -0.00014 0.00023 0.00018
Zn12 0.00005 0.00074 0.00002
Ag1 0.00855 -0.00864 0.00686
Ag2 0.00001 0.00004 -0.00009
Ag3 0.00024 0.00023 0.00020
Au1 0.00025 -0.00022 0.00014
Au2 0.00011 -0.00014 0.00042
Au3 0.00000 -0.00034 -0.00095
Au4 0.00029 -0.00010 0.00005
Au5 -0.00026 0.00028 0.00015
Au6 0.00771 0.00520 0.00166
Au7 0.00024 -0.00005 0.00011
Au8 0.00038 -0.00021 0.00052
Au9 -0.00103 0.00046 -0.00168
Au10 -0.00103 -0.00336 -0.00104
Au11 0.00171 -0.00019 0.00216
Au12 0.00005 0.00012 0.00032
Au13 -0.00258 -0.00545 -0.00410
Au14 -0.00011 -0.00022 0.00039
Au15 -0.00026 -0.00015 -0.00021
Au16 0.01434 0.00462 0.00324
Au17 -0.00235 -0.00017 0.00604
Au18 0.00060 0.00025 -0.00015
Au19 -0.00048 0.01324 0.00921
Au20 -0.00601 0.00181 -0.00402
Au21 0.00022 -0.00063 -0.00014
Au22 0.00031 -0.00005 0.00029
Au23 -0.00014 -0.00012 -0.00048
Au24 -0.00376 -0.00532 0.02305
Au25 -0.00005 -0.00005 0.00001
Au26 0.00001 -0.00029 0.00011
Au27 0.00002 0.00051 -0.00014
Au28 0.00018 -0.00030 -0.00006
Au29 -0.00047 -0.00092 0.00009
Au30 0.00038 0.00013 -0.00003
Au31 -0.00011 0.00012 0.00046
Au32 0.00018 -0.00004 -0.00022
Au33 0.00034 0.00028 -0.00025
Au34 -0.00019 -0.00015 0.00040
Au35 -0.00028 0.00041 0.00020
Au36 0.00001 0.00017 -0.00032
Hg1 0.00159 0.00031 0.00365
Hg2 -0.00041 0.00032 -0.00015
Hg3 0.00011 -0.00032 -0.00030
Tl1 0.00005 -0.00028 -0.00011
Tl2 -0.02310 -0.00793 -0.06794

Tl2 moved by -0.00409 -0.00078 -0.01441; energy -606824.875780
Na1 -0.00982 0.00956 -0.00721
Na2 0.00246 -0.01815 -0.01370
Na3 0.00008 0.00005 -0.00022
Na4 0.00005 0.00003 0.00004
Zn1 -0.00122 0.00006 0.00019
Zn2 -0.00009 -0.00038 0.00009
Zn3 0.00237 0.00063 0.00069
Zn4 0.00000 0.00012 -0.00039
Zn5 0.00023 0.00050 -0.00038
Zn6 0.00055 -0.00036 -0.00037
Zn7 0.00079 0.00004 0.00087
Zn8 0.00004 0.00003 -0.00027
Zn9 0.00001 0.00107 -0.00102
Zn10 -0.00018 -0.00037 -0.00086
Zn11 0.00001 -0.00006 0.00003
Zn12 0.00004 -0.00060 0.00003
Ag1 -0.00915 0.00927 -0.00688
Ag2 -0.00005 -0.00015 -0.00003
Ag3 0.00017 -0.00012 0.00010
Au1 -0.00013 0.00062 -0.00008
Au2 0.00004 -0.00027 -0.00043
Au3 -0.00028 -0.00004 0.00075
Au4 0.00022 0.00000 0.00005
Au5 0.00029 0.00043 -0.00022
Au6 -0.00852 -0.00529 -0.00171
Au7 0.00019 -0.00034 -0.00001
Au8 -0.00046 0.00047 -0.00054
Au9 -0.00019 -0.00017 0.00148
Au10 0.00167 0.00303 0.00129
Au11 -0.00170 -0.00067 -0.00246
Au12 0.00006 0.00005 -0.00018
Au13 0.00314 0.00589 0.00400
Au14 -0.00012 -0.00022 -0.00044
Au15 0.00033 0.00026 0.00049
Au16 -0.01437 -0.00419 -0.00323
Au17 0.00283 0.00010 -0.00639
Au18 -0.00053 0.00004 0.00008
Au19 -0.00008 -0.01294 -0.00870
Au20 0.00635 -0.00152 0.00349
Au21 0.00003 0.00030 -0.00019
Au22 -0.00025 0.00000 -0.00003
Au23 0.00035 -0.00032 0.00072
Au24 0.00376 0.00499 -0.02192
Au25 0.00016 0.00014 -0.00009
Au26 -0.00012 -0.00006 0.00019
Au27 0.00028 -0.00023 -0.00011
Au28 -0.00002 0.00030 0.00007
Au29 -0.00024 0.00052 0.00031
Au30 -0.00007 0.00035 -0.00024
Au31 -0.00030 0.00027 0.00044
Au32 -0.00029 0.00021 -0.00040
Au33 -0.00031 -0.00007 -0.00014
Au34 -0.00033 0.00028 0.00005
Au35 -0.00003 -0.00031 0.00002
Au36 0.00004 0.00012 0.00015
Hg1 -0.00160 -0.00060 -0.00356
Hg2 0.00043 -0.00025 -0.00037
Hg3 -0.00017 0.00022 0.00063
Tl1 -0.00006 -0.00030 -0.00011
Tl2 0.02374 0.00805 0.06666
```

The force constants are Φ(iα, jβ) = −ΔF(jβ)/Δu(iα), with the forces at rest taken off. In the first cell the force on Na1 changes by -0.05705 eV/Å along its shift, so its spring that way is 0.05705/0.015 = 3.803 eV/Å² from this one sense. The two senses are averaged, and symmetry supplies the other atoms.

An exact Φ is symmetric, and each row sums to zero over the atoms, since moving the whole crystal costs nothing. The raw one is asymmetric by 0.00012 eV/Å² in root mean square and 0.0015 at most, and its sums miss zero by up to 0.0008. Both faults were taken out. That repair, weighted by the masses and applied to a mode's eigenvector, measures the mode's noise, which is taken as no less than the root-mean-square asymmetry divided by the mode's mean mass, weighted by the squared displacements. For the lowest mode its size is 2.63e-06 eV/Å²/amu, which is worth 521.47 × √2.63e-06 = 0.8 cm⁻¹. A mode whose frequency is under its own noise can't be told from zero.

Each site's own block of Φ gives the springs that hold it when all other atoms stand still, and the frequencies at which it would rattle alone:

| Site | Atoms | Principal springs (eV/Å²) | Lone frequencies (cm⁻¹) |
| --- | --- | --- | --- |
| Na1 | 1 | 3.32 4.30 4.35 | 198 226 227 |
| Na2 | 1 | 3.48 4.04 4.73 | 203 219 237 |
| Na3 | 1 | 3.80 4.16 4.33 | 212 222 226 |
| Na4 | 1 | 3.55 4.02 4.72 | 205 218 236 |
| Zn1 | 1 | 4.44 5.08 6.19 | 136 145 160 |
| Zn2 | 1 | 4.32 5.33 5.84 | 134 149 156 |
| Zn3 | 1 | 3.94 4.63 5.33 | 128 139 149 |
| Zn4 | 1 | 4.13 5.28 6.18 | 131 148 160 |
| Zn5 | 1 | 4.46 4.67 6.41 | 136 139 163 |
| Zn6 | 1 | 4.14 5.22 6.13 | 131 147 160 |
| Zn7 | 1 | 4.23 4.83 5.59 | 133 142 153 |
| Zn8 | 1 | 4.35 4.73 6.08 | 134 140 159 |
| Zn9 | 1 | 4.46 5.01 6.07 | 136 144 159 |
| Zn10 | 1 | 4.36 4.92 5.86 | 135 143 156 |
| Zn11 | 1 | 4.00 4.73 5.72 | 129 140 154 |
| Zn12 | 1 | 4.36 4.99 5.95 | 135 144 157 |
| Ag1 | 1 | 3.87 4.23 5.29 | 99 103 115 |
| Ag2 | 1 | 4.25 4.69 5.16 | 104 109 114 |
| Ag3 | 1 | 3.83 4.18 5.25 | 98 103 115 |
| Au1 | 1 | 5.10 5.51 5.93 | 84 87 90 |
| Au2 | 1 | 5.05 5.36 6.10 | 83 86 92 |
| Au3 | 1 | 5.00 5.67 6.77 | 83 88 97 |
| Au4 | 1 | 4.97 5.78 5.97 | 83 89 91 |
| Au5 | 1 | 3.52 4.02 5.69 | 70 74 89 |
| Au6 | 1 | 3.59 4.07 5.52 | 70 75 87 |
| Au7 | 1 | 4.50 4.80 5.22 | 79 81 85 |
| Au8 | 1 | 4.18 4.79 5.48 | 76 81 87 |
| Au9 | 1 | 3.39 4.29 5.58 | 68 77 88 |
| Au10 | 1 | 3.66 4.00 5.57 | 71 74 88 |
| Au11 | 1 | 4.21 5.19 5.70 | 76 85 89 |
| Au12 | 1 | 4.58 5.17 5.88 | 80 84 90 |
| Au13 | 1 | 5.22 5.87 6.01 | 85 90 91 |
| Au14 | 1 | 5.20 5.36 6.09 | 85 86 92 |
| Au15 | 1 | 5.14 5.82 6.21 | 84 90 93 |
| Au16 | 1 | 4.97 5.58 5.81 | 83 88 90 |
| Au17 | 1 | 3.45 4.31 6.32 | 69 77 93 |
| Au18 | 1 | 3.54 4.65 5.80 | 70 80 90 |
| Au19 | 1 | 4.35 5.03 5.51 | 77 83 87 |
| Au20 | 1 | 4.40 4.76 5.51 | 78 81 87 |
| Au21 | 1 | 3.33 4.53 5.84 | 68 79 90 |
| Au22 | 1 | 3.60 4.62 5.91 | 71 80 90 |
| Au23 | 1 | 4.70 4.99 5.53 | 81 83 87 |
| Au24 | 1 | 4.25 5.05 5.81 | 77 83 90 |
| Au25 | 1 | 5.85 6.18 6.56 | 90 92 95 |
| Au26 | 1 | 4.98 5.33 5.89 | 83 86 90 |
| Au27 | 1 | 5.10 5.45 6.21 | 84 87 93 |
| Au28 | 1 | 5.80 6.26 6.41 | 90 93 94 |
| Au29 | 1 | 3.36 4.44 6.28 | 68 78 93 |
| Au30 | 1 | 3.47 4.37 5.41 | 69 78 86 |
| Au31 | 1 | 4.77 5.15 5.78 | 81 84 89 |
| Au32 | 1 | 5.11 5.59 5.69 | 84 88 89 |
| Au33 | 1 | 3.58 3.84 5.82 | 70 73 90 |
| Au34 | 1 | 3.52 4.45 5.98 | 70 78 91 |
| Au35 | 1 | 4.39 5.26 5.71 | 78 85 89 |
| Au36 | 1 | 5.09 5.72 6.02 | 84 89 91 |
| Hg1 | 1 | 3.81 4.51 5.48 | 72 78 86 |
| Hg2 | 1 | 3.89 4.56 5.64 | 73 79 87 |
| Hg3 | 1 | 3.95 4.11 4.91 | 73 75 82 |
| Tl1 | 1 | 4.50 4.85 5.42 | 77 80 85 |
| Tl2 | 1 | 4.41 4.84 5.59 | 77 80 86 |

#### The modes

Dividing Φ by the square roots of the two masses gives the dynamical matrix, whose eigenvalues are the squared frequencies. Three are the crystal's rigid translations, which leaves 177 optical modes. The matrix was first split by the point group's representations, so that each mode has a label however close two frequencies lie. By symmetry the optical modes are 177A, allowed in both Raman and infrared spectra.

For the highest mode the eigenvalue is 0.2156 eV/Å²/amu, and 521.47 × √0.2156 = 242.1 cm⁻¹. The number of atoms that take part is the inverse of the sum of the squares of their shares of the kinetic energy.

| Mode | cm⁻¹ | THz | Symmetry | Allowed in | Atoms taking part | Kinetic energy and motion |
| --- | --- | --- | --- | --- | --- | --- |
| 1 | 25.9 | 0.78 | A | Raman and infrared | 26.8 | Au 77% |
| 2 | 27.5 | 0.82 | A | Raman and infrared | 36.0 | Au 80% |
| 3 | 28.1 | 0.84 | A | Raman and infrared | 33.0 | Au 80% |
| 4 | 29.4 | 0.88 | A | Raman and infrared | 33.9 | Au 79% |
| 5 | 33.4 | 1.00 | A | Raman and infrared | 35.0 | Au 79% |
| 6 | 33.8 | 1.01 | A | Raman and infrared | 34.5 | Au 82% |
| 7 | 35.3 | 1.06 | A | Raman and infrared | 33.9 | Au 78% |
| 8 | 36.1 | 1.08 | A | Raman and infrared | 32.3 | Au 75% |
| 9 | 37.3 | 1.12 | A | Raman and infrared | 31.2 | Au 73% |
| 10 | 38.0 | 1.14 | A | Raman and infrared | 31.7 | Au 73% |
| 11 | 38.2 | 1.14 | A | Raman and infrared | 32.4 | Au 79% |
| 12 | 39.1 | 1.17 | A | Raman and infrared | 30.9 | Au 66% |
| 13 | 39.6 | 1.19 | A | Raman and infrared | 30.3 | Au 73% |
| 14 | 40.2 | 1.21 | A | Raman and infrared | 27.1 | Au 70% |
| 15 | 41.0 | 1.23 | A | Raman and infrared | 25.0 | Au 76% |
| 16 | 41.4 | 1.24 | A | Raman and infrared | 26.2 | Au 80% |
| 17 | 41.6 | 1.25 | A | Raman and infrared | 26.8 | Au 57%, Hg 20% |
| 18 | 43.0 | 1.29 | A | Raman and infrared | 27.3 | Au 84% |
| 19 | 43.4 | 1.30 | A | Raman and infrared | 30.5 | Au 76% |
| 20 | 44.0 | 1.32 | A | Raman and infrared | 32.4 | Au 82% |
| 21 | 44.8 | 1.34 | A | Raman and infrared | 30.3 | Au 80% |
| 22 | 45.2 | 1.35 | A | Raman and infrared | 27.9 | Au 76% |
| 23 | 46.7 | 1.40 | A | Raman and infrared | 25.4 | Au 74% |
| 24 | 47.0 | 1.41 | A | Raman and infrared | 20.9 | Au 84% |
| 25 | 47.4 | 1.42 | A | Raman and infrared | 23.6 | Au 80% |
| 26 | 47.6 | 1.43 | A | Raman and infrared | 28.1 | Au 79% |
| 27 | 47.8 | 1.43 | A | Raman and infrared | 18.5 | Au 87% |
| 28 | 48.3 | 1.45 | A | Raman and infrared | 23.7 | Au 84% |
| 29 | 48.6 | 1.46 | A | Raman and infrared | 17.7 | Au 86% |
| 30 | 49.1 | 1.47 | A | Raman and infrared | 29.6 | Au 79% |
| 31 | 49.5 | 1.48 | A | Raman and infrared | 31.7 | Au 80% |
| 32 | 50.3 | 1.51 | A | Raman and infrared | 28.5 | Au 80% |
| 33 | 50.8 | 1.52 | A | Raman and infrared | 26.6 | Au 85% |
| 34 | 51.1 | 1.53 | A | Raman and infrared | 31.4 | Au 85% |
| 35 | 51.5 | 1.54 | A | Raman and infrared | 22.6 | Au 82% |
| 36 | 51.8 | 1.55 | A | Raman and infrared | 25.6 | Au 82% |
| 37 | 52.9 | 1.59 | A | Raman and infrared | 24.8 | Au 79% |
| 38 | 53.6 | 1.61 | A | Raman and infrared | 26.7 | Au 87% |
| 39 | 53.7 | 1.61 | A | Raman and infrared | 26.6 | Au 89% |
| 40 | 54.2 | 1.63 | A | Raman and infrared | 24.0 | Au 80% |
| 41 | 54.4 | 1.63 | A | Raman and infrared | 16.0 | Au 89% |
| 42 | 54.9 | 1.64 | A | Raman and infrared | 25.3 | Au 92% |
| 43 | 56.0 | 1.68 | A | Raman and infrared | 24.2 | Au 89% |
| 44 | 56.5 | 1.69 | A | Raman and infrared | 32.6 | Au 83% |
| 45 | 56.7 | 1.70 | A | Raman and infrared | 26.6 | Au 86% |
| 46 | 57.5 | 1.72 | A | Raman and infrared | 26.2 | Au 88% |
| 47 | 58.1 | 1.74 | A | Raman and infrared | 21.8 | Au 82% |
| 48 | 58.2 | 1.75 | A | Raman and infrared | 23.6 | Au 85% |
| 49 | 59.2 | 1.78 | A | Raman and infrared | 27.1 | Au 82% |
| 50 | 59.8 | 1.79 | A | Raman and infrared | 27.9 | Au 82% |
| 51 | 60.4 | 1.81 | A | Raman and infrared | 26.4 | Au 85% |
| 52 | 60.8 | 1.82 | A | Raman and infrared | 27.2 | Au 81% |
| 53 | 61.5 | 1.84 | A | Raman and infrared | 26.2 | Au 77% |
| 54 | 61.7 | 1.85 | A | Raman and infrared | 31.6 | Au 71% |
| 55 | 63.0 | 1.89 | A | Raman and infrared | 26.5 | Au 84% |
| 56 | 63.6 | 1.91 | A | Raman and infrared | 21.0 | Au 64%, Hg 19% |
| 57 | 63.9 | 1.92 | A | Raman and infrared | 25.8 | Au 80% |
| 58 | 64.6 | 1.94 | A | Raman and infrared | 33.1 | Au 81% |
| 59 | 65.3 | 1.96 | A | Raman and infrared | 31.9 | Au 70% |
| 60 | 65.6 | 1.97 | A | Raman and infrared | 27.3 | Au 84% |
| 61 | 66.2 | 1.98 | A | Raman and infrared | 28.8 | Au 77% |
| 62 | 67.4 | 2.02 | A | Raman and infrared | 27.4 | Au 65%, Hg 20% |
| 63 | 67.8 | 2.03 | A | Raman and infrared | 21.3 | Au 64%, Hg 21% |
| 64 | 68.1 | 2.04 | A | Raman and infrared | 29.3 | Au 82% |
| 65 | 68.3 | 2.05 | A | Raman and infrared | 29.3 | Au 70% |
| 66 | 68.7 | 2.06 | A | Raman and infrared | 30.6 | Au 79% |
| 67 | 69.7 | 2.09 | A | Raman and infrared | 26.0 | Au 70% |
| 68 | 70.1 | 2.10 | A | Raman and infrared | 25.9 | Au 73% |
| 69 | 70.6 | 2.12 | A | Raman and infrared | 32.3 | Au 75% |
| 70 | 71.3 | 2.14 | A | Raman and infrared | 29.0 | Au 74% |
| 71 | 72.1 | 2.16 | A | Raman and infrared | 30.9 | Au 73% |
| 72 | 72.5 | 2.17 | A | Raman and infrared | 29.2 | Au 72% |
| 73 | 73.2 | 2.20 | A | Raman and infrared | 30.0 | Au 82% |
| 74 | 73.9 | 2.22 | A | Raman and infrared | 28.6 | Au 78% |
| 75 | 75.0 | 2.25 | A | Raman and infrared | 34.9 | Au 71% |
| 76 | 75.5 | 2.26 | A | Raman and infrared | 26.3 | Au 77% |
| 77 | 75.8 | 2.27 | A | Raman and infrared | 31.6 | Au 83% |
| 78 | 76.1 | 2.28 | A | Raman and infrared | 32.3 | Au 84% |
| 79 | 76.9 | 2.30 | A | Raman and infrared | 26.3 | Au 82% |
| 80 | 77.9 | 2.33 | A | Raman and infrared | 31.0 | Au 85% |
| 81 | 79.0 | 2.37 | A | Raman and infrared | 25.7 | Au 89% |
| 82 | 79.8 | 2.39 | A | Raman and infrared | 33.1 | Au 77% |
| 83 | 79.9 | 2.39 | A | Raman and infrared | 31.7 | Au 77% |
| 84 | 80.5 | 2.41 | A | Raman and infrared | 22.7 | Au 82% |
| 85 | 81.3 | 2.44 | A | Raman and infrared | 32.5 | Au 81% |
| 86 | 81.5 | 2.44 | A | Raman and infrared | 35.7 | Au 71% |
| 87 | 83.5 | 2.50 | A | Raman and infrared | 31.0 | Au 73% |
| 88 | 84.3 | 2.53 | A | Raman and infrared | 30.6 | Au 76% |
| 89 | 85.4 | 2.56 | A | Raman and infrared | 25.5 | Au 86% |
| 90 | 85.9 | 2.58 | A | Raman and infrared | 24.9 | Au 86% |
| 91 | 86.3 | 2.59 | A | Raman and infrared | 34.6 | Au 82% |
| 92 | 86.6 | 2.60 | A | Raman and infrared | 25.8 | Au 82% |
| 93 | 88.6 | 2.66 | A | Raman and infrared | 25.2 | Au 84% |
| 94 | 89.2 | 2.67 | A | Raman and infrared | 30.0 | Au 76% |
| 95 | 90.4 | 2.71 | A | Raman and infrared | 30.0 | Au 83% |
| 96 | 91.6 | 2.75 | A | Raman and infrared | 36.6 | Au 68% |
| 97 | 93.3 | 2.80 | A | Raman and infrared | 32.2 | Au 73% |
| 98 | 94.3 | 2.83 | A | Raman and infrared | 27.8 | Au 76% |
| 99 | 94.8 | 2.84 | A | Raman and infrared | 34.8 | Au 80% |
| 100 | 94.9 | 2.85 | A | Raman and infrared | 30.8 | Au 75% |
| 101 | 96.8 | 2.90 | A | Raman and infrared | 31.2 | Au 70% |
| 102 | 98.2 | 2.94 | A | Raman and infrared | 30.9 | Au 82% |
| 103 | 99.0 | 2.97 | A | Raman and infrared | 29.1 | Au 75% |
| 104 | 99.3 | 2.98 | A | Raman and infrared | 23.1 | Au 72% |
| 105 | 99.7 | 2.99 | A | Raman and infrared | 25.4 | Au 74% |
| 106 | 100.4 | 3.01 | A | Raman and infrared | 31.0 | Au 80% |
| 107 | 101.4 | 3.04 | A | Raman and infrared | 33.8 | Au 71% |
| 108 | 102.5 | 3.07 | A | Raman and infrared | 30.0 | Au 79% |
| 109 | 103.0 | 3.09 | A | Raman and infrared | 24.1 | Au 69% |
| 110 | 103.8 | 3.11 | A | Raman and infrared | 31.7 | Au 80% |
| 111 | 104.7 | 3.14 | A | Raman and infrared | 34.2 | Au 66% |
| 112 | 105.1 | 3.15 | A | Raman and infrared | 26.4 | Au 77% |
| 113 | 105.4 | 3.16 | A | Raman and infrared | 26.9 | Au 72% |
| 114 | 107.1 | 3.21 | A | Raman and infrared | 26.6 | Au 71% |
| 115 | 109.5 | 3.28 | A | Raman and infrared | 34.6 | Au 70% |
| 116 | 109.7 | 3.29 | A | Raman and infrared | 21.0 | Au 64% |
| 117 | 111.4 | 3.34 | A | Raman and infrared | 36.3 | Au 67% |
| 118 | 113.3 | 3.40 | A | Raman and infrared | 26.4 | Au 71% |
| 119 | 114.2 | 3.42 | A | Raman and infrared | 19.2 | Au 66% |
| 120 | 115.0 | 3.45 | A | Raman and infrared | 31.0 | Au 84% |
| 121 | 116.4 | 3.49 | A | Raman and infrared | 14.3 | Au 68% |
| 122 | 118.4 | 3.55 | A | Raman and infrared | 19.6 | Au 60%, Ag 22% |
| 123 | 121.1 | 3.63 | A | Raman and infrared | 16.3 | Au 52%, Ag 31% |
| 124 | 122.8 | 3.68 | A | Raman and infrared | 7.5 | Ag 45%, Au 38% |
| 125 | 124.7 | 3.74 | A | Raman and infrared | 9.1 | Ag 45%, Au 44% |
| 126 | 128.6 | 3.85 | A | Raman and infrared | 8.9 | Zn 85% |
| 127 | 131.1 | 3.93 | A | Raman and infrared | 8.8 | Zn 85% |
| 128 | 132.0 | 3.96 | A | Raman and infrared | 8.0 | Ag 50%, Au 28%, Zn 16% |
| 129 | 134.4 | 4.03 | A | Raman and infrared | 6.4 | Ag 59%, Au 20% |
| 130 | 135.1 | 4.05 | A | Raman and infrared | 5.9 | Ag 48%, Au 20%, Zn 19% |
| 131 | 138.5 | 4.15 | A | Raman and infrared | 10.6 | Zn 55%, Au 26% |
| 132 | 138.9 | 4.16 | A | Raman and infrared | 19.2 | Zn 62%, Au 27% |
| 133 | 140.1 | 4.20 | A | Raman and infrared | 11.2 | Ag 43%, Zn 28%, Au 26% |
| 134 | 141.0 | 4.23 | A | Raman and infrared | 14.8 | Zn 67%, Au 28% |
| 135 | 142.3 | 4.27 | A | Raman and infrared | 21.8 | Zn 61%, Au 32% |
| 136 | 144.2 | 4.32 | A | Raman and infrared | 13.8 | Zn 69%, Au 25% |
| 137 | 145.2 | 4.35 | A | Raman and infrared | 14.8 | Zn 68%, Au 30% |
| 138 | 147.7 | 4.43 | A | Raman and infrared | 12.3 | Zn 75%, Au 24% |
| 139 | 148.7 | 4.46 | A | Raman and infrared | 11.5 | Zn 66%, Au 30% |
| 140 | 149.3 | 4.48 | A | Raman and infrared | 13.0 | Zn 68%, Au 30% |
| 141 | 150.7 | 4.52 | A | Raman and infrared | 11.8 | Zn 71%, Au 27% |
| 142 | 152.7 | 4.58 | A | Raman and infrared | 12.9 | Zn 67%, Au 30% |
| 143 | 153.3 | 4.60 | A | Raman and infrared | 9.3 | Zn 72%, Au 27% |
| 144 | 153.8 | 4.61 | A | Raman and infrared | 10.8 | Zn 73%, Au 27% |
| 145 | 157.2 | 4.71 | A | Raman and infrared | 11.2 | Zn 77%, Au 23% |
| 146 | 157.8 | 4.73 | A | Raman and infrared | 9.4 | Zn 75%, Au 24% |
| 147 | 161.4 | 4.84 | A | Raman and infrared | 13.2 | Zn 77%, Au 22% |
| 148 | 162.2 | 4.86 | A | Raman and infrared | 3.6 | Zn 80%, Au 19% |
| 149 | 162.5 | 4.87 | A | Raman and infrared | 18.1 | Zn 76%, Au 22% |
| 150 | 164.6 | 4.93 | A | Raman and infrared | 10.1 | Zn 77%, Au 22% |
| 151 | 164.9 | 4.94 | A | Raman and infrared | 11.3 | Zn 79%, Au 20% |
| 152 | 165.5 | 4.96 | A | Raman and infrared | 9.8 | Zn 79%, Au 21% |
| 153 | 167.1 | 5.01 | A | Raman and infrared | 9.6 | Zn 78%, Au 21% |
| 154 | 168.9 | 5.06 | A | Raman and infrared | 6.7 | Zn 79%, Au 21% |
| 155 | 169.2 | 5.07 | A | Raman and infrared | 11.9 | Zn 75%, Au 23% |
| 156 | 170.0 | 5.10 | A | Raman and infrared | 12.7 | Zn 79%, Au 21% |
| 157 | 171.1 | 5.13 | A | Raman and infrared | 14.2 | Zn 79%, Au 20% |
| 158 | 171.6 | 5.14 | A | Raman and infrared | 7.5 | Zn 80%, Au 20% |
| 159 | 174.3 | 5.23 | A | Raman and infrared | 6.1 | Zn 79%, Au 21% |
| 160 | 175.7 | 5.27 | A | Raman and infrared | 6.6 | Zn 81%, Au 18% |
| 161 | 176.0 | 5.28 | A | Raman and infrared | 11.2 | Zn 78%, Au 21% |
| 162 | 177.4 | 5.32 | A | Raman and infrared | 5.9 | Zn 80%, Au 19% |
| 163 | 178.6 | 5.35 | A | Raman and infrared | 11.2 | Zn 77%, Au 22% |
| 164 | 180.4 | 5.41 | A | Raman and infrared | 8.0 | Zn 83%, Au 17% |
| 165 | 181.7 | 5.45 | A | Raman and infrared | 8.0 | Zn 76%, Au 23% |
| 166 | 203.5 | 6.10 | A | Raman and infrared | 1.2 | Na 93% |
| 167 | 208.6 | 6.25 | A | Raman and infrared | 1.2 | Na 93% |
| 168 | 210.6 | 6.31 | A | Raman and infrared | 1.2 | Na 93% |
| 169 | 217.3 | 6.51 | A | Raman and infrared | 1.1 | Na 94% |
| 170 | 222.5 | 6.67 | A | Raman and infrared | 2.0 | Na 96% |
| 171 | 223.5 | 6.70 | A | Raman and infrared | 2.4 | Na 95% |
| 172 | 226.6 | 6.79 | A | Raman and infrared | 1.2 | Na 95% |
| 173 | 230.6 | 6.91 | A | Raman and infrared | 1.2 | Na 95% |
| 174 | 231.7 | 6.95 | A | Raman and infrared | 1.2 | Na 95% |
| 175 | 232.2 | 6.96 | A | Raman and infrared | 1.1 | Na 94% |
| 176 | 241.8 | 7.25 | A | Raman and infrared | 1.6 | Na 95% |
| 177 | 242.1 | 7.26 | A | Raman and infrared | 1.6 | Na 95% |

The eigenvectors of the lowest and highest modes follow, weighted by mass and of unit length, with one partner of any degenerate set:

| Atom | 26 cm⁻¹ (A) | 28 cm⁻¹ (A) | 28 cm⁻¹ (A) | 242 cm⁻¹ (A) | 242 cm⁻¹ (A) |
| --- | --- | --- | --- | --- | --- |
| Na1 | 0.006 0.003 0.010 | -0.008 -0.014 -0.005 | 0.026 -0.012 0.026 | -0.029 0.047 -0.008 | 0.025 0.058 0.069 |
| Na2 | 0.005 0.002 -0.001 | -0.008 -0.013 0.000 | -0.041 -0.022 -0.009 | 0.019 0.313 0.269 | -0.043 -0.666 -0.573 |
| Na3 | 0.003 -0.015 0.010 | -0.006 -0.011 -0.001 | 0.023 -0.003 0.017 | -0.002 -0.006 -0.001 | -0.003 -0.010 -0.004 |
| Na4 | -0.012 0.016 -0.005 | 0.024 0.024 0.000 | 0.002 0.023 -0.013 | -0.081 -0.730 -0.488 | -0.039 -0.339 -0.226 |
| Zn1 | -0.076 0.041 -0.033 | -0.031 0.038 -0.071 | 0.033 0.051 -0.011 | 0.001 0.005 0.000 | 0.000 0.005 0.004 |
| Zn2 | -0.029 0.011 0.077 | 0.044 0.014 0.066 | -0.062 0.040 0.015 | 0.000 -0.003 -0.001 | 0.004 -0.001 -0.005 |
| Zn3 | 0.011 -0.004 0.046 | -0.033 -0.018 -0.097 | 0.072 -0.024 -0.056 | 0.002 0.001 -0.001 | -0.001 0.002 0.003 |
| Zn4 | 0.000 0.030 0.057 | -0.012 0.010 -0.056 | -0.081 0.092 -0.008 | 0.002 0.002 -0.002 | 0.002 0.003 0.000 |
| Zn5 | -0.014 0.006 -0.035 | 0.047 -0.012 0.066 | -0.067 -0.001 0.033 | -0.001 -0.003 0.000 | 0.000 0.003 0.002 |
| Zn6 | 0.089 0.000 -0.017 | -0.026 0.052 -0.104 | 0.007 0.028 -0.020 | 0.002 0.002 0.001 | 0.000 -0.003 -0.002 |
| Zn7 | -0.035 0.039 -0.054 | 0.028 0.054 -0.023 | -0.022 0.069 0.052 | -0.002 0.002 0.002 | 0.001 0.003 0.001 |
| Zn8 | 0.032 0.005 -0.069 | -0.032 -0.009 -0.030 | 0.071 -0.012 0.014 | -0.001 -0.001 0.003 | 0.001 0.003 -0.001 |
| Zn9 | 0.095 -0.041 0.057 | -0.030 -0.043 0.032 | 0.032 -0.040 -0.026 | 0.001 0.002 0.002 | -0.001 0.000 0.004 |
| Zn10 | -0.061 -0.018 -0.047 | -0.023 -0.047 0.039 | 0.068 -0.071 0.016 | 0.004 0.001 -0.004 | 0.003 0.001 -0.002 |
| Zn11 | 0.026 -0.024 0.015 | -0.007 -0.036 0.107 | -0.049 -0.049 0.002 | 0.000 -0.001 0.001 | -0.001 0.003 0.003 |
| Zn12 | -0.029 -0.032 0.014 | 0.040 -0.028 0.097 | 0.002 -0.064 -0.002 | 0.001 0.001 0.000 | -0.001 0.000 0.002 |
| Ag1 | -0.077 -0.029 0.021 | 0.025 -0.051 -0.013 | -0.033 0.007 0.001 | 0.002 -0.001 0.000 | 0.001 0.003 0.002 |
| Ag2 | -0.032 -0.018 -0.017 | 0.078 0.032 -0.026 | -0.098 0.035 -0.007 | 0.000 0.002 -0.001 | 0.001 0.001 0.001 |
| Ag3 | 0.059 0.013 -0.062 | 0.027 0.089 -0.017 | -0.061 0.013 -0.038 | -0.001 0.002 0.001 | 0.002 0.001 0.002 |
| Au1 | -0.007 0.128 -0.052 | -0.053 0.048 -0.131 | 0.165 -0.022 0.006 | 0.000 -0.001 0.002 | -0.007 -0.004 -0.001 |
| Au2 | 0.018 -0.016 0.139 | 0.022 -0.142 0.091 | -0.199 0.002 0.027 | -0.024 -0.007 -0.006 | 0.052 0.015 0.013 |
| Au3 | 0.240 -0.069 0.151 | -0.085 0.012 -0.076 | -0.004 0.021 0.008 | -0.001 0.001 0.001 | 0.001 0.003 0.000 |
| Au4 | 0.230 0.009 0.114 | -0.063 0.146 -0.152 | 0.061 0.036 -0.096 | -0.003 0.000 0.001 | -0.001 0.000 0.000 |
| Au5 | -0.024 0.081 0.045 | -0.058 0.074 -0.135 | -0.079 0.106 -0.078 | 0.009 0.028 -0.013 | 0.005 0.014 -0.006 |
| Au6 | -0.034 0.025 0.086 | -0.067 0.007 -0.114 | -0.001 0.065 -0.038 | 0.006 -0.001 0.000 | -0.014 0.000 0.001 |
| Au7 | 0.181 0.004 -0.018 | -0.115 0.021 -0.061 | 0.031 -0.011 0.016 | 0.005 0.002 -0.025 | -0.012 -0.019 0.040 |
| Au8 | 0.217 -0.080 0.105 | -0.081 -0.084 0.051 | 0.015 -0.102 0.067 | 0.003 0.000 0.000 | 0.005 0.002 -0.002 |
| Au9 | -0.093 0.056 -0.037 | -0.052 0.099 -0.171 | -0.132 0.109 0.021 | -0.011 -0.002 -0.002 | 0.025 0.007 0.004 |
| Au10 | 0.008 -0.066 0.108 | 0.072 -0.082 0.104 | 0.098 -0.093 -0.029 | 0.002 0.004 -0.005 | -0.008 -0.010 0.011 |
| Au11 | 0.020 -0.016 -0.024 | -0.074 -0.093 -0.020 | 0.127 -0.113 0.153 | 0.000 -0.003 -0.001 | -0.002 -0.005 -0.004 |
| Au12 | 0.045 0.009 -0.042 | 0.016 -0.041 0.070 | -0.149 -0.005 -0.041 | 0.001 -0.023 -0.028 | 0.000 0.058 0.051 |
| Au13 | -0.104 -0.047 -0.067 | 0.079 -0.102 0.118 | -0.079 -0.026 0.072 | 0.001 0.000 -0.003 | -0.001 -0.003 0.001 |
| Au14 | 0.066 -0.088 -0.030 | -0.059 0.125 -0.167 | 0.139 0.056 -0.035 | 0.002 0.001 0.000 | 0.002 0.001 0.000 |
| Au15 | -0.165 0.072 -0.152 | -0.044 0.079 -0.049 | 0.214 0.016 0.023 | 0.020 0.065 -0.028 | 0.009 0.031 -0.012 |
| Au16 | -0.189 0.069 -0.102 | -0.054 0.005 -0.054 | 0.130 -0.011 0.169 | -0.001 -0.004 0.000 | -0.003 -0.003 0.003 |
| Au17 | 0.054 -0.005 -0.093 | -0.012 -0.017 -0.010 | 0.024 -0.007 0.064 | -0.003 -0.009 0.005 | 0.006 0.019 -0.010 |
| Au18 | -0.033 0.022 -0.113 | 0.010 0.099 -0.071 | -0.027 0.059 0.008 | 0.000 0.000 0.000 | -0.001 -0.001 0.000 |
| Au19 | -0.158 -0.050 0.004 | -0.038 -0.076 0.067 | 0.121 -0.129 0.058 | -0.001 0.001 0.004 | -0.001 -0.007 -0.005 |
| Au20 | -0.159 0.015 -0.007 | -0.070 0.015 -0.086 | 0.146 -0.034 -0.048 | -0.003 0.003 0.000 | 0.005 0.001 0.000 |
| Au21 | 0.042 -0.030 -0.043 | 0.026 -0.094 0.120 | 0.070 -0.075 0.057 | 0.001 0.000 0.001 | 0.001 0.001 0.000 |
| Au22 | -0.035 0.034 -0.001 | -0.058 0.071 -0.114 | -0.108 0.094 0.004 | 0.001 -0.001 -0.001 | -0.001 -0.001 0.000 |
| Au23 | -0.069 -0.001 0.009 | 0.097 -0.016 0.118 | -0.041 0.049 -0.056 | -0.041 0.011 0.012 | -0.020 0.004 0.006 |
| Au24 | 0.073 -0.097 0.135 | -0.095 -0.092 -0.036 | 0.113 -0.079 0.050 | 0.003 -0.003 0.000 | 0.003 0.003 -0.003 |
| Au25 | 0.088 -0.070 0.075 | -0.006 0.071 0.049 | -0.114 0.010 -0.096 | 0.000 0.000 0.000 | 0.000 -0.001 -0.002 |
| Au26 | -0.103 0.083 -0.137 | 0.080 0.064 0.067 | 0.015 -0.056 -0.004 | 0.053 0.015 0.016 | 0.027 0.008 0.007 |
| Au27 | -0.085 0.013 -0.004 | 0.129 -0.062 0.161 | -0.192 -0.065 -0.046 | -0.006 -0.021 0.011 | 0.015 0.049 -0.024 |
| Au28 | -0.037 -0.072 0.008 | 0.124 -0.095 0.182 | -0.197 0.009 -0.032 | 0.000 0.000 0.000 | 0.000 0.000 0.000 |
| Au29 | 0.001 -0.073 0.039 | 0.061 -0.055 0.159 | 0.076 -0.097 0.004 | 0.001 0.002 0.000 | 0.000 0.001 -0.001 |
| Au30 | 0.069 -0.053 0.011 | 0.058 -0.067 0.181 | 0.044 -0.132 0.020 | -0.013 -0.002 0.002 | -0.007 -0.002 0.001 |
| Au31 | -0.012 0.046 0.024 | 0.150 0.017 0.006 | -0.162 0.183 -0.076 | -0.010 -0.015 0.033 | -0.007 -0.008 0.017 |
| Au32 | -0.047 0.075 -0.116 | 0.134 0.073 -0.007 | -0.135 0.111 -0.035 | 0.002 0.000 0.002 | 0.000 0.003 0.001 |
| Au33 | 0.039 -0.048 0.126 | 0.019 -0.023 0.071 | 0.067 -0.009 -0.038 | 0.025 0.006 0.006 | 0.013 0.003 0.003 |
| Au34 | -0.016 0.029 -0.107 | -0.034 -0.019 0.072 | 0.040 -0.020 0.026 | -0.003 -0.006 0.006 | -0.001 -0.004 0.002 |
| Au35 | 0.058 0.009 0.043 | -0.019 0.113 -0.145 | -0.109 0.070 -0.078 | 0.019 -0.006 -0.007 | -0.045 0.012 0.013 |
| Au36 | -0.102 0.089 -0.080 | 0.070 0.068 -0.046 | 0.009 0.118 -0.012 | -0.001 0.050 0.049 | 0.000 0.023 0.022 |
| Hg1 | 0.149 0.015 0.006 | -0.104 -0.121 0.003 | -0.018 -0.031 0.073 | 0.001 0.004 0.004 | -0.002 -0.008 -0.010 |
| Hg2 | -0.118 -0.088 -0.005 | 0.006 0.064 0.038 | 0.176 0.033 -0.067 | -0.005 -0.007 -0.010 | -0.003 -0.004 -0.004 |
| Hg3 | -0.040 0.057 0.006 | 0.144 0.041 -0.108 | -0.182 0.011 -0.004 | -0.005 -0.005 -0.008 | -0.003 -0.020 -0.021 |
| Tl1 | 0.220 0.096 -0.056 | -0.039 0.041 0.021 | 0.053 -0.004 -0.014 | -0.004 0.095 0.106 | -0.005 0.049 0.047 |
| Tl2 | -0.158 -0.050 0.087 | -0.092 -0.100 0.032 | 0.128 -0.079 0.015 | 0.008 -0.051 -0.044 | -0.010 0.105 0.101 |

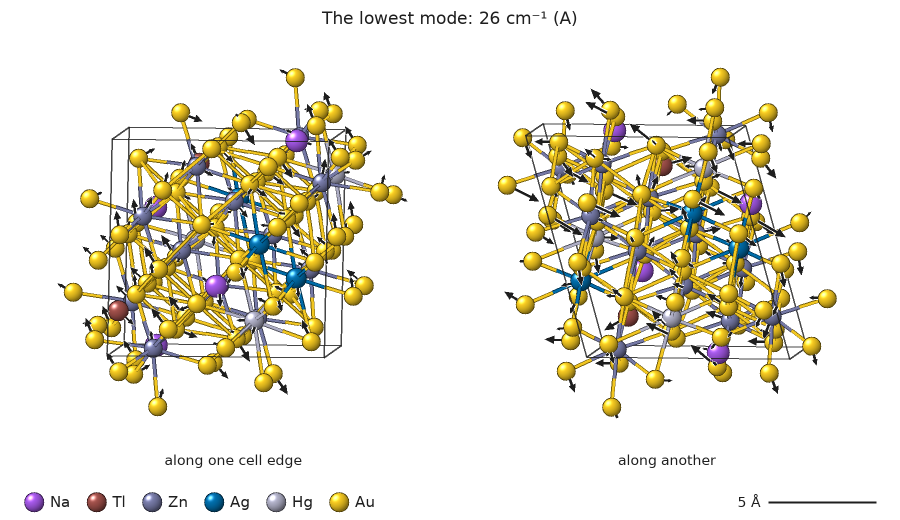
The lowest mode of ordering F1-1 (P1), at 26 cm⁻¹ (A). Its kinetic energy and motion: Au 77%. The arrows give the atoms' displacements, much enlarged and seen along two edges of the cell. Those under 15% of the largest are left out.

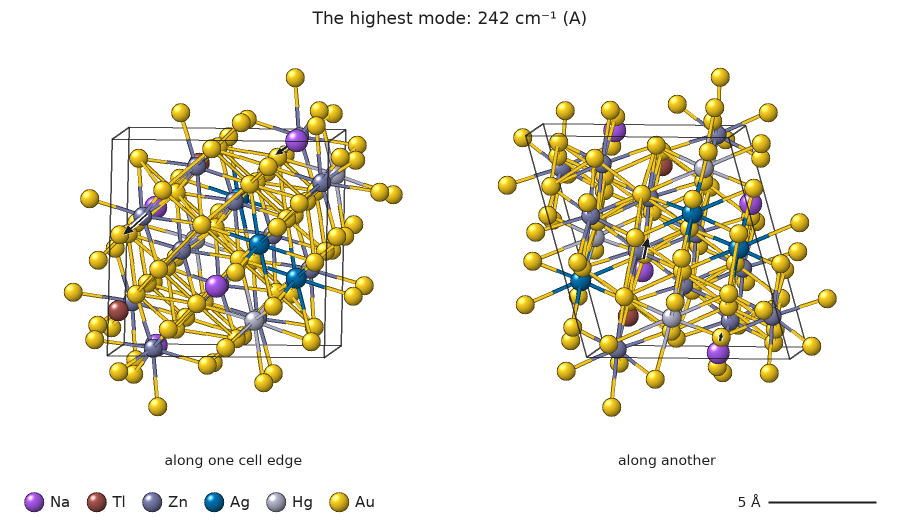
The highest mode of ordering F1-1 (P1), at 242 cm⁻¹ (A). Its kinetic energy and motion: Na 95%. The arrows give the atoms' displacements, much enlarged and seen along two edges of the cell. Those under 15% of the largest are left out.

#### Convergence and error bars

To test the settings, a mode was frozen in, by 0.03 Å for the atom that moves most, in both senses. The table has its normal coordinate Q in Å √amu, and the returned forces projected on it, in eV/(Å √amu). The frequency is 521.47 times the root of (F₋ − F₊)/2Q.

| Mode | k-mesh | Cutoff (eV) | Q | F₊ | F₋ | cm⁻¹ |
| --- | --- | --- | --- | --- | --- | --- |
| 26 cm⁻¹ (A) | 4×4×4 | 500 | 1.44357 | -0.003669 | 0.003496 | 25.98 |
| 26 cm⁻¹ (A) | 6×5×5 | 500 | 1.44357 | -0.003433 | 0.003551 | 25.65 |
| 26 cm⁻¹ (A) | 4×4×4 | 650 | 1.44357 | -0.003672 | 0.003499 | 25.99 |
| 242 cm⁻¹ (A) | 4×4×4 | 500 | 0.16355 | -0.035481 | 0.035089 | 242.21 |
| 242 cm⁻¹ (A) | 6×5×5 | 500 | 0.16355 | -0.035309 | 0.035246 | 242.19 |
| 242 cm⁻¹ (A) | 4×4×4 | 650 | 0.16355 | -0.035514 | 0.035060 | 242.22 |

So the mode at 26 cm⁻¹ (A) moves by 0.33 for the finer mesh, 0.01 for the higher cutoff, 0.05 for freezing the mode in place of single atoms and 0.01 for the noise in the force constants, which add in quadrature to ±0.4 cm⁻¹.

So the mode at 242 cm⁻¹ (A) moves by 0.03 for the finer mesh, 0.01 for the higher cutoff, 0.08 for freezing the mode in place of single atoms and 0.00 for the noise in the force constants, which add in quadrature to ±0.1 cm⁻¹.

The error bars are numerical, and rounded up. They leave out the functional's own error, which is usually the larger, and all effects of temperature.

#### Against the learned potential

The search for structures calculated the same modes in its learned interatomic potential, which is neither PET-MAD nor PET-OMat, and returned the frequencies in the last column.

| Place | DFT (cm⁻¹) | Potential (cm⁻¹) |
| --- | --- | --- |
| 1 | 26 | 34 |
| 2 | 28 | 35 |
| 3 | 28 | 35 |
| 4 | 29 | 36 |
| 5 | 33 | 40 |
| 6 | 34 | 40 |
| 7 | 35 | 40 |
| 8 | 36 | 42 |
| 9 | 37 | 43 |
| 10 | 38 | 44 |
| 11 | 38 | 44 |
| 12 | 39 | 45 |
| 13 | 40 | 46 |
| 14 | 40 | 47 |
| 15 | 41 | 47 |
| 16 | 41 | 48 |
| 17 | 42 | 48 |
| 18 | 43 | 48 |
| 19 | 43 | 49 |
| 20 | 44 | 50 |
| 21 | 45 | 51 |
| 22 | 45 | 51 |
| 23 | 47 | 52 |
| 24 | 47 | 53 |
| 25 | 47 | 53 |
| 26 | 48 | 54 |
| 27 | 48 | 54 |
| 28 | 48 | 54 |
| 29 | 49 | 55 |
| 30 | 49 | 55 |
| 31 | 49 | 56 |
| 32 | 50 | 57 |
| 33 | 51 | 57 |
| 34 | 51 | 58 |
| 35 | 52 | 58 |
| 36 | 52 | 59 |
| 37 | 53 | 60 |
| 38 | 54 | 60 |
| 39 | 54 | 60 |
| 40 | 54 | 61 |
| 41 | 54 | 61 |
| 42 | 55 | 61 |
| 43 | 56 | 62 |
| 44 | 56 | 62 |
| 45 | 57 | 62 |
| 46 | 57 | 63 |
| 47 | 58 | 63 |
| 48 | 58 | 64 |
| 49 | 59 | 64 |
| 50 | 60 | 64 |
| 51 | 60 | 65 |
| 52 | 61 | 65 |
| 53 | 61 | 67 |
| 54 | 62 | 67 |
| 55 | 63 | 68 |
| 56 | 64 | 69 |
| 57 | 64 | 70 |
| 58 | 65 | 70 |
| 59 | 65 | 71 |
| 60 | 66 | 72 |
| 61 | 66 | 73 |
| 62 | 67 | 74 |
| 63 | 68 | 74 |
| 64 | 68 | 75 |
| 65 | 68 | 75 |
| 66 | 69 | 76 |
| 67 | 70 | 76 |
| 68 | 70 | 77 |
| 69 | 71 | 78 |
| 70 | 71 | 79 |
| 71 | 72 | 79 |
| 72 | 73 | 79 |
| 73 | 73 | 80 |
| 74 | 74 | 81 |
| 75 | 75 | 81 |
| 76 | 75 | 82 |
| 77 | 76 | 83 |
| 78 | 76 | 84 |
| 79 | 77 | 85 |
| 80 | 78 | 85 |
| 81 | 79 | 86 |
| 82 | 80 | 86 |
| 83 | 80 | 87 |
| 84 | 80 | 87 |
| 85 | 81 | 88 |
| 86 | 82 | 89 |
| 87 | 83 | 89 |
| 88 | 84 | 90 |
| 89 | 85 | 91 |
| 90 | 86 | 92 |
| 91 | 86 | 93 |
| 92 | 87 | 93 |
| 93 | 89 | 95 |
| 94 | 89 | 95 |
| 95 | 90 | 96 |
| 96 | 92 | 98 |
| 97 | 93 | 100 |
| 98 | 94 | 100 |
| 99 | 95 | 101 |
| 100 | 95 | 101 |
| 101 | 97 | 102 |
| 102 | 98 | 102 |
| 103 | 99 | 105 |
| 104 | 99 | 105 |
| 105 | 100 | 107 |
| 106 | 100 | 107 |
| 107 | 101 | 108 |
| 108 | 102 | 108 |
| 109 | 103 | 109 |
| 110 | 104 | 111 |
| 111 | 105 | 111 |
| 112 | 105 | 113 |
| 113 | 105 | 113 |
| 114 | 107 | 114 |
| 115 | 110 | 116 |
| 116 | 110 | 116 |
| 117 | 111 | 117 |
| 118 | 113 | 119 |
| 119 | 114 | 122 |
| 120 | 115 | 122 |
| 121 | 116 | 123 |
| 122 | 118 | 126 |
| 123 | 121 | 127 |
| 124 | 123 | 129 |
| 125 | 125 | 130 |
| 126 | 129 | 130 |
| 127 | 131 | 133 |
| 128 | 132 | 138 |
| 129 | 134 | 141 |
| 130 | 135 | 142 |
| 131 | 139 | 143 |
| 132 | 139 | 143 |
| 133 | 140 | 144 |
| 134 | 141 | 145 |
| 135 | 142 | 146 |
| 136 | 144 | 147 |
| 137 | 145 | 148 |
| 138 | 148 | 150 |
| 139 | 149 | 152 |
| 140 | 149 | 153 |
| 141 | 151 | 154 |
| 142 | 153 | 157 |
| 143 | 153 | 158 |
| 144 | 154 | 159 |
| 145 | 157 | 162 |
| 146 | 158 | 162 |
| 147 | 161 | 165 |
| 148 | 162 | 166 |
| 149 | 162 | 167 |
| 150 | 165 | 168 |
| 151 | 165 | 168 |
| 152 | 165 | 169 |
| 153 | 167 | 170 |
| 154 | 169 | 171 |
| 155 | 169 | 173 |
| 156 | 170 | 173 |
| 157 | 171 | 173 |
| 158 | 172 | 175 |
| 159 | 174 | 177 |
| 160 | 176 | 178 |
| 161 | 176 | 178 |
| 162 | 177 | 179 |
| 163 | 179 | 181 |
| 164 | 180 | 183 |
| 165 | 182 | 184 |
| 166 | 204 | 217 |
| 167 | 209 | 221 |
| 168 | 211 | 222 |
| 169 | 217 | 227 |
| 170 | 223 | 237 |
| 171 | 223 | 238 |
| 172 | 227 | 240 |
| 173 | 231 | 240 |
| 174 | 232 | 243 |
| 175 | 232 | 248 |
| 176 | 242 | 249 |
| 177 | 242 | 249 |

Paired in order of frequency, the learned potential's 177 optical modes differ from DFT's by 6 cm⁻¹ in root mean square, and by 16 at most. Above 100 cm⁻¹ the potential is 3.2% higher at the median. Its lowest is 34 cm⁻¹ and its highest 249. Each method is on its own relaxed cell.

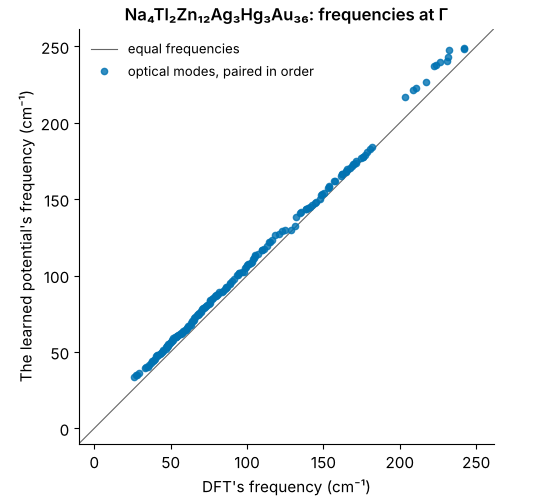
The optical frequencies at Γ of ordering F1-1 (P1), in the learned potential against DFT, paired in order of frequency and not by symmetry. An imaginary frequency is drawn as negative.

### Ordering F1-554 (P1)

#### The relaxed cell

Frequencies are curvatures of the energy at its minimum, and a low one moves a lot with a small error in the structure. So the cell and the atoms were relaxed again with the settings that give the forces: r²SCAN+rVV10 in our DFT code, with projector-augmented waves up to 500 eV and a mesh of 4×4×4 k-points through Γ. All the runs here are without spin polarisation or spin–orbit coupling, so what follows holds for the unpolarised crystal only. Our DFT code's steps follow, between which the energy can also shift slightly as the basis follows the cell. The aim was forces under 0.004 eV/Å and stresses under 0.01 GPa.

| Step | Energy above the lowest (meV/atom) | Largest force component (eV/Å) | Pressure (GPa) |
| --- | --- | --- | --- |
| 1 | 1.904 | 0.0728 | -0.443 |
| 2 | 0.533 | 0.0597 | 0.764 |
| 3 | 0.159 | 0.0442 | -0.110 |
| 4 | 0.025 | 0.0216 | 0.006 |
| 5 | 0.001 | 0.0058 | 0.000 |
| 6 | 0.000 | 0.0018 | 0.000 |
| 7 | 0.019 | 0.0018 | -0.002 |
| 8 | 0.019 | 0.0006 | 0.000 |
| 9 | 0.019 | 0.0006 | 0.000 |

The volume went from 17.168 to 17.096 Å³ per atom. The total energy at rest is -10113.7429 eV per atom, which compares only with runs of the same build and settings. The space group is P1 and the point group 1. The primitive cell that it returned, averaged over that symmetry, has these vectors, as rows in Å. They fix the Cartesian axes x, y and z of every tensor below:

```
 9.7698  -0.0271   0.0621
 1.8178  10.2220  -0.0379
 2.9043   0.4841  10.2822
```

| Atom | Fractional coordinates in the primitive cell |
| --- | --- |
| Na1 | 0.53492 0.00563 0.18340 |
| Na2 | 0.29836 0.16026 0.64883 |
| Na3 | 0.20048 0.33656 0.85049 |
| Na4 | 0.63620 0.82499 0.98739 |
| Ag1 | 0.14143 0.31653 0.48146 |
| Ag2 | 0.85857 0.68065 0.51582 |
| Ag3 | 0.69617 0.84535 0.35133 |
| Hg1 | 0.35877 0.17564 0.02738 |
| Hg2 | 0.79629 0.66504 0.15602 |
| Hg3 | 0.96990 0.49143 0.32813 |
| Zn1 | 0.69570 0.36922 0.86151 |
| Zn2 | 0.96999 0.96635 0.80803 |
| Zn3 | 0.86364 0.19699 0.02780 |
| Zn4 | 0.80377 0.13438 0.63485 |
| Zn5 | 0.35935 0.70129 0.53352 |
| Zn6 | 0.63571 0.30131 0.46731 |
| Zn7 | 0.52791 0.53480 0.69873 |
| Zn8 | 0.47372 0.46465 0.30210 |
| Zn9 | 0.02772 0.03074 0.20177 |
| Zn10 | 0.30600 0.63378 0.13464 |
| Zn11 | 0.19603 0.86258 0.36704 |
| Zn12 | 0.13989 0.79511 0.97373 |
| Au1 | 0.58120 0.27543 0.10383 |
| Au2 | 0.08850 0.05452 0.56406 |
| Au3 | 0.92404 0.22220 0.39776 |
| Au4 | 0.74422 0.11180 0.27008 |
| Au5 | 0.70643 0.10031 0.89764 |
| Au6 | 0.96629 0.23317 0.76532 |
| Au7 | 0.43891 0.21705 0.37739 |
| Au8 | 0.22693 0.10906 0.29451 |
| Au9 | 0.53657 0.27248 0.72585 |
| Au10 | 0.12731 0.06280 0.93937 |
| Au11 | 0.27289 0.38618 0.21542 |
| Au12 | 0.39491 0.94760 0.45545 |
| Au13 | 0.24569 0.60662 0.77565 |
| Au14 | 0.75657 0.39182 0.23082 |
| Au15 | 0.59019 0.55751 0.06060 |
| Au16 | 0.41008 0.44030 0.94040 |
| Au17 | 0.36950 0.43392 0.56288 |
| Au18 | 0.63139 0.57333 0.43581 |
| Au19 | 0.10565 0.54717 0.04742 |
| Au20 | 0.89260 0.44599 0.95717 |
| Au21 | 0.20539 0.59734 0.39645 |
| Au22 | 0.79570 0.40404 0.59802 |
| Au23 | 0.94140 0.71832 0.88166 |
| Au24 | 0.05561 0.27886 0.12277 |
| Au25 | 0.90750 0.94249 0.43894 |
| Au26 | 0.42603 0.72189 0.89532 |
| Au27 | 0.25158 0.88863 0.72955 |
| Au28 | 0.07445 0.77579 0.60404 |
| Au29 | 0.03052 0.76259 0.23857 |
| Au30 | 0.29570 0.89480 0.10947 |
| Au31 | 0.77720 0.88531 0.71292 |
| Au32 | 0.56122 0.78146 0.61815 |
| Au33 | 0.86721 0.92878 0.07163 |
| Au34 | 0.46744 0.73283 0.27014 |
| Au35 | 0.60605 0.05437 0.53949 |
| Au36 | 0.72704 0.61857 0.78744 |
| Tl1 | 0.03393 0.50290 0.67670 |
| Tl2 | 0.46906 0.99503 0.81680 |

On the 4×4×4 k-mesh, r²SCAN+rVV10 gives this structure no gap. The levels are filled as a metal's, with a Gaussian smearing of 0.1 eV, and the frequencies can depend on both that width and the mesh. The response to an electric field wasn't calculated, as that is done here only for gaps above 0.3 eV.

#### Displaced cells and force constants

Each atom that symmetry doesn't relate to an earlier one was moved by 0.015 Å, in as many directions as its site's symmetry needs, and in both senses unless symmetry turns one into the other. That takes 360 cells, where there would be 360 without symmetry. Our DFT code returned these energies in eV (at zero smearing) and forces along x, y and z in eV/Å, with the shifts in Å:

```
at rest; energy -606824.573043
Na1 -0.00014 0.00027 -0.00019
Na2 -0.00007 -0.00031 -0.00012
Na3 -0.00001 0.00022 0.00060
Na4 -0.00002 0.00010 -0.00020
Ag1 -0.00033 0.00009 -0.00040
Ag2 0.00024 -0.00017 0.00010
Ag3 0.00002 0.00015 0.00032
Hg1 0.00032 0.00004 -0.00009
Hg2 -0.00037 0.00004 -0.00028
Hg3 0.00012 -0.00008 0.00020
Zn1 -0.00005 0.00009 0.00011
Zn2 0.00004 0.00007 -0.00005
Zn3 -0.00021 -0.00007 -0.00024
Zn4 -0.00001 0.00005 0.00001
Zn5 0.00009 -0.00011 0.00011
Zn6 0.00003 0.00006 0.00007
Zn7 0.00007 0.00006 0.00010
Zn8 -0.00036 0.00008 -0.00007
Zn9 0.00017 -0.00005 0.00007
Zn10 0.00008 -0.00002 -0.00003
Zn11 -0.00018 -0.00002 -0.00015
Zn12 0.00005 -0.00015 -0.00015
Au1 -0.00008 0.00019 0.00022
Au2 0.00010 0.00008 0.00010
Au3 -0.00002 -0.00005 -0.00012
Au4 -0.00025 -0.00008 -0.00011
Au5 0.00001 0.00008 0.00006
Au6 -0.00001 -0.00020 0.00025
Au7 0.00012 -0.00022 0.00014
Au8 -0.00014 0.00011 0.00001
Au9 0.00024 0.00014 -0.00007
Au10 0.00027 0.00003 -0.00001
Au11 0.00021 0.00006 -0.00010
Au12 -0.00002 0.00035 -0.00021
Au13 0.00010 0.00001 0.00036
Au14 0.00026 0.00006 0.00005
Au15 0.00017 -0.00004 -0.00004
Au16 -0.00022 0.00009 -0.00013
Au17 0.00030 -0.00009 -0.00010
Au18 -0.00006 -0.00013 -0.00007
Au19 0.00013 -0.00024 -0.00011
Au20 -0.00019 -0.00012 -0.00007
Au21 -0.00005 -0.00011 0.00022
Au22 0.00021 -0.00023 0.00005
Au23 0.00030 -0.00018 0.00020
Au24 -0.00027 -0.00016 0.00003
Au25 -0.00011 -0.00002 0.00007
Au26 0.00013 -0.00004 -0.00019
Au27 -0.00017 -0.00009 -0.00023
Au28 -0.00032 -0.00008 0.00000
Au29 0.00007 0.00005 -0.00007
Au30 -0.00016 -0.00035 0.00004
Au31 -0.00010 0.00015 0.00014
Au32 -0.00003 0.00036 0.00006
Au33 0.00031 0.00029 0.00012
Au34 -0.00021 -0.00024 0.00027
Au35 0.00011 0.00003 -0.00030
Au36 -0.00019 0.00010 0.00011
Tl1 0.00027 -0.00002 -0.00001
Tl2 -0.00026 0.00019 -0.00023

Na1 moved by 0.01500 -0.00004 0.00010; energy -606824.572622
Na1 -0.05583 -0.00056 -0.00451
Na2 -0.00010 -0.00035 -0.00016
Na3 0.00014 0.00012 0.00075
Na4 -0.00280 -0.00013 -0.00071
Ag1 -0.00025 -0.00005 -0.00052
Ag2 0.00040 -0.00032 0.00024
Ag3 0.00500 -0.00562 0.00681
Hg1 0.00622 -0.00722 0.00703
Hg2 -0.00047 -0.00033 -0.00035
Hg3 0.00013 -0.00007 0.00016
Zn1 -0.00013 0.00017 -0.00001
Zn2 0.00019 0.00010 -0.00035
Zn3 0.00024 0.00041 -0.00071
Zn4 -0.00001 0.00009 -0.00022
Zn5 0.00007 -0.00004 0.00000
Zn6 0.00015 0.00026 0.00024
Zn7 0.00006 0.00002 0.00008
Zn8 -0.00033 0.00048 -0.00006
Zn9 0.00163 -0.00017 0.00008
Zn10 0.00030 0.00029 -0.00009
Zn11 0.00034 0.00045 -0.00068
Zn12 0.00121 -0.00026 -0.00015
Au1 -0.00082 0.00504 -0.00111
Au2 0.00030 0.00012 -0.00018
Au3 0.00109 -0.00005 0.00004
Au4 0.01672 0.00840 0.00721
Au5 -0.00002 0.00048 -0.00193
Au6 -0.00002 -0.00016 0.00027
Au7 -0.00093 -0.00007 0.00000
Au8 0.01122 -0.00597 -0.00574
Au9 0.00030 0.00002 -0.00009
Au10 0.00066 -0.00010 0.00019
Au11 0.00021 -0.00017 -0.00016
Au12 -0.00081 0.00097 -0.00530
Au13 0.00014 -0.00001 0.00039
Au14 0.00048 0.00031 0.00006
Au15 0.00012 0.00022 -0.00013
Au16 -0.00023 0.00005 -0.00008
Au17 0.00032 -0.00009 -0.00004
Au18 -0.00005 -0.00018 0.00001
Au19 0.00009 -0.00014 -0.00003
Au20 -0.00016 -0.00014 -0.00001
Au21 0.00002 0.00001 0.00027
Au22 0.00027 -0.00021 0.00008
Au23 0.00035 -0.00022 0.00014
Au24 0.00004 -0.00043 0.00012
Au25 0.00018 -0.00011 0.00022
Au26 0.00023 -0.00006 -0.00015
Au27 -0.00012 -0.00011 -0.00048
Au28 -0.00033 -0.00011 0.00008
Au29 0.00042 -0.00012 0.00003
Au30 0.00740 0.00328 0.00270
Au31 -0.00015 0.00017 0.00007
Au32 -0.00004 0.00031 0.00009
Au33 0.00712 -0.00235 -0.00286
Au34 -0.00017 0.00373 -0.00079
Au35 0.00008 0.00011 -0.00015
Au36 -0.00015 0.00010 0.00013
Tl1 0.00034 -0.00002 -0.00004
Tl2 -0.00025 0.00023 0.00030

Na1 moved by -0.01500 0.00004 -0.00010; energy -606824.572628
Na1 0.05546 0.00071 0.00386
Na2 -0.00005 -0.00027 -0.00008
Na3 -0.00015 0.00033 0.00045
Na4 0.00276 0.00039 0.00039
Ag1 -0.00040 0.00023 -0.00027
Ag2 0.00008 -0.00003 -0.00005
Ag3 -0.00489 0.00577 -0.00600
Hg1 -0.00569 0.00753 -0.00741
Hg2 -0.00028 0.00040 -0.00022
Hg3 0.00011 -0.00009 0.00024
Zn1 0.00003 0.00001 0.00022
Zn2 -0.00012 0.00004 0.00025
Zn3 -0.00065 -0.00054 0.00021
Zn4 0.00000 0.00000 0.00025
Zn5 0.00012 -0.00019 0.00021
Zn6 -0.00010 -0.00013 -0.00011
Zn7 0.00008 0.00011 0.00012
Zn8 -0.00039 -0.00032 -0.00008
Zn9 -0.00129 0.00007 0.00006
Zn10 -0.00014 -0.00034 0.00004
Zn11 -0.00072 -0.00050 0.00039
Zn12 -0.00112 -0.00006 -0.00018
Au1 0.00060 -0.00470 0.00156
Au2 -0.00011 0.00004 0.00040
Au3 -0.00113 -0.00004 -0.00027
Au4 -0.01650 -0.00814 -0.00709
Au5 0.00004 -0.00032 0.00202
Au6 0.00000 -0.00024 0.00023
Au7 0.00116 -0.00043 0.00022
Au8 -0.01198 0.00650 0.00604
Au9 0.00018 0.00026 -0.00005
Au10 -0.00012 0.00016 -0.00021
Au11 0.00021 0.00030 -0.00004
Au12 0.00083 -0.00026 0.00483
Au13 0.00006 0.00003 0.00033
Au14 0.00003 -0.00019 0.00004
Au15 0.00023 -0.00029 0.00004
Au16 -0.00021 0.00014 -0.00019
Au17 0.00027 -0.00010 -0.00017
Au18 -0.00008 -0.00008 -0.00016
Au19 0.00018 -0.00034 -0.00019
Au20 -0.00022 -0.00010 -0.00013
Au21 -0.00013 -0.00022 0.00018
Au22 0.00016 -0.00025 0.00002
Au23 0.00025 -0.00014 0.00026
Au24 -0.00057 0.00011 -0.00006
Au25 -0.00039 0.00007 -0.00008
Au26 0.00004 -0.00002 -0.00023
Au27 -0.00021 -0.00008 0.00002
Au28 -0.00030 -0.00005 -0.00008
Au29 -0.00028 0.00021 -0.00018
Au30 -0.00813 -0.00420 -0.00277
Au31 -0.00006 0.00013 0.00021
Au32 -0.00003 0.00041 0.00004
Au33 -0.00611 0.00279 0.00291
Au34 -0.00021 -0.00422 0.00134
Au35 0.00014 -0.00005 -0.00045
Au36 -0.00022 0.00009 0.00008
Tl1 0.00021 -0.00001 0.00003
Tl2 -0.00027 0.00014 -0.00076

Na1 moved by 0.00263 0.01477 -0.00005; energy -606824.572622
Na1 -0.01073 -0.05567 0.00027
Na2 -0.00013 -0.00043 0.00003
Na3 -0.00012 0.00031 0.00051
Na4 -0.00082 0.00641 0.00907
Ag1 -0.00037 0.00019 -0.00022
Ag2 0.00013 -0.00007 -0.00001
Ag3 -0.00462 0.00243 -0.00414
Hg1 -0.00603 0.00294 -0.00520
Hg2 -0.00070 0.00042 -0.00010
Hg3 0.00021 -0.00017 0.00026
Zn1 0.00007 0.00028 -0.00056
Zn2 0.00008 0.00000 0.00003
Zn3 0.00036 -0.00005 -0.00059
Zn4 0.00000 0.00007 -0.00022
Zn5 0.00025 0.00005 -0.00031
Zn6 0.00028 0.00038 0.00031
Zn7 0.00007 0.00010 0.00008
Zn8 -0.00017 0.00150 0.00000
Zn9 0.00045 -0.00038 -0.00013
Zn10 0.00044 0.00036 0.00005
Zn11 0.00027 -0.00016 -0.00054
Zn12 0.00034 0.00007 0.00006
Au1 0.00438 0.01738 -0.00508
Au2 0.00005 0.00005 0.00014
Au3 0.00023 0.00014 0.00009
Au4 0.01096 0.00331 0.00444
Au5 0.00068 0.00056 -0.00219
Au6 -0.00002 -0.00023 0.00012
Au7 -0.00014 0.00730 0.00775
Au8 -0.00371 0.00002 0.00173
Au9 0.00017 0.00018 -0.00020
Au10 0.00037 0.00020 -0.00016
Au11 0.00010 0.00050 -0.00002
Au12 0.00036 -0.00058 -0.00439
Au13 0.00012 0.00006 0.00032
Au14 0.00044 0.00034 0.00011
Au15 0.00027 0.00075 -0.00007
Au16 -0.00026 0.00042 -0.00045
Au17 0.00031 0.00021 0.00008
Au18 -0.00006 0.00012 -0.00027
Au19 0.00023 -0.00037 -0.00018
Au20 -0.00031 -0.00017 -0.00005
Au21 -0.00015 -0.00007 0.00022
Au22 0.00020 -0.00025 0.00004
Au23 0.00034 -0.00018 0.00039
Au24 -0.00052 -0.00011 0.00000
Au25 -0.00001 -0.00002 0.00007
Au26 0.00018 0.00009 -0.00002
Au27 -0.00013 -0.00003 -0.00039
Au28 -0.00028 -0.00014 -0.00005
Au29 -0.00012 0.00005 -0.00003
Au30 0.00416 0.00120 0.00183
Au31 -0.00011 0.00027 0.00017
Au32 -0.00012 0.00043 -0.00013
Au33 0.00002 -0.00013 0.00062
Au34 0.00300 0.01012 -0.00281
Au35 0.00017 -0.00005 -0.00017
Au36 -0.00018 0.00016 0.00002
Tl1 0.00033 -0.00001 -0.00001
Tl2 -0.00021 -0.00007 -0.00014

Na1 moved by -0.00263 -0.01477 0.00005; energy -606824.572613
Na1 0.01029 0.05572 -0.00073
Na2 -0.00001 -0.00019 -0.00027
Na3 0.00010 0.00013 0.00069
Na4 0.00081 -0.00623 -0.00962
Ag1 -0.00029 -0.00001 -0.00057
Ag2 0.00035 -0.00028 0.00021
Ag3 0.00473 -0.00211 0.00484
Hg1 0.00656 -0.00287 0.00495
Hg2 -0.00002 -0.00036 -0.00047
Hg3 0.00004 0.00001 0.00014
Zn1 -0.00016 -0.00010 0.00075
Zn2 0.00000 0.00014 -0.00013
Zn3 -0.00077 -0.00009 0.00010
Zn4 -0.00001 0.00002 0.00024
Zn5 -0.00007 -0.00027 0.00053
Zn6 -0.00021 -0.00025 -0.00018
Zn7 0.00007 0.00002 0.00011
Zn8 -0.00055 -0.00136 -0.00013
Zn9 -0.00010 0.00027 0.00027
Zn10 -0.00030 -0.00040 -0.00011
Zn11 -0.00064 0.00013 0.00024
Zn12 -0.00025 -0.00037 -0.00037
Au1 -0.00430 -0.01616 0.00522
Au2 0.00013 0.00011 0.00006
Au3 -0.00026 -0.00025 -0.00033
Au4 -0.01120 -0.00347 -0.00455
Au5 -0.00065 -0.00041 0.00228
Au6 0.00000 -0.00017 0.00037
Au7 0.00036 -0.00749 -0.00716
Au8 0.00346 0.00015 -0.00173
Au9 0.00031 0.00010 0.00006
Au10 0.00017 -0.00014 0.00014
Au11 0.00032 -0.00037 -0.00018
Au12 -0.00037 0.00133 0.00391
Au13 0.00008 -0.00003 0.00041
Au14 0.00008 -0.00023 0.00000
Au15 0.00008 -0.00079 -0.00001
Au16 -0.00018 -0.00023 0.00018
Au17 0.00029 -0.00038 -0.00028
Au18 -0.00007 -0.00038 0.00012
Au19 0.00004 -0.00011 -0.00004
Au20 -0.00006 -0.00007 -0.00009
Au21 0.00004 -0.00015 0.00023
Au22 0.00023 -0.00021 0.00005
Au23 0.00026 -0.00018 0.00001
Au24 -0.00001 -0.00021 0.00005
Au25 -0.00020 -0.00002 0.00006
Au26 0.00009 -0.00018 -0.00037
Au27 -0.00021 -0.00015 -0.00007
Au28 -0.00035 -0.00002 0.00005
Au29 0.00027 0.00005 -0.00011
Au30 -0.00461 -0.00192 -0.00179
Au31 -0.00010 0.00003 0.00010
Au32 0.00005 0.00029 0.00026
Au33 0.00058 0.00074 -0.00037
Au34 -0.00363 -0.01120 0.00358
Au35 0.00005 0.00012 -0.00043
Au36 -0.00019 0.00004 0.00019
Tl1 0.00022 -0.00003 -0.00001
Tl2 -0.00031 0.00045 -0.00031

Na1 moved by 0.00407 0.00068 0.01442; energy -606824.572634
Na1 -0.01897 -0.00160 -0.05186
Na2 -0.00014 -0.00015 0.00010
Na3 0.00011 0.00012 0.00074
Na4 -0.00134 0.00951 0.00685
Ag1 -0.00041 0.00024 -0.00031
Ag2 0.00041 -0.00035 0.00029
Ag3 0.00720 -0.00677 0.00621
Hg1 0.00840 -0.00778 0.00534
Hg2 -0.00036 -0.00004 -0.00054
Hg3 0.00016 -0.00012 0.00022
Zn1 -0.00013 -0.00014 0.00024
Zn2 -0.00020 0.00016 0.00015
Zn3 -0.00043 -0.00014 -0.00056
Zn4 -0.00012 -0.00002 0.00054
Zn5 0.00001 -0.00055 0.00028
Zn6 0.00020 0.00038 0.00033
Zn7 0.00008 0.00008 0.00008
Zn8 -0.00032 0.00017 -0.00015
Zn9 0.00074 -0.00032 -0.00020
Zn10 0.00014 0.00016 -0.00016
Zn11 -0.00057 -0.00020 -0.00038
Zn12 0.00017 0.00000 0.00021
Au1 -0.00129 -0.00300 -0.00030
Au2 -0.00007 0.00017 0.00032
Au3 0.00017 0.00016 0.00010
Au4 0.01109 0.00530 0.00211
Au5 -0.00138 -0.00040 0.00365
Au6 0.00022 -0.00019 0.00027
Au7 -0.00054 0.00763 0.00609
Au8 -0.00275 0.00122 -0.00037
Au9 0.00026 -0.00011 0.00005
Au10 0.00053 -0.00002 0.00008
Au11 0.00015 0.00002 -0.00030
Au12 -0.00476 -0.00254 0.01637
Au13 0.00006 -0.00003 0.00042
Au14 0.00040 0.00018 0.00003
Au15 0.00009 -0.00004 0.00008
Au16 -0.00014 -0.00014 -0.00010
Au17 0.00033 0.00011 0.00005
Au18 0.00007 -0.00031 0.00001
Au19 0.00014 -0.00022 -0.00005
Au20 -0.00021 -0.00016 -0.00003
Au21 -0.00009 -0.00016 0.00026
Au22 0.00027 -0.00027 0.00016
Au23 0.00031 -0.00001 0.00030
Au24 -0.00018 -0.00029 0.00012
Au25 0.00024 -0.00013 0.00014
Au26 0.00010 0.00002 -0.00008
Au27 -0.00030 -0.00029 0.00033
Au28 -0.00025 -0.00002 -0.00002
Au29 0.00007 -0.00015 0.00011
Au30 0.00362 0.00184 0.00078
Au31 -0.00016 0.00027 0.00022
Au32 0.00001 0.00016 0.00037
Au33 -0.00016 0.00084 0.00011
Au34 -0.00108 -0.00239 0.00047
Au35 0.00024 0.00009 -0.00005
Au36 -0.00019 0.00004 0.00016
Tl1 0.00032 0.00002 0.00005
Tl2 0.00019 0.00015 0.00068

Na1 moved by -0.00407 -0.00068 -0.01442; energy -606824.572632
Na1 0.01870 0.00203 0.05087
Na2 0.00000 -0.00047 -0.00033
Na3 -0.00012 0.00033 0.00046
Na4 0.00135 -0.00948 -0.00729
Ag1 -0.00025 -0.00006 -0.00049
Ag2 0.00008 -0.00001 -0.00010
Ag3 -0.00694 0.00684 -0.00545
Hg1 -0.00801 0.00813 -0.00562
Hg2 -0.00038 0.00012 -0.00003
Hg3 0.00008 -0.00004 0.00018
Zn1 0.00004 0.00032 -0.00003
Zn2 0.00028 -0.00003 -0.00025
Zn3 0.00001 0.00000 0.00008
Zn4 0.00011 0.00011 -0.00052
Zn5 0.00018 0.00031 -0.00006
Zn6 -0.00014 -0.00025 -0.00020
Zn7 0.00006 0.00004 0.00011
Zn8 -0.00040 -0.00001 0.00001
Zn9 -0.00039 0.00021 0.00034
Zn10 0.00002 -0.00021 0.00010
Zn11 0.00021 0.00017 0.00007
Zn12 -0.00008 -0.00030 -0.00051
Au1 0.00112 0.00331 0.00079
Au2 0.00025 -0.00001 -0.00011
Au3 -0.00021 -0.00026 -0.00035
Au4 -0.01131 -0.00531 -0.00237
Au5 0.00151 0.00062 -0.00374
Au6 -0.00025 -0.00021 0.00022
Au7 0.00074 -0.00778 -0.00566
Au8 0.00252 -0.00102 0.00035
Au9 0.00022 0.00039 -0.00019
Au10 0.00001 0.00008 -0.00009
Au11 0.00027 0.00010 0.00011
Au12 0.00445 0.00310 -0.01609
Au13 0.00015 0.00006 0.00031
Au14 0.00012 -0.00007 0.00007
Au15 0.00025 -0.00004 -0.00017
Au16 -0.00030 0.00033 -0.00018
Au17 0.00026 -0.00029 -0.00026
Au18 -0.00019 0.00005 -0.00015
Au19 0.00013 -0.00027 -0.00017
Au20 -0.00017 -0.00008 -0.00010
Au21 -0.00002 -0.00006 0.00019
Au22 0.00016 -0.00020 -0.00006
Au23 0.00029 -0.00035 0.00010
Au24 -0.00035 -0.00002 -0.00006
Au25 -0.00046 0.00008 0.00000
Au26 0.00017 -0.00011 -0.00031
Au27 -0.00004 0.00010 -0.00076
Au28 -0.00039 -0.00014 0.00003
Au29 0.00007 0.00024 -0.00026
Au30 -0.00404 -0.00260 -0.00068
Au31 -0.00004 0.00003 0.00005
Au32 -0.00008 0.00056 -0.00025
Au33 0.00077 -0.00025 0.00014
Au34 0.00067 0.00194 0.00004
Au35 -0.00002 -0.00003 -0.00053
Au36 -0.00019 0.00016 0.00005
Tl1 0.00023 -0.00006 -0.00007
Tl2 -0.00072 0.00022 -0.00116

Na2 moved by 0.01500 -0.00004 0.00010; energy -606824.572620
Na1 -0.00017 0.00022 -0.00025
Na2 -0.05685 0.00128 -0.00714
Na3 -0.00270 0.00012 0.00022
Na4 0.00008 0.00003 -0.00011
Ag1 0.00528 -0.00631 0.00704
Ag2 0.00022 -0.00011 0.00003
Ag3 0.00011 0.00001 0.00020
Hg1 0.00024 0.00014 0.00020
Hg2 -0.00032 0.00001 -0.00030
Hg3 0.00034 -0.00029 0.00039
Zn1 0.00111 -0.00003 0.00012
Zn2 0.00048 0.00053 -0.00049
Zn3 -0.00009 -0.00004 -0.00055
Zn4 0.00139 -0.00012 0.00004
Zn5 0.00012 0.00029 0.00011
Zn6 0.00062 0.00053 -0.00050
Zn7 0.00030 0.00038 0.00004
Zn8 -0.00039 0.00016 -0.00017
Zn9 0.00018 0.00000 -0.00014
Zn10 0.00005 -0.00007 -0.00005
Zn11 -0.00005 0.00018 0.00003
Zn12 -0.00001 -0.00007 -0.00025
Au1 -0.00003 0.00019 0.00000
Au2 0.01696 0.00842 0.00724
Au3 0.00025 -0.00014 0.00003
Au4 -0.00002 -0.00004 -0.00040
Au5 0.00024 -0.00014 0.00021
Au6 0.00642 -0.00266 -0.00266
Au7 -0.00078 0.00041 -0.00510
Au8 -0.00015 0.00021 0.00014
Au9 0.00756 0.00371 0.00268
Au10 0.00011 0.00036 -0.00153
Au11 0.00017 0.00002 -0.00003
Au12 -0.00105 0.00056 -0.00027
Au13 0.00007 0.00027 0.00029
Au14 0.00028 0.00006 0.00013
Au15 0.00023 -0.00006 -0.00003
Au16 -0.00012 0.00006 -0.00010
Au17 0.00046 0.00381 -0.00115
Au18 0.00000 -0.00005 -0.00005
Au19 0.00017 -0.00023 -0.00009
Au20 -0.00013 -0.00013 -0.00011
Au21 -0.00003 -0.00013 0.00028
Au22 0.00051 -0.00041 0.00009
Au23 0.00036 -0.00021 0.00022
Au24 -0.00031 -0.00015 -0.00003
Au25 0.00109 -0.00004 0.00020
Au26 0.00017 0.00001 -0.00016
Au27 -0.00081 0.00442 -0.00156
Au28 -0.00018 0.00015 0.00003
Au29 0.00013 0.00004 -0.00003
Au30 -0.00008 -0.00043 -0.00006
Au31 0.00008 -0.00003 0.00035
Au32 -0.00001 0.00014 0.00003
Au33 0.00033 0.00031 0.00014
Au34 -0.00017 -0.00024 0.00033
Au35 0.01184 -0.00645 -0.00619
Au36 -0.00023 0.00023 0.00019
Tl1 0.00032 -0.00078 -0.00011
Tl2 0.00646 -0.00792 0.00858

Na2 moved by -0.01500 0.00004 -0.00010; energy -606824.572611
Na1 -0.00012 0.00033 -0.00013
Na2 0.05699 -0.00152 0.00717
Na3 0.00269 0.00026 0.00091
Na4 -0.00011 0.00016 -0.00028
Ag1 -0.00601 0.00666 -0.00804
Ag2 0.00027 -0.00024 0.00016
Ag3 -0.00008 0.00029 0.00043
Hg1 0.00039 -0.00005 -0.00038
Hg2 -0.00041 0.00006 -0.00027
Hg3 -0.00010 0.00013 0.00000
Zn1 -0.00121 0.00022 0.00011
Zn2 -0.00041 -0.00040 0.00040
Zn3 -0.00033 -0.00010 0.00007
Zn4 -0.00140 0.00021 -0.00001
Zn5 0.00006 -0.00052 0.00010
Zn6 -0.00055 -0.00039 0.00062
Zn7 -0.00016 -0.00024 0.00015
Zn8 -0.00033 0.00000 0.00004
Zn9 0.00017 -0.00010 0.00028
Zn10 0.00010 0.00002 -0.00001
Zn11 -0.00031 -0.00021 -0.00034
Zn12 0.00011 -0.00023 -0.00006
Au1 -0.00013 0.00018 0.00045
Au2 -0.01751 -0.00868 -0.00738
Au3 -0.00028 0.00004 -0.00028
Au4 -0.00047 -0.00012 0.00017
Au5 -0.00021 0.00029 -0.00009
Au6 -0.00681 0.00239 0.00333
Au7 0.00095 -0.00085 0.00541
Au8 -0.00012 0.00002 -0.00011
Au9 -0.00668 -0.00323 -0.00267
Au10 0.00044 -0.00031 0.00152
Au11 0.00025 0.00010 -0.00017
Au12 0.00101 0.00020 -0.00011
Au13 0.00013 -0.00024 0.00044
Au14 0.00024 0.00005 -0.00002
Au15 0.00011 -0.00001 -0.00006
Au16 -0.00032 0.00013 -0.00018
Au17 0.00010 -0.00398 0.00093
Au18 -0.00012 -0.00021 -0.00009
Au19 0.00010 -0.00026 -0.00014
Au20 -0.00024 -0.00011 -0.00003
Au21 -0.00007 -0.00008 0.00016
Au22 -0.00007 -0.00005 0.00001
Au23 0.00024 -0.00015 0.00018
Au24 -0.00022 -0.00017 0.00008
Au25 -0.00130 -0.00003 -0.00009
Au26 0.00010 -0.00010 -0.00023
Au27 0.00053 -0.00458 0.00109
Au28 -0.00045 -0.00032 -0.00003
Au29 0.00001 0.00005 -0.00011
Au30 -0.00023 -0.00028 0.00014
Au31 -0.00029 0.00033 -0.00007
Au32 -0.00006 0.00058 0.00009
Au33 0.00029 0.00027 0.00010
Au34 -0.00025 -0.00023 0.00020
Au35 -0.01112 0.00621 0.00532
Au36 -0.00014 -0.00003 0.00002
Tl1 0.00023 0.00076 0.00009
Tl2 -0.00690 0.00808 -0.00881

Na2 moved by 0.00263 0.01477 -0.00005; energy -606824.572638
Na1 -0.00018 0.00015 -0.00002
Na2 -0.00871 -0.05345 0.00120
Na3 -0.00062 0.00602 0.00986
Na4 -0.00009 0.00015 -0.00025
Ag1 -0.00574 0.00256 -0.00565
Ag2 0.00036 -0.00027 0.00014
Ag3 -0.00001 0.00026 0.00048
Hg1 0.00027 -0.00007 -0.00012
Hg2 -0.00035 0.00000 -0.00026
Hg3 -0.00004 0.00006 0.00006
Zn1 0.00026 0.00031 0.00031
Zn2 0.00060 0.00011 -0.00040
Zn3 -0.00020 -0.00014 -0.00015
Zn4 0.00030 -0.00028 -0.00020
Zn5 0.00030 0.00131 0.00016
Zn6 0.00053 -0.00006 -0.00034
Zn7 0.00044 0.00045 0.00016
Zn8 -0.00019 0.00027 -0.00050
Zn9 0.00017 -0.00002 -0.00013
Zn10 0.00008 0.00002 -0.00003
Zn11 0.00002 0.00029 0.00011
Zn12 0.00013 0.00003 -0.00076
Au1 -0.00005 0.00025 0.00004
Au2 0.01142 0.00354 0.00462
Au3 0.00006 -0.00007 -0.00010
Au4 -0.00026 -0.00013 -0.00006
Au5 0.00017 0.00026 -0.00005
Au6 -0.00009 -0.00063 0.00067
Au7 0.00045 -0.00130 -0.00404
Au8 -0.00007 0.00004 0.00009
Au9 0.00434 0.00158 0.00175
Au10 0.00080 0.00047 -0.00185
Au11 0.00015 0.00013 -0.00030
Au12 -0.00027 0.00755 0.00694
Au13 0.00018 0.00069 0.00032
Au14 0.00029 0.00000 -0.00002
Au15 0.00021 0.00003 -0.00009
Au16 -0.00019 0.00019 0.00002
Au17 0.00353 0.01016 -0.00313
Au18 -0.00022 -0.00012 -0.00004
Au19 0.00012 -0.00018 -0.00018
Au20 -0.00017 -0.00012 0.00008
Au21 -0.00003 0.00013 0.00005
Au22 0.00009 -0.00024 0.00008
Au23 0.00016 -0.00023 0.00026
Au24 -0.00028 -0.00008 0.00003
Au25 0.00012 0.00017 0.00029
Au26 0.00003 0.00018 -0.00045
Au27 0.00378 0.01505 -0.00486
Au28 -0.00008 0.00017 0.00003
Au29 0.00007 0.00002 -0.00005
Au30 -0.00022 -0.00032 -0.00003
Au31 -0.00028 0.00020 0.00007
Au32 -0.00010 0.00074 0.00014
Au33 0.00031 0.00028 0.00000
Au34 -0.00015 0.00007 0.00045
Au35 -0.00359 0.00009 0.00145
Au36 -0.00014 0.00000 0.00011
Tl1 -0.00044 0.00090 0.00018
Tl2 -0.00702 0.00286 -0.00612

Na2 moved by -0.00263 -0.01477 0.00005; energy -606824.572636
Na1 -0.00010 0.00040 -0.00036
Na2 0.00873 0.05331 -0.00133
Na3 0.00058 -0.00557 -0.00851
Na4 0.00006 0.00004 -0.00014
Ag1 0.00501 -0.00241 0.00478
Ag2 0.00013 -0.00008 0.00005
Ag3 0.00006 0.00004 0.00015
Hg1 0.00036 0.00015 -0.00006
Hg2 -0.00039 0.00007 -0.00030
Hg3 0.00029 -0.00022 0.00033
Zn1 -0.00035 -0.00013 -0.00010
Zn2 -0.00053 0.00003 0.00030
Zn3 -0.00022 0.00001 -0.00034
Zn4 -0.00031 0.00037 0.00023
Zn5 -0.00011 -0.00153 0.00005
Zn6 -0.00047 0.00018 0.00046
Zn7 -0.00029 -0.00032 0.00004
Zn8 -0.00053 -0.00011 0.00036
Zn9 0.00017 -0.00009 0.00027
Zn10 0.00007 -0.00007 -0.00003
Zn11 -0.00039 -0.00032 -0.00042
Zn12 -0.00004 -0.00033 0.00046
Au1 -0.00012 0.00013 0.00040
Au2 -0.01149 -0.00337 -0.00452
Au3 -0.00010 -0.00003 -0.00014
Au4 -0.00024 -0.00003 -0.00016
Au5 -0.00014 -0.00011 0.00016
Au6 0.00010 0.00020 -0.00020
Au7 -0.00024 0.00081 0.00437
Au8 -0.00021 0.00018 -0.00006
Au9 -0.00372 -0.00130 -0.00184
Au10 -0.00026 -0.00041 0.00185
Au11 0.00027 0.00000 0.00010
Au12 0.00025 -0.00709 -0.00769
Au13 0.00002 -0.00070 0.00041
Au14 0.00023 0.00011 0.00012
Au15 0.00013 -0.00010 0.00000
Au16 -0.00025 -0.00001 -0.00029
Au17 -0.00273 -0.00977 0.00270
Au18 0.00011 -0.00013 -0.00012
Au19 0.00015 -0.00030 -0.00005
Au20 -0.00021 -0.00012 -0.00022
Au21 -0.00008 -0.00034 0.00039
Au22 0.00034 -0.00022 0.00001
Au23 0.00044 -0.00014 0.00013
Au24 -0.00025 -0.00024 0.00002
Au25 -0.00034 -0.00022 -0.00015
Au26 0.00024 -0.00027 0.00007
Au27 -0.00434 -0.01604 0.00469
Au28 -0.00056 -0.00033 -0.00003
Au29 0.00007 0.00007 -0.00009
Au30 -0.00009 -0.00039 0.00011
Au31 0.00007 0.00011 0.00020
Au32 0.00002 -0.00001 -0.00001
Au33 0.00032 0.00031 0.00023
Au34 -0.00026 -0.00056 0.00008
Au35 0.00378 0.00004 -0.00203
Au36 -0.00023 0.00020 0.00010
Tl1 0.00097 -0.00091 -0.00019
Tl2 0.00658 -0.00243 0.00572

Na2 moved by 0.00407 0.00068 0.01442; energy -606824.572606
Na1 -0.00019 0.00041 0.00002
Na2 -0.02200 -0.00018 -0.05342
Na3 -0.00113 0.00962 0.00810
Na4 0.00007 0.00001 -0.00011
Ag1 0.00781 -0.00762 0.00651
Ag2 0.00027 -0.00019 0.00009
Ag3 -0.00007 0.00030 0.00040
Hg1 0.00042 0.00022 0.00038
Hg2 -0.00036 0.00012 -0.00025
Hg3 0.00036 -0.00029 0.00043
Zn1 0.00009 0.00022 0.00048
Zn2 -0.00016 -0.00002 -0.00033
Zn3 -0.00043 0.00000 -0.00007
Zn4 0.00052 -0.00026 -0.00024
Zn5 0.00013 -0.00001 0.00000
Zn6 -0.00038 -0.00014 -0.00015
Zn7 0.00013 0.00025 0.00000
Zn8 -0.00046 -0.00035 0.00009
Zn9 0.00006 -0.00013 0.00057
Zn10 0.00008 -0.00002 -0.00002
Zn11 -0.00002 0.00029 0.00011
Zn12 0.00001 -0.00035 -0.00001
Au1 -0.00023 -0.00003 0.00086
Au2 0.01148 0.00543 0.00234
Au3 0.00032 -0.00015 -0.00007
Au4 -0.00040 -0.00002 0.00013
Au5 0.00014 -0.00003 0.00011
Au6 -0.00056 0.00034 0.00033
Au7 -0.00449 -0.00300 0.01643
Au8 0.00003 0.00017 0.00025
Au9 0.00381 0.00234 0.00070
Au10 -0.00082 -0.00027 0.00296
Au11 0.00025 -0.00018 0.00025
Au12 -0.00063 0.00778 0.00543
Au13 0.00005 0.00001 0.00051
Au14 0.00034 0.00006 0.00002
Au15 0.00015 -0.00010 0.00001
Au16 -0.00023 0.00017 -0.00006
Au17 -0.00051 -0.00205 0.00012
Au18 -0.00007 -0.00020 0.00000
Au19 0.00016 -0.00029 -0.00004
Au20 -0.00019 0.00006 0.00004
Au21 0.00005 -0.00028 0.00029
Au22 0.00022 -0.00042 0.00017
Au23 0.00031 -0.00021 0.00021
Au24 -0.00030 -0.00004 0.00012
Au25 0.00010 0.00018 0.00030
Au26 0.00026 -0.00013 -0.00018
Au27 -0.00135 -0.00307 -0.00075
Au28 -0.00022 0.00006 0.00000
Au29 0.00012 0.00000 0.00002
Au30 -0.00011 -0.00059 0.00007
Au31 -0.00016 0.00012 0.00033
Au32 -0.00008 0.00031 -0.00010
Au33 0.00058 0.00029 0.00015
Au34 -0.00014 -0.00002 0.00045
Au35 -0.00249 0.00116 -0.00070
Au36 -0.00016 0.00011 0.00014
Tl1 0.00022 -0.00016 -0.00042
Tl2 0.00975 -0.00923 0.00701

Na2 moved by -0.00407 -0.00068 -0.01442; energy -606824.572616
Na1 -0.00009 0.00014 -0.00040
Na2 0.02185 -0.00034 0.05385
Na3 0.00108 -0.00900 -0.00683
Na4 -0.00010 0.00018 -0.00028
Ag1 -0.00872 0.00807 -0.00746
Ag2 0.00021 -0.00016 0.00010
Ag3 0.00011 0.00000 0.00023
Hg1 0.00021 -0.00013 -0.00055
Hg2 -0.00038 -0.00005 -0.00032
Hg3 -0.00012 0.00014 -0.00004
Zn1 -0.00018 -0.00005 -0.00028
Zn2 0.00024 0.00016 0.00023
Zn3 0.00001 -0.00013 -0.00042
Zn4 -0.00054 0.00035 0.00027
Zn5 0.00006 -0.00023 0.00022
Zn6 0.00043 0.00027 0.00029
Zn7 0.00001 -0.00012 0.00020
Zn8 -0.00025 0.00052 -0.00023
Zn9 0.00029 0.00002 -0.00042
Zn10 0.00007 -0.00002 -0.00004
Zn11 -0.00035 -0.00032 -0.00042
Zn12 0.00008 0.00005 -0.00030
Au1 0.00008 0.00041 -0.00044
Au2 -0.01156 -0.00541 -0.00209
Au3 -0.00036 0.00005 -0.00017
Au4 -0.00009 -0.00014 -0.00035
Au5 -0.00011 0.00019 0.00000
Au6 0.00055 -0.00075 0.00014
Au7 0.00500 0.00271 -0.01687
Au8 -0.00031 0.00005 -0.00023
Au9 -0.00322 -0.00201 -0.00085
Au10 0.00128 0.00027 -0.00280
Au11 0.00017 0.00031 -0.00045
Au12 0.00064 -0.00736 -0.00600
Au13 0.00015 0.00002 0.00022
Au14 0.00018 0.00005 0.00009
Au15 0.00020 0.00003 -0.00010
Au16 -0.00021 0.00001 -0.00021
Au17 0.00110 0.00183 -0.00031
Au18 -0.00005 -0.00006 -0.00014
Au19 0.00011 -0.00019 -0.00019
Au20 -0.00019 -0.00030 -0.00018
Au21 -0.00015 0.00007 0.00015
Au22 0.00021 -0.00004 -0.00007
Au23 0.00029 -0.00015 0.00019
Au24 -0.00024 -0.00028 -0.00007
Au25 -0.00032 -0.00023 -0.00017
Au26 0.00000 0.00004 -0.00021
Au27 0.00102 0.00294 0.00025
Au28 -0.00041 -0.00022 0.00000
Au29 0.00002 0.00009 -0.00017
Au30 -0.00020 -0.00012 0.00001
Au31 -0.00005 0.00018 -0.00005
Au32 0.00001 0.00042 0.00023
Au33 0.00004 0.00029 0.00009
Au34 -0.00028 -0.00047 0.00008
Au35 0.00265 -0.00107 0.00016
Au36 -0.00022 0.00009 0.00007
Tl1 0.00033 0.00012 0.00041
Tl2 -0.01000 0.00931 -0.00734

Na3 moved by 0.01500 -0.00004 0.00010; energy -606824.572635
Na1 0.00000 0.00014 -0.00010
Na2 -0.00277 -0.00037 -0.00044
Na3 -0.05430 -0.00027 -0.00671
Na4 -0.00003 0.00010 -0.00022
Ag1 -0.00041 0.00022 -0.00032
Ag2 0.00014 -0.00009 -0.00003
Ag3 0.00001 0.00014 0.00028
Hg1 0.00532 -0.00652 0.00759
Hg2 -0.00024 -0.00009 -0.00042
Hg3 0.00005 -0.00009 0.00014
Zn1 0.00130 -0.00010 0.00004
Zn2 0.00025 0.00041 -0.00008
Zn3 0.00041 0.00038 -0.00079
Zn4 0.00127 0.00003 0.00014
Zn5 0.00005 -0.00002 0.00003
Zn6 0.00016 0.00014 -0.00024
Zn7 0.00054 0.00050 -0.00030
Zn8 -0.00029 0.00012 -0.00030
Zn9 0.00009 0.00002 -0.00003
Zn10 0.00020 0.00017 0.00014
Zn11 -0.00019 -0.00007 -0.00017
Zn12 0.00005 0.00026 -0.00015
Au1 0.00030 0.00006 0.00042
Au2 0.00019 0.00009 0.00018
Au3 0.00005 -0.00004 -0.00034
Au4 -0.00022 -0.00011 -0.00003
Au5 0.00037 -0.00014 0.00017
Au6 0.00788 0.00342 0.00356
Au7 0.00006 -0.00022 0.00004
Au8 -0.00011 0.00005 0.00017
Au9 0.00614 -0.00171 -0.00305
Au10 0.00032 0.00373 -0.00110
Au11 0.00024 0.00023 0.00008
Au12 0.00002 0.00034 -0.00018
Au13 -0.00071 0.00510 -0.00103
Au14 0.00048 0.00007 -0.00022
Au15 0.00134 -0.00005 0.00006
Au16 0.01618 0.00825 0.00713
Au17 0.00011 0.00038 -0.00183
Au18 -0.00005 -0.00013 -0.00004
Au19 -0.00075 -0.00009 -0.00016
Au20 0.01066 -0.00634 -0.00545
Au21 0.00004 -0.00020 0.00018
Au22 0.00045 -0.00043 0.00013
Au23 0.00033 -0.00035 0.00018
Au24 -0.00101 0.00054 -0.00504
Au25 -0.00006 -0.00002 0.00007
Au26 0.00025 0.00024 -0.00014
Au27 -0.00018 0.00019 -0.00034
Au28 -0.00030 -0.00010 0.00004
Au29 0.00013 -0.00001 -0.00001
Au30 -0.00014 -0.00040 0.00012
Au31 -0.00015 0.00022 0.00018
Au32 0.00001 0.00029 0.00009
Au33 0.00041 0.00036 0.00014
Au34 -0.00010 -0.00027 0.00029
Au35 0.00017 -0.00002 -0.00039
Au36 0.00003 -0.00006 0.00031
Tl1 0.00612 -0.00748 0.00805
Tl2 -0.00014 -0.00043 -0.00028

Na3 moved by -0.01500 0.00004 -0.00010; energy -606824.572636
Na1 -0.00029 0.00041 -0.00028
Na2 0.00262 -0.00019 0.00028
Na3 0.05418 0.00035 0.00766
Na4 -0.00001 0.00009 -0.00018
Ag1 -0.00024 -0.00004 -0.00048
Ag2 0.00034 -0.00026 0.00022
Ag3 0.00003 0.00016 0.00035
Hg1 -0.00462 0.00644 -0.00757
Hg2 -0.00050 0.00017 -0.00014
Hg3 0.00019 -0.00007 0.00025
Zn1 -0.00139 0.00028 0.00016
Zn2 -0.00017 -0.00028 -0.00001
Zn3 -0.00084 -0.00052 0.00032
Zn4 -0.00128 0.00004 -0.00014
Zn5 0.00014 -0.00021 0.00019
Zn6 -0.00011 -0.00002 0.00036
Zn7 -0.00039 -0.00037 0.00049
Zn8 -0.00042 0.00004 0.00017
Zn9 0.00025 -0.00013 0.00018
Zn10 -0.00005 -0.00021 -0.00019
Zn11 -0.00017 0.00004 -0.00014
Zn12 0.00005 -0.00056 -0.00016
Au1 -0.00046 0.00031 0.00003
Au2 0.00000 0.00007 0.00003
Au3 -0.00009 -0.00006 0.00010
Au4 -0.00028 -0.00005 -0.00019
Au5 -0.00035 0.00029 -0.00006
Au6 -0.00835 -0.00403 -0.00325
Au7 0.00018 -0.00022 0.00023
Au8 -0.00017 0.00017 -0.00014
Au9 -0.00534 0.00188 0.00275
Au10 0.00025 -0.00369 0.00109
Au11 0.00018 -0.00010 -0.00028
Au12 -0.00006 0.00036 -0.00025
Au13 0.00085 -0.00511 0.00176
Au14 0.00004 0.00004 0.00032
Au15 -0.00099 -0.00001 -0.00012
Au16 -0.01592 -0.00767 -0.00706
Au17 0.00047 -0.00057 0.00161
Au18 -0.00007 -0.00013 -0.00011
Au19 0.00102 -0.00045 -0.00011
Au20 -0.01151 0.00641 0.00558
Au21 -0.00015 -0.00001 0.00026
Au22 -0.00002 -0.00003 -0.00004
Au23 0.00028 -0.00002 0.00022
Au24 0.00053 -0.00086 0.00506
Au25 -0.00015 -0.00002 0.00006
Au26 0.00001 -0.00032 -0.00025
Au27 -0.00015 -0.00037 -0.00012
Au28 -0.00034 -0.00006 -0.00004
Au29 0.00001 0.00010 -0.00014
Au30 -0.00017 -0.00031 -0.00004
Au31 -0.00006 0.00008 0.00010
Au32 -0.00008 0.00044 0.00004
Au33 0.00021 0.00023 0.00009
Au34 -0.00032 -0.00021 0.00024
Au35 0.00004 0.00008 -0.00020
Au36 -0.00040 0.00026 -0.00010
Tl1 -0.00564 0.00763 -0.00826
Tl2 -0.00038 0.00080 -0.00018

Na3 moved by 0.00263 0.01477 -0.00005; energy -606824.572638
Na1 -0.00022 0.00036 -0.00026
Na2 -0.00064 0.00547 0.00901
Na3 -0.01004 -0.05390 0.00190
Na4 0.00000 0.00013 -0.00018
Ag1 -0.00039 0.00002 -0.00057
Ag2 0.00031 -0.00023 0.00016
Ag3 0.00004 0.00013 0.00039
Hg1 -0.00512 0.00227 -0.00530
Hg2 -0.00047 0.00019 -0.00009
Hg3 0.00006 -0.00011 0.00039
Zn1 0.00027 -0.00023 -0.00014
Zn2 0.00042 0.00042 0.00002
Zn3 0.00034 -0.00016 -0.00061
Zn4 0.00039 0.00028 0.00022
Zn5 0.00017 0.00008 -0.00049
Zn6 0.00001 0.00001 0.00016
Zn7 0.00065 0.00011 -0.00023
Zn8 -0.00033 0.00007 -0.00024
Zn9 0.00027 0.00013 -0.00034
Zn10 0.00030 0.00031 0.00021
Zn11 -0.00019 -0.00002 -0.00013
Zn12 0.00023 0.00125 -0.00010
Au1 0.00000 0.00023 0.00020
Au2 0.00015 0.00019 0.00027
Au3 0.00003 0.00003 -0.00028
Au4 -0.00023 -0.00013 -0.00017
Au5 -0.00006 0.00009 0.00008
Au6 0.00429 0.00103 0.00242
Au7 0.00013 -0.00014 0.00016
Au8 -0.00022 0.00018 -0.00020
Au9 0.00043 -0.00030 0.00030
Au10 0.00316 0.00925 -0.00262
Au11 0.00027 -0.00002 -0.00004
Au12 -0.00004 0.00041 -0.00029
Au13 0.00473 0.01796 -0.00492
Au14 0.00026 0.00001 0.00012
Au15 0.00042 0.00018 0.00018
Au16 0.01053 0.00306 0.00443
Au17 0.00091 0.00040 -0.00214
Au18 -0.00005 -0.00015 -0.00016
Au19 -0.00010 0.00666 0.00712
Au20 -0.00396 0.00003 0.00172
Au21 -0.00008 -0.00006 0.00013
Au22 0.00042 -0.00009 -0.00003
Au23 0.00022 0.00018 0.00025
Au24 0.00027 -0.00114 -0.00406
Au25 -0.00009 0.00002 0.00002
Au26 0.00042 0.00019 -0.00020
Au27 -0.00007 0.00067 -0.00034
Au28 -0.00042 0.00012 -0.00024
Au29 0.00010 0.00029 0.00004
Au30 -0.00014 -0.00001 -0.00018
Au31 -0.00007 0.00005 0.00015
Au32 -0.00016 0.00032 0.00012
Au33 0.00020 0.00037 0.00008
Au34 -0.00022 -0.00023 0.00029
Au35 0.00015 0.00007 -0.00014
Au36 -0.00039 0.00015 0.00006
Tl1 -0.00604 0.00259 -0.00577
Tl2 -0.00088 0.00093 -0.00012

Na3 moved by -0.00263 -0.01477 0.00005; energy -606824.572626
Na1 -0.00007 0.00018 -0.00013
Na2 0.00053 -0.00610 -0.00939
Na3 0.00984 0.05374 -0.00077
Na4 -0.00004 0.00006 -0.00022
Ag1 -0.00027 0.00017 -0.00023
Ag2 0.00017 -0.00012 0.00003
Ag3 0.00000 0.00016 0.00025
Hg1 0.00583 -0.00214 0.00519
Hg2 -0.00028 -0.00011 -0.00047
Hg3 0.00018 -0.00005 0.00001
Zn1 -0.00037 0.00041 0.00035
Zn2 -0.00036 -0.00029 -0.00013
Zn3 -0.00076 0.00003 0.00013
Zn4 -0.00041 -0.00019 -0.00019
Zn5 0.00002 -0.00031 0.00069
Zn6 0.00004 0.00012 -0.00003
Zn7 -0.00050 0.00001 0.00042
Zn8 -0.00039 0.00009 0.00010
Zn9 0.00008 -0.00023 0.00049
Zn10 -0.00014 -0.00035 -0.00026
Zn11 -0.00018 -0.00001 -0.00017
Zn12 -0.00014 -0.00156 -0.00020
Au1 -0.00015 0.00014 0.00025
Au2 0.00004 -0.00002 -0.00005
Au3 -0.00007 -0.00013 0.00004
Au4 -0.00026 -0.00004 -0.00006
Au5 0.00009 0.00006 0.00003
Au6 -0.00446 -0.00144 -0.00197
Au7 0.00011 -0.00029 0.00011
Au8 -0.00006 0.00005 0.00022
Au9 0.00002 0.00060 -0.00043
Au10 -0.00283 -0.00973 0.00282
Au11 0.00015 0.00014 -0.00016
Au12 0.00000 0.00029 -0.00014
Au13 -0.00428 -0.01705 0.00534
Au14 0.00025 0.00010 -0.00001
Au15 -0.00007 -0.00025 -0.00026
Au16 -0.01073 -0.00289 -0.00461
Au17 -0.00030 -0.00060 0.00191
Au18 -0.00008 -0.00011 0.00001
Au19 0.00036 -0.00691 -0.00704
Au20 0.00359 -0.00034 -0.00186
Au21 -0.00002 -0.00015 0.00031
Au22 0.00000 -0.00038 0.00013
Au23 0.00039 -0.00054 0.00015
Au24 -0.00079 0.00086 0.00406
Au25 -0.00011 -0.00006 0.00011
Au26 -0.00015 -0.00027 -0.00018
Au27 -0.00026 -0.00081 -0.00012
Au28 -0.00021 -0.00027 0.00023
Au29 0.00005 -0.00018 -0.00018
Au30 -0.00017 -0.00070 0.00027
Au31 -0.00014 0.00026 0.00012
Au32 0.00009 0.00040 0.00001
Au33 0.00043 0.00022 0.00016
Au34 -0.00020 -0.00025 0.00025
Au35 0.00006 0.00000 -0.00046
Au36 0.00001 0.00004 0.00016
Tl1 0.00650 -0.00266 0.00570
Tl2 0.00038 -0.00058 -0.00035

Na3 moved by 0.00407 0.00068 0.01442; energy -606824.572622
Na1 0.00004 0.00013 -0.00007
Na2 -0.00113 0.00889 0.00732
Na3 -0.02131 -0.00013 -0.05266
Na4 -0.00001 0.00010 -0.00023
Ag1 -0.00045 0.00032 -0.00043
Ag2 0.00006 0.00004 0.00001
Ag3 -0.00002 0.00023 0.00031
Hg1 0.00867 -0.00814 0.00691
Hg2 -0.00051 0.00023 -0.00016
Hg3 0.00004 0.00017 0.00054
Zn1 0.00050 -0.00019 -0.00019
Zn2 0.00008 0.00026 -0.00016
Zn3 -0.00063 -0.00025 -0.00048
Zn4 0.00024 0.00024 0.00046
Zn5 0.00004 -0.00034 0.00023
Zn6 -0.00023 0.00014 0.00026
Zn7 -0.00009 -0.00004 -0.00020
Zn8 -0.00049 -0.00002 0.00050
Zn9 0.00010 -0.00052 0.00027
Zn10 0.00025 0.00024 0.00022
Zn11 -0.00018 -0.00003 -0.00014
Zn12 0.00009 0.00000 -0.00022
Au1 0.00034 0.00008 0.00030
Au2 0.00008 0.00016 0.00025
Au3 -0.00009 -0.00023 0.00053
Au4 -0.00013 -0.00010 -0.00010
Au5 0.00009 -0.00013 0.00024
Au6 0.00435 0.00225 0.00137
Au7 0.00010 -0.00009 0.00021
Au8 -0.00007 -0.00011 0.00052
Au9 -0.00029 0.00062 0.00000
Au10 -0.00076 -0.00206 0.00009
Au11 0.00045 0.00021 0.00029
Au12 0.00000 0.00031 -0.00012
Au13 -0.00109 -0.00291 -0.00042
Au14 0.00003 0.00016 0.00036
Au15 0.00042 0.00017 0.00019
Au16 0.01098 0.00548 0.00231
Au17 -0.00104 -0.00061 0.00322
Au18 0.00016 -0.00007 -0.00005
Au19 -0.00039 0.00699 0.00564
Au20 -0.00257 0.00098 -0.00051
Au21 -0.00004 -0.00031 0.00036
Au22 0.00051 -0.00035 0.00010
Au23 0.00024 -0.00020 0.00002
Au24 -0.00526 -0.00274 0.01578
Au25 -0.00012 -0.00008 0.00011
Au26 0.00023 0.00012 -0.00020
Au27 -0.00025 -0.00010 -0.00012
Au28 -0.00018 -0.00021 0.00003
Au29 0.00015 0.00018 0.00009
Au30 -0.00005 -0.00055 0.00013
Au31 -0.00008 0.00012 0.00015
Au32 -0.00004 0.00031 0.00010
Au33 0.00034 0.00024 0.00022
Au34 -0.00016 -0.00032 0.00031
Au35 0.00009 0.00023 -0.00018
Au36 -0.00019 0.00008 0.00025
Tl1 0.00939 -0.00895 0.00700
Tl2 -0.00026 0.00011 -0.00055

Na3 moved by -0.00407 -0.00068 -0.01442; energy -606824.572612
Na1 -0.00032 0.00042 -0.00032
Na2 0.00104 -0.00969 -0.00761
Na3 0.02131 0.00051 0.05326
Na4 -0.00002 0.00010 -0.00016
Ag1 -0.00020 -0.00014 -0.00036
Ag2 0.00041 -0.00038 0.00018
Ag3 0.00006 0.00007 0.00032
Hg1 -0.00777 0.00794 -0.00692
Hg2 -0.00023 -0.00016 -0.00041
Hg3 0.00021 -0.00032 -0.00013
Zn1 -0.00060 0.00037 0.00040
Zn2 -0.00001 -0.00012 0.00006
Zn3 0.00021 0.00012 -0.00002
Zn4 -0.00025 -0.00015 -0.00043
Zn5 0.00015 0.00012 -0.00001
Zn6 0.00029 -0.00001 -0.00013
Zn7 0.00023 0.00017 0.00039
Zn8 -0.00023 0.00018 -0.00065
Zn9 0.00024 0.00039 -0.00013
Zn10 -0.00010 -0.00029 -0.00028
Zn11 -0.00018 0.00000 -0.00016
Zn12 0.00001 -0.00029 -0.00009
Au1 -0.00049 0.00030 0.00015
Au2 0.00012 0.00001 -0.00004
Au3 0.00005 0.00013 -0.00075
Au4 -0.00037 -0.00005 -0.00012
Au5 -0.00006 0.00028 -0.00013
Au6 -0.00452 -0.00271 -0.00087
Au7 0.00013 -0.00035 0.00007
Au8 -0.00021 0.00033 -0.00050
Au9 0.00076 -0.00034 -0.00012
Au10 0.00130 0.00215 -0.00013
Au11 -0.00003 -0.00008 -0.00050
Au12 -0.00004 0.00039 -0.00030
Au13 0.00128 0.00286 0.00119
Au14 0.00048 -0.00004 -0.00026
Au15 -0.00007 -0.00024 -0.00027
Au16 -0.01114 -0.00516 -0.00260
Au17 0.00172 0.00049 -0.00362
Au18 -0.00029 -0.00019 -0.00009
Au19 0.00062 -0.00720 -0.00571
Au20 0.00224 -0.00125 0.00033
Au21 -0.00006 0.00011 0.00008
Au22 -0.00008 -0.00011 0.00000
Au23 0.00036 -0.00016 0.00038
Au24 0.00445 0.00229 -0.01507
Au25 -0.00009 0.00004 0.00003
Au26 0.00004 -0.00020 -0.00019
Au27 -0.00008 -0.00009 -0.00034
Au28 -0.00045 0.00005 -0.00002
Au29 0.00000 -0.00008 -0.00023
Au30 -0.00026 -0.00016 -0.00005
Au31 -0.00013 0.00018 0.00012
Au32 -0.00003 0.00041 0.00003
Au33 0.00029 0.00034 0.00002
Au34 -0.00026 -0.00016 0.00022
Au35 0.00012 -0.00016 -0.00041
Au36 -0.00019 0.00011 -0.00004
Tl1 -0.00910 0.00920 -0.00715
Tl2 -0.00026 0.00027 0.00009

Na4 moved by 0.01500 -0.00004 0.00010; energy -606824.572619
Na1 -0.00292 -0.00005 -0.00081
Na2 0.00002 -0.00041 -0.00005
Na3 -0.00001 0.00024 0.00061
Na4 -0.05639 0.00155 -0.00872
Ag1 -0.00032 0.00008 -0.00043
Ag2 0.00018 -0.00020 0.00004
Ag3 -0.00009 0.00021 0.00037
Hg1 0.00027 -0.00027 -0.00020
Hg2 0.00605 -0.00802 0.00885
Hg3 0.00020 -0.00019 0.00023
Zn1 -0.00005 0.00050 0.00013
Zn2 0.00071 0.00055 -0.00062
Zn3 -0.00002 0.00026 -0.00028
Zn4 -0.00003 0.00009 -0.00011
Zn5 0.00017 -0.00010 -0.00015
Zn6 0.00003 0.00001 0.00004
Zn7 0.00020 0.00028 0.00027
Zn8 -0.00041 0.00015 -0.00015
Zn9 0.00145 0.00001 0.00026
Zn10 0.00057 0.00042 -0.00045
Zn11 -0.00001 0.00006 -0.00043
Zn12 0.00140 -0.00031 -0.00021
Au1 -0.00012 0.00049 0.00014
Au2 0.00013 0.00006 0.00020
Au3 0.00000 -0.00006 -0.00010
Au4 -0.00015 -0.00007 -0.00012
Au5 -0.00009 0.00351 -0.00099
Au6 0.00011 -0.00012 0.00027
Au7 0.00014 -0.00023 0.00020
Au8 -0.00009 0.00006 -0.00006
Au9 0.00030 0.00020 -0.00004
Au10 0.00060 -0.00013 0.00016
Au11 0.00022 0.00000 -0.00007
Au12 -0.00008 0.00038 -0.00029
Au13 0.00127 -0.00008 0.00045
Au14 0.00026 -0.00002 0.00014
Au15 -0.00061 0.00567 -0.00149
Au16 -0.00004 0.00038 -0.00011
Au17 0.00041 -0.00011 -0.00003
Au18 -0.00001 -0.00025 -0.00002
Au19 0.00042 -0.00047 0.00000
Au20 -0.00017 -0.00025 -0.00005
Au21 -0.00003 -0.00010 0.00027
Au22 0.00026 -0.00027 0.00011
Au23 0.01317 -0.00742 -0.00618
Au24 -0.00031 -0.00016 0.00003
Au25 -0.00003 -0.00003 -0.00016
Au26 0.01509 0.00731 0.00647
Au27 0.00012 -0.00031 -0.00004
Au28 -0.00014 -0.00010 -0.00024
Au29 0.00041 -0.00007 0.00013
Au30 0.00444 -0.00187 -0.00221
Au31 -0.00101 0.00085 -0.00432
Au32 0.00001 0.00050 0.00021
Au33 0.00982 0.00468 0.00405
Au34 -0.00031 0.00029 -0.00200
Au35 0.00019 0.00000 -0.00035
Au36 -0.00105 0.00043 0.00025
Tl1 0.00038 -0.00016 -0.00024
Tl2 0.00543 -0.00739 0.00788

Na4 moved by -0.01500 0.00004 -0.00010; energy -606824.572621
Na1 0.00264 0.00053 0.00035
Na2 -0.00016 -0.00022 -0.00018
Na3 0.00000 0.00020 0.00059
Na4 0.05622 -0.00096 0.00857
Ag1 -0.00034 0.00010 -0.00037
Ag2 0.00030 -0.00015 0.00015
Ag3 0.00013 0.00009 0.00026
Hg1 0.00036 0.00036 0.00003
Hg2 -0.00670 0.00788 -0.00918
Hg3 0.00005 0.00002 0.00017
Zn1 -0.00004 -0.00032 0.00008
Zn2 -0.00061 -0.00039 0.00051
Zn3 -0.00040 -0.00039 -0.00021
Zn4 0.00002 0.00000 0.00013
Zn5 0.00002 -0.00013 0.00036
Zn6 0.00002 0.00011 0.00010
Zn7 -0.00005 -0.00016 -0.00009
Zn8 -0.00031 0.00000 0.00001
Zn9 -0.00110 -0.00010 -0.00010
Zn10 -0.00042 -0.00048 0.00040
Zn11 -0.00036 -0.00009 0.00013
Zn12 -0.00130 0.00001 -0.00009
Au1 -0.00004 -0.00012 0.00031
Au2 0.00006 0.00010 0.00001
Au3 -0.00004 -0.00004 -0.00014
Au4 -0.00035 -0.00009 -0.00010
Au5 0.00009 -0.00335 0.00109
Au6 -0.00014 -0.00028 0.00022
Au7 0.00009 -0.00020 0.00007
Au8 -0.00018 0.00017 0.00008
Au9 0.00018 0.00008 -0.00010
Au10 -0.00006 0.00020 -0.00017
Au11 0.00019 0.00013 -0.00012
Au12 0.00005 0.00032 -0.00014
Au13 -0.00107 0.00009 0.00026
Au14 0.00026 0.00013 -0.00004
Au15 0.00103 -0.00571 0.00140
Au16 -0.00040 -0.00020 -0.00016
Au17 0.00018 -0.00007 -0.00017
Au18 -0.00012 -0.00001 -0.00013
Au19 -0.00015 -0.00002 -0.00022
Au20 -0.00021 0.00001 -0.00008
Au21 -0.00008 -0.00011 0.00017
Au22 0.00016 -0.00019 -0.00001
Au23 -0.01203 0.00672 0.00628
Au24 -0.00023 -0.00016 0.00002
Au25 -0.00018 -0.00002 0.00029
Au26 -0.01550 -0.00777 -0.00720
Au27 -0.00045 0.00012 -0.00042
Au28 -0.00049 -0.00006 0.00024
Au29 -0.00027 0.00016 -0.00026
Au30 -0.00506 0.00126 0.00244
Au31 0.00075 -0.00055 0.00463
Au32 -0.00008 0.00022 -0.00008
Au33 -0.00870 -0.00386 -0.00361
Au34 -0.00008 -0.00077 0.00255
Au35 0.00003 0.00007 -0.00024
Au36 0.00068 -0.00018 0.00001
Tl1 0.00016 0.00012 0.00022
Tl2 -0.00600 0.00795 -0.00854

Na4 moved by 0.00263 0.01477 -0.00005; energy -606824.572609
Na1 -0.00094 0.00660 0.00926
Na2 -0.00012 -0.00026 -0.00018
Na3 0.00000 0.00026 0.00060
Na4 -0.00868 -0.05638 0.00243
Ag1 -0.00031 0.00009 -0.00033
Ag2 0.00019 -0.00021 0.00020
Ag3 -0.00005 0.00008 0.00020
Hg1 0.00017 0.00035 0.00017
Hg2 -0.00702 0.00295 -0.00647
Hg3 0.00007 -0.00002 0.00013
Zn1 0.00010 0.00146 0.00017
Zn2 0.00061 -0.00005 -0.00044
Zn3 0.00018 0.00030 -0.00017
Zn4 0.00003 0.00018 -0.00040
Zn5 0.00014 -0.00014 -0.00008
Zn6 0.00002 0.00006 0.00007
Zn7 0.00031 0.00041 0.00033
Zn8 -0.00023 0.00028 -0.00070
Zn9 0.00059 0.00020 0.00028
Zn10 0.00065 -0.00001 -0.00036
Zn11 -0.00019 -0.00005 -0.00007
Zn12 0.00032 -0.00048 -0.00042
Au1 -0.00003 0.00097 0.00007
Au2 0.00009 0.00003 0.00004
Au3 -0.00001 -0.00003 -0.00015
Au4 -0.00020 0.00002 0.00007
Au5 0.00288 0.00954 -0.00261
Au6 -0.00016 -0.00014 0.00020
Au7 0.00010 -0.00015 0.00003
Au8 -0.00009 0.00015 0.00019
Au9 0.00019 0.00034 -0.00024
Au10 0.00025 0.00006 -0.00001
Au11 0.00007 0.00004 -0.00008
Au12 0.00000 0.00044 -0.00019
Au13 0.00035 0.00024 0.00059
Au14 0.00023 0.00035 -0.00025
Au15 0.00516 0.01874 -0.00548
Au16 0.00004 0.00038 -0.00008
Au17 0.00031 -0.00005 -0.00009
Au18 -0.00010 -0.00006 -0.00027
Au19 -0.00014 -0.00019 -0.00012
Au20 -0.00029 0.00027 -0.00005
Au21 0.00000 -0.00011 0.00013
Au22 0.00017 -0.00001 0.00015
Au23 -0.00390 0.00002 0.00217
Au24 -0.00018 -0.00026 0.00001
Au25 -0.00007 0.00005 -0.00008
Au26 0.01005 0.00271 0.00407
Au27 -0.00003 -0.00002 -0.00021
Au28 -0.00032 -0.00018 0.00006
Au29 0.00021 0.00014 -0.00017
Au30 0.00002 -0.00069 0.00040
Au31 0.00038 -0.00073 -0.00380
Au32 0.00002 0.00029 0.00012
Au33 0.00550 0.00180 0.00257
Au34 0.00053 0.00026 -0.00223
Au35 0.00000 0.00010 -0.00032
Au36 -0.00019 0.00681 0.00737
Tl1 0.00014 0.00017 0.00024
Tl2 -0.00681 0.00307 -0.00629

Na4 moved by -0.00263 -0.01477 0.00005; energy -606824.572614
Na1 0.00063 -0.00603 -0.00948
Na2 -0.00003 -0.00036 -0.00006
Na3 -0.00001 0.00018 0.00061
Na4 0.00886 0.05722 -0.00278
Ag1 -0.00034 0.00009 -0.00047
Ag2 0.00029 -0.00014 -0.00001
Ag3 0.00009 0.00022 0.00043
Hg1 0.00046 -0.00026 -0.00034
Hg2 0.00638 -0.00285 0.00598
Hg3 0.00018 -0.00014 0.00026
Zn1 -0.00020 -0.00127 0.00003
Zn2 -0.00052 0.00018 0.00034
Zn3 -0.00059 -0.00043 -0.00032
Zn4 -0.00004 -0.00010 0.00041
Zn5 0.00005 -0.00009 0.00029
Zn6 0.00003 0.00007 0.00006
Zn7 -0.00017 -0.00028 -0.00014
Zn8 -0.00049 -0.00012 0.00058
Zn9 -0.00024 -0.00031 -0.00014
Zn10 -0.00051 -0.00003 0.00031
Zn11 -0.00017 0.00002 -0.00023
Zn12 -0.00022 0.00018 0.00011
Au1 -0.00013 -0.00063 0.00038
Au2 0.00010 0.00013 0.00017
Au3 -0.00003 -0.00007 -0.00009
Au4 -0.00030 -0.00018 -0.00030
Au5 -0.00267 -0.00885 0.00251
Au6 0.00014 -0.00026 0.00029
Au7 0.00014 -0.00028 0.00024
Au8 -0.00018 0.00008 -0.00016
Au9 0.00030 -0.00006 0.00010
Au10 0.00029 0.00000 -0.00001
Au11 0.00035 0.00009 -0.00012
Au12 -0.00004 0.00026 -0.00023
Au13 -0.00015 -0.00022 0.00013
Au14 0.00029 -0.00024 0.00035
Au15 -0.00509 -0.01978 0.00572
Au16 -0.00048 -0.00020 -0.00020
Au17 0.00028 -0.00014 -0.00011
Au18 -0.00002 -0.00020 0.00012
Au19 0.00041 -0.00029 -0.00010
Au20 -0.00009 -0.00050 -0.00008
Au21 -0.00010 -0.00010 0.00031
Au22 0.00026 -0.00047 -0.00006
Au23 0.00449 -0.00032 -0.00176
Au24 -0.00035 -0.00006 0.00004
Au25 -0.00014 -0.00010 0.00022
Au26 -0.01001 -0.00279 -0.00457
Au27 -0.00031 -0.00016 -0.00025
Au28 -0.00031 0.00002 -0.00006
Au29 -0.00006 -0.00005 0.00002
Au30 -0.00031 -0.00003 -0.00033
Au31 -0.00061 0.00099 0.00413
Au32 -0.00008 0.00044 0.00001
Au33 -0.00471 -0.00122 -0.00227
Au34 -0.00094 -0.00073 0.00278
Au35 0.00021 -0.00003 -0.00027
Au36 -0.00018 -0.00684 -0.00747
Tl1 0.00041 -0.00021 -0.00026
Tl2 0.00619 -0.00274 0.00576

Na4 moved by 0.00407 0.00068 0.01442; energy -606824.572602
Na1 -0.00148 0.00981 0.00690
Na2 0.00003 -0.00040 -0.00004
Na3 -0.00003 0.00025 0.00057
Na4 -0.02322 0.00160 -0.05442
Ag1 -0.00035 0.00018 -0.00041
Ag2 0.00015 0.00000 0.00036
Ag3 -0.00010 0.00030 0.00024
Hg1 0.00038 -0.00012 -0.00030
Hg2 0.00977 -0.00965 0.00793
Hg3 0.00019 -0.00006 0.00026
Zn1 0.00001 0.00024 0.00006
Zn2 -0.00039 -0.00009 -0.00027
Zn3 -0.00017 0.00012 -0.00036
Zn4 0.00000 -0.00038 0.00020
Zn5 -0.00003 -0.00020 0.00070
Zn6 0.00003 0.00004 0.00007
Zn7 0.00027 0.00035 0.00038
Zn8 -0.00045 -0.00023 0.00004
Zn9 0.00045 0.00014 0.00052
Zn10 -0.00006 -0.00010 -0.00035
Zn11 -0.00042 0.00010 0.00005
Zn12 0.00057 -0.00043 -0.00046
Au1 -0.00014 0.00014 0.00037
Au2 0.00027 0.00006 0.00010
Au3 -0.00003 -0.00009 -0.00008
Au4 -0.00028 0.00002 -0.00005
Au5 -0.00098 -0.00200 0.00022
Au6 0.00004 -0.00021 0.00031
Au7 0.00013 -0.00027 0.00026
Au8 -0.00014 0.00029 0.00012
Au9 0.00041 0.00010 -0.00007
Au10 0.00029 -0.00013 0.00020
Au11 0.00019 0.00000 -0.00006
Au12 -0.00007 0.00049 -0.00016
Au13 0.00037 0.00021 0.00058
Au14 0.00035 -0.00018 0.00013
Au15 -0.00113 -0.00308 -0.00098
Au16 -0.00010 0.00022 -0.00014
Au17 0.00033 -0.00020 -0.00001
Au18 -0.00011 -0.00037 0.00023
Au19 0.00019 -0.00033 -0.00006
Au20 -0.00026 -0.00011 -0.00020
Au21 0.00014 -0.00008 0.00026
Au22 0.00030 -0.00011 0.00020
Au23 -0.00239 0.00103 -0.00028
Au24 -0.00026 -0.00020 0.00003
Au25 -0.00019 -0.00021 0.00071
Au26 0.01058 0.00500 0.00228
Au27 0.00010 -0.00026 -0.00012
Au28 -0.00056 -0.00002 0.00029
Au29 0.00055 0.00001 -0.00002
Au30 -0.00043 0.00003 0.00006
Au31 -0.00434 -0.00233 0.01450
Au32 0.00023 0.00049 0.00044
Au33 0.00559 0.00309 0.00140
Au34 -0.00218 -0.00110 0.00498
Au35 0.00028 -0.00016 -0.00001
Au36 -0.00049 0.00731 0.00622
Tl1 0.00005 0.00021 0.00014
Tl2 0.00851 -0.00874 0.00651

Na4 moved by -0.00407 -0.00068 -0.01442; energy -606824.572604
Na1 0.00115 -0.00909 -0.00723
Na2 -0.00018 -0.00022 -0.00020
Na3 0.00002 0.00019 0.00063
Na4 0.02315 -0.00127 0.05450
Ag1 -0.00031 0.00000 -0.00039
Ag2 0.00033 -0.00035 -0.00017
Ag3 0.00014 0.00000 0.00039
Hg1 0.00025 0.00020 0.00011
Hg2 -0.01019 0.00939 -0.00831
Hg3 0.00007 -0.00010 0.00014
Zn1 -0.00011 -0.00007 0.00015
Zn2 0.00047 0.00023 0.00017
Zn3 -0.00025 -0.00025 -0.00013
Zn4 -0.00001 0.00048 -0.00017
Zn5 0.00022 -0.00003 -0.00048
Zn6 0.00003 0.00008 0.00006
Zn7 -0.00013 -0.00022 -0.00018
Zn8 -0.00027 0.00038 -0.00018
Zn9 -0.00010 -0.00025 -0.00038
Zn10 0.00022 0.00006 0.00030
Zn11 0.00005 -0.00013 -0.00035
Zn12 -0.00048 0.00013 0.00015
Au1 -0.00002 0.00023 0.00007
Au2 -0.00008 0.00011 0.00010
Au3 -0.00001 -0.00002 -0.00016
Au4 -0.00021 -0.00018 -0.00018
Au5 0.00101 0.00213 -0.00009
Au6 -0.00007 -0.00019 0.00018
Au7 0.00010 -0.00017 0.00001
Au8 -0.00013 -0.00006 -0.00010
Au9 0.00007 0.00017 -0.00007
Au10 0.00026 0.00019 -0.00022
Au11 0.00023 0.00013 -0.00014
Au12 0.00003 0.00021 -0.00026
Au13 -0.00018 -0.00018 0.00014
Au14 0.00017 0.00028 -0.00003
Au15 0.00149 0.00309 0.00085
Au16 -0.00034 -0.00004 -0.00013
Au17 0.00026 0.00002 -0.00020
Au18 -0.00001 0.00011 -0.00037
Au19 0.00008 -0.00016 -0.00017
Au20 -0.00012 -0.00012 0.00006
Au21 -0.00025 -0.00014 0.00019
Au22 0.00013 -0.00036 -0.00011
Au23 0.00294 -0.00136 0.00074
Au24 -0.00027 -0.00012 0.00002
Au25 -0.00002 0.00017 -0.00060
Au26 -0.01059 -0.00522 -0.00266
Au27 -0.00043 0.00007 -0.00034
Au28 -0.00006 -0.00015 -0.00029
Au29 -0.00040 0.00008 -0.00012
Au30 0.00013 -0.00074 0.00001
Au31 0.00438 0.00277 -0.01487
Au32 -0.00030 0.00023 -0.00030
Au33 -0.00480 -0.00243 -0.00117
Au34 0.00165 0.00054 -0.00420
Au35 -0.00006 0.00023 -0.00058
Au36 0.00014 -0.00741 -0.00618
Tl1 0.00050 -0.00024 -0.00016
Tl2 -0.00927 0.00939 -0.00708

Ag1 moved by 0.01500 -0.00004 0.00010; energy -606824.572613
Na1 -0.00007 0.00022 -0.00030
Na2 0.00561 -0.00687 0.00736
Na3 -0.00009 0.00017 0.00050
Na4 -0.00001 0.00011 -0.00022
Ag1 -0.06181 0.00203 -0.00143
Ag2 0.00028 -0.00094 -0.00002
Ag3 0.00000 0.00020 0.00037
Hg1 0.00016 -0.00003 -0.00018
Hg2 -0.00083 0.00029 -0.00056
Hg3 0.00571 -0.00981 0.00861
Zn1 0.00023 0.00004 -0.00010
Zn2 0.00017 0.00022 -0.00023
Zn3 -0.00002 -0.00007 -0.00022
Zn4 0.00144 0.00101 -0.00097
Zn5 0.00043 0.00013 0.00014
Zn6 0.00178 -0.00001 0.00009
Zn7 -0.00032 0.00029 -0.00011
Zn8 0.00127 0.00137 -0.00140
Zn9 0.00050 0.00018 0.00034
Zn10 0.00016 0.00008 -0.00013
Zn11 -0.00011 -0.00007 -0.00017
Zn12 0.00011 -0.00016 -0.00008
Au1 0.00027 0.00008 0.00029
Au2 -0.00002 0.00962 -0.00306
Au3 0.02347 0.01120 0.00967
Au4 -0.00245 -0.00013 -0.00023
Au5 -0.00003 -0.00005 0.00020
Au6 0.00010 0.00051 -0.00251
Au7 0.02331 -0.01313 -0.00981
Au8 -0.00306 0.00054 0.00122
Au9 0.00029 -0.00019 0.00015
Au10 0.00030 0.00012 -0.00005
Au11 -0.00164 0.00235 -0.00797
Au12 -0.00016 -0.00066 -0.00004
Au13 0.00008 0.00038 0.00071
Au14 0.00023 -0.00021 0.00029
Au15 0.00023 -0.00015 0.00002
Au16 -0.00008 0.00014 -0.00020
Au17 0.00703 0.00332 0.00354
Au18 -0.00055 -0.00057 0.00053
Au19 0.00034 -0.00015 -0.00036
Au20 -0.00012 -0.00013 -0.00003
Au21 -0.00099 0.00309 -0.00097
Au22 0.00368 -0.00196 -0.00252
Au23 0.00030 -0.00029 0.00026
Au24 -0.00029 -0.00007 0.00119
Au25 0.00024 0.00018 0.00003
Au26 0.00027 0.00002 -0.00010
Au27 -0.00008 -0.00006 -0.00034
Au28 -0.00019 -0.00058 -0.00005
Au29 0.00022 0.00014 -0.00030
Au30 -0.00012 -0.00034 0.00011
Au31 -0.00009 0.00022 0.00033
Au32 0.00012 0.00065 0.00004
Au33 0.00059 0.00034 0.00009
Au34 -0.00027 -0.00015 0.00036
Au35 0.00033 -0.00028 0.00009
Au36 -0.00043 -0.00009 -0.00002
Tl1 -0.00506 -0.00219 -0.00164
Tl2 -0.00039 0.00008 -0.00023

Ag1 moved by -0.01500 0.00004 -0.00010; energy -606824.572551
Na1 -0.00022 0.00033 -0.00009
Na2 -0.00567 0.00608 -0.00740
Na3 0.00008 0.00027 0.00070
Na4 -0.00003 0.00008 -0.00017
Ag1 0.06096 -0.00083 0.00181
Ag2 0.00020 0.00060 0.00021
Ag3 0.00004 0.00010 0.00026
Hg1 0.00047 0.00012 0.00000
Hg2 0.00010 -0.00022 0.00000
Hg3 -0.00562 0.01001 -0.00854
Zn1 -0.00033 0.00014 0.00032
Zn2 -0.00009 -0.00007 0.00013
Zn3 -0.00040 -0.00006 -0.00026
Zn4 -0.00146 -0.00094 0.00101
Zn5 -0.00023 -0.00035 0.00008
Zn6 -0.00173 0.00014 0.00004
Zn7 0.00047 -0.00016 0.00030
Zn8 -0.00197 -0.00119 0.00124
Zn9 -0.00015 -0.00030 -0.00021
Zn10 -0.00001 -0.00012 0.00008
Zn11 -0.00026 0.00005 -0.00013
Zn12 -0.00002 -0.00014 -0.00023
Au1 -0.00043 0.00029 0.00015
Au2 0.00029 -0.00953 0.00328
Au3 -0.02506 -0.01211 -0.01059
Au4 0.00197 -0.00003 0.00001
Au5 0.00005 0.00020 -0.00009
Au6 -0.00013 -0.00094 0.00307
Au7 -0.02169 0.01189 0.00932
Au8 0.00280 -0.00023 -0.00114
Au9 0.00020 0.00046 -0.00029
Au10 0.00024 -0.00006 0.00003
Au11 0.00199 -0.00223 0.00774
Au12 0.00011 0.00136 -0.00038
Au13 0.00013 -0.00034 0.00002
Au14 0.00028 0.00033 -0.00018
Au15 0.00011 0.00008 -0.00011
Au16 -0.00036 0.00004 -0.00009
Au17 -0.00589 -0.00320 -0.00351
Au18 0.00042 0.00031 -0.00067
Au19 -0.00008 -0.00034 0.00014
Au20 -0.00026 -0.00011 -0.00011
Au21 0.00088 -0.00323 0.00138
Au22 -0.00347 0.00161 0.00277
Au23 0.00030 -0.00007 0.00014
Au24 -0.00024 -0.00025 -0.00115
Au25 -0.00045 -0.00022 0.00011
Au26 -0.00001 -0.00010 -0.00029
Au27 -0.00025 -0.00012 -0.00012
Au28 -0.00044 0.00040 0.00005
Au29 -0.00007 -0.00006 0.00016
Au30 -0.00020 -0.00038 -0.00003
Au31 -0.00012 0.00007 -0.00005
Au32 -0.00018 0.00008 0.00008
Au33 0.00004 0.00024 0.00015
Au34 -0.00014 -0.00032 0.00017
Au35 -0.00010 0.00035 -0.00068
Au36 0.00005 0.00030 0.00023
Tl1 0.00565 0.00203 0.00152
Tl2 -0.00013 0.00029 -0.00023

Ag1 moved by 0.00263 0.01477 -0.00005; energy -606824.572519
Na1 -0.00026 0.00039 -0.00002
Na2 -0.00542 0.00219 -0.00524
Na3 0.00011 0.00012 0.00079
Na4 -0.00002 0.00011 -0.00011
Ag1 -0.00941 -0.06937 -0.00920
Ag2 -0.00033 0.00095 0.00022
Ag3 0.00010 0.00008 0.00024
Hg1 0.00022 0.00008 0.00015
Hg2 -0.00031 -0.00024 0.00011
Hg3 -0.00832 0.00361 -0.00581
Zn1 -0.00004 0.00011 0.00006
Zn2 0.00028 0.00073 -0.00061
Zn3 -0.00021 0.00015 -0.00019
Zn4 0.00153 0.00025 -0.00079
Zn5 0.00027 0.00026 0.00020
Zn6 0.00035 0.00007 -0.00003
Zn7 -0.00005 -0.00012 -0.00008
Zn8 0.00108 0.00022 -0.00094
Zn9 0.00063 0.00043 0.00033
Zn10 0.00018 0.00027 -0.00050
Zn11 0.00003 0.00045 -0.00004
Zn12 0.00000 -0.00010 -0.00018
Au1 0.00003 0.00023 0.00010
Au2 0.00474 0.02471 -0.00937
Au3 0.01542 0.00158 0.00554
Au4 -0.00037 -0.00046 -0.00049
Au5 -0.00036 0.00009 0.00026
Au6 0.00032 -0.00184 -0.00172
Au7 -0.00625 -0.00037 0.00131
Au8 -0.00024 0.01281 0.01416
Au9 0.00038 0.00001 -0.00008
Au10 0.00034 0.00002 0.00009
Au11 0.00200 -0.00283 -0.00847
Au12 -0.00100 0.00188 -0.00024
Au13 -0.00021 0.00003 0.00012
Au14 0.00061 -0.00010 0.00003
Au15 0.00008 0.00011 0.00000
Au16 -0.00038 0.00023 0.00028
Au17 0.00651 0.00065 0.00184
Au18 -0.00036 -0.00028 0.00002
Au19 0.00017 -0.00007 0.00019
Au20 0.00007 -0.00029 -0.00092
Au21 0.00319 0.00900 -0.00255
Au22 -0.00062 -0.00134 0.00016
Au23 0.00046 -0.00054 -0.00071
Au24 -0.00011 -0.00031 0.00055
Au25 -0.00011 0.00008 0.00008
Au26 0.00034 -0.00020 -0.00045
Au27 -0.00027 0.00041 -0.00054
Au28 -0.00066 -0.00179 0.00023
Au29 -0.00003 0.00031 -0.00028
Au30 -0.00028 -0.00112 -0.00080
Au31 -0.00036 0.00014 0.00019
Au32 -0.00006 0.00062 -0.00011
Au33 0.00028 0.00020 -0.00024
Au34 -0.00058 -0.00055 0.00047
Au35 0.00001 0.00025 -0.00018
Au36 -0.00013 -0.00033 -0.00029
Tl1 -0.00271 0.01824 0.02358
Tl2 -0.00030 0.00019 -0.00010

Ag1 moved by -0.00263 -0.01477 0.00005; energy -606824.572508
Na1 -0.00002 0.00016 -0.00036
Na2 0.00535 -0.00279 0.00507
Na3 -0.00012 0.00033 0.00042
Na4 -0.00001 0.00009 -0.00028
Ag1 0.00955 0.07067 0.00782
Ag2 0.00080 -0.00129 -0.00002
Ag3 -0.00005 0.00022 0.00039
Hg1 0.00041 0.00001 -0.00033
Hg2 -0.00043 0.00031 -0.00067
Hg3 0.00835 -0.00374 0.00606
Zn1 -0.00006 0.00006 0.00015
Zn2 -0.00021 -0.00059 0.00052
Zn3 -0.00021 -0.00029 -0.00028
Zn4 -0.00155 -0.00015 0.00082
Zn5 -0.00008 -0.00048 0.00001
Zn6 -0.00030 0.00006 0.00016
Zn7 0.00019 0.00025 0.00028
Zn8 -0.00179 -0.00008 0.00080
Zn9 -0.00028 -0.00053 -0.00019
Zn10 -0.00002 -0.00032 0.00044
Zn11 -0.00040 -0.00048 -0.00027
Zn12 0.00009 -0.00020 -0.00012
Au1 -0.00019 0.00014 0.00034
Au2 -0.00508 -0.02641 0.01029
Au3 -0.01596 -0.00170 -0.00596
Au4 -0.00013 0.00030 0.00025
Au5 0.00038 0.00006 -0.00015
Au6 -0.00037 0.00148 0.00227
Au7 0.00650 0.00002 -0.00104
Au8 -0.00001 -0.01322 -0.01491
Au9 0.00010 0.00026 -0.00006
Au10 0.00020 0.00004 -0.00011
Au11 -0.00158 0.00286 0.00825
Au12 0.00098 -0.00119 -0.00018
Au13 0.00041 0.00000 0.00061
Au14 -0.00008 0.00021 0.00007
Au15 0.00026 -0.00018 -0.00008
Au16 -0.00006 -0.00004 -0.00055
Au17 -0.00564 -0.00080 -0.00195
Au18 0.00024 0.00001 -0.00016
Au19 0.00010 -0.00041 -0.00041
Au20 -0.00045 0.00006 0.00078
Au21 -0.00307 -0.00857 0.00276
Au22 0.00104 0.00087 -0.00006
Au23 0.00014 0.00017 0.00110
Au24 -0.00043 -0.00001 -0.00049
Au25 -0.00010 -0.00013 0.00004
Au26 -0.00007 0.00012 0.00007
Au27 -0.00005 -0.00061 0.00009
Au28 0.00003 0.00164 -0.00021
Au29 0.00018 -0.00021 0.00013
Au30 -0.00003 0.00041 0.00088
Au31 0.00015 0.00016 0.00009
Au32 -0.00001 0.00011 0.00023
Au33 0.00035 0.00039 0.00047
Au34 0.00016 0.00007 0.00007
Au35 0.00021 -0.00019 -0.00041
Au36 -0.00024 0.00053 0.00050
Tl1 0.00311 -0.01766 -0.02259
Tl2 -0.00022 0.00018 -0.00035

Ag1 moved by 0.00407 0.00068 0.01442; energy -606824.572534
Na1 -0.00025 0.00045 -0.00010
Na2 0.00849 -0.00838 0.00691
Na3 0.00005 0.00002 0.00053
Na4 -0.00004 0.00018 -0.00020
Ag1 -0.01793 -0.01147 -0.06648
Ag2 0.00025 -0.00046 -0.00022
Ag3 0.00011 0.00001 0.00061
Hg1 0.00025 0.00020 0.00038
Hg2 -0.00075 0.00020 -0.00059
Hg3 0.00970 -0.01020 0.00613
Zn1 0.00009 0.00000 0.00031
Zn2 -0.00003 -0.00031 0.00021
Zn3 -0.00037 -0.00013 -0.00071
Zn4 -0.00059 -0.00015 -0.00028
Zn5 0.00005 -0.00015 0.00029
Zn6 0.00054 -0.00012 0.00013
Zn7 -0.00009 -0.00001 -0.00011
Zn8 -0.00120 -0.00036 -0.00033
Zn9 0.00058 0.00024 0.00047
Zn10 -0.00002 -0.00039 0.00043
Zn11 -0.00012 0.00051 0.00009
Zn12 0.00011 -0.00005 0.00001
Au1 -0.00037 0.00021 0.00063
Au2 -0.00108 -0.00438 -0.00243
Au3 0.01543 0.00649 0.00302
Au4 -0.00079 -0.00050 -0.00058
Au5 0.00054 0.00033 -0.00025
Au6 -0.00058 -0.00176 0.00366
Au7 -0.00709 0.00165 -0.00096
Au8 0.00022 0.01429 0.00984
Au9 0.00057 -0.00003 0.00013
Au10 0.00045 -0.00011 0.00027
Au11 -0.00655 -0.00546 0.02473
Au12 -0.00019 0.00040 -0.00055
Au13 -0.00007 -0.00009 0.00072
Au14 0.00040 -0.00008 0.00012
Au15 0.00031 -0.00005 0.00002
Au16 0.00001 0.00007 -0.00127
Au17 0.00400 0.00053 0.00066
Au18 -0.00066 -0.00028 0.00003
Au19 0.00068 -0.00040 0.00036
Au20 0.00002 -0.00008 -0.00059
Au21 -0.00172 -0.00234 -0.00167
Au22 -0.00091 -0.00029 -0.00164
Au23 0.00044 -0.00105 -0.00013
Au24 0.00080 0.00017 0.00180
Au25 0.00002 0.00016 0.00025
Au26 0.00029 -0.00037 -0.00020
Au27 -0.00002 -0.00018 -0.00012
Au28 -0.00027 -0.00029 -0.00020
Au29 0.00027 0.00030 -0.00023
Au30 -0.00043 -0.00113 -0.00041
Au31 -0.00001 0.00035 0.00023
Au32 0.00005 0.00046 0.00015
Au33 0.00035 -0.00003 -0.00003
Au34 -0.00020 -0.00007 0.00022
Au35 0.00007 0.00018 -0.00044
Au36 0.00013 -0.00038 -0.00046
Tl1 -0.00269 0.02381 0.01800
Tl2 -0.00027 0.00033 -0.00019

Ag1 moved by -0.00407 -0.00068 -0.01442; energy -606824.572512
Na1 -0.00003 0.00009 -0.00029
Na2 -0.00836 0.00749 -0.00698
Na3 -0.00006 0.00042 0.00067
Na4 0.00001 0.00002 -0.00019
Ag1 0.01759 0.01098 0.06666
Ag2 0.00024 0.00010 0.00041
Ag3 -0.00006 0.00029 0.00003
Hg1 0.00038 -0.00011 -0.00057
Hg2 0.00001 -0.00012 0.00003
Hg3 -0.00984 0.01046 -0.00592
Zn1 -0.00019 0.00018 -0.00010
Zn2 0.00011 0.00045 -0.00031
Zn3 -0.00006 -0.00001 0.00024
Zn4 0.00058 0.00024 0.00029
Zn5 0.00014 -0.00007 -0.00008
Zn6 -0.00049 0.00025 0.00000
Zn7 0.00023 0.00014 0.00030
Zn8 0.00048 0.00051 0.00020
Zn9 -0.00023 -0.00035 -0.00033
Zn10 0.00017 0.00035 -0.00049
Zn11 -0.00024 -0.00053 -0.00039
Zn12 -0.00001 -0.00025 -0.00032
Au1 0.00021 0.00016 -0.00019
Au2 0.00125 0.00457 0.00255
Au3 -0.01607 -0.00685 -0.00329
Au4 0.00030 0.00033 0.00034
Au5 -0.00050 -0.00017 0.00035
Au6 0.00044 0.00125 -0.00289
Au7 0.00726 -0.00205 0.00132
Au8 -0.00047 -0.01474 -0.01020
Au9 -0.00008 0.00031 -0.00027
Au10 0.00008 0.00017 -0.00027
Au11 0.00749 0.00597 -0.02648
Au12 0.00015 0.00031 0.00013
Au13 0.00028 0.00011 0.00001
Au14 0.00011 0.00019 -0.00001
Au15 0.00002 -0.00002 -0.00010
Au16 -0.00045 0.00011 0.00099
Au17 -0.00319 -0.00064 -0.00085
Au18 0.00052 0.00002 -0.00017
Au19 -0.00041 -0.00009 -0.00060
Au20 -0.00039 -0.00015 0.00047
Au21 0.00164 0.00214 0.00216
Au22 0.00132 -0.00017 0.00174
Au23 0.00017 0.00069 0.00052
Au24 -0.00136 -0.00051 -0.00178
Au25 -0.00023 -0.00020 -0.00012
Au26 -0.00003 0.00029 -0.00019
Au27 -0.00032 0.00000 -0.00034
Au28 -0.00036 0.00011 0.00020
Au29 -0.00011 -0.00021 0.00008
Au30 0.00012 0.00042 0.00049
Au31 -0.00019 -0.00004 0.00005
Au32 -0.00012 0.00026 -0.00002
Au33 0.00028 0.00062 0.00026
Au34 -0.00021 -0.00041 0.00031
Au35 0.00015 -0.00010 -0.00017
Au36 -0.00050 0.00058 0.00068
Tl1 0.00306 -0.02282 -0.01734
Tl2 -0.00025 0.00004 -0.00026

Ag2 moved by 0.01500 -0.00004 0.00010; energy -606824.572556
Na1 0.00002 0.00013 -0.00006
Na2 -0.00010 -0.00019 -0.00008
Na3 -0.00011 0.00031 0.00044
Na4 -0.00008 0.00006 -0.00027
Ag1 -0.00029 -0.00050 -0.00038
Ag2 -0.06254 -0.00121 -0.00086
Ag3 0.00476 -0.00689 0.00816
Hg1 0.00048 -0.00003 -0.00004
Hg2 -0.00023 0.00001 0.00082
Hg3 -0.00492 -0.00294 -0.00144
Zn1 -0.00003 0.00021 -0.00008
Zn2 0.00023 0.00044 0.00027
Zn3 -0.00016 -0.00012 -0.00027
Zn4 0.00004 0.00007 0.00006
Zn5 0.00191 -0.00034 0.00015
Zn6 0.00032 0.00047 0.00022
Zn7 0.00159 0.00126 -0.00118
Zn8 -0.00069 0.00025 -0.00022
Zn9 0.00022 0.00015 -0.00008
Zn10 0.00039 0.00000 -0.00035
Zn11 0.00123 0.00106 -0.00120
Zn12 0.00026 -0.00017 -0.00009
Au1 0.00013 0.00018 0.00035
Au2 0.00043 0.00020 0.00012
Au3 -0.00002 -0.00047 -0.00017
Au4 -0.00007 -0.00006 -0.00017
Au5 0.00006 0.00000 -0.00002
Au6 0.00010 -0.00008 -0.00006
Au7 0.00018 0.00001 0.00003
Au8 -0.00017 0.00010 0.00010
Au9 0.00007 0.00021 -0.00009
Au10 0.00042 0.00007 -0.00003
Au11 0.00014 -0.00033 -0.00038
Au12 0.00020 0.00006 -0.00012
Au13 -0.00025 -0.00032 0.00046
Au14 0.00026 0.00047 0.00035
Au15 0.00033 -0.00006 -0.00005
Au16 -0.00028 0.00011 -0.00020
Au17 -0.00005 -0.00033 0.00039
Au18 0.01121 0.00628 0.00483
Au19 0.00023 -0.00023 0.00001
Au20 -0.00004 0.00006 -0.00032
Au21 0.00350 -0.00194 -0.00208
Au22 -0.00062 0.00352 -0.00133
Au23 0.00034 -0.00017 0.00135
Au24 -0.00026 -0.00009 0.00007
Au25 -0.00119 0.00955 -0.00321
Au26 0.00041 -0.00017 -0.00033
Au27 -0.00219 -0.00018 -0.00025
Au28 0.02229 0.01082 0.00989
Au29 -0.00019 0.00108 -0.00339
Au30 -0.00030 -0.00048 0.00016
Au31 -0.00286 0.00060 0.00127
Au32 0.02263 -0.01233 -0.01136
Au33 0.00035 0.00026 0.00001
Au34 -0.00036 -0.00059 0.00047
Au35 0.00004 -0.00106 -0.00018
Au36 -0.00194 0.00192 -0.00642
Tl1 0.00539 -0.00855 0.00730
Tl2 -0.00030 -0.00007 -0.00053

Ag2 moved by -0.01500 0.00004 -0.00010; energy -606824.572582
Na1 -0.00030 0.00042 -0.00033
Na2 -0.00005 -0.00043 -0.00015
Na3 0.00010 0.00013 0.00076
Na4 0.00004 0.00013 -0.00012
Ag1 -0.00037 0.00067 -0.00042
Ag2 0.06375 -0.00021 0.00017
Ag3 -0.00489 0.00750 -0.00786
Hg1 0.00015 0.00012 -0.00014
Hg2 -0.00051 0.00006 -0.00139
Hg3 0.00510 0.00291 0.00195
Zn1 -0.00007 -0.00003 0.00029
Zn2 -0.00016 -0.00030 -0.00037
Zn3 -0.00026 -0.00002 -0.00022
Zn4 -0.00005 0.00001 -0.00004
Zn5 -0.00172 0.00011 0.00006
Zn6 -0.00027 -0.00035 -0.00010
Zn7 -0.00146 -0.00115 0.00140
Zn8 -0.00003 -0.00010 0.00009
Zn9 0.00012 -0.00026 0.00022
Zn10 -0.00024 -0.00005 0.00028
Zn11 -0.00158 -0.00108 0.00087
Zn12 -0.00017 -0.00013 -0.00023
Au1 -0.00029 0.00020 0.00010
Au2 -0.00024 -0.00004 0.00009
Au3 -0.00002 0.00039 -0.00008
Au4 -0.00043 -0.00010 -0.00005
Au5 -0.00003 0.00016 0.00014
Au6 -0.00013 -0.00031 0.00055
Au7 0.00005 -0.00045 0.00025
Au8 -0.00012 0.00014 -0.00008
Au9 0.00040 0.00006 -0.00004
Au10 0.00012 -0.00001 0.00001
Au11 0.00028 0.00046 0.00018
Au12 -0.00024 0.00063 -0.00031
Au13 0.00045 0.00034 0.00027
Au14 0.00026 -0.00037 -0.00026
Au15 0.00002 -0.00001 -0.00002
Au16 -0.00015 0.00007 -0.00006
Au17 0.00064 0.00014 -0.00060
Au18 -0.01216 -0.00700 -0.00530
Au19 0.00003 -0.00025 -0.00024
Au20 -0.00033 -0.00030 0.00017
Au21 -0.00339 0.00163 0.00239
Au22 0.00107 -0.00407 0.00146
Au23 0.00026 -0.00019 -0.00094
Au24 -0.00028 -0.00024 -0.00002
Au25 0.00089 -0.00954 0.00333
Au26 -0.00014 0.00009 -0.00005
Au27 0.00185 -0.00002 -0.00021
Au28 -0.02152 -0.01024 -0.00924
Au29 0.00033 -0.00096 0.00316
Au30 -0.00001 -0.00022 -0.00008
Au31 0.00264 -0.00035 -0.00103
Au32 -0.02408 0.01385 0.01226
Au33 0.00028 0.00033 0.00023
Au34 -0.00005 0.00011 0.00006
Au35 0.00018 0.00114 -0.00042
Au36 0.00163 -0.00172 0.00664
Tl1 -0.00474 0.00826 -0.00708
Tl2 -0.00022 0.00045 0.00008

Ag2 moved by 0.00263 0.01477 -0.00005; energy -606824.572458
Na1 -0.00026 0.00038 -0.00031
Na2 -0.00001 -0.00040 -0.00014
Na3 0.00006 0.00017 0.00077
Na4 -0.00005 0.00006 -0.00002
Ag1 -0.00107 0.00124 -0.00053
Ag2 -0.01177 -0.07503 -0.00871
Ag3 -0.00678 0.00304 -0.00525
Hg1 0.00021 -0.00004 0.00003
Hg2 -0.00017 -0.00023 0.00033
Hg3 -0.00361 0.01866 0.02314
Zn1 -0.00001 0.00031 -0.00031
Zn2 0.00041 0.00050 0.00012
Zn3 -0.00025 0.00003 -0.00031
Zn4 0.00012 0.00040 0.00013
Zn5 0.00048 -0.00020 -0.00002
Zn6 0.00023 0.00037 0.00017
Zn7 0.00141 0.00014 -0.00075
Zn8 -0.00042 0.00007 -0.00021
Zn9 0.00038 0.00056 -0.00049
Zn10 0.00017 -0.00005 -0.00012
Zn11 0.00131 0.00016 -0.00088
Zn12 0.00011 0.00005 0.00001
Au1 0.00016 0.00009 0.00009
Au2 0.00024 0.00021 0.00031
Au3 -0.00028 -0.00107 0.00011
Au4 -0.00025 0.00038 -0.00039
Au5 -0.00014 -0.00059 -0.00083
Au6 -0.00023 -0.00030 0.00028
Au7 0.00010 0.00000 -0.00001
Au8 -0.00024 0.00008 -0.00001
Au9 -0.00022 0.00014 0.00002
Au10 0.00031 -0.00009 -0.00022
Au11 0.00010 -0.00014 -0.00007
Au12 -0.00027 0.00047 -0.00013
Au13 0.00042 -0.00018 0.00049
Au14 0.00042 0.00054 0.00010
Au15 -0.00004 0.00003 0.00036
Au16 -0.00049 0.00018 -0.00008
Au17 0.00031 -0.00017 0.00005
Au18 0.00805 0.00082 0.00250
Au19 0.00029 -0.00033 -0.00048
Au20 -0.00011 -0.00009 0.00019
Au21 -0.00095 -0.00118 0.00004
Au22 0.00379 0.01010 -0.00382
Au23 0.00046 -0.00041 0.00085
Au24 -0.00025 -0.00058 -0.00105
Au25 0.00731 0.03131 -0.01017
Au26 0.00020 -0.00012 -0.00022
Au27 -0.00016 -0.00052 -0.00063
Au28 0.01436 0.00133 0.00565
Au29 0.00097 -0.00205 -0.00294
Au30 -0.00048 -0.00036 0.00005
Au31 -0.00004 0.00996 0.01173
Au32 -0.00725 0.00012 0.00221
Au33 0.00030 0.00028 0.00020
Au34 -0.00011 -0.00041 0.00031
Au35 -0.00078 0.00161 -0.00025
Au36 0.00106 -0.00260 -0.00600
Tl1 -0.00648 0.00306 -0.00500
Tl2 -0.00060 0.00031 0.00011

Ag2 moved by -0.00263 -0.01477 0.00005; energy -606824.572497
Na1 -0.00003 0.00017 -0.00007
Na2 -0.00013 -0.00022 -0.00009
Na3 -0.00007 0.00027 0.00043
Na4 0.00002 0.00013 -0.00037
Ag1 0.00042 -0.00106 -0.00027
Ag2 0.01162 0.07387 0.00993
Ag3 0.00663 -0.00271 0.00574
Hg1 0.00042 0.00013 -0.00021
Hg2 -0.00056 0.00031 -0.00089
Hg3 0.00407 -0.01963 -0.02390
Zn1 -0.00008 -0.00013 0.00053
Zn2 -0.00033 -0.00036 -0.00022
Zn3 -0.00017 -0.00017 -0.00018
Zn4 -0.00013 -0.00031 -0.00009
Zn5 -0.00029 -0.00003 0.00023
Zn6 -0.00018 -0.00025 -0.00004
Zn7 -0.00128 0.00000 0.00095
Zn8 -0.00031 0.00008 0.00007
Zn9 -0.00003 -0.00066 0.00062
Zn10 -0.00002 0.00000 0.00007
Zn11 -0.00166 -0.00021 0.00057
Zn12 -0.00002 -0.00035 -0.00033
Au1 -0.00033 0.00028 0.00035
Au2 -0.00005 -0.00004 -0.00010
Au3 0.00024 0.00095 -0.00036
Au4 -0.00024 -0.00054 0.00016
Au5 0.00016 0.00074 0.00094
Au6 0.00021 -0.00010 0.00022
Au7 0.00014 -0.00043 0.00028
Au8 -0.00004 0.00015 0.00003
Au9 0.00071 0.00013 -0.00015
Au10 0.00024 0.00015 0.00020
Au11 0.00032 0.00027 -0.00013
Au12 0.00024 0.00022 -0.00030
Au13 -0.00023 0.00021 0.00024
Au14 0.00009 -0.00043 0.00001
Au15 0.00038 -0.00010 -0.00044
Au16 0.00006 0.00000 -0.00020
Au17 0.00028 -0.00002 -0.00026
Au18 -0.00849 -0.00110 -0.00276
Au19 -0.00002 -0.00016 0.00026
Au20 -0.00027 -0.00016 -0.00034
Au21 0.00085 0.00097 0.00039
Au22 -0.00364 -0.01139 0.00422
Au23 0.00014 0.00004 -0.00045
Au24 -0.00028 0.00025 0.00110
Au25 -0.00694 -0.02926 0.00958
Au26 0.00006 0.00004 -0.00017
Au27 -0.00016 0.00034 0.00018
Au28 -0.01453 -0.00149 -0.00548
Au29 -0.00080 0.00210 0.00273
Au30 0.00017 -0.00034 0.00004
Au31 -0.00018 -0.00919 -0.01086
Au32 0.00717 0.00050 -0.00209
Au33 0.00034 0.00031 0.00003
Au34 -0.00030 -0.00007 0.00023
Au35 0.00098 -0.00153 -0.00034
Au36 -0.00143 0.00288 0.00621
Tl1 0.00718 -0.00310 0.00510
Tl2 0.00007 0.00006 -0.00057

Ag2 moved by 0.00407 0.00068 0.01442; energy -606824.572551
Na1 0.00003 0.00011 0.00000
Na2 -0.00014 -0.00023 -0.00010
Na3 -0.00015 0.00032 0.00052
Na4 -0.00009 0.00020 0.00006
Ag1 -0.00046 0.00013 -0.00069
Ag2 -0.01714 -0.01279 -0.06380
Ag3 0.00780 -0.00708 0.00679
Hg1 0.00031 0.00019 -0.00009
Hg2 0.00101 -0.00021 0.00195
Hg3 -0.00300 0.02281 0.01737
Zn1 -0.00005 -0.00035 0.00046
Zn2 0.00037 0.00048 0.00039
Zn3 -0.00022 0.00000 -0.00016
Zn4 0.00011 0.00057 0.00025
Zn5 0.00046 -0.00026 0.00006
Zn6 0.00001 0.00025 0.00020
Zn7 -0.00079 -0.00033 -0.00016
Zn8 -0.00040 0.00004 -0.00020
Zn9 0.00006 -0.00034 0.00033
Zn10 0.00008 0.00008 0.00028
Zn11 -0.00066 -0.00023 -0.00052
Zn12 -0.00008 -0.00019 -0.00046
Au1 0.00002 -0.00014 0.00028
Au2 0.00022 0.00021 0.00016
Au3 -0.00008 0.00012 -0.00015
Au4 -0.00006 -0.00014 0.00010
Au5 -0.00005 -0.00088 -0.00024
Au6 0.00020 0.00018 0.00003
Au7 0.00015 -0.00017 0.00028
Au8 0.00000 0.00017 0.00004
Au9 0.00022 0.00015 -0.00013
Au10 0.00028 -0.00044 -0.00002
Au11 0.00044 0.00001 -0.00053
Au12 -0.00011 0.00030 -0.00045
Au13 -0.00010 -0.00021 0.00053
Au14 0.00057 0.00014 0.00051
Au15 0.00064 0.00011 -0.00128
Au16 -0.00018 0.00020 -0.00030
Au17 -0.00014 -0.00011 -0.00014
Au18 0.00685 0.00285 0.00106
Au19 0.00030 -0.00017 0.00012
Au20 0.00017 -0.00010 -0.00002
Au21 -0.00137 -0.00036 -0.00141
Au22 -0.00132 -0.00229 -0.00221
Au23 0.00151 0.00004 0.00201
Au24 -0.00028 -0.00088 -0.00048
Au25 -0.00256 -0.00542 -0.00282
Au26 -0.00015 -0.00010 0.00014
Au27 -0.00065 -0.00059 -0.00074
Au28 0.01481 0.00640 0.00325
Au29 -0.00262 -0.00205 0.00596
Au30 0.00026 -0.00017 -0.00013
Au31 0.00027 0.01188 0.00855
Au32 -0.00659 0.00195 -0.00250
Au33 0.00036 0.00001 0.00019
Au34 -0.00003 -0.00042 0.00043
Au35 -0.00002 -0.00003 -0.00061
Au36 -0.00611 -0.00451 0.02276
Tl1 0.00875 -0.00921 0.00529
Tl2 -0.00067 0.00048 -0.00002

Ag2 moved by -0.00407 -0.00068 -0.01442; energy -606824.572537
Na1 -0.00032 0.00044 -0.00039
Na2 0.00000 -0.00040 -0.00014
Na3 0.00014 0.00012 0.00069
Na4 0.00005 -0.00001 -0.00045
Ag1 -0.00019 0.00006 -0.00011
Ag2 0.01743 0.01303 0.06349
Ag3 -0.00816 0.00779 -0.00644
Hg1 0.00032 -0.00010 -0.00009
Hg2 -0.00178 0.00028 -0.00256
Hg3 0.00344 -0.02407 -0.01766
Zn1 -0.00004 0.00052 -0.00025
Zn2 -0.00029 -0.00033 -0.00049
Zn3 -0.00020 -0.00014 -0.00032
Zn4 -0.00012 -0.00049 -0.00022
Zn5 -0.00027 0.00004 0.00015
Zn6 0.00004 -0.00013 -0.00006
Zn7 0.00094 0.00046 0.00034
Zn8 -0.00032 0.00011 0.00006
Zn9 0.00029 0.00023 -0.00019
Zn10 0.00008 -0.00012 -0.00034
Zn11 0.00029 0.00019 0.00023
Zn12 0.00018 -0.00011 0.00014
Au1 -0.00019 0.00051 0.00017
Au2 -0.00003 -0.00005 0.00005
Au3 0.00005 -0.00021 -0.00010
Au4 -0.00043 -0.00002 -0.00033
Au5 0.00008 0.00104 0.00035
Au6 -0.00022 -0.00057 0.00046
Au7 0.00008 -0.00027 -0.00001
Au8 -0.00028 0.00005 -0.00002
Au9 0.00026 0.00012 -0.00001
Au10 0.00026 0.00050 0.00001
Au11 -0.00003 0.00012 0.00033
Au12 0.00007 0.00040 0.00002
Au13 0.00030 0.00023 0.00020
Au14 -0.00006 -0.00004 -0.00040
Au15 -0.00029 -0.00018 0.00120
Au16 -0.00025 -0.00002 0.00003
Au17 0.00073 -0.00008 -0.00007
Au18 -0.00727 -0.00325 -0.00121
Au19 -0.00003 -0.00032 -0.00036
Au20 -0.00054 -0.00015 -0.00012
Au21 0.00127 0.00015 0.00185
Au22 0.00174 0.00182 0.00226
Au23 -0.00088 -0.00039 -0.00157
Au24 -0.00025 0.00056 0.00053
Au25 0.00236 0.00533 0.00305
Au26 0.00042 0.00001 -0.00053
Au27 0.00032 0.00041 0.00029
Au28 -0.01485 -0.00630 -0.00319
Au29 0.00297 0.00228 -0.00650
Au30 -0.00058 -0.00054 0.00021
Au31 -0.00047 -0.01102 -0.00790
Au32 0.00659 -0.00128 0.00252
Au33 0.00027 0.00058 0.00004
Au34 -0.00039 -0.00006 0.00010
Au35 0.00024 0.00009 0.00002
Au36 0.00530 0.00442 -0.02115
Tl1 -0.00793 0.00887 -0.00517
Tl2 0.00014 -0.00010 -0.00043

Ag3 moved by 0.01500 -0.00004 0.00010; energy -606824.572561
Na1 0.00477 -0.00530 0.00600
Na2 0.00003 -0.00036 -0.00023
Na3 -0.00001 0.00024 0.00056
Na4 -0.00012 0.00005 -0.00029
Ag1 -0.00035 0.00017 -0.00030
Ag2 0.00514 -0.00801 0.00762
Ag3 -0.06240 -0.00323 -0.00209
Hg1 0.00017 -0.00008 -0.00014
Hg2 -0.00614 -0.00164 -0.00094
Hg3 0.00024 -0.00122 0.00017
Zn1 0.00004 0.00009 0.00015
Zn2 0.00026 0.00006 -0.00005
Zn3 -0.00012 0.00006 -0.00044
Zn4 0.00027 0.00033 0.00019
Zn5 0.00166 0.00108 -0.00127
Zn6 0.00008 0.00000 0.00006
Zn7 0.00012 0.00013 0.00005
Zn8 0.00002 0.00034 0.00002
Zn9 0.00164 0.00105 -0.00098
Zn10 -0.00019 0.00023 -0.00018
Zn11 0.00173 -0.00007 -0.00015
Zn12 0.00039 -0.00020 -0.00043
Au1 -0.00003 0.00028 0.00010
Au2 -0.00212 0.00006 0.00006
Au3 0.00025 -0.00003 -0.00002
Au4 -0.00058 0.00815 -0.00273
Au5 0.00003 0.00016 0.00005
Au6 0.00027 -0.00016 0.00023
Au7 0.00004 -0.00121 0.00029
Au8 0.00007 -0.00016 0.00039
Au9 0.00029 0.00019 -0.00006
Au10 0.00036 -0.00010 0.00002
Au11 0.00033 0.00036 -0.00009
Au12 0.01774 -0.00996 -0.00757
Au13 0.00015 -0.00014 0.00047
Au14 0.00037 -0.00046 0.00002
Au15 0.00026 0.00037 0.00039
Au16 0.00005 0.00013 -0.00006
Au17 0.00029 0.00003 -0.00001
Au18 -0.00029 0.00493 -0.00187
Au19 0.00002 -0.00060 -0.00039
Au20 -0.00016 -0.00022 0.00000
Au21 -0.00034 -0.00052 0.00069
Au22 0.00022 -0.00040 -0.00003
Au23 0.00027 -0.00017 0.00013
Au24 -0.00027 -0.00009 0.00009
Au25 0.02561 0.01247 0.01187
Au26 0.00027 -0.00007 -0.00020
Au27 0.00029 -0.00010 -0.00021
Au28 -0.00016 -0.00028 0.00032
Au29 0.00597 -0.00278 -0.00338
Au30 -0.00019 -0.00069 0.00029
Au31 -0.00012 0.00021 0.00123
Au32 -0.00113 0.00243 -0.00852
Au33 0.00057 0.00127 -0.00339
Au34 0.00742 0.00317 0.00408
Au35 -0.00272 0.00011 0.00059
Au36 -0.00004 0.00013 0.00014
Tl1 0.00012 -0.00006 -0.00005
Tl2 -0.00038 0.00003 -0.00023

Ag3 moved by -0.01500 0.00004 -0.00010; energy -606824.572589
Na1 -0.00513 0.00600 -0.00655
Na2 -0.00017 -0.00026 0.00000
Na3 0.00000 0.00020 0.00064
Na4 0.00009 0.00015 -0.00011
Ag1 -0.00030 0.00001 -0.00049
Ag2 -0.00451 0.00736 -0.00711
Ag3 0.06225 0.00265 0.00164
Hg1 0.00046 0.00017 -0.00005
Hg2 0.00537 0.00186 0.00052
Hg3 0.00001 0.00106 0.00023
Zn1 -0.00014 0.00009 0.00006
Zn2 -0.00018 0.00008 -0.00005
Zn3 -0.00030 -0.00020 -0.00004
Zn4 -0.00028 -0.00024 -0.00016
Zn5 -0.00149 -0.00132 0.00151
Zn6 -0.00002 0.00011 0.00007
Zn7 0.00003 0.00001 0.00014
Zn8 -0.00074 -0.00019 -0.00016
Zn9 -0.00129 -0.00114 0.00111
Zn10 0.00034 -0.00028 0.00013
Zn11 -0.00209 0.00004 -0.00015
Zn12 -0.00029 -0.00010 0.00011
Au1 -0.00013 0.00009 0.00034
Au2 0.00231 0.00010 0.00014
Au3 -0.00029 -0.00007 -0.00022
Au4 0.00002 -0.00825 0.00249
Au5 -0.00001 -0.00001 0.00006
Au6 -0.00029 -0.00024 0.00026
Au7 0.00020 0.00077 -0.00002
Au8 -0.00036 0.00039 -0.00038
Au9 0.00020 0.00009 -0.00007
Au10 0.00018 0.00016 -0.00005
Au11 0.00009 -0.00023 -0.00011
Au12 -0.01896 0.01133 0.00778
Au13 0.00005 0.00017 0.00026
Au14 0.00015 0.00059 0.00008
Au15 0.00009 -0.00046 -0.00048
Au16 -0.00048 0.00005 -0.00021
Au17 0.00030 -0.00023 -0.00019
Au18 0.00019 -0.00529 0.00176
Au19 0.00024 0.00011 0.00016
Au20 -0.00021 -0.00003 -0.00015
Au21 0.00023 0.00031 -0.00025
Au22 0.00020 -0.00006 0.00013
Au23 0.00033 -0.00019 0.00027
Au24 -0.00027 -0.00023 -0.00005
Au25 -0.02425 -0.01167 -0.01100
Au26 -0.00001 -0.00002 -0.00017
Au27 -0.00063 -0.00008 -0.00025
Au28 -0.00047 0.00012 -0.00032
Au29 -0.00542 0.00270 0.00301
Au30 -0.00014 -0.00002 -0.00022
Au31 -0.00010 0.00009 -0.00094
Au32 0.00114 -0.00171 0.00868
Au33 0.00005 -0.00066 0.00354
Au34 -0.00847 -0.00399 -0.00381
Au35 0.00293 -0.00010 -0.00123
Au36 -0.00033 0.00007 0.00007
Tl1 0.00042 0.00002 0.00004
Tl2 -0.00014 0.00035 -0.00023

Ag3 moved by 0.00263 0.01477 -0.00005; energy -606824.572486
Na1 -0.00490 0.00255 -0.00469
Na2 -0.00019 -0.00019 0.00005
Na3 -0.00002 0.00021 0.00068
Na4 0.00002 0.00001 -0.00007
Ag1 -0.00028 0.00003 -0.00053
Ag2 -0.00591 0.00261 -0.00440
Ag3 -0.01420 -0.07271 -0.01112
Hg1 0.00022 -0.00005 -0.00009
Hg2 -0.00310 0.01879 0.02444
Hg3 -0.00099 0.00157 0.00014
Zn1 -0.00015 0.00015 0.00008
Zn2 0.00010 0.00031 0.00006
Zn3 0.00000 0.00058 -0.00085
Zn4 0.00042 0.00056 0.00027
Zn5 0.00154 -0.00006 -0.00077
Zn6 0.00029 0.00062 0.00013
Zn7 0.00029 0.00033 -0.00047
Zn8 -0.00011 0.00048 0.00001
Zn9 0.00185 0.00021 -0.00080
Zn10 0.00005 -0.00012 -0.00014
Zn11 0.00013 -0.00007 -0.00027
Zn12 0.00005 -0.00008 -0.00018
Au1 -0.00025 0.00064 -0.00011
Au2 -0.00003 -0.00034 -0.00036
Au3 -0.00007 0.00007 -0.00013
Au4 0.00363 0.02322 -0.00864
Au5 0.00011 0.00003 0.00007
Au6 -0.00006 -0.00035 0.00004
Au7 -0.00086 0.00130 0.00011
Au8 -0.00019 0.00032 0.00019
Au9 0.00018 -0.00076 -0.00091
Au10 -0.00010 -0.00007 0.00021
Au11 0.00014 0.00030 -0.00026
Au12 -0.00530 0.00017 0.00046
Au13 -0.00012 0.00014 0.00041
Au14 0.00003 -0.00112 0.00030
Au15 0.00031 0.00034 -0.00002
Au16 0.00004 0.00001 -0.00038
Au17 -0.00012 -0.00035 0.00007
Au18 0.00380 0.01250 -0.00442
Au19 -0.00002 -0.00043 -0.00020
Au20 -0.00001 -0.00056 -0.00098
Au21 -0.00042 -0.00011 0.00038
Au22 0.00022 0.00017 -0.00024
Au23 0.00047 -0.00020 -0.00017
Au24 -0.00052 -0.00018 0.00004
Au25 0.01728 0.00283 0.00673
Au26 0.00001 -0.00001 0.00021
Au27 -0.00014 0.00003 -0.00037
Au28 -0.00027 -0.00031 -0.00006
Au29 -0.00100 -0.00109 -0.00038
Au30 0.00000 -0.00045 0.00008
Au31 0.00009 0.00001 0.00056
Au32 0.00120 -0.00273 -0.00738
Au33 0.00065 -0.00171 -0.00222
Au34 0.00669 0.00053 0.00231
Au35 -0.00023 0.01200 0.01325
Au36 -0.00014 0.00024 0.00004
Tl1 0.00005 -0.00002 0.00019
Tl2 -0.00021 0.00023 0.00011

Ag3 moved by -0.00263 -0.01477 0.00005; energy -606824.572491
Na1 0.00455 -0.00202 0.00425
Na2 0.00005 -0.00043 -0.00028
Na3 0.00001 0.00023 0.00052
Na4 -0.00005 0.00018 -0.00032
Ag1 -0.00037 0.00016 -0.00026
Ag2 0.00655 -0.00298 0.00471
Ag3 0.01366 0.07252 0.01237
Hg1 0.00041 0.00014 -0.00009
Hg2 0.00251 -0.01945 -0.02619
Hg3 0.00125 -0.00174 0.00026
Zn1 0.00005 0.00003 0.00013
Zn2 -0.00002 -0.00017 -0.00017
Zn3 -0.00042 -0.00071 0.00035
Zn4 -0.00043 -0.00047 -0.00024
Zn5 -0.00136 -0.00016 0.00099
Zn6 -0.00023 -0.00049 0.00001
Zn7 -0.00015 -0.00020 0.00068
Zn8 -0.00062 -0.00034 -0.00015
Zn9 -0.00149 -0.00033 0.00094
Zn10 0.00010 0.00007 0.00008
Zn11 -0.00049 0.00004 -0.00004
Zn12 0.00004 -0.00022 -0.00013
Au1 0.00008 -0.00026 0.00054
Au2 0.00022 0.00051 0.00058
Au3 0.00003 -0.00016 -0.00011
Au4 -0.00369 -0.02171 0.00780
Au5 -0.00008 0.00012 0.00005
Au6 0.00003 -0.00006 0.00046
Au7 0.00107 -0.00173 0.00017
Au8 -0.00008 -0.00009 -0.00017
Au9 0.00029 0.00103 0.00077
Au10 0.00065 0.00013 -0.00022
Au11 0.00028 -0.00017 0.00006
Au12 0.00524 0.00046 -0.00088
Au13 0.00033 -0.00011 0.00032
Au14 0.00049 0.00122 -0.00020
Au15 0.00003 -0.00042 -0.00007
Au16 -0.00049 0.00017 0.00010
Au17 0.00072 0.00016 -0.00028
Au18 -0.00425 -0.01373 0.00464
Au19 0.00029 -0.00005 -0.00003
Au20 -0.00037 0.00032 0.00084
Au21 0.00031 -0.00010 0.00006
Au22 0.00021 -0.00063 0.00035
Au23 0.00014 -0.00016 0.00057
Au24 -0.00002 -0.00014 0.00001
Au25 -0.01692 -0.00284 -0.00639
Au26 0.00025 -0.00008 -0.00059
Au27 -0.00019 -0.00021 -0.00009
Au28 -0.00037 0.00015 0.00007
Au29 0.00115 0.00119 0.00023
Au30 -0.00031 -0.00026 0.00000
Au31 -0.00030 0.00029 -0.00029
Au32 -0.00126 0.00355 0.00750
Au33 0.00001 0.00225 0.00239
Au34 -0.00740 -0.00105 -0.00187
Au35 0.00041 -0.01134 -0.01314
Au36 -0.00024 -0.00005 0.00017
Tl1 0.00050 -0.00001 -0.00021
Tl2 -0.00031 0.00014 -0.00056

Ag3 moved by 0.00407 0.00068 0.01442; energy -606824.572491
Na1 0.00693 -0.00644 0.00554
Na2 -0.00016 -0.00014 -0.00003
Na3 -0.00004 0.00030 0.00059
Na4 0.00001 -0.00004 -0.00030
Ag1 -0.00028 0.00003 -0.00010
Ag2 0.00907 -0.00898 0.00672
Ag3 -0.01861 -0.01503 -0.07221
Hg1 0.00027 0.00016 -0.00008
Hg2 -0.00255 0.02499 0.02035
Hg3 0.00005 -0.00020 -0.00032
Zn1 -0.00003 0.00019 0.00019
Zn2 -0.00016 -0.00003 -0.00045
Zn3 -0.00032 -0.00039 0.00005
Zn4 0.00037 0.00040 0.00038
Zn5 -0.00082 -0.00054 -0.00016
Zn6 0.00010 0.00057 0.00027
Zn7 -0.00008 -0.00034 0.00060
Zn8 -0.00033 0.00004 0.00015
Zn9 -0.00044 -0.00022 -0.00020
Zn10 -0.00004 -0.00007 -0.00014
Zn11 0.00042 -0.00020 -0.00013
Zn12 0.00012 -0.00021 0.00015
Au1 0.00007 0.00025 0.00026
Au2 -0.00053 -0.00031 -0.00030
Au3 0.00008 -0.00003 0.00010
Au4 -0.00110 -0.00371 -0.00256
Au5 0.00018 -0.00012 0.00027
Au6 0.00000 -0.00059 0.00007
Au7 -0.00007 -0.00019 -0.00019
Au8 -0.00015 0.00024 -0.00014
Au9 -0.00002 -0.00071 -0.00050
Au10 0.00083 0.00022 -0.00026
Au11 0.00031 0.00027 0.00010
Au12 -0.00624 0.00182 -0.00134
Au13 0.00012 -0.00007 0.00047
Au14 0.00038 0.00026 -0.00013
Au15 0.00040 0.00026 0.00058
Au16 0.00001 -0.00017 -0.00007
Au17 0.00039 0.00005 -0.00020
Au18 -0.00163 -0.00299 -0.00235
Au19 0.00028 -0.00050 -0.00051
Au20 -0.00001 -0.00123 -0.00053
Au21 -0.00045 -0.00036 0.00025
Au22 0.00025 -0.00030 0.00004
Au23 0.00030 -0.00004 0.00037
Au24 -0.00011 -0.00004 0.00010
Au25 0.01689 0.00706 0.00418
Au26 0.00035 -0.00001 -0.00141
Au27 -0.00028 -0.00005 0.00014
Au28 0.00003 -0.00020 0.00031
Au29 -0.00208 -0.00003 -0.00171
Au30 0.00016 -0.00047 0.00018
Au31 0.00101 0.00050 0.00190
Au32 -0.00693 -0.00515 0.02620
Au33 -0.00067 -0.00207 0.00479
Au34 0.00435 0.00049 0.00114
Au35 0.00025 0.01374 0.00886
Au36 0.00019 -0.00012 0.00060
Tl1 0.00029 0.00007 0.00008
Tl2 -0.00037 0.00037 0.00033

Ag3 moved by -0.00407 -0.00068 -0.01442; energy -606824.572467
Na1 -0.00744 0.00721 -0.00606
Na2 0.00002 -0.00048 -0.00020
Na3 0.00003 0.00014 0.00061
Na4 -0.00004 0.00024 -0.00010
Ag1 -0.00037 0.00016 -0.00070
Ag2 -0.00817 0.00821 -0.00626
Ag3 0.01823 0.01625 0.07211
Hg1 0.00036 -0.00007 -0.00009
Hg2 0.00196 -0.02620 -0.02183
Hg3 0.00019 0.00006 0.00071
Zn1 -0.00007 -0.00001 0.00003
Zn2 0.00024 0.00017 0.00033
Zn3 -0.00010 0.00025 -0.00054
Zn4 -0.00039 -0.00030 -0.00035
Zn5 0.00101 0.00032 0.00036
Zn6 -0.00005 -0.00045 -0.00014
Zn7 0.00022 0.00046 -0.00040
Zn8 -0.00039 0.00011 -0.00029
Zn9 0.00077 0.00011 0.00035
Zn10 0.00019 0.00002 0.00008
Zn11 -0.00078 0.00017 -0.00017
Zn12 -0.00002 -0.00009 -0.00046
Au1 -0.00022 0.00012 0.00019
Au2 0.00072 0.00049 0.00052
Au3 -0.00013 -0.00007 -0.00034
Au4 0.00063 0.00354 0.00240
Au5 -0.00015 0.00027 -0.00017
Au6 -0.00003 0.00018 0.00042
Au7 0.00031 -0.00026 0.00045
Au8 -0.00013 -0.00002 0.00017
Au9 0.00050 0.00098 0.00036
Au10 -0.00031 -0.00017 0.00025
Au11 0.00011 -0.00014 -0.00030
Au12 0.00623 -0.00115 0.00084
Au13 0.00009 0.00010 0.00025
Au14 0.00013 -0.00014 0.00023
Au15 -0.00007 -0.00034 -0.00066
Au16 -0.00044 0.00035 -0.00020
Au17 0.00021 -0.00023 -0.00001
Au18 0.00148 0.00272 0.00216
Au19 -0.00001 0.00002 0.00028
Au20 -0.00037 0.00099 0.00040
Au21 0.00036 0.00015 0.00018
Au22 0.00017 -0.00016 0.00006
Au23 0.00031 -0.00032 0.00001
Au24 -0.00043 -0.00029 -0.00005
Au25 -0.01643 -0.00682 -0.00400
Au26 -0.00009 -0.00008 0.00103
Au27 -0.00006 -0.00013 -0.00060
Au28 -0.00066 0.00004 -0.00032
Au29 0.00223 0.00012 0.00157
Au30 -0.00048 -0.00024 -0.00009
Au31 -0.00119 -0.00018 -0.00159
Au32 0.00634 0.00551 -0.02452
Au33 0.00145 0.00279 -0.00491
Au34 -0.00500 -0.00106 -0.00062
Au35 -0.00007 -0.01305 -0.00911
Au36 -0.00057 0.00031 -0.00038
Tl1 0.00026 -0.00011 -0.00010
Tl2 -0.00014 0.00000 -0.00079

Hg1 moved by 0.01500 -0.00004 0.00010; energy -606824.572560
Na1 0.00586 -0.00730 0.00717
Na2 -0.00014 -0.00035 0.00001
Na3 0.00493 -0.00615 0.00803
Na4 -0.00007 -0.00004 -0.00011
Ag1 -0.00048 0.00003 -0.00042
Ag2 0.00040 -0.00031 0.00005
Ag3 -0.00012 0.00008 0.00031
Hg1 -0.06204 -0.00419 0.00059
Hg2 -0.00029 -0.00010 -0.00016
Hg3 0.00007 -0.00034 -0.00028
Zn1 0.00204 0.00186 -0.00166
Zn2 -0.00021 0.00029 -0.00037
Zn3 0.00265 -0.00007 -0.00033
Zn4 0.00017 0.00010 0.00014
Zn5 0.00026 -0.00012 0.00017
Zn6 0.00026 0.00012 -0.00010
Zn7 0.00018 0.00019 -0.00014
Zn8 0.00005 0.00068 0.00022
Zn9 0.00323 0.00210 -0.00260
Zn10 0.00019 0.00031 -0.00004
Zn11 -0.00017 -0.00004 -0.00041
Zn12 0.00041 0.00010 -0.00004
Au1 0.02519 0.01061 0.01195
Au2 0.00013 0.00022 -0.00011
Au3 0.00028 -0.00017 0.00011
Au4 0.00030 -0.00042 0.00026
Au5 0.00448 -0.00323 -0.00243
Au6 -0.00019 -0.00050 0.00065
Au7 0.00019 -0.00018 0.00194
Au8 -0.00192 0.00245 -0.01099
Au9 -0.00024 0.00097 -0.00272
Au10 0.00823 0.00409 0.00507
Au11 -0.00436 0.00089 0.00114
Au12 0.00006 0.00044 -0.00035
Au13 0.00009 0.00009 0.00015
Au14 -0.00216 -0.00020 -0.00038
Au15 0.00028 -0.00034 -0.00015
Au16 -0.00136 0.01053 -0.00389
Au17 0.00031 0.00001 -0.00030
Au18 -0.00006 -0.00007 -0.00001
Au19 0.00022 -0.00171 0.00023
Au20 0.00023 -0.00066 0.00015
Au21 0.00008 -0.00006 0.00030
Au22 0.00011 -0.00024 0.00019
Au23 0.00031 0.00014 0.00030
Au24 0.02182 -0.01385 -0.00830
Au25 -0.00004 -0.00002 -0.00010
Au26 0.00019 -0.00018 -0.00027
Au27 -0.00036 0.00001 0.00008
Au28 -0.00048 0.00009 -0.00009
Au29 -0.00010 0.00013 0.00005
Au30 -0.00049 0.00554 -0.00186
Au31 -0.00053 0.00021 0.00002
Au32 -0.00035 0.00035 0.00009
Au33 0.00007 -0.00018 0.00055
Au34 -0.00020 -0.00024 0.00008
Au35 0.00019 0.00005 -0.00022
Au36 -0.00005 0.00029 0.00033
Tl1 0.00011 -0.00029 0.00013
Tl2 -0.00720 -0.00143 -0.00162

Hg1 moved by -0.01500 0.00004 -0.00010; energy -606824.572589
Na1 -0.00604 0.00764 -0.00735
Na2 0.00001 -0.00028 -0.00025
Na3 -0.00501 0.00676 -0.00701
Na4 0.00003 0.00024 -0.00028
Ag1 -0.00017 0.00016 -0.00038
Ag2 0.00008 -0.00004 0.00014
Ag3 0.00016 0.00022 0.00032
Hg1 0.06276 0.00304 -0.00178
Hg2 -0.00044 0.00017 -0.00041
Hg3 0.00017 0.00019 0.00068
Zn1 -0.00212 -0.00164 0.00183
Zn2 0.00029 -0.00016 0.00027
Zn3 -0.00307 -0.00007 -0.00016
Zn4 -0.00018 -0.00001 -0.00012
Zn5 -0.00006 -0.00011 0.00005
Zn6 -0.00020 0.00001 0.00023
Zn7 -0.00004 -0.00007 0.00034
Zn8 -0.00077 -0.00051 -0.00035
Zn9 -0.00292 -0.00226 0.00279
Zn10 -0.00004 -0.00037 -0.00001
Zn11 -0.00020 0.00001 0.00010
Zn12 -0.00032 -0.00041 -0.00027
Au1 -0.02374 -0.00938 -0.01082
Au2 0.00006 -0.00005 0.00033
Au3 -0.00032 0.00007 -0.00034
Au4 -0.00077 0.00026 -0.00048
Au5 -0.00423 0.00325 0.00238
Au6 0.00014 0.00009 -0.00016
Au7 0.00003 -0.00026 -0.00166
Au8 0.00174 -0.00223 0.01101
Au9 0.00071 -0.00068 0.00256
Au10 -0.00821 -0.00434 -0.00536
Au11 0.00477 -0.00087 -0.00143
Au12 -0.00009 0.00026 -0.00007
Au13 0.00010 -0.00006 0.00057
Au14 0.00268 0.00030 0.00048
Au15 0.00006 0.00027 0.00006
Au16 0.00086 -0.01025 0.00360
Au17 0.00029 -0.00020 0.00009
Au18 -0.00007 -0.00019 -0.00013
Au19 0.00005 0.00123 -0.00046
Au20 -0.00063 0.00042 -0.00029
Au21 -0.00018 -0.00015 0.00015
Au22 0.00032 -0.00022 -0.00010
Au23 0.00028 -0.00051 0.00009
Au24 -0.02374 0.01438 0.00906
Au25 -0.00017 -0.00002 0.00023
Au26 0.00008 0.00011 -0.00012
Au27 0.00003 -0.00021 -0.00055
Au28 -0.00016 -0.00025 0.00009
Au29 0.00024 -0.00004 -0.00019
Au30 0.00021 -0.00632 0.00198
Au31 0.00032 0.00009 0.00025
Au32 0.00028 0.00038 0.00003
Au33 0.00057 0.00076 -0.00031
Au34 -0.00021 -0.00023 0.00045
Au35 0.00003 0.00001 -0.00038
Au36 -0.00033 -0.00009 -0.00012
Tl1 0.00044 0.00025 -0.00015
Tl2 0.00664 0.00193 0.00131

Hg1 moved by 0.00263 0.01477 -0.00005; energy -606824.572479
Na1 -0.00629 0.00317 -0.00521
Na2 0.00001 -0.00044 0.00006
Na3 -0.00554 0.00242 -0.00474
Na4 -0.00032 0.00043 -0.00027
Ag1 -0.00043 0.00013 -0.00022
Ag2 0.00019 -0.00027 0.00026
Ag3 -0.00013 0.00007 0.00047
Hg1 -0.01469 -0.07244 -0.00945
Hg2 -0.00051 0.00008 -0.00032
Hg3 -0.00020 -0.00002 0.00051
Zn1 0.00238 0.00067 -0.00125
Zn2 0.00022 -0.00001 -0.00010
Zn3 0.00018 -0.00031 -0.00052
Zn4 -0.00005 -0.00005 -0.00005
Zn5 0.00009 -0.00002 0.00013
Zn6 -0.00008 0.00020 0.00018
Zn7 0.00037 0.00083 -0.00069
Zn8 0.00040 0.00083 0.00032
Zn9 0.00286 0.00002 -0.00152
Zn10 0.00033 0.00100 0.00025
Zn11 0.00002 0.00034 -0.00099
Zn12 0.00013 0.00018 0.00008
Au1 0.01917 0.00236 0.00643
Au2 -0.00010 0.00017 0.00064
Au3 -0.00018 -0.00008 -0.00003
Au4 0.00015 -0.00050 0.00001
Au5 -0.00047 -0.00130 -0.00089
Au6 0.00018 -0.00044 0.00028
Au7 0.00032 -0.00070 0.00111
Au8 0.00028 -0.00383 -0.00896
Au9 0.00047 -0.00133 -0.00219
Au10 0.00809 0.00044 0.00302
Au11 -0.00016 0.01505 0.01735
Au12 0.00001 0.00063 -0.00017
Au13 -0.00023 0.00054 -0.00004
Au14 0.00039 -0.00042 -0.00032
Au15 0.00006 -0.00004 -0.00004
Au16 0.00464 0.02797 -0.01220
Au17 0.00026 -0.00023 -0.00002
Au18 0.00019 -0.00019 -0.00023
Au19 -0.00123 0.00205 -0.00003
Au20 -0.00023 0.00000 0.00001
Au21 -0.00037 -0.00079 -0.00072
Au22 -0.00024 -0.00020 0.00037
Au23 0.00033 0.00004 0.00003
Au24 -0.00733 -0.00131 0.00071
Au25 -0.00019 0.00006 0.00006
Au26 -0.00011 -0.00190 0.00017
Au27 -0.00016 -0.00014 -0.00077
Au28 -0.00005 -0.00022 -0.00025
Au29 -0.00060 -0.00031 0.00004
Au30 0.00149 0.01109 -0.00402
Au31 0.00014 -0.00006 -0.00020
Au32 -0.00009 0.00024 -0.00052
Au33 0.00016 0.00027 0.00028
Au34 -0.00037 0.00031 -0.00012
Au35 0.00006 -0.00010 -0.00072
Au36 -0.00026 0.00027 0.00012
Tl1 0.00038 0.00001 0.00004
Tl2 -0.00337 0.01581 0.02482

Hg1 moved by -0.00263 -0.01477 0.00005; energy -606824.572509
Na1 0.00611 -0.00261 0.00490
Na2 -0.00015 -0.00018 -0.00029
Na3 0.00546 -0.00200 0.00588
Na4 0.00030 -0.00024 -0.00012
Ag1 -0.00023 0.00005 -0.00056
Ag2 0.00029 -0.00008 -0.00007
Ag3 0.00017 0.00023 0.00016
Hg1 0.01457 0.07119 0.00982
Hg2 -0.00022 -0.00001 -0.00024
Hg3 0.00044 -0.00013 -0.00012
Zn1 -0.00244 -0.00050 0.00145
Zn2 -0.00015 0.00015 0.00000
Zn3 -0.00060 0.00018 0.00003
Zn4 0.00004 0.00014 0.00007
Zn5 0.00010 -0.00021 0.00009
Zn6 0.00014 -0.00006 -0.00005
Zn7 -0.00022 -0.00069 0.00085
Zn8 -0.00111 -0.00066 -0.00045
Zn9 -0.00254 -0.00011 0.00167
Zn10 -0.00018 -0.00104 -0.00030
Zn11 -0.00039 -0.00037 0.00071
Zn12 -0.00005 -0.00049 -0.00039
Au1 -0.01874 -0.00196 -0.00580
Au2 0.00029 -0.00001 -0.00043
Au3 0.00014 -0.00002 -0.00021
Au4 -0.00064 0.00035 -0.00023
Au5 0.00048 0.00147 0.00101
Au6 -0.00021 0.00003 0.00021
Au7 -0.00008 0.00025 -0.00085
Au8 -0.00054 0.00420 0.00892
Au9 0.00002 0.00156 0.00203
Au10 -0.00781 -0.00038 -0.00313
Au11 0.00055 -0.01428 -0.01673
Au12 -0.00005 0.00007 -0.00026
Au13 0.00042 -0.00050 0.00075
Au14 0.00014 0.00053 0.00044
Au15 0.00029 -0.00003 -0.00005
Au16 -0.00456 -0.02586 0.01114
Au17 0.00033 0.00004 -0.00019
Au18 -0.00031 -0.00006 0.00009
Au19 0.00146 -0.00251 -0.00019
Au20 -0.00015 -0.00025 -0.00014
Au21 0.00027 0.00058 0.00116
Au22 0.00067 -0.00027 -0.00027
Au23 0.00027 -0.00041 0.00037
Au24 0.00679 0.00087 -0.00067
Au25 -0.00002 -0.00010 0.00007
Au26 0.00037 0.00179 -0.00058
Au27 -0.00016 -0.00004 0.00031
Au28 -0.00059 0.00006 0.00025
Au29 0.00076 0.00040 -0.00019
Au30 -0.00204 -0.01263 0.00441
Au31 -0.00035 0.00036 0.00048
Au32 0.00002 0.00050 0.00066
Au33 0.00047 0.00031 -0.00005
Au34 -0.00004 -0.00080 0.00067
Au35 0.00016 0.00016 0.00013
Au36 -0.00012 -0.00008 0.00009
Tl1 0.00017 -0.00004 -0.00005
Tl2 0.00300 -0.01585 -0.02619

Hg1 moved by 0.00407 0.00068 0.01442; energy -606824.572460
Na1 0.00814 -0.00784 0.00535
Na2 0.00019 -0.00041 0.00031
Na3 0.00814 -0.00762 0.00741
Na4 -0.00015 0.00035 -0.00036
Ag1 -0.00047 0.00033 0.00010
Ag2 0.00033 -0.00011 0.00007
Ag3 -0.00007 0.00013 0.00034
Hg1 -0.01524 -0.01387 -0.07226
Hg2 -0.00021 -0.00007 -0.00003
Hg3 -0.00028 0.00006 0.00035
Zn1 -0.00096 -0.00013 -0.00028
Zn2 -0.00039 0.00005 -0.00022
Zn3 0.00073 -0.00031 -0.00050
Zn4 0.00000 0.00009 0.00028
Zn5 0.00026 0.00002 0.00027
Zn6 -0.00005 -0.00006 -0.00028
Zn7 -0.00001 -0.00037 0.00028
Zn8 0.00018 0.00050 0.00046
Zn9 -0.00157 -0.00053 -0.00035
Zn10 0.00017 0.00066 -0.00012
Zn11 -0.00041 -0.00091 0.00056
Zn12 0.00010 -0.00023 -0.00006
Au1 0.01523 0.00469 0.00270
Au2 0.00040 0.00019 -0.00137
Au3 -0.00005 0.00009 0.00024
Au4 0.00005 -0.00004 -0.00022
Au5 -0.00243 0.00014 -0.00141
Au6 0.00018 -0.00027 0.00035
Au7 0.00191 0.00011 0.00302
Au8 -0.00632 -0.00795 0.03023
Au9 -0.00024 -0.00155 0.00357
Au10 0.00510 0.00104 0.00102
Au11 -0.00030 0.01718 0.01040
Au12 0.00053 0.00008 0.00060
Au13 0.00038 -0.00025 0.00036
Au14 -0.00082 -0.00036 -0.00055
Au15 0.00022 -0.00009 0.00014
Au16 -0.00116 -0.00408 -0.00318
Au17 0.00038 -0.00033 0.00004
Au18 -0.00018 -0.00027 0.00003
Au19 0.00014 -0.00040 -0.00066
Au20 -0.00031 -0.00017 -0.00029
Au21 -0.00028 -0.00113 -0.00024
Au22 0.00059 -0.00015 -0.00011
Au23 0.00038 -0.00002 0.00031
Au24 -0.00717 0.00088 -0.00257
Au25 0.00010 -0.00003 -0.00007
Au26 0.00025 0.00005 -0.00079
Au27 -0.00041 -0.00048 -0.00004
Au28 -0.00066 -0.00034 0.00005
Au29 0.00034 0.00054 -0.00015
Au30 -0.00086 -0.00159 -0.00269
Au31 -0.00001 -0.00006 -0.00020
Au32 -0.00010 -0.00018 -0.00015
Au33 -0.00019 0.00022 0.00018
Au34 -0.00003 -0.00014 0.00034
Au35 0.00034 -0.00010 -0.00114
Au36 -0.00025 0.00035 0.00019
Tl1 0.00030 -0.00005 0.00008
Tl2 -0.00350 0.02472 0.02067

Hg1 moved by -0.00407 -0.00068 -0.01442; energy -606824.572520
Na1 -0.00819 0.00814 -0.00563
Na2 -0.00033 -0.00022 -0.00056
Na3 -0.00842 0.00834 -0.00638
Na4 0.00012 -0.00015 -0.00003
Ag1 -0.00019 -0.00014 -0.00089
Ag2 0.00015 -0.00024 0.00012
Ag3 0.00011 0.00016 0.00029
Hg1 0.01584 0.01463 0.07086
Hg2 -0.00053 0.00014 -0.00054
Hg3 0.00052 -0.00021 0.00005
Zn1 0.00086 0.00030 0.00050
Zn2 0.00046 0.00008 0.00012
Zn3 -0.00115 0.00018 0.00002
Zn4 0.00000 -0.00001 -0.00026
Zn5 -0.00006 -0.00025 -0.00006
Zn6 0.00010 0.00019 0.00040
Zn7 0.00015 0.00051 -0.00010
Zn8 -0.00089 -0.00033 -0.00060
Zn9 0.00192 0.00043 0.00046
Zn10 -0.00002 -0.00071 0.00006
Zn11 0.00004 0.00086 -0.00086
Zn12 -0.00001 -0.00008 -0.00024
Au1 -0.01485 -0.00410 -0.00228
Au2 -0.00021 -0.00003 0.00156
Au3 0.00001 -0.00019 -0.00047
Au4 -0.00053 -0.00012 0.00000
Au5 0.00245 0.00003 0.00155
Au6 -0.00021 -0.00013 0.00014
Au7 -0.00164 -0.00054 -0.00269
Au8 0.00546 0.00771 -0.02842
Au9 0.00076 0.00188 -0.00382
Au10 -0.00477 -0.00106 -0.00104
Au11 0.00067 -0.01637 -0.01024
Au12 -0.00056 0.00062 -0.00101
Au13 -0.00018 0.00028 0.00037
Au14 0.00132 0.00048 0.00066
Au15 0.00013 0.00001 -0.00022
Au16 0.00075 0.00425 0.00303
Au17 0.00021 0.00014 -0.00025
Au18 0.00006 0.00002 -0.00017
Au19 0.00013 -0.00010 0.00044
Au20 -0.00007 -0.00008 0.00015
Au21 0.00017 0.00091 0.00068
Au22 -0.00017 -0.00032 0.00022
Au23 0.00022 -0.00035 0.00009
Au24 0.00673 -0.00125 0.00255
Au25 -0.00030 -0.00002 0.00019
Au26 0.00001 -0.00014 0.00040
Au27 0.00009 0.00029 -0.00042
Au28 0.00003 0.00017 -0.00004
Au29 -0.00019 -0.00045 0.00001
Au30 0.00055 0.00091 0.00272
Au31 -0.00020 0.00036 0.00047
Au32 0.00002 0.00092 0.00029
Au33 0.00083 0.00037 0.00004
Au34 -0.00038 -0.00033 0.00020
Au35 -0.00013 0.00016 0.00055
Au36 -0.00012 -0.00015 0.00002
Tl1 0.00025 0.00001 -0.00010
Tl2 0.00317 -0.02542 -0.02189

Hg2 moved by 0.01500 -0.00004 0.00010; energy -606824.572596
Na1 -0.00023 -0.00005 -0.00014
Na2 -0.00003 -0.00030 -0.00012
Na3 0.00012 0.00010 0.00043
Na4 0.00631 -0.00775 0.00872
Ag1 -0.00079 0.00024 -0.00067
Ag2 0.00037 0.00001 0.00152
Ag3 -0.00572 -0.00165 -0.00034
Hg1 0.00039 -0.00012 0.00007
Hg2 -0.06429 -0.00919 -0.00136
Hg3 0.00502 -0.00885 0.00901
Zn1 0.00019 0.00043 0.00039
Zn2 0.00011 0.00017 -0.00024
Zn3 -0.00016 -0.00002 -0.00032
Zn4 0.00001 -0.00007 0.00010
Zn5 0.00027 -0.00015 -0.00012
Zn6 0.00001 0.00028 -0.00003
Zn7 0.00028 0.00012 -0.00015
Zn8 0.00207 0.00239 -0.00185
Zn9 0.00068 0.00048 0.00004
Zn10 0.00257 -0.00016 -0.00001
Zn11 -0.00025 0.00007 -0.00034
Zn12 0.00323 0.00160 -0.00279
Au1 -0.00009 0.00017 0.00020
Au2 0.00017 0.00020 0.00007
Au3 0.00013 0.00017 -0.00038
Au4 -0.00030 -0.00027 -0.00012
Au5 0.00014 0.00005 0.00002
Au6 -0.00005 -0.00030 0.00013
Au7 0.00014 0.00004 0.00015
Au8 0.00002 0.00016 0.00000
Au9 0.00040 0.00014 -0.00002
Au10 0.00007 0.00017 0.00025
Au11 0.00046 -0.00016 0.00022
Au12 0.00000 -0.00021 -0.00057
Au13 0.00047 0.00024 0.00024
Au14 -0.00253 0.00773 -0.00267
Au15 0.02028 0.00998 0.01219
Au16 -0.00246 -0.00023 -0.00041
Au17 0.00037 -0.00015 0.00004
Au18 -0.00138 0.00157 -0.00502
Au19 0.01390 -0.00956 -0.00796
Au20 -0.00326 0.00016 0.00064
Au21 -0.00075 -0.00040 0.00075
Au22 0.00027 0.00000 -0.00032
Au23 -0.00083 0.00155 -0.00958
Au24 -0.00019 -0.00136 0.00022
Au25 -0.00002 0.00049 0.00041
Au26 0.00047 -0.00035 -0.00003
Au27 -0.00008 -0.00007 -0.00027
Au28 -0.00014 -0.00018 0.00004
Au29 0.01496 0.00749 0.00629
Au30 -0.00021 -0.00075 0.00033
Au31 -0.00006 0.00023 0.00006
Au32 -0.00009 0.00028 0.00016
Au33 0.00047 0.01064 -0.00340
Au34 0.01000 -0.00531 -0.00428
Au35 -0.00003 0.00014 -0.00031
Au36 -0.00018 0.00014 0.00142
Tl1 0.00022 -0.00019 -0.00006
Tl2 -0.00049 0.00017 -0.00023

Hg2 moved by -0.01500 0.00004 -0.00010; energy -606824.572528
Na1 -0.00004 0.00060 -0.00025
Na2 -0.00012 -0.00033 -0.00011
Na3 -0.00014 0.00034 0.00077
Na4 -0.00644 0.00816 -0.00935
Ag1 0.00013 -0.00005 -0.00013
Ag2 0.00010 -0.00036 -0.00132
Ag3 0.00579 0.00179 0.00080
Hg1 0.00024 0.00020 -0.00025
Hg2 0.06395 0.00986 0.00134
Hg3 -0.00472 0.00845 -0.00837
Zn1 -0.00028 -0.00026 -0.00018
Zn2 -0.00004 -0.00003 0.00014
Zn3 -0.00026 -0.00010 -0.00017
Zn4 -0.00002 0.00016 -0.00007
Zn5 -0.00009 -0.00008 0.00034
Zn6 0.00004 -0.00014 0.00016
Zn7 -0.00014 0.00001 0.00035
Zn8 -0.00280 -0.00227 0.00174
Zn9 -0.00033 -0.00058 0.00010
Zn10 -0.00242 0.00012 -0.00004
Zn11 -0.00012 -0.00010 0.00004
Zn12 -0.00310 -0.00187 0.00243
Au1 -0.00007 0.00020 0.00025
Au2 0.00002 -0.00003 0.00014
Au3 -0.00016 -0.00027 0.00013
Au4 -0.00020 0.00010 -0.00010
Au5 -0.00012 0.00010 0.00009
Au6 0.00002 -0.00010 0.00036
Au7 0.00010 -0.00048 0.00012
Au8 -0.00030 0.00007 0.00002
Au9 0.00008 0.00013 -0.00012
Au10 0.00048 -0.00011 -0.00027
Au11 -0.00003 0.00029 -0.00042
Au12 -0.00004 0.00091 0.00015
Au13 -0.00027 -0.00022 0.00048
Au14 0.00310 -0.00767 0.00279
Au15 -0.02123 -0.01084 -0.01300
Au16 0.00202 0.00042 0.00014
Au17 0.00022 -0.00004 -0.00024
Au18 0.00128 -0.00187 0.00495
Au19 -0.01290 0.00857 0.00727
Au20 0.00289 -0.00035 -0.00074
Au21 0.00066 0.00020 -0.00031
Au22 0.00016 -0.00046 0.00042
Au23 0.00135 -0.00190 0.00995
Au24 -0.00035 0.00103 -0.00016
Au25 -0.00019 -0.00052 -0.00027
Au26 -0.00022 0.00027 -0.00036
Au27 -0.00025 -0.00012 -0.00020
Au28 -0.00049 0.00002 -0.00004
Au29 -0.01391 -0.00693 -0.00605
Au30 -0.00011 0.00005 -0.00025
Au31 -0.00015 0.00007 0.00022
Au32 0.00002 0.00044 -0.00003
Au33 0.00009 -0.00991 0.00358
Au34 -0.01108 0.00510 0.00518
Au35 0.00025 -0.00007 -0.00028
Au36 -0.00019 0.00006 -0.00121
Tl1 0.00033 0.00015 0.00005
Tl2 -0.00003 0.00021 -0.00023

Hg2 moved by 0.00263 0.01477 -0.00005; energy -606824.572442
Na1 -0.00052 0.00068 -0.00018
Na2 -0.00009 -0.00034 -0.00002
Na3 -0.00011 0.00037 0.00080
Na4 -0.00677 0.00299 -0.00645
Ag1 -0.00016 -0.00020 -0.00034
Ag2 0.00023 -0.00041 0.00010
Ag3 -0.00289 0.01964 0.02654
Hg1 0.00019 0.00009 -0.00014
Hg2 -0.02107 -0.07873 -0.00711
Hg3 -0.00758 0.00213 -0.00601
Zn1 0.00051 0.00062 0.00055
Zn2 0.00026 0.00042 -0.00077
Zn3 0.00004 0.00048 -0.00004
Zn4 -0.00008 0.00009 0.00005
Zn5 0.00014 -0.00017 0.00016
Zn6 0.00019 0.00064 -0.00061
Zn7 0.00000 0.00024 0.00021
Zn8 0.00242 0.00105 -0.00151
Zn9 0.00064 0.00062 0.00013
Zn10 0.00056 -0.00017 -0.00021
Zn11 0.00009 0.00005 -0.00015
Zn12 0.00243 -0.00040 -0.00163
Au1 -0.00011 0.00029 0.00027
Au2 0.00023 -0.00003 -0.00024
Au3 -0.00015 0.00038 -0.00038
Au4 -0.00043 -0.00019 0.00039
Au5 0.00003 0.00039 -0.00035
Au6 -0.00018 -0.00082 -0.00045
Au7 0.00012 -0.00020 0.00002
Au8 -0.00008 0.00029 -0.00016
Au9 0.00028 -0.00008 -0.00006
Au10 -0.00027 -0.00044 0.00031
Au11 0.00025 0.00020 -0.00002
Au12 -0.00035 0.00065 0.00011
Au13 0.00014 0.00006 0.00042
Au14 0.00546 0.02470 -0.00775
Au15 0.01711 0.00262 0.00729
Au16 -0.00059 -0.00040 -0.00070
Au17 0.00011 -0.00010 0.00001
Au18 0.00138 -0.00197 -0.00487
Au19 -0.00525 -0.00075 0.00187
Au20 -0.00075 0.00776 0.00952
Au21 0.00038 -0.00026 0.00058
Au22 0.00014 -0.00044 0.00009
Au23 0.00061 -0.00465 -0.00556
Au24 -0.00123 0.00192 0.00029
Au25 0.00036 0.00047 0.00015
Au26 0.00029 -0.00029 -0.00003
Au27 -0.00042 -0.00009 -0.00010
Au28 -0.00045 -0.00011 0.00029
Au29 0.01038 -0.00002 0.00391
Au30 -0.00037 -0.00039 0.00026
Au31 -0.00002 0.00016 0.00008
Au32 -0.00003 0.00032 0.00021
Au33 0.00590 0.02329 -0.00848
Au34 -0.00074 -0.00220 -0.00057
Au35 0.00011 -0.00011 -0.00084
Au36 0.00004 0.00002 0.00091
Tl1 0.00015 0.00013 0.00023
Tl2 -0.00051 0.00021 -0.00004

Hg2 moved by -0.00263 -0.01477 0.00005; energy -606824.572427
Na1 0.00022 -0.00012 -0.00020
Na2 -0.00005 -0.00029 -0.00022
Na3 0.00010 0.00007 0.00040
Na4 0.00663 -0.00281 0.00597
Ag1 -0.00050 0.00039 -0.00046
Ag2 0.00024 0.00006 0.00008
Ag3 0.00278 -0.01861 -0.02471
Hg1 0.00044 0.00000 -0.00004
Hg2 0.02049 0.07858 0.00587
Hg3 0.00796 -0.00224 0.00650
Zn1 -0.00061 -0.00044 -0.00035
Zn2 -0.00019 -0.00027 0.00065
Zn3 -0.00046 -0.00062 -0.00046
Zn4 0.00007 0.00000 -0.00002
Zn5 0.00005 -0.00006 0.00005
Zn6 -0.00014 -0.00052 0.00077
Zn7 0.00014 -0.00011 -0.00001
Zn8 -0.00318 -0.00088 0.00139
Zn9 -0.00027 -0.00071 0.00001
Zn10 -0.00041 0.00013 0.00016
Zn11 -0.00045 -0.00007 -0.00014
Zn12 -0.00233 0.00008 0.00132
Au1 -0.00006 0.00008 0.00018
Au2 -0.00004 0.00019 0.00045
Au3 0.00012 -0.00049 0.00014
Au4 -0.00006 0.00007 -0.00060
Au5 -0.00001 -0.00023 0.00044
Au6 0.00015 0.00043 0.00095
Au7 0.00011 -0.00023 0.00025
Au8 -0.00019 -0.00007 0.00018
Au9 0.00020 0.00036 -0.00008
Au10 0.00080 0.00050 -0.00033
Au11 0.00017 -0.00007 -0.00018
Au12 0.00031 0.00005 -0.00053
Au13 0.00006 -0.00004 0.00030
Au14 -0.00537 -0.02634 0.00843
Au15 -0.01736 -0.00272 -0.00762
Au16 0.00015 0.00058 0.00042
Au17 0.00048 -0.00009 -0.00022
Au18 -0.00152 0.00177 0.00478
Au19 0.00557 0.00033 -0.00211
Au20 0.00040 -0.00833 -0.01011
Au21 -0.00048 0.00005 -0.00013
Au22 0.00029 -0.00003 0.00001
Au23 -0.00001 0.00419 0.00601
Au24 0.00073 -0.00228 -0.00025
Au25 -0.00056 -0.00051 -0.00002
Au26 -0.00003 0.00020 -0.00036
Au27 0.00009 -0.00010 -0.00035
Au28 -0.00018 -0.00005 -0.00029
Au29 -0.00993 0.00009 -0.00394
Au30 0.00006 -0.00032 -0.00018
Au31 -0.00019 0.00014 0.00020
Au32 -0.00003 0.00041 -0.00008
Au33 -0.00472 -0.02116 0.00809
Au34 0.00037 0.00170 0.00109
Au35 0.00011 0.00017 0.00025
Au36 -0.00041 0.00018 -0.00070
Tl1 0.00041 -0.00016 -0.00024
Tl2 0.00000 0.00016 -0.00041

Hg2 moved by 0.00407 0.00068 0.01442; energy -606824.572510
Na1 -0.00024 0.00040 -0.00043
Na2 -0.00007 -0.00029 -0.00008
Na3 -0.00011 0.00040 0.00072
Na4 0.00979 -0.00927 0.00784
Ag1 -0.00071 0.00054 -0.00073
Ag2 0.00134 0.00029 0.00243
Ag3 -0.00247 0.02612 0.02192
Hg1 0.00045 -0.00005 0.00017
Hg2 -0.01900 -0.01301 -0.06788
Hg3 0.00936 -0.00944 0.00639
Zn1 0.00042 0.00051 0.00047
Zn2 -0.00014 -0.00073 0.00074
Zn3 -0.00021 0.00027 -0.00009
Zn4 -0.00006 0.00001 0.00010
Zn5 -0.00041 0.00003 0.00081
Zn6 0.00007 -0.00033 0.00045
Zn7 -0.00001 -0.00008 -0.00008
Zn8 -0.00110 -0.00001 -0.00088
Zn9 0.00039 0.00017 0.00029
Zn10 0.00095 -0.00020 -0.00007
Zn11 -0.00044 -0.00012 -0.00029
Zn12 -0.00185 -0.00075 -0.00051
Au1 -0.00023 0.00006 0.00029
Au2 0.00012 -0.00023 0.00006
Au3 0.00019 0.00016 -0.00009
Au4 0.00003 0.00079 -0.00041
Au5 0.00009 -0.00014 0.00018
Au6 -0.00026 -0.00120 -0.00023
Au7 0.00032 -0.00013 0.00021
Au8 0.00001 0.00009 0.00011
Au9 0.00018 -0.00015 -0.00012
Au10 0.00062 0.00038 -0.00031
Au11 -0.00007 0.00018 -0.00037
Au12 -0.00033 0.00066 -0.00011
Au13 0.00017 0.00001 0.00051
Au14 -0.00232 -0.00408 -0.00407
Au15 0.01386 0.00495 0.00397
Au16 -0.00121 -0.00045 -0.00080
Au17 0.00064 0.00002 -0.00024
Au18 -0.00389 -0.00259 0.00828
Au19 -0.00494 0.00128 -0.00319
Au20 -0.00066 0.00980 0.00544
Au21 0.00002 -0.00014 0.00037
Au22 0.00055 -0.00031 0.00004
Au23 -0.00367 -0.00420 0.02058
Au24 -0.00041 -0.00024 -0.00062
Au25 0.00050 0.00036 0.00061
Au26 0.00024 -0.00024 0.00001
Au27 -0.00021 -0.00015 -0.00025
Au28 -0.00015 -0.00007 -0.00136
Au29 0.00873 0.00418 0.00071
Au30 -0.00045 -0.00053 -0.00010
Au31 0.00017 -0.00008 0.00047
Au32 -0.00003 0.00049 0.00077
Au33 -0.00135 -0.00334 -0.00277
Au34 -0.00351 -0.00021 -0.00164
Au35 0.00006 -0.00047 -0.00052
Au36 0.00122 0.00043 0.00264
Tl1 0.00014 0.00033 0.00073
Tl2 -0.00018 0.00035 -0.00008

Hg2 moved by -0.00407 -0.00068 -0.01442; energy -606824.572514
Na1 -0.00004 0.00015 0.00004
Na2 -0.00007 -0.00034 -0.00016
Na3 0.00010 0.00004 0.00049
Na4 -0.01013 0.00979 -0.00842
Ag1 0.00005 -0.00036 -0.00008
Ag2 -0.00083 -0.00062 -0.00220
Ag3 0.00235 -0.02454 -0.02037
Hg1 0.00018 0.00015 -0.00035
Hg2 0.01846 0.01220 0.06761
Hg3 -0.00882 0.00897 -0.00585
Zn1 -0.00052 -0.00034 -0.00026
Zn2 0.00022 0.00090 -0.00085
Zn3 -0.00021 -0.00040 -0.00040
Zn4 0.00004 0.00008 -0.00008
Zn5 0.00059 -0.00025 -0.00059
Zn6 -0.00001 0.00045 -0.00032
Zn7 0.00015 0.00021 0.00028
Zn8 0.00039 0.00017 0.00073
Zn9 -0.00005 -0.00027 -0.00016
Zn10 -0.00081 0.00016 0.00002
Zn11 0.00007 0.00010 -0.00001
Zn12 0.00194 0.00044 0.00023
Au1 0.00006 0.00031 0.00016
Au2 0.00007 0.00040 0.00014
Au3 -0.00023 -0.00026 -0.00015
Au4 -0.00053 -0.00096 0.00019
Au5 -0.00007 0.00030 -0.00007
Au6 0.00023 0.00080 0.00072
Au7 -0.00009 -0.00031 0.00007
Au8 -0.00028 0.00013 -0.00009
Au9 0.00029 0.00042 -0.00002
Au10 -0.00007 -0.00032 0.00030
Au11 0.00049 -0.00005 0.00017
Au12 0.00029 0.00004 -0.00031
Au13 0.00003 0.00002 0.00022
Au14 0.00281 0.00419 0.00410
Au15 -0.01413 -0.00532 -0.00412
Au16 0.00078 0.00062 0.00053
Au17 -0.00004 -0.00020 0.00003
Au18 0.00355 0.00219 -0.00803
Au19 0.00521 -0.00175 0.00301
Au20 0.00031 -0.01042 -0.00576
Au21 -0.00012 -0.00007 0.00007
Au22 -0.00013 -0.00016 0.00007
Au23 0.00473 0.00410 -0.02151
Au24 -0.00013 -0.00006 0.00067
Au25 -0.00070 -0.00039 -0.00047
Au26 0.00002 0.00015 -0.00040
Au27 -0.00012 -0.00004 -0.00020
Au28 -0.00049 -0.00009 0.00138
Au29 -0.00826 -0.00394 -0.00088
Au30 0.00013 -0.00018 0.00018
Au31 -0.00039 0.00039 -0.00020
Au32 -0.00005 0.00024 -0.00063
Au33 0.00199 0.00388 0.00309
Au34 0.00314 -0.00029 0.00213
Au35 0.00016 0.00054 -0.00007
Au36 -0.00163 -0.00025 -0.00248
Tl1 0.00042 -0.00037 -0.00075
Tl2 -0.00033 0.00002 -0.00037

Hg3 moved by 0.01500 -0.00004 0.00010; energy -606824.572557
Na1 -0.00013 0.00036 -0.00016
Na2 0.00015 -0.00052 0.00008
Na3 -0.00008 0.00017 0.00054
Na4 0.00006 0.00003 -0.00015
Ag1 0.00542 -0.00959 0.00885
Ag2 -0.00473 -0.00316 -0.00172
Ag3 0.00014 -0.00101 0.00026
Hg1 0.00027 -0.00027 -0.00048
Hg2 0.00447 -0.00862 0.00815
Hg3 -0.06764 -0.00279 0.00132
Zn1 0.00016 0.00016 0.00013
Zn2 0.00009 -0.00010 0.00000
Zn3 -0.00003 0.00035 0.00014
Zn4 0.00001 0.00033 -0.00022
Zn5 -0.00001 0.00002 -0.00011
Zn6 0.00261 0.00211 -0.00154
Zn7 0.00046 0.00013 -0.00043
Zn8 0.00228 -0.00013 -0.00007
Zn9 0.00022 0.00022 0.00006
Zn10 0.00274 0.00192 -0.00263
Zn11 0.00021 0.00061 -0.00006
Zn12 -0.00008 -0.00011 -0.00032
Au1 -0.00199 -0.00006 0.00014
Au2 0.00023 0.00007 0.00006
Au3 -0.00216 0.00988 -0.00308
Au4 0.00011 0.00013 -0.00008
Au5 0.00014 0.00014 0.00011
Au6 0.00000 -0.00027 -0.00001
Au7 0.00051 -0.00054 0.00031
Au8 -0.00008 -0.00124 0.00011
Au9 0.00009 -0.00006 0.00018
Au10 0.00017 -0.00003 -0.00001
Au11 0.01983 -0.01281 -0.01187
Au12 0.00003 0.00053 -0.00023
Au13 0.00028 0.00009 0.00045
Au14 0.01946 0.01024 0.01013
Au15 0.00021 -0.00033 -0.00002
Au16 -0.00007 -0.00002 -0.00024
Au17 0.00010 -0.00044 0.00002
Au18 0.00795 -0.00425 -0.00441
Au19 -0.00243 0.00146 -0.00650
Au20 -0.00008 0.00005 0.00163
Au21 0.01678 0.00925 0.00662
Au22 -0.00033 0.00155 -0.00620
Au23 0.00046 -0.00005 0.00011
Au24 -0.00336 0.00033 0.00110
Au25 -0.00022 -0.00034 -0.00002
Au26 0.00031 -0.00003 -0.00022
Au27 -0.00001 -0.00008 -0.00021
Au28 -0.00036 0.00030 0.00034
Au29 -0.00171 0.00644 -0.00269
Au30 -0.00028 -0.00027 0.00012
Au31 -0.00015 0.00017 0.00021
Au32 -0.00014 0.00005 -0.00029
Au33 0.00047 0.00032 -0.00010
Au34 -0.00067 -0.00063 0.00081
Au35 0.00013 0.00008 -0.00022
Au36 -0.00013 -0.00002 -0.00005
Tl1 0.00041 0.00008 0.00260
Tl2 -0.00011 0.00021 -0.00027

Hg3 moved by -0.01500 0.00004 -0.00010; energy -606824.572516
Na1 -0.00015 0.00019 -0.00023
Na2 -0.00029 -0.00011 -0.00031
Na3 0.00006 0.00027 0.00067
Na4 -0.00009 0.00017 -0.00024
Ag1 -0.00591 0.00940 -0.00930
Ag2 0.00528 0.00267 0.00177
Ag3 -0.00009 0.00132 0.00037
Hg1 0.00036 0.00035 0.00030
Hg2 -0.00527 0.00894 -0.00897
Hg3 0.06723 0.00346 -0.00030
Zn1 -0.00026 0.00002 0.00009
Zn2 -0.00001 0.00024 -0.00010
Zn3 -0.00038 -0.00050 -0.00064
Zn4 -0.00002 -0.00024 0.00024
Zn5 0.00020 -0.00024 0.00032
Zn6 -0.00258 -0.00202 0.00171
Zn7 -0.00032 0.00000 0.00064
Zn8 -0.00300 0.00029 -0.00007
Zn9 0.00012 -0.00032 0.00008
Zn10 -0.00256 -0.00193 0.00253
Zn11 -0.00057 -0.00062 -0.00024
Zn12 0.00018 -0.00020 0.00001
Au1 0.00183 0.00045 0.00032
Au2 -0.00004 0.00010 0.00014
Au3 0.00221 -0.01003 0.00286
Au4 -0.00060 -0.00029 -0.00014
Au5 -0.00011 0.00001 0.00000
Au6 -0.00002 -0.00013 0.00051
Au7 -0.00026 0.00010 -0.00004
Au8 -0.00021 0.00146 -0.00008
Au9 0.00039 0.00033 -0.00031
Au10 0.00037 0.00009 -0.00001
Au11 -0.01834 0.01224 0.01097
Au12 -0.00007 0.00017 -0.00020
Au13 -0.00008 -0.00006 0.00027
Au14 -0.02014 -0.01082 -0.01067
Au15 0.00013 0.00026 -0.00006
Au16 -0.00037 0.00020 -0.00004
Au17 0.00050 0.00025 -0.00022
Au18 -0.00852 0.00419 0.00451
Au19 0.00264 -0.00193 0.00626
Au20 -0.00030 -0.00029 -0.00178
Au21 -0.01586 -0.00890 -0.00582
Au22 0.00080 -0.00205 0.00640
Au23 0.00014 -0.00032 0.00029
Au24 0.00284 -0.00062 -0.00102
Au25 0.00001 0.00028 0.00016
Au26 -0.00005 -0.00005 -0.00018
Au27 -0.00032 -0.00010 -0.00025
Au28 -0.00027 -0.00045 -0.00032
Au29 0.00180 -0.00627 0.00250
Au30 -0.00003 -0.00044 -0.00005
Au31 -0.00006 0.00014 0.00007
Au32 0.00007 0.00068 0.00042
Au33 0.00017 0.00026 0.00034
Au34 0.00025 0.00015 -0.00027
Au35 0.00009 -0.00002 -0.00036
Au36 -0.00024 0.00022 0.00026
Tl1 0.00012 -0.00012 -0.00260
Tl2 -0.00041 0.00016 -0.00019

Hg3 moved by 0.00263 0.01477 -0.00005; energy -606824.572458
Na1 -0.00013 0.00020 -0.00023
Na2 -0.00024 -0.00017 -0.00025
Na3 -0.00003 0.00019 0.00084
Na4 -0.00011 0.00017 -0.00014
Ag1 -0.00895 0.00382 -0.00684
Ag2 -0.00372 0.01938 0.02422
Ag3 -0.00109 0.00181 0.00041
Hg1 0.00005 0.00009 0.00005
Hg2 -0.00809 0.00218 -0.00606
Hg3 -0.01479 -0.07840 -0.00575
Zn1 -0.00005 0.00029 0.00030
Zn2 0.00004 0.00024 -0.00017
Zn3 0.00024 0.00044 -0.00009
Zn4 0.00027 0.00078 -0.00080
Zn5 0.00013 -0.00004 -0.00009
Zn6 0.00277 0.00075 -0.00115
Zn7 0.00007 0.00003 0.00016
Zn8 0.00018 -0.00009 -0.00029
Zn9 0.00033 0.00063 0.00022
Zn10 0.00215 -0.00003 -0.00152
Zn11 0.00050 0.00060 0.00001
Zn12 0.00009 0.00001 -0.00067
Au1 -0.00010 -0.00033 -0.00029
Au2 -0.00017 0.00060 -0.00021
Au3 0.00625 0.02867 -0.00858
Au4 -0.00011 0.00013 0.00002
Au5 -0.00004 0.00007 0.00014
Au6 -0.00011 -0.00021 0.00038
Au7 -0.00003 -0.00008 0.00012
Au8 -0.00145 0.00239 0.00025
Au9 -0.00006 0.00011 -0.00003
Au10 0.00016 -0.00062 -0.00090
Au11 -0.00661 -0.00106 0.00212
Au12 0.00000 0.00051 -0.00038
Au13 -0.00003 0.00014 0.00064
Au14 0.01443 0.00090 0.00620
Au15 0.00059 -0.00029 0.00022
Au16 -0.00022 -0.00004 -0.00013
Au17 0.00048 -0.00033 0.00013
Au18 -0.00110 -0.00208 0.00012
Au19 0.00098 -0.00399 -0.00523
Au20 -0.00001 -0.00063 0.00084
Au21 0.01148 0.00091 0.00382
Au22 0.00213 -0.00240 -0.00571
Au23 0.00029 -0.00002 0.00016
Au24 -0.00044 0.00717 0.00962
Au25 -0.00040 -0.00076 0.00043
Au26 -0.00012 0.00007 -0.00039
Au27 0.00012 -0.00018 -0.00029
Au28 0.00017 0.00041 0.00028
Au29 0.00544 0.01830 -0.00671
Au30 -0.00045 -0.00046 0.00013
Au31 -0.00016 0.00004 -0.00048
Au32 -0.00044 0.00041 0.00044
Au33 0.00002 0.00052 -0.00004
Au34 -0.00036 -0.00022 0.00038
Au35 0.00020 0.00006 -0.00031
Au36 -0.00010 0.00012 0.00034
Tl1 0.00054 -0.00093 0.00076
Tl2 -0.00040 0.00023 -0.00004

Hg3 moved by -0.00263 -0.01477 0.00005; energy -606824.572428
Na1 -0.00015 0.00035 -0.00016
Na2 0.00010 -0.00045 0.00002
Na3 0.00002 0.00026 0.00036
Na4 0.00007 0.00003 -0.00025
Ag1 0.00853 -0.00367 0.00621
Ag2 0.00399 -0.01891 -0.02286
Ag3 0.00111 -0.00149 0.00023
Hg1 0.00059 0.00000 -0.00023
Hg2 0.00722 -0.00215 0.00540
Hg3 0.01536 0.07850 0.00517
Zn1 -0.00004 -0.00011 -0.00008
Zn2 0.00003 -0.00010 0.00007
Zn3 -0.00067 -0.00058 -0.00041
Zn4 -0.00029 -0.00070 0.00085
Zn5 0.00007 -0.00018 0.00031
Zn6 -0.00274 -0.00061 0.00129
Zn7 0.00007 0.00010 0.00003
Zn8 -0.00091 0.00025 0.00015
Zn9 0.00002 -0.00074 -0.00009
Zn10 -0.00199 -0.00004 0.00145
Zn11 -0.00084 -0.00062 -0.00031
Zn12 0.00001 -0.00032 0.00034
Au1 -0.00007 0.00071 0.00072
Au2 0.00036 -0.00044 0.00043
Au3 -0.00684 -0.03080 0.00897
Au4 -0.00039 -0.00029 -0.00025
Au5 0.00006 0.00008 -0.00003
Au6 0.00008 -0.00019 0.00012
Au7 0.00027 -0.00035 0.00015
Au8 0.00120 -0.00221 -0.00023
Au9 0.00054 0.00016 -0.00011
Au10 0.00038 0.00069 0.00088
Au11 0.00705 0.00129 -0.00231
Au12 -0.00003 0.00018 -0.00005
Au13 0.00023 -0.00011 0.00008
Au14 -0.01436 -0.00077 -0.00629
Au15 -0.00025 0.00022 -0.00031
Au16 -0.00022 0.00023 -0.00014
Au17 0.00012 0.00014 -0.00034
Au18 0.00099 0.00179 -0.00027
Au19 -0.00072 0.00344 0.00503
Au20 -0.00036 0.00040 -0.00098
Au21 -0.01122 -0.00113 -0.00326
Au22 -0.00172 0.00201 0.00587
Au23 0.00031 -0.00034 0.00024
Au24 -0.00008 -0.00779 -0.00999
Au25 0.00019 0.00074 -0.00028
Au26 0.00038 -0.00015 0.00000
Au27 -0.00045 0.00000 -0.00016
Au28 -0.00080 -0.00057 -0.00027
Au29 -0.00491 -0.01700 0.00608
Au30 0.00013 -0.00025 -0.00004
Au31 -0.00005 0.00027 0.00076
Au32 0.00037 0.00031 -0.00031
Au33 0.00061 0.00008 0.00027
Au34 -0.00005 -0.00026 0.00016
Au35 0.00002 0.00001 -0.00028
Au36 -0.00028 0.00008 -0.00013
Tl1 0.00000 0.00089 -0.00080
Tl2 -0.00012 0.00014 -0.00042

Hg3 moved by 0.00407 0.00068 0.01442; energy -606824.572547
Na1 -0.00018 0.00036 -0.00015
Na2 0.00017 -0.00052 0.00012
Na3 -0.00008 0.00040 0.00093
Na4 0.00002 0.00002 -0.00013
Ag1 0.00914 -0.00968 0.00583
Ag2 -0.00303 0.02380 0.01794
Ag3 -0.00002 -0.00014 -0.00020
Hg1 -0.00017 0.00035 0.00008
Hg2 0.00870 -0.00957 0.00576
Hg3 -0.01702 -0.01066 -0.06303
Zn1 -0.00013 0.00005 -0.00014
Zn2 0.00004 0.00012 0.00008
Zn3 0.00005 0.00038 0.00020
Zn4 -0.00014 -0.00028 0.00026
Zn5 -0.00008 -0.00015 0.00008
Zn6 -0.00062 -0.00018 -0.00070
Zn7 -0.00028 0.00013 0.00057
Zn8 0.00037 -0.00006 -0.00030
Zn9 0.00021 0.00070 0.00029
Zn10 -0.00166 -0.00071 -0.00018
Zn11 -0.00006 0.00027 -0.00015
Zn12 -0.00005 -0.00098 0.00035
Au1 -0.00071 -0.00038 -0.00025
Au2 0.00038 -0.00007 0.00029
Au3 -0.00249 -0.00447 -0.00459
Au4 0.00006 0.00008 -0.00018
Au5 -0.00012 -0.00023 0.00014
Au6 0.00012 -0.00061 0.00015
Au7 0.00001 -0.00027 -0.00017
Au8 -0.00030 0.00007 -0.00054
Au9 0.00070 0.00056 -0.00040
Au10 0.00024 -0.00090 -0.00037
Au11 -0.00694 0.00205 -0.00298
Au12 0.00004 0.00050 -0.00015
Au13 0.00073 0.00037 -0.00078
Au14 0.01416 0.00618 0.00278
Au15 0.00012 -0.00026 0.00004
Au16 -0.00056 0.00006 0.00033
Au17 0.00047 -0.00024 -0.00002
Au18 -0.00172 0.00002 -0.00275
Au19 -0.00484 -0.00366 0.01837
Au20 0.00128 0.00027 0.00296
Au21 0.00886 0.00407 0.00062
Au22 -0.00517 -0.00331 0.01025
Au23 0.00071 -0.00016 0.00050
Au24 -0.00029 0.00939 0.00606
Au25 -0.00019 0.00064 0.00003
Au26 0.00026 0.00003 -0.00023
Au27 -0.00017 -0.00024 -0.00032
Au28 0.00018 0.00009 0.00047
Au29 -0.00262 -0.00406 -0.00252
Au30 0.00008 -0.00036 0.00008
Au31 -0.00015 -0.00019 -0.00011
Au32 -0.00028 0.00073 -0.00002
Au33 0.00064 0.00051 0.00013
Au34 -0.00073 -0.00031 0.00022
Au35 0.00036 -0.00010 -0.00018
Au36 -0.00012 0.00023 0.00085
Tl1 0.00301 0.00003 0.00472
Tl2 -0.00021 0.00028 0.00005

Hg3 moved by -0.00407 -0.00068 -0.01442; energy -606824.572549
Na1 -0.00010 0.00019 -0.00023
Na2 -0.00030 -0.00010 -0.00035
Na3 0.00007 0.00004 0.00027
Na4 -0.00006 0.00018 -0.00027
Ag1 -0.00940 0.00943 -0.00643
Ag2 0.00331 -0.02303 -0.01706
Ag3 0.00007 0.00043 0.00083
Hg1 0.00081 -0.00027 -0.00025
Hg2 -0.00974 0.00997 -0.00647
Hg3 0.01755 0.00987 0.06352
Zn1 0.00003 0.00013 0.00036
Zn2 0.00003 0.00003 -0.00018
Zn3 -0.00047 -0.00052 -0.00069
Zn4 0.00013 0.00037 -0.00023
Zn5 0.00027 -0.00006 0.00013
Zn6 0.00069 0.00032 0.00082
Zn7 0.00041 0.00000 -0.00038
Zn8 -0.00109 0.00022 0.00016
Zn9 0.00013 -0.00081 -0.00015
Zn10 0.00181 0.00066 0.00015
Zn11 -0.00030 -0.00030 -0.00016
Zn12 0.00015 0.00069 -0.00066
Au1 0.00055 0.00076 0.00070
Au2 -0.00019 0.00023 -0.00009
Au3 0.00246 0.00444 0.00427
Au4 -0.00055 -0.00024 -0.00005
Au5 0.00014 0.00038 -0.00003
Au6 -0.00015 0.00021 0.00036
Au7 0.00023 -0.00017 0.00045
Au8 0.00002 0.00016 0.00056
Au9 -0.00021 -0.00028 0.00025
Au10 0.00030 0.00097 0.00036
Au11 0.00733 -0.00188 0.00290
Au12 -0.00007 0.00019 -0.00028
Au13 -0.00053 -0.00035 0.00151
Au14 -0.01423 -0.00634 -0.00274
Au15 0.00023 0.00018 -0.00012
Au16 0.00012 0.00013 -0.00060
Au17 0.00013 0.00005 -0.00019
Au18 0.00162 -0.00030 0.00258
Au19 0.00548 0.00340 -0.01978
Au20 -0.00170 -0.00053 -0.00316
Au21 -0.00868 -0.00415 -0.00024
Au22 0.00529 0.00266 -0.00966
Au23 -0.00012 -0.00020 -0.00010
Au24 -0.00024 -0.01011 -0.00624
Au25 -0.00003 -0.00069 0.00011
Au26 0.00000 -0.00011 -0.00016
Au27 -0.00016 0.00006 -0.00014
Au28 -0.00080 -0.00025 -0.00046
Au29 0.00279 0.00414 0.00245
Au30 -0.00039 -0.00035 0.00000
Au31 -0.00006 0.00049 0.00039
Au32 0.00021 0.00000 0.00015
Au33 -0.00001 0.00007 0.00010
Au34 0.00032 -0.00018 0.00032
Au35 -0.00015 0.00017 -0.00041
Au36 -0.00026 -0.00002 -0.00063
Tl1 -0.00239 -0.00006 -0.00461
Tl2 -0.00031 0.00009 -0.00051

Zn1 moved by 0.01500 -0.00004 0.00010; energy -606824.572443
Na1 -0.00022 0.00040 -0.00026
Na2 0.00109 -0.00021 -0.00031
Na3 0.00134 0.00030 0.00079
Na4 -0.00002 0.00025 -0.00014
Ag1 -0.00005 0.00006 -0.00033
Ag2 0.00026 -0.00014 0.00009
Ag3 0.00011 0.00003 0.00031
Hg1 0.00239 0.00209 -0.00171
Hg2 -0.00014 0.00057 0.00012
Hg3 0.00033 -0.00012 0.00005
Zn1 -0.07962 -0.00253 0.00334
Zn2 -0.00032 -0.00058 0.00012
Zn3 0.00163 -0.00364 0.00344
Zn4 -0.00109 0.00024 -0.00005
Zn5 0.00007 -0.00002 0.00000
Zn6 -0.00003 -0.00009 0.00084
Zn7 0.00235 -0.00424 0.00436
Zn8 -0.00051 -0.00005 -0.00005
Zn9 0.00022 0.00000 -0.00007
Zn10 0.00061 -0.00042 -0.00046
Zn11 0.00002 0.00002 -0.00013
Zn12 -0.00003 -0.00028 0.00005
Au1 -0.00268 0.00308 -0.00702
Au2 0.00033 0.00023 0.00038
Au3 -0.00011 -0.00018 -0.00021
Au4 -0.00006 0.00003 -0.00027
Au5 -0.00320 0.00231 -0.00040
Au6 0.01282 -0.01264 -0.00843
Au7 0.00016 -0.00023 0.00029
Au8 -0.00011 0.00009 -0.00006
Au9 0.01183 0.00848 0.01087
Au10 0.00063 -0.00019 0.00015
Au11 0.00073 0.00005 -0.00026
Au12 0.00019 0.00035 -0.00023
Au13 0.00070 -0.00061 0.00090
Au14 -0.00001 -0.00001 0.00120
Au15 -0.00244 -0.00060 -0.00045
Au16 0.02693 -0.01085 -0.01092
Au17 0.00081 -0.00014 -0.00011
Au18 0.00013 -0.00011 -0.00037
Au19 -0.00102 -0.00032 0.00023
Au20 0.02611 0.01090 0.01311
Au21 0.00005 0.00008 0.00016
Au22 -0.00302 0.00025 -0.00229
Au23 0.00095 -0.00005 -0.00001
Au24 0.00014 -0.00035 0.00055
Au25 0.00002 0.00001 -0.00006
Au26 0.00010 -0.00160 -0.00013
Au27 -0.00003 -0.00019 -0.00012
Au28 -0.00031 0.00015 -0.00003
Au29 0.00033 0.00010 -0.00015
Au30 -0.00007 -0.00020 0.00011
Au31 -0.00004 0.00033 0.00017
Au32 0.00006 0.00052 -0.00011
Au33 0.00038 0.00034 -0.00001
Au34 -0.00030 -0.00016 0.00030
Au35 0.00050 -0.00015 -0.00047
Au36 -0.00269 0.00718 -0.00275
Tl1 0.00373 0.00199 -0.00332
Tl2 0.00001 0.00052 -0.00026

Zn1 moved by -0.01500 0.00004 -0.00010; energy -606824.572448
Na1 -0.00006 0.00015 -0.00013
Na2 -0.00124 -0.00042 0.00007
Na3 -0.00135 0.00014 0.00041
Na4 -0.00001 -0.00005 -0.00026
Ag1 -0.00060 0.00013 -0.00048
Ag2 0.00022 -0.00021 0.00010
Ag3 -0.00007 0.00027 0.00032
Hg1 -0.00177 -0.00203 0.00156
Hg2 -0.00061 -0.00049 -0.00067
Hg3 -0.00009 -0.00003 0.00034
Zn1 0.07976 0.00236 -0.00369
Zn2 0.00038 0.00071 -0.00021
Zn3 -0.00203 0.00340 -0.00383
Zn4 0.00108 -0.00013 0.00009
Zn5 0.00012 -0.00021 0.00021
Zn6 0.00009 0.00022 -0.00073
Zn7 -0.00224 0.00449 -0.00430
Zn8 -0.00021 0.00021 -0.00009
Zn9 0.00013 -0.00011 0.00020
Zn10 -0.00045 0.00039 0.00042
Zn11 -0.00038 -0.00005 -0.00017
Zn12 0.00012 -0.00002 -0.00035
Au1 0.00261 -0.00271 0.00743
Au2 -0.00014 -0.00008 -0.00019
Au3 0.00007 0.00008 -0.00003
Au4 -0.00044 -0.00018 0.00005
Au5 0.00325 -0.00209 0.00051
Au6 -0.01204 0.01150 0.00842
Au7 0.00007 -0.00020 0.00000
Au8 -0.00017 0.00013 0.00008
Au9 -0.01211 -0.00873 -0.01168
Au10 -0.00007 0.00024 -0.00016
Au11 -0.00031 0.00008 0.00007
Au12 -0.00023 0.00035 -0.00019
Au13 -0.00052 0.00065 -0.00019
Au14 0.00053 0.00011 -0.00109
Au15 0.00280 0.00047 0.00031
Au16 -0.02939 0.01180 0.01147
Au17 -0.00023 -0.00005 -0.00010
Au18 -0.00026 -0.00015 0.00022
Au19 0.00130 -0.00014 -0.00043
Au20 -0.02476 -0.01035 -0.01233
Au21 -0.00016 -0.00028 0.00028
Au22 0.00340 -0.00071 0.00248
Au23 -0.00035 -0.00031 0.00040
Au24 -0.00066 0.00002 -0.00049
Au25 -0.00024 -0.00005 0.00020
Au26 0.00018 0.00152 -0.00026
Au27 -0.00031 0.00001 -0.00034
Au28 -0.00033 -0.00031 0.00003
Au29 -0.00018 -0.00001 0.00000
Au30 -0.00024 -0.00051 -0.00002
Au31 -0.00017 -0.00002 0.00011
Au32 -0.00013 0.00020 0.00024
Au33 0.00025 0.00025 0.00024
Au34 -0.00012 -0.00031 0.00025
Au35 -0.00028 0.00021 -0.00013
Au36 0.00222 -0.00702 0.00296
Tl1 -0.00315 -0.00198 0.00325
Tl2 -0.00053 -0.00016 -0.00019

Zn1 moved by 0.00263 0.01477 -0.00005; energy -606824.572555
Na1 -0.00008 0.00048 -0.00047
Na2 0.00001 -0.00006 0.00001
Na3 0.00005 -0.00005 0.00042
Na4 0.00039 0.00141 -0.00019
Ag1 -0.00032 0.00012 -0.00047
Ag2 0.00037 0.00003 -0.00041
Ag3 0.00003 0.00019 0.00042
Hg1 0.00241 0.00069 -0.00109
Hg2 0.00002 0.00060 0.00010
Hg3 0.00023 0.00010 0.00010
Zn1 -0.01696 -0.06516 0.00494
Zn2 -0.00081 0.00127 0.00039
Zn3 -0.00350 0.00056 -0.00292
Zn4 -0.00003 0.00195 0.00226
Zn5 0.00018 -0.00015 0.00015
Zn6 -0.00008 0.00007 0.00070
Zn7 -0.00358 0.00080 -0.00284
Zn8 -0.00054 -0.00009 0.00025
Zn9 0.00030 -0.00004 -0.00011
Zn10 -0.00024 0.00021 0.00040
Zn11 -0.00010 0.00005 0.00001
Zn12 -0.00009 -0.00018 -0.00011
Au1 0.00190 -0.00028 -0.01117
Au2 -0.00013 0.00004 0.00025
Au3 -0.00011 0.00044 0.00017
Au4 -0.00047 0.00012 -0.00049
Au5 0.00120 0.01965 -0.00200
Au6 -0.00810 0.00234 0.00418
Au7 0.00003 -0.00002 0.00061
Au8 -0.00016 0.00025 0.00000
Au9 0.00934 0.00142 0.00696
Au10 0.00031 -0.00008 0.00000
Au11 0.00018 0.00020 -0.00011
Au12 0.00004 0.00037 -0.00035
Au13 0.00016 -0.00009 0.00031
Au14 0.00025 -0.00027 0.00074
Au15 -0.00082 0.00569 0.00833
Au16 -0.00520 -0.00229 0.00147
Au17 0.00058 0.00004 -0.00039
Au18 -0.00024 0.00015 -0.00025
Au19 -0.00004 -0.00070 -0.00023
Au20 0.01550 0.00053 0.00680
Au21 -0.00012 -0.00004 0.00034
Au22 0.00045 -0.00380 -0.00291
Au23 0.00072 0.00078 0.00014
Au24 -0.00002 -0.00019 0.00006
Au25 0.00001 0.00005 -0.00018
Au26 -0.00143 0.00197 0.00016
Au27 -0.00029 0.00016 -0.00019
Au28 -0.00046 -0.00003 0.00001
Au29 0.00035 0.00017 -0.00004
Au30 -0.00018 -0.00030 0.00005
Au31 -0.00036 -0.00042 -0.00011
Au32 -0.00033 0.00089 -0.00017
Au33 0.00065 0.00037 0.00018
Au34 -0.00020 -0.00046 -0.00026
Au35 0.00024 0.00018 -0.00032
Au36 0.00598 0.03027 -0.01097
Tl1 0.00310 -0.00032 -0.00189
Tl2 -0.00002 0.00042 -0.00030

Zn1 moved by -0.00263 -0.01477 0.00005; energy -606824.572529
Na1 -0.00021 0.00007 0.00009
Na2 -0.00015 -0.00057 -0.00025
Na3 -0.00006 0.00049 0.00079
Na4 -0.00043 -0.00123 -0.00018
Ag1 -0.00033 0.00006 -0.00033
Ag2 0.00011 -0.00038 0.00058
Ag3 0.00001 0.00011 0.00021
Hg1 -0.00179 -0.00059 0.00092
Hg2 -0.00075 -0.00052 -0.00066
Hg3 0.00001 -0.00026 0.00029
Zn1 0.01621 0.06470 -0.00468
Zn2 0.00091 -0.00114 -0.00050
Zn3 0.00314 -0.00069 0.00248
Zn4 0.00003 -0.00186 -0.00229
Zn5 0.00001 -0.00008 0.00007
Zn6 0.00014 0.00007 -0.00057
Zn7 0.00366 -0.00070 0.00299
Zn8 -0.00018 0.00024 -0.00038
Zn9 0.00005 -0.00007 0.00025
Zn10 0.00039 -0.00025 -0.00046
Zn11 -0.00027 -0.00007 -0.00032
Zn12 0.00019 -0.00012 -0.00020
Au1 -0.00210 0.00073 0.01182
Au2 0.00032 0.00012 -0.00006
Au3 0.00008 -0.00054 -0.00040
Au4 -0.00002 -0.00028 0.00026
Au5 -0.00133 -0.02121 0.00240
Au6 0.00832 -0.00273 -0.00378
Au7 0.00020 -0.00041 -0.00032
Au8 -0.00012 -0.00003 0.00002
Au9 -0.00924 -0.00114 -0.00735
Au10 0.00023 0.00014 -0.00001
Au11 0.00024 -0.00007 -0.00009
Au12 -0.00008 0.00034 -0.00007
Au13 0.00003 0.00012 0.00042
Au14 0.00026 0.00037 -0.00064
Au15 0.00113 -0.00549 -0.00802
Au16 0.00488 0.00235 -0.00179
Au17 0.00001 -0.00023 0.00018
Au18 0.00011 -0.00040 0.00010
Au19 0.00032 0.00023 0.00002
Au20 -0.01545 -0.00082 -0.00674
Au21 0.00001 -0.00017 0.00011
Au22 -0.00004 0.00329 0.00311
Au23 -0.00011 -0.00113 0.00027
Au24 -0.00051 -0.00013 -0.00001
Au25 -0.00022 -0.00009 0.00032
Au26 0.00167 -0.00205 -0.00055
Au27 -0.00005 -0.00035 -0.00027
Au28 -0.00017 -0.00013 0.00000
Au29 -0.00020 -0.00008 -0.00011
Au30 -0.00013 -0.00041 0.00003
Au31 0.00016 0.00074 0.00036
Au32 0.00025 -0.00015 0.00028
Au33 -0.00002 0.00020 0.00006
Au34 -0.00022 -0.00001 0.00081
Au35 -0.00002 -0.00013 -0.00028
Au36 -0.00586 -0.02784 0.01037
Tl1 -0.00254 0.00026 0.00187
Tl2 -0.00052 -0.00006 -0.00016

Zn1 moved by 0.00407 0.00068 0.01442; energy -606824.572534
Na1 -0.00027 -0.00031 -0.00002
Na2 0.00023 -0.00007 0.00021
Na3 0.00030 0.00000 0.00038
Na4 0.00002 0.00027 -0.00024
Ag1 -0.00045 0.00008 -0.00012
Ag2 0.00007 -0.00053 0.00049
Ag3 0.00009 0.00009 0.00039
Hg1 -0.00071 -0.00040 -0.00044
Hg2 -0.00002 0.00059 0.00011
Hg3 0.00021 0.00010 -0.00012
Zn1 -0.01793 0.00021 -0.06698
Zn2 -0.00003 0.00033 -0.00024
Zn3 0.00380 -0.00413 0.00203
Zn4 -0.00045 0.00271 0.00130
Zn5 -0.00010 0.00000 -0.00005
Zn6 0.00082 0.00051 0.00139
Zn7 0.00441 -0.00495 0.00273
Zn8 -0.00053 0.00032 0.00115
Zn9 0.00006 -0.00004 0.00007
Zn10 -0.00009 0.00034 0.00035
Zn11 -0.00008 0.00011 -0.00007
Zn12 0.00021 -0.00022 0.00000
Au1 -0.00715 -0.00835 0.02489
Au2 0.00010 0.00045 0.00031
Au3 0.00011 -0.00003 0.00008
Au4 0.00019 -0.00040 0.00058
Au5 -0.00152 -0.00217 -0.00340
Au6 -0.00416 0.00189 -0.00230
Au7 0.00045 -0.00022 -0.00053
Au8 0.00019 0.00010 -0.00003
Au9 0.01373 0.00767 0.00661
Au10 0.00009 -0.00005 0.00018
Au11 -0.00003 0.00008 0.00047
Au12 -0.00006 0.00010 -0.00033
Au13 -0.00002 -0.00022 0.00046
Au14 0.00151 0.00035 0.00259
Au15 -0.00085 0.00815 0.00628
Au16 -0.00395 0.00068 -0.00424
Au17 0.00023 -0.00011 0.00019
Au18 0.00015 -0.00042 0.00023
Au19 -0.00019 -0.00049 -0.00058
Au20 0.01943 0.00711 0.00523
Au21 -0.00014 -0.00010 0.00032
Au22 -0.00390 -0.00258 0.02276
Au23 0.00065 0.00001 0.00034
Au24 -0.00002 -0.00038 0.00049
Au25 -0.00015 -0.00009 0.00021
Au26 -0.00016 0.00021 -0.00073
Au27 -0.00005 -0.00011 0.00000
Au28 -0.00016 -0.00008 0.00017
Au29 0.00015 0.00018 -0.00006
Au30 -0.00007 -0.00022 0.00007
Au31 -0.00006 0.00055 0.00044
Au32 0.00025 0.00021 0.00026
Au33 0.00042 0.00034 0.00027
Au34 -0.00017 -0.00065 -0.00015
Au35 0.00021 -0.00030 -0.00032
Au36 -0.00276 -0.00611 -0.00244
Tl1 -0.00153 -0.00052 -0.00041
Tl2 -0.00032 0.00053 -0.00026

Zn1 moved by -0.00407 -0.00068 -0.01442; energy -606824.572509
Na1 -0.00001 0.00085 -0.00036
Na2 -0.00039 -0.00056 -0.00044
Na3 -0.00031 0.00045 0.00083
Na4 -0.00005 -0.00007 -0.00016
Ag1 -0.00020 0.00010 -0.00068
Ag2 0.00041 0.00019 -0.00030
Ag3 -0.00005 0.00021 0.00024
Hg1 0.00135 0.00049 0.00025
Hg2 -0.00072 -0.00052 -0.00067
Hg3 0.00005 -0.00025 0.00050
Zn1 0.01793 0.00006 0.06741
Zn2 0.00010 -0.00018 0.00014
Zn3 -0.00410 0.00386 -0.00247
Zn4 0.00045 -0.00267 -0.00128
Zn5 0.00029 -0.00023 0.00026
Zn6 -0.00078 -0.00038 -0.00129
Zn7 -0.00442 0.00524 -0.00261
Zn8 -0.00019 -0.00015 -0.00127
Zn9 0.00029 -0.00008 0.00007
Zn10 0.00024 -0.00038 -0.00041
Zn11 -0.00028 -0.00014 -0.00024
Zn12 -0.00011 -0.00008 -0.00031
Au1 0.00645 0.00811 -0.02299
Au2 0.00009 -0.00028 -0.00011
Au3 -0.00015 -0.00010 -0.00035
Au4 -0.00068 0.00023 -0.00079
Au5 0.00155 0.00240 0.00347
Au6 0.00412 -0.00226 0.00290
Au7 -0.00022 -0.00023 0.00084
Au8 -0.00046 0.00012 0.00005
Au9 -0.01407 -0.00783 -0.00709
Au10 0.00046 0.00011 -0.00020
Au11 0.00044 0.00006 -0.00066
Au12 0.00002 0.00060 -0.00010
Au13 0.00022 0.00025 0.00027
Au14 -0.00097 -0.00023 -0.00244
Au15 0.00114 -0.00780 -0.00608
Au16 0.00367 -0.00055 0.00388
Au17 0.00035 -0.00007 -0.00040
Au18 -0.00029 0.00017 -0.00039
Au19 0.00046 0.00002 0.00036
Au20 -0.01893 -0.00702 -0.00525
Au21 0.00003 -0.00011 0.00012
Au22 0.00465 0.00233 -0.02451
Au23 -0.00005 -0.00037 0.00006
Au24 -0.00051 0.00006 -0.00044
Au25 -0.00006 0.00005 -0.00007
Au26 0.00043 -0.00032 0.00034
Au27 -0.00028 -0.00007 -0.00045
Au28 -0.00047 -0.00008 -0.00016
Au29 -0.00001 -0.00009 -0.00009
Au30 -0.00024 -0.00049 0.00001
Au31 -0.00015 -0.00024 -0.00016
Au32 -0.00032 0.00051 -0.00014
Au33 0.00021 0.00025 -0.00003
Au34 -0.00025 0.00018 0.00069
Au35 0.00000 0.00035 -0.00028
Au36 0.00240 0.00626 0.00276
Tl1 0.00207 0.00048 0.00042
Tl2 -0.00019 -0.00016 -0.00019

Zn2 moved by 0.01500 -0.00004 0.00010; energy -606824.572338
Na1 0.00001 0.00028 -0.00049
Na2 0.00038 0.00019 -0.00048
Na3 0.00021 0.00058 0.00057
Na4 0.00063 0.00054 -0.00085
Ag1 -0.00020 0.00031 -0.00052
Ag2 0.00044 0.00016 0.00036
Ag3 0.00024 0.00017 0.00005
Hg1 0.00007 0.00028 -0.00047
Hg2 -0.00029 0.00025 -0.00050
Hg3 0.00018 -0.00008 0.00019
Zn1 -0.00039 -0.00072 0.00017
Zn2 -0.09335 0.00123 0.00341
Zn3 -0.00161 -0.00005 -0.00030
Zn4 0.00165 -0.00333 0.00366
Zn5 0.00053 -0.00059 -0.00026
Zn6 -0.00006 0.00012 -0.00002
Zn7 0.00018 0.00001 0.00022
Zn8 -0.00029 0.00005 -0.00008
Zn9 -0.00007 -0.00023 0.00095
Zn10 -0.00004 0.00012 -0.00017
Zn11 -0.00026 -0.00013 -0.00028
Zn12 0.00192 -0.00397 0.00373
Au1 -0.00024 -0.00008 0.00049
Au2 -0.00206 0.00311 -0.00794
Au3 0.00015 0.00004 -0.00017
Au4 -0.00025 -0.00009 -0.00034
Au5 0.01991 -0.01601 -0.01120
Au6 -0.00337 0.00285 -0.00036
Au7 0.00017 -0.00015 0.00026
Au8 0.00003 0.00015 0.00010
Au9 0.00042 -0.00034 0.00022
Au10 0.01783 0.01141 0.01395
Au11 0.00042 0.00001 0.00003
Au12 0.00047 0.00027 -0.00060
Au13 0.00006 -0.00117 0.00035
Au14 0.00024 0.00008 -0.00010
Au15 0.00016 -0.00010 0.00009
Au16 0.00005 -0.00005 -0.00013
Au17 0.00020 -0.00007 -0.00010
Au18 0.00026 -0.00013 -0.00008
Au19 0.00028 -0.00027 -0.00010
Au20 -0.00014 0.00009 -0.00002
Au21 0.00003 -0.00010 0.00017
Au22 0.00019 -0.00031 0.00008
Au23 -0.00228 0.00740 -0.00294
Au24 -0.00032 -0.00022 -0.00001
Au25 -0.00012 0.00006 0.00116
Au26 0.00055 -0.00042 0.00010
Au27 0.03307 -0.01414 -0.01315
Au28 -0.00302 -0.00065 -0.00001
Au29 0.00015 0.00001 -0.00029
Au30 -0.00009 -0.00061 0.00029
Au31 0.02712 0.01212 0.01343
Au32 -0.00099 0.00036 0.00036
Au33 -0.00272 0.00097 -0.00287
Au34 -0.00020 -0.00033 0.00044
Au35 0.00024 -0.00011 0.00003
Au36 0.00032 0.00058 0.00006
Tl1 0.00034 0.00040 0.00001
Tl2 0.00325 0.00027 -0.00012

Zn2 moved by -0.01500 0.00004 -0.00010; energy -606824.572349
Na1 -0.00029 0.00026 0.00010
Na2 -0.00051 -0.00080 0.00023
Na3 -0.00022 -0.00013 0.00063
Na4 -0.00069 -0.00036 0.00047
Ag1 -0.00046 -0.00013 -0.00028
Ag2 0.00005 -0.00052 -0.00019
Ag3 -0.00020 0.00013 0.00059
Hg1 0.00057 -0.00018 0.00030
Hg2 -0.00045 -0.00017 -0.00007
Hg3 0.00007 -0.00007 0.00021
Zn1 0.00031 0.00091 0.00004
Zn2 0.09324 -0.00096 -0.00308
Zn3 0.00119 -0.00010 -0.00021
Zn4 -0.00168 0.00351 -0.00372
Zn5 -0.00035 0.00035 0.00046
Zn6 0.00012 0.00001 0.00015
Zn7 -0.00004 0.00012 -0.00003
Zn8 -0.00043 0.00011 -0.00005
Zn9 0.00040 0.00011 -0.00080
Zn10 0.00019 -0.00016 0.00011
Zn11 -0.00011 0.00010 -0.00002
Zn12 -0.00180 0.00357 -0.00394
Au1 0.00008 0.00047 -0.00003
Au2 0.00216 -0.00293 0.00817
Au3 -0.00018 -0.00015 -0.00007
Au4 -0.00024 -0.00007 0.00012
Au5 -0.02102 0.01718 0.01199
Au6 0.00330 -0.00333 0.00085
Au7 0.00006 -0.00028 0.00001
Au8 -0.00031 0.00008 -0.00011
Au9 0.00006 0.00062 -0.00036
Au10 -0.01633 -0.01069 -0.01316
Au11 -0.00001 0.00012 -0.00023
Au12 -0.00051 0.00043 0.00017
Au13 0.00013 0.00119 0.00038
Au14 0.00028 0.00003 0.00020
Au15 0.00018 0.00003 -0.00017
Au16 -0.00049 0.00022 -0.00014
Au17 0.00039 -0.00012 -0.00011
Au18 -0.00038 -0.00013 -0.00006
Au19 -0.00001 -0.00022 -0.00013
Au20 -0.00024 -0.00033 -0.00011
Au21 -0.00013 -0.00011 0.00027
Au22 0.00024 -0.00015 0.00002
Au23 0.00299 -0.00768 0.00333
Au24 -0.00022 -0.00009 0.00007
Au25 -0.00009 -0.00010 -0.00104
Au26 -0.00027 0.00032 -0.00048
Au27 -0.03123 0.01301 0.01179
Au28 0.00237 0.00054 0.00006
Au29 -0.00001 0.00008 0.00014
Au30 -0.00021 -0.00011 -0.00020
Au31 -0.02914 -0.01270 -0.01413
Au32 0.00092 0.00034 -0.00025
Au33 0.00339 -0.00039 0.00300
Au34 -0.00022 -0.00015 0.00010
Au35 -0.00003 0.00018 -0.00063
Au36 -0.00069 -0.00039 0.00016
Tl1 0.00022 -0.00043 -0.00002
Tl2 -0.00377 0.00012 -0.00032

Zn2 moved by 0.00263 0.01477 -0.00005; energy -606824.572484
Na1 -0.00008 0.00020 -0.00015
Na2 0.00047 -0.00027 -0.00040
Na3 0.00038 0.00058 0.00069
Na4 0.00056 -0.00002 -0.00060
Ag1 -0.00016 0.00076 -0.00088
Ag2 0.00064 0.00025 0.00043
Ag3 0.00005 0.00039 0.00016
Hg1 0.00050 -0.00003 -0.00023
Hg2 -0.00025 0.00040 -0.00119
Hg3 -0.00003 0.00012 0.00028
Zn1 -0.00076 0.00127 0.00050
Zn2 -0.01509 -0.07033 0.00203
Zn3 -0.00048 0.00258 0.00309
Zn4 -0.00311 0.00068 -0.00277
Zn5 -0.00018 0.00009 0.00046
Zn6 0.00011 0.00009 0.00000
Zn7 0.00006 -0.00001 0.00004
Zn8 -0.00036 0.00023 0.00002
Zn9 0.00002 -0.00006 0.00081
Zn10 0.00015 -0.00009 0.00015
Zn11 -0.00027 -0.00003 0.00013
Zn12 -0.00308 0.00035 -0.00262
Au1 -0.00044 0.00018 0.00041
Au2 0.00234 -0.00123 -0.01135
Au3 -0.00013 0.00006 -0.00020
Au4 -0.00025 0.00035 0.00011
Au5 -0.01278 0.00401 0.00559
Au6 0.00287 0.02281 -0.00417
Au7 0.00008 -0.00008 0.00024
Au8 -0.00017 0.00027 0.00031
Au9 0.00013 0.00027 -0.00024
Au10 0.01354 0.00269 0.00854
Au11 0.00035 0.00008 -0.00016
Au12 0.00002 0.00041 -0.00027
Au13 -0.00112 0.00162 0.00061
Au14 0.00032 0.00048 -0.00013
Au15 0.00002 -0.00006 -0.00004
Au16 -0.00026 0.00026 -0.00022
Au17 0.00032 -0.00016 -0.00003
Au18 0.00009 0.00007 -0.00013
Au19 -0.00015 0.00021 -0.00043
Au20 -0.00058 -0.00098 -0.00009
Au21 0.00014 -0.00042 -0.00043
Au22 -0.00007 0.00002 -0.00019
Au23 0.00636 0.03083 -0.01092
Au24 0.00000 0.00011 0.00014
Au25 0.00010 -0.00024 0.00071
Au26 0.00003 0.00006 -0.00028
Au27 -0.00654 -0.00243 0.00166
Au28 -0.00158 0.00370 0.00721
Au29 -0.00006 0.00022 -0.00004
Au30 -0.00012 -0.00046 0.00024
Au31 0.01705 0.00156 0.00738
Au32 -0.00003 0.00003 -0.00022
Au33 0.00036 -0.00342 -0.00382
Au34 -0.00029 -0.00023 0.00039
Au35 0.00017 -0.00006 -0.00006
Au36 0.00030 0.00103 0.00007
Tl1 0.00057 0.00145 0.00041
Tl2 0.00032 -0.00014 -0.00053

Zn2 moved by -0.00263 -0.01477 0.00005; energy -606824.572515
Na1 -0.00020 0.00035 -0.00023
Na2 -0.00061 -0.00036 0.00016
Na3 -0.00038 -0.00013 0.00052
Na4 -0.00061 0.00022 0.00021
Ag1 -0.00050 -0.00059 0.00008
Ag2 -0.00016 -0.00060 -0.00025
Ag3 -0.00001 -0.00009 0.00048
Hg1 0.00014 0.00013 0.00005
Hg2 -0.00049 -0.00032 0.00065
Hg3 0.00028 -0.00028 0.00012
Zn1 0.00064 -0.00108 -0.00028
Zn2 0.01588 0.07122 -0.00241
Zn3 0.00005 -0.00271 -0.00351
Zn4 0.00305 -0.00060 0.00276
Zn5 0.00037 -0.00032 -0.00025
Zn6 -0.00006 0.00004 0.00014
Zn7 0.00008 0.00014 0.00016
Zn8 -0.00036 -0.00007 -0.00016
Zn9 0.00032 -0.00006 -0.00066
Zn10 0.00000 0.00004 -0.00021
Zn11 -0.00009 0.00000 -0.00044
Zn12 0.00323 -0.00064 0.00235
Au1 0.00028 0.00020 0.00005
Au2 -0.00212 0.00129 0.01139
Au3 0.00009 -0.00016 -0.00004
Au4 -0.00025 -0.00050 -0.00034
Au5 0.01248 -0.00388 -0.00536
Au6 -0.00268 -0.02147 0.00430
Au7 0.00015 -0.00036 0.00003
Au8 -0.00010 -0.00005 -0.00031
Au9 0.00035 0.00001 0.00010
Au10 -0.01252 -0.00262 -0.00825
Au11 0.00007 0.00004 -0.00003
Au12 -0.00006 0.00028 -0.00016
Au13 0.00133 -0.00161 0.00012
Au14 0.00020 -0.00037 0.00023
Au15 0.00032 -0.00001 -0.00005
Au16 -0.00017 -0.00008 -0.00005
Au17 0.00028 -0.00003 -0.00018
Au18 -0.00022 -0.00033 -0.00002
Au19 0.00043 -0.00071 0.00022
Au20 0.00019 0.00073 -0.00002
Au21 -0.00024 0.00021 0.00087
Au22 0.00049 -0.00047 0.00027
Au23 -0.00628 -0.03363 0.01220
Au24 -0.00054 -0.00042 -0.00008
Au25 -0.00031 0.00021 -0.00057
Au26 0.00024 -0.00015 -0.00011
Au27 0.00611 0.00239 -0.00209
Au28 0.00098 -0.00405 -0.00751
Au29 0.00021 -0.00013 -0.00010
Au30 -0.00020 -0.00024 -0.00016
Au31 -0.01776 -0.00121 -0.00732
Au32 -0.00005 0.00069 0.00034
Au33 0.00028 0.00406 0.00396
Au34 -0.00013 -0.00024 0.00014
Au35 0.00004 0.00013 -0.00053
Au36 -0.00069 -0.00084 0.00015
Tl1 0.00000 -0.00147 -0.00045
Tl2 -0.00084 0.00051 0.00008

Zn2 moved by 0.00407 0.00068 0.01442; energy -606824.572513
Na1 -0.00039 0.00041 0.00001
Na2 -0.00036 -0.00045 -0.00037
Na3 0.00004 0.00041 0.00050
Na4 -0.00036 -0.00007 -0.00044
Ag1 -0.00046 -0.00033 -0.00012
Ag2 0.00061 0.00005 0.00053
Ag3 0.00008 0.00028 -0.00015
Hg1 -0.00004 0.00011 -0.00028
Hg2 -0.00054 -0.00055 0.00049
Hg3 0.00017 -0.00019 0.00033
Zn1 -0.00001 0.00033 -0.00012
Zn2 -0.02178 -0.00177 -0.06656
Zn3 -0.00062 0.00329 0.00155
Zn4 0.00364 -0.00379 0.00234
Zn5 -0.00015 0.00025 0.00047
Zn6 -0.00016 0.00021 0.00009
Zn7 0.00014 0.00003 0.00028
Zn8 -0.00030 0.00026 0.00011
Zn9 0.00083 0.00035 0.00144
Zn10 -0.00011 -0.00003 -0.00001
Zn11 -0.00036 0.00028 0.00104
Zn12 0.00389 -0.00442 0.00217
Au1 -0.00041 0.00049 0.00044
Au2 -0.00696 -0.00774 0.02265
Au3 0.00055 -0.00033 0.00047
Au4 -0.00015 -0.00023 0.00006
Au5 -0.00546 0.00226 -0.00315
Au6 -0.00138 -0.00295 -0.00296
Au7 0.00031 -0.00010 0.00016
Au8 0.00026 -0.00012 -0.00025
Au9 0.00027 0.00013 -0.00003
Au10 0.01832 0.00991 0.00821
Au11 0.00014 -0.00008 0.00002
Au12 -0.00025 0.00039 0.00040
Au13 -0.00006 0.00015 -0.00010
Au14 0.00009 -0.00013 0.00031
Au15 0.00018 0.00007 0.00015
Au16 -0.00017 0.00011 0.00009
Au17 0.00034 -0.00005 -0.00009
Au18 0.00003 -0.00009 0.00006
Au19 0.00027 -0.00020 0.00016
Au20 -0.00010 0.00029 0.00014
Au21 0.00011 -0.00052 -0.00023
Au22 0.00039 -0.00018 0.00018
Au23 -0.00257 -0.00745 -0.00269
Au24 -0.00005 -0.00043 0.00020
Au25 0.00108 0.00024 0.00236
Au26 0.00032 0.00004 -0.00008
Au27 -0.00439 0.00033 -0.00496
Au28 -0.00113 0.00685 0.00504
Au29 0.00030 -0.00023 0.00020
Au30 0.00002 -0.00076 0.00045
Au31 0.02022 0.00793 0.00550
Au32 -0.00044 0.00017 -0.00021
Au33 -0.00409 -0.00239 0.02414
Au34 -0.00025 -0.00027 0.00021
Au35 0.00019 -0.00017 0.00004
Au36 0.00005 0.00029 0.00016
Tl1 0.00012 0.00036 0.00014
Tl2 0.00050 -0.00024 -0.00049

Zn2 moved by -0.00407 -0.00068 -0.01442; energy -606824.572525
Na1 0.00010 0.00014 -0.00039
Na2 0.00022 -0.00018 0.00014
Na3 -0.00005 0.00003 0.00071
Na4 0.00033 0.00027 0.00005
Ag1 -0.00019 0.00052 -0.00068
Ag2 -0.00013 -0.00040 -0.00034
Ag3 -0.00005 0.00002 0.00080
Hg1 0.00069 -0.00001 0.00010
Hg2 -0.00021 0.00061 -0.00106
Hg3 0.00008 0.00003 0.00008
Zn1 -0.00008 -0.00016 0.00032
Zn2 0.02169 0.00172 0.06626
Zn3 0.00019 -0.00337 -0.00203
Zn4 -0.00377 0.00400 -0.00236
Zn5 0.00034 -0.00048 -0.00026
Zn6 0.00021 -0.00008 0.00004
Zn7 -0.00001 0.00010 -0.00009
Zn8 -0.00042 -0.00010 -0.00025
Zn9 -0.00047 -0.00045 -0.00127
Zn10 0.00027 -0.00001 -0.00005
Zn11 0.00000 -0.00032 -0.00136
Zn12 -0.00368 0.00400 -0.00243
Au1 0.00025 -0.00012 0.00001
Au2 0.00768 0.00847 -0.02391
Au3 -0.00060 0.00024 -0.00073
Au4 -0.00035 0.00010 -0.00026
Au5 0.00555 -0.00216 0.00314
Au6 0.00135 0.00248 0.00350
Au7 -0.00008 -0.00033 0.00011
Au8 -0.00053 0.00035 0.00024
Au9 0.00021 0.00014 -0.00011
Au10 -0.01679 -0.00934 -0.00784
Au11 0.00029 0.00021 -0.00022
Au12 0.00021 0.00031 -0.00083
Au13 0.00026 -0.00011 0.00083
Au14 0.00042 0.00024 -0.00021
Au15 0.00016 -0.00014 -0.00024
Au16 -0.00026 0.00007 -0.00036
Au17 0.00025 -0.00014 -0.00012
Au18 -0.00015 -0.00017 -0.00020
Au19 0.00000 -0.00028 -0.00039
Au20 -0.00028 -0.00054 -0.00028
Au21 -0.00021 0.00030 0.00067
Au22 0.00004 -0.00029 -0.00009
Au23 0.00316 0.00713 0.00297
Au24 -0.00048 0.00012 -0.00014
Au25 -0.00132 -0.00029 -0.00227
Au26 -0.00006 -0.00012 -0.00031
Au27 0.00388 -0.00045 0.00459
Au28 0.00053 -0.00734 -0.00526
Au29 -0.00014 0.00031 -0.00033
Au30 -0.00032 0.00004 -0.00036
Au31 -0.02136 -0.00799 -0.00535
Au32 0.00037 0.00054 0.00033
Au33 0.00439 0.00275 -0.02217
Au34 -0.00016 -0.00022 0.00033
Au35 0.00002 0.00023 -0.00063
Au36 -0.00042 -0.00009 0.00005
Tl1 0.00043 -0.00040 -0.00015
Tl2 -0.00102 0.00061 0.00004

Zn3 moved by 0.01500 -0.00004 0.00010; energy -606824.572337
Na1 0.00030 0.00076 -0.00057
Na2 0.00005 -0.00032 -0.00038
Na3 0.00063 0.00067 -0.00004
Na4 0.00018 0.00045 -0.00022
Ag1 -0.00013 0.00006 -0.00062
Ag2 0.00029 -0.00022 0.00007
Ag3 0.00011 0.00034 0.00017
Hg1 0.00317 -0.00007 0.00008
Hg2 -0.00032 0.00028 -0.00031
Hg3 0.00030 0.00036 0.00041
Zn1 0.00177 -0.00356 0.00385
Zn2 -0.00137 0.00008 -0.00006
Zn3 -0.09479 -0.00014 0.00232
Zn4 -0.00011 -0.00009 0.00084
Zn5 0.00019 -0.00010 0.00014
Zn6 -0.00005 -0.00001 -0.00010
Zn7 0.00001 0.00020 -0.00003
Zn8 0.00008 -0.00038 -0.00035
Zn9 0.00198 -0.00366 0.00392
Zn10 0.00013 -0.00003 0.00011
Zn11 -0.00026 0.00009 -0.00026
Zn12 -0.00025 -0.00092 -0.00008
Au1 0.03032 -0.01251 -0.01088
Au2 0.00016 0.00011 -0.00004
Au3 -0.00011 0.00002 0.00096
Au4 -0.00243 0.00320 -0.00930
Au5 0.01753 0.01133 0.01371
Au6 -0.00317 0.00060 -0.00285
Au7 0.00055 -0.00027 -0.00016
Au8 0.00007 -0.00011 0.00046
Au9 0.00034 0.00002 0.00008
Au10 0.02139 -0.01711 -0.01190
Au11 -0.00080 0.00012 0.00011
Au12 0.00006 0.00040 -0.00004
Au13 0.00008 -0.00012 0.00044
Au14 -0.00236 -0.00053 -0.00007
Au15 0.00009 -0.00118 -0.00002
Au16 0.00029 -0.00039 0.00023
Au17 0.00040 -0.00020 0.00006
Au18 -0.00001 -0.00009 -0.00001
Au19 0.00073 0.00018 -0.00012
Au20 -0.00281 0.00764 -0.00305
Au21 0.00012 -0.00014 0.00023
Au22 0.00030 -0.00032 -0.00010
Au23 0.00036 0.00000 0.00017
Au24 0.02946 0.01308 0.01437
Au25 0.00004 0.00005 -0.00004
Au26 0.00039 -0.00020 -0.00022
Au27 -0.00045 -0.00039 -0.00004
Au28 -0.00046 -0.00001 -0.00022
Au29 0.00012 -0.00008 -0.00008
Au30 0.00003 -0.00082 0.00031
Au31 -0.00018 -0.00006 0.00005
Au32 0.00013 0.00033 0.00018
Au33 -0.00271 0.00321 -0.00056
Au34 -0.00022 -0.00022 0.00032
Au35 0.00025 0.00004 -0.00020
Au36 -0.00007 0.00009 0.00009
Tl1 0.00030 0.00028 -0.00021
Tl2 0.00035 0.00035 -0.00058

Zn3 moved by -0.01500 0.00004 -0.00010; energy -606824.572329
Na1 -0.00059 -0.00023 0.00019
Na2 -0.00019 -0.00030 0.00014
Na3 -0.00062 -0.00021 0.00123
Na4 -0.00021 -0.00026 -0.00017
Ag1 -0.00052 0.00013 -0.00018
Ag2 0.00019 -0.00013 0.00012
Ag3 -0.00007 -0.00004 0.00046
Hg1 -0.00254 0.00015 -0.00027
Hg2 -0.00043 -0.00021 -0.00026
Hg3 -0.00006 -0.00051 0.00000
Zn1 -0.00188 0.00384 -0.00374
Zn2 0.00144 0.00008 -0.00002
Zn3 0.09451 -0.00009 -0.00320
Zn4 0.00011 0.00019 -0.00083
Zn5 0.00000 -0.00013 0.00007
Zn6 0.00011 0.00014 0.00023
Zn7 0.00014 -0.00007 0.00022
Zn8 -0.00079 0.00055 0.00023
Zn9 -0.00161 0.00347 -0.00368
Zn10 0.00002 -0.00001 -0.00017
Zn11 -0.00011 -0.00012 -0.00004
Zn12 0.00033 0.00061 -0.00023
Au1 -0.03262 0.01381 0.01219
Au2 0.00003 0.00005 0.00024
Au3 0.00008 -0.00013 -0.00120
Au4 0.00204 -0.00337 0.00905
Au5 -0.01850 -0.01187 -0.01445
Au6 0.00310 -0.00099 0.00346
Au7 -0.00032 -0.00017 0.00044
Au8 -0.00033 0.00033 -0.00043
Au9 0.00013 0.00026 -0.00023
Au10 -0.01971 0.01615 0.01121
Au11 0.00123 0.00004 -0.00029
Au12 -0.00009 0.00030 -0.00038
Au13 0.00012 0.00015 0.00028
Au14 0.00289 0.00060 0.00013
Au15 0.00026 0.00111 -0.00006
Au16 -0.00075 0.00059 -0.00051
Au17 0.00019 0.00002 -0.00028
Au18 -0.00012 -0.00016 -0.00013
Au19 -0.00046 -0.00065 -0.00011
Au20 0.00234 -0.00795 0.00291
Au21 -0.00022 -0.00007 0.00020
Au22 0.00013 -0.00014 0.00020
Au23 0.00025 -0.00035 0.00022
Au24 -0.02815 -0.01249 -0.01334
Au25 -0.00025 -0.00010 0.00017
Au26 -0.00013 0.00012 -0.00017
Au27 0.00012 0.00019 -0.00043
Au28 -0.00017 -0.00015 0.00022
Au29 0.00003 0.00017 -0.00007
Au30 -0.00033 0.00010 -0.00022
Au31 -0.00003 0.00036 0.00022
Au32 -0.00020 0.00039 -0.00006
Au33 0.00338 -0.00255 0.00080
Au34 -0.00019 -0.00026 0.00022
Au35 -0.00004 0.00003 -0.00037
Au36 -0.00031 0.00011 0.00013
Tl1 0.00024 -0.00031 0.00021
Tl2 -0.00088 0.00000 0.00011

Zn3 moved by 0.00263 0.01477 -0.00005; energy -606824.572530
Na1 0.00040 0.00030 -0.00046
Na2 -0.00002 -0.00039 -0.00010
Na3 0.00056 0.00012 0.00018
Na4 0.00033 0.00047 -0.00011
Ag1 -0.00030 0.00031 -0.00051
Ag2 0.00020 -0.00007 0.00017
Ag3 0.00017 0.00081 -0.00010
Hg1 0.00082 -0.00022 -0.00030
Hg2 -0.00033 0.00062 0.00003
Hg3 0.00057 0.00043 0.00056
Zn1 -0.00322 0.00067 -0.00243
Zn2 -0.00019 0.00270 0.00319
Zn3 -0.01739 -0.06902 0.00248
Zn4 -0.00014 0.00000 0.00067
Zn5 0.00010 0.00005 0.00020
Zn6 0.00001 0.00007 0.00033
Zn7 0.00016 0.00000 0.00020
Zn8 -0.00065 0.00030 0.00034
Zn9 -0.00295 0.00048 -0.00273
Zn10 0.00011 -0.00005 -0.00010
Zn11 -0.00004 -0.00006 -0.00021
Zn12 -0.00062 0.00105 0.00021
Au1 -0.00600 -0.00218 0.00183
Au2 0.00005 0.00052 0.00038
Au3 0.00008 -0.00034 0.00052
Au4 0.00219 -0.00143 -0.01237
Au5 0.01343 0.00297 0.00872
Au6 0.00005 -0.00400 -0.00352
Au7 0.00011 -0.00024 0.00011
Au8 -0.00006 0.00004 0.00018
Au9 0.00041 0.00015 0.00010
Au10 -0.01225 0.00389 0.00527
Au11 0.00015 -0.00015 -0.00032
Au12 -0.00010 0.00040 -0.00005
Au13 -0.00003 0.00004 0.00029
Au14 -0.00108 0.00395 0.00698
Au15 -0.00093 0.00167 0.00020
Au16 -0.00041 0.00023 -0.00019
Au17 0.00027 -0.00007 0.00002
Au18 0.00011 -0.00038 -0.00076
Au19 0.00063 0.00069 -0.00005
Au20 0.00629 0.03283 -0.01113
Au21 0.00004 0.00004 0.00018
Au22 0.00019 -0.00013 0.00014
Au23 -0.00008 -0.00078 0.00019
Au24 0.01781 0.00131 0.00754
Au25 -0.00016 0.00007 0.00000
Au26 0.00005 0.00010 -0.00032
Au27 -0.00056 -0.00013 -0.00022
Au28 -0.00026 0.00036 -0.00017
Au29 -0.00018 0.00041 -0.00026
Au30 -0.00025 -0.00019 -0.00009
Au31 0.00007 0.00036 0.00021
Au32 0.00005 0.00044 0.00006
Au33 0.00286 0.01985 -0.00374
Au34 -0.00016 -0.00033 0.00033
Au35 0.00014 0.00018 -0.00006
Au36 -0.00042 0.00058 -0.00010
Tl1 0.00035 0.00037 -0.00108
Tl2 0.00001 0.00033 -0.00029

Zn3 moved by -0.00263 -0.01477 0.00005; energy -606824.572498
Na1 -0.00069 0.00025 0.00008
Na2 -0.00012 -0.00023 -0.00013
Na3 -0.00056 0.00032 0.00102
Na4 -0.00037 -0.00027 -0.00028
Ag1 -0.00036 -0.00012 -0.00030
Ag2 0.00028 -0.00028 0.00001
Ag3 -0.00013 -0.00050 0.00074
Hg1 -0.00018 0.00031 0.00012
Hg2 -0.00042 -0.00055 -0.00057
Hg3 -0.00032 -0.00059 -0.00015
Zn1 0.00306 -0.00051 0.00261
Zn2 0.00028 -0.00257 -0.00336
Zn3 0.01625 0.06805 -0.00270
Zn4 0.00014 0.00010 -0.00065
Zn5 0.00009 -0.00028 0.00001
Zn6 0.00005 0.00006 -0.00019
Zn7 -0.00002 0.00013 -0.00001
Zn8 -0.00008 -0.00014 -0.00047
Zn9 0.00335 -0.00057 0.00291
Zn10 0.00005 0.00001 0.00005
Zn11 -0.00032 0.00003 -0.00010
Zn12 0.00074 -0.00137 -0.00052
Au1 0.00594 0.00242 -0.00142
Au2 0.00014 -0.00036 -0.00017
Au3 -0.00012 0.00022 -0.00077
Au4 -0.00272 0.00139 0.01231
Au5 -0.01390 -0.00283 -0.00893
Au6 -0.00009 0.00355 0.00411
Au7 0.00012 -0.00019 0.00016
Au8 -0.00022 0.00019 -0.00016
Au9 0.00008 0.00012 -0.00024
Au10 0.01310 -0.00381 -0.00541
Au11 0.00028 0.00029 0.00013
Au12 0.00007 0.00030 -0.00037
Au13 0.00023 -0.00001 0.00043
Au14 0.00156 -0.00367 -0.00660
Au15 0.00126 -0.00173 -0.00028
Au16 -0.00003 -0.00005 -0.00008
Au17 0.00032 -0.00013 -0.00022
Au18 -0.00024 0.00013 0.00062
Au19 -0.00035 -0.00117 -0.00018
Au20 -0.00614 -0.03066 0.01016
Au21 -0.00014 -0.00026 0.00027
Au22 0.00024 -0.00033 -0.00004
Au23 0.00070 0.00043 0.00018
Au24 -0.01782 -0.00168 -0.00726
Au25 -0.00005 -0.00012 0.00014
Au26 0.00021 -0.00018 -0.00007
Au27 0.00023 -0.00006 -0.00024
Au28 -0.00037 -0.00052 0.00018
Au29 0.00034 -0.00033 0.00013
Au30 -0.00006 -0.00052 0.00018
Au31 -0.00028 -0.00007 0.00005
Au32 -0.00012 0.00029 0.00007
Au33 -0.00243 -0.02089 0.00432
Au34 -0.00025 -0.00015 0.00021
Au35 0.00008 -0.00012 -0.00051
Au36 0.00003 -0.00036 0.00030
Tl1 0.00020 -0.00041 0.00104
Tl2 -0.00054 0.00004 -0.00017

Zn3 moved by 0.00407 0.00068 0.01442; energy -606824.572498
Na1 -0.00044 0.00015 -0.00049
Na2 -0.00033 -0.00017 0.00007
Na3 -0.00035 0.00007 0.00035
Na4 0.00002 0.00029 -0.00030
Ag1 -0.00025 0.00013 -0.00095
Ag2 0.00023 -0.00024 0.00018
Ag3 -0.00014 -0.00032 0.00064
Hg1 0.00101 -0.00025 -0.00028
Hg2 -0.00042 0.00035 -0.00011
Hg3 0.00056 0.00015 0.00060
Zn1 0.00370 -0.00404 0.00238
Zn2 -0.00038 0.00340 0.00174
Zn3 -0.02268 -0.00143 -0.07077
Zn4 0.00068 0.00052 0.00130
Zn5 0.00021 0.00007 0.00026
Zn6 -0.00013 0.00042 0.00126
Zn7 -0.00007 0.00005 0.00013
Zn8 -0.00051 0.00044 0.00035
Zn9 0.00413 -0.00418 0.00259
Zn10 0.00017 0.00003 0.00006
Zn11 -0.00033 0.00020 -0.00014
Zn12 0.00003 0.00005 -0.00036
Au1 -0.00351 0.00026 -0.00462
Au2 0.00027 -0.00011 0.00036
Au3 0.00101 0.00028 0.00216
Au4 -0.00901 -0.00918 0.02676
Au5 0.01782 0.00994 0.00810
Au6 -0.00428 -0.00261 0.02420
Au7 -0.00014 -0.00023 0.00091
Au8 0.00001 -0.00016 0.00050
Au9 0.00045 -0.00021 0.00031
Au10 -0.00508 0.00214 -0.00329
Au11 -0.00031 -0.00003 -0.00039
Au12 0.00018 0.00041 -0.00016
Au13 0.00015 0.00012 0.00048
Au14 -0.00071 0.00668 0.00464
Au15 0.00003 0.00016 -0.00053
Au16 -0.00005 0.00004 0.00005
Au17 0.00029 -0.00014 -0.00012
Au18 0.00000 -0.00060 -0.00047
Au19 0.00044 -0.00018 -0.00010
Au20 -0.00299 -0.00672 -0.00313
Au21 -0.00005 -0.00007 0.00030
Au22 0.00049 -0.00047 0.00025
Au23 0.00033 0.00024 0.00043
Au24 0.02131 0.00821 0.00549
Au25 0.00049 -0.00036 0.00060
Au26 0.00013 -0.00004 -0.00001
Au27 -0.00047 0.00018 -0.00012
Au28 -0.00050 -0.00018 0.00035
Au29 0.00028 -0.00002 0.00018
Au30 -0.00014 -0.00036 0.00015
Au31 0.00003 -0.00021 0.00022
Au32 -0.00005 0.00032 0.00017
Au33 -0.00101 -0.00224 -0.00295
Au34 -0.00010 -0.00017 0.00025
Au35 0.00043 -0.00022 -0.00045
Au36 -0.00007 0.00017 0.00032
Tl1 -0.00007 -0.00068 0.00059
Tl2 -0.00030 0.00036 0.00006

Zn3 moved by -0.00407 -0.00068 -0.01442; energy -606824.572476
Na1 0.00016 0.00040 0.00010
Na2 0.00020 -0.00045 -0.00030
Na3 0.00034 0.00038 0.00086
Na4 -0.00005 -0.00009 -0.00009
Ag1 -0.00040 0.00005 0.00014
Ag2 0.00025 -0.00011 0.00001
Ag3 0.00018 0.00061 0.00000
Hg1 -0.00038 0.00034 0.00010
Hg2 -0.00032 -0.00027 -0.00045
Hg3 -0.00032 -0.00030 -0.00020
Zn1 -0.00391 0.00434 -0.00222
Zn2 0.00047 -0.00332 -0.00185
Zn3 0.02249 0.00160 0.07047
Zn4 -0.00070 -0.00043 -0.00130
Zn5 -0.00003 -0.00031 -0.00005
Zn6 0.00018 -0.00028 -0.00112
Zn7 0.00021 0.00008 0.00007
Zn8 -0.00021 -0.00028 -0.00049
Zn9 -0.00367 0.00394 -0.00240
Zn10 -0.00001 -0.00007 -0.00012
Zn11 -0.00004 -0.00023 -0.00017
Zn12 0.00006 -0.00035 0.00005
Au1 0.00352 0.00005 0.00499
Au2 -0.00008 0.00025 -0.00018
Au3 -0.00103 -0.00037 -0.00235
Au4 0.00791 0.00841 -0.02537
Au5 -0.01881 -0.01032 -0.00837
Au6 0.00461 0.00244 -0.02555
Au7 0.00037 -0.00020 -0.00064
Au8 -0.00028 0.00038 -0.00048
Au9 0.00002 0.00049 -0.00046
Au10 0.00555 -0.00202 0.00340
Au11 0.00073 0.00017 0.00019
Au12 -0.00022 0.00029 -0.00026
Au13 0.00005 -0.00010 0.00024
Au14 0.00119 -0.00629 -0.00435
Au15 0.00032 -0.00024 0.00045
Au16 -0.00039 0.00014 -0.00032
Au17 0.00031 -0.00004 -0.00009
Au18 -0.00013 0.00035 0.00032
Au19 -0.00017 -0.00030 -0.00013
Au20 0.00263 0.00641 0.00311
Au21 -0.00005 -0.00014 0.00014
Au22 -0.00007 0.00002 -0.00017
Au23 0.00028 -0.00059 -0.00004
Au24 -0.02091 -0.00816 -0.00531
Au25 -0.00070 0.00030 -0.00045
Au26 0.00013 -0.00005 -0.00039
Au27 0.00014 -0.00037 -0.00034
Au28 -0.00013 0.00002 -0.00035
Au29 -0.00013 0.00011 -0.00032
Au30 -0.00017 -0.00035 -0.00007
Au31 -0.00024 0.00050 0.00005
Au32 -0.00002 0.00040 -0.00005
Au33 0.00165 0.00290 0.00315
Au34 -0.00031 -0.00031 0.00029
Au35 -0.00022 0.00028 -0.00010
Au36 -0.00030 0.00003 -0.00011
Tl1 0.00063 0.00066 -0.00061
Tl2 -0.00024 0.00001 -0.00051

Zn4 moved by 0.01500 -0.00004 0.00010; energy -606824.572469
Na1 -0.00014 0.00028 -0.00031
Na2 0.00132 -0.00025 0.00004
Na3 0.00127 0.00040 0.00049
Na4 -0.00004 0.00014 -0.00018
Ag1 0.00113 0.00139 -0.00148
Ag2 0.00029 -0.00006 0.00019
Ag3 0.00030 0.00053 0.00061
Hg1 0.00049 -0.00003 -0.00013
Hg2 -0.00035 -0.00004 -0.00033
Hg3 0.00013 0.00019 0.00005
Zn1 -0.00113 0.00025 -0.00007
Zn2 0.00171 -0.00341 0.00357
Zn3 -0.00032 -0.00019 0.00052
Zn4 -0.07773 0.00016 0.00782
Zn5 0.00002 -0.00023 0.00032
Zn6 0.00204 -0.00337 0.00402
Zn7 -0.00029 -0.00074 0.00031
Zn8 -0.00041 0.00012 -0.00021
Zn9 0.00013 -0.00016 -0.00007
Zn10 0.00030 -0.00007 0.00002
Zn11 0.00047 -0.00038 -0.00055
Zn12 0.00001 -0.00006 -0.00029
Au1 -0.00009 0.00013 0.00014
Au2 0.02877 -0.01255 -0.01037
Au3 -0.00227 0.00376 -0.01066
Au4 -0.00042 -0.00009 0.00118
Au5 -0.00342 0.00062 -0.00238
Au6 0.01245 0.00907 0.01178
Au7 0.00055 -0.00033 0.00074
Au8 0.00047 -0.00008 -0.00033
Au9 0.01419 -0.01307 -0.00876
Au10 0.00082 -0.00003 -0.00018
Au11 0.00030 -0.00002 0.00001
Au12 -0.00089 0.00003 0.00017
Au13 0.00030 -0.00011 0.00042
Au14 0.00038 0.00020 -0.00001
Au15 0.00024 0.00001 -0.00020
Au16 0.00009 0.00026 0.00031
Au17 0.00061 -0.00040 -0.00004
Au18 -0.00001 -0.00022 -0.00022
Au19 0.00032 -0.00028 -0.00015
Au20 0.00015 -0.00037 -0.00035
Au21 -0.00006 -0.00007 0.00026
Au22 -0.00301 0.00208 -0.00042
Au23 0.00056 -0.00005 0.00008
Au24 -0.00020 -0.00008 0.00013
Au25 -0.00254 -0.00068 -0.00020
Au26 0.00016 0.00016 -0.00019
Au27 0.00051 -0.00059 0.00029
Au28 -0.00045 -0.00133 0.00012
Au29 0.00006 0.00008 -0.00013
Au30 -0.00013 -0.00019 -0.00001
Au31 -0.00284 0.00630 -0.00251
Au32 0.00038 0.00048 -0.00020
Au33 0.00042 0.00040 -0.00016
Au34 0.00012 -0.00023 0.00017
Au35 0.02184 0.00964 0.01064
Au36 -0.00008 0.00017 0.00010
Tl1 0.00071 0.00067 0.00006
Tl2 0.00278 0.00223 -0.00345

Zn4 moved by -0.01500 0.00004 -0.00010; energy -606824.572453
Na1 -0.00014 0.00027 -0.00008
Na2 -0.00147 -0.00037 -0.00027
Na3 -0.00128 0.00004 0.00072
Na4 0.00001 0.00006 -0.00021
Ag1 -0.00177 -0.00119 0.00068
Ag2 0.00019 -0.00029 0.00000
Ag3 -0.00025 -0.00024 0.00001
Hg1 0.00014 0.00012 -0.00004
Hg2 -0.00039 0.00011 -0.00023
Hg3 0.00011 -0.00035 0.00035
Zn1 0.00103 -0.00009 0.00027
Zn2 -0.00162 0.00346 -0.00357
Zn3 -0.00011 0.00004 -0.00100
Zn4 0.07747 0.00008 -0.00737
Zn5 0.00017 0.00001 -0.00011
Zn6 -0.00201 0.00360 -0.00400
Zn7 0.00044 0.00088 -0.00012
Zn8 -0.00031 0.00004 0.00008
Zn9 0.00021 0.00005 0.00021
Zn10 -0.00015 0.00003 -0.00007
Zn11 -0.00085 0.00034 0.00023
Zn12 0.00008 -0.00024 -0.00001
Au1 -0.00007 0.00025 0.00031
Au2 -0.02659 0.01188 0.00985
Au3 0.00209 -0.00385 0.01041
Au4 -0.00007 -0.00006 -0.00141
Au5 0.00348 -0.00048 0.00239
Au6 -0.01168 -0.00893 -0.01063
Au7 -0.00033 -0.00010 -0.00048
Au8 -0.00074 0.00031 0.00034
Au9 -0.01461 0.01418 0.00917
Au10 -0.00026 0.00009 0.00017
Au11 0.00011 0.00015 -0.00021
Au12 0.00085 0.00064 -0.00062
Au13 -0.00010 0.00014 0.00031
Au14 0.00014 -0.00009 0.00011
Au15 0.00011 -0.00009 0.00012
Au16 -0.00052 -0.00007 -0.00057
Au17 -0.00003 0.00022 -0.00017
Au18 -0.00012 -0.00004 0.00007
Au19 -0.00006 -0.00020 -0.00008
Au20 -0.00053 0.00013 0.00022
Au21 -0.00005 -0.00014 0.00018
Au22 0.00341 -0.00261 0.00051
Au23 0.00005 -0.00032 0.00032
Au24 -0.00033 -0.00024 -0.00009
Au25 0.00231 0.00070 0.00040
Au26 0.00012 -0.00025 -0.00019
Au27 -0.00081 0.00039 -0.00074
Au28 -0.00019 0.00117 -0.00011
Au29 0.00009 0.00001 -0.00002
Au30 -0.00018 -0.00053 0.00010
Au31 0.00271 -0.00592 0.00278
Au32 -0.00045 0.00024 0.00032
Au33 0.00021 0.00019 0.00040
Au34 -0.00053 -0.00025 0.00037
Au35 -0.02319 -0.01031 -0.01205
Au36 -0.00030 0.00002 0.00011
Tl1 -0.00016 -0.00069 -0.00008
Tl2 -0.00334 -0.00190 0.00306

Zn4 moved by 0.00263 0.01477 -0.00005; energy -606824.572532
Na1 -0.00009 0.00030 -0.00030
Na2 0.00001 -0.00060 -0.00034
Na3 0.00022 0.00049 0.00077
Na4 0.00003 0.00024 -0.00065
Ag1 0.00090 0.00035 -0.00106
Ag2 0.00028 0.00020 0.00063
Ag3 0.00035 0.00068 0.00062
Hg1 0.00040 -0.00008 -0.00006
Hg2 -0.00048 0.00009 -0.00030
Hg3 0.00041 0.00066 -0.00028
Zn1 -0.00007 0.00200 0.00271
Zn2 -0.00301 0.00072 -0.00252
Zn3 -0.00037 -0.00012 0.00041
Zn4 -0.01353 -0.06468 0.00813
Zn5 -0.00002 -0.00021 0.00020
Zn6 -0.00322 0.00065 -0.00294
Zn7 -0.00083 0.00146 0.00060
Zn8 -0.00033 0.00003 -0.00013
Zn9 0.00005 0.00005 0.00043
Zn10 0.00013 0.00006 0.00017
Zn11 -0.00042 0.00021 0.00022
Zn12 0.00011 -0.00012 -0.00010
Au1 -0.00009 0.00064 0.00039
Au2 -0.00593 -0.00172 0.00193
Au3 0.00300 -0.00100 -0.01485
Au4 -0.00021 -0.00042 0.00050
Au5 0.00022 -0.00379 -0.00360
Au6 0.00993 0.00141 0.00776
Au7 0.00022 -0.00018 0.00024
Au8 -0.00016 0.00015 0.00005
Au9 -0.01013 0.00382 0.00437
Au10 0.00070 0.00020 -0.00027
Au11 0.00023 0.00025 0.00005
Au12 -0.00010 0.00007 -0.00053
Au13 0.00006 0.00027 0.00038
Au14 0.00011 0.00030 -0.00014
Au15 0.00021 0.00010 -0.00027
Au16 -0.00035 0.00001 -0.00003
Au17 0.00020 -0.00012 -0.00019
Au18 -0.00015 0.00017 -0.00018
Au19 0.00023 -0.00027 -0.00025
Au20 -0.00014 0.00002 -0.00015
Au21 0.00003 -0.00016 0.00021
Au22 0.00231 0.01989 -0.00332
Au23 0.00022 0.00042 -0.00002
Au24 -0.00031 0.00004 0.00053
Au25 -0.00109 0.00551 0.00793
Au26 -0.00005 0.00000 -0.00019
Au27 -0.00007 -0.00005 -0.00019
Au28 -0.00169 0.00171 0.00037
Au29 0.00031 -0.00017 -0.00074
Au30 -0.00029 -0.00030 0.00007
Au31 0.00480 0.02875 -0.01033
Au32 0.00035 0.00102 0.00001
Au33 0.00023 0.00049 -0.00002
Au34 -0.00004 -0.00021 0.00027
Au35 0.01398 0.00091 0.00582
Au36 -0.00054 -0.00065 -0.00009
Tl1 0.00080 0.00060 0.00008
Tl2 0.00264 -0.00009 -0.00184

Zn4 moved by -0.00263 -0.01477 0.00005; energy -606824.572555
Na1 -0.00019 0.00025 -0.00009
Na2 -0.00015 -0.00003 0.00011
Na3 -0.00023 -0.00005 0.00044
Na4 -0.00006 -0.00004 0.00027
Ag1 -0.00154 -0.00017 0.00026
Ag2 0.00021 -0.00054 -0.00045
Ag3 -0.00031 -0.00038 0.00000
Hg1 0.00023 0.00017 -0.00012
Hg2 -0.00026 -0.00002 -0.00027
Hg3 -0.00016 -0.00081 0.00067
Zn1 -0.00003 -0.00182 -0.00245
Zn2 0.00314 -0.00056 0.00245
Zn3 -0.00005 -0.00003 -0.00090
Zn4 0.01409 0.06554 -0.00818
Zn5 0.00021 -0.00001 0.00001
Zn6 0.00321 -0.00053 0.00303
Zn7 0.00094 -0.00132 -0.00040
Zn8 -0.00039 0.00013 -0.00001
Zn9 0.00029 -0.00016 -0.00029
Zn10 0.00003 -0.00010 -0.00022
Zn11 0.00005 -0.00024 -0.00052
Zn12 -0.00001 -0.00018 -0.00021
Au1 -0.00007 -0.00026 0.00005
Au2 0.00604 0.00201 -0.00170
Au3 -0.00300 0.00076 0.01439
Au4 -0.00028 0.00027 -0.00072
Au5 -0.00019 0.00399 0.00361
Au6 -0.00957 -0.00181 -0.00701
Au7 0.00001 -0.00026 0.00003
Au8 -0.00011 0.00008 -0.00003
Au9 0.01032 -0.00355 -0.00440
Au10 -0.00016 -0.00014 0.00025
Au11 0.00019 -0.00012 -0.00025
Au12 0.00005 0.00062 0.00009
Au13 0.00014 -0.00025 0.00034
Au14 0.00041 -0.00019 0.00024
Au15 0.00013 -0.00017 0.00018
Au16 -0.00009 0.00018 -0.00024
Au17 0.00039 -0.00007 -0.00002
Au18 0.00002 -0.00042 0.00003
Au19 0.00004 -0.00022 0.00002
Au20 -0.00024 -0.00025 0.00002
Au21 -0.00014 -0.00004 0.00023
Au22 -0.00171 -0.01872 0.00313
Au23 0.00040 -0.00080 0.00044
Au24 -0.00023 -0.00036 -0.00050
Au25 0.00092 -0.00584 -0.00820
Au26 0.00032 -0.00009 -0.00020
Au27 -0.00025 -0.00014 -0.00026
Au28 0.00108 -0.00188 -0.00037
Au29 -0.00016 0.00025 0.00057
Au30 -0.00002 -0.00041 0.00001
Au31 -0.00545 -0.03069 0.01146
Au32 -0.00043 -0.00031 0.00011
Au33 0.00041 0.00009 0.00026
Au34 -0.00038 -0.00026 0.00027
Au35 -0.01418 -0.00081 -0.00660
Au36 0.00016 0.00083 0.00032
Tl1 -0.00023 -0.00062 -0.00009
Tl2 -0.00318 0.00049 0.00140

Zn4 moved by 0.00407 0.00068 0.01442; energy -606824.572489
Na1 -0.00037 0.00009 0.00038
Na2 0.00033 -0.00052 -0.00034
Na3 0.00048 0.00046 0.00098
Na4 -0.00014 -0.00026 0.00002
Ag1 -0.00084 -0.00018 -0.00070
Ag2 0.00030 -0.00003 0.00036
Ag3 0.00027 0.00049 0.00072
Hg1 0.00049 -0.00006 0.00014
Hg2 -0.00029 0.00004 -0.00023
Hg3 -0.00009 -0.00072 0.00048
Zn1 -0.00041 0.00248 0.00138
Zn2 0.00392 -0.00419 0.00231
Zn3 0.00056 0.00041 0.00105
Zn4 -0.01342 0.00316 -0.07493
Zn5 0.00024 -0.00015 0.00009
Zn6 0.00385 -0.00398 0.00256
Zn7 -0.00006 0.00035 -0.00006
Zn8 -0.00044 0.00022 -0.00014
Zn9 0.00007 0.00024 0.00122
Zn10 0.00024 0.00012 0.00010
Zn11 -0.00022 0.00036 0.00013
Zn12 -0.00008 -0.00021 -0.00016
Au1 -0.00003 -0.00022 0.00058
Au2 -0.00293 0.00033 -0.00440
Au3 -0.00972 -0.01082 0.02936
Au4 0.00116 0.00027 0.00255
Au5 -0.00322 -0.00117 0.02628
Au6 0.01346 0.00794 0.00675
Au7 0.00033 -0.00046 0.00052
Au8 -0.00049 0.00014 0.00048
Au9 -0.00412 0.00232 -0.00315
Au10 0.00024 0.00003 0.00006
Au11 0.00035 0.00010 -0.00024
Au12 -0.00048 0.00011 -0.00042
Au13 0.00025 0.00011 0.00069
Au14 0.00083 -0.00023 0.00062
Au15 -0.00002 -0.00022 0.00005
Au16 -0.00015 0.00044 0.00008
Au17 0.00039 -0.00019 0.00015
Au18 0.00010 -0.00028 0.00021
Au19 0.00004 -0.00043 -0.00009
Au20 -0.00010 -0.00049 -0.00001
Au21 -0.00005 -0.00004 0.00024
Au22 -0.00107 -0.00252 -0.00318
Au23 0.00054 -0.00025 0.00042
Au24 -0.00013 -0.00013 -0.00044
Au25 -0.00102 0.00803 0.00550
Au26 0.00019 0.00001 -0.00009
Au27 -0.00031 -0.00034 -0.00001
Au28 -0.00066 0.00013 -0.00041
Au29 0.00009 -0.00025 -0.00041
Au30 -0.00018 -0.00023 0.00025
Au31 -0.00283 -0.00712 -0.00227
Au32 0.00022 0.00047 0.00015
Au33 0.00004 0.00021 0.00008
Au34 -0.00011 -0.00011 0.00026
Au35 0.01680 0.00652 0.00438
Au36 -0.00005 0.00025 0.00037
Tl1 0.00035 0.00027 0.00025
Tl2 -0.00217 -0.00029 -0.00052

Zn4 moved by -0.00407 -0.00068 -0.01442; energy -606824.572464
Na1 0.00009 0.00045 -0.00075
Na2 -0.00047 -0.00010 0.00010
Na3 -0.00048 -0.00002 0.00023
Na4 0.00010 0.00045 -0.00041
Ag1 0.00018 0.00035 -0.00009
Ag2 0.00018 -0.00032 -0.00018
Ag3 -0.00023 -0.00020 -0.00008
Hg1 0.00014 0.00015 -0.00032
Hg2 -0.00045 0.00004 -0.00033
Hg3 0.00034 0.00058 -0.00009
Zn1 0.00030 -0.00226 -0.00117
Zn2 -0.00372 0.00420 -0.00235
Zn3 -0.00096 -0.00053 -0.00151
Zn4 0.01311 -0.00332 0.07505
Zn5 -0.00006 -0.00008 0.00013
Zn6 -0.00392 0.00424 -0.00248
Zn7 0.00021 -0.00024 0.00025
Zn8 -0.00028 -0.00006 0.00001
Zn9 0.00028 -0.00036 -0.00109
Zn10 -0.00009 -0.00016 -0.00016
Zn11 -0.00014 -0.00040 -0.00044
Zn12 0.00017 -0.00009 -0.00015
Au1 -0.00014 0.00061 -0.00010
Au2 0.00295 -0.00011 0.00467
Au3 0.01041 0.01146 -0.03140
Au4 -0.00167 -0.00043 -0.00283
Au5 0.00293 0.00111 -0.02423
Au6 -0.01270 -0.00793 -0.00597
Au7 -0.00011 0.00003 -0.00025
Au8 0.00022 0.00008 -0.00046
Au9 0.00463 -0.00208 0.00292
Au10 0.00031 0.00003 -0.00007
Au11 0.00006 0.00003 0.00004
Au12 0.00044 0.00058 -0.00002
Au13 -0.00006 -0.00009 0.00003
Au14 -0.00032 0.00035 -0.00053
Au15 0.00036 0.00015 -0.00013
Au16 -0.00029 -0.00026 -0.00035
Au17 0.00021 0.00000 -0.00036
Au18 -0.00023 0.00002 -0.00036
Au19 0.00023 -0.00005 -0.00013
Au20 -0.00028 0.00026 -0.00012
Au21 -0.00006 -0.00018 0.00021
Au22 0.00149 0.00198 0.00331
Au23 0.00007 -0.00011 -0.00002
Au24 -0.00040 -0.00019 0.00046
Au25 0.00085 -0.00848 -0.00563
Au26 0.00007 -0.00009 -0.00030
Au27 -0.00002 0.00015 -0.00045
Au28 0.00002 -0.00028 0.00042
Au29 0.00006 0.00033 0.00026
Au30 -0.00013 -0.00048 -0.00017
Au31 0.00259 0.00744 0.00243
Au32 -0.00029 0.00025 -0.00002
Au33 0.00060 0.00037 0.00017
Au34 -0.00031 -0.00037 0.00028
Au35 -0.01736 -0.00676 -0.00508
Au36 -0.00033 -0.00007 -0.00015
Tl1 0.00020 -0.00029 -0.00026
Tl2 0.00165 0.00067 0.00004

Zn5 moved by 0.01500 -0.00004 0.00010; energy -606824.572406
Na1 -0.00016 0.00044 -0.00028
Na2 -0.00004 -0.00011 -0.00010
Na3 -0.00005 0.00031 0.00055
Na4 0.00005 0.00013 -0.00034
Ag1 0.00000 0.00021 -0.00054
Ag2 0.00205 -0.00011 -0.00005
Ag3 0.00160 0.00134 -0.00114
Hg1 0.00047 0.00001 0.00003
Hg2 -0.00019 0.00005 -0.00085
Hg3 0.00001 -0.00004 0.00004
Zn1 -0.00007 0.00018 -0.00009
Zn2 0.00048 -0.00028 -0.00041
Zn3 -0.00012 -0.00009 -0.00015
Zn4 -0.00008 -0.00006 0.00020
Zn5 -0.08375 -0.00300 0.00450
Zn6 -0.00033 -0.00072 0.00017
Zn7 0.00230 -0.00403 0.00411
Zn8 -0.00138 0.00021 -0.00018
Zn9 0.00012 -0.00002 0.00002
Zn10 -0.00017 -0.00020 0.00081
Zn11 0.00231 -0.00450 0.00447
Zn12 -0.00012 -0.00027 -0.00028
Au1 -0.00016 0.00019 0.00009
Au2 0.00006 -0.00140 0.00005
Au3 0.00026 -0.00027 -0.00002
Au4 -0.00029 -0.00012 -0.00003
Au5 0.00021 0.00018 0.00000
Au6 0.00004 0.00016 0.00016
Au7 0.00013 -0.00010 0.00012
Au8 0.00013 0.00019 -0.00019
Au9 0.00035 0.00023 -0.00016
Au10 0.00022 0.00000 -0.00008
Au11 0.00027 0.00002 -0.00005
Au12 -0.00261 0.00870 -0.00347
Au13 -0.00221 0.00293 -0.00673
Au14 0.00015 -0.00006 0.00009
Au15 0.00017 -0.00006 -0.00022
Au16 0.00001 0.00017 -0.00024
Au17 -0.00326 0.00262 -0.00062
Au18 0.01586 -0.01309 -0.00978
Au19 0.00022 -0.00015 0.00002
Au20 -0.00004 -0.00009 -0.00007
Au21 0.01127 0.00821 0.00979
Au22 0.00084 -0.00059 0.00052
Au23 0.00077 -0.00015 -0.00006
Au24 -0.00011 -0.00018 -0.00002
Au25 0.00045 -0.00062 0.00041
Au26 0.00006 -0.00013 0.00117
Au27 -0.00277 -0.00089 -0.00091
Au28 0.02804 -0.01158 -0.00973
Au29 0.00037 -0.00009 0.00019
Au30 -0.00004 -0.00023 -0.00017
Au31 -0.00092 0.00007 0.00036
Au32 0.02906 0.01265 0.01304
Au33 0.00039 0.00034 0.00043
Au34 -0.00405 0.00027 -0.00315
Au35 0.00074 0.00021 -0.00034
Au36 0.00028 -0.00031 0.00067
Tl1 0.00286 0.00258 -0.00164
Tl2 0.00028 0.00095 0.00008

Zn5 moved by -0.01500 0.00004 -0.00010; energy -606824.572422
Na1 -0.00012 0.00011 -0.00010
Na2 -0.00010 -0.00051 -0.00014
Na3 0.00004 0.00014 0.00065
Na4 -0.00009 0.00006 -0.00005
Ag1 -0.00066 -0.00003 -0.00025
Ag2 -0.00158 -0.00025 0.00023
Ag3 -0.00155 -0.00102 0.00176
Hg1 0.00016 0.00008 -0.00021
Hg2 -0.00055 0.00002 0.00028
Hg3 0.00023 -0.00013 0.00035
Zn1 -0.00003 0.00000 0.00030
Zn2 -0.00040 0.00043 0.00031
Zn3 -0.00030 -0.00005 -0.00034
Zn4 0.00007 0.00015 -0.00017
Zn5 0.08392 0.00233 -0.00474
Zn6 0.00037 0.00084 -0.00004
Zn7 -0.00212 0.00404 -0.00380
Zn8 0.00066 -0.00003 0.00005
Zn9 0.00023 -0.00009 0.00012
Zn10 0.00033 0.00016 -0.00088
Zn11 -0.00272 0.00459 -0.00491
Zn12 0.00022 -0.00003 -0.00003
Au1 0.00000 0.00018 0.00036
Au2 0.00014 0.00157 0.00016
Au3 -0.00030 0.00017 -0.00023
Au4 -0.00021 -0.00003 -0.00020
Au5 -0.00019 -0.00002 0.00011
Au6 -0.00007 -0.00056 0.00033
Au7 0.00010 -0.00032 0.00015
Au8 -0.00041 0.00004 0.00022
Au9 0.00013 0.00005 0.00002
Au10 0.00032 0.00006 0.00007
Au11 0.00015 0.00010 -0.00016
Au12 0.00246 -0.00805 0.00304
Au13 0.00250 -0.00291 0.00742
Au14 0.00037 0.00016 0.00000
Au15 0.00017 -0.00002 0.00014
Au16 -0.00045 0.00001 -0.00004
Au17 0.00389 -0.00272 0.00043
Au18 -0.01504 0.01205 0.00905
Au19 0.00005 -0.00033 -0.00022
Au20 -0.00033 -0.00015 -0.00006
Au21 -0.01205 -0.00893 -0.00995
Au22 -0.00040 0.00011 -0.00041
Au23 -0.00017 -0.00021 0.00046
Au24 -0.00043 -0.00014 0.00007
Au25 -0.00068 0.00060 -0.00029
Au26 0.00020 0.00004 -0.00155
Au27 0.00246 0.00064 0.00039
Au28 -0.03078 0.01227 0.01050
Au29 -0.00024 0.00019 -0.00035
Au30 -0.00027 -0.00048 0.00025
Au31 0.00071 0.00026 -0.00006
Au32 -0.02722 -0.01106 -0.01204
Au33 0.00024 0.00025 -0.00020
Au34 0.00359 -0.00073 0.00377
Au35 -0.00052 -0.00014 -0.00025
Au36 -0.00063 0.00050 -0.00045
Tl1 -0.00233 -0.00266 0.00166
Tl2 -0.00080 -0.00056 -0.00052

Zn5 moved by 0.00263 0.01477 -0.00005; energy -606824.572500
Na1 -0.00007 0.00045 -0.00069
Na2 0.00033 0.00107 -0.00017
Na3 0.00008 0.00042 0.00033
Na4 0.00002 0.00008 -0.00031
Ag1 -0.00004 0.00044 -0.00055
Ag2 0.00034 -0.00021 -0.00002
Ag3 0.00149 0.00019 -0.00071
Hg1 0.00034 0.00014 0.00007
Hg2 -0.00037 -0.00001 -0.00023
Hg3 0.00024 -0.00002 0.00008
Zn1 0.00004 0.00005 0.00016
Zn2 -0.00035 0.00030 0.00038
Zn3 -0.00018 0.00009 -0.00004
Zn4 -0.00013 -0.00005 0.00005
Zn5 -0.01779 -0.07130 0.00510
Zn6 -0.00077 0.00132 0.00047
Zn7 -0.00347 0.00061 -0.00285
Zn8 -0.00049 0.00209 0.00241
Zn9 0.00015 -0.00019 0.00015
Zn10 -0.00007 -0.00006 0.00064
Zn11 -0.00379 0.00043 -0.00327
Zn12 -0.00009 -0.00036 0.00016
Au1 0.00000 0.00034 -0.00008
Au2 -0.00141 0.00204 0.00045
Au3 -0.00010 0.00021 -0.00018
Au4 -0.00040 -0.00004 0.00001
Au5 0.00008 0.00027 0.00011
Au6 -0.00002 -0.00009 0.00014
Au7 -0.00022 -0.00083 -0.00016
Au8 -0.00028 0.00062 -0.00041
Au9 0.00039 0.00045 -0.00020
Au10 0.00044 -0.00042 -0.00066
Au11 0.00054 0.00030 -0.00004
Au12 0.00708 0.03268 -0.01213
Au13 0.00219 -0.00043 -0.01093
Au14 -0.00001 0.00006 0.00020
Au15 0.00000 0.00047 0.00019
Au16 -0.00037 0.00033 -0.00035
Au17 0.00187 0.02202 -0.00212
Au18 -0.00851 0.00143 0.00361
Au19 0.00001 -0.00010 0.00049
Au20 -0.00009 0.00008 -0.00018
Au21 0.00925 0.00156 0.00675
Au22 0.00038 -0.00013 -0.00005
Au23 0.00027 0.00000 0.00018
Au24 -0.00021 -0.00023 -0.00009
Au25 -0.00014 -0.00005 -0.00002
Au26 0.00014 -0.00044 0.00050
Au27 -0.00130 0.00666 0.00908
Au28 -0.00572 -0.00244 0.00128
Au29 0.00020 -0.00007 -0.00009
Au30 -0.00029 -0.00006 -0.00014
Au31 -0.00030 -0.00005 -0.00013
Au32 0.01716 0.00148 0.00682
Au33 0.00015 0.00040 0.00035
Au34 -0.00035 -0.00430 -0.00218
Au35 0.00056 0.00093 -0.00036
Au36 0.00005 -0.00005 0.00000
Tl1 0.00308 0.00092 -0.00102
Tl2 0.00044 0.00102 0.00016

Zn5 moved by -0.00263 -0.01477 0.00005; energy -606824.572492
Na1 -0.00021 0.00010 0.00029
Na2 -0.00048 -0.00170 -0.00005
Na3 -0.00009 0.00003 0.00089
Na4 -0.00005 0.00012 -0.00008
Ag1 -0.00063 -0.00026 -0.00025
Ag2 0.00014 -0.00014 0.00021
Ag3 -0.00145 0.00010 0.00134
Hg1 0.00030 -0.00005 -0.00025
Hg2 -0.00037 0.00008 -0.00034
Hg3 0.00001 -0.00014 0.00031
Zn1 -0.00014 0.00013 0.00004
Zn2 0.00042 -0.00016 -0.00048
Zn3 -0.00024 -0.00023 -0.00045
Zn4 0.00013 0.00014 -0.00003
Zn5 0.01732 0.07044 -0.00481
Zn6 0.00086 -0.00121 -0.00035
Zn7 0.00368 -0.00047 0.00309
Zn8 -0.00022 -0.00193 -0.00259
Zn9 0.00019 0.00008 -0.00001
Zn10 0.00023 0.00002 -0.00070
Zn11 0.00335 -0.00049 0.00292
Zn12 0.00018 0.00006 -0.00046
Au1 -0.00016 0.00003 0.00053
Au2 0.00158 -0.00186 -0.00023
Au3 0.00006 -0.00031 -0.00007
Au4 -0.00010 -0.00012 -0.00024
Au5 -0.00004 -0.00012 0.00000
Au6 0.00000 -0.00031 0.00035
Au7 0.00046 0.00041 0.00040
Au8 -0.00001 -0.00037 0.00041
Au9 0.00010 -0.00019 0.00007
Au10 0.00010 0.00049 0.00066
Au11 -0.00012 -0.00018 -0.00017
Au12 -0.00656 -0.02968 0.01081
Au13 -0.00203 0.00054 0.01186
Au14 0.00053 0.00004 -0.00011
Au15 0.00034 -0.00055 -0.00028
Au16 -0.00007 -0.00015 0.00008
Au17 -0.00146 -0.02408 0.00218
Au18 0.00859 -0.00165 -0.00384
Au19 0.00025 -0.00039 -0.00069
Au20 -0.00028 -0.00032 0.00004
Au21 -0.00975 -0.00180 -0.00658
Au22 0.00004 -0.00034 0.00015
Au23 0.00033 -0.00036 0.00022
Au24 -0.00032 -0.00008 0.00014
Au25 -0.00007 0.00001 0.00016
Au26 0.00011 0.00034 -0.00090
Au27 0.00091 -0.00652 -0.00909
Au28 0.00519 0.00216 -0.00131
Au29 -0.00006 0.00016 -0.00006
Au30 -0.00002 -0.00065 0.00022
Au31 0.00010 0.00036 0.00041
Au32 -0.01674 -0.00080 -0.00650
Au33 0.00048 0.00019 -0.00011
Au34 -0.00008 0.00378 0.00282
Au35 -0.00033 -0.00085 -0.00023
Au36 -0.00042 0.00025 0.00021
Tl1 -0.00257 -0.00095 0.00102
Tl2 -0.00095 -0.00065 -0.00060

Zn5 moved by 0.00407 0.00068 0.01442; energy -606824.572539
Na1 -0.00024 -0.00006 -0.00002
Na2 -0.00004 -0.00014 -0.00023
Na3 -0.00010 -0.00031 0.00075
Na4 -0.00025 -0.00002 0.00042
Ag1 -0.00020 0.00023 -0.00027
Ag2 0.00077 -0.00028 0.00000
Ag3 -0.00084 -0.00016 0.00004
Hg1 0.00042 0.00005 0.00010
Hg2 -0.00054 0.00013 0.00033
Hg3 -0.00011 -0.00023 0.00020
Zn1 -0.00015 0.00017 -0.00007
Zn2 -0.00021 0.00040 0.00032
Zn3 -0.00015 0.00002 -0.00007
Zn4 0.00018 0.00007 -0.00002
Zn5 -0.01789 -0.00038 -0.06629
Zn6 -0.00003 0.00033 -0.00013
Zn7 0.00434 -0.00428 0.00265
Zn8 -0.00083 0.00268 0.00141
Zn9 0.00000 -0.00001 0.00007
Zn10 0.00054 0.00030 0.00132
Zn11 0.00444 -0.00515 0.00297
Zn12 0.00004 0.00011 0.00111
Au1 -0.00026 0.00019 0.00045
Au2 -0.00023 0.00021 -0.00042
Au3 0.00013 -0.00004 0.00016
Au4 -0.00017 0.00015 -0.00010
Au5 0.00001 0.00018 0.00003
Au6 -0.00006 -0.00020 0.00034
Au7 0.00026 0.00017 0.00015
Au8 0.00013 -0.00016 0.00022
Au9 0.00045 0.00008 0.00026
Au10 0.00054 -0.00034 -0.00043
Au11 0.00034 -0.00006 0.00007
Au12 -0.00289 -0.00658 -0.00217
Au13 -0.00665 -0.00871 0.02517
Au14 -0.00006 0.00033 0.00028
Au15 0.00034 -0.00067 -0.00004
Au16 0.00018 -0.00028 0.00042
Au17 -0.00131 -0.00151 -0.00404
Au18 -0.00480 0.00196 -0.00268
Au19 0.00044 -0.00029 -0.00068
Au20 0.00007 0.00001 -0.00017
Au21 0.01213 0.00735 0.00602
Au22 0.00014 -0.00026 0.00009
Au23 0.00009 -0.00011 0.00076
Au24 -0.00026 -0.00029 -0.00005
Au25 -0.00005 -0.00009 0.00021
Au26 0.00144 0.00030 0.00248
Au27 -0.00145 0.00929 0.00688
Au28 -0.00269 -0.00030 -0.00477
Au29 0.00019 -0.00023 0.00027
Au30 -0.00014 -0.00058 0.00033
Au31 -0.00058 0.00002 -0.00008
Au32 0.01928 0.00750 0.00377
Au33 0.00039 0.00036 0.00022
Au34 -0.00406 -0.00113 0.02278
Au35 0.00050 0.00003 -0.00029
Au36 -0.00001 -0.00015 0.00060
Tl1 -0.00075 -0.00032 -0.00103
Tl2 0.00017 0.00073 0.00040

Zn5 moved by -0.00407 -0.00068 -0.01442; energy -606824.572514
Na1 -0.00004 0.00062 -0.00036
Na2 -0.00010 -0.00048 -0.00001
Na3 0.00008 0.00075 0.00046
Na4 0.00022 0.00022 -0.00083
Ag1 -0.00045 -0.00005 -0.00052
Ag2 -0.00029 -0.00006 0.00019
Ag3 0.00087 0.00045 0.00060
Hg1 0.00022 0.00004 -0.00028
Hg2 -0.00019 -0.00006 -0.00090
Hg3 0.00035 0.00006 0.00020
Zn1 0.00005 0.00001 0.00028
Zn2 0.00028 -0.00025 -0.00042
Zn3 -0.00027 -0.00016 -0.00042
Zn4 -0.00019 0.00002 0.00004
Zn5 0.01812 0.00023 0.06661
Zn6 0.00008 -0.00019 0.00026
Zn7 -0.00407 0.00427 -0.00240
Zn8 0.00012 -0.00256 -0.00155
Zn9 0.00034 -0.00010 0.00007
Zn10 -0.00041 -0.00035 -0.00140
Zn11 -0.00497 0.00530 -0.00336
Zn12 0.00005 -0.00041 -0.00140
Au1 0.00010 0.00019 0.00000
Au2 0.00042 -0.00006 0.00063
Au3 -0.00017 -0.00006 -0.00040
Au4 -0.00032 -0.00031 -0.00013
Au5 0.00001 -0.00002 0.00008
Au6 0.00003 -0.00020 0.00015
Au7 -0.00002 -0.00059 0.00011
Au8 -0.00040 0.00039 -0.00020
Au9 0.00003 0.00019 -0.00040
Au10 0.00000 0.00041 0.00043
Au11 0.00008 0.00018 -0.00028
Au12 0.00287 0.00723 0.00186
Au13 0.00633 0.00812 -0.02298
Au14 0.00058 -0.00022 -0.00019
Au15 0.00000 0.00059 -0.00007
Au16 -0.00061 0.00045 -0.00068
Au17 0.00191 0.00142 0.00381
Au18 0.00465 -0.00219 0.00263
Au19 -0.00018 -0.00020 0.00049
Au20 -0.00044 -0.00025 0.00003
Au21 -0.01300 -0.00799 -0.00590
Au22 0.00029 -0.00020 0.00001
Au23 0.00051 -0.00025 -0.00036
Au24 -0.00028 -0.00003 0.00010
Au25 -0.00016 0.00005 -0.00007
Au26 -0.00115 -0.00038 -0.00282
Au27 0.00105 -0.00901 -0.00701
Au28 0.00223 0.00008 0.00472
Au29 -0.00005 0.00033 -0.00042
Au30 -0.00019 -0.00012 -0.00027
Au31 0.00038 0.00029 0.00036
Au32 -0.01856 -0.00648 -0.00360
Au33 0.00024 0.00022 0.00001
Au34 0.00401 0.00083 -0.02397
Au35 -0.00028 0.00003 -0.00030
Au36 -0.00035 0.00034 -0.00040
Tl1 0.00131 0.00029 0.00100
Tl2 -0.00069 -0.00035 -0.00085

Zn6 moved by 0.01500 -0.00004 0.00010; energy -606824.572445
Na1 -0.00001 0.00050 -0.00006
Na2 0.00051 0.00009 -0.00071
Na3 0.00013 0.00018 0.00030
Na4 -0.00001 0.00009 -0.00019
Ag1 0.00143 0.00011 -0.00035
Ag2 0.00053 -0.00001 -0.00001
Ag3 0.00007 0.00041 0.00037
Hg1 0.00055 -0.00011 -0.00023
Hg2 -0.00039 0.00020 -0.00024
Hg3 0.00273 0.00226 -0.00134
Zn1 -0.00011 -0.00001 0.00098
Zn2 -0.00005 0.00017 -0.00022
Zn3 -0.00029 -0.00007 -0.00037
Zn4 0.00203 -0.00364 0.00373
Zn5 -0.00025 -0.00087 0.00019
Zn6 -0.07870 -0.00277 0.00716
Zn7 -0.00103 0.00016 0.00004
Zn8 0.00215 -0.00408 0.00425
Zn9 0.00082 -0.00038 -0.00012
Zn10 0.00009 0.00003 -0.00024
Zn11 -0.00019 -0.00006 0.00001
Zn12 0.00019 -0.00012 -0.00011
Au1 -0.00029 0.00027 0.00137
Au2 0.00062 -0.00050 0.00056
Au3 0.02510 -0.01082 -0.00832
Au4 -0.00276 -0.00096 -0.00056
Au5 0.00013 0.00003 -0.00035
Au6 0.00012 -0.00042 0.00049
Au7 0.02597 0.01078 0.01134
Au8 -0.00137 0.00025 0.00035
Au9 -0.00386 0.00091 -0.00384
Au10 0.00044 0.00002 0.00021
Au11 0.00070 -0.00031 0.00058
Au12 0.00058 0.00064 -0.00013
Au13 -0.00012 -0.00005 0.00066
Au14 -0.00190 0.00383 -0.01028
Au15 0.00031 0.00019 -0.00022
Au16 -0.00021 0.00014 -0.00014
Au17 0.01738 -0.01380 -0.01029
Au18 -0.00309 0.00248 -0.00066
Au19 0.00025 -0.00028 0.00002
Au20 -0.00011 0.00002 0.00013
Au21 0.00060 -0.00057 0.00060
Au22 0.01329 0.00897 0.01032
Au23 0.00033 -0.00017 0.00017
Au24 0.00021 -0.00024 -0.00015
Au25 -0.00024 -0.00148 0.00013
Au26 -0.00005 -0.00006 -0.00044
Au27 -0.00015 -0.00023 -0.00020
Au28 0.00001 -0.00027 0.00013
Au29 0.00010 0.00023 -0.00002
Au30 0.00003 -0.00048 -0.00007
Au31 0.00013 0.00025 0.00009
Au32 -0.00007 0.00039 0.00001
Au33 0.00014 0.00028 0.00008
Au34 -0.00021 -0.00033 0.00010
Au35 -0.00272 0.00854 -0.00366
Au36 -0.00029 -0.00004 0.00000
Tl1 0.00098 0.00014 -0.00036
Tl2 -0.00018 0.00058 -0.00044

Zn6 moved by -0.01500 0.00004 -0.00010; energy -606824.572459
Na1 -0.00026 0.00004 -0.00032
Na2 -0.00066 -0.00072 0.00050
Na3 -0.00014 0.00026 0.00090
Na4 -0.00002 0.00011 -0.00020
Ag1 -0.00208 0.00008 -0.00044
Ag2 -0.00006 -0.00033 0.00020
Ag3 -0.00003 -0.00010 0.00027
Hg1 0.00009 0.00020 0.00005
Hg2 -0.00035 -0.00013 -0.00033
Hg3 -0.00246 -0.00238 0.00171
Zn1 0.00001 0.00018 -0.00075
Zn2 0.00013 -0.00003 0.00013
Zn3 -0.00013 -0.00006 -0.00011
Zn4 -0.00202 0.00363 -0.00360
Zn5 0.00045 0.00065 0.00003
Zn6 0.07897 0.00294 -0.00665
Zn7 0.00117 -0.00005 0.00014
Zn8 -0.00290 0.00437 -0.00452
Zn9 -0.00049 0.00026 0.00026
Zn10 0.00006 -0.00007 0.00019
Zn11 -0.00017 0.00002 -0.00032
Zn12 -0.00010 -0.00018 -0.00020
Au1 0.00013 0.00010 -0.00092
Au2 -0.00041 0.00065 -0.00034
Au3 -0.02335 0.00997 0.00745
Au4 0.00225 0.00086 0.00039
Au5 -0.00010 0.00013 0.00046
Au6 -0.00014 0.00001 0.00001
Au7 -0.02746 -0.01206 -0.01192
Au8 0.00109 -0.00005 -0.00035
Au9 0.00439 -0.00066 0.00356
Au10 0.00011 0.00004 -0.00022
Au11 -0.00030 0.00044 -0.00079
Au12 -0.00062 0.00005 -0.00030
Au13 0.00031 0.00008 0.00007
Au14 0.00229 -0.00370 0.01037
Au15 0.00004 -0.00026 0.00013
Au16 -0.00022 0.00005 -0.00012
Au17 -0.01779 0.01449 0.01072
Au18 0.00293 -0.00279 0.00050
Au19 0.00002 -0.00020 -0.00026
Au20 -0.00026 -0.00026 -0.00029
Au21 -0.00072 0.00037 -0.00017
Au22 -0.01209 -0.00888 -0.00958
Au23 0.00027 -0.00019 0.00023
Au24 -0.00074 -0.00008 0.00020
Au25 0.00002 0.00143 0.00001
Au26 0.00031 -0.00004 0.00005
Au27 -0.00018 0.00004 -0.00025
Au28 -0.00064 0.00010 -0.00013
Au29 0.00004 -0.00014 -0.00013
Au30 -0.00034 -0.00023 0.00016
Au31 -0.00034 0.00005 0.00018
Au32 0.00000 0.00032 0.00012
Au33 0.00049 0.00030 0.00014
Au34 -0.00021 -0.00014 0.00044
Au35 0.00304 -0.00839 0.00306
Au36 -0.00008 0.00024 0.00021
Tl1 -0.00043 -0.00015 0.00037
Tl2 -0.00034 -0.00020 -0.00002

Zn6 moved by 0.00263 0.01477 -0.00005; energy -606824.572505
Na1 0.00007 0.00059 0.00008
Na2 0.00048 -0.00044 -0.00055
Na3 0.00010 0.00014 0.00060
Na4 -0.00006 0.00010 -0.00020
Ag1 -0.00009 0.00011 -0.00056
Ag2 0.00070 0.00009 0.00015
Ag3 -0.00002 0.00077 0.00083
Hg1 0.00041 0.00014 -0.00026
Hg2 -0.00016 0.00061 -0.00077
Hg3 0.00264 0.00064 -0.00092
Zn1 -0.00022 0.00009 0.00075
Zn2 0.00007 0.00010 0.00005
Zn3 -0.00030 -0.00005 0.00010
Zn4 -0.00305 0.00062 -0.00264
Zn5 -0.00074 0.00116 0.00054
Zn6 -0.01652 -0.06872 0.00900
Zn7 -0.00003 0.00221 0.00297
Zn8 -0.00442 0.00074 -0.00353
Zn9 -0.00005 0.00021 0.00050
Zn10 0.00023 -0.00005 -0.00017
Zn11 -0.00012 -0.00007 -0.00016
Zn12 0.00011 -0.00004 -0.00006
Au1 -0.00009 -0.00011 0.00095
Au2 0.00002 0.00012 0.00003
Au3 -0.00465 -0.00177 0.00101
Au4 -0.00163 0.00543 0.00850
Au5 -0.00009 0.00019 0.00004
Au6 0.00016 -0.00036 0.00040
Au7 0.01665 0.00110 0.00657
Au8 -0.00022 -0.00008 -0.00015
Au9 0.00022 -0.00415 -0.00390
Au10 0.00022 0.00013 0.00012
Au11 0.00049 0.00003 -0.00003
Au12 0.00057 0.00127 -0.00025
Au13 -0.00019 -0.00011 0.00034
Au14 0.00343 -0.00047 -0.01467
Au15 0.00022 0.00023 -0.00017
Au16 -0.00029 0.00058 0.00024
Au17 -0.01094 0.00287 0.00490
Au18 0.00229 0.01778 -0.00240
Au19 0.00017 -0.00014 0.00004
Au20 -0.00028 -0.00005 0.00021
Au21 -0.00015 -0.00002 0.00008
Au22 0.01068 0.00172 0.00669
Au23 0.00037 -0.00010 0.00006
Au24 -0.00018 -0.00022 0.00015
Au25 -0.00130 0.00174 0.00031
Au26 0.00022 0.00035 -0.00043
Au27 -0.00025 0.00001 -0.00018
Au28 -0.00039 0.00015 0.00000
Au29 -0.00004 0.00004 -0.00013
Au30 -0.00024 -0.00021 0.00002
Au31 -0.00037 0.00049 0.00003
Au32 -0.00032 0.00002 -0.00013
Au33 0.00045 0.00005 -0.00064
Au34 -0.00052 0.00030 0.00011
Au35 0.00675 0.03344 -0.01220
Au36 -0.00002 0.00011 0.00007
Tl1 0.00043 0.00015 -0.00001
Tl2 -0.00026 0.00058 -0.00133

Zn6 moved by -0.00263 -0.01477 0.00005; energy -606824.572509
Na1 -0.00036 -0.00005 -0.00047
Na2 -0.00064 -0.00018 0.00032
Na3 -0.00011 0.00030 0.00060
Na4 0.00003 0.00010 -0.00019
Ag1 -0.00056 0.00007 -0.00023
Ag2 -0.00021 -0.00043 0.00005
Ag3 0.00007 -0.00046 -0.00021
Hg1 0.00022 -0.00005 0.00009
Hg2 -0.00058 -0.00053 0.00019
Hg3 -0.00237 -0.00081 0.00130
Zn1 0.00012 0.00007 -0.00054
Zn2 0.00000 0.00004 -0.00016
Zn3 -0.00012 -0.00008 -0.00060
Zn4 0.00309 -0.00051 0.00270
Zn5 0.00091 -0.00137 -0.00032
Zn6 0.01729 0.07017 -0.00897
Zn7 0.00017 -0.00208 -0.00272
Zn8 0.00363 -0.00059 0.00334
Zn9 0.00040 -0.00032 -0.00036
Zn10 -0.00008 0.00001 0.00012
Zn11 -0.00024 0.00004 -0.00014
Zn12 -0.00002 -0.00026 -0.00025
Au1 -0.00007 0.00049 -0.00049
Au2 0.00017 0.00004 0.00018
Au3 0.00454 0.00177 -0.00124
Au4 0.00118 -0.00585 -0.00912
Au5 0.00011 -0.00004 0.00007
Au6 -0.00019 -0.00004 0.00009
Au7 -0.01691 -0.00151 -0.00651
Au8 -0.00007 0.00030 0.00016
Au9 0.00028 0.00448 0.00360
Au10 0.00033 -0.00007 -0.00014
Au11 -0.00008 0.00010 -0.00016
Au12 -0.00062 -0.00058 -0.00018
Au13 0.00039 0.00014 0.00040
Au14 -0.00286 0.00046 0.01453
Au15 0.00012 -0.00030 0.00009
Au16 -0.00015 -0.00039 -0.00051
Au17 0.01126 -0.00309 -0.00499
Au18 -0.00223 -0.01659 0.00202
Au19 0.00010 -0.00034 -0.00027
Au20 -0.00010 -0.00019 -0.00037
Au21 0.00004 -0.00019 0.00036
Au22 -0.00984 -0.00216 -0.00633
Au23 0.00024 -0.00027 0.00034
Au24 -0.00035 -0.00011 -0.00009
Au25 0.00110 -0.00180 -0.00018
Au26 0.00004 -0.00044 0.00004
Au27 -0.00009 -0.00020 -0.00028
Au28 -0.00025 -0.00031 0.00001
Au29 0.00018 0.00005 -0.00002
Au30 -0.00007 -0.00049 0.00006
Au31 0.00017 -0.00020 0.00026
Au32 0.00024 0.00069 0.00028
Au33 0.00019 0.00053 0.00086
Au34 0.00010 -0.00076 0.00042
Au35 -0.00709 -0.03592 0.01253
Au36 -0.00036 0.00010 0.00015
Tl1 0.00013 -0.00018 0.00000
Tl2 -0.00026 -0.00020 0.00090

Zn6 moved by 0.00407 0.00068 0.01442; energy -606824.572435
Na1 0.00007 0.00056 0.00006
Na2 -0.00043 -0.00051 -0.00035
Na3 -0.00026 0.00035 0.00079
Na4 -0.00005 0.00010 -0.00019
Ag1 0.00017 0.00000 -0.00033
Ag2 0.00049 -0.00005 0.00015
Ag3 0.00002 0.00030 0.00056
Hg1 0.00023 0.00015 -0.00043
Hg2 -0.00046 -0.00054 0.00015
Hg3 -0.00064 -0.00035 -0.00052
Zn1 0.00068 0.00056 0.00148
Zn2 -0.00006 0.00005 -0.00004
Zn3 -0.00040 0.00022 0.00095
Zn4 0.00428 -0.00454 0.00249
Zn5 0.00007 0.00012 -0.00010
Zn6 -0.01441 0.00310 -0.08090
Zn7 -0.00026 0.00321 0.00178
Zn8 0.00448 -0.00480 0.00292
Zn9 0.00003 0.00033 0.00044
Zn10 -0.00005 0.00016 0.00001
Zn11 -0.00008 -0.00006 0.00004
Zn12 0.00014 -0.00001 -0.00002
Au1 0.00126 0.00051 0.00298
Au2 0.00025 -0.00011 0.00029
Au3 -0.00221 -0.00017 -0.00414
Au4 -0.00147 0.00824 0.00595
Au5 0.00045 -0.00012 0.00016
Au6 0.00018 -0.00052 0.00067
Au7 0.01846 0.00681 0.00398
Au8 -0.00058 0.00007 -0.00036
Au9 -0.00539 -0.00213 0.03382
Au10 0.00035 0.00013 0.00008
Au11 0.00055 -0.00020 0.00035
Au12 0.00020 0.00043 -0.00011
Au13 -0.00023 0.00050 0.00064
Au14 -0.00924 -0.01036 0.02830
Au15 0.00072 -0.00027 0.00048
Au16 -0.00002 -0.00017 0.00015
Au17 -0.00546 0.00266 -0.00278
Au18 -0.00153 -0.00173 -0.00306
Au19 0.00034 -0.00019 -0.00017
Au20 0.00012 -0.00044 -0.00034
Au21 0.00003 -0.00028 0.00023
Au22 0.01399 0.00787 0.00553
Au23 0.00022 -0.00035 0.00024
Au24 -0.00049 -0.00015 0.00068
Au25 -0.00037 0.00006 -0.00041
Au26 -0.00007 -0.00024 0.00000
Au27 -0.00018 0.00008 -0.00024
Au28 -0.00035 -0.00004 0.00026
Au29 0.00011 0.00020 -0.00006
Au30 -0.00013 -0.00033 0.00005
Au31 0.00010 0.00013 0.00031
Au32 -0.00009 0.00065 0.00032
Au33 0.00024 -0.00023 -0.00031
Au34 -0.00003 -0.00030 0.00039
Au35 -0.00298 -0.00756 -0.00350
Au36 -0.00003 -0.00028 0.00009
Tl1 0.00027 0.00011 0.00012
Tl2 -0.00056 -0.00066 0.00045

Zn6 moved by -0.00407 -0.00068 -0.01442; energy -606824.572429
Na1 -0.00035 -0.00001 -0.00045
Na2 0.00029 -0.00012 0.00011
Na3 0.00024 0.00009 0.00042
Na4 0.00001 0.00009 -0.00021
Ag1 -0.00083 0.00018 -0.00046
Ag2 -0.00001 -0.00030 0.00004
Ag3 0.00002 -0.00001 0.00008
Hg1 0.00040 -0.00006 0.00026
Hg2 -0.00028 0.00063 -0.00072
Hg3 0.00088 0.00019 0.00093
Zn1 -0.00076 -0.00038 -0.00124
Zn2 0.00014 0.00009 -0.00006
Zn3 -0.00002 -0.00036 -0.00146
Zn4 -0.00416 0.00449 -0.00240
Zn5 0.00012 -0.00036 0.00031
Zn6 0.01431 -0.00325 0.08069
Zn7 0.00039 -0.00303 -0.00159
Zn8 -0.00536 0.00513 -0.00314
Zn9 0.00032 -0.00045 -0.00030
Zn10 0.00020 -0.00020 -0.00006
Zn11 -0.00028 0.00003 -0.00035
Zn12 -0.00004 -0.00029 -0.00029
Au1 -0.00144 -0.00014 -0.00258
Au2 -0.00006 0.00027 -0.00009
Au3 0.00205 0.00012 0.00393
Au4 0.00103 -0.00881 -0.00645
Au5 -0.00041 0.00027 -0.00003
Au6 -0.00020 0.00012 -0.00018
Au7 -0.01902 -0.00757 -0.00378
Au8 0.00030 0.00014 0.00037
Au9 0.00545 0.00217 -0.03161
Au10 0.00020 -0.00008 -0.00009
Au11 -0.00015 0.00033 -0.00055
Au12 -0.00024 0.00027 -0.00031
Au13 0.00043 -0.00048 0.00009
Au14 0.01047 0.01120 -0.02991
Au15 -0.00038 0.00021 -0.00057
Au16 -0.00041 0.00038 -0.00039
Au17 0.00609 -0.00288 0.00245
Au18 0.00139 0.00140 0.00293
Au19 -0.00008 -0.00028 -0.00006
Au20 -0.00048 0.00020 0.00016
Au21 -0.00013 0.00006 0.00021
Au22 -0.01280 -0.00792 -0.00515
Au23 0.00039 -0.00002 0.00016
Au24 -0.00004 -0.00018 -0.00063
Au25 0.00015 -0.00009 0.00054
Au26 0.00033 0.00015 -0.00040
Au27 -0.00015 -0.00026 -0.00022
Au28 -0.00029 -0.00013 -0.00025
Au29 0.00003 -0.00011 -0.00008
Au30 -0.00018 -0.00038 0.00004
Au31 -0.00031 0.00017 -0.00003
Au32 0.00002 0.00006 -0.00018
Au33 0.00040 0.00081 0.00054
Au34 -0.00039 -0.00018 0.00015
Au35 0.00318 0.00771 0.00278
Au36 -0.00034 0.00049 0.00013
Tl1 0.00030 -0.00014 -0.00014
Tl2 0.00004 0.00102 -0.00091

Zn7 moved by 0.01500 -0.00004 0.00010; energy -606824.572397
Na1 -0.00015 0.00027 -0.00018
Na2 0.00016 0.00001 -0.00013
Na3 0.00046 0.00071 0.00028
Na4 0.00011 0.00032 -0.00003
Ag1 -0.00073 0.00004 -0.00046
Ag2 0.00177 0.00092 -0.00129
Ag3 0.00006 0.00036 0.00015
Hg1 0.00043 0.00032 -0.00022
Hg2 -0.00016 -0.00007 -0.00042
Hg3 0.00051 -0.00015 -0.00027
Zn1 0.00227 -0.00406 0.00433
Zn2 0.00015 0.00004 0.00000
Zn3 -0.00027 0.00004 -0.00037
Zn4 -0.00037 -0.00079 0.00001
Zn5 0.00229 -0.00409 0.00402
Zn6 -0.00107 0.00018 0.00005
Zn7 -0.08303 0.00079 0.00852
Zn8 -0.00060 0.00000 0.00057
Zn9 0.00036 -0.00001 0.00007
Zn10 -0.00012 -0.00017 -0.00009
Zn11 -0.00025 0.00009 -0.00026
Zn12 0.00052 -0.00053 -0.00046
Au1 0.00010 0.00044 0.00011
Au2 0.00030 -0.00002 0.00023
Au3 0.00000 0.00003 0.00037
Au4 -0.00016 -0.00013 -0.00023
Au5 0.00014 0.00013 -0.00005
Au6 0.00020 -0.00070 0.00055
Au7 0.00024 -0.00037 -0.00007
Au8 0.00000 0.00014 -0.00003
Au9 -0.00389 0.00430 -0.00062
Au10 0.00031 0.00000 -0.00003
Au11 0.00051 0.00009 -0.00003
Au12 0.00008 0.00044 -0.00028
Au13 0.03230 -0.01269 -0.01180
Au14 0.00028 0.00008 -0.00004
Au15 0.00000 0.00001 0.00134
Au16 -0.00235 0.00332 -0.00830
Au17 0.01185 0.00771 0.00989
Au18 -0.00338 0.00051 -0.00371
Au19 0.00068 -0.00034 -0.00027
Au20 0.00015 -0.00033 0.00030
Au21 0.00015 -0.00019 0.00029
Au22 0.01695 -0.01389 -0.01045
Au23 -0.00097 -0.00021 0.00034
Au24 -0.00022 -0.00016 0.00007
Au25 -0.00014 -0.00010 0.00026
Au26 -0.00264 -0.00101 -0.00060
Au27 -0.00029 -0.00140 -0.00013
Au28 0.00009 -0.00046 0.00022
Au29 0.00008 0.00007 -0.00002
Au30 -0.00023 -0.00044 0.00000
Au31 0.00048 0.00050 0.00017
Au32 -0.00266 0.00804 -0.00316
Au33 0.00047 0.00016 0.00003
Au34 -0.00010 -0.00019 0.00006
Au35 0.00008 0.00027 -0.00015
Au36 0.02584 0.01140 0.01189
Tl1 0.00346 0.00012 0.00029
Tl2 -0.00004 0.00066 -0.00025

Zn7 moved by -0.01500 0.00004 -0.00010; energy -606824.572440
Na1 -0.00013 0.00028 -0.00020
Na2 -0.00030 -0.00064 -0.00010
Na3 -0.00047 -0.00028 0.00093
Na4 -0.00015 -0.00012 -0.00036
Ag1 0.00007 0.00014 -0.00035
Ag2 -0.00128 -0.00125 0.00146
Ag3 -0.00003 -0.00006 0.00049
Hg1 0.00021 -0.00023 0.00003
Hg2 -0.00058 0.00014 -0.00015
Hg3 -0.00026 -0.00001 0.00065
Zn1 -0.00232 0.00412 -0.00400
Zn2 -0.00007 0.00010 -0.00010
Zn3 -0.00014 -0.00017 -0.00012
Zn4 0.00035 0.00088 0.00002
Zn5 -0.00213 0.00396 -0.00392
Zn6 0.00113 -0.00003 0.00010
Zn7 0.08352 -0.00107 -0.00888
Zn8 -0.00011 0.00016 -0.00072
Zn9 -0.00002 -0.00010 0.00007
Zn10 0.00027 0.00012 0.00004
Zn11 -0.00012 -0.00012 -0.00005
Zn12 -0.00042 0.00024 0.00016
Au1 -0.00026 -0.00007 0.00033
Au2 -0.00011 0.00019 -0.00002
Au3 -0.00004 -0.00014 -0.00063
Au4 -0.00033 -0.00002 0.00000
Au5 -0.00011 0.00002 0.00016
Au6 -0.00022 0.00029 -0.00005
Au7 -0.00001 -0.00008 0.00034
Au8 -0.00028 0.00009 0.00005
Au9 0.00442 -0.00391 0.00048
Au10 0.00023 0.00006 0.00001
Au11 -0.00009 0.00004 -0.00015
Au12 -0.00012 0.00026 -0.00014
Au13 -0.03438 0.01363 0.01345
Au14 0.00023 0.00002 0.00014
Au15 0.00034 -0.00008 -0.00142
Au16 0.00200 -0.00315 0.00801
Au17 -0.01193 -0.00839 -0.01069
Au18 0.00321 -0.00076 0.00366
Au19 -0.00041 -0.00014 0.00005
Au20 -0.00051 0.00008 -0.00043
Au21 -0.00026 -0.00002 0.00014
Au22 -0.01558 0.01261 0.00992
Au23 0.00158 -0.00013 0.00008
Au24 -0.00031 -0.00016 -0.00001
Au25 -0.00007 0.00006 -0.00013
Au26 0.00291 0.00086 0.00015
Au27 -0.00003 0.00121 -0.00033
Au28 -0.00074 0.00032 -0.00023
Au29 0.00006 0.00002 -0.00013
Au30 -0.00009 -0.00027 0.00009
Au31 -0.00069 -0.00019 0.00011
Au32 0.00249 -0.00736 0.00330
Au33 0.00016 0.00042 0.00021
Au34 -0.00032 -0.00029 0.00048
Au35 0.00014 -0.00020 -0.00044
Au36 -0.02454 -0.01039 -0.01086
Tl1 -0.00292 -0.00017 -0.00032
Tl2 -0.00049 -0.00029 -0.00021

Zn7 moved by 0.00263 0.01477 -0.00005; energy -606824.572476
Na1 -0.00019 0.00032 -0.00016
Na2 0.00027 0.00007 -0.00003
Na3 0.00050 0.00028 0.00032
Na4 0.00022 0.00044 0.00005
Ag1 -0.00018 -0.00015 -0.00054
Ag2 0.00170 -0.00013 -0.00088
Ag3 0.00009 0.00044 -0.00016
Hg1 0.00047 0.00083 -0.00063
Hg2 -0.00028 0.00018 -0.00048
Hg3 0.00026 -0.00014 0.00017
Zn1 -0.00390 0.00089 -0.00323
Zn2 0.00000 0.00000 -0.00006
Zn3 -0.00008 -0.00014 -0.00032
Zn4 -0.00085 0.00143 0.00046
Zn5 -0.00352 0.00042 -0.00254
Zn6 -0.00007 0.00221 0.00310
Zn7 -0.01421 -0.07662 0.00598
Zn8 -0.00064 0.00005 0.00050
Zn9 0.00021 0.00007 0.00021
Zn10 -0.00015 -0.00006 0.00037
Zn11 -0.00019 -0.00001 0.00004
Zn12 -0.00026 0.00009 0.00031
Au1 -0.00030 0.00044 0.00012
Au2 0.00007 0.00019 -0.00001
Au3 -0.00044 -0.00001 0.00004
Au4 -0.00011 0.00019 -0.00025
Au5 -0.00040 0.00046 -0.00009
Au6 -0.00018 -0.00001 0.00011
Au7 0.00040 -0.00011 0.00002
Au8 0.00002 0.00013 -0.00020
Au9 0.00393 0.02957 -0.00355
Au10 0.00028 -0.00012 0.00002
Au11 0.00019 0.00023 0.00031
Au12 -0.00040 0.00084 -0.00061
Au13 -0.00540 -0.00303 0.00190
Au14 0.00025 0.00051 0.00047
Au15 0.00036 -0.00046 0.00068
Au16 0.00191 -0.00051 -0.01224
Au17 0.00964 0.00123 0.00643
Au18 0.00019 -0.00407 -0.00437
Au19 0.00020 -0.00017 -0.00024
Au20 0.00005 -0.00013 0.00011
Au21 0.00003 -0.00011 0.00032
Au22 -0.00940 0.00218 0.00500
Au23 0.00007 -0.00044 -0.00008
Au24 -0.00022 0.00003 0.00016
Au25 -0.00020 -0.00002 0.00011
Au26 -0.00109 0.00626 0.00975
Au27 -0.00167 0.00160 0.00014
Au28 -0.00036 -0.00001 -0.00011
Au29 -0.00010 0.00017 0.00010
Au30 0.00008 -0.00067 -0.00065
Au31 0.00037 0.00109 0.00001
Au32 0.00632 0.03181 -0.01236
Au33 0.00047 0.00041 0.00009
Au34 -0.00039 -0.00010 0.00023
Au35 -0.00020 -0.00095 -0.00038
Au36 0.01588 0.00144 0.00647
Tl1 0.00065 -0.00028 -0.00020
Tl2 0.00025 0.00196 0.00026

Zn7 moved by -0.00263 -0.01477 0.00005; energy -606824.572441
Na1 -0.00010 0.00023 -0.00022
Na2 -0.00042 -0.00070 -0.00020
Na3 -0.00052 0.00016 0.00089
Na4 -0.00025 -0.00025 -0.00044
Ag1 -0.00049 0.00033 -0.00026
Ag2 -0.00122 -0.00023 0.00107
Ag3 -0.00005 -0.00014 0.00078
Hg1 0.00016 -0.00074 0.00046
Hg2 -0.00046 -0.00011 -0.00009
Hg3 -0.00001 -0.00002 0.00023
Zn1 0.00388 -0.00070 0.00350
Zn2 0.00008 0.00014 -0.00004
Zn3 -0.00033 0.00000 -0.00017
Zn4 0.00087 -0.00135 -0.00045
Zn5 0.00365 -0.00067 0.00272
Zn6 0.00013 -0.00208 -0.00303
Zn7 0.01370 0.07667 -0.00574
Zn8 -0.00007 0.00012 -0.00064
Zn9 0.00013 -0.00018 -0.00007
Zn10 0.00030 0.00001 -0.00041
Zn11 -0.00018 -0.00003 -0.00034
Zn12 0.00035 -0.00039 -0.00062
Au1 0.00014 -0.00007 0.00033
Au2 0.00012 -0.00002 0.00022
Au3 0.00040 -0.00010 -0.00029
Au4 -0.00038 -0.00035 0.00004
Au5 0.00044 -0.00032 0.00021
Au6 0.00015 -0.00039 0.00038
Au7 -0.00017 -0.00034 0.00025
Au8 -0.00031 0.00010 0.00022
Au9 -0.00373 -0.03166 0.00374
Au10 0.00026 0.00017 -0.00004
Au11 0.00023 -0.00010 -0.00049
Au12 0.00034 -0.00012 0.00017
Au13 0.00574 0.00293 -0.00122
Au14 0.00027 -0.00040 -0.00037
Au15 -0.00002 0.00038 -0.00078
Au16 -0.00240 0.00079 0.01218
Au17 -0.00941 -0.00143 -0.00687
Au18 -0.00033 0.00375 0.00431
Au19 0.00007 -0.00032 0.00001
Au20 -0.00042 -0.00011 -0.00025
Au21 -0.00014 -0.00010 0.00013
Au22 0.01008 -0.00261 -0.00501
Au23 0.00054 0.00009 0.00049
Au24 -0.00031 -0.00035 -0.00011
Au25 -0.00001 -0.00002 0.00002
Au26 0.00131 -0.00603 -0.00968
Au27 0.00132 -0.00177 -0.00059
Au28 -0.00027 -0.00015 0.00011
Au29 0.00024 -0.00008 -0.00024
Au30 -0.00039 -0.00003 0.00074
Au31 -0.00058 -0.00078 0.00027
Au32 -0.00587 -0.02883 0.01158
Au33 0.00017 0.00017 0.00015
Au34 -0.00003 -0.00037 0.00031
Au35 0.00043 0.00102 -0.00024
Au36 -0.01577 -0.00127 -0.00607
Tl1 -0.00010 0.00025 0.00019
Tl2 -0.00079 -0.00159 -0.00070

Zn7 moved by 0.00407 0.00068 0.01442; energy -606824.572541
Na1 -0.00016 0.00026 -0.00019
Na2 -0.00004 -0.00014 -0.00020
Na3 -0.00024 0.00010 0.00032
Na4 0.00020 0.00037 0.00008
Ag1 -0.00063 -0.00007 -0.00056
Ag2 -0.00053 -0.00050 -0.00018
Ag3 -0.00001 -0.00033 0.00079
Hg1 0.00012 -0.00056 0.00014
Hg2 -0.00055 0.00017 -0.00045
Hg3 -0.00028 0.00005 0.00069
Zn1 0.00458 -0.00460 0.00274
Zn2 0.00019 -0.00002 0.00012
Zn3 -0.00034 0.00008 -0.00022
Zn4 0.00006 0.00034 -0.00020
Zn5 0.00422 -0.00464 0.00262
Zn6 -0.00031 0.00296 0.00176
Zn7 -0.01371 0.00060 -0.06428
Zn8 0.00031 0.00056 0.00117
Zn9 0.00023 0.00009 0.00020
Zn10 -0.00012 0.00029 0.00128
Zn11 -0.00041 -0.00004 -0.00012
Zn12 -0.00016 0.00029 0.00027
Au1 0.00045 -0.00005 0.00072
Au2 0.00014 -0.00002 0.00043
Au3 -0.00013 0.00038 0.00019
Au4 -0.00035 -0.00021 0.00010
Au5 0.00025 0.00017 0.00011
Au6 -0.00009 -0.00031 0.00028
Au7 0.00030 -0.00049 0.00006
Au8 -0.00026 -0.00013 0.00024
Au9 -0.00127 -0.00149 -0.00420
Au10 0.00031 0.00014 0.00004
Au11 0.00050 0.00007 -0.00043
Au12 0.00010 0.00021 0.00010
Au13 -0.00386 0.00035 -0.00458
Au14 0.00035 -0.00001 0.00031
Au15 0.00165 0.00014 0.00275
Au16 -0.00764 -0.00917 0.02326
Au17 0.01251 0.00678 0.00550
Au18 -0.00423 -0.00236 0.02234
Au19 -0.00017 -0.00023 0.00047
Au20 0.00002 -0.00025 0.00029
Au21 0.00012 -0.00032 0.00043
Au22 -0.00542 0.00254 -0.00203
Au23 -0.00023 -0.00045 -0.00038
Au24 -0.00017 -0.00011 0.00007
Au25 -0.00017 0.00003 0.00028
Au26 -0.00069 0.00991 0.00697
Au27 -0.00043 -0.00004 -0.00067
Au28 -0.00021 -0.00002 0.00003
Au29 0.00016 0.00009 -0.00016
Au30 0.00002 -0.00080 -0.00040
Au31 0.00031 0.00020 0.00023
Au32 -0.00299 -0.00722 -0.00225
Au33 0.00036 0.00033 0.00019
Au34 0.00018 -0.00066 0.00069
Au35 0.00015 0.00043 -0.00006
Au36 0.01747 0.00689 0.00365
Tl1 0.00095 -0.00021 -0.00011
Tl2 -0.00043 0.00063 -0.00021

Zn7 moved by -0.00407 -0.00068 -0.01442; energy -606824.572559
Na1 -0.00012 0.00028 -0.00019
Na2 -0.00010 -0.00048 -0.00003
Na3 0.00023 0.00034 0.00088
Na4 -0.00023 -0.00017 -0.00047
Ag1 -0.00004 0.00025 -0.00023
Ag2 0.00100 0.00015 0.00038
Ag3 0.00006 0.00064 -0.00015
Hg1 0.00051 0.00064 -0.00032
Hg2 -0.00018 -0.00009 -0.00013
Hg3 0.00053 -0.00021 -0.00029
Zn1 -0.00453 0.00463 -0.00247
Zn2 -0.00011 0.00016 -0.00022
Zn3 -0.00008 -0.00022 -0.00027
Zn4 -0.00008 -0.00024 0.00023
Zn5 -0.00417 0.00456 -0.00247
Zn6 0.00038 -0.00287 -0.00164
Zn7 0.01385 -0.00052 0.06461
Zn8 -0.00105 -0.00041 -0.00133
Zn9 0.00012 -0.00021 -0.00006
Zn10 0.00027 -0.00033 -0.00132
Zn11 0.00005 0.00001 -0.00018
Zn12 0.00025 -0.00059 -0.00058
Au1 -0.00061 0.00041 -0.00027
Au2 0.00005 0.00019 -0.00023
Au3 0.00009 -0.00049 -0.00044
Au4 -0.00014 0.00005 -0.00032
Au5 -0.00023 -0.00002 0.00001
Au6 0.00006 -0.00008 0.00021
Au7 -0.00008 0.00005 0.00021
Au8 -0.00002 0.00035 -0.00022
Au9 0.00178 0.00191 0.00403
Au10 0.00022 -0.00008 -0.00006
Au11 -0.00009 0.00005 0.00026
Au12 -0.00013 0.00049 -0.00053
Au13 0.00425 -0.00038 0.00522
Au14 0.00016 0.00010 -0.00023
Au15 -0.00129 -0.00021 -0.00279
Au16 0.00667 0.00876 -0.02214
Au17 -0.01266 -0.00736 -0.00600
Au18 0.00446 0.00234 -0.02425
Au19 0.00044 -0.00026 -0.00069
Au20 -0.00038 0.00001 -0.00042
Au21 -0.00023 0.00011 0.00001
Au22 0.00584 -0.00297 0.00224
Au23 0.00083 0.00010 0.00078
Au24 -0.00036 -0.00022 -0.00002
Au25 -0.00004 -0.00007 -0.00014
Au26 0.00090 -0.00953 -0.00703
Au27 0.00010 -0.00016 0.00022
Au28 -0.00042 -0.00014 -0.00002
Au29 -0.00002 0.00000 0.00001
Au30 -0.00034 0.00010 0.00049
Au31 -0.00052 0.00010 0.00005
Au32 0.00295 0.00793 0.00249
Au33 0.00026 0.00026 0.00004
Au34 -0.00060 0.00019 -0.00017
Au35 0.00007 -0.00035 -0.00054
Au36 -0.01710 -0.00639 -0.00338
Tl1 -0.00040 0.00017 0.00010
Tl2 -0.00009 -0.00025 -0.00025

Zn8 moved by 0.01500 -0.00004 0.00010; energy -606824.572386
Na1 -0.00011 0.00046 -0.00016
Na2 -0.00010 -0.00014 -0.00023
Na3 0.00006 0.00024 0.00045
Na4 -0.00007 0.00023 -0.00028
Ag1 0.00129 0.00124 -0.00177
Ag2 -0.00009 -0.00016 0.00015
Ag3 0.00040 0.00035 0.00024
Hg1 0.00073 0.00073 0.00031
Hg2 0.00207 0.00244 -0.00187
Hg3 0.00276 0.00001 0.00021
Zn1 -0.00020 -0.00006 -0.00002
Zn2 0.00010 0.00006 -0.00001
Zn3 0.00022 -0.00044 -0.00051
Zn4 -0.00005 0.00009 -0.00006
Zn5 -0.00092 -0.00007 -0.00010
Zn6 0.00257 -0.00454 0.00479
Zn7 -0.00018 -0.00018 0.00090
Zn8 -0.08763 0.00084 0.00787
Zn9 0.00014 -0.00016 0.00021
Zn10 0.00200 -0.00372 0.00371
Zn11 -0.00056 -0.00087 -0.00003
Zn12 0.00006 -0.00010 -0.00034
Au1 -0.00264 -0.00053 -0.00031
Au2 0.00007 0.00002 0.00017
Au3 0.00053 -0.00058 0.00020
Au4 -0.00037 -0.00156 -0.00009
Au5 -0.00007 0.00003 -0.00009
Au6 0.00003 -0.00012 0.00057
Au7 -0.00242 0.00779 -0.00294
Au8 0.00047 0.00042 -0.00003
Au9 0.00041 0.00031 -0.00027
Au10 0.00055 0.00011 -0.00007
Au11 0.02797 0.01157 0.01271
Au12 0.00010 0.00052 -0.00021
Au13 0.00007 -0.00002 0.00010
Au14 0.03395 -0.01350 -0.01168
Au15 -0.00206 0.00303 -0.00788
Au16 -0.00034 0.00008 0.00121
Au17 -0.00360 0.00047 -0.00384
Au18 0.01027 0.00782 0.00886
Au19 0.00046 -0.00052 0.00035
Au20 0.00031 -0.00020 -0.00046
Au21 0.01606 -0.01378 -0.00931
Au22 0.00055 -0.00035 0.00023
Au23 0.00034 -0.00007 0.00027
Au24 -0.00103 -0.00031 0.00033
Au25 0.00019 -0.00020 0.00017
Au26 0.00031 0.00019 -0.00025
Au27 -0.00010 -0.00006 -0.00041
Au28 -0.00024 -0.00014 0.00031
Au29 0.00044 -0.00023 0.00016
Au30 -0.00011 -0.00031 -0.00006
Au31 0.00012 0.00020 0.00013
Au32 0.00026 0.00030 -0.00005
Au33 0.00022 0.00049 0.00014
Au34 -0.00373 0.00241 -0.00015
Au35 0.00032 0.00016 -0.00053
Au36 -0.00013 0.00024 0.00021
Tl1 0.00048 -0.00005 -0.00073
Tl2 -0.00015 0.00009 -0.00023

Zn8 moved by -0.01500 0.00004 -0.00010; energy -606824.572391
Na1 -0.00017 0.00009 -0.00022
Na2 -0.00004 -0.00048 -0.00001
Na3 -0.00007 0.00020 0.00075
Na4 0.00003 -0.00004 -0.00011
Ag1 -0.00195 -0.00107 0.00100
Ag2 0.00058 -0.00017 0.00005
Ag3 -0.00036 -0.00004 0.00040
Hg1 -0.00009 -0.00065 -0.00051
Hg2 -0.00280 -0.00234 0.00128
Hg3 -0.00252 -0.00016 0.00020
Zn1 0.00010 0.00024 0.00023
Zn2 -0.00003 0.00008 -0.00009
Zn3 -0.00065 0.00029 0.00001
Zn4 0.00004 0.00000 0.00008
Zn5 0.00111 -0.00017 0.00031
Zn6 -0.00247 0.00455 -0.00452
Zn7 0.00031 0.00030 -0.00069
Zn8 0.08687 -0.00019 -0.00733
Zn9 0.00021 0.00005 -0.00007
Zn10 -0.00188 0.00377 -0.00387
Zn11 0.00020 0.00085 -0.00028
Zn12 0.00004 -0.00021 0.00003
Au1 0.00246 0.00096 0.00081
Au2 0.00012 0.00014 0.00004
Au3 -0.00055 0.00046 -0.00044
Au4 -0.00014 0.00140 -0.00013
Au5 0.00010 0.00012 0.00019
Au6 -0.00006 -0.00028 -0.00007
Au7 0.00277 -0.00818 0.00321
Au8 -0.00074 -0.00019 0.00005
Au9 0.00007 -0.00003 0.00014
Au10 -0.00001 -0.00005 0.00005
Au11 -0.02948 -0.01232 -0.01383
Au12 -0.00015 0.00016 -0.00022
Au13 0.00013 0.00005 0.00063
Au14 -0.03113 0.01269 0.01094
Au15 0.00231 -0.00309 0.00782
Au16 -0.00009 0.00010 -0.00148
Au17 0.00424 -0.00068 0.00352
Au18 -0.00978 -0.00762 -0.00849
Au19 -0.00020 0.00005 -0.00059
Au20 -0.00069 -0.00005 0.00032
Au21 -0.01714 0.01442 0.01036
Au22 -0.00011 -0.00012 -0.00012
Au23 0.00025 -0.00029 0.00013
Au24 0.00050 -0.00004 -0.00030
Au25 -0.00040 0.00015 -0.00004
Au26 -0.00005 -0.00028 -0.00014
Au27 -0.00023 -0.00012 -0.00005
Au28 -0.00039 -0.00001 -0.00029
Au29 -0.00031 0.00034 -0.00031
Au30 -0.00020 -0.00040 0.00015
Au31 -0.00033 0.00010 0.00014
Au32 -0.00033 0.00043 0.00019
Au33 0.00041 0.00010 0.00010
Au34 0.00328 -0.00296 0.00067
Au35 -0.00010 -0.00010 -0.00007
Au36 -0.00025 -0.00004 -0.00002
Tl1 0.00007 0.00001 0.00072
Tl2 -0.00036 0.00028 -0.00022

Zn8 moved by 0.00263 0.01477 -0.00005; energy -606824.572510
Na1 0.00027 0.00167 -0.00028
Na2 0.00000 -0.00010 -0.00061
Na3 0.00005 0.00021 0.00046
Na4 0.00005 0.00031 -0.00056
Ag1 0.00123 0.00023 -0.00144
Ag2 0.00036 -0.00021 0.00002
Ag3 0.00036 0.00055 0.00018
Hg1 0.00097 0.00080 0.00020
Hg2 0.00238 0.00101 -0.00134
Hg3 0.00038 -0.00020 0.00012
Zn1 -0.00021 -0.00008 0.00036
Zn2 0.00002 0.00022 0.00015
Zn3 -0.00059 0.00017 0.00019
Zn4 0.00002 0.00000 0.00013
Zn5 0.00002 0.00188 0.00265
Zn6 -0.00365 0.00068 -0.00309
Zn7 -0.00006 0.00000 0.00075
Zn8 -0.01503 -0.06694 0.00595
Zn9 0.00007 -0.00019 0.00012
Zn10 -0.00326 0.00056 -0.00296
Zn11 -0.00103 0.00126 0.00028
Zn12 0.00017 -0.00022 -0.00015
Au1 -0.00113 0.00564 0.00790
Au2 -0.00001 0.00016 0.00020
Au3 -0.00003 -0.00007 -0.00015
Au4 -0.00177 0.00192 0.00029
Au5 0.00012 -0.00037 -0.00064
Au6 -0.00013 -0.00007 0.00045
Au7 0.00653 0.02916 -0.01025
Au8 0.00026 0.00088 -0.00015
Au9 0.00016 0.00050 -0.00027
Au10 0.00031 0.00019 -0.00001
Au11 0.01682 0.00083 0.00676
Au12 -0.00028 -0.00044 -0.00060
Au13 -0.00006 0.00047 0.00060
Au14 -0.00553 -0.00247 0.00154
Au15 0.00240 -0.00051 -0.01161
Au16 -0.00021 -0.00030 0.00063
Au17 0.00028 -0.00434 -0.00312
Au18 0.00832 0.00136 0.00587
Au19 0.00028 -0.00026 -0.00006
Au20 -0.00022 -0.00004 0.00002
Au21 -0.00990 0.00227 0.00437
Au22 0.00037 -0.00031 0.00006
Au23 0.00026 0.00011 0.00019
Au24 -0.00052 -0.00034 -0.00020
Au25 -0.00023 0.00022 0.00003
Au26 0.00000 0.00027 -0.00049
Au27 -0.00013 0.00012 -0.00053
Au28 -0.00054 -0.00009 0.00018
Au29 0.00013 0.00007 -0.00014
Au30 0.00004 -0.00001 -0.00014
Au31 -0.00006 0.00005 0.00006
Au32 0.00036 0.00056 0.00016
Au33 0.00022 0.00026 0.00013
Au34 0.00160 0.02199 -0.00202
Au35 -0.00006 0.00063 -0.00076
Au36 -0.00031 0.00030 0.00064
Tl1 0.00040 -0.00025 -0.00007
Tl2 -0.00031 0.00032 -0.00001

Zn8 moved by -0.00263 -0.01477 0.00005; energy -606824.572541
Na1 -0.00054 -0.00111 -0.00012
Na2 -0.00015 -0.00052 0.00039
Na3 -0.00006 0.00023 0.00074
Na4 -0.00008 -0.00011 0.00015
Ag1 -0.00188 -0.00003 0.00065
Ag2 0.00013 -0.00014 0.00017
Ag3 -0.00031 -0.00024 0.00046
Hg1 -0.00035 -0.00072 -0.00039
Hg2 -0.00309 -0.00094 0.00075
Hg3 -0.00013 0.00004 0.00028
Zn1 0.00011 0.00026 -0.00015
Zn2 0.00005 -0.00008 -0.00024
Zn3 0.00018 -0.00030 -0.00068
Zn4 -0.00003 0.00009 -0.00011
Zn5 0.00016 -0.00211 -0.00238
Zn6 0.00377 -0.00053 0.00327
Zn7 0.00020 0.00012 -0.00056
Zn8 0.01504 0.06776 -0.00616
Zn9 0.00027 0.00009 0.00002
Zn10 0.00335 -0.00062 0.00287
Zn11 0.00063 -0.00128 -0.00058
Zn12 -0.00008 -0.00008 -0.00016
Au1 0.00101 -0.00554 -0.00784
Au2 0.00019 0.00000 0.00001
Au3 0.00000 -0.00004 -0.00010
Au4 0.00129 -0.00209 -0.00052
Au5 -0.00009 0.00051 0.00074
Au6 0.00010 -0.00033 0.00004
Au7 -0.00684 -0.03187 0.01137
Au8 -0.00055 -0.00067 0.00016
Au9 0.00033 -0.00022 0.00013
Au10 0.00022 -0.00013 -0.00001
Au11 -0.01689 -0.00064 -0.00715
Au12 0.00024 0.00112 0.00020
Au13 0.00025 -0.00044 0.00013
Au14 0.00593 0.00271 -0.00140
Au15 -0.00201 0.00036 0.01132
Au16 -0.00022 0.00049 -0.00089
Au17 0.00033 0.00419 0.00279
Au18 -0.00807 -0.00159 -0.00577
Au19 -0.00002 -0.00022 -0.00016
Au20 -0.00016 -0.00020 -0.00015
Au21 0.00954 -0.00251 -0.00383
Au22 0.00005 -0.00015 0.00004
Au23 0.00034 -0.00047 0.00021
Au24 -0.00003 0.00001 0.00024
Au25 0.00002 -0.00027 0.00011
Au26 0.00026 -0.00035 0.00010
Au27 -0.00020 -0.00031 0.00006
Au28 -0.00009 -0.00007 -0.00017
Au29 0.00002 0.00002 -0.00001
Au30 -0.00036 -0.00068 0.00021
Au31 -0.00014 0.00025 0.00022
Au32 -0.00042 0.00017 -0.00002
Au33 0.00041 0.00033 0.00011
Au34 -0.00182 -0.02072 0.00229
Au35 0.00029 -0.00058 0.00018
Au36 -0.00006 -0.00010 -0.00045
Tl1 0.00015 0.00022 0.00005
Tl2 -0.00021 0.00006 -0.00044

Zn8 moved by 0.00407 0.00068 0.01442; energy -606824.572507
Na1 -0.00011 0.00045 -0.00027
Na2 -0.00018 -0.00066 0.00004
Na3 -0.00022 0.00010 0.00121
Na4 -0.00010 -0.00046 -0.00007
Ag1 -0.00110 -0.00022 -0.00069
Ag2 0.00001 -0.00028 0.00002
Ag3 0.00022 0.00028 0.00048
Hg1 0.00072 0.00059 0.00047
Hg2 -0.00133 -0.00040 -0.00100
Hg3 0.00083 -0.00028 -0.00002
Zn1 -0.00008 0.00035 0.00127
Zn2 0.00004 0.00017 0.00015
Zn3 -0.00039 0.00029 0.00018
Zn4 -0.00016 0.00002 -0.00003
Zn5 -0.00030 0.00247 0.00156
Zn6 0.00479 -0.00528 0.00322
Zn7 0.00062 0.00046 0.00140
Zn8 -0.01621 0.00130 -0.06873
Zn9 0.00033 -0.00003 0.00004
Zn10 0.00381 -0.00403 0.00241
Zn11 -0.00023 0.00023 -0.00032
Zn12 -0.00007 -0.00010 -0.00025
Au1 -0.00124 0.00805 0.00617
Au2 0.00011 0.00025 0.00013
Au3 -0.00002 -0.00005 0.00007
Au4 -0.00049 0.00006 -0.00067
Au5 0.00035 -0.00021 -0.00038
Au6 0.00005 -0.00011 0.00034
Au7 -0.00283 -0.00681 -0.00216
Au8 0.00022 0.00023 0.00004
Au9 0.00029 -0.00017 0.00036
Au10 0.00034 0.00019 -0.00004
Au11 0.01945 0.00706 0.00404
Au12 0.00015 0.00068 -0.00016
Au13 0.00029 -0.00069 0.00038
Au14 -0.00256 0.00006 -0.00493
Au15 -0.00656 -0.00813 0.02373
Au16 0.00115 0.00046 0.00248
Au17 -0.00407 -0.00145 0.02825
Au18 0.01076 0.00674 0.00471
Au19 0.00015 -0.00042 0.00028
Au20 -0.00038 -0.00009 0.00043
Au21 -0.00491 0.00208 -0.00282
Au22 0.00031 -0.00052 0.00035
Au23 0.00053 -0.00004 0.00009
Au24 -0.00074 -0.00032 -0.00011
Au25 0.00000 0.00002 0.00038
Au26 0.00054 -0.00040 0.00041
Au27 -0.00027 -0.00013 -0.00003
Au28 -0.00048 0.00020 0.00030
Au29 0.00003 0.00001 0.00003
Au30 -0.00003 -0.00040 0.00031
Au31 -0.00009 -0.00005 0.00013
Au32 0.00013 0.00024 0.00024
Au33 0.00030 0.00032 0.00018
Au34 -0.00170 -0.00187 -0.00344
Au35 0.00033 -0.00023 -0.00005
Au36 0.00000 0.00007 -0.00048
Tl1 0.00018 0.00025 0.00060
Tl2 -0.00024 0.00015 -0.00020

Zn8 moved by -0.00407 -0.00068 -0.01442; energy -606824.572526
Na1 -0.00017 0.00009 -0.00010
Na2 0.00003 0.00003 -0.00027
Na3 0.00020 0.00034 0.00001
Na4 0.00007 0.00066 -0.00032
Ag1 0.00045 0.00040 -0.00011
Ag2 0.00048 -0.00006 0.00017
Ag3 -0.00018 0.00002 0.00015
Hg1 -0.00009 -0.00051 -0.00065
Hg2 0.00058 0.00046 0.00045
Hg3 -0.00059 0.00012 0.00042
Zn1 -0.00001 -0.00018 -0.00107
Zn2 0.00003 -0.00003 -0.00025
Zn3 -0.00002 -0.00043 -0.00067
Zn4 0.00014 0.00007 0.00006
Zn5 0.00047 -0.00266 -0.00135
Zn6 -0.00456 0.00523 -0.00300
Zn7 -0.00046 -0.00032 -0.00119
Zn8 0.01561 -0.00120 0.06825
Zn9 0.00001 -0.00008 0.00011
Zn10 -0.00378 0.00412 -0.00252
Zn11 -0.00013 -0.00028 0.00002
Zn12 0.00016 -0.00020 -0.00005
Au1 0.00113 -0.00808 -0.00601
Au2 0.00008 -0.00008 0.00008
Au3 -0.00002 -0.00005 -0.00031
Au4 -0.00002 -0.00020 0.00045
Au5 -0.00032 0.00035 0.00048
Au6 -0.00008 -0.00029 0.00015
Au7 0.00305 0.00643 0.00233
Au8 -0.00050 0.00000 -0.00002
Au9 0.00020 0.00044 -0.00048
Au10 0.00020 -0.00013 0.00003
Au11 -0.01986 -0.00725 -0.00429
Au12 -0.00019 0.00001 -0.00026
Au13 -0.00009 0.00073 0.00037
Au14 0.00288 0.00012 0.00510
Au15 0.00746 0.00868 -0.02531
Au16 -0.00162 -0.00029 -0.00279
Au17 0.00425 0.00106 -0.02644
Au18 -0.01023 -0.00664 -0.00461
Au19 0.00011 -0.00006 -0.00050
Au20 0.00000 -0.00016 -0.00056
Au21 0.00484 -0.00233 0.00315
Au22 0.00012 0.00005 -0.00025
Au23 0.00006 -0.00032 0.00031
Au24 0.00020 -0.00001 0.00016
Au25 -0.00021 -0.00006 -0.00025
Au26 -0.00029 0.00033 -0.00081
Au27 -0.00006 -0.00006 -0.00044
Au28 -0.00016 -0.00036 -0.00029
Au29 0.00011 0.00008 -0.00017
Au30 -0.00029 -0.00031 -0.00023
Au31 -0.00012 0.00035 0.00015
Au32 -0.00020 0.00049 -0.00011
Au33 0.00033 0.00026 0.00006
Au34 0.00127 0.00131 0.00400
Au35 -0.00011 0.00030 -0.00054
Au36 -0.00036 0.00013 0.00066
Tl1 0.00036 -0.00027 -0.00061
Tl2 -0.00028 0.00022 -0.00025

Zn9 moved by 0.01500 -0.00004 0.00010; energy -606824.572432
Na1 0.00132 0.00029 -0.00002
Na2 -0.00007 -0.00032 -0.00023
Na3 -0.00008 0.00033 0.00055
Na4 0.00126 0.00029 -0.00029
Ag1 -0.00001 0.00050 -0.00008
Ag2 0.00029 0.00002 -0.00005
Ag3 0.00148 0.00157 -0.00079
Hg1 0.00340 0.00224 -0.00290
Hg2 0.00013 0.00040 -0.00021
Hg3 0.00017 0.00007 0.00022
Zn1 0.00000 0.00020 -0.00004
Zn2 -0.00019 -0.00003 0.00070
Zn3 0.00158 -0.00355 0.00345
Zn4 -0.00004 -0.00007 -0.00008
Zn5 0.00004 -0.00012 -0.00006
Zn6 0.00069 -0.00027 -0.00025
Zn7 0.00026 0.00007 0.00010
Zn8 -0.00039 -0.00001 0.00011
Zn9 -0.08091 -0.00068 0.00685
Zn10 -0.00026 -0.00092 0.00021
Zn11 0.00190 -0.00384 0.00393
Zn12 -0.00111 0.00000 -0.00032
Au1 0.00041 -0.00035 0.00061
Au2 -0.00003 0.00002 0.00154
Au3 -0.00236 -0.00071 -0.00045
Au4 0.02780 -0.01274 -0.00988
Au5 0.00033 -0.00008 -0.00011
Au6 0.00007 -0.00007 -0.00002
Au7 -0.00073 -0.00048 0.00051
Au8 0.02506 0.01112 0.01241
Au9 0.00020 0.00026 -0.00008
Au10 -0.00331 0.00065 -0.00269
Au11 0.00062 0.00020 -0.00030
Au12 0.00040 0.00016 0.00044
Au13 0.00021 0.00009 0.00019
Au14 0.00002 -0.00104 0.00017
Au15 0.00048 -0.00020 0.00008
Au16 -0.00024 0.00015 0.00005
Au17 0.00067 -0.00007 -0.00015
Au18 -0.00014 -0.00007 -0.00001
Au19 0.00022 -0.00013 -0.00011
Au20 0.00002 0.00009 -0.00020
Au21 0.00004 -0.00020 0.00000
Au22 0.00021 -0.00024 -0.00005
Au23 0.00070 -0.00047 -0.00009
Au24 -0.00304 0.00620 -0.00263
Au25 -0.00213 0.00370 -0.01049
Au26 0.00042 0.00007 0.00029
Au27 -0.00021 -0.00010 -0.00042
Au28 -0.00018 0.00012 -0.00014
Au29 -0.00309 0.00325 -0.00069
Au30 0.01507 -0.01471 -0.00942
Au31 -0.00004 0.00023 0.00038
Au32 0.00000 0.00040 0.00027
Au33 0.01202 0.00930 0.01102
Au34 0.00013 -0.00056 0.00030
Au35 0.00073 -0.00016 -0.00063
Au36 0.00004 0.00018 0.00008
Tl1 0.00019 -0.00016 -0.00006
Tl2 -0.00005 0.00019 -0.00050

Zn9 moved by -0.01500 0.00004 -0.00010; energy -606824.572437
Na1 -0.00160 0.00025 -0.00037
Na2 -0.00008 -0.00031 0.00000
Na3 0.00007 0.00011 0.00066
Na4 -0.00130 -0.00010 -0.00011
Ag1 -0.00066 -0.00031 -0.00070
Ag2 0.00019 -0.00037 0.00024
Ag3 -0.00145 -0.00129 0.00143
Hg1 -0.00275 -0.00211 0.00268
Hg2 -0.00087 -0.00035 -0.00035
Hg3 0.00007 -0.00023 0.00017
Zn1 -0.00009 -0.00003 0.00024
Zn2 0.00028 0.00018 -0.00081
Zn3 -0.00201 0.00350 -0.00404
Zn4 0.00003 0.00016 0.00010
Zn5 0.00015 -0.00011 0.00027
Zn6 -0.00062 0.00041 0.00039
Zn7 -0.00012 0.00006 0.00009
Zn8 -0.00033 0.00017 -0.00025
Zn9 0.08145 0.00035 -0.00719
Zn10 0.00040 0.00087 -0.00026
Zn11 -0.00224 0.00370 -0.00412
Zn12 0.00120 -0.00029 0.00003
Au1 -0.00059 0.00074 -0.00018
Au2 0.00021 0.00014 -0.00132
Au3 0.00233 0.00054 0.00015
Au4 -0.03037 0.01347 0.01038
Au5 -0.00032 0.00024 0.00021
Au6 -0.00010 -0.00033 0.00052
Au7 0.00097 0.00007 -0.00021
Au8 -0.02365 -0.01013 -0.01154
Au9 0.00028 0.00002 -0.00007
Au10 0.00381 -0.00058 0.00278
Au11 -0.00021 -0.00007 0.00010
Au12 -0.00043 0.00053 -0.00085
Au13 -0.00001 -0.00006 0.00053
Au14 0.00051 0.00115 -0.00007
Au15 -0.00014 0.00013 -0.00016
Au16 -0.00020 0.00004 -0.00033
Au17 -0.00008 -0.00011 -0.00005
Au18 0.00002 -0.00019 -0.00014
Au19 0.00005 -0.00035 -0.00011
Au20 -0.00040 -0.00032 0.00006
Au21 -0.00014 -0.00002 0.00044
Au22 0.00021 -0.00022 0.00016
Au23 -0.00010 0.00010 0.00048
Au24 0.00241 -0.00660 0.00270
Au25 0.00205 -0.00375 0.01063
Au26 -0.00016 -0.00016 -0.00068
Au27 -0.00012 -0.00009 -0.00004
Au28 -0.00045 -0.00028 0.00014
Au29 0.00328 -0.00310 0.00056
Au30 -0.01447 0.01316 0.00895
Au31 -0.00017 0.00008 -0.00008
Au32 -0.00006 0.00032 -0.00014
Au33 -0.01217 -0.00927 -0.01144
Au34 -0.00053 0.00007 0.00025
Au35 -0.00052 0.00023 0.00005
Au36 -0.00042 0.00001 0.00013
Tl1 0.00036 0.00012 0.00005
Tl2 -0.00047 0.00018 0.00003

Zn9 moved by 0.00263 0.01477 -0.00005; energy -606824.572543
Na1 0.00000 -0.00003 -0.00039
Na2 -0.00002 -0.00029 -0.00024
Na3 0.00006 0.00040 0.00009
Na4 0.00026 0.00038 -0.00004
Ag1 -0.00003 0.00060 -0.00012
Ag2 0.00045 0.00044 -0.00030
Ag3 0.00136 0.00048 -0.00036
Hg1 0.00303 0.00010 -0.00167
Hg2 0.00023 0.00067 -0.00022
Hg3 0.00039 0.00058 0.00088
Zn1 0.00002 0.00011 0.00009
Zn2 -0.00018 0.00009 0.00053
Zn3 -0.00343 0.00045 -0.00284
Zn4 -0.00012 0.00015 0.00033
Zn5 0.00012 -0.00026 0.00012
Zn6 -0.00017 0.00033 0.00048
Zn7 0.00015 0.00018 0.00023
Zn8 -0.00047 -0.00006 0.00002
Zn9 -0.01509 -0.06770 0.00770
Zn10 -0.00075 0.00133 0.00046
Zn11 -0.00358 0.00073 -0.00322
Zn12 -0.00006 0.00167 0.00242
Au1 -0.00011 0.00025 0.00015
Au2 0.00017 -0.00029 0.00090
Au3 -0.00101 0.00570 0.00819
Au4 -0.00675 -0.00200 0.00171
Au5 0.00033 0.00020 -0.00020
Au6 -0.00007 0.00006 0.00009
Au7 0.00000 -0.00044 -0.00004
Au8 0.01495 0.00114 0.00653
Au9 0.00010 0.00026 0.00001
Au10 0.00041 -0.00406 -0.00347
Au11 0.00054 0.00078 -0.00021
Au12 0.00005 0.00047 -0.00017
Au13 0.00006 0.00014 0.00018
Au14 -0.00113 0.00183 0.00043
Au15 0.00017 0.00024 -0.00002
Au16 -0.00043 0.00012 -0.00002
Au17 0.00049 -0.00007 -0.00011
Au18 -0.00003 -0.00026 -0.00009
Au19 -0.00029 -0.00105 -0.00029
Au20 -0.00034 0.00058 -0.00031
Au21 -0.00033 0.00019 -0.00001
Au22 0.00038 -0.00061 -0.00051
Au23 0.00047 -0.00010 0.00019
Au24 0.00552 0.03141 -0.01135
Au25 0.00288 -0.00098 -0.01436
Au26 -0.00004 -0.00013 -0.00009
Au27 -0.00027 0.00030 -0.00009
Au28 -0.00045 0.00023 -0.00028
Au29 0.00258 0.01977 -0.00340
Au30 -0.01017 0.00308 0.00434
Au31 -0.00006 0.00037 0.00056
Au32 -0.00013 0.00058 0.00018
Au33 0.01037 0.00215 0.00770
Au34 -0.00020 -0.00030 0.00017
Au35 0.00007 0.00001 -0.00023
Au36 -0.00002 -0.00003 -0.00003
Tl1 0.00021 0.00008 0.00009
Tl2 -0.00011 0.00003 -0.00010

Zn9 moved by -0.00263 -0.01477 0.00005; energy -606824.572509
Na1 -0.00028 0.00058 0.00000
Na2 -0.00012 -0.00034 0.00000
Na3 -0.00007 0.00004 0.00110
Na4 -0.00030 -0.00018 -0.00035
Ag1 -0.00062 -0.00042 -0.00067
Ag2 0.00003 -0.00078 0.00050
Ag3 -0.00133 -0.00017 0.00099
Hg1 -0.00238 -0.00003 0.00148
Hg2 -0.00099 -0.00061 -0.00035
Hg3 -0.00015 -0.00074 -0.00047
Zn1 -0.00011 0.00006 0.00013
Zn2 0.00026 0.00006 -0.00064
Zn3 0.00295 -0.00061 0.00232
Zn4 0.00010 -0.00006 -0.00029
Zn5 0.00007 0.00003 0.00009
Zn6 0.00022 -0.00020 -0.00035
Zn7 -0.00001 -0.00005 -0.00004
Zn8 -0.00025 0.00021 -0.00016
Zn9 0.01489 0.06685 -0.00747
Zn10 0.00093 -0.00139 -0.00052
Zn11 0.00328 -0.00075 0.00296
Zn12 0.00016 -0.00198 -0.00278
Au1 -0.00005 0.00012 0.00030
Au2 0.00000 0.00044 -0.00070
Au3 0.00093 -0.00552 -0.00802
Au4 0.00634 0.00171 -0.00197
Au5 -0.00031 -0.00005 0.00031
Au6 0.00004 -0.00046 0.00040
Au7 0.00024 0.00001 0.00032
Au8 -0.01480 -0.00097 -0.00632
Au9 0.00038 0.00001 -0.00015
Au10 0.00012 0.00407 0.00356
Au11 -0.00011 -0.00064 0.00002
Au12 -0.00008 0.00023 -0.00025
Au13 0.00014 -0.00011 0.00055
Au14 0.00163 -0.00170 -0.00032
Au15 0.00018 -0.00030 -0.00007
Au16 -0.00001 0.00007 -0.00025
Au17 0.00011 -0.00012 -0.00009
Au18 -0.00010 0.00000 -0.00006
Au19 0.00057 0.00059 0.00004
Au20 -0.00005 -0.00080 0.00016
Au21 0.00024 -0.00041 0.00047
Au22 0.00005 0.00016 0.00062
Au23 0.00014 -0.00027 0.00020
Au24 -0.00559 -0.02946 0.01052
Au25 -0.00313 0.00107 0.01472
Au26 0.00030 0.00004 -0.00031
Au27 -0.00006 -0.00049 -0.00036
Au28 -0.00019 -0.00039 0.00028
Au29 -0.00265 -0.02138 0.00356
Au30 0.01014 -0.00378 -0.00436
Au31 -0.00015 -0.00007 -0.00026
Au32 0.00006 0.00015 -0.00006
Au33 -0.01015 -0.00158 -0.00774
Au34 -0.00021 -0.00018 0.00037
Au35 0.00014 0.00006 -0.00037
Au36 -0.00036 0.00023 0.00024
Tl1 0.00034 -0.00012 -0.00011
Tl2 -0.00041 0.00034 -0.00036

Zn9 moved by 0.00407 0.00068 0.01442; energy -606824.572483
Na1 0.00026 0.00007 -0.00042
Na2 -0.00027 -0.00047 0.00040
Na3 -0.00012 -0.00012 0.00081
Na4 0.00050 0.00034 0.00019
Ag1 0.00004 0.00043 0.00001
Ag2 0.00011 -0.00061 0.00036
Ag3 -0.00053 -0.00012 0.00003
Hg1 -0.00135 -0.00048 -0.00051
Hg2 -0.00024 0.00023 -0.00003
Hg3 0.00014 0.00015 0.00045
Zn1 -0.00016 -0.00004 0.00011
Zn2 0.00079 0.00061 0.00126
Zn3 0.00368 -0.00429 0.00221
Zn4 -0.00016 0.00040 0.00118
Zn5 0.00003 -0.00004 0.00007
Zn6 0.00000 0.00044 0.00040
Zn7 0.00012 0.00021 0.00023
Zn8 -0.00024 0.00007 -0.00009
Zn9 -0.01454 0.00261 -0.07494
Zn10 -0.00004 0.00033 -0.00016
Zn11 0.00376 -0.00442 0.00238
Zn12 -0.00034 0.00218 0.00114
Au1 -0.00009 -0.00003 0.00038
Au2 0.00153 0.00043 0.00283
Au3 -0.00092 0.00847 0.00569
Au4 -0.00277 -0.00003 -0.00487
Au5 0.00003 0.00001 0.00014
Au6 -0.00025 -0.00037 0.00024
Au7 -0.00037 -0.00044 -0.00010
Au8 0.01827 0.00713 0.00477
Au9 0.00017 0.00025 0.00002
Au10 -0.00286 -0.00079 0.02471
Au11 0.00046 0.00017 0.00006
Au12 0.00018 0.00018 0.00010
Au13 -0.00010 -0.00022 0.00046
Au14 -0.00006 0.00022 -0.00027
Au15 0.00032 0.00006 0.00022
Au16 -0.00015 0.00024 0.00003
Au17 0.00036 0.00005 -0.00007
Au18 -0.00007 -0.00004 -0.00002
Au19 0.00024 -0.00008 0.00005
Au20 -0.00001 -0.00032 0.00019
Au21 0.00023 -0.00029 0.00047
Au22 0.00037 -0.00053 -0.00031
Au23 0.00047 -0.00054 0.00023
Au24 -0.00312 -0.00773 -0.00216
Au25 -0.01052 -0.01147 0.03105
Au26 0.00019 0.00031 0.00001
Au27 0.00001 -0.00050 0.00007
Au28 0.00021 -0.00044 0.00060
Au29 -0.00131 -0.00196 -0.00340
Au30 -0.00462 0.00194 -0.00293
Au31 0.00002 0.00026 -0.00008
Au32 0.00014 0.00038 -0.00003
Au33 0.01290 0.00835 0.00626
Au34 -0.00016 -0.00033 0.00053
Au35 -0.00020 0.00009 0.00009
Au36 -0.00018 -0.00014 0.00005
Tl1 0.00032 0.00002 -0.00009
Tl2 -0.00016 0.00024 -0.00002

Zn9 moved by -0.00407 -0.00068 -0.01442; energy -606824.572463
Na1 -0.00054 0.00048 0.00004
Na2 0.00013 -0.00015 -0.00065
Na3 0.00012 0.00057 0.00040
Na4 -0.00054 -0.00015 -0.00058
Ag1 -0.00069 -0.00025 -0.00081
Ag2 0.00036 0.00025 -0.00017
Ag3 0.00058 0.00043 0.00059
Hg1 0.00197 0.00056 0.00035
Hg2 -0.00050 -0.00016 -0.00053
Hg3 0.00011 -0.00030 -0.00005
Zn1 0.00007 0.00021 0.00010
Zn2 -0.00073 -0.00048 -0.00138
Zn3 -0.00423 0.00429 -0.00276
Zn4 0.00015 -0.00030 -0.00114
Zn5 0.00016 -0.00020 0.00014
Zn6 0.00005 -0.00031 -0.00027
Zn7 0.00002 -0.00008 -0.00004
Zn8 -0.00048 0.00008 -0.00005
Zn9 0.01511 -0.00246 0.07504
Zn10 0.00019 -0.00036 0.00011
Zn11 -0.00400 0.00425 -0.00263
Zn12 0.00045 -0.00252 -0.00145
Au1 -0.00007 0.00040 0.00007
Au2 -0.00132 -0.00025 -0.00257
Au3 0.00083 -0.00816 -0.00566
Au4 0.00245 -0.00019 0.00458
Au5 -0.00001 0.00015 -0.00003
Au6 0.00021 -0.00002 0.00024
Au7 0.00061 0.00001 0.00038
Au8 -0.01775 -0.00660 -0.00466
Au9 0.00031 0.00003 -0.00016
Au10 0.00374 0.00105 -0.02669
Au11 -0.00004 -0.00004 -0.00026
Au12 -0.00021 0.00052 -0.00053
Au13 0.00030 0.00025 0.00027
Au14 0.00059 -0.00013 0.00037
Au15 0.00003 -0.00014 -0.00031
Au16 -0.00029 -0.00006 -0.00030
Au17 0.00023 -0.00024 -0.00013
Au18 -0.00006 -0.00022 -0.00013
Au19 0.00003 -0.00040 -0.00027
Au20 -0.00037 0.00008 -0.00033
Au21 -0.00033 0.00008 -0.00002
Au22 0.00005 0.00008 0.00041
Au23 0.00013 0.00016 0.00016
Au24 0.00261 0.00739 0.00233
Au25 0.00959 0.01069 -0.02914
Au26 0.00007 -0.00040 -0.00040
Au27 -0.00034 0.00030 -0.00056
Au28 -0.00083 0.00027 -0.00059
Au29 0.00147 0.00213 0.00323
Au30 0.00427 -0.00261 0.00311
Au31 -0.00024 0.00004 0.00039
Au32 -0.00021 0.00034 0.00016
Au33 -0.01305 -0.00819 -0.00631
Au34 -0.00026 -0.00015 0.00000
Au35 0.00041 -0.00002 -0.00068
Au36 -0.00020 0.00034 0.00016
Tl1 0.00022 -0.00005 0.00008
Tl2 -0.00035 0.00013 -0.00044

Zn10 moved by 0.01500 -0.00004 0.00010; energy -606824.572489
Na1 0.00008 0.00061 -0.00021
Na2 -0.00010 -0.00031 -0.00010
Na3 0.00012 0.00042 0.00074
Na4 0.00048 0.00060 -0.00051
Ag1 -0.00024 0.00018 -0.00052
Ag2 0.00055 -0.00013 0.00001
Ag3 -0.00024 0.00018 0.00028
Hg1 0.00044 0.00028 -0.00004
Hg2 0.00213 0.00010 -0.00007
Hg3 0.00276 0.00152 -0.00241
Zn1 0.00048 -0.00033 -0.00020
Zn2 -0.00007 0.00017 -0.00022
Zn3 -0.00015 -0.00005 -0.00017
Zn4 0.00021 0.00006 0.00012
Zn5 -0.00016 -0.00022 0.00069
Zn6 0.00004 0.00022 -0.00008
Zn7 -0.00013 -0.00012 -0.00003
Zn8 0.00159 -0.00368 0.00359
Zn9 -0.00015 -0.00084 0.00007
Zn10 -0.07374 -0.00260 0.00847
Zn11 -0.00126 0.00009 -0.00017
Zn12 0.00280 -0.00443 0.00426
Au1 -0.00019 -0.00106 0.00033
Au2 0.00013 0.00008 0.00001
Au3 -0.00005 -0.00002 0.00005
Au4 -0.00012 -0.00020 -0.00002
Au5 0.00012 0.00005 0.00002
Au6 0.00018 -0.00028 0.00017
Au7 0.00022 -0.00005 0.00005
Au8 -0.00011 0.00027 0.00007
Au9 0.00022 0.00012 -0.00007
Au10 0.00041 0.00009 -0.00007
Au11 -0.00245 0.00720 -0.00321
Au12 0.00012 0.00023 -0.00046
Au13 -0.00006 0.00007 0.00186
Au14 0.00072 -0.00041 0.00033
Au15 0.03098 -0.01257 -0.01108
Au16 -0.00283 -0.00070 -0.00048
Au17 0.00039 -0.00001 -0.00032
Au18 0.00017 -0.00031 0.00006
Au19 0.02234 0.00936 0.00958
Au20 -0.00153 -0.00018 0.00011
Au21 -0.00359 0.00056 -0.00307
Au22 0.00025 -0.00017 -0.00005
Au23 0.00068 -0.00044 0.00073
Au24 0.00029 0.00000 0.00010
Au25 -0.00005 0.00012 0.00053
Au26 -0.00224 0.00365 -0.01002
Au27 0.00001 0.00010 -0.00048
Au28 -0.00026 -0.00010 -0.00006
Au29 0.01193 -0.00913 -0.00745
Au30 -0.00427 0.00380 -0.00061
Au31 -0.00007 0.00014 0.00017
Au32 0.00021 0.00037 0.00014
Au33 0.00057 -0.00018 0.00040
Au34 0.01158 0.00740 0.01019
Au35 0.00030 0.00005 -0.00036
Au36 0.00041 -0.00005 -0.00010
Tl1 0.00043 -0.00009 -0.00013
Tl2 -0.00029 0.00055 -0.00039

Zn10 moved by -0.01500 0.00004 -0.00010; energy -606824.572492
Na1 -0.00036 -0.00006 -0.00018
Na2 -0.00005 -0.00032 -0.00013
Na3 -0.00013 0.00001 0.00046
Na4 -0.00050 -0.00039 0.00011
Ag1 -0.00041 0.00001 -0.00028
Ag2 -0.00007 -0.00021 0.00019
Ag3 0.00029 0.00014 0.00037
Hg1 0.00020 -0.00019 -0.00014
Hg2 -0.00286 -0.00001 -0.00049
Hg3 -0.00253 -0.00171 0.00285
Zn1 -0.00058 0.00049 0.00040
Zn2 0.00015 -0.00003 0.00012
Zn3 -0.00027 -0.00009 -0.00032
Zn4 -0.00023 0.00003 -0.00009
Zn5 0.00034 -0.00002 -0.00047
Zn6 0.00001 -0.00009 0.00021
Zn7 0.00027 0.00025 0.00023
Zn8 -0.00229 0.00374 -0.00362
Zn9 0.00051 0.00074 0.00006
Zn10 0.07356 0.00310 -0.00796
Zn11 0.00090 -0.00014 -0.00015
Zn12 -0.00276 0.00427 -0.00471
Au1 0.00002 0.00143 0.00011
Au2 0.00006 0.00008 0.00019
Au3 0.00002 -0.00008 -0.00029
Au4 -0.00037 0.00004 -0.00021
Au5 -0.00010 0.00011 0.00009
Au6 -0.00020 -0.00012 0.00033
Au7 0.00002 -0.00039 0.00022
Au8 -0.00017 -0.00005 -0.00005
Au9 0.00026 0.00015 -0.00008
Au10 0.00013 -0.00003 0.00006
Au11 0.00295 -0.00703 0.00300
Au12 -0.00015 0.00048 0.00004
Au13 0.00027 -0.00005 -0.00114
Au14 -0.00019 0.00050 -0.00022
Au15 -0.02857 0.01163 0.01019
Au16 0.00239 0.00094 0.00027
Au17 0.00021 -0.00018 0.00012
Au18 -0.00028 0.00004 -0.00020
Au19 -0.02364 -0.01062 -0.01056
Au20 0.00115 -0.00009 -0.00027
Au21 0.00354 -0.00078 0.00341
Au22 0.00018 -0.00029 0.00015
Au23 -0.00009 0.00008 -0.00034
Au24 -0.00082 -0.00033 -0.00005
Au25 -0.00016 -0.00015 -0.00039
Au26 0.00238 -0.00372 0.00965
Au27 -0.00033 -0.00028 0.00002
Au28 -0.00037 -0.00005 0.00006
Au29 -0.01255 0.00986 0.00780
Au30 0.00390 -0.00464 0.00068
Au31 -0.00014 0.00017 0.00010
Au32 -0.00027 0.00035 -0.00004
Au33 0.00005 0.00077 -0.00017
Au34 -0.01133 -0.00741 -0.00908
Au35 -0.00008 0.00002 -0.00023
Au36 -0.00079 0.00025 0.00031
Tl1 0.00011 0.00006 0.00011
Tl2 -0.00023 -0.00018 -0.00006

Zn10 moved by 0.00263 0.01477 -0.00005; energy -606824.572445
Na1 0.00021 0.00066 -0.00011
Na2 -0.00012 -0.00026 -0.00010
Na3 0.00020 0.00056 0.00083
Na4 0.00052 0.00012 -0.00046
Ag1 -0.00021 0.00039 -0.00083
Ag2 0.00032 -0.00020 0.00017
Ag3 0.00023 0.00002 0.00020
Hg1 0.00067 0.00104 0.00047
Hg2 -0.00007 -0.00008 -0.00038
Hg3 0.00249 -0.00012 -0.00148
Zn1 -0.00035 0.00032 0.00052
Zn2 0.00015 0.00000 -0.00012
Zn3 -0.00021 -0.00009 -0.00017
Zn4 -0.00002 0.00014 0.00019
Zn5 -0.00013 -0.00014 0.00059
Zn6 0.00008 0.00005 0.00022
Zn7 -0.00011 0.00002 0.00043
Zn8 -0.00367 0.00069 -0.00262
Zn9 -0.00078 0.00133 0.00061
Zn10 -0.01567 -0.07507 0.01145
Zn11 -0.00036 0.00206 0.00298
Zn12 -0.00427 0.00061 -0.00379
Au1 -0.00146 0.00190 0.00058
Au2 0.00019 0.00028 -0.00009
Au3 -0.00015 -0.00004 -0.00006
Au4 -0.00026 0.00005 -0.00028
Au5 -0.00005 0.00003 0.00012
Au6 0.00010 -0.00001 0.00018
Au7 -0.00018 0.00033 -0.00016
Au8 -0.00045 -0.00064 0.00004
Au9 0.00044 -0.00015 -0.00075
Au10 -0.00020 0.00048 -0.00029
Au11 0.00560 0.02787 -0.01120
Au12 0.00020 0.00049 -0.00029
Au13 0.00024 -0.00041 0.00115
Au14 0.00010 0.00011 0.00002
Au15 -0.00520 -0.00249 0.00147
Au16 -0.00129 0.00557 0.00834
Au17 0.00014 -0.00002 -0.00017
Au18 0.00018 -0.00015 -0.00004
Au19 0.01457 0.00106 0.00562
Au20 -0.00048 -0.00034 -0.00026
Au21 0.00021 -0.00405 -0.00413
Au22 0.00012 -0.00007 0.00013
Au23 0.00051 -0.00016 0.00036
Au24 0.00015 0.00071 -0.00004
Au25 -0.00044 -0.00007 0.00022
Au26 0.00280 -0.00100 -0.01414
Au27 -0.00036 0.00017 -0.00027
Au28 -0.00036 0.00028 0.00031
Au29 -0.00710 0.00120 0.00345
Au30 0.00398 0.03376 -0.00385
Au31 -0.00005 0.00027 0.00020
Au32 -0.00007 0.00056 0.00033
Au33 0.00009 0.00048 -0.00006
Au34 0.00893 0.00071 0.00649
Au35 0.00030 0.00009 -0.00047
Au36 -0.00013 0.00010 0.00008
Tl1 0.00040 0.00009 -0.00023
Tl2 0.00003 0.00096 -0.00091

Zn10 moved by -0.00263 -0.01477 0.00005; energy -606824.572490
Na1 -0.00049 -0.00011 -0.00027
Na2 -0.00002 -0.00036 -0.00013
Na3 -0.00022 -0.00011 0.00037
Na4 -0.00054 0.00008 0.00006
Ag1 -0.00045 -0.00020 0.00006
Ag2 0.00016 -0.00015 0.00002
Ag3 -0.00019 0.00028 0.00044
Hg1 -0.00003 -0.00096 -0.00067
Hg2 -0.00067 0.00015 -0.00018
Hg3 -0.00226 -0.00002 0.00188
Zn1 0.00026 -0.00014 -0.00031
Zn2 -0.00008 0.00015 0.00002
Zn3 -0.00021 -0.00004 -0.00031
Zn4 0.00001 -0.00004 -0.00016
Zn5 0.00032 -0.00009 -0.00037
Zn6 -0.00002 0.00008 -0.00009
Zn7 0.00025 0.00011 -0.00024
Zn8 0.00301 -0.00051 0.00253
Zn9 0.00110 -0.00143 -0.00046
Zn10 0.01637 0.07485 -0.01149
Zn11 -0.00001 -0.00209 -0.00323
Zn12 0.00429 -0.00092 0.00343
Au1 0.00132 -0.00154 -0.00014
Au2 0.00000 -0.00011 0.00028
Au3 0.00012 -0.00007 -0.00018
Au4 -0.00024 -0.00021 0.00005
Au5 0.00007 0.00012 -0.00001
Au6 -0.00013 -0.00039 0.00031
Au7 0.00042 -0.00078 0.00044
Au8 0.00016 0.00087 0.00001
Au9 0.00004 0.00042 0.00060
Au10 0.00074 -0.00041 0.00026
Au11 -0.00567 -0.02992 0.01187
Au12 -0.00024 0.00022 -0.00013
Au13 -0.00003 0.00045 -0.00042
Au14 0.00042 0.00000 0.00008
Au15 0.00544 0.00254 -0.00152
Au16 0.00089 -0.00567 -0.00902
Au17 0.00046 -0.00017 -0.00004
Au18 -0.00030 -0.00010 -0.00011
Au19 -0.01477 -0.00153 -0.00604
Au20 0.00009 0.00009 0.00011
Au21 -0.00030 0.00389 0.00448
Au22 0.00031 -0.00039 -0.00003
Au23 0.00009 -0.00021 0.00004
Au24 -0.00069 -0.00104 0.00009
Au25 0.00023 0.00003 -0.00007
Au26 -0.00250 0.00079 0.01355
Au27 0.00003 -0.00036 -0.00019
Au28 -0.00028 -0.00044 -0.00031
Au29 0.00707 -0.00114 -0.00353
Au30 -0.00401 -0.03192 0.00359
Au31 -0.00016 0.00003 0.00007
Au32 0.00000 0.00017 -0.00023
Au33 0.00054 0.00010 0.00030
Au34 -0.00901 -0.00118 -0.00573
Au35 -0.00008 -0.00004 -0.00012
Au36 -0.00025 0.00010 0.00014
Tl1 0.00015 -0.00012 0.00022
Tl2 -0.00055 -0.00059 0.00045

Zn10 moved by 0.00407 0.00068 0.01442; energy -606824.572470
Na1 -0.00013 0.00047 -0.00031
Na2 -0.00010 -0.00030 -0.00010
Na3 0.00020 0.00049 0.00084
Na4 -0.00027 -0.00002 -0.00048
Ag1 -0.00041 -0.00032 0.00006
Ag2 0.00002 -0.00020 0.00047
Ag3 -0.00019 0.00007 0.00024
Hg1 0.00035 0.00042 -0.00015
Hg2 0.00032 -0.00013 -0.00027
Hg3 -0.00155 -0.00066 0.00001
Zn1 -0.00035 0.00049 0.00052
Zn2 -0.00012 0.00030 -0.00005
Zn3 -0.00006 -0.00016 -0.00016
Zn4 0.00009 0.00024 0.00016
Zn5 0.00083 0.00037 0.00141
Zn6 -0.00018 0.00000 0.00013
Zn7 -0.00006 0.00040 0.00137
Zn8 0.00368 -0.00442 0.00239
Zn9 0.00027 0.00023 -0.00012
Zn10 -0.01173 0.00509 -0.07069
Zn11 -0.00061 0.00304 0.00171
Zn12 0.00519 -0.00519 0.00280
Au1 -0.00044 0.00020 -0.00023
Au2 0.00003 0.00002 0.00033
Au3 -0.00006 0.00003 0.00001
Au4 -0.00021 -0.00014 0.00013
Au5 0.00012 0.00018 0.00008
Au6 0.00008 -0.00005 0.00023
Au7 0.00024 -0.00038 0.00042
Au8 -0.00012 0.00051 0.00029
Au9 0.00035 -0.00016 -0.00040
Au10 0.00059 0.00009 0.00006
Au11 -0.00275 -0.00717 -0.00256
Au12 0.00007 0.00012 -0.00038
Au13 0.00160 0.00021 0.00326
Au14 0.00030 0.00009 0.00010
Au15 -0.00303 0.00029 -0.00469
Au16 -0.00095 0.00831 0.00531
Au17 0.00071 -0.00049 0.00022
Au18 0.00010 -0.00027 0.00013
Au19 0.01546 0.00577 0.00310
Au20 -0.00080 -0.00031 -0.00051
Au21 -0.00484 -0.00238 0.02666
Au22 0.00032 -0.00016 0.00003
Au23 0.00050 -0.00037 0.00069
Au24 0.00004 -0.00014 0.00016
Au25 -0.00019 0.00042 0.00034
Au26 -0.00853 -0.00974 0.02691
Au27 0.00036 -0.00032 0.00028
Au28 -0.00026 -0.00028 0.00027
Au29 -0.00417 0.00193 -0.00216
Au30 -0.00169 -0.00220 -0.00415
Au31 -0.00014 0.00019 0.00013
Au32 0.00033 0.00030 -0.00039
Au33 0.00020 0.00023 0.00015
Au34 0.01233 0.00636 0.00554
Au35 0.00010 -0.00019 -0.00023
Au36 -0.00047 0.00002 0.00070
Tl1 0.00007 -0.00013 0.00025
Tl2 -0.00046 -0.00058 0.00011

Zn10 moved by -0.00407 -0.00068 -0.01442; energy -606824.572552
Na1 -0.00016 0.00008 -0.00008
Na2 -0.00004 -0.00032 -0.00013
Na3 -0.00021 -0.00005 0.00036
Na4 0.00024 0.00022 0.00009
Ag1 -0.00025 0.00049 -0.00086
Ag2 0.00046 -0.00014 -0.00028
Ag3 0.00023 0.00024 0.00040
Hg1 0.00028 -0.00034 -0.00003
Hg2 -0.00106 0.00021 -0.00030
Hg3 0.00180 0.00050 0.00037
Zn1 0.00026 -0.00031 -0.00031
Zn2 0.00020 -0.00015 -0.00005
Zn3 -0.00036 0.00003 -0.00032
Zn4 -0.00010 -0.00015 -0.00013
Zn5 -0.00062 -0.00059 -0.00117
Zn6 0.00023 0.00013 0.00000
Zn7 0.00020 -0.00029 -0.00119
Zn8 -0.00427 0.00444 -0.00247
Zn9 0.00008 -0.00035 0.00026
Zn10 0.01178 -0.00525 0.07057
Zn11 0.00023 -0.00302 -0.00201
Zn12 -0.00527 0.00507 -0.00319
Au1 0.00027 0.00019 0.00067
Au2 0.00015 0.00014 -0.00012
Au3 0.00003 -0.00013 -0.00025
Au4 -0.00029 -0.00002 -0.00036
Au5 -0.00009 -0.00003 0.00003
Au6 -0.00010 -0.00035 0.00027
Au7 -0.00001 -0.00005 -0.00015
Au8 -0.00016 -0.00029 -0.00027
Au9 0.00014 0.00042 0.00025
Au10 -0.00005 -0.00003 -0.00007
Au11 0.00314 0.00731 0.00225
Au12 -0.00011 0.00059 -0.00004
Au13 -0.00142 -0.00019 -0.00259
Au14 0.00022 0.00002 0.00000
Au15 0.00320 -0.00030 0.00467
Au16 0.00055 -0.00852 -0.00584
Au17 -0.00010 0.00029 -0.00041
Au18 -0.00021 0.00001 -0.00027
Au19 -0.01587 -0.00654 -0.00338
Au20 0.00041 0.00006 0.00036
Au21 0.00438 0.00193 -0.02429
Au22 0.00011 -0.00031 0.00007
Au23 0.00010 0.00001 -0.00028
Au24 -0.00057 -0.00018 -0.00011
Au25 -0.00002 -0.00046 -0.00020
Au26 0.00945 0.01033 -0.02896
Au27 -0.00069 0.00015 -0.00075
Au28 -0.00037 0.00014 -0.00024
Au29 0.00431 -0.00185 0.00193
Au30 0.00135 0.00133 0.00426
Au31 -0.00008 0.00012 0.00014
Au32 -0.00039 0.00042 0.00049
Au33 0.00044 0.00036 0.00008
Au34 -0.01203 -0.00647 -0.00473
Au35 0.00012 0.00025 -0.00037
Au36 0.00010 0.00017 -0.00049
Tl1 0.00046 0.00010 -0.00025
Tl2 -0.00006 0.00097 -0.00058

Zn11 moved by 0.01500 -0.00004 0.00010; energy -606824.572504
Na1 0.00040 0.00064 -0.00077
Na2 0.00006 -0.00012 0.00001
Na3 -0.00001 0.00022 0.00061
Na4 0.00016 0.00006 -0.00048
Ag1 -0.00025 0.00029 -0.00036
Ag2 0.00164 0.00107 -0.00085
Ag3 0.00193 0.00012 0.00040
Hg1 0.00033 0.00024 -0.00032
Hg2 -0.00044 0.00031 -0.00055
Hg3 0.00051 0.00052 0.00018
Zn1 0.00015 0.00014 0.00015
Zn2 -0.00004 -0.00001 -0.00021
Zn3 -0.00029 0.00008 -0.00038
Zn4 0.00066 -0.00030 -0.00019
Zn5 0.00263 -0.00425 0.00458
Zn6 0.00002 0.00013 0.00017
Zn7 0.00001 0.00007 -0.00012
Zn8 -0.00075 -0.00070 0.00002
Zn9 0.00223 -0.00387 0.00368
Zn10 -0.00100 0.00002 -0.00015
Zn11 -0.07270 -0.00490 0.00723
Zn12 -0.00013 -0.00022 0.00065
Au1 0.00006 0.00006 0.00025
Au2 -0.00226 -0.00079 -0.00022
Au3 -0.00009 -0.00137 -0.00007
Au4 0.00017 -0.00056 0.00023
Au5 0.00013 0.00011 0.00020
Au6 -0.00012 -0.00023 0.00020
Au7 0.00069 0.00007 0.00031
Au8 -0.00300 0.00894 -0.00345
Au9 0.00051 0.00001 -0.00016
Au10 0.00040 0.00007 -0.00037
Au11 0.00024 0.00015 -0.00024
Au12 0.02583 0.01154 0.01101
Au13 0.00026 0.00023 0.00020
Au14 0.00052 -0.00007 0.00020
Au15 0.00003 -0.00009 0.00027
Au16 -0.00030 0.00010 -0.00024
Au17 0.00030 -0.00021 -0.00018
Au18 0.00044 -0.00063 0.00020
Au19 0.00008 -0.00036 -0.00018
Au20 -0.00006 -0.00014 -0.00011
Au21 -0.00380 0.00332 -0.00039
Au22 0.00032 -0.00031 0.00010
Au23 0.00047 -0.00011 0.00050
Au24 -0.00001 0.00004 0.00003
Au25 0.02261 -0.00982 -0.00773
Au26 0.00011 -0.00006 -0.00018
Au27 -0.00040 -0.00004 0.00092
Au28 -0.00228 0.00382 -0.01098
Au29 0.01228 0.00798 0.00917
Au30 -0.00438 0.00037 -0.00397
Au31 0.00045 0.00008 -0.00019
Au32 0.00044 0.00012 0.00066
Au33 0.00051 0.00005 0.00040
Au34 0.01591 -0.01248 -0.00932
Au35 -0.00109 0.00012 0.00011
Au36 -0.00008 0.00008 0.00028
Tl1 0.00015 0.00038 -0.00005
Tl2 -0.00016 0.00010 -0.00046

Zn11 moved by -0.01500 0.00004 -0.00010; energy -606824.572496
Na1 -0.00067 -0.00008 0.00037
Na2 -0.00020 -0.00050 -0.00024
Na3 0.00000 0.00023 0.00060
Na4 -0.00019 0.00014 0.00009
Ag1 -0.00040 -0.00011 -0.00043
Ag2 -0.00117 -0.00143 0.00105
Ag3 -0.00189 0.00018 0.00023
Hg1 0.00030 -0.00016 0.00015
Hg2 -0.00030 -0.00026 -0.00003
Hg3 -0.00027 -0.00070 0.00022
Zn1 -0.00025 0.00003 0.00006
Zn2 0.00012 0.00015 0.00011
Zn3 -0.00013 -0.00022 -0.00011
Zn4 -0.00066 0.00040 0.00023
Zn5 -0.00241 0.00390 -0.00424
Zn6 0.00004 0.00000 -0.00004
Zn7 0.00014 0.00006 0.00032
Zn8 0.00002 0.00085 -0.00016
Zn9 -0.00191 0.00386 -0.00365
Zn10 0.00115 -0.00004 0.00011
Zn11 0.07223 0.00466 -0.00793
Zn12 0.00024 -0.00008 -0.00097
Au1 -0.00022 0.00032 0.00020
Au2 0.00246 0.00090 0.00038
Au3 0.00006 0.00127 -0.00017
Au4 -0.00068 0.00042 -0.00047
Au5 -0.00011 0.00005 -0.00009
Au6 0.00008 -0.00017 0.00030
Au7 -0.00046 -0.00050 -0.00004
Au8 0.00262 -0.00879 0.00348
Au9 -0.00003 0.00026 0.00002
Au10 0.00013 -0.00001 0.00036
Au11 0.00018 -0.00001 0.00004
Au12 -0.02421 -0.01004 -0.01065
Au13 -0.00006 -0.00020 0.00053
Au14 0.00000 0.00019 -0.00009
Au15 0.00031 0.00000 -0.00036
Au16 -0.00014 0.00009 -0.00003
Au17 0.00029 0.00002 -0.00003
Au18 -0.00056 0.00035 -0.00033
Au19 0.00019 -0.00013 -0.00005
Au20 -0.00032 -0.00010 -0.00003
Au21 0.00374 -0.00343 0.00085
Au22 0.00012 -0.00015 0.00000
Au23 0.00013 -0.00026 -0.00008
Au24 -0.00053 -0.00036 0.00002
Au25 -0.02455 0.01050 0.00850
Au26 0.00015 -0.00003 -0.00021
Au27 0.00007 -0.00014 -0.00137
Au28 0.00179 -0.00400 0.01099
Au29 -0.01291 -0.00842 -0.00992
Au30 0.00401 -0.00106 0.00420
Au31 -0.00066 0.00023 0.00047
Au32 -0.00049 0.00060 -0.00052
Au33 0.00012 0.00054 -0.00017
Au34 -0.01540 0.01124 0.00928
Au35 0.00132 -0.00003 -0.00067
Au36 -0.00030 0.00012 -0.00006
Tl1 0.00040 -0.00041 0.00003
Tl2 -0.00036 0.00028 0.00000

Zn11 moved by 0.00263 0.01477 -0.00005; energy -606824.572466
Na1 0.00043 0.00010 -0.00061
Na2 0.00015 -0.00001 0.00015
Na3 -0.00006 0.00023 0.00060
Na4 0.00009 0.00004 -0.00015
Ag1 -0.00038 0.00060 0.00014
Ag2 0.00155 0.00005 -0.00058
Ag3 0.00031 0.00010 0.00016
Hg1 0.00030 0.00044 -0.00107
Hg2 -0.00030 0.00013 -0.00047
Hg3 0.00079 0.00053 0.00029
Zn1 0.00002 0.00015 0.00023
Zn2 -0.00009 0.00006 0.00026
Zn3 -0.00012 -0.00010 -0.00007
Zn4 -0.00025 0.00027 0.00045
Zn5 -0.00390 0.00043 -0.00326
Zn6 -0.00002 0.00002 0.00005
Zn7 0.00016 0.00006 0.00000
Zn8 -0.00126 0.00136 0.00038
Zn9 -0.00320 0.00066 -0.00278
Zn10 -0.00001 0.00204 0.00290
Zn11 -0.01822 -0.07599 0.01295
Zn12 -0.00016 -0.00015 0.00044
Au1 -0.00017 0.00023 0.00031
Au2 -0.00117 0.00560 0.00877
Au3 -0.00122 0.00174 0.00005
Au4 -0.00033 0.00003 -0.00021
Au5 -0.00006 0.00016 0.00020
Au6 0.00011 -0.00060 -0.00042
Au7 0.00069 0.00071 0.00011
Au8 0.00748 0.03652 -0.01320
Au9 0.00023 0.00030 -0.00014
Au10 0.00019 0.00022 0.00002
Au11 -0.00016 -0.00024 -0.00034
Au12 0.01623 0.00158 0.00606
Au13 0.00005 0.00028 0.00030
Au14 0.00027 0.00035 0.00003
Au15 -0.00015 -0.00017 0.00009
Au16 -0.00015 0.00046 -0.00041
Au17 0.00002 0.00048 -0.00027
Au18 -0.00025 -0.00005 -0.00027
Au19 0.00030 -0.00012 -0.00014
Au20 0.00000 -0.00002 -0.00032
Au21 0.00273 0.02447 -0.00272
Au22 0.00017 -0.00029 0.00003
Au23 0.00027 -0.00011 0.00053
Au24 -0.00047 0.00029 -0.00009
Au25 -0.00446 -0.00201 0.00120
Au26 0.00008 0.00037 0.00012
Au27 -0.00020 -0.00042 0.00041
Au28 0.00280 -0.00081 -0.01475
Au29 0.00982 0.00141 0.00601
Au30 -0.00009 -0.00487 -0.00460
Au31 0.00005 0.00012 0.00016
Au32 0.00016 0.00039 0.00010
Au33 0.00054 0.00012 0.00026
Au34 -0.00953 0.00170 0.00433
Au35 0.00002 -0.00020 -0.00039
Au36 -0.00015 0.00028 0.00027
Tl1 0.00061 0.00078 -0.00068
Tl2 -0.00012 0.00029 -0.00040

Zn11 moved by -0.00263 -0.01477 0.00005; energy -606824.572455
Na1 -0.00070 0.00044 0.00022
Na2 -0.00028 -0.00061 -0.00038
Na3 0.00005 0.00022 0.00060
Na4 -0.00012 0.00015 -0.00024
Ag1 -0.00028 -0.00043 -0.00092
Ag2 -0.00107 -0.00039 0.00077
Ag3 -0.00026 0.00020 0.00047
Hg1 0.00033 -0.00035 0.00086
Hg2 -0.00045 -0.00006 -0.00010
Hg3 -0.00056 -0.00070 0.00010
Zn1 -0.00011 0.00003 -0.00002
Zn2 0.00016 0.00008 -0.00035
Zn3 -0.00030 -0.00004 -0.00042
Zn4 0.00023 -0.00018 -0.00042
Zn5 0.00415 -0.00064 0.00353
Zn6 0.00007 0.00010 0.00008
Zn7 -0.00002 0.00007 0.00019
Zn8 0.00056 -0.00121 -0.00052
Zn9 0.00349 -0.00079 0.00288
Zn10 0.00017 -0.00208 -0.00300
Zn11 0.01722 0.07527 -0.01319
Zn12 0.00026 -0.00014 -0.00076
Au1 0.00000 0.00014 0.00014
Au2 0.00131 -0.00519 -0.00818
Au3 0.00117 -0.00182 -0.00028
Au4 -0.00017 -0.00018 -0.00001
Au5 0.00009 0.00000 -0.00008
Au6 -0.00014 0.00020 0.00093
Au7 -0.00045 -0.00113 0.00017
Au8 -0.00718 -0.03372 0.01229
Au9 0.00025 -0.00003 0.00000
Au10 0.00035 -0.00016 -0.00004
Au11 0.00059 0.00037 0.00011
Au12 -0.01579 -0.00090 -0.00629
Au13 0.00015 -0.00025 0.00043
Au14 0.00024 -0.00024 0.00008
Au15 0.00049 0.00010 -0.00018
Au16 -0.00029 -0.00028 0.00014
Au17 0.00058 -0.00069 0.00007
Au18 0.00012 -0.00021 0.00012
Au19 -0.00003 -0.00038 -0.00009
Au20 -0.00038 -0.00021 0.00019
Au21 -0.00306 -0.02676 0.00348
Au22 0.00026 -0.00018 0.00007
Au23 0.00032 -0.00026 -0.00011
Au24 -0.00008 -0.00059 0.00012
Au25 0.00432 0.00187 -0.00109
Au26 0.00018 -0.00046 -0.00051
Au27 -0.00014 0.00023 -0.00087
Au28 -0.00348 0.00078 0.01498
Au29 -0.01005 -0.00134 -0.00639
Au30 -0.00025 0.00409 0.00485
Au31 -0.00026 0.00018 0.00011
Au32 -0.00022 0.00033 0.00003
Au33 0.00010 0.00046 -0.00002
Au34 0.00932 -0.00214 -0.00388
Au35 0.00021 0.00027 -0.00019
Au36 -0.00022 -0.00009 -0.00005
Tl1 -0.00006 -0.00081 0.00068
Tl2 -0.00040 0.00008 -0.00006

Zn11 moved by 0.00407 0.00068 0.01442; energy -606824.572442
Na1 -0.00049 0.00008 -0.00042
Na2 0.00015 -0.00002 0.00014
Na3 -0.00002 0.00024 0.00061
Na4 -0.00023 0.00021 0.00000
Ag1 -0.00033 0.00028 -0.00013
Ag2 -0.00032 -0.00036 -0.00026
Ag3 0.00054 0.00003 0.00036
Hg1 0.00007 -0.00066 0.00062
Hg2 -0.00057 0.00014 -0.00045
Hg3 0.00034 0.00025 0.00017
Zn1 0.00003 0.00027 0.00019
Zn2 -0.00012 0.00036 0.00115
Zn3 -0.00033 -0.00006 -0.00022
Zn4 -0.00022 0.00039 0.00035
Zn5 0.00513 -0.00505 0.00323
Zn6 0.00018 0.00004 0.00024
Zn7 -0.00004 0.00026 0.00008
Zn8 -0.00038 0.00033 -0.00025
Zn9 0.00434 -0.00466 0.00246
Zn10 -0.00021 0.00309 0.00179
Zn11 -0.01215 0.00633 -0.08098
Zn12 0.00071 0.00035 0.00118
Au1 -0.00004 0.00027 0.00021
Au2 -0.00104 0.00826 0.00580
Au3 -0.00037 0.00005 -0.00063
Au4 -0.00012 -0.00016 0.00003
Au5 0.00016 0.00021 0.00008
Au6 -0.00001 -0.00067 -0.00006
Au7 0.00031 -0.00010 0.00027
Au8 -0.00329 -0.00762 -0.00316
Au9 0.00029 0.00025 0.00008
Au10 0.00065 -0.00021 0.00012
Au11 0.00025 0.00047 0.00016
Au12 0.01750 0.00711 0.00328
Au13 0.00058 -0.00021 0.00088
Au14 0.00033 0.00016 0.00034
Au15 -0.00011 0.00046 0.00029
Au16 -0.00042 -0.00009 0.00003
Au17 0.00052 -0.00018 0.00001
Au18 -0.00001 -0.00031 -0.00011
Au19 0.00032 -0.00055 -0.00012
Au20 -0.00023 -0.00039 -0.00011
Au21 -0.00170 -0.00209 -0.00345
Au22 0.00021 -0.00011 0.00010
Au23 0.00057 -0.00041 -0.00018
Au24 -0.00004 -0.00014 0.00029
Au25 -0.00242 -0.00001 -0.00397
Au26 0.00032 -0.00036 -0.00004
Au27 0.00127 0.00016 0.00264
Au28 -0.01084 -0.01110 0.03151
Au29 0.01246 0.00675 0.00454
Au30 -0.00568 -0.00287 0.03213
Au31 -0.00033 0.00019 0.00067
Au32 0.00026 0.00007 0.00048
Au33 0.00055 -0.00007 0.00059
Au34 -0.00526 0.00196 -0.00214
Au35 -0.00040 -0.00007 -0.00062
Au36 -0.00009 0.00011 -0.00001
Tl1 0.00016 -0.00074 0.00044
Tl2 -0.00040 0.00014 -0.00023

Zn11 moved by -0.00407 -0.00068 -0.01442; energy -606824.572431
Na1 0.00021 0.00047 0.00004
Na2 -0.00029 -0.00060 -0.00037
Na3 0.00001 0.00020 0.00059
Na4 0.00021 -0.00001 -0.00039
Ag1 -0.00032 -0.00010 -0.00067
Ag2 0.00080 0.00002 0.00044
Ag3 -0.00050 0.00027 0.00027
Hg1 0.00057 0.00076 -0.00080
Hg2 -0.00018 -0.00007 -0.00012
Hg3 -0.00010 -0.00041 0.00022
Zn1 -0.00012 -0.00009 0.00001
Zn2 0.00020 -0.00021 -0.00123
Zn3 -0.00009 -0.00008 -0.00026
Zn4 0.00021 -0.00030 -0.00033
Zn5 -0.00478 0.00465 -0.00293
Zn6 -0.00013 0.00008 -0.00011
Zn7 0.00018 -0.00014 0.00011
Zn8 -0.00034 -0.00017 0.00011
Zn9 -0.00412 0.00469 -0.00238
Zn10 0.00038 -0.00319 -0.00185
Zn11 0.01196 -0.00616 0.08100
Zn12 -0.00064 -0.00066 -0.00152
Au1 -0.00012 0.00010 0.00024
Au2 0.00118 -0.00771 -0.00535
Au3 0.00034 -0.00017 0.00038
Au4 -0.00038 0.00000 -0.00025
Au5 -0.00014 -0.00005 0.00003
Au6 -0.00003 0.00028 0.00056
Au7 -0.00008 -0.00034 0.00000
Au8 0.00303 0.00777 0.00331
Au9 0.00018 0.00002 -0.00022
Au10 -0.00012 0.00028 -0.00015
Au11 0.00017 -0.00033 -0.00037
Au12 -0.01681 -0.00611 -0.00364
Au13 -0.00037 0.00022 -0.00014
Au14 0.00018 -0.00004 -0.00024
Au15 0.00045 -0.00053 -0.00038
Au16 -0.00001 0.00027 -0.00030
Au17 0.00007 -0.00001 -0.00022
Au18 -0.00012 0.00005 -0.00003
Au19 -0.00005 0.00006 -0.00011
Au20 -0.00015 0.00015 -0.00003
Au21 0.00162 0.00200 0.00387
Au22 0.00022 -0.00035 0.00000
Au23 0.00003 0.00004 0.00061
Au24 -0.00049 -0.00018 -0.00025
Au25 0.00234 -0.00008 0.00407
Au26 -0.00005 0.00025 -0.00037
Au27 -0.00158 -0.00034 -0.00304
Au28 0.00947 0.01021 -0.02970
Au29 -0.01304 -0.00703 -0.00493
Au30 0.00582 0.00243 -0.03443
Au31 0.00012 0.00011 -0.00039
Au32 -0.00032 0.00065 -0.00036
Au33 0.00007 0.00066 -0.00036
Au34 0.00481 -0.00240 0.00279
Au35 0.00062 0.00015 0.00004
Au36 -0.00029 0.00008 0.00023
Tl1 0.00038 0.00069 -0.00045
Tl2 -0.00011 0.00023 -0.00024

Zn12 moved by 0.01500 -0.00004 0.00010; energy -606824.572452
Na1 0.00103 0.00037 -0.00039
Na2 -0.00013 -0.00023 -0.00014
Na3 -0.00001 0.00040 0.00064
Na4 0.00133 0.00013 -0.00003
Ag1 -0.00026 0.00004 -0.00035
Ag2 0.00046 -0.00015 -0.00010
Ag3 0.00036 0.00009 0.00030
Hg1 0.00069 0.00007 -0.00014
Hg2 0.00279 0.00185 -0.00322
Hg3 -0.00001 -0.00002 0.00014
Zn1 -0.00012 -0.00004 0.00030
Zn2 0.00189 -0.00342 0.00350
Zn3 -0.00050 -0.00070 -0.00015
Zn4 -0.00004 0.00011 -0.00011
Zn5 -0.00008 -0.00022 0.00016
Zn6 0.00017 0.00011 0.00012
Zn7 0.00054 -0.00034 -0.00023
Zn8 -0.00035 0.00021 -0.00020
Zn9 -0.00098 0.00004 -0.00002
Zn10 0.00288 -0.00494 0.00497
Zn11 -0.00037 -0.00019 0.00062
Zn12 -0.08064 -0.00435 0.00157
Au1 0.00020 0.00010 0.00037
Au2 0.00028 0.00016 -0.00006
Au3 0.00016 -0.00004 -0.00032
Au4 0.00009 0.00012 0.00021
Au5 0.00048 -0.00012 0.00026
Au6 0.00015 -0.00014 0.00014
Au7 0.00033 -0.00016 0.00005
Au8 0.00028 -0.00014 -0.00015
Au9 0.00034 0.00045 -0.00007
Au10 -0.00314 0.00230 -0.00059
Au11 0.00035 0.00024 -0.00031
Au12 0.00002 0.00031 -0.00005
Au13 -0.00252 -0.00047 -0.00001
Au14 0.00021 0.00017 0.00004
Au15 0.00071 -0.00064 0.00039
Au16 -0.00035 -0.00141 -0.00010
Au17 0.00018 -0.00004 -0.00008
Au18 -0.00002 -0.00012 -0.00004
Au19 -0.00225 0.00780 -0.00326
Au20 0.00050 -0.00005 -0.00019
Au21 0.00009 -0.00004 -0.00004
Au22 0.00050 -0.00016 -0.00010
Au23 0.02646 0.01059 0.01275
Au24 -0.00024 0.00001 0.00007
Au25 -0.00012 -0.00002 -0.00008
Au26 0.02825 -0.01165 -0.01129
Au27 -0.00302 0.00243 -0.00661
Au28 -0.00047 -0.00014 0.00114
Au29 -0.00291 0.00053 -0.00303
Au30 0.01259 0.00915 0.01201
Au31 0.00037 -0.00021 0.00070
Au32 0.00041 0.00035 -0.00005
Au33 0.01192 -0.01105 -0.00781
Au34 0.00014 -0.00032 0.00037
Au35 0.00024 0.00007 -0.00037
Au36 -0.00141 0.00002 0.00035
Tl1 0.00061 0.00057 0.00032
Tl2 0.00193 0.00271 -0.00180

Zn12 moved by -0.01500 0.00004 -0.00010; energy -606824.572424
Na1 -0.00131 0.00019 0.00001
Na2 -0.00001 -0.00040 -0.00009
Na3 0.00000 0.00004 0.00057
Na4 -0.00137 0.00007 -0.00036
Ag1 -0.00039 0.00015 -0.00044
Ag2 0.00002 -0.00020 0.00029
Ag3 -0.00032 0.00021 0.00034
Hg1 -0.00005 0.00003 -0.00004
Hg2 -0.00355 -0.00182 0.00269
Hg3 0.00026 -0.00013 0.00025
Zn1 0.00003 0.00022 -0.00009
Zn2 -0.00184 0.00366 -0.00370
Zn3 0.00008 0.00058 -0.00034
Zn4 0.00003 -0.00002 0.00014
Zn5 0.00027 -0.00001 0.00005
Zn6 -0.00012 0.00002 0.00001
Zn7 -0.00040 0.00045 0.00041
Zn8 -0.00037 -0.00005 0.00006
Zn9 0.00133 -0.00016 0.00015
Zn10 -0.00267 0.00476 -0.00487
Zn11 0.00000 0.00015 -0.00091
Zn12 0.08062 0.00447 -0.00140
Au1 -0.00036 0.00027 0.00008
Au2 -0.00009 0.00001 0.00027
Au3 -0.00020 -0.00006 0.00008
Au4 -0.00058 -0.00027 -0.00042
Au5 -0.00047 0.00028 -0.00016
Au6 -0.00018 -0.00026 0.00036
Au7 -0.00009 -0.00028 0.00022
Au8 -0.00056 0.00037 0.00017
Au9 0.00014 -0.00017 -0.00007
Au10 0.00365 -0.00233 0.00057
Au11 0.00007 -0.00011 0.00011
Au12 -0.00005 0.00039 -0.00040
Au13 0.00270 0.00056 0.00079
Au14 0.00031 -0.00006 0.00006
Au15 -0.00034 0.00055 -0.00046
Au16 -0.00010 0.00159 -0.00017
Au17 0.00041 -0.00015 -0.00014
Au18 -0.00010 -0.00014 -0.00010
Au19 0.00262 -0.00824 0.00304
Au20 -0.00088 -0.00019 0.00005
Au21 -0.00019 -0.00017 0.00048
Au22 -0.00008 -0.00031 0.00020
Au23 -0.02770 -0.01178 -0.01328
Au24 -0.00030 -0.00034 -0.00002
Au25 -0.00009 -0.00003 0.00021
Au26 -0.02605 0.01079 0.01012
Au27 0.00260 -0.00261 0.00620
Au28 -0.00016 -0.00001 -0.00114
Au29 0.00311 -0.00045 0.00281
Au30 -0.01214 -0.00931 -0.01125
Au31 -0.00059 0.00052 -0.00043
Au32 -0.00047 0.00037 0.00017
Au33 -0.01208 0.01233 0.00854
Au34 -0.00054 -0.00017 0.00018
Au35 -0.00003 0.00000 -0.00023
Au36 0.00103 0.00015 -0.00017
Tl1 -0.00005 -0.00062 -0.00035
Tl2 -0.00243 -0.00229 0.00132

Zn12 moved by 0.00263 0.01477 -0.00005; energy -606824.572484
Na1 -0.00003 0.00053 -0.00006
Na2 0.00000 -0.00013 -0.00036
Na3 0.00041 0.00159 0.00057
Na4 0.00006 -0.00020 -0.00039
Ag1 -0.00033 0.00013 -0.00028
Ag2 0.00026 0.00003 0.00002
Ag3 0.00003 0.00022 0.00026
Hg1 0.00064 0.00034 -0.00026
Hg2 0.00191 -0.00018 -0.00187
Hg3 0.00015 0.00009 -0.00068
Zn1 -0.00019 0.00006 0.00010
Zn2 -0.00337 0.00060 -0.00277
Zn3 -0.00103 0.00117 0.00013
Zn4 0.00008 0.00007 -0.00010
Zn5 -0.00006 -0.00032 0.00042
Zn6 0.00008 0.00018 0.00021
Zn7 -0.00022 0.00030 0.00058
Zn8 -0.00030 0.00002 -0.00005
Zn9 0.00010 0.00176 0.00236
Zn10 -0.00367 0.00067 -0.00328
Zn11 -0.00029 -0.00004 0.00052
Zn12 -0.01832 -0.06911 0.00379
Au1 -0.00016 0.00040 0.00028
Au2 -0.00002 0.00026 -0.00022
Au3 0.00015 0.00010 -0.00038
Au4 -0.00047 -0.00012 -0.00002
Au5 0.00014 0.00001 0.00009
Au6 0.00035 -0.00003 0.00038
Au7 0.00013 -0.00020 0.00002
Au8 0.00000 0.00028 0.00014
Au9 0.00028 0.00039 -0.00010
Au10 0.00154 0.02320 -0.00246
Au11 0.00002 0.00063 -0.00039
Au12 -0.00015 0.00056 0.00012
Au13 -0.00093 0.00568 0.00877
Au14 0.00017 0.00005 0.00010
Au15 0.00018 -0.00011 -0.00015
Au16 -0.00179 0.00215 0.00020
Au17 0.00039 -0.00045 -0.00070
Au18 -0.00016 -0.00009 0.00008
Au19 0.00660 0.02906 -0.01075
Au20 0.00020 0.00082 -0.00012
Au21 -0.00018 0.00016 0.00007
Au22 0.00048 -0.00006 0.00010
Au23 0.01647 0.00083 0.00702
Au24 -0.00058 -0.00077 -0.00018
Au25 -0.00015 0.00050 0.00031
Au26 -0.00525 -0.00207 0.00149
Au27 0.00166 -0.00079 -0.01131
Au28 -0.00023 -0.00046 0.00073
Au29 0.00024 -0.00319 -0.00273
Au30 0.00997 0.00132 0.00787
Au31 0.00016 -0.00005 0.00003
Au32 -0.00006 0.00045 0.00004
Au33 -0.00752 0.00230 0.00389
Au34 -0.00004 -0.00007 0.00011
Au35 0.00016 0.00016 -0.00036
Au36 -0.00047 -0.00027 -0.00011
Tl1 0.00079 0.00065 0.00049
Tl2 0.00216 0.00101 -0.00121

Zn12 moved by -0.00263 -0.01477 0.00005; energy -606824.572529
Na1 -0.00025 0.00002 -0.00033
Na2 -0.00014 -0.00049 0.00012
Na3 -0.00041 -0.00114 0.00062
Na4 -0.00009 0.00039 0.00000
Ag1 -0.00033 0.00005 -0.00051
Ag2 0.00022 -0.00038 0.00018
Ag3 0.00001 0.00008 0.00038
Hg1 0.00000 -0.00024 0.00008
Hg2 -0.00266 0.00027 0.00131
Hg3 0.00009 -0.00024 0.00110
Zn1 0.00009 0.00012 0.00011
Zn2 0.00339 -0.00047 0.00263
Zn3 0.00058 -0.00129 -0.00061
Zn4 -0.00009 0.00002 0.00012
Zn5 0.00025 0.00009 -0.00021
Zn6 -0.00003 -0.00005 -0.00007
Zn7 0.00037 -0.00018 -0.00039
Zn8 -0.00042 0.00014 -0.00008
Zn9 0.00023 -0.00187 -0.00217
Zn10 0.00390 -0.00069 0.00327
Zn11 -0.00008 0.00000 -0.00082
Zn12 0.01906 0.06943 -0.00420
Au1 0.00000 -0.00003 0.00017
Au2 0.00021 -0.00009 0.00042
Au3 -0.00018 -0.00020 0.00013
Au4 -0.00002 -0.00003 -0.00020
Au5 -0.00011 0.00014 0.00001
Au6 -0.00038 -0.00036 0.00010
Au7 0.00011 -0.00024 0.00026
Au8 -0.00028 -0.00005 -0.00012
Au9 0.00019 -0.00011 -0.00003
Au10 -0.00084 -0.02130 0.00214
Au11 0.00041 -0.00051 0.00021
Au12 0.00011 0.00014 -0.00057
Au13 0.00117 -0.00594 -0.00845
Au14 0.00035 0.00006 0.00000
Au15 0.00017 0.00003 0.00006
Au16 0.00137 -0.00198 -0.00048
Au17 0.00020 0.00026 0.00048
Au18 0.00004 -0.00018 -0.00023
Au19 -0.00689 -0.03185 0.01136
Au20 -0.00059 -0.00107 -0.00002
Au21 0.00008 -0.00038 0.00038
Au22 -0.00006 -0.00040 -0.00001
Au23 -0.01632 -0.00113 -0.00682
Au24 0.00003 0.00043 0.00025
Au25 -0.00006 -0.00053 -0.00018
Au26 0.00541 0.00210 -0.00184
Au27 -0.00195 0.00052 0.01066
Au28 -0.00039 0.00030 -0.00072
Au29 -0.00008 0.00331 0.00250
Au30 -0.00987 -0.00202 -0.00751
Au31 -0.00038 0.00035 0.00024
Au32 0.00000 0.00027 0.00009
Au33 0.00793 -0.00173 -0.00357
Au34 -0.00037 -0.00041 0.00043
Au35 0.00006 -0.00009 -0.00023
Au36 0.00008 0.00046 0.00031
Tl1 -0.00025 -0.00068 -0.00051
Tl2 -0.00265 -0.00064 0.00074

Zn12 moved by 0.00407 0.00068 0.01442; energy -606824.572529
Na1 0.00019 0.00052 0.00011
Na2 -0.00018 -0.00085 0.00006
Na3 0.00002 0.00038 0.00054
Na4 0.00029 -0.00015 -0.00044
Ag1 -0.00024 0.00004 -0.00023
Ag2 0.00037 -0.00001 -0.00028
Ag3 -0.00015 0.00016 0.00069
Hg1 0.00054 0.00027 -0.00007
Hg2 -0.00193 -0.00048 -0.00076
Hg3 -0.00007 -0.00052 0.00071
Zn1 0.00012 0.00007 0.00026
Zn2 0.00397 -0.00384 0.00216
Zn3 -0.00025 0.00016 -0.00044
Zn4 -0.00014 0.00014 0.00001
Zn5 -0.00008 0.00018 0.00140
Zn6 0.00011 0.00016 0.00021
Zn7 -0.00011 0.00048 0.00052
Zn8 -0.00053 0.00015 -0.00015
Zn9 -0.00031 0.00265 0.00137
Zn10 0.00500 -0.00563 0.00314
Zn11 0.00055 0.00039 0.00120
Zn12 -0.02024 -0.00128 -0.06447
Au1 0.00004 0.00018 0.00049
Au2 0.00054 -0.00014 0.00067
Au3 -0.00009 -0.00010 0.00001
Au4 -0.00023 0.00026 0.00010
Au5 -0.00023 0.00001 0.00035
Au6 0.00015 -0.00017 0.00043
Au7 0.00007 -0.00042 0.00004
Au8 -0.00006 -0.00018 0.00002
Au9 0.00029 0.00025 -0.00007
Au10 -0.00138 -0.00219 -0.00367
Au11 0.00052 -0.00020 0.00017
Au12 0.00037 0.00036 -0.00090
Au13 -0.00104 0.00799 0.00663
Au14 0.00029 0.00021 0.00014
Au15 0.00023 -0.00025 0.00009
Au16 -0.00055 0.00029 -0.00066
Au17 0.00032 -0.00055 -0.00062
Au18 -0.00011 -0.00008 -0.00005
Au19 -0.00253 -0.00635 -0.00275
Au20 0.00018 0.00000 0.00000
Au21 0.00034 -0.00034 0.00060
Au22 0.00023 -0.00020 0.00017
Au23 0.01960 0.00696 0.00515
Au24 -0.00022 0.00024 0.00025
Au25 0.00002 -0.00023 0.00024
Au26 -0.00346 0.00041 -0.00423
Au27 -0.00607 -0.00765 0.02228
Au28 0.00084 0.00020 0.00240
Au29 -0.00427 -0.00192 0.02138
Au30 0.01440 0.00813 0.00755
Au31 0.00007 -0.00013 0.00063
Au32 -0.00026 0.00040 0.00065
Au33 -0.00373 0.00224 -0.00261
Au34 -0.00014 -0.00026 0.00052
Au35 0.00039 0.00011 -0.00030
Au36 -0.00067 -0.00014 -0.00026
Tl1 0.00071 0.00050 0.00047
Tl2 -0.00149 -0.00022 -0.00082

Zn12 moved by -0.00407 -0.00068 -0.01442; energy -606824.572546
Na1 -0.00046 0.00003 -0.00049
Na2 0.00004 0.00024 -0.00030
Na3 -0.00003 0.00006 0.00067
Na4 -0.00032 0.00035 0.00005
Ag1 -0.00041 0.00015 -0.00056
Ag2 0.00011 -0.00034 0.00048
Ag3 0.00019 0.00014 -0.00005
Hg1 0.00009 -0.00018 -0.00012
Hg2 0.00121 0.00055 0.00017
Hg3 0.00031 0.00036 -0.00031
Zn1 -0.00021 0.00011 -0.00005
Zn2 -0.00401 0.00411 -0.00230
Zn3 -0.00017 -0.00030 -0.00005
Zn4 0.00013 -0.00005 0.00002
Zn5 0.00027 -0.00041 -0.00120
Zn6 -0.00005 -0.00004 -0.00008
Zn7 0.00026 -0.00036 -0.00032
Zn8 -0.00019 0.00001 0.00001
Zn9 0.00064 -0.00271 -0.00123
Zn10 -0.00467 0.00540 -0.00311
Zn11 -0.00090 -0.00042 -0.00148
Zn12 0.02026 0.00088 0.06408
Au1 -0.00020 0.00020 -0.00004
Au2 -0.00036 0.00032 -0.00048
Au3 0.00005 0.00000 -0.00026
Au4 -0.00026 -0.00042 -0.00032
Au5 0.00025 0.00014 -0.00024
Au6 -0.00018 -0.00023 0.00006
Au7 0.00016 -0.00002 0.00023
Au8 -0.00021 0.00042 0.00001
Au9 0.00018 0.00002 -0.00007
Au10 0.00191 0.00217 0.00368
Au11 -0.00010 0.00033 -0.00036
Au12 -0.00040 0.00035 0.00044
Au13 0.00130 -0.00839 -0.00620
Au14 0.00023 -0.00010 -0.00003
Au15 0.00012 0.00018 -0.00018
Au16 0.00011 -0.00009 0.00039
Au17 0.00028 0.00035 0.00040
Au18 -0.00002 -0.00018 -0.00009
Au19 0.00279 0.00592 0.00242
Au20 -0.00056 -0.00024 -0.00014
Au21 -0.00044 0.00012 -0.00014
Au22 0.00020 -0.00026 -0.00007
Au23 -0.01987 -0.00766 -0.00485
Au24 -0.00032 -0.00058 -0.00019
Au25 -0.00023 0.00021 -0.00008
Au26 0.00357 -0.00044 0.00392
Au27 0.00624 0.00806 -0.02417
Au28 -0.00149 -0.00037 -0.00244
Au29 0.00407 0.00183 -0.01991
Au30 -0.01387 -0.00838 -0.00713
Au31 -0.00029 0.00043 -0.00035
Au32 0.00020 0.00032 -0.00052
Au33 0.00437 -0.00168 0.00275
Au34 -0.00026 -0.00023 0.00002
Au35 -0.00017 -0.00004 -0.00029
Au36 0.00028 0.00032 0.00047
Tl1 -0.00016 -0.00054 -0.00048
Tl2 0.00096 0.00059 0.00039

Au1 moved by 0.01500 -0.00004 0.00010; energy -606824.572418
Na1 -0.00083 0.00473 -0.00145
Na2 -0.00002 -0.00029 -0.00029
Na3 0.00038 0.00024 0.00092
Na4 -0.00006 0.00015 -0.00025
Ag1 0.00002 0.00014 -0.00080
Ag2 0.00045 0.00004 0.00014
Ag3 0.00006 -0.00003 0.00046
Hg1 0.02400 0.01457 0.00763
Hg2 -0.00038 0.00002 -0.00043
Hg3 -0.00178 0.00024 0.00006
Zn1 -0.00275 0.00250 -0.00615
Zn2 -0.00012 -0.00027 -0.00033
Zn3 0.03234 -0.01224 -0.01271
Zn4 -0.00001 0.00003 0.00007
Zn5 0.00001 -0.00002 -0.00006
Zn6 -0.00019 0.00010 0.00155
Zn7 0.00025 -0.00019 0.00061
Zn8 -0.00290 -0.00050 -0.00052
Zn9 0.00069 -0.00018 -0.00008
Zn10 -0.00002 -0.00141 -0.00030
Zn11 -0.00004 -0.00013 -0.00015
Zn12 0.00032 -0.00029 -0.00010
Au1 -0.08475 0.00208 0.00130
Au2 0.00017 -0.00026 0.00006
Au3 0.00003 -0.00013 -0.00007
Au4 0.00558 -0.01194 0.01243
Au5 -0.00445 -0.00453 -0.00387
Au6 0.00079 -0.00007 -0.00084
Au7 -0.00195 0.00261 -0.00494
Au8 0.00220 0.00157 -0.00195
Au9 0.00035 0.00048 0.00142
Au10 -0.00301 0.00010 0.00004
Au11 0.01321 -0.00853 -0.00909
Au12 -0.00004 0.00025 -0.00026
Au13 -0.00062 0.00097 -0.00051
Au14 0.01737 0.01313 0.01284
Au15 -0.00401 0.00468 -0.00143
Au16 0.00528 -0.00917 0.00974
Au17 0.00050 0.00030 0.00007
Au18 -0.00012 0.00014 0.00039
Au19 0.00013 -0.00024 -0.00014
Au20 0.00383 0.00268 -0.00239
Au21 -0.00042 -0.00057 -0.00020
Au22 0.00045 -0.00034 0.00043
Au23 0.00034 -0.00011 0.00026
Au24 -0.00084 -0.00004 -0.00014
Au25 -0.00099 0.00074 -0.00086
Au26 0.00041 -0.00039 -0.00017
Au27 0.00012 0.00005 0.00001
Au28 -0.00048 0.00033 -0.00022
Au29 0.00011 -0.00006 0.00005
Au30 -0.00001 -0.00021 -0.00016
Au31 -0.00010 0.00031 0.00040
Au32 0.00019 0.00026 -0.00005
Au33 0.00095 -0.00180 -0.00012
Au34 0.00008 -0.00017 0.00027
Au35 0.00005 0.00033 -0.00010
Au36 -0.00007 0.00011 -0.00007
Tl1 0.00034 -0.00038 0.00001
Tl2 -0.00008 0.00061 0.00003

Au1 moved by -0.01500 0.00004 -0.00010; energy -606824.572402
Na1 0.00060 -0.00417 0.00106
Na2 -0.00012 -0.00034 0.00005
Na3 -0.00039 0.00021 0.00027
Na4 0.00003 0.00004 -0.00014
Ag1 -0.00068 0.00005 0.00001
Ag2 0.00002 -0.00038 0.00006
Ag3 -0.00003 0.00033 0.00017
Hg1 -0.02501 -0.01537 -0.00844
Hg2 -0.00035 0.00006 -0.00013
Hg3 0.00204 -0.00040 0.00033
Zn1 0.00256 -0.00231 0.00635
Zn2 0.00020 0.00041 0.00023
Zn3 -0.03062 0.01116 0.01137
Zn4 0.00000 0.00006 -0.00005
Zn5 0.00018 -0.00021 0.00027
Zn6 0.00023 0.00003 -0.00141
Zn7 -0.00010 0.00032 -0.00042
Zn8 0.00220 0.00070 0.00041
Zn9 -0.00032 0.00007 0.00021
Zn10 0.00018 0.00138 0.00025
Zn11 -0.00032 0.00009 -0.00016
Zn12 -0.00024 -0.00001 -0.00021
Au1 0.08401 -0.00113 -0.00083
Au2 0.00002 0.00041 0.00015
Au3 -0.00005 0.00002 -0.00017
Au4 -0.00580 0.01131 -0.01213
Au5 0.00440 0.00481 0.00409
Au6 -0.00081 -0.00035 0.00130
Au7 0.00228 -0.00307 0.00529
Au8 -0.00250 -0.00137 0.00201
Au9 0.00013 -0.00020 -0.00156
Au10 0.00358 -0.00001 -0.00005
Au11 -0.01361 0.00918 0.00942
Au12 0.00000 0.00045 -0.00017
Au13 0.00081 -0.00094 0.00123
Au14 -0.01599 -0.01234 -0.01202
Au15 0.00425 -0.00487 0.00135
Au16 -0.00598 0.00977 -0.01048
Au17 0.00010 -0.00048 -0.00028
Au18 0.00002 -0.00039 -0.00052
Au19 0.00013 -0.00024 -0.00009
Au20 -0.00417 -0.00286 0.00222
Au21 0.00030 0.00037 0.00066
Au22 -0.00003 -0.00012 -0.00034
Au23 0.00026 -0.00026 0.00014
Au24 0.00034 -0.00029 0.00019
Au25 0.00078 -0.00079 0.00099
Au26 -0.00015 0.00030 -0.00022
Au27 -0.00045 -0.00023 -0.00046
Au28 -0.00015 -0.00048 0.00023
Au29 0.00004 0.00016 -0.00020
Au30 -0.00031 -0.00051 0.00024
Au31 -0.00011 -0.00001 -0.00013
Au32 -0.00027 0.00047 0.00018
Au33 -0.00033 0.00237 0.00035
Au34 -0.00049 -0.00031 0.00027
Au35 0.00017 -0.00027 -0.00049
Au36 -0.00031 0.00009 0.00027
Tl1 0.00020 0.00034 -0.00002
Tl2 -0.00043 -0.00024 -0.00050

Au1 moved by 0.00263 0.01477 -0.00005; energy -606824.572491
Na1 0.00449 0.01654 -0.00562
Na2 -0.00006 -0.00025 -0.00038
Na3 -0.00006 0.00029 0.00058
Na4 0.00029 0.00087 -0.00038
Ag1 -0.00037 0.00016 -0.00042
Ag2 0.00027 -0.00023 -0.00023
Ag3 0.00013 0.00055 0.00036
Hg1 0.01412 0.00304 0.00296
Hg2 -0.00038 0.00014 -0.00044
Hg3 -0.00046 -0.00050 -0.00032
Zn1 0.00245 -0.00053 -0.01048
Zn2 -0.00026 0.00004 0.00029
Zn3 -0.00762 -0.00207 0.00143
Zn4 -0.00006 0.00049 -0.00041
Zn5 0.00009 0.00006 0.00007
Zn6 0.00007 -0.00025 0.00063
Zn7 0.00036 0.00022 -0.00014
Zn8 -0.00161 0.00585 0.00827
Zn9 -0.00027 0.00008 -0.00003
Zn10 -0.00118 0.00167 0.00018
Zn11 -0.00029 0.00003 -0.00003
Zn12 0.00001 0.00006 -0.00014
Au1 -0.01361 -0.07607 -0.00370
Au2 -0.00010 0.00013 0.00029
Au3 0.00036 -0.00005 0.00014
Au4 -0.00556 0.00301 -0.00455
Au5 -0.00233 0.01396 0.01580
Au6 -0.00007 -0.00046 0.00037
Au7 0.00141 -0.00329 -0.00155
Au8 0.00117 0.00072 -0.00096
Au9 0.00040 -0.00021 0.00031
Au10 -0.00033 -0.00044 -0.00051
Au11 -0.00632 -0.00044 0.00225
Au12 -0.00014 0.00027 -0.00044
Au13 0.00118 -0.00056 0.00096
Au14 0.01584 0.00317 0.00880
Au15 0.00416 0.02737 -0.00457
Au16 -0.00890 0.00273 -0.00595
Au17 0.00072 0.00027 -0.00019
Au18 -0.00004 0.00005 -0.00019
Au19 0.00028 -0.00031 -0.00015
Au20 0.00346 0.00113 -0.00186
Au21 -0.00009 0.00017 -0.00020
Au22 0.00013 -0.00012 0.00078
Au23 0.00021 -0.00005 0.00027
Au24 -0.00031 -0.00028 -0.00024
Au25 0.00071 -0.00054 0.00068
Au26 0.00037 0.00011 0.00007
Au27 -0.00002 0.00015 -0.00022
Au28 0.00010 -0.00016 0.00064
Au29 -0.00011 0.00026 -0.00012
Au30 -0.00015 -0.00001 0.00014
Au31 -0.00037 -0.00102 -0.00123
Au32 -0.00003 0.00045 -0.00023
Au33 -0.00194 0.00344 0.00035
Au34 -0.00032 -0.00015 0.00010
Au35 0.00041 0.00001 -0.00046
Au36 -0.00024 -0.00006 -0.00012
Tl1 0.00032 -0.00013 -0.00010
Tl2 0.00007 0.00064 -0.00018

Au1 moved by -0.00263 -0.01477 0.00005; energy -606824.572440
Na1 -0.00502 -0.01684 0.00555
Na2 -0.00009 -0.00038 0.00015
Na3 0.00005 0.00016 0.00063
Na4 -0.00031 -0.00065 -0.00002
Ag1 -0.00029 0.00002 -0.00038
Ag2 0.00021 -0.00012 0.00041
Ag3 -0.00009 -0.00026 0.00027
Hg1 -0.01401 -0.00299 -0.00328
Hg2 -0.00035 -0.00006 -0.00012
Hg3 0.00070 0.00034 0.00071
Zn1 -0.00251 0.00064 0.01037
Zn2 0.00034 0.00009 -0.00040
Zn3 0.00720 0.00201 -0.00191
Zn4 0.00005 -0.00041 0.00043
Zn5 0.00010 -0.00029 0.00015
Zn6 -0.00001 0.00037 -0.00051
Zn7 -0.00022 -0.00010 0.00033
Zn8 0.00082 -0.00538 -0.00794
Zn9 0.00063 -0.00019 0.00017
Zn10 0.00130 -0.00171 -0.00024
Zn11 -0.00008 -0.00007 -0.00027
Zn12 0.00008 -0.00036 -0.00017
Au1 0.01316 0.07556 0.00488
Au2 0.00028 0.00003 -0.00009
Au3 -0.00040 -0.00006 -0.00039
Au4 0.00528 -0.00323 0.00449
Au5 0.00255 -0.01437 -0.01657
Au6 0.00004 0.00005 0.00014
Au7 -0.00115 0.00294 0.00174
Au8 -0.00144 -0.00050 0.00098
Au9 0.00008 0.00049 -0.00044
Au10 0.00090 0.00050 0.00048
Au11 0.00668 0.00052 -0.00243
Au12 0.00010 0.00043 0.00003
Au13 -0.00098 0.00059 -0.00024
Au14 -0.01473 -0.00303 -0.00835
Au15 -0.00352 -0.02552 0.00411
Au16 0.00822 -0.00250 0.00549
Au17 -0.00013 -0.00046 -0.00001
Au18 -0.00009 -0.00031 0.00004
Au19 -0.00002 -0.00018 -0.00008
Au20 -0.00381 -0.00139 0.00172
Au21 -0.00002 -0.00038 0.00064
Au22 0.00030 -0.00034 -0.00069
Au23 0.00039 -0.00031 0.00013
Au24 -0.00021 -0.00005 0.00029
Au25 -0.00091 0.00049 -0.00054
Au26 -0.00010 -0.00019 -0.00046
Au27 -0.00032 -0.00034 -0.00024
Au28 -0.00073 0.00000 -0.00063
Au29 0.00025 -0.00017 -0.00001
Au30 -0.00016 -0.00072 -0.00006
Au31 0.00016 0.00132 0.00149
Au32 -0.00004 0.00028 0.00036
Au33 0.00259 -0.00287 -0.00012
Au34 -0.00009 -0.00030 0.00044
Au35 -0.00019 0.00006 -0.00013
Au36 -0.00014 0.00027 0.00031
Tl1 0.00023 0.00010 0.00008
Tl2 -0.00059 -0.00027 -0.00028

Au1 moved by 0.00407 0.00068 0.01442; energy -606824.572398
Na1 -0.00140 -0.00255 -0.00075
Na2 -0.00028 -0.00044 0.00055
Na3 0.00028 0.00017 0.00071
Na4 -0.00010 0.00002 -0.00004
Ag1 -0.00017 -0.00002 -0.00011
Ag2 0.00041 -0.00027 0.00012
Ag3 -0.00008 -0.00017 0.00044
Hg1 0.01805 0.00802 0.00139
Hg2 -0.00040 0.00009 -0.00026
Hg3 -0.00049 -0.00049 -0.00029
Zn1 -0.00750 -0.00883 0.02361
Zn2 0.00023 0.00010 0.00003
Zn3 -0.00336 0.00032 -0.00515
Zn4 -0.00009 0.00024 0.00035
Zn5 -0.00006 -0.00036 0.00034
Zn6 0.00107 0.00058 0.00296
Zn7 0.00002 -0.00007 0.00074
Zn8 -0.00168 0.00821 0.00622
Zn9 0.00067 -0.00022 0.00008
Zn10 0.00010 0.00002 -0.00058
Zn11 -0.00013 0.00004 -0.00017
Zn12 0.00025 -0.00015 0.00009
Au1 -0.02157 -0.00744 -0.08300
Au2 0.00019 0.00009 0.00039
Au3 -0.00015 0.00003 -0.00006
Au4 0.01038 -0.01239 0.00817
Au5 -0.00290 0.02115 0.01822
Au6 -0.00128 -0.00007 0.00088
Au7 -0.00738 -0.00524 0.02083
Au8 -0.00075 -0.00022 -0.00002
Au9 0.00192 0.00062 0.00406
Au10 -0.00062 -0.00042 -0.00014
Au11 -0.00539 0.00132 -0.00366
Au12 -0.00027 0.00032 0.00006
Au13 -0.00090 0.00098 -0.00081
Au14 0.01747 0.01003 0.00677
Au15 -0.00211 -0.00143 -0.00597
Au16 0.01071 -0.00944 0.00645
Au17 0.00049 -0.00017 -0.00010
Au18 0.00000 -0.00034 0.00034
Au19 0.00022 -0.00036 -0.00047
Au20 -0.00151 -0.00069 -0.00014
Au21 -0.00028 -0.00049 0.00022
Au22 0.00057 0.00013 -0.00119
Au23 0.00030 -0.00012 0.00017
Au24 -0.00024 -0.00045 -0.00012
Au25 -0.00116 0.00094 -0.00091
Au26 0.00002 -0.00007 -0.00009
Au27 0.00005 -0.00013 0.00029
Au28 -0.00064 0.00088 -0.00016
Au29 0.00007 0.00013 0.00004
Au30 -0.00018 -0.00029 0.00015
Au31 -0.00006 -0.00167 -0.00089
Au32 0.00000 0.00020 0.00026
Au33 -0.00023 0.00016 -0.00071
Au34 -0.00025 -0.00070 0.00039
Au35 0.00009 0.00039 0.00040
Au36 -0.00031 0.00036 -0.00018
Tl1 0.00032 -0.00015 0.00003
Tl2 -0.00002 0.00032 0.00022

Au1 moved by -0.00407 -0.00068 -0.01442; energy -606824.572392
Na1 0.00112 0.00312 0.00034
Na2 0.00014 -0.00019 -0.00077
Na3 -0.00030 0.00027 0.00049
Na4 0.00007 0.00018 -0.00035
Ag1 -0.00049 0.00020 -0.00069
Ag2 0.00007 -0.00008 0.00007
Ag3 0.00012 0.00047 0.00020
Hg1 -0.01803 -0.00818 -0.00155
Hg2 -0.00034 -0.00001 -0.00031
Hg3 0.00074 0.00034 0.00068
Zn1 0.00794 0.00965 -0.02489
Zn2 -0.00015 0.00002 -0.00014
Zn3 0.00284 -0.00042 0.00471
Zn4 0.00008 -0.00016 -0.00035
Zn5 0.00025 0.00013 -0.00013
Zn6 -0.00099 -0.00045 -0.00276
Zn7 0.00012 0.00021 -0.00056
Zn8 0.00088 -0.00758 -0.00604
Zn9 -0.00031 0.00011 0.00006
Zn10 0.00005 -0.00007 0.00053
Zn11 -0.00024 -0.00007 -0.00013
Zn12 -0.00016 -0.00015 -0.00039
Au1 0.02100 0.00832 0.08387
Au2 0.00000 0.00008 -0.00018
Au3 0.00011 -0.00014 -0.00019
Au4 -0.01025 0.01161 -0.00797
Au5 0.00318 -0.02216 -0.01907
Au6 0.00128 -0.00034 -0.00040
Au7 0.00710 0.00450 -0.01913
Au8 0.00047 0.00045 0.00003
Au9 -0.00148 -0.00036 -0.00430
Au10 0.00117 0.00048 0.00012
Au11 0.00582 -0.00122 0.00336
Au12 0.00024 0.00037 -0.00048
Au13 0.00109 -0.00095 0.00155
Au14 -0.01612 -0.00946 -0.00640
Au15 0.00242 0.00115 0.00594
Au16 -0.01170 0.01012 -0.00705
Au17 0.00011 -0.00001 -0.00009
Au18 -0.00013 0.00009 -0.00048
Au19 0.00005 -0.00012 0.00025
Au20 0.00111 0.00044 0.00003
Au21 0.00018 0.00027 0.00023
Au22 -0.00014 -0.00058 0.00130
Au23 0.00030 -0.00025 0.00024
Au24 -0.00030 0.00012 0.00017
Au25 0.00095 -0.00098 0.00105
Au26 0.00024 -0.00001 -0.00031
Au27 -0.00038 -0.00007 -0.00075
Au28 0.00000 -0.00105 0.00016
Au29 0.00008 -0.00004 -0.00019
Au30 -0.00014 -0.00043 -0.00007
Au31 -0.00014 0.00198 0.00117
Au32 -0.00006 0.00053 -0.00013
Au33 0.00085 0.00043 0.00094
Au34 -0.00016 0.00022 0.00014
Au35 0.00013 -0.00033 -0.00098
Au36 -0.00007 -0.00015 0.00037
Tl1 0.00023 0.00011 -0.00003
Tl2 -0.00050 0.00005 -0.00069

Au2 moved by 0.01500 -0.00004 0.00010; energy -606824.572446
Na1 0.00006 0.00020 -0.00041
Na2 0.01754 0.00851 0.00676
Na3 0.00009 0.00026 0.00055
Na4 0.00002 0.00009 -0.00002
Ag1 -0.00054 0.00498 -0.00179
Ag2 0.00057 -0.00009 0.00013
Ag3 -0.00220 0.00041 0.00027
Hg1 0.00034 -0.00015 0.00022
Hg2 -0.00029 0.00016 -0.00029
Hg3 0.00026 -0.00038 0.00047
Zn1 0.00019 -0.00018 0.00006
Zn2 -0.00203 0.00261 -0.00698
Zn3 -0.00015 -0.00013 -0.00007
Zn4 0.02669 -0.01055 -0.01002
Zn5 0.00005 -0.00164 -0.00015
Zn6 0.00054 -0.00010 0.00009
Zn7 0.00027 0.00000 0.00009
Zn8 -0.00039 -0.00002 -0.00004
Zn9 0.00006 0.00007 0.00159
Zn10 0.00011 0.00007 -0.00010
Zn11 -0.00255 -0.00084 -0.00061
Zn12 0.00023 -0.00031 0.00028
Au1 -0.00001 -0.00001 0.00031
Au2 -0.07889 0.00089 0.00398
Au3 0.00457 -0.01009 0.01055
Au4 -0.00030 0.00001 -0.00012
Au5 0.00070 0.00013 -0.00125
Au6 -0.00291 -0.00643 -0.00473
Au7 0.00216 0.00114 -0.00083
Au8 -0.00271 0.00222 -0.00753
Au9 -0.00122 0.00078 0.00031
Au10 0.00047 0.00040 0.00180
Au11 0.00032 0.00013 -0.00026
Au12 0.01518 -0.00607 -0.00712
Au13 0.00025 0.00020 0.00015
Au14 -0.00061 0.00112 -0.00104
Au15 -0.00015 0.00030 -0.00031
Au16 0.00003 0.00005 0.00007
Au17 0.00050 0.00016 -0.00003
Au18 0.00022 -0.00023 -0.00004
Au19 0.00036 -0.00035 -0.00016
Au20 -0.00004 0.00010 0.00021
Au21 0.00023 -0.00070 0.00040
Au22 0.00105 -0.00206 -0.00021
Au23 0.00054 -0.00019 0.00028
Au24 -0.00033 0.00019 0.00005
Au25 0.01535 0.01151 0.01132
Au26 -0.00090 0.00083 -0.00118
Au27 0.00530 -0.00677 0.00912
Au28 -0.00340 0.00617 -0.00163
Au29 0.00014 0.00032 0.00023
Au30 0.00001 -0.00012 0.00001
Au31 0.00379 0.00301 -0.00255
Au32 0.00022 0.00004 -0.00001
Au33 0.00069 0.00025 0.00034
Au34 -0.00014 -0.00024 0.00042
Au35 0.00033 -0.00015 -0.00077
Au36 -0.00029 0.00004 0.00019
Tl1 0.00011 -0.00016 0.00017
Tl2 0.00047 0.00061 -0.00018

Au2 moved by -0.01500 0.00004 -0.00010; energy -606824.572447
Na1 -0.00034 0.00035 0.00003
Na2 -0.01694 -0.00872 -0.00666
Na3 -0.00010 0.00018 0.00065
Na4 -0.00005 0.00011 -0.00037
Ag1 -0.00018 -0.00475 0.00098
Ag2 -0.00009 -0.00027 0.00006
Ag3 0.00223 -0.00012 0.00035
Hg1 0.00029 0.00024 -0.00041
Hg2 -0.00045 -0.00009 -0.00029
Hg3 -0.00001 0.00021 -0.00008
Zn1 -0.00028 0.00036 0.00015
Zn2 0.00220 -0.00247 0.00693
Zn3 -0.00027 -0.00001 -0.00041
Zn4 -0.02868 0.01151 0.01076
Zn5 0.00013 0.00140 0.00037
Zn6 -0.00050 0.00024 0.00005
Zn7 -0.00014 0.00013 0.00011
Zn8 -0.00033 0.00017 -0.00010
Zn9 0.00030 -0.00017 -0.00145
Zn10 0.00004 -0.00011 0.00005
Zn11 0.00218 0.00077 0.00026
Zn12 -0.00014 0.00000 -0.00058
Au1 -0.00016 0.00039 0.00014
Au2 0.08011 -0.00065 -0.00349
Au3 -0.00482 0.01041 -0.01125
Au4 -0.00021 -0.00018 -0.00011
Au5 -0.00068 0.00003 0.00139
Au6 0.00297 0.00589 0.00507
Au7 -0.00193 -0.00155 0.00110
Au8 0.00233 -0.00198 0.00754
Au9 0.00172 -0.00053 -0.00046
Au10 0.00007 -0.00033 -0.00183
Au11 0.00010 0.00000 0.00006
Au12 -0.01423 0.00621 0.00613
Au13 -0.00005 -0.00017 0.00058
Au14 0.00113 -0.00101 0.00115
Au15 0.00050 -0.00038 0.00022
Au16 -0.00047 0.00013 -0.00035
Au17 0.00009 -0.00035 -0.00017
Au18 -0.00035 -0.00003 -0.00010
Au19 -0.00009 -0.00014 -0.00007
Au20 -0.00033 -0.00034 -0.00034
Au21 -0.00034 0.00050 0.00004
Au22 -0.00061 0.00162 0.00030
Au23 0.00007 -0.00018 0.00012
Au24 -0.00021 -0.00051 0.00000
Au25 -0.01644 -0.01220 -0.01187
Au26 0.00116 -0.00093 0.00080
Au27 -0.00538 0.00620 -0.00912
Au28 0.00287 -0.00633 0.00165
Au29 -0.00002 -0.00024 -0.00039
Au30 -0.00033 -0.00059 0.00007
Au31 -0.00402 -0.00277 0.00287
Au32 -0.00029 0.00069 0.00014
Au33 -0.00006 0.00034 -0.00010
Au34 -0.00026 -0.00025 0.00011
Au35 -0.00012 0.00023 0.00019
Au36 -0.00009 0.00016 0.00002
Tl1 0.00043 0.00010 -0.00017
Tl2 -0.00098 -0.00024 -0.00027

Au2 moved by 0.00263 0.01477 -0.00005; energy -606824.572397
Na1 -0.00006 0.00022 -0.00015
Na2 0.01146 0.00316 0.00420
Na3 0.00002 0.00033 0.00066
Na4 -0.00003 0.00005 -0.00018
Ag1 0.00951 0.02576 -0.00942
Ag2 0.00041 -0.00006 0.00020
Ag3 -0.00039 -0.00023 -0.00008
Hg1 0.00045 0.00007 0.00004
Hg2 -0.00025 -0.00007 -0.00063
Hg3 0.00013 0.00039 0.00007
Zn1 0.00014 -0.00002 0.00043
Zn2 0.00272 -0.00123 -0.01032
Zn3 -0.00016 0.00035 -0.00042
Zn4 -0.00717 -0.00165 0.00182
Zn5 -0.00135 0.00182 0.00051
Zn6 -0.00045 0.00018 0.00003
Zn7 0.00000 0.00018 0.00001
Zn8 -0.00042 0.00015 0.00012
Zn9 0.00009 -0.00038 0.00071
Zn10 0.00009 0.00019 -0.00011
Zn11 -0.00144 0.00524 0.00768
Zn12 0.00016 -0.00002 -0.00034
Au1 -0.00040 0.00025 0.00033
Au2 -0.01322 -0.08759 -0.00265
Au3 -0.00750 0.00313 -0.00607
Au4 -0.00019 -0.00017 0.00020
Au5 -0.00004 -0.00042 0.00038
Au6 -0.00173 0.01531 0.02131
Au7 0.00157 0.00000 -0.00018
Au8 0.00132 -0.00466 -0.00558
Au9 0.00038 0.00012 -0.00012
Au10 0.00050 -0.00070 0.00083
Au11 0.00027 0.00022 -0.00020
Au12 -0.00749 0.00114 0.00297
Au13 -0.00017 0.00026 0.00034
Au14 0.00092 -0.00030 0.00052
Au15 0.00048 -0.00004 0.00045
Au16 -0.00028 0.00035 -0.00032
Au17 0.00074 0.00031 -0.00001
Au18 -0.00002 0.00022 0.00006
Au19 0.00013 0.00003 -0.00029
Au20 -0.00044 -0.00142 -0.00164
Au21 -0.00043 -0.00098 0.00062
Au22 -0.00160 0.00259 0.00043
Au23 0.00031 -0.00025 -0.00008
Au24 -0.00003 -0.00023 -0.00012
Au25 0.01416 0.00179 0.00783
Au26 0.00101 -0.00046 0.00051
Au27 -0.01031 0.00429 -0.00780
Au28 0.00549 0.03028 -0.00496
Au29 0.00003 0.00027 -0.00032
Au30 0.00025 -0.00036 -0.00014
Au31 0.00336 0.00166 -0.00183
Au32 0.00007 0.00062 0.00010
Au33 0.00031 0.00041 0.00052
Au34 -0.00030 -0.00031 0.00005
Au35 0.00041 -0.00005 -0.00065
Au36 -0.00049 0.00030 0.00016
Tl1 0.00005 0.00005 0.00091
Tl2 -0.00062 -0.00010 -0.00035

Au2 moved by -0.00263 -0.01477 0.00005; energy -606824.572358
Na1 -0.00022 0.00033 -0.00023
Na2 -0.01132 -0.00377 -0.00432
Na3 -0.00003 0.00011 0.00054
Na4 0.00000 0.00015 -0.00021
Ag1 -0.00957 -0.02372 0.00789
Ag2 0.00006 -0.00029 -0.00001
Ag3 0.00043 0.00052 0.00070
Hg1 0.00018 0.00001 -0.00023
Hg2 -0.00050 0.00014 0.00007
Hg3 0.00011 -0.00055 0.00032
Zn1 -0.00024 0.00020 -0.00021
Zn2 -0.00267 0.00145 0.01050
Zn3 -0.00026 -0.00049 -0.00005
Zn4 0.00714 0.00167 -0.00180
Zn5 0.00158 -0.00207 -0.00030
Zn6 0.00051 -0.00005 0.00010
Zn7 0.00014 -0.00005 0.00018
Zn8 -0.00029 0.00001 -0.00025
Zn9 0.00026 0.00029 -0.00057
Zn10 0.00007 -0.00023 0.00006
Zn11 0.00113 -0.00557 -0.00844
Zn12 -0.00006 -0.00028 0.00004
Au1 0.00024 0.00011 0.00012
Au2 0.01361 0.08773 0.00231
Au3 0.00722 -0.00313 0.00563
Au4 -0.00030 0.00002 -0.00043
Au5 0.00007 0.00057 -0.00028
Au6 0.00149 -0.01504 -0.01976
Au7 -0.00135 -0.00046 0.00046
Au8 -0.00164 0.00479 0.00570
Au9 0.00008 0.00016 -0.00002
Au10 0.00003 0.00076 -0.00087
Au11 0.00015 -0.00010 -0.00002
Au12 0.00752 -0.00039 -0.00342
Au13 0.00036 -0.00025 0.00038
Au14 -0.00042 0.00042 -0.00043
Au15 -0.00014 -0.00004 -0.00055
Au16 -0.00015 -0.00017 0.00005
Au17 -0.00014 -0.00049 -0.00019
Au18 -0.00010 -0.00049 -0.00021
Au19 0.00014 -0.00052 0.00006
Au20 0.00007 0.00118 0.00151
Au21 0.00033 0.00074 -0.00019
Au22 0.00199 -0.00303 -0.00033
Au23 0.00029 -0.00012 0.00051
Au24 -0.00051 -0.00009 0.00017
Au25 -0.01485 -0.00180 -0.00796
Au26 -0.00074 0.00038 -0.00090
Au27 0.01027 -0.00454 0.00759
Au28 -0.00654 -0.03271 0.00539
Au29 0.00011 -0.00018 0.00017
Au30 -0.00055 -0.00035 0.00022
Au31 -0.00359 -0.00134 0.00213
Au32 -0.00013 0.00011 0.00004
Au33 0.00032 0.00018 -0.00027
Au34 -0.00012 -0.00017 0.00049
Au35 -0.00021 0.00011 0.00006
Au36 0.00011 -0.00011 0.00005
Tl1 0.00048 -0.00006 -0.00091
Tl2 0.00011 0.00048 -0.00012

Au2 moved by 0.00407 0.00068 0.01442; energy -606824.572344
Na1 -0.00036 0.00034 0.00004
Na2 0.01218 0.00540 0.00191
Na3 0.00009 0.00039 0.00071
Na4 0.00008 0.00002 -0.00017
Ag1 -0.00298 -0.00650 -0.00233
Ag2 0.00035 0.00005 0.00015
Ag3 -0.00062 -0.00025 -0.00009
Hg1 0.00013 0.00054 -0.00143
Hg2 -0.00038 -0.00026 -0.00031
Hg3 0.00012 -0.00044 0.00047
Zn1 0.00030 0.00012 0.00024
Zn2 -0.00860 -0.00921 0.02432
Zn3 -0.00033 0.00023 0.00010
Zn4 -0.00269 0.00054 -0.00462
Zn5 -0.00003 -0.00008 -0.00047
Zn6 0.00056 -0.00012 0.00015
Zn7 0.00024 -0.00008 0.00039
Zn8 -0.00031 0.00014 -0.00005
Zn9 0.00148 0.00050 0.00276
Zn10 0.00000 -0.00015 0.00021
Zn11 -0.00113 0.00815 0.00523
Zn12 -0.00006 -0.00047 0.00059
Au1 -0.00012 0.00033 0.00054
Au2 -0.01714 -0.00751 -0.08781
Au3 0.01012 -0.01082 0.00730
Au4 -0.00023 0.00025 -0.00018
Au5 -0.00127 -0.00002 0.00067
Au6 -0.00061 0.02240 0.01938
Au7 -0.00106 -0.00085 0.00038
Au8 -0.00877 -0.00517 0.02869
Au9 0.00022 0.00023 -0.00035
Au10 0.00215 0.00015 0.00477
Au11 0.00005 -0.00017 0.00002
Au12 -0.00617 0.00241 -0.00290
Au13 0.00015 0.00024 0.00030
Au14 -0.00061 0.00110 -0.00082
Au15 -0.00019 0.00069 -0.00023
Au16 0.00015 -0.00014 0.00029
Au17 0.00031 0.00003 0.00021
Au18 -0.00013 -0.00002 -0.00005
Au19 0.00008 -0.00024 0.00027
Au20 -0.00007 -0.00195 -0.00118
Au21 0.00010 -0.00019 0.00030
Au22 -0.00007 -0.00022 -0.00075
Au23 0.00026 0.00015 -0.00007
Au24 -0.00007 0.00009 0.00039
Au25 0.01589 0.00901 0.00597
Au26 -0.00117 0.00098 -0.00109
Au27 0.01230 -0.00847 0.00668
Au28 -0.00225 -0.00174 -0.00587
Au29 0.00016 -0.00010 0.00009
Au30 0.00011 -0.00007 0.00007
Au31 -0.00129 -0.00031 -0.00035
Au32 0.00003 0.00015 -0.00035
Au33 0.00065 0.00053 -0.00142
Au34 -0.00013 -0.00049 0.00027
Au35 0.00039 -0.00023 -0.00054
Au36 -0.00017 0.00027 0.00001
Tl1 0.00010 0.00029 -0.00020
Tl2 0.00027 0.00058 -0.00024

Au2 moved by -0.00407 -0.00068 -0.01442; energy -606824.572400
Na1 0.00009 0.00020 -0.00043
Na2 -0.01201 -0.00588 -0.00217
Na3 -0.00011 0.00006 0.00050
Na4 -0.00011 0.00018 -0.00022
Ag1 0.00235 0.00670 0.00162
Ag2 0.00013 -0.00040 0.00004
Ag3 0.00066 0.00055 0.00072
Hg1 0.00050 -0.00046 0.00126
Hg2 -0.00036 0.00034 -0.00025
Hg3 0.00012 0.00028 -0.00009
Zn1 -0.00039 0.00007 -0.00002
Zn2 0.00813 0.00875 -0.02291
Zn3 -0.00009 -0.00036 -0.00057
Zn4 0.00275 -0.00047 0.00460
Zn5 0.00022 -0.00014 0.00068
Zn6 -0.00052 0.00026 -0.00001
Zn7 -0.00010 0.00021 -0.00020
Zn8 -0.00042 0.00001 -0.00009
Zn9 -0.00117 -0.00062 -0.00267
Zn10 0.00016 0.00011 -0.00026
Zn11 0.00083 -0.00861 -0.00581
Zn12 0.00015 0.00016 -0.00088
Au1 -0.00004 0.00004 -0.00010
Au2 0.01768 0.00724 0.08768
Au3 -0.01069 0.01127 -0.00789
Au4 -0.00027 -0.00041 -0.00004
Au5 0.00129 0.00018 -0.00054
Au6 0.00036 -0.02157 -0.01794
Au7 0.00128 0.00041 -0.00009
Au8 0.00913 0.00578 -0.03052
Au9 0.00024 0.00005 0.00022
Au10 -0.00158 -0.00008 -0.00472
Au11 0.00037 0.00031 -0.00022
Au12 0.00611 -0.00170 0.00257
Au13 0.00005 -0.00021 0.00043
Au14 0.00114 -0.00100 0.00093
Au15 0.00054 -0.00076 0.00014
Au16 -0.00059 0.00032 -0.00057
Au17 0.00029 -0.00022 -0.00041
Au18 0.00001 -0.00023 -0.00009
Au19 0.00019 -0.00025 -0.00051
Au20 -0.00031 0.00170 0.00104
Au21 -0.00021 -0.00001 0.00014
Au22 0.00050 -0.00026 0.00085
Au23 0.00035 -0.00052 0.00048
Au24 -0.00047 -0.00042 -0.00034
Au25 -0.01684 -0.00945 -0.00604
Au26 0.00144 -0.00107 0.00070
Au27 -0.01200 0.00771 -0.00674
Au28 0.00166 0.00173 0.00585
Au29 -0.00001 0.00019 -0.00024
Au30 -0.00042 -0.00065 -0.00001
Au31 0.00110 0.00062 0.00060
Au32 -0.00009 0.00058 0.00048
Au33 -0.00002 0.00006 0.00165
Au34 -0.00029 0.00002 0.00027
Au35 -0.00019 0.00029 -0.00005
Au36 -0.00022 -0.00007 0.00019
Tl1 0.00044 -0.00034 0.00020
Tl2 -0.00078 -0.00021 -0.00022

Au3 moved by 0.01500 -0.00004 0.00010; energy -606824.572373
Na1 0.00097 0.00031 -0.00032
Na2 0.00020 -0.00027 0.00016
Na3 0.00006 0.00026 0.00051
Na4 0.00000 0.00011 -0.00022
Ag1 0.02473 0.01217 0.00891
Ag2 0.00024 -0.00044 0.00004
Ag3 0.00029 0.00005 0.00035
Hg1 0.00062 -0.00017 -0.00020
Hg2 -0.00022 -0.00013 -0.00010
Hg3 -0.00212 0.00683 -0.00211
Zn1 -0.00013 0.00001 0.00027
Zn2 0.00020 -0.00007 0.00052
Zn3 -0.00030 0.00006 0.00085
Zn4 -0.00213 0.00335 -0.00973
Zn5 0.00038 -0.00025 0.00019
Zn6 0.02338 -0.00855 -0.00829
Zn7 0.00009 -0.00037 0.00000
Zn8 0.00018 -0.00003 -0.00021
Zn9 -0.00218 -0.00060 -0.00015
Zn10 0.00004 -0.00015 -0.00006
Zn11 -0.00026 -0.00123 -0.00045
Zn12 0.00022 -0.00002 -0.00028
Au1 -0.00005 0.00057 0.00006
Au2 0.00490 -0.00843 0.01027
Au3 -0.08378 -0.00261 0.00386
Au4 0.01507 0.01150 0.01200
Au5 0.00018 -0.00009 0.00055
Au6 0.00021 0.00012 0.00210
Au7 0.00010 -0.00042 -0.00025
Au8 0.01718 -0.01036 -0.01019
Au9 0.00115 0.00038 -0.00117
Au10 0.00052 0.00022 0.00009
Au11 0.00273 0.00156 -0.00184
Au12 0.00003 0.00022 -0.00049
Au13 0.00038 0.00022 0.00060
Au14 0.00414 -0.00880 0.00949
Au15 -0.00060 0.00081 -0.00090
Au16 -0.00011 -0.00029 -0.00030
Au17 -0.00189 0.00002 0.00017
Au18 0.00052 -0.00186 -0.00037
Au19 0.00009 -0.00028 -0.00006
Au20 -0.00018 0.00009 0.00010
Au21 0.00015 0.00044 0.00026
Au22 -0.00364 -0.00545 -0.00400
Au23 0.00057 -0.00017 0.00023
Au24 -0.00325 0.00155 -0.00558
Au25 -0.00295 0.00642 -0.00160
Au26 -0.00022 0.00043 -0.00035
Au27 -0.00104 0.00093 -0.00117
Au28 -0.00005 -0.00022 -0.00029
Au29 0.00025 -0.00061 0.00010
Au30 0.00029 -0.00047 0.00008
Au31 0.00005 0.00004 0.00015
Au32 -0.00013 0.00039 0.00008
Au33 0.00086 0.00035 0.00033
Au34 -0.00008 -0.00037 0.00028
Au35 0.00440 0.00275 -0.00256
Au36 -0.00022 0.00032 0.00035
Tl1 0.00040 0.00037 0.00047
Tl2 -0.00026 -0.00011 -0.00019

Au3 moved by -0.01500 0.00004 -0.00010; energy -606824.572457
Na1 -0.00126 0.00022 -0.00008
Na2 -0.00033 -0.00035 -0.00039
Na3 -0.00007 0.00019 0.00070
Na4 -0.00003 0.00009 -0.00018
Ag1 -0.02381 -0.01121 -0.00906
Ag2 0.00024 0.00008 0.00016
Ag3 -0.00025 0.00025 0.00028
Hg1 0.00001 0.00026 0.00001
Hg2 -0.00051 0.00020 -0.00047
Hg3 0.00227 -0.00693 0.00249
Zn1 0.00004 0.00017 -0.00006
Zn2 -0.00012 0.00021 -0.00061
Zn3 -0.00011 -0.00019 -0.00134
Zn4 0.00225 -0.00327 0.00981
Zn5 -0.00019 0.00002 0.00002
Zn6 -0.02510 0.00945 0.00905
Zn7 0.00005 0.00049 0.00019
Zn8 -0.00091 0.00019 0.00008
Zn9 0.00252 0.00047 0.00026
Zn10 0.00011 0.00011 0.00000
Zn11 -0.00012 0.00119 0.00015
Zn12 -0.00013 -0.00029 -0.00002
Au1 -0.00013 -0.00020 0.00039
Au2 -0.00452 0.00822 -0.00965
Au3 0.08367 0.00244 -0.00401
Au4 -0.01642 -0.01232 -0.01296
Au5 -0.00015 0.00024 -0.00043
Au6 -0.00025 -0.00053 -0.00162
Au7 0.00012 -0.00001 0.00054
Au8 -0.01639 0.00989 0.00958
Au9 -0.00068 -0.00010 0.00106
Au10 0.00002 -0.00017 -0.00010
Au11 -0.00230 -0.00141 0.00161
Au12 -0.00005 0.00048 0.00006
Au13 -0.00018 -0.00019 0.00013
Au14 -0.00379 0.00929 -0.00978
Au15 0.00094 -0.00089 0.00082
Au16 -0.00033 0.00048 0.00004
Au17 0.00249 -0.00023 -0.00038
Au18 -0.00064 0.00163 0.00022
Au19 0.00017 -0.00020 -0.00016
Au20 -0.00020 -0.00033 -0.00024
Au21 -0.00025 -0.00064 0.00019
Au22 0.00415 0.00489 0.00399
Au23 0.00003 -0.00019 0.00016
Au24 0.00262 -0.00186 0.00563
Au25 0.00283 -0.00646 0.00175
Au26 0.00048 -0.00053 -0.00004
Au27 0.00072 -0.00112 0.00071
Au28 -0.00059 0.00006 0.00030
Au29 -0.00009 0.00072 -0.00025
Au30 -0.00058 -0.00025 -0.00001
Au31 -0.00025 0.00027 0.00013
Au32 0.00006 0.00033 0.00005
Au33 -0.00025 0.00023 -0.00010
Au34 -0.00034 -0.00011 0.00025
Au35 -0.00422 -0.00275 0.00200
Au36 -0.00016 -0.00011 -0.00013
Tl1 0.00014 -0.00040 -0.00046
Tl2 -0.00026 0.00049 -0.00028

Au3 moved by 0.00263 0.01477 -0.00005; energy -606824.572379
Na1 0.00004 0.00048 0.00000
Na2 -0.00011 -0.00031 -0.00015
Na3 0.00001 0.00031 0.00039
Na4 -0.00002 0.00012 -0.00023
Ag1 0.01557 0.00173 0.00488
Ag2 -0.00019 -0.00115 0.00042
Ag3 0.00009 0.00024 0.00033
Hg1 0.00025 0.00000 0.00007
Hg2 -0.00013 0.00040 -0.00012
Hg3 0.00998 0.03011 -0.00920
Zn1 -0.00019 0.00060 0.00018
Zn2 0.00016 0.00014 -0.00028
Zn3 -0.00016 -0.00034 0.00026
Zn4 0.00346 -0.00087 -0.01412
Zn5 -0.00007 0.00016 0.00018
Zn6 -0.00595 -0.00149 0.00130
Zn7 0.00015 0.00003 0.00051
Zn8 -0.00078 0.00014 0.00005
Zn9 -0.00086 0.00541 0.00820
Zn10 0.00010 -0.00003 0.00004
Zn11 -0.00148 0.00178 0.00018
Zn12 0.00009 0.00003 -0.00024
Au1 -0.00015 0.00027 0.00030
Au2 -0.00904 0.00351 -0.00679
Au3 -0.01738 -0.08356 -0.00217
Au4 0.01346 0.00144 0.00811
Au5 0.00008 0.00017 0.00069
Au6 0.00023 -0.00063 0.00089
Au7 0.00047 -0.00021 0.00008
Au8 -0.00833 0.00028 0.00288
Au9 0.00018 -0.00029 0.00026
Au10 0.00070 0.00024 -0.00024
Au11 0.00221 0.00053 -0.00109
Au12 0.00005 0.00039 -0.00008
Au13 0.00027 0.00023 0.00031
Au14 -0.00791 0.00201 -0.00583
Au15 0.00095 -0.00060 0.00036
Au16 -0.00043 0.00024 -0.00012
Au17 0.00012 -0.00031 -0.00054
Au18 -0.00185 0.00278 0.00018
Au19 0.00005 -0.00053 -0.00017
Au20 0.00012 -0.00018 0.00004
Au21 -0.00025 0.00030 0.00028
Au22 -0.00388 0.01435 0.02093
Au23 0.00024 0.00003 0.00012
Au24 0.00077 -0.00528 -0.00474
Au25 0.00565 0.02794 -0.00478
Au26 0.00049 -0.00013 0.00047
Au27 0.00065 -0.00055 0.00048
Au28 -0.00036 0.00030 0.00006
Au29 -0.00076 -0.00191 0.00082
Au30 -0.00008 -0.00024 -0.00017
Au31 0.00006 -0.00021 -0.00032
Au32 -0.00022 0.00056 0.00012
Au33 0.00033 0.00054 -0.00021
Au34 -0.00025 -0.00005 0.00046
Au35 0.00372 0.00125 -0.00185
Au36 -0.00026 -0.00089 -0.00135
Tl1 0.00065 0.00062 0.00016
Tl2 -0.00031 0.00012 -0.00025

Au3 moved by -0.00263 -0.01477 0.00005; energy -606824.572429
Na1 -0.00033 0.00007 -0.00038
Na2 -0.00003 -0.00031 -0.00008
Na3 -0.00003 0.00014 0.00081
Na4 -0.00001 0.00008 -0.00016
Ag1 -0.01572 -0.00155 -0.00550
Ag2 0.00067 0.00081 -0.00022
Ag3 -0.00005 0.00005 0.00030
Hg1 0.00038 0.00009 -0.00025
Hg2 -0.00061 -0.00034 -0.00045
Hg3 -0.00916 -0.02828 0.00896
Zn1 0.00010 -0.00041 0.00003
Zn2 -0.00009 0.00000 0.00018
Zn3 -0.00026 0.00021 -0.00075
Zn4 -0.00352 0.00106 0.01446
Zn5 0.00027 -0.00039 0.00004
Zn6 0.00599 0.00156 -0.00117
Zn7 -0.00001 0.00011 -0.00030
Zn8 0.00006 0.00002 -0.00019
Zn9 0.00126 -0.00585 -0.00855
Zn10 0.00006 -0.00001 -0.00009
Zn11 0.00115 -0.00182 -0.00048
Zn12 0.00000 -0.00033 -0.00007
Au1 -0.00002 0.00011 0.00014
Au2 0.00946 -0.00342 0.00720
Au3 0.01740 0.08333 0.00131
Au4 -0.01445 -0.00158 -0.00864
Au5 -0.00006 -0.00002 -0.00057
Au6 -0.00027 0.00022 -0.00042
Au7 -0.00025 -0.00022 0.00019
Au8 0.00814 0.00001 -0.00289
Au9 0.00030 0.00057 -0.00040
Au10 -0.00015 -0.00018 0.00022
Au11 -0.00178 -0.00041 0.00089
Au12 -0.00009 0.00032 -0.00034
Au13 -0.00006 -0.00021 0.00043
Au14 0.00818 -0.00186 0.00577
Au15 -0.00061 0.00053 -0.00045
Au16 -0.00001 -0.00006 -0.00014
Au17 0.00046 0.00013 0.00034
Au18 0.00169 -0.00301 -0.00032
Au19 0.00021 0.00004 -0.00007
Au20 -0.00050 -0.00006 -0.00018
Au21 0.00015 -0.00050 0.00017
Au22 0.00408 -0.01419 -0.01986
Au23 0.00037 -0.00039 0.00027
Au24 -0.00133 0.00485 0.00487
Au25 -0.00626 -0.03009 0.00532
Au26 -0.00023 0.00004 -0.00087
Au27 -0.00098 0.00037 -0.00093
Au28 -0.00028 -0.00047 -0.00005
Au29 0.00089 0.00194 -0.00096
Au30 -0.00024 -0.00047 0.00026
Au31 -0.00026 0.00049 0.00062
Au32 0.00016 0.00016 0.00000
Au33 0.00030 0.00005 0.00044
Au34 -0.00016 -0.00043 0.00008
Au35 -0.00352 -0.00117 0.00127
Au36 -0.00011 0.00108 0.00156
Tl1 -0.00010 -0.00065 -0.00016
Tl2 -0.00021 0.00026 -0.00021

Au3 moved by 0.00407 0.00068 0.01442; energy -606824.572331
Na1 0.00030 0.00047 -0.00004
Na2 0.00015 -0.00031 -0.00004
Na3 -0.00020 0.00012 0.00126
Na4 0.00001 0.00007 -0.00017
Ag1 0.01683 0.00725 0.00244
Ag2 0.00018 -0.00006 0.00008
Ag3 0.00019 0.00010 0.00052
Hg1 0.00061 0.00004 0.00018
Hg2 -0.00057 -0.00020 -0.00012
Hg3 -0.00286 -0.00497 -0.00403
Zn1 -0.00017 0.00039 0.00039
Zn2 0.00003 -0.00004 0.00071
Zn3 0.00078 0.00040 0.00198
Zn4 -0.01115 -0.01180 0.03152
Zn5 0.00026 -0.00020 0.00039
Zn6 -0.00139 0.00005 -0.00417
Zn7 0.00056 0.00003 0.00027
Zn8 0.00007 -0.00002 0.00000
Zn9 -0.00076 0.00781 0.00564
Zn10 0.00023 -0.00002 0.00005
Zn11 -0.00021 -0.00010 -0.00074
Zn12 -0.00010 -0.00032 0.00001
Au1 -0.00003 0.00054 0.00022
Au2 0.01158 -0.00975 0.00757
Au3 -0.01830 -0.00747 -0.08928
Au4 0.01544 0.00865 0.00635
Au5 0.00050 0.00051 -0.00125
Au6 0.00212 0.00045 0.00491
Au7 0.00038 -0.00025 0.00017
Au8 -0.00616 0.00171 -0.00393
Au9 -0.00115 0.00018 0.00073
Au10 0.00048 0.00012 0.00014
Au11 -0.00077 -0.00016 -0.00004
Au12 0.00009 0.00004 -0.00039
Au13 0.00039 -0.00008 0.00072
Au14 0.00943 -0.00912 0.00611
Au15 -0.00077 0.00098 -0.00092
Au16 -0.00026 0.00008 0.00025
Au17 -0.00019 -0.00038 -0.00015
Au18 -0.00035 -0.00010 -0.00093
Au19 0.00002 -0.00023 -0.00023
Au20 -0.00042 0.00044 0.00027
Au21 -0.00015 0.00033 0.00031
Au22 -0.00305 0.02111 0.01761
Au23 0.00032 -0.00030 0.00055
Au24 -0.00685 -0.00445 0.02272
Au25 -0.00215 -0.00161 -0.00573
Au26 -0.00021 0.00063 -0.00039
Au27 -0.00127 0.00086 -0.00126
Au28 -0.00039 0.00001 0.00014
Au29 0.00005 0.00005 0.00008
Au30 0.00010 -0.00061 0.00004
Au31 -0.00031 0.00031 -0.00003
Au32 0.00002 0.00044 0.00008
Au33 0.00043 0.00020 0.00023
Au34 -0.00030 -0.00016 0.00026
Au35 -0.00108 -0.00043 -0.00051
Au36 -0.00019 -0.00158 -0.00094
Tl1 0.00048 0.00018 0.00058
Tl2 -0.00031 0.00015 -0.00018

Au3 moved by -0.00407 -0.00068 -0.01442; energy -606824.572394
Na1 -0.00060 0.00007 -0.00034
Na2 -0.00029 -0.00032 -0.00019
Na3 0.00020 0.00032 -0.00008
Na4 -0.00004 0.00013 -0.00022
Ag1 -0.01686 -0.00681 -0.00321
Ag2 0.00030 -0.00030 0.00012
Ag3 -0.00015 0.00019 0.00011
Hg1 0.00003 0.00005 -0.00036
Hg2 -0.00017 0.00027 -0.00045
Hg3 0.00312 0.00478 0.00450
Zn1 0.00007 -0.00020 -0.00015
Zn2 0.00004 0.00017 -0.00079
Zn3 -0.00123 -0.00054 -0.00253
Zn4 0.01042 0.01113 -0.02968
Zn5 -0.00007 -0.00002 -0.00018
Zn6 0.00151 0.00006 0.00429
Zn7 -0.00042 0.00011 -0.00006
Zn8 -0.00079 0.00019 -0.00014
Zn9 0.00117 -0.00839 -0.00580
Zn10 -0.00008 -0.00002 -0.00011
Zn11 -0.00016 0.00007 0.00044
Zn12 0.00019 0.00002 -0.00031
Au1 -0.00014 -0.00017 0.00022
Au2 -0.01085 0.00939 -0.00702
Au3 0.01871 0.00726 0.08825
Au4 -0.01673 -0.00923 -0.00681
Au5 -0.00047 -0.00036 0.00136
Au6 -0.00210 -0.00084 -0.00434
Au7 -0.00016 -0.00019 0.00011
Au8 0.00584 -0.00146 0.00407
Au9 0.00161 0.00010 -0.00085
Au10 0.00005 -0.00007 -0.00018
Au11 0.00118 0.00028 -0.00015
Au12 -0.00012 0.00065 -0.00004
Au13 -0.00019 0.00011 0.00001
Au14 -0.00937 0.00970 -0.00629
Au15 0.00112 -0.00107 0.00083
Au16 -0.00018 0.00009 -0.00052
Au17 0.00078 0.00019 -0.00005
Au18 0.00023 -0.00017 0.00079
Au19 0.00025 -0.00024 0.00000
Au20 0.00004 -0.00069 -0.00041
Au21 0.00005 -0.00054 0.00014
Au22 0.00324 -0.02048 -0.01670
Au23 0.00028 -0.00007 -0.00016
Au24 0.00682 0.00446 -0.02426
Au25 0.00197 0.00169 0.00584
Au26 0.00048 -0.00071 0.00000
Au27 0.00094 -0.00106 0.00079
Au28 -0.00025 -0.00017 -0.00014
Au29 0.00009 0.00006 -0.00023
Au30 -0.00042 -0.00009 0.00004
Au31 0.00011 -0.00002 0.00032
Au32 -0.00009 0.00029 0.00004
Au33 0.00020 0.00039 0.00001
Au34 -0.00012 -0.00032 0.00028
Au35 0.00133 0.00050 -0.00010
Au36 -0.00019 0.00178 0.00114
Tl1 0.00007 -0.00021 -0.00059
Tl2 -0.00022 0.00023 -0.00028

Au4 moved by 0.01500 -0.00004 0.00010; energy -606824.572443
Na1 0.01612 0.00842 0.00621
Na2 0.00015 -0.00036 -0.00033
Na3 0.00002 0.00023 0.00072
Na4 0.00009 0.00013 -0.00026
Ag1 -0.00254 0.00037 -0.00035
Ag2 0.00042 -0.00021 0.00024
Ag3 -0.00028 0.00379 -0.00067
Hg1 0.00085 0.00035 0.00005
Hg2 -0.00042 -0.00013 0.00003
Hg3 0.00047 0.00001 0.00041
Zn1 0.00014 -0.00017 0.00052
Zn2 0.00003 0.00007 0.00006
Zn3 -0.00251 0.00272 -0.00836
Zn4 -0.00019 0.00012 0.00155
Zn5 0.00006 -0.00026 0.00020
Zn6 -0.00248 -0.00086 -0.00045
Zn7 0.00016 0.00018 -0.00004
Zn8 -0.00047 -0.00145 -0.00021
Zn9 0.03030 -0.01237 -0.01070
Zn10 0.00020 -0.00005 -0.00002
Zn11 0.00025 -0.00018 -0.00013
Zn12 0.00038 -0.00044 -0.00022
Au1 0.00551 -0.00614 0.00949
Au2 0.00006 0.00015 0.00013
Au3 0.01616 0.01175 0.01199
Au4 -0.08094 0.00364 0.00480
Au5 0.00009 0.00049 0.00192
Au6 0.00035 -0.00033 0.00057
Au7 0.01579 -0.00655 -0.00691
Au8 0.00010 -0.00014 -0.00056
Au9 0.00046 0.00029 0.00001
Au10 0.00110 0.00013 -0.00132
Au11 0.00054 -0.00021 -0.00022
Au12 0.00204 0.00163 -0.00107
Au13 -0.00028 0.00025 0.00000
Au14 -0.00311 0.00565 -0.00149
Au15 0.00038 0.00020 -0.00019
Au16 -0.00136 0.00094 -0.00109
Au17 0.00028 -0.00005 -0.00005
Au18 0.00013 -0.00074 0.00005
Au19 0.00007 -0.00033 -0.00009
Au20 0.00002 -0.00008 -0.00005
Au21 0.00019 -0.00018 0.00021
Au22 0.00021 0.00012 0.00041
Au23 0.00051 0.00015 0.00051
Au24 0.00389 0.00271 -0.00284
Au25 0.00402 -0.00971 0.01048
Au26 0.00029 -0.00009 -0.00002
Au27 -0.00012 -0.00035 -0.00024
Au28 -0.00128 0.00092 -0.00101
Au29 0.00097 -0.00201 -0.00031
Au30 -0.00166 0.00025 0.00045
Au31 -0.00022 0.00049 0.00017
Au32 0.00003 0.00032 0.00004
Au33 -0.00259 -0.00561 -0.00449
Au34 0.00002 -0.00003 0.00038
Au35 -0.00240 0.00221 -0.00781
Au36 -0.00011 0.00007 0.00007
Tl1 0.00041 0.00018 -0.00021
Tl2 -0.00033 0.00008 0.00005

Au4 moved by -0.01500 0.00004 -0.00010; energy -606824.572440
Na1 -0.01711 -0.00828 -0.00692
Na2 -0.00029 -0.00026 0.00010
Na3 -0.00003 0.00021 0.00048
Na4 -0.00012 0.00006 -0.00013
Ag1 0.00188 -0.00017 -0.00043
Ag2 0.00006 -0.00013 -0.00005
Ag3 0.00036 -0.00352 0.00131
Hg1 -0.00023 -0.00026 -0.00022
Hg2 -0.00032 0.00023 -0.00060
Hg3 -0.00023 -0.00015 -0.00001
Zn1 -0.00023 0.00035 -0.00032
Zn2 0.00004 0.00007 -0.00016
Zn3 0.00198 -0.00285 0.00783
Zn4 0.00017 -0.00004 -0.00152
Zn5 0.00014 0.00003 0.00001
Zn6 0.00254 0.00102 0.00061
Zn7 -0.00002 -0.00006 0.00023
Zn8 -0.00024 0.00162 0.00007
Zn9 -0.02789 0.01133 0.01012
Zn10 -0.00005 0.00001 -0.00004
Zn11 -0.00060 0.00014 -0.00018
Zn12 -0.00029 0.00014 -0.00009
Au1 -0.00593 0.00691 -0.00952
Au2 0.00014 0.00002 0.00008
Au3 -0.01533 -0.01121 -0.01154
Au4 0.07946 -0.00394 -0.00529
Au5 -0.00006 -0.00034 -0.00180
Au6 -0.00038 -0.00007 -0.00008
Au7 -0.01664 0.00672 0.00779
Au8 -0.00038 0.00035 0.00057
Au9 0.00002 -0.00002 -0.00016
Au10 -0.00055 -0.00007 0.00126
Au11 -0.00012 0.00033 0.00003
Au12 -0.00207 -0.00095 0.00065
Au13 0.00048 -0.00021 0.00073
Au14 0.00353 -0.00553 0.00158
Au15 -0.00004 -0.00027 0.00011
Au16 0.00092 -0.00075 0.00081
Au17 0.00029 -0.00013 -0.00015
Au18 -0.00025 0.00047 -0.00019
Au19 0.00020 -0.00016 -0.00014
Au20 -0.00041 -0.00016 -0.00009
Au21 -0.00028 -0.00003 0.00023
Au22 0.00024 -0.00057 -0.00030
Au23 0.00009 -0.00052 -0.00012
Au24 -0.00439 -0.00297 0.00285
Au25 -0.00404 0.00930 -0.00993
Au26 -0.00002 0.00000 -0.00036
Au27 -0.00020 0.00015 -0.00022
Au28 0.00064 -0.00108 0.00101
Au29 -0.00083 0.00208 0.00016
Au30 0.00133 -0.00095 -0.00036
Au31 0.00001 -0.00019 0.00011
Au32 -0.00009 0.00041 0.00009
Au33 0.00314 0.00633 0.00487
Au34 -0.00044 -0.00045 0.00015
Au35 0.00272 -0.00217 0.00723
Au36 -0.00027 0.00013 0.00014
Tl1 0.00014 -0.00021 0.00020
Tl2 -0.00019 0.00029 -0.00050

Au4 moved by 0.00263 0.01477 -0.00005; energy -606824.572406
Na1 0.01073 0.00367 0.00395
Na2 0.00001 -0.00038 -0.00010
Na3 -0.00003 0.00018 0.00061
Na4 0.00001 0.00020 -0.00011
Ag1 -0.00077 -0.00023 -0.00078
Ag2 0.00029 0.00028 0.00004
Ag3 0.00792 0.02099 -0.00656
Hg1 0.00007 -0.00027 0.00009
Hg2 -0.00057 -0.00012 0.00073
Hg3 0.00039 0.00012 0.00034
Zn1 0.00009 0.00023 -0.00019
Zn2 0.00003 0.00049 -0.00023
Zn3 0.00275 -0.00161 -0.01178
Zn4 -0.00006 -0.00029 0.00065
Zn5 0.00004 -0.00009 0.00037
Zn6 -0.00138 0.00586 0.00891
Zn7 0.00003 0.00037 -0.00006
Zn8 -0.00186 0.00208 0.00035
Zn9 -0.00760 -0.00164 0.00197
Zn10 -0.00002 0.00012 -0.00006
Zn11 -0.00059 0.00015 -0.00010
Zn12 0.00030 -0.00029 0.00013
Au1 -0.01065 0.00421 -0.00757
Au2 0.00018 -0.00002 0.00043
Au3 0.01460 0.00136 0.00794
Au4 -0.01092 -0.08226 -0.00304
Au5 0.00016 -0.00064 0.00073
Au6 -0.00006 -0.00025 0.00068
Au7 -0.00786 0.00062 0.00339
Au8 0.00019 0.00006 -0.00035
Au9 0.00062 0.00009 -0.00018
Au10 0.00016 -0.00043 0.00030
Au11 0.00038 0.00016 -0.00007
Au12 0.00151 0.00062 -0.00045
Au13 0.00043 -0.00008 0.00090
Au14 0.00558 0.03080 -0.00508
Au15 -0.00002 0.00029 -0.00002
Au16 0.00068 -0.00040 0.00054
Au17 0.00018 -0.00012 -0.00030
Au18 -0.00072 -0.00095 0.00036
Au19 0.00005 -0.00004 -0.00017
Au20 -0.00005 -0.00007 -0.00041
Au21 -0.00007 0.00028 0.00038
Au22 0.00010 -0.00006 -0.00024
Au23 0.00005 -0.00131 -0.00138
Au24 0.00319 0.00143 -0.00194
Au25 -0.00687 0.00269 -0.00530
Au26 0.00008 0.00019 -0.00041
Au27 -0.00053 0.00001 -0.00015
Au28 0.00029 -0.00050 0.00034
Au29 -0.00181 0.00306 0.00022
Au30 0.00012 -0.00034 -0.00010
Au31 0.00014 0.00015 -0.00003
Au32 -0.00008 0.00042 -0.00003
Au33 -0.00100 0.01511 0.01921
Au34 0.00019 0.00004 0.00045
Au35 0.00172 -0.00454 -0.00610
Au36 -0.00010 0.00033 -0.00006
Tl1 0.00051 0.00001 -0.00039
Tl2 -0.00019 0.00025 -0.00025

Au4 moved by -0.00263 -0.01477 0.00005; energy -606824.572438
Na1 -0.01129 -0.00313 -0.00444
Na2 -0.00015 -0.00025 -0.00013
Na3 0.00002 0.00026 0.00060
Na4 -0.00004 0.00000 -0.00028
Ag1 0.00010 0.00042 -0.00001
Ag2 0.00018 -0.00062 0.00016
Ag3 -0.00837 -0.02236 0.00781
Hg1 0.00056 0.00035 -0.00027
Hg2 -0.00017 0.00014 -0.00130
Hg3 -0.00014 -0.00026 0.00006
Zn1 -0.00019 -0.00005 0.00039
Zn2 0.00004 -0.00036 0.00011
Zn3 -0.00314 0.00138 0.01102
Zn4 0.00005 0.00037 -0.00062
Zn5 0.00014 -0.00014 -0.00016
Zn6 0.00137 -0.00542 -0.00830
Zn7 0.00011 -0.00024 0.00025
Zn8 0.00110 -0.00191 -0.00048
Zn9 0.00796 0.00162 -0.00183
Zn10 0.00017 -0.00017 0.00001
Zn11 0.00023 -0.00018 -0.00020
Zn12 -0.00020 -0.00002 -0.00044
Au1 0.01021 -0.00378 0.00779
Au2 0.00001 0.00018 -0.00022
Au3 -0.01417 -0.00150 -0.00791
Au4 0.01018 0.08205 0.00341
Au5 -0.00013 0.00080 -0.00060
Au6 0.00004 -0.00015 -0.00020
Au7 0.00804 -0.00112 -0.00310
Au8 -0.00045 0.00016 0.00037
Au9 -0.00014 0.00019 0.00005
Au10 0.00038 0.00049 -0.00030
Au11 0.00004 -0.00004 -0.00013
Au12 -0.00153 0.00009 0.00001
Au13 -0.00022 0.00011 -0.00016
Au14 -0.00469 -0.02852 0.00478
Au15 0.00037 -0.00035 -0.00007
Au16 -0.00112 0.00059 -0.00082
Au17 0.00041 -0.00006 0.00009
Au18 0.00060 0.00072 -0.00050
Au19 0.00022 -0.00044 -0.00006
Au20 -0.00033 -0.00017 0.00025
Au21 -0.00003 -0.00049 0.00007
Au22 0.00033 -0.00040 0.00033
Au23 0.00055 0.00095 0.00177
Au24 -0.00370 -0.00177 0.00198
Au25 0.00688 -0.00283 0.00562
Au26 0.00017 -0.00028 0.00001
Au27 0.00019 -0.00019 -0.00032
Au28 -0.00091 0.00033 -0.00033
Au29 0.00199 -0.00299 -0.00037
Au30 -0.00041 -0.00038 0.00017
Au31 -0.00034 0.00015 0.00031
Au32 0.00002 0.00031 0.00017
Au33 0.00184 -0.01523 -0.02001
Au34 -0.00062 -0.00053 0.00008
Au35 -0.00147 0.00472 0.00542
Au36 -0.00027 -0.00013 0.00028
Tl1 0.00005 -0.00004 0.00037
Tl2 -0.00033 0.00012 -0.00019

Au4 moved by 0.00407 0.00068 0.01442; energy -606824.572396
Na1 0.01147 0.00572 0.00189
Na2 -0.00029 -0.00023 0.00014
Na3 0.00008 0.00015 0.00063
Na4 0.00000 0.00029 -0.00015
Ag1 -0.00105 -0.00019 -0.00081
Ag2 0.00023 -0.00041 0.00038
Ag3 -0.00221 -0.00545 -0.00172
Hg1 0.00080 0.00017 -0.00026
Hg2 -0.00040 0.00047 -0.00048
Hg3 0.00026 0.00008 0.00018
Zn1 -0.00015 -0.00030 0.00094
Zn2 -0.00019 0.00035 0.00017
Zn3 -0.00938 -0.00940 0.02532
Zn4 0.00119 0.00044 0.00280
Zn5 0.00016 -0.00005 0.00013
Zn6 -0.00120 0.00901 0.00640
Zn7 -0.00002 -0.00001 0.00030
Zn8 -0.00043 0.00016 -0.00067
Zn9 -0.00227 0.00027 -0.00470
Zn10 0.00019 -0.00020 0.00020
Zn11 0.00026 -0.00021 -0.00009
Zn12 0.00045 -0.00021 -0.00004
Au1 0.01236 -0.00753 0.00720
Au2 0.00009 0.00040 0.00004
Au3 0.01716 0.00929 0.00636
Au4 -0.01663 -0.00724 -0.08883
Au5 0.00198 0.00025 0.00470
Au6 0.00031 0.00017 -0.00130
Au7 -0.00633 0.00183 -0.00283
Au8 0.00013 -0.00019 -0.00019
Au9 0.00054 0.00024 0.00001
Au10 -0.00091 0.00005 0.00072
Au11 0.00033 -0.00015 -0.00053
Au12 -0.00111 -0.00029 -0.00002
Au13 -0.00038 0.00071 0.00008
Au14 -0.00168 -0.00139 -0.00573
Au15 0.00018 0.00018 -0.00008
Au16 -0.00160 0.00109 -0.00099
Au17 0.00030 -0.00029 -0.00005
Au18 0.00001 -0.00020 -0.00001
Au19 0.00001 -0.00011 -0.00012
Au20 -0.00022 0.00024 -0.00030
Au21 -0.00005 0.00001 0.00015
Au22 0.00018 -0.00038 0.00022
Au23 0.00044 -0.00193 -0.00079
Au24 -0.00140 -0.00069 -0.00052
Au25 0.00960 -0.01056 0.00706
Au26 0.00053 -0.00022 0.00015
Au27 -0.00020 0.00004 0.00012
Au28 -0.00124 0.00089 -0.00084
Au29 -0.00027 -0.00004 -0.00090
Au30 -0.00019 -0.00028 -0.00003
Au31 0.00006 0.00040 0.00043
Au32 -0.00025 0.00015 0.00019
Au33 0.00020 0.02053 0.01658
Au34 -0.00021 -0.00015 0.00060
Au35 -0.00907 -0.00567 0.02933
Au36 -0.00028 0.00009 0.00046
Tl1 0.00031 -0.00036 -0.00009
Tl2 -0.00018 0.00066 -0.00079

Au4 moved by -0.00407 -0.00068 -0.01442; energy -606824.572336
Na1 -0.01205 -0.00531 -0.00226
Na2 0.00014 -0.00039 -0.00037
Na3 -0.00009 0.00029 0.00058
Na4 -0.00003 -0.00010 -0.00024
Ag1 0.00038 0.00038 0.00002
Ag2 0.00025 0.00007 -0.00018
Ag3 0.00223 0.00573 0.00229
Hg1 -0.00018 -0.00007 0.00008
Hg2 -0.00034 -0.00039 -0.00010
Hg3 -0.00001 -0.00023 0.00021
Zn1 0.00006 0.00049 -0.00075
Zn2 0.00026 -0.00021 -0.00030
Zn3 0.00958 0.00991 -0.02747
Zn4 -0.00117 -0.00034 -0.00271
Zn5 0.00003 -0.00018 0.00008
Zn6 0.00119 -0.00842 -0.00596
Zn7 0.00016 0.00014 -0.00011
Zn8 -0.00028 0.00000 0.00053
Zn9 0.00253 -0.00036 0.00488
Zn10 -0.00005 0.00015 -0.00026
Zn11 -0.00061 0.00017 -0.00022
Zn12 -0.00035 -0.00010 -0.00028
Au1 -0.01316 0.00848 -0.00718
Au2 0.00011 -0.00024 0.00016
Au3 -0.01643 -0.00898 -0.00638
Au4 0.01577 0.00731 0.08907
Au5 -0.00199 -0.00011 -0.00465
Au6 -0.00034 -0.00056 0.00180
Au7 0.00659 -0.00228 0.00300
Au8 -0.00040 0.00042 0.00021
Au9 -0.00005 0.00005 -0.00012
Au10 0.00147 0.00000 -0.00076
Au11 0.00008 0.00027 0.00033
Au12 0.00108 0.00099 -0.00043
Au13 0.00058 -0.00068 0.00064
Au14 0.00216 0.00136 0.00585
Au15 0.00016 -0.00025 -0.00001
Au16 0.00116 -0.00089 0.00072
Au17 0.00030 0.00010 -0.00015
Au18 -0.00013 -0.00008 -0.00014
Au19 0.00027 -0.00037 -0.00010
Au20 -0.00016 -0.00048 0.00015
Au21 -0.00005 -0.00023 0.00028
Au22 0.00025 -0.00008 -0.00012
Au23 0.00017 0.00157 0.00119
Au24 0.00085 0.00036 0.00060
Au25 -0.00932 0.01001 -0.00661
Au26 -0.00026 0.00012 -0.00054
Au27 -0.00014 -0.00022 -0.00057
Au28 0.00060 -0.00104 0.00083
Au29 0.00041 0.00014 0.00076
Au30 -0.00010 -0.00043 0.00010
Au31 -0.00028 -0.00010 -0.00015
Au32 0.00018 0.00056 -0.00006
Au33 0.00064 -0.02109 -0.01719
Au34 -0.00021 -0.00033 -0.00007
Au35 0.00866 0.00534 -0.02812
Au36 -0.00009 0.00012 -0.00024
Tl1 0.00024 0.00032 0.00008
Tl2 -0.00034 -0.00028 0.00034

Au5 moved by 0.01500 -0.00004 0.00010; energy -606824.572604
Na1 -0.00016 0.00093 -0.00168
Na2 0.00016 -0.00019 -0.00006
Na3 0.00035 0.00009 0.00059
Na4 -0.00009 0.00287 -0.00132
Ag1 -0.00036 -0.00027 0.00017
Ag2 0.00029 -0.00034 0.00002
Ag3 0.00004 0.00025 0.00048
Hg1 0.00458 -0.00118 -0.00372
Hg2 -0.00024 0.00003 -0.00023
Hg3 0.00025 -0.00015 0.00003
Zn1 -0.00328 0.00184 -0.00067
Zn2 0.02107 -0.01694 -0.01115
Zn3 0.01830 0.01105 0.01367
Zn4 -0.00346 0.00084 -0.00204
Zn5 0.00029 -0.00009 0.00005
Zn6 0.00013 -0.00005 0.00049
Zn7 0.00019 -0.00038 0.00033
Zn8 -0.00045 0.00020 0.00030
Zn9 0.00051 0.00021 -0.00001
Zn10 0.00019 -0.00010 0.00005
Zn11 -0.00007 -0.00011 -0.00002
Zn12 0.00054 -0.00011 -0.00054
Au1 -0.00447 -0.00144 -0.00157
Au2 0.00079 -0.00011 -0.00143
Au3 0.00015 0.00000 0.00033
Au4 -0.00018 0.00007 0.00195
Au5 -0.06243 0.00083 -0.00035
Au6 0.01239 0.00907 -0.00941
Au7 0.00022 -0.00007 -0.00002
Au8 0.00000 0.00002 -0.00029
Au9 0.00380 -0.00484 0.00478
Au10 0.00304 -0.00043 0.00020
Au11 -0.00007 -0.00028 -0.00009
Au12 0.00040 0.00031 -0.00005
Au13 0.00003 -0.00017 0.00030
Au14 0.00011 -0.00003 -0.00001
Au15 0.00032 -0.00003 -0.00010
Au16 0.00072 -0.00195 -0.00052
Au17 -0.00046 0.00110 -0.00134
Au18 -0.00003 -0.00001 -0.00012
Au19 0.00030 -0.00030 -0.00022
Au20 0.00030 0.00079 0.00015
Au21 -0.00059 0.00044 -0.00040
Au22 -0.00002 0.00017 -0.00052
Au23 0.00080 -0.00137 -0.00009
Au24 -0.00234 -0.00056 -0.00024
Au25 0.00012 0.00019 0.00028
Au26 -0.00007 -0.00039 -0.00023
Au27 -0.00240 0.00032 -0.00001
Au28 -0.00058 0.00009 0.00008
Au29 -0.00092 0.00117 -0.00126
Au30 0.00093 -0.00003 -0.00015
Au31 -0.00409 0.00003 0.00085
Au32 -0.00053 0.00033 0.00013
Au33 0.00335 -0.00791 0.00901
Au34 -0.00034 -0.00025 0.00021
Au35 0.00075 0.00038 0.00109
Au36 -0.00002 -0.00023 0.00005
Tl1 0.00021 -0.00038 0.00044
Tl2 0.01201 0.00712 0.00386

Au5 moved by -0.01500 0.00004 -0.00010; energy -606824.572560
Na1 -0.00010 -0.00038 0.00131
Na2 -0.00030 -0.00043 -0.00018
Na3 -0.00037 0.00036 0.00062
Na4 0.00009 -0.00269 0.00094
Ag1 -0.00029 0.00045 -0.00096
Ag2 0.00019 -0.00002 0.00016
Ag3 0.00000 0.00005 0.00015
Hg1 -0.00415 0.00137 0.00372
Hg2 -0.00049 0.00005 -0.00033
Hg3 -0.00001 0.00000 0.00037
Zn1 0.00316 -0.00171 0.00089
Zn2 -0.01985 0.01604 0.01037
Zn3 -0.01773 -0.01051 -0.01329
Zn4 0.00343 -0.00076 0.00214
Zn5 -0.00011 -0.00014 0.00016
Zn6 -0.00008 0.00019 -0.00036
Zn7 -0.00005 0.00052 -0.00014
Zn8 -0.00027 -0.00003 -0.00042
Zn9 -0.00015 -0.00031 0.00016
Zn10 -0.00003 0.00006 -0.00011
Zn11 -0.00030 0.00008 -0.00028
Zn12 -0.00043 -0.00020 0.00023
Au1 0.00440 0.00182 0.00196
Au2 -0.00059 0.00026 0.00160
Au3 -0.00019 -0.00010 -0.00057
Au4 -0.00033 -0.00022 -0.00218
Au5 0.06029 -0.00034 0.00079
Au6 -0.01189 -0.00905 0.00946
Au7 0.00002 -0.00036 0.00029
Au8 -0.00028 0.00020 0.00032
Au9 -0.00349 0.00538 -0.00520
Au10 -0.00236 0.00048 -0.00020
Au11 0.00049 0.00041 -0.00011
Au12 -0.00043 0.00039 -0.00037
Au13 0.00017 0.00020 0.00042
Au14 0.00041 0.00013 0.00011
Au15 0.00004 -0.00004 0.00002
Au16 -0.00115 0.00216 0.00025
Au17 0.00104 -0.00128 0.00113
Au18 -0.00010 -0.00024 -0.00003
Au19 -0.00002 -0.00018 0.00000
Au20 -0.00067 -0.00099 -0.00028
Au21 0.00048 -0.00064 0.00084
Au22 0.00044 -0.00063 0.00061
Au23 -0.00020 0.00101 0.00049
Au24 0.00183 0.00021 0.00027
Au25 -0.00032 -0.00023 -0.00015
Au26 0.00034 0.00030 -0.00016
Au27 0.00211 -0.00047 -0.00043
Au28 -0.00004 -0.00024 -0.00007
Au29 0.00106 -0.00108 0.00112
Au30 -0.00126 -0.00070 0.00025
Au31 0.00393 0.00028 -0.00061
Au32 0.00047 0.00039 0.00001
Au33 -0.00254 0.00819 -0.00845
Au34 -0.00008 -0.00023 0.00032
Au35 -0.00053 -0.00032 -0.00169
Au36 -0.00036 0.00043 0.00016
Tl1 0.00035 0.00034 -0.00046
Tl2 -0.01324 -0.00718 -0.00461

Au5 moved by 0.00263 0.01477 -0.00005; energy -606824.572545
Na1 0.00026 0.00081 -0.00112
Na2 -0.00024 -0.00007 -0.00017
Na3 -0.00015 0.00025 0.00045
Na4 0.00330 0.00890 -0.00378
Ag1 -0.00046 0.00006 -0.00001
Ag2 0.00017 -0.00086 -0.00085
Ag3 0.00010 0.00011 0.00012
Hg1 -0.00210 -0.00100 0.00026
Hg2 -0.00037 0.00035 -0.00050
Hg3 0.00021 -0.00011 -0.00016
Zn1 0.00171 0.02128 -0.00408
Zn2 -0.01251 0.00402 0.00456
Zn3 0.01451 0.00270 0.00939
Zn4 -0.00006 -0.00380 -0.00159
Zn5 0.00023 0.00006 0.00016
Zn6 0.00000 0.00017 -0.00006
Zn7 0.00015 0.00037 0.00020
Zn8 -0.00042 -0.00032 -0.00024
Zn9 0.00008 0.00014 0.00002
Zn10 0.00006 -0.00008 0.00010
Zn11 -0.00013 0.00004 -0.00001
Zn12 -0.00006 -0.00017 -0.00023
Au1 -0.00566 0.01520 0.02315
Au2 0.00027 -0.00046 -0.00026
Au3 -0.00016 0.00008 0.00045
Au4 0.00016 -0.00085 0.00033
Au5 -0.01052 -0.07045 -0.02141
Au6 0.01011 0.00313 -0.00626
Au7 0.00031 -0.00021 0.00005
Au8 -0.00011 0.00013 -0.00021
Au9 -0.00556 0.00160 -0.00377
Au10 0.00049 -0.00038 -0.00048
Au11 0.00002 0.00000 -0.00051
Au12 0.00001 0.00055 -0.00012
Au13 -0.00018 0.00027 0.00038
Au14 0.00063 0.00018 -0.00003
Au15 0.00017 0.00022 -0.00031
Au16 -0.00236 0.00297 0.00026
Au17 0.00126 -0.00045 0.00038
Au18 -0.00001 0.00029 0.00005
Au19 0.00000 0.00013 -0.00006
Au20 0.00065 0.00095 0.00017
Au21 0.00026 -0.00041 0.00115
Au22 0.00056 0.00126 -0.00150
Au23 -0.00101 0.00322 0.00033
Au24 -0.00098 -0.00050 -0.00038
Au25 0.00015 0.00003 0.00010
Au26 0.00024 -0.00019 -0.00013
Au27 -0.00005 -0.00026 -0.00063
Au28 -0.00066 0.00008 -0.00007
Au29 0.00112 -0.00034 0.00085
Au30 0.00032 -0.00001 -0.00001
Au31 0.00068 0.01007 0.00776
Au32 -0.00013 0.00033 0.00015
Au33 -0.00116 0.00224 -0.00382
Au34 -0.00033 0.00001 0.00024
Au35 0.00038 -0.00009 0.00017
Au36 -0.00049 -0.00120 0.00037
Tl1 0.00056 -0.00028 0.00036
Tl2 0.00667 0.00030 0.00080

Au5 moved by -0.00263 -0.01477 0.00005; energy -606824.572481
Na1 -0.00055 -0.00025 0.00077
Na2 0.00010 -0.00055 -0.00006
Na3 0.00015 0.00020 0.00076
Na4 -0.00353 -0.00924 0.00360
Ag1 -0.00020 0.00012 -0.00078
Ag2 0.00031 0.00051 0.00104
Ag3 -0.00006 0.00019 0.00051
Hg1 0.00275 0.00107 -0.00045
Hg2 -0.00037 -0.00028 -0.00005
Hg3 0.00004 -0.00005 0.00055
Zn1 -0.00166 -0.01941 0.00400
Zn2 0.01294 -0.00389 -0.00479
Zn3 -0.01442 -0.00282 -0.00953
Zn4 0.00004 0.00387 0.00167
Zn5 -0.00004 -0.00029 0.00005
Zn6 0.00005 -0.00004 0.00018
Zn7 -0.00001 -0.00023 -0.00001
Zn8 -0.00030 0.00049 0.00013
Zn9 0.00027 -0.00025 0.00012
Zn10 0.00009 0.00003 -0.00016
Zn11 -0.00023 -0.00007 -0.00029
Zn12 0.00017 -0.00013 -0.00008
Au1 0.00526 -0.01424 -0.02165
Au2 -0.00008 0.00062 0.00046
Au3 0.00012 -0.00018 -0.00070
Au4 -0.00066 0.00069 -0.00057
Au5 0.00993 0.06957 0.02124
Au6 -0.00985 -0.00349 0.00654
Au7 -0.00008 -0.00022 0.00022
Au8 -0.00017 0.00009 0.00023
Au9 0.00587 -0.00129 0.00347
Au10 0.00005 0.00044 0.00046
Au11 0.00040 0.00013 0.00032
Au12 -0.00004 0.00015 -0.00031
Au13 0.00038 -0.00025 0.00034
Au14 -0.00010 -0.00007 0.00014
Au15 0.00019 -0.00027 0.00020
Au16 0.00189 -0.00276 -0.00052
Au17 -0.00067 0.00027 -0.00059
Au18 -0.00012 -0.00055 -0.00019
Au19 0.00027 -0.00061 -0.00017
Au20 -0.00099 -0.00113 -0.00029
Au21 -0.00037 0.00020 -0.00071
Au22 -0.00014 -0.00170 0.00155
Au23 0.00163 -0.00363 0.00008
Au24 0.00044 0.00018 0.00043
Au25 -0.00037 -0.00008 0.00005
Au26 0.00001 0.00009 -0.00026
Au27 -0.00026 0.00008 0.00017
Au28 0.00004 -0.00026 0.00007
Au29 -0.00097 0.00043 -0.00099
Au30 -0.00064 -0.00071 0.00010
Au31 -0.00093 -0.01047 -0.00820
Au32 0.00005 0.00040 -0.00003
Au33 0.00194 -0.00173 0.00419
Au34 -0.00009 -0.00049 0.00031
Au35 -0.00016 0.00016 -0.00076
Au36 0.00011 0.00136 -0.00014
Tl1 -0.00001 0.00025 -0.00037
Tl2 -0.00744 0.00007 -0.00131

Au5 moved by 0.00407 0.00068 0.01442; energy -606824.572492
Na1 -0.00212 -0.00139 0.00380
Na2 0.00013 -0.00040 -0.00009
Na3 0.00019 0.00019 0.00075
Na4 -0.00089 -0.00106 -0.00013
Ag1 -0.00020 0.00017 -0.00058
Ag2 0.00017 -0.00110 -0.00020
Ag3 0.00003 0.00018 0.00058
Hg1 -0.00096 -0.00086 -0.00186
Hg2 -0.00038 -0.00033 -0.00013
Hg3 0.00022 -0.00002 0.00021
Zn1 -0.00124 -0.00061 -0.00349
Zn2 -0.00628 0.00325 -0.00296
Zn3 0.01923 0.00938 0.00807
Zn4 -0.00322 -0.00279 0.02448
Zn5 0.00010 -0.00003 0.00008
Zn6 -0.00033 0.00010 0.00036
Zn7 0.00000 -0.00017 0.00025
Zn8 -0.00052 -0.00055 -0.00034
Zn9 0.00011 -0.00020 0.00019
Zn10 0.00007 0.00002 0.00003
Zn11 -0.00001 0.00007 -0.00013
Zn12 0.00037 -0.00014 -0.00002
Au1 -0.00555 0.01755 0.02024
Au2 -0.00098 0.00056 0.00062
Au3 0.00049 0.00049 -0.00143
Au4 0.00156 0.00027 0.00464
Au5 -0.01708 -0.02448 -0.07204
Au6 -0.00410 -0.00215 -0.00061
Au7 0.00037 -0.00028 0.00050
Au8 -0.00033 0.00002 0.00003
Au9 0.00755 -0.00611 0.00395
Au10 0.00143 -0.00054 -0.00016
Au11 0.00014 -0.00008 -0.00022
Au12 0.00007 0.00033 0.00003
Au13 0.00009 -0.00001 0.00046
Au14 0.00058 -0.00020 0.00030
Au15 0.00005 -0.00003 0.00004
Au16 -0.00038 -0.00002 -0.00097
Au17 -0.00101 0.00135 -0.00109
Au18 0.00006 0.00007 0.00029
Au19 0.00022 -0.00005 -0.00012
Au20 -0.00018 0.00010 -0.00021
Au21 -0.00070 0.00094 -0.00021
Au22 -0.00021 -0.00155 0.00093
Au23 0.00019 -0.00056 -0.00048
Au24 -0.00084 -0.00067 -0.00084
Au25 0.00005 -0.00015 0.00013
Au26 -0.00005 -0.00019 0.00003
Au27 -0.00034 -0.00041 -0.00014
Au28 -0.00044 -0.00034 0.00003
Au29 -0.00146 0.00110 -0.00112
Au30 -0.00010 -0.00039 0.00042
Au31 0.00146 0.01370 0.00740
Au32 -0.00020 0.00006 0.00034
Au33 0.00376 -0.00738 0.00646
Au34 -0.00041 -0.00021 0.00064
Au35 0.00184 0.00075 0.00262
Au36 -0.00035 0.00053 0.00031
Tl1 0.00046 -0.00006 -0.00023
Tl2 0.00984 0.00433 0.00058

Au5 moved by -0.00407 -0.00068 -0.01442; energy -606824.572466
Na1 0.00172 0.00186 -0.00396
Na2 -0.00027 -0.00023 -0.00015
Na3 -0.00020 0.00025 0.00046
Na4 0.00086 0.00126 -0.00028
Ag1 -0.00045 0.00001 -0.00022
Ag2 0.00030 0.00075 0.00039
Ag3 0.00002 0.00011 0.00006
Hg1 0.00158 0.00094 0.00167
Hg2 -0.00037 0.00040 -0.00044
Hg3 0.00003 -0.00014 0.00019
Zn1 0.00114 0.00070 0.00372
Zn2 0.00633 -0.00306 0.00297
Zn3 -0.01862 -0.00899 -0.00815
Zn4 0.00354 0.00310 -0.02637
Zn5 0.00009 -0.00019 0.00013
Zn6 0.00038 0.00004 -0.00025
Zn7 0.00014 0.00030 -0.00006
Zn8 -0.00021 0.00073 0.00021
Zn9 0.00025 0.00009 -0.00004
Zn10 0.00008 -0.00006 -0.00009
Zn11 -0.00035 -0.00010 -0.00018
Zn12 -0.00027 -0.00017 -0.00028
Au1 0.00509 -0.01606 -0.01879
Au2 0.00119 -0.00040 -0.00043
Au3 -0.00055 -0.00060 0.00120
Au4 -0.00204 -0.00043 -0.00480
Au5 0.01650 0.02381 0.07256
Au6 0.00404 0.00173 0.00117
Au7 -0.00015 -0.00016 -0.00020
Au8 0.00005 0.00021 -0.00001
Au9 -0.00745 0.00675 -0.00433
Au10 -0.00088 0.00060 0.00014
Au11 0.00028 0.00021 0.00002
Au12 -0.00010 0.00037 -0.00045
Au13 0.00010 0.00005 0.00027
Au14 -0.00004 0.00033 -0.00020
Au15 0.00029 -0.00004 -0.00012
Au16 -0.00005 0.00019 0.00070
Au17 0.00161 -0.00155 0.00089
Au18 -0.00018 -0.00033 -0.00044
Au19 0.00005 -0.00045 -0.00010
Au20 -0.00020 -0.00033 0.00007
Au21 0.00060 -0.00115 0.00065
Au22 0.00064 0.00111 -0.00086
Au23 0.00042 0.00020 0.00088
Au24 0.00030 0.00035 0.00088
Au25 -0.00026 0.00012 -0.00001
Au26 0.00031 0.00010 -0.00042
Au27 0.00003 0.00023 -0.00032
Au28 -0.00019 0.00017 -0.00003
Au29 0.00160 -0.00101 0.00097
Au30 -0.00020 -0.00032 -0.00034
Au31 -0.00170 -0.01413 -0.00752
Au32 0.00012 0.00067 -0.00021
Au33 -0.00276 0.00752 -0.00589
Au34 0.00000 -0.00027 -0.00010
Au35 -0.00166 -0.00070 -0.00329
Au36 -0.00002 -0.00034 -0.00011
Tl1 0.00009 0.00003 0.00021
Tl2 -0.01065 -0.00410 -0.00101

Au6 moved by 0.01500 -0.00004 0.00010; energy -606824.572678
Na1 -0.00016 0.00027 0.00006
Na2 0.00672 -0.00165 -0.00259
Na3 0.00833 0.00334 0.00286
Na4 0.00011 -0.00008 -0.00016
Ag1 -0.00023 0.00041 -0.00095
Ag2 0.00036 -0.00042 0.00029
Ag3 0.00030 0.00006 0.00025
Hg1 0.00016 0.00027 0.00015
Hg2 -0.00041 -0.00012 -0.00051
Hg3 0.00013 -0.00017 0.00034
Zn1 0.01196 -0.01011 -0.00699
Zn2 -0.00327 0.00340 -0.00070
Zn3 -0.00331 0.00054 -0.00385
Zn4 0.01167 0.00762 0.00953
Zn5 0.00015 -0.00014 0.00005
Zn6 0.00015 0.00022 0.00021
Zn7 0.00028 -0.00014 -0.00003
Zn8 -0.00032 -0.00005 -0.00001
Zn9 0.00026 -0.00013 -0.00019
Zn10 0.00026 0.00006 0.00001
Zn11 -0.00028 0.00012 -0.00013
Zn12 0.00021 0.00019 -0.00004
Au1 0.00071 -0.00002 -0.00130
Au2 -0.00288 -0.00089 0.00061
Au3 0.00022 0.00018 0.00203
Au4 0.00012 -0.00019 0.00012
Au5 0.01186 0.00780 -0.00778
Au6 -0.05200 -0.00078 0.00148
Au7 0.00028 -0.00024 -0.00034
Au8 -0.00004 0.00017 -0.00012
Au9 0.00341 0.00027 -0.00008
Au10 0.00373 -0.00260 0.00298
Au11 0.00046 -0.00006 0.00006
Au12 -0.00009 0.00024 -0.00029
Au13 0.00000 -0.00020 0.00019
Au14 0.00044 0.00048 0.00048
Au15 0.00035 -0.00003 0.00011
Au16 -0.00158 0.00057 0.00041
Au17 0.00169 0.00023 -0.00034
Au18 -0.00090 0.00108 -0.00142
Au19 0.00005 0.00009 0.00018
Au20 -0.00244 -0.00256 -0.00035
Au21 -0.00004 -0.00034 0.00048
Au22 0.00417 -0.00739 0.00767
Au23 0.00052 -0.00051 0.00023
Au24 0.00035 0.00039 0.00224
Au25 0.00039 -0.00011 0.00013
Au26 0.00011 -0.00028 -0.00040
Au27 0.00062 -0.00245 -0.00075
Au28 -0.00009 -0.00082 -0.00006
Au29 0.00014 -0.00009 0.00026
Au30 -0.00101 0.00056 -0.00112
Au31 0.00030 0.00132 0.00070
Au32 0.00010 0.00039 0.00002
Au33 0.00022 0.00062 -0.00005
Au34 -0.00053 0.00032 -0.00025
Au35 -0.00120 -0.00067 -0.00077
Au36 0.00035 -0.00166 -0.00028
Tl1 -0.00069 0.00365 -0.00156
Tl2 -0.00022 0.00007 -0.00072

Au6 moved by -0.01500 0.00004 -0.00010; energy -606824.572617
Na1 -0.00013 0.00028 -0.00044
Na2 -0.00651 0.00091 0.00218
Na3 -0.00792 -0.00270 -0.00150
Na4 -0.00014 0.00027 -0.00022
Ag1 -0.00043 -0.00023 0.00015
Ag2 0.00013 0.00007 -0.00010
Ag3 -0.00026 0.00025 0.00038
Hg1 0.00049 -0.00018 -0.00033
Hg2 -0.00033 0.00020 -0.00004
Hg3 0.00012 0.00002 0.00005
Zn1 -0.01289 0.01101 0.00770
Zn2 0.00340 -0.00324 0.00059
Zn3 0.00295 -0.00067 0.00333
Zn4 -0.01247 -0.00806 -0.01017
Zn5 0.00004 -0.00009 0.00017
Zn6 -0.00011 -0.00010 -0.00010
Zn7 -0.00015 0.00027 0.00023
Zn8 -0.00041 0.00021 -0.00013
Zn9 0.00009 0.00002 0.00033
Zn10 -0.00012 -0.00010 -0.00006
Zn11 -0.00008 -0.00016 -0.00019
Zn12 -0.00011 -0.00049 -0.00026
Au1 -0.00088 0.00040 0.00178
Au2 0.00304 0.00114 -0.00028
Au3 -0.00024 -0.00028 -0.00227
Au4 -0.00061 0.00003 -0.00033
Au5 -0.01239 -0.00801 0.00829
Au6 0.05345 0.00036 -0.00126
Au7 -0.00005 -0.00020 0.00061
Au8 -0.00024 0.00004 0.00015
Au9 -0.00304 0.00001 -0.00007
Au10 -0.00304 0.00243 -0.00274
Au11 -0.00004 0.00019 -0.00026
Au12 0.00005 0.00047 -0.00014
Au13 0.00020 0.00024 0.00054
Au14 0.00008 -0.00038 -0.00037
Au15 0.00000 -0.00005 -0.00020
Au16 0.00115 -0.00039 -0.00068
Au17 -0.00108 -0.00040 0.00012
Au18 0.00078 -0.00134 0.00128
Au19 0.00022 -0.00057 -0.00040
Au20 0.00208 0.00229 0.00020
Au21 -0.00007 0.00012 -0.00003
Au22 -0.00392 0.00726 -0.00791
Au23 0.00008 0.00015 0.00017
Au24 -0.00089 -0.00071 -0.00219
Au25 -0.00060 0.00008 0.00001
Au26 0.00015 0.00020 0.00001
Au27 -0.00095 0.00227 0.00029
Au28 -0.00055 0.00065 0.00007
Au29 0.00000 0.00018 -0.00040
Au30 0.00069 -0.00127 0.00120
Au31 -0.00052 -0.00105 -0.00043
Au32 -0.00017 0.00033 0.00011
Au33 0.00041 -0.00004 0.00029
Au34 0.00011 -0.00080 0.00078
Au35 0.00143 0.00074 0.00019
Au36 -0.00072 0.00185 0.00049
Tl1 0.00118 -0.00369 0.00155
Tl2 -0.00029 0.00029 0.00027

Au6 moved by 0.00263 0.01477 -0.00005; energy -606824.572485
Na1 -0.00011 0.00024 -0.00014
Na2 -0.00140 -0.00050 0.00072
Na3 0.00513 0.00133 0.00249
Na4 0.00008 0.00011 -0.00022
Ag1 0.00043 -0.00166 -0.00220
Ag2 0.00037 -0.00034 0.00049
Ag3 0.00011 -0.00002 -0.00010
Hg1 0.00000 -0.00010 -0.00003
Hg2 -0.00047 -0.00060 -0.00130
Hg3 0.00006 -0.00009 -0.00017
Zn1 -0.00987 0.00289 0.00414
Zn2 0.00250 0.02138 -0.00466
Zn3 0.00005 -0.00386 -0.00365
Zn4 0.01069 0.00145 0.00722
Zn5 0.00046 -0.00007 -0.00001
Zn6 -0.00016 -0.00003 -0.00017
Zn7 -0.00038 0.00031 0.00008
Zn8 -0.00027 0.00017 0.00001
Zn9 0.00032 0.00017 -0.00020
Zn10 0.00003 0.00020 0.00014
Zn11 -0.00022 -0.00038 -0.00062
Zn12 0.00014 0.00005 -0.00013
Au1 0.00020 -0.00013 0.00007
Au2 -0.00645 0.01581 0.02298
Au3 0.00033 -0.00049 0.00083
Au4 -0.00032 -0.00012 0.00035
Au5 0.01097 0.00317 -0.00586
Au6 -0.00976 -0.07538 -0.01489
Au7 0.00018 -0.00021 -0.00003
Au8 0.00014 -0.00012 0.00006
Au9 0.00077 -0.00024 -0.00012
Au10 -0.00729 0.00282 -0.00511
Au11 -0.00003 0.00020 0.00008
Au12 0.00000 0.00028 -0.00037
Au13 -0.00021 -0.00026 0.00030
Au14 0.00045 0.00002 0.00014
Au15 0.00027 0.00038 -0.00010
Au16 0.00019 0.00016 -0.00022
Au17 0.00084 0.00026 -0.00001
Au18 0.00074 -0.00051 0.00077
Au19 0.00031 -0.00012 -0.00001
Au20 0.00160 0.00768 0.01010
Au21 -0.00017 -0.00029 0.00053
Au22 -0.00591 0.00178 -0.00511
Au23 -0.00015 -0.00199 0.00046
Au24 0.00006 -0.00063 0.00083
Au25 0.00001 0.00012 -0.00003
Au26 0.00010 0.00012 -0.00013
Au27 -0.00221 0.00274 0.00000
Au28 -0.00087 -0.00136 -0.00005
Au29 0.00009 0.00050 0.00006
Au30 0.00079 -0.00086 0.00070
Au31 0.00061 0.00157 0.00047
Au32 0.00002 0.00062 0.00020
Au33 0.00057 0.00147 -0.00125
Au34 0.00031 -0.00036 0.00111
Au35 -0.00061 -0.00015 -0.00040
Au36 -0.00113 0.00291 0.00009
Tl1 0.00894 0.01982 -0.00781
Tl2 -0.00090 0.00013 -0.00032

Au6 moved by -0.00263 -0.01477 0.00005; energy -606824.572459
Na1 -0.00018 0.00031 -0.00023
Na2 0.00125 -0.00011 -0.00096
Na3 -0.00500 -0.00088 -0.00123
Na4 -0.00012 0.00008 -0.00017
Ag1 -0.00107 0.00180 0.00135
Ag2 0.00011 -0.00001 -0.00030
Ag3 -0.00007 0.00032 0.00073
Hg1 0.00064 0.00019 -0.00015
Hg2 -0.00027 0.00067 0.00073
Hg3 0.00019 -0.00006 0.00057
Zn1 0.00951 -0.00270 -0.00383
Zn2 -0.00261 -0.02298 0.00492
Zn3 -0.00046 0.00375 0.00311
Zn4 -0.01109 -0.00137 -0.00746
Zn5 -0.00027 -0.00016 0.00022
Zn6 0.00021 0.00016 0.00030
Zn7 0.00052 -0.00018 0.00011
Zn8 -0.00045 -0.00002 -0.00014
Zn9 0.00003 -0.00028 0.00035
Zn10 0.00012 -0.00025 -0.00020
Zn11 -0.00014 0.00035 0.00030
Zn12 -0.00004 -0.00037 -0.00018
Au1 -0.00036 0.00051 0.00039
Au2 0.00690 -0.01636 -0.02398
Au3 -0.00036 0.00040 -0.00107
Au4 -0.00018 -0.00003 -0.00057
Au5 -0.01127 -0.00304 0.00617
Au6 0.01006 0.07570 0.01597
Au7 0.00005 -0.00023 0.00031
Au8 -0.00042 0.00033 -0.00004
Au9 -0.00029 0.00052 -0.00002
Au10 0.00806 -0.00280 0.00530
Au11 0.00045 -0.00007 -0.00028
Au12 -0.00004 0.00042 -0.00006
Au13 0.00041 0.00029 0.00042
Au14 0.00007 0.00010 -0.00003
Au15 0.00006 -0.00045 0.00002
Au16 -0.00063 0.00002 -0.00004
Au17 -0.00024 -0.00045 -0.00020
Au18 -0.00088 0.00026 -0.00093
Au19 -0.00003 -0.00037 -0.00021
Au20 -0.00195 -0.00736 -0.00953
Au21 0.00006 0.00007 -0.00008
Au22 0.00612 -0.00216 0.00504
Au23 0.00077 0.00165 -0.00009
Au24 -0.00059 0.00030 -0.00078
Au25 -0.00024 -0.00017 0.00016
Au26 0.00016 -0.00020 -0.00026
Au27 0.00192 -0.00295 -0.00046
Au28 0.00021 0.00113 0.00008
Au29 0.00005 -0.00040 -0.00021
Au30 -0.00111 0.00014 -0.00061
Au31 -0.00086 -0.00133 -0.00020
Au32 -0.00009 0.00010 -0.00008
Au33 0.00007 -0.00091 0.00153
Au34 -0.00073 -0.00011 -0.00057
Au35 0.00084 0.00021 -0.00019
Au36 0.00073 -0.00265 0.00012
Tl1 -0.00793 -0.01861 0.00726
Tl2 0.00038 0.00024 -0.00013

Au6 moved by 0.00407 0.00068 0.01442; energy -606824.572516
Na1 -0.00012 0.00015 -0.00010
Na2 -0.00127 0.00028 0.00016
Na3 0.00573 0.00267 0.00139
Na4 0.00005 0.00000 -0.00013
Ag1 -0.00290 -0.00130 0.00333
Ag2 -0.00001 -0.00017 0.00002
Ag3 0.00008 -0.00009 0.00012
Hg1 0.00065 0.00006 -0.00002
Hg2 -0.00050 -0.00070 -0.00080
Hg3 -0.00013 0.00007 0.00017
Zn1 -0.00529 0.00273 -0.00226
Zn2 -0.00129 -0.00201 -0.00333
Zn3 -0.00441 -0.00326 0.02546
Zn4 0.01405 0.00727 0.00587
Zn5 0.00004 -0.00020 0.00021
Zn6 0.00027 0.00021 0.00045
Zn7 0.00039 -0.00016 0.00003
Zn8 -0.00004 0.00019 -0.00005
Zn9 -0.00006 -0.00017 0.00008
Zn10 0.00005 -0.00004 0.00000
Zn11 -0.00026 -0.00065 -0.00044
Zn12 -0.00001 0.00010 0.00009
Au1 -0.00090 0.00042 0.00073
Au2 -0.00562 0.02086 0.01980
Au3 0.00181 0.00033 0.00455
Au4 0.00018 0.00026 -0.00170
Au5 -0.00535 -0.00231 -0.00048
Au6 -0.01247 -0.01892 -0.06865
Au7 -0.00003 -0.00018 0.00055
Au8 -0.00004 0.00029 0.00052
Au9 0.00139 0.00013 -0.00024
Au10 0.00953 -0.00615 0.00455
Au11 0.00064 0.00042 -0.00060
Au12 -0.00032 0.00038 -0.00012
Au13 0.00009 0.00021 0.00056
Au14 0.00048 0.00017 0.00016
Au15 0.00030 -0.00032 -0.00014
Au16 -0.00019 0.00013 -0.00023
Au17 0.00000 -0.00021 0.00003
Au18 -0.00128 0.00092 -0.00098
Au19 0.00028 -0.00029 0.00027
Au20 0.00255 0.01005 0.00572
Au21 -0.00003 0.00020 0.00004
Au22 0.00679 -0.00750 0.00542
Au23 0.00019 0.00010 0.00002
Au24 0.00157 0.00056 0.00361
Au25 0.00023 -0.00028 0.00026
Au26 0.00010 -0.00001 -0.00021
Au27 -0.00027 -0.00031 -0.00118
Au28 -0.00011 0.00017 -0.00004
Au29 -0.00001 -0.00001 0.00049
Au30 -0.00148 0.00085 -0.00071
Au31 0.00013 0.00048 0.00004
Au32 -0.00004 0.00023 0.00010
Au33 0.00005 -0.00095 0.00119
Au34 -0.00058 0.00073 -0.00013
Au35 -0.00047 -0.00036 -0.00069
Au36 -0.00013 -0.00011 -0.00043
Tl1 -0.00231 -0.00530 -0.00206
Tl2 0.00027 0.00034 -0.00030

Au6 moved by -0.00407 -0.00068 -0.01442; energy -606824.572514
Na1 -0.00016 0.00040 -0.00028
Na2 0.00112 -0.00091 -0.00039
Na3 -0.00556 -0.00214 -0.00018
Na4 -0.00008 0.00019 -0.00026
Ag1 0.00240 0.00159 -0.00443
Ag2 0.00049 -0.00018 0.00016
Ag3 -0.00004 0.00039 0.00051
Hg1 -0.00002 0.00003 -0.00015
Hg2 -0.00024 0.00077 0.00024
Hg3 0.00037 -0.00022 0.00022
Zn1 0.00520 -0.00259 0.00238
Zn2 0.00137 0.00223 0.00319
Zn3 0.00363 0.00289 -0.02411
Zn4 -0.01483 -0.00759 -0.00613
Zn5 0.00014 -0.00003 0.00001
Zn6 -0.00023 -0.00008 -0.00033
Zn7 -0.00025 0.00029 0.00017
Zn8 -0.00069 -0.00004 -0.00009
Zn9 0.00040 0.00006 0.00009
Zn10 0.00011 0.00000 -0.00005
Zn11 -0.00010 0.00061 0.00013
Zn12 0.00011 -0.00041 -0.00039
Au1 0.00072 -0.00004 -0.00027
Au2 0.00610 -0.02198 -0.02060
Au3 -0.00186 -0.00043 -0.00488
Au4 -0.00066 -0.00041 0.00146
Au5 0.00538 0.00247 0.00053
Au6 0.01282 0.01964 0.06865
Au7 0.00027 -0.00026 -0.00028
Au8 -0.00023 -0.00006 -0.00051
Au9 -0.00092 0.00014 0.00009
Au10 -0.00852 0.00577 -0.00426
Au11 -0.00022 -0.00029 0.00040
Au12 0.00027 0.00032 -0.00031
Au13 0.00011 -0.00018 0.00016
Au14 0.00004 -0.00007 -0.00004
Au15 0.00004 0.00024 0.00006
Au16 -0.00025 0.00005 -0.00004
Au17 0.00059 0.00002 -0.00024
Au18 0.00116 -0.00117 0.00084
Au19 0.00001 -0.00019 -0.00050
Au20 -0.00288 -0.00967 -0.00551
Au21 -0.00008 -0.00041 0.00040
Au22 -0.00674 0.00746 -0.00560
Au23 0.00041 -0.00046 0.00038
Au24 -0.00207 -0.00086 -0.00349
Au25 -0.00046 0.00023 -0.00012
Au26 0.00016 -0.00008 -0.00018
Au27 -0.00007 0.00014 0.00072
Au28 -0.00052 -0.00035 0.00004
Au29 0.00015 0.00011 -0.00064
Au30 0.00115 -0.00155 0.00079
Au31 -0.00034 -0.00019 0.00024
Au32 -0.00003 0.00050 0.00002
Au33 0.00058 0.00150 -0.00094
Au34 0.00016 -0.00121 0.00066
Au35 0.00070 0.00043 0.00010
Au36 -0.00024 0.00030 0.00064
Tl1 0.00287 0.00527 0.00210
Tl2 -0.00079 0.00002 -0.00015

Au7 moved by 0.01500 -0.00004 0.00010; energy -606824.572331
Na1 -0.00118 0.00025 -0.00053
Na2 -0.00091 0.00016 -0.00472
Na3 -0.00007 0.00025 0.00060
Na4 0.00001 0.00007 -0.00019
Ag1 0.02148 -0.01004 -0.01335
Ag2 0.00030 -0.00021 0.00012
Ag3 -0.00006 -0.00082 0.00019
Hg1 0.00040 0.00025 0.00173
Hg2 -0.00036 0.00004 -0.00007
Hg3 0.00050 -0.00030 -0.00002
Zn1 -0.00001 0.00000 0.00044
Zn2 0.00009 0.00003 0.00014
Zn3 0.00023 -0.00016 -0.00063
Zn4 0.00045 0.00008 0.00012
Zn5 0.00011 -0.00046 0.00027
Zn6 0.02763 0.01287 0.01189
Zn7 0.00019 0.00033 0.00025
Zn8 -0.00301 0.00716 -0.00273
Zn9 -0.00067 -0.00004 -0.00021
Zn10 0.00018 -0.00035 0.00009
Zn11 0.00039 0.00045 -0.00014
Zn12 0.00026 -0.00018 -0.00026
Au1 -0.00224 0.00185 -0.00665
Au2 0.00214 0.00119 -0.00173
Au3 -0.00003 0.00032 0.00015
Au4 0.01654 -0.01142 -0.01126
Au5 0.00011 0.00025 0.00029
Au6 0.00015 -0.00016 0.00004
Au7 -0.09336 -0.00123 -0.00106
Au8 0.01992 0.01250 0.00960
Au9 0.00080 0.00049 0.00156
Au10 0.00058 0.00000 -0.00016
Au11 0.00589 -0.00963 0.00898
Au12 -0.00195 0.00522 -0.00335
Au13 0.00030 -0.00029 0.00031
Au14 0.00437 0.00290 -0.00222
Au15 0.00033 -0.00007 0.00002
Au16 -0.00027 0.00043 -0.00016
Au17 -0.00292 0.00173 0.00275
Au18 0.00009 0.00039 -0.00033
Au19 -0.00060 0.00064 -0.00097
Au20 0.00001 -0.00026 0.00003
Au21 0.00020 -0.00159 0.00002
Au22 -0.00124 -0.00047 -0.00012
Au23 -0.00020 0.00017 -0.00017
Au24 -0.00031 -0.00012 0.00013
Au25 -0.00007 0.00004 0.00020
Au26 0.00038 -0.00003 -0.00023
Au27 -0.00018 -0.00026 -0.00044
Au28 -0.00035 -0.00035 0.00004
Au29 0.00003 0.00022 0.00009
Au30 -0.00012 -0.00034 0.00026
Au31 -0.00086 0.00098 -0.00085
Au32 -0.00016 0.00042 0.00011
Au33 0.00024 0.00021 -0.00023
Au34 -0.00009 -0.00074 0.00002
Au35 0.00693 -0.01219 0.01240
Au36 -0.00008 -0.00008 -0.00009
Tl1 0.00019 -0.00021 -0.00044
Tl2 -0.00020 0.00012 0.00042

Au7 moved by -0.01500 0.00004 -0.00010; energy -606824.572351
Na1 0.00090 0.00033 0.00017
Na2 0.00083 -0.00077 0.00446
Na3 0.00006 0.00020 0.00060
Na4 -0.00004 0.00012 -0.00021
Ag1 -0.02358 0.01101 0.01336
Ag2 0.00018 -0.00014 0.00007
Ag3 0.00009 0.00112 0.00044
Hg1 0.00023 -0.00016 -0.00193
Hg2 -0.00039 0.00003 -0.00049
Hg3 -0.00027 0.00015 0.00041
Zn1 -0.00009 0.00018 -0.00024
Zn2 -0.00001 0.00011 -0.00024
Zn3 -0.00065 0.00002 0.00013
Zn4 -0.00044 0.00001 -0.00009
Zn5 0.00008 0.00023 -0.00005
Zn6 -0.02582 -0.01189 -0.01087
Zn7 -0.00005 -0.00020 -0.00005
Zn8 0.00219 -0.00700 0.00259
Zn9 0.00102 -0.00009 0.00033
Zn10 -0.00002 0.00031 -0.00015
Zn11 -0.00076 -0.00049 -0.00017
Zn12 -0.00016 -0.00012 -0.00005
Au1 0.00198 -0.00144 0.00708
Au2 -0.00195 -0.00104 0.00196
Au3 0.00001 -0.00042 -0.00039
Au4 -0.01591 0.01056 0.01038
Au5 -0.00009 -0.00010 -0.00018
Au6 -0.00018 -0.00024 0.00046
Au7 0.09372 0.00085 0.00096
Au8 -0.02177 -0.01316 -0.01025
Au9 -0.00033 -0.00021 -0.00169
Au10 -0.00003 0.00006 0.00014
Au11 -0.00575 0.01022 -0.00962
Au12 0.00198 -0.00460 0.00299
Au13 -0.00010 0.00031 0.00042
Au14 -0.00383 -0.00275 0.00228
Au15 0.00001 0.00000 -0.00011
Au16 -0.00017 -0.00024 -0.00011
Au17 0.00348 -0.00199 -0.00304
Au18 -0.00021 -0.00063 0.00019
Au19 0.00086 -0.00111 0.00072
Au20 -0.00038 0.00002 -0.00017
Au21 -0.00030 0.00138 0.00042
Au22 0.00166 0.00000 0.00020
Au23 0.00079 -0.00053 0.00057
Au24 -0.00022 -0.00021 -0.00007
Au25 -0.00014 -0.00008 -0.00007
Au26 -0.00012 -0.00005 -0.00016
Au27 -0.00015 0.00008 -0.00002
Au28 -0.00028 0.00019 -0.00004
Au29 0.00011 -0.00013 -0.00024
Au30 -0.00020 -0.00037 -0.00019
Au31 0.00065 -0.00068 0.00113
Au32 0.00009 0.00031 0.00002
Au33 0.00041 0.00037 0.00045
Au34 -0.00032 0.00027 0.00052
Au35 -0.00639 0.01171 -0.01244
Au36 -0.00030 0.00028 0.00030
Tl1 0.00036 0.00019 0.00043
Tl2 -0.00033 0.00025 -0.00087

Au7 moved by 0.00263 0.01477 -0.00005; energy -606824.572443
Na1 -0.00017 0.00751 0.00707
Na2 0.00045 -0.00137 -0.00408
Na3 -0.00002 0.00030 0.00073
Na4 -0.00003 0.00016 -0.00024
Ag1 -0.00873 0.00023 0.00255
Ag2 0.00048 -0.00001 0.00008
Ag3 -0.00096 0.00166 0.00052
Hg1 0.00036 -0.00040 0.00057
Hg2 -0.00011 0.00000 -0.00022
Hg3 -0.00013 0.00008 0.00019
Zn1 -0.00006 0.00027 0.00016
Zn2 0.00011 0.00019 0.00008
Zn3 -0.00018 -0.00010 -0.00031
Zn4 -0.00004 0.00012 -0.00020
Zn5 0.00020 -0.00082 0.00053
Zn6 0.01614 0.00152 0.00641
Zn7 -0.00005 0.00025 -0.00012
Zn8 0.00749 0.03159 -0.01138
Zn9 -0.00025 -0.00022 -0.00013
Zn10 0.00027 0.00045 -0.00025
Zn11 0.00019 0.00093 -0.00015
Zn12 0.00014 -0.00015 -0.00039
Au1 0.00238 -0.00321 -0.00665
Au2 0.00179 0.00027 -0.00124
Au3 -0.00022 0.00006 -0.00005
Au4 -0.00390 0.00005 0.00186
Au5 0.00018 0.00009 -0.00001
Au6 0.00000 -0.00018 0.00025
Au7 -0.01753 -0.07808 0.00542
Au8 0.01384 0.00311 0.00667
Au9 0.00118 -0.00042 0.00119
Au10 0.00027 0.00024 0.00000
Au11 -0.01028 0.00326 -0.00701
Au12 0.00441 0.01980 -0.00581
Au13 0.00018 -0.00114 -0.00130
Au14 0.00375 0.00152 -0.00160
Au15 0.00011 -0.00009 0.00030
Au16 -0.00005 -0.00002 0.00005
Au17 -0.00084 0.00910 0.01290
Au18 0.00061 0.00034 -0.00023
Au19 0.00086 -0.00077 0.00033
Au20 -0.00018 -0.00019 -0.00013
Au21 -0.00151 0.00362 0.00010
Au22 -0.00049 -0.00048 -0.00028
Au23 0.00049 -0.00038 0.00052
Au24 -0.00035 -0.00076 0.00002
Au25 -0.00031 0.00005 -0.00012
Au26 0.00005 0.00019 -0.00038
Au27 -0.00027 -0.00021 -0.00023
Au28 -0.00043 0.00023 -0.00003
Au29 0.00011 0.00030 -0.00007
Au30 -0.00001 -0.00028 -0.00007
Au31 0.00083 -0.00044 0.00089
Au32 -0.00010 0.00072 -0.00002
Au33 0.00007 0.00015 0.00005
Au34 -0.00040 -0.00170 0.00050
Au35 -0.00863 0.00211 -0.00724
Au36 -0.00038 0.00034 -0.00013
Tl1 -0.00018 0.00028 0.00061
Tl2 -0.00020 0.00032 -0.00050

Au7 moved by -0.00263 -0.01477 0.00005; energy -606824.572452
Na1 -0.00010 -0.00720 -0.00776
Na2 -0.00057 0.00080 0.00381
Na3 0.00001 0.00014 0.00047
Na4 -0.00001 0.00003 -0.00015
Ag1 0.00798 -0.00010 -0.00334
Ag2 0.00000 -0.00034 0.00011
Ag3 0.00102 -0.00137 0.00010
Hg1 0.00027 0.00050 -0.00074
Hg2 -0.00062 0.00006 -0.00034
Hg3 0.00037 -0.00023 0.00020
Zn1 -0.00004 -0.00009 0.00003
Zn2 -0.00003 -0.00005 -0.00018
Zn3 -0.00024 -0.00004 -0.00018
Zn4 0.00003 -0.00002 0.00022
Zn5 -0.00002 0.00058 -0.00030
Zn6 -0.01553 -0.00141 -0.00603
Zn7 0.00019 -0.00011 0.00032
Zn8 -0.00768 -0.02913 0.01039
Zn9 0.00059 0.00011 0.00026
Zn10 -0.00011 -0.00049 0.00019
Zn11 -0.00058 -0.00098 -0.00016
Zn12 -0.00005 -0.00015 0.00008
Au1 -0.00258 0.00348 0.00719
Au2 -0.00160 -0.00009 0.00145
Au3 0.00019 -0.00016 -0.00020
Au4 0.00344 -0.00016 -0.00208
Au5 -0.00015 0.00007 0.00012
Au6 -0.00002 -0.00022 0.00024
Au7 0.01779 0.07686 -0.00534
Au8 -0.01475 -0.00290 -0.00689
Au9 -0.00071 0.00069 -0.00133
Au10 0.00027 -0.00018 -0.00001
Au11 0.01039 -0.00306 0.00657
Au12 -0.00490 -0.02096 0.00602
Au13 0.00002 0.00115 0.00201
Au14 -0.00321 -0.00142 0.00169
Au15 0.00023 0.00004 -0.00039
Au16 -0.00039 0.00020 -0.00032
Au17 0.00145 -0.00868 -0.01242
Au18 -0.00070 -0.00056 0.00009
Au19 -0.00060 0.00030 -0.00057
Au20 -0.00020 -0.00004 -0.00001
Au21 0.00135 -0.00378 0.00035
Au22 0.00091 0.00002 0.00038
Au23 0.00012 0.00001 -0.00013
Au24 -0.00019 0.00043 0.00003
Au25 0.00011 -0.00010 0.00025
Au26 0.00021 -0.00027 0.00000
Au27 -0.00006 0.00002 -0.00022
Au28 -0.00021 -0.00039 0.00003
Au29 0.00004 -0.00021 -0.00008
Au30 -0.00030 -0.00043 0.00015
Au31 -0.00103 0.00073 -0.00061
Au32 0.00003 0.00001 0.00015
Au33 0.00056 0.00044 0.00019
Au34 -0.00002 0.00118 0.00004
Au35 0.00917 -0.00211 0.00686
Au36 0.00001 -0.00014 0.00034
Tl1 0.00074 -0.00032 -0.00063
Tl2 -0.00032 0.00005 0.00005

Au7 moved by 0.00407 0.00068 0.01442; energy -606824.572517
Na1 -0.00052 0.00778 0.00553
Na2 -0.00559 -0.00343 0.01708
Na3 -0.00011 0.00028 0.00070
Na4 0.00005 -0.00002 -0.00008
Ag1 -0.00394 0.00009 -0.00249
Ag2 0.00016 -0.00030 0.00028
Ag3 0.00011 -0.00009 -0.00007
Hg1 0.00204 0.00073 0.00273
Hg2 -0.00034 -0.00008 -0.00016
Hg3 0.00038 -0.00017 -0.00021
Zn1 0.00011 0.00050 -0.00056
Zn2 0.00018 0.00015 0.00000
Zn3 -0.00039 -0.00006 0.00050
Zn4 0.00071 0.00006 0.00025
Zn5 0.00008 -0.00051 0.00021
Zn6 0.01939 0.00796 0.00392
Zn7 -0.00010 0.00007 0.00012
Zn8 -0.00365 -0.00661 -0.00217
Zn9 0.00028 -0.00030 -0.00034
Zn10 0.00002 -0.00036 0.00031
Zn11 0.00016 0.00009 -0.00006
Zn12 0.00002 -0.00026 -0.00026
Au1 -0.00535 -0.00005 0.01882
Au2 -0.00020 0.00025 0.00005
Au3 -0.00041 0.00007 0.00009
Au4 -0.00319 0.00146 -0.00394
Au5 -0.00010 0.00007 0.00050
Au6 -0.00042 -0.00027 0.00074
Au7 -0.02613 0.00075 -0.06872
Au8 0.01239 0.00770 0.00426
Au9 0.00267 0.00071 0.00365
Au10 0.00049 -0.00002 0.00014
Au11 0.01130 -0.01014 0.00739
Au12 -0.00344 -0.00261 -0.00191
Au13 0.00026 -0.00153 -0.00081
Au14 -0.00106 -0.00054 -0.00010
Au15 0.00023 -0.00031 -0.00033
Au16 -0.00012 0.00014 0.00020
Au17 -0.00042 0.00732 0.00725
Au18 0.00033 0.00022 -0.00032
Au19 -0.00102 0.00093 -0.00110
Au20 -0.00001 -0.00012 -0.00009
Au21 -0.00054 0.00015 -0.00045
Au22 -0.00055 -0.00055 -0.00066
Au23 -0.00021 0.00030 -0.00023
Au24 -0.00014 -0.00019 0.00009
Au25 -0.00041 0.00014 0.00002
Au26 0.00015 -0.00008 0.00018
Au27 -0.00012 -0.00047 -0.00012
Au28 -0.00037 -0.00018 -0.00020
Au29 -0.00001 0.00006 -0.00006
Au30 0.00007 -0.00035 0.00024
Au31 -0.00127 0.00081 -0.00088
Au32 -0.00009 0.00028 0.00030
Au33 0.00038 0.00014 0.00005
Au34 -0.00012 0.00016 0.00052
Au35 0.00932 -0.01028 0.00900
Au36 -0.00029 -0.00008 0.00026
Tl1 -0.00015 0.00050 0.00019
Tl2 -0.00052 0.00013 0.00073

Au7 moved by -0.00407 -0.00068 -0.01442; energy -606824.572468
Na1 0.00027 -0.00751 -0.00608
Na2 0.00517 0.00265 -0.01659
Na3 0.00010 0.00017 0.00050
Na4 -0.00008 0.00021 -0.00031
Ag1 0.00332 0.00006 0.00162
Ag2 0.00032 -0.00005 -0.00009
Ag3 -0.00007 0.00040 0.00070
Hg1 -0.00144 -0.00065 -0.00296
Hg2 -0.00040 0.00015 -0.00041
Hg3 -0.00014 0.00002 0.00061
Zn1 -0.00021 -0.00033 0.00075
Zn2 -0.00010 0.00000 -0.00010
Zn3 -0.00003 -0.00008 -0.00100
Zn4 -0.00070 0.00003 -0.00023
Zn5 0.00010 0.00027 0.00002
Zn6 -0.01848 -0.00749 -0.00368
Zn7 0.00024 0.00007 0.00008
Zn8 0.00296 0.00683 0.00211
Zn9 0.00007 0.00018 0.00047
Zn10 0.00013 0.00032 -0.00037
Zn11 -0.00052 -0.00013 -0.00025
Zn12 0.00007 -0.00004 -0.00005
Au1 0.00564 0.00065 -0.01973
Au2 0.00042 -0.00007 0.00014
Au3 0.00038 -0.00017 -0.00033
Au4 0.00267 -0.00159 0.00382
Au5 0.00013 0.00008 -0.00041
Au6 0.00040 -0.00013 -0.00025
Au7 0.02580 -0.00161 0.06931
Au8 -0.01328 -0.00777 -0.00429
Au9 -0.00216 -0.00041 -0.00373
Au10 0.00005 0.00009 -0.00015
Au11 -0.01144 0.01083 -0.00795
Au12 0.00341 0.00339 0.00140
Au13 -0.00006 0.00155 0.00153
Au14 0.00154 0.00063 0.00024
Au15 0.00011 0.00026 0.00024
Au16 -0.00032 0.00005 -0.00047
Au17 0.00102 -0.00702 -0.00714
Au18 -0.00045 -0.00047 0.00017
Au19 0.00128 -0.00141 0.00087
Au20 -0.00036 -0.00012 -0.00005
Au21 0.00044 -0.00038 0.00089
Au22 0.00097 0.00009 0.00076
Au23 0.00082 -0.00066 0.00063
Au24 -0.00039 -0.00013 -0.00004
Au25 0.00019 -0.00018 0.00012
Au26 0.00012 -0.00001 -0.00057
Au27 -0.00020 0.00029 -0.00033
Au28 -0.00026 0.00002 0.00020
Au29 0.00016 0.00003 -0.00009
Au30 -0.00038 -0.00037 -0.00016
Au31 0.00106 -0.00051 0.00115
Au32 0.00002 0.00044 -0.00018
Au33 0.00024 0.00044 0.00018
Au34 -0.00029 -0.00063 0.00002
Au35 -0.00851 0.00975 -0.00914
Au36 -0.00009 0.00028 -0.00005
Tl1 0.00070 -0.00053 -0.00021
Tl2 -0.00001 0.00023 -0.00119

Au8 moved by 0.01500 -0.00004 0.00010; energy -606824.572466
Na1 0.01171 -0.00559 -0.00609
Na2 -0.00009 -0.00024 0.00007
Na3 0.00002 0.00014 0.00067
Na4 0.00003 0.00014 -0.00022
Ag1 -0.00326 0.00055 0.00078
Ag2 0.00022 -0.00027 0.00025
Ag3 0.00024 0.00006 0.00024
Hg1 -0.00160 0.00072 -0.00548
Hg2 -0.00021 0.00006 -0.00018
Hg3 0.00019 -0.00144 0.00007
Zn1 -0.00002 0.00007 0.00044
Zn2 0.00021 0.00001 0.00032
Zn3 -0.00001 -0.00002 -0.00015
Zn4 0.00060 -0.00009 -0.00051
Zn5 0.00036 -0.00031 0.00032
Zn6 -0.00120 0.00022 -0.00005
Zn7 0.00021 0.00020 -0.00007
Zn8 0.00025 0.00038 0.00012
Zn9 0.02369 0.01043 0.01100
Zn10 0.00010 -0.00033 0.00000
Zn11 -0.00295 0.00773 -0.00301
Zn12 0.00047 -0.00008 -0.00020
Au1 0.00227 0.00109 -0.00113
Au2 -0.00237 0.00196 -0.00833
Au3 0.01624 -0.01107 -0.01029
Au4 -0.00001 0.00020 0.00007
Au5 0.00015 0.00008 -0.00019
Au6 0.00009 0.00007 0.00031
Au7 0.02174 0.01109 0.00742
Au8 -0.07830 -0.00783 0.00000
Au9 0.00064 -0.00022 0.00034
Au10 0.00106 0.00039 0.00168
Au11 -0.00182 0.00506 -0.00214
Au12 0.00740 -0.01036 0.00835
Au13 0.00019 0.00012 0.00024
Au14 0.00042 -0.00001 0.00007
Au15 0.00034 -0.00009 -0.00001
Au16 -0.00022 -0.00021 -0.00021
Au17 0.00013 -0.00025 -0.00018
Au18 0.00029 -0.00016 0.00006
Au19 -0.00004 -0.00022 -0.00019
Au20 -0.00096 0.00084 -0.00122
Au21 0.00017 -0.00057 -0.00005
Au22 0.00008 -0.00046 -0.00005
Au23 0.00036 -0.00036 0.00026
Au24 0.00266 -0.00744 0.00697
Au25 0.00433 0.00295 -0.00252
Au26 0.00024 -0.00032 -0.00014
Au27 -0.00020 0.00017 -0.00022
Au28 -0.00008 -0.00001 -0.00002
Au29 0.00031 0.00049 -0.00005
Au30 -0.00235 0.00270 0.00410
Au31 0.00016 -0.00003 0.00030
Au32 -0.00086 0.00151 -0.00088
Au33 -0.00099 -0.00026 -0.00019
Au34 0.00023 -0.00182 0.00015
Au35 0.00042 0.00008 0.00007
Au36 -0.00059 0.00051 -0.00039
Tl1 0.00025 -0.00009 0.00009
Tl2 -0.00038 0.00016 -0.00041

Au8 moved by -0.01500 0.00004 -0.00010; energy -606824.572443
Na1 -0.01150 0.00585 0.00542
Na2 -0.00006 -0.00038 -0.00030
Na3 -0.00003 0.00031 0.00053
Na4 -0.00006 0.00006 -0.00017
Ag1 0.00260 -0.00039 -0.00160
Ag2 0.00027 -0.00008 -0.00006
Ag3 -0.00020 0.00024 0.00039
Hg1 0.00215 -0.00065 0.00532
Hg2 -0.00053 0.00001 -0.00039
Hg3 0.00006 0.00129 0.00032
Zn1 -0.00008 0.00011 -0.00023
Zn2 -0.00013 0.00013 -0.00040
Zn3 -0.00042 -0.00012 -0.00034
Zn4 -0.00061 0.00018 0.00054
Zn5 -0.00017 0.00007 -0.00010
Zn6 0.00126 -0.00006 0.00020
Zn7 -0.00008 -0.00008 0.00027
Zn8 -0.00096 -0.00021 -0.00026
Zn9 -0.02504 -0.01130 -0.01173
Zn10 0.00005 0.00029 -0.00005
Zn11 0.00269 -0.00776 0.00270
Zn12 -0.00037 -0.00022 -0.00012
Au1 -0.00242 -0.00071 0.00155
Au2 0.00266 -0.00184 0.00861
Au3 -0.01734 0.01168 0.01068
Au4 -0.00049 -0.00037 -0.00032
Au5 -0.00013 0.00007 0.00028
Au6 -0.00011 -0.00047 0.00018
Au7 -0.01997 -0.01066 -0.00650
Au8 0.07850 0.00776 -0.00041
Au9 -0.00016 0.00050 -0.00049
Au10 -0.00051 -0.00033 -0.00172
Au11 0.00218 -0.00490 0.00190
Au12 -0.00713 0.01056 -0.00828
Au13 0.00001 -0.00009 0.00048
Au14 0.00010 0.00012 0.00004
Au15 0.00000 0.00002 -0.00007
Au16 -0.00021 0.00040 -0.00006
Au17 0.00047 0.00005 -0.00003
Au18 -0.00041 -0.00009 -0.00020
Au19 0.00031 -0.00027 -0.00004
Au20 0.00058 -0.00108 0.00108
Au21 -0.00029 0.00035 0.00050
Au22 0.00033 0.00000 0.00014
Au23 0.00025 0.00000 0.00015
Au24 -0.00335 0.00741 -0.00722
Au25 -0.00458 -0.00304 0.00270
Au26 0.00002 0.00023 -0.00026
Au27 -0.00013 -0.00036 -0.00024
Au28 -0.00055 -0.00016 0.00003
Au29 -0.00017 -0.00043 -0.00010
Au30 0.00209 -0.00334 -0.00395
Au31 -0.00037 0.00033 -0.00003
Au32 0.00079 -0.00079 0.00102
Au33 0.00164 0.00085 0.00044
Au34 -0.00064 0.00135 0.00038
Au35 -0.00020 -0.00001 -0.00066
Au36 0.00022 -0.00033 0.00060
Tl1 0.00030 0.00007 -0.00010
Tl2 -0.00015 0.00021 -0.00004

Au8 moved by 0.00263 0.01477 -0.00005; energy -606824.572414
Na1 -0.00424 0.00032 0.00163
Na2 0.00002 -0.00039 -0.00005
Na3 -0.00006 0.00028 0.00040
Na4 -0.00006 0.00015 -0.00001
Ag1 -0.00053 0.01345 0.01434
Ag2 0.00021 -0.00022 0.00019
Ag3 -0.00021 0.00039 0.00050
Hg1 0.00238 -0.00432 -0.00972
Hg2 -0.00030 0.00021 -0.00031
Hg3 -0.00121 0.00224 0.00039
Zn1 -0.00006 0.00023 0.00016
Zn2 0.00011 0.00021 -0.00023
Zn3 -0.00039 -0.00010 -0.00044
Zn4 -0.00009 0.00009 -0.00001
Zn5 0.00022 0.00033 -0.00018
Zn6 -0.00004 -0.00012 -0.00002
Zn7 0.00012 0.00009 -0.00019
Zn8 0.00006 0.00086 -0.00004
Zn9 0.01457 0.00106 0.00607
Zn10 0.00023 -0.00086 0.00037
Zn11 0.00796 0.03362 -0.01215
Zn12 -0.00013 0.00006 -0.00042
Au1 0.00180 0.00069 -0.00079
Au2 0.00180 -0.00464 -0.00753
Au3 -0.00704 -0.00018 0.00240
Au4 -0.00044 -0.00004 -0.00032
Au5 -0.00005 0.00011 -0.00006
Au6 0.00006 -0.00039 0.00043
Au7 0.01665 0.00245 0.00580
Au8 -0.02177 -0.07753 0.00254
Au9 0.00014 0.00026 0.00035
Au10 0.00079 -0.00010 0.00097
Au11 0.00375 0.01703 -0.00484
Au12 -0.01073 0.00281 -0.00602
Au13 0.00022 0.00028 0.00029
Au14 0.00016 0.00013 -0.00011
Au15 0.00019 0.00011 -0.00008
Au16 -0.00023 -0.00021 -0.00017
Au17 0.00077 -0.00006 -0.00028
Au18 -0.00017 0.00021 -0.00030
Au19 0.00012 0.00011 0.00003
Au20 0.00067 -0.00068 0.00074
Au21 -0.00021 -0.00169 0.00079
Au22 -0.00023 -0.00032 0.00001
Au23 0.00014 -0.00003 -0.00018
Au24 -0.00560 0.00087 -0.00365
Au25 0.00328 0.00112 -0.00158
Au26 0.00032 -0.00127 -0.00188
Au27 0.00007 -0.00012 0.00003
Au28 -0.00031 -0.00023 0.00015
Au29 0.00098 0.00107 -0.00003
Au30 -0.00249 0.00977 0.01278
Au31 -0.00019 0.00018 0.00018
Au32 0.00088 -0.00034 0.00041
Au33 -0.00054 0.00008 -0.00010
Au34 -0.00192 0.00337 0.00016
Au35 0.00019 -0.00060 -0.00038
Au36 0.00018 -0.00023 0.00039
Tl1 0.00038 0.00008 -0.00045
Tl2 -0.00021 0.00031 0.00001

Au8 moved by -0.00263 -0.01477 0.00005; energy -606824.572457
Na1 0.00396 0.00027 -0.00202
Na2 -0.00016 -0.00024 -0.00019
Na3 0.00005 0.00016 0.00080
Na4 0.00003 0.00005 -0.00039
Ag1 -0.00015 -0.01261 -0.01434
Ag2 0.00027 -0.00013 0.00000
Ag3 0.00026 -0.00009 0.00013
Hg1 -0.00176 0.00431 0.00944
Hg2 -0.00045 -0.00014 -0.00026
Hg3 0.00142 -0.00236 0.00001
Zn1 -0.00003 -0.00005 0.00006
Zn2 -0.00003 -0.00007 0.00015
Zn3 -0.00003 -0.00004 -0.00004
Zn4 0.00008 0.00000 0.00003
Zn5 -0.00003 -0.00057 0.00040
Zn6 0.00011 0.00026 0.00015
Zn7 0.00002 0.00003 0.00038
Zn8 -0.00076 -0.00069 -0.00010
Zn9 -0.01470 -0.00113 -0.00614
Zn10 -0.00008 0.00081 -0.00044
Zn11 -0.00890 -0.03624 0.01280
Zn12 0.00022 -0.00038 0.00010
Au1 -0.00195 -0.00033 0.00122
Au2 -0.00158 0.00491 0.00767
Au3 0.00697 -0.00001 -0.00265
Au4 -0.00005 -0.00012 0.00009
Au5 0.00008 0.00004 0.00017
Au6 -0.00010 -0.00002 0.00007
Au7 -0.01576 -0.00287 -0.00528
Au8 0.02152 0.07920 -0.00304
Au9 0.00035 0.00002 -0.00050
Au10 -0.00026 0.00017 -0.00099
Au11 -0.00301 -0.01567 0.00419
Au12 0.01099 -0.00217 0.00584
Au13 -0.00002 -0.00027 0.00043
Au14 0.00036 -0.00002 0.00022
Au15 0.00015 -0.00019 0.00000
Au16 -0.00021 0.00040 -0.00012
Au17 -0.00017 -0.00014 0.00007
Au18 0.00004 -0.00047 0.00016
Au19 0.00015 -0.00059 -0.00025
Au20 -0.00106 0.00044 -0.00088
Au21 0.00011 0.00150 -0.00036
Au22 0.00065 -0.00015 0.00009
Au23 0.00047 -0.00033 0.00057
Au24 0.00489 -0.00117 0.00358
Au25 -0.00351 -0.00114 0.00172
Au26 -0.00006 0.00120 0.00151
Au27 -0.00041 -0.00006 -0.00048
Au28 -0.00032 0.00006 -0.00013
Au29 -0.00087 -0.00102 -0.00013
Au30 0.00218 -0.01116 -0.01347
Au31 -0.00001 0.00013 0.00009
Au32 -0.00094 0.00105 -0.00027
Au33 0.00116 0.00050 0.00034
Au34 0.00154 -0.00389 0.00038
Au35 0.00004 0.00066 -0.00022
Au36 -0.00056 0.00042 -0.00017
Tl1 0.00016 -0.00012 0.00043
Tl2 -0.00031 0.00006 -0.00047

Au8 moved by 0.00407 0.00068 0.01442; energy -606824.572378
Na1 -0.00294 0.00147 -0.00049
Na2 0.00005 -0.00024 0.00015
Na3 0.00015 -0.00002 0.00109
Na4 -0.00008 0.00029 -0.00007
Ag1 0.00000 0.01518 0.00982
Ag2 0.00032 -0.00023 0.00015
Ag3 0.00044 0.00024 0.00005
Hg1 -0.01055 -0.00642 0.02975
Hg2 -0.00034 -0.00011 -0.00014
Hg3 0.00018 -0.00011 -0.00041
Zn1 -0.00011 0.00009 0.00018
Zn2 0.00019 0.00035 -0.00024
Zn3 0.00025 0.00004 0.00013
Zn4 -0.00018 0.00011 0.00043
Zn5 -0.00003 -0.00051 0.00043
Zn6 0.00004 -0.00012 -0.00041
Zn7 0.00006 -0.00009 0.00029
Zn8 -0.00022 0.00005 0.00003
Zn9 0.01834 0.00692 0.00455
Zn10 0.00015 -0.00014 0.00026
Zn11 -0.00389 -0.00818 -0.00327
Zn12 0.00000 0.00003 -0.00014
Au1 -0.00128 -0.00016 0.00038
Au2 -0.00824 -0.00388 0.03028
Au3 -0.00532 0.00140 -0.00437
Au4 -0.00074 -0.00025 -0.00011
Au5 -0.00025 -0.00009 0.00010
Au6 -0.00012 -0.00007 0.00082
Au7 0.01622 0.00784 0.00360
Au8 -0.02108 -0.00318 -0.08714
Au9 0.00063 0.00020 -0.00070
Au10 0.00235 0.00054 0.00342
Au11 -0.00206 -0.00296 -0.00389
Au12 0.01400 -0.01188 0.00847
Au13 -0.00007 -0.00006 0.00062
Au14 0.00054 0.00010 -0.00050
Au15 0.00023 -0.00007 -0.00003
Au16 0.00004 0.00052 -0.00053
Au17 0.00078 0.00015 0.00016
Au18 -0.00016 -0.00025 -0.00012
Au19 0.00009 -0.00022 -0.00002
Au20 -0.00124 0.00063 -0.00110
Au21 0.00003 0.00001 0.00017
Au22 0.00015 -0.00057 -0.00030
Au23 0.00036 -0.00051 0.00027
Au24 0.00643 -0.00736 0.00452
Au25 -0.00094 -0.00039 -0.00009
Au26 0.00060 -0.00145 -0.00135
Au27 0.00004 -0.00020 0.00049
Au28 -0.00012 -0.00046 -0.00024
Au29 0.00047 0.00045 -0.00043
Au30 -0.00079 0.01169 0.00761
Au31 0.00001 -0.00015 0.00008
Au32 -0.00116 0.00149 -0.00109
Au33 -0.00057 0.00001 -0.00027
Au34 -0.00049 -0.00006 -0.00041
Au35 0.00061 -0.00009 -0.00025
Au36 -0.00068 0.00063 -0.00027
Tl1 0.00030 -0.00028 0.00001
Tl2 -0.00045 0.00030 0.00009

Au8 moved by -0.00407 -0.00068 -0.01442; energy -606824.572363
Na1 0.00264 -0.00092 0.00015
Na2 -0.00019 -0.00038 -0.00037
Na3 -0.00016 0.00047 0.00011
Na4 0.00004 -0.00010 -0.00032
Ag1 -0.00067 -0.01429 -0.01020
Ag2 0.00016 -0.00011 0.00004
Ag3 -0.00040 0.00006 0.00058
Hg1 0.01184 0.00699 -0.03179
Hg2 -0.00041 0.00019 -0.00042
Hg3 0.00007 -0.00004 0.00081
Zn1 0.00001 0.00009 0.00004
Zn2 -0.00012 -0.00021 0.00016
Zn3 -0.00069 -0.00017 -0.00063
Zn4 0.00016 -0.00002 -0.00040
Zn5 0.00022 0.00027 -0.00021
Zn6 0.00002 0.00026 0.00055
Zn7 0.00007 0.00022 -0.00009
Zn8 -0.00049 0.00011 -0.00017
Zn9 -0.01885 -0.00735 -0.00453
Zn10 0.00001 0.00010 -0.00032
Zn11 0.00350 0.00813 0.00285
Zn12 0.00010 -0.00034 -0.00017
Au1 0.00112 0.00053 0.00008
Au2 0.00783 0.00369 -0.02825
Au3 0.00541 -0.00158 0.00398
Au4 0.00024 0.00010 -0.00013
Au5 0.00027 0.00023 0.00001
Au6 0.00009 -0.00034 -0.00032
Au7 -0.01533 -0.00797 -0.00327
Au8 0.02068 0.00372 0.08722
Au9 -0.00016 0.00007 0.00058
Au10 -0.00186 -0.00051 -0.00352
Au11 0.00248 0.00303 0.00375
Au12 -0.01336 0.01195 -0.00844
Au13 0.00027 0.00009 0.00010
Au14 -0.00002 0.00001 0.00060
Au15 0.00011 -0.00001 -0.00006
Au16 -0.00048 -0.00034 0.00025
Au17 -0.00019 -0.00034 -0.00036
Au18 0.00004 -0.00002 -0.00002
Au19 0.00017 -0.00026 -0.00021
Au20 0.00086 -0.00087 0.00096
Au21 -0.00014 -0.00023 0.00028
Au22 0.00028 0.00010 0.00040
Au23 0.00025 0.00014 0.00013
Au24 -0.00733 0.00741 -0.00474
Au25 0.00075 0.00036 0.00018
Au26 -0.00034 0.00136 0.00096
Au27 -0.00037 0.00001 -0.00094
Au28 -0.00052 0.00027 0.00026
Au29 -0.00033 -0.00037 0.00028
Au30 0.00045 -0.01306 -0.00790
Au31 -0.00022 0.00046 0.00019
Au32 0.00110 -0.00077 0.00123
Au33 0.00120 0.00057 0.00051
Au34 0.00007 -0.00041 0.00095
Au35 -0.00038 0.00016 -0.00035
Au36 0.00031 -0.00044 0.00048
Tl1 0.00026 0.00026 -0.00001
Tl2 -0.00008 0.00005 -0.00056

Au9 moved by 0.01500 -0.00004 0.00010; energy -606824.572644
Na1 -0.00008 0.00019 -0.00019
Na2 0.00686 0.00244 0.00133
Na3 0.00557 -0.00055 -0.00145
Na4 0.00004 0.00003 -0.00003
Ag1 -0.00028 0.00023 -0.00008
Ag2 0.00007 -0.00062 0.00014
Ag3 0.00007 0.00007 0.00003
Hg1 -0.00017 0.00035 -0.00047
Hg2 -0.00021 0.00005 -0.00039
Hg3 -0.00003 -0.00036 0.00073
Zn1 0.01231 0.00773 0.01119
Zn2 0.00023 -0.00008 -0.00006
Zn3 -0.00010 0.00009 -0.00005
Zn4 0.01486 -0.01334 -0.00829
Zn5 0.00020 0.00001 0.00029
Zn6 -0.00412 0.00074 -0.00418
Zn7 -0.00412 0.00456 -0.00055
Zn8 -0.00019 -0.00004 -0.00006
Zn9 0.00014 -0.00019 0.00001
Zn10 0.00005 0.00019 0.00009
Zn11 0.00009 -0.00007 -0.00017
Zn12 0.00015 -0.00013 -0.00013
Au1 0.00002 0.00034 0.00198
Au2 -0.00138 0.00050 0.00049
Au3 0.00091 -0.00029 -0.00182
Au4 -0.00002 0.00027 0.00011
Au5 0.00372 -0.00652 0.00733
Au6 0.00326 -0.00023 0.00054
Au7 0.00068 0.00066 0.00247
Au8 0.00026 -0.00006 0.00031
Au9 -0.05638 0.00346 -0.00051
Au10 0.00136 0.00035 -0.00021
Au11 0.00029 0.00003 -0.00007
Au12 -0.00006 0.00057 0.00007
Au13 0.00099 -0.00227 -0.00022
Au14 0.00049 -0.00001 0.00047
Au15 0.00068 -0.00020 0.00008
Au16 -0.00268 -0.00069 0.00017
Au17 0.00849 -0.00573 0.00617
Au18 -0.00025 0.00033 -0.00055
Au19 0.00000 -0.00035 -0.00010
Au20 -0.00149 -0.00080 -0.00068
Au21 -0.00101 0.00121 -0.00124
Au22 0.01411 0.00920 -0.00954
Au23 0.00042 -0.00003 0.00012
Au24 -0.00033 -0.00019 -0.00036
Au25 0.00015 -0.00004 0.00026
Au26 0.00044 -0.00056 -0.00030
Au27 -0.00040 -0.00025 -0.00041
Au28 -0.00030 -0.00049 -0.00013
Au29 -0.00041 0.00043 -0.00056
Au30 -0.00009 -0.00060 0.00033
Au31 0.00045 -0.00155 -0.00021
Au32 0.00031 -0.00002 0.00016
Au33 -0.00050 0.00127 -0.00107
Au34 -0.00022 -0.00033 0.00058
Au35 -0.00181 -0.00190 -0.00021
Au36 -0.00003 0.00107 0.00037
Tl1 0.00036 -0.00001 -0.00038
Tl2 -0.00138 0.00212 -0.00119

Au9 moved by -0.01500 0.00004 -0.00010; energy -606824.572603
Na1 -0.00020 0.00036 -0.00020
Na2 -0.00739 -0.00325 -0.00169
Na3 -0.00590 0.00108 0.00281
Na4 -0.00007 0.00017 -0.00036
Ag1 -0.00038 -0.00004 -0.00072
Ag2 0.00041 0.00027 0.00005
Ag3 -0.00003 0.00021 0.00059
Hg1 0.00081 -0.00025 0.00026
Hg2 -0.00053 0.00002 -0.00018
Hg3 0.00028 0.00020 -0.00032
Zn1 -0.01163 -0.00705 -0.01032
Zn2 -0.00014 0.00021 -0.00004
Zn3 -0.00030 -0.00022 -0.00043
Zn4 -0.01394 0.01259 0.00778
Zn5 -0.00002 -0.00024 -0.00008
Zn6 0.00412 -0.00061 0.00437
Zn7 0.00419 -0.00447 0.00075
Zn8 -0.00053 0.00020 -0.00008
Zn9 0.00022 0.00008 0.00013
Zn10 0.00010 -0.00022 -0.00013
Zn11 -0.00045 0.00005 -0.00014
Zn12 -0.00005 -0.00017 -0.00018
Au1 -0.00019 0.00004 -0.00153
Au2 0.00156 -0.00034 -0.00028
Au3 -0.00093 0.00017 0.00154
Au4 -0.00047 -0.00042 -0.00034
Au5 -0.00353 0.00638 -0.00691
Au6 -0.00318 -0.00018 -0.00004
Au7 -0.00044 -0.00110 -0.00220
Au8 -0.00054 0.00028 -0.00029
Au9 0.05533 -0.00334 0.00093
Au10 -0.00083 -0.00030 0.00021
Au11 0.00013 0.00011 -0.00013
Au12 0.00002 0.00013 -0.00049
Au13 -0.00078 0.00229 0.00096
Au14 0.00003 0.00012 -0.00038
Au15 -0.00034 0.00011 -0.00017
Au16 0.00229 0.00083 -0.00055
Au17 -0.00821 0.00596 -0.00684
Au18 0.00012 -0.00059 0.00040
Au19 0.00026 -0.00014 -0.00012
Au20 0.00110 0.00055 0.00054
Au21 0.00091 -0.00141 0.00168
Au22 -0.01307 -0.00922 0.00917
Au23 0.00018 -0.00033 0.00027
Au24 -0.00021 -0.00013 0.00042
Au25 -0.00037 0.00001 -0.00012
Au26 -0.00017 0.00049 -0.00009
Au27 0.00007 0.00005 -0.00006
Au28 -0.00033 0.00033 0.00013
Au29 0.00055 -0.00034 0.00042
Au30 -0.00023 -0.00010 -0.00026
Au31 -0.00067 0.00185 0.00048
Au32 -0.00038 0.00075 -0.00003
Au33 0.00111 -0.00068 0.00129
Au34 -0.00019 -0.00014 -0.00004
Au35 0.00203 0.00200 -0.00037
Au36 -0.00034 -0.00084 -0.00015
Tl1 0.00018 -0.00002 0.00036
Tl2 0.00090 -0.00172 0.00073

Au9 moved by 0.00263 0.01477 -0.00005; energy -606824.572476
Na1 -0.00025 0.00032 -0.00041
Na2 0.00450 0.00101 0.00135
Na3 -0.00076 -0.00005 0.00122
Na4 0.00005 0.00028 -0.00022
Ag1 -0.00064 0.00005 -0.00042
Ag2 0.00029 -0.00026 0.00009
Ag3 0.00008 -0.00077 -0.00057
Hg1 0.00106 -0.00147 -0.00207
Hg2 -0.00033 -0.00018 -0.00058
Hg3 -0.00010 -0.00011 0.00078
Zn1 0.01061 0.00117 0.00767
Zn2 -0.00040 0.00026 0.00007
Zn3 -0.00031 0.00000 -0.00054
Zn4 -0.01071 0.00383 0.00430
Zn5 0.00020 0.00022 0.00004
Zn6 0.00009 -0.00427 -0.00300
Zn7 0.00363 0.03192 -0.00449
Zn8 -0.00016 0.00039 -0.00045
Zn9 0.00028 0.00003 0.00013
Zn10 0.00006 -0.00026 -0.00028
Zn11 -0.00026 0.00016 -0.00001
Zn12 0.00037 0.00005 -0.00013
Au1 0.00026 -0.00020 0.00093
Au2 0.00048 0.00002 0.00009
Au3 0.00038 -0.00057 -0.00042
Au4 -0.00006 -0.00009 -0.00001
Au5 -0.00428 0.00124 -0.00392
Au6 0.00068 -0.00061 0.00028
Au7 0.00055 -0.00068 0.00104
Au8 -0.00042 0.00027 0.00023
Au9 -0.00659 -0.07541 -0.01158
Au10 0.00057 0.00037 0.00003
Au11 0.00053 -0.00020 -0.00020
Au12 -0.00008 0.00050 -0.00015
Au13 -0.00212 0.00289 0.00077
Au14 0.00010 -0.00004 0.00049
Au15 0.00037 0.00002 -0.00018
Au16 -0.00638 0.01110 0.02038
Au17 -0.01004 0.00380 -0.00722
Au18 0.00015 0.00148 -0.00218
Au19 0.00003 -0.00022 -0.00014
Au20 -0.00111 -0.00037 -0.00012
Au21 0.00120 -0.00070 0.00108
Au22 0.01213 0.00344 -0.00709
Au23 0.00043 0.00016 0.00026
Au24 -0.00017 0.00000 -0.00012
Au25 -0.00024 0.00035 -0.00012
Au26 -0.00037 -0.00089 -0.00066
Au27 -0.00049 -0.00030 -0.00022
Au28 -0.00040 0.00018 0.00004
Au29 0.00064 -0.00012 0.00079
Au30 -0.00038 -0.00090 0.00035
Au31 -0.00089 0.00276 -0.00006
Au32 -0.00061 -0.00153 0.00047
Au33 0.00117 -0.00017 0.00110
Au34 -0.00014 0.00028 0.00035
Au35 0.00229 0.00725 0.00819
Au36 0.00043 0.00128 0.00041
Tl1 -0.00033 0.00003 -0.00007
Tl2 0.00538 0.01329 -0.00525

Au9 moved by -0.00263 -0.01477 0.00005; energy -606824.572487
Na1 -0.00003 0.00023 0.00003
Na2 -0.00479 -0.00165 -0.00164
Na3 0.00076 0.00050 -0.00002
Na4 -0.00008 -0.00009 -0.00016
Ag1 -0.00002 0.00013 -0.00037
Ag2 0.00019 -0.00008 0.00009
Ag3 -0.00004 0.00106 0.00120
Hg1 -0.00044 0.00161 0.00193
Hg2 -0.00041 0.00026 0.00001
Hg3 0.00035 -0.00004 -0.00038
Zn1 -0.01034 -0.00097 -0.00720
Zn2 0.00049 -0.00012 -0.00016
Zn3 -0.00011 -0.00013 0.00005
Zn4 0.01103 -0.00377 -0.00442
Zn5 -0.00002 -0.00043 0.00017
Zn6 -0.00005 0.00438 0.00325
Zn7 -0.00324 -0.02945 0.00436
Zn8 -0.00056 -0.00023 0.00031
Zn9 0.00006 -0.00014 0.00000
Zn10 0.00009 0.00022 0.00024
Zn11 -0.00011 -0.00019 -0.00029
Zn12 -0.00027 -0.00035 -0.00018
Au1 -0.00043 0.00056 -0.00050
Au2 -0.00029 0.00014 0.00012
Au3 -0.00042 0.00046 0.00017
Au4 -0.00044 -0.00007 -0.00021
Au5 0.00449 -0.00117 0.00418
Au6 -0.00071 0.00020 0.00022
Au7 -0.00031 0.00025 -0.00076
Au8 0.00015 -0.00004 -0.00020
Au9 0.00654 0.07428 0.01133
Au10 -0.00003 -0.00031 -0.00004
Au11 -0.00011 0.00034 0.00000
Au12 0.00004 0.00021 -0.00028
Au13 0.00228 -0.00284 -0.00004
Au14 0.00041 0.00014 -0.00040
Au15 -0.00001 -0.00009 0.00010
Au16 0.00573 -0.01046 -0.01972
Au17 0.01037 -0.00395 0.00678
Au18 -0.00028 -0.00171 0.00199
Au19 0.00023 -0.00027 -0.00008
Au20 0.00072 0.00013 -0.00002
Au21 -0.00131 0.00049 -0.00065
Au22 -0.01136 -0.00388 0.00697
Au23 0.00018 -0.00051 0.00014
Au24 -0.00036 -0.00032 0.00017
Au25 0.00004 -0.00039 0.00025
Au26 0.00067 0.00088 0.00024
Au27 0.00016 0.00011 -0.00023
Au28 -0.00023 -0.00035 -0.00004
Au29 -0.00049 0.00021 -0.00094
Au30 0.00006 0.00019 -0.00027
Au31 0.00070 -0.00251 0.00034
Au32 0.00054 0.00223 -0.00032
Au33 -0.00054 0.00074 -0.00085
Au34 -0.00028 -0.00076 0.00019
Au35 -0.00211 -0.00779 -0.00947
Au36 -0.00076 -0.00103 -0.00019
Tl1 0.00088 -0.00006 0.00005
Tl2 -0.00625 -0.01379 0.00516

Au9 moved by 0.00407 0.00068 0.01442; energy -606824.572474
Na1 -0.00016 0.00013 -0.00007
Na2 0.00452 0.00176 0.00033
Na3 -0.00132 0.00085 0.00087
Na4 0.00003 -0.00008 -0.00015
Ag1 -0.00012 0.00008 -0.00017
Ag2 0.00017 -0.00021 0.00005
Ag3 0.00004 -0.00073 -0.00020
Hg1 -0.00240 -0.00156 0.00428
Hg2 -0.00028 0.00003 -0.00039
Hg3 0.00031 -0.00015 -0.00003
Zn1 0.01481 0.00737 0.00700
Zn2 0.00034 -0.00018 -0.00008
Zn3 -0.00003 0.00011 0.00013
Zn4 -0.00532 0.00264 -0.00273
Zn5 0.00004 -0.00018 0.00051
Zn6 -0.00463 -0.00271 0.03149
Zn7 -0.00139 -0.00086 -0.00408
Zn8 -0.00051 -0.00009 0.00039
Zn9 0.00017 0.00000 0.00015
Zn10 0.00007 -0.00063 -0.00030
Zn11 -0.00020 -0.00007 0.00003
Zn12 0.00009 -0.00017 -0.00014
Au1 0.00139 0.00034 0.00454
Au2 0.00009 0.00007 -0.00018
Au3 -0.00082 0.00038 0.00048
Au4 -0.00010 -0.00011 -0.00001
Au5 0.00569 -0.00611 0.00486
Au6 0.00087 -0.00028 0.00016
Au7 0.00181 0.00095 0.00397
Au8 0.00037 0.00041 -0.00069
Au9 -0.01514 -0.01448 -0.07444
Au10 0.00029 0.00003 0.00035
Au11 0.00046 0.00000 0.00014
Au12 0.00014 0.00024 0.00011
Au13 0.00008 -0.00003 -0.00068
Au14 0.00076 0.00051 -0.00132
Au15 0.00062 -0.00011 0.00015
Au16 -0.00649 0.01780 0.01902
Au17 0.01392 -0.00923 0.00708
Au18 -0.00030 -0.00167 0.00123
Au19 -0.00013 -0.00038 -0.00017
Au20 -0.00080 -0.00048 -0.00051
Au21 -0.00151 0.00136 -0.00103
Au22 -0.00429 -0.00272 -0.00074
Au23 0.00020 -0.00025 0.00015
Au24 -0.00030 -0.00027 0.00013
Au25 -0.00003 -0.00029 -0.00004
Au26 0.00044 0.00027 -0.00025
Au27 -0.00036 0.00000 -0.00009
Au28 -0.00029 -0.00016 -0.00004
Au29 -0.00055 0.00123 -0.00061
Au30 0.00009 0.00023 -0.00034
Au31 -0.00011 -0.00017 -0.00014
Au32 -0.00010 0.00068 0.00009
Au33 -0.00104 0.00130 -0.00073
Au34 -0.00024 -0.00025 0.00062
Au35 0.00311 0.00979 0.00462
Au36 -0.00025 0.00025 -0.00012
Tl1 0.00068 0.00013 -0.00016
Tl2 -0.00244 -0.00434 -0.00233

Au9 moved by -0.00407 -0.00068 -0.01442; energy -606824.572458
Na1 -0.00013 0.00041 -0.00031
Na2 -0.00481 -0.00246 -0.00057
Na3 0.00130 -0.00040 0.00033
Na4 -0.00006 0.00027 -0.00023
Ag1 -0.00054 0.00010 -0.00062
Ag2 0.00031 -0.00014 0.00014
Ag3 0.00000 0.00103 0.00082
Hg1 0.00293 0.00159 -0.00433
Hg2 -0.00046 0.00004 -0.00018
Hg3 -0.00006 0.00000 0.00042
Zn1 -0.01410 -0.00676 -0.00645
Zn2 -0.00026 0.00031 -0.00002
Zn3 -0.00037 -0.00025 -0.00061
Zn4 0.00527 -0.00249 0.00285
Zn5 0.00015 -0.00004 -0.00030
Zn6 0.00510 0.00306 -0.03370
Zn7 0.00151 0.00084 0.00428
Zn8 -0.00021 0.00026 -0.00055
Zn9 0.00019 -0.00010 0.00000
Zn10 0.00007 0.00060 0.00026
Zn11 -0.00017 0.00005 -0.00033
Zn12 0.00001 -0.00013 -0.00017
Au1 -0.00152 0.00003 -0.00399
Au2 0.00009 0.00009 0.00038
Au3 0.00081 -0.00049 -0.00074
Au4 -0.00040 -0.00004 -0.00024
Au5 -0.00533 0.00590 -0.00449
Au6 -0.00089 -0.00013 0.00033
Au7 -0.00162 -0.00140 -0.00376
Au8 -0.00063 -0.00018 0.00068
Au9 0.01538 0.01352 0.07555
Au10 0.00025 0.00003 -0.00037
Au11 -0.00005 0.00013 -0.00032
Au12 -0.00019 0.00046 -0.00053
Au13 0.00013 0.00004 0.00140
Au14 -0.00025 -0.00041 0.00143
Au15 -0.00025 0.00005 -0.00024
Au16 0.00578 -0.01646 -0.01824
Au17 -0.01402 0.00966 -0.00772
Au18 0.00019 0.00143 -0.00139
Au19 0.00041 -0.00011 -0.00005
Au20 0.00041 0.00024 0.00036
Au21 0.00141 -0.00157 0.00147
Au22 0.00469 0.00224 0.00090
Au23 0.00041 -0.00013 0.00025
Au24 -0.00024 -0.00005 -0.00008
Au25 -0.00019 0.00024 0.00017
Au26 -0.00018 -0.00034 -0.00015
Au27 0.00003 -0.00019 -0.00037
Au28 -0.00035 0.00001 0.00005
Au29 0.00070 -0.00113 0.00046
Au30 -0.00041 -0.00094 0.00043
Au31 -0.00010 0.00047 0.00042
Au32 0.00003 0.00004 0.00004
Au33 0.00166 -0.00071 0.00096
Au34 -0.00018 -0.00023 -0.00009
Au35 -0.00295 -0.01032 -0.00552
Au36 -0.00012 -0.00005 0.00033
Tl1 -0.00014 -0.00016 0.00014
Tl2 0.00190 0.00465 0.00182

Au10 moved by 0.01500 -0.00004 0.00010; energy -606824.572573
Na1 0.00025 0.00031 -0.00002
Na2 -0.00024 0.00024 -0.00118
Na3 0.00001 0.00321 -0.00061
Na4 0.00032 0.00002 -0.00027
Ag1 -0.00029 0.00016 -0.00021
Ag2 0.00039 -0.00017 0.00006
Ag3 0.00011 -0.00024 0.00089
Hg1 0.00882 0.00687 0.00252
Hg2 -0.00058 -0.00046 0.00016
Hg3 0.00002 -0.00017 0.00021
Zn1 0.00030 0.00007 -0.00018
Zn2 0.01665 0.01004 0.01251
Zn3 0.01976 -0.01609 -0.01050
Zn4 0.00053 0.00038 -0.00020
Zn5 0.00004 0.00006 0.00039
Zn6 0.00019 -0.00002 0.00010
Zn7 0.00011 0.00007 0.00013
Zn8 -0.00008 0.00007 -0.00008
Zn9 -0.00338 0.00071 -0.00225
Zn10 0.00021 -0.00053 0.00029
Zn11 -0.00005 -0.00012 0.00022
Zn12 -0.00334 0.00161 -0.00101
Au1 -0.00340 0.00013 0.00022
Au2 0.00030 0.00030 0.00201
Au3 0.00023 0.00033 0.00002
Au4 0.00057 -0.00033 -0.00154
Au5 0.00265 -0.00017 0.00050
Au6 0.00322 -0.00844 0.00896
Au7 0.00042 -0.00028 0.00028
Au8 0.00064 0.00052 0.00199
Au9 0.00134 0.00025 -0.00037
Au10 -0.05952 0.00448 0.00074
Au11 -0.00004 0.00008 0.00015
Au12 0.00003 0.00048 -0.00021
Au13 0.00025 -0.00008 0.00028
Au14 -0.00027 -0.00017 -0.00001
Au15 0.00033 -0.00017 -0.00018
Au16 -0.00016 0.00023 -0.00028
Au17 0.00015 -0.00006 -0.00020
Au18 -0.00045 0.00048 -0.00062
Au19 0.00031 -0.00053 -0.00024
Au20 0.00015 -0.00150 -0.00030
Au21 -0.00008 -0.00012 0.00009
Au22 -0.00077 0.00083 -0.00118
Au23 0.00064 0.00077 0.00054
Au24 -0.00423 -0.00021 0.00057
Au25 -0.00014 -0.00001 0.00051
Au26 0.00103 -0.00167 -0.00058
Au27 -0.00452 -0.00170 -0.00181
Au28 -0.00028 -0.00017 -0.00008
Au29 -0.00029 0.00053 -0.00063
Au30 0.00463 -0.00700 0.00642
Au31 -0.00142 -0.00064 -0.00054
Au32 -0.00045 0.00011 0.00013
Au33 0.01160 0.00908 -0.00877
Au34 -0.00102 0.00099 -0.00100
Au35 0.00004 -0.00001 -0.00040
Au36 0.00011 0.00001 -0.00001
Tl1 0.00043 -0.00002 0.00010
Tl2 0.00824 -0.00235 -0.00552

Au10 moved by -0.01500 0.00004 -0.00010; energy -606824.572599
Na1 -0.00053 0.00024 -0.00035
Na2 0.00008 -0.00086 0.00093
Na3 -0.00005 -0.00275 0.00181
Na4 -0.00035 0.00017 -0.00012
Ag1 -0.00036 0.00003 -0.00059
Ag2 0.00009 -0.00018 0.00013
Ag3 -0.00007 0.00054 -0.00027
Hg1 -0.00767 -0.00642 -0.00247
Hg2 -0.00016 0.00055 -0.00072
Hg3 0.00023 0.00003 0.00020
Zn1 -0.00041 0.00012 0.00040
Zn2 -0.01752 -0.01055 -0.01345
Zn3 -0.02133 0.01701 0.01067
Zn4 -0.00056 -0.00029 0.00021
Zn5 0.00015 -0.00030 -0.00019
Zn6 -0.00014 0.00015 0.00003
Zn7 0.00003 0.00006 0.00006
Zn8 -0.00064 0.00009 -0.00006
Zn9 0.00375 -0.00082 0.00232
Zn10 -0.00006 0.00048 -0.00034
Zn11 -0.00031 0.00008 -0.00052
Zn12 0.00345 -0.00185 0.00069
Au1 0.00320 0.00022 0.00022
Au2 -0.00010 -0.00014 -0.00180
Au3 -0.00027 -0.00044 -0.00026
Au4 -0.00108 0.00019 0.00136
Au5 -0.00276 0.00033 -0.00041
Au6 -0.00344 0.00835 -0.00881
Au7 -0.00019 -0.00016 -0.00001
Au8 -0.00093 -0.00029 -0.00195
Au9 -0.00085 0.00003 0.00021
Au10 0.06214 -0.00466 -0.00103
Au11 0.00046 0.00005 -0.00035
Au12 -0.00007 0.00022 -0.00022
Au13 -0.00005 0.00011 0.00045
Au14 0.00078 0.00027 0.00010
Au15 0.00002 0.00010 0.00009
Au16 -0.00028 -0.00003 0.00000
Au17 0.00045 -0.00013 -0.00001
Au18 0.00034 -0.00075 0.00048
Au19 -0.00004 0.00005 0.00002
Au20 -0.00052 0.00125 0.00017
Au21 -0.00003 -0.00010 0.00036
Au22 0.00121 -0.00130 0.00129
Au23 -0.00006 -0.00117 -0.00016
Au24 0.00365 -0.00012 -0.00048
Au25 -0.00007 -0.00003 -0.00037
Au26 -0.00077 0.00157 0.00019
Au27 0.00410 0.00151 0.00141
Au28 -0.00037 0.00001 0.00009
Au29 0.00045 -0.00045 0.00050
Au30 -0.00472 0.00597 -0.00600
Au31 0.00119 0.00097 0.00085
Au32 0.00038 0.00062 0.00000
Au33 -0.01147 -0.00891 0.00943
Au34 0.00061 -0.00148 0.00155
Au35 0.00016 0.00008 -0.00019
Au36 -0.00049 0.00018 0.00023
Tl1 0.00012 -0.00002 -0.00011
Tl2 -0.00838 0.00257 0.00480

Au10 moved by 0.00263 0.01477 -0.00005; energy -606824.572491
Na1 -0.00020 0.00047 -0.00019
Na2 0.00024 0.00017 -0.00071
Na3 0.00382 0.00985 -0.00334
Na4 -0.00012 0.00014 -0.00033
Ag1 -0.00023 0.00008 -0.00053
Ag2 0.00031 -0.00030 -0.00040
Ag3 -0.00010 0.00000 0.00066
Hg1 0.00599 0.00087 0.00029
Hg2 -0.00027 -0.00055 0.00014
Hg3 0.00005 -0.00074 -0.00072
Zn1 -0.00021 0.00001 0.00004
Zn2 0.01356 0.00259 0.00879
Zn3 -0.01313 0.00380 0.00441
Zn4 0.00003 0.00029 -0.00002
Zn5 0.00006 -0.00054 -0.00021
Zn6 0.00005 0.00015 0.00018
Zn7 0.00005 -0.00008 0.00023
Zn8 -0.00023 0.00023 0.00006
Zn9 0.00017 -0.00408 -0.00141
Zn10 0.00016 0.00032 0.00005
Zn11 -0.00011 0.00015 -0.00036
Zn12 0.00175 0.02108 -0.00407
Au1 -0.00061 -0.00030 -0.00023
Au2 0.00048 -0.00067 0.00048
Au3 0.00022 0.00020 -0.00006
Au4 0.00000 -0.00060 -0.00035
Au5 0.00004 -0.00030 -0.00031
Au6 -0.00195 0.00161 -0.00385
Au7 0.00014 -0.00002 0.00010
Au8 0.00034 -0.00002 0.00079
Au9 0.00075 0.00044 -0.00023
Au10 -0.00565 -0.06969 -0.01810
Au11 0.00029 0.00000 0.00001
Au12 0.00021 0.00025 -0.00036
Au13 0.00011 0.00022 0.00010
Au14 -0.00021 0.00003 -0.00010
Au15 0.00003 0.00025 0.00002
Au16 0.00004 0.00041 -0.00012
Au17 0.00027 0.00027 -0.00017
Au18 0.00027 -0.00034 0.00075
Au19 -0.00017 -0.00163 0.00014
Au20 -0.00163 0.00339 0.00008
Au21 -0.00004 0.00021 0.00031
Au22 0.00132 -0.00069 0.00089
Au23 0.00122 0.00101 0.00061
Au24 0.00059 0.01079 0.00841
Au25 -0.00021 0.00007 0.00061
Au26 -0.00195 0.00269 0.00031
Au27 -0.00497 0.01272 0.01975
Au28 -0.00014 0.00000 -0.00015
Au29 0.00029 0.00147 -0.00165
Au30 -0.00696 0.00143 -0.00431
Au31 -0.00091 -0.00021 -0.00021
Au32 -0.00025 0.00031 -0.00025
Au33 0.00949 0.00353 -0.00591
Au34 0.00082 -0.00056 0.00084
Au35 0.00024 0.00013 -0.00044
Au36 -0.00033 0.00051 0.00010
Tl1 0.00044 0.00023 -0.00032
Tl2 -0.00332 -0.00108 0.00025

Au10 moved by -0.00263 -0.01477 0.00005; energy -606824.572541
Na1 -0.00008 0.00008 -0.00019
Na2 -0.00038 -0.00080 0.00045
Na3 -0.00362 -0.00886 0.00433
Na4 0.00009 0.00005 -0.00006
Ag1 -0.00042 0.00010 -0.00026
Ag2 0.00017 -0.00005 0.00058
Ag3 0.00014 0.00029 -0.00003
Hg1 -0.00514 -0.00077 -0.00043
Hg2 -0.00047 0.00062 -0.00070
Hg3 0.00019 0.00058 0.00111
Zn1 0.00010 0.00017 0.00017
Zn2 -0.01397 -0.00247 -0.00923
Zn3 0.01236 -0.00393 -0.00477
Zn4 -0.00005 -0.00019 0.00004
Zn5 0.00013 0.00030 0.00040
Zn6 0.00001 -0.00002 -0.00004
Zn7 0.00009 0.00020 -0.00003
Zn8 -0.00049 -0.00006 -0.00020
Zn9 0.00018 0.00399 0.00149
Zn10 0.00000 -0.00038 -0.00010
Zn11 -0.00025 -0.00018 0.00006
Zn12 -0.00181 -0.02320 0.00406
Au1 0.00044 0.00067 0.00068
Au2 -0.00028 0.00084 -0.00026
Au3 -0.00025 -0.00029 -0.00018
Au4 -0.00049 0.00045 0.00012
Au5 -0.00001 0.00045 0.00042
Au6 0.00177 -0.00195 0.00421
Au7 0.00009 -0.00042 0.00017
Au8 -0.00062 0.00023 -0.00077
Au9 -0.00027 -0.00016 0.00008
Au10 0.00682 0.07086 0.01824
Au11 0.00013 0.00012 -0.00021
Au12 -0.00025 0.00044 -0.00006
Au13 0.00008 -0.00021 0.00064
Au14 0.00070 0.00008 0.00021
Au15 0.00031 -0.00032 -0.00010
Au16 -0.00048 -0.00022 -0.00015
Au17 0.00032 -0.00046 -0.00004
Au18 -0.00039 0.00008 -0.00089
Au19 0.00045 0.00120 -0.00038
Au20 0.00123 -0.00359 -0.00022
Au21 -0.00006 -0.00042 0.00013
Au22 -0.00090 0.00024 -0.00080
Au23 -0.00066 -0.00143 -0.00022
Au24 -0.00109 -0.01039 -0.00765
Au25 0.00000 -0.00011 -0.00047
Au26 0.00224 -0.00280 -0.00070
Au27 0.00485 -0.01343 -0.02117
Au28 -0.00052 -0.00017 0.00015
Au29 -0.00015 -0.00140 0.00156
Au30 0.00685 -0.00218 0.00457
Au31 0.00070 0.00052 0.00050
Au32 0.00019 0.00041 0.00037
Au33 -0.00915 -0.00299 0.00635
Au34 -0.00124 0.00008 -0.00030
Au35 -0.00003 -0.00007 -0.00016
Au36 -0.00005 -0.00031 0.00011
Tl1 0.00010 -0.00027 0.00030
Tl2 0.00279 0.00147 -0.00070

Au10 moved by 0.00407 0.00068 0.01442; energy -606824.572506
Na1 0.00016 0.00011 -0.00011
Na2 -0.00154 -0.00164 0.00285
Na3 -0.00089 -0.00102 0.00064
Na4 0.00022 0.00005 -0.00006
Ag1 -0.00036 0.00022 -0.00008
Ag2 0.00026 -0.00038 0.00006
Ag3 0.00007 0.00024 0.00021
Hg1 0.00787 0.00399 0.00009
Hg2 -0.00016 0.00014 -0.00054
Hg3 0.00010 -0.00100 -0.00016
Zn1 0.00019 0.00006 0.00017
Zn2 0.01768 0.00853 0.00765
Zn3 -0.00643 0.00290 -0.00343
Zn4 -0.00004 -0.00008 0.00008
Zn5 0.00001 -0.00073 -0.00022
Zn6 0.00027 0.00014 0.00010
Zn7 0.00006 0.00009 0.00017
Zn8 -0.00034 0.00009 -0.00009
Zn9 -0.00374 -0.00297 0.02695
Zn10 0.00006 -0.00039 0.00015
Zn11 -0.00049 0.00005 0.00018
Zn12 -0.00130 -0.00076 -0.00400
Au1 -0.00094 -0.00034 0.00009
Au2 0.00187 0.00064 0.00482
Au3 0.00015 -0.00019 0.00007
Au4 -0.00127 0.00035 0.00057
Au5 0.00091 -0.00051 -0.00002
Au6 0.00329 -0.00765 0.00612
Au7 0.00005 -0.00019 0.00035
Au8 0.00173 0.00090 0.00359
Au9 0.00034 0.00025 0.00026
Au10 -0.01449 -0.01984 -0.07003
Au11 0.00022 -0.00024 0.00023
Au12 0.00033 0.00030 0.00008
Au13 0.00007 0.00008 0.00046
Au14 -0.00004 -0.00008 0.00006
Au15 0.00031 0.00002 0.00008
Au16 -0.00025 0.00004 0.00008
Au17 0.00009 -0.00010 0.00020
Au18 -0.00066 0.00091 -0.00031
Au19 -0.00003 0.00016 -0.00004
Au20 -0.00036 -0.00049 -0.00073
Au21 -0.00019 0.00004 0.00046
Au22 -0.00137 0.00077 -0.00103
Au23 0.00030 0.00003 0.00009
Au24 0.00121 0.01439 0.00772
Au25 0.00039 0.00051 -0.00123
Au26 0.00005 -0.00026 -0.00091
Au27 -0.00455 0.01449 0.01734
Au28 -0.00001 -0.00036 0.00018
Au29 -0.00035 -0.00135 0.00086
Au30 0.00889 -0.00831 0.00547
Au31 -0.00097 -0.00024 -0.00056
Au32 -0.00014 0.00014 -0.00018
Au33 -0.00330 -0.00168 -0.00078
Au34 -0.00160 0.00124 -0.00070
Au35 -0.00004 -0.00009 -0.00056
Au36 -0.00017 0.00032 0.00014
Tl1 0.00027 -0.00037 0.00017
Tl2 -0.00145 -0.00094 -0.00303

Au10 moved by -0.00407 -0.00068 -0.01442; energy -606824.572498
Na1 -0.00044 0.00043 -0.00028
Na2 0.00150 0.00109 -0.00328
Na3 0.00087 0.00146 0.00058
Na4 -0.00026 0.00014 -0.00033
Ag1 -0.00030 -0.00002 -0.00072
Ag2 0.00022 0.00003 0.00012
Ag3 -0.00003 0.00005 0.00042
Hg1 -0.00701 -0.00379 -0.00028
Hg2 -0.00058 -0.00007 -0.00002
Hg3 0.00015 0.00085 0.00057
Zn1 -0.00029 0.00012 0.00003
Zn2 -0.01861 -0.00890 -0.00815
Zn3 0.00606 -0.00309 0.00283
Zn4 0.00001 0.00017 -0.00006
Zn5 0.00018 0.00048 0.00042
Zn6 -0.00022 -0.00001 0.00003
Zn7 0.00008 0.00003 0.00003
Zn8 -0.00038 0.00007 -0.00005
Zn9 0.00375 0.00266 -0.02488
Zn10 0.00010 0.00034 -0.00021
Zn11 0.00013 -0.00009 -0.00046
Zn12 0.00140 0.00057 0.00367
Au1 0.00077 0.00071 0.00036
Au2 -0.00171 -0.00048 -0.00467
Au3 -0.00019 0.00007 -0.00029
Au4 0.00076 -0.00050 -0.00079
Au5 -0.00089 0.00066 0.00014
Au6 -0.00370 0.00769 -0.00597
Au7 0.00018 -0.00025 -0.00009
Au8 -0.00196 -0.00066 -0.00347
Au9 0.00013 0.00003 -0.00041
Au10 0.01564 0.02070 0.06946
Au11 0.00022 0.00037 -0.00044
Au12 -0.00036 0.00040 -0.00054
Au13 0.00014 -0.00007 0.00026
Au14 0.00055 0.00019 0.00005
Au15 0.00003 -0.00010 -0.00016
Au16 -0.00019 0.00014 -0.00036
Au17 0.00050 -0.00009 -0.00041
Au18 0.00053 -0.00118 0.00017
Au19 0.00029 -0.00064 -0.00018
Au20 -0.00002 0.00024 0.00059
Au21 0.00009 -0.00025 -0.00002
Au22 0.00179 -0.00123 0.00114
Au23 0.00030 -0.00040 0.00030
Au24 -0.00173 -0.01399 -0.00727
Au25 -0.00057 -0.00054 0.00134
Au26 0.00021 0.00018 0.00053
Au27 0.00449 -0.01570 -0.01875
Au28 -0.00064 0.00020 -0.00018
Au29 0.00050 0.00142 -0.00098
Au30 -0.00875 0.00716 -0.00509
Au31 0.00077 0.00055 0.00085
Au32 0.00006 0.00059 0.00030
Au33 0.00396 0.00230 0.00095
Au34 0.00117 -0.00172 0.00124
Au35 0.00026 0.00015 -0.00004
Au36 -0.00022 -0.00011 0.00008
Tl1 0.00028 0.00032 -0.00019
Tl2 0.00094 0.00131 0.00257

Au11 moved by 0.01500 -0.00004 0.00010; energy -606824.572504
Na1 -0.00014 0.00016 -0.00025
Na2 -0.00011 -0.00036 -0.00006
Na3 0.00002 0.00028 0.00084
Na4 0.00000 -0.00005 -0.00021
Ag1 -0.00211 0.00216 -0.00708
Ag2 0.00017 -0.00027 0.00036
Ag3 0.00014 0.00006 0.00039
Hg1 -0.00423 0.00059 0.00071
Hg2 -0.00013 0.00003 -0.00065
Hg3 0.01868 -0.01012 -0.01181
Zn1 0.00047 -0.00004 -0.00028
Zn2 0.00026 0.00017 -0.00020
Zn3 -0.00122 0.00003 -0.00052
Zn4 0.00009 0.00005 0.00013
Zn5 0.00015 0.00021 0.00021
Zn6 0.00055 0.00027 0.00028
Zn7 0.00037 0.00000 0.00031
Zn8 0.02934 0.01262 0.01218
Zn9 0.00059 0.00020 0.00020
Zn10 -0.00267 0.00601 -0.00260
Zn11 -0.00016 -0.00040 -0.00010
Zn12 0.00018 -0.00037 0.00014
Au1 0.01374 -0.00910 -0.00926
Au2 0.00020 0.00012 -0.00010
Au3 0.00248 0.00149 -0.00190
Au4 0.00008 0.00004 -0.00009
Au5 -0.00026 -0.00007 0.00007
Au6 0.00024 -0.00049 0.00063
Au7 0.00606 -0.01200 0.01117
Au8 -0.00211 0.00379 -0.00196
Au9 0.00032 0.00045 0.00016
Au10 0.00001 0.00015 0.00006
Au11 -0.07286 -0.00149 -0.00085
Au12 -0.00022 0.00039 -0.00028
Au13 -0.00001 0.00024 0.00066
Au14 -0.00029 0.00031 0.00024
Au15 0.00425 0.00284 -0.00273
Au16 -0.00309 0.00177 -0.00646
Au17 0.00089 0.00030 0.00198
Au18 -0.00240 -0.00038 -0.00012
Au19 0.00538 -0.00909 0.00985
Au20 -0.00003 -0.00010 0.00017
Au21 -0.00442 0.00184 0.00339
Au22 0.00044 -0.00037 0.00008
Au23 -0.00054 0.00096 -0.00093
Au24 0.01166 0.00787 0.00613
Au25 -0.00014 -0.00004 0.00012
Au26 0.00037 -0.00005 -0.00023
Au27 0.00009 -0.00005 -0.00027
Au28 -0.00015 -0.00044 0.00002
Au29 0.00048 -0.00158 -0.00018
Au30 0.00007 -0.00104 -0.00004
Au31 -0.00052 0.00062 -0.00048
Au32 0.00014 0.00010 -0.00003
Au33 0.00059 0.00013 0.00011
Au34 0.00002 0.00066 0.00025
Au35 -0.00070 0.00111 -0.00135
Au36 0.00009 -0.00021 0.00031
Tl1 0.00015 0.00000 -0.00002
Tl2 -0.00032 0.00008 -0.00013

Au11 moved by -0.01500 0.00004 -0.00010; energy -606824.572491
Na1 -0.00015 0.00038 -0.00014
Na2 -0.00003 -0.00026 -0.00017
Na3 -0.00003 0.00016 0.00036
Na4 -0.00003 0.00024 -0.00018
Ag1 0.00154 -0.00198 0.00630
Ag2 0.00031 -0.00008 -0.00017
Ag3 -0.00009 0.00024 0.00024
Hg1 0.00489 -0.00045 -0.00085
Hg2 -0.00063 0.00004 0.00008
Hg3 -0.01952 0.01062 0.01291
Zn1 -0.00057 0.00021 0.00048
Zn2 -0.00018 -0.00003 0.00009
Zn3 0.00080 -0.00019 0.00001
Zn4 -0.00010 0.00004 -0.00011
Zn5 0.00004 -0.00044 0.00001
Zn6 -0.00047 -0.00014 -0.00015
Zn7 -0.00023 0.00014 -0.00013
Zn8 -0.02813 -0.01159 -0.01138
Zn9 -0.00024 -0.00032 -0.00006
Zn10 0.00274 -0.00606 0.00255
Zn11 -0.00021 0.00037 -0.00021
Zn12 -0.00009 0.00008 -0.00045
Au1 -0.01307 0.00891 0.00918
Au2 -0.00002 0.00005 0.00031
Au3 -0.00255 -0.00164 0.00170
Au4 -0.00057 -0.00020 -0.00015
Au5 0.00031 0.00022 0.00004
Au6 -0.00026 0.00008 -0.00014
Au7 -0.00555 0.01109 -0.01045
Au8 0.00190 -0.00362 0.00202
Au9 0.00016 -0.00017 -0.00031
Au10 0.00051 -0.00010 -0.00008
Au11 0.07247 0.00128 0.00005
Au12 0.00018 0.00032 -0.00014
Au13 0.00022 -0.00022 0.00007
Au14 0.00082 -0.00019 -0.00013
Au15 -0.00388 -0.00287 0.00260
Au16 0.00256 -0.00156 0.00616
Au17 -0.00030 -0.00048 -0.00217
Au18 0.00228 0.00010 -0.00004
Au19 -0.00535 0.00902 -0.01055
Au20 -0.00035 -0.00015 -0.00031
Au21 0.00428 -0.00213 -0.00302
Au22 -0.00002 -0.00009 0.00003
Au23 0.00115 -0.00131 0.00133
Au24 -0.01311 -0.00874 -0.00653
Au25 -0.00007 0.00000 0.00002
Au26 -0.00011 -0.00004 -0.00016
Au27 -0.00043 -0.00012 -0.00018
Au28 -0.00048 0.00029 -0.00001
Au29 -0.00033 0.00170 0.00004
Au30 -0.00038 0.00033 0.00013
Au31 0.00031 -0.00031 0.00076
Au32 -0.00022 0.00063 0.00015
Au33 0.00004 0.00045 0.00012
Au34 -0.00044 -0.00111 0.00030
Au35 0.00092 -0.00105 0.00076
Au36 -0.00047 0.00041 -0.00009
Tl1 0.00040 -0.00003 -0.00001
Tl2 -0.00020 0.00027 -0.00034

Au11 moved by 0.00263 0.01477 -0.00005; energy -606824.572461
Na1 -0.00037 0.00073 -0.00020
Na2 -0.00012 -0.00025 -0.00035
Na3 0.00016 0.00012 0.00075
Na4 -0.00008 0.00006 -0.00025
Ag1 0.00168 -0.00274 -0.00802
Ag2 -0.00016 -0.00032 0.00020
Ag3 0.00033 0.00032 0.00045
Hg1 0.00033 0.01432 0.01587
Hg2 -0.00056 0.00021 -0.00018
Hg3 -0.00889 -0.00090 0.00350
Zn1 0.00002 0.00020 0.00005
Zn2 0.00002 0.00012 -0.00021
Zn3 -0.00035 -0.00028 -0.00039
Zn4 -0.00007 0.00024 0.00008
Zn5 0.00007 0.00019 0.00001
Zn6 -0.00026 0.00013 -0.00007
Zn7 0.00014 0.00021 0.00012
Zn8 0.01660 0.00082 0.00618
Zn9 0.00037 0.00067 0.00013
Zn10 0.00702 0.02977 -0.01166
Zn11 -0.00010 -0.00040 0.00027
Zn12 0.00025 0.00035 -0.00045
Au1 -0.00639 -0.00030 0.00233
Au2 0.00018 0.00024 -0.00020
Au3 0.00189 0.00044 -0.00108
Au4 -0.00045 0.00009 -0.00025
Au5 -0.00037 0.00005 0.00001
Au6 -0.00010 -0.00009 0.00071
Au7 -0.00848 0.00263 -0.00613
Au8 0.00435 0.01561 -0.00530
Au9 0.00022 -0.00008 -0.00007
Au10 0.00024 -0.00001 -0.00031
Au11 -0.01426 -0.07603 -0.00305
Au12 0.00000 0.00090 -0.00036
Au13 0.00033 0.00003 0.00071
Au14 0.00012 -0.00002 -0.00030
Au15 0.00369 0.00137 -0.00182
Au16 0.00106 -0.00524 -0.00531
Au17 0.00091 -0.00045 0.00099
Au18 -0.00059 -0.00031 -0.00053
Au19 -0.00914 0.00172 -0.00677
Au20 -0.00006 -0.00052 -0.00007
Au21 -0.00012 0.01610 0.01835
Au22 0.00034 -0.00012 -0.00027
Au23 0.00105 -0.00066 0.00050
Au24 0.00994 0.00028 0.00368
Au25 -0.00004 0.00023 0.00022
Au26 0.00004 -0.00045 0.00004
Au27 -0.00017 0.00002 -0.00028
Au28 -0.00012 -0.00138 -0.00181
Au29 -0.00157 0.00330 0.00005
Au30 -0.00052 -0.00221 0.00062
Au31 0.00033 -0.00020 0.00037
Au32 -0.00029 0.00066 -0.00010
Au33 0.00029 0.00050 -0.00003
Au34 0.00068 0.00086 0.00016
Au35 0.00113 -0.00065 0.00047
Au36 -0.00033 0.00020 0.00006
Tl1 0.00020 0.00000 0.00016
Tl2 -0.00005 -0.00014 -0.00120

Au11 moved by -0.00263 -0.01477 0.00005; energy -606824.572472
Na1 0.00009 -0.00018 -0.00018
Na2 -0.00003 -0.00038 0.00011
Na3 -0.00017 0.00032 0.00046
Na4 0.00005 0.00013 -0.00014
Ag1 -0.00234 0.00302 0.00729
Ag2 0.00064 -0.00002 -0.00001
Ag3 -0.00029 -0.00002 0.00019
Hg1 0.00034 -0.01488 -0.01687
Hg2 -0.00019 -0.00015 -0.00039
Hg3 0.00905 0.00068 -0.00309
Zn1 -0.00012 -0.00003 0.00017
Zn2 0.00005 0.00002 0.00011
Zn3 -0.00007 0.00014 -0.00010
Zn4 0.00006 -0.00015 -0.00006
Zn5 0.00012 -0.00041 0.00022
Zn6 0.00031 0.00000 0.00020
Zn7 0.00000 -0.00008 0.00005
Zn8 -0.01679 -0.00071 -0.00610
Zn9 -0.00004 -0.00079 0.00001
Zn10 -0.00639 -0.02764 0.01073
Zn11 -0.00027 0.00037 -0.00055
Zn12 -0.00016 -0.00065 0.00014
Au1 0.00631 0.00072 -0.00189
Au2 0.00001 -0.00007 0.00041
Au3 -0.00194 -0.00053 0.00085
Au4 -0.00004 -0.00024 0.00002
Au5 0.00040 0.00010 0.00011
Au6 0.00007 -0.00031 -0.00021
Au7 0.00900 -0.00313 0.00660
Au8 -0.00494 -0.01663 0.00579
Au9 0.00027 0.00035 -0.00007
Au10 0.00030 0.00008 0.00030
Au11 0.01430 0.07492 0.00284
Au12 -0.00004 -0.00019 -0.00007
Au13 -0.00013 -0.00001 0.00001
Au14 0.00040 0.00013 0.00041
Au15 -0.00332 -0.00145 0.00172
Au16 -0.00153 0.00536 0.00509
Au17 -0.00032 0.00024 -0.00120
Au18 0.00047 0.00005 0.00039
Au19 0.00918 -0.00217 0.00637
Au20 -0.00032 0.00028 -0.00007
Au21 0.00005 -0.01545 -0.01692
Au22 0.00009 -0.00034 0.00037
Au23 -0.00045 0.00031 -0.00011
Au24 -0.01087 -0.00056 -0.00377
Au25 -0.00017 -0.00027 -0.00008
Au26 0.00022 0.00037 -0.00045
Au27 -0.00015 -0.00020 -0.00018
Au28 -0.00051 0.00119 0.00181
Au29 0.00167 -0.00315 -0.00019
Au30 0.00021 0.00146 -0.00053
Au31 -0.00054 0.00049 -0.00009
Au32 0.00022 0.00007 0.00023
Au33 0.00034 0.00009 0.00027
Au34 -0.00106 -0.00129 0.00039
Au35 -0.00090 0.00071 -0.00105
Au36 -0.00004 0.00000 0.00016
Tl1 0.00035 -0.00003 -0.00017
Tl2 -0.00047 0.00052 0.00075

Au11 moved by 0.00407 0.00068 0.01442; energy -606824.572387
Na1 -0.00021 0.00036 -0.00040
Na2 -0.00002 -0.00053 0.00023
Na3 0.00018 0.00026 0.00102
Na4 0.00001 0.00008 -0.00017
Ag1 -0.00872 -0.00638 0.02634
Ag2 -0.00006 -0.00013 -0.00019
Ag3 0.00008 -0.00003 0.00054
Hg1 0.00036 0.01693 0.00988
Hg2 -0.00001 0.00006 -0.00073
Hg3 -0.00622 0.00125 -0.00297
Zn1 -0.00007 0.00008 0.00061
Zn2 0.00022 0.00002 -0.00001
Zn3 -0.00029 -0.00031 -0.00065
Zn4 0.00013 0.00018 -0.00013
Zn5 0.00016 0.00004 0.00029
Zn6 0.00081 0.00007 0.00038
Zn7 0.00021 0.00043 -0.00023
Zn8 0.02116 0.00798 0.00370
Zn9 0.00010 -0.00003 0.00033
Zn10 -0.00330 -0.00776 -0.00223
Zn11 -0.00031 -0.00033 0.00020
Zn12 -0.00011 -0.00044 0.00024
Au1 -0.00571 0.00166 -0.00324
Au2 -0.00003 0.00004 0.00020
Au3 -0.00092 -0.00028 -0.00009
Au4 -0.00029 0.00001 -0.00051
Au5 -0.00007 -0.00037 -0.00004
Au6 0.00020 -0.00012 -0.00018
Au7 0.01037 -0.01158 0.00841
Au8 -0.00238 -0.00220 -0.00387
Au9 0.00029 0.00011 0.00021
Au10 0.00044 0.00013 0.00026
Au11 -0.01975 -0.00713 -0.08088
Au12 0.00002 0.00021 0.00001
Au13 0.00028 -0.00011 0.00109
Au14 -0.00021 -0.00039 0.00019
Au15 -0.00081 -0.00045 0.00012
Au16 -0.00702 -0.00271 0.02238
Au17 0.00274 0.00065 0.00382
Au18 -0.00057 -0.00048 -0.00081
Au19 0.01107 -0.00979 0.00721
Au20 0.00014 -0.00009 0.00027
Au21 0.00058 0.01630 0.01129
Au22 -0.00037 -0.00016 0.00033
Au23 -0.00092 0.00112 -0.00086
Au24 0.01005 0.00460 0.00190
Au25 -0.00003 0.00002 0.00007
Au26 0.00025 -0.00059 -0.00037
Au27 -0.00019 -0.00026 0.00005
Au28 0.00027 -0.00171 -0.00110
Au29 -0.00019 0.00010 -0.00068
Au30 -0.00007 -0.00031 -0.00006
Au31 -0.00060 0.00068 -0.00037
Au32 -0.00006 0.00009 0.00021
Au33 0.00031 0.00037 0.00013
Au34 0.00024 0.00026 0.00015
Au35 -0.00092 0.00087 -0.00150
Au36 -0.00008 -0.00009 0.00020
Tl1 0.00001 0.00038 0.00064
Tl2 -0.00018 -0.00056 -0.00064

Au11 moved by -0.00407 -0.00068 -0.01442; energy -606824.572451
Na1 -0.00007 0.00019 0.00001
Na2 -0.00012 -0.00009 -0.00046
Na3 -0.00019 0.00018 0.00018
Na4 -0.00004 0.00012 -0.00022
Ag1 0.00754 0.00615 -0.02556
Ag2 0.00055 -0.00022 0.00038
Ag3 -0.00003 0.00032 0.00009
Hg1 0.00031 -0.01756 -0.01044
Hg2 -0.00074 0.00000 0.00017
Hg3 0.00646 -0.00143 0.00330
Zn1 -0.00003 0.00009 -0.00040
Zn2 -0.00014 0.00013 -0.00009
Zn3 -0.00013 0.00017 0.00016
Zn4 -0.00013 -0.00009 0.00015
Zn5 0.00003 -0.00026 -0.00007
Zn6 -0.00074 0.00006 -0.00025
Zn7 -0.00007 -0.00030 0.00041
Zn8 -0.02101 -0.00750 -0.00376
Zn9 0.00025 -0.00008 -0.00019
Zn10 0.00350 0.00778 0.00227
Zn11 -0.00006 0.00029 -0.00049
Zn12 0.00020 0.00015 -0.00055
Au1 0.00555 -0.00126 0.00379
Au2 0.00021 0.00012 0.00001
Au3 0.00089 0.00018 -0.00016
Au4 -0.00021 -0.00017 0.00028
Au5 0.00011 0.00053 0.00016
Au6 -0.00023 -0.00028 0.00067
Au7 -0.00960 0.01058 -0.00776
Au8 0.00211 0.00247 0.00385
Au9 0.00020 0.00017 -0.00038
Au10 0.00009 -0.00007 -0.00028
Au11 0.01968 0.00702 0.08036
Au12 -0.00006 0.00049 -0.00044
Au13 -0.00007 0.00014 -0.00037
Au14 0.00073 0.00049 -0.00007
Au15 0.00113 0.00036 -0.00017
Au16 0.00705 0.00317 -0.02417
Au17 -0.00211 -0.00082 -0.00397
Au18 0.00045 0.00023 0.00067
Au19 -0.01136 0.00983 -0.00783
Au20 -0.00053 -0.00015 -0.00039
Au21 -0.00065 -0.01571 -0.01038
Au22 0.00080 -0.00030 -0.00023
Au23 0.00152 -0.00147 0.00126
Au24 -0.01107 -0.00512 -0.00190
Au25 -0.00018 -0.00006 0.00005
Au26 0.00001 0.00052 -0.00002
Au27 -0.00014 0.00008 -0.00050
Au28 -0.00090 0.00156 0.00110
Au29 0.00034 -0.00001 0.00053
Au30 -0.00024 -0.00039 0.00014
Au31 0.00040 -0.00038 0.00065
Au32 -0.00001 0.00064 -0.00008
Au33 0.00032 0.00023 0.00010
Au34 -0.00066 -0.00072 0.00039
Au35 0.00115 -0.00081 0.00091
Au36 -0.00030 0.00028 0.00002
Tl1 0.00054 -0.00040 -0.00065
Tl2 -0.00034 0.00092 0.00018

Au12 moved by 0.01500 -0.00004 0.00010; energy -606824.572371
Na1 -0.00099 0.00075 -0.00464
Na2 -0.00110 -0.00038 -0.00048
Na3 0.00003 0.00020 0.00062
Na4 -0.00008 0.00013 -0.00023
Ag1 -0.00046 -0.00089 -0.00049
Ag2 0.00046 -0.00047 -0.00005
Ag3 0.01901 -0.00885 -0.01131
Hg1 0.00039 0.00007 0.00046
Hg2 -0.00035 -0.00031 -0.00060
Hg3 0.00017 -0.00008 0.00024
Zn1 0.00016 0.00011 0.00000
Zn2 0.00052 0.00003 -0.00042
Zn3 -0.00014 -0.00016 -0.00005
Zn4 -0.00087 0.00013 -0.00021
Zn5 -0.00239 0.00708 -0.00250
Zn6 0.00063 0.00057 0.00010
Zn7 0.00017 -0.00034 0.00021
Zn8 -0.00024 -0.00021 0.00009
Zn9 0.00058 -0.00006 0.00015
Zn10 0.00021 0.00018 0.00002
Zn11 0.02400 0.01147 0.00967
Zn12 0.00008 -0.00029 0.00024
Au1 -0.00010 0.00007 -0.00003
Au2 0.01430 -0.00985 -0.00968
Au3 0.00002 0.00001 -0.00002
Au4 0.00182 0.00110 -0.00190
Au5 0.00043 0.00003 0.00003
Au6 -0.00009 -0.00017 -0.00004
Au7 -0.00188 0.00479 -0.00314
Au8 0.00692 -0.01192 0.01257
Au9 0.00021 0.00008 0.00012
Au10 0.00032 0.00026 0.00033
Au11 0.00001 0.00011 0.00000
Au12 -0.08828 -0.00228 -0.00453
Au13 0.00017 -0.00012 0.00039
Au14 0.00031 -0.00012 0.00005
Au15 0.00025 -0.00024 -0.00015
Au16 0.00001 0.00003 -0.00018
Au17 0.00038 -0.00045 -0.00035
Au18 0.00023 -0.00184 -0.00018
Au19 0.00026 -0.00044 -0.00025
Au20 -0.00062 0.00031 -0.00044
Au21 0.00026 0.00059 -0.00007
Au22 0.00017 -0.00010 0.00027
Au23 0.00048 -0.00036 0.00035
Au24 -0.00100 0.00073 -0.00106
Au25 -0.00001 0.00032 0.00031
Au26 0.00004 0.00022 -0.00020
Au27 -0.00212 0.00148 -0.00687
Au28 0.00365 0.00265 -0.00213
Au29 -0.00144 -0.00027 -0.00026
Au30 0.00041 0.00005 0.00180
Au31 -0.00002 0.00019 0.00024
Au32 0.00625 -0.01029 0.01003
Au33 0.00049 0.00024 -0.00022
Au34 -0.00337 0.00158 0.00310
Au35 0.02248 0.01375 0.01029
Au36 -0.00094 0.00096 -0.00066
Tl1 0.00034 -0.00011 0.00025
Tl2 -0.00014 0.00036 0.00143

Au12 moved by -0.01500 0.00004 -0.00010; energy -606824.572391
Na1 0.00066 -0.00020 0.00428
Na2 0.00096 -0.00027 0.00022
Na3 -0.00004 0.00025 0.00059
Na4 0.00005 0.00007 -0.00016
Ag1 -0.00019 0.00108 -0.00031
Ag2 0.00002 0.00013 0.00024
Ag3 -0.01775 0.00848 0.01127
Hg1 0.00025 0.00003 -0.00064
Hg2 -0.00039 0.00037 0.00003
Hg3 0.00007 -0.00008 0.00016
Zn1 -0.00026 0.00007 0.00021
Zn2 -0.00045 0.00012 0.00033
Zn3 -0.00028 0.00003 -0.00044
Zn4 0.00086 -0.00002 0.00026
Zn5 0.00269 -0.00732 0.00272
Zn6 -0.00057 -0.00043 0.00003
Zn7 -0.00003 0.00046 -0.00001
Zn8 -0.00048 0.00037 -0.00023
Zn9 -0.00025 -0.00005 -0.00002
Zn10 -0.00006 -0.00022 -0.00007
Zn11 -0.02605 -0.01232 -0.01079
Zn12 0.00002 -0.00001 -0.00054
Au1 -0.00006 0.00030 0.00047
Au2 -0.01513 0.01067 0.01050
Au3 -0.00006 -0.00012 -0.00022
Au4 -0.00231 -0.00124 0.00165
Au5 -0.00041 0.00012 0.00008
Au6 0.00004 -0.00023 0.00054
Au7 0.00205 -0.00514 0.00335
Au8 -0.00754 0.01272 -0.01314
Au9 0.00029 0.00019 -0.00025
Au10 0.00022 -0.00020 -0.00034
Au11 0.00041 0.00001 -0.00020
Au12 0.08814 0.00276 0.00430
Au13 0.00003 0.00015 0.00034
Au14 0.00021 0.00024 0.00005
Au15 0.00010 0.00017 0.00006
Au16 -0.00044 0.00016 -0.00008
Au17 0.00021 0.00026 0.00014
Au18 -0.00036 0.00157 0.00003
Au19 0.00000 -0.00004 0.00002
Au20 0.00025 -0.00056 0.00031
Au21 -0.00037 -0.00083 0.00051
Au22 0.00027 -0.00036 -0.00016
Au23 0.00012 0.00000 0.00006
Au24 0.00046 -0.00105 0.00111
Au25 -0.00022 -0.00037 -0.00018
Au26 0.00022 -0.00032 -0.00020
Au27 0.00188 -0.00171 0.00643
Au28 -0.00431 -0.00285 0.00217
Au29 0.00159 0.00037 0.00012
Au30 -0.00072 -0.00076 -0.00173
Au31 -0.00019 0.00011 0.00003
Au32 -0.00603 0.01053 -0.00944
Au33 0.00014 0.00034 0.00045
Au34 0.00298 -0.00197 -0.00248
Au35 -0.02064 -0.01276 -0.01019
Au36 0.00057 -0.00077 0.00090
Tl1 0.00021 0.00007 -0.00027
Tl2 -0.00038 0.00002 -0.00186

Au12 moved by 0.00263 0.01477 -0.00005; energy -606824.572451
Na1 0.00035 -0.00073 -0.00406
Na2 -0.00011 0.00709 0.00732
Na3 -0.00001 0.00028 0.00056
Na4 0.00000 0.00018 -0.00007
Ag1 -0.00135 0.00164 -0.00016
Ag2 0.00000 -0.00005 0.00009
Ag3 -0.00718 0.00038 0.00274
Hg1 0.00042 0.00031 -0.00031
Hg2 -0.00092 0.00037 0.00012
Hg3 0.00030 0.00006 0.00031
Zn1 -0.00001 0.00011 -0.00017
Zn2 0.00005 0.00014 -0.00006
Zn3 -0.00015 -0.00005 -0.00016
Zn4 -0.00046 -0.00016 -0.00017
Zn5 0.00781 0.02970 -0.01075
Zn6 0.00043 0.00103 0.00003
Zn7 0.00018 0.00045 -0.00007
Zn8 -0.00016 -0.00078 0.00028
Zn9 0.00006 0.00009 -0.00004
Zn10 -0.00002 0.00017 -0.00024
Zn11 0.01447 0.00142 0.00533
Zn12 0.00001 0.00005 -0.00007
Au1 -0.00018 0.00010 0.00018
Au2 -0.00338 0.00010 0.00207
Au3 -0.00014 0.00002 -0.00038
Au4 0.00140 0.00015 -0.00144
Au5 0.00005 0.00027 0.00003
Au6 -0.00014 -0.00025 0.00026
Au7 0.00495 0.02110 -0.00613
Au8 -0.00930 0.00230 -0.00740
Au9 0.00045 0.00023 -0.00021
Au10 0.00040 -0.00005 -0.00004
Au11 0.00021 0.00061 -0.00026
Au12 -0.01821 -0.07855 0.00557
Au13 0.00008 -0.00022 0.00075
Au14 0.00011 0.00027 0.00000
Au15 0.00025 -0.00135 -0.00183
Au16 -0.00039 0.00035 -0.00031
Au17 0.00011 -0.00158 0.00015
Au18 -0.00175 0.00368 -0.00002
Au19 -0.00014 0.00001 -0.00029
Au20 0.00010 -0.00019 0.00033
Au21 0.00091 0.00056 0.00009
Au22 0.00028 -0.00005 0.00004
Au23 0.00032 -0.00029 0.00022
Au24 0.00062 -0.00067 0.00088
Au25 -0.00031 0.00010 0.00011
Au26 0.00025 -0.00020 0.00002
Au27 0.00231 -0.00341 -0.00705
Au28 0.00297 0.00120 -0.00161
Au29 -0.00052 -0.00021 -0.00044
Au30 0.00077 -0.00093 0.00127
Au31 -0.00016 -0.00039 0.00014
Au32 -0.01027 0.00342 -0.00666
Au33 0.00030 0.00033 0.00013
Au34 -0.00164 0.00927 0.01352
Au35 0.01514 0.00297 0.00694
Au36 0.00049 -0.00044 0.00055
Tl1 0.00038 0.00008 -0.00001
Tl2 -0.00008 -0.00010 0.00044

Au12 moved by -0.00263 -0.01477 0.00005; energy -606824.572415
Na1 -0.00065 0.00123 0.00371
Na2 -0.00005 -0.00747 -0.00724
Na3 0.00000 0.00017 0.00065
Na4 -0.00004 0.00001 -0.00032
Ag1 0.00068 -0.00144 -0.00062
Ag2 0.00048 -0.00029 0.00010
Ag3 0.00732 -0.00004 -0.00212
Hg1 0.00021 -0.00022 0.00013
Hg2 0.00017 -0.00030 -0.00068
Hg3 -0.00006 -0.00022 0.00009
Zn1 -0.00009 0.00007 0.00038
Zn2 0.00003 0.00000 -0.00004
Zn3 -0.00027 -0.00009 -0.00033
Zn4 0.00045 0.00026 0.00020
Zn5 -0.00815 -0.03225 0.01187
Zn6 -0.00036 -0.00089 0.00010
Zn7 -0.00004 -0.00033 0.00027
Zn8 -0.00055 0.00094 -0.00044
Zn9 0.00028 -0.00021 0.00019
Zn10 0.00017 -0.00022 0.00018
Zn11 -0.01538 -0.00144 -0.00587
Zn12 0.00009 -0.00035 -0.00022
Au1 0.00002 0.00027 0.00026
Au2 0.00353 0.00002 -0.00187
Au3 0.00010 -0.00012 0.00014
Au4 -0.00189 -0.00032 0.00121
Au5 -0.00002 -0.00012 0.00008
Au6 0.00011 -0.00016 0.00023
Au7 -0.00426 -0.01968 0.00577
Au8 0.00870 -0.00201 0.00720
Au9 0.00003 0.00004 0.00008
Au10 0.00013 0.00011 0.00002
Au11 0.00021 -0.00049 0.00006
Au12 0.01814 0.08012 -0.00580
Au13 0.00012 0.00023 -0.00001
Au14 0.00041 -0.00015 0.00010
Au15 0.00009 0.00130 0.00175
Au16 -0.00005 -0.00017 0.00004
Au17 0.00049 0.00143 -0.00035
Au18 0.00167 -0.00400 -0.00013
Au19 0.00041 -0.00049 0.00006
Au20 -0.00048 -0.00004 -0.00046
Au21 -0.00105 -0.00082 0.00034
Au22 0.00015 -0.00041 0.00006
Au23 0.00028 -0.00008 0.00017
Au24 -0.00117 0.00035 -0.00084
Au25 0.00010 -0.00015 0.00002
Au26 0.00001 0.00012 -0.00040
Au27 -0.00260 0.00332 0.00651
Au28 -0.00363 -0.00136 0.00163
Au29 0.00067 0.00029 0.00030
Au30 -0.00108 0.00023 -0.00119
Au31 -0.00005 0.00069 0.00014
Au32 0.01050 -0.00276 0.00703
Au33 0.00032 0.00025 0.00011
Au34 0.00122 -0.01041 -0.01374
Au35 -0.01428 -0.00290 -0.00729
Au36 -0.00085 0.00062 -0.00033
Tl1 0.00017 -0.00012 -0.00001
Tl2 -0.00045 0.00046 -0.00090

Au12 moved by 0.00407 0.00068 0.01442; energy -606824.572494
Na1 -0.00519 -0.00266 0.01585
Na2 -0.00045 0.00732 0.00560
Na3 0.00004 0.00014 0.00069
Na4 -0.00011 0.00014 -0.00013
Ag1 -0.00024 -0.00016 -0.00079
Ag2 0.00038 -0.00018 -0.00021
Ag3 -0.00285 -0.00014 -0.00162
Hg1 0.00020 0.00014 0.00088
Hg2 -0.00074 0.00033 -0.00017
Hg3 0.00013 -0.00023 0.00029
Zn1 -0.00001 -0.00004 -0.00004
Zn2 -0.00021 0.00008 0.00057
Zn3 -0.00003 0.00004 -0.00019
Zn4 0.00012 -0.00031 -0.00034
Zn5 -0.00337 -0.00742 -0.00177
Zn6 0.00029 0.00020 0.00015
Zn7 0.00003 -0.00039 0.00047
Zn8 -0.00031 -0.00042 0.00005
Zn9 0.00088 -0.00012 0.00024
Zn10 -0.00014 0.00000 -0.00013
Zn11 0.01711 0.00719 0.00308
Zn12 0.00023 0.00013 -0.00077
Au1 -0.00014 -0.00007 0.00045
Au2 -0.00251 0.00161 -0.00365
Au3 -0.00028 0.00014 -0.00022
Au4 -0.00047 0.00016 -0.00019
Au5 0.00028 0.00014 0.00024
Au6 -0.00011 -0.00033 0.00030
Au7 -0.00324 -0.00321 -0.00150
Au8 0.00895 -0.00989 0.00936
Au9 0.00051 0.00014 0.00021
Au10 0.00029 -0.00005 0.00040
Au11 0.00009 -0.00002 0.00017
Au12 -0.02764 0.00216 -0.06975
Au13 0.00011 -0.00029 0.00002
Au14 0.00020 -0.00004 -0.00009
Au15 0.00028 -0.00164 -0.00128
Au16 -0.00017 -0.00006 0.00029
Au17 0.00043 0.00045 0.00012
Au18 -0.00038 0.00011 -0.00091
Au19 -0.00002 -0.00028 0.00010
Au20 -0.00066 0.00042 -0.00044
Au21 0.00049 0.00036 -0.00005
Au22 0.00008 -0.00011 0.00007
Au23 0.00045 -0.00023 0.00025
Au24 -0.00132 0.00049 -0.00091
Au25 -0.00039 0.00013 0.00019
Au26 0.00014 -0.00004 0.00009
Au27 -0.00558 -0.00053 0.01886
Au28 -0.00182 -0.00068 -0.00014
Au29 -0.00057 -0.00022 -0.00076
Au30 0.00227 0.00025 0.00392
Au31 0.00022 0.00014 0.00019
Au32 0.01197 -0.01070 0.00846
Au33 -0.00012 0.00021 0.00054
Au34 -0.00113 0.00753 0.00807
Au35 0.01390 0.00835 0.00434
Au36 -0.00137 0.00124 -0.00084
Tl1 0.00036 -0.00020 0.00017
Tl2 0.00111 0.00094 0.00222

Au12 moved by -0.00407 -0.00068 -0.01442; energy -606824.572478
Na1 0.00517 0.00337 -0.01695
Na2 0.00028 -0.00767 -0.00568
Na3 -0.00005 0.00030 0.00052
Na4 0.00007 0.00005 -0.00026
Ag1 -0.00041 0.00033 0.00000
Ag2 0.00010 -0.00017 0.00040
Ag3 0.00287 0.00047 0.00231
Hg1 0.00043 -0.00004 -0.00106
Hg2 0.00000 -0.00027 -0.00040
Hg3 0.00011 0.00007 0.00011
Zn1 -0.00009 0.00021 0.00025
Zn2 0.00028 0.00007 -0.00067
Zn3 -0.00040 -0.00017 -0.00030
Zn4 -0.00014 0.00041 0.00038
Zn5 0.00353 0.00713 0.00191
Zn6 -0.00023 -0.00006 -0.00003
Zn7 0.00012 0.00051 -0.00028
Zn8 -0.00040 0.00059 -0.00020
Zn9 -0.00056 0.00001 -0.00009
Zn10 0.00028 -0.00005 0.00007
Zn11 -0.01827 -0.00755 -0.00347
Zn12 -0.00013 -0.00042 0.00048
Au1 -0.00003 0.00044 -0.00001
Au2 0.00272 -0.00147 0.00376
Au3 0.00024 -0.00025 -0.00003
Au4 -0.00005 -0.00033 -0.00002
Au5 -0.00025 0.00001 -0.00014
Au6 0.00008 -0.00007 0.00020
Au7 0.00347 0.00270 0.00186
Au8 -0.00985 0.01074 -0.00981
Au9 -0.00003 0.00014 -0.00035
Au10 0.00025 0.00012 -0.00040
Au11 0.00033 0.00015 -0.00037
Au12 0.02806 -0.00101 0.06906
Au13 0.00008 0.00030 0.00071
Au14 0.00032 0.00015 0.00020
Au15 0.00006 0.00156 0.00120
Au16 -0.00027 0.00025 -0.00056
Au17 0.00016 -0.00065 -0.00032
Au18 0.00024 -0.00035 0.00076
Au19 0.00028 -0.00021 -0.00033
Au20 0.00028 -0.00066 0.00031
Au21 -0.00060 -0.00058 0.00049
Au22 0.00036 -0.00036 0.00003
Au23 0.00015 -0.00013 0.00015
Au24 0.00078 -0.00081 0.00096
Au25 0.00017 -0.00018 -0.00005
Au26 0.00013 -0.00005 -0.00047
Au27 0.00481 0.00013 -0.01802
Au28 0.00121 0.00054 0.00011
Au29 0.00072 0.00031 0.00061
Au30 -0.00261 -0.00097 -0.00390
Au31 -0.00042 0.00017 0.00009
Au32 -0.01145 0.01084 -0.00794
Au33 0.00074 0.00037 -0.00031
Au34 0.00072 -0.00855 -0.00789
Au35 -0.01303 -0.00797 -0.00487
Au36 0.00100 -0.00105 0.00105
Tl1 0.00019 0.00016 -0.00018
Tl2 -0.00159 -0.00056 -0.00261

Au13 moved by 0.01500 -0.00004 0.00010; energy -606824.572418
Na1 -0.00010 0.00028 -0.00025
Na2 -0.00010 -0.00023 -0.00017
Na3 -0.00076 0.00485 -0.00062
Na4 0.00116 0.00015 -0.00023
Ag1 -0.00035 -0.00022 -0.00056
Ag2 -0.00011 0.00022 -0.00003
Ag3 0.00007 -0.00009 0.00034
Hg1 0.00030 -0.00028 0.00022
Hg2 0.00000 0.00001 -0.00030
Hg3 0.00030 -0.00024 0.00081
Zn1 0.00058 0.00004 -0.00019
Zn2 0.00001 -0.00117 -0.00015
Zn3 -0.00023 -0.00019 -0.00018
Zn4 0.00019 -0.00003 0.00012
Zn5 -0.00231 0.00236 -0.00591
Zn6 -0.00018 -0.00020 -0.00021
Zn7 0.03457 -0.01203 -0.01350
Zn8 -0.00039 -0.00007 0.00014
Zn9 0.00028 -0.00012 -0.00017
Zn10 -0.00010 0.00016 0.00160
Zn11 -0.00003 -0.00009 0.00030
Zn12 -0.00255 -0.00070 -0.00057
Au1 -0.00079 0.00141 -0.00068
Au2 0.00024 -0.00022 0.00012
Au3 0.00026 0.00006 0.00010
Au4 -0.00063 0.00033 -0.00053
Au5 -0.00006 -0.00019 0.00008
Au6 -0.00012 -0.00049 0.00028
Au7 0.00031 -0.00018 0.00024
Au8 -0.00005 0.00022 -0.00019
Au9 0.00112 -0.00227 -0.00024
Au10 0.00042 0.00002 -0.00009
Au11 0.00010 0.00032 0.00011
Au12 0.00005 0.00032 -0.00022
Au13 -0.08591 0.00134 0.00333
Au14 0.00030 -0.00021 0.00013
Au15 0.00013 0.00009 -0.00020
Au16 0.00493 -0.01104 0.01155
Au17 -0.00393 -0.00411 -0.00320
Au18 0.00049 -0.00021 -0.00132
Au19 -0.00150 0.00270 -0.00568
Au20 0.00232 0.00130 -0.00148
Au21 0.00022 0.00022 0.00148
Au22 -0.00226 0.00006 0.00038
Au23 0.01539 -0.00993 -0.00912
Au24 -0.00014 -0.00002 -0.00010
Au25 -0.00082 0.00080 -0.00073
Au26 0.01912 0.01426 0.01367
Au27 -0.00431 0.00368 -0.00165
Au28 0.00269 -0.00669 0.00728
Au29 0.00020 0.00034 0.00008
Au30 0.00015 -0.00016 0.00035
Au31 -0.00009 0.00024 -0.00005
Au32 0.00381 0.00305 -0.00231
Au33 0.00046 0.00046 0.00024
Au34 -0.00015 -0.00027 0.00039
Au35 0.00016 -0.00007 -0.00042
Au36 -0.00123 0.00018 -0.00019
Tl1 0.01912 0.01220 0.00810
Tl2 -0.00031 0.00003 -0.00001

Au13 moved by -0.01500 0.00004 -0.00010; energy -606824.572387
Na1 -0.00018 0.00026 -0.00013
Na2 -0.00004 -0.00039 -0.00007
Na3 0.00081 -0.00440 0.00183
Na4 -0.00119 0.00006 -0.00014
Ag1 -0.00030 0.00040 -0.00024
Ag2 0.00059 -0.00057 0.00022
Ag3 -0.00004 0.00039 0.00030
Hg1 0.00033 0.00037 -0.00040
Hg2 -0.00074 0.00006 -0.00025
Hg3 -0.00005 0.00008 -0.00040
Zn1 -0.00065 0.00013 0.00039
Zn2 0.00008 0.00132 0.00005
Zn3 -0.00019 0.00006 -0.00030
Zn4 -0.00021 0.00012 -0.00010
Zn5 0.00242 -0.00257 0.00610
Zn6 0.00024 0.00032 0.00034
Zn7 -0.03213 0.01123 0.01276
Zn8 -0.00033 0.00023 -0.00028
Zn9 0.00007 0.00001 0.00030
Zn10 0.00024 -0.00020 -0.00165
Zn11 -0.00034 0.00007 -0.00061
Zn12 0.00267 0.00043 0.00029
Au1 0.00064 -0.00105 0.00113
Au2 -0.00005 0.00038 0.00008
Au3 -0.00030 -0.00017 -0.00034
Au4 0.00013 -0.00048 0.00031
Au5 0.00009 0.00035 0.00003
Au6 0.00009 0.00010 0.00021
Au7 -0.00008 -0.00026 0.00002
Au8 -0.00023 0.00001 0.00022
Au9 -0.00065 0.00253 0.00010
Au10 0.00012 0.00004 0.00007
Au11 0.00032 -0.00019 -0.00031
Au12 -0.00009 0.00039 -0.00021
Au13 0.08478 -0.00106 -0.00285
Au14 0.00022 0.00032 -0.00002
Au15 0.00024 -0.00017 0.00011
Au16 -0.00512 0.01078 -0.01133
Au17 0.00445 0.00402 0.00308
Au18 -0.00062 -0.00006 0.00114
Au19 0.00186 -0.00320 0.00553
Au20 -0.00272 -0.00157 0.00138
Au21 -0.00032 -0.00044 -0.00104
Au22 0.00272 -0.00049 -0.00026
Au23 -0.01577 0.01021 0.01014
Au24 -0.00039 -0.00030 0.00015
Au25 0.00060 -0.00084 0.00086
Au26 -0.01787 -0.01357 -0.01328
Au27 0.00388 -0.00399 0.00121
Au28 -0.00347 0.00682 -0.00761
Au29 -0.00005 -0.00025 -0.00023
Au30 -0.00045 -0.00055 -0.00025
Au31 -0.00012 0.00006 0.00033
Au32 -0.00384 -0.00228 0.00239
Au33 0.00015 0.00013 0.00001
Au34 -0.00026 -0.00020 0.00014
Au35 0.00005 0.00013 -0.00018
Au36 0.00088 0.00000 0.00039
Tl1 -0.01969 -0.01290 -0.00869
Tl2 -0.00021 0.00036 -0.00044

Au13 moved by 0.00263 0.01477 -0.00005; energy -606824.572504
Na1 -0.00015 0.00032 -0.00024
Na2 0.00018 0.00037 -0.00024
Na3 0.00485 0.01719 -0.00464
Na4 0.00011 0.00035 0.00001
Ag1 0.00002 -0.00001 -0.00063
Ag2 -0.00015 -0.00024 -0.00005
Ag3 -0.00012 0.00026 0.00027
Hg1 0.00040 0.00050 -0.00035
Hg2 -0.00008 0.00004 -0.00035
Hg3 0.00023 0.00000 0.00066
Zn1 -0.00056 0.00009 -0.00001
Zn2 -0.00115 0.00168 0.00031
Zn3 -0.00035 -0.00004 -0.00008
Zn4 -0.00010 0.00031 0.00016
Zn5 0.00267 -0.00070 -0.01064
Zn6 -0.00007 -0.00010 0.00054
Zn7 -0.00703 -0.00260 0.00189
Zn8 -0.00039 0.00051 -0.00077
Zn9 0.00027 0.00005 -0.00024
Zn10 0.00009 -0.00043 0.00045
Zn11 0.00006 0.00020 -0.00037
Zn12 -0.00098 0.00581 0.00825
Au1 0.00073 -0.00034 0.00083
Au2 0.00031 0.00025 0.00028
Au3 0.00023 0.00015 -0.00025
Au4 -0.00009 -0.00014 0.00048
Au5 -0.00018 0.00032 0.00007
Au6 -0.00026 -0.00050 0.00053
Au7 -0.00013 -0.00130 -0.00129
Au8 -0.00002 0.00039 -0.00014
Au9 -0.00183 0.00298 0.00035
Au10 0.00020 0.00028 0.00007
Au11 0.00042 0.00008 -0.00026
Au12 -0.00014 0.00015 -0.00048
Au13 -0.01405 -0.07273 -0.00468
Au14 -0.00016 0.00021 0.00021
Au15 0.00026 0.00011 -0.00011
Au16 -0.00554 0.00360 -0.00477
Au17 -0.00185 0.01059 0.01294
Au18 -0.00028 -0.00028 -0.00005
Au19 0.00192 -0.00315 -0.00272
Au20 0.00115 0.00035 -0.00064
Au21 0.00038 -0.00034 0.00072
Au22 -0.00007 -0.00048 -0.00015
Au23 -0.00700 -0.00072 0.00274
Au24 -0.00029 0.00007 -0.00028
Au25 0.00072 -0.00051 0.00074
Au26 0.01678 0.00321 0.00893
Au27 0.00344 0.02765 -0.00498
Au28 -0.00683 0.00083 -0.00436
Au29 0.00034 0.00025 -0.00008
Au30 -0.00028 -0.00007 0.00004
Au31 0.00013 0.00012 0.00018
Au32 0.00335 0.00175 -0.00169
Au33 0.00031 0.00066 -0.00010
Au34 -0.00031 -0.00011 0.00091
Au35 0.00008 0.00024 -0.00027
Au36 -0.00019 0.00015 -0.00027
Tl1 0.01166 0.00243 0.00373
Tl2 -0.00070 0.00032 -0.00009

Au13 moved by -0.00263 -0.01477 0.00005; energy -606824.572479
Na1 -0.00013 0.00022 -0.00014
Na2 -0.00032 -0.00096 -0.00001
Na3 -0.00511 -0.01764 0.00616
Na4 -0.00013 -0.00015 -0.00040
Ag1 -0.00068 0.00019 -0.00017
Ag2 0.00063 -0.00011 0.00025
Ag3 0.00016 0.00004 0.00037
Hg1 0.00024 -0.00040 0.00018
Hg2 -0.00066 0.00003 -0.00021
Hg3 0.00002 -0.00016 -0.00025
Zn1 0.00047 0.00009 0.00022
Zn2 0.00118 -0.00152 -0.00041
Zn3 -0.00008 -0.00010 -0.00040
Zn4 0.00008 -0.00022 -0.00013
Zn5 -0.00243 0.00042 0.01052
Zn6 0.00014 0.00021 -0.00042
Zn7 0.00713 0.00282 -0.00167
Zn8 -0.00032 -0.00036 0.00063
Zn9 0.00008 -0.00016 0.00038
Zn10 0.00005 0.00038 -0.00051
Zn11 -0.00042 -0.00023 0.00006
Zn12 0.00102 -0.00579 -0.00807
Au1 -0.00089 0.00071 -0.00038
Au2 -0.00012 -0.00008 -0.00007
Au3 -0.00027 -0.00025 0.00000
Au4 -0.00041 -0.00001 -0.00069
Au5 0.00021 -0.00017 0.00005
Au6 0.00022 0.00008 -0.00003
Au7 0.00037 0.00087 0.00155
Au8 -0.00026 -0.00016 0.00017
Au9 0.00233 -0.00271 -0.00049
Au10 0.00034 -0.00019 -0.00008
Au11 0.00000 0.00004 0.00006
Au12 0.00010 0.00056 0.00003
Au13 0.01384 0.07177 0.00592
Au14 0.00067 -0.00010 -0.00011
Au15 0.00009 -0.00019 0.00002
Au16 0.00531 -0.00349 0.00467
Au17 0.00258 -0.01120 -0.01388
Au18 0.00015 0.00001 -0.00009
Au19 -0.00163 0.00275 0.00242
Au20 -0.00153 -0.00059 0.00050
Au21 -0.00048 0.00013 -0.00026
Au22 0.00054 0.00002 0.00025
Au23 0.00753 0.00028 -0.00233
Au24 -0.00024 -0.00039 0.00034
Au25 -0.00093 0.00047 -0.00061
Au26 -0.01588 -0.00327 -0.00897
Au27 -0.00350 -0.02588 0.00413
Au28 0.00602 -0.00097 0.00422
Au29 -0.00020 -0.00016 -0.00007
Au30 -0.00004 -0.00064 0.00004
Au31 -0.00034 0.00018 0.00009
Au32 -0.00341 -0.00105 0.00180
Au33 0.00032 -0.00007 0.00034
Au34 -0.00010 -0.00036 -0.00039
Au35 0.00013 -0.00017 -0.00032
Au36 -0.00017 0.00004 0.00048
Tl1 -0.01152 -0.00247 -0.00390
Tl2 0.00019 0.00006 -0.00037

Au13 moved by 0.00407 0.00068 0.01442; energy -606824.572429
Na1 -0.00010 0.00023 -0.00016
Na2 -0.00014 -0.00029 0.00003
Na3 -0.00133 -0.00250 -0.00018
Na4 0.00039 0.00033 -0.00001
Ag1 0.00001 -0.00029 -0.00017
Ag2 0.00021 0.00003 0.00019
Ag3 0.00013 0.00012 0.00040
Hg1 0.00011 -0.00037 0.00005
Hg2 -0.00038 0.00011 -0.00012
Hg3 0.00027 0.00014 -0.00081
Zn1 0.00062 -0.00007 -0.00002
Zn2 -0.00004 0.00006 -0.00053
Zn3 -0.00014 -0.00018 -0.00012
Zn4 0.00009 0.00005 0.00036
Zn5 -0.00714 -0.00894 0.02374
Zn6 0.00025 -0.00010 0.00021
Zn7 -0.00362 0.00056 -0.00490
Zn8 -0.00062 0.00033 0.00001
Zn9 0.00004 -0.00022 0.00014
Zn10 0.00148 0.00053 0.00295
Zn11 -0.00029 -0.00006 0.00050
Zn12 -0.00113 0.00870 0.00640
Au1 -0.00105 0.00122 -0.00097
Au2 -0.00006 0.00003 0.00011
Au3 0.00029 -0.00011 0.00023
Au4 -0.00069 0.00060 -0.00041
Au5 -0.00007 0.00004 0.00017
Au6 -0.00023 -0.00032 0.00052
Au7 0.00011 -0.00187 -0.00097
Au8 -0.00022 0.00011 0.00025
Au9 -0.00019 0.00014 -0.00100
Au10 0.00022 -0.00021 0.00011
Au11 0.00047 0.00042 0.00058
Au12 0.00002 0.00070 -0.00061
Au13 -0.01982 -0.00889 -0.08036
Au14 0.00015 0.00008 0.00037
Au15 -0.00002 0.00005 -0.00017
Au16 0.01025 -0.01186 0.00716
Au17 -0.00220 0.01800 0.01603
Au18 -0.00115 -0.00001 0.00038
Au19 -0.00810 -0.00606 0.02354
Au20 -0.00092 -0.00060 0.00018
Au21 0.00179 0.00021 0.00416
Au22 -0.00021 -0.00050 -0.00023
Au23 -0.00600 0.00156 -0.00365
Au24 -0.00048 -0.00047 0.00015
Au25 -0.00114 0.00075 -0.00082
Au26 0.01869 0.01055 0.00664
Au27 -0.00247 -0.00238 -0.00581
Au28 0.00775 -0.00733 0.00459
Au29 0.00042 0.00013 -0.00015
Au30 -0.00005 -0.00047 0.00028
Au31 0.00003 -0.00002 -0.00009
Au32 -0.00130 -0.00013 0.00020
Au33 0.00045 0.00024 0.00006
Au34 0.00014 0.00027 -0.00095
Au35 0.00015 -0.00008 -0.00030
Au36 -0.00030 -0.00014 0.00018
Tl1 0.01739 0.00803 0.00270
Tl2 -0.00037 0.00016 -0.00009

Au13 moved by -0.00407 -0.00068 -0.01442; energy -606824.572404
Na1 -0.00018 0.00032 -0.00022
Na2 0.00000 -0.00033 -0.00027
Na3 0.00132 0.00296 0.00136
Na4 -0.00042 -0.00013 -0.00038
Ag1 -0.00067 0.00047 -0.00062
Ag2 0.00026 -0.00038 0.00000
Ag3 -0.00009 0.00018 0.00023
Hg1 0.00052 0.00046 -0.00022
Hg2 -0.00037 -0.00003 -0.00045
Hg3 -0.00003 -0.00029 0.00120
Zn1 -0.00070 0.00025 0.00023
Zn2 0.00012 0.00008 0.00043
Zn3 -0.00028 0.00005 -0.00037
Zn4 -0.00011 0.00004 -0.00034
Zn5 0.00786 0.00937 -0.02504
Zn6 -0.00019 0.00021 -0.00009
Zn7 0.00366 -0.00040 0.00515
Zn8 -0.00009 -0.00018 -0.00017
Zn9 0.00030 0.00011 -0.00001
Zn10 -0.00129 -0.00057 -0.00294
Zn11 -0.00007 0.00003 -0.00082
Zn12 0.00114 -0.00852 -0.00637
Au1 0.00089 -0.00084 0.00141
Au2 0.00025 0.00014 0.00009
Au3 -0.00032 0.00000 -0.00047
Au4 0.00019 -0.00076 0.00018
Au5 0.00011 0.00010 -0.00006
Au6 0.00020 -0.00008 -0.00003
Au7 0.00013 0.00144 0.00125
Au8 -0.00005 0.00012 -0.00022
Au9 0.00066 0.00015 0.00086
Au10 0.00032 0.00027 -0.00013
Au11 -0.00005 -0.00030 -0.00078
Au12 -0.00006 0.00001 0.00016
Au13 0.01947 0.00939 0.08140
Au14 0.00037 0.00003 -0.00026
Au15 0.00038 -0.00013 0.00009
Au16 -0.01011 0.01146 -0.00704
Au17 0.00301 -0.01923 -0.01714
Au18 0.00104 -0.00026 -0.00056
Au19 0.00782 0.00523 -0.02217
Au20 0.00056 0.00037 -0.00033
Au21 -0.00193 -0.00043 -0.00382
Au22 0.00068 0.00004 0.00031
Au23 0.00665 -0.00196 0.00393
Au24 -0.00006 0.00013 -0.00010
Au25 0.00093 -0.00079 0.00096
Au26 -0.01757 -0.01017 -0.00680
Au27 0.00212 0.00200 0.00542
Au28 -0.00877 0.00754 -0.00483
Au29 -0.00026 -0.00002 0.00002
Au30 -0.00027 -0.00025 -0.00019
Au31 -0.00024 0.00032 0.00037
Au32 0.00121 0.00084 -0.00006
Au33 0.00018 0.00034 0.00017
Au34 -0.00056 -0.00074 0.00149
Au35 0.00007 0.00014 -0.00029
Au36 -0.00007 0.00034 0.00002
Tl1 -0.01748 -0.00834 -0.00277
Tl2 -0.00014 0.00022 -0.00038

Au14 moved by 0.01500 -0.00004 0.00010; energy -606824.572450
Na1 0.00008 0.00042 -0.00012
Na2 -0.00005 -0.00029 -0.00004
Na3 0.00022 0.00018 0.00031
Na4 -0.00002 0.00007 -0.00010
Ag1 -0.00035 0.00045 -0.00025
Ag2 0.00024 0.00000 0.00042
Ag3 0.00013 -0.00010 0.00043
Hg1 -0.00210 0.00060 -0.00056
Hg2 -0.00323 0.00591 -0.00245
Hg3 0.02054 0.01143 0.00913
Zn1 -0.00031 0.00015 0.00148
Zn2 0.00001 0.00013 -0.00021
Zn3 -0.00284 -0.00092 -0.00046
Zn4 0.00011 -0.00013 0.00060
Zn5 -0.00001 -0.00036 -0.00018
Zn6 -0.00201 0.00350 -0.00949
Zn7 0.00010 0.00005 0.00019
Zn8 0.03104 -0.01110 -0.01116
Zn9 -0.00008 -0.00142 -0.00014
Zn10 0.00052 -0.00026 -0.00011
Zn11 0.00008 -0.00005 -0.00014
Zn12 0.00000 -0.00023 -0.00011
Au1 0.01616 0.01250 0.01205
Au2 -0.00078 0.00091 -0.00061
Au3 0.00403 -0.00911 0.00921
Au4 -0.00352 0.00562 -0.00147
Au5 -0.00015 0.00047 0.00040
Au6 0.00016 -0.00004 0.00042
Au7 0.00420 0.00254 -0.00249
Au8 0.00002 -0.00002 0.00026
Au9 0.00046 -0.00005 0.00039
Au10 -0.00024 -0.00034 -0.00016
Au11 -0.00036 0.00002 -0.00042
Au12 0.00004 0.00019 -0.00028
Au13 0.00014 -0.00041 0.00026
Au14 -0.08045 0.00310 0.00946
Au15 0.00423 -0.00861 0.00985
Au16 -0.00038 -0.00002 -0.00001
Au17 0.00102 0.00010 -0.00131
Au18 -0.00429 -0.00445 -0.00292
Au19 0.00305 0.00139 -0.00215
Au20 -0.00256 0.00184 -0.00678
Au21 -0.00344 -0.00010 0.00026
Au22 0.00041 0.00006 0.00209
Au23 0.00041 -0.00031 0.00033
Au24 0.01954 -0.01237 -0.01236
Au25 -0.00001 -0.00027 -0.00008
Au26 -0.00074 0.00095 -0.00135
Au27 -0.00054 0.00038 -0.00050
Au28 -0.00011 0.00008 0.00025
Au29 0.00009 0.00017 -0.00012
Au30 -0.00008 -0.00045 0.00006
Au31 -0.00015 0.00020 0.00013
Au32 0.00024 0.00051 0.00034
Au33 0.00047 -0.00045 0.00034
Au34 0.00056 -0.00281 0.00002
Au35 0.00035 0.00002 -0.00020
Au36 -0.00020 0.00036 0.00042
Tl1 0.00043 -0.00012 0.00011
Tl2 -0.00010 0.00050 -0.00050

Au14 moved by -0.01500 0.00004 -0.00010; energy -606824.572420
Na1 -0.00037 0.00013 -0.00026
Na2 -0.00009 -0.00034 -0.00020
Na3 -0.00023 0.00026 0.00089
Na4 -0.00001 0.00013 -0.00029
Ag1 -0.00030 -0.00026 -0.00055
Ag2 0.00024 -0.00033 -0.00022
Ag3 -0.00009 0.00039 0.00021
Hg1 0.00273 -0.00051 0.00036
Hg2 0.00242 -0.00582 0.00187
Hg3 -0.01910 -0.01092 -0.00816
Zn1 0.00023 0.00003 -0.00128
Zn2 0.00006 0.00001 0.00012
Zn3 0.00241 0.00076 -0.00006
Zn4 -0.00012 0.00022 -0.00056
Zn5 0.00020 0.00014 0.00040
Zn6 0.00219 -0.00338 0.00969
Zn7 0.00005 0.00008 0.00000
Zn8 -0.03406 0.01218 0.01186
Zn9 0.00041 0.00130 0.00028
Zn10 -0.00039 0.00022 0.00005
Zn11 -0.00044 0.00001 -0.00016
Zn12 0.00009 -0.00007 -0.00020
Au1 -0.01720 -0.01281 -0.01231
Au2 0.00097 -0.00076 0.00082
Au3 -0.00390 0.00865 -0.00908
Au4 0.00312 -0.00575 0.00126
Au5 0.00015 -0.00033 -0.00030
Au6 -0.00020 -0.00036 0.00008
Au7 -0.00400 -0.00303 0.00279
Au8 -0.00030 0.00025 -0.00024
Au9 0.00001 0.00033 -0.00053
Au10 0.00081 0.00040 0.00013
Au11 0.00076 0.00011 0.00023
Au12 -0.00007 0.00051 -0.00013
Au13 0.00005 0.00044 0.00047
Au14 0.08179 -0.00302 -0.00924
Au15 -0.00406 0.00888 -0.01034
Au16 -0.00007 0.00021 -0.00026
Au17 -0.00044 -0.00028 0.00113
Au18 0.00423 0.00407 0.00264
Au19 -0.00277 -0.00185 0.00188
Au20 0.00209 -0.00206 0.00661
Au21 0.00332 -0.00014 0.00017
Au22 0.00001 -0.00052 -0.00199
Au23 0.00019 -0.00005 0.00007
Au24 -0.01890 0.01127 0.01169
Au25 -0.00020 0.00022 0.00022
Au26 0.00101 -0.00103 0.00096
Au27 0.00021 -0.00057 0.00003
Au28 -0.00053 -0.00024 -0.00025
Au29 0.00005 -0.00007 -0.00002
Au30 -0.00023 -0.00027 0.00002
Au31 -0.00006 0.00010 0.00014
Au32 -0.00031 0.00022 -0.00020
Au33 0.00016 0.00105 -0.00010
Au34 -0.00096 0.00235 0.00052
Au35 -0.00013 0.00004 -0.00039
Au36 -0.00018 -0.00016 -0.00020
Tl1 0.00011 0.00009 -0.00013
Tl2 -0.00042 -0.00012 0.00005

Au14 moved by 0.00263 0.01477 -0.00005; energy -606824.572494
Na1 0.00014 0.00054 -0.00013
Na2 -0.00007 -0.00036 -0.00010
Na3 0.00005 0.00016 0.00065
Na4 -0.00009 0.00040 -0.00041
Ag1 -0.00060 0.00004 -0.00043
Ag2 0.00065 0.00027 0.00011
Ag3 -0.00048 -0.00096 0.00074
Hg1 -0.00035 -0.00029 -0.00051
Hg2 0.00708 0.02607 -0.00849
Hg3 0.01410 0.00086 0.00534
Zn1 -0.00016 -0.00021 0.00067
Zn2 0.00006 0.00050 -0.00029
Zn3 -0.00123 0.00358 0.00615
Zn4 0.00016 0.00023 -0.00023
Zn5 -0.00004 -0.00012 0.00037
Zn6 0.00346 -0.00041 -0.01366
Zn7 0.00011 0.00052 0.00003
Zn8 -0.00750 -0.00230 0.00155
Zn9 -0.00093 0.00166 0.00042
Zn10 -0.00030 0.00007 0.00012
Zn11 -0.00026 0.00029 -0.00003
Zn12 0.00015 -0.00019 -0.00002
Au1 0.01500 0.00326 0.00859
Au2 0.00099 -0.00032 0.00079
Au3 -0.00812 0.00189 -0.00575
Au4 0.00461 0.02852 -0.00448
Au5 -0.00009 0.00028 -0.00014
Au6 0.00044 -0.00028 0.00028
Au7 0.00363 0.00125 -0.00176
Au8 -0.00018 0.00018 0.00012
Au9 0.00021 0.00003 0.00052
Au10 -0.00005 -0.00002 -0.00011
Au11 0.00036 -0.00006 -0.00068
Au12 -0.00018 0.00056 -0.00028
Au13 -0.00015 0.00014 0.00044
Au14 -0.01106 -0.07351 0.00039
Au15 -0.00763 0.00158 -0.00597
Au16 -0.00024 -0.00028 0.00016
Au17 0.00015 -0.00048 0.00018
Au18 -0.00323 0.01199 0.01764
Au19 0.00228 0.00035 -0.00114
Au20 0.00143 -0.00496 -0.00532
Au21 -0.00084 -0.00056 -0.00018
Au22 0.00052 -0.00071 0.00083
Au23 0.00009 -0.00048 0.00035
Au24 -0.00917 0.00055 0.00310
Au25 -0.00030 0.00036 0.00011
Au26 0.00099 -0.00058 0.00039
Au27 0.00011 -0.00025 0.00054
Au28 -0.00018 0.00009 -0.00001
Au29 -0.00004 0.00018 0.00017
Au30 -0.00055 0.00007 0.00009
Au31 0.00013 0.00038 0.00006
Au32 -0.00033 -0.00074 -0.00144
Au33 -0.00085 -0.00194 0.00087
Au34 -0.00227 0.00295 0.00071
Au35 0.00027 -0.00008 -0.00045
Au36 0.00005 -0.00006 0.00016
Tl1 0.00023 0.00004 -0.00014
Tl2 -0.00003 0.00031 -0.00048

Au14 moved by -0.00263 -0.01477 0.00005; energy -606824.572472
Na1 -0.00043 0.00001 -0.00025
Na2 -0.00008 -0.00026 -0.00014
Na3 -0.00006 0.00028 0.00055
Na4 0.00006 -0.00020 0.00002
Ag1 -0.00006 0.00014 -0.00037
Ag2 -0.00017 -0.00061 0.00009
Ag3 0.00052 0.00128 -0.00010
Hg1 0.00098 0.00038 0.00033
Hg2 -0.00737 -0.02433 0.00735
Hg3 -0.01343 -0.00103 -0.00477
Zn1 0.00007 0.00039 -0.00046
Zn2 0.00001 -0.00036 0.00020
Zn3 0.00086 -0.00393 -0.00699
Zn4 -0.00017 -0.00014 0.00026
Zn5 0.00022 -0.00009 -0.00015
Zn6 -0.00346 0.00063 0.01412
Zn7 0.00003 -0.00038 0.00018
Zn8 0.00682 0.00237 -0.00170
Zn9 0.00131 -0.00177 -0.00029
Zn10 0.00044 -0.00011 -0.00017
Zn11 -0.00009 -0.00033 -0.00028
Zn12 -0.00005 -0.00011 -0.00029
Au1 -0.01573 -0.00292 -0.00847
Au2 -0.00080 0.00048 -0.00058
Au3 0.00829 -0.00204 0.00568
Au4 -0.00548 -0.03084 0.00464
Au5 0.00011 -0.00013 0.00025
Au6 -0.00047 -0.00011 0.00021
Au7 -0.00342 -0.00167 0.00204
Au8 -0.00010 0.00005 -0.00010
Au9 0.00026 0.00025 -0.00065
Au10 0.00058 0.00008 0.00010
Au11 0.00005 0.00019 0.00048
Au12 0.00015 0.00013 -0.00015
Au13 0.00035 -0.00012 0.00029
Au14 0.01183 0.07390 -0.00089
Au15 0.00776 -0.00163 0.00573
Au16 -0.00019 0.00047 -0.00043
Au17 0.00045 0.00029 -0.00039
Au18 0.00292 -0.01174 -0.01695
Au19 -0.00201 -0.00084 0.00090
Au20 -0.00184 0.00462 0.00525
Au21 0.00072 0.00035 0.00063
Au22 -0.00010 0.00024 -0.00075
Au23 0.00051 0.00010 0.00004
Au24 0.00874 -0.00080 -0.00308
Au25 0.00008 -0.00041 0.00002
Au26 -0.00074 0.00051 -0.00078
Au27 -0.00045 0.00006 -0.00101
Au28 -0.00045 -0.00025 0.00002
Au29 0.00019 -0.00006 -0.00031
Au30 0.00025 -0.00079 -0.00001
Au31 -0.00035 -0.00009 0.00022
Au32 0.00026 0.00147 0.00159
Au33 0.00145 0.00245 -0.00063
Au34 0.00181 -0.00340 -0.00016
Au35 -0.00005 0.00013 -0.00011
Au36 -0.00042 0.00026 0.00005
Tl1 0.00033 -0.00008 0.00011
Tl2 -0.00050 0.00007 0.00004

Au14 moved by 0.00407 0.00068 0.01442; energy -606824.572454
Na1 -0.00006 0.00038 -0.00019
Na2 0.00001 -0.00039 -0.00015
Na3 -0.00020 0.00032 0.00091
Na4 0.00006 -0.00020 -0.00011
Ag1 -0.00012 0.00012 -0.00036
Ag2 0.00055 -0.00011 0.00055
Ag3 -0.00001 0.00028 0.00019
Hg1 -0.00075 -0.00012 -0.00071
Hg2 -0.00338 -0.00468 -0.00418
Hg3 0.01628 0.00735 0.00247
Zn1 0.00095 0.00058 0.00264
Zn2 -0.00011 -0.00004 0.00021
Zn3 -0.00102 0.00638 0.00411
Zn4 -0.00003 -0.00017 0.00076
Zn5 0.00011 -0.00003 0.00027
Zn6 -0.01088 -0.01175 0.03028
Zn7 0.00000 0.00051 0.00040
Zn8 -0.00289 0.00024 -0.00515
Zn9 0.00017 0.00001 -0.00034
Zn10 0.00044 -0.00016 -0.00006
Zn11 0.00002 -0.00006 0.00011
Zn12 0.00003 -0.00012 -0.00005
Au1 0.01655 0.00969 0.00661
Au2 -0.00114 0.00093 -0.00066
Au3 0.01008 -0.00981 0.00611
Au4 -0.00232 -0.00169 -0.00585
Au5 -0.00009 0.00012 0.00041
Au6 0.00046 -0.00016 0.00026
Au7 -0.00079 -0.00062 -0.00016
Au8 -0.00008 -0.00008 -0.00047
Au9 0.00071 0.00043 -0.00143
Au10 0.00006 -0.00020 -0.00002
Au11 0.00025 -0.00033 -0.00011
Au12 -0.00002 0.00027 -0.00038
Au13 0.00017 0.00005 0.00062
Au14 -0.01191 -0.00404 -0.08169
Au15 0.00945 -0.00893 0.00647
Au16 -0.00013 0.00014 -0.00001
Au17 -0.00085 -0.00004 0.00070
Au18 -0.00234 0.01865 0.01544
Au19 -0.00096 -0.00062 -0.00002
Au20 -0.00748 -0.00401 0.02407
Au21 -0.00128 -0.00059 0.00004
Au22 0.00227 0.00017 0.00509
Au23 0.00017 -0.00035 0.00006
Au24 -0.00756 0.00171 -0.00334
Au25 -0.00037 -0.00005 0.00015
Au26 -0.00110 0.00108 -0.00113
Au27 -0.00061 0.00068 -0.00043
Au28 0.00007 -0.00006 0.00029
Au29 -0.00020 0.00007 0.00010
Au30 -0.00022 -0.00019 -0.00005
Au31 -0.00015 0.00012 0.00042
Au32 0.00005 -0.00138 -0.00100
Au33 0.00045 0.00034 0.00014
Au34 -0.00043 -0.00051 -0.00060
Au35 0.00018 0.00032 -0.00055
Au36 0.00006 0.00037 0.00038
Tl1 0.00029 0.00029 -0.00072
Tl2 -0.00041 -0.00009 -0.00032

Au14 moved by -0.00407 -0.00068 -0.01442; energy -606824.572405
Na1 -0.00022 0.00017 -0.00019
Na2 -0.00015 -0.00023 -0.00009
Na3 0.00020 0.00012 0.00030
Na4 -0.00010 0.00040 -0.00028
Ag1 -0.00053 0.00006 -0.00044
Ag2 -0.00007 -0.00023 -0.00036
Ag3 0.00004 0.00001 0.00045
Hg1 0.00140 0.00021 0.00053
Hg2 0.00267 0.00473 0.00368
Hg3 -0.01543 -0.00724 -0.00201
Zn1 -0.00108 -0.00040 -0.00249
Zn2 0.00019 0.00018 -0.00030
Zn3 0.00066 -0.00684 -0.00481
Zn4 0.00001 0.00025 -0.00072
Zn5 0.00008 -0.00018 -0.00004
Zn6 0.01023 0.01112 -0.02840
Zn7 0.00015 -0.00037 -0.00018
Zn8 0.00229 -0.00012 0.00497
Zn9 0.00017 -0.00012 0.00048
Zn10 -0.00030 0.00011 0.00001
Zn11 -0.00038 0.00002 -0.00042
Zn12 0.00006 -0.00018 -0.00025
Au1 -0.01752 -0.00977 -0.00642
Au2 0.00133 -0.00077 0.00087
Au3 -0.00965 0.00924 -0.00605
Au4 0.00186 0.00167 0.00561
Au5 0.00012 0.00003 -0.00030
Au6 -0.00050 -0.00026 0.00021
Au7 0.00105 0.00020 0.00041
Au8 -0.00020 0.00031 0.00049
Au9 -0.00023 -0.00017 0.00129
Au10 0.00048 0.00027 0.00001
Au11 0.00017 0.00046 -0.00009
Au12 -0.00002 0.00044 -0.00005
Au13 0.00002 -0.00003 0.00010
Au14 0.01284 0.00399 0.08105
Au15 -0.00959 0.00932 -0.00686
Au16 -0.00031 0.00005 -0.00025
Au17 0.00142 -0.00014 -0.00088
Au18 0.00202 -0.01794 -0.01482
Au19 0.00122 0.00013 -0.00018
Au20 0.00764 0.00409 -0.02584
Au21 0.00116 0.00037 0.00042
Au22 -0.00180 -0.00062 -0.00489
Au23 0.00043 -0.00001 0.00034
Au24 0.00700 -0.00200 0.00352
Au25 0.00016 0.00001 -0.00001
Au26 0.00136 -0.00118 0.00074
Au27 0.00028 -0.00086 -0.00003
Au28 -0.00072 -0.00010 -0.00029
Au29 0.00035 0.00003 -0.00024
Au30 -0.00009 -0.00051 0.00013
Au31 -0.00006 0.00017 -0.00015
Au32 -0.00012 0.00211 0.00112
Au33 0.00018 0.00026 0.00009
Au34 0.00002 0.00002 0.00114
Au35 0.00004 -0.00026 -0.00002
Au36 -0.00043 -0.00017 -0.00016
Tl1 0.00026 -0.00032 0.00070
Tl2 -0.00011 0.00047 -0.00013

Au15 moved by 0.01500 -0.00004 0.00010; energy -606824.572387
Na1 -0.00020 0.00038 -0.00026
Na2 -0.00001 -0.00028 -0.00016
Na3 0.00116 0.00025 0.00052
Na4 -0.00087 0.00535 -0.00156
Ag1 -0.00026 -0.00001 -0.00025
Ag2 0.00039 -0.00041 0.00053
Ag3 0.00010 0.00028 0.00054
Hg1 0.00042 -0.00010 -0.00007
Hg2 0.02108 0.01432 0.00809
Hg3 0.00017 0.00034 0.00011
Zn1 -0.00268 -0.00041 -0.00016
Zn2 0.00003 -0.00008 -0.00003
Zn3 -0.00030 -0.00117 -0.00032
Zn4 0.00006 0.00007 -0.00020
Zn5 0.00009 -0.00029 0.00030
Zn6 0.00016 0.00009 0.00060
Zn7 -0.00010 0.00030 0.00168
Zn8 -0.00251 0.00260 -0.00665
Zn9 0.00049 -0.00012 0.00014
Zn10 0.02882 -0.01031 -0.01081
Zn11 -0.00032 -0.00032 -0.00039
Zn12 0.00056 -0.00024 -0.00023
Au1 -0.00416 0.00477 -0.00122
Au2 -0.00023 0.00045 -0.00021
Au3 -0.00079 0.00087 -0.00094
Au4 -0.00004 -0.00031 -0.00015
Au5 0.00015 0.00004 -0.00010
Au6 0.00017 -0.00013 0.00032
Au7 0.00028 -0.00031 0.00016
Au8 0.00003 0.00010 0.00003
Au9 0.00074 0.00024 0.00023
Au10 0.00042 -0.00014 0.00010
Au11 0.00425 0.00285 -0.00237
Au12 0.00005 0.00041 -0.00012
Au13 0.00004 0.00011 0.00016
Au14 0.00451 -0.00869 0.00946
Au15 -0.08508 0.00029 0.00009
Au16 0.01631 0.01299 0.01190
Au17 0.00016 -0.00013 0.00020
Au18 0.00007 0.00021 0.00178
Au19 -0.00043 -0.00030 -0.00054
Au20 0.01774 -0.01168 -0.01027
Au21 0.00055 -0.00023 -0.00104
Au22 0.00034 -0.00001 0.00018
Au23 0.00282 0.00133 -0.00154
Au24 -0.00019 -0.00021 -0.00031
Au25 0.00015 0.00005 0.00032
Au26 0.00553 -0.01110 0.01155
Au27 -0.00088 0.00111 -0.00126
Au28 -0.00016 -0.00025 -0.00005
Au29 -0.00324 0.00001 -0.00013
Au30 0.00058 -0.00257 -0.00018
Au31 0.00000 0.00027 0.00012
Au32 -0.00010 0.00065 0.00023
Au33 0.00057 0.00043 0.00013
Au34 -0.00458 -0.00413 -0.00259
Au35 0.00023 0.00009 -0.00047
Au36 -0.00236 0.00300 -0.00473
Tl1 0.00070 -0.00010 -0.00028
Tl2 -0.00050 -0.00023 0.00013

Au15 moved by -0.01500 0.00004 -0.00010; energy -606824.572415
Na1 -0.00009 0.00017 -0.00012
Na2 -0.00013 -0.00034 -0.00008
Na3 -0.00117 0.00017 0.00067
Na4 0.00077 -0.00517 0.00118
Ag1 -0.00038 0.00019 -0.00054
Ag2 0.00009 0.00006 -0.00035
Ag3 -0.00007 0.00002 0.00010
Hg1 0.00020 0.00017 -0.00012
Hg2 -0.02050 -0.01345 -0.00801
Hg3 0.00009 -0.00050 0.00029
Zn1 0.00257 0.00056 0.00035
Zn2 0.00005 0.00022 -0.00007
Zn3 -0.00013 0.00103 -0.00017
Zn4 -0.00007 0.00002 0.00023
Zn5 0.00010 0.00006 -0.00008
Zn6 -0.00011 0.00004 -0.00047
Zn7 0.00025 -0.00017 -0.00149
Zn8 0.00188 -0.00246 0.00655
Zn9 -0.00014 0.00000 0.00000
Zn10 -0.03075 0.01115 0.01156
Zn11 -0.00005 0.00029 0.00008
Zn12 -0.00049 -0.00005 -0.00007
Au1 0.00410 -0.00428 0.00166
Au2 0.00042 -0.00030 0.00041
Au3 0.00075 -0.00098 0.00069
Au4 -0.00045 0.00016 -0.00007
Au5 -0.00013 0.00012 0.00022
Au6 -0.00018 -0.00028 0.00016
Au7 -0.00004 -0.00014 0.00012
Au8 -0.00030 0.00013 0.00000
Au9 -0.00027 0.00003 -0.00038
Au10 0.00011 0.00020 -0.00011
Au11 -0.00387 -0.00277 0.00221
Au12 -0.00009 0.00029 -0.00030
Au13 0.00014 -0.00008 0.00056
Au14 -0.00379 0.00844 -0.00894
Au15 0.08608 -0.00063 0.00001
Au16 -0.01768 -0.01354 -0.01291
Au17 0.00043 -0.00006 -0.00040
Au18 -0.00021 -0.00047 -0.00193
Au19 0.00069 -0.00017 0.00033
Au20 -0.01703 0.01072 0.00948
Au21 -0.00065 0.00002 0.00152
Au22 0.00008 -0.00046 -0.00008
Au23 -0.00219 -0.00167 0.00190
Au24 -0.00033 -0.00011 0.00036
Au25 -0.00037 -0.00010 -0.00019
Au26 -0.00554 0.01148 -0.01247
Au27 0.00055 -0.00130 0.00080
Au28 -0.00048 0.00009 0.00005
Au29 0.00337 0.00006 -0.00003
Au30 -0.00088 0.00187 0.00027
Au31 -0.00021 0.00003 0.00016
Au32 0.00003 0.00007 -0.00010
Au33 0.00006 0.00017 0.00011
Au34 0.00423 0.00356 0.00303
Au35 -0.00001 -0.00003 -0.00013
Au36 0.00189 -0.00278 0.00488
Tl1 -0.00015 0.00006 0.00025
Tl2 -0.00002 0.00060 -0.00059

Au15 moved by 0.00263 0.01477 -0.00005; energy -606824.572474
Na1 0.00010 0.00101 -0.00031
Na2 -0.00009 -0.00024 -0.00019
Na3 0.00017 0.00045 0.00080
Na4 0.00568 0.01976 -0.00623
Ag1 -0.00043 0.00024 -0.00037
Ag2 0.00024 -0.00015 0.00032
Ag3 0.00044 0.00048 0.00053
Hg1 0.00003 0.00006 -0.00005
Hg2 0.01371 0.00332 0.00355
Hg3 -0.00016 -0.00021 0.00005
Zn1 -0.00104 0.00553 0.00785
Zn2 -0.00002 0.00003 0.00008
Zn3 -0.00133 0.00163 0.00018
Zn4 0.00006 0.00018 -0.00024
Zn5 0.00008 0.00037 -0.00052
Zn6 0.00027 0.00029 -0.00016
Zn7 0.00008 -0.00032 0.00055
Zn8 0.00234 -0.00042 -0.01062
Zn9 0.00007 0.00023 0.00021
Zn10 -0.00659 -0.00233 0.00171
Zn11 -0.00026 -0.00019 0.00034
Zn12 -0.00045 -0.00013 -0.00022
Au1 0.00386 0.02563 -0.00371
Au2 0.00037 0.00008 0.00070
Au3 0.00068 -0.00060 0.00059
Au4 0.00002 0.00016 0.00002
Au5 0.00005 0.00030 0.00001
Au6 0.00003 0.00022 -0.00005
Au7 0.00011 -0.00030 -0.00012
Au8 -0.00016 0.00027 -0.00001
Au9 0.00018 0.00024 -0.00006
Au10 0.00017 0.00031 0.00009
Au11 0.00375 0.00148 -0.00175
Au12 -0.00020 -0.00093 -0.00171
Au13 0.00022 0.00016 0.00038
Au14 -0.00751 0.00168 -0.00534
Au15 -0.01442 -0.07691 -0.00465
Au16 0.01483 0.00319 0.00812
Au17 0.00016 0.00004 0.00054
Au18 0.00038 -0.00041 0.00085
Au19 0.00027 -0.00025 -0.00040
Au20 -0.00826 -0.00054 0.00258
Au21 -0.00028 -0.00033 0.00045
Au22 0.00039 -0.00006 -0.00001
Au23 0.00159 0.00028 -0.00058
Au24 -0.00014 -0.00011 0.00004
Au25 0.00006 0.00015 -0.00011
Au26 -0.00553 0.00331 -0.00502
Au27 0.00053 -0.00062 0.00042
Au28 -0.00058 0.00012 0.00005
Au29 -0.00086 -0.00039 -0.00063
Au30 -0.00236 0.00275 0.00047
Au31 -0.00009 0.00042 -0.00018
Au32 0.00018 0.00033 -0.00012
Au33 0.00041 0.00048 0.00030
Au34 -0.00275 0.01211 0.01480
Au35 0.00002 0.00025 -0.00038
Au36 0.00153 -0.00286 -0.00239
Tl1 0.00048 0.00005 -0.00001
Tl2 -0.00005 0.00072 -0.00044

Au15 moved by -0.00263 -0.01477 0.00005; energy -606824.572430
Na1 -0.00039 -0.00048 -0.00007
Na2 -0.00006 -0.00039 -0.00005
Na3 -0.00019 -0.00001 0.00041
Na4 -0.00543 -0.01860 0.00551
Ag1 -0.00023 -0.00005 -0.00043
Ag2 0.00024 -0.00020 -0.00014
Ag3 -0.00040 -0.00018 0.00011
Hg1 0.00059 0.00001 -0.00013
Hg2 -0.01392 -0.00321 -0.00392
Hg3 0.00041 0.00005 0.00034
Zn1 0.00100 -0.00567 -0.00812
Zn2 0.00011 0.00011 -0.00018
Zn3 0.00095 -0.00179 -0.00067
Zn4 -0.00007 -0.00008 0.00027
Zn5 0.00011 -0.00059 0.00074
Zn6 -0.00022 -0.00017 0.00029
Zn7 0.00007 0.00046 -0.00036
Zn8 -0.00311 0.00063 0.01082
Zn9 0.00029 -0.00034 -0.00008
Zn10 0.00675 0.00221 -0.00178
Zn11 -0.00011 0.00017 -0.00063
Zn12 0.00054 -0.00017 -0.00008
Au1 -0.00431 -0.02718 0.00452
Au2 -0.00018 0.00007 -0.00050
Au3 -0.00071 0.00049 -0.00083
Au4 -0.00052 -0.00032 -0.00025
Au5 -0.00002 -0.00017 0.00010
Au6 -0.00006 -0.00062 0.00054
Au7 0.00012 -0.00015 0.00042
Au8 -0.00011 -0.00005 0.00003
Au9 0.00030 0.00004 -0.00008
Au10 0.00038 -0.00025 -0.00012
Au11 -0.00335 -0.00133 0.00157
Au12 0.00016 0.00162 0.00129
Au13 -0.00002 -0.00013 0.00035
Au14 0.00825 -0.00160 0.00562
Au15 0.01503 0.07765 0.00396
Au16 -0.01589 -0.00303 -0.00873
Au17 0.00043 -0.00023 -0.00074
Au18 -0.00051 0.00014 -0.00102
Au19 -0.00002 -0.00023 0.00017
Au20 0.00796 0.00038 -0.00273
Au21 0.00018 0.00013 -0.00001
Au22 0.00004 -0.00041 0.00011
Au23 -0.00099 -0.00065 0.00097
Au24 -0.00039 -0.00021 0.00001
Au25 -0.00027 -0.00019 0.00025
Au26 0.00559 -0.00334 0.00446
Au27 -0.00086 0.00045 -0.00087
Au28 -0.00005 -0.00029 -0.00004
Au29 0.00098 0.00048 0.00048
Au30 0.00202 -0.00344 -0.00039
Au31 -0.00013 -0.00013 0.00045
Au32 -0.00025 0.00039 0.00025
Au33 0.00022 0.00013 -0.00007
Au34 0.00219 -0.01211 -0.01347
Au35 0.00020 -0.00019 -0.00021
Au36 -0.00193 0.00298 0.00267
Tl1 0.00007 -0.00007 -0.00001
Tl2 -0.00048 -0.00034 -0.00002

Au15 moved by 0.00407 0.00068 0.01442; energy -606824.572400
Na1 -0.00023 0.00032 -0.00006
Na2 -0.00004 -0.00035 -0.00008
Na3 0.00039 0.00044 0.00079
Na4 -0.00137 -0.00284 -0.00109
Ag1 -0.00025 0.00010 -0.00032
Ag2 0.00028 0.00015 -0.00104
Ag3 0.00048 0.00016 0.00089
Hg1 0.00023 0.00003 0.00013
Hg2 0.01820 0.00912 0.00243
Hg3 0.00014 0.00028 0.00023
Zn1 -0.00113 0.00805 0.00614
Zn2 0.00016 0.00001 0.00012
Zn3 -0.00026 -0.00005 -0.00075
Zn4 -0.00014 -0.00013 0.00009
Zn5 -0.00008 0.00013 0.00019
Zn6 -0.00010 -0.00002 0.00078
Zn7 0.00132 0.00059 0.00288
Zn8 -0.00884 -0.00931 0.02558
Zn9 0.00037 -0.00005 0.00033
Zn10 -0.00253 0.00029 -0.00486
Zn11 0.00008 -0.00002 0.00006
Zn12 0.00057 -0.00035 -0.00015
Au1 -0.00227 -0.00130 -0.00577
Au2 -0.00023 0.00071 -0.00009
Au3 -0.00101 0.00070 -0.00097
Au4 -0.00032 -0.00008 -0.00011
Au5 -0.00001 -0.00016 0.00012
Au6 0.00018 -0.00024 0.00011
Au7 0.00022 0.00007 -0.00018
Au8 -0.00007 0.00008 0.00002
Au9 0.00049 0.00001 0.00018
Au10 0.00017 0.00008 0.00018
Au11 -0.00111 -0.00039 0.00014
Au12 -0.00010 -0.00143 -0.00140
Au13 -0.00007 0.00001 0.00022
Au14 0.01088 -0.00977 0.00666
Au15 -0.02230 -0.00837 -0.08193
Au16 0.01618 0.00979 0.00596
Au17 0.00068 0.00032 -0.00120
Au18 0.00197 0.00018 0.00444
Au19 0.00020 -0.00048 -0.00017
Au20 -0.00643 0.00145 -0.00425
Au21 -0.00137 -0.00008 0.00081
Au22 0.00048 -0.00027 -0.00002
Au23 -0.00045 -0.00070 0.00008
Au24 -0.00014 -0.00040 -0.00021
Au25 0.00011 -0.00011 0.00049
Au26 0.01076 -0.01165 0.00716
Au27 -0.00125 0.00097 -0.00131
Au28 -0.00041 -0.00005 0.00016
Au29 -0.00099 -0.00038 -0.00057
Au30 -0.00064 -0.00044 -0.00084
Au31 -0.00028 -0.00003 0.00031
Au32 0.00026 0.00082 0.00064
Au33 0.00025 0.00040 0.00040
Au34 -0.00321 0.01983 0.01760
Au35 -0.00003 0.00002 -0.00005
Au36 -0.00722 -0.00521 0.02113
Tl1 0.00041 -0.00001 0.00013
Tl2 -0.00062 -0.00047 -0.00015

Au15 moved by -0.00407 -0.00068 -0.01442; energy -606824.572411
Na1 -0.00006 0.00023 -0.00032
Na2 -0.00010 -0.00027 -0.00016
Na3 -0.00041 0.00000 0.00042
Na4 0.00133 0.00301 0.00073
Ag1 -0.00040 0.00008 -0.00048
Ag2 0.00020 -0.00050 0.00122
Ag3 -0.00044 0.00015 -0.00026
Hg1 0.00040 0.00006 -0.00030
Hg2 -0.01823 -0.00873 -0.00292
Hg3 0.00011 -0.00044 0.00016
Zn1 0.00111 -0.00834 -0.00627
Zn2 -0.00008 0.00013 -0.00022
Zn3 -0.00016 -0.00008 0.00026
Zn4 0.00013 0.00022 -0.00006
Zn5 0.00027 -0.00035 0.00005
Zn6 0.00015 0.00014 -0.00064
Zn7 -0.00120 -0.00047 -0.00275
Zn8 0.00755 0.00882 -0.02418
Zn9 -0.00001 -0.00006 -0.00019
Zn10 0.00277 -0.00037 0.00477
Zn11 -0.00044 0.00000 -0.00036
Zn12 -0.00048 0.00005 -0.00015
Au1 0.00214 0.00188 0.00615
Au2 0.00042 -0.00055 0.00030
Au3 0.00097 -0.00081 0.00073
Au4 -0.00017 -0.00008 -0.00011
Au5 0.00003 0.00031 -0.00001
Au6 -0.00021 -0.00015 0.00038
Au7 0.00001 -0.00052 0.00047
Au8 -0.00021 0.00015 0.00000
Au9 -0.00001 0.00026 -0.00032
Au10 0.00036 -0.00002 -0.00020
Au11 0.00155 0.00053 -0.00036
Au12 0.00006 0.00212 0.00097
Au13 0.00025 0.00002 0.00050
Au14 -0.00986 0.00940 -0.00623
Au15 0.02304 0.00779 0.08135
Au16 -0.01742 -0.01006 -0.00645
Au17 -0.00008 -0.00051 0.00100
Au18 -0.00206 -0.00043 -0.00449
Au19 0.00006 0.00000 -0.00004
Au20 0.00599 -0.00165 0.00424
Au21 0.00125 -0.00013 -0.00034
Au22 -0.00006 -0.00020 0.00010
Au23 0.00104 0.00033 0.00033
Au24 -0.00040 0.00008 0.00026
Au25 -0.00034 0.00008 -0.00036
Au26 -0.01111 0.01218 -0.00795
Au27 0.00092 -0.00117 0.00086
Au28 -0.00023 -0.00011 -0.00016
Au29 0.00112 0.00047 0.00042
Au30 0.00034 -0.00029 0.00093
Au31 0.00008 0.00035 -0.00004
Au32 -0.00034 -0.00010 -0.00051
Au33 0.00039 0.00019 -0.00017
Au34 0.00257 -0.01924 -0.01615
Au35 0.00024 0.00003 -0.00055
Au36 0.00736 0.00575 -0.02246
Tl1 0.00014 -0.00003 -0.00014
Tl2 0.00010 0.00085 -0.00031

Au16 moved by 0.01500 -0.00004 0.00010; energy -606824.572434
Na1 -0.00015 0.00023 -0.00010
Na2 0.00003 -0.00030 -0.00015
Na3 0.01570 0.00802 0.00703
Na4 0.00016 0.00033 -0.00013
Ag1 -0.00019 -0.00009 -0.00019
Ag2 0.00017 -0.00044 0.00016
Ag3 0.00029 0.00037 0.00047
Hg1 -0.00080 0.00474 -0.00099
Hg2 -0.00260 0.00005 -0.00069
Hg3 0.00027 -0.00010 -0.00019
Zn1 0.02912 -0.01047 -0.01177
Zn2 0.00031 -0.00002 -0.00007
Zn3 0.00032 -0.00036 -0.00020
Zn4 0.00030 -0.00014 0.00001
Zn5 0.00032 -0.00030 0.00046
Zn6 0.00003 -0.00001 0.00027
Zn7 -0.00216 0.00254 -0.00669
Zn8 -0.00049 0.00012 0.00143
Zn9 0.00015 -0.00027 0.00016
Zn10 -0.00254 -0.00060 -0.00001
Zn11 -0.00026 0.00006 -0.00035
Zn12 -0.00007 -0.00173 -0.00039
Au1 0.00567 -0.00972 0.01105
Au2 0.00035 -0.00003 0.00043
Au3 0.00010 -0.00028 -0.00018
Au4 -0.00139 0.00104 -0.00129
Au5 0.00095 -0.00227 -0.00028
Au6 -0.00138 0.00046 0.00064
Au7 0.00007 -0.00004 0.00024
Au8 -0.00014 0.00011 0.00028
Au9 -0.00227 -0.00544 -0.00535
Au10 0.00033 0.00028 -0.00007
Au11 -0.00257 0.00183 -0.00652
Au12 0.00020 0.00014 -0.00021
Au13 0.00504 -0.00621 0.00969
Au14 0.00011 0.00006 0.00019
Au15 0.01763 0.01299 0.01240
Au16 -0.08165 0.00147 0.00396
Au17 0.00065 0.00025 0.00180
Au18 0.00020 -0.00019 0.00008
Au19 0.01632 -0.00666 -0.00794
Au20 0.00023 -0.00023 -0.00076
Au21 0.00015 0.00009 0.00025
Au22 0.00083 -0.00006 -0.00090
Au23 0.00048 -0.00056 0.00020
Au24 0.00217 0.00113 -0.00116
Au25 -0.00045 0.00043 -0.00018
Au26 -0.00288 0.00587 -0.00187
Au27 0.00003 0.00017 -0.00051
Au28 -0.00125 0.00104 -0.00106
Au29 -0.00033 -0.00002 0.00011
Au30 0.00006 -0.00137 0.00033
Au31 -0.00010 0.00008 0.00010
Au32 0.00026 0.00032 0.00017
Au33 0.00041 0.00034 0.00017
Au34 -0.00023 0.00011 0.00074
Au35 0.00019 0.00013 0.00001
Au36 0.00386 0.00291 -0.00246
Tl1 0.00078 0.00007 0.00005
Tl2 -0.00039 0.00013 -0.00020

Au16 moved by -0.01500 0.00004 -0.00010; energy -606824.572437
Na1 -0.00013 0.00031 -0.00028
Na2 -0.00017 -0.00033 -0.00008
Na3 -0.01641 -0.00797 -0.00616
Na4 -0.00019 -0.00013 -0.00026
Ag1 -0.00047 0.00027 -0.00059
Ag2 0.00030 0.00009 0.00003
Ag3 -0.00025 -0.00007 0.00017
Hg1 0.00149 -0.00469 0.00082
Hg2 0.00187 0.00001 0.00013
Hg3 -0.00003 -0.00005 0.00059
Zn1 -0.02721 0.00985 0.01117
Zn2 -0.00023 0.00016 -0.00003
Zn3 -0.00072 0.00022 -0.00029
Zn4 -0.00032 0.00023 0.00002
Zn5 -0.00013 0.00008 -0.00026
Zn6 0.00002 0.00013 -0.00014
Zn7 0.00221 -0.00240 0.00684
Zn8 -0.00025 0.00004 -0.00155
Zn9 0.00020 0.00016 -0.00002
Zn10 0.00268 0.00060 0.00000
Zn11 -0.00010 -0.00010 0.00004
Zn12 0.00018 0.00144 0.00009
Au1 -0.00558 0.00968 -0.01014
Au2 -0.00015 0.00020 -0.00022
Au3 -0.00013 0.00018 -0.00007
Au4 0.00089 -0.00120 0.00106
Au5 -0.00093 0.00240 0.00038
Au6 0.00134 -0.00085 -0.00013
Au7 0.00017 -0.00040 0.00002
Au8 -0.00013 0.00012 -0.00026
Au9 0.00265 0.00582 0.00534
Au10 0.00021 -0.00023 0.00005
Au11 0.00308 -0.00172 0.00634
Au12 -0.00024 0.00057 -0.00022
Au13 -0.00506 0.00662 -0.00940
Au14 0.00042 0.00005 -0.00008
Au15 -0.01636 -0.01236 -0.01179
Au16 0.08014 -0.00151 -0.00451
Au17 -0.00005 -0.00045 -0.00200
Au18 -0.00033 -0.00007 -0.00024
Au19 -0.01716 0.00680 0.00835
Au20 -0.00060 -0.00003 0.00060
Au21 -0.00025 -0.00030 0.00019
Au22 -0.00040 -0.00042 0.00097
Au23 0.00012 0.00018 0.00020
Au24 -0.00271 -0.00147 0.00123
Au25 0.00024 -0.00047 0.00032
Au26 0.00303 -0.00595 0.00147
Au27 -0.00035 -0.00036 0.00005
Au28 0.00062 -0.00120 0.00107
Au29 0.00045 0.00012 -0.00025
Au30 -0.00038 0.00065 -0.00025
Au31 -0.00011 0.00022 0.00017
Au32 -0.00033 0.00040 -0.00005
Au33 0.00022 0.00025 0.00006
Au34 -0.00016 -0.00057 -0.00019
Au35 0.00003 -0.00007 -0.00060
Au36 -0.00422 -0.00266 0.00263
Tl1 -0.00025 -0.00010 -0.00007
Tl2 -0.00013 0.00026 -0.00026

Au16 moved by 0.00263 0.01477 -0.00005; energy -606824.572440
Na1 -0.00018 0.00060 -0.00042
Na2 -0.00009 -0.00020 -0.00004
Na3 0.01047 0.00320 0.00486
Na4 0.00030 0.00038 -0.00015
Ag1 -0.00026 0.00018 -0.00039
Ag2 0.00024 -0.00013 0.00022
Ag3 0.00011 0.00010 0.00006
Hg1 0.01020 0.02504 -0.00825
Hg2 -0.00108 -0.00039 -0.00079
Hg3 0.00004 -0.00020 0.00013
Zn1 -0.00624 -0.00199 0.00191
Zn2 -0.00005 0.00025 -0.00001
Zn3 -0.00061 0.00011 -0.00016
Zn4 0.00021 -0.00011 0.00033
Zn5 0.00022 0.00008 -0.00025
Zn6 0.00008 0.00052 -0.00022
Zn7 0.00300 -0.00075 -0.01140
Zn8 -0.00040 -0.00031 0.00059
Zn9 0.00022 -0.00008 0.00022
Zn10 -0.00125 0.00580 0.00878
Zn11 -0.00019 0.00036 -0.00039
Zn12 -0.00147 0.00191 0.00031
Au1 -0.00828 0.00272 -0.00545
Au2 0.00010 0.00033 -0.00008
Au3 -0.00038 0.00013 -0.00005
Au4 0.00039 -0.00054 0.00050
Au5 -0.00182 0.00288 0.00031
Au6 0.00022 -0.00010 0.00022
Au7 0.00044 -0.00036 0.00011
Au8 -0.00044 -0.00014 0.00060
Au9 -0.00095 0.00985 0.01579
Au10 0.00040 0.00036 -0.00012
Au11 0.00140 -0.00517 -0.00461
Au12 -0.00004 0.00059 -0.00037
Au13 -0.00988 0.00436 -0.00729
Au14 0.00012 -0.00030 0.00017
Au15 0.01639 0.00297 0.00866
Au16 -0.01324 -0.07730 -0.00054
Au17 0.00077 -0.00078 0.00064
Au18 -0.00002 -0.00003 0.00042
Au19 -0.00778 0.00074 0.00324
Au20 0.00009 -0.00022 -0.00048
Au21 0.00022 -0.00016 -0.00007
Au22 0.00026 -0.00071 0.00026
Au23 0.00030 0.00001 0.00026
Au24 0.00179 0.00007 -0.00049
Au25 0.00016 -0.00008 0.00059
Au26 0.00563 0.02873 -0.00544
Au27 -0.00047 0.00018 -0.00030
Au28 0.00039 -0.00056 0.00072
Au29 -0.00031 -0.00004 -0.00015
Au30 -0.00100 -0.00248 0.00082
Au31 -0.00051 0.00051 0.00037
Au32 0.00003 0.00000 -0.00044
Au33 0.00030 0.00045 0.00019
Au34 -0.00011 -0.00009 0.00018
Au35 -0.00014 -0.00121 -0.00166
Au36 0.00317 0.00140 -0.00187
Tl1 0.00002 -0.00004 -0.00016
Tl2 -0.00053 -0.00033 0.00058

Au16 moved by -0.00263 -0.01477 0.00005; energy -606824.572468
Na1 -0.00010 -0.00005 0.00004
Na2 -0.00005 -0.00042 -0.00020
Na3 -0.01073 -0.00276 -0.00377
Na4 -0.00033 -0.00017 -0.00025
Ag1 -0.00040 0.00000 -0.00039
Ag2 0.00023 -0.00021 -0.00002
Ag3 -0.00007 0.00020 0.00057
Hg1 -0.01016 -0.02683 0.00881
Hg2 0.00034 0.00046 0.00023
Hg3 0.00020 0.00004 0.00027
Zn1 0.00614 0.00224 -0.00169
Zn2 0.00012 -0.00011 -0.00009
Zn3 0.00018 -0.00025 -0.00032
Zn4 -0.00021 0.00019 -0.00031
Zn5 -0.00002 -0.00030 0.00045
Zn6 -0.00002 -0.00040 0.00034
Zn7 -0.00281 0.00080 0.01129
Zn8 -0.00032 0.00046 -0.00072
Zn9 0.00012 -0.00003 -0.00009
Zn10 0.00135 -0.00552 -0.00835
Zn11 -0.00018 -0.00040 0.00009
Zn12 0.00152 -0.00220 -0.00061
Au1 0.00837 -0.00243 0.00608
Au2 0.00009 -0.00017 0.00028
Au3 0.00034 -0.00023 -0.00021
Au4 -0.00087 0.00036 -0.00071
Au5 0.00188 -0.00275 -0.00020
Au6 -0.00024 -0.00030 0.00027
Au7 -0.00020 -0.00009 0.00016
Au8 0.00017 0.00037 -0.00057
Au9 0.00157 -0.00998 -0.01669
Au10 0.00013 -0.00032 0.00010
Au11 -0.00096 0.00538 0.00431
Au12 0.00000 0.00012 -0.00006
Au13 0.00980 -0.00427 0.00779
Au14 0.00040 0.00040 -0.00006
Au15 -0.01549 -0.00304 -0.00845
Au16 0.01264 0.07755 0.00049
Au17 -0.00017 0.00059 -0.00083
Au18 -0.00010 -0.00023 -0.00057
Au19 0.00797 -0.00127 -0.00344
Au20 -0.00044 -0.00002 0.00034
Au21 -0.00033 -0.00005 0.00052
Au22 0.00017 0.00024 -0.00016
Au23 0.00030 -0.00038 0.00014
Au24 -0.00233 -0.00037 0.00055
Au25 -0.00036 0.00004 -0.00044
Au26 -0.00503 -0.02691 0.00464
Au27 0.00014 -0.00035 -0.00016
Au28 -0.00102 0.00039 -0.00072
Au29 0.00047 0.00013 0.00000
Au30 0.00070 0.00183 -0.00074
Au31 0.00030 -0.00020 -0.00009
Au32 -0.00009 0.00073 0.00054
Au33 0.00032 0.00014 0.00005
Au34 -0.00030 -0.00039 0.00036
Au35 0.00035 0.00128 0.00106
Au36 -0.00353 -0.00122 0.00206
Tl1 0.00052 0.00000 0.00015
Tl2 0.00002 0.00067 -0.00104

Au16 moved by 0.00407 0.00068 0.01442; energy -606824.572452
Na1 -0.00009 -0.00004 -0.00014
Na2 -0.00001 -0.00016 -0.00006
Na3 0.01138 0.00559 0.00292
Na4 0.00007 0.00022 -0.00020
Ag1 -0.00033 0.00045 -0.00147
Ag2 0.00015 -0.00017 -0.00003
Ag3 0.00017 -0.00004 0.00040
Hg1 -0.00314 -0.00825 -0.00235
Hg2 -0.00126 -0.00048 -0.00098
Hg3 0.00006 -0.00006 0.00058
Zn1 -0.00367 0.00082 -0.00400
Zn2 0.00011 -0.00003 0.00017
Zn3 0.00027 -0.00025 -0.00014
Zn4 0.00051 0.00001 0.00011
Zn5 0.00006 -0.00034 0.00076
Zn6 0.00002 0.00043 0.00035
Zn7 -0.00812 -0.00940 0.02249
Zn8 0.00090 0.00059 0.00263
Zn9 0.00035 -0.00003 0.00021
Zn10 -0.00107 0.00886 0.00578
Zn11 -0.00031 -0.00023 -0.00001
Zn12 -0.00001 -0.00016 -0.00074
Au1 0.01093 -0.00978 0.00725
Au2 0.00036 -0.00015 0.00056
Au3 -0.00017 -0.00006 0.00030
Au4 -0.00143 0.00102 -0.00103
Au5 -0.00019 0.00004 -0.00078
Au6 0.00017 -0.00021 0.00011
Au7 0.00009 0.00001 0.00050
Au8 -0.00023 0.00008 -0.00026
Au9 -0.00008 0.01814 0.01639
Au10 0.00016 0.00015 0.00023
Au11 -0.00697 -0.00373 0.02394
Au12 -0.00001 0.00015 0.00023
Au13 0.01160 -0.00773 0.00664
Au14 0.00033 0.00031 0.00017
Au15 0.01767 0.00975 0.00618
Au16 -0.01779 -0.00469 -0.07889
Au17 0.00216 0.00010 0.00438
Au18 0.00029 0.00011 -0.00147
Au19 -0.00662 0.00211 -0.00314
Au20 0.00013 -0.00040 -0.00053
Au21 0.00028 0.00006 0.00067
Au22 -0.00095 -0.00024 0.00063
Au23 0.00045 -0.00046 -0.00008
Au24 -0.00134 -0.00051 0.00032
Au25 -0.00040 0.00061 -0.00015
Au26 -0.00212 -0.00220 -0.00540
Au27 -0.00012 0.00025 -0.00032
Au28 -0.00161 0.00096 -0.00096
Au29 -0.00001 -0.00018 -0.00023
Au30 -0.00003 -0.00051 0.00005
Au31 -0.00003 0.00025 0.00008
Au32 0.00009 0.00061 -0.00017
Au33 0.00017 0.00033 0.00010
Au34 -0.00015 -0.00024 0.00054
Au35 0.00015 -0.00162 -0.00141
Au36 -0.00107 -0.00026 -0.00018
Tl1 0.00058 0.00021 0.00004
Tl2 -0.00037 0.00038 -0.00058

Au16 moved by -0.00407 -0.00068 -0.01442; energy -606824.572418
Na1 -0.00019 0.00059 -0.00024
Na2 -0.00013 -0.00047 -0.00017
Na3 -0.01170 -0.00529 -0.00170
Na4 -0.00011 -0.00003 -0.00020
Ag1 -0.00033 -0.00027 0.00068
Ag2 0.00032 -0.00017 0.00022
Ag3 -0.00013 0.00034 0.00024
Hg1 0.00374 0.00831 0.00208
Hg2 0.00051 0.00055 0.00042
Hg3 0.00019 -0.00009 -0.00019
Zn1 0.00352 -0.00062 0.00426
Zn2 -0.00003 0.00017 -0.00027
Zn3 -0.00068 0.00011 -0.00035
Zn4 -0.00052 0.00007 -0.00010
Zn5 0.00013 0.00013 -0.00057
Zn6 0.00004 -0.00031 -0.00025
Zn7 0.00880 0.01016 -0.02372
Zn8 -0.00159 -0.00044 -0.00271
Zn9 0.00000 -0.00007 -0.00007
Zn10 0.00116 -0.00845 -0.00555
Zn11 -0.00006 0.00020 -0.00030
Zn12 0.00011 -0.00015 0.00043
Au1 -0.01057 0.00965 -0.00649
Au2 -0.00017 0.00031 -0.00035
Au3 0.00014 -0.00004 -0.00054
Au4 0.00093 -0.00117 0.00080
Au5 0.00021 0.00012 0.00088
Au6 -0.00019 -0.00020 0.00038
Au7 0.00015 -0.00045 -0.00022
Au8 -0.00005 0.00014 0.00028
Au9 0.00077 -0.01895 -0.01751
Au10 0.00038 -0.00009 -0.00024
Au11 0.00689 0.00357 -0.02261
Au12 -0.00002 0.00056 -0.00065
Au13 -0.01201 0.00831 -0.00630
Au14 0.00019 -0.00019 -0.00006
Au15 -0.01659 -0.00942 -0.00607
Au16 0.01687 0.00500 0.07927
Au17 -0.00161 -0.00030 -0.00466
Au18 -0.00042 -0.00036 0.00133
Au19 0.00692 -0.00262 0.00281
Au20 -0.00049 0.00016 0.00038
Au21 -0.00038 -0.00026 -0.00021
Au22 0.00139 -0.00024 -0.00055
Au23 0.00015 0.00009 0.00048
Au24 0.00081 0.00019 -0.00028
Au25 0.00020 -0.00065 0.00028
Au26 0.00234 0.00200 0.00503
Au27 -0.00021 -0.00044 -0.00014
Au28 0.00097 -0.00111 0.00096
Au29 0.00015 0.00026 0.00007
Au30 -0.00029 -0.00021 0.00004
Au31 -0.00017 0.00005 0.00020
Au32 -0.00016 0.00012 0.00028
Au33 0.00046 0.00025 0.00014
Au34 -0.00026 -0.00022 0.00001
Au35 0.00007 0.00169 0.00082
Au36 0.00067 0.00044 0.00041
Tl1 -0.00003 -0.00024 -0.00005
Tl2 -0.00014 0.00000 0.00012

Au17 moved by 0.01500 -0.00004 0.00010; energy -606824.572596
Na1 -0.00011 0.00028 -0.00016
Na2 0.00012 0.00277 -0.00114
Na3 -0.00018 0.00085 -0.00077
Na4 0.00010 0.00009 -0.00019
Ag1 0.00586 0.00495 0.00116
Ag2 -0.00009 -0.00010 -0.00027
Ag3 0.00001 -0.00027 0.00044
Hg1 0.00032 0.00001 0.00000
Hg2 -0.00030 -0.00017 0.00006
Hg3 -0.00008 0.00014 0.00042
Zn1 0.00049 0.00028 -0.00011
Zn2 -0.00006 0.00011 0.00002
Zn3 -0.00010 -0.00011 -0.00028
Zn4 0.00033 -0.00011 0.00002
Zn5 -0.00349 0.00210 -0.00068
Zn6 0.01812 -0.01481 -0.01057
Zn7 0.01231 0.00794 0.00979
Zn8 -0.00430 0.00074 -0.00309
Zn9 0.00055 0.00007 0.00002
Zn10 0.00016 -0.00020 0.00038
Zn11 -0.00018 -0.00030 0.00010
Zn12 -0.00007 -0.00003 -0.00010
Au1 0.00012 0.00059 0.00035
Au2 0.00030 0.00049 0.00004
Au3 -0.00221 0.00017 -0.00002
Au4 -0.00025 -0.00019 -0.00010
Au5 -0.00074 0.00119 -0.00116
Au6 0.00136 0.00009 -0.00045
Au7 -0.00306 -0.00076 0.00033
Au8 -0.00032 0.00062 0.00054
Au9 0.00871 -0.01198 0.01305
Au10 0.00011 0.00003 -0.00017
Au11 0.00081 0.00060 0.00225
Au12 0.00007 0.00014 -0.00009
Au13 -0.00405 -0.00144 -0.00106
Au14 0.00099 -0.00024 -0.00134
Au15 0.00003 -0.00014 0.00038
Au16 0.00012 0.00052 0.00173
Au17 -0.06066 0.01204 -0.00350
Au18 0.01093 0.00737 -0.00707
Au19 0.00014 -0.00011 -0.00014
Au20 -0.00041 -0.00011 0.00023
Au21 0.00667 -0.00861 0.00899
Au22 0.00296 -0.00043 0.00030
Au23 -0.00018 -0.00047 0.00025
Au24 -0.00016 -0.00017 0.00010
Au25 0.00003 0.00000 -0.00005
Au26 0.00028 -0.00010 -0.00025
Au27 0.00009 -0.00024 -0.00029
Au28 0.00057 -0.00174 -0.00040
Au29 -0.00081 0.00116 -0.00108
Au30 -0.00020 -0.00028 -0.00004
Au31 0.00014 -0.00007 0.00003
Au32 0.00014 0.00121 0.00044
Au33 -0.00011 0.00086 -0.00036
Au34 -0.00022 0.00020 -0.00026
Au35 0.00059 -0.00173 -0.00063
Au36 -0.00155 -0.00047 -0.00031
Tl1 0.01066 -0.00236 -0.00536
Tl2 -0.00035 0.00015 0.00010

Au17 moved by -0.01500 0.00004 -0.00010; energy -606824.572585
Na1 -0.00017 0.00027 -0.00022
Na2 -0.00023 -0.00342 0.00091
Na3 0.00019 -0.00041 0.00200
Na4 -0.00013 0.00010 -0.00020
Ag1 -0.00709 -0.00513 -0.00219
Ag2 0.00058 -0.00025 0.00046
Ag3 0.00003 0.00057 0.00020
Hg1 0.00031 0.00008 -0.00018
Hg2 -0.00045 0.00024 -0.00062
Hg3 0.00031 -0.00030 -0.00003
Zn1 -0.00056 -0.00010 0.00033
Zn2 0.00014 0.00003 -0.00012
Zn3 -0.00031 -0.00003 -0.00021
Zn4 -0.00032 0.00020 0.00000
Zn5 0.00365 -0.00239 0.00091
Zn6 -0.01704 0.01403 0.01007
Zn7 -0.01148 -0.00733 -0.00899
Zn8 0.00354 -0.00057 0.00303
Zn9 -0.00021 -0.00018 0.00012
Zn10 -0.00001 0.00016 -0.00044
Zn11 -0.00019 0.00027 -0.00040
Zn12 0.00016 -0.00026 -0.00020
Au1 -0.00028 -0.00021 0.00009
Au2 -0.00011 -0.00033 0.00017
Au3 0.00217 -0.00027 -0.00022
Au4 -0.00024 0.00004 -0.00012
Au5 0.00076 -0.00104 0.00127
Au6 -0.00141 -0.00051 0.00096
Au7 0.00332 0.00032 -0.00008
Au8 0.00003 -0.00040 -0.00052
Au9 -0.00787 0.01173 -0.01260
Au10 0.00042 0.00003 0.00015
Au11 -0.00038 -0.00047 -0.00246
Au12 -0.00010 0.00055 -0.00033
Au13 0.00434 0.00147 0.00173
Au14 -0.00046 0.00034 0.00140
Au15 0.00031 0.00007 -0.00047
Au16 -0.00057 -0.00034 -0.00201
Au17 0.05989 -0.01182 0.00355
Au18 -0.01061 -0.00729 0.00659
Au19 0.00013 -0.00037 -0.00009
Au20 0.00005 -0.00013 -0.00038
Au21 -0.00708 0.00884 -0.00904
Au22 -0.00241 -0.00004 -0.00019
Au23 0.00079 0.00010 0.00015
Au24 -0.00037 -0.00015 -0.00004
Au25 -0.00025 -0.00004 0.00018
Au26 0.00000 0.00001 -0.00014
Au27 -0.00041 0.00006 -0.00016
Au28 -0.00120 0.00159 0.00040
Au29 0.00094 -0.00105 0.00092
Au30 -0.00012 -0.00043 0.00011
Au31 -0.00034 0.00038 0.00024
Au32 -0.00020 -0.00045 -0.00030
Au33 0.00073 -0.00027 0.00058
Au34 -0.00020 -0.00068 0.00080
Au35 -0.00038 0.00180 0.00004
Au36 0.00119 0.00064 0.00050
Tl1 -0.01066 0.00251 0.00565
Tl2 -0.00017 0.00023 -0.00055

Au17 moved by 0.00263 0.01477 -0.00005; energy -606824.572521
Na1 -0.00013 0.00056 -0.00001
Na2 0.00375 0.00922 -0.00371
Na3 0.00044 0.00076 -0.00036
Na4 -0.00002 0.00015 -0.00030
Ag1 0.00388 0.00110 -0.00045
Ag2 -0.00005 -0.00019 0.00008
Ag3 0.00015 -0.00020 0.00046
Hg1 0.00042 -0.00012 -0.00034
Hg2 -0.00041 0.00000 -0.00009
Hg3 -0.00025 -0.00021 0.00019
Zn1 0.00000 0.00026 0.00005
Zn2 0.00005 0.00000 0.00000
Zn3 -0.00030 -0.00003 -0.00028
Zn4 -0.00025 0.00004 0.00000
Zn5 0.00228 0.02378 -0.00348
Zn6 -0.01064 0.00299 0.00472
Zn7 0.01018 0.00134 0.00688
Zn8 -0.00047 -0.00417 -0.00195
Zn9 0.00026 -0.00001 0.00020
Zn10 0.00018 0.00001 -0.00038
Zn11 -0.00029 0.00054 -0.00019
Zn12 0.00008 -0.00049 -0.00059
Au1 0.00034 0.00055 0.00005
Au2 0.00039 0.00051 0.00013
Au3 -0.00028 -0.00026 -0.00042
Au4 -0.00020 -0.00014 -0.00032
Au5 0.00105 -0.00030 0.00104
Au6 0.00055 0.00015 -0.00010
Au7 0.00133 0.00791 0.00626
Au8 -0.00032 0.00027 0.00039
Au9 -0.00392 0.00293 -0.00606
Au10 0.00028 0.00039 -0.00006
Au11 0.00069 -0.00025 0.00096
Au12 -0.00037 -0.00115 0.00055
Au13 -0.00482 0.01163 0.02017
Au14 0.00058 -0.00042 -0.00018
Au15 0.00011 0.00008 0.00046
Au16 0.00017 -0.00059 0.00031
Au17 0.00116 -0.07106 -0.01172
Au18 0.00867 0.00262 -0.00480
Au19 0.00034 -0.00027 -0.00026
Au20 -0.00006 0.00005 -0.00029
Au21 -0.00944 0.00352 -0.00662
Au22 0.00049 -0.00063 -0.00024
Au23 -0.00004 -0.00041 0.00002
Au24 -0.00028 0.00007 -0.00015
Au25 -0.00008 0.00023 0.00017
Au26 0.00024 -0.00008 -0.00038
Au27 -0.00007 0.00000 -0.00076
Au28 -0.00256 0.00294 0.00037
Au29 0.00121 -0.00033 0.00055
Au30 -0.00017 0.00023 0.00009
Au31 -0.00015 0.00059 0.00019
Au32 0.00080 0.00142 0.00040
Au33 0.00070 0.00018 0.00096
Au34 0.00026 0.00140 -0.00149
Au35 -0.00138 0.00368 0.00003
Au36 -0.00092 -0.00004 -0.00003
Tl1 -0.00319 -0.00150 0.00061
Tl2 0.00001 0.00073 -0.00027

Au17 moved by -0.00263 -0.01477 0.00005; energy -606824.572529
Na1 -0.00015 -0.00002 -0.00039
Na2 -0.00411 -0.01042 0.00369
Na3 -0.00046 -0.00030 0.00160
Na4 -0.00002 0.00005 -0.00009
Ag1 -0.00478 -0.00095 -0.00040
Ag2 0.00053 -0.00016 0.00010
Ag3 -0.00010 0.00051 0.00017
Hg1 0.00021 0.00020 0.00016
Hg2 -0.00033 0.00007 -0.00047
Hg3 0.00050 0.00006 0.00021
Zn1 -0.00009 -0.00008 0.00016
Zn2 0.00003 0.00014 -0.00010
Zn3 -0.00012 -0.00011 -0.00021
Zn4 0.00025 0.00004 0.00003
Zn5 -0.00191 -0.02215 0.00342
Zn6 0.01101 -0.00287 -0.00471
Zn7 -0.00967 -0.00118 -0.00642
Zn8 -0.00026 0.00432 0.00188
Zn9 0.00009 -0.00010 -0.00006
Zn10 -0.00002 -0.00005 0.00032
Zn11 -0.00008 -0.00056 -0.00011
Zn12 0.00001 0.00020 0.00030
Au1 -0.00050 -0.00019 0.00040
Au2 -0.00020 -0.00035 0.00008
Au3 0.00024 0.00015 0.00017
Au4 -0.00028 -0.00002 0.00010
Au5 -0.00102 0.00044 -0.00092
Au6 -0.00057 -0.00056 0.00059
Au7 -0.00115 -0.00897 -0.00662
Au8 0.00004 -0.00004 -0.00037
Au9 0.00462 -0.00272 0.00611
Au10 0.00026 -0.00033 0.00006
Au11 -0.00026 0.00039 -0.00116
Au12 0.00032 0.00181 -0.00096
Au13 0.00482 -0.01113 -0.01853
Au14 -0.00007 0.00052 0.00028
Au15 0.00023 -0.00016 -0.00056
Au16 -0.00062 0.00076 -0.00059
Au17 -0.00100 0.06973 0.01139
Au18 -0.00852 -0.00285 0.00448
Au19 -0.00007 -0.00021 0.00003
Au20 -0.00032 -0.00028 0.00016
Au21 0.00904 -0.00369 0.00682
Au22 -0.00008 0.00017 0.00034
Au23 0.00064 0.00004 0.00038
Au24 -0.00025 -0.00039 0.00021
Au25 -0.00014 -0.00027 -0.00004
Au26 0.00005 0.00000 -0.00001
Au27 -0.00025 -0.00017 0.00029
Au28 0.00190 -0.00308 -0.00037
Au29 -0.00107 0.00043 -0.00070
Au30 -0.00014 -0.00094 -0.00001
Au31 -0.00005 -0.00028 0.00009
Au32 -0.00083 -0.00065 -0.00027
Au33 -0.00007 0.00041 -0.00073
Au34 -0.00067 -0.00185 0.00198
Au35 0.00163 -0.00366 -0.00062
Au36 0.00054 0.00023 0.00024
Tl1 0.00377 0.00143 -0.00065
Tl2 -0.00053 -0.00035 -0.00018

Au17 moved by 0.00407 0.00068 0.01442; energy -606824.572469
Na1 -0.00007 0.00045 -0.00005
Na2 -0.00085 -0.00169 0.00005
Na3 -0.00177 -0.00129 0.00427
Na4 0.00008 0.00009 -0.00012
Ag1 0.00485 0.00266 -0.00023
Ag2 0.00062 -0.00009 -0.00017
Ag3 0.00011 0.00018 0.00023
Hg1 0.00014 0.00014 0.00012
Hg2 -0.00022 0.00007 -0.00036
Hg3 0.00017 0.00018 0.00030
Zn1 0.00010 -0.00013 0.00036
Zn2 0.00002 0.00015 -0.00002
Zn3 -0.00002 0.00001 -0.00032
Zn4 0.00013 -0.00009 0.00026
Zn5 -0.00124 -0.00052 -0.00395
Zn6 -0.00591 0.00303 -0.00246
Zn7 0.01391 0.00708 0.00577
Zn8 -0.00491 -0.00196 0.02649
Zn9 0.00023 -0.00002 0.00011
Zn10 -0.00011 -0.00009 0.00043
Zn11 -0.00026 -0.00022 0.00005
Zn12 0.00005 -0.00071 -0.00065
Au1 0.00016 0.00020 0.00019
Au2 0.00023 0.00029 0.00037
Au3 -0.00035 -0.00048 -0.00022
Au4 -0.00020 -0.00031 -0.00008
Au5 -0.00131 0.00103 -0.00091
Au6 0.00016 0.00002 0.00024
Au7 0.00209 0.01157 0.00615
Au8 -0.00027 0.00010 0.00046
Au9 0.00872 -0.01108 0.00927
Au10 0.00014 0.00000 0.00028
Au11 0.00233 0.00092 0.00383
Au12 -0.00025 0.00051 0.00012
Au13 -0.00444 0.01434 0.01816
Au14 -0.00070 0.00045 0.00077
Au15 0.00042 0.00050 -0.00111
Au16 0.00170 0.00058 0.00440
Au17 -0.01871 -0.01156 -0.07427
Au18 -0.00281 -0.00164 -0.00128
Au19 0.00023 -0.00020 0.00016
Au20 -0.00028 -0.00021 -0.00041
Au21 0.01207 -0.01039 0.00787
Au22 0.00100 -0.00047 -0.00026
Au23 0.00022 -0.00055 -0.00016
Au24 -0.00029 -0.00007 0.00038
Au25 -0.00012 0.00018 0.00000
Au26 0.00051 -0.00015 -0.00012
Au27 -0.00003 -0.00026 -0.00015
Au28 -0.00040 -0.00018 -0.00076
Au29 -0.00147 0.00135 -0.00083
Au30 0.00013 -0.00029 0.00030
Au31 -0.00003 0.00017 0.00013
Au32 -0.00001 0.00046 -0.00001
Au33 -0.00030 0.00126 -0.00011
Au34 -0.00066 -0.00165 0.00143
Au35 0.00010 -0.00036 -0.00101
Au36 -0.00081 -0.00017 -0.00046
Tl1 -0.00131 -0.00075 -0.00244
Tl2 -0.00051 -0.00035 -0.00003

Au17 moved by -0.00407 -0.00068 -0.01442; energy -606824.572458
Na1 -0.00021 0.00009 -0.00034
Na2 0.00071 0.00107 -0.00031
Na3 0.00166 0.00166 -0.00284
Na4 -0.00011 0.00010 -0.00027
Ag1 -0.00574 -0.00257 -0.00058
Ag2 -0.00013 -0.00026 0.00037
Ag3 -0.00007 0.00012 0.00040
Hg1 0.00050 -0.00006 -0.00029
Hg2 -0.00052 0.00001 -0.00021
Hg3 0.00007 -0.00034 0.00009
Zn1 -0.00017 0.00031 -0.00014
Zn2 0.00006 -0.00001 -0.00008
Zn3 -0.00039 -0.00015 -0.00017
Zn4 -0.00014 0.00018 -0.00023
Zn5 0.00142 0.00019 0.00417
Zn6 0.00597 -0.00287 0.00270
Zn7 -0.01302 -0.00655 -0.00527
Zn8 0.00461 0.00232 -0.02863
Zn9 0.00012 -0.00009 0.00003
Zn10 0.00026 0.00005 -0.00051
Zn11 -0.00010 0.00019 -0.00036
Zn12 0.00004 0.00042 0.00034
Au1 -0.00032 0.00019 0.00023
Au2 -0.00004 -0.00012 -0.00017
Au3 0.00031 0.00037 -0.00003
Au4 -0.00029 0.00015 -0.00015
Au5 0.00134 -0.00088 0.00101
Au6 -0.00018 -0.00043 0.00026
Au7 -0.00189 -0.01267 -0.00623
Au8 -0.00002 0.00013 -0.00043
Au9 -0.00762 0.01072 -0.00894
Au10 0.00041 0.00006 -0.00029
Au11 -0.00196 -0.00080 -0.00410
Au12 0.00021 0.00018 -0.00055
Au13 0.00439 -0.01333 -0.01649
Au14 0.00124 -0.00034 -0.00068
Au15 -0.00010 -0.00059 0.00103
Au16 -0.00211 -0.00040 -0.00460
Au17 0.01883 0.01074 0.07482
Au18 0.00264 0.00135 0.00119
Au19 0.00003 -0.00028 -0.00036
Au20 -0.00009 -0.00002 0.00028
Au21 -0.01283 0.01079 -0.00784
Au22 -0.00057 0.00001 0.00036
Au23 0.00039 0.00018 0.00057
Au24 -0.00025 -0.00025 -0.00032
Au25 -0.00010 -0.00021 0.00013
Au26 -0.00022 0.00007 -0.00027
Au27 -0.00031 0.00008 -0.00030
Au28 -0.00023 0.00001 0.00076
Au29 0.00161 -0.00126 0.00069
Au30 -0.00045 -0.00042 -0.00021
Au31 -0.00017 0.00012 0.00015
Au32 -0.00005 0.00027 0.00014
Au33 0.00093 -0.00067 0.00034
Au34 0.00025 0.00120 -0.00092
Au35 0.00012 0.00043 0.00041
Au36 0.00043 0.00036 0.00065
Tl1 0.00186 0.00071 0.00241
Tl2 -0.00001 0.00073 -0.00042

Au18 moved by 0.01500 -0.00004 0.00010; energy -606824.572635
Na1 -0.00013 0.00028 -0.00006
Na2 -0.00001 -0.00050 -0.00013
Na3 0.00001 0.00023 0.00084
Na4 0.00004 0.00005 -0.00026
Ag1 -0.00081 -0.00013 -0.00086
Ag2 0.01236 0.00642 0.00401
Ag3 -0.00024 0.00422 -0.00144
Hg1 0.00032 0.00030 -0.00023
Hg2 -0.00173 0.00171 -0.00380
Hg3 0.00856 -0.00270 -0.00388
Zn1 0.00015 -0.00013 0.00029
Zn2 0.00036 0.00017 -0.00005
Zn3 -0.00016 0.00009 -0.00021
Zn4 0.00004 -0.00005 0.00018
Zn5 0.01507 -0.01117 -0.00837
Zn6 -0.00296 0.00282 -0.00075
Zn7 -0.00320 0.00088 -0.00337
Zn8 0.00936 0.00646 0.00745
Zn9 0.00009 0.00000 0.00008
Zn10 0.00029 0.00018 0.00006
Zn11 0.00031 -0.00029 -0.00022
Zn12 0.00009 -0.00026 -0.00021
Au1 -0.00015 0.00022 0.00032
Au2 0.00038 0.00007 -0.00005
Au3 0.00056 -0.00197 -0.00051
Au4 -0.00006 -0.00078 -0.00006
Au5 0.00005 0.00013 0.00017
Au6 -0.00086 0.00077 -0.00084
Au7 0.00026 0.00041 0.00046
Au8 0.00021 -0.00006 -0.00018
Au9 0.00005 0.00037 -0.00027
Au10 -0.00013 0.00044 -0.00054
Au11 -0.00214 -0.00005 0.00004
Au12 0.00028 -0.00145 -0.00054
Au13 0.00065 -0.00030 -0.00090
Au14 -0.00405 -0.00223 -0.00083
Au15 0.00032 0.00041 0.00202
Au16 0.00005 0.00009 0.00015
Au17 0.01083 0.00651 -0.00614
Au18 -0.05552 0.00669 -0.00664
Au19 0.00013 0.00004 -0.00013
Au20 -0.00017 -0.00010 0.00016
Au21 0.00290 -0.00020 0.00028
Au22 0.00635 -0.00990 0.00983
Au23 0.00048 -0.00048 0.00071
Au24 -0.00055 -0.00027 0.00015
Au25 0.00023 0.00024 -0.00012
Au26 0.00037 0.00025 0.00002
Au27 -0.00026 -0.00020 -0.00023
Au28 -0.00270 0.00026 0.00035
Au29 0.00130 0.00063 -0.00079
Au30 -0.00108 0.00088 -0.00140
Au31 -0.00018 0.00053 0.00057
Au32 -0.00410 0.00052 0.00145
Au33 0.00037 0.00032 0.00015
Au34 0.00763 -0.01133 0.01247
Au35 0.00027 0.00005 -0.00020
Au36 0.00028 0.00059 0.00225
Tl1 0.00034 0.00040 0.00020
Tl2 -0.00018 -0.00007 -0.00044

Au18 moved by -0.01500 0.00004 -0.00010; energy -606824.572609
Na1 -0.00015 0.00027 -0.00033
Na2 -0.00014 -0.00014 -0.00010
Na3 -0.00002 0.00021 0.00037
Na4 -0.00007 0.00015 -0.00013
Ag1 0.00015 0.00031 0.00007
Ag2 -0.01103 -0.00628 -0.00349
Ag3 0.00024 -0.00388 0.00206
Hg1 0.00031 -0.00021 0.00005
Hg2 0.00095 -0.00163 0.00321
Hg3 -0.00791 0.00238 0.00405
Zn1 -0.00024 0.00030 -0.00008
Zn2 -0.00028 -0.00002 -0.00005
Zn3 -0.00026 -0.00024 -0.00029
Zn4 -0.00005 0.00014 -0.00015
Zn5 -0.01583 0.01173 0.00916
Zn6 0.00305 -0.00270 0.00088
Zn7 0.00339 -0.00075 0.00354
Zn8 -0.01069 -0.00675 -0.00812
Zn9 0.00025 -0.00010 0.00005
Zn10 -0.00016 -0.00023 -0.00012
Zn11 -0.00069 0.00027 -0.00008
Zn12 0.00001 -0.00004 -0.00010
Au1 -0.00001 0.00016 0.00014
Au2 -0.00019 0.00010 0.00026
Au3 -0.00060 0.00185 0.00026
Au4 -0.00044 0.00062 -0.00016
Au5 -0.00002 0.00002 -0.00006
Au6 0.00082 -0.00118 0.00134
Au7 -0.00004 -0.00087 -0.00020
Au8 -0.00050 0.00028 0.00021
Au9 0.00043 -0.00010 0.00013
Au10 0.00066 -0.00038 0.00052
Au11 0.00255 0.00020 -0.00022
Au12 -0.00031 0.00215 0.00012
Au13 -0.00046 0.00034 0.00166
Au14 0.00449 0.00234 0.00098
Au15 0.00003 -0.00048 -0.00211
Au16 -0.00048 0.00009 -0.00042
Au17 -0.01070 -0.00702 0.00625
Au18 0.05655 -0.00732 0.00613
Au19 0.00014 -0.00052 -0.00010
Au20 -0.00021 -0.00015 -0.00029
Au21 -0.00310 0.00000 0.00014
Au22 -0.00570 0.00900 -0.00928
Au23 0.00012 0.00011 -0.00031
Au24 0.00002 -0.00004 -0.00010
Au25 -0.00044 -0.00028 0.00025
Au26 -0.00010 -0.00034 -0.00041
Au27 -0.00007 0.00001 -0.00023
Au28 0.00207 -0.00043 -0.00034
Au29 -0.00112 -0.00051 0.00063
Au30 0.00078 -0.00159 0.00148
Au31 -0.00003 -0.00022 -0.00029
Au32 0.00400 0.00013 -0.00136
Au33 0.00026 0.00026 0.00009
Au34 -0.00839 0.01136 -0.01249
Au35 -0.00006 0.00001 -0.00040
Au36 -0.00066 -0.00039 -0.00203
Tl1 0.00023 -0.00043 -0.00022
Tl2 -0.00034 0.00046 0.00000

Au18 moved by 0.00263 0.01477 -0.00005; energy -606824.572494
Na1 -0.00019 0.00054 -0.00035
Na2 0.00002 -0.00036 -0.00021
Na3 -0.00001 0.00021 0.00071
Na4 -0.00012 0.00018 -0.00042
Ag1 -0.00085 -0.00002 -0.00050
Ag2 0.00896 0.00074 0.00209
Ag3 0.00526 0.01358 -0.00512
Hg1 0.00037 0.00001 -0.00028
Hg2 0.00113 -0.00186 -0.00379
Hg3 -0.00260 -0.00170 0.00092
Zn1 0.00001 0.00032 -0.00018
Zn2 0.00009 0.00029 -0.00002
Zn3 -0.00016 -0.00030 -0.00073
Zn4 -0.00008 0.00033 -0.00010
Zn5 -0.00967 0.00162 0.00407
Zn6 0.00208 0.01654 -0.00310
Zn7 0.00015 -0.00379 -0.00304
Zn8 0.00873 0.00133 0.00586
Zn9 0.00021 -0.00018 0.00015
Zn10 -0.00006 0.00002 -0.00011
Zn11 -0.00058 0.00010 -0.00022
Zn12 0.00006 -0.00013 -0.00011
Au1 0.00016 0.00033 -0.00006
Au2 0.00004 0.00045 0.00020
Au3 -0.00161 0.00280 0.00019
Au4 -0.00082 -0.00094 0.00005
Au5 0.00013 0.00049 0.00022
Au6 0.00103 -0.00063 0.00083
Au7 0.00063 0.00023 0.00038
Au8 -0.00011 0.00043 -0.00015
Au9 0.00068 0.00168 -0.00188
Au10 0.00080 -0.00021 0.00081
Au11 -0.00043 -0.00010 -0.00036
Au12 -0.00166 0.00420 0.00025
Au13 0.00013 -0.00017 0.00029
Au14 -0.00465 0.01199 0.01868
Au15 0.00052 -0.00029 0.00054
Au16 -0.00024 0.00020 0.00018
Au17 0.00931 0.00253 -0.00476
Au18 -0.00301 -0.07241 -0.01485
Au19 0.00024 -0.00024 -0.00015
Au20 0.00001 -0.00029 -0.00003
Au21 0.00051 -0.00042 0.00022
Au22 -0.00921 0.00392 -0.00699
Au23 0.00008 0.00002 0.00069
Au24 -0.00064 -0.00019 -0.00034
Au25 0.00050 0.00046 0.00024
Au26 0.00035 -0.00008 -0.00007
Au27 -0.00042 0.00008 -0.00060
Au28 -0.00046 -0.00031 -0.00014
Au29 0.00099 0.00037 -0.00031
Au30 0.00090 -0.00086 0.00087
Au31 0.00001 0.00025 0.00034
Au32 0.00161 0.01715 0.01714
Au33 0.00022 0.00039 0.00015
Au34 -0.00832 0.00342 -0.00700
Au35 -0.00033 -0.00111 0.00020
Au36 0.00032 -0.00039 0.00083
Tl1 -0.00003 -0.00005 0.00000
Tl2 -0.00006 -0.00014 -0.00111

Au18 moved by -0.00263 -0.01477 0.00005; energy -606824.572516
Na1 -0.00009 0.00002 -0.00003
Na2 -0.00016 -0.00027 -0.00002
Na3 -0.00001 0.00023 0.00050
Na4 0.00009 0.00002 0.00003
Ag1 0.00019 0.00020 -0.00029
Ag2 -0.00814 -0.00107 -0.00180
Ag3 -0.00488 -0.01228 0.00536
Hg1 0.00026 0.00007 0.00009
Hg2 -0.00186 0.00189 0.00318
Hg3 0.00281 0.00157 -0.00051
Zn1 -0.00011 -0.00015 0.00040
Zn2 -0.00001 -0.00015 -0.00008
Zn3 -0.00025 0.00016 0.00022
Zn4 0.00007 -0.00025 0.00013
Zn5 0.00962 -0.00185 -0.00377
Zn6 -0.00220 -0.01786 0.00345
Zn7 0.00000 0.00396 0.00320
Zn8 -0.00984 -0.00123 -0.00627
Zn9 0.00013 0.00008 -0.00001
Zn10 0.00021 -0.00006 0.00006
Zn11 0.00021 -0.00013 -0.00009
Zn12 0.00003 -0.00018 -0.00019
Au1 -0.00033 0.00004 0.00051
Au2 0.00015 -0.00029 0.00001
Au3 0.00161 -0.00294 -0.00043
Au4 0.00031 0.00077 -0.00025
Au5 -0.00010 -0.00034 -0.00012
Au6 -0.00106 0.00022 -0.00033
Au7 -0.00043 -0.00072 -0.00012
Au8 -0.00017 -0.00021 0.00016
Au9 -0.00020 -0.00143 0.00179
Au10 -0.00027 0.00028 -0.00083
Au11 0.00086 0.00022 0.00017
Au12 0.00159 -0.00346 -0.00067
Au13 0.00007 0.00021 0.00044
Au14 0.00539 -0.01245 -0.01956
Au15 -0.00017 0.00023 -0.00061
Au16 -0.00020 -0.00002 -0.00044
Au17 -0.00902 -0.00275 0.00472
Au18 0.00299 0.07234 0.01467
Au19 0.00003 -0.00024 -0.00007
Au20 -0.00038 0.00004 -0.00011
Au21 -0.00059 0.00021 0.00022
Au22 0.00995 -0.00446 0.00735
Au23 0.00053 -0.00039 -0.00029
Au24 0.00011 -0.00012 0.00039
Au25 -0.00071 -0.00050 -0.00010
Au26 -0.00009 0.00000 -0.00031
Au27 0.00007 -0.00027 0.00014
Au28 -0.00017 0.00014 0.00015
Au29 -0.00084 -0.00027 0.00016
Au30 -0.00123 0.00016 -0.00080
Au31 -0.00022 0.00005 -0.00007
Au32 -0.00163 -0.01548 -0.01595
Au33 0.00042 0.00020 0.00007
Au34 0.00766 -0.00384 0.00733
Au35 0.00056 0.00123 -0.00080
Au36 -0.00069 0.00058 -0.00062
Tl1 0.00059 0.00001 -0.00002
Tl2 -0.00046 0.00052 0.00066

Au18 moved by 0.00407 0.00068 0.01442; energy -606824.572471
Na1 -0.00006 0.00008 -0.00010
Na2 -0.00003 -0.00033 -0.00007
Na3 0.00003 0.00014 0.00068
Na4 0.00004 -0.00011 0.00007
Ag1 0.00010 0.00001 -0.00059
Ag2 0.00873 0.00330 0.00086
Ag3 -0.00155 -0.00227 -0.00193
Hg1 0.00037 -0.00005 -0.00005
Hg2 -0.00540 -0.00334 0.00813
Hg3 -0.00210 0.00012 -0.00230
Zn1 -0.00028 -0.00008 0.00055
Zn2 0.00011 0.00005 0.00008
Zn3 -0.00014 -0.00072 -0.00063
Zn4 -0.00014 -0.00005 0.00038
Zn5 -0.00531 0.00218 -0.00240
Zn6 -0.00121 -0.00045 -0.00304
Zn7 -0.00468 -0.00350 0.02438
Zn8 0.01072 0.00589 0.00424
Zn9 0.00021 -0.00007 0.00011
Zn10 0.00024 0.00005 0.00015
Zn11 0.00018 -0.00032 -0.00028
Zn12 0.00009 -0.00004 -0.00016
Au1 0.00034 0.00001 0.00053
Au2 0.00020 0.00021 0.00007
Au3 -0.00022 -0.00013 -0.00100
Au4 -0.00010 0.00010 -0.00008
Au5 -0.00002 0.00023 0.00046
Au6 -0.00148 0.00109 -0.00061
Au7 -0.00007 -0.00015 0.00006
Au8 0.00008 -0.00015 -0.00012
Au9 -0.00026 -0.00169 0.00134
Au10 -0.00034 0.00102 -0.00025
Au11 -0.00046 -0.00042 -0.00078
Au12 -0.00011 0.00012 -0.00109
Au13 -0.00095 0.00016 0.00083
Au14 -0.00370 0.01691 0.01536
Au15 0.00197 0.00067 0.00441
Au16 0.00002 0.00055 -0.00152
Au17 -0.00299 -0.00153 -0.00120
Au18 -0.02053 -0.01516 -0.07556
Au19 0.00011 -0.00028 -0.00007
Au20 0.00023 -0.00032 0.00012
Au21 0.00110 -0.00015 -0.00013
Au22 0.01253 -0.01167 0.00792
Au23 0.00100 0.00014 -0.00078
Au24 -0.00037 -0.00043 -0.00011
Au25 0.00014 0.00026 0.00014
Au26 0.00029 -0.00013 0.00022
Au27 -0.00031 -0.00036 -0.00015
Au28 -0.00080 -0.00019 -0.00022
Au29 -0.00005 0.00012 0.00002
Au30 -0.00179 0.00094 -0.00112
Au31 0.00002 0.00024 0.00048
Au32 0.00252 0.01955 0.01179
Au33 0.00052 0.00058 0.00012
Au34 0.01137 -0.01159 0.00984
Au35 -0.00007 0.00030 -0.00033
Au36 0.00179 0.00093 0.00377
Tl1 0.00074 0.00027 0.00015
Tl2 -0.00031 -0.00053 -0.00063

Au18 moved by -0.00407 -0.00068 -0.01442; energy -606824.572438
Na1 -0.00022 0.00047 -0.00029
Na2 -0.00011 -0.00030 -0.00017
Na3 -0.00004 0.00030 0.00052
Na4 -0.00008 0.00031 -0.00047
Ag1 -0.00075 0.00017 -0.00021
Ag2 -0.00795 -0.00352 -0.00066
Ag3 0.00159 0.00260 0.00262
Hg1 0.00026 0.00014 -0.00014
Hg2 0.00489 0.00357 -0.00909
Hg3 0.00235 -0.00028 0.00272
Zn1 0.00018 0.00025 -0.00031
Zn2 -0.00004 0.00009 -0.00019
Zn3 -0.00028 0.00058 0.00015
Zn4 0.00013 0.00013 -0.00036
Zn5 0.00549 -0.00242 0.00255
Zn6 0.00127 0.00062 0.00317
Zn7 0.00447 0.00340 -0.02244
Zn8 -0.01208 -0.00611 -0.00463
Zn9 0.00013 -0.00004 0.00003
Zn10 -0.00011 -0.00009 -0.00021
Zn11 -0.00055 0.00029 -0.00003
Zn12 0.00001 -0.00027 -0.00015
Au1 -0.00052 0.00036 -0.00008
Au2 0.00000 -0.00006 0.00013
Au3 0.00018 0.00003 0.00076
Au4 -0.00039 -0.00025 -0.00015
Au5 0.00005 -0.00008 -0.00036
Au6 0.00144 -0.00149 0.00110
Au7 0.00030 -0.00030 0.00021
Au8 -0.00036 0.00039 0.00014
Au9 0.00074 0.00193 -0.00146
Au10 0.00087 -0.00096 0.00023
Au11 0.00090 0.00055 0.00059
Au12 0.00008 0.00057 0.00066
Au13 0.00113 -0.00012 -0.00008
Au14 0.00446 -0.01784 -0.01606
Au15 -0.00166 -0.00076 -0.00460
Au16 -0.00045 -0.00036 0.00123
Au17 0.00362 0.00137 0.00094
Au18 0.02067 0.01519 0.07469
Au19 0.00016 -0.00020 -0.00016
Au20 -0.00060 0.00009 -0.00026
Au21 -0.00120 -0.00007 0.00058
Au22 -0.01149 0.01061 -0.00745
Au23 -0.00040 -0.00050 0.00120
Au24 -0.00017 0.00011 0.00016
Au25 -0.00035 -0.00030 -0.00001
Au26 -0.00003 0.00003 -0.00059
Au27 -0.00003 0.00018 -0.00031
Au28 0.00017 0.00004 0.00023
Au29 0.00020 -0.00003 -0.00017
Au30 0.00148 -0.00165 0.00120
Au31 -0.00022 0.00006 -0.00021
Au32 -0.00254 -0.01785 -0.01112
Au33 0.00011 0.00001 0.00010
Au34 -0.01245 0.01178 -0.00978
Au35 0.00028 -0.00024 -0.00026
Au36 -0.00211 -0.00072 -0.00348
Tl1 -0.00018 -0.00030 -0.00017
Tl2 -0.00021 0.00091 0.00018

Au19 moved by 0.01500 -0.00004 0.00010; energy -606824.572488
Na1 -0.00019 0.00038 -0.00018
Na2 -0.00004 -0.00034 -0.00010
Na3 -0.00089 0.00019 0.00036
Na4 0.00027 -0.00023 -0.00020
Ag1 -0.00012 0.00009 0.00011
Ag2 0.00034 -0.00003 0.00023
Ag3 -0.00009 0.00002 0.00050
Hg1 0.00040 -0.00135 -0.00004
Hg2 0.01266 -0.00762 -0.00878
Hg3 -0.00239 0.00119 -0.00436
Zn1 -0.00120 0.00010 0.00008
Zn2 0.00018 -0.00025 0.00007
Zn3 0.00038 0.00032 -0.00011
Zn4 0.00019 0.00011 -0.00014
Zn5 0.00018 -0.00024 0.00040
Zn6 0.00015 0.00008 0.00025
Zn7 0.00062 0.00003 -0.00038
Zn8 -0.00002 0.00018 -0.00014
Zn9 0.00025 -0.00051 0.00018
Zn10 0.02387 0.01126 0.00966
Zn11 -0.00024 0.00016 0.00005
Zn12 -0.00245 0.00697 -0.00257
Au1 -0.00008 0.00034 0.00031
Au2 0.00032 0.00004 -0.00001
Au3 -0.00006 -0.00012 -0.00022
Au4 -0.00031 -0.00016 -0.00023
Au5 0.00017 -0.00009 0.00010
Au6 -0.00011 -0.00001 0.00040
Au7 -0.00061 0.00065 -0.00090
Au8 -0.00031 0.00014 0.00002
Au9 0.00012 0.00005 -0.00031
Au10 0.00045 -0.00030 -0.00021
Au11 0.00569 -0.01042 0.01085
Au12 0.00011 0.00004 -0.00039
Au13 -0.00162 0.00210 -0.00740
Au14 0.00316 0.00168 -0.00196
Au15 -0.00038 0.00021 0.00018
Au16 0.01710 -0.01126 -0.01177
Au17 0.00030 0.00011 -0.00001
Au18 -0.00007 -0.00002 -0.00010
Au19 -0.07591 -0.00641 -0.00133
Au20 0.01843 0.01102 0.00954
Au21 0.00040 0.00023 0.00213
Au22 0.00049 -0.00040 0.00046
Au23 0.00458 -0.00900 0.00904
Au24 -0.00129 0.00699 -0.00297
Au25 -0.00020 -0.00010 0.00013
Au26 0.00429 0.00262 -0.00244
Au27 -0.00017 -0.00021 -0.00032
Au28 -0.00034 0.00010 0.00013
Au29 -0.00333 0.00098 0.00199
Au30 0.00008 0.00015 -0.00017
Au31 -0.00096 0.00121 -0.00086
Au32 0.00017 0.00015 0.00012
Au33 0.00072 -0.00118 0.00016
Au34 -0.00225 -0.00051 0.00038
Au35 -0.00032 0.00043 -0.00071
Au36 -0.00033 0.00004 0.00015
Tl1 0.00027 0.00034 0.00153
Tl2 -0.00009 0.00010 -0.00018

Au19 moved by -0.01500 0.00004 -0.00010; energy -606824.572460
Na1 -0.00010 0.00017 -0.00020
Na2 -0.00011 -0.00029 -0.00014
Na3 0.00088 0.00028 0.00087
Na4 -0.00031 0.00044 -0.00019
Ag1 -0.00053 0.00009 -0.00090
Ag2 0.00014 -0.00031 -0.00004
Ag3 0.00013 0.00028 0.00013
Hg1 0.00023 0.00143 -0.00014
Hg2 -0.01416 0.00817 0.00867
Hg3 0.00271 -0.00136 0.00477
Zn1 0.00111 0.00006 0.00011
Zn2 -0.00010 0.00040 -0.00017
Zn3 -0.00080 -0.00046 -0.00038
Zn4 -0.00019 -0.00001 0.00016
Zn5 0.00001 0.00002 -0.00020
Zn6 -0.00008 0.00005 -0.00012
Zn7 -0.00047 0.00009 0.00056
Zn8 -0.00068 -0.00001 0.00001
Zn9 0.00009 0.00039 -0.00004
Zn10 -0.02212 -0.01053 -0.00895
Zn11 -0.00013 -0.00019 -0.00035
Zn12 0.00243 -0.00725 0.00226
Au1 -0.00008 0.00004 0.00014
Au2 -0.00013 0.00013 0.00022
Au3 0.00002 0.00002 -0.00002
Au4 -0.00018 -0.00001 0.00000
Au5 -0.00015 0.00024 0.00001
Au6 0.00007 -0.00039 0.00009
Au7 0.00085 -0.00109 0.00117
Au8 0.00003 0.00009 0.00001
Au9 0.00038 0.00022 0.00017
Au10 0.00010 0.00037 0.00019
Au11 -0.00503 0.01011 -0.01057
Au12 -0.00014 0.00066 -0.00003
Au13 0.00173 -0.00202 0.00806
Au14 -0.00266 -0.00161 0.00210
Au15 0.00074 -0.00028 -0.00026
Au16 -0.01641 0.01075 0.01081
Au17 0.00029 -0.00030 -0.00020
Au18 -0.00006 -0.00024 -0.00004
Au19 0.07563 0.00632 0.00127
Au20 -0.02030 -0.01207 -0.01036
Au21 -0.00050 -0.00043 -0.00167
Au22 -0.00006 -0.00007 -0.00036
Au23 -0.00415 0.00902 -0.00904
Au24 0.00083 -0.00742 0.00310
Au25 0.00000 0.00005 0.00001
Au26 -0.00400 -0.00267 0.00201
Au27 -0.00017 0.00003 -0.00014
Au28 -0.00030 -0.00025 -0.00013
Au29 0.00346 -0.00098 -0.00222
Au30 -0.00038 -0.00083 0.00026
Au31 0.00075 -0.00091 0.00113
Au32 -0.00024 0.00057 0.00000
Au33 -0.00008 0.00179 0.00008
Au34 0.00184 0.00001 0.00013
Au35 0.00053 -0.00036 0.00012
Au36 -0.00005 0.00016 0.00007
Tl1 0.00028 -0.00037 -0.00156
Tl2 -0.00043 0.00027 -0.00028

Au19 moved by 0.00263 0.01477 -0.00005; energy -606824.572460
Na1 -0.00005 0.00014 -0.00019
Na2 -0.00005 -0.00026 -0.00017
Na3 0.00000 0.00685 0.00729
Na4 -0.00019 0.00013 -0.00022
Ag1 -0.00020 0.00023 -0.00050
Ag2 0.00027 -0.00023 0.00020
Ag3 -0.00035 0.00000 0.00019
Hg1 -0.00109 0.00233 0.00005
Hg2 -0.00699 -0.00031 0.00224
Hg3 0.00139 -0.00385 -0.00458
Zn1 -0.00034 -0.00036 -0.00011
Zn2 0.00004 0.00048 -0.00001
Zn3 0.00030 0.00085 -0.00032
Zn4 -0.00002 0.00004 -0.00020
Zn5 0.00020 -0.00001 0.00007
Zn6 0.00001 0.00017 0.00015
Zn7 0.00007 0.00015 0.00005
Zn8 -0.00059 0.00013 -0.00019
Zn9 0.00029 -0.00098 0.00027
Zn10 0.01412 0.00142 0.00527
Zn11 -0.00031 0.00017 -0.00040
Zn12 0.00795 0.03131 -0.01094
Au1 -0.00008 0.00015 0.00012
Au2 0.00004 0.00037 0.00010
Au3 -0.00007 -0.00034 -0.00011
Au4 -0.00035 0.00012 0.00001
Au5 -0.00002 0.00043 0.00027
Au6 0.00030 -0.00010 0.00012
Au7 0.00085 -0.00076 0.00096
Au8 -0.00015 0.00046 0.00001
Au9 0.00012 0.00016 -0.00022
Au10 0.00001 -0.00142 0.00051
Au11 -0.00765 0.00179 -0.00588
Au12 -0.00019 0.00058 -0.00024
Au13 0.00276 -0.00316 -0.00754
Au14 0.00238 0.00067 -0.00116
Au15 0.00001 0.00001 -0.00023
Au16 -0.00388 0.00037 0.00209
Au17 0.00042 -0.00011 -0.00008
Au18 0.00022 -0.00016 -0.00020
Au19 -0.01960 -0.07436 0.00750
Au20 0.01169 0.00161 0.00586
Au21 0.00060 -0.00040 0.00122
Au22 0.00023 0.00007 0.00031
Au23 -0.00912 0.00250 -0.00652
Au24 0.00465 0.02094 -0.00437
Au25 0.00006 -0.00123 -0.00170
Au26 0.00363 0.00130 -0.00190
Au27 -0.00010 -0.00026 0.00008
Au28 -0.00017 -0.00018 0.00028
Au29 -0.00094 0.00882 0.01135
Au30 0.00090 0.00061 -0.00022
Au31 0.00067 -0.00033 0.00073
Au32 -0.00020 0.00048 0.00000
Au33 -0.00128 0.00368 0.00021
Au34 -0.00047 -0.00061 -0.00008
Au35 0.00044 -0.00024 0.00019
Au36 -0.00033 -0.00020 0.00017
Tl1 0.00030 -0.00011 0.00046
Tl2 -0.00014 0.00043 -0.00005

Au19 moved by -0.00263 -0.01477 0.00005; energy -606824.572484
Na1 -0.00023 0.00041 -0.00020
Na2 -0.00009 -0.00036 -0.00007
Na3 0.00000 -0.00664 -0.00639
Na4 0.00016 0.00007 -0.00017
Ag1 -0.00046 -0.00006 -0.00029
Ag2 0.00021 -0.00011 0.00000
Ag3 0.00039 0.00030 0.00044
Hg1 0.00176 -0.00226 -0.00024
Hg2 0.00614 0.00035 -0.00277
Hg3 -0.00114 0.00374 0.00503
Zn1 0.00025 0.00053 0.00032
Zn2 0.00004 -0.00033 -0.00010
Zn3 -0.00073 -0.00100 -0.00017
Zn4 0.00000 0.00006 0.00022
Zn5 -0.00001 -0.00022 0.00012
Zn6 0.00005 -0.00004 -0.00002
Zn7 0.00007 -0.00003 0.00014
Zn8 -0.00013 0.00003 0.00005
Zn9 0.00005 0.00086 -0.00011
Zn10 -0.01345 -0.00148 -0.00510
Zn11 -0.00006 -0.00019 0.00010
Zn12 -0.00732 -0.02929 0.00977
Au1 -0.00008 0.00023 0.00033
Au2 0.00016 -0.00020 0.00011
Au3 0.00003 0.00024 -0.00013
Au4 -0.00015 -0.00028 -0.00024
Au5 0.00004 -0.00027 -0.00015
Au6 -0.00032 -0.00030 0.00037
Au7 -0.00060 0.00031 -0.00067
Au8 -0.00013 -0.00023 0.00001
Au9 0.00037 0.00011 0.00009
Au10 0.00053 0.00143 -0.00053
Au11 0.00829 -0.00169 0.00585
Au12 0.00016 0.00012 -0.00018
Au13 -0.00259 0.00309 0.00830
Au14 -0.00186 -0.00053 0.00127
Au15 0.00033 -0.00008 0.00015
Au16 0.00346 -0.00014 -0.00236
Au17 0.00017 -0.00008 -0.00012
Au18 -0.00034 -0.00010 0.00005
Au19 0.01998 0.07310 -0.00785
Au20 -0.01258 -0.00183 -0.00621
Au21 -0.00070 0.00018 -0.00078
Au22 0.00019 -0.00053 -0.00019
Au23 0.00945 -0.00281 0.00670
Au24 -0.00569 -0.02312 0.00503
Au25 -0.00027 0.00117 0.00183
Au26 -0.00334 -0.00139 0.00149
Au27 -0.00023 0.00009 -0.00054
Au28 -0.00046 0.00002 -0.00028
Au29 0.00107 -0.00826 -0.01091
Au30 -0.00117 -0.00127 0.00031
Au31 -0.00088 0.00064 -0.00046
Au32 0.00013 0.00024 0.00013
Au33 0.00187 -0.00303 0.00004
Au34 0.00005 0.00013 0.00061
Au35 -0.00021 0.00029 -0.00078
Au36 -0.00005 0.00040 0.00003
Tl1 0.00025 0.00009 -0.00047
Tl2 -0.00037 -0.00006 -0.00041

Au19 moved by 0.00407 0.00068 0.01442; energy -606824.572513
Na1 -0.00007 0.00022 -0.00015
Na2 -0.00004 -0.00038 -0.00004
Na3 -0.00026 0.00731 0.00612
Na4 0.00015 -0.00002 -0.00017
Ag1 -0.00051 0.00044 0.00027
Ag2 0.00039 -0.00052 0.00037
Ag3 -0.00029 0.00007 0.00004
Hg1 0.00061 -0.00019 -0.00072
Hg2 -0.00444 0.00117 -0.00367
Hg3 -0.00696 -0.00385 0.02036
Zn1 -0.00005 -0.00012 -0.00046
Zn2 0.00009 -0.00031 0.00027
Zn3 -0.00003 0.00014 -0.00020
Zn4 0.00001 -0.00006 0.00000
Zn5 0.00024 0.00041 -0.00047
Zn6 0.00020 0.00020 0.00002
Zn7 0.00006 -0.00003 0.00060
Zn8 0.00017 0.00008 0.00017
Zn9 0.00019 -0.00038 0.00028
Zn10 0.01682 0.00703 0.00302
Zn11 -0.00027 0.00003 -0.00009
Zn12 -0.00327 -0.00708 -0.00248
Au1 -0.00010 0.00020 -0.00011
Au2 0.00011 -0.00008 0.00048
Au3 0.00002 -0.00015 -0.00027
Au4 -0.00025 -0.00015 -0.00015
Au5 -0.00005 0.00012 0.00009
Au6 0.00025 -0.00010 0.00058
Au7 -0.00084 0.00057 -0.00088
Au8 -0.00026 0.00028 0.00012
Au9 0.00021 0.00008 -0.00020
Au10 0.00018 0.00016 0.00005
Au11 0.01128 -0.01096 0.00778
Au12 -0.00012 0.00013 0.00000
Au13 -0.00552 -0.00089 0.02165
Au14 -0.00081 -0.00013 0.00011
Au15 -0.00040 -0.00018 0.00007
Au16 -0.00380 0.00187 -0.00394
Au17 0.00028 -0.00018 0.00019
Au18 -0.00006 -0.00014 -0.00003
Au19 -0.02173 0.00181 -0.06449
Au20 0.01118 0.00667 0.00439
Au21 0.00229 0.00034 0.00401
Au22 0.00117 0.00027 -0.00110
Au23 0.00978 -0.00958 0.00676
Au24 -0.00380 -0.00496 -0.00271
Au25 0.00012 -0.00155 -0.00114
Au26 -0.00109 -0.00058 -0.00037
Au27 -0.00026 -0.00042 -0.00050
Au28 -0.00014 -0.00001 0.00030
Au29 0.00017 0.01047 0.00624
Au30 0.00010 0.00023 -0.00035
Au31 -0.00130 0.00136 -0.00093
Au32 0.00019 0.00016 0.00020
Au33 0.00005 0.00024 -0.00038
Au34 -0.00052 -0.00058 -0.00025
Au35 -0.00039 0.00060 -0.00067
Au36 -0.00005 0.00014 0.00030
Tl1 0.00139 0.00063 0.00234
Tl2 -0.00006 0.00013 -0.00023

Au19 moved by -0.00407 -0.00068 -0.01442; energy -606824.572557
Na1 -0.00021 0.00033 -0.00024
Na2 -0.00011 -0.00024 -0.00019
Na3 0.00028 -0.00715 -0.00508
Na4 -0.00019 0.00021 -0.00022
Ag1 -0.00014 -0.00026 -0.00106
Ag2 0.00009 0.00018 -0.00017
Ag3 0.00033 0.00023 0.00060
Hg1 0.00002 0.00029 0.00053
Hg2 0.00369 -0.00111 0.00306
Hg3 0.00681 0.00346 -0.01879
Zn1 -0.00005 0.00028 0.00067
Zn2 -0.00001 0.00046 -0.00037
Zn3 -0.00039 -0.00028 -0.00028
Zn4 -0.00002 0.00016 0.00003
Zn5 -0.00005 -0.00064 0.00066
Zn6 -0.00013 -0.00007 0.00011
Zn7 0.00009 0.00015 -0.00041
Zn8 -0.00088 0.00008 -0.00030
Zn9 0.00015 0.00026 -0.00013
Zn10 -0.01593 -0.00677 -0.00299
Zn11 -0.00010 -0.00005 -0.00021
Zn12 0.00339 0.00681 0.00224
Au1 -0.00006 0.00018 0.00056
Au2 0.00008 0.00024 -0.00028
Au3 -0.00006 0.00004 0.00003
Au4 -0.00025 -0.00001 -0.00007
Au5 0.00008 0.00003 0.00002
Au6 -0.00028 -0.00030 -0.00009
Au7 0.00108 -0.00100 0.00115
Au8 -0.00002 -0.00006 -0.00010
Au9 0.00027 0.00019 0.00006
Au10 0.00036 -0.00008 -0.00007
Au11 -0.01027 0.01053 -0.00759
Au12 0.00009 0.00057 -0.00043
Au13 0.00621 0.00118 -0.02244
Au14 0.00134 0.00024 -0.00003
Au15 0.00075 0.00010 -0.00015
Au16 0.00330 -0.00164 0.00377
Au17 0.00032 -0.00001 -0.00041
Au18 -0.00006 -0.00012 -0.00011
Au19 0.02162 -0.00271 0.06445
Au20 -0.01219 -0.00720 -0.00464
Au21 -0.00233 -0.00053 -0.00349
Au22 -0.00074 -0.00072 0.00118
Au23 -0.00965 0.00972 -0.00670
Au24 0.00327 0.00472 0.00267
Au25 -0.00033 0.00151 0.00127
Au26 0.00133 0.00048 0.00001
Au27 -0.00007 0.00025 0.00004
Au28 -0.00049 -0.00016 -0.00030
Au29 -0.00002 -0.00987 -0.00610
Au30 -0.00041 -0.00093 0.00043
Au31 0.00109 -0.00106 0.00121
Au32 -0.00025 0.00056 -0.00007
Au33 0.00059 0.00033 0.00062
Au34 0.00010 0.00010 0.00079
Au35 0.00061 -0.00053 0.00008
Au36 -0.00033 0.00005 -0.00009
Tl1 -0.00088 -0.00068 -0.00241
Tl2 -0.00046 0.00024 -0.00023

Au20 moved by 0.01500 -0.00004 0.00010; energy -606824.572453
Na1 -0.00011 0.00014 -0.00021
Na2 -0.00002 -0.00030 -0.00014
Na3 0.01133 -0.00575 -0.00490
Na4 0.00001 -0.00001 -0.00027
Ag1 -0.00026 0.00034 -0.00022
Ag2 0.00038 -0.00011 0.00042
Ag3 0.00004 0.00033 0.00049
Hg1 0.00076 -0.00008 -0.00033
Hg2 -0.00344 0.00005 0.00010
Hg3 0.00023 0.00009 0.00174
Zn1 0.02453 0.01099 0.01190
Zn2 0.00009 -0.00032 0.00005
Zn3 -0.00274 0.00654 -0.00276
Zn4 0.00033 0.00003 0.00001
Zn5 0.00024 -0.00005 0.00033
Zn6 0.00010 -0.00004 0.00037
Zn7 0.00039 0.00025 0.00020
Zn8 0.00014 -0.00003 -0.00039
Zn9 0.00038 -0.00024 0.00021
Zn10 -0.00126 -0.00007 -0.00027
Zn11 -0.00005 0.00015 -0.00024
Zn12 0.00074 0.00013 0.00002
Au1 0.00390 0.00312 -0.00238
Au2 0.00024 -0.00021 0.00019
Au3 -0.00001 0.00026 -0.00038
Au4 -0.00003 0.00002 -0.00021
Au5 0.00049 0.00080 -0.00011
Au6 -0.00227 0.00210 0.00364
Au7 0.00031 -0.00024 0.00026
Au8 -0.00091 0.00113 -0.00092
Au9 -0.00105 -0.00056 -0.00029
Au10 0.00060 -0.00149 -0.00021
Au11 0.00037 0.00017 0.00020
Au12 -0.00046 0.00073 -0.00060
Au13 0.00263 0.00092 -0.00117
Au14 -0.00201 0.00206 -0.00705
Au15 0.01702 -0.01103 -0.01059
Au16 0.00019 0.00028 0.00005
Au17 0.00007 0.00008 -0.00015
Au18 -0.00004 0.00007 0.00035
Au19 0.02025 0.00908 0.00649
Au20 -0.07514 -0.00574 -0.00419
Au21 0.00026 -0.00030 0.00057
Au22 0.00096 -0.00013 0.00177
Au23 -0.00213 0.00531 -0.00201
Au24 0.00511 -0.00952 0.00728
Au25 0.00011 -0.00019 -0.00002
Au26 0.00023 -0.00012 -0.00010
Au27 -0.00023 -0.00013 -0.00024
Au28 -0.00019 -0.00046 -0.00012
Au29 -0.00023 -0.00020 -0.00021
Au30 0.00006 -0.00037 0.00004
Au31 -0.00018 0.00017 0.00026
Au32 -0.00084 0.00129 -0.00119
Au33 0.00047 -0.00021 -0.00002
Au34 -0.00050 -0.00055 0.00012
Au35 0.00022 -0.00020 -0.00023
Au36 0.00299 -0.00832 0.00800
Tl1 -0.00184 -0.00001 -0.00275
Tl2 -0.00025 0.00033 -0.00018

Au20 moved by -0.01500 0.00004 -0.00010; energy -606824.572503
Na1 -0.00017 0.00040 -0.00018
Na2 -0.00012 -0.00032 -0.00009
Na3 -0.01085 0.00589 0.00583
Na4 -0.00004 0.00021 -0.00013
Ag1 -0.00040 -0.00016 -0.00058
Ag2 0.00010 -0.00024 -0.00023
Ag3 0.00000 -0.00002 0.00016
Hg1 -0.00011 0.00017 0.00015
Hg2 0.00270 0.00003 -0.00065
Hg3 0.00001 -0.00025 -0.00132
Zn1 -0.02635 -0.01159 -0.01262
Zn2 -0.00001 0.00047 -0.00015
Zn3 0.00242 -0.00666 0.00226
Zn4 -0.00034 0.00006 0.00001
Zn5 -0.00005 -0.00019 -0.00012
Zn6 -0.00004 0.00017 -0.00023
Zn7 -0.00027 -0.00012 -0.00002
Zn8 -0.00086 0.00020 0.00027
Zn9 -0.00003 0.00012 -0.00007
Zn10 0.00141 0.00005 0.00024
Zn11 -0.00032 -0.00018 -0.00006
Zn12 -0.00064 -0.00042 -0.00033
Au1 -0.00410 -0.00279 0.00287
Au2 -0.00005 0.00037 0.00001
Au3 -0.00004 -0.00037 0.00014
Au4 -0.00046 -0.00019 -0.00002
Au5 -0.00047 -0.00068 0.00022
Au6 0.00227 -0.00244 -0.00309
Au7 -0.00007 -0.00020 0.00001
Au8 0.00063 -0.00091 0.00095
Au9 0.00155 0.00084 0.00017
Au10 -0.00007 0.00155 0.00019
Au11 0.00005 -0.00005 -0.00040
Au12 0.00042 -0.00002 0.00017
Au13 -0.00240 -0.00089 0.00187
Au14 0.00263 -0.00199 0.00720
Au15 -0.01777 0.01169 0.01116
Au16 -0.00063 -0.00011 -0.00035
Au17 0.00053 -0.00027 -0.00007
Au18 -0.00008 -0.00033 -0.00049
Au19 -0.01852 -0.00880 -0.00608
Au20 0.07552 0.00513 0.00376
Au21 -0.00037 0.00008 -0.00012
Au22 -0.00054 -0.00034 -0.00170
Au23 0.00266 -0.00563 0.00237
Au24 -0.00542 0.00877 -0.00682
Au25 -0.00032 0.00014 0.00015
Au26 0.00003 0.00004 -0.00028
Au27 -0.00011 -0.00005 -0.00022
Au28 -0.00044 0.00030 0.00012
Au29 0.00039 0.00029 0.00007
Au30 -0.00037 -0.00034 0.00005
Au31 -0.00002 0.00013 0.00001
Au32 0.00076 -0.00056 0.00131
Au33 0.00015 0.00079 0.00025
Au34 0.00006 0.00007 0.00043
Au35 0.00000 0.00027 -0.00035
Au36 -0.00352 0.00885 -0.00811
Tl1 0.00235 -0.00003 0.00274
Tl2 -0.00027 0.00004 -0.00028

Au20 moved by 0.00263 0.01477 -0.00005; energy -606824.572526
Na1 -0.00015 0.00020 -0.00023
Na2 -0.00007 -0.00031 0.00006
Na3 -0.00432 0.00052 0.00251
Na4 -0.00014 0.00049 -0.00018
Ag1 -0.00033 -0.00004 -0.00032
Ag2 0.00044 -0.00016 0.00013
Ag3 -0.00006 -0.00025 -0.00076
Hg1 -0.00013 0.00024 -0.00004
Hg2 -0.00072 0.00820 0.00990
Hg3 0.00030 -0.00060 0.00085
Zn1 0.01454 0.00091 0.00647
Zn2 0.00025 -0.00088 0.00037
Zn3 0.00693 0.03026 -0.01062
Zn4 -0.00019 0.00022 -0.00032
Zn5 0.00015 0.00009 0.00026
Zn6 0.00018 0.00009 -0.00024
Zn7 -0.00007 0.00012 0.00004
Zn8 -0.00034 0.00015 -0.00008
Zn9 0.00041 0.00056 -0.00020
Zn10 -0.00020 -0.00024 -0.00023
Zn11 -0.00017 0.00011 -0.00045
Zn12 0.00025 0.00083 -0.00006
Au1 0.00335 0.00149 -0.00162
Au2 0.00034 -0.00130 -0.00174
Au3 0.00019 -0.00009 0.00036
Au4 -0.00017 -0.00002 0.00024
Au5 0.00095 0.00107 -0.00005
Au6 -0.00284 0.00788 0.01091
Au7 0.00001 -0.00027 0.00019
Au8 0.00067 -0.00045 0.00039
Au9 -0.00065 -0.00012 -0.00029
Au10 -0.00099 0.00347 -0.00022
Au11 0.00026 -0.00032 -0.00001
Au12 0.00033 0.00027 0.00017
Au13 0.00197 0.00038 -0.00082
Au14 0.00184 -0.00468 -0.00581
Au15 -0.00781 -0.00057 0.00269
Au16 -0.00024 0.00004 -0.00036
Au17 0.00026 0.00010 -0.00022
Au18 -0.00004 -0.00027 -0.00021
Au19 0.01511 0.00101 0.00500
Au20 -0.01894 -0.06751 0.00475
Au21 -0.00017 0.00012 0.00057
Au22 0.00074 -0.00042 0.00107
Au23 0.00552 0.02065 -0.00620
Au24 -0.01007 0.00251 -0.00535
Au25 0.00002 0.00021 0.00000
Au26 -0.00016 0.00014 -0.00022
Au27 -0.00018 0.00004 -0.00022
Au28 -0.00048 -0.00058 -0.00003
Au29 0.00005 -0.00011 -0.00051
Au30 0.00001 -0.00009 -0.00007
Au31 -0.00012 0.00063 0.00006
Au32 0.00091 -0.00012 0.00094
Au33 0.00008 -0.00136 0.00050
Au34 -0.00045 -0.00043 0.00009
Au35 -0.00015 0.00024 -0.00052
Au36 -0.00706 0.00164 -0.00497
Tl1 0.00140 -0.00409 -0.00539
Tl2 -0.00006 0.00043 0.00003

Au20 moved by -0.00263 -0.01477 0.00005; energy -606824.572506
Na1 -0.00013 0.00035 -0.00015
Na2 -0.00007 -0.00032 -0.00030
Na3 0.00433 -0.00004 -0.00131
Na4 0.00010 -0.00029 -0.00021
Ag1 -0.00032 0.00021 -0.00048
Ag2 0.00004 -0.00018 0.00006
Ag3 0.00010 0.00055 0.00138
Hg1 0.00077 -0.00015 -0.00014
Hg2 -0.00006 -0.00780 -0.01002
Hg3 -0.00005 0.00043 -0.00044
Zn1 -0.01510 -0.00068 -0.00649
Zn2 -0.00017 0.00103 -0.00048
Zn3 -0.00787 -0.03281 0.01099
Zn4 0.00018 -0.00013 0.00033
Zn5 0.00004 -0.00032 -0.00005
Zn6 -0.00012 0.00004 0.00039
Zn7 0.00021 0.00001 0.00016
Zn8 -0.00037 0.00001 -0.00006
Zn9 -0.00007 -0.00068 0.00035
Zn10 0.00036 0.00020 0.00018
Zn11 -0.00019 -0.00015 0.00014
Zn12 -0.00014 -0.00112 -0.00024
Au1 -0.00355 -0.00110 0.00208
Au2 -0.00015 0.00148 0.00196
Au3 -0.00023 -0.00001 -0.00059
Au4 -0.00033 -0.00015 -0.00044
Au5 -0.00097 -0.00096 0.00015
Au6 0.00282 -0.00880 -0.01105
Au7 0.00022 -0.00017 0.00007
Au8 -0.00094 0.00067 -0.00036
Au9 0.00113 0.00039 0.00015
Au10 0.00158 -0.00345 0.00020
Au11 0.00016 0.00045 -0.00019
Au12 -0.00037 0.00044 -0.00059
Au13 -0.00176 -0.00037 0.00154
Au14 -0.00128 0.00488 0.00584
Au15 0.00812 0.00041 -0.00280
Au16 -0.00020 0.00014 0.00008
Au17 0.00033 -0.00029 0.00001
Au18 -0.00009 0.00001 0.00006
Au19 -0.01427 -0.00151 -0.00500
Au20 0.01856 0.06844 -0.00488
Au21 0.00007 -0.00034 -0.00012
Au22 -0.00032 -0.00003 -0.00098
Au23 -0.00450 -0.01945 0.00604
Au24 0.00983 -0.00291 0.00563
Au25 -0.00024 -0.00026 0.00014
Au26 0.00042 -0.00022 -0.00017
Au27 -0.00016 -0.00022 -0.00024
Au28 -0.00016 0.00043 0.00002
Au29 0.00009 0.00019 0.00036
Au30 -0.00032 -0.00062 0.00016
Au31 -0.00009 -0.00034 0.00021
Au32 -0.00099 0.00085 -0.00082
Au33 0.00055 0.00198 -0.00027
Au34 0.00003 -0.00005 0.00045
Au35 0.00037 -0.00018 -0.00006
Au36 0.00646 -0.00140 0.00502
Tl1 -0.00086 0.00400 0.00532
Tl2 -0.00046 -0.00005 -0.00049

Au20 moved by 0.00407 0.00068 0.01442; energy -606824.572516
Na1 -0.00007 0.00024 -0.00018
Na2 -0.00010 -0.00016 0.00000
Na3 -0.00259 0.00139 0.00025
Na4 0.00000 0.00010 -0.00035
Ag1 -0.00027 -0.00068 -0.00085
Ag2 0.00006 0.00014 0.00028
Ag3 0.00010 -0.00072 -0.00013
Hg1 0.00062 0.00006 -0.00043
Hg2 -0.00055 0.01008 0.00534
Hg3 0.00180 0.00056 0.00324
Zn1 0.01908 0.00737 0.00514
Zn2 0.00011 -0.00012 0.00019
Zn3 -0.00343 -0.00673 -0.00329
Zn4 -0.00020 0.00001 0.00013
Zn5 0.00013 -0.00019 0.00008
Zn6 0.00026 0.00029 -0.00018
Zn7 0.00049 0.00023 0.00037
Zn8 -0.00061 0.00021 0.00044
Zn9 0.00011 -0.00029 0.00041
Zn10 -0.00011 -0.00025 -0.00057
Zn11 -0.00019 -0.00021 -0.00021
Zn12 0.00012 -0.00005 -0.00001
Au1 -0.00107 -0.00031 0.00004
Au2 0.00041 -0.00165 -0.00107
Au3 0.00016 0.00011 0.00013
Au4 -0.00017 -0.00038 -0.00033
Au5 0.00039 0.00050 -0.00020
Au6 -0.00102 0.01013 0.00671
Au7 0.00026 -0.00030 0.00012
Au8 -0.00140 0.00133 -0.00098
Au9 -0.00073 -0.00001 -0.00041
Au10 0.00008 -0.00002 -0.00067
Au11 0.00049 0.00004 0.00025
Au12 -0.00047 0.00089 -0.00059
Au13 -0.00053 -0.00005 0.00057
Au14 -0.00714 -0.00368 0.02567
Au15 -0.00501 0.00118 -0.00462
Au16 -0.00077 -0.00014 -0.00036
Au17 0.00052 -0.00031 -0.00053
Au18 0.00016 -0.00008 0.00016
Au19 0.01582 0.00651 0.00344
Au20 -0.02416 0.00066 -0.06861
Au21 0.00043 0.00001 0.00023
Au22 0.00178 -0.00011 0.00337
Au23 -0.00223 -0.00339 -0.00407
Au24 0.01154 -0.01113 0.00792
Au25 -0.00014 -0.00012 0.00040
Au26 0.00012 -0.00003 -0.00058
Au27 -0.00027 -0.00011 -0.00035
Au28 0.00008 0.00019 -0.00055
Au29 0.00021 -0.00004 0.00014
Au30 -0.00019 -0.00026 -0.00001
Au31 -0.00015 0.00027 0.00027
Au32 -0.00132 0.00119 -0.00087
Au33 0.00033 0.00037 0.00002
Au34 -0.00038 -0.00057 -0.00010
Au35 0.00020 -0.00031 -0.00023
Au36 0.00742 -0.00840 0.00548
Tl1 -0.00769 -0.00322 0.02078
Tl2 -0.00034 0.00000 -0.00022

Au20 moved by -0.00407 -0.00068 -0.01442; energy -606824.572485
Na1 -0.00021 0.00031 -0.00020
Na2 -0.00005 -0.00047 -0.00023
Na3 0.00256 -0.00095 0.00100
Na4 -0.00003 0.00009 -0.00004
Ag1 -0.00039 0.00088 0.00005
Ag2 0.00043 -0.00049 -0.00010
Ag3 -0.00006 0.00102 0.00076
Hg1 0.00001 0.00003 0.00025
Hg2 -0.00022 -0.00962 -0.00570
Hg3 -0.00152 -0.00070 -0.00277
Zn1 -0.02010 -0.00754 -0.00508
Zn2 -0.00002 0.00026 -0.00030
Zn3 0.00299 0.00657 0.00271
Zn4 0.00019 0.00007 -0.00011
Zn5 0.00006 -0.00003 0.00013
Zn6 -0.00021 -0.00016 0.00033
Zn7 -0.00037 -0.00009 -0.00018
Zn8 -0.00012 -0.00004 -0.00057
Zn9 0.00024 0.00016 -0.00026
Zn10 0.00026 0.00022 0.00053
Zn11 -0.00018 0.00017 -0.00010
Zn12 -0.00003 -0.00024 -0.00031
Au1 0.00094 0.00070 0.00038
Au2 -0.00022 0.00181 0.00128
Au3 -0.00019 -0.00021 -0.00036
Au4 -0.00033 0.00021 0.00012
Au5 -0.00037 -0.00036 0.00031
Au6 0.00097 -0.01111 -0.00655
Au7 -0.00003 -0.00014 0.00014
Au8 0.00113 -0.00111 0.00101
Au9 0.00121 0.00028 0.00027
Au10 0.00046 0.00009 0.00066
Au11 -0.00006 0.00009 -0.00045
Au12 0.00044 -0.00019 0.00017
Au13 0.00072 0.00006 0.00017
Au14 0.00716 0.00347 -0.02396
Au15 0.00548 -0.00133 0.00439
Au16 0.00032 0.00033 0.00008
Au17 0.00006 0.00012 0.00033
Au18 -0.00028 -0.00018 -0.00030
Au19 -0.01486 -0.00670 -0.00356
Au20 0.02397 -0.00021 0.06818
Au21 -0.00055 -0.00023 0.00024
Au22 -0.00140 -0.00037 -0.00335
Au23 0.00283 0.00294 0.00454
Au24 -0.01149 0.01023 -0.00745
Au25 -0.00009 0.00008 -0.00026
Au26 0.00014 -0.00006 0.00019
Au27 -0.00006 -0.00008 -0.00011
Au28 -0.00072 -0.00036 0.00056
Au29 -0.00007 0.00013 -0.00029
Au30 -0.00012 -0.00046 0.00009
Au31 -0.00006 0.00003 0.00001
Au32 0.00125 -0.00046 0.00099
Au33 0.00030 0.00021 0.00022
Au34 -0.00003 0.00008 0.00064
Au35 0.00002 0.00037 -0.00036
Au36 -0.00823 0.00905 -0.00556
Tl1 0.00868 0.00343 -0.02195
Tl2 -0.00019 0.00037 -0.00023

Au21 moved by 0.01500 -0.00004 0.00010; energy -606824.572612
Na1 -0.00007 0.00017 -0.00024
Na2 -0.00005 -0.00029 -0.00002
Na3 0.00009 0.00018 0.00059
Na4 0.00001 0.00015 -0.00001
Ag1 -0.00124 0.00337 -0.00204
Ag2 0.00358 -0.00165 -0.00212
Ag3 -0.00026 -0.00017 -0.00001
Hg1 0.00045 -0.00032 -0.00035
Hg2 -0.00108 0.00061 -0.00003
Hg3 0.01595 0.00831 0.00413
Zn1 0.00006 0.00001 -0.00001
Zn2 0.00012 0.00025 0.00009
Zn3 -0.00004 0.00000 -0.00029
Zn4 -0.00001 0.00013 0.00001
Zn5 0.01210 0.00779 0.00985
Zn6 0.00070 -0.00016 -0.00003
Zn7 0.00028 0.00012 0.00022
Zn8 0.01673 -0.01319 -0.00955
Zn9 0.00026 -0.00036 0.00035
Zn10 -0.00351 0.00084 -0.00365
Zn11 -0.00397 0.00348 -0.00099
Zn12 0.00018 -0.00030 0.00022
Au1 -0.00044 0.00021 0.00009
Au2 0.00038 -0.00035 0.00020
Au3 0.00018 -0.00029 -0.00027
Au4 -0.00001 -0.00014 -0.00018
Au5 -0.00053 0.00050 -0.00049
Au6 0.00000 -0.00031 0.00027
Au7 0.00037 -0.00173 -0.00038
Au8 0.00009 -0.00008 0.00005
Au9 -0.00072 0.00158 -0.00140
Au10 0.00024 0.00004 -0.00015
Au11 -0.00411 0.00085 0.00177
Au12 0.00030 0.00130 0.00022
Au13 0.00036 0.00041 0.00223
Au14 -0.00311 -0.00013 -0.00025
Au15 0.00077 -0.00039 -0.00157
Au16 -0.00002 0.00034 0.00014
Au17 0.00729 -0.01093 0.01174
Au18 0.00299 -0.00011 0.00028
Au19 0.00059 0.00035 0.00215
Au20 0.00014 -0.00029 0.00035
Au21 -0.05819 0.00431 -0.00499
Au22 0.00108 0.00020 -0.00046
Au23 0.00046 -0.00011 0.00049
Au24 -0.00048 -0.00017 0.00019
Au25 0.00045 -0.00212 -0.00033
Au26 0.00037 -0.00002 0.00011
Au27 -0.00001 -0.00023 -0.00012
Au28 -0.00391 -0.00244 -0.00113
Au29 0.00694 -0.00970 0.00871
Au30 -0.00027 -0.00002 -0.00029
Au31 -0.00038 -0.00011 -0.00005
Au32 -0.00177 -0.00014 -0.00007
Au33 -0.00044 0.00126 -0.00104
Au34 0.01226 0.00691 -0.00693
Au35 0.00044 0.00009 -0.00049
Au36 -0.00015 0.00024 -0.00024
Tl1 -0.00130 0.00189 -0.00385
Tl2 -0.00017 0.00037 -0.00047

Au21 moved by -0.01500 0.00004 -0.00010; energy -606824.572611
Na1 -0.00021 0.00038 -0.00014
Na2 -0.00009 -0.00033 -0.00021
Na3 -0.00010 0.00026 0.00061
Na4 -0.00004 0.00005 -0.00039
Ag1 0.00063 -0.00322 0.00126
Ag2 -0.00332 0.00142 0.00246
Ag3 0.00030 0.00047 0.00063
Hg1 0.00018 0.00039 0.00016
Hg2 0.00032 -0.00052 -0.00053
Hg3 -0.01672 -0.00902 -0.00407
Zn1 -0.00015 0.00017 0.00022
Zn2 -0.00004 -0.00010 -0.00018
Zn3 -0.00038 -0.00013 -0.00020
Zn4 0.00000 -0.00005 0.00001
Zn5 -0.01123 -0.00752 -0.00902
Zn6 -0.00063 0.00027 0.00016
Zn7 -0.00012 0.00001 -0.00002
Zn8 -0.01647 0.01249 0.00882
Zn9 0.00009 0.00026 -0.00022
Zn10 0.00361 -0.00089 0.00365
Zn11 0.00357 -0.00355 0.00070
Zn12 -0.00009 0.00001 -0.00054
Au1 0.00028 0.00017 0.00036
Au2 -0.00019 0.00052 0.00000
Au3 -0.00022 0.00018 0.00003
Au4 -0.00048 -0.00002 -0.00004
Au5 0.00055 -0.00034 0.00060
Au6 -0.00003 -0.00008 0.00022
Au7 -0.00014 0.00130 0.00064
Au8 -0.00036 0.00031 -0.00003
Au9 0.00119 -0.00131 0.00126
Au10 0.00029 0.00002 0.00012
Au11 0.00458 -0.00067 -0.00195
Au12 -0.00032 -0.00057 -0.00064
Au13 -0.00017 -0.00038 -0.00151
Au14 0.00365 0.00025 0.00036
Au15 -0.00042 0.00030 0.00145
Au16 -0.00042 -0.00015 -0.00041
Au17 -0.00641 0.01030 -0.01146
Au18 -0.00301 -0.00016 -0.00041
Au19 -0.00031 -0.00084 -0.00240
Au20 -0.00050 0.00006 -0.00049
Au21 0.05685 -0.00410 0.00590
Au22 -0.00068 -0.00068 0.00058
Au23 0.00014 -0.00025 -0.00010
Au24 -0.00005 -0.00016 -0.00014
Au25 -0.00066 0.00208 0.00047
Au26 -0.00010 -0.00006 -0.00050
Au27 -0.00032 0.00004 -0.00035
Au28 0.00335 0.00227 0.00108
Au29 -0.00707 0.01027 -0.00931
Au30 -0.00004 -0.00069 0.00038
Au31 0.00016 0.00041 0.00033
Au32 0.00170 0.00086 0.00019
Au33 0.00108 -0.00067 0.00127
Au34 -0.01214 -0.00705 0.00711
Au35 -0.00022 -0.00003 -0.00010
Au36 -0.00023 -0.00004 0.00046
Tl1 0.00190 -0.00193 0.00384
Tl2 -0.00035 0.00000 0.00001

Au21 moved by 0.00263 0.01477 -0.00005; energy -606824.572496
Na1 -0.00001 0.00028 -0.00028
Na2 -0.00009 -0.00007 -0.00029
Na3 -0.00008 0.00028 0.00041
Na4 -0.00001 0.00010 -0.00014
Ag1 0.00257 0.00856 -0.00412
Ag2 -0.00090 -0.00121 -0.00003
Ag3 -0.00044 0.00016 0.00011
Hg1 0.00039 -0.00071 -0.00115
Hg2 -0.00080 0.00004 -0.00019
Hg3 0.01168 0.00087 0.00259
Zn1 0.00015 0.00011 0.00003
Zn2 0.00005 -0.00021 -0.00043
Zn3 -0.00022 0.00010 -0.00021
Zn4 0.00003 -0.00001 0.00008
Zn5 0.01070 0.00143 0.00736
Zn6 -0.00032 0.00020 0.00000
Zn7 0.00002 0.00008 -0.00008
Zn8 -0.01117 0.00269 0.00423
Zn9 0.00010 0.00021 -0.00006
Zn10 0.00013 -0.00397 -0.00296
Zn11 0.00269 0.02665 -0.00468
Zn12 0.00014 0.00008 -0.00036
Au1 -0.00060 0.00055 -0.00008
Au2 -0.00045 -0.00074 0.00022
Au3 0.00055 0.00021 0.00014
Au4 -0.00028 0.00031 0.00000
Au5 0.00045 -0.00025 0.00090
Au6 -0.00025 -0.00036 0.00064
Au7 -0.00128 0.00345 0.00054
Au8 -0.00056 -0.00146 0.00035
Au9 0.00136 -0.00044 0.00089
Au10 0.00025 0.00035 0.00010
Au11 0.00131 0.01516 0.01482
Au12 0.00076 0.00111 0.00012
Au13 0.00046 -0.00021 0.00092
Au14 -0.00031 -0.00044 -0.00048
Au15 0.00015 -0.00031 -0.00025
Au16 0.00001 0.00004 0.00002
Au17 -0.00695 0.00315 -0.00669
Au18 0.00036 -0.00042 -0.00001
Au19 0.00052 -0.00048 0.00064
Au20 -0.00032 0.00012 0.00017
Au21 -0.00624 -0.07486 -0.01466
Au22 0.00079 0.00005 -0.00010
Au23 0.00049 -0.00039 0.00019
Au24 -0.00017 -0.00014 0.00006
Au25 -0.00175 0.00274 0.00033
Au26 0.00006 0.00006 0.00023
Au27 0.00020 0.00010 -0.00047
Au28 -0.00610 0.01165 0.01953
Au29 -0.00933 0.00279 -0.00611
Au30 0.00021 0.00139 -0.00199
Au31 -0.00046 0.00013 -0.00009
Au32 -0.00070 0.00008 -0.00010
Au33 0.00142 -0.00001 0.00059
Au34 0.01013 0.00240 -0.00508
Au35 0.00011 0.00038 -0.00025
Au36 -0.00007 0.00013 0.00005
Tl1 0.00171 -0.00158 -0.00427
Tl2 -0.00013 0.00012 -0.00063

Au21 moved by -0.00263 -0.01477 0.00005; energy -606824.572478
Na1 -0.00026 0.00028 -0.00010
Na2 -0.00005 -0.00056 0.00005
Na3 0.00007 0.00016 0.00080
Na4 -0.00002 0.00009 -0.00026
Ag1 -0.00344 -0.00905 0.00359
Ag2 0.00139 0.00086 0.00021
Ag3 0.00048 0.00014 0.00052
Hg1 0.00024 0.00080 0.00098
Hg2 0.00005 0.00004 -0.00037
Hg3 -0.01182 -0.00102 -0.00229
Zn1 -0.00024 0.00007 0.00017
Zn2 0.00002 0.00036 0.00034
Zn3 -0.00021 -0.00023 -0.00027
Zn4 -0.00004 0.00010 -0.00005
Zn5 -0.01010 -0.00161 -0.00685
Zn6 0.00039 -0.00007 0.00013
Zn7 0.00012 0.00004 0.00027
Zn8 0.01075 -0.00254 -0.00448
Zn9 0.00024 -0.00031 0.00020
Zn10 0.00002 0.00389 0.00297
Zn11 -0.00285 -0.02462 0.00407
Zn12 -0.00004 -0.00038 0.00005
Au1 0.00045 -0.00018 0.00052
Au2 0.00065 0.00093 -0.00003
Au3 -0.00059 -0.00032 -0.00038
Au4 -0.00022 -0.00046 -0.00022
Au5 -0.00042 0.00040 -0.00079
Au6 0.00021 -0.00004 -0.00013
Au7 0.00154 -0.00394 -0.00027
Au8 0.00027 0.00164 -0.00032
Au9 -0.00087 0.00070 -0.00101
Au10 0.00028 -0.00029 -0.00012
Au11 -0.00095 -0.01594 -0.01601
Au12 -0.00076 -0.00035 -0.00054
Au13 -0.00026 0.00023 -0.00020
Au14 0.00083 0.00055 0.00058
Au15 0.00019 0.00023 0.00015
Au16 -0.00044 0.00013 -0.00029
Au17 0.00778 -0.00340 0.00667
Au18 -0.00049 0.00016 -0.00014
Au19 -0.00026 0.00001 -0.00087
Au20 -0.00005 -0.00035 -0.00031
Au21 0.00581 0.07358 0.01527
Au22 -0.00038 -0.00052 0.00021
Au23 0.00011 0.00003 0.00021
Au24 -0.00037 -0.00018 0.00000
Au25 0.00150 -0.00276 -0.00019
Au26 0.00021 -0.00015 -0.00063
Au27 -0.00052 -0.00028 0.00002
Au28 0.00523 -0.01131 -0.01861
Au29 0.00921 -0.00265 0.00576
Au30 -0.00052 -0.00207 0.00201
Au31 0.00025 0.00017 0.00036
Au32 0.00062 0.00064 0.00023
Au33 -0.00079 0.00061 -0.00036
Au34 -0.01022 -0.00285 0.00544
Au35 0.00011 -0.00031 -0.00033
Au36 -0.00030 0.00007 0.00016
Tl1 -0.00117 0.00159 0.00430
Tl2 -0.00038 0.00026 0.00018

Au21 moved by 0.00407 0.00068 0.01442; energy -606824.572451
Na1 -0.00007 0.00023 -0.00018
Na2 -0.00001 -0.00047 -0.00004
Na3 -0.00002 0.00013 0.00075
Na4 0.00004 0.00002 -0.00012
Ag1 -0.00156 -0.00103 -0.00251
Ag2 -0.00105 -0.00042 -0.00155
Ag3 0.00038 0.00014 0.00012
Hg1 0.00043 -0.00102 -0.00064
Hg2 -0.00007 0.00044 -0.00022
Hg3 0.01080 0.00456 0.00004
Zn1 -0.00007 0.00019 0.00019
Zn2 0.00001 -0.00052 -0.00044
Zn3 -0.00015 -0.00009 -0.00018
Zn4 0.00004 0.00005 0.00002
Zn5 0.01350 0.00702 0.00614
Zn6 0.00056 -0.00019 -0.00005
Zn7 0.00021 0.00016 0.00031
Zn8 -0.00592 0.00251 -0.00283
Zn9 -0.00002 -0.00031 0.00045
Zn10 -0.00397 -0.00338 0.02445
Zn11 -0.00163 -0.00087 -0.00393
Zn12 -0.00017 -0.00028 0.00037
Au1 -0.00061 -0.00013 0.00030
Au2 0.00032 0.00029 0.00015
Au3 0.00009 -0.00005 -0.00008
Au4 -0.00020 0.00008 -0.00019
Au5 -0.00069 0.00118 -0.00036
Au6 0.00023 0.00002 0.00001
Au7 -0.00007 -0.00053 -0.00059
Au8 -0.00036 0.00060 0.00002
Au9 -0.00135 0.00158 -0.00128
Au10 0.00013 0.00016 0.00024
Au11 0.00216 0.01722 0.01003
Au12 -0.00018 0.00056 -0.00027
Au13 0.00139 0.00039 0.00456
Au14 -0.00061 -0.00042 -0.00024
Au15 -0.00090 0.00030 0.00044
Au16 -0.00013 -0.00013 0.00038
Au17 0.01065 -0.01109 0.00865
Au18 0.00082 -0.00015 -0.00035
Au19 0.00205 0.00056 0.00368
Au20 0.00023 0.00012 -0.00007
Au21 -0.02040 -0.01667 -0.07516
Au22 0.00044 -0.00005 0.00037
Au23 0.00082 -0.00032 0.00038
Au24 -0.00009 -0.00028 0.00022
Au25 -0.00034 -0.00014 -0.00077
Au26 0.00039 0.00043 -0.00174
Au27 0.00032 -0.00020 0.00011
Au28 -0.00548 0.01703 0.01621
Au29 0.01159 -0.01018 0.00668
Au30 -0.00069 -0.00232 0.00159
Au31 -0.00013 -0.00007 0.00006
Au32 -0.00079 -0.00006 -0.00060
Au33 -0.00122 0.00131 -0.00066
Au34 -0.00356 -0.00161 -0.00099
Au35 0.00033 -0.00019 -0.00044
Au36 -0.00010 -0.00009 0.00014
Tl1 -0.00521 -0.00413 0.00978
Tl2 -0.00015 0.00009 -0.00034

Au21 moved by -0.00407 -0.00068 -0.01442; energy -606824.572449
Na1 -0.00021 0.00032 -0.00020
Na2 -0.00013 -0.00016 -0.00020
Na3 0.00001 0.00031 0.00046
Na4 -0.00007 0.00018 -0.00027
Ag1 0.00090 0.00119 0.00168
Ag2 0.00151 0.00008 0.00173
Ag3 -0.00034 0.00016 0.00051
Hg1 0.00020 0.00110 0.00046
Hg2 -0.00068 -0.00037 -0.00035
Hg3 -0.01086 -0.00485 0.00039
Zn1 -0.00003 -0.00001 0.00002
Zn2 0.00006 0.00067 0.00034
Zn3 -0.00027 -0.00005 -0.00031
Zn4 -0.00005 0.00004 0.00000
Zn5 -0.01255 -0.00681 -0.00559
Zn6 -0.00050 0.00031 0.00018
Zn7 -0.00004 -0.00003 -0.00011
Zn8 0.00519 -0.00232 0.00277
Zn9 0.00037 0.00021 -0.00031
Zn10 0.00448 0.00357 -0.02641
Zn11 0.00126 0.00074 0.00363
Zn12 0.00026 -0.00001 -0.00070
Au1 0.00045 0.00050 0.00014
Au2 -0.00013 -0.00013 0.00006
Au3 -0.00013 -0.00005 -0.00017
Au4 -0.00030 -0.00023 -0.00003
Au5 0.00072 -0.00102 0.00047
Au6 -0.00025 -0.00041 0.00048
Au7 0.00030 0.00010 0.00086
Au8 0.00008 -0.00037 -0.00001
Au9 0.00183 -0.00131 0.00114
Au10 0.00041 -0.00010 -0.00025
Au11 -0.00178 -0.01799 -0.01072
Au12 0.00014 0.00015 -0.00016
Au13 -0.00116 -0.00036 -0.00374
Au14 0.00113 0.00053 0.00033
Au15 0.00125 -0.00038 -0.00055
Au16 -0.00030 0.00032 -0.00067
Au17 -0.00947 0.01031 -0.00843
Au18 -0.00094 -0.00011 0.00021
Au19 -0.00184 -0.00106 -0.00399
Au20 -0.00058 -0.00036 -0.00010
Au21 0.02003 0.01607 0.07632
Au22 -0.00001 -0.00040 -0.00027
Au23 -0.00021 -0.00005 0.00003
Au24 -0.00046 -0.00004 -0.00017
Au25 0.00013 0.00009 0.00091
Au26 -0.00015 -0.00052 0.00137
Au27 -0.00064 0.00002 -0.00057
Au28 0.00458 -0.01618 -0.01539
Au29 -0.01203 0.01081 -0.00714
Au30 0.00038 0.00164 -0.00153
Au31 -0.00008 0.00037 0.00022
Au32 0.00071 0.00078 0.00072
Au33 0.00185 -0.00071 0.00089
Au34 0.00310 0.00110 0.00160
Au35 -0.00011 0.00025 -0.00015
Au36 -0.00027 0.00028 0.00007
Tl1 0.00551 0.00394 -0.00943
Tl2 -0.00037 0.00028 -0.00011

Au22 moved by 0.01500 -0.00004 0.00010; energy -606824.572621
Na1 -0.00009 0.00025 -0.00015
Na2 0.00022 -0.00050 -0.00019
Na3 0.00023 0.00039 0.00084
Na4 0.00003 0.00004 -0.00012
Ag1 0.00335 -0.00145 -0.00258
Ag2 -0.00063 0.00371 -0.00146
Ag3 0.00003 0.00015 0.00035
Hg1 0.00021 -0.00039 0.00035
Hg2 -0.00031 -0.00005 0.00006
Hg3 -0.00047 0.00194 -0.00513
Zn1 -0.00323 0.00088 -0.00332
Zn2 0.00002 -0.00021 0.00015
Zn3 -0.00013 -0.00011 0.00003
Zn4 -0.00320 0.00259 -0.00056
Zn5 0.00071 -0.00004 -0.00015
Zn6 0.01233 0.00804 0.00971
Zn7 0.01585 -0.01231 -0.00947
Zn8 -0.00004 0.00018 -0.00007
Zn9 0.00017 0.00011 0.00022
Zn10 0.00011 -0.00012 0.00008
Zn11 -0.00008 -0.00008 -0.00018
Zn12 0.00033 0.00008 -0.00023
Au1 0.00016 0.00007 0.00052
Au2 0.00092 -0.00191 -0.00035
Au3 -0.00396 -0.00330 -0.00204
Au4 -0.00026 -0.00019 -0.00014
Au5 -0.00022 0.00046 -0.00033
Au6 0.00412 -0.00720 0.00667
Au7 -0.00133 -0.00066 -0.00022
Au8 -0.00026 -0.00031 -0.00001
Au9 0.01352 0.00933 -0.00878
Au10 -0.00072 0.00134 -0.00145
Au11 0.00044 0.00014 -0.00078
Au12 -0.00007 0.00042 -0.00035
Au13 -0.00241 0.00013 0.00059
Au14 0.00046 0.00035 0.00213
Au15 0.00030 0.00012 0.00020
Au16 0.00039 0.00004 -0.00150
Au17 0.00292 -0.00027 -0.00005
Au18 0.00582 -0.01072 0.01109
Au19 0.00041 -0.00027 0.00080
Au20 0.00056 0.00030 0.00138
Au21 0.00083 0.00034 0.00018
Au22 -0.05841 0.00173 -0.00090
Au23 -0.00026 -0.00012 0.00031
Au24 -0.00015 0.00011 0.00013
Au25 0.00003 -0.00048 0.00003
Au26 -0.00008 0.00000 0.00002
Au27 -0.00018 -0.00044 -0.00017
Au28 -0.00037 -0.00050 -0.00011
Au29 0.00000 -0.00006 -0.00015
Au30 -0.00075 0.00010 -0.00061
Au31 0.00024 -0.00015 0.00024
Au32 0.00035 -0.00110 -0.00027
Au33 0.00042 0.00034 0.00004
Au34 -0.00086 0.00099 -0.00102
Au35 0.00053 0.00088 -0.00011
Au36 -0.00392 0.00012 0.00114
Tl1 0.01684 0.00800 0.00551
Tl2 -0.00052 -0.00070 0.00017

Au22 moved by -0.01500 0.00004 -0.00010; energy -606824.572571
Na1 -0.00019 0.00029 -0.00024
Na2 -0.00036 -0.00014 -0.00005
Na3 -0.00024 0.00005 0.00037
Na4 -0.00007 0.00016 -0.00027
Ag1 -0.00379 0.00152 0.00164
Ag2 0.00106 -0.00401 0.00162
Ag3 0.00001 0.00015 0.00028
Hg1 0.00042 0.00048 -0.00054
Hg2 -0.00042 0.00012 -0.00062
Hg3 0.00067 -0.00208 0.00546
Zn1 0.00318 -0.00071 0.00350
Zn2 0.00006 0.00035 -0.00025
Zn3 -0.00029 -0.00003 -0.00051
Zn4 0.00322 -0.00248 0.00057
Zn5 -0.00054 -0.00017 0.00036
Zn6 -0.01304 -0.00845 -0.01024
Zn7 -0.01667 0.01329 0.01028
Zn8 -0.00070 -0.00003 -0.00008
Zn9 0.00017 -0.00023 -0.00010
Zn10 0.00004 0.00008 -0.00014
Zn11 -0.00028 0.00005 -0.00012
Zn12 -0.00024 -0.00038 -0.00008
Au1 -0.00032 0.00031 -0.00007
Au2 -0.00074 0.00205 0.00054
Au3 0.00384 0.00323 0.00188
Au4 -0.00023 0.00004 -0.00008
Au5 0.00025 -0.00031 0.00044
Au6 -0.00400 0.00649 -0.00587
Au7 0.00156 0.00024 0.00051
Au8 -0.00001 0.00054 0.00002
Au9 -0.01365 -0.00952 0.00912
Au10 0.00125 -0.00127 0.00143
Au11 -0.00002 -0.00002 0.00058
Au12 0.00003 0.00028 -0.00008
Au13 0.00257 -0.00013 0.00012
Au14 0.00006 -0.00024 -0.00203
Au15 0.00004 -0.00019 -0.00028
Au16 -0.00084 0.00016 0.00126
Au17 -0.00245 0.00010 -0.00017
Au18 -0.00620 0.01091 -0.01169
Au19 -0.00014 -0.00022 -0.00102
Au20 -0.00094 -0.00053 -0.00151
Au21 -0.00091 -0.00053 0.00025
Au22 0.06055 -0.00258 0.00058
Au23 0.00086 -0.00025 0.00009
Au24 -0.00038 -0.00044 -0.00007
Au25 -0.00025 0.00043 0.00011
Au26 0.00033 -0.00010 -0.00042
Au27 -0.00015 0.00025 -0.00029
Au28 -0.00027 0.00033 0.00012
Au29 0.00015 0.00015 0.00001
Au30 0.00044 -0.00081 0.00069
Au31 -0.00046 0.00045 0.00004
Au32 -0.00041 0.00182 0.00040
Au33 0.00021 0.00024 0.00021
Au34 0.00044 -0.00147 0.00156
Au35 -0.00033 -0.00084 -0.00049
Au36 0.00349 0.00008 -0.00091
Tl1 -0.01543 -0.00759 -0.00521
Tl2 0.00000 0.00109 -0.00063

Au22 moved by 0.00263 0.01477 -0.00005; energy -606824.572550
Na1 -0.00011 0.00025 -0.00023
Na2 -0.00020 -0.00032 -0.00027
Na3 -0.00016 0.00043 0.00057
Na4 -0.00004 0.00033 -0.00005
Ag1 -0.00146 -0.00096 -0.00028
Ag2 0.00403 0.01101 -0.00398
Ag3 -0.00015 0.00058 0.00028
Hg1 0.00029 0.00000 0.00008
Hg2 -0.00013 -0.00022 -0.00036
Hg3 0.00185 -0.00227 -0.00427
Zn1 -0.00012 -0.00339 -0.00311
Zn2 -0.00004 0.00028 0.00005
Zn3 -0.00028 0.00004 -0.00042
Zn4 0.00175 0.01857 -0.00380
Zn5 -0.00015 0.00007 0.00012
Zn6 0.01074 0.00187 0.00725
Zn7 -0.01025 0.00253 0.00472
Zn8 -0.00042 0.00004 -0.00032
Zn9 0.00017 -0.00041 -0.00020
Zn10 0.00014 0.00011 0.00005
Zn11 -0.00024 -0.00007 -0.00001
Zn12 0.00017 0.00004 -0.00016
Au1 -0.00015 0.00030 0.00067
Au2 -0.00155 0.00285 0.00041
Au3 -0.00574 0.01423 0.02095
Au4 0.00008 0.00001 -0.00037
Au5 0.00038 0.00155 -0.00154
Au6 -0.00641 0.00183 -0.00437
Au7 -0.00037 -0.00051 -0.00017
Au8 -0.00039 -0.00001 -0.00027
Au9 0.01159 0.00381 -0.00674
Au10 0.00115 -0.00040 0.00050
Au11 0.00011 0.00021 -0.00012
Au12 0.00010 0.00052 -0.00016
Au13 -0.00008 -0.00026 0.00007
Au14 0.00057 -0.00042 0.00075
Au15 0.00041 0.00013 -0.00011
Au16 0.00007 -0.00042 -0.00040
Au17 0.00057 -0.00049 -0.00027
Au18 -0.00842 0.00386 -0.00729
Au19 0.00001 0.00009 0.00059
Au20 0.00003 -0.00026 0.00028
Au21 0.00054 0.00018 0.00026
Au22 -0.00795 -0.06653 -0.01508
Au23 -0.00010 -0.00030 0.00022
Au24 -0.00019 -0.00015 0.00010
Au25 -0.00049 -0.00070 0.00022
Au26 -0.00003 -0.00005 -0.00034
Au27 -0.00034 0.00008 -0.00015
Au28 0.00010 0.00002 0.00010
Au29 0.00007 0.00019 -0.00031
Au30 0.00010 -0.00057 0.00086
Au31 -0.00047 -0.00119 0.00086
Au32 -0.00149 0.00369 0.00038
Au33 0.00021 0.00078 0.00011
Au34 0.00069 -0.00059 0.00109
Au35 0.00081 0.00086 -0.00011
Au36 0.00068 0.00967 0.01037
Tl1 0.01043 -0.00028 0.00313
Tl2 0.00000 -0.00023 0.00021

Au22 moved by -0.00263 -0.01477 0.00005; energy -606824.572528
Na1 -0.00017 0.00030 -0.00016
Na2 0.00005 -0.00031 0.00004
Na3 0.00015 0.00001 0.00064
Na4 0.00001 -0.00012 -0.00033
Ag1 0.00079 0.00115 -0.00051
Ag2 -0.00327 -0.01050 0.00385
Ag3 0.00018 -0.00028 0.00035
Hg1 0.00034 0.00008 -0.00026
Hg2 -0.00061 0.00030 -0.00021
Hg3 -0.00158 0.00205 0.00459
Zn1 0.00003 0.00359 0.00327
Zn2 0.00012 -0.00014 -0.00015
Zn3 -0.00014 -0.00018 -0.00006
Zn4 -0.00192 -0.02009 0.00412
Zn5 0.00033 -0.00029 0.00010
Zn6 -0.01111 -0.00178 -0.00741
Zn7 0.01011 -0.00241 -0.00441
Zn8 -0.00031 0.00012 0.00019
Zn9 0.00018 0.00030 0.00032
Zn10 0.00001 -0.00016 -0.00010
Zn11 -0.00012 0.00004 -0.00029
Zn12 -0.00008 -0.00035 -0.00014
Au1 -0.00001 0.00008 -0.00022
Au2 0.00177 -0.00272 -0.00021
Au3 0.00598 -0.01499 -0.02229
Au4 -0.00059 -0.00017 0.00015
Au5 -0.00035 -0.00141 0.00169
Au6 0.00659 -0.00228 0.00505
Au7 0.00061 0.00007 0.00045
Au8 0.00011 0.00023 0.00029
Au9 -0.01146 -0.00359 0.00683
Au10 -0.00061 0.00045 -0.00052
Au11 0.00030 -0.00009 -0.00008
Au12 -0.00013 0.00018 -0.00027
Au13 0.00026 0.00029 0.00066
Au14 -0.00004 0.00054 -0.00064
Au15 -0.00007 -0.00020 0.00002
Au16 -0.00051 0.00061 0.00014
Au17 0.00002 0.00030 0.00006
Au18 0.00804 -0.00404 0.00693
Au19 0.00025 -0.00057 -0.00082
Au20 -0.00041 0.00002 -0.00042
Au21 -0.00063 -0.00038 0.00018
Au22 0.00880 0.06701 0.01560
Au23 0.00071 -0.00007 0.00018
Au24 -0.00034 -0.00018 -0.00004
Au25 0.00026 0.00063 -0.00006
Au26 0.00027 -0.00003 -0.00005
Au27 0.00001 -0.00027 -0.00031
Au28 -0.00072 -0.00018 -0.00009
Au29 0.00008 -0.00008 0.00015
Au30 -0.00041 -0.00013 -0.00078
Au31 0.00027 0.00153 -0.00060
Au32 0.00139 -0.00292 -0.00025
Au33 0.00042 -0.00019 0.00012
Au34 -0.00111 0.00012 -0.00057
Au35 -0.00063 -0.00085 -0.00050
Au36 -0.00102 -0.00890 -0.00949
Tl1 -0.00959 0.00023 -0.00306
Tl2 -0.00053 0.00061 -0.00067

Au22 moved by 0.00407 0.00068 0.01442; energy -606824.572487
Na1 -0.00010 0.00026 -0.00008
Na2 0.00004 -0.00033 -0.00003
Na3 0.00013 0.00018 0.00070
Na4 0.00005 0.00019 -0.00003
Ag1 -0.00196 0.00020 -0.00194
Ag2 -0.00115 -0.00232 -0.00215
Ag3 -0.00006 -0.00011 0.00035
Hg1 0.00043 0.00021 -0.00018
Hg2 -0.00071 0.00011 -0.00012
Hg3 -0.00593 -0.00407 0.01022
Zn1 -0.00351 -0.00238 0.02438
Zn2 0.00005 -0.00023 0.00015
Zn3 -0.00034 0.00003 0.00008
Zn4 -0.00120 -0.00143 -0.00330
Zn5 0.00069 -0.00027 -0.00004
Zn6 0.01304 0.00677 0.00531
Zn7 -0.00589 0.00341 -0.00203
Zn8 -0.00012 0.00008 0.00017
Zn9 0.00007 -0.00057 -0.00021
Zn10 -0.00001 0.00005 0.00000
Zn11 -0.00011 -0.00006 -0.00011
Zn12 -0.00002 0.00000 -0.00002
Au1 0.00036 0.00081 -0.00106
Au2 0.00000 0.00010 -0.00075
Au3 -0.00506 0.01984 0.01720
Au4 0.00009 -0.00044 -0.00004
Au5 -0.00059 -0.00115 0.00100
Au6 0.00840 -0.00838 0.00551
Au7 -0.00043 -0.00065 -0.00063
Au8 -0.00028 -0.00003 -0.00033
Au9 -0.00462 -0.00244 -0.00081
Au10 -0.00113 0.00139 -0.00116
Au11 0.00029 -0.00023 0.00001
Au12 0.00018 0.00033 -0.00028
Au13 -0.00027 -0.00022 0.00007
Au14 0.00224 0.00055 0.00500
Au15 0.00034 -0.00008 -0.00006
Au16 -0.00095 0.00042 0.00032
Au17 0.00124 -0.00049 -0.00045
Au18 0.00997 -0.01109 0.00791
Au19 0.00060 -0.00006 -0.00109
Au20 0.00170 0.00071 0.00323
Au21 -0.00030 -0.00004 0.00068
Au22 -0.01598 -0.01765 -0.07174
Au23 -0.00014 -0.00053 0.00060
Au24 0.00001 -0.00018 0.00022
Au25 -0.00010 0.00032 0.00012
Au26 0.00019 -0.00028 -0.00021
Au27 -0.00016 -0.00023 -0.00011
Au28 -0.00051 -0.00010 0.00013
Au29 0.00009 0.00013 0.00012
Au30 -0.00090 0.00084 -0.00053
Au31 -0.00033 0.00029 0.00044
Au32 -0.00002 0.00019 -0.00061
Au33 0.00064 0.00042 0.00065
Au34 -0.00127 0.00083 -0.00068
Au35 0.00014 0.00039 -0.00057
Au36 0.00143 0.01224 0.00673
Tl1 0.01183 0.00487 0.00045
Tl2 -0.00014 -0.00015 -0.00034

Au22 moved by -0.00407 -0.00068 -0.01442; energy -606824.572485
Na1 -0.00018 0.00029 -0.00030
Na2 -0.00018 -0.00029 -0.00020
Na3 -0.00014 0.00026 0.00051
Na4 -0.00008 0.00001 -0.00035
Ag1 0.00132 -0.00003 0.00115
Ag2 0.00164 0.00200 0.00239
Ag3 0.00010 0.00040 0.00028
Hg1 0.00021 -0.00012 0.00000
Hg2 -0.00004 -0.00003 -0.00046
Hg3 0.00648 0.00410 -0.01035
Zn1 0.00310 0.00234 -0.02234
Zn2 0.00002 0.00036 -0.00025
Zn3 -0.00008 -0.00018 -0.00054
Zn4 0.00118 0.00158 0.00330
Zn5 -0.00051 0.00004 0.00025
Zn6 -0.01375 -0.00706 -0.00547
Zn7 0.00601 -0.00331 0.00212
Zn8 -0.00062 0.00007 -0.00031
Zn9 0.00027 0.00045 0.00035
Zn10 0.00016 -0.00010 -0.00006
Zn11 -0.00026 0.00003 -0.00019
Zn12 0.00011 -0.00030 -0.00029
Au1 -0.00051 -0.00043 0.00150
Au2 0.00019 0.00007 0.00096
Au3 0.00532 -0.02109 -0.01829
Au4 -0.00061 0.00028 -0.00018
Au5 0.00061 0.00128 -0.00087
Au6 -0.00801 0.00755 -0.00475
Au7 0.00068 0.00021 0.00091
Au8 -0.00001 0.00026 0.00034
Au9 0.00515 0.00274 0.00059
Au10 0.00166 -0.00132 0.00114
Au11 0.00013 0.00035 -0.00021
Au12 -0.00022 0.00038 -0.00015
Au13 0.00045 0.00024 0.00066
Au14 -0.00176 -0.00044 -0.00499
Au15 0.00001 -0.00001 -0.00001
Au16 0.00050 -0.00024 -0.00058
Au17 -0.00066 0.00030 0.00025
Au18 -0.01065 0.01143 -0.00843
Au19 -0.00034 -0.00042 0.00088
Au20 -0.00202 -0.00093 -0.00327
Au21 0.00019 -0.00017 -0.00024
Au22 0.01673 0.01776 0.07159
Au23 0.00076 0.00016 -0.00021
Au24 -0.00054 -0.00014 -0.00018
Au25 -0.00011 -0.00036 0.00001
Au26 0.00006 0.00020 -0.00018
Au27 -0.00017 0.00004 -0.00035
Au28 -0.00012 -0.00007 -0.00012
Au29 0.00005 -0.00004 -0.00027
Au30 0.00058 -0.00155 0.00061
Au31 0.00012 0.00001 -0.00015
Au32 -0.00004 0.00053 0.00073
Au33 0.00000 0.00017 -0.00041
Au34 0.00085 -0.00130 0.00122
Au35 0.00007 -0.00034 -0.00002
Au36 -0.00177 -0.01140 -0.00618
Tl1 -0.01096 -0.00475 -0.00050
Tl2 -0.00038 0.00052 -0.00012

Au23 moved by 0.01500 -0.00004 0.00010; energy -606824.572478
Na1 -0.00009 0.00031 -0.00020
Na2 -0.00001 -0.00046 -0.00012
Na3 0.00002 0.00013 0.00054
Na4 0.01231 -0.00625 -0.00608
Ag1 -0.00033 0.00024 -0.00027
Ag2 0.00028 -0.00001 0.00132
Ag3 -0.00001 0.00032 0.00032
Hg1 0.00033 0.00007 -0.00001
Hg2 -0.00147 0.00051 -0.00419
Hg3 0.00028 -0.00012 0.00059
Zn1 0.00060 0.00038 0.00027
Zn2 -0.00265 0.00677 -0.00259
Zn3 -0.00016 -0.00047 -0.00021
Zn4 0.00025 -0.00009 0.00019
Zn5 0.00057 -0.00023 -0.00024
Zn6 0.00006 0.00012 -0.00004
Zn7 -0.00120 0.00004 -0.00011
Zn8 -0.00031 0.00003 0.00016
Zn9 0.00057 0.00004 0.00013
Zn10 0.00048 0.00012 0.00007
Zn11 -0.00001 -0.00007 0.00007
Zn12 0.02806 0.01219 0.01266
Au1 -0.00004 0.00009 0.00022
Au2 0.00033 0.00005 -0.00002
Au3 0.00026 -0.00017 -0.00017
Au4 -0.00004 -0.00037 -0.00001
Au5 0.00051 -0.00136 -0.00014
Au6 0.00021 -0.00070 0.00009
Au7 -0.00038 0.00006 -0.00028
Au8 -0.00008 -0.00007 0.00006
Au9 0.00036 0.00024 -0.00022
Au10 0.00063 0.00094 -0.00015
Au11 -0.00063 0.00097 -0.00118
Au12 0.00016 0.00034 -0.00011
Au13 0.01618 -0.01049 -0.01047
Au14 0.00037 -0.00017 -0.00010
Au15 0.00267 0.00081 -0.00155
Au16 -0.00004 0.00006 -0.00003
Au17 -0.00018 -0.00036 -0.00005
Au18 0.00012 -0.00039 0.00061
Au19 0.00459 -0.01067 0.00952
Au20 -0.00255 0.00526 -0.00227
Au21 0.00011 0.00006 0.00071
Au22 -0.00035 -0.00055 -0.00024
Au23 -0.07438 -0.00506 -0.00317
Au24 -0.00037 -0.00018 0.00009
Au25 -0.00007 0.00036 -0.00009
Au26 0.00049 0.00020 -0.00002
Au27 0.00371 0.00280 -0.00288
Au28 -0.00275 0.00164 -0.00552
Au29 0.00067 0.00022 0.00173
Au30 -0.00142 -0.00112 -0.00031
Au31 0.00397 -0.00750 0.00584
Au32 -0.00001 0.00041 0.00027
Au33 -0.00214 0.00256 0.00369
Au34 -0.00025 -0.00014 0.00009
Au35 -0.00067 0.00113 -0.00125
Au36 0.01576 0.00736 0.00549
Tl1 -0.00277 0.00004 0.00020
Tl2 0.00045 0.00014 -0.00062

Au23 moved by -0.01500 0.00004 -0.00010; energy -606824.572495
Na1 -0.00019 0.00024 -0.00019
Na2 -0.00013 -0.00016 -0.00012
Na3 -0.00003 0.00031 0.00067
Na4 -0.01288 0.00678 0.00598
Ag1 -0.00033 -0.00007 -0.00053
Ag2 0.00020 -0.00034 -0.00114
Ag3 0.00005 -0.00002 0.00031
Hg1 0.00030 0.00002 -0.00017
Hg2 0.00080 -0.00044 0.00364
Hg3 -0.00003 -0.00004 -0.00019
Zn1 -0.00070 -0.00022 -0.00006
Zn2 0.00263 -0.00664 0.00250
Zn3 -0.00026 0.00033 -0.00027
Zn4 -0.00026 0.00019 -0.00017
Zn5 -0.00037 0.00000 0.00044
Zn6 -0.00001 0.00000 0.00016
Zn7 0.00134 0.00007 0.00028
Zn8 -0.00040 0.00013 -0.00030
Zn9 -0.00023 -0.00015 0.00001
Zn10 -0.00031 -0.00016 -0.00011
Zn11 -0.00035 0.00004 -0.00040
Zn12 -0.02612 -0.01168 -0.01201
Au1 -0.00012 0.00028 0.00023
Au2 -0.00014 0.00012 0.00022
Au3 -0.00029 0.00006 -0.00007
Au4 -0.00045 0.00022 -0.00020
Au5 -0.00049 0.00152 0.00025
Au6 -0.00023 0.00030 0.00040
Au7 0.00061 -0.00050 0.00055
Au8 -0.00019 0.00029 -0.00005
Au9 0.00012 0.00003 0.00008
Au10 -0.00008 -0.00085 0.00013
Au11 0.00106 -0.00085 0.00098
Au12 -0.00020 0.00036 -0.00032
Au13 -0.01500 0.00986 0.01060
Au14 0.00015 0.00029 0.00021
Au15 -0.00234 -0.00089 0.00149
Au16 -0.00040 0.00012 -0.00024
Au17 0.00079 0.00016 -0.00016
Au18 -0.00024 0.00013 -0.00075
Au19 -0.00413 0.00979 -0.00934
Au20 0.00224 -0.00554 0.00218
Au21 -0.00021 -0.00027 -0.00026
Au22 0.00077 0.00008 0.00034
Au23 0.07397 0.00499 0.00358
Au24 -0.00017 -0.00013 -0.00004
Au25 -0.00014 -0.00040 0.00023
Au26 -0.00021 -0.00026 -0.00035
Au27 -0.00401 -0.00294 0.00238
Au28 0.00203 -0.00176 0.00548
Au29 -0.00053 -0.00012 -0.00185
Au30 0.00109 0.00040 0.00038
Au31 -0.00437 0.00817 -0.00592
Au32 -0.00005 0.00030 -0.00014
Au33 0.00273 -0.00206 -0.00353
Au34 -0.00016 -0.00033 0.00046
Au35 0.00089 -0.00107 0.00065
Au36 -0.01740 -0.00782 -0.00587
Tl1 0.00333 -0.00009 -0.00023
Tl2 -0.00097 0.00023 0.00016

Au23 moved by 0.00263 0.01477 -0.00005; energy -606824.572486
Na1 -0.00017 0.00029 -0.00001
Na2 -0.00009 -0.00038 -0.00014
Na3 -0.00016 0.00060 0.00060
Na4 -0.00476 0.00034 0.00187
Ag1 -0.00043 -0.00021 -0.00121
Ag2 0.00025 -0.00037 0.00053
Ag3 0.00002 0.00016 0.00046
Hg1 0.00064 0.00022 -0.00001
Hg2 0.00120 -0.00458 -0.00558
Hg3 0.00028 0.00005 0.00025
Zn1 0.00019 0.00107 0.00025
Zn2 0.00744 0.03338 -0.01202
Zn3 -0.00004 -0.00078 0.00018
Zn4 0.00018 0.00061 -0.00009
Zn5 0.00021 0.00003 0.00010
Zn6 0.00004 0.00016 -0.00013
Zn7 -0.00019 -0.00020 -0.00020
Zn8 -0.00024 0.00034 0.00007
Zn9 -0.00003 0.00010 -0.00020
Zn10 -0.00011 0.00007 -0.00014
Zn11 -0.00008 0.00003 -0.00037
Zn12 0.01596 0.00094 0.00655
Au1 0.00000 0.00028 0.00026
Au2 0.00013 0.00002 0.00042
Au3 0.00005 0.00014 -0.00027
Au4 0.00013 -0.00133 -0.00193
Au5 -0.00108 0.00348 -0.00020
Au6 -0.00031 -0.00206 0.00069
Au7 0.00038 -0.00043 0.00047
Au8 -0.00031 0.00027 -0.00028
Au9 0.00041 0.00046 -0.00022
Au10 0.00131 0.00126 -0.00013
Au11 0.00118 -0.00046 0.00076
Au12 -0.00016 0.00027 -0.00019
Au13 -0.00705 -0.00046 0.00309
Au14 0.00015 -0.00025 -0.00010
Au15 0.00209 0.00032 -0.00126
Au16 -0.00055 0.00034 -0.00030
Au17 -0.00007 -0.00031 -0.00038
Au18 -0.00033 0.00008 0.00046
Au19 -0.00783 0.00217 -0.00598
Au20 0.00468 0.01913 -0.00585
Au21 0.00005 -0.00030 0.00017
Au22 0.00019 -0.00041 -0.00037
Au23 -0.01793 -0.07172 0.00301
Au24 -0.00033 0.00035 -0.00004
Au25 0.00008 -0.00017 0.00056
Au26 0.00014 -0.00015 -0.00034
Au27 0.00332 0.00108 -0.00211
Au28 0.00100 -0.00450 -0.00515
Au29 0.00063 -0.00018 0.00096
Au30 -0.00104 -0.00064 -0.00020
Au31 -0.00897 0.00217 -0.00470
Au32 -0.00003 -0.00001 0.00009
Au33 -0.00244 0.01091 0.01308
Au34 -0.00020 -0.00014 0.00014
Au35 0.00092 -0.00048 0.00005
Au36 0.01226 0.00077 0.00450
Tl1 0.00014 0.00831 0.01058
Tl2 -0.00072 0.00028 -0.00006

Au23 moved by -0.00263 -0.01477 0.00005; energy -606824.572505
Na1 -0.00011 0.00026 -0.00038
Na2 -0.00005 -0.00024 -0.00010
Na3 0.00015 -0.00016 0.00061
Na4 0.00472 -0.00019 -0.00226
Ag1 -0.00022 0.00041 0.00044
Ag2 0.00023 0.00002 -0.00035
Ag3 0.00001 0.00014 0.00018
Hg1 0.00000 -0.00013 -0.00017
Hg2 -0.00193 0.00471 0.00505
Hg3 -0.00004 -0.00021 0.00015
Zn1 -0.00030 -0.00090 -0.00004
Zn2 -0.00685 -0.03079 0.01101
Zn3 -0.00039 0.00063 -0.00065
Zn4 -0.00018 -0.00051 0.00011
Zn5 -0.00002 -0.00027 0.00012
Zn6 0.00001 -0.00003 0.00026
Zn7 0.00033 0.00032 0.00039
Zn8 -0.00048 -0.00019 -0.00021
Zn9 0.00038 -0.00020 0.00035
Zn10 0.00026 -0.00012 0.00008
Zn11 -0.00029 -0.00006 0.00005
Zn12 -0.01536 -0.00129 -0.00662
Au1 -0.00016 0.00009 0.00019
Au2 0.00006 0.00015 -0.00023
Au3 -0.00007 -0.00024 0.00003
Au4 -0.00062 0.00116 0.00170
Au5 0.00106 -0.00328 0.00032
Au6 0.00028 0.00163 -0.00020
Au7 -0.00014 -0.00002 -0.00020
Au8 0.00003 -0.00005 0.00029
Au9 0.00007 -0.00019 0.00007
Au10 -0.00073 -0.00115 0.00012
Au11 -0.00076 0.00058 -0.00096
Au12 0.00013 0.00043 -0.00023
Au13 0.00728 0.00057 -0.00234
Au14 0.00037 0.00037 0.00021
Au15 -0.00176 -0.00038 0.00118
Au16 0.00011 -0.00016 0.00003
Au17 0.00066 0.00012 0.00018
Au18 0.00020 -0.00034 -0.00059
Au19 0.00836 -0.00271 0.00595
Au20 -0.00548 -0.02094 0.00628
Au21 -0.00015 0.00009 0.00029
Au22 0.00025 -0.00004 0.00047
Au23 0.01835 0.07007 -0.00273
Au24 -0.00020 -0.00067 0.00009
Au25 -0.00029 0.00012 -0.00043
Au26 0.00012 0.00007 -0.00004
Au27 -0.00363 -0.00128 0.00163
Au28 -0.00167 0.00427 0.00520
Au29 -0.00048 0.00026 -0.00110
Au30 0.00074 -0.00006 0.00028
Au31 0.00851 -0.00182 0.00477
Au32 -0.00004 0.00073 0.00003
Au33 0.00307 -0.00971 -0.01211
Au34 -0.00021 -0.00033 0.00040
Au35 -0.00070 0.00055 -0.00065
Au36 -0.01313 -0.00054 -0.00449
Tl1 0.00044 -0.00864 -0.01103
Tl2 0.00020 0.00009 -0.00039

Au23 moved by 0.00407 0.00068 0.01442; energy -606824.572475
Na1 -0.00018 0.00048 -0.00008
Na2 -0.00004 -0.00029 -0.00012
Na3 -0.00002 0.00027 0.00041
Na4 -0.00288 0.00138 -0.00067
Ag1 -0.00028 -0.00077 -0.00069
Ag2 0.00133 0.00030 0.00187
Ag3 -0.00005 -0.00015 0.00054
Hg1 0.00044 -0.00012 0.00002
Hg2 -0.01040 -0.00405 0.02302
Hg3 0.00008 -0.00011 0.00063
Zn1 -0.00006 0.00019 0.00036
Zn2 -0.00334 -0.00737 -0.00267
Zn3 -0.00022 -0.00020 0.00003
Zn4 -0.00005 -0.00016 0.00031
Zn5 -0.00003 -0.00011 0.00064
Zn6 0.00000 -0.00004 0.00009
Zn7 -0.00015 -0.00026 -0.00057
Zn8 -0.00027 0.00006 -0.00013
Zn9 0.00000 0.00002 0.00019
Zn10 0.00069 0.00008 0.00033
Zn11 0.00015 0.00023 -0.00060
Zn12 0.02086 0.00774 0.00472
Au1 -0.00001 0.00023 0.00017
Au2 0.00023 -0.00022 -0.00020
Au3 0.00009 -0.00015 0.00021
Au4 0.00013 -0.00180 -0.00118
Au5 -0.00018 0.00002 -0.00062
Au6 0.00006 -0.00015 0.00003
Au7 -0.00035 0.00022 -0.00031
Au8 -0.00008 -0.00030 0.00008
Au9 0.00021 0.00025 -0.00015
Au10 0.00075 0.00067 -0.00027
Au11 -0.00105 0.00076 -0.00112
Au12 0.00016 0.00034 -0.00017
Au13 -0.00541 0.00145 -0.00358
Au14 0.00041 0.00011 -0.00018
Au15 -0.00072 -0.00025 -0.00015
Au16 -0.00019 0.00016 -0.00040
Au17 0.00020 -0.00035 -0.00047
Au18 0.00048 0.00020 -0.00103
Au19 0.00979 -0.01105 0.00693
Au20 -0.00267 -0.00332 -0.00442
Au21 0.00028 -0.00013 0.00044
Au22 0.00017 -0.00032 0.00033
Au23 -0.02296 -0.00207 -0.06860
Au24 -0.00025 -0.00017 0.00010
Au25 0.00004 0.00012 0.00035
Au26 -0.00034 -0.00024 -0.00020
Au27 -0.00123 -0.00064 -0.00031
Au28 -0.00613 -0.00284 0.02039
Au29 0.00231 0.00052 0.00376
Au30 -0.00113 -0.00054 -0.00036
Au31 0.00970 -0.00911 0.00653
Au32 0.00023 0.00041 0.00051
Au33 -0.00055 0.01348 0.00832
Au34 -0.00008 -0.00049 0.00020
Au35 -0.00123 0.00127 -0.00122
Au36 0.01327 0.00580 0.00298
Tl1 0.00015 0.01087 0.00651
Tl2 0.00030 0.00016 -0.00053

Au23 moved by -0.00407 -0.00068 -0.01442; energy -606824.572525
Na1 -0.00009 0.00007 -0.00030
Na2 -0.00011 -0.00033 -0.00011
Na3 0.00001 0.00018 0.00079
Na4 0.00288 -0.00119 0.00023
Ag1 -0.00038 0.00097 -0.00009
Ag2 -0.00088 -0.00065 -0.00174
Ag3 0.00010 0.00046 0.00010
Hg1 0.00020 0.00021 -0.00020
Hg2 0.00913 0.00385 -0.02220
Hg3 0.00016 -0.00005 -0.00023
Zn1 -0.00003 -0.00001 -0.00014
Zn2 0.00344 0.00755 0.00267
Zn3 -0.00021 0.00005 -0.00051
Zn4 0.00004 0.00026 -0.00029
Zn5 0.00022 -0.00012 -0.00044
Zn6 0.00005 0.00017 0.00004
Zn7 0.00029 0.00038 0.00076
Zn8 -0.00044 0.00010 0.00000
Zn9 0.00035 -0.00013 -0.00004
Zn10 -0.00052 -0.00013 -0.00038
Zn11 -0.00051 -0.00026 0.00027
Zn12 -0.01984 -0.00770 -0.00490
Au1 -0.00015 0.00015 0.00028
Au2 -0.00005 0.00040 0.00040
Au3 -0.00012 0.00004 -0.00045
Au4 -0.00063 0.00165 0.00095
Au5 0.00021 0.00013 0.00073
Au6 -0.00009 -0.00024 0.00047
Au7 0.00059 -0.00066 0.00058
Au8 -0.00020 0.00053 -0.00007
Au9 0.00027 0.00003 0.00001
Au10 -0.00021 -0.00060 0.00025
Au11 0.00147 -0.00064 0.00092
Au12 -0.00020 0.00035 -0.00025
Au13 0.00550 -0.00135 0.00445
Au14 0.00011 0.00000 0.00028
Au15 0.00108 0.00019 0.00004
Au16 -0.00025 0.00003 0.00013
Au17 0.00039 0.00018 0.00027
Au18 -0.00059 -0.00045 0.00086
Au19 -0.00901 0.01004 -0.00680
Au20 0.00230 0.00316 0.00421
Au21 -0.00038 -0.00009 0.00000
Au22 0.00027 -0.00014 -0.00023
Au23 0.02336 0.00112 0.06867
Au24 -0.00028 -0.00015 -0.00005
Au25 -0.00024 -0.00016 -0.00023
Au26 0.00061 0.00014 -0.00018
Au27 0.00088 0.00044 -0.00012
Au28 0.00590 0.00297 -0.02178
Au29 -0.00212 -0.00041 -0.00383
Au30 0.00082 -0.00017 0.00044
Au31 -0.01043 0.00993 -0.00663
Au32 -0.00031 0.00032 -0.00038
Au33 0.00120 -0.01223 -0.00769
Au34 -0.00033 0.00002 0.00034
Au35 0.00144 -0.00121 0.00063
Au36 -0.01430 -0.00587 -0.00286
Tl1 0.00043 -0.01133 -0.00675
Tl2 -0.00083 0.00022 0.00008

Au24 moved by 0.01500 -0.00004 0.00010; energy -606824.572439
Na1 0.00017 -0.00004 -0.00017
Na2 -0.00012 -0.00032 -0.00014
Na3 -0.00081 0.00085 -0.00414
Na4 -0.00006 0.00020 -0.00018
Ag1 -0.00035 0.00027 0.00075
Ag2 0.00025 -0.00016 0.00008
Ag3 0.00002 -0.00010 0.00048
Hg1 0.02385 -0.01163 -0.01364
Hg2 -0.00028 -0.00097 -0.00041
Hg3 -0.00299 0.00033 0.00104
Zn1 0.00034 0.00026 0.00024
Zn2 -0.00001 0.00036 0.00018
Zn3 0.02768 0.01255 0.01248
Zn4 0.00006 0.00000 0.00014
Zn5 0.00025 -0.00009 0.00007
Zn6 0.00050 0.00007 -0.00029
Zn7 0.00011 0.00010 0.00018
Zn8 -0.00113 -0.00002 -0.00033
Zn9 -0.00252 0.00592 -0.00242
Zn10 0.00063 0.00030 0.00012
Zn11 0.00007 -0.00027 0.00003
Zn12 0.00007 -0.00046 -0.00010
Au1 -0.00069 0.00024 0.00042
Au2 0.00003 0.00034 0.00031
Au3 -0.00290 0.00149 -0.00633
Au4 0.00388 0.00263 -0.00255
Au5 -0.00208 -0.00026 0.00008
Au6 0.00061 0.00003 0.00197
Au7 0.00007 -0.00029 0.00028
Au8 0.00295 -0.00590 0.00679
Au9 0.00018 0.00024 -0.00009
Au10 -0.00366 0.00164 0.00260
Au11 0.01305 0.00877 0.00722
Au12 -0.00075 0.00139 -0.00115
Au13 0.00022 -0.00005 0.00011
Au14 0.01890 -0.01209 -0.01204
Au15 0.00024 0.00008 0.00007
Au16 0.00223 0.00176 -0.00204
Au17 0.00040 -0.00014 -0.00015
Au18 -0.00035 -0.00047 -0.00009
Au19 -0.00097 0.00514 -0.00377
Au20 0.00492 -0.01093 0.01080
Au21 -0.00026 0.00003 0.00047
Au22 0.00033 -0.00017 0.00031
Au23 0.00020 -0.00023 0.00024
Au24 -0.08181 -0.00014 0.00419
Au25 0.00009 0.00018 -0.00004
Au26 0.00017 -0.00032 -0.00018
Au27 -0.00011 -0.00037 -0.00017
Au28 -0.00036 0.00014 0.00001
Au29 0.00038 -0.00067 -0.00034
Au30 0.00033 -0.00170 -0.00014
Au31 -0.00007 0.00005 0.00009
Au32 -0.00048 0.00081 -0.00034
Au33 0.00064 0.00090 0.00031
Au34 -0.00022 -0.00035 0.00034
Au35 0.00034 -0.00008 -0.00030
Au36 -0.00115 0.00107 -0.00090
Tl1 0.00028 -0.00013 0.00029
Tl2 -0.00037 0.00023 -0.00026

Au24 moved by -0.01500 0.00004 -0.00010; energy -606824.572418
Na1 -0.00044 0.00058 -0.00021
Na2 -0.00002 -0.00030 -0.00010
Na3 0.00074 -0.00041 0.00536
Na4 0.00002 0.00000 -0.00021
Ag1 -0.00030 -0.00008 -0.00153
Ag2 0.00023 -0.00017 0.00012
Ag3 0.00002 0.00041 0.00014
Hg1 -0.02178 0.01092 0.01270
Hg2 -0.00045 0.00105 -0.00016
Hg3 0.00321 -0.00049 -0.00064
Zn1 -0.00046 -0.00009 -0.00003
Zn2 0.00009 -0.00021 -0.00028
Zn3 -0.02994 -0.01359 -0.01397
Zn4 -0.00007 0.00009 -0.00010
Zn5 -0.00007 -0.00014 0.00015
Zn6 -0.00045 0.00007 0.00044
Zn7 0.00002 0.00003 0.00001
Zn8 0.00040 0.00021 0.00022
Zn9 0.00294 -0.00600 0.00255
Zn10 -0.00048 -0.00034 -0.00017
Zn11 -0.00044 0.00023 -0.00033
Zn12 0.00002 0.00017 -0.00022
Au1 0.00050 0.00013 0.00003
Au2 0.00016 -0.00018 -0.00012
Au3 0.00297 -0.00161 0.00602
Au4 -0.00440 -0.00284 0.00239
Au5 0.00209 0.00043 0.00006
Au6 -0.00063 -0.00043 -0.00149
Au7 0.00016 -0.00015 -0.00001
Au8 -0.00307 0.00583 -0.00647
Au9 0.00030 0.00003 -0.00006
Au10 0.00423 -0.00153 -0.00255
Au11 -0.01171 -0.00809 -0.00697
Au12 0.00072 -0.00070 0.00073
Au13 -0.00003 0.00007 0.00062
Au14 -0.01954 0.01301 0.01286
Au15 0.00010 -0.00016 -0.00015
Au16 -0.00265 -0.00154 0.00173
Au17 0.00019 -0.00006 -0.00006
Au18 0.00021 0.00021 -0.00006
Au19 0.00115 -0.00551 0.00350
Au20 -0.00555 0.01115 -0.01140
Au21 0.00017 -0.00025 -0.00002
Au22 0.00010 -0.00029 -0.00021
Au23 0.00040 -0.00014 0.00016
Au24 0.08209 -0.00012 -0.00344
Au25 -0.00030 -0.00022 0.00018
Au26 0.00009 0.00024 -0.00022
Au27 -0.00022 0.00019 -0.00030
Au28 -0.00028 -0.00030 -0.00001
Au29 -0.00025 0.00075 0.00020
Au30 -0.00065 0.00098 0.00023
Au31 -0.00014 0.00025 0.00019
Au32 0.00042 -0.00009 0.00047
Au33 -0.00002 -0.00035 -0.00008
Au34 -0.00019 -0.00012 0.00020
Au35 -0.00013 0.00014 -0.00029
Au36 0.00077 -0.00087 0.00112
Tl1 0.00027 0.00009 -0.00030
Tl2 -0.00016 0.00013 -0.00021

Au24 moved by 0.00263 0.01477 -0.00005; energy -606824.572468
Na1 -0.00035 0.00032 -0.00026
Na2 -0.00007 -0.00024 0.00000
Na3 0.00058 -0.00081 -0.00302
Na4 -0.00002 0.00002 -0.00023
Ag1 -0.00025 -0.00004 0.00013
Ag2 0.00032 -0.00060 -0.00065
Ag3 0.00009 0.00007 0.00045
Hg1 -0.00952 -0.00050 0.00256
Hg2 -0.00155 0.00218 -0.00017
Hg3 -0.00001 0.00755 0.01005
Zn1 -0.00016 0.00012 -0.00005
Zn2 -0.00003 0.00039 -0.00030
Zn3 0.01703 0.00149 0.00681
Zn4 0.00008 0.00022 0.00005
Zn5 0.00011 -0.00018 -0.00003
Zn6 0.00003 0.00003 0.00004
Zn7 0.00008 0.00026 0.00016
Zn8 -0.00063 -0.00009 -0.00023
Zn9 0.00595 0.02916 -0.01087
Zn10 0.00035 0.00089 -0.00006
Zn11 0.00006 0.00034 -0.00017
Zn12 0.00022 -0.00083 0.00025
Au1 -0.00006 0.00005 -0.00006
Au2 0.00042 0.00000 0.00031
Au3 0.00121 -0.00511 -0.00617
Au4 0.00329 0.00151 -0.00192
Au5 -0.00073 -0.00025 -0.00034
Au6 0.00062 -0.00072 0.00113
Au7 0.00016 -0.00083 0.00015
Au8 -0.00683 0.00138 -0.00439
Au9 0.00020 0.00032 -0.00018
Au10 -0.00053 0.01058 0.01408
Au11 0.01069 0.00049 0.00393
Au12 0.00073 -0.00014 0.00008
Au13 0.00026 0.00021 -0.00004
Au14 -0.00803 0.00057 0.00294
Au15 0.00013 0.00004 -0.00026
Au16 0.00150 0.00036 -0.00119
Au17 0.00030 0.00013 -0.00003
Au18 -0.00022 -0.00020 -0.00032
Au19 0.00744 0.02239 -0.00906
Au20 -0.00839 0.00228 -0.00687
Au21 -0.00009 -0.00007 0.00014
Au22 0.00050 -0.00025 0.00000
Au23 0.00026 0.00032 0.00019
Au24 -0.01475 -0.07468 0.00405
Au25 -0.00020 -0.00022 0.00035
Au26 0.00003 0.00035 -0.00014
Au27 0.00001 -0.00122 -0.00195
Au28 -0.00028 0.00019 -0.00007
Au29 -0.00017 -0.00184 0.00020
Au30 -0.00146 0.00282 -0.00002
Au31 -0.00021 0.00041 -0.00012
Au32 0.00030 0.00002 0.00038
Au33 0.00145 0.00143 0.00018
Au34 -0.00047 0.00017 0.00034
Au35 0.00006 0.00002 -0.00055
Au36 0.00076 -0.00054 0.00097
Tl1 0.00023 0.00003 -0.00027
Tl2 -0.00048 0.00025 0.00006

Au24 moved by -0.00263 -0.01477 0.00005; energy -606824.572471
Na1 0.00007 0.00023 -0.00013
Na2 -0.00008 -0.00039 -0.00023
Na3 -0.00061 0.00121 0.00425
Na4 -0.00001 0.00018 -0.00016
Ag1 -0.00041 0.00022 -0.00093
Ag2 0.00016 0.00025 0.00083
Ag3 -0.00005 0.00023 0.00017
Hg1 0.01026 0.00066 -0.00275
Hg2 0.00077 -0.00208 -0.00039
Hg3 0.00023 -0.00740 -0.00922
Zn1 0.00006 0.00006 0.00026
Zn2 0.00011 -0.00025 0.00018
Zn3 -0.01802 -0.00160 -0.00756
Zn4 -0.00009 -0.00013 0.00000
Zn5 0.00009 -0.00005 0.00024
Zn6 0.00002 0.00011 0.00009
Zn7 0.00007 -0.00013 0.00004
Zn8 -0.00009 0.00025 0.00010
Zn9 -0.00604 -0.03156 0.01191
Zn10 -0.00018 -0.00092 0.00001
Zn11 -0.00043 -0.00038 -0.00012
Zn12 -0.00012 0.00054 -0.00058
Au1 -0.00010 0.00032 0.00051
Au2 -0.00023 0.00016 -0.00010
Au3 -0.00121 0.00510 0.00581
Au4 -0.00380 -0.00166 0.00171
Au5 0.00076 0.00040 0.00045
Au6 -0.00064 0.00032 -0.00065
Au7 0.00008 0.00039 0.00013
Au8 0.00673 -0.00119 0.00455
Au9 0.00028 -0.00005 0.00004
Au10 0.00106 -0.01123 -0.01488
Au11 -0.00988 -0.00040 -0.00400
Au12 -0.00076 0.00083 -0.00050
Au13 -0.00006 -0.00018 0.00075
Au14 0.00844 -0.00052 -0.00283
Au15 0.00021 -0.00011 0.00017
Au16 -0.00193 -0.00019 0.00091
Au17 0.00029 -0.00033 -0.00018
Au18 0.00010 -0.00006 0.00017
Au19 -0.00664 -0.02098 0.00815
Au20 0.00772 -0.00245 0.00653
Au21 -0.00001 -0.00015 0.00030
Au22 -0.00008 -0.00021 0.00010
Au23 0.00034 -0.00069 0.00022
Au24 0.01448 0.07514 -0.00356
Au25 -0.00002 0.00017 -0.00020
Au26 0.00023 -0.00044 -0.00025
Au27 -0.00034 0.00106 0.00151
Au28 -0.00035 -0.00036 0.00007
Au29 0.00032 0.00196 -0.00035
Au30 0.00119 -0.00359 0.00010
Au31 0.00001 -0.00011 0.00040
Au32 -0.00037 0.00070 -0.00025
Au33 -0.00087 -0.00089 0.00004
Au34 0.00006 -0.00065 0.00020
Au35 0.00016 0.00005 -0.00005
Au36 -0.00115 0.00074 -0.00076
Tl1 0.00032 -0.00007 0.00026
Tl2 -0.00005 0.00012 -0.00052

Au24 moved by 0.00407 0.00068 0.01442; energy -606824.572547
Na1 0.00002 0.00016 -0.00012
Na2 -0.00014 -0.00029 0.00000
Na3 -0.00501 -0.00260 0.01579
Na4 -0.00002 0.00010 -0.00019
Ag1 0.00080 0.00045 0.00141
Ag2 0.00029 -0.00125 -0.00041
Ag3 0.00009 0.00008 0.00042
Hg1 -0.00249 -0.00077 -0.00372
Hg2 -0.00022 0.00009 -0.00102
Hg3 0.00030 0.00999 0.00641
Zn1 0.00054 0.00008 0.00046
Zn2 -0.00002 0.00027 0.00017
Zn3 0.02100 0.00810 0.00490
Zn4 0.00013 0.00052 -0.00044
Zn5 0.00009 -0.00022 0.00003
Zn6 -0.00002 0.00022 0.00067
Zn7 0.00012 0.00021 0.00015
Zn8 -0.00028 -0.00022 -0.00035
Zn9 -0.00287 -0.00729 -0.00220
Zn10 0.00031 0.00003 0.00013
Zn11 -0.00010 -0.00017 0.00017
Zn12 0.00010 -0.00047 0.00009
Au1 -0.00040 -0.00004 0.00017
Au2 0.00012 0.00000 0.00053
Au3 -0.00653 -0.00364 0.02394
Au4 -0.00171 -0.00070 -0.00058
Au5 -0.00081 -0.00038 -0.00074
Au6 0.00228 0.00025 0.00364
Au7 0.00020 -0.00028 0.00022
Au8 0.00729 -0.00626 0.00460
Au9 -0.00016 0.00009 0.00014
Au10 -0.00032 0.00845 0.00815
Au11 0.01026 0.00495 0.00203
Au12 -0.00121 0.00162 -0.00114
Au13 0.00002 -0.00028 0.00045
Au14 -0.00659 0.00183 -0.00357
Au15 -0.00013 0.00007 -0.00018
Au16 -0.00066 0.00024 -0.00004
Au17 0.00039 -0.00028 0.00023
Au18 -0.00002 -0.00060 -0.00024
Au19 -0.00274 -0.00193 -0.00311
Au20 0.00726 -0.00917 0.00842
Au21 0.00005 -0.00007 0.00043
Au22 0.00035 -0.00016 0.00029
Au23 0.00034 -0.00025 0.00027
Au24 -0.01790 -0.00067 -0.06400
Au25 -0.00011 -0.00049 -0.00005
Au26 0.00014 -0.00002 -0.00021
Au27 0.00009 -0.00165 -0.00130
Au28 -0.00027 -0.00008 0.00028
Au29 0.00015 0.00034 0.00015
Au30 -0.00041 -0.00055 -0.00031
Au31 -0.00007 -0.00007 0.00034
Au32 -0.00073 0.00083 -0.00040
Au33 0.00095 0.00079 0.00001
Au34 -0.00027 -0.00023 0.00015
Au35 0.00033 0.00000 -0.00042
Au36 -0.00139 0.00106 -0.00101
Tl1 0.00025 -0.00029 0.00061
Tl2 -0.00068 0.00056 -0.00008

Au24 moved by -0.00407 -0.00068 -0.01442; energy -606824.572543
Na1 -0.00030 0.00039 -0.00026
Na2 0.00000 -0.00033 -0.00023
Na3 0.00528 0.00319 -0.01526
Na4 -0.00001 0.00009 -0.00020
Ag1 -0.00142 -0.00026 -0.00216
Ag2 0.00019 0.00090 0.00060
Ag3 -0.00005 0.00022 0.00021
Hg1 0.00306 0.00091 0.00359
Hg2 -0.00052 -0.00003 0.00045
Hg3 -0.00007 -0.00973 -0.00577
Zn1 -0.00066 0.00010 -0.00025
Zn2 0.00009 -0.00013 -0.00028
Zn3 -0.02241 -0.00864 -0.00554
Zn4 -0.00013 -0.00043 0.00049
Zn5 0.00010 -0.00001 0.00018
Zn6 0.00007 -0.00008 -0.00053
Zn7 0.00002 -0.00008 0.00004
Zn8 -0.00045 0.00039 0.00022
Zn9 0.00317 0.00712 0.00224
Zn10 -0.00016 -0.00008 -0.00018
Zn11 -0.00026 0.00013 -0.00047
Zn12 0.00000 0.00019 -0.00042
Au1 0.00023 0.00041 0.00027
Au2 0.00007 0.00016 -0.00033
Au3 0.00602 0.00323 -0.02263
Au4 0.00125 0.00056 0.00033
Au5 0.00084 0.00054 0.00085
Au6 -0.00233 -0.00067 -0.00321
Au7 0.00003 -0.00015 0.00006
Au8 -0.00722 0.00614 -0.00433
Au9 0.00063 0.00017 -0.00028
Au10 0.00086 -0.00894 -0.00852
Au11 -0.00937 -0.00463 -0.00220
Au12 0.00117 -0.00092 0.00071
Au13 0.00017 0.00030 0.00028
Au14 0.00711 -0.00175 0.00353
Au15 0.00048 -0.00014 0.00009
Au16 0.00019 -0.00006 -0.00022
Au17 0.00021 0.00008 -0.00044
Au18 -0.00010 0.00033 0.00009
Au19 0.00299 0.00137 0.00295
Au20 -0.00816 0.00948 -0.00897
Au21 -0.00016 -0.00015 0.00001
Au22 0.00007 -0.00029 -0.00018
Au23 0.00027 -0.00012 0.00013
Au24 0.01844 0.00086 0.06373
Au25 -0.00010 0.00043 0.00019
Au26 0.00013 -0.00007 -0.00018
Au27 -0.00042 0.00146 0.00085
Au28 -0.00037 -0.00008 -0.00027
Au29 -0.00001 -0.00026 -0.00030
Au30 0.00010 -0.00016 0.00040
Au31 -0.00013 0.00036 -0.00006
Au32 0.00065 -0.00011 0.00053
Au33 -0.00032 -0.00022 0.00022
Au34 -0.00014 -0.00026 0.00039
Au35 -0.00011 0.00006 -0.00018
Au36 0.00101 -0.00085 0.00123
Tl1 0.00031 0.00026 -0.00063
Tl2 0.00015 -0.00019 -0.00038

Au25 moved by 0.01500 -0.00004 0.00010; energy -606824.572403
Na1 0.00014 0.00032 0.00009
Na2 0.00113 -0.00028 -0.00023
Na3 0.00004 0.00022 0.00058
Na4 0.00006 0.00012 -0.00030
Ag1 0.00001 0.00003 -0.00037
Ag2 -0.00077 0.00706 -0.00250
Ag3 0.02417 0.01275 0.00965
Hg1 0.00038 -0.00005 0.00011
Hg2 -0.00028 0.00048 0.00029
Hg3 0.00001 -0.00034 0.00015
Zn1 0.00008 0.00018 0.00001
Zn2 0.00002 0.00029 0.00121
Zn3 -0.00007 -0.00015 0.00034
Zn4 -0.00243 -0.00050 -0.00022
Zn5 0.00067 -0.00026 0.00001
Zn6 -0.00009 -0.00113 -0.00012
Zn7 0.00003 -0.00002 0.00004
Zn8 -0.00007 -0.00010 -0.00003
Zn9 -0.00199 0.00325 -0.00974
Zn10 0.00014 -0.00037 -0.00011
Zn11 0.02426 -0.00907 -0.00923
Zn12 0.00003 -0.00020 -0.00001
Au1 -0.00096 0.00117 -0.00069
Au2 0.01643 0.01242 0.01245
Au3 -0.00295 0.00637 -0.00179
Au4 0.00371 -0.00762 0.00883
Au5 0.00023 0.00030 0.00014
Au6 0.00049 -0.00016 0.00047
Au7 0.00015 -0.00045 -0.00018
Au8 0.00433 0.00278 -0.00227
Au9 0.00049 -0.00005 -0.00004
Au10 0.00024 -0.00007 0.00049
Au11 0.00018 0.00014 -0.00002
Au12 0.00010 0.00012 -0.00053
Au13 -0.00061 0.00098 -0.00057
Au14 0.00035 -0.00016 -0.00024
Au15 0.00044 0.00009 0.00012
Au16 -0.00057 0.00042 -0.00036
Au17 0.00044 -0.00009 -0.00015
Au18 0.00027 0.00043 0.00006
Au19 0.00003 -0.00007 0.00013
Au20 0.00003 -0.00003 -0.00016
Au21 0.00050 -0.00187 -0.00010
Au22 0.00035 -0.00064 0.00003
Au23 0.00034 0.00000 0.00033
Au24 -0.00007 -0.00029 -0.00003
Au25 -0.08642 -0.00374 0.00316
Au26 0.00028 -0.00035 -0.00020
Au27 -0.00023 0.00024 -0.00042
Au28 0.00499 -0.01053 0.01124
Au29 -0.00415 -0.00508 -0.00389
Au30 0.00069 -0.00029 -0.00105
Au31 -0.00334 0.00203 -0.00546
Au32 0.00227 0.00198 -0.00143
Au33 0.00056 0.00062 0.00213
Au34 -0.00223 -0.00010 0.00053
Au35 0.01807 -0.01067 -0.01002
Au36 -0.00026 0.00017 0.00005
Tl1 0.00021 -0.00029 0.00025
Tl2 0.00014 0.00005 -0.00044

Au25 moved by -0.01500 0.00004 -0.00010; energy -606824.572387
Na1 -0.00042 0.00023 -0.00048
Na2 -0.00127 -0.00032 0.00001
Na3 -0.00005 0.00022 0.00063
Na4 -0.00009 0.00008 -0.00009
Ag1 -0.00067 0.00016 -0.00043
Ag2 0.00133 -0.00746 0.00272
Ag3 -0.02572 -0.01328 -0.00973
Hg1 0.00025 0.00014 -0.00028
Hg2 -0.00046 -0.00042 -0.00087
Hg3 0.00024 0.00021 0.00023
Zn1 -0.00018 -0.00001 0.00019
Zn2 0.00005 -0.00015 -0.00130
Zn3 -0.00035 0.00002 -0.00083
Zn4 0.00242 0.00061 0.00027
Zn5 -0.00047 0.00002 0.00020
Zn6 0.00016 0.00127 0.00024
Zn7 0.00011 0.00015 0.00015
Zn8 -0.00065 0.00026 -0.00011
Zn9 0.00220 -0.00335 0.00983
Zn10 0.00002 0.00033 0.00006
Zn11 -0.02291 0.00828 0.00829
Zn12 0.00006 -0.00011 -0.00030
Au1 0.00080 -0.00080 0.00113
Au2 -0.01536 -0.01158 -0.01152
Au3 0.00282 -0.00649 0.00154
Au4 -0.00438 0.00780 -0.00944
Au5 -0.00021 -0.00015 -0.00004
Au6 -0.00050 -0.00023 0.00003
Au7 0.00007 0.00000 0.00045
Au8 -0.00457 -0.00250 0.00225
Au9 -0.00003 0.00033 -0.00008
Au10 0.00030 0.00013 -0.00052
Au11 0.00024 -0.00001 -0.00018
Au12 -0.00012 0.00058 0.00009
Au13 0.00081 -0.00095 0.00129
Au14 0.00016 0.00026 0.00034
Au15 -0.00008 -0.00016 -0.00020
Au16 0.00013 -0.00023 0.00010
Au17 0.00016 -0.00010 -0.00005
Au18 -0.00039 -0.00069 -0.00021
Au19 0.00024 -0.00042 -0.00037
Au20 -0.00041 -0.00021 0.00002
Au21 -0.00061 0.00164 0.00054
Au22 0.00007 0.00017 0.00007
Au23 0.00027 -0.00036 0.00007
Au24 -0.00047 -0.00003 0.00008
Au25 0.08638 0.00380 -0.00321
Au26 -0.00002 0.00026 -0.00019
Au27 -0.00009 -0.00043 -0.00004
Au28 -0.00540 0.00993 -0.01077
Au29 0.00422 0.00529 0.00387
Au30 -0.00098 -0.00043 0.00110
Au31 0.00324 -0.00174 0.00574
Au32 -0.00235 -0.00128 0.00158
Au33 0.00008 -0.00004 -0.00188
Au34 0.00181 -0.00035 0.00002
Au35 -0.01904 0.01150 0.01010
Au36 -0.00012 0.00003 0.00016
Tl1 0.00034 0.00026 -0.00026
Tl2 -0.00066 0.00032 -0.00001

Au25 moved by 0.00263 0.01477 -0.00005; energy -606824.572355
Na1 -0.00018 0.00030 -0.00023
Na2 0.00014 -0.00011 0.00007
Na3 0.00000 0.00027 0.00054
Na4 -0.00001 0.00018 -0.00042
Ag1 -0.00007 0.00015 -0.00027
Ag2 0.00931 0.02866 -0.00953
Ag3 0.01592 0.00314 0.00563
Hg1 0.00033 0.00011 -0.00006
Hg2 0.00015 0.00052 0.00004
Hg3 -0.00021 -0.00084 0.00099
Zn1 0.00001 0.00017 0.00000
Zn2 0.00010 -0.00014 0.00043
Zn3 -0.00011 0.00000 -0.00051
Zn4 -0.00117 0.00591 0.00857
Zn5 -0.00041 -0.00006 0.00019
Zn6 -0.00144 0.00189 0.00042
Zn7 -0.00002 0.00006 0.00016
Zn8 -0.00048 0.00033 0.00001
Zn9 0.00362 -0.00121 -0.01430
Zn10 0.00022 -0.00016 0.00037
Zn11 -0.00602 -0.00166 0.00120
Zn12 0.00005 0.00035 -0.00039
Au1 0.00052 -0.00029 0.00087
Au2 0.01472 0.00189 0.00853
Au3 0.00615 0.03002 -0.00542
Au4 -0.00900 0.00302 -0.00676
Au5 0.00026 0.00013 -0.00013
Au6 -0.00002 -0.00003 0.00004
Au7 0.00018 -0.00019 0.00022
Au8 0.00363 0.00117 -0.00164
Au9 0.00026 0.00048 -0.00035
Au10 0.00027 0.00011 0.00061
Au11 0.00018 0.00033 -0.00005
Au12 0.00035 0.00037 -0.00021
Au13 0.00078 -0.00046 0.00079
Au14 0.00003 0.00045 0.00002
Au15 0.00029 0.00014 -0.00014
Au16 0.00016 0.00001 0.00036
Au17 0.00034 0.00015 0.00007
Au18 0.00025 0.00040 0.00014
Au19 0.00005 -0.00140 -0.00155
Au20 -0.00031 0.00016 -0.00015
Au21 -0.00200 0.00269 0.00049
Au22 -0.00022 -0.00087 0.00056
Au23 0.00068 -0.00036 0.00026
Au24 -0.00003 -0.00041 -0.00051
Au25 -0.01919 -0.08972 -0.00190
Au26 -0.00014 0.00014 -0.00009
Au27 -0.00013 0.00006 -0.00014
Au28 -0.00785 0.00260 -0.00565
Au29 -0.00345 0.01540 0.02066
Au30 -0.00031 -0.00074 0.00040
Au31 0.00091 -0.00457 -0.00439
Au32 0.00163 0.00067 -0.00061
Au33 0.00067 -0.00017 0.00093
Au34 -0.00036 -0.00040 -0.00014
Au35 -0.00898 0.00019 0.00265
Au36 -0.00024 0.00024 -0.00031
Tl1 0.00038 0.00073 -0.00025
Tl2 -0.00020 0.00024 -0.00013

Au25 moved by -0.00263 -0.01477 0.00005; energy -606824.572353
Na1 -0.00010 0.00025 -0.00016
Na2 -0.00027 -0.00051 -0.00030
Na3 -0.00001 0.00018 0.00067
Na4 -0.00003 0.00002 0.00003
Ag1 -0.00058 0.00003 -0.00053
Ag2 -0.00945 -0.03110 0.01048
Ag3 -0.01642 -0.00286 -0.00520
Hg1 0.00030 -0.00002 -0.00011
Hg2 -0.00088 -0.00045 -0.00061
Hg3 0.00046 0.00064 -0.00060
Zn1 -0.00010 0.00000 0.00020
Zn2 -0.00003 0.00027 -0.00053
Zn3 -0.00031 -0.00014 0.00001
Zn4 0.00111 -0.00549 -0.00806
Zn5 0.00060 -0.00017 0.00003
Zn6 0.00146 -0.00175 -0.00029
Zn7 0.00015 0.00006 0.00003
Zn8 -0.00024 -0.00016 -0.00015
Zn9 -0.00323 0.00100 0.01411
Zn10 -0.00006 0.00011 -0.00043
Zn11 0.00568 0.00169 -0.00150
Zn12 0.00004 -0.00066 0.00007
Au1 -0.00068 0.00066 -0.00043
Au2 -0.01400 -0.00174 -0.00801
Au3 -0.00578 -0.02800 0.00477
Au4 0.00827 -0.00311 0.00633
Au5 -0.00024 0.00002 0.00024
Au6 -0.00001 -0.00037 0.00046
Au7 0.00005 -0.00025 0.00004
Au8 -0.00388 -0.00097 0.00165
Au9 0.00022 -0.00020 0.00021
Au10 0.00027 -0.00004 -0.00064
Au11 0.00024 -0.00020 -0.00015
Au12 -0.00037 0.00032 -0.00022
Au13 -0.00058 0.00048 -0.00007
Au14 0.00048 -0.00033 0.00008
Au15 0.00005 -0.00021 0.00006
Au16 -0.00060 0.00018 -0.00062
Au17 0.00025 -0.00034 -0.00027
Au18 -0.00038 -0.00067 -0.00029
Au19 0.00022 0.00092 0.00133
Au20 -0.00007 -0.00039 0.00002
Au21 0.00193 -0.00293 -0.00005
Au22 0.00064 0.00044 -0.00045
Au23 -0.00007 -0.00001 0.00013
Au24 -0.00050 0.00010 0.00054
Au25 0.01900 0.09008 0.00259
Au26 0.00040 -0.00023 -0.00030
Au27 -0.00019 -0.00024 -0.00032
Au28 0.00745 -0.00281 0.00583
Au29 0.00381 -0.01599 -0.02186
Au30 0.00000 0.00003 -0.00031
Au31 -0.00109 0.00498 0.00459
Au32 -0.00169 0.00006 0.00074
Au33 -0.00003 0.00077 -0.00067
Au34 -0.00004 -0.00008 0.00067
Au35 0.00910 -0.00020 -0.00322
Au36 -0.00013 -0.00003 0.00053
Tl1 0.00018 -0.00075 0.00024
Tl2 -0.00033 0.00013 -0.00032

Au25 moved by 0.00407 0.00068 0.01442; energy -606824.572336
Na1 0.00007 0.00027 -0.00009
Na2 0.00040 -0.00011 0.00005
Na3 0.00001 0.00018 0.00063
Na4 -0.00022 0.00000 0.00050
Ag1 -0.00027 0.00011 -0.00019
Ag2 -0.00276 -0.00592 -0.00271
Ag3 0.01797 0.00802 0.00386
Hg1 0.00018 0.00005 -0.00012
Hg2 0.00000 0.00020 0.00033
Hg3 -0.00001 0.00018 0.00018
Zn1 -0.00014 -0.00011 0.00026
Zn2 0.00109 0.00057 0.00233
Zn3 -0.00027 -0.00013 0.00045
Zn4 -0.00103 0.00833 0.00575
Zn5 0.00056 -0.00030 0.00014
Zn6 -0.00001 0.00006 -0.00047
Zn7 0.00024 0.00005 0.00024
Zn8 -0.00019 -0.00002 0.00024
Zn9 -0.01026 -0.01107 0.02948
Zn10 0.00054 -0.00006 0.00011
Zn11 -0.00204 0.00012 -0.00432
Zn12 -0.00009 0.00012 0.00005
Au1 -0.00117 0.00117 -0.00075
Au2 0.01647 0.00927 0.00634
Au3 -0.00210 -0.00173 -0.00590
Au4 0.00991 -0.00877 0.00623
Au5 0.00029 0.00013 0.00009
Au6 0.00017 -0.00028 0.00047
Au7 0.00026 -0.00048 -0.00002
Au8 -0.00132 -0.00031 -0.00002
Au9 0.00049 -0.00012 -0.00023
Au10 0.00069 0.00045 -0.00128
Au11 0.00025 0.00023 -0.00008
Au12 0.00026 0.00029 -0.00024
Au13 -0.00082 0.00104 -0.00058
Au14 0.00013 0.00009 0.00009
Au15 0.00049 -0.00022 0.00036
Au16 -0.00053 0.00072 -0.00035
Au17 0.00023 0.00004 -0.00015
Au18 -0.00014 0.00024 0.00009
Au19 0.00016 -0.00198 -0.00125
Au20 -0.00022 -0.00013 0.00027
Au21 -0.00038 -0.00011 -0.00060
Au22 0.00019 -0.00023 0.00013
Au23 0.00018 0.00037 0.00055
Au24 -0.00031 0.00008 -0.00012
Au25 -0.02033 -0.00819 -0.09311
Au26 0.00005 -0.00001 0.00016
Au27 -0.00020 0.00014 -0.00032
Au28 0.01073 -0.01110 0.00733
Au29 -0.00279 0.02255 0.01867
Au30 -0.00140 -0.00029 0.00066
Au31 -0.00758 -0.00506 0.02598
Au32 -0.00110 0.00007 0.00000
Au33 0.00252 0.00085 0.00487
Au34 -0.00066 -0.00058 0.00024
Au35 -0.00600 0.00163 -0.00463
Au36 -0.00027 0.00008 0.00025
Tl1 0.00001 -0.00066 0.00019
Tl2 0.00000 0.00027 -0.00005

Au25 moved by -0.00407 -0.00068 -0.01442; energy -606824.572314
Na1 -0.00036 0.00028 -0.00029
Na2 -0.00053 -0.00051 -0.00028
Na3 -0.00002 0.00026 0.00057
Na4 0.00018 0.00019 -0.00087
Ag1 -0.00039 0.00008 -0.00061
Ag2 0.00322 0.00560 0.00282
Ag3 -0.01863 -0.00802 -0.00328
Hg1 0.00045 0.00004 -0.00006
Hg2 -0.00075 -0.00014 -0.00090
Hg3 0.00026 -0.00033 0.00020
Zn1 0.00004 0.00029 -0.00006
Zn2 -0.00099 -0.00042 -0.00237
Zn3 -0.00015 0.00000 -0.00095
Zn4 0.00095 -0.00778 -0.00543
Zn5 -0.00036 0.00006 0.00007
Zn6 0.00007 0.00007 0.00060
Zn7 -0.00010 0.00008 -0.00005
Zn8 -0.00053 0.00017 -0.00037
Zn9 0.01132 0.01172 -0.03115
Zn10 -0.00038 0.00001 -0.00017
Zn11 0.00162 -0.00013 0.00404
Zn12 0.00019 -0.00043 -0.00038
Au1 0.00100 -0.00079 0.00120
Au2 -0.01550 -0.00868 -0.00591
Au3 0.00204 0.00149 0.00568
Au4 -0.01091 0.00910 -0.00678
Au5 -0.00026 0.00003 0.00003
Au6 -0.00020 -0.00011 0.00002
Au7 -0.00003 0.00004 0.00029
Au8 0.00101 0.00052 0.00006
Au9 -0.00001 0.00038 0.00009
Au10 -0.00015 -0.00039 0.00126
Au11 0.00018 -0.00011 -0.00011
Au12 -0.00029 0.00040 -0.00019
Au13 0.00101 -0.00100 0.00130
Au14 0.00039 0.00002 0.00001
Au15 -0.00014 0.00014 -0.00045
Au16 0.00009 -0.00053 0.00008
Au17 0.00037 -0.00023 -0.00006
Au18 0.00001 -0.00050 -0.00024
Au19 0.00011 0.00150 0.00103
Au20 -0.00015 -0.00010 -0.00039
Au21 0.00027 -0.00009 0.00104
Au22 0.00024 -0.00025 -0.00003
Au23 0.00043 -0.00073 -0.00015
Au24 -0.00023 -0.00039 0.00016
Au25 0.01964 0.00858 0.09404
Au26 0.00022 -0.00008 -0.00055
Au27 -0.00013 -0.00032 -0.00014
Au28 -0.01083 0.01040 -0.00699
Au29 0.00318 -0.02367 -0.01973
Au30 0.00111 -0.00042 -0.00060
Au31 0.00685 0.00500 -0.02403
Au32 0.00105 0.00066 0.00011
Au33 -0.00193 -0.00028 -0.00471
Au34 0.00025 0.00010 0.00029
Au35 0.00628 -0.00159 0.00393
Au36 -0.00010 0.00011 -0.00004
Tl1 0.00054 0.00062 -0.00019
Tl2 -0.00053 0.00011 -0.00041

Au26 moved by 0.01500 -0.00004 0.00010; energy -606824.572401
Na1 -0.00005 0.00030 -0.00025
Na2 -0.00004 -0.00042 0.00001
Na3 0.00011 0.00049 0.00065
Na4 0.01561 0.00779 0.00631
Ag1 -0.00019 0.00027 -0.00028
Ag2 0.00052 -0.00015 -0.00028
Ag3 0.00016 0.00001 0.00050
Hg1 0.00037 -0.00021 0.00003
Hg2 -0.00001 0.00013 -0.00026
Hg3 0.00030 -0.00037 0.00030
Zn1 -0.00009 -0.00148 -0.00012
Zn2 0.00044 -0.00010 0.00004
Zn3 0.00005 -0.00019 -0.00031
Zn4 0.00001 -0.00014 0.00008
Zn5 0.00003 -0.00007 0.00148
Zn6 -0.00015 0.00019 -0.00009
Zn7 -0.00270 -0.00063 0.00008
Zn8 -0.00019 -0.00009 0.00033
Zn9 0.00047 -0.00028 0.00006
Zn10 -0.00219 0.00295 -0.00862
Zn11 -0.00020 -0.00006 0.00005
Zn12 0.02623 -0.01003 -0.01064
Au1 0.00020 0.00038 0.00002
Au2 -0.00093 0.00115 -0.00102
Au3 -0.00037 0.00038 -0.00041
Au4 -0.00010 -0.00015 0.00026
Au5 -0.00019 0.00023 -0.00008
Au6 -0.00003 -0.00023 0.00022
Au7 0.00037 -0.00035 0.00009
Au8 -0.00003 0.00029 0.00046
Au9 0.00054 -0.00045 0.00020
Au10 0.00116 -0.00225 -0.00024
Au11 0.00045 -0.00007 -0.00003
Au12 -0.00011 0.00049 -0.00019
Au13 0.01810 0.01304 0.01301
Au14 -0.00061 0.00109 -0.00104
Au15 0.00585 -0.00687 0.01039
Au16 -0.00312 0.00591 -0.00192
Au17 0.00042 -0.00003 0.00022
Au18 0.00017 0.00005 0.00002
Au19 0.00427 0.00251 -0.00265
Au20 -0.00009 -0.00043 -0.00009
Au21 0.00019 -0.00022 0.00043
Au22 0.00002 -0.00035 0.00018
Au23 0.00065 -0.00023 -0.00038
Au24 -0.00023 -0.00027 0.00003
Au25 0.00004 -0.00032 -0.00005
Au26 -0.08223 0.00263 0.00584
Au27 0.00407 -0.00793 0.00852
Au28 -0.00047 -0.00019 0.00023
Au29 0.00059 0.00034 -0.00083
Au30 -0.00230 -0.00571 -0.00469
Au31 0.00229 0.00151 -0.00107
Au32 -0.00274 0.00221 -0.00544
Au33 -0.00103 0.00089 0.00042
Au34 -0.00001 0.00014 0.00221
Au35 0.00017 -0.00027 0.00017
Au36 0.02075 -0.00850 -0.01078
Tl1 -0.00150 -0.00001 -0.00017
Tl2 -0.00274 0.00369 -0.00091

Au26 moved by -0.01500 0.00004 -0.00010; energy -606824.572444
Na1 -0.00024 0.00024 -0.00013
Na2 -0.00010 -0.00020 -0.00025
Na3 -0.00013 -0.00005 0.00055
Na4 -0.01498 -0.00723 -0.00638
Ag1 -0.00046 -0.00009 -0.00052
Ag2 -0.00004 -0.00020 0.00047
Ag3 -0.00012 0.00030 0.00012
Hg1 0.00026 0.00028 -0.00020
Hg2 -0.00071 -0.00007 -0.00029
Hg3 -0.00005 0.00021 0.00010
Zn1 -0.00002 0.00165 0.00033
Zn2 -0.00038 0.00025 -0.00014
Zn3 -0.00047 0.00006 -0.00018
Zn4 -0.00003 0.00024 -0.00005
Zn5 0.00017 -0.00015 -0.00128
Zn6 0.00021 -0.00005 0.00023
Zn7 0.00285 0.00072 0.00007
Zn8 -0.00054 0.00024 -0.00046
Zn9 -0.00012 0.00017 0.00008
Zn10 0.00246 -0.00301 0.00861
Zn11 -0.00016 0.00003 -0.00035
Zn12 -0.02808 0.01052 0.01111
Au1 -0.00036 0.00000 0.00042
Au2 0.00112 -0.00099 0.00123
Au3 0.00033 -0.00049 0.00016
Au4 -0.00040 0.00000 -0.00049
Au5 0.00022 -0.00007 0.00019
Au6 0.00001 -0.00017 0.00027
Au7 -0.00013 -0.00010 0.00018
Au8 -0.00024 -0.00006 -0.00044
Au9 -0.00006 0.00072 -0.00033
Au10 -0.00063 0.00234 0.00023
Au11 -0.00003 0.00019 -0.00016
Au12 0.00007 0.00021 -0.00024
Au13 -0.01889 -0.01377 -0.01303
Au14 0.00114 -0.00098 0.00114
Au15 -0.00527 0.00641 -0.01001
Au16 0.00279 -0.00573 0.00166
Au17 0.00015 -0.00017 -0.00045
Au18 -0.00030 -0.00031 -0.00017
Au19 -0.00402 -0.00305 0.00246
Au20 -0.00028 0.00020 -0.00005
Au21 -0.00028 0.00001 0.00002
Au22 0.00044 -0.00012 -0.00009
Au23 -0.00006 -0.00011 0.00081
Au24 -0.00031 -0.00005 0.00003
Au25 -0.00026 0.00028 0.00018
Au26 0.08325 -0.00221 -0.00586
Au27 -0.00460 0.00809 -0.00937
Au28 -0.00017 0.00003 -0.00023
Au29 -0.00046 -0.00024 0.00072
Au30 0.00207 0.00491 0.00467
Au31 -0.00249 -0.00118 0.00133
Au32 0.00260 -0.00148 0.00557
Au33 0.00167 -0.00031 -0.00020
Au34 -0.00041 -0.00061 -0.00168
Au35 0.00004 0.00033 -0.00076
Au36 -0.01980 0.00797 0.01023
Tl1 0.00203 -0.00004 0.00015
Tl2 0.00217 -0.00330 0.00045

Au26 moved by 0.00263 0.01477 -0.00005; energy -606824.572456
Na1 -0.00014 0.00042 -0.00014
Na2 -0.00001 -0.00011 -0.00021
Na3 0.00029 0.00044 0.00069
Na4 0.01016 0.00284 0.00405
Ag1 -0.00024 -0.00005 -0.00072
Ag2 0.00016 -0.00023 0.00001
Ag3 0.00002 0.00016 0.00039
Hg1 0.00017 -0.00180 0.00015
Hg2 -0.00061 -0.00014 -0.00039
Hg3 0.00016 -0.00002 0.00027
Zn1 -0.00157 0.00209 0.00066
Zn2 -0.00026 0.00021 0.00014
Zn3 -0.00032 0.00008 -0.00021
Zn4 0.00020 0.00002 0.00002
Zn5 -0.00001 -0.00048 0.00073
Zn6 -0.00001 0.00048 -0.00018
Zn7 -0.00135 0.00608 0.00973
Zn8 -0.00010 0.00032 -0.00046
Zn9 0.00033 -0.00019 0.00041
Zn10 0.00340 -0.00099 -0.01278
Zn11 -0.00020 0.00040 -0.00044
Zn12 -0.00621 -0.00210 0.00152
Au1 -0.00037 0.00042 0.00024
Au2 0.00077 -0.00030 0.00074
Au3 0.00039 -0.00014 0.00038
Au4 -0.00026 0.00016 -0.00022
Au5 -0.00036 0.00003 -0.00002
Au6 -0.00025 -0.00001 0.00033
Au7 0.00017 -0.00001 0.00007
Au8 -0.00038 -0.00104 -0.00121
Au9 -0.00024 -0.00079 0.00048
Au10 -0.00118 0.00267 0.00004
Au11 0.00025 -0.00037 -0.00062
Au12 0.00023 0.00017 -0.00027
Au13 0.01665 0.00316 0.00919
Au14 0.00108 -0.00048 0.00079
Au15 -0.00982 0.00406 -0.00751
Au16 0.00503 0.02695 -0.00531
Au17 0.00027 -0.00011 -0.00015
Au18 0.00027 -0.00019 -0.00022
Au19 0.00348 0.00114 -0.00188
Au20 -0.00025 0.00002 -0.00005
Au21 0.00000 -0.00002 0.00075
Au22 0.00022 -0.00028 -0.00018
Au23 0.00058 -0.00034 -0.00016
Au24 -0.00053 0.00026 0.00011
Au25 -0.00038 0.00016 0.00016
Au26 -0.01206 -0.07414 -0.00150
Au27 -0.00697 0.00155 -0.00498
Au28 -0.00047 -0.00029 0.00014
Au29 0.00019 -0.00034 0.00004
Au30 -0.00155 0.00819 0.01433
Au31 0.00158 0.00072 -0.00020
Au32 0.00106 -0.00418 -0.00393
Au33 0.00065 0.00042 0.00014
Au34 0.00021 -0.00089 0.00094
Au35 -0.00025 -0.00062 0.00024
Au36 -0.00901 0.00104 0.00383
Tl1 -0.00044 -0.00018 -0.00036
Tl2 0.00782 0.02621 -0.00747

Au26 moved by -0.00263 -0.01477 0.00005; energy -606824.572500
Na1 -0.00014 0.00013 -0.00024
Na2 -0.00013 -0.00051 -0.00003
Na3 -0.00031 -0.00001 0.00051
Na4 -0.00995 -0.00265 -0.00433
Ag1 -0.00042 0.00023 -0.00007
Ag2 0.00032 -0.00012 0.00018
Ag3 0.00002 0.00014 0.00023
Hg1 0.00045 0.00192 -0.00035
Hg2 -0.00013 0.00021 -0.00018
Hg3 0.00009 -0.00014 0.00012
Zn1 0.00152 -0.00193 -0.00046
Zn2 0.00034 -0.00007 -0.00024
Zn3 -0.00009 -0.00022 -0.00027
Zn4 -0.00021 0.00007 0.00001
Zn5 0.00021 0.00026 -0.00052
Zn6 0.00007 -0.00034 0.00031
Zn7 0.00155 -0.00630 -0.01007
Zn8 -0.00063 -0.00016 0.00032
Zn9 0.00001 0.00009 -0.00026
Zn10 -0.00328 0.00104 0.01303
Zn11 -0.00017 -0.00042 0.00015
Zn12 0.00631 0.00173 -0.00182
Au1 0.00021 -0.00006 0.00021
Au2 -0.00060 0.00047 -0.00054
Au3 -0.00043 0.00004 -0.00064
Au4 -0.00023 -0.00031 0.00000
Au5 0.00039 0.00014 0.00013
Au6 0.00023 -0.00040 0.00016
Au7 0.00006 -0.00043 0.00020
Au8 0.00011 0.00126 0.00124
Au9 0.00070 0.00098 -0.00061
Au10 0.00168 -0.00258 -0.00004
Au11 0.00017 0.00049 0.00045
Au12 -0.00027 0.00054 -0.00016
Au13 -0.01702 -0.00314 -0.00877
Au14 -0.00056 0.00059 -0.00067
Au15 0.01043 -0.00419 0.00764
Au16 -0.00581 -0.02865 0.00545
Au17 0.00032 -0.00008 -0.00007
Au18 -0.00040 -0.00006 0.00007
Au19 -0.00323 -0.00161 0.00166
Au20 -0.00012 -0.00025 -0.00010
Au21 -0.00011 -0.00019 -0.00030
Au22 0.00020 -0.00019 0.00029
Au23 0.00000 -0.00002 0.00056
Au24 0.00000 -0.00059 -0.00006
Au25 0.00017 -0.00021 -0.00002
Au26 0.01262 0.07431 0.00084
Au27 0.00643 -0.00166 0.00436
Au28 -0.00015 0.00013 -0.00013
Au29 -0.00004 0.00044 -0.00019
Au30 0.00110 -0.00852 -0.01358
Au31 -0.00177 -0.00042 0.00048
Au32 -0.00115 0.00482 0.00414
Au33 -0.00004 0.00017 0.00010
Au34 -0.00063 0.00041 -0.00042
Au35 0.00046 0.00067 -0.00082
Au36 0.00870 -0.00078 -0.00364
Tl1 0.00099 0.00015 0.00035
Tl2 -0.00788 -0.02420 0.00645

Au26 moved by 0.00407 0.00068 0.01442; energy -606824.572440
Na1 -0.00008 0.00045 -0.00011
Na2 -0.00002 -0.00059 -0.00007
Na3 0.00009 0.00029 0.00060
Na4 0.01120 0.00532 0.00214
Ag1 -0.00020 -0.00014 -0.00040
Ag2 0.00018 -0.00018 0.00037
Ag3 0.00005 0.00050 -0.00086
Hg1 0.00025 0.00027 -0.00064
Hg2 -0.00013 0.00018 -0.00012
Hg3 0.00015 -0.00034 0.00021
Zn1 -0.00007 0.00011 -0.00049
Zn2 0.00041 -0.00010 0.00002
Zn3 -0.00017 -0.00022 -0.00006
Zn4 0.00000 0.00000 0.00013
Zn5 0.00135 0.00034 0.00273
Zn6 -0.00025 -0.00007 0.00029
Zn7 -0.00107 0.00947 0.00702
Zn8 -0.00036 -0.00023 0.00066
Zn9 0.00072 -0.00009 0.00016
Zn10 -0.01040 -0.01131 0.02913
Zn11 -0.00018 0.00030 0.00005
Zn12 -0.00332 0.00049 -0.00430
Au1 0.00001 0.00050 0.00026
Au2 -0.00109 0.00119 -0.00083
Au3 -0.00024 0.00073 -0.00036
Au4 -0.00005 -0.00032 0.00029
Au5 -0.00009 0.00018 0.00025
Au6 -0.00022 -0.00009 0.00028
Au7 0.00015 -0.00042 0.00051
Au8 -0.00007 -0.00156 -0.00102
Au9 0.00019 -0.00049 0.00003
Au10 0.00007 0.00010 -0.00070
Au11 0.00024 0.00025 -0.00028
Au12 -0.00003 0.00058 0.00006
Au13 0.01829 0.00991 0.00687
Au14 -0.00103 0.00106 -0.00086
Au15 0.01296 -0.00852 0.00710
Au16 -0.00231 -0.00166 -0.00541
Au17 0.00028 -0.00025 0.00007
Au18 0.00022 -0.00001 0.00028
Au19 -0.00074 -0.00071 -0.00041
Au20 -0.00007 -0.00023 -0.00048
Au21 0.00032 0.00023 -0.00135
Au22 0.00037 -0.00044 0.00001
Au23 0.00056 -0.00038 -0.00002
Au24 -0.00025 -0.00012 0.00001
Au25 -0.00009 0.00001 0.00039
Au26 -0.01582 -0.00524 -0.07960
Au27 0.00844 -0.00782 0.00487
Au28 -0.00025 0.00014 0.00027
Au29 -0.00096 0.00009 0.00053
Au30 -0.00055 0.01607 0.01445
Au31 -0.00110 -0.00028 0.00048
Au32 -0.00579 -0.00345 0.01975
Au33 0.00046 0.00035 -0.00001
Au34 0.00172 0.00009 0.00483
Au35 0.00007 0.00009 -0.00074
Au36 -0.00818 0.00270 -0.00266
Tl1 -0.00044 -0.00034 -0.00054
Tl2 -0.00316 -0.00643 -0.00280

Au26 moved by -0.00407 -0.00068 -0.01442; energy -606824.572438
Na1 -0.00021 0.00010 -0.00027
Na2 -0.00012 -0.00003 -0.00017
Na3 -0.00010 0.00015 0.00060
Na4 -0.01092 -0.00498 -0.00253
Ag1 -0.00046 0.00032 -0.00039
Ag2 0.00030 -0.00018 -0.00018
Ag3 -0.00001 -0.00020 0.00149
Hg1 0.00038 -0.00018 0.00046
Hg2 -0.00060 -0.00011 -0.00044
Hg3 0.00009 0.00018 0.00019
Zn1 -0.00003 0.00008 0.00070
Zn2 -0.00034 0.00025 -0.00012
Zn3 -0.00024 0.00008 -0.00043
Zn4 -0.00002 0.00009 -0.00011
Zn5 -0.00119 -0.00057 -0.00258
Zn6 0.00031 0.00020 -0.00015
Zn7 0.00128 -0.00987 -0.00719
Zn8 -0.00036 0.00038 -0.00078
Zn9 -0.00037 -0.00001 -0.00001
Zn10 0.00988 0.01056 -0.02748
Zn11 -0.00019 -0.00032 -0.00032
Zn12 0.00347 -0.00081 0.00395
Au1 -0.00017 -0.00013 0.00019
Au2 0.00128 -0.00104 0.00104
Au3 0.00020 -0.00084 0.00012
Au4 -0.00045 0.00017 -0.00052
Au5 0.00012 -0.00003 -0.00013
Au6 0.00020 -0.00030 0.00021
Au7 0.00009 -0.00002 -0.00025
Au8 -0.00022 0.00178 0.00103
Au9 0.00028 0.00074 -0.00016
Au10 0.00047 -0.00005 0.00069
Au11 0.00018 -0.00013 0.00009
Au12 0.00000 0.00011 -0.00049
Au13 -0.01889 -0.01031 -0.00634
Au14 0.00156 -0.00096 0.00096
Au15 -0.01198 0.00788 -0.00679
Au16 0.00192 0.00197 0.00511
Au17 0.00031 0.00006 -0.00029
Au18 -0.00035 -0.00026 -0.00045
Au19 0.00104 0.00024 0.00016
Au20 -0.00030 0.00000 0.00034
Au21 -0.00042 -0.00044 0.00179
Au22 0.00006 -0.00001 0.00009
Au23 0.00003 0.00002 0.00043
Au24 -0.00029 -0.00020 0.00004
Au25 -0.00013 -0.00006 -0.00026
Au26 0.01666 0.00547 0.07826
Au27 -0.00919 0.00803 -0.00558
Au28 -0.00038 -0.00030 -0.00027
Au29 0.00109 0.00001 -0.00065
Au30 0.00006 -0.01586 -0.01357
Au31 0.00089 0.00057 -0.00019
Au32 0.00614 0.00445 -0.02097
Au33 0.00016 0.00024 0.00024
Au34 -0.00210 -0.00056 -0.00422
Au35 0.00014 -0.00002 0.00015
Au36 0.00776 -0.00248 0.00301
Tl1 0.00099 0.00030 0.00053
Tl2 0.00268 0.00685 0.00240

Au27 moved by 0.01500 -0.00004 0.00010; energy -606824.572409
Na1 -0.00010 0.00031 -0.00034
Na2 -0.00077 0.00384 -0.00135
Na3 -0.00002 0.00031 0.00051
Na4 0.00027 0.00019 0.00000
Ag1 -0.00025 -0.00004 -0.00026
Ag2 -0.00178 0.00018 0.00014
Ag3 0.00048 0.00009 0.00008
Hg1 0.00013 0.00007 -0.00030
Hg2 -0.00028 -0.00023 -0.00034
Hg3 0.00028 0.00018 0.00013
Zn1 0.00009 -0.00006 0.00019
Zn2 0.03111 -0.01163 -0.01245
Zn3 -0.00049 -0.00042 -0.00047
Zn4 0.00065 0.00002 -0.00032
Zn5 -0.00253 -0.00075 -0.00042
Zn6 0.00004 -0.00002 0.00004
Zn7 -0.00006 -0.00144 -0.00007
Zn8 -0.00030 0.00010 -0.00019
Zn9 0.00013 -0.00015 0.00027
Zn10 0.00024 -0.00025 0.00049
Zn11 -0.00042 0.00001 0.00141
Zn12 -0.00273 0.00209 -0.00569
Au1 0.00020 0.00029 0.00036
Au2 0.00527 -0.01111 0.01159
Au3 -0.00090 0.00093 -0.00108
Au4 -0.00021 -0.00045 -0.00013
Au5 -0.00226 0.00057 0.00047
Au6 0.00077 -0.00244 0.00002
Au7 0.00010 -0.00033 0.00019
Au8 -0.00017 0.00037 0.00022
Au9 0.00000 -0.00015 -0.00019
Au10 -0.00400 -0.00416 -0.00328
Au11 0.00047 0.00000 -0.00020
Au12 -0.00207 0.00316 -0.00509
Au13 -0.00394 0.00422 -0.00110
Au14 -0.00011 0.00041 -0.00033
Au15 -0.00054 0.00080 -0.00101
Au16 -0.00003 -0.00025 -0.00013
Au17 0.00055 -0.00005 -0.00003
Au18 -0.00015 -0.00037 -0.00019
Au19 0.00014 -0.00018 -0.00022
Au20 -0.00025 -0.00012 -0.00016
Au21 0.00009 0.00023 0.00066
Au22 0.00020 -0.00041 0.00007
Au23 0.00414 0.00261 -0.00210
Au24 -0.00021 0.00000 0.00027
Au25 -0.00018 0.00002 0.00005
Au26 0.00458 -0.00780 0.00836
Au27 -0.08061 0.00116 0.00090
Au28 0.01749 0.01277 0.01283
Au29 0.00033 0.00003 0.00009
Au30 0.00000 -0.00007 0.00113
Au31 -0.00109 0.00016 -0.00016
Au32 0.01358 -0.00789 -0.00889
Au33 0.00100 0.00025 -0.00106
Au34 -0.00003 0.00020 0.00040
Au35 0.00255 0.00142 -0.00171
Au36 -0.00012 0.00006 0.00000
Tl1 0.00045 -0.00011 -0.00004
Tl2 0.02124 0.01383 0.00841

Au27 moved by -0.01500 0.00004 -0.00010; energy -606824.572461
Na1 -0.00018 0.00024 -0.00004
Na2 0.00057 -0.00448 0.00112
Na3 0.00001 0.00013 0.00069
Na4 -0.00030 0.00001 -0.00038
Ag1 -0.00041 0.00023 -0.00054
Ag2 0.00226 -0.00053 0.00004
Ag3 -0.00044 0.00021 0.00056
Hg1 0.00051 0.00001 0.00012
Hg2 -0.00045 0.00031 -0.00022
Hg3 -0.00003 -0.00034 0.00026
Zn1 -0.00018 0.00023 0.00002
Zn2 -0.03320 0.01273 0.01325
Zn3 0.00007 0.00028 -0.00002
Zn4 -0.00068 0.00008 0.00035
Zn5 0.00270 0.00049 0.00061
Zn6 0.00001 0.00015 0.00009
Zn7 0.00020 0.00156 0.00027
Zn8 -0.00042 0.00006 0.00006
Zn9 0.00022 0.00004 -0.00013
Zn10 -0.00009 0.00021 -0.00054
Zn11 0.00006 -0.00004 -0.00172
Zn12 0.00290 -0.00240 0.00538
Au1 -0.00037 0.00009 0.00008
Au2 -0.00535 0.01172 -0.01189
Au3 0.00086 -0.00103 0.00084
Au4 -0.00029 0.00030 -0.00009
Au5 0.00225 -0.00045 -0.00037
Au6 -0.00080 0.00205 0.00048
Au7 0.00013 -0.00012 0.00008
Au8 -0.00010 -0.00014 -0.00021
Au9 0.00048 0.00043 0.00005
Au10 0.00462 0.00411 0.00315
Au11 -0.00005 0.00012 0.00000
Au12 0.00195 -0.00244 0.00458
Au13 0.00424 -0.00406 0.00182
Au14 0.00063 -0.00030 0.00043
Au15 0.00090 -0.00088 0.00093
Au16 -0.00041 0.00044 -0.00014
Au17 0.00004 -0.00014 -0.00018
Au18 0.00004 0.00009 0.00003
Au19 0.00013 -0.00032 0.00000
Au20 -0.00013 -0.00012 0.00003
Au21 -0.00022 -0.00045 -0.00023
Au22 0.00022 -0.00006 0.00003
Au23 -0.00358 -0.00303 0.00254
Au24 -0.00033 -0.00032 -0.00021
Au25 -0.00004 -0.00007 0.00009
Au26 -0.00410 0.00737 -0.00836
Au27 0.08149 -0.00180 -0.00118
Au28 -0.01909 -0.01365 -0.01361
Au29 -0.00018 0.00007 -0.00023
Au30 -0.00032 -0.00065 -0.00104
Au31 0.00083 0.00016 0.00044
Au32 -0.01282 0.00810 0.00848
Au33 -0.00038 0.00034 0.00132
Au34 -0.00039 -0.00068 0.00014
Au35 -0.00231 -0.00132 0.00108
Au36 -0.00025 0.00015 0.00021
Tl1 0.00009 0.00006 0.00002
Tl2 -0.02053 -0.01273 -0.00831

Au27 moved by 0.00263 0.01477 -0.00005; energy -606824.572479
Na1 -0.00015 0.00034 -0.00042
Na2 0.00444 0.01557 -0.00553
Na3 0.00027 0.00092 0.00047
Na4 -0.00018 0.00022 -0.00028
Ag1 -0.00028 0.00057 -0.00050
Ag2 -0.00019 -0.00053 -0.00036
Ag3 0.00009 0.00026 0.00031
Hg1 0.00040 -0.00002 -0.00054
Hg2 -0.00033 -0.00001 -0.00036
Hg3 0.00016 -0.00013 0.00004
Zn1 -0.00011 0.00033 0.00011
Zn2 -0.00766 -0.00214 0.00188
Zn3 -0.00056 -0.00011 0.00008
Zn4 -0.00038 0.00017 -0.00016
Zn5 -0.00112 0.00632 0.00900
Zn6 -0.00010 0.00017 0.00027
Zn7 -0.00122 0.00171 0.00040
Zn8 -0.00032 0.00030 -0.00015
Zn9 0.00016 0.00033 -0.00032
Zn10 0.00030 0.00017 -0.00025
Zn11 -0.00018 -0.00034 0.00037
Zn12 0.00210 -0.00082 -0.00981
Au1 0.00011 0.00043 0.00017
Au2 -0.00545 0.00368 -0.00471
Au3 0.00084 -0.00052 0.00044
Au4 -0.00049 0.00000 0.00008
Au5 -0.00001 -0.00008 -0.00030
Au6 -0.00220 0.00267 0.00048
Au7 -0.00005 -0.00032 -0.00020
Au8 0.00011 0.00008 -0.00013
Au9 0.00005 -0.00008 0.00006
Au10 -0.00220 0.01289 0.01504
Au11 0.00029 0.00016 -0.00030
Au12 0.00121 -0.00282 -0.00173
Au13 0.00315 0.02586 -0.00424
Au14 0.00066 -0.00013 0.00065
Au15 0.00123 -0.00064 0.00059
Au16 0.00007 0.00025 0.00013
Au17 0.00019 0.00001 -0.00023
Au18 -0.00018 0.00002 -0.00035
Au19 0.00001 -0.00039 -0.00042
Au20 -0.00023 0.00002 -0.00009
Au21 -0.00016 0.00016 0.00021
Au22 -0.00013 -0.00003 0.00000
Au23 0.00382 0.00100 -0.00159
Au24 -0.00053 -0.00122 -0.00139
Au25 0.00021 0.00008 0.00020
Au26 -0.00690 0.00162 -0.00471
Au27 -0.01288 -0.07225 -0.00668
Au28 0.01578 0.00299 0.00880
Au29 -0.00003 0.00013 0.00057
Au30 0.00007 -0.00061 0.00026
Au31 -0.00014 -0.00007 -0.00039
Au32 -0.00614 -0.00008 0.00220
Au33 0.00030 0.00004 0.00008
Au34 0.00016 0.00019 0.00022
Au35 0.00151 0.00059 -0.00098
Au36 0.00004 -0.00004 0.00018
Tl1 0.00023 0.00030 -0.00007
Tl2 0.01250 0.00280 0.00387

Au27 moved by -0.00263 -0.01477 0.00005; energy -606824.572500
Na1 -0.00014 0.00021 0.00003
Na2 -0.00436 -0.01540 0.00500
Na3 -0.00029 -0.00050 0.00074
Na4 0.00015 -0.00003 -0.00012
Ag1 -0.00038 -0.00039 -0.00030
Ag2 0.00068 0.00018 0.00055
Ag3 -0.00005 0.00004 0.00032
Hg1 0.00024 0.00011 0.00037
Hg2 -0.00041 0.00008 -0.00021
Hg3 0.00008 -0.00003 0.00037
Zn1 0.00003 -0.00016 0.00010
Zn2 0.00774 0.00219 -0.00200
Zn3 0.00012 -0.00002 -0.00056
Zn4 0.00036 -0.00008 0.00019
Zn5 0.00138 -0.00691 -0.00932
Zn6 0.00016 -0.00005 -0.00014
Zn7 0.00139 -0.00159 -0.00021
Zn8 -0.00040 -0.00013 0.00001
Zn9 0.00018 -0.00043 0.00047
Zn10 -0.00015 -0.00021 0.00020
Zn11 -0.00018 0.00032 -0.00067
Zn12 -0.00205 0.00058 0.00980
Au1 -0.00027 -0.00005 0.00029
Au2 0.00543 -0.00345 0.00474
Au3 -0.00088 0.00042 -0.00069
Au4 -0.00001 -0.00016 -0.00030
Au5 -0.00001 0.00023 0.00041
Au6 0.00215 -0.00306 0.00001
Au7 0.00028 -0.00012 0.00045
Au8 -0.00039 0.00015 0.00015
Au9 0.00043 0.00037 -0.00020
Au10 0.00258 -0.01233 -0.01426
Au11 0.00013 -0.00003 0.00010
Au12 -0.00128 0.00344 0.00138
Au13 -0.00320 -0.02778 0.00537
Au14 -0.00014 0.00024 -0.00055
Au15 -0.00088 0.00056 -0.00067
Au16 -0.00051 -0.00008 -0.00041
Au17 0.00040 -0.00022 0.00002
Au18 0.00005 -0.00028 0.00021
Au19 0.00025 -0.00011 0.00022
Au20 -0.00014 -0.00026 -0.00004
Au21 0.00006 -0.00038 0.00024
Au22 0.00056 -0.00044 0.00010
Au23 -0.00323 -0.00135 0.00200
Au24 -0.00001 0.00090 0.00145
Au25 -0.00042 -0.00012 -0.00007
Au26 0.00735 -0.00174 0.00447
Au27 0.01293 0.07309 0.00567
Au28 -0.01702 -0.00316 -0.00914
Au29 0.00018 -0.00004 -0.00071
Au30 -0.00038 -0.00011 -0.00019
Au31 -0.00009 0.00038 0.00067
Au32 0.00612 0.00086 -0.00209
Au33 0.00033 0.00055 0.00015
Au34 -0.00057 -0.00067 0.00032
Au35 -0.00129 -0.00052 0.00038
Au36 -0.00041 0.00024 0.00003
Tl1 0.00030 -0.00035 0.00005
Tl2 -0.01257 -0.00239 -0.00418

Au27 moved by 0.00407 0.00068 0.01442; energy -606824.572394
Na1 -0.00037 0.00018 0.00037
Na2 -0.00133 -0.00292 -0.00060
Na3 -0.00011 0.00019 0.00072
Na4 0.00023 0.00012 -0.00009
Ag1 -0.00041 -0.00021 -0.00022
Ag2 -0.00033 -0.00049 -0.00040
Ag3 0.00016 0.00000 0.00063
Hg1 0.00058 -0.00053 -0.00002
Hg2 -0.00038 0.00009 -0.00032
Hg3 0.00019 -0.00008 0.00008
Zn1 0.00010 0.00008 0.00032
Zn2 -0.00375 0.00069 -0.00495
Zn3 -0.00012 -0.00018 -0.00022
Zn4 0.00064 -0.00001 0.00000
Zn5 -0.00125 0.00877 0.00691
Zn6 0.00005 0.00009 0.00005
Zn7 0.00007 0.00009 -0.00042
Zn8 -0.00052 -0.00016 0.00016
Zn9 -0.00003 0.00011 0.00048
Zn10 -0.00012 -0.00007 0.00069
Zn11 0.00083 0.00041 0.00276
Zn12 -0.00719 -0.00940 0.02410
Au1 0.00023 0.00020 0.00071
Au2 0.00964 -0.01149 0.00744
Au3 -0.00110 0.00103 -0.00116
Au4 -0.00026 -0.00009 0.00023
Au5 -0.00040 -0.00023 0.00020
Au6 -0.00040 -0.00035 -0.00063
Au7 -0.00009 -0.00022 0.00029
Au8 -0.00013 0.00043 0.00076
Au9 0.00000 0.00009 0.00009
Au10 -0.00269 0.02037 0.01781
Au11 0.00024 0.00001 0.00015
Au12 -0.00677 -0.00429 0.01827
Au13 -0.00217 -0.00176 -0.00530
Au14 -0.00007 0.00095 -0.00019
Au15 -0.00095 0.00096 -0.00112
Au16 -0.00043 -0.00001 -0.00013
Au17 0.00029 -0.00058 0.00003
Au18 -0.00010 -0.00054 -0.00002
Au19 0.00004 0.00008 -0.00041
Au20 -0.00021 -0.00010 -0.00022
Au21 0.00009 -0.00026 0.00066
Au22 0.00025 -0.00019 0.00015
Au23 -0.00104 -0.00075 0.00018
Au24 -0.00020 -0.00187 -0.00099
Au25 -0.00030 0.00012 0.00003
Au26 0.00971 -0.00823 0.00501
Au27 -0.02032 -0.00989 -0.08109
Au28 0.01770 0.00984 0.00695
Au29 0.00044 0.00040 -0.00140
Au30 0.00167 0.00014 0.00378
Au31 -0.00017 -0.00033 0.00000
Au32 -0.00563 0.00168 -0.00314
Au33 -0.00087 0.00049 0.00068
Au34 0.00001 -0.00038 0.00030
Au35 -0.00044 -0.00039 0.00003
Au36 -0.00012 -0.00009 -0.00020
Tl1 0.00028 -0.00009 0.00008
Tl2 0.01726 0.00858 0.00216

Au27 moved by -0.00407 -0.00068 -0.01442; energy -606824.572438
Na1 0.00009 0.00037 -0.00077
Na2 0.00118 0.00229 0.00039
Na3 0.00009 0.00025 0.00049
Na4 -0.00026 0.00008 -0.00030
Ag1 -0.00025 0.00040 -0.00058
Ag2 0.00081 0.00014 0.00059
Ag3 -0.00012 0.00030 0.00001
Hg1 0.00007 0.00062 -0.00014
Hg2 -0.00036 -0.00002 -0.00025
Hg3 0.00006 -0.00008 0.00032
Zn1 -0.00019 0.00010 -0.00011
Zn2 0.00392 -0.00059 0.00479
Zn3 -0.00031 0.00006 -0.00025
Zn4 -0.00067 0.00010 0.00003
Zn5 0.00153 -0.00952 -0.00706
Zn6 0.00001 0.00004 0.00008
Zn7 0.00006 0.00005 0.00061
Zn8 -0.00020 0.00032 -0.00029
Zn9 0.00037 -0.00021 -0.00031
Zn10 0.00026 0.00002 -0.00073
Zn11 -0.00122 -0.00045 -0.00313
Zn12 0.00679 0.00848 -0.02293
Au1 -0.00039 0.00018 -0.00027
Au2 -0.01005 0.01226 -0.00764
Au3 0.00107 -0.00114 0.00092
Au4 -0.00024 -0.00007 -0.00046
Au5 0.00039 0.00037 -0.00009
Au6 0.00038 -0.00006 0.00112
Au7 0.00033 -0.00021 -0.00003
Au8 -0.00016 -0.00020 -0.00074
Au9 0.00048 0.00019 -0.00023
Au10 0.00300 -0.01923 -0.01690
Au11 0.00017 0.00011 -0.00036
Au12 0.00723 0.00529 -0.02006
Au13 0.00239 0.00198 0.00596
Au14 0.00059 -0.00083 0.00029
Au15 0.00129 -0.00103 0.00102
Au16 -0.00001 0.00020 -0.00014
Au17 0.00030 0.00039 -0.00023
Au18 -0.00003 0.00029 -0.00013
Au19 0.00022 -0.00057 0.00020
Au20 -0.00016 -0.00014 0.00008
Au21 -0.00019 0.00005 -0.00022
Au22 0.00017 -0.00026 -0.00005
Au23 0.00167 0.00040 0.00020
Au24 -0.00033 0.00154 0.00103
Au25 0.00008 -0.00016 0.00011
Au26 -0.00900 0.00774 -0.00513
Au27 0.02056 0.00928 0.08032
Au28 -0.01924 -0.01048 -0.00724
Au29 -0.00029 -0.00031 0.00125
Au30 -0.00194 -0.00084 -0.00360
Au31 -0.00005 0.00064 0.00029
Au32 0.00553 -0.00093 0.00337
Au33 0.00147 0.00011 -0.00042
Au34 -0.00043 -0.00010 0.00022
Au35 0.00065 0.00045 -0.00061
Au36 -0.00025 0.00029 0.00042
Tl1 0.00026 0.00005 -0.00008
Tl2 -0.01721 -0.00795 -0.00261

Au28 moved by 0.01500 -0.00004 0.00010; energy -606824.572398
Na1 -0.00015 0.00031 -0.00012
Na2 0.00007 -0.00009 -0.00007
Na3 0.00001 0.00011 0.00074
Na4 0.00016 0.00006 -0.00050
Ag1 -0.00020 -0.00027 -0.00038
Ag2 0.02144 0.01032 0.00852
Ag3 0.00017 0.00018 0.00063
Hg1 0.00016 0.00034 -0.00042
Hg2 -0.00019 -0.00014 -0.00015
Hg3 0.00008 0.00042 0.00069
Zn1 -0.00004 -0.00006 0.00027
Zn2 -0.00266 -0.00070 -0.00009
Zn3 -0.00036 0.00001 -0.00040
Zn4 -0.00013 -0.00133 -0.00024
Zn5 0.03056 -0.01135 -0.01066
Zn6 0.00035 -0.00007 -0.00005
Zn7 0.00049 -0.00006 0.00009
Zn8 -0.00028 -0.00016 -0.00025
Zn9 0.00030 -0.00021 0.00058
Zn10 0.00013 -0.00008 0.00002
Zn11 -0.00229 0.00341 -0.01009
Zn12 -0.00012 -0.00003 0.00112
Au1 -0.00024 0.00064 -0.00009
Au2 -0.00309 0.00660 -0.00139
Au3 0.00025 -0.00014 -0.00026
Au4 -0.00121 0.00071 -0.00084
Au5 -0.00027 -0.00023 0.00002
Au6 0.00022 -0.00079 0.00042
Au7 0.00008 -0.00033 0.00009
Au8 0.00010 0.00008 0.00015
Au9 0.00025 0.00005 -0.00004
Au10 0.00032 0.00022 0.00030
Au11 0.00038 0.00022 0.00045
Au12 0.00398 0.00299 -0.00305
Au13 0.00324 -0.00720 0.00863
Au14 0.00047 0.00016 0.00040
Au15 0.00033 -0.00033 -0.00017
Au16 -0.00116 0.00098 -0.00127
Au17 0.00118 -0.00254 -0.00034
Au18 -0.00245 0.00016 0.00009
Au19 0.00011 -0.00009 0.00007
Au20 -0.00006 -0.00030 0.00031
Au21 -0.00371 -0.00509 -0.00364
Au22 0.00016 0.00019 -0.00016
Au23 -0.00205 0.00155 -0.00530
Au24 -0.00031 -0.00011 0.00009
Au25 0.00500 -0.00854 0.01009
Au26 -0.00001 -0.00018 -0.00008
Au27 0.01862 0.01379 0.01359
Au28 -0.08748 -0.00017 0.00786
Au29 0.00008 0.00044 0.00193
Au30 0.00014 -0.00048 0.00040
Au31 0.02076 -0.01166 -0.01261
Au32 0.00017 0.00018 -0.00032
Au33 0.00048 0.00050 0.00024
Au34 0.00037 -0.00004 -0.00071
Au35 0.00031 -0.00010 -0.00013
Au36 0.00252 0.00162 -0.00174
Tl1 -0.00331 0.00625 -0.00188
Tl2 -0.00170 0.00038 -0.00037

Au28 moved by -0.01500 0.00004 -0.00010; energy -606824.572384
Na1 -0.00013 0.00023 -0.00027
Na2 -0.00021 -0.00053 -0.00017
Na3 -0.00003 0.00033 0.00046
Na4 -0.00019 0.00013 0.00011
Ag1 -0.00045 0.00046 -0.00043
Ag2 -0.02239 -0.01138 -0.00895
Ag3 -0.00014 0.00013 0.00000
Hg1 0.00047 -0.00026 0.00023
Hg2 -0.00054 0.00020 -0.00040
Hg3 0.00017 -0.00058 -0.00031
Zn1 -0.00005 0.00024 -0.00006
Zn2 0.00274 0.00087 0.00002
Zn3 -0.00006 -0.00015 -0.00009
Zn4 0.00013 0.00143 0.00027
Zn5 -0.02827 0.01026 0.01011
Zn6 -0.00030 0.00020 0.00018
Zn7 -0.00034 0.00018 0.00010
Zn8 -0.00044 0.00032 0.00011
Zn9 0.00004 0.00010 -0.00045
Zn10 0.00003 0.00003 -0.00007
Zn11 0.00180 -0.00343 0.00972
Zn12 0.00020 -0.00027 -0.00142
Au1 0.00008 -0.00026 0.00054
Au2 0.00318 -0.00646 0.00159
Au3 -0.00029 0.00003 0.00002
Au4 0.00071 -0.00086 0.00061
Au5 0.00027 0.00039 0.00010
Au6 -0.00025 0.00039 0.00007
Au7 0.00015 -0.00011 0.00017
Au8 -0.00038 0.00014 -0.00013
Au9 0.00023 0.00022 -0.00010
Au10 0.00024 -0.00015 -0.00031
Au11 0.00004 -0.00010 -0.00066
Au12 -0.00399 -0.00225 0.00259
Au13 -0.00291 0.00695 -0.00759
Au14 0.00005 -0.00004 -0.00030
Au15 0.00001 0.00026 0.00008
Au16 0.00071 -0.00079 0.00099
Au17 -0.00059 0.00232 0.00013
Au18 0.00232 -0.00040 -0.00022
Au19 0.00016 -0.00039 -0.00030
Au20 -0.00031 0.00006 -0.00045
Au21 0.00352 0.00498 0.00419
Au22 0.00026 -0.00066 0.00025
Au23 0.00273 -0.00193 0.00571
Au24 -0.00022 -0.00020 -0.00003
Au25 -0.00541 0.00887 -0.01037
Au26 0.00028 0.00009 -0.00031
Au27 -0.01797 -0.01323 -0.01327
Au28 0.08666 -0.00018 -0.00799
Au29 0.00007 -0.00035 -0.00207
Au30 -0.00045 -0.00023 -0.00032
Au31 -0.02228 0.01280 0.01370
Au32 -0.00022 0.00053 0.00043
Au33 0.00015 0.00009 -0.00001
Au34 -0.00077 -0.00044 0.00121
Au35 -0.00009 0.00016 -0.00046
Au36 -0.00291 -0.00144 0.00198
Tl1 0.00394 -0.00630 0.00188
Tl2 0.00118 0.00001 -0.00006

Au28 moved by 0.00263 0.01477 -0.00005; energy -606824.572410
Na1 -0.00017 0.00022 -0.00011
Na2 0.00018 -0.00006 -0.00004
Na3 -0.00001 0.00040 0.00049
Na4 -0.00001 0.00000 -0.00017
Ag1 -0.00079 -0.00160 -0.00038
Ag2 0.01414 0.00130 0.00514
Ag3 -0.00016 -0.00004 0.00032
Hg1 0.00046 -0.00007 -0.00045
Hg2 -0.00044 -0.00001 -0.00020
Hg3 0.00048 0.00043 0.00033
Zn1 0.00018 0.00007 0.00007
Zn2 -0.00108 0.00403 0.00736
Zn3 -0.00016 0.00037 -0.00042
Zn4 -0.00128 0.00182 0.00043
Zn5 -0.00647 -0.00217 0.00144
Zn6 -0.00010 0.00030 0.00013
Zn7 -0.00024 0.00018 0.00026
Zn8 -0.00041 0.00003 0.00019
Zn9 0.00040 0.00019 -0.00028
Zn10 0.00006 0.00032 -0.00025
Zn11 0.00346 -0.00094 -0.01416
Zn12 -0.00005 -0.00050 0.00038
Au1 0.00028 0.00012 0.00106
Au2 0.00604 0.03275 -0.00533
Au3 -0.00010 0.00035 -0.00003
Au4 0.00057 -0.00053 0.00050
Au5 0.00013 0.00016 -0.00028
Au6 -0.00069 -0.00137 0.00080
Au7 -0.00016 0.00012 0.00009
Au8 -0.00002 -0.00004 -0.00037
Au9 -0.00016 0.00046 -0.00005
Au10 0.00019 0.00017 -0.00022
Au11 -0.00011 -0.00113 -0.00152
Au12 0.00342 0.00160 -0.00214
Au13 -0.00592 0.00084 -0.00402
Au14 0.00045 0.00021 0.00007
Au15 0.00003 0.00015 0.00000
Au16 0.00072 -0.00043 0.00045
Au17 -0.00116 0.00277 0.00007
Au18 -0.00013 -0.00037 -0.00025
Au19 0.00030 -0.00035 -0.00005
Au20 -0.00054 -0.00058 0.00040
Au21 -0.00298 0.01067 0.01620
Au22 -0.00020 0.00001 0.00010
Au23 0.00160 -0.00451 -0.00414
Au24 -0.00006 0.00009 -0.00003
Au25 -0.00937 0.00297 -0.00665
Au26 -0.00001 -0.00026 0.00009
Au27 0.01624 0.00304 0.00898
Au28 -0.01590 -0.08012 -0.00045
Au29 0.00037 -0.00054 0.00061
Au30 -0.00012 -0.00040 0.00066
Au31 -0.00988 0.00082 0.00386
Au32 0.00031 0.00026 -0.00037
Au33 0.00060 0.00028 0.00022
Au34 -0.00025 -0.00053 0.00054
Au35 0.00011 0.00010 -0.00020
Au36 0.00164 0.00072 -0.00053
Tl1 0.00764 0.02816 -0.00769
Tl2 -0.00092 0.00006 -0.00047

Au28 moved by -0.00263 -0.01477 0.00005; energy -606824.572456
Na1 -0.00011 0.00032 -0.00027
Na2 -0.00032 -0.00055 -0.00019
Na3 0.00001 0.00004 0.00072
Na4 -0.00003 0.00020 -0.00022
Ag1 0.00014 0.00179 -0.00041
Ag2 -0.01413 -0.00163 -0.00512
Ag3 0.00019 0.00034 0.00032
Hg1 0.00018 0.00016 0.00026
Hg2 -0.00030 0.00008 -0.00035
Hg3 -0.00024 -0.00059 0.00006
Zn1 -0.00028 0.00010 0.00014
Zn2 0.00111 -0.00365 -0.00708
Zn3 -0.00026 -0.00052 -0.00007
Zn4 0.00123 -0.00172 -0.00041
Zn5 0.00665 0.00203 -0.00122
Zn6 0.00015 -0.00017 0.00000
Zn7 0.00039 -0.00005 -0.00006
Zn8 -0.00031 0.00012 -0.00035
Zn9 -0.00006 -0.00030 0.00042
Zn10 0.00009 -0.00038 0.00019
Zn11 -0.00378 0.00081 0.01354
Zn12 0.00015 0.00019 -0.00069
Au1 -0.00044 0.00026 -0.00061
Au2 -0.00544 -0.03033 0.00512
Au3 0.00007 -0.00045 -0.00021
Au4 -0.00106 0.00038 -0.00073
Au5 -0.00010 -0.00001 0.00037
Au6 0.00069 0.00106 -0.00032
Au7 0.00038 -0.00056 0.00019
Au8 -0.00026 0.00028 0.00036
Au9 0.00063 -0.00018 -0.00008
Au10 0.00035 -0.00010 0.00020
Au11 0.00053 0.00126 0.00131
Au12 -0.00343 -0.00092 0.00171
Au13 0.00629 -0.00084 0.00486
Au14 0.00006 -0.00010 0.00002
Au15 0.00031 -0.00022 -0.00009
Au16 -0.00116 0.00060 -0.00072
Au17 0.00179 -0.00299 -0.00028
Au18 0.00002 0.00010 0.00010
Au19 -0.00003 -0.00014 -0.00018
Au20 0.00017 0.00036 -0.00055
Au21 0.00306 -0.01134 -0.01653
Au22 0.00064 -0.00048 -0.00001
Au23 -0.00098 0.00423 0.00447
Au24 -0.00047 -0.00040 0.00009
Au25 0.00893 -0.00297 0.00660
Au26 0.00027 0.00017 -0.00048
Au27 -0.01598 -0.00321 -0.00911
Au28 0.01509 0.07963 0.00103
Au29 -0.00021 0.00064 -0.00074
Au30 -0.00019 -0.00031 -0.00058
Au31 0.00957 -0.00060 -0.00356
Au32 -0.00037 0.00045 0.00049
Au33 0.00003 0.00030 0.00001
Au34 -0.00017 0.00006 -0.00001
Au35 0.00011 -0.00004 -0.00039
Au36 -0.00202 -0.00051 0.00075
Tl1 -0.00758 -0.02999 0.00828
Tl2 0.00040 0.00032 0.00002

Au28 moved by 0.00407 0.00068 0.01442; energy -606824.572436
Na1 -0.00007 0.00022 -0.00021
Na2 0.00001 -0.00022 -0.00011
Na3 0.00004 -0.00004 0.00066
Na4 -0.00021 0.00018 0.00008
Ag1 -0.00036 0.00014 -0.00059
Ag2 0.01555 0.00642 0.00305
Ag3 0.00035 0.00003 0.00064
Hg1 0.00019 -0.00011 -0.00012
Hg2 -0.00028 0.00026 -0.00165
Hg3 0.00044 0.00029 0.00070
Zn1 -0.00006 0.00006 0.00032
Zn2 -0.00079 0.00743 0.00521
Zn3 -0.00046 -0.00016 0.00012
Zn4 0.00002 0.00010 -0.00050
Zn5 -0.00220 -0.00006 -0.00469
Zn6 0.00023 0.00002 0.00026
Zn7 0.00039 -0.00011 0.00007
Zn8 -0.00005 0.00013 0.00010
Zn9 0.00008 -0.00033 0.00083
Zn10 0.00003 0.00029 0.00022
Zn11 -0.01098 -0.01124 0.02987
Zn12 0.00110 0.00039 0.00232
Au1 -0.00032 0.00096 0.00005
Au2 -0.00204 -0.00158 -0.00571
Au3 -0.00024 0.00005 0.00006
Au4 -0.00143 0.00060 -0.00086
Au5 0.00002 -0.00009 0.00004
Au6 -0.00004 -0.00046 0.00030
Au7 0.00014 -0.00027 -0.00009
Au8 -0.00009 0.00024 -0.00023
Au9 0.00010 0.00019 -0.00007
Au10 0.00019 -0.00004 0.00028
Au11 0.00026 -0.00172 -0.00103
Au12 -0.00089 -0.00011 -0.00052
Au13 0.00792 -0.00743 0.00536
Au14 0.00056 0.00003 0.00037
Au15 0.00016 -0.00005 0.00010
Au16 -0.00144 0.00119 -0.00112
Au17 0.00008 -0.00017 -0.00083
Au18 -0.00036 -0.00027 -0.00036
Au19 0.00026 0.00005 0.00019
Au20 -0.00028 -0.00021 -0.00047
Au21 -0.00215 0.01745 0.01478
Au22 0.00007 0.00000 0.00015
Au23 -0.00593 -0.00407 0.02203
Au24 -0.00026 -0.00020 0.00032
Au25 0.01108 -0.00937 0.00681
Au26 0.00031 0.00001 0.00005
Au27 0.01853 0.01034 0.00706
Au28 -0.01605 -0.00633 -0.07925
Au29 0.00199 0.00058 0.00456
Au30 0.00025 -0.00007 -0.00145
Au31 -0.00824 0.00257 -0.00298
Au32 0.00027 0.00009 0.00002
Au33 0.00078 0.00048 0.00017
Au34 -0.00115 -0.00021 0.00103
Au35 0.00020 -0.00008 -0.00073
Au36 -0.00135 -0.00037 0.00024
Tl1 -0.00293 -0.00536 -0.00405
Tl2 -0.00095 -0.00005 -0.00077

Au28 moved by -0.00407 -0.00068 -0.01442; energy -606824.572431
Na1 -0.00021 0.00033 -0.00017
Na2 -0.00015 -0.00040 -0.00012
Na3 -0.00005 0.00048 0.00054
Na4 0.00017 0.00001 -0.00047
Ag1 -0.00029 0.00005 -0.00021
Ag2 -0.01568 -0.00702 -0.00291
Ag3 -0.00032 0.00027 0.00000
Hg1 0.00044 0.00020 -0.00007
Hg2 -0.00046 -0.00019 0.00107
Hg3 -0.00020 -0.00045 -0.00030
Zn1 -0.00003 0.00012 -0.00011
Zn2 0.00081 -0.00691 -0.00506
Zn3 0.00004 0.00002 -0.00061
Zn4 -0.00002 -0.00001 0.00052
Zn5 0.00229 -0.00013 0.00494
Zn6 -0.00018 0.00011 -0.00013
Zn7 -0.00024 0.00023 0.00012
Zn8 -0.00066 0.00002 -0.00025
Zn9 0.00027 0.00023 -0.00070
Zn10 0.00012 -0.00034 -0.00030
Zn11 0.01136 0.01195 -0.03200
Zn12 -0.00097 -0.00069 -0.00258
Au1 0.00016 -0.00058 0.00039
Au2 0.00219 0.00160 0.00594
Au3 0.00020 -0.00016 -0.00030
Au4 0.00093 -0.00075 0.00064
Au5 0.00001 0.00023 0.00006
Au6 0.00002 0.00007 0.00019
Au7 0.00010 -0.00017 0.00036
Au8 -0.00019 0.00000 0.00024
Au9 0.00038 0.00008 -0.00007
Au10 0.00035 0.00010 -0.00029
Au11 0.00017 0.00185 0.00084
Au12 0.00083 0.00080 0.00012
Au13 -0.00735 0.00710 -0.00440
Au14 -0.00004 0.00008 -0.00026
Au15 0.00019 -0.00002 -0.00018
Au16 0.00099 -0.00099 0.00085
Au17 0.00051 0.00000 0.00062
Au18 0.00024 0.00001 0.00019
Au19 0.00001 -0.00053 -0.00041
Au20 -0.00009 -0.00005 0.00033
Au21 0.00226 -0.01861 -0.01509
Au22 0.00036 -0.00047 -0.00005
Au23 0.00609 0.00342 -0.02022
Au24 -0.00027 -0.00012 -0.00026
Au25 -0.01183 0.00984 -0.00702
Au26 -0.00005 -0.00009 -0.00044
Au27 -0.01798 -0.01006 -0.00725
Au28 0.01498 0.00607 0.08038
Au29 -0.00189 -0.00050 -0.00478
Au30 -0.00056 -0.00064 0.00153
Au31 0.00806 -0.00230 0.00310
Au32 -0.00034 0.00063 0.00010
Au33 -0.00015 0.00012 0.00008
Au34 0.00075 -0.00028 -0.00051
Au35 0.00002 0.00014 0.00014
Au36 0.00099 0.00058 -0.00005
Tl1 0.00344 0.00532 0.00398
Tl2 0.00043 0.00043 0.00032

Au29 moved by 0.01500 -0.00004 0.00010; energy -606824.572639
Na1 0.00021 0.00002 -0.00027
Na2 -0.00001 -0.00032 -0.00008
Na3 0.00005 0.00024 0.00066
Na4 0.00032 0.00018 0.00019
Ag1 -0.00018 -0.00004 -0.00024
Ag2 -0.00002 0.00074 -0.00271
Ag3 0.00551 -0.00188 -0.00332
Hg1 0.00015 -0.00062 0.00026
Hg2 0.01364 0.00760 0.00394
Hg3 -0.00160 0.00537 -0.00237
Zn1 0.00020 0.00032 0.00011
Zn2 0.00011 -0.00008 0.00017
Zn3 -0.00017 -0.00034 -0.00003
Zn4 -0.00002 0.00029 0.00003
Zn5 0.00041 -0.00004 0.00015
Zn6 0.00006 -0.00005 0.00010
Zn7 0.00008 -0.00011 0.00020
Zn8 0.00002 0.00006 -0.00022
Zn9 -0.00304 0.00308 -0.00064
Zn10 0.01271 -0.00974 -0.00773
Zn11 0.01280 0.00817 0.00951
Zn12 -0.00298 0.00053 -0.00352
Au1 -0.00005 -0.00001 0.00022
Au2 0.00018 0.00002 0.00017
Au3 0.00016 -0.00091 -0.00015
Au4 0.00066 -0.00217 -0.00063
Au5 -0.00097 0.00132 -0.00133
Au6 0.00006 -0.00019 0.00014
Au7 0.00008 -0.00018 0.00006
Au8 0.00011 0.00102 0.00032
Au9 -0.00024 0.00080 -0.00063
Au10 -0.00011 0.00030 -0.00035
Au11 0.00061 -0.00167 -0.00041
Au12 -0.00154 0.00001 -0.00045
Au13 0.00022 0.00027 0.00067
Au14 0.00028 -0.00007 -0.00024
Au15 -0.00312 -0.00037 -0.00019
Au16 -0.00061 -0.00023 -0.00009
Au17 -0.00058 0.00122 -0.00153
Au18 0.00113 0.00057 -0.00056
Au19 -0.00324 -0.00061 0.00096
Au20 -0.00050 -0.00009 0.00017
Au21 0.00709 -0.01102 0.01135
Au22 0.00013 -0.00022 0.00009
Au23 0.00090 0.00029 0.00233
Au24 0.00005 -0.00046 0.00003
Au25 -0.00426 -0.00291 -0.00171
Au26 0.00067 -0.00003 -0.00142
Au27 0.00009 -0.00024 0.00008
Au28 -0.00032 0.00023 0.00203
Au29 -0.05527 0.00370 -0.00516
Au30 0.01127 0.00748 -0.00734
Au31 -0.00003 0.00029 0.00014
Au32 0.00033 0.00035 -0.00066
Au33 0.00602 -0.00891 0.00891
Au34 0.00223 -0.00017 0.00049
Au35 0.00014 -0.00055 -0.00060
Au36 0.00001 0.00009 0.00052
Tl1 0.00037 0.00001 0.00025
Tl2 -0.00031 -0.00036 0.00031

Au29 moved by -0.01500 0.00004 -0.00010; energy -606824.572624
Na1 -0.00049 0.00054 -0.00011
Na2 -0.00013 -0.00030 -0.00015
Na3 -0.00007 0.00020 0.00054
Na4 -0.00036 0.00002 -0.00059
Ag1 -0.00047 0.00023 -0.00056
Ag2 0.00051 -0.00110 0.00294
Ag3 -0.00588 0.00236 0.00420
Hg1 0.00049 0.00069 -0.00044
Hg2 -0.01526 -0.00799 -0.00484
Hg3 0.00191 -0.00555 0.00279
Zn1 -0.00030 -0.00014 0.00010
Zn2 -0.00004 0.00023 -0.00027
Zn3 -0.00026 0.00021 -0.00046
Zn4 0.00001 -0.00019 0.00001
Zn5 -0.00020 -0.00019 0.00007
Zn6 0.00000 0.00018 0.00003
Zn7 0.00006 0.00023 0.00000
Zn8 -0.00072 0.00008 0.00008
Zn9 0.00334 -0.00319 0.00079
Zn10 -0.01177 0.00904 0.00718
Zn11 -0.01239 -0.00768 -0.00918
Zn12 0.00303 -0.00083 0.00321
Au1 -0.00012 0.00038 0.00023
Au2 0.00001 0.00014 0.00003
Au3 -0.00019 0.00081 -0.00009
Au4 -0.00115 0.00202 0.00041
Au5 0.00101 -0.00116 0.00143
Au6 -0.00009 -0.00020 0.00034
Au7 0.00015 -0.00026 0.00021
Au8 -0.00037 -0.00077 -0.00029
Au9 0.00072 -0.00052 0.00049
Au10 0.00064 -0.00024 0.00033
Au11 -0.00020 0.00179 0.00021
Au12 0.00149 0.00068 0.00001
Au13 -0.00002 -0.00024 0.00005
Au14 0.00024 0.00017 0.00034
Au15 0.00349 0.00033 0.00012
Au16 0.00018 0.00042 -0.00017
Au17 0.00117 -0.00140 0.00132
Au18 -0.00129 -0.00086 0.00044
Au19 0.00354 0.00012 -0.00121
Au20 0.00012 -0.00016 -0.00031
Au21 -0.00689 0.01032 -0.01042
Au22 0.00029 -0.00023 0.00001
Au23 -0.00030 -0.00066 -0.00195
Au24 -0.00058 0.00014 0.00002
Au25 0.00413 0.00280 0.00173
Au26 -0.00038 -0.00007 0.00100
Au27 -0.00042 0.00005 -0.00054
Au28 -0.00032 -0.00039 -0.00203
Au29 0.05426 -0.00341 0.00532
Au30 -0.01111 -0.00781 0.00704
Au31 -0.00018 0.00002 0.00013
Au32 -0.00040 0.00037 0.00079
Au33 -0.00559 0.00990 -0.00908
Au34 -0.00255 -0.00031 0.00005
Au35 0.00007 0.00062 0.00001
Au36 -0.00039 0.00011 -0.00031
Tl1 0.00018 -0.00005 -0.00026
Tl2 -0.00022 0.00073 -0.00075

Au29 moved by 0.00263 0.01477 -0.00005; energy -606824.572522
Na1 -0.00024 0.00026 -0.00036
Na2 -0.00006 -0.00034 -0.00016
Na3 -0.00005 0.00046 0.00075
Na4 -0.00007 0.00023 -0.00014
Ag1 -0.00020 0.00031 -0.00015
Ag2 0.00121 -0.00224 -0.00280
Ag3 -0.00166 -0.00089 0.00038
Hg1 0.00036 -0.00044 0.00047
Hg2 0.00906 0.00009 0.00267
Hg3 0.00598 0.01681 -0.00677
Zn1 0.00005 0.00025 0.00022
Zn2 0.00002 0.00022 -0.00029
Zn3 -0.00033 0.00028 -0.00026
Zn4 0.00002 -0.00012 -0.00027
Zn5 0.00001 -0.00019 -0.00013
Zn6 0.00021 0.00000 0.00018
Zn7 0.00009 0.00015 0.00015
Zn8 -0.00057 0.00015 -0.00005
Zn9 0.00293 0.02135 -0.00414
Zn10 -0.00701 0.00117 0.00308
Zn11 0.01022 0.00133 0.00639
Zn12 0.00002 -0.00337 -0.00273
Au1 -0.00018 0.00039 0.00032
Au2 0.00039 0.00025 -0.00012
Au3 -0.00064 -0.00199 0.00013
Au4 -0.00212 0.00295 0.00011
Au5 0.00095 -0.00029 0.00061
Au6 -0.00014 0.00027 0.00018
Au7 0.00028 0.00002 0.00008
Au8 0.00038 0.00126 0.00032
Au9 0.00053 0.00002 0.00095
Au10 0.00070 0.00144 -0.00172
Au11 -0.00130 0.00324 0.00020
Au12 -0.00061 0.00010 -0.00043
Au13 0.00042 0.00021 0.00040
Au14 0.00038 0.00013 -0.00002
Au15 -0.00043 -0.00053 -0.00047
Au16 -0.00035 -0.00004 -0.00033
Au17 0.00123 -0.00044 0.00072
Au18 0.00070 0.00021 -0.00025
Au19 0.00045 0.00780 0.00949
Au20 -0.00048 -0.00022 -0.00004
Au21 -0.00851 0.00246 -0.00600
Au22 0.00010 -0.00008 0.00017
Au23 0.00056 -0.00035 0.00100
Au24 -0.00093 -0.00200 0.00063
Au25 -0.00617 0.01645 0.02463
Au26 0.00051 -0.00048 -0.00044
Au27 -0.00014 -0.00003 0.00019
Au28 0.00006 -0.00069 0.00080
Au29 -0.00619 -0.07155 -0.01481
Au30 0.00936 0.00262 -0.00542
Au31 0.00003 0.00001 0.00004
Au32 -0.00012 0.00047 -0.00005
Au33 -0.00831 0.00345 -0.00640
Au34 -0.00016 -0.00054 0.00016
Au35 -0.00018 -0.00017 -0.00062
Au36 -0.00032 0.00041 0.00038
Tl1 0.00032 -0.00016 -0.00025
Tl2 -0.00014 -0.00009 -0.00017

Au29 moved by -0.00263 -0.01477 0.00005; energy -606824.572496
Na1 -0.00004 0.00029 -0.00002
Na2 -0.00008 -0.00029 -0.00008
Na3 0.00004 -0.00003 0.00045
Na4 0.00003 -0.00003 -0.00025
Ag1 -0.00045 -0.00013 -0.00064
Ag2 -0.00076 0.00195 0.00306
Ag3 0.00172 0.00117 0.00025
Hg1 0.00027 0.00053 -0.00065
Hg2 -0.01010 0.00000 -0.00332
Hg3 -0.00614 -0.01816 0.00767
Zn1 -0.00015 -0.00007 -0.00001
Zn2 0.00006 -0.00008 0.00019
Zn3 -0.00010 -0.00041 -0.00023
Zn4 -0.00004 0.00022 0.00031
Zn5 0.00018 -0.00004 0.00034
Zn6 -0.00016 0.00013 -0.00005
Zn7 0.00004 -0.00002 0.00004
Zn8 -0.00014 0.00000 -0.00008
Zn9 -0.00239 -0.01977 0.00397
Zn10 0.00737 -0.00121 -0.00322
Zn11 -0.01018 -0.00133 -0.00643
Zn12 0.00007 0.00306 0.00246
Au1 0.00002 -0.00002 0.00012
Au2 -0.00018 -0.00009 0.00033
Au3 0.00063 0.00194 -0.00040
Au4 0.00158 -0.00308 -0.00034
Au5 -0.00093 0.00045 -0.00051
Au6 0.00010 -0.00068 0.00031
Au7 -0.00005 -0.00045 0.00020
Au8 -0.00062 -0.00099 -0.00028
Au9 -0.00005 0.00025 -0.00109
Au10 -0.00016 -0.00136 0.00165
Au11 0.00177 -0.00317 -0.00040
Au12 0.00056 0.00060 0.00000
Au13 -0.00022 -0.00019 0.00032
Au14 0.00013 -0.00002 0.00012
Au15 0.00078 0.00045 0.00039
Au16 -0.00007 0.00022 0.00006
Au17 -0.00063 0.00025 -0.00092
Au18 -0.00085 -0.00047 0.00011
Au19 -0.00019 -0.00880 -0.01037
Au20 0.00011 -0.00002 -0.00009
Au21 0.00867 -0.00273 0.00662
Au22 0.00033 -0.00039 -0.00007
Au23 0.00004 -0.00001 -0.00060
Au24 0.00038 0.00165 -0.00056
Au25 0.00569 -0.01577 -0.02331
Au26 -0.00025 0.00039 0.00004
Au27 -0.00019 -0.00016 -0.00066
Au28 -0.00070 0.00052 -0.00081
Au29 0.00616 0.07078 0.01403
Au30 -0.00940 -0.00331 0.00533
Au31 -0.00024 0.00031 0.00023
Au32 0.00005 0.00026 0.00018
Au33 0.00868 -0.00280 0.00640
Au34 -0.00025 0.00006 0.00038
Au35 0.00040 0.00023 0.00004
Au36 -0.00006 -0.00021 -0.00016
Tl1 0.00023 0.00012 0.00023
Tl2 -0.00038 0.00047 -0.00028

Au29 moved by 0.00407 0.00068 0.01442; energy -606824.572512
Na1 0.00005 0.00023 -0.00007
Na2 -0.00002 -0.00030 -0.00002
Na3 0.00007 0.00033 0.00076
Na4 0.00026 0.00000 -0.00009
Ag1 -0.00050 -0.00010 -0.00043
Ag2 -0.00308 -0.00227 0.00665
Ag3 -0.00162 -0.00021 -0.00146
Hg1 0.00039 -0.00006 -0.00009
Hg2 0.00965 0.00478 0.00001
Hg3 -0.00256 -0.00362 -0.00235
Zn1 -0.00005 0.00021 0.00015
Zn2 -0.00015 0.00011 0.00031
Zn3 -0.00021 -0.00031 0.00007
Zn4 -0.00006 -0.00052 -0.00029
Zn5 0.00044 -0.00015 0.00038
Zn6 0.00010 -0.00003 0.00008
Zn7 0.00013 0.00018 0.00002
Zn8 -0.00004 -0.00002 -0.00006
Zn9 -0.00113 -0.00159 -0.00328
Zn10 -0.00432 0.00226 -0.00201
Zn11 0.01313 0.00675 0.00467
Zn12 -0.00353 -0.00198 0.01957
Au1 0.00004 0.00007 0.00031
Au2 0.00044 -0.00022 0.00021
Au3 0.00016 0.00047 -0.00005
Au4 -0.00031 -0.00017 -0.00102
Au5 -0.00134 0.00148 -0.00106
Au6 0.00031 -0.00010 0.00069
Au7 0.00028 -0.00022 0.00009
Au8 -0.00002 0.00045 -0.00026
Au9 -0.00034 0.00123 -0.00061
Au10 -0.00036 -0.00128 0.00096
Au11 0.00014 -0.00011 -0.00075
Au12 -0.00063 -0.00008 -0.00090
Au13 0.00030 0.00006 0.00031
Au14 0.00023 0.00027 0.00014
Au15 -0.00077 -0.00069 -0.00056
Au16 -0.00015 -0.00010 -0.00033
Au17 -0.00084 0.00101 -0.00097
Au18 -0.00039 -0.00003 0.00008
Au19 0.00126 0.01026 0.00557
Au20 -0.00043 -0.00051 0.00027
Au21 0.01025 -0.01037 0.00777
Au22 0.00010 -0.00043 0.00030
Au23 0.00214 0.00064 0.00403
Au24 -0.00047 0.00000 0.00033
Au25 -0.00543 0.02207 0.02044
Au26 -0.00045 0.00019 0.00026
Au27 0.00006 0.00046 -0.00152
Au28 0.00161 0.00031 0.00473
Au29 -0.01937 -0.01628 -0.06903
Au30 -0.00396 -0.00234 -0.00074
Au31 0.00003 0.00021 0.00073
Au32 -0.00033 0.00035 0.00050
Au33 0.01095 -0.01022 0.00797
Au34 0.00060 -0.00039 0.00013
Au35 -0.00007 -0.00004 -0.00050
Au36 0.00007 0.00030 -0.00027
Tl1 -0.00014 -0.00024 0.00040
Tl2 -0.00014 0.00033 -0.00020

Au29 moved by -0.00407 -0.00068 -0.01442; energy -606824.572487
Na1 -0.00033 0.00032 -0.00031
Na2 -0.00012 -0.00032 -0.00021
Na3 -0.00008 0.00010 0.00044
Na4 -0.00029 0.00020 -0.00031
Ag1 -0.00015 0.00028 -0.00037
Ag2 0.00336 0.00179 -0.00604
Ag3 0.00165 0.00052 0.00209
Hg1 0.00024 0.00015 -0.00009
Hg2 -0.01071 -0.00485 -0.00056
Hg3 0.00279 0.00345 0.00269
Zn1 -0.00005 -0.00003 0.00006
Zn2 0.00023 0.00004 -0.00043
Zn3 -0.00021 0.00018 -0.00056
Zn4 0.00005 0.00063 0.00032
Zn5 -0.00023 -0.00007 -0.00016
Zn6 -0.00004 0.00016 0.00005
Zn7 0.00002 -0.00005 0.00017
Zn8 -0.00067 0.00018 -0.00007
Zn9 0.00148 0.00143 0.00344
Zn10 0.00451 -0.00230 0.00202
Zn11 -0.01277 -0.00639 -0.00471
Zn12 0.00397 0.00186 -0.02149
Au1 -0.00020 0.00030 0.00013
Au2 -0.00023 0.00039 0.00000
Au3 -0.00021 -0.00058 -0.00019
Au4 -0.00018 0.00000 0.00079
Au5 0.00137 -0.00134 0.00117
Au6 -0.00035 -0.00031 -0.00019
Au7 -0.00004 -0.00022 0.00019
Au8 -0.00025 -0.00022 0.00028
Au9 0.00082 -0.00096 0.00048
Au10 0.00090 0.00137 -0.00099
Au11 0.00027 0.00025 0.00055
Au12 0.00058 0.00078 0.00047
Au13 -0.00010 -0.00003 0.00040
Au14 0.00029 -0.00016 -0.00004
Au15 0.00112 0.00062 0.00047
Au16 -0.00028 0.00029 0.00005
Au17 0.00144 -0.00121 0.00075
Au18 0.00027 -0.00023 -0.00023
Au19 -0.00101 -0.01134 -0.00612
Au20 0.00004 0.00027 -0.00041
Au21 -0.00983 0.00962 -0.00700
Au22 0.00032 -0.00004 -0.00019
Au23 -0.00160 -0.00103 -0.00373
Au24 -0.00006 -0.00031 -0.00029
Au25 0.00492 -0.02088 -0.01935
Au26 0.00073 -0.00028 -0.00066
Au27 -0.00040 -0.00066 0.00107
Au28 -0.00221 -0.00047 -0.00464
Au29 0.01932 0.01545 0.06916
Au30 0.00361 0.00161 0.00088
Au31 -0.00024 0.00009 -0.00044
Au32 0.00026 0.00038 -0.00038
Au33 -0.01091 0.01140 -0.00813
Au34 -0.00100 -0.00009 0.00039
Au35 0.00029 0.00010 -0.00008
Au36 -0.00044 -0.00010 0.00048
Tl1 0.00069 0.00020 -0.00041
Tl2 -0.00038 0.00004 -0.00025

Au30 moved by 0.01500 -0.00004 0.00010; energy -606824.572598
Na1 0.00783 0.00346 0.00152
Na2 0.00001 -0.00039 -0.00009
Na3 0.00001 0.00023 0.00071
Na4 0.00487 -0.00062 -0.00186
Ag1 -0.00029 -0.00003 -0.00068
Ag2 0.00009 -0.00048 0.00058
Ag3 0.00000 0.00032 0.00065
Hg1 -0.00007 0.00183 -0.00081
Hg2 -0.00041 -0.00018 -0.00056
Hg3 0.00000 -0.00034 0.00050
Zn1 0.00003 0.00005 0.00017
Zn2 0.00009 0.00010 0.00011
Zn3 -0.00003 -0.00020 -0.00027
Zn4 0.00002 -0.00009 -0.00001
Zn5 0.00021 -0.00028 0.00011
Zn6 0.00021 -0.00005 0.00005
Zn7 0.00000 0.00031 0.00028
Zn8 -0.00031 0.00027 0.00005
Zn9 0.01446 -0.01259 -0.00787
Zn10 -0.00397 0.00466 -0.00070
Zn11 -0.00434 0.00078 -0.00479
Zn12 0.01202 0.00755 0.01037
Au1 0.00007 0.00017 0.00017
Au2 0.00026 0.00046 0.00032
Au3 0.00042 -0.00005 0.00002
Au4 -0.00174 0.00046 0.00024
Au5 0.00112 0.00037 -0.00022
Au6 -0.00085 0.00091 -0.00094
Au7 0.00016 -0.00008 0.00035
Au8 -0.00235 -0.00184 0.00009
Au9 0.00031 -0.00010 0.00018
Au10 0.00482 -0.00764 0.00808
Au11 0.00044 -0.00034 -0.00006
Au12 0.00054 0.00121 0.00215
Au13 0.00040 -0.00016 0.00041
Au14 0.00033 -0.00037 -0.00002
Au15 0.00090 -0.00240 -0.00066
Au16 0.00000 -0.00081 -0.00002
Au17 0.00026 -0.00011 0.00021
Au18 -0.00100 0.00112 -0.00158
Au19 0.00036 0.00075 0.00003
Au20 0.00003 0.00001 -0.00017
Au21 -0.00017 0.00027 -0.00031
Au22 -0.00038 0.00013 -0.00058
Au23 -0.00094 -0.00087 -0.00043
Au24 0.00023 -0.00161 -0.00031
Au25 0.00072 -0.00032 -0.00144
Au26 -0.00209 -0.00091 0.00024
Au27 -0.00001 0.00011 0.00162
Au28 -0.00002 -0.00009 0.00034
Au29 0.01102 0.00734 -0.00735
Au30 -0.05427 0.00427 -0.00312
Au31 -0.00027 0.00029 -0.00012
Au32 0.00007 0.00037 0.00007
Au33 0.00349 0.00013 0.00052
Au34 0.00807 -0.00554 0.00615
Au35 0.00064 -0.00009 -0.00036
Au36 -0.00040 -0.00001 0.00020
Tl1 0.00057 -0.00005 -0.00014
Tl2 -0.00118 0.00074 -0.00102

Au30 moved by -0.01500 0.00004 -0.00010; energy -606824.572664
Na1 -0.00771 -0.00271 -0.00177
Na2 -0.00015 -0.00023 -0.00015
Na3 -0.00002 0.00021 0.00050
Na4 -0.00463 0.00074 0.00134
Ag1 -0.00037 0.00023 -0.00010
Ag2 0.00039 0.00013 -0.00040
Ag3 0.00004 -0.00002 -0.00002
Hg1 0.00067 -0.00176 0.00064
Hg2 -0.00032 0.00025 0.00000
Hg3 0.00024 0.00020 -0.00010
Zn1 -0.00014 0.00013 0.00004
Zn2 -0.00003 0.00003 -0.00021
Zn3 -0.00040 0.00007 -0.00021
Zn4 -0.00003 0.00018 0.00004
Zn5 -0.00002 0.00005 0.00010
Zn6 -0.00015 0.00018 0.00008
Zn7 0.00014 -0.00019 -0.00010
Zn8 -0.00040 -0.00011 -0.00018
Zn9 -0.01507 0.01332 0.00856
Zn10 0.00419 -0.00466 0.00064
Zn11 0.00404 -0.00080 0.00441
Zn12 -0.01271 -0.00838 -0.01136
Au1 -0.00023 0.00021 0.00028
Au2 -0.00007 -0.00030 -0.00011
Au3 -0.00045 -0.00005 -0.00027
Au4 0.00125 -0.00062 -0.00046
Au5 -0.00108 -0.00021 0.00032
Au6 0.00084 -0.00132 0.00144
Au7 0.00008 -0.00036 -0.00008
Au8 0.00207 0.00201 -0.00009
Au9 0.00017 0.00036 -0.00031
Au10 -0.00449 0.00805 -0.00848
Au11 -0.00001 0.00046 -0.00014
Au12 -0.00058 -0.00051 -0.00258
Au13 -0.00020 0.00019 0.00033
Au14 0.00018 0.00048 0.00012
Au15 -0.00056 0.00233 0.00056
Au16 -0.00044 0.00098 -0.00025
Au17 0.00034 -0.00009 -0.00042
Au18 0.00087 -0.00138 0.00144
Au19 -0.00010 -0.00127 -0.00027
Au20 -0.00041 -0.00024 0.00004
Au21 0.00007 -0.00048 0.00075
Au22 0.00081 -0.00060 0.00068
Au23 0.00156 0.00050 0.00083
Au24 -0.00076 0.00128 0.00037
Au25 -0.00095 0.00029 0.00160
Au26 0.00232 0.00086 -0.00055
Au27 -0.00031 -0.00030 -0.00208
Au28 -0.00061 -0.00007 -0.00032
Au29 -0.01136 -0.00759 0.00755
Au30 0.05544 -0.00494 0.00286
Au31 0.00007 0.00001 0.00039
Au32 -0.00014 0.00034 0.00006
Au33 -0.00297 0.00046 -0.00029
Au34 -0.00817 0.00466 -0.00518
Au35 -0.00042 0.00015 -0.00023
Au36 0.00003 0.00021 0.00001
Tl1 -0.00001 0.00002 0.00013
Tl2 0.00063 -0.00037 0.00060

Au30 moved by 0.00263 0.01477 -0.00005; energy -606824.572499
Na1 0.00495 0.00173 0.00132
Na2 -0.00013 -0.00028 -0.00034
Na3 -0.00005 0.00058 0.00041
Na4 -0.00072 -0.00008 0.00035
Ag1 -0.00030 -0.00070 -0.00121
Ag2 0.00008 -0.00021 0.00040
Ag3 -0.00031 0.00014 0.00035
Hg1 0.00632 0.01159 -0.00382
Hg2 -0.00077 0.00004 -0.00040
Hg3 0.00018 -0.00025 0.00023
Zn1 0.00011 0.00011 0.00021
Zn2 -0.00020 0.00001 -0.00036
Zn3 -0.00063 0.00016 -0.00014
Zn4 0.00017 0.00005 0.00009
Zn5 0.00024 0.00013 -0.00018
Zn6 -0.00006 0.00020 0.00011
Zn7 -0.00003 -0.00020 -0.00030
Zn8 -0.00030 0.00043 -0.00013
Zn9 -0.01110 0.00356 0.00463
Zn10 0.00351 0.03162 -0.00449
Zn11 -0.00018 -0.00446 -0.00388
Zn12 0.01101 0.00128 0.00748
Au1 0.00010 0.00052 0.00023
Au2 0.00035 0.00011 0.00037
Au3 -0.00006 0.00009 -0.00034
Au4 0.00008 -0.00007 -0.00014
Au5 0.00055 0.00042 -0.00014
Au6 0.00073 -0.00066 0.00104
Au7 0.00014 -0.00012 0.00018
Au8 0.00241 0.01006 0.01179
Au9 0.00000 -0.00040 0.00067
Au10 -0.00539 0.00163 -0.00493
Au11 -0.00043 -0.00171 0.00021
Au12 0.00047 -0.00015 0.00073
Au13 0.00034 0.00023 0.00019
Au14 0.00018 0.00043 0.00021
Au15 -0.00186 0.00303 0.00023
Au16 -0.00120 -0.00207 0.00012
Au17 0.00037 0.00048 -0.00004
Au18 0.00099 -0.00064 0.00069
Au19 0.00064 0.00076 0.00033
Au20 -0.00017 0.00017 0.00000
Au21 0.00028 0.00162 -0.00206
Au22 0.00055 -0.00046 0.00105
Au23 -0.00066 -0.00046 0.00012
Au24 -0.00151 0.00306 -0.00002
Au25 0.00011 -0.00047 -0.00013
Au26 -0.00545 0.00889 0.01681
Au27 0.00014 -0.00035 0.00052
Au28 -0.00039 -0.00011 0.00040
Au29 0.00950 0.00297 -0.00553
Au30 -0.00509 -0.07408 -0.01235
Au31 -0.00018 0.00033 0.00005
Au32 0.00033 0.00013 -0.00006
Au33 0.00101 -0.00004 0.00020
Au34 -0.00971 0.00321 -0.00595
Au35 -0.00007 0.00014 -0.00062
Au36 -0.00032 0.00007 0.00009
Tl1 0.00045 -0.00016 -0.00014
Tl2 0.00093 -0.00183 -0.00413

Au30 moved by -0.00263 -0.01477 0.00005; energy -606824.572474
Na1 -0.00509 -0.00116 -0.00165
Na2 -0.00001 -0.00034 0.00010
Na3 0.00004 -0.00013 0.00079
Na4 0.00069 0.00027 -0.00075
Ag1 -0.00035 0.00089 0.00042
Ag2 0.00040 -0.00014 -0.00022
Ag3 0.00035 0.00015 0.00028
Hg1 -0.00537 -0.01070 0.00334
Hg2 0.00003 0.00004 -0.00016
Hg3 0.00006 0.00009 0.00018
Zn1 -0.00021 0.00007 0.00000
Zn2 0.00028 0.00013 0.00026
Zn3 0.00021 -0.00029 -0.00035
Zn4 -0.00018 0.00004 -0.00006
Zn5 -0.00005 -0.00036 0.00040
Zn6 0.00012 -0.00008 0.00001
Zn7 0.00017 0.00032 0.00047
Zn8 -0.00041 -0.00029 -0.00001
Zn9 0.01113 -0.00365 -0.00436
Zn10 -0.00362 -0.03421 0.00476
Zn11 -0.00017 0.00446 0.00345
Zn12 -0.01131 -0.00161 -0.00807
Au1 -0.00025 -0.00014 0.00022
Au2 -0.00016 0.00006 -0.00016
Au3 0.00001 -0.00019 0.00010
Au4 -0.00058 -0.00008 -0.00008
Au5 -0.00051 -0.00026 0.00025
Au6 -0.00077 0.00028 -0.00056
Au7 0.00010 -0.00032 0.00010
Au8 -0.00264 -0.00912 -0.01095
Au9 0.00048 0.00068 -0.00081
Au10 0.00572 -0.00149 0.00475
Au11 0.00086 0.00187 -0.00043
Au12 -0.00050 0.00084 -0.00116
Au13 -0.00015 -0.00021 0.00053
Au14 0.00034 -0.00032 -0.00010
Au15 0.00224 -0.00311 -0.00032
Au16 0.00074 0.00220 -0.00037
Au17 0.00023 -0.00066 -0.00017
Au18 -0.00111 0.00037 -0.00082
Au19 -0.00041 -0.00130 -0.00056
Au20 -0.00022 -0.00042 -0.00014
Au21 -0.00039 -0.00185 0.00255
Au22 -0.00013 0.00000 -0.00095
Au23 0.00127 0.00009 0.00028
Au24 0.00094 -0.00332 0.00008
Au25 -0.00033 0.00043 0.00027
Au26 0.00591 -0.00939 -0.01802
Au27 -0.00047 0.00017 -0.00097
Au28 -0.00024 -0.00005 -0.00039
Au29 -0.00962 -0.00290 0.00556
Au30 0.00529 0.07488 0.01241
Au31 -0.00003 -0.00003 0.00023
Au32 -0.00040 0.00059 0.00020
Au33 -0.00038 0.00063 0.00003
Au34 0.00955 -0.00374 0.00670
Au35 0.00028 -0.00008 0.00004
Au36 -0.00005 0.00013 0.00012
Tl1 0.00010 0.00012 0.00013
Tl2 -0.00144 0.00214 0.00360

Au30 moved by 0.00407 0.00068 0.01442; energy -606824.572432
Na1 0.00484 0.00249 0.00024
Na2 -0.00015 -0.00038 -0.00006
Na3 0.00007 0.00001 0.00070
Na4 -0.00103 0.00066 0.00003
Ag1 -0.00025 -0.00081 -0.00094
Ag2 0.00031 -0.00027 0.00004
Ag3 0.00024 0.00019 0.00047
Hg1 -0.00135 -0.00273 -0.00243
Hg2 -0.00012 0.00014 -0.00059
Hg3 0.00017 -0.00009 0.00029
Zn1 0.00004 0.00008 0.00014
Zn2 0.00027 0.00023 0.00031
Zn3 0.00007 -0.00027 -0.00020
Zn4 -0.00005 0.00005 0.00023
Zn5 -0.00007 -0.00028 0.00047
Zn6 -0.00004 0.00003 0.00010
Zn7 0.00001 -0.00056 -0.00028
Zn8 -0.00045 -0.00001 0.00027
Zn9 -0.00524 0.00248 -0.00273
Zn10 -0.00143 -0.00072 -0.00428
Zn11 -0.00567 -0.00389 0.03423
Zn12 0.01456 0.00732 0.00682
Au1 -0.00022 0.00033 0.00037
Au2 0.00012 0.00000 0.00024
Au3 0.00014 -0.00026 -0.00010
Au4 -0.00023 -0.00014 -0.00019
Au5 0.00013 0.00015 0.00041
Au6 -0.00131 0.00090 -0.00050
Au7 0.00035 -0.00032 0.00034
Au8 0.00329 0.01254 0.00683
Au9 0.00053 0.00030 -0.00045
Au10 0.00696 -0.00712 0.00564
Au11 0.00016 0.00045 -0.00017
Au12 0.00185 0.00147 0.00387
Au13 0.00047 -0.00008 0.00053
Au14 0.00030 0.00000 -0.00006
Au15 0.00005 -0.00006 -0.00104
Au16 0.00008 0.00047 -0.00020
Au17 0.00022 -0.00001 0.00025
Au18 -0.00163 0.00123 -0.00126
Au19 0.00002 -0.00015 -0.00037
Au20 -0.00014 -0.00018 -0.00014
Au21 -0.00041 -0.00182 0.00172
Au22 -0.00055 0.00076 -0.00050
Au23 -0.00040 -0.00055 -0.00026
Au24 -0.00037 -0.00042 -0.00038
Au25 -0.00092 0.00042 0.00056
Au26 -0.00514 0.01413 0.01488
Au27 0.00089 0.00000 0.00364
Au28 0.00012 0.00045 -0.00151
Au29 -0.00344 -0.00185 -0.00098
Au30 -0.01706 -0.01409 -0.07791
Au31 0.00002 0.00001 0.00010
Au32 0.00032 0.00031 0.00020
Au33 0.00128 0.00025 0.00010
Au34 0.01316 -0.00878 0.00686
Au35 0.00031 0.00018 0.00008
Au36 -0.00047 0.00009 0.00019
Tl1 0.00042 -0.00001 -0.00015
Tl2 -0.00366 -0.00226 0.00655

Au30 moved by -0.00407 -0.00068 -0.01442; energy -606824.572458
Na1 -0.00498 -0.00187 -0.00062
Na2 0.00001 -0.00024 -0.00018
Na3 -0.00009 0.00043 0.00051
Na4 0.00100 -0.00048 -0.00042
Ag1 -0.00041 0.00100 0.00015
Ag2 0.00017 -0.00007 0.00016
Ag3 -0.00020 0.00012 0.00016
Hg1 0.00199 0.00285 0.00229
Hg2 -0.00062 -0.00007 0.00003
Hg3 0.00007 -0.00007 0.00011
Zn1 -0.00014 0.00009 0.00007
Zn2 -0.00021 -0.00009 -0.00042
Zn3 -0.00050 0.00014 -0.00029
Zn4 0.00003 0.00004 -0.00021
Zn5 0.00026 0.00005 -0.00023
Zn6 0.00009 0.00009 0.00003
Zn7 0.00014 0.00068 0.00047
Zn8 -0.00027 0.00016 -0.00040
Zn9 0.00561 -0.00264 0.00279
Zn10 0.00160 0.00081 0.00422
Zn11 0.00486 0.00359 -0.03217
Zn12 -0.01530 -0.00808 -0.00747
Au1 0.00007 0.00004 0.00008
Au2 0.00007 0.00015 -0.00001
Au3 -0.00017 0.00016 -0.00014
Au4 -0.00026 -0.00001 -0.00003
Au5 -0.00011 0.00000 -0.00030
Au6 0.00129 -0.00131 0.00099
Au7 -0.00010 -0.00012 -0.00007
Au8 -0.00350 -0.01160 -0.00644
Au9 -0.00006 -0.00003 0.00031
Au10 -0.00683 0.00761 -0.00597
Au11 0.00026 -0.00032 -0.00002
Au12 -0.00184 -0.00076 -0.00423
Au13 -0.00029 0.00010 0.00021
Au14 0.00023 0.00010 0.00016
Au15 0.00028 0.00000 0.00095
Au16 -0.00051 -0.00028 -0.00007
Au17 0.00038 -0.00018 -0.00047
Au18 0.00151 -0.00149 0.00111
Au19 0.00025 -0.00034 0.00015
Au20 -0.00025 -0.00005 0.00000
Au21 0.00030 0.00158 -0.00127
Au22 0.00097 -0.00122 0.00060
Au23 0.00101 0.00018 0.00067
Au24 -0.00017 0.00010 0.00042
Au25 0.00069 -0.00045 -0.00041
Au26 0.00565 -0.01520 -0.01614
Au27 -0.00126 -0.00019 -0.00420
Au28 -0.00074 -0.00061 0.00151
Au29 0.00360 0.00195 0.00079
Au30 0.01716 0.01428 0.07667
Au31 -0.00022 0.00029 0.00018
Au32 -0.00039 0.00042 -0.00009
Au33 -0.00066 0.00034 0.00014
Au34 -0.01293 0.00773 -0.00594
Au35 -0.00011 -0.00012 -0.00063
Au36 0.00009 0.00011 0.00001
Tl1 0.00013 -0.00001 0.00014
Tl2 0.00330 0.00274 -0.00724

Au31 moved by 0.01500 -0.00004 0.00010; energy -606824.572432
Na1 -0.00019 0.00027 -0.00024
Na2 0.00011 -0.00052 -0.00021
Na3 -0.00005 0.00027 0.00064
Na4 -0.00087 0.00072 -0.00441
Ag1 -0.00031 -0.00017 -0.00029
Ag2 -0.00250 0.00044 0.00125
Ag3 0.00001 0.00036 0.00146
Hg1 -0.00011 0.00037 0.00011
Hg2 -0.00033 0.00012 -0.00001
Hg3 0.00008 -0.00014 0.00016
Zn1 0.00002 -0.00018 0.00015
Zn2 0.02909 0.01329 0.01355
Zn3 -0.00028 0.00012 -0.00009
Zn4 -0.00282 0.00557 -0.00227
Zn5 -0.00071 -0.00019 -0.00017
Zn6 0.00026 -0.00025 0.00023
Zn7 0.00065 0.00044 0.00034
Zn8 -0.00013 0.00008 -0.00012
Zn9 0.00023 -0.00002 0.00018
Zn10 0.00011 0.00003 -0.00007
Zn11 0.00037 0.00004 -0.00055
Zn12 0.00054 0.00004 -0.00010
Au1 -0.00007 -0.00009 0.00028
Au2 0.00401 0.00292 -0.00241
Au3 0.00013 0.00008 -0.00040
Au4 -0.00036 0.00019 0.00009
Au5 -0.00403 0.00162 0.00274
Au6 0.00040 0.00049 0.00034
Au7 -0.00064 0.00087 -0.00093
Au8 0.00013 -0.00002 0.00006
Au9 0.00080 -0.00077 -0.00019
Au10 -0.00103 -0.00057 -0.00053
Au11 -0.00021 0.00058 -0.00053
Au12 0.00006 0.00028 0.00010
Au13 0.00012 0.00026 0.00048
Au14 0.00021 0.00031 0.00001
Au15 0.00028 -0.00004 -0.00026
Au16 -0.00022 -0.00032 -0.00004
Au17 0.00053 -0.00020 -0.00010
Au18 -0.00014 0.00000 0.00006
Au19 -0.00072 0.00070 -0.00117
Au20 -0.00027 -0.00012 -0.00009
Au21 -0.00032 -0.00042 0.00029
Au22 0.00057 -0.00065 -0.00026
Au23 0.00455 -0.01000 0.01022
Au24 -0.00023 -0.00028 0.00005
Au25 -0.00345 0.00155 -0.00636
Au26 0.00251 0.00121 -0.00194
Au27 -0.00110 0.00005 -0.00002
Au28 0.02185 -0.01426 -0.01435
Au29 0.00015 0.00017 0.00005
Au30 -0.00033 -0.00039 0.00022
Au31 -0.08011 -0.00198 0.00420
Au32 0.01315 0.00871 0.00732
Au33 0.00106 0.00062 0.00189
Au34 -0.00003 -0.00028 0.00020
Au35 0.00291 -0.00569 0.00583
Au36 -0.00114 0.00607 -0.00363
Tl1 0.00014 -0.00126 -0.00005
Tl2 0.01760 -0.00999 -0.01071

Au31 moved by -0.01500 0.00004 -0.00010; energy -606824.572463
Na1 -0.00009 0.00028 -0.00014
Na2 -0.00026 -0.00010 -0.00002
Na3 0.00004 0.00017 0.00057
Na4 0.00089 -0.00052 0.00400
Ag1 -0.00034 0.00035 -0.00050
Ag2 0.00300 -0.00077 -0.00105
Ag3 0.00003 -0.00006 -0.00084
Hg1 0.00074 -0.00028 -0.00030
Hg2 -0.00041 -0.00005 -0.00056
Hg3 0.00017 -0.00003 0.00023
Zn1 -0.00011 0.00036 0.00007
Zn2 -0.02719 -0.01226 -0.01265
Zn3 -0.00013 -0.00026 -0.00040
Zn4 0.00274 -0.00550 0.00231
Zn5 0.00091 -0.00006 0.00036
Zn6 -0.00021 0.00038 -0.00010
Zn7 -0.00051 -0.00031 -0.00015
Zn8 -0.00058 0.00008 -0.00002
Zn9 0.00011 -0.00009 -0.00005
Zn10 0.00005 -0.00008 0.00001
Zn11 -0.00074 -0.00008 0.00023
Zn12 -0.00043 -0.00034 -0.00020
Au1 -0.00008 0.00046 0.00018
Au2 -0.00379 -0.00270 0.00256
Au3 -0.00017 -0.00018 0.00014
Au4 -0.00013 -0.00034 -0.00031
Au5 0.00401 -0.00151 -0.00269
Au6 -0.00042 -0.00086 0.00016
Au7 0.00087 -0.00130 0.00119
Au8 -0.00040 0.00025 -0.00004
Au9 -0.00032 0.00106 0.00005
Au10 0.00159 0.00061 0.00049
Au11 0.00062 -0.00045 0.00033
Au12 -0.00010 0.00042 -0.00052
Au13 0.00009 -0.00022 0.00024
Au14 0.00031 -0.00019 0.00010
Au15 0.00007 -0.00003 0.00017
Au16 -0.00022 0.00050 -0.00022
Au17 0.00006 0.00000 -0.00011
Au18 0.00001 -0.00026 -0.00021
Au19 0.00099 -0.00118 0.00094
Au20 -0.00011 -0.00011 -0.00005
Au21 0.00023 0.00021 0.00016
Au22 -0.00013 0.00020 0.00036
Au23 -0.00373 0.00923 -0.00942
Au24 -0.00030 -0.00004 -0.00001
Au25 0.00313 -0.00157 0.00656
Au26 -0.00227 -0.00133 0.00159
Au27 0.00082 -0.00023 -0.00042
Au28 -0.02119 0.01322 0.01354
Au29 -0.00001 -0.00008 -0.00019
Au30 0.00002 -0.00031 -0.00013
Au31 0.07866 0.00250 -0.00428
Au32 -0.01424 -0.00857 -0.00770
Au33 -0.00044 -0.00003 -0.00164
Au34 -0.00038 -0.00019 0.00033
Au35 -0.00285 0.00603 -0.00670
Au36 0.00085 -0.00600 0.00389
Tl1 0.00041 0.00121 0.00004
Tl2 -0.01914 0.01099 0.01085

Au31 moved by 0.00263 0.01477 -0.00005; energy -606824.572460
Na1 -0.00013 0.00040 -0.00009
Na2 -0.00022 -0.00027 -0.00012
Na3 0.00005 0.00012 0.00056
Na4 0.00057 -0.00076 -0.00378
Ag1 -0.00025 0.00002 -0.00020
Ag2 0.00018 0.00919 0.01112
Ag3 0.00007 0.00004 0.00085
Hg1 0.00030 -0.00011 -0.00027
Hg2 -0.00028 0.00004 -0.00050
Hg3 0.00013 -0.00021 -0.00016
Zn1 0.00013 -0.00057 0.00051
Zn2 0.01735 0.00150 0.00711
Zn3 -0.00043 0.00022 -0.00053
Zn4 0.00590 0.03080 -0.01138
Zn5 -0.00014 -0.00032 -0.00004
Zn6 0.00017 0.00034 0.00002
Zn7 0.00050 0.00100 0.00005
Zn8 -0.00027 -0.00003 -0.00029
Zn9 0.00026 0.00015 0.00016
Zn10 0.00006 0.00011 0.00000
Zn11 -0.00016 -0.00002 -0.00016
Zn12 -0.00022 -0.00026 -0.00033
Au1 0.00009 -0.00107 -0.00162
Au2 0.00366 0.00157 -0.00167
Au3 -0.00011 -0.00035 0.00004
Au4 0.00007 -0.00009 0.00009
Au5 -0.00087 0.01102 0.01471
Au6 0.00125 0.00118 0.00022
Au7 0.00080 -0.00076 0.00043
Au8 -0.00027 0.00015 -0.00024
Au9 -0.00135 0.00294 -0.00008
Au10 -0.00074 -0.00029 -0.00026
Au11 0.00060 -0.00027 0.00026
Au12 0.00003 -0.00021 -0.00016
Au13 0.00020 0.00001 0.00019
Au14 0.00030 0.00033 -0.00001
Au15 0.00031 0.00022 -0.00032
Au16 -0.00029 0.00038 -0.00002
Au17 0.00012 0.00036 -0.00004
Au18 0.00030 -0.00007 -0.00007
Au19 0.00103 -0.00075 0.00069
Au20 -0.00018 0.00036 0.00002
Au21 -0.00035 -0.00014 0.00008
Au22 -0.00002 -0.00163 0.00029
Au23 -0.00653 0.00147 -0.00577
Au24 -0.00036 0.00010 -0.00017
Au25 0.00121 -0.00492 -0.00657
Au26 0.00188 0.00052 -0.00133
Au27 -0.00033 -0.00029 -0.00068
Au28 -0.00852 0.00040 0.00333
Au29 0.00022 -0.00010 -0.00002
Au30 -0.00004 -0.00020 -0.00012
Au31 -0.01651 -0.07852 0.00046
Au32 0.01015 0.00095 0.00453
Au33 0.00094 -0.00015 0.00102
Au34 -0.00016 -0.00005 0.00033
Au35 -0.00650 0.00091 -0.00458
Au36 0.00685 0.02295 -0.00821
Tl1 -0.00103 0.00230 0.00018
Tl2 -0.00945 0.00037 0.00254

Au31 moved by -0.00263 -0.01477 0.00005; energy -606824.572424
Na1 -0.00015 0.00016 -0.00030
Na2 0.00008 -0.00035 -0.00012
Na3 -0.00006 0.00033 0.00064
Na4 -0.00058 0.00099 0.00337
Ag1 -0.00040 0.00016 -0.00059
Ag2 0.00031 -0.01002 -0.01154
Ag3 -0.00003 0.00027 -0.00022
Hg1 0.00033 0.00021 0.00009
Hg2 -0.00046 0.00003 -0.00007
Hg3 0.00011 0.00005 0.00055
Zn1 -0.00023 0.00074 -0.00028
Zn2 -0.01673 -0.00140 -0.00695
Zn3 0.00001 -0.00035 0.00006
Zn4 -0.00549 -0.02845 0.01053
Zn5 0.00033 0.00008 0.00025
Zn6 -0.00011 -0.00021 0.00010
Zn7 -0.00038 -0.00088 0.00014
Zn8 -0.00045 0.00019 0.00016
Zn9 0.00009 -0.00026 -0.00004
Zn10 0.00008 -0.00016 -0.00006
Zn11 -0.00021 -0.00001 -0.00014
Zn12 0.00032 -0.00004 0.00002
Au1 -0.00024 0.00143 0.00206
Au2 -0.00345 -0.00141 0.00186
Au3 0.00007 0.00026 -0.00030
Au4 -0.00056 -0.00006 -0.00031
Au5 0.00091 -0.01017 -0.01382
Au6 -0.00123 -0.00154 0.00028
Au7 -0.00057 0.00033 -0.00016
Au8 -0.00001 0.00008 0.00027
Au9 0.00178 -0.00260 -0.00005
Au10 0.00130 0.00036 0.00024
Au11 -0.00018 0.00040 -0.00046
Au12 -0.00007 0.00091 -0.00026
Au13 0.00001 0.00002 0.00054
Au14 0.00021 -0.00022 0.00012
Au15 0.00003 -0.00029 0.00025
Au16 -0.00015 -0.00020 -0.00025
Au17 0.00048 -0.00055 -0.00017
Au18 -0.00042 -0.00018 -0.00008
Au19 -0.00075 0.00026 -0.00091
Au20 -0.00019 -0.00060 -0.00016
Au21 0.00025 -0.00007 0.00037
Au22 0.00045 0.00114 -0.00018
Au23 0.00738 -0.00188 0.00633
Au24 -0.00018 -0.00042 0.00023
Au25 -0.00146 0.00477 0.00683
Au26 -0.00163 -0.00059 0.00095
Au27 0.00000 0.00011 0.00022
Au28 0.00796 -0.00049 -0.00332
Au29 -0.00007 0.00020 -0.00012
Au30 -0.00026 -0.00050 0.00020
Au31 0.01620 0.07837 -0.00047
Au32 -0.01061 -0.00019 -0.00455
Au33 -0.00031 0.00073 -0.00078
Au34 -0.00026 -0.00043 0.00021
Au35 0.00655 -0.00083 0.00386
Au36 -0.00780 -0.02478 0.00913
Tl1 0.00163 -0.00237 -0.00020
Tl2 0.00881 -0.00006 -0.00296

Au31 moved by 0.00407 0.00068 0.01442; energy -606824.572508
Na1 -0.00022 0.00033 -0.00010
Na2 0.00017 -0.00046 0.00000
Na3 0.00002 0.00024 0.00061
Na4 -0.00476 -0.00288 0.01491
Ag1 -0.00013 0.00004 -0.00033
Ag2 0.00060 0.01098 0.00812
Ag3 0.00104 0.00043 0.00206
Hg1 0.00009 -0.00018 -0.00034
Hg2 -0.00043 0.00002 0.00014
Hg3 0.00018 -0.00072 -0.00007
Zn1 0.00000 -0.00026 0.00045
Zn2 0.02196 0.00852 0.00525
Zn3 -0.00032 0.00009 -0.00011
Zn4 -0.00301 -0.00725 -0.00220
Zn5 0.00007 -0.00044 -0.00023
Zn6 0.00005 -0.00011 0.00029
Zn7 0.00027 0.00008 0.00025
Zn8 -0.00030 -0.00001 -0.00010
Zn9 0.00041 0.00033 -0.00022
Zn10 0.00012 0.00006 -0.00005
Zn11 -0.00035 0.00008 0.00036
Zn12 0.00071 -0.00030 0.00020
Au1 0.00019 -0.00132 -0.00089
Au2 -0.00133 -0.00058 -0.00029
Au3 0.00003 -0.00048 -0.00035
Au4 -0.00024 -0.00018 0.00024
Au5 -0.00041 0.00895 0.00852
Au6 0.00070 0.00027 0.00001
Au7 -0.00099 0.00094 -0.00092
Au8 0.00008 0.00010 -0.00009
Au9 -0.00002 -0.00011 -0.00028
Au10 -0.00078 -0.00037 -0.00067
Au11 -0.00047 0.00051 -0.00055
Au12 0.00011 0.00029 -0.00011
Au13 -0.00008 0.00016 0.00021
Au14 0.00025 0.00006 0.00033
Au15 0.00019 -0.00033 0.00008
Au16 -0.00025 0.00022 -0.00017
Au17 0.00025 -0.00003 -0.00008
Au18 0.00034 0.00004 0.00019
Au19 -0.00099 0.00072 -0.00119
Au20 -0.00009 -0.00019 0.00003
Au21 -0.00032 -0.00038 0.00021
Au22 0.00039 0.00029 0.00022
Au23 0.00689 -0.00847 0.00794
Au24 -0.00032 -0.00042 0.00025
Au25 -0.00623 -0.00298 0.02393
Au26 -0.00030 0.00020 -0.00005
Au27 -0.00071 -0.00053 -0.00024
Au28 -0.00765 0.00220 -0.00319
Au29 0.00010 -0.00002 0.00054
Au30 -0.00044 -0.00040 0.00011
Au31 -0.01774 -0.00489 -0.06568
Au32 0.01030 0.00558 0.00258
Au33 0.00239 0.00078 0.00364
Au34 -0.00019 -0.00031 0.00054
Au35 0.00701 -0.00620 0.00386
Au36 -0.00321 -0.00198 -0.00282
Tl1 0.00023 0.00007 -0.00090
Tl2 -0.00288 0.00022 -0.00386

Au31 moved by -0.00407 -0.00068 -0.01442; energy -606824.572551
Na1 -0.00006 0.00022 -0.00029
Na2 -0.00031 -0.00016 -0.00023
Na3 -0.00003 0.00021 0.00059
Na4 0.00447 0.00293 -0.01464
Ag1 -0.00052 0.00014 -0.00047
Ag2 -0.00012 -0.01192 -0.00833
Ag3 -0.00102 -0.00014 -0.00147
Hg1 0.00054 0.00028 0.00015
Hg2 -0.00031 0.00005 -0.00070
Hg3 0.00007 0.00055 0.00046
Zn1 -0.00010 0.00042 -0.00022
Zn2 -0.02091 -0.00799 -0.00521
Zn3 -0.00010 -0.00022 -0.00037
Zn4 0.00304 0.00740 0.00232
Zn5 0.00012 0.00021 0.00044
Zn6 0.00000 0.00024 -0.00016
Zn7 -0.00013 0.00005 -0.00005
Zn8 -0.00042 0.00017 -0.00004
Zn9 -0.00007 -0.00043 0.00033
Zn10 0.00004 -0.00010 0.00000
Zn11 -0.00001 -0.00012 -0.00066
Zn12 -0.00060 0.00000 -0.00051
Au1 -0.00035 0.00169 0.00134
Au2 0.00149 0.00073 0.00052
Au3 -0.00006 0.00039 0.00010
Au4 -0.00026 0.00002 -0.00047
Au5 0.00044 -0.00823 -0.00804
Au6 -0.00072 -0.00066 0.00049
Au7 0.00123 -0.00137 0.00119
Au8 -0.00036 0.00013 0.00011
Au9 0.00050 0.00038 0.00014
Au10 0.00133 0.00042 0.00064
Au11 0.00090 -0.00038 0.00035
Au12 -0.00015 0.00041 -0.00032
Au13 0.00027 -0.00013 0.00052
Au14 0.00028 0.00005 -0.00022
Au15 0.00016 0.00026 -0.00017
Au16 -0.00019 -0.00004 -0.00010
Au17 0.00034 -0.00015 -0.00013
Au18 -0.00047 -0.00029 -0.00033
Au19 0.00126 -0.00121 0.00096
Au20 -0.00028 -0.00005 -0.00017
Au21 0.00021 0.00017 0.00023
Au22 0.00004 -0.00074 -0.00012
Au23 -0.00583 0.00762 -0.00717
Au24 -0.00022 0.00011 -0.00020
Au25 0.00650 0.00324 -0.02542
Au26 0.00059 -0.00028 -0.00034
Au27 0.00039 0.00034 -0.00022
Au28 0.00700 -0.00232 0.00335
Au29 0.00004 0.00011 -0.00070
Au30 0.00013 -0.00030 -0.00003
Au31 0.01659 0.00481 0.06654
Au32 -0.01086 -0.00507 -0.00251
Au33 -0.00174 -0.00018 -0.00334
Au34 -0.00023 -0.00016 0.00000
Au35 -0.00713 0.00659 -0.00468
Au36 0.00286 0.00228 0.00295
Tl1 0.00032 -0.00009 0.00089
Tl2 0.00239 0.00013 0.00338

Au32 moved by 0.01500 -0.00004 0.00010; energy -606824.572468
Na1 -0.00015 0.00018 -0.00014
Na2 -0.00004 -0.00037 -0.00017
Na3 0.00004 0.00008 0.00059
Na4 0.00003 0.00014 0.00006
Ag1 -0.00018 0.00004 -0.00035
Ag2 0.02432 -0.01209 -0.01325
Ag3 -0.00117 0.00154 -0.00615
Hg1 0.00000 0.00005 -0.00006
Hg2 -0.00043 0.00005 -0.00025
Hg3 0.00002 -0.00048 -0.00001
Zn1 0.00004 -0.00023 0.00040
Zn2 -0.00091 0.00025 -0.00020
Zn3 -0.00004 -0.00001 -0.00030
Zn4 0.00041 0.00038 0.00015
Zn5 0.02729 0.01175 0.01083
Zn6 -0.00001 -0.00021 0.00003
Zn7 -0.00246 0.00653 -0.00256
Zn8 -0.00006 0.00043 0.00000
Zn9 0.00020 -0.00015 0.00025
Zn10 0.00032 -0.00010 0.00029
Zn11 0.00028 0.00009 0.00002
Zn12 0.00049 -0.00026 -0.00051
Au1 0.00016 0.00014 0.00019
Au2 0.00035 0.00014 0.00010
Au3 -0.00012 -0.00023 -0.00002
Au4 -0.00019 -0.00015 -0.00036
Au5 -0.00047 0.00008 0.00003
Au6 0.00012 -0.00017 0.00020
Au7 0.00000 -0.00027 0.00012
Au8 -0.00096 0.00118 -0.00099
Au9 0.00059 -0.00050 -0.00021
Au10 -0.00016 -0.00012 0.00001
Au11 0.00040 -0.00023 -0.00017
Au12 0.00596 -0.01106 0.01063
Au13 0.00392 0.00272 -0.00213
Au14 0.00053 -0.00031 0.00007
Au15 0.00010 0.00019 0.00028
Au16 0.00008 0.00010 -0.00010
Au17 0.00047 0.00068 -0.00017
Au18 -0.00410 0.00236 0.00366
Au19 0.00034 -0.00045 0.00006
Au20 -0.00099 0.00098 -0.00124
Au21 -0.00178 -0.00046 -0.00005
Au22 0.00058 -0.00177 0.00002
Au23 0.00032 -0.00017 0.00048
Au24 -0.00072 0.00026 -0.00059
Au25 0.00222 0.00125 -0.00178
Au26 -0.00251 0.00150 -0.00555
Au27 0.01261 -0.00841 -0.00912
Au28 -0.00014 0.00023 0.00024
Au29 0.00044 -0.00011 -0.00047
Au30 -0.00005 0.00000 0.00037
Au31 0.01410 0.00860 0.00715
Au32 -0.07973 -0.00003 0.00152
Au33 0.00055 0.00012 0.00048
Au34 0.00036 0.00010 0.00230
Au35 -0.00210 0.00474 -0.00273
Au36 0.00476 -0.00874 0.00922
Tl1 0.00118 -0.00024 -0.00026
Tl2 -0.00409 0.00043 0.00009

Au32 moved by -0.01500 0.00004 -0.00010; energy -606824.572420
Na1 -0.00013 0.00036 -0.00025
Na2 -0.00010 -0.00025 -0.00006
Na3 -0.00005 0.00036 0.00061
Na4 -0.00006 0.00006 -0.00046
Ag1 -0.00048 0.00015 -0.00045
Ag2 -0.02242 0.01094 0.01263
Ag3 0.00113 -0.00124 0.00676
Hg1 0.00063 0.00005 -0.00012
Hg2 -0.00031 0.00002 -0.00031
Hg3 0.00023 0.00031 0.00040
Zn1 -0.00014 0.00040 -0.00018
Zn2 0.00099 -0.00009 0.00012
Zn3 -0.00037 -0.00012 -0.00018
Zn4 -0.00042 -0.00027 -0.00012
Zn5 -0.02901 -0.01285 -0.01151
Zn6 0.00006 0.00034 0.00009
Zn7 0.00270 -0.00641 0.00275
Zn8 -0.00066 -0.00026 -0.00014
Zn9 0.00014 0.00005 -0.00011
Zn10 -0.00016 0.00005 -0.00033
Zn11 -0.00065 -0.00013 -0.00033
Zn12 -0.00040 -0.00004 0.00020
Au1 -0.00031 0.00022 0.00025
Au2 -0.00016 0.00002 0.00012
Au3 0.00008 0.00013 -0.00022
Au4 -0.00031 -0.00002 0.00012
Au5 0.00052 0.00009 0.00009
Au6 -0.00015 -0.00023 0.00029
Au7 0.00024 -0.00018 0.00016
Au8 0.00068 -0.00095 0.00101
Au9 -0.00011 0.00077 0.00007
Au10 0.00068 0.00018 -0.00003
Au11 0.00003 0.00035 -0.00003
Au12 -0.00629 0.01225 -0.01154
Au13 -0.00374 -0.00274 0.00290
Au14 -0.00001 0.00041 0.00002
Au15 0.00024 -0.00027 -0.00037
Au16 -0.00052 0.00008 -0.00017
Au17 0.00012 -0.00090 -0.00004
Au18 0.00402 -0.00252 -0.00371
Au19 -0.00007 -0.00004 -0.00030
Au20 0.00061 -0.00123 0.00111
Au21 0.00168 0.00026 0.00051
Au22 -0.00016 0.00130 0.00008
Au23 0.00028 -0.00018 -0.00008
Au24 0.00018 -0.00058 0.00064
Au25 -0.00241 -0.00127 0.00188
Au26 0.00284 -0.00162 0.00519
Au27 -0.01379 0.00878 0.00919
Au28 -0.00052 -0.00040 -0.00025
Au29 -0.00029 0.00020 0.00032
Au30 -0.00025 -0.00071 -0.00029
Au31 -0.01330 -0.00774 -0.00637
Au32 0.08005 0.00114 -0.00075
Au33 0.00007 0.00048 -0.00025
Au34 -0.00077 -0.00058 -0.00178
Au35 0.00225 -0.00462 0.00209
Au36 -0.00492 0.00855 -0.00858
Tl1 -0.00062 0.00020 0.00025
Tl2 0.00356 -0.00007 -0.00055

Au32 moved by 0.00263 0.01477 -0.00005; energy -606824.572450
Na1 -0.00019 0.00034 -0.00038
Na2 -0.00029 0.00009 -0.00014
Na3 -0.00007 0.00017 0.00057
Na4 0.00013 0.00000 -0.00005
Ag1 -0.00002 0.00029 -0.00037
Ag2 -0.00850 -0.00004 0.00303
Ag3 0.00193 -0.00316 -0.00686
Hg1 0.00025 -0.00009 -0.00065
Hg2 -0.00046 0.00001 -0.00013
Hg3 -0.00021 -0.00004 0.00062
Zn1 0.00013 0.00052 -0.00007
Zn2 -0.00012 -0.00023 -0.00025
Zn3 -0.00021 0.00002 -0.00029
Zn4 0.00020 0.00075 0.00008
Zn5 0.01633 0.00112 0.00586
Zn6 0.00005 -0.00032 0.00036
Zn7 0.00713 0.02903 -0.01122
Zn8 -0.00037 0.00034 -0.00018
Zn9 0.00022 0.00014 0.00010
Zn10 0.00013 0.00016 -0.00004
Zn11 -0.00034 0.00007 -0.00035
Zn12 0.00011 -0.00008 -0.00018
Au1 -0.00014 0.00028 0.00007
Au2 -0.00018 0.00040 -0.00004
Au3 -0.00001 0.00011 -0.00005
Au4 -0.00028 -0.00003 -0.00036
Au5 -0.00011 0.00004 -0.00026
Au6 0.00004 0.00006 0.00008
Au7 0.00015 0.00012 0.00002
Au8 0.00084 -0.00059 0.00071
Au9 -0.00009 -0.00177 0.00043
Au10 -0.00005 0.00000 -0.00017
Au11 -0.00002 0.00035 -0.00034
Au12 -0.00932 0.00325 -0.00679
Au13 0.00340 0.00143 -0.00136
Au14 0.00046 -0.00113 -0.00171
Au15 0.00044 -0.00007 0.00041
Au16 -0.00021 -0.00026 0.00016
Au17 0.00113 0.00090 -0.00029
Au18 -0.00067 0.01613 0.01836
Au19 -0.00004 -0.00012 -0.00024
Au20 0.00058 -0.00058 0.00035
Au21 -0.00084 -0.00037 -0.00011
Au22 -0.00112 0.00303 0.00010
Au23 0.00035 -0.00056 0.00030
Au24 0.00010 -0.00050 0.00029
Au25 0.00192 0.00021 -0.00102
Au26 0.00153 -0.00456 -0.00559
Au27 -0.00574 -0.00069 0.00169
Au28 -0.00045 -0.00009 -0.00018
Au29 0.00012 0.00012 -0.00016
Au30 -0.00012 -0.00052 0.00005
Au31 0.01095 0.00062 0.00450
Au32 -0.01465 -0.07787 -0.00040
Au33 0.00020 0.00046 0.00049
Au34 0.00024 -0.00063 0.00142
Au35 0.00552 0.02049 -0.00706
Au36 -0.00911 0.00192 -0.00587
Tl1 -0.00011 0.00020 0.00003
Tl2 -0.00059 0.01114 0.01305

Au32 moved by -0.00263 -0.01477 0.00005; energy -606824.572431
Na1 -0.00009 0.00021 -0.00001
Na2 0.00014 -0.00071 -0.00009
Na3 0.00006 0.00027 0.00063
Na4 -0.00016 0.00019 -0.00034
Ag1 -0.00064 -0.00010 -0.00043
Ag2 0.00904 -0.00023 -0.00285
Ag3 -0.00189 0.00337 0.00744
Hg1 0.00038 0.00016 0.00045
Hg2 -0.00028 0.00006 -0.00044
Hg3 0.00045 -0.00012 -0.00023
Zn1 -0.00022 -0.00035 0.00028
Zn2 0.00019 0.00038 0.00015
Zn3 -0.00021 -0.00016 -0.00020
Zn4 -0.00020 -0.00065 -0.00006
Zn5 -0.01669 -0.00131 -0.00588
Zn6 0.00001 0.00045 -0.00025
Zn7 -0.00749 -0.03117 0.01234
Zn8 -0.00035 -0.00019 0.00003
Zn9 0.00013 -0.00024 0.00004
Zn10 0.00002 -0.00020 0.00000
Zn11 -0.00002 -0.00011 0.00005
Zn12 -0.00002 -0.00022 -0.00013
Au1 -0.00002 0.00009 0.00037
Au2 0.00037 -0.00024 0.00025
Au3 -0.00003 -0.00022 -0.00020
Au4 -0.00022 -0.00013 0.00013
Au5 0.00012 0.00011 0.00036
Au6 -0.00007 -0.00046 0.00042
Au7 0.00008 -0.00056 0.00025
Au8 -0.00113 0.00082 -0.00071
Au9 0.00057 0.00208 -0.00057
Au10 0.00059 0.00006 0.00015
Au11 0.00044 -0.00023 0.00014
Au12 0.00899 -0.00249 0.00616
Au13 -0.00323 -0.00138 0.00210
Au14 0.00006 0.00126 0.00183
Au15 -0.00010 0.00000 -0.00049
Au16 -0.00023 0.00044 -0.00042
Au17 -0.00057 -0.00114 0.00008
Au18 0.00052 -0.01730 -0.01955
Au19 0.00030 -0.00037 0.00001
Au20 -0.00095 0.00033 -0.00048
Au21 0.00074 0.00015 0.00055
Au22 0.00160 -0.00355 -0.00001
Au23 0.00025 0.00019 0.00010
Au24 -0.00063 0.00019 -0.00024
Au25 -0.00212 -0.00027 0.00114
Au26 -0.00125 0.00454 0.00517
Au27 0.00534 0.00046 -0.00215
Au28 -0.00018 -0.00008 0.00018
Au29 0.00001 -0.00004 0.00002
Au30 -0.00019 -0.00019 0.00003
Au31 -0.01074 -0.00036 -0.00407
Au32 0.01493 0.07989 0.00089
Au33 0.00044 0.00012 -0.00027
Au34 -0.00065 0.00017 -0.00088
Au35 -0.00492 -0.01887 0.00588
Au36 0.00898 -0.00176 0.00626
Tl1 0.00066 -0.00023 -0.00004
Tl2 0.00004 -0.01038 -0.01294

Au32 moved by 0.00407 0.00068 0.01442; energy -606824.572464
Na1 -0.00012 0.00006 0.00013
Na2 -0.00010 -0.00023 -0.00030
Na3 0.00003 0.00023 0.00063
Na4 0.00014 0.00013 0.00021
Ag1 -0.00030 -0.00007 -0.00028
Ag2 -0.00535 0.00092 -0.00264
Ag3 -0.00838 -0.00510 0.02546
Hg1 0.00026 -0.00055 -0.00032
Hg2 -0.00030 0.00016 0.00039
Hg3 -0.00026 0.00024 0.00015
Zn1 -0.00019 -0.00017 0.00043
Zn2 0.00007 -0.00021 -0.00044
Zn3 -0.00005 -0.00008 -0.00018
Zn4 -0.00014 0.00016 0.00020
Zn5 0.01990 0.00738 0.00336
Zn6 -0.00004 -0.00021 0.00034
Zn7 -0.00341 -0.00797 -0.00216
Zn8 -0.00040 0.00029 0.00015
Zn9 0.00038 0.00001 -0.00004
Zn10 0.00023 0.00022 -0.00041
Zn11 0.00049 -0.00005 0.00015
Zn12 0.00006 -0.00018 0.00037
Au1 -0.00014 -0.00008 0.00045
Au2 0.00008 0.00015 -0.00031
Au3 -0.00003 -0.00003 -0.00008
Au4 -0.00026 -0.00018 -0.00005
Au5 -0.00007 0.00015 0.00029
Au6 -0.00002 -0.00004 0.00028
Au7 0.00013 -0.00031 0.00036
Au8 -0.00122 0.00085 -0.00115
Au9 0.00040 0.00024 -0.00010
Au10 0.00021 -0.00033 -0.00026
Au11 0.00016 -0.00015 0.00005
Au12 0.01017 -0.01061 0.00815
Au13 -0.00099 -0.00049 0.00044
Au14 0.00060 -0.00163 -0.00108
Au15 0.00032 -0.00019 0.00061
Au16 -0.00003 -0.00043 -0.00034
Au17 0.00074 0.00042 -0.00032
Au18 0.00016 0.01679 0.01184
Au19 0.00023 -0.00036 0.00005
Au20 -0.00156 0.00122 -0.00100
Au21 -0.00067 -0.00036 -0.00049
Au22 -0.00007 -0.00011 -0.00055
Au23 0.00050 -0.00020 0.00066
Au24 -0.00075 0.00031 -0.00050
Au25 -0.00086 -0.00008 -0.00009
Au26 -0.00615 -0.00287 0.02081
Au27 -0.00526 0.00117 -0.00367
Au28 -0.00064 -0.00035 0.00014
Au29 -0.00053 0.00002 0.00046
Au30 -0.00013 -0.00039 0.00029
Au31 0.01148 0.00558 0.00250
Au32 -0.01995 -0.00442 -0.07770
Au33 0.00063 0.00031 -0.00037
Au34 0.00223 0.00049 0.00423
Au35 -0.00251 -0.00328 -0.00392
Au36 0.01094 -0.01002 0.00770
Tl1 0.00085 -0.00003 -0.00039
Tl2 -0.00056 0.01426 0.00788

Au32 moved by -0.00407 -0.00068 -0.01442; energy -606824.572410
Na1 -0.00016 0.00049 -0.00051
Na2 -0.00004 -0.00039 0.00006
Na3 -0.00004 0.00021 0.00058
Na4 -0.00017 0.00006 -0.00060
Ag1 -0.00036 0.00026 -0.00051
Ag2 0.00580 -0.00124 0.00290
Ag3 0.00896 0.00578 -0.02641
Hg1 0.00037 0.00062 0.00012
Hg2 -0.00044 -0.00010 -0.00097
Hg3 0.00050 -0.00040 0.00024
Zn1 0.00009 0.00034 -0.00022
Zn2 0.00000 0.00037 0.00034
Zn3 -0.00037 -0.00006 -0.00030
Zn4 0.00012 -0.00007 -0.00018
Zn5 -0.02055 -0.00792 -0.00321
Zn6 0.00010 0.00035 -0.00022
Zn7 0.00351 0.00803 0.00226
Zn8 -0.00032 -0.00014 -0.00029
Zn9 -0.00004 -0.00012 0.00018
Zn10 -0.00008 -0.00027 0.00038
Zn11 -0.00087 0.00002 -0.00045
Zn12 0.00004 -0.00012 -0.00067
Au1 -0.00003 0.00046 0.00000
Au2 0.00011 0.00001 0.00051
Au3 0.00000 -0.00008 -0.00016
Au4 -0.00024 0.00003 -0.00017
Au5 0.00009 0.00000 -0.00018
Au6 0.00000 -0.00037 0.00022
Au7 0.00011 -0.00013 -0.00008
Au8 0.00093 -0.00062 0.00117
Au9 0.00007 0.00002 -0.00004
Au10 0.00033 0.00038 0.00023
Au11 0.00026 0.00026 -0.00025
Au12 -0.01078 0.01188 -0.00899
Au13 0.00121 0.00053 0.00026
Au14 -0.00008 0.00173 0.00118
Au15 0.00002 0.00011 -0.00068
Au16 -0.00041 0.00060 0.00008
Au17 -0.00015 -0.00062 0.00011
Au18 -0.00030 -0.01792 -0.01250
Au19 0.00004 -0.00012 -0.00028
Au20 0.00118 -0.00146 0.00086
Au21 0.00056 0.00014 0.00093
Au22 0.00050 -0.00034 0.00065
Au23 0.00010 -0.00016 -0.00027
Au24 0.00022 -0.00062 0.00055
Au25 0.00063 0.00003 0.00024
Au26 0.00601 0.00251 -0.01986
Au27 0.00493 -0.00138 0.00311
Au28 0.00000 0.00019 -0.00014
Au29 0.00067 0.00006 -0.00060
Au30 -0.00019 -0.00031 -0.00019
Au31 -0.01116 -0.00506 -0.00216
Au32 0.02031 0.00566 0.07848
Au33 0.00000 0.00026 0.00061
Au34 -0.00268 -0.00099 -0.00376
Au35 0.00271 0.00329 0.00339
Au36 -0.01077 0.00969 -0.00711
Tl1 -0.00031 0.00000 0.00038
Tl2 -0.00001 -0.01337 -0.00807

Au33 moved by 0.01500 -0.00004 0.00010; energy -606824.572600
Na1 0.00630 -0.00113 -0.00240
Na2 -0.00005 -0.00032 0.00016
Na3 0.00010 0.00009 0.00061
Na4 0.00901 0.00355 0.00234
Ag1 -0.00005 0.00001 -0.00043
Ag2 0.00027 -0.00020 0.00014
Ag3 0.00027 0.00042 -0.00082
Hg1 0.00007 -0.00007 -0.00055
Hg2 -0.00017 0.00525 -0.00232
Hg3 0.00027 -0.00040 0.00051
Zn1 0.00001 0.00042 0.00018
Zn2 -0.00304 0.00062 -0.00345
Zn3 -0.00328 0.00307 -0.00092
Zn4 0.00010 -0.00006 -0.00031
Zn5 0.00017 -0.00029 0.00017
Zn6 -0.00014 0.00023 0.00003
Zn7 0.00023 0.00019 0.00010
Zn8 -0.00045 0.00000 -0.00006
Zn9 0.01266 0.00856 0.01010
Zn10 0.00035 -0.00031 -0.00021
Zn11 0.00002 0.00018 0.00005
Zn12 0.01245 -0.01049 -0.00755
Au1 0.00057 -0.00224 -0.00040
Au2 0.00047 0.00002 0.00033
Au3 0.00054 -0.00014 -0.00016
Au4 -0.00312 -0.00095 0.00052
Au5 0.00294 -0.00194 0.00264
Au6 -0.00011 0.00006 0.00000
Au7 0.00003 -0.00045 0.00024
Au8 -0.00146 -0.00052 -0.00052
Au9 -0.00056 0.00115 -0.00130
Au10 0.01205 0.00755 -0.00758
Au11 0.00049 -0.00001 -0.00018
Au12 0.00016 0.00031 -0.00070
Au13 0.00025 -0.00002 0.00047
Au14 0.00042 -0.00112 0.00020
Au15 0.00043 0.00001 -0.00019
Au16 -0.00012 0.00007 -0.00031
Au17 -0.00012 0.00038 -0.00065
Au18 -0.00001 -0.00024 0.00013
Au19 0.00053 -0.00192 -0.00043
Au20 -0.00003 -0.00038 -0.00009
Au21 -0.00081 0.00115 -0.00123
Au22 0.00032 -0.00035 0.00036
Au23 -0.00213 -0.00247 0.00011
Au24 0.00006 0.00097 0.00054
Au25 0.00012 0.00031 0.00233
Au26 -0.00123 0.00055 0.00032
Au27 0.00053 -0.00024 -0.00165
Au28 -0.00015 0.00019 0.00042
Au29 0.00599 -0.00984 0.01042
Au30 0.00313 -0.00023 0.00014
Au31 0.00064 0.00067 0.00207
Au32 0.00021 0.00020 0.00033
Au33 -0.05641 -0.00087 -0.00131
Au34 0.00129 0.00015 -0.00003
Au35 0.00031 0.00013 -0.00040
Au36 -0.00030 0.00042 0.00042
Tl1 0.00033 -0.00028 -0.00010
Tl2 -0.00034 0.00064 -0.00012

Au33 moved by -0.01500 0.00004 -0.00010; energy -606824.572645
Na1 -0.00693 0.00180 0.00218
Na2 -0.00009 -0.00030 -0.00040
Na3 -0.00010 0.00036 0.00059
Na4 -0.00951 -0.00357 -0.00291
Ag1 -0.00060 0.00018 -0.00036
Ag2 0.00021 -0.00015 0.00005
Ag3 -0.00022 -0.00012 0.00147
Hg1 0.00055 0.00016 0.00036
Hg2 -0.00051 -0.00521 0.00176
Hg3 -0.00003 0.00025 -0.00011
Zn1 -0.00011 -0.00024 0.00003
Zn2 0.00307 -0.00049 0.00337
Zn3 0.00281 -0.00320 0.00044
Zn4 -0.00011 0.00016 0.00033
Zn5 0.00002 0.00006 0.00004
Zn6 0.00020 -0.00009 0.00011
Zn7 -0.00008 -0.00006 0.00009
Zn8 -0.00026 0.00016 -0.00008
Zn9 -0.01154 -0.00814 -0.00932
Zn10 -0.00018 0.00025 0.00016
Zn11 -0.00037 -0.00021 -0.00034
Zn12 -0.01155 0.00950 0.00676
Au1 -0.00072 0.00261 0.00086
Au2 -0.00028 0.00015 -0.00014
Au3 -0.00058 0.00003 -0.00009
Au4 0.00265 0.00072 -0.00085
Au5 -0.00306 0.00232 -0.00277
Au6 0.00008 -0.00046 0.00050
Au7 0.00021 0.00001 0.00003
Au8 0.00117 0.00074 0.00053
Au9 0.00105 -0.00088 0.00116
Au10 -0.01098 -0.00714 0.00718
Au11 -0.00007 0.00014 -0.00002
Au12 -0.00020 0.00040 0.00028
Au13 -0.00006 0.00005 0.00026
Au14 0.00011 0.00124 -0.00010
Au15 -0.00008 -0.00009 0.00010
Au16 -0.00031 0.00012 0.00004
Au17 0.00071 -0.00056 0.00044
Au18 -0.00012 -0.00002 -0.00028
Au19 -0.00027 0.00144 0.00020
Au20 -0.00035 0.00014 -0.00005
Au21 0.00071 -0.00136 0.00167
Au22 0.00011 -0.00011 -0.00027
Au23 0.00272 0.00216 0.00031
Au24 -0.00059 -0.00126 -0.00048
Au25 -0.00035 -0.00035 -0.00219
Au26 0.00148 -0.00064 -0.00070
Au27 -0.00085 0.00005 0.00116
Au28 -0.00048 -0.00034 -0.00042
Au29 -0.00560 0.00950 -0.01011
Au30 -0.00333 -0.00049 -0.00004
Au31 -0.00086 -0.00036 -0.00179
Au32 -0.00027 0.00052 -0.00020
Au33 0.05557 0.00159 0.00165
Au34 -0.00171 -0.00065 0.00058
Au35 -0.00009 -0.00005 -0.00018
Au36 -0.00008 -0.00023 -0.00021
Tl1 0.00022 0.00023 0.00007
Tl2 -0.00019 -0.00027 -0.00033

Au33 moved by 0.00263 0.01477 -0.00005; energy -606824.572423
Na1 -0.00151 0.00003 0.00068
Na2 -0.00005 -0.00033 -0.00008
Na3 0.00008 0.00026 0.00053
Na4 0.00570 0.00148 0.00184
Ag1 -0.00023 -0.00003 -0.00075
Ag2 0.00021 -0.00019 -0.00018
Ag3 0.00104 -0.00193 -0.00254
Hg1 -0.00019 0.00009 -0.00012
Hg2 0.00961 0.02060 -0.00787
Hg3 0.00018 0.00008 0.00046
Zn1 0.00001 0.00023 0.00015
Zn2 0.00019 -0.00371 -0.00338
Zn3 0.00227 0.02116 -0.00492
Zn4 0.00011 0.00021 -0.00017
Zn5 0.00015 -0.00005 0.00017
Zn6 -0.00001 -0.00015 -0.00045
Zn7 -0.00003 0.00023 0.00016
Zn8 -0.00019 0.00000 -0.00009
Zn9 0.01154 0.00166 0.00778
Zn10 -0.00034 0.00020 -0.00001
Zn11 -0.00039 -0.00011 -0.00043
Zn12 -0.00923 0.00216 0.00362
Au1 -0.00202 0.00329 0.00039
Au2 0.00012 0.00019 0.00039
Au3 0.00015 0.00017 -0.00025
Au4 -0.00685 0.01637 0.02276
Au5 -0.00751 0.00312 -0.00515
Au6 0.00030 0.00099 -0.00123
Au7 0.00003 -0.00039 0.00003
Au8 -0.00092 -0.00011 -0.00021
Au9 0.00106 -0.00031 0.00050
Au10 0.01139 0.00301 -0.00603
Au11 0.00011 0.00029 0.00000
Au12 -0.00003 0.00039 -0.00038
Au13 0.00030 0.00034 0.00027
Au14 -0.00045 -0.00220 0.00042
Au15 0.00033 0.00012 0.00000
Au16 -0.00016 0.00023 -0.00015
Au17 0.00078 -0.00023 0.00064
Au18 -0.00003 -0.00006 0.00024
Au19 -0.00123 0.00305 0.00002
Au20 -0.00066 -0.00177 0.00024
Au21 0.00077 -0.00037 0.00077
Au22 0.00028 0.00023 0.00020
Au23 0.00207 0.00900 0.01183
Au24 0.00042 0.00112 0.00041
Au25 0.00024 -0.00050 0.00095
Au26 0.00048 0.00008 -0.00021
Au27 -0.00009 -0.00037 -0.00026
Au28 -0.00009 -0.00008 0.00020
Au29 -0.00801 0.00307 -0.00689
Au30 0.00024 -0.00064 0.00007
Au31 0.00033 -0.00025 0.00088
Au32 -0.00017 0.00053 0.00018
Au33 -0.01092 -0.07981 -0.01417
Au34 0.00088 -0.00001 0.00010
Au35 0.00039 -0.00025 -0.00026
Au36 -0.00005 0.00016 0.00016
Tl1 0.00016 -0.00044 -0.00076
Tl2 -0.00061 0.00014 -0.00011

Au33 moved by -0.00263 -0.01477 0.00005; energy -606824.572452
Na1 0.00124 0.00051 -0.00106
Na2 -0.00009 -0.00029 -0.00016
Na3 -0.00009 0.00018 0.00067
Na4 -0.00589 -0.00130 -0.00229
Ag1 -0.00042 0.00021 -0.00004
Ag2 0.00027 -0.00016 0.00037
Ag3 -0.00101 0.00229 0.00324
Hg1 0.00082 0.00000 -0.00007
Hg2 -0.01095 -0.02208 0.00794
Hg3 0.00007 -0.00024 -0.00006
Zn1 -0.00010 -0.00004 0.00006
Zn2 -0.00012 0.00381 0.00333
Zn3 -0.00252 -0.01966 0.00409
Zn4 -0.00013 -0.00011 0.00019
Zn5 0.00004 -0.00018 0.00004
Zn6 0.00006 0.00028 0.00060
Zn7 0.00017 -0.00010 0.00003
Zn8 -0.00053 0.00016 -0.00006
Zn9 -0.01079 -0.00174 -0.00736
Zn10 0.00050 -0.00025 -0.00004
Zn11 0.00003 0.00008 0.00012
Zn12 0.00956 -0.00247 -0.00402
Au1 0.00183 -0.00290 0.00006
Au2 0.00008 -0.00003 -0.00019
Au3 -0.00016 -0.00028 0.00001
Au4 0.00608 -0.01578 -0.02180
Au5 0.00730 -0.00291 0.00506
Au6 -0.00033 -0.00136 0.00168
Au7 0.00020 -0.00005 0.00024
Au8 0.00063 0.00033 0.00023
Au9 -0.00057 0.00059 -0.00065
Au10 -0.01052 -0.00292 0.00582
Au11 0.00032 -0.00016 -0.00019
Au12 -0.00001 0.00031 -0.00006
Au13 -0.00008 -0.00032 0.00046
Au14 0.00099 0.00235 -0.00034
Au15 -0.00001 -0.00020 -0.00008
Au16 -0.00028 -0.00005 -0.00013
Au17 -0.00018 0.00004 -0.00084
Au18 -0.00010 -0.00020 -0.00038
Au19 0.00154 -0.00359 -0.00025
Au20 0.00027 0.00149 -0.00036
Au21 -0.00086 0.00014 -0.00031
Au22 0.00015 -0.00069 -0.00010
Au23 -0.00149 -0.01001 -0.01223
Au24 -0.00092 -0.00138 -0.00035
Au25 -0.00046 0.00044 -0.00083
Au26 -0.00022 -0.00016 -0.00018
Au27 -0.00024 0.00017 -0.00021
Au28 -0.00055 -0.00009 -0.00020
Au29 0.00843 -0.00307 0.00697
Au30 -0.00055 -0.00008 0.00001
Au31 -0.00054 0.00056 -0.00061
Au32 0.00011 0.00019 -0.00005
Au33 0.01138 0.08018 0.01373
Au34 -0.00130 -0.00047 0.00044
Au35 -0.00018 0.00032 -0.00033
Au36 -0.00033 0.00005 0.00005
Tl1 0.00039 0.00040 0.00074
Tl2 0.00009 0.00024 -0.00035

Au33 moved by 0.00407 0.00068 0.01442; energy -606824.572462
Na1 -0.00123 0.00085 -0.00004
Na2 -0.00005 -0.00043 -0.00001
Na3 0.00005 0.00015 0.00069
Na4 0.00627 0.00276 0.00076
Ag1 -0.00028 -0.00027 -0.00054
Ag2 0.00014 -0.00008 0.00020
Ag3 -0.00333 -0.00157 0.00594
Hg1 0.00064 0.00010 -0.00026
Hg2 -0.00321 -0.00507 -0.00285
Hg3 -0.00005 -0.00027 0.00037
Zn1 -0.00015 0.00027 0.00031
Zn2 -0.00357 -0.00302 0.02213
Zn3 -0.00155 -0.00213 -0.00330
Zn4 -0.00024 -0.00006 -0.00006
Zn5 0.00042 0.00002 0.00014
Zn6 -0.00005 -0.00062 -0.00034
Zn7 0.00002 0.00009 0.00020
Zn8 -0.00036 0.00006 -0.00002
Zn9 0.01504 0.00806 0.00609
Zn10 0.00040 -0.00031 -0.00011
Zn11 0.00014 0.00011 0.00029
Zn12 -0.00505 0.00237 -0.00252
Au1 -0.00022 -0.00005 -0.00071
Au2 0.00041 0.00040 -0.00143
Au3 0.00035 -0.00042 -0.00007
Au4 -0.00600 0.02105 0.01876
Au5 0.00856 -0.00549 0.00444
Au6 -0.00020 -0.00139 0.00128
Au7 -0.00023 -0.00030 0.00019
Au8 -0.00083 -0.00023 -0.00044
Au9 -0.00105 0.00153 -0.00095
Au10 -0.00494 -0.00231 -0.00038
Au11 0.00028 -0.00009 -0.00009
Au12 -0.00030 0.00041 0.00017
Au13 0.00026 -0.00022 0.00031
Au14 0.00048 0.00033 0.00004
Au15 0.00026 0.00017 0.00019
Au16 -0.00014 0.00015 -0.00022
Au17 -0.00024 0.00092 -0.00035
Au18 -0.00002 -0.00013 0.00000
Au19 0.00021 -0.00045 -0.00070
Au20 -0.00030 0.00013 -0.00014
Au21 -0.00132 0.00086 -0.00063
Au22 0.00016 -0.00023 0.00069
Au23 0.00318 0.01098 0.00700
Au24 0.00004 0.00023 0.00001
Au25 0.00189 0.00050 0.00497
Au26 0.00009 0.00008 -0.00027
Au27 -0.00112 0.00003 0.00026
Au28 -0.00014 0.00008 0.00012
Au29 0.01005 -0.01039 0.00849
Au30 0.00111 -0.00032 -0.00006
Au31 0.00177 0.00085 0.00363
Au32 0.00038 0.00063 -0.00047
Au33 -0.01621 -0.01785 -0.07104
Au34 -0.00062 -0.00025 0.00037
Au35 0.00024 0.00008 0.00022
Au36 -0.00015 0.00005 0.00047
Tl1 0.00010 -0.00061 -0.00037
Tl2 0.00015 0.00025 -0.00036

Au33 moved by -0.00407 -0.00068 -0.01442; energy -606824.572517
Na1 0.00095 -0.00030 -0.00035
Na2 -0.00010 -0.00019 -0.00022
Na3 -0.00006 0.00030 0.00051
Na4 -0.00650 -0.00266 -0.00115
Ag1 -0.00037 0.00046 -0.00024
Ag2 0.00034 -0.00027 0.00000
Ag3 0.00319 0.00174 -0.00492
Hg1 -0.00001 -0.00002 0.00009
Hg2 0.00246 0.00514 0.00222
Hg3 0.00029 0.00012 0.00003
Zn1 0.00005 -0.00008 -0.00010
Zn2 0.00399 0.00339 -0.02397
Zn3 0.00113 0.00195 0.00284
Zn4 0.00023 0.00016 0.00005
Zn5 -0.00023 -0.00024 0.00008
Zn6 0.00010 0.00077 0.00048
Zn7 0.00012 0.00004 0.00000
Zn8 -0.00036 0.00010 -0.00012
Zn9 -0.01393 -0.00775 -0.00567
Zn10 -0.00024 0.00026 0.00005
Zn11 -0.00049 -0.00015 -0.00058
Zn12 0.00515 -0.00264 0.00230
Au1 0.00007 0.00041 0.00115
Au2 -0.00024 -0.00025 0.00165
Au3 -0.00037 0.00031 -0.00018
Au4 0.00522 -0.02000 -0.01809
Au5 -0.00901 0.00609 -0.00464
Au6 0.00017 0.00101 -0.00080
Au7 0.00047 -0.00014 0.00009
Au8 0.00054 0.00045 0.00045
Au9 0.00155 -0.00126 0.00081
Au10 0.00548 0.00237 0.00042
Au11 0.00015 0.00021 -0.00010
Au12 0.00026 0.00030 -0.00058
Au13 -0.00006 0.00024 0.00041
Au14 0.00004 -0.00022 0.00007
Au15 0.00008 -0.00024 -0.00028
Au16 -0.00030 0.00004 -0.00005
Au17 0.00083 -0.00111 0.00015
Au18 -0.00010 -0.00014 -0.00014
Au19 0.00005 -0.00002 0.00048
Au20 -0.00008 -0.00037 0.00001
Au21 0.00121 -0.00108 0.00107
Au22 0.00027 -0.00023 -0.00059
Au23 -0.00263 -0.01206 -0.00700
Au24 -0.00057 -0.00054 0.00003
Au25 -0.00208 -0.00054 -0.00476
Au26 0.00017 -0.00017 -0.00012
Au27 0.00080 -0.00022 -0.00073
Au28 -0.00049 -0.00022 -0.00013
Au29 -0.00938 0.00991 -0.00823
Au30 -0.00141 -0.00039 0.00014
Au31 -0.00202 -0.00056 -0.00342
Au32 -0.00045 0.00009 0.00059
Au33 0.01634 0.01764 0.07166
Au34 0.00021 -0.00023 0.00016
Au35 -0.00003 -0.00002 -0.00080
Au36 -0.00024 0.00015 -0.00026
Tl1 0.00045 0.00057 0.00034
Tl2 -0.00067 0.00012 -0.00010

Au34 moved by 0.01500 -0.00004 0.00010; energy -606824.572588
Na1 -0.00014 0.00359 -0.00125
Na2 -0.00003 -0.00026 -0.00006
Na3 0.00011 0.00019 0.00062
Na4 -0.00014 0.00084 -0.00217
Ag1 -0.00039 -0.00027 -0.00036
Ag2 0.00009 -0.00005 0.00032
Ag3 0.00831 0.00611 0.00280
Hg1 0.00032 -0.00013 0.00010
Hg2 0.01052 -0.00254 -0.00681
Hg3 -0.00032 -0.00016 -0.00021
Zn1 -0.00014 0.00010 0.00017
Zn2 0.00005 -0.00001 -0.00010
Zn3 -0.00022 -0.00002 -0.00013
Zn4 0.00032 0.00016 0.00002
Zn5 -0.00371 0.00041 -0.00290
Zn6 0.00002 -0.00025 0.00027
Zn7 0.00017 -0.00014 0.00049
Zn8 -0.00385 0.00238 -0.00076
Zn9 0.00050 -0.00011 0.00003
Zn10 0.01120 0.00690 0.00880
Zn11 0.01500 -0.01199 -0.00897
Zn12 0.00037 -0.00004 -0.00019
Au1 0.00020 0.00002 0.00010
Au2 0.00016 -0.00002 0.00017
Au3 0.00011 -0.00012 -0.00025
Au4 -0.00002 0.00030 -0.00019
Au5 -0.00011 -0.00003 -0.00012
Au6 -0.00033 0.00038 -0.00008
Au7 0.00023 -0.00043 0.00020
Au8 0.00030 -0.00174 -0.00032
Au9 0.00023 0.00021 -0.00010
Au10 -0.00055 0.00122 -0.00129
Au11 0.00043 0.00088 0.00025
Au12 -0.00320 -0.00048 -0.00020
Au13 0.00016 -0.00010 0.00070
Au14 0.00101 -0.00216 -0.00029
Au15 -0.00427 -0.00171 -0.00164
Au16 -0.00026 0.00020 -0.00007
Au17 0.00029 0.00036 -0.00058
Au18 0.00814 -0.00993 0.01087
Au19 -0.00192 -0.00013 0.00015
Au20 -0.00047 -0.00031 -0.00017
Au21 0.01189 0.00780 -0.00689
Au22 -0.00043 0.00079 -0.00092
Au23 0.00025 -0.00017 0.00034
Au24 -0.00028 -0.00043 -0.00003
Au25 -0.00212 0.00017 0.00016
Au26 0.00034 0.00036 0.00175
Au27 0.00002 0.00024 -0.00007
Au28 0.00024 -0.00022 -0.00111
Au29 0.00242 -0.00033 0.00010
Au30 0.00773 -0.01132 0.01164
Au31 0.00007 0.00017 0.00011
Au32 0.00052 0.00073 0.00246
Au33 0.00183 0.00114 -0.00079
Au34 -0.06056 0.00920 -0.00390
Au35 -0.00009 0.00059 0.00019
Au36 -0.00012 0.00016 -0.00004
Tl1 0.00033 -0.00021 0.00021
Tl2 -0.00022 0.00019 -0.00011

Au34 moved by -0.01500 0.00004 -0.00010; energy -606824.572583
Na1 -0.00017 -0.00302 0.00087
Na2 -0.00011 -0.00036 -0.00018
Na3 -0.00011 0.00025 0.00058
Na4 0.00009 -0.00064 0.00175
Ag1 -0.00026 0.00045 -0.00044
Ag2 0.00040 -0.00030 -0.00013
Ag3 -0.00761 -0.00541 -0.00190
Hg1 0.00031 0.00021 -0.00028
Hg2 -0.01060 0.00239 0.00586
Hg3 0.00058 0.00000 0.00061
Zn1 0.00004 0.00006 0.00004
Zn2 0.00002 0.00015 0.00000
Zn3 -0.00020 -0.00012 -0.00036
Zn4 -0.00033 -0.00007 0.00001
Zn5 0.00394 -0.00064 0.00306
Zn6 0.00003 0.00037 -0.00014
Zn7 -0.00003 0.00026 -0.00029
Zn8 0.00316 -0.00217 0.00061
Zn9 -0.00017 0.00001 0.00011
Zn10 -0.01172 -0.00740 -0.00944
Zn11 -0.01630 0.01276 0.00924
Zn12 -0.00030 -0.00026 -0.00012
Au1 -0.00037 0.00035 0.00034
Au2 0.00003 0.00018 0.00003
Au3 -0.00015 0.00002 0.00000
Au4 -0.00048 -0.00044 -0.00003
Au5 0.00014 0.00018 0.00023
Au6 0.00031 -0.00079 0.00058
Au7 0.00000 -0.00001 0.00007
Au8 -0.00057 0.00196 0.00034
Au9 0.00025 0.00007 -0.00003
Au10 0.00109 -0.00116 0.00127
Au11 -0.00002 -0.00079 -0.00046
Au12 0.00314 0.00117 -0.00021
Au13 0.00005 0.00013 0.00002
Au14 -0.00051 0.00226 0.00040
Au15 0.00454 0.00164 0.00161
Au16 -0.00019 -0.00001 -0.00020
Au17 0.00031 -0.00055 0.00037
Au18 -0.00791 0.00919 -0.01047
Au19 0.00218 -0.00033 -0.00035
Au20 0.00009 0.00007 0.00003
Au21 -0.01252 -0.00840 0.00771
Au22 0.00087 -0.00127 0.00104
Au23 0.00035 -0.00020 0.00005
Au24 -0.00025 0.00011 0.00008
Au25 0.00192 -0.00022 -0.00002
Au26 -0.00006 -0.00045 -0.00213
Au27 -0.00035 -0.00043 -0.00039
Au28 -0.00089 0.00007 0.00116
Au29 -0.00236 0.00042 -0.00026
Au30 -0.00840 0.01113 -0.01212
Au31 -0.00028 0.00013 0.00016
Au32 -0.00061 -0.00001 -0.00233
Au33 -0.00118 -0.00053 0.00101
Au34 0.06120 -0.00986 0.00415
Au35 0.00031 -0.00051 -0.00079
Au36 -0.00025 0.00003 0.00025
Tl1 0.00022 0.00018 -0.00023
Tl2 -0.00030 0.00018 -0.00034

Au34 moved by 0.00263 0.01477 -0.00005; energy -606824.572522
Na1 0.00395 0.01112 -0.00430
Na2 -0.00007 0.00002 0.00011
Na3 -0.00001 0.00023 0.00053
Na4 0.00051 0.00063 -0.00159
Ag1 -0.00026 -0.00030 -0.00022
Ag2 -0.00013 -0.00026 0.00005
Ag3 0.00505 0.00133 0.00056
Hg1 0.00031 0.00057 0.00001
Hg2 -0.00366 -0.00141 0.00016
Hg3 -0.00035 -0.00001 0.00017
Zn1 0.00002 -0.00015 -0.00033
Zn2 -0.00005 0.00007 -0.00006
Zn3 -0.00019 -0.00015 -0.00015
Zn4 0.00007 0.00009 0.00014
Zn5 -0.00007 -0.00414 -0.00151
Zn6 -0.00006 0.00055 0.00004
Zn7 0.00015 0.00015 -0.00029
Zn8 0.00166 0.02049 -0.00342
Zn9 -0.00009 -0.00006 0.00006
Zn10 0.00913 0.00087 0.00597
Zn11 -0.00923 0.00181 0.00365
Zn12 0.00003 0.00006 -0.00016
Au1 0.00004 0.00021 -0.00028
Au2 0.00010 0.00000 -0.00014
Au3 -0.00012 0.00015 -0.00003
Au4 0.00000 0.00024 -0.00010
Au5 -0.00002 0.00031 0.00003
Au6 0.00048 -0.00032 0.00104
Au7 -0.00036 -0.00158 0.00075
Au8 -0.00163 0.00372 0.00039
Au9 0.00015 0.00069 -0.00008
Au10 0.00133 -0.00029 0.00097
Au11 0.00111 0.00110 0.00017
Au12 0.00116 0.01004 0.00741
Au13 0.00007 0.00013 0.00095
Au14 -0.00212 0.00328 0.00027
Au15 -0.00437 0.01222 0.01961
Au16 0.00010 0.00020 -0.00024
Au17 0.00075 0.00152 -0.00183
Au18 -0.00967 0.00379 -0.00721
Au19 -0.00048 -0.00055 -0.00032
Au20 -0.00054 -0.00029 -0.00033
Au21 0.00887 0.00270 -0.00437
Au22 0.00131 -0.00063 0.00067
Au23 0.00039 -0.00010 -0.00007
Au24 -0.00038 0.00022 0.00004
Au25 -0.00033 -0.00016 -0.00029
Au26 0.00053 -0.00068 0.00040
Au27 0.00030 0.00032 -0.00049
Au28 -0.00001 -0.00043 -0.00021
Au29 0.00056 -0.00033 -0.00020
Au30 -0.00384 0.00209 -0.00524
Au31 -0.00012 0.00035 0.00006
Au32 0.00038 -0.00004 0.00115
Au33 0.00097 0.00060 -0.00017
Au34 -0.00143 -0.07027 -0.01123
Au35 0.00001 0.00031 0.00010
Au36 0.00012 0.00007 0.00000
Tl1 0.00022 -0.00009 0.00016
Tl2 -0.00027 0.00003 -0.00074

Au34 moved by -0.00263 -0.01477 0.00005; energy -606824.572519
Na1 -0.00401 -0.00996 0.00369
Na2 -0.00007 -0.00063 -0.00034
Na3 0.00000 0.00021 0.00067
Na4 -0.00054 -0.00045 0.00117
Ag1 -0.00040 0.00047 -0.00057
Ag2 0.00061 -0.00009 0.00014
Ag3 -0.00475 -0.00100 0.00014
Hg1 0.00031 -0.00049 -0.00019
Hg2 0.00287 0.00152 -0.00070
Hg3 0.00059 -0.00015 0.00023
Zn1 -0.00011 0.00032 0.00052
Zn2 0.00013 0.00006 -0.00004
Zn3 -0.00023 0.00002 -0.00034
Zn4 -0.00007 0.00000 -0.00012
Zn5 0.00026 0.00392 0.00167
Zn6 0.00012 -0.00043 0.00009
Zn7 0.00000 -0.00003 0.00049
Zn8 -0.00258 -0.02206 0.00356
Zn9 0.00042 -0.00004 0.00008
Zn10 -0.00932 -0.00094 -0.00627
Zn11 0.00861 -0.00184 -0.00386
Zn12 0.00006 -0.00036 -0.00014
Au1 -0.00021 0.00015 0.00074
Au2 0.00007 0.00017 0.00035
Au3 0.00009 -0.00025 -0.00021
Au4 -0.00050 -0.00039 -0.00012
Au5 0.00005 -0.00016 0.00007
Au6 -0.00051 -0.00008 -0.00054
Au7 0.00061 0.00119 -0.00050
Au8 0.00132 -0.00345 -0.00037
Au9 0.00034 -0.00041 -0.00006
Au10 -0.00081 0.00036 -0.00100
Au11 -0.00072 -0.00103 -0.00037
Au12 -0.00115 -0.00867 -0.00714
Au13 0.00013 -0.00010 -0.00022
Au14 0.00268 -0.00320 -0.00017
Au15 0.00492 -0.01282 -0.02066
Au16 -0.00056 -0.00002 -0.00004
Au17 -0.00016 -0.00174 0.00167
Au18 0.00984 -0.00410 0.00731
Au19 0.00075 0.00006 0.00010
Au20 0.00017 0.00005 0.00019
Au21 -0.00927 -0.00295 0.00499
Au22 -0.00088 0.00015 -0.00056
Au23 0.00021 -0.00027 0.00046
Au24 -0.00016 -0.00055 0.00001
Au25 0.00012 0.00013 0.00043
Au26 -0.00026 0.00061 -0.00077
Au27 -0.00063 -0.00050 0.00003
Au28 -0.00062 0.00028 0.00021
Au29 -0.00041 0.00043 0.00006
Au30 0.00332 -0.00272 0.00515
Au31 -0.00009 -0.00005 0.00021
Au32 -0.00046 0.00075 -0.00103
Au33 -0.00035 -0.00001 0.00041
Au34 0.00135 0.07078 0.01184
Au35 0.00021 -0.00024 -0.00070
Au36 -0.00049 0.00011 0.00021
Tl1 0.00033 0.00006 -0.00017
Tl2 -0.00025 0.00034 0.00029

Au34 moved by 0.00407 0.00068 0.01442; energy -606824.572460
Na1 -0.00099 -0.00129 0.00000
Na2 0.00000 -0.00011 0.00007
Na3 0.00005 0.00023 0.00064
Na4 -0.00218 -0.00167 0.00440
Ag1 -0.00025 0.00015 -0.00046
Ag2 0.00038 -0.00014 0.00026
Ag3 0.00626 0.00314 0.00070
Hg1 0.00014 -0.00032 0.00010
Hg2 -0.00228 -0.00068 -0.00252
Hg3 0.00050 -0.00008 -0.00011
Zn1 -0.00004 -0.00045 -0.00030
Zn2 0.00020 0.00014 -0.00017
Zn3 -0.00016 -0.00001 -0.00025
Zn4 -0.00001 0.00009 0.00003
Zn5 -0.00460 -0.00198 0.02451
Zn6 -0.00014 -0.00012 0.00029
Zn7 -0.00011 0.00001 0.00068
Zn8 -0.00156 -0.00033 -0.00393
Zn9 0.00027 -0.00017 0.00032
Zn10 0.01241 0.00604 0.00483
Zn11 -0.00539 0.00239 -0.00262
Zn12 0.00021 -0.00028 0.00006
Au1 0.00000 -0.00002 0.00030
Au2 0.00026 -0.00019 0.00009
Au3 0.00003 0.00012 -0.00018
Au4 -0.00007 0.00020 0.00016
Au5 -0.00008 0.00004 0.00039
Au6 -0.00057 0.00085 -0.00010
Au7 -0.00012 -0.00007 0.00049
Au8 -0.00019 -0.00030 -0.00071
Au9 0.00053 0.00021 0.00019
Au10 -0.00112 0.00110 -0.00096
Au11 0.00029 0.00023 -0.00009
Au12 0.00189 0.01377 0.00693
Au13 0.00025 0.00060 -0.00081
Au14 0.00011 0.00009 -0.00085
Au15 -0.00384 0.01394 0.01696
Au16 0.00023 -0.00005 0.00003
Au17 -0.00021 -0.00150 0.00110
Au18 0.01387 -0.01188 0.00949
Au19 -0.00031 -0.00059 -0.00059
Au20 -0.00043 -0.00033 -0.00044
Au21 -0.00315 -0.00175 -0.00115
Au22 -0.00114 0.00105 -0.00083
Au23 0.00011 -0.00027 0.00021
Au24 -0.00021 -0.00015 -0.00013
Au25 -0.00040 -0.00041 0.00000
Au26 0.00203 0.00038 0.00429
Au27 0.00003 -0.00006 -0.00018
Au28 -0.00109 0.00030 0.00071
Au29 0.00094 -0.00022 -0.00021
Au30 0.00691 -0.01001 0.00792
Au31 -0.00012 0.00024 0.00041
Au32 0.00210 0.00123 0.00418
Au33 0.00044 0.00041 0.00006
Au34 -0.01960 -0.01159 -0.07364
Au35 0.00005 0.00001 0.00003
Au36 -0.00006 0.00005 0.00032
Tl1 0.00044 -0.00003 0.00009
Tl2 -0.00055 0.00006 -0.00002

Au34 moved by -0.00407 -0.00068 -0.01442; energy -606824.572477
Na1 0.00070 0.00183 -0.00036
Na2 -0.00014 -0.00051 -0.00030
Na3 -0.00006 0.00021 0.00056
Na4 0.00227 0.00195 -0.00505
Ag1 -0.00040 0.00003 -0.00034
Ag2 0.00010 -0.00021 -0.00007
Ag3 -0.00597 -0.00273 -0.00005
Hg1 0.00049 0.00041 -0.00029
Hg2 0.00153 0.00076 0.00198
Hg3 -0.00026 -0.00008 0.00050
Zn1 -0.00005 0.00062 0.00051
Zn2 -0.00013 0.00000 0.00007
Zn3 -0.00026 -0.00013 -0.00024
Zn4 0.00000 -0.00001 -0.00001
Zn5 0.00440 0.00158 -0.02258
Zn6 0.00019 0.00024 -0.00016
Zn7 0.00025 0.00011 -0.00046
Zn8 0.00084 0.00057 0.00378
Zn9 0.00007 0.00007 -0.00018
Zn10 -0.01298 -0.00646 -0.00517
Zn11 0.00501 -0.00243 0.00224
Zn12 -0.00015 -0.00002 -0.00038
Au1 -0.00016 0.00039 0.00014
Au2 -0.00007 0.00036 0.00013
Au3 -0.00006 -0.00023 -0.00007
Au4 -0.00043 -0.00035 -0.00038
Au5 0.00010 0.00012 -0.00029
Au6 0.00054 -0.00126 0.00060
Au7 0.00035 -0.00037 -0.00022
Au8 -0.00008 0.00052 0.00073
Au9 -0.00005 0.00007 -0.00033
Au10 0.00165 -0.00104 0.00094
Au11 0.00013 -0.00010 -0.00010
Au12 -0.00189 -0.01234 -0.00697
Au13 -0.00003 -0.00056 0.00153
Au14 0.00040 0.00003 0.00096
Au15 0.00445 -0.01503 -0.01798
Au16 -0.00068 0.00023 -0.00029
Au17 0.00080 0.00129 -0.00128
Au18 -0.01326 0.01095 -0.00917
Au19 0.00058 0.00011 0.00037
Au20 0.00005 0.00009 0.00029
Au21 0.00308 0.00156 0.00153
Au22 0.00157 -0.00151 0.00093
Au23 0.00049 -0.00010 0.00018
Au24 -0.00033 -0.00016 0.00018
Au25 0.00019 0.00038 0.00014
Au26 -0.00179 -0.00047 -0.00475
Au27 -0.00036 -0.00014 -0.00025
Au28 0.00044 -0.00046 -0.00070
Au29 -0.00079 0.00031 0.00007
Au30 -0.00779 0.00989 -0.00826
Au31 -0.00009 0.00006 -0.00013
Au32 -0.00212 -0.00050 -0.00398
Au33 0.00018 0.00017 0.00018
Au34 0.01946 0.01178 0.07355
Au35 0.00018 0.00005 -0.00063
Au36 -0.00030 0.00014 -0.00013
Tl1 0.00011 0.00000 -0.00011
Tl2 0.00003 0.00031 -0.00044

Au35 moved by 0.01500 -0.00004 0.00010; energy -606824.572441
Na1 -0.00017 0.00034 -0.00005
Na2 0.01116 -0.00596 -0.00563
Na3 0.00006 0.00026 0.00057
Na4 0.00006 -0.00002 -0.00003
Ag1 -0.00011 -0.00005 -0.00050
Ag2 0.00017 -0.00106 0.00002
Ag3 -0.00280 0.00039 0.00130
Hg1 0.00040 -0.00002 0.00013
Hg2 -0.00051 0.00005 -0.00030
Hg3 0.00014 0.00000 0.00046
Zn1 0.00034 0.00015 0.00010
Zn2 0.00018 0.00011 0.00000
Zn3 -0.00007 -0.00006 0.00004
Zn4 0.02330 0.01079 0.01137
Zn5 0.00072 0.00022 0.00032
Zn6 -0.00291 0.00740 -0.00266
Zn7 0.00004 -0.00025 0.00016
Zn8 -0.00016 -0.00013 0.00011
Zn9 0.00080 -0.00021 -0.00042
Zn10 0.00027 0.00014 -0.00010
Zn11 -0.00139 0.00009 -0.00036
Zn12 0.00018 -0.00012 0.00010
Au1 -0.00014 0.00050 0.00021
Au2 0.00032 0.00036 0.00034
Au3 0.00432 0.00286 -0.00275
Au4 -0.00286 0.00196 -0.00852
Au5 0.00066 0.00025 0.00172
Au6 -0.00134 -0.00071 0.00002
Au7 0.00666 -0.01023 0.00786
Au8 0.00017 0.00014 0.00044
Au9 -0.00171 0.00273 0.00348
Au10 0.00021 0.00018 -0.00015
Au11 -0.00061 0.00125 -0.00101
Au12 0.02076 0.01108 0.00685
Au13 0.00016 -0.00002 0.00040
Au14 0.00049 0.00018 0.00005
Au15 0.00029 -0.00015 -0.00021
Au16 -0.00013 -0.00018 -0.00010
Au17 0.00078 -0.00172 -0.00018
Au18 0.00011 -0.00060 -0.00028
Au19 -0.00029 0.00017 -0.00054
Au20 -0.00008 -0.00041 0.00000
Au21 0.00027 -0.00016 0.00036
Au22 0.00065 0.00044 -0.00007
Au23 -0.00048 0.00078 -0.00103
Au24 -0.00003 -0.00026 0.00019
Au25 0.01904 -0.01293 -0.01135
Au26 0.00020 -0.00041 -0.00024
Au27 0.00225 0.00088 -0.00152
Au28 -0.00012 -0.00011 0.00004
Au29 0.00012 -0.00026 -0.00026
Au30 0.00038 -0.00062 0.00012
Au31 0.00284 -0.00713 0.00720
Au32 -0.00217 0.00592 -0.00229
Au33 0.00051 0.00055 0.00020
Au34 -0.00041 -0.00030 0.00027
Au35 -0.07754 -0.00682 -0.00050
Au36 -0.00027 0.00017 0.00007
Tl1 0.00036 -0.00001 -0.00004
Tl2 -0.00311 0.00059 -0.00341

Au35 moved by -0.01500 0.00004 -0.00010; energy -606824.572483
Na1 -0.00011 0.00021 -0.00034
Na2 -0.01180 0.00563 0.00567
Na3 -0.00007 0.00019 0.00064
Na4 -0.00010 0.00022 -0.00036
Ag1 -0.00055 0.00023 -0.00030
Ag2 0.00030 0.00072 0.00017
Ag3 0.00284 -0.00007 -0.00065
Hg1 0.00024 0.00011 -0.00031
Hg2 -0.00024 0.00001 -0.00028
Hg3 0.00010 -0.00017 -0.00005
Zn1 -0.00044 0.00003 0.00011
Zn2 -0.00009 0.00003 -0.00010
Zn3 -0.00035 -0.00007 -0.00055
Zn4 -0.02174 -0.00997 -0.01051
Zn5 -0.00053 -0.00045 -0.00010
Zn6 0.00286 -0.00729 0.00280
Zn7 0.00010 0.00037 0.00003
Zn8 -0.00056 0.00030 -0.00025
Zn9 -0.00045 0.00009 0.00055
Zn10 -0.00011 -0.00018 0.00004
Zn11 0.00102 -0.00015 0.00003
Zn12 -0.00008 -0.00017 -0.00041
Au1 -0.00002 -0.00013 0.00024
Au2 -0.00012 -0.00019 -0.00011
Au3 -0.00431 -0.00291 0.00246
Au4 0.00225 -0.00208 0.00824
Au5 -0.00062 -0.00009 -0.00158
Au6 0.00129 0.00030 0.00045
Au7 -0.00672 0.01027 -0.00805
Au8 -0.00045 0.00009 -0.00042
Au9 0.00214 -0.00252 -0.00367
Au10 0.00033 -0.00012 0.00015
Au11 0.00102 -0.00111 0.00081
Au12 -0.02239 -0.01127 -0.00795
Au13 0.00004 0.00005 0.00034
Au14 0.00002 -0.00006 0.00005
Au15 0.00006 0.00008 0.00012
Au16 -0.00030 0.00036 -0.00016
Au17 -0.00018 0.00153 -0.00003
Au18 -0.00023 0.00035 0.00014
Au19 0.00056 -0.00065 0.00031
Au20 -0.00030 0.00016 -0.00015
Au21 -0.00038 -0.00006 0.00008
Au22 -0.00021 -0.00087 0.00017
Au23 0.00108 -0.00114 0.00142
Au24 -0.00050 -0.00006 -0.00014
Au25 -0.01807 0.01210 0.01081
Au26 0.00006 0.00033 -0.00015
Au27 -0.00260 -0.00108 0.00108
Au28 -0.00052 -0.00005 -0.00004
Au29 0.00004 0.00035 0.00011
Au30 -0.00068 -0.00008 -0.00005
Au31 -0.00290 0.00715 -0.00664
Au32 0.00217 -0.00523 0.00246
Au33 0.00011 0.00004 0.00005
Au34 -0.00001 -0.00017 0.00028
Au35 0.07736 0.00732 0.00042
Au36 -0.00010 0.00004 0.00014
Tl1 0.00019 -0.00002 0.00002
Tl2 0.00263 -0.00022 0.00293

Au35 moved by 0.00263 0.01477 -0.00005; energy -606824.572464
Na1 -0.00007 0.00019 -0.00012
Na2 -0.00428 -0.00022 0.00174
Na3 -0.00004 0.00027 0.00081
Na4 -0.00003 0.00015 -0.00036
Ag1 -0.00060 0.00034 -0.00020
Ag2 -0.00084 0.00142 0.00025
Ag3 -0.00041 0.01155 0.01325
Hg1 0.00035 -0.00010 -0.00018
Hg2 -0.00029 -0.00012 -0.00083
Hg3 0.00018 -0.00005 0.00009
Zn1 -0.00016 0.00029 -0.00018
Zn2 -0.00008 0.00001 -0.00020
Zn3 -0.00018 0.00008 -0.00047
Zn4 0.01390 0.00096 0.00610
Zn5 0.00037 0.00080 0.00005
Zn6 0.00833 0.03583 -0.01268
Zn7 0.00029 -0.00101 0.00050
Zn8 -0.00019 0.00063 -0.00038
Zn9 0.00009 -0.00007 0.00010
Zn10 0.00013 0.00007 -0.00027
Zn11 -0.00033 -0.00024 -0.00031
Zn12 0.00011 -0.00003 -0.00005
Au1 0.00021 0.00016 0.00050
Au2 -0.00005 0.00008 -0.00007
Au3 0.00348 0.00118 -0.00186
Au4 0.00150 -0.00480 -0.00771
Au5 0.00046 -0.00009 0.00099
Au6 -0.00093 -0.00034 0.00000
Au7 -0.01062 0.00222 -0.00576
Au8 -0.00004 -0.00052 -0.00003
Au9 -0.00206 0.00875 0.01135
Au10 0.00022 0.00017 -0.00015
Au11 0.00113 -0.00059 0.00035
Au12 0.01640 0.00291 0.00560
Au13 0.00002 0.00023 0.00027
Au14 0.00029 -0.00002 0.00035
Au15 0.00026 0.00015 -0.00011
Au16 -0.00010 -0.00123 -0.00180
Au17 -0.00137 0.00362 -0.00021
Au18 -0.00002 -0.00141 0.00022
Au19 0.00045 -0.00050 0.00029
Au20 -0.00040 0.00008 -0.00035
Au21 0.00007 0.00022 -0.00001
Au22 0.00116 0.00061 0.00014
Au23 0.00125 -0.00072 0.00099
Au24 -0.00033 -0.00017 0.00006
Au25 -0.00773 -0.00002 0.00278
Au26 -0.00016 -0.00070 -0.00003
Au27 0.00161 0.00040 -0.00128
Au28 -0.00041 0.00000 -0.00008
Au29 -0.00049 -0.00011 -0.00001
Au30 -0.00018 -0.00026 0.00023
Au31 -0.00528 0.00079 -0.00363
Au32 0.00410 0.01944 -0.00565
Au33 0.00044 0.00004 0.00017
Au34 0.00030 -0.00007 0.00009
Au35 -0.02060 -0.07721 0.00417
Au36 -0.00021 0.00052 0.00022
Tl1 0.00047 0.00006 0.00017
Tl2 0.00092 -0.00360 -0.00688

Au35 moved by -0.00263 -0.01477 0.00005; energy -606824.572434
Na1 -0.00021 0.00036 -0.00026
Na2 0.00414 -0.00045 -0.00198
Na3 0.00004 0.00017 0.00040
Na4 0.00000 0.00005 -0.00003
Ag1 -0.00005 -0.00016 -0.00060
Ag2 0.00134 -0.00179 -0.00006
Ag3 0.00049 -0.01184 -0.01334
Hg1 0.00029 0.00019 0.00001
Hg2 -0.00045 0.00019 0.00026
Hg3 0.00007 -0.00012 0.00031
Zn1 0.00006 -0.00010 0.00040
Zn2 0.00016 0.00013 0.00010
Zn3 -0.00024 -0.00022 -0.00004
Zn4 -0.01345 -0.00090 -0.00586
Zn5 -0.00020 -0.00104 0.00016
Zn6 -0.00773 -0.03313 0.01186
Zn7 -0.00015 0.00115 -0.00029
Zn8 -0.00053 -0.00046 0.00023
Zn9 0.00025 -0.00004 0.00005
Zn10 0.00002 -0.00011 0.00022
Zn11 -0.00005 0.00021 0.00000
Zn12 -0.00001 -0.00027 -0.00026
Au1 -0.00037 0.00020 -0.00006
Au2 0.00024 0.00008 0.00028
Au3 -0.00349 -0.00129 0.00161
Au4 -0.00204 0.00454 0.00756
Au5 -0.00043 0.00023 -0.00087
Au6 0.00091 -0.00005 0.00049
Au7 0.01057 -0.00260 0.00580
Au8 -0.00024 0.00075 0.00005
Au9 0.00255 -0.00791 -0.01083
Au10 0.00033 -0.00010 0.00013
Au11 -0.00072 0.00073 -0.00056
Au12 -0.01709 -0.00223 -0.00628
Au13 0.00019 -0.00020 0.00045
Au14 0.00023 0.00014 -0.00026
Au15 0.00009 -0.00022 0.00002
Au16 -0.00034 0.00140 0.00151
Au17 0.00192 -0.00376 0.00001
Au18 -0.00011 0.00111 -0.00037
Au19 -0.00018 0.00002 -0.00053
Au20 0.00002 -0.00032 0.00021
Au21 -0.00018 -0.00043 0.00045
Au22 -0.00069 -0.00102 -0.00002
Au23 -0.00064 0.00035 -0.00059
Au24 -0.00020 -0.00015 0.00000
Au25 0.00755 0.00008 -0.00264
Au26 0.00042 0.00061 -0.00035
Au27 -0.00196 -0.00057 0.00083
Au28 -0.00023 -0.00016 0.00007
Au29 0.00064 0.00020 -0.00014
Au30 -0.00013 -0.00044 -0.00016
Au31 0.00524 -0.00051 0.00401
Au32 -0.00456 -0.02025 0.00633
Au33 0.00019 0.00055 0.00007
Au34 -0.00071 -0.00040 0.00045
Au35 0.02093 0.07622 -0.00428
Au36 -0.00016 -0.00033 -0.00001
Tl1 0.00008 -0.00010 -0.00019
Tl2 -0.00144 0.00404 0.00650

Au35 moved by 0.00407 0.00068 0.01442; energy -606824.572402
Na1 -0.00001 0.00039 0.00004
Na2 -0.00276 0.00085 -0.00053
Na3 -0.00008 0.00041 0.00074
Na4 -0.00005 0.00005 0.00014
Ag1 0.00009 0.00011 -0.00065
Ag2 0.00029 -0.00031 -0.00026
Ag3 0.00013 0.01318 0.00913
Hg1 0.00042 -0.00042 -0.00088
Hg2 -0.00042 -0.00050 -0.00051
Hg3 0.00020 -0.00008 0.00036
Zn1 -0.00011 0.00013 0.00012
Zn2 0.00039 0.00026 0.00020
Zn3 -0.00008 0.00014 -0.00039
Zn4 0.01787 0.00711 0.00469
Zn5 0.00023 -0.00004 0.00018
Zn6 -0.00359 -0.00785 -0.00285
Zn7 0.00021 -0.00016 0.00035
Zn8 -0.00052 -0.00036 0.00029
Zn9 0.00001 0.00003 0.00041
Zn10 0.00007 -0.00013 0.00004
Zn11 -0.00013 -0.00017 -0.00065
Zn12 0.00002 -0.00019 -0.00007
Au1 0.00010 0.00008 0.00087
Au2 -0.00032 -0.00011 0.00006
Au3 -0.00092 -0.00036 -0.00040
Au4 -0.00798 -0.00377 0.02742
Au5 0.00155 0.00035 0.00314
Au6 -0.00087 -0.00036 -0.00008
Au7 0.01293 -0.01146 0.00787
Au8 0.00029 -0.00006 0.00008
Au9 -0.00029 0.01010 0.00618
Au10 0.00016 -0.00004 -0.00029
Au11 -0.00098 0.00126 -0.00128
Au12 0.01593 0.00844 0.00355
Au13 -0.00001 0.00007 0.00039
Au14 0.00041 -0.00009 -0.00023
Au15 0.00005 -0.00011 0.00021
Au16 0.00011 -0.00142 -0.00134
Au17 0.00003 0.00001 -0.00077
Au18 0.00008 0.00016 -0.00020
Au19 -0.00036 0.00040 -0.00050
Au20 -0.00012 -0.00042 0.00000
Au21 -0.00015 -0.00003 0.00015
Au22 0.00056 0.00014 -0.00031
Au23 -0.00077 0.00055 -0.00078
Au24 -0.00021 -0.00043 -0.00003
Au25 -0.00528 0.00129 -0.00442
Au26 0.00059 0.00026 -0.00079
Au27 -0.00079 -0.00023 0.00010
Au28 -0.00010 -0.00002 -0.00047
Au29 -0.00024 -0.00031 -0.00023
Au30 -0.00007 -0.00073 0.00045
Au31 0.00657 -0.00705 0.00473
Au32 -0.00271 -0.00310 -0.00360
Au33 0.00026 0.00040 0.00067
Au34 0.00024 0.00006 0.00044
Au35 -0.02120 -0.00182 -0.07566
Au36 -0.00032 0.00016 0.00022
Tl1 0.00032 -0.00023 0.00004
Tl2 -0.00867 -0.00401 0.02496

Au35 moved by -0.00407 -0.00068 -0.01442; energy -606824.572505
Na1 -0.00028 0.00016 -0.00043
Na2 0.00263 -0.00148 0.00026
Na3 0.00008 0.00004 0.00047
Na4 0.00002 0.00014 -0.00053
Ag1 -0.00074 0.00007 -0.00014
Ag2 0.00019 -0.00003 0.00045
Ag3 -0.00006 -0.01352 -0.00888
Hg1 0.00022 0.00049 0.00070
Hg2 -0.00033 0.00056 -0.00006
Hg3 0.00005 -0.00008 0.00004
Zn1 0.00002 0.00006 0.00010
Zn2 -0.00030 -0.00012 -0.00029
Zn3 -0.00033 -0.00028 -0.00012
Zn4 -0.01704 -0.00669 -0.00453
Zn5 -0.00004 -0.00020 0.00004
Zn6 0.00367 0.00801 0.00309
Zn7 -0.00007 0.00028 -0.00014
Zn8 -0.00020 0.00053 -0.00043
Zn9 0.00035 -0.00015 -0.00028
Zn10 0.00009 0.00009 -0.00009
Zn11 -0.00024 0.00012 0.00033
Zn12 0.00008 -0.00011 -0.00025
Au1 -0.00026 0.00030 -0.00044
Au2 0.00051 0.00027 0.00016
Au3 0.00087 0.00025 0.00020
Au4 0.00807 0.00397 -0.02941
Au5 -0.00148 -0.00018 -0.00296
Au6 0.00084 -0.00004 0.00057
Au7 -0.01333 0.01164 -0.00804
Au8 -0.00058 0.00028 -0.00005
Au9 0.00080 -0.00929 -0.00601
Au10 0.00039 0.00011 0.00026
Au11 0.00138 -0.00113 0.00108
Au12 -0.01665 -0.00807 -0.00405
Au13 0.00020 -0.00003 0.00033
Au14 0.00010 0.00022 0.00031
Au15 0.00031 0.00003 -0.00029
Au16 -0.00054 0.00161 0.00106
Au17 0.00056 -0.00022 0.00056
Au18 -0.00021 -0.00041 0.00005
Au19 0.00062 -0.00088 0.00027
Au20 -0.00026 0.00018 -0.00014
Au21 0.00004 -0.00017 0.00029
Au22 -0.00013 -0.00059 0.00041
Au23 0.00137 -0.00091 0.00118
Au24 -0.00032 0.00011 0.00009
Au25 0.00492 -0.00125 0.00469
Au26 -0.00032 -0.00034 0.00040
Au27 0.00046 0.00005 -0.00056
Au28 -0.00053 -0.00014 0.00048
Au29 0.00039 0.00041 0.00009
Au30 -0.00022 0.00002 -0.00039
Au31 -0.00642 0.00699 -0.00420
Au32 0.00264 0.00390 0.00365
Au33 0.00036 0.00018 -0.00044
Au34 -0.00065 -0.00054 0.00010
Au35 0.02140 0.00142 0.07555
Au36 -0.00005 0.00003 -0.00001
Tl1 0.00024 0.00019 -0.00005
Tl2 0.00766 0.00412 -0.02406

Au36 moved by 0.01500 -0.00004 0.00010; energy -606824.572448
Na1 -0.00011 0.00027 -0.00020
Na2 -0.00012 -0.00026 -0.00008
Na3 0.00021 -0.00003 0.00055
Na4 -0.00088 0.00026 -0.00028
Ag1 -0.00057 0.00019 -0.00001
Ag2 -0.00159 0.00136 -0.00525
Ag3 0.00017 0.00018 0.00067
Hg1 0.00046 -0.00005 -0.00019
Hg2 -0.00037 0.00027 0.00121
Hg3 0.00018 0.00000 0.00026
Zn1 -0.00246 0.00637 -0.00218
Zn2 0.00054 0.00049 0.00003
Zn3 -0.00009 -0.00032 -0.00015
Zn4 0.00010 -0.00032 0.00014
Zn5 0.00055 0.00004 0.00015
Zn6 -0.00008 0.00026 0.00025
Zn7 0.02442 0.01134 0.01000
Zn8 -0.00030 -0.00005 0.00012
Zn9 0.00040 0.00008 0.00001
Zn10 0.00067 -0.00007 -0.00049
Zn11 -0.00008 0.00000 -0.00008
Zn12 -0.00117 -0.00020 -0.00029
Au1 0.00004 0.00011 0.00007
Au2 0.00000 -0.00020 0.00017
Au3 -0.00005 -0.00013 -0.00011
Au4 -0.00017 -0.00001 -0.00023
Au5 0.00018 -0.00026 -0.00015
Au6 0.00052 -0.00125 0.00020
Au7 0.00023 -0.00044 0.00002
Au8 -0.00054 0.00056 -0.00042
Au9 0.00039 0.00070 -0.00022
Au10 0.00057 -0.00016 -0.00006
Au11 0.00049 -0.00014 -0.00006
Au12 -0.00077 0.00117 -0.00128
Au13 -0.00097 0.00018 0.00053
Au14 0.00025 0.00029 0.00030
Au15 -0.00190 0.00204 -0.00694
Au16 0.00381 0.00273 -0.00229
Au17 -0.00108 -0.00059 -0.00033
Au18 0.00041 0.00031 0.00181
Au19 -0.00001 -0.00035 0.00008
Au20 0.00314 -0.00773 0.00772
Au21 -0.00001 0.00000 0.00030
Au22 -0.00347 0.00139 0.00274
Au23 0.01752 0.01019 0.00971
Au24 -0.00122 0.00098 -0.00101
Au25 -0.00018 -0.00007 0.00000
Au26 0.01974 -0.01227 -0.01325
Au27 -0.00010 0.00013 -0.00019
Au28 0.00241 0.00130 -0.00207
Au29 0.00027 -0.00012 0.00014
Au30 -0.00038 -0.00045 -0.00019
Au31 -0.00114 0.00768 -0.00314
Au32 0.00468 -0.00949 0.01032
Au33 0.00021 0.00046 0.00020
Au34 -0.00014 0.00006 0.00036
Au35 0.00002 0.00002 -0.00041
Au36 -0.07984 -0.00438 0.00446
Tl1 0.01752 -0.01084 -0.01076
Tl2 -0.00035 -0.00122 -0.00024

Au36 moved by -0.01500 0.00004 -0.00010; energy -606824.572435
Na1 -0.00018 0.00028 -0.00018
Na2 -0.00003 -0.00037 -0.00016
Na3 -0.00022 0.00046 0.00065
Na4 0.00084 -0.00009 -0.00013
Ag1 -0.00008 0.00000 -0.00078
Ag2 0.00200 -0.00170 0.00542
Ag3 -0.00012 0.00012 -0.00004
Hg1 0.00018 0.00015 0.00001
Hg2 -0.00037 -0.00020 -0.00176
Hg3 0.00007 -0.00016 0.00014
Zn1 0.00246 -0.00621 0.00239
Zn2 -0.00047 -0.00034 -0.00013
Zn3 -0.00033 0.00018 -0.00034
Zn4 -0.00011 0.00042 -0.00012
Zn5 -0.00037 -0.00027 0.00006
Zn6 0.00014 -0.00013 -0.00012
Zn7 -0.02598 -0.01202 -0.01065
Zn8 -0.00042 0.00021 -0.00023
Zn9 -0.00006 -0.00019 0.00013
Zn10 -0.00053 0.00003 0.00044
Zn11 -0.00029 -0.00003 -0.00022
Zn12 0.00126 -0.00008 0.00001
Au1 -0.00020 0.00026 0.00038
Au2 0.00019 0.00037 0.00003
Au3 0.00001 0.00002 -0.00013
Au4 -0.00033 -0.00015 0.00001
Au5 -0.00016 0.00040 0.00026
Au6 -0.00055 0.00084 0.00029
Au7 0.00001 0.00000 0.00026
Au8 0.00026 -0.00033 0.00043
Au9 0.00008 -0.00045 0.00007
Au10 -0.00003 0.00023 0.00004
Au11 -0.00007 0.00026 -0.00014
Au12 0.00073 -0.00046 0.00086
Au13 0.00114 -0.00017 0.00019
Au14 0.00027 -0.00019 -0.00020
Au15 0.00232 -0.00216 0.00690
Au16 -0.00427 -0.00259 0.00206
Au17 0.00166 0.00041 0.00015
Au18 -0.00054 -0.00058 -0.00197
Au19 0.00028 -0.00013 -0.00031
Au20 -0.00338 0.00718 -0.00754
Au21 -0.00009 -0.00022 0.00015
Au22 0.00395 -0.00176 -0.00256
Au23 -0.01561 -0.00985 -0.00869
Au24 0.00070 -0.00131 0.00107
Au25 -0.00004 0.00002 0.00013
Au26 -0.02082 0.01300 0.01367
Au27 -0.00023 -0.00032 -0.00027
Au28 -0.00302 -0.00142 0.00203
Au29 -0.00013 0.00021 -0.00029
Au30 0.00005 -0.00025 0.00027
Au31 0.00085 -0.00726 0.00334
Au32 -0.00497 0.01062 -0.01063
Au33 0.00044 0.00013 0.00005
Au34 -0.00027 -0.00054 0.00017
Au35 0.00020 0.00004 -0.00018
Au36 0.08045 0.00423 -0.00428
Tl1 -0.01610 0.01023 0.01019
Tl2 -0.00017 0.00161 -0.00022

Au36 moved by 0.00263 0.01477 -0.00005; energy -606824.572449
Na1 -0.00013 0.00034 -0.00025
Na2 0.00005 -0.00042 -0.00013
Na3 -0.00012 0.00026 0.00062
Na4 0.00011 0.00701 0.00706
Ag1 -0.00056 -0.00030 -0.00075
Ag2 0.00178 -0.00299 -0.00593
Ag3 0.00008 0.00030 0.00014
Hg1 0.00052 0.00017 0.00009
Hg2 -0.00034 -0.00001 0.00031
Hg3 0.00002 -0.00002 0.00036
Zn1 0.00643 0.02788 -0.00954
Zn2 0.00061 0.00100 -0.00001
Zn3 -0.00020 0.00036 -0.00017
Zn4 0.00008 -0.00076 0.00020
Zn5 -0.00023 -0.00017 -0.00002
Zn6 -0.00013 0.00013 -0.00026
Zn7 0.01487 0.00156 0.00560
Zn8 -0.00021 0.00023 -0.00010
Zn9 0.00030 -0.00017 -0.00021
Zn10 0.00004 -0.00001 -0.00015
Zn11 -0.00018 0.00018 -0.00012
Zn12 -0.00023 -0.00051 -0.00038
Au1 -0.00005 0.00000 0.00047
Au2 0.00002 0.00025 0.00029
Au3 0.00019 -0.00108 -0.00185
Au4 -0.00027 0.00017 -0.00016
Au5 -0.00029 -0.00118 0.00061
Au6 -0.00162 0.00267 0.00037
Au7 -0.00004 0.00001 -0.00003
Au8 0.00020 -0.00020 0.00039
Au9 0.00119 0.00121 -0.00026
Au10 0.00024 0.00042 0.00021
Au11 -0.00005 0.00019 -0.00020
Au12 0.00069 -0.00018 0.00056
Au13 0.00001 0.00008 0.00012
Au14 0.00051 -0.00010 0.00031
Au15 0.00271 -0.00307 -0.00764
Au16 0.00324 0.00138 -0.00169
Au17 -0.00049 -0.00022 -0.00025
Au18 0.00048 -0.00061 0.00098
Au19 0.00005 -0.00055 0.00000
Au20 -0.00795 0.00158 -0.00537
Au21 0.00010 -0.00009 0.00001
Au22 -0.00047 0.00907 0.01185
Au23 0.01083 0.00088 0.00580
Au24 0.00052 -0.00077 0.00060
Au25 -0.00005 0.00009 0.00001
Au26 -0.00440 0.00006 0.00228
Au27 -0.00020 -0.00019 -0.00039
Au28 0.00168 0.00050 -0.00129
Au29 0.00010 0.00033 0.00015
Au30 -0.00031 -0.00038 0.00002
Au31 0.00606 0.02529 -0.00572
Au32 -0.00779 0.00196 -0.00607
Au33 0.00061 0.00031 -0.00001
Au34 -0.00013 -0.00022 0.00022
Au35 0.00016 0.00044 -0.00028
Au36 -0.01877 -0.07451 0.00627
Tl1 -0.00795 0.00024 0.00319
Tl2 -0.00138 0.00220 0.00015

Au36 moved by -0.00263 -0.01477 0.00005; energy -606824.572482
Na1 -0.00015 0.00021 -0.00013
Na2 -0.00019 -0.00020 -0.00011
Na3 0.00011 0.00018 0.00059
Na4 -0.00014 -0.00659 -0.00715
Ag1 -0.00009 0.00047 -0.00005
Ag2 -0.00129 0.00259 0.00606
Ag3 -0.00004 0.00001 0.00049
Hg1 0.00011 -0.00008 -0.00027
Hg2 -0.00040 0.00008 -0.00087
Hg3 0.00023 -0.00014 0.00003
Zn1 -0.00701 -0.02995 0.01058
Zn2 -0.00052 -0.00085 -0.00008
Zn3 -0.00022 -0.00050 -0.00031
Zn4 -0.00009 0.00087 -0.00019
Zn5 0.00041 -0.00007 0.00024
Zn6 0.00019 0.00000 0.00038
Zn7 -0.01525 -0.00141 -0.00563
Zn8 -0.00051 -0.00007 -0.00001
Zn9 0.00005 0.00006 0.00034
Zn10 0.00011 -0.00004 0.00009
Zn11 -0.00018 -0.00021 -0.00018
Zn12 0.00033 0.00022 0.00007
Au1 -0.00011 0.00036 -0.00001
Au2 0.00017 -0.00008 -0.00009
Au3 -0.00023 0.00099 0.00162
Au4 -0.00023 -0.00033 -0.00007
Au5 0.00032 0.00138 -0.00051
Au6 0.00163 -0.00314 0.00012
Au7 0.00027 -0.00045 0.00030
Au8 -0.00048 0.00044 -0.00037
Au9 -0.00076 -0.00097 0.00011
Au10 0.00030 -0.00036 -0.00022
Au11 0.00046 -0.00006 0.00000
Au12 -0.00074 0.00089 -0.00100
Au13 0.00020 -0.00005 0.00061
Au14 0.00001 0.00021 -0.00021
Au15 -0.00235 0.00309 0.00752
Au16 -0.00370 -0.00120 0.00143
Au17 0.00108 0.00003 0.00005
Au18 -0.00061 0.00036 -0.00113
Au19 0.00022 0.00006 -0.00022
Au20 0.00779 -0.00186 0.00540
Au21 -0.00021 -0.00013 0.00044
Au22 0.00090 -0.01006 -0.01239
Au23 -0.00980 -0.00128 -0.00522
Au24 -0.00105 0.00044 -0.00054
Au25 -0.00017 -0.00014 0.00012
Au26 0.00466 -0.00021 -0.00269
Au27 -0.00014 0.00000 -0.00006
Au28 -0.00231 -0.00068 0.00129
Au29 0.00005 -0.00024 -0.00031
Au30 -0.00001 -0.00033 0.00006
Au31 -0.00572 -0.02298 0.00534
Au32 0.00750 -0.00121 0.00604
Au33 0.00001 0.00026 0.00025
Au34 -0.00029 -0.00026 0.00031
Au35 0.00006 -0.00038 -0.00030
Au36 0.01832 0.07531 -0.00572
Tl1 0.00863 -0.00023 -0.00325
Tl2 0.00082 -0.00180 -0.00060

Au36 moved by 0.00407 0.00068 0.01442; energy -606824.572559
Na1 -0.00011 0.00019 -0.00014
Na2 0.00001 -0.00032 -0.00009
Na3 0.00024 0.00008 0.00069
Na4 -0.00015 0.00785 0.00603
Ag1 -0.00052 -0.00027 -0.00084
Ag2 -0.00637 -0.00446 0.02165
Ag3 0.00009 0.00009 0.00089
Hg1 0.00058 0.00000 -0.00008
Hg2 0.00090 0.00068 0.00234
Hg3 -0.00002 0.00020 0.00099
Zn1 -0.00316 -0.00683 -0.00235
Zn2 0.00015 0.00019 0.00004
Zn3 -0.00020 -0.00031 0.00002
Zn4 0.00003 -0.00028 0.00032
Zn5 0.00072 -0.00027 0.00047
Zn6 -0.00011 0.00010 0.00010
Zn7 0.01793 0.00722 0.00326
Zn8 -0.00022 0.00056 -0.00064
Zn9 0.00021 -0.00015 0.00000
Zn10 0.00003 -0.00002 0.00050
Zn11 0.00001 0.00012 -0.00031
Zn12 -0.00003 -0.00043 -0.00062
Au1 -0.00021 -0.00003 -0.00002
Au2 0.00015 0.00005 0.00002
Au3 0.00021 -0.00158 -0.00123
Au4 -0.00027 -0.00021 0.00022
Au5 -0.00001 0.00018 0.00024
Au6 -0.00032 -0.00029 -0.00019
Au7 -0.00005 -0.00046 0.00031
Au8 -0.00071 0.00057 -0.00034
Au9 0.00058 0.00058 -0.00043
Au10 0.00023 0.00001 0.00005
Au11 0.00047 -0.00007 -0.00005
Au12 -0.00093 0.00110 -0.00122
Au13 -0.00046 -0.00025 0.00057
Au14 0.00056 0.00011 0.00032
Au15 -0.00526 -0.00130 0.02170
Au16 -0.00143 -0.00062 -0.00033
Au17 -0.00049 -0.00029 -0.00061
Au18 0.00210 0.00031 0.00347
Au19 0.00013 -0.00023 0.00012
Au20 0.00819 -0.00844 0.00546
Au21 -0.00037 -0.00008 0.00036
Au22 0.00018 0.00989 0.00688
Au23 0.01089 0.00606 0.00415
Au24 -0.00144 0.00112 -0.00111
Au25 -0.00017 -0.00043 0.00022
Au26 -0.00477 0.00205 -0.00393
Au27 -0.00025 0.00005 -0.00052
Au28 -0.00131 0.00000 0.00008
Au29 0.00053 0.00020 -0.00050
Au30 -0.00012 -0.00041 0.00004
Au31 -0.00372 -0.00461 -0.00242
Au32 0.00911 -0.00936 0.00769
Au33 0.00060 0.00033 0.00042
Au34 -0.00033 -0.00023 0.00057
Au35 0.00006 0.00017 -0.00021
Au36 -0.01729 0.00040 -0.06751
Tl1 -0.00411 0.00164 -0.00360
Tl2 -0.00001 0.00013 -0.00088

Au36 moved by -0.00407 -0.00068 -0.01442; energy -606824.572480
Na1 -0.00017 0.00036 -0.00024
Na2 -0.00015 -0.00031 -0.00014
Na3 -0.00025 0.00036 0.00052
Na4 0.00009 -0.00735 -0.00623
Ag1 -0.00014 0.00045 0.00003
Ag2 0.00730 0.00443 -0.02289
Ag3 -0.00005 0.00021 -0.00026
Hg1 0.00006 0.00009 -0.00010
Hg2 -0.00160 -0.00058 -0.00285
Hg3 0.00026 -0.00037 -0.00060
Zn1 0.00303 0.00697 0.00249
Zn2 -0.00007 -0.00005 -0.00014
Zn3 -0.00022 0.00017 -0.00050
Zn4 -0.00003 0.00039 -0.00031
Zn5 -0.00055 0.00004 -0.00026
Zn6 0.00016 0.00003 0.00002
Zn7 -0.01859 -0.00741 -0.00316
Zn8 -0.00050 -0.00040 0.00052
Zn9 0.00013 0.00004 0.00014
Zn10 0.00012 -0.00002 -0.00055
Zn11 -0.00038 -0.00016 0.00000
Zn12 0.00013 0.00014 0.00032
Au1 0.00005 0.00039 0.00048
Au2 0.00004 0.00011 0.00019
Au3 -0.00025 0.00148 0.00099
Au4 -0.00023 0.00005 -0.00045
Au5 0.00003 -0.00004 -0.00013
Au6 0.00029 -0.00010 0.00068
Au7 0.00029 0.00002 -0.00004
Au8 0.00042 -0.00035 0.00036
Au9 -0.00010 -0.00031 0.00029
Au10 0.00031 0.00004 -0.00007
Au11 -0.00005 0.00020 -0.00015
Au12 0.00088 -0.00039 0.00079
Au13 0.00066 0.00028 0.00015
Au14 -0.00005 0.00000 -0.00021
Au15 0.00515 0.00096 -0.02031
Au16 0.00102 0.00082 0.00003
Au17 0.00108 0.00011 0.00041
Au18 -0.00227 -0.00059 -0.00369
Au19 0.00014 -0.00026 -0.00035
Au20 -0.00818 0.00778 -0.00532
Au21 0.00026 -0.00014 0.00008
Au22 0.00024 -0.01088 -0.00709
Au23 -0.00970 -0.00616 -0.00364
Au24 0.00092 -0.00145 0.00116
Au25 -0.00004 0.00039 -0.00009
Au26 0.00509 -0.00218 0.00341
Au27 -0.00008 -0.00024 0.00005
Au28 0.00065 -0.00016 -0.00006
Au29 -0.00038 -0.00012 0.00036
Au30 -0.00018 -0.00030 0.00004
Au31 0.00349 0.00481 0.00278
Au32 -0.00970 0.01060 -0.00795
Au33 0.00003 0.00025 -0.00017
Au34 -0.00009 -0.00024 -0.00002
Au35 0.00016 -0.00011 -0.00038
Au36 0.01732 0.00015 0.06797
Tl1 0.00467 -0.00166 0.00363
Tl2 -0.00051 0.00023 0.00043

Tl1 moved by 0.01500 -0.00004 0.00010; energy -606824.572512
Na1 -0.00007 0.00032 -0.00017
Na2 -0.00003 -0.00104 -0.00015
Na3 0.00590 -0.00729 0.00908
Na4 0.00009 -0.00005 -0.00045
Ag1 -0.00571 -0.00172 -0.00164
Ag2 0.00525 -0.00789 0.00764
Ag3 -0.00013 -0.00005 0.00038
Hg1 0.00015 0.00018 -0.00003
Hg2 -0.00042 -0.00009 -0.00041
Hg3 0.00027 0.00018 0.00297
Zn1 0.00337 0.00230 -0.00281
Zn2 0.00010 0.00035 -0.00024
Zn3 -0.00018 0.00000 -0.00061
Zn4 0.00043 0.00048 -0.00006
Zn5 0.00270 0.00231 -0.00183
Zn6 0.00073 0.00008 -0.00016
Zn7 0.00326 -0.00012 -0.00010
Zn8 -0.00015 0.00017 -0.00023
Zn9 0.00009 -0.00011 0.00015
Zn10 0.00024 0.00007 -0.00028
Zn11 -0.00030 0.00034 -0.00024
Zn12 0.00037 0.00033 0.00019
Au1 -0.00001 0.00021 0.00025
Au2 -0.00007 -0.00010 -0.00002
Au3 0.00011 0.00030 0.00004
Au4 -0.00011 0.00013 -0.00012
Au5 -0.00006 0.00038 0.00025
Au6 -0.00089 0.00839 -0.00258
Au7 0.00003 -0.00068 -0.00027
Au8 -0.00016 0.00023 0.00003
Au9 0.00033 -0.00049 0.00036
Au10 0.00043 0.00017 -0.00006
Au11 0.00009 0.00001 -0.00034
Au12 0.00005 0.00045 -0.00015
Au13 0.02001 0.00873 0.01295
Au14 0.00042 -0.00002 0.00002
Au15 0.00060 0.00009 -0.00003
Au16 0.00030 -0.00026 0.00006
Au17 0.01123 -0.00565 -0.00467
Au18 -0.00001 -0.00045 0.00040
Au19 0.00013 -0.00021 0.00109
Au20 -0.00221 0.00134 -0.00794
Au21 -0.00168 0.00160 -0.00491
Au22 0.01588 0.00689 0.00682
Au23 -0.00276 0.00023 0.00088
Au24 -0.00026 -0.00021 0.00000
Au25 -0.00017 0.00009 -0.00019
Au26 -0.00164 -0.00046 -0.00042
Au27 0.00001 -0.00016 -0.00027
Au28 -0.00398 0.00812 -0.00269
Au29 0.00017 0.00007 -0.00053
Au30 0.00013 -0.00023 0.00010
Au31 -0.00024 -0.00118 0.00019
Au32 0.00086 -0.00018 0.00044
Au33 0.00038 0.00016 -0.00007
Au34 -0.00015 -0.00030 0.00042
Au35 0.00019 0.00021 -0.00029
Au36 0.01618 -0.01102 -0.00843
Tl1 -0.06905 -0.00489 -0.00109
Tl2 -0.00008 -0.00005 -0.00024

Tl1 moved by -0.01500 0.00004 -0.00010; energy -606824.572532
Na1 -0.00021 0.00023 -0.00022
Na2 -0.00012 0.00041 -0.00009
Na3 -0.00586 0.00757 -0.00768
Na4 -0.00012 0.00026 0.00006
Ag1 0.00501 0.00209 0.00103
Ag2 -0.00487 0.00781 -0.00771
Ag3 0.00017 0.00035 0.00025
Hg1 0.00048 -0.00009 -0.00015
Hg2 -0.00032 0.00016 -0.00016
Hg3 -0.00002 -0.00035 -0.00261
Zn1 -0.00351 -0.00217 0.00309
Zn2 -0.00002 -0.00020 0.00014
Zn3 -0.00024 -0.00013 0.00013
Zn4 -0.00044 -0.00041 0.00008
Zn5 -0.00248 -0.00248 0.00201
Zn6 -0.00068 0.00002 0.00027
Zn7 -0.00312 0.00025 0.00029
Zn8 -0.00056 -0.00001 0.00007
Zn9 0.00025 0.00000 -0.00001
Zn10 -0.00009 -0.00012 0.00023
Zn11 -0.00006 -0.00037 -0.00006
Zn12 -0.00029 -0.00061 -0.00049
Au1 -0.00015 0.00015 0.00020
Au2 0.00026 0.00026 0.00023
Au3 -0.00015 -0.00041 -0.00029
Au4 -0.00038 -0.00029 -0.00010
Au5 0.00007 -0.00023 -0.00014
Au6 0.00094 -0.00883 0.00310
Au7 0.00020 0.00023 0.00053
Au8 -0.00012 0.00000 -0.00001
Au9 0.00016 0.00076 -0.00050
Au10 0.00012 -0.00011 0.00004
Au11 0.00033 0.00012 0.00014
Au12 -0.00009 0.00026 -0.00028
Au13 -0.01872 -0.00807 -0.01160
Au14 0.00010 0.00014 0.00008
Au15 -0.00025 -0.00017 -0.00005
Au16 -0.00073 0.00044 -0.00032
Au17 -0.01006 0.00522 0.00416
Au18 -0.00012 0.00019 -0.00056
Au19 0.00014 -0.00028 -0.00130
Au20 0.00190 -0.00159 0.00776
Au21 0.00151 -0.00180 0.00535
Au22 -0.01636 -0.00781 -0.00708
Au23 0.00335 -0.00064 -0.00053
Au24 -0.00027 -0.00011 0.00005
Au25 -0.00005 -0.00013 0.00033
Au26 0.00190 0.00038 0.00004
Au27 -0.00034 -0.00003 -0.00019
Au28 0.00325 -0.00832 0.00270
Au29 -0.00003 0.00002 0.00038
Au30 -0.00045 -0.00048 -0.00002
Au31 0.00003 0.00149 0.00009
Au32 -0.00093 0.00091 -0.00031
Au33 0.00026 0.00043 0.00032
Au34 -0.00026 -0.00018 0.00011
Au35 0.00002 -0.00015 -0.00031
Au36 -0.01740 0.01182 0.00918
Tl1 0.06980 0.00418 0.00056
Tl2 -0.00043 0.00043 -0.00021

Tl1 moved by 0.00263 0.01477 -0.00005; energy -606824.572376
Na1 -0.00014 0.00030 -0.00014
Na2 -0.00081 0.00059 -0.00010
Na3 -0.00636 0.00289 -0.00532
Na4 -0.00014 0.00029 0.00002
Ag1 -0.00336 0.01778 0.02243
Ag2 -0.00721 0.00300 -0.00579
Ag3 -0.00005 0.00012 0.00043
Hg1 0.00002 0.00014 -0.00004
Hg2 -0.00055 0.00019 0.00009
Hg3 0.00024 -0.00096 0.00073
Zn1 0.00252 -0.00015 -0.00145
Zn2 0.00046 0.00150 0.00013
Zn3 0.00009 0.00028 -0.00108
Zn4 0.00073 0.00061 0.00007
Zn5 0.00317 0.00078 -0.00130
Zn6 0.00029 0.00021 0.00010
Zn7 0.00077 -0.00026 -0.00016
Zn8 -0.00035 -0.00014 0.00019
Zn9 0.00002 0.00006 0.00015
Zn10 0.00003 0.00012 -0.00017
Zn11 0.00020 0.00078 -0.00107
Zn12 0.00070 0.00049 0.00025
Au1 -0.00042 0.00014 0.00020
Au2 -0.00007 0.00012 0.00043
Au3 0.00038 0.00058 -0.00004
Au4 -0.00003 -0.00005 -0.00051
Au5 -0.00035 -0.00008 0.00015
Au6 0.00336 0.01926 -0.00733
Au7 -0.00009 0.00004 0.00063
Au8 -0.00022 0.00024 -0.00024
Au9 0.00026 0.00008 0.00015
Au10 0.00030 0.00030 -0.00038
Au11 0.00020 0.00007 0.00024
Au12 -0.00009 0.00048 -0.00037
Au13 0.01599 0.00174 0.00750
Au14 0.00018 0.00012 0.00038
Au15 0.00017 0.00006 -0.00001
Au16 -0.00004 0.00000 0.00010
Au17 -0.00025 -0.00208 -0.00088
Au18 0.00035 -0.00029 0.00020
Au19 0.00048 -0.00040 0.00067
Au20 -0.00051 -0.00386 -0.00481
Au21 0.00159 -0.00177 -0.00533
Au22 0.01055 -0.00054 0.00407
Au23 -0.00023 0.00850 0.01148
Au24 -0.00038 -0.00010 -0.00023
Au25 -0.00039 0.00079 -0.00060
Au26 -0.00016 -0.00028 -0.00055
Au27 -0.00021 0.00024 -0.00030
Au28 0.00560 0.03027 -0.00933
Au29 0.00012 -0.00009 -0.00038
Au30 -0.00013 -0.00047 0.00007
Au31 -0.00136 0.00249 0.00046
Au32 -0.00010 0.00052 0.00017
Au33 0.00008 -0.00010 -0.00043
Au34 -0.00039 -0.00029 0.00034
Au35 0.00013 0.00015 -0.00052
Au36 -0.00760 0.00012 0.00311
Tl1 -0.01666 -0.08450 -0.00575
Tl2 -0.00034 0.00003 -0.00034

Tl1 moved by -0.00263 -0.01477 0.00005; energy -606824.572420
Na1 -0.00015 0.00025 -0.00024
Na2 0.00069 -0.00123 -0.00013
Na3 0.00643 -0.00240 0.00659
Na4 0.00010 -0.00009 -0.00041
Ag1 0.00286 -0.01819 -0.02421
Ag2 0.00753 -0.00335 0.00586
Ag3 0.00009 0.00018 0.00021
Hg1 0.00061 -0.00005 -0.00014
Hg2 -0.00020 -0.00012 -0.00066
Hg3 0.00001 0.00081 -0.00033
Zn1 -0.00264 0.00035 0.00167
Zn2 -0.00038 -0.00137 -0.00022
Zn3 -0.00051 -0.00042 0.00063
Zn4 -0.00077 -0.00053 -0.00005
Zn5 -0.00293 -0.00101 0.00150
Zn6 -0.00025 -0.00008 0.00002
Zn7 -0.00063 0.00039 0.00035
Zn8 -0.00037 0.00029 -0.00032
Zn9 0.00033 -0.00017 -0.00002
Zn10 0.00012 -0.00016 0.00012
Zn11 -0.00055 -0.00080 0.00073
Zn12 -0.00059 -0.00079 -0.00055
Au1 0.00027 0.00023 0.00024
Au2 0.00025 0.00004 -0.00023
Au3 -0.00043 -0.00069 -0.00021
Au4 -0.00047 -0.00011 0.00029
Au5 0.00039 0.00023 -0.00004
Au6 -0.00378 -0.02090 0.00834
Au7 0.00034 -0.00048 -0.00037
Au8 -0.00006 -0.00002 0.00027
Au9 0.00022 0.00021 -0.00030
Au10 0.00024 -0.00025 0.00037
Au11 0.00023 0.00005 -0.00046
Au12 0.00005 0.00022 -0.00006
Au13 -0.01536 -0.00173 -0.00659
Au14 0.00033 -0.00001 -0.00028
Au15 0.00017 -0.00013 -0.00007
Au16 -0.00039 0.00018 -0.00038
Au17 0.00077 0.00192 0.00070
Au18 -0.00049 0.00003 -0.00034
Au19 -0.00020 -0.00009 -0.00089
Au20 0.00015 0.00371 0.00459
Au21 -0.00169 0.00148 0.00574
Au22 -0.01035 0.00012 -0.00406
Au23 0.00081 -0.00857 -0.01064
Au24 -0.00017 -0.00022 0.00028
Au25 0.00017 -0.00082 0.00072
Au26 0.00042 0.00019 0.00017
Au27 -0.00012 -0.00041 -0.00016
Au28 -0.00578 -0.02855 0.00873
Au29 0.00003 0.00019 0.00023
Au30 -0.00018 -0.00025 0.00002
Au31 0.00112 -0.00214 -0.00018
Au32 0.00002 0.00020 -0.00004
Au33 0.00055 0.00069 0.00067
Au34 -0.00003 -0.00019 0.00021
Au35 0.00008 -0.00007 -0.00008
Au36 0.00720 -0.00003 -0.00288
Tl1 0.01698 0.08414 0.00641
Tl2 -0.00017 0.00034 -0.00011

Tl1 moved by 0.00407 0.00068 0.01442; energy -606824.572525
Na1 -0.00016 0.00029 -0.00011
Na2 -0.00019 -0.00026 -0.00052
Na3 0.00915 -0.00870 0.00780
Na4 -0.00022 0.00035 -0.00005
Ag1 -0.00336 0.02278 0.01703
Ag2 0.00795 -0.00807 0.00535
Ag3 -0.00007 0.00030 0.00043
Hg1 0.00039 0.00010 -0.00002
Hg2 -0.00046 0.00026 0.00045
Hg3 0.00261 0.00028 0.00484
Zn1 -0.00219 -0.00060 -0.00021
Zn2 0.00009 0.00063 0.00003
Zn3 -0.00040 -0.00104 0.00033
Zn4 0.00021 0.00025 0.00023
Zn5 -0.00067 -0.00016 -0.00099
Zn6 -0.00013 0.00013 0.00024
Zn7 0.00124 -0.00024 -0.00014
Zn8 -0.00100 0.00016 0.00070
Zn9 0.00009 0.00004 0.00002
Zn10 0.00000 -0.00019 0.00018
Zn11 -0.00024 -0.00054 0.00027
Zn12 0.00049 0.00044 0.00032
Au1 -0.00006 0.00010 0.00026
Au2 0.00021 0.00089 -0.00020
Au3 0.00048 0.00015 0.00038
Au4 -0.00040 -0.00036 -0.00015
Au5 0.00041 0.00043 -0.00025
Au6 -0.00159 -0.00404 -0.00223
Au7 -0.00033 0.00035 0.00034
Au8 -0.00006 -0.00030 0.00001
Au9 -0.00009 -0.00003 0.00000
Au10 0.00041 -0.00024 0.00013
Au11 0.00017 0.00021 0.00049
Au12 0.00024 0.00033 -0.00010
Au13 0.01426 0.00471 0.00429
Au14 0.00042 -0.00010 -0.00067
Au15 0.00003 0.00005 0.00017
Au16 -0.00002 -0.00016 -0.00004
Au17 -0.00222 -0.00006 -0.00229
Au18 0.00016 -0.00025 0.00018
Au19 0.00163 -0.00004 0.00221
Au20 -0.00372 -0.00467 0.02055
Au21 -0.00406 -0.00313 0.00926
Au22 0.00997 0.00373 0.00101
Au23 -0.00035 0.01105 0.00707
Au24 0.00001 -0.00048 0.00057
Au25 0.00010 -0.00023 0.00010
Au26 -0.00050 -0.00048 -0.00075
Au27 -0.00015 -0.00014 -0.00015
Au28 -0.00281 -0.00406 -0.00423
Au29 0.00034 -0.00023 0.00014
Au30 -0.00021 -0.00043 -0.00005
Au31 -0.00023 0.00009 -0.00072
Au32 -0.00004 0.00030 -0.00015
Au33 0.00024 -0.00048 -0.00026
Au34 0.00001 -0.00014 0.00035
Au35 0.00010 0.00027 -0.00026
Au36 -0.00612 0.00199 -0.00313
Tl1 -0.01925 -0.01097 -0.06811
Tl2 -0.00017 0.00015 0.00007

Tl1 moved by -0.00407 -0.00068 -0.01442; energy -606824.572492
Na1 -0.00013 0.00025 -0.00027
Na2 0.00004 -0.00035 0.00029
Na3 -0.00890 0.00888 -0.00645
Na4 0.00018 -0.00015 -0.00034
Ag1 0.00288 -0.02360 -0.01846
Ag2 -0.00775 0.00804 -0.00530
Ag3 0.00011 0.00000 0.00020
Hg1 0.00024 -0.00001 -0.00016
Hg2 -0.00029 -0.00018 -0.00100
Hg3 -0.00242 -0.00045 -0.00457
Zn1 0.00208 0.00079 0.00040
Zn2 -0.00001 -0.00048 -0.00013
Zn3 -0.00003 0.00088 -0.00081
Zn4 -0.00022 -0.00017 -0.00021
Zn5 0.00085 -0.00007 0.00121
Zn6 0.00017 -0.00001 -0.00011
Zn7 -0.00109 0.00037 0.00033
Zn8 0.00030 -0.00001 -0.00085
Zn9 0.00025 -0.00016 0.00012
Zn10 0.00015 0.00015 -0.00026
Zn11 -0.00012 0.00051 -0.00057
Zn12 -0.00039 -0.00073 -0.00062
Au1 -0.00010 0.00027 0.00019
Au2 -0.00003 -0.00073 0.00041
Au3 -0.00052 -0.00025 -0.00063
Au4 -0.00009 0.00020 -0.00008
Au5 -0.00039 -0.00027 0.00035
Au6 0.00156 0.00370 0.00263
Au7 0.00057 -0.00080 -0.00007
Au8 -0.00022 0.00052 0.00001
Au9 0.00057 0.00030 -0.00015
Au10 0.00013 0.00030 -0.00014
Au11 0.00025 -0.00009 -0.00070
Au12 -0.00028 0.00037 -0.00033
Au13 -0.01353 -0.00445 -0.00352
Au14 0.00010 0.00022 0.00078
Au15 0.00031 -0.00012 -0.00025
Au16 -0.00042 0.00035 -0.00023
Au17 0.00276 -0.00011 0.00213
Au18 -0.00030 -0.00001 -0.00032
Au19 -0.00133 -0.00044 -0.00238
Au20 0.00298 0.00420 -0.01956
Au21 0.00417 0.00306 -0.00915
Au22 -0.00981 -0.00431 -0.00086
Au23 0.00092 -0.01102 -0.00647
Au24 -0.00054 0.00015 -0.00051
Au25 -0.00032 0.00019 0.00003
Au26 0.00076 0.00040 0.00036
Au27 -0.00018 -0.00004 -0.00031
Au28 0.00217 0.00380 0.00433
Au29 -0.00020 0.00032 -0.00029
Au30 -0.00010 -0.00028 0.00013
Au31 0.00003 0.00020 0.00101
Au32 -0.00003 0.00042 0.00028
Au33 0.00039 0.00107 0.00049
Au34 -0.00043 -0.00035 0.00019
Au35 0.00012 -0.00020 -0.00033
Au36 0.00579 -0.00184 0.00325
Tl1 0.01962 0.01154 0.06777
Tl2 -0.00035 0.00022 -0.00052

Tl2 moved by 0.01500 -0.00004 0.00010; energy -606824.572547
Na1 -0.00014 0.00032 0.00029
Na2 0.00658 -0.00833 0.00861
Na3 0.00011 -0.00043 0.00060
Na4 0.00572 -0.00762 0.00796
Ag1 -0.00045 0.00008 -0.00038
Ag2 0.00020 -0.00051 -0.00030
Ag3 -0.00010 0.00023 0.00023
Hg1 -0.00659 -0.00193 -0.00154
Hg2 -0.00060 -0.00018 -0.00013
Hg3 0.00028 -0.00025 0.00021
Zn1 0.00022 0.00031 -0.00005
Zn2 0.00355 0.00003 -0.00024
Zn3 0.00040 0.00011 -0.00044
Zn4 0.00308 0.00246 -0.00299
Zn5 0.00064 0.00049 0.00037
Zn6 0.00011 0.00004 -0.00026
Zn7 0.00030 0.00055 -0.00016
Zn8 -0.00026 0.00001 -0.00007
Zn9 0.00038 0.00006 0.00012
Zn10 0.00005 0.00027 -0.00024
Zn11 -0.00008 0.00011 -0.00034
Zn12 0.00221 0.00187 -0.00213
Au1 0.00009 0.00049 0.00042
Au2 0.00081 -0.00041 0.00046
Au3 -0.00002 -0.00010 -0.00017
Au4 -0.00032 0.00000 -0.00002
Au5 0.01299 0.00523 0.00708
Au6 0.00001 -0.00085 0.00082
Au7 0.00018 -0.00018 -0.00014
Au8 -0.00025 0.00018 -0.00015
Au9 -0.00091 0.00616 -0.00230
Au10 0.00836 -0.00446 -0.00327
Au11 0.00016 0.00028 0.00000
Au12 0.00011 0.00053 0.00116
Au13 0.00005 -0.00043 0.00028
Au14 0.00042 0.00027 -0.00016
Au15 -0.00006 0.00022 -0.00037
Au16 -0.00035 -0.00016 -0.00021
Au17 0.00021 0.00019 -0.00035
Au18 0.00002 0.00005 -0.00016
Au19 0.00030 -0.00015 0.00005
Au20 -0.00018 0.00008 -0.00015
Au21 0.00004 0.00000 0.00031
Au22 -0.00004 0.00009 0.00023
Au23 0.00101 -0.00077 0.00061
Au24 -0.00037 -0.00036 -0.00036
Au25 0.00029 -0.00003 0.00023
Au26 -0.00226 0.00824 -0.00294
Au27 0.02008 0.00864 0.01108
Au28 -0.00175 -0.00050 -0.00030
Au29 0.00003 0.00018 0.00006
Au30 -0.00103 0.00097 -0.00334
Au31 0.01874 -0.01273 -0.00750
Au32 -0.00386 0.00083 0.00089
Au33 0.00024 -0.00004 0.00059
Au34 -0.00017 -0.00026 -0.00004
Au35 -0.00277 0.00167 -0.00784
Au36 -0.00028 -0.00100 0.00045
Tl1 0.00045 -0.00014 0.00005
Tl2 -0.06562 0.00059 -0.00411

Tl2 moved by -0.01500 0.00004 -0.00010; energy -606824.572559
Na1 -0.00015 0.00023 -0.00067
Na2 -0.00678 0.00789 -0.00906
Na3 -0.00012 0.00089 0.00061
Na4 -0.00571 0.00765 -0.00817
Ag1 -0.00020 0.00010 -0.00042
Ag2 0.00028 0.00015 0.00049
Ag3 0.00014 0.00008 0.00040
Hg1 0.00726 0.00185 0.00117
Hg2 -0.00014 0.00025 -0.00043
Hg3 -0.00003 0.00009 0.00018
Zn1 -0.00032 -0.00011 0.00026
Zn2 -0.00347 0.00011 0.00015
Zn3 -0.00082 -0.00023 -0.00002
Zn4 -0.00304 -0.00232 0.00294
Zn5 -0.00044 -0.00073 -0.00017
Zn6 -0.00005 0.00009 0.00039
Zn7 -0.00016 -0.00042 0.00036
Zn8 -0.00047 0.00014 -0.00007
Zn9 -0.00003 -0.00018 0.00004
Zn10 0.00010 -0.00031 0.00018
Zn11 -0.00028 -0.00014 0.00003
Zn12 -0.00215 -0.00221 0.00186
Au1 -0.00026 -0.00011 0.00004
Au2 -0.00063 0.00058 -0.00027
Au3 -0.00002 0.00000 -0.00008
Au4 -0.00018 -0.00016 -0.00020
Au5 -0.01222 -0.00469 -0.00665
Au6 -0.00005 0.00046 -0.00033
Au7 0.00005 -0.00027 0.00042
Au8 -0.00003 0.00004 0.00017
Au9 0.00134 -0.00588 0.00215
Au10 -0.00823 0.00471 0.00350
Au11 0.00027 -0.00015 -0.00018
Au12 -0.00014 0.00017 -0.00160
Au13 0.00015 0.00045 0.00045
Au14 0.00010 -0.00015 0.00026
Au15 0.00041 -0.00029 0.00027
Au16 -0.00009 0.00035 -0.00006
Au17 0.00038 -0.00038 0.00015
Au18 -0.00015 -0.00031 0.00001
Au19 -0.00003 -0.00033 -0.00027
Au20 -0.00020 -0.00032 0.00002
Au21 -0.00014 -0.00022 0.00014
Au22 0.00047 -0.00055 -0.00014
Au23 -0.00040 0.00041 -0.00021
Au24 -0.00016 0.00004 0.00042
Au25 -0.00050 -0.00001 -0.00011
Au26 0.00260 -0.00830 0.00254
Au27 -0.02163 -0.00953 -0.01214
Au28 0.00112 0.00034 0.00029
Au29 0.00011 -0.00009 -0.00020
Au30 0.00075 -0.00168 0.00341
Au31 -0.01795 0.01236 0.00721
Au32 0.00379 -0.00001 -0.00068
Au33 0.00040 0.00063 -0.00035
Au34 -0.00025 -0.00022 0.00057
Au35 0.00291 -0.00161 0.00733
Au36 -0.00010 0.00119 -0.00023
Tl1 0.00010 0.00010 -0.00006
Tl2 0.06495 0.00056 0.00432

Tl2 moved by 0.00263 0.01477 -0.00005; energy -606824.572511
Na1 -0.00010 0.00001 -0.00015
Na2 -0.00680 0.00229 -0.00609
Na3 -0.00060 0.00098 0.00065
Na4 -0.00651 0.00303 -0.00615
Ag1 -0.00045 0.00012 -0.00022
Ag2 -0.00002 -0.00007 0.00038
Ag3 -0.00015 0.00023 0.00052
Hg1 -0.00273 0.01604 0.02543
Hg2 -0.00043 0.00003 -0.00009
Hg3 0.00017 -0.00006 0.00029
Zn1 0.00035 0.00032 0.00033
Zn2 0.00073 -0.00028 -0.00052
Zn3 0.00008 0.00008 -0.00015
Zn4 0.00261 -0.00019 -0.00155
Zn5 0.00092 0.00069 0.00046
Zn6 0.00044 0.00038 -0.00100
Zn7 0.00059 0.00184 0.00028
Zn8 -0.00043 0.00021 -0.00009
Zn9 0.00021 -0.00019 0.00014
Zn10 0.00044 0.00073 -0.00098
Zn11 -0.00025 0.00013 -0.00021
Zn12 0.00289 0.00059 -0.00163
Au1 0.00038 0.00062 0.00026
Au2 0.00063 -0.00037 0.00048
Au3 -0.00032 -0.00008 -0.00007
Au4 -0.00036 0.00002 0.00042
Au5 0.00934 -0.00019 0.00368
Au6 -0.00012 -0.00036 0.00055
Au7 0.00007 -0.00007 0.00004
Au8 -0.00018 0.00025 0.00012
Au9 0.00215 0.01483 -0.00642
Au10 -0.00065 -0.00164 -0.00104
Au11 0.00011 -0.00021 -0.00081
Au12 0.00015 0.00008 0.00075
Au13 -0.00007 0.00009 0.00035
Au14 0.00059 0.00015 -0.00036
Au15 -0.00028 0.00061 -0.00068
Au16 -0.00030 -0.00044 0.00009
Au17 0.00025 0.00050 -0.00072
Au18 -0.00031 -0.00039 -0.00074
Au19 0.00009 0.00003 -0.00013
Au20 -0.00004 0.00012 -0.00032
Au21 0.00015 -0.00019 0.00009
Au22 -0.00073 -0.00044 0.00001
Au23 0.00038 -0.00017 0.00025
Au24 -0.00024 -0.00014 0.00033
Au25 -0.00016 0.00005 0.00020
Au26 0.00308 0.02513 -0.00934
Au27 0.01625 0.00178 0.00649
Au28 -0.00039 -0.00031 -0.00034
Au29 -0.00048 -0.00011 0.00026
Au30 0.00024 -0.00218 -0.00319
Au31 -0.00718 0.00006 0.00172
Au32 -0.00050 0.01096 0.01349
Au33 0.00075 0.00011 0.00015
Au34 -0.00020 -0.00040 0.00009
Au35 0.00004 -0.00362 -0.00581
Au36 -0.00158 0.00214 0.00041
Tl1 0.00006 -0.00016 0.00003
Tl2 -0.01158 -0.07304 -0.00993

Tl2 moved by -0.00263 -0.01477 0.00005; energy -606824.572458
Na1 -0.00018 0.00053 -0.00024
Na2 0.00658 -0.00296 0.00580
Na3 0.00057 -0.00051 0.00056
Na4 0.00656 -0.00279 0.00582
Ag1 -0.00020 0.00007 -0.00058
Ag2 0.00050 -0.00028 -0.00019
Ag3 0.00020 0.00007 0.00010
Hg1 0.00322 -0.01555 -0.02473
Hg2 -0.00031 0.00005 -0.00048
Hg3 0.00007 -0.00009 0.00011
Zn1 -0.00042 -0.00012 -0.00012
Zn2 -0.00065 0.00042 0.00042
Zn3 -0.00048 -0.00022 -0.00033
Zn4 -0.00258 0.00027 0.00156
Zn5 -0.00075 -0.00093 -0.00025
Zn6 -0.00038 -0.00025 0.00109
Zn7 -0.00044 -0.00170 -0.00010
Zn8 -0.00029 -0.00005 -0.00005
Zn9 0.00013 0.00008 0.00000
Zn10 -0.00029 -0.00079 0.00096
Zn11 -0.00011 -0.00016 -0.00010
Zn12 -0.00284 -0.00089 0.00134
Au1 -0.00053 -0.00024 0.00020
Au2 -0.00045 0.00053 -0.00026
Au3 0.00028 -0.00002 -0.00015
Au4 -0.00013 -0.00018 -0.00064
Au5 -0.00908 0.00033 -0.00350
Au6 0.00009 -0.00006 -0.00005
Au7 0.00017 -0.00038 0.00024
Au8 -0.00010 -0.00002 -0.00008
Au9 -0.00141 -0.01367 0.00592
Au10 0.00125 0.00167 0.00100
Au11 0.00031 0.00033 0.00060
Au12 -0.00019 0.00063 -0.00118
Au13 0.00027 -0.00007 0.00037
Au14 -0.00007 -0.00005 0.00046
Au15 0.00063 -0.00069 0.00061
Au16 -0.00013 0.00064 -0.00035
Au17 0.00035 -0.00069 0.00050
Au18 0.00018 0.00012 0.00059
Au19 0.00019 -0.00052 -0.00009
Au20 -0.00033 -0.00037 0.00019
Au21 -0.00025 -0.00002 0.00035
Au22 0.00114 -0.00002 0.00010
Au23 0.00022 -0.00018 0.00015
Au24 -0.00030 -0.00018 -0.00028
Au25 -0.00004 -0.00010 -0.00008
Au26 -0.00322 -0.02693 0.00955
Au27 -0.01704 -0.00197 -0.00712
Au28 -0.00025 0.00015 0.00034
Au29 0.00062 0.00020 -0.00041
Au30 -0.00057 0.00151 0.00330
Au31 0.00697 0.00036 -0.00145
Au32 0.00046 -0.01062 -0.01391
Au33 -0.00012 0.00048 0.00009
Au34 -0.00022 -0.00008 0.00044
Au35 0.00017 0.00356 0.00529
Au36 0.00123 -0.00197 -0.00020
Tl1 0.00048 0.00012 -0.00005
Tl2 0.01151 0.07420 0.00894

Tl2 moved by 0.00407 0.00068 0.01442; energy -606824.572474
Na1 0.00038 0.00027 0.00073
Na2 0.00954 -0.00942 0.00703
Na3 -0.00005 0.00020 0.00029
Na4 0.00913 -0.00916 0.00663
Ag1 -0.00037 0.00021 -0.00035
Ag2 -0.00007 0.00013 0.00027
Ag3 -0.00002 0.00050 0.00084
Hg1 -0.00321 0.02601 0.02156
Hg2 -0.00044 0.00016 -0.00009
Hg3 0.00013 0.00007 0.00049
Zn1 0.00001 0.00010 0.00005
Zn2 0.00109 -0.00027 -0.00040
Zn3 -0.00037 -0.00001 0.00008
Zn4 -0.00220 -0.00036 -0.00018
Zn5 0.00055 0.00040 0.00072
Zn6 -0.00014 -0.00096 0.00071
Zn7 0.00014 0.00073 0.00004
Zn8 -0.00034 0.00028 -0.00005
Zn9 -0.00003 0.00015 0.00036
Zn10 -0.00007 -0.00055 0.00029
Zn11 -0.00038 -0.00011 -0.00012
Zn12 -0.00074 -0.00027 -0.00090
Au1 0.00024 0.00029 0.00066
Au2 0.00036 -0.00019 0.00021
Au3 0.00001 -0.00009 -0.00009
Au4 -0.00001 -0.00013 -0.00070
Au5 0.00794 0.00171 0.00165
Au6 -0.00049 -0.00039 0.00047
Au7 0.00074 -0.00057 0.00086
Au8 -0.00036 0.00041 0.00034
Au9 -0.00090 -0.00255 -0.00248
Au10 -0.00251 0.00007 -0.00243
Au11 0.00029 -0.00086 -0.00050
Au12 0.00157 0.00076 0.00212
Au13 0.00028 0.00000 0.00042
Au14 0.00005 -0.00009 -0.00003
Au15 0.00043 -0.00020 -0.00016
Au16 -0.00022 0.00079 -0.00054
Au17 0.00058 -0.00010 -0.00009
Au18 -0.00027 -0.00092 -0.00044
Au19 0.00022 -0.00004 -0.00009
Au20 -0.00012 0.00019 -0.00012
Au21 -0.00025 -0.00043 0.00020
Au22 0.00049 0.00020 -0.00014
Au23 0.00012 -0.00011 0.00010
Au24 -0.00032 0.00008 0.00008
Au25 -0.00021 0.00012 0.00035
Au26 -0.00102 -0.00327 -0.00350
Au27 0.01390 0.00477 0.00315
Au28 -0.00085 -0.00042 -0.00059
Au29 0.00055 0.00004 -0.00014
Au30 -0.00124 -0.00374 0.00638
Au31 -0.00597 0.00138 -0.00259
Au32 -0.00074 0.01338 0.00808
Au33 0.00042 0.00029 0.00008
Au34 -0.00008 -0.00077 0.00038
Au35 -0.00366 -0.00542 0.02245
Au36 -0.00028 0.00028 -0.00046
Tl1 0.00029 -0.00016 0.00031
Tl2 -0.02154 -0.01241 -0.07121

Tl2 moved by -0.00407 -0.00068 -0.01442; energy -606824.572488
Na1 -0.00064 0.00028 -0.00108
Na2 -0.00994 0.00907 -0.00739
Na3 0.00004 0.00024 0.00091
Na4 -0.00892 0.00908 -0.00689
Ag1 -0.00029 -0.00003 -0.00044
Ag2 0.00056 -0.00048 -0.00009
Ag3 0.00007 -0.00021 -0.00022
Hg1 0.00365 -0.02488 -0.02101
Hg2 -0.00030 -0.00009 -0.00047
Hg3 0.00012 -0.00023 -0.00009
Zn1 -0.00010 0.00009 0.00016
Zn2 -0.00102 0.00041 0.00030
Zn3 -0.00004 -0.00012 -0.00057
Zn4 0.00220 0.00045 0.00022
Zn5 -0.00037 -0.00063 -0.00051
Zn6 0.00020 0.00111 -0.00059
Zn7 0.00000 -0.00062 0.00016
Zn8 -0.00038 -0.00012 -0.00009
Zn9 0.00037 -0.00025 -0.00022
Zn10 0.00022 0.00049 -0.00035
Zn11 0.00002 0.00007 -0.00017
Zn12 0.00084 -0.00003 0.00058
Au1 -0.00040 0.00009 -0.00021
Au2 -0.00016 0.00035 0.00001
Au3 -0.00005 -0.00001 -0.00015
Au4 -0.00049 -0.00002 0.00047
Au5 -0.00769 -0.00148 -0.00156
Au6 0.00045 -0.00001 0.00002
Au7 -0.00052 0.00014 -0.00059
Au8 0.00007 -0.00018 -0.00031
Au9 0.00138 0.00277 0.00243
Au10 0.00309 -0.00003 0.00238
Au11 0.00013 0.00099 0.00031
Au12 -0.00165 -0.00007 -0.00260
Au13 -0.00009 0.00002 0.00030
Au14 0.00046 0.00021 0.00013
Au15 -0.00009 0.00013 0.00008
Au16 -0.00021 -0.00059 0.00027
Au17 0.00001 -0.00010 -0.00012
Au18 0.00014 0.00066 0.00028
Au19 0.00004 -0.00044 -0.00014
Au20 -0.00025 -0.00043 -0.00001
Au21 0.00015 0.00022 0.00024
Au22 -0.00006 -0.00067 0.00024
Au23 0.00049 -0.00025 0.00029
Au24 -0.00022 -0.00040 -0.00002
Au25 0.00000 -0.00015 -0.00022
Au26 0.00128 0.00327 0.00301
Au27 -0.01469 -0.00518 -0.00359
Au28 0.00021 0.00025 0.00059
Au29 -0.00039 0.00005 -0.00001
Au30 0.00085 0.00293 -0.00610
Au31 0.00567 -0.00103 0.00295
Au32 0.00072 -0.01313 -0.00818
Au33 0.00021 0.00029 0.00016
Au34 -0.00033 0.00029 0.00016
Au35 0.00429 0.00577 -0.02435
Au36 -0.00009 -0.00007 0.00067
Tl1 0.00025 0.00013 -0.00033
Tl2 0.02115 0.01209 0.07134
```

The force constants are Φ(iα, jβ) = −ΔF(jβ)/Δu(iα), with the forces at rest taken off. In the first cell the force on Na1 changes by -0.05571 eV/Å along its shift, so its spring that way is 0.05571/0.015 = 3.714 eV/Å² from this one sense. The two senses are averaged, and symmetry supplies the other atoms.

An exact Φ is symmetric, and each row sums to zero over the atoms, since moving the whole crystal costs nothing. The raw one is asymmetric by 0.00012 eV/Å² in root mean square and 0.0017 at most, and its sums miss zero by up to 0.00097. Both faults were taken out. That repair, weighted by the masses and applied to a mode's eigenvector, measures the mode's noise, which is taken as no less than the root-mean-square asymmetry divided by the mode's mean mass, weighted by the squared displacements. For the lowest mode its size is 3.57e-06 eV/Å²/amu, which is worth 521.47 × √3.57e-06 = 1.0 cm⁻¹. A mode whose frequency is under its own noise can't be told from zero.

Each site's own block of Φ gives the springs that hold it when all other atoms stand still, and the frequencies at which it would rattle alone:

| Site | Atoms | Principal springs (eV/Å²) | Lone frequencies (cm⁻¹) |
| --- | --- | --- | --- |
| Na1 | 1 | 3.31 3.78 3.88 | 198 211 214 |
| Na2 | 1 | 3.22 3.60 4.20 | 195 206 223 |
| Na3 | 1 | 3.09 3.66 4.06 | 191 208 219 |
| Na4 | 1 | 3.11 3.78 4.35 | 192 211 227 |
| Ag1 | 1 | 3.97 4.20 5.25 | 100 103 115 |
| Ag2 | 1 | 3.98 4.21 5.43 | 100 103 117 |
| Ag3 | 1 | 4.04 4.20 5.74 | 101 103 120 |
| Hg1 | 1 | 3.92 4.44 5.59 | 73 78 87 |
| Hg2 | 1 | 3.91 4.52 5.72 | 73 78 88 |
| Hg3 | 1 | 4.16 4.54 5.46 | 75 78 86 |
| Zn1 | 1 | 4.23 4.71 5.48 | 133 140 151 |
| Zn2 | 1 | 4.60 4.85 6.26 | 138 142 161 |
| Zn3 | 1 | 4.60 4.97 6.35 | 138 144 162 |
| Zn4 | 1 | 4.20 4.85 5.91 | 132 142 157 |
| Zn5 | 1 | 4.46 4.83 5.78 | 136 142 155 |
| Zn6 | 1 | 4.47 4.97 6.25 | 136 144 161 |
| Zn7 | 1 | 4.27 5.26 5.87 | 133 148 156 |
| Zn8 | 1 | 4.33 4.89 6.08 | 134 143 159 |
| Zn9 | 1 | 4.35 5.00 5.97 | 135 144 158 |
| Zn10 | 1 | 4.26 4.76 6.02 | 133 141 158 |
| Zn11 | 1 | 4.58 4.59 6.53 | 138 138 165 |
| Zn12 | 1 | 4.32 4.67 5.53 | 134 139 152 |
| Au1 | 1 | 5.01 5.58 5.99 | 83 88 91 |
| Au2 | 1 | 5.21 5.81 6.38 | 85 90 94 |
| Au3 | 1 | 5.28 5.78 6.37 | 85 89 94 |
| Au4 | 1 | 5.17 5.50 6.54 | 84 87 95 |
| Au5 | 1 | 3.38 4.09 6.31 | 68 75 93 |
| Au6 | 1 | 3.47 3.87 6.03 | 69 73 91 |
| Au7 | 1 | 4.59 5.42 6.24 | 80 87 93 |
| Au8 | 1 | 4.68 5.70 6.13 | 80 89 92 |
| Au9 | 1 | 3.67 4.38 5.94 | 71 78 91 |
| Au10 | 1 | 3.50 4.06 6.11 | 70 75 92 |
| Au11 | 1 | 4.80 5.06 5.67 | 81 84 88 |
| Au12 | 1 | 4.47 5.55 5.96 | 79 88 91 |
| Au13 | 1 | 4.71 5.51 6.03 | 81 87 91 |
| Au14 | 1 | 4.86 5.06 6.34 | 82 84 94 |
| Au15 | 1 | 5.07 5.69 5.84 | 84 89 90 |
| Au16 | 1 | 5.15 5.22 5.84 | 84 85 90 |
| Au17 | 1 | 3.36 4.79 5.85 | 68 81 90 |
| Au18 | 1 | 3.27 4.53 5.97 | 67 79 91 |
| Au19 | 1 | 4.05 4.87 5.53 | 75 82 87 |
| Au20 | 1 | 4.05 4.96 5.23 | 75 83 85 |
| Au21 | 1 | 3.53 4.43 6.07 | 70 78 92 |
| Au22 | 1 | 3.62 4.00 5.80 | 71 74 90 |
| Au23 | 1 | 4.29 4.90 5.21 | 77 82 85 |
| Au24 | 1 | 4.39 5.11 5.55 | 78 84 88 |
| Au25 | 1 | 5.50 6.20 6.66 | 87 92 96 |
| Au26 | 1 | 5.00 5.13 6.03 | 83 84 91 |
| Au27 | 1 | 4.70 5.37 5.87 | 81 86 90 |
| Au28 | 1 | 5.11 5.46 6.33 | 84 87 93 |
| Au29 | 1 | 3.33 4.13 5.70 | 68 76 89 |
| Au30 | 1 | 3.52 4.49 6.02 | 70 79 91 |
| Au31 | 1 | 4.53 5.21 5.51 | 79 85 87 |
| Au32 | 1 | 5.20 5.38 5.52 | 85 86 87 |
| Au33 | 1 | 3.73 4.16 6.13 | 72 76 92 |
| Au34 | 1 | 3.48 4.72 5.75 | 69 81 89 |
| Au35 | 1 | 4.59 5.23 5.71 | 80 85 89 |
| Au36 | 1 | 4.55 4.87 5.74 | 79 82 89 |
| Tl1 | 1 | 4.45 4.63 5.89 | 77 78 89 |
| Tl2 | 1 | 4.13 4.49 5.56 | 74 77 86 |

#### The modes

Dividing Φ by the square roots of the two masses gives the dynamical matrix, whose eigenvalues are the squared frequencies. Three are the crystal's rigid translations, which leaves 177 optical modes. The matrix was first split by the point group's representations, so that each mode has a label however close two frequencies lie. By symmetry the optical modes are 177A, allowed in both Raman and infrared spectra.

For the highest mode the eigenvalue is 0.2081 eV/Å²/amu, and 521.47 × √0.2081 = 237.9 cm⁻¹. The number of atoms that take part is the inverse of the sum of the squares of their shares of the kinetic energy.

| Mode | cm⁻¹ | THz | Symmetry | Allowed in | Atoms taking part | Kinetic energy and motion |
| --- | --- | --- | --- | --- | --- | --- |
| 1 | 22.0 | 0.66 | A | Raman and infrared | 20.2 | Au 72% |
| 2 | 27.0 | 0.81 | A | Raman and infrared | 35.3 | Au 76% |
| 3 | 28.1 | 0.84 | A | Raman and infrared | 34.9 | Au 79% |
| 4 | 29.4 | 0.88 | A | Raman and infrared | 30.9 | Au 79% |
| 5 | 32.0 | 0.96 | A | Raman and infrared | 13.0 | Au 51%, Hg 24%, Tl 19% |
| 6 | 34.0 | 1.02 | A | Raman and infrared | 24.9 | Au 57%, Hg 21% |
| 7 | 34.3 | 1.03 | A | Raman and infrared | 21.8 | Au 48%, Hg 23%, Tl 17% |
| 8 | 34.7 | 1.04 | A | Raman and infrared | 34.2 | Au 71% |
| 9 | 35.9 | 1.07 | A | Raman and infrared | 33.9 | Au 79% |
| 10 | 36.5 | 1.09 | A | Raman and infrared | 32.5 | Au 63% |
| 11 | 37.1 | 1.11 | A | Raman and infrared | 34.9 | Au 77% |
| 12 | 38.6 | 1.16 | A | Raman and infrared | 29.1 | Au 80% |
| 13 | 39.1 | 1.17 | A | Raman and infrared | 25.0 | Au 71% |
| 14 | 39.3 | 1.18 | A | Raman and infrared | 33.5 | Au 74% |
| 15 | 40.0 | 1.20 | A | Raman and infrared | 35.1 | Au 77% |
| 16 | 40.3 | 1.21 | A | Raman and infrared | 26.9 | Au 75% |
| 17 | 41.2 | 1.24 | A | Raman and infrared | 28.0 | Au 74% |
| 18 | 42.7 | 1.28 | A | Raman and infrared | 31.3 | Au 70% |
| 19 | 43.1 | 1.29 | A | Raman and infrared | 25.9 | Au 70% |
| 20 | 43.6 | 1.31 | A | Raman and infrared | 20.7 | Au 76% |
| 21 | 44.0 | 1.32 | A | Raman and infrared | 22.2 | Au 77% |
| 22 | 45.2 | 1.35 | A | Raman and infrared | 31.7 | Au 79% |
| 23 | 45.8 | 1.37 | A | Raman and infrared | 24.8 | Au 84% |
| 24 | 46.5 | 1.40 | A | Raman and infrared | 28.2 | Au 88% |
| 25 | 46.8 | 1.40 | A | Raman and infrared | 26.9 | Au 91% |
| 26 | 47.1 | 1.41 | A | Raman and infrared | 24.1 | Au 85% |
| 27 | 47.3 | 1.42 | A | Raman and infrared | 34.3 | Au 83% |
| 28 | 48.5 | 1.45 | A | Raman and infrared | 23.1 | Au 86% |
| 29 | 48.9 | 1.46 | A | Raman and infrared | 29.3 | Au 84% |
| 30 | 49.2 | 1.47 | A | Raman and infrared | 30.6 | Au 87% |
| 31 | 49.7 | 1.49 | A | Raman and infrared | 31.7 | Au 89% |
| 32 | 49.8 | 1.49 | A | Raman and infrared | 34.6 | Au 82% |
| 33 | 50.0 | 1.50 | A | Raman and infrared | 25.8 | Au 91% |
| 34 | 50.3 | 1.51 | A | Raman and infrared | 23.9 | Au 83% |
| 35 | 51.0 | 1.53 | A | Raman and infrared | 21.2 | Au 85% |
| 36 | 51.4 | 1.54 | A | Raman and infrared | 14.8 | Au 89% |
| 37 | 52.0 | 1.56 | A | Raman and infrared | 23.0 | Au 88% |
| 38 | 52.7 | 1.58 | A | Raman and infrared | 31.2 | Au 90% |
| 39 | 53.7 | 1.61 | A | Raman and infrared | 27.6 | Au 90% |
| 40 | 54.5 | 1.63 | A | Raman and infrared | 31.1 | Au 82% |
| 41 | 54.7 | 1.64 | A | Raman and infrared | 30.2 | Au 87% |
| 42 | 54.9 | 1.65 | A | Raman and infrared | 27.2 | Au 90% |
| 43 | 55.0 | 1.65 | A | Raman and infrared | 29.9 | Au 83% |
| 44 | 55.9 | 1.68 | A | Raman and infrared | 28.4 | Au 84% |
| 45 | 56.9 | 1.71 | A | Raman and infrared | 28.3 | Au 84% |
| 46 | 57.6 | 1.73 | A | Raman and infrared | 22.2 | Au 78% |
| 47 | 58.4 | 1.75 | A | Raman and infrared | 32.2 | Au 89% |
| 48 | 58.8 | 1.76 | A | Raman and infrared | 27.2 | Au 89% |
| 49 | 59.8 | 1.79 | A | Raman and infrared | 22.5 | Au 86% |
| 50 | 60.3 | 1.81 | A | Raman and infrared | 25.9 | Au 81% |
| 51 | 60.6 | 1.82 | A | Raman and infrared | 23.6 | Au 86% |
| 52 | 61.5 | 1.84 | A | Raman and infrared | 24.7 | Au 76% |
| 53 | 61.6 | 1.85 | A | Raman and infrared | 26.0 | Au 84% |
| 54 | 62.1 | 1.86 | A | Raman and infrared | 23.3 | Au 77% |
| 55 | 62.3 | 1.87 | A | Raman and infrared | 31.2 | Au 83% |
| 56 | 63.2 | 1.89 | A | Raman and infrared | 24.1 | Au 73% |
| 57 | 63.8 | 1.91 | A | Raman and infrared | 25.7 | Au 82% |
| 58 | 64.2 | 1.92 | A | Raman and infrared | 26.7 | Au 86% |
| 59 | 65.0 | 1.95 | A | Raman and infrared | 27.8 | Au 85% |
| 60 | 65.4 | 1.96 | A | Raman and infrared | 23.4 | Au 77% |
| 61 | 66.2 | 1.98 | A | Raman and infrared | 33.7 | Au 78% |
| 62 | 66.5 | 1.99 | A | Raman and infrared | 33.4 | Au 84% |
| 63 | 67.1 | 2.01 | A | Raman and infrared | 26.5 | Au 81% |
| 64 | 68.5 | 2.05 | A | Raman and infrared | 27.7 | Au 83% |
| 65 | 69.0 | 2.07 | A | Raman and infrared | 34.4 | Au 77% |
| 66 | 69.7 | 2.09 | A | Raman and infrared | 29.9 | Au 73% |
| 67 | 70.4 | 2.11 | A | Raman and infrared | 24.0 | Au 79% |
| 68 | 71.0 | 2.13 | A | Raman and infrared | 30.2 | Au 79% |
| 69 | 71.6 | 2.15 | A | Raman and infrared | 29.7 | Au 83% |
| 70 | 72.4 | 2.17 | A | Raman and infrared | 27.2 | Au 69% |
| 71 | 72.6 | 2.18 | A | Raman and infrared | 34.8 | Au 81% |
| 72 | 73.0 | 2.19 | A | Raman and infrared | 25.2 | Au 75% |
| 73 | 74.4 | 2.23 | A | Raman and infrared | 28.0 | Au 82% |
| 74 | 74.7 | 2.24 | A | Raman and infrared | 21.5 | Au 83% |
| 75 | 75.5 | 2.26 | A | Raman and infrared | 22.9 | Au 85% |
| 76 | 76.0 | 2.28 | A | Raman and infrared | 26.3 | Au 86% |
| 77 | 76.4 | 2.29 | A | Raman and infrared | 34.1 | Au 78% |
| 78 | 77.4 | 2.32 | A | Raman and infrared | 35.8 | Au 70% |
| 79 | 78.0 | 2.34 | A | Raman and infrared | 24.5 | Au 86% |
| 80 | 78.9 | 2.37 | A | Raman and infrared | 35.8 | Au 80% |
| 81 | 79.2 | 2.37 | A | Raman and infrared | 30.6 | Au 82% |
| 82 | 79.4 | 2.38 | A | Raman and infrared | 30.5 | Au 77% |
| 83 | 80.6 | 2.42 | A | Raman and infrared | 32.5 | Au 74% |
| 84 | 81.1 | 2.43 | A | Raman and infrared | 27.6 | Au 78% |
| 85 | 81.7 | 2.45 | A | Raman and infrared | 23.6 | Au 68%, Ag 21% |
| 86 | 82.3 | 2.47 | A | Raman and infrared | 31.0 | Au 65% |
| 87 | 83.2 | 2.50 | A | Raman and infrared | 27.8 | Au 84% |
| 88 | 84.7 | 2.54 | A | Raman and infrared | 31.7 | Au 82% |
| 89 | 85.2 | 2.55 | A | Raman and infrared | 33.3 | Au 81% |
| 90 | 86.6 | 2.60 | A | Raman and infrared | 31.7 | Au 82% |
| 91 | 86.9 | 2.60 | A | Raman and infrared | 28.1 | Au 82% |
| 92 | 87.7 | 2.63 | A | Raman and infrared | 28.5 | Au 86% |
| 93 | 88.2 | 2.64 | A | Raman and infrared | 30.9 | Au 85% |
| 94 | 89.3 | 2.68 | A | Raman and infrared | 33.0 | Au 79% |
| 95 | 89.7 | 2.69 | A | Raman and infrared | 30.3 | Au 81% |
| 96 | 92.0 | 2.76 | A | Raman and infrared | 32.5 | Au 72% |
| 97 | 92.8 | 2.78 | A | Raman and infrared | 32.0 | Au 77% |
| 98 | 93.2 | 2.79 | A | Raman and infrared | 34.2 | Au 70% |
| 99 | 95.6 | 2.87 | A | Raman and infrared | 29.7 | Au 77% |
| 100 | 96.4 | 2.89 | A | Raman and infrared | 34.1 | Au 79% |
| 101 | 97.3 | 2.92 | A | Raman and infrared | 37.2 | Au 71% |
| 102 | 98.2 | 2.94 | A | Raman and infrared | 32.0 | Au 74% |
| 103 | 98.7 | 2.96 | A | Raman and infrared | 38.0 | Au 84% |
| 104 | 99.3 | 2.98 | A | Raman and infrared | 32.0 | Au 67% |
| 105 | 100.2 | 3.01 | A | Raman and infrared | 33.6 | Au 70% |
| 106 | 101.1 | 3.03 | A | Raman and infrared | 24.4 | Au 77% |
| 107 | 101.4 | 3.04 | A | Raman and infrared | 36.2 | Au 76% |
| 108 | 102.3 | 3.07 | A | Raman and infrared | 34.1 | Au 73% |
| 109 | 103.3 | 3.10 | A | Raman and infrared | 23.8 | Au 82% |
| 110 | 103.8 | 3.11 | A | Raman and infrared | 33.8 | Au 75%, Zn 16% |
| 111 | 105.5 | 3.16 | A | Raman and infrared | 30.2 | Au 66% |
| 112 | 105.6 | 3.17 | A | Raman and infrared | 25.9 | Au 75% |
| 113 | 106.7 | 3.20 | A | Raman and infrared | 20.9 | Au 67% |
| 114 | 107.8 | 3.23 | A | Raman and infrared | 29.8 | Au 63%, Hg 15% |
| 115 | 109.3 | 3.28 | A | Raman and infrared | 27.5 | Au 65% |
| 116 | 110.0 | 3.30 | A | Raman and infrared | 36.0 | Au 76% |
| 117 | 110.9 | 3.33 | A | Raman and infrared | 28.8 | Au 73% |
| 118 | 113.6 | 3.40 | A | Raman and infrared | 19.9 | Au 65%, Hg 22% |
| 119 | 114.4 | 3.43 | A | Raman and infrared | 26.7 | Au 66% |
| 120 | 115.2 | 3.45 | A | Raman and infrared | 32.1 | Au 90% |
| 121 | 118.6 | 3.56 | A | Raman and infrared | 16.1 | Au 44%, Ag 21%, Hg 18% |
| 122 | 120.3 | 3.61 | A | Raman and infrared | 11.6 | Au 44%, Ag 38% |
| 123 | 122.5 | 3.67 | A | Raman and infrared | 9.7 | Au 41%, Ag 28%, Hg 17% |
| 124 | 124.2 | 3.72 | A | Raman and infrared | 8.7 | Au 41%, Ag 37% |
| 125 | 126.7 | 3.80 | A | Raman and infrared | 6.6 | Ag 54%, Au 28% |
| 126 | 128.2 | 3.84 | A | Raman and infrared | 15.3 | Zn 84% |
| 127 | 129.5 | 3.88 | A | Raman and infrared | 20.3 | Zn 64%, Au 21% |
| 128 | 130.1 | 3.90 | A | Raman and infrared | 10.4 | Ag 37%, Au 33%, Zn 26% |
| 129 | 134.4 | 4.03 | A | Raman and infrared | 8.3 | Ag 54%, Au 21% |
| 130 | 137.3 | 4.12 | A | Raman and infrared | 8.4 | Ag 45%, Zn 20%, Au 18% |
| 131 | 139.8 | 4.19 | A | Raman and infrared | 12.2 | Zn 57%, Au 22%, Ag 16% |
| 132 | 140.7 | 4.22 | A | Raman and infrared | 19.6 | Zn 58%, Au 22%, Ag 16% |
| 133 | 141.4 | 4.24 | A | Raman and infrared | 13.1 | Zn 57%, Au 24% |
| 134 | 142.8 | 4.28 | A | Raman and infrared | 13.3 | Zn 51%, Au 22%, Ag 21% |
| 135 | 143.4 | 4.30 | A | Raman and infrared | 18.8 | Zn 59%, Au 31% |
| 136 | 143.9 | 4.31 | A | Raman and infrared | 15.9 | Zn 70%, Au 25% |
| 137 | 146.2 | 4.38 | A | Raman and infrared | 13.4 | Zn 74%, Au 24% |
| 138 | 146.6 | 4.40 | A | Raman and infrared | 13.9 | Zn 73%, Au 24% |
| 139 | 149.6 | 4.49 | A | Raman and infrared | 11.6 | Zn 72%, Au 26% |
| 140 | 150.3 | 4.51 | A | Raman and infrared | 8.3 | Zn 71%, Au 28% |
| 141 | 151.3 | 4.53 | A | Raman and infrared | 13.5 | Zn 68%, Au 31% |
| 142 | 151.8 | 4.55 | A | Raman and infrared | 6.3 | Zn 70%, Au 28% |
| 143 | 152.8 | 4.58 | A | Raman and infrared | 8.1 | Zn 70%, Au 28% |
| 144 | 154.3 | 4.63 | A | Raman and infrared | 7.2 | Zn 72%, Au 26% |
| 145 | 158.8 | 4.76 | A | Raman and infrared | 10.3 | Zn 76%, Au 24% |
| 146 | 159.7 | 4.79 | A | Raman and infrared | 13.0 | Zn 78%, Au 21% |
| 147 | 161.2 | 4.83 | A | Raman and infrared | 13.4 | Zn 76%, Au 21% |
| 148 | 161.8 | 4.85 | A | Raman and infrared | 12.4 | Zn 80%, Au 18% |
| 149 | 162.6 | 4.87 | A | Raman and infrared | 11.9 | Zn 78%, Au 21% |
| 150 | 163.4 | 4.90 | A | Raman and infrared | 12.6 | Zn 76%, Au 22% |
| 151 | 164.5 | 4.93 | A | Raman and infrared | 13.6 | Zn 77%, Au 21% |
| 152 | 165.4 | 4.96 | A | Raman and infrared | 12.5 | Zn 75%, Au 23% |
| 153 | 166.6 | 5.00 | A | Raman and infrared | 12.8 | Zn 74%, Au 22% |
| 154 | 168.8 | 5.06 | A | Raman and infrared | 13.2 | Zn 77%, Au 21% |
| 155 | 168.9 | 5.06 | A | Raman and infrared | 10.3 | Zn 77%, Au 20% |
| 156 | 170.5 | 5.11 | A | Raman and infrared | 7.2 | Na 51%, Zn 35% |
| 157 | 171.3 | 5.13 | A | Raman and infrared | 15.0 | Zn 69%, Au 17% |
| 158 | 171.9 | 5.15 | A | Raman and infrared | 11.7 | Zn 60%, Na 20%, Au 19% |
| 159 | 172.3 | 5.17 | A | Raman and infrared | 12.1 | Zn 57%, Na 23%, Au 19% |
| 160 | 172.8 | 5.18 | A | Raman and infrared | 13.0 | Zn 62%, Na 20%, Au 18% |
| 161 | 173.3 | 5.19 | A | Raman and infrared | 11.4 | Zn 55%, Na 25%, Au 20% |
| 162 | 174.5 | 5.23 | A | Raman and infrared | 4.4 | Zn 69%, Au 21% |
| 163 | 175.9 | 5.27 | A | Raman and infrared | 4.8 | Zn 79%, Au 19% |
| 164 | 178.9 | 5.36 | A | Raman and infrared | 9.5 | Zn 76%, Au 18% |
| 165 | 180.8 | 5.42 | A | Raman and infrared | 7.3 | Zn 76%, Au 23% |
| 166 | 181.8 | 5.45 | A | Raman and infrared | 8.8 | Zn 80%, Au 19% |
| 167 | 183.4 | 5.50 | A | Raman and infrared | 3.3 | Zn 80%, Au 20% |
| 168 | 199.8 | 5.99 | A | Raman and infrared | 2.4 | Na 92% |
| 169 | 201.8 | 6.05 | A | Raman and infrared | 2.3 | Na 92% |
| 170 | 212.2 | 6.36 | A | Raman and infrared | 2.2 | Na 94% |
| 171 | 215.4 | 6.46 | A | Raman and infrared | 2.0 | Na 95% |
| 172 | 217.0 | 6.50 | A | Raman and infrared | 3.6 | Na 95% |
| 173 | 218.1 | 6.54 | A | Raman and infrared | 3.5 | Na 93% |
| 174 | 230.3 | 6.90 | A | Raman and infrared | 2.7 | Na 96% |
| 175 | 233.2 | 6.99 | A | Raman and infrared | 2.2 | Na 95% |
| 176 | 236.3 | 7.08 | A | Raman and infrared | 2.2 | Na 97% |
| 177 | 237.9 | 7.13 | A | Raman and infrared | 2.1 | Na 97% |

The eigenvectors of the lowest and highest modes follow, weighted by mass and of unit length, with one partner of any degenerate set:

| Atom | 22 cm⁻¹ (A) | 27 cm⁻¹ (A) | 28 cm⁻¹ (A) | 236 cm⁻¹ (A) | 238 cm⁻¹ (A) |
| --- | --- | --- | --- | --- | --- |
| Na1 | 0.019 0.003 0.009 | -0.025 -0.020 0.004 | 0.010 0.005 0.021 | 0.023 0.049 0.058 | 0.048 0.531 0.378 |
| Na2 | -0.026 -0.006 0.000 | 0.001 -0.011 0.018 | -0.031 -0.020 -0.009 | 0.272 0.334 0.580 | -0.039 -0.014 -0.058 |
| Na3 | 0.022 -0.005 0.000 | 0.003 0.022 -0.012 | 0.021 -0.047 0.006 | -0.176 -0.429 -0.469 | 0.003 0.040 0.026 |
| Na4 | -0.010 0.013 -0.002 | 0.021 -0.018 -0.004 | 0.008 0.040 -0.012 | 0.020 -0.084 -0.013 | -0.302 -0.351 -0.570 |
| Ag1 | 0.042 0.038 -0.006 | -0.039 0.039 0.052 | -0.080 -0.055 0.059 | -0.032 0.041 -0.024 | 0.003 -0.005 0.004 |
| Ag2 | -0.121 -0.013 0.026 | 0.041 0.034 -0.010 | -0.037 0.054 -0.013 | -0.001 0.001 -0.001 | 0.000 0.001 -0.001 |
| Ag3 | -0.067 -0.044 0.012 | -0.034 -0.030 0.035 | -0.016 0.071 0.010 | -0.004 0.002 -0.001 | 0.003 0.009 0.009 |
| Hg1 | 0.287 0.020 -0.088 | -0.186 -0.079 -0.020 | 0.020 -0.182 0.109 | 0.008 -0.016 0.003 | 0.006 0.004 0.011 |
| Hg2 | 0.069 0.006 -0.042 | 0.082 0.064 -0.025 | 0.062 0.122 -0.007 | -0.003 0.003 -0.004 | 0.022 -0.032 0.017 |
| Hg3 | 0.131 0.047 0.004 | -0.059 0.076 -0.027 | 0.036 0.020 0.019 | 0.001 -0.001 0.001 | -0.002 0.001 -0.001 |
| Zn1 | 0.034 0.033 0.051 | 0.022 -0.001 0.047 | 0.028 0.056 -0.066 | 0.001 0.000 -0.002 | 0.001 0.004 0.001 |
| Zn2 | -0.108 0.033 -0.040 | -0.005 0.053 -0.085 | -0.042 0.032 0.040 | 0.001 0.001 0.002 | 0.002 -0.001 -0.006 |
| Zn3 | 0.055 -0.011 0.022 | -0.059 0.071 -0.044 | -0.001 -0.018 -0.105 | 0.002 -0.001 -0.005 | -0.001 0.002 0.003 |
| Zn4 | -0.030 0.014 0.014 | 0.002 -0.028 -0.067 | -0.023 0.058 -0.062 | -0.001 0.002 0.001 | 0.002 0.001 -0.002 |
| Zn5 | -0.084 0.001 -0.008 | 0.011 -0.041 0.023 | -0.034 -0.003 0.081 | -0.001 -0.004 0.000 | -0.004 -0.003 0.004 |
| Zn6 | 0.017 -0.017 0.055 | -0.005 -0.048 0.031 | 0.003 0.064 -0.096 | -0.002 0.000 0.006 | 0.001 -0.002 -0.002 |
| Zn7 | -0.013 -0.015 0.027 | 0.057 -0.083 0.070 | 0.041 0.045 0.031 | 0.000 0.000 -0.003 | 0.000 0.002 0.002 |
| Zn8 | 0.077 -0.016 0.023 | -0.052 -0.026 0.076 | 0.012 -0.006 -0.031 | -0.003 -0.003 0.003 | -0.002 -0.005 0.000 |
| Zn9 | 0.021 -0.024 -0.045 | -0.009 0.051 -0.072 | 0.002 -0.054 -0.005 | 0.003 0.002 -0.003 | 0.002 0.000 0.002 |
| Zn10 | 0.038 0.000 0.001 | 0.021 -0.010 0.073 | 0.024 -0.085 0.032 | 0.000 0.001 0.001 | 0.001 0.000 -0.004 |
| Zn11 | -0.022 0.013 -0.052 | 0.008 0.003 -0.050 | -0.032 -0.049 0.069 | 0.000 -0.002 -0.001 | -0.002 0.002 0.005 |
| Zn12 | -0.017 -0.013 -0.031 | 0.045 0.048 -0.018 | 0.027 -0.064 0.075 | 0.001 0.005 0.000 | 0.004 -0.001 -0.002 |
| Au1 | 0.222 0.050 0.147 | -0.147 -0.099 0.042 | 0.037 0.038 -0.066 | 0.000 -0.002 0.002 | -0.011 -0.038 0.016 |
| Au2 | -0.107 0.079 -0.103 | 0.001 0.057 -0.115 | -0.087 -0.111 0.056 | -0.065 -0.029 -0.017 | 0.008 0.003 0.002 |
| Au3 | 0.048 0.041 0.030 | -0.059 0.078 -0.131 | -0.044 0.039 -0.098 | 0.001 0.000 0.001 | 0.000 0.001 0.001 |
| Au4 | 0.085 -0.072 0.062 | -0.079 -0.023 -0.058 | 0.010 0.140 -0.159 | -0.007 -0.002 -0.002 | -0.044 -0.014 -0.012 |
| Au5 | -0.086 0.081 0.052 | -0.031 0.002 -0.080 | -0.132 0.118 -0.123 | 0.001 0.003 0.000 | 0.002 0.011 -0.007 |
| Au6 | -0.021 0.024 0.017 | -0.022 0.115 -0.128 | -0.032 0.027 -0.111 | 0.019 0.010 0.009 | -0.001 -0.001 -0.001 |
| Au7 | 0.058 -0.027 0.065 | -0.048 -0.051 0.076 | -0.057 0.034 -0.009 | 0.019 0.009 -0.052 | -0.001 -0.040 -0.030 |
| Au8 | 0.025 0.039 -0.109 | -0.043 0.040 -0.021 | -0.040 -0.101 0.098 | -0.001 -0.001 -0.003 | 0.028 -0.006 -0.008 |
| Au9 | -0.010 -0.026 0.112 | 0.064 -0.146 0.108 | 0.010 0.093 -0.151 | -0.022 -0.011 -0.007 | 0.003 0.002 0.001 |
| Au10 | -0.043 -0.033 -0.097 | -0.111 0.114 -0.116 | 0.043 -0.115 0.022 | 0.006 0.014 -0.011 | -0.002 -0.003 0.003 |
| Au11 | 0.138 -0.019 0.017 | -0.083 -0.039 0.083 | -0.010 -0.138 0.078 | 0.002 0.001 0.004 | 0.000 -0.003 0.000 |
| Au12 | -0.096 0.016 -0.038 | -0.019 -0.061 0.042 | -0.053 -0.030 0.058 | 0.005 -0.038 -0.036 | 0.008 0.016 -0.026 |
| Au13 | -0.041 0.013 -0.007 | 0.158 0.006 0.057 | 0.078 -0.131 0.170 | 0.007 0.031 -0.016 | -0.002 -0.004 0.000 |
| Au14 | 0.239 -0.033 0.125 | -0.139 0.017 0.003 | 0.050 0.174 -0.135 | 0.000 0.000 0.000 | 0.002 0.001 0.000 |
| Au15 | 0.123 -0.005 0.051 | 0.053 -0.058 0.148 | 0.092 0.065 -0.052 | 0.002 0.007 -0.004 | 0.004 0.028 -0.016 |
| Au16 | 0.069 0.053 0.068 | 0.039 -0.121 0.139 | 0.072 -0.150 0.070 | 0.053 0.020 0.015 | -0.003 -0.002 0.000 |
| Au17 | 0.007 -0.025 0.051 | 0.099 -0.064 0.115 | 0.008 -0.010 0.032 | -0.004 -0.012 0.009 | 0.000 0.001 0.000 |
| Au18 | -0.038 -0.034 0.062 | 0.079 -0.101 0.107 | -0.076 0.100 -0.004 | 0.001 0.001 0.000 | -0.001 -0.001 0.000 |
| Au19 | 0.056 -0.024 -0.002 | 0.069 0.079 -0.002 | 0.048 -0.147 0.091 | -0.002 0.035 0.032 | -0.002 -0.003 -0.001 |
| Au20 | 0.113 -0.037 0.090 | 0.031 0.146 -0.031 | 0.075 -0.018 -0.079 | -0.019 0.003 0.002 | 0.002 0.001 -0.001 |
| Au21 | 0.049 -0.007 -0.023 | -0.035 0.007 0.056 | 0.084 -0.091 0.083 | -0.001 -0.001 -0.001 | 0.002 0.001 0.000 |
| Au22 | 0.003 0.002 0.077 | 0.088 -0.062 0.039 | 0.000 0.142 -0.141 | 0.002 0.001 -0.001 | 0.000 -0.001 -0.001 |
| Au23 | -0.051 0.044 -0.087 | 0.110 0.108 -0.077 | 0.064 0.023 0.045 | -0.005 0.003 0.002 | -0.012 -0.001 -0.003 |
| Au24 | 0.207 -0.106 -0.020 | -0.129 0.127 -0.090 | -0.026 -0.124 -0.042 | -0.013 -0.012 0.033 | 0.002 0.001 -0.002 |
| Au25 | -0.080 -0.025 -0.090 | -0.030 0.071 -0.130 | -0.076 0.074 -0.031 | 0.001 0.001 0.002 | -0.001 -0.002 0.000 |
| Au26 | -0.022 -0.047 -0.003 | 0.104 -0.160 0.145 | 0.062 -0.026 0.072 | 0.002 -0.002 0.001 | 0.062 0.025 0.018 |
| Au27 | -0.269 -0.023 -0.108 | 0.004 -0.023 -0.003 | -0.101 -0.125 0.095 | -0.002 -0.018 0.013 | 0.000 0.001 -0.001 |
| Au28 | -0.227 0.052 -0.129 | 0.031 0.133 -0.093 | -0.102 -0.060 0.088 | 0.000 0.002 -0.001 | 0.001 -0.001 0.001 |
| Au29 | 0.007 -0.010 -0.075 | -0.007 0.101 -0.098 | 0.057 -0.081 0.105 | 0.001 0.000 -0.001 | 0.002 0.001 -0.001 |
| Au30 | 0.027 0.009 -0.077 | 0.015 -0.003 -0.025 | 0.046 -0.138 0.124 | -0.003 0.000 0.000 | -0.012 -0.007 -0.006 |
| Au31 | -0.206 0.074 -0.046 | -0.016 -0.020 -0.068 | -0.046 0.129 -0.045 | 0.002 -0.001 -0.002 | -0.016 -0.011 0.039 |
| Au32 | -0.187 -0.015 0.001 | 0.017 -0.139 0.091 | -0.031 0.087 0.025 | 0.000 -0.001 0.000 | 0.003 0.001 0.002 |
| Au33 | -0.027 0.012 -0.064 | -0.039 0.101 -0.139 | 0.024 0.020 -0.007 | 0.000 -0.001 0.000 | 0.036 0.014 0.008 |
| Au34 | 0.018 -0.007 -0.001 | 0.065 -0.063 0.100 | 0.023 0.000 0.049 | -0.001 -0.002 0.001 | -0.012 -0.023 0.016 |
| Au35 | -0.050 -0.037 0.054 | -0.034 -0.089 0.014 | -0.069 0.145 -0.137 | 0.013 0.000 0.003 | -0.001 -0.001 -0.003 |
| Au36 | -0.015 0.035 0.035 | 0.101 -0.048 0.038 | 0.089 0.117 -0.027 | -0.001 0.003 0.005 | -0.003 0.037 0.035 |
| Tl1 | -0.015 0.028 0.039 | 0.153 0.163 -0.022 | 0.072 -0.002 0.018 | 0.010 -0.019 0.004 | 0.001 0.001 0.001 |
| Tl2 | -0.265 -0.098 0.013 | -0.045 -0.173 0.046 | -0.086 0.043 -0.106 | -0.027 0.032 -0.019 | 0.022 -0.032 0.015 |

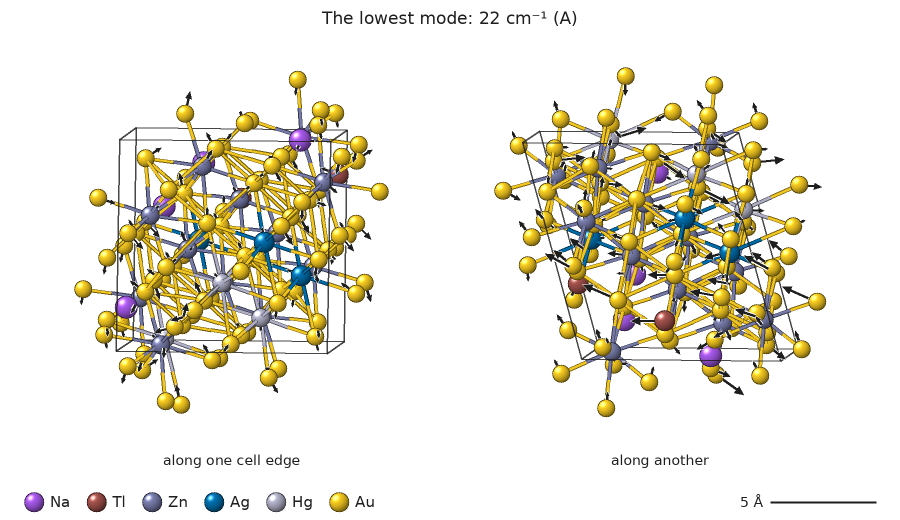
The lowest mode of ordering F1-554 (P1), at 22 cm⁻¹ (A). Its kinetic energy and motion: Au 72%. The arrows give the atoms' displacements, much enlarged and seen along two edges of the cell. Those under 15% of the largest are left out.

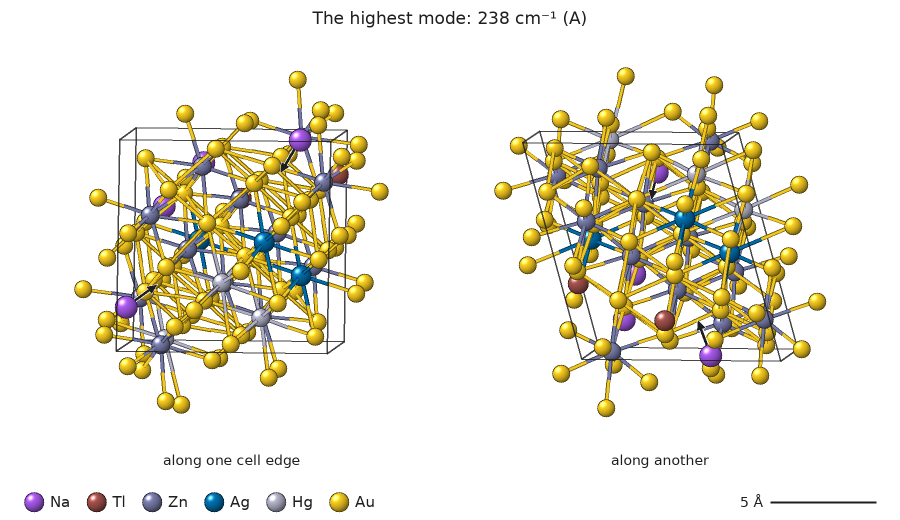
The highest mode of ordering F1-554 (P1), at 238 cm⁻¹ (A). Its kinetic energy and motion: Na 97%. The arrows give the atoms' displacements, much enlarged and seen along two edges of the cell. Those under 15% of the largest are left out.

#### Convergence and error bars

To test the settings, a mode was frozen in, by 0.03 Å for the atom that moves most, in both senses. The table has its normal coordinate Q in Å √amu, and the returned forces projected on it, in eV/(Å √amu). The frequency is 521.47 times the root of (F₋ − F₊)/2Q.

| Mode | k-mesh | Cutoff (eV) | Q | F₊ | F₋ | cm⁻¹ |
| --- | --- | --- | --- | --- | --- | --- |
| 22 cm⁻¹ (A) | 4×4×4 | 500 | 1.41395 | -0.002538 | 0.002507 | 22.03 |
| 22 cm⁻¹ (A) | 6×5×5 | 500 | 1.41395 | -0.001872 | 0.003061 | 21.78 |
| 22 cm⁻¹ (A) | 4×4×4 | 650 | 1.41395 | -0.002524 | 0.002521 | 22.03 |
| 238 cm⁻¹ (A) | 4×4×4 | 500 | 0.19585 | -0.040614 | 0.040956 | 237.97 |
| 238 cm⁻¹ (A) | 6×5×5 | 500 | 0.19585 | -0.040826 | 0.040710 | 237.92 |
| 238 cm⁻¹ (A) | 4×4×4 | 650 | 0.19585 | -0.040705 | 0.040944 | 238.08 |

So the mode at 22 cm⁻¹ (A) moves by 0.25 for the finer mesh, 0.00 for the higher cutoff, 0.06 for freezing the mode in place of single atoms and 0.02 for the noise in the force constants, which add in quadrature to ±0.3 cm⁻¹.

So the mode at 238 cm⁻¹ (A) moves by 0.05 for the finer mesh, 0.11 for the higher cutoff, 0.06 for freezing the mode in place of single atoms and 0.01 for the noise in the force constants, which add in quadrature to ±0.2 cm⁻¹.

The error bars are numerical, and rounded up. They leave out the functional's own error, which is usually the larger, and all effects of temperature.

#### Against the learned potential

The search kept no frequencies for this cell, so they can't be compared.

```
Our DFT code, r²SCAN+rVV10, a relaxation of the cell and the atoms: 60 atoms (P1 at rest), 4×4×4 k-points, 500 eV, 35 s on one NVIDIA H100 GPU
Our DFT code, r²SCAN+rVV10, the forces and stress at rest: 60 atoms (P1 at rest), 4×4×4 k-points, 500 eV, 12 s on one NVIDIA H100 GPU
Our DFT code, r²SCAN+rVV10, the forces of a displaced cell: 60 atoms (P1 at rest), 4×4×4 k-points, 500 eV, 11 s (median of 360 runs) on one NVIDIA H100 GPU
Our DFT code, r²SCAN+rVV10, the forces of a frozen mode: 60 atoms (P1 at rest), 4×4×4 k-points, 500 eV, 11 s (median of 4 runs) on one NVIDIA H100 GPU
Our DFT code, r²SCAN+rVV10, the forces of a frozen mode: 60 atoms (P1 at rest), 6×5×5 k-points, 500 eV, 22 s (median of 4 runs) on one NVIDIA H100 GPU
Our DFT code, r²SCAN+rVV10, the forces of a frozen mode: 60 atoms (P1 at rest), 4×4×4 k-points, 650 eV, 14 s (median of 4 runs) on one NVIDIA H100 GPU
Our DFT code, r²SCAN+rVV10, a relaxation of the cell and the atoms: 60 atoms (P1 at rest), 4×4×4 k-points, 500 eV, 157 s on one NVIDIA GB200 GPU
Our DFT code, r²SCAN+rVV10, the forces and stress at rest: 60 atoms (P1 at rest), 4×4×4 k-points, 500 eV, 21 s on one NVIDIA GB200 GPU
Our DFT code, r²SCAN+rVV10, the forces of a displaced cell: 60 atoms (P1 at rest), 4×4×4 k-points, 500 eV, 20 s (median of 360 runs) on one NVIDIA GB200 GPU
Our DFT code, r²SCAN+rVV10, the forces of a frozen mode: 60 atoms (P1 at rest), 4×4×4 k-points, 500 eV, 20 s (median of 4 runs) on one NVIDIA GB200 GPU
Our DFT code, r²SCAN+rVV10, the forces of a frozen mode: 60 atoms (P1 at rest), 6×5×5 k-points, 500 eV, 40 s (median of 4 runs) on one NVIDIA GB200 GPU
Our DFT code, r²SCAN+rVV10, the forces of a frozen mode: 60 atoms (P1 at rest), 4×4×4 k-points, 650 eV, 24 s (median of 4 runs) on one NVIDIA GB200 GPU
```

### Limits

Only Γ was calculated, so these modes say nothing of distortions that enlarge the cell. They are harmonic, at 0 K.
